# Simulated properties of Ti2Sn3S7O28, polymorph F1 (part 2 of 4)

The nominal charges in Ti2Sn3S7O28 are Ti +4, Sn +2, S +6 and O -2. A structure search gave the polymorphs and their orderings their names. “The learned potential” is the interatomic potential of that search. PET-MAD and PET-OMat are open learned potentials, and are named wherever they're used. Our DFT code, like VASP, is a plane-wave DFT code. These logs supplement a report on the compound, whose other calculations supply the inputs that aren't derived here.

F1-1, one ordering of polymorph F1, as relaxed in r²SCAN+rVV10 with no U, in fractional coordinates:
P1; a 4.930, b 9.474, c 12.263, α 104.1, β 95.9, γ 94.8
Ti 0.515 0.470 0.739
Ti 0.125 0.633 0.410
Sn 0.358 0.546 0.145
Sn 0.139 0.199 0.488
Sn 0.751 0.008 0.888
S 0.623 0.826 0.360
S 0.311 0.280 0.923
S 0.055 0.680 0.695
S 0.704 0.144 0.660
S 0.842 0.651 0.008
S 0.590 0.409 0.358
S 0.154 0.031 0.163
O 0.584 0.238 0.946
O 0.153 0.681 0.585
O 0.722 0.974 0.367
O 0.371 0.813 0.416
O 0.988 0.823 0.752
O 0.113 0.152 0.868
O 0.700 0.544 0.064
O 0.503 0.261 0.361
O 0.515 0.124 0.555
O 0.599 0.043 0.724
O 0.880 0.451 0.410
O 0.766 0.796 0.045
O 0.284 0.638 0.767
O 0.825 0.752 0.419
O 0.311 0.388 0.854
O 0.810 0.567 0.670
O 0.207 0.351 0.033
O 0.568 0.744 0.239
O 0.566 0.421 0.239
O 0.978 0.112 0.630
O 0.146 0.652 0.043
O 0.430 0.517 0.427
O 0.789 0.589 0.886
O 0.727 0.298 0.730
O 0.306 0.388 0.618
O 0.102 0.576 0.262
O 0.943 0.128 0.172
O 0.281 0.008 0.060
Ti has 6 O at 1.69–2.15 Å; Sn has 3 to 6 O at 1.99–2.56 Å (uncounted ones from 2.61); S has 2 or 4 O at 1.42–1.52 Å.
By those neighbours, no two Ti share an anion; no two Sn share an anion; no two S share an anion. All the bonds between cations and anions together form isolated groups and a three-dimensional network.

F1-2, an ordering of polymorph F1, as relaxed in r²SCAN+rVV10 with no U, in fractional coordinates:
P1; a 4.927, b 9.498, c 12.148, α 103.6, β 95.5, γ 95.3
Ti 0.516 0.465 0.739
Ti 0.335 0.549 0.145
Sn 0.155 0.188 0.490
Sn 0.729 0.016 0.900
Sn 0.112 0.634 0.414
S 0.611 0.827 0.355
S 0.310 0.280 0.929
S 0.055 0.678 0.696
S 0.720 0.146 0.664
S 0.838 0.649 0.006
S 0.578 0.407 0.353
S 0.146 0.029 0.163
O 0.587 0.241 0.952
O 0.172 0.689 0.587
O 0.705 0.971 0.350
O 0.348 0.824 0.410
O 0.988 0.817 0.755
O 0.116 0.148 0.881
O 0.672 0.552 0.060
O 0.487 0.259 0.353
O 0.545 0.127 0.555
O 0.601 0.047 0.728
O 0.874 0.440 0.405
O 0.793 0.800 0.043
O 0.282 0.632 0.766
O 0.804 0.765 0.430
O 0.309 0.379 0.851
O 0.813 0.564 0.664
O 0.215 0.357 0.038
O 0.567 0.727 0.240
O 0.558 0.432 0.238
O 0.997 0.115 0.640
O 0.138 0.637 0.040
O 0.434 0.513 0.431
O 0.785 0.592 0.883
O 0.738 0.300 0.733
O 0.313 0.383 0.616
O 0.102 0.570 0.245
O 0.938 0.119 0.140
O 0.336 0.998 0.080
Ti has 6 O at 1.69–2.13 Å; Sn has 3 or 6 O at 2.00–2.28 Å; S has 2 or 4 O at 1.42–1.52 Å.
By those neighbours, no two Ti share an anion; no two Sn share an anion; no two S share an anion. All the bonds between cations and anions together form isolated groups and sheets.

A calculation below may use another cell or other axes, or relax the structure again.

## Vibrations at the zone centre, in DFT: polymorph F1 of Ti2Sn3S7O28

Polymorph F1 of Ti2Sn3S7O28 has several orderings, and each that is calculated stands for those nearest to it. At 300 K, ordering F1-1 (P1) stands for 59% and ordering F1-2 (P1) stands for 41% of the polymorph.

### Ordering F1-1 (P1)

#### The relaxed cell

Frequencies are curvatures of the energy at its minimum, and a low one moves a lot with a small error in the structure. So the cell and the atoms were relaxed again with the settings that give the forces: r²SCAN+rVV10 in our DFT code, with projector-augmented waves up to 500 eV and a mesh of 5×3×2 k-points through Γ. All the runs here are without spin polarisation or spin–orbit coupling. Our DFT code's steps follow, between which the energy can also shift slightly as the basis follows the cell. The aim was forces under 0.004 eV/Å and stresses under 0.01 GPa.

| Step | Energy above the lowest (meV/atom) | Largest force component (eV/Å) | Pressure (GPa) |
| --- | --- | --- | --- |
| 1 | 0.125 | 0.1761 | 0.332 |
| 2 | 0.083 | 0.1165 | 0.096 |
| 3 | 0.007 | 0.0290 | -0.016 |
| 4 | 0.001 | 0.0144 | 0.001 |
| 5 | 0.000 | 0.0053 | -0.001 |
| 6 | 0.000 | 0.0026 | 0.001 |

The volume went from 13.726 to 13.740 Å³ per atom. The total energy at rest is -1134.0206 eV per atom, which compares only with runs of the same build and settings. The space group is P1 and the point group 1. The gap on this mesh is 2.25 eV. The primitive cell that it returned, averaged over that symmetry, has these vectors, as rows in Å. They fix the Cartesian axes x, y and z of every tensor below:

```
 4.9334   0.0031   0.0013
-0.7840   9.4385  -0.0010
-1.2513  -3.1031  11.8021
```

| Atom | Fractional coordinates in the primitive cell |
| --- | --- |
| O1 | 0.58411 0.23730 0.94594 |
| O2 | 0.15190 0.68117 0.58443 |
| O3 | 0.71946 0.97420 0.36579 |
| O4 | 0.36981 0.81344 0.41593 |
| O5 | 0.98760 0.82286 0.75210 |
| O6 | 0.11282 0.15168 0.86828 |
| O7 | 0.69913 0.54340 0.06328 |
| O8 | 0.50412 0.26154 0.36259 |
| O9 | 0.51395 0.12374 0.55561 |
| O10 | 0.60195 0.04244 0.72439 |
| O11 | 0.87988 0.45131 0.40936 |
| O12 | 0.76714 0.79654 0.04603 |
| O13 | 0.28249 0.63779 0.76698 |
| O14 | 0.82497 0.75280 0.41966 |
| O15 | 0.31142 0.38749 0.85314 |
| O16 | 0.80934 0.56707 0.66987 |
| O17 | 0.20753 0.35071 0.03338 |
| O18 | 0.56733 0.74271 0.23869 |
| O19 | 0.56400 0.42040 0.23848 |
| O20 | 0.97871 0.11314 0.62975 |
| O21 | 0.14589 0.65102 0.04307 |
| O22 | 0.43022 0.51733 0.42651 |
| O23 | 0.78821 0.58999 0.88620 |
| O24 | 0.72653 0.29795 0.73042 |
| O25 | 0.30726 0.38760 0.61776 |
| O26 | 0.10193 0.57682 0.26173 |
| O27 | 0.94548 0.12942 0.17280 |
| O28 | 0.28309 0.00820 0.06028 |
| S1 | 0.62244 0.82662 0.35998 |
| S2 | 0.31110 0.28005 0.92278 |
| S3 | 0.05413 0.67991 0.69434 |
| S4 | 0.70492 0.14371 0.65976 |
| S5 | 0.84188 0.65094 0.00851 |
| S6 | 0.58980 0.40864 0.35813 |
| S7 | 0.15463 0.03093 0.16296 |
| Ti1 | 0.51410 0.47013 0.73871 |
| Ti2 | 0.12402 0.63306 0.40972 |
| Sn1 | 0.35814 0.54577 0.14518 |
| Sn2 | 0.14062 0.19852 0.48782 |
| Sn3 | 0.75234 0.00836 0.88763 |

#### Displaced cells and force constants

Each atom that symmetry doesn't relate to an earlier one was moved by 0.015 Å, in as many directions as its site's symmetry needs, and in both senses unless symmetry turns one into the other. That takes 240 cells, where there would be 240 without symmetry. Our DFT code returned these energies in eV (at zero smearing) and forces along x, y and z in eV/Å, with the shifts in Å:

```
at rest; energy -45360.825498
O1 -0.00119 0.00013 -0.00013
O2 -0.00095 -0.00003 -0.00033
O3 0.00023 -0.00007 -0.00011
O4 -0.00042 -0.00029 0.00046
O5 -0.00019 0.00011 0.00046
O6 -0.00040 -0.00082 -0.00044
O7 -0.00034 0.00003 0.00055
O8 -0.00028 0.00099 0.00142
O9 -0.00032 0.00057 -0.00014
O10 0.00022 0.00010 0.00010
O11 -0.00004 0.00039 0.00035
O12 0.00088 -0.00024 0.00033
O13 -0.00082 0.00039 0.00054
O14 -0.00002 -0.00059 0.00009
O15 -0.00057 0.00064 0.00002
O16 -0.00117 -0.00037 -0.00033
O17 -0.00003 0.00046 0.00015
O18 -0.00090 -0.00022 -0.00051
O19 0.00018 0.00099 -0.00035
O20 0.00059 0.00001 -0.00052
O21 0.00054 -0.00011 0.00075
O22 -0.00005 -0.00003 0.00121
O23 0.00005 -0.00030 -0.00016
O24 -0.00032 0.00079 -0.00021
O25 -0.00015 0.00020 -0.00023
O26 0.00016 0.00013 -0.00139
O27 -0.00073 0.00028 0.00054
O28 0.00086 -0.00057 -0.00043
S1 0.00042 -0.00022 0.00020
S2 0.00188 0.00037 0.00076
S3 0.00262 -0.00072 -0.00007
S4 -0.00070 -0.00057 -0.00010
S5 -0.00133 0.00002 -0.00129
S6 0.00011 -0.00100 -0.00177
S7 -0.00050 0.00081 -0.00014
Ti1 0.00102 -0.00016 0.00015
Ti2 0.00020 0.00000 0.00072
Sn1 0.00084 -0.00034 0.00038
Sn2 0.00071 -0.00088 -0.00072
Sn3 -0.00009 0.00014 0.00015

O1 moved by 0.01500 0.00001 0.00000; energy -45360.820454
O1 -0.66115 0.19427 -0.10581
O2 0.00066 -0.00173 -0.00473
O3 0.00020 -0.00058 -0.00021
O4 -0.00057 -0.00071 0.00009
O5 0.00689 -0.00853 -0.00799
O6 0.07966 0.01733 0.02439
O7 -0.00306 -0.00120 0.00262
O8 -0.00008 0.00192 0.00125
O9 -0.00091 0.00215 -0.00229
O10 0.00400 0.00448 -0.01022
O11 -0.00030 0.00067 -0.00043
O12 0.00277 -0.00568 0.00134
O13 0.00179 -0.00520 0.00151
O14 0.00022 -0.00095 -0.00033
O15 0.00773 -0.02132 0.01948
O16 -0.00334 -0.00367 -0.00069
O17 0.04709 -0.03011 -0.02287
O18 -0.00110 -0.00097 -0.00144
O19 -0.00079 0.00241 -0.00341
O20 0.00321 0.00114 -0.00033
O21 0.00485 -0.00497 0.00179
O22 0.00002 0.00002 0.00079
O23 0.00002 -0.00245 -0.00020
O24 -0.00034 0.00606 -0.00299
O25 -0.00019 0.00049 0.00261
O26 0.00125 -0.00080 -0.00599
O27 0.00016 0.00056 0.00163
O28 0.00145 0.00030 0.00012
S1 0.00042 0.00088 0.00129
S2 0.53673 -0.17172 0.08099
S3 -0.00071 0.01017 0.00351
S4 -0.00811 -0.00899 0.00464
S5 -0.00874 0.00804 -0.00167
S6 -0.00025 -0.00266 0.00021
S7 -0.00075 0.00030 -0.00127
Ti1 0.01258 0.00874 -0.01027
Ti2 -0.00013 0.00075 0.00581
Sn1 0.00831 0.01358 0.01492
Sn2 0.00090 -0.00223 -0.00133
Sn3 -0.03043 0.00022 0.01544

O1 moved by -0.01500 -0.00001 0.00000; energy -45360.820171
O1 0.72251 -0.21899 0.12009
O2 -0.00256 0.00166 0.00405
O3 0.00025 0.00044 -0.00002
O4 -0.00026 0.00013 0.00083
O5 -0.00724 0.00874 0.00887
O6 -0.08248 -0.01958 -0.02650
O7 0.00234 0.00110 -0.00158
O8 -0.00047 0.00004 0.00160
O9 0.00026 -0.00099 0.00199
O10 -0.00368 -0.00423 0.01035
O11 0.00020 0.00010 0.00114
O12 -0.00103 0.00516 -0.00065
O13 -0.00342 0.00593 -0.00042
O14 -0.00028 -0.00021 0.00051
O15 -0.00850 0.02259 -0.01949
O16 0.00098 0.00290 0.00002
O17 -0.04851 0.03210 0.02414
O18 -0.00069 0.00052 0.00041
O19 0.00116 -0.00045 0.00271
O20 -0.00204 -0.00111 -0.00073
O21 -0.00381 0.00479 -0.00031
O22 -0.00010 -0.00008 0.00162
O23 0.00008 0.00184 -0.00011
O24 -0.00032 -0.00444 0.00257
O25 -0.00011 -0.00010 -0.00306
O26 -0.00093 0.00107 0.00325
O27 -0.00158 -0.00003 -0.00053
O28 0.00033 -0.00138 -0.00104
S1 0.00042 -0.00133 -0.00087
S2 -0.59406 0.19730 -0.09333
S3 0.00594 -0.01155 -0.00363
S4 0.00675 0.00776 -0.00487
S5 0.00620 -0.00789 -0.00096
S6 0.00049 0.00068 -0.00373
S7 -0.00032 0.00131 0.00103
Ti1 -0.01052 -0.00894 0.01051
Ti2 0.00053 -0.00075 -0.00437
Sn1 -0.00682 -0.01436 -0.01422
Sn2 0.00052 0.00047 -0.00011
Sn3 0.03078 -0.00022 -0.01519

O1 moved by -0.00124 0.01495 0.00000; energy -45360.823647
O1 0.26619 -0.22568 0.03118
O2 -0.00304 0.00286 0.00489
O3 0.00028 0.00067 0.00003
O4 -0.00040 0.00014 0.00107
O5 -0.00966 0.01408 0.01251
O6 0.01996 -0.02461 0.00746
O7 0.00310 0.01430 0.00392
O8 -0.00057 -0.00036 0.00150
O9 0.00032 -0.00304 0.00177
O10 -0.00262 -0.00921 0.01351
O11 0.00018 0.00004 0.00110
O12 -0.00079 0.01134 -0.00078
O13 -0.00539 0.00967 -0.00114
O14 -0.00021 -0.00018 0.00071
O15 -0.04817 0.03748 -0.04152
O16 0.00284 0.00601 -0.00005
O17 -0.03744 -0.00035 0.01216
O18 -0.00081 0.00110 0.00155
O19 0.00071 -0.00055 0.00282
O20 -0.00125 -0.00360 0.00069
O21 -0.00160 0.00396 0.00099
O22 -0.00028 0.00002 0.00176
O23 0.00047 0.00454 0.00074
O24 0.00201 -0.00718 -0.00612
O25 -0.00083 -0.00076 -0.00595
O26 -0.00056 0.00082 0.00294
O27 0.00015 -0.00136 -0.00075
O28 0.00217 0.00119 -0.00540
S1 0.00034 -0.00170 -0.00175
S2 -0.18926 0.19365 -0.02496
S3 0.00780 -0.01960 -0.00498
S4 0.00409 0.02171 -0.00444
S5 0.00008 -0.01993 -0.00177
S6 0.00034 0.00142 -0.00418
S7 -0.00339 0.00149 0.00434
Ti1 -0.01294 -0.01746 0.01841
Ti2 0.00068 -0.00104 -0.00482
Sn1 -0.00024 -0.01024 -0.01420
Sn2 0.00115 0.00190 0.00092
Sn3 0.00658 0.01849 -0.00420

O1 moved by 0.00124 -0.01495 0.00000; energy -45360.823642
O1 -0.25948 0.22640 -0.02797
O2 0.00117 -0.00292 -0.00562
O3 0.00017 -0.00082 -0.00026
O4 -0.00044 -0.00072 -0.00016
O5 0.00934 -0.01388 -0.01168
O6 -0.01973 0.02347 -0.00817
O7 -0.00376 -0.01409 -0.00268
O8 0.00002 0.00235 0.00134
O9 -0.00095 0.00419 -0.00206
O10 0.00309 0.00945 -0.01339
O11 -0.00027 0.00074 -0.00040
O12 0.00254 -0.01185 0.00145
O13 0.00375 -0.00889 0.00224
O14 0.00016 -0.00100 -0.00053
O15 0.04554 -0.03492 0.04003
O16 -0.00518 -0.00675 -0.00062
O17 0.03708 0.00068 -0.01171
O18 -0.00098 -0.00156 -0.00259
O19 -0.00036 0.00254 -0.00358
O20 0.00244 0.00362 -0.00171
O21 0.00273 -0.00424 0.00053
O22 0.00018 -0.00008 0.00065
O23 -0.00035 -0.00516 -0.00103
O24 -0.00264 0.00872 0.00572
O25 0.00053 0.00113 0.00543
O26 0.00090 -0.00057 -0.00579
O27 -0.00160 0.00193 0.00185
O28 -0.00048 -0.00237 0.00457
S1 0.00050 0.00128 0.00218
S2 0.18393 -0.19306 0.02455
S3 -0.00257 0.01817 0.00487
S4 -0.00551 -0.02291 0.00417
S5 -0.00279 0.02009 -0.00084
S6 -0.00012 -0.00345 0.00068
S7 0.00241 0.00011 -0.00462
Ti1 0.01486 0.01716 -0.01805
Ti2 -0.00027 0.00104 0.00633
Sn1 0.00196 0.00972 0.01514
Sn2 0.00027 -0.00363 -0.00236
Sn3 -0.00607 -0.01991 0.00406

O1 moved by -0.00153 -0.00379 0.01443; energy -45360.824573
O1 -0.09200 0.05165 -0.12468
O2 -0.00140 -0.00115 0.00320
O3 0.00048 0.00056 0.00082
O4 -0.00050 0.00017 0.00127
O5 0.00121 -0.00211 -0.00092
O6 0.02128 0.01002 -0.01586
O7 0.00180 0.00616 -0.00202
O8 -0.00088 -0.00023 0.00327
O9 0.00110 0.00076 0.00260
O10 -0.00366 0.00493 0.00615
O11 0.00077 0.00003 0.00188
O12 0.00058 0.00044 -0.00163
O13 0.00133 -0.00366 0.00212
O14 -0.00009 -0.00035 0.00086
O15 0.03466 -0.03140 0.00385
O16 -0.00302 -0.00281 0.00019
O17 -0.04043 0.02789 0.00229
O18 -0.00077 0.00061 0.00120
O19 0.00029 0.00020 0.00423
O20 -0.00127 0.00000 0.00180
O21 -0.00084 0.00211 -0.00165
O22 -0.00085 0.00024 0.00303
O23 -0.00095 -0.00197 -0.00623
O24 -0.00175 0.00000 0.00684
O25 0.00085 0.00079 0.00355
O26 -0.00047 0.00105 0.00258
O27 -0.00068 -0.00078 0.00101
O28 -0.00120 -0.00327 -0.00003
S1 0.00049 -0.00122 -0.00254
S2 0.08101 -0.06100 0.12911
S3 0.00209 0.00409 -0.00333
S4 0.00154 -0.00242 -0.00850
S5 -0.00133 -0.00223 0.00963
S6 0.00003 0.00098 -0.00861
S7 0.00102 0.00271 -0.00132
Ti1 0.00721 0.01170 -0.00773
Ti2 0.00054 -0.00090 -0.00521
Sn1 -0.00057 -0.01145 -0.00738
Sn2 0.00019 -0.00033 -0.00625
Sn3 -0.00584 0.00019 0.01236

O1 moved by 0.00153 0.00379 -0.01443; energy -45360.824584
O1 0.08811 -0.05141 0.12210
O2 -0.00049 0.00109 -0.00388
O3 -0.00003 -0.00070 -0.00105
O4 -0.00033 -0.00076 -0.00035
O5 -0.00157 0.00232 0.00180
O6 -0.02181 -0.01180 0.01520
O7 -0.00248 -0.00613 0.00310
O8 0.00033 0.00220 -0.00042
O9 -0.00175 0.00038 -0.00289
O10 0.00420 -0.00481 -0.00617
O11 -0.00086 0.00075 -0.00118
O12 0.00118 -0.00095 0.00230
O13 -0.00297 0.00444 -0.00104
O14 0.00004 -0.00083 -0.00068
O15 -0.03653 0.03368 -0.00385
O16 0.00067 0.00207 -0.00085
O17 0.03991 -0.02669 -0.00198
O18 -0.00103 -0.00107 -0.00223
O19 0.00005 0.00179 -0.00495
O20 0.00248 0.00003 -0.00283
O21 0.00194 -0.00235 0.00316
O22 0.00074 -0.00029 -0.00061
O23 0.00105 0.00135 0.00591
O24 0.00117 0.00169 -0.00745
O25 -0.00116 -0.00040 -0.00401
O26 0.00080 -0.00080 -0.00539
O27 -0.00079 0.00136 0.00007
O28 0.00288 0.00208 -0.00082
S1 0.00036 0.00079 0.00296
S2 -0.07470 0.06030 -0.12544
S3 0.00314 -0.00550 0.00320
S4 -0.00299 0.00124 0.00828
S5 -0.00135 0.00235 -0.01222
S6 0.00019 -0.00298 0.00506
S7 -0.00199 -0.00110 0.00103
Ti1 -0.00513 -0.01197 0.00800
Ti2 -0.00013 0.00089 0.00669
Sn1 0.00229 0.01087 0.00826
Sn2 0.00123 -0.00142 0.00480
Sn3 0.00533 0.00034 -0.01167

O2 moved by 0.01500 0.00001 0.00000; energy -45360.823928
O1 0.00042 -0.00186 -0.00095
O2 -0.20812 -0.05537 0.20617
O3 0.00182 0.00146 -0.00032
O4 0.00501 0.00531 -0.00488
O5 0.00301 -0.00590 -0.03733
O6 -0.00107 -0.00226 -0.00139
O7 0.00047 0.00139 -0.00194
O8 -0.00002 -0.00229 0.00127
O9 0.00063 0.00099 0.00215
O10 0.00053 0.00022 0.00190
O11 0.00190 0.00164 0.00544
O12 0.00072 0.00017 -0.00102
O13 -0.00825 -0.01472 0.02929
O14 0.00345 -0.00450 0.00681
O15 0.00017 0.00143 -0.00169
O16 0.04637 0.04685 -0.04113
O17 0.00121 -0.00081 -0.00378
O18 0.00096 0.00012 -0.00183
O19 0.00209 -0.00022 -0.00326
O20 -0.00032 0.00011 0.00123
O21 -0.00143 0.00094 -0.00165
O22 0.01154 -0.00976 -0.00793
O23 -0.00038 -0.00018 -0.00504
O24 -0.00063 0.00481 0.00129
O25 0.00380 0.00017 0.00749
O26 0.00471 -0.00029 -0.01573
O27 -0.00049 -0.00007 -0.00022
O28 0.00122 -0.00034 -0.00188
S1 -0.00786 -0.00331 0.00380
S2 0.00012 0.00126 0.00484
S3 0.16853 0.03455 -0.17025
S4 -0.00060 -0.00356 -0.00517
S5 0.00042 -0.00166 0.00491
S6 -0.00823 0.00669 -0.00045
S7 -0.00087 0.00092 0.00170
Ti1 -0.01901 -0.00758 0.00241
Ti2 0.00313 0.00177 0.02071
Sn1 -0.00167 -0.00072 0.00866
Sn2 0.00060 -0.00129 -0.00507
Sn3 -0.00390 0.00592 0.00280

O2 moved by -0.01500 -0.00001 0.00000; energy -45360.823948
O1 -0.00279 0.00210 0.00069
O2 0.20787 0.05851 -0.21671
O3 -0.00136 -0.00161 0.00009
O4 -0.00579 -0.00584 0.00575
O5 -0.00327 0.00657 0.03910
O6 0.00026 0.00062 0.00052
O7 -0.00114 -0.00132 0.00304
O8 -0.00053 0.00427 0.00157
O9 -0.00128 0.00015 -0.00244
O10 -0.00008 -0.00004 -0.00168
O11 -0.00193 -0.00086 -0.00473
O12 0.00103 -0.00065 0.00169
O13 0.00642 0.01570 -0.02851
O14 -0.00342 0.00330 -0.00668
O15 -0.00132 -0.00016 0.00176
O16 -0.04991 -0.04929 0.04168
O17 -0.00127 0.00173 0.00408
O18 -0.00273 -0.00058 0.00083
O19 -0.00172 0.00219 0.00254
O20 0.00150 -0.00009 -0.00228
O21 0.00250 -0.00115 0.00313
O22 -0.01156 0.00964 0.01021
O23 0.00048 -0.00039 0.00471
O24 -0.00001 -0.00324 -0.00172
O25 -0.00415 0.00019 -0.00801
O26 -0.00423 0.00055 0.01285
O27 -0.00097 0.00063 0.00129
O28 0.00051 -0.00079 0.00101
S1 0.00860 0.00293 -0.00338
S2 0.00361 -0.00053 -0.00331
S3 -0.16401 -0.03803 0.17833
S4 -0.00081 0.00243 0.00499
S5 -0.00306 0.00170 -0.00747
S6 0.00841 -0.00871 -0.00311
S7 -0.00012 0.00070 -0.00198
Ti1 0.02135 0.00721 -0.00224
Ti2 -0.00301 -0.00176 -0.01886
Sn1 0.00334 0.00003 -0.00793
Sn2 0.00082 -0.00045 0.00366
Sn3 0.00374 -0.00563 -0.00253

O2 moved by -0.00124 0.01495 0.00000; energy -45360.824464
O1 -0.00301 0.00303 -0.00068
O2 -0.04011 -0.14200 0.10731
O3 0.00100 0.00306 -0.00039
O4 0.00287 0.00256 -0.00405
O5 -0.02166 -0.00694 0.04344
O6 0.00078 0.00168 -0.00047
O7 0.00056 0.00090 -0.00180
O8 0.00034 0.00072 0.00173
O9 -0.00092 0.00304 0.00030
O10 0.00125 0.00427 -0.00060
O11 0.00470 0.00257 0.00791
O12 0.00099 -0.00150 -0.00136
O13 -0.00209 0.00069 -0.03682
O14 -0.00877 0.00533 -0.01011
O15 0.00048 0.00664 -0.00478
O16 0.04239 0.01384 -0.03062
O17 0.00034 0.00103 -0.00151
O18 -0.00171 -0.00037 -0.00596
O19 0.00151 -0.00059 0.00215
O20 0.00022 0.00266 -0.00017
O21 -0.00101 0.00048 -0.00202
O22 -0.00066 -0.00179 0.00517
O23 -0.00154 -0.00116 -0.00664
O24 -0.00265 0.00880 0.00197
O25 -0.00025 0.00810 0.00325
O26 0.00261 -0.00062 -0.00955
O27 -0.00073 0.00047 0.00070
O28 0.00073 -0.00059 -0.00037
S1 0.00150 -0.00800 0.00487
S2 0.00223 -0.00682 0.00453
S3 0.02606 0.12484 -0.08053
S4 -0.00074 -0.01174 -0.00259
S5 -0.00078 0.00100 0.00695
S6 -0.00419 0.00021 -0.00343
S7 -0.00034 0.00067 0.00000
Ti1 0.00209 -0.01877 0.00560
Ti2 -0.00242 0.01404 0.01001
Sn1 -0.00071 0.00175 0.00584
Sn2 -0.00047 -0.00701 -0.00474
Sn3 0.00216 -0.00448 -0.00257

O2 moved by 0.00124 -0.01495 0.00000; energy -45360.824471
O1 0.00064 -0.00280 0.00042
O2 0.03880 0.14024 -0.10840
O3 -0.00054 -0.00319 0.00016
O4 -0.00370 -0.00312 0.00493
O5 0.02106 0.00721 -0.04218
O6 -0.00160 -0.00333 -0.00042
O7 -0.00122 -0.00082 0.00289
O8 -0.00089 0.00124 0.00112
O9 0.00028 -0.00190 -0.00058
O10 -0.00080 -0.00409 0.00083
O11 -0.00485 -0.00185 -0.00731
O12 0.00076 0.00102 0.00203
O13 0.00064 0.00030 0.03856
O14 0.00862 -0.00648 0.01017
O15 -0.00163 -0.00537 0.00484
O16 -0.04571 -0.01471 0.03038
O17 -0.00040 -0.00012 0.00179
O18 -0.00010 -0.00008 0.00491
O19 -0.00115 0.00256 -0.00287
O20 0.00095 -0.00263 -0.00086
O21 0.00208 -0.00068 0.00350
O22 0.00060 0.00171 -0.00278
O23 0.00166 0.00057 0.00629
O24 0.00201 -0.00719 -0.00238
O25 0.00004 -0.00784 -0.00364
O26 -0.00221 0.00087 0.00665
O27 -0.00073 0.00009 0.00037
O28 0.00100 -0.00054 -0.00051
S1 -0.00064 0.00752 -0.00444
S2 0.00150 0.00757 -0.00298
S3 -0.02031 -0.12448 0.07917
S4 -0.00065 0.01058 0.00235
S5 -0.00187 -0.00097 -0.00948
S6 0.00440 -0.00221 -0.00011
S7 -0.00065 0.00094 -0.00027
Ti1 0.00000 0.01833 -0.00533
Ti2 0.00270 -0.01400 -0.00796
Sn1 0.00239 -0.00243 -0.00506
Sn2 0.00189 0.00524 0.00330
Sn3 -0.00237 0.00483 0.00288

O2 moved by -0.00153 -0.00379 0.01443; energy -45360.820006
O1 -0.00512 0.00432 0.00441
O2 0.25270 0.17151 -0.69901
O3 -0.00251 -0.01150 0.00082
O4 -0.01310 -0.01650 0.01030
O5 -0.03985 0.01796 0.05231
O6 0.00138 0.00269 0.00363
O7 -0.00417 -0.00626 0.01206
O8 0.00427 0.01391 0.00112
O9 -0.00382 -0.00106 -0.01053
O10 0.00079 0.00217 -0.00592
O11 0.01210 0.01899 0.01032
O12 0.00152 -0.00139 0.00701
O13 0.01882 -0.05208 0.07235
O14 0.02180 -0.02076 0.01486
O15 -0.00347 -0.00890 0.01007
O16 -0.05399 -0.03838 0.01962
O17 -0.00531 0.00513 0.01750
O18 -0.00149 -0.00247 0.01255
O19 -0.00042 0.00385 0.00863
O20 0.00535 -0.00044 -0.00905
O21 0.00862 -0.00493 0.01340
O22 -0.01930 0.01906 0.01042
O23 0.00345 -0.00126 0.01952
O24 0.00406 -0.01372 -0.00725
O25 -0.00905 -0.01258 -0.02506
O26 -0.01431 0.00426 0.05807
O27 -0.00186 0.00181 0.00370
O28 -0.00038 -0.00143 0.00571
S1 0.00182 0.02520 -0.01388
S2 0.00966 0.00273 -0.02168
S3 -0.17938 -0.11391 0.48548
S4 -0.00355 0.00770 0.02268
S5 -0.00640 0.00736 -0.03381
S6 -0.00331 -0.02567 -0.01113
S7 0.00121 0.00014 -0.00831
Ti1 -0.00501 0.05111 0.00683
Ti2 0.00546 -0.01182 -0.00791
Sn1 0.01197 -0.00055 -0.04109
Sn2 0.00383 0.00247 0.02182
Sn3 0.00698 -0.01675 -0.01062

O2 moved by 0.00153 0.00379 -0.01443; energy -45360.820287
O1 0.00280 -0.00413 -0.00473
O2 -0.22650 -0.15656 0.64800
O3 0.00305 0.01155 -0.00102
O4 0.01259 0.01633 -0.00954
O5 0.03854 -0.01712 -0.05086
O6 -0.00224 -0.00441 -0.00459
O7 0.00353 0.00640 -0.01112
O8 -0.00488 -0.01212 0.00177
O9 0.00321 0.00218 0.01035
O10 -0.00039 -0.00206 0.00612
O11 -0.01226 -0.01848 -0.00951
O12 0.00021 0.00095 -0.00642
O13 -0.01980 0.05136 -0.06872
O14 -0.02241 0.02002 -0.01480
O15 0.00235 0.01023 -0.01014
O16 0.05165 0.03793 -0.02062
O17 0.00531 -0.00432 -0.01745
O18 -0.00026 0.00212 -0.01365
O19 0.00085 -0.00200 -0.00928
O20 -0.00419 0.00041 0.00809
O21 -0.00765 0.00480 -0.01208
O22 0.01962 -0.01950 -0.00805
O23 -0.00336 0.00067 -0.02017
O24 -0.00470 0.01534 0.00682
O25 0.00865 0.01318 0.02450
O26 0.01489 -0.00410 -0.06246
O27 0.00040 -0.00126 -0.00266
O28 0.00212 0.00030 -0.00666
S1 -0.00111 -0.02595 0.01424
S2 -0.00600 -0.00196 0.02352
S3 0.15647 0.09762 -0.43093
S4 0.00216 -0.00877 -0.02308
S5 0.00384 -0.00743 0.03165
S6 0.00346 0.02394 0.00744
S7 -0.00221 0.00147 0.00812
Ti1 0.00679 -0.05159 -0.00594
Ti2 -0.00441 0.01223 0.00389
Sn1 -0.01057 -0.00009 0.04241
Sn2 -0.00243 -0.00425 -0.02357
Sn3 -0.00712 0.01708 0.01110

O3 moved by 0.01500 0.00001 0.00000; energy -45360.824352
O1 -0.00122 0.00018 0.00015
O2 0.00063 0.00089 -0.00283
O3 -0.15329 -0.21520 -0.01295
O4 0.03654 0.07050 -0.01165
O5 -0.00008 0.00032 0.00018
O6 -0.00036 -0.00073 -0.00008
O7 -0.00148 -0.00047 0.00269
O8 0.00211 0.00311 0.00000
O9 0.00148 -0.00275 -0.00634
O10 -0.00040 -0.00029 0.00031
O11 0.00234 0.00377 0.00008
O12 0.00079 -0.00091 0.00080
O13 -0.00144 0.00129 0.00035
O14 0.00185 -0.04817 0.01003
O15 -0.00082 -0.00001 0.00099
O16 0.00001 0.00082 -0.00063
O17 -0.00033 0.00091 0.00121
O18 -0.01405 0.01682 0.00668
O19 -0.00021 0.00291 -0.00188
O20 -0.00062 -0.00003 0.00052
O21 0.00120 -0.00047 0.00157
O22 -0.00153 0.00175 0.00122
O23 0.00054 -0.00022 0.00191
O24 -0.00073 -0.00020 -0.00068
O25 0.00279 0.00456 0.00751
O26 0.00054 0.00187 -0.00016
O27 0.00014 -0.00011 0.00003
O28 0.00094 -0.00071 -0.00124
S1 0.14770 0.18141 0.01236
S2 0.00211 0.00056 -0.00092
S3 0.00179 -0.00227 0.00173
S4 0.00438 -0.00033 0.00074
S5 -0.00126 0.00219 -0.00385
S6 0.00087 -0.00467 -0.00073
S7 -0.00124 0.00183 0.00110
Ti1 -0.00072 -0.00177 -0.00371
Ti2 -0.02348 -0.01299 0.00223
Sn1 -0.00176 -0.00497 -0.00431
Sn2 -0.00366 0.00137 -0.00253
Sn3 -0.00007 0.00024 0.00004

O3 moved by -0.01500 -0.00001 0.00000; energy -45360.824358
O1 -0.00117 0.00008 -0.00040
O2 -0.00255 -0.00093 0.00215
O3 0.15112 0.21623 0.01198
O4 -0.03833 -0.07282 0.01327
O5 -0.00031 -0.00009 0.00072
O6 -0.00044 -0.00089 -0.00080
O7 0.00078 0.00052 -0.00156
O8 -0.00268 -0.00107 0.00284
O9 -0.00214 0.00390 0.00615
O10 0.00085 0.00047 -0.00011
O11 -0.00245 -0.00298 0.00062
O12 0.00096 0.00040 -0.00012
O13 -0.00021 -0.00050 0.00073
O14 -0.00223 0.04731 -0.00969
O15 -0.00033 0.00128 -0.00094
O16 -0.00235 -0.00155 -0.00004
O17 0.00026 0.00002 -0.00089
O18 0.01266 -0.01687 -0.00752
O19 0.00056 -0.00089 0.00113
O20 0.00179 0.00006 -0.00155
O21 -0.00009 0.00024 -0.00004
O22 0.00143 -0.00177 0.00119
O23 -0.00042 -0.00038 -0.00220
O24 0.00008 0.00179 0.00026
O25 -0.00306 -0.00413 -0.00790
O26 -0.00018 -0.00159 -0.00270
O27 -0.00160 0.00068 0.00102
O28 0.00080 -0.00042 0.00033
S1 -0.14342 -0.18184 -0.01217
S2 0.00165 0.00016 0.00242
S3 0.00344 0.00082 -0.00184
S4 -0.00577 -0.00079 -0.00094
S5 -0.00141 -0.00210 0.00123
S6 -0.00065 0.00256 -0.00278
S7 0.00023 -0.00020 -0.00136
Ti1 0.00276 0.00143 0.00398
Ti2 0.02418 0.01292 -0.00071
Sn1 0.00335 0.00410 0.00494
Sn2 0.00496 -0.00319 0.00101
Sn3 -0.00010 0.00004 0.00028

O3 moved by -0.00124 0.01495 0.00000; energy -45360.818866
O1 -0.00170 0.00082 0.00063
O2 0.00045 0.00314 -0.01100
O3 -0.18857 -0.88920 -0.05369
O4 0.01425 0.01668 0.00310
O5 0.00085 -0.00058 -0.00197
O6 0.00003 0.00027 0.00084
O7 -0.00273 -0.00198 0.00513
O8 0.00310 0.01598 -0.00044
O9 -0.00145 0.00020 0.01294
O10 -0.00005 -0.00315 0.00371
O11 0.00307 0.01223 0.00175
O12 0.00086 -0.00383 0.00089
O13 -0.00292 0.00337 -0.00137
O14 -0.01801 0.06214 -0.00717
O15 -0.00113 0.00022 0.00199
O16 0.00201 0.00307 -0.00193
O17 -0.00108 0.00251 0.00389
O18 0.01777 0.03839 0.02950
O19 -0.00050 0.00768 -0.00330
O20 0.00057 -0.00072 0.00198
O21 0.00416 -0.00187 0.00409
O22 -0.00625 0.01068 0.00324
O23 0.00155 -0.00030 0.00434
O24 -0.00029 0.00347 0.00286
O25 0.00430 0.00864 0.01214
O26 -0.00024 0.00371 0.00203
O27 0.00127 0.00243 -0.00165
O28 0.00195 0.00018 -0.00360
S1 0.16817 0.78945 0.03210
S2 0.00327 -0.00133 -0.00422
S3 -0.00098 -0.00532 0.01067
S4 -0.00317 0.00158 -0.01188
S5 -0.00366 0.00731 -0.00772
S6 -0.00255 -0.02442 -0.00427
S7 -0.00305 -0.00030 0.00567
Ti1 -0.00082 -0.00769 -0.00659
Ti2 0.01941 -0.03040 0.00360
Sn1 -0.00252 -0.01487 -0.01635
Sn2 -0.00462 -0.00926 -0.01031
Sn3 -0.00076 0.00109 0.00038

O3 moved by 0.00124 -0.01495 0.00000; energy -45360.818447
O1 -0.00068 -0.00058 -0.00090
O2 -0.00235 -0.00321 0.01043
O3 0.21609 0.97608 0.05860
O4 -0.01514 -0.01701 -0.00227
O5 -0.00125 0.00083 0.00290
O6 -0.00085 -0.00192 -0.00173
O7 0.00209 0.00207 -0.00406
O8 -0.00373 -0.01397 0.00328
O9 0.00078 0.00084 -0.01323
O10 0.00051 0.00335 -0.00354
O11 -0.00314 -0.01153 -0.00105
O12 0.00088 0.00338 -0.00020
O13 0.00128 -0.00259 0.00247
O14 0.01861 -0.06589 0.00798
O15 -0.00002 0.00104 -0.00195
O16 -0.00436 -0.00382 0.00128
O17 0.00101 -0.00160 -0.00361
O18 -0.02005 -0.03946 -0.03125
O19 0.00086 -0.00573 0.00258
O20 0.00064 0.00072 -0.00307
O21 -0.00311 0.00167 -0.00261
O22 0.00620 -0.01080 -0.00083
O23 -0.00145 -0.00029 -0.00467
O24 -0.00033 -0.00194 -0.00333
O25 -0.00460 -0.00822 -0.01256
O26 0.00058 -0.00345 -0.00490
O27 -0.00270 -0.00184 0.00270
O28 -0.00021 -0.00132 0.00274
S1 -0.19401 -0.87411 -0.03657
S2 0.00047 0.00209 0.00578
S3 0.00625 0.00388 -0.01089
S4 0.00173 -0.00269 0.01186
S5 0.00103 -0.00734 0.00515
S6 0.00278 0.02261 0.00077
S7 0.00203 0.00194 -0.00598
Ti1 0.00286 0.00742 0.00690
Ti2 -0.01942 0.03049 -0.00210
Sn1 0.00419 0.01424 0.01718
Sn2 0.00592 0.00753 0.00873
Sn3 0.00059 -0.00081 -0.00007

O3 moved by -0.00153 -0.00379 0.01443; energy -45360.824348
O1 -0.00115 0.00007 0.00060
O2 -0.00170 -0.00122 0.00350
O3 0.05810 0.20698 -0.09803
O4 -0.02915 -0.03868 -0.01147
O5 -0.00085 0.00075 0.00226
O6 -0.00024 -0.00096 0.00042
O7 -0.00265 0.00019 0.00314
O8 -0.00007 -0.00208 -0.00116
O9 -0.00461 0.00477 0.00948
O10 0.00027 -0.00151 0.00301
O11 -0.00300 -0.00453 -0.00212
O12 0.00053 0.00084 0.00216
O13 -0.00028 -0.00017 0.00203
O14 0.01614 -0.04590 -0.01239
O15 -0.00091 -0.00026 0.00163
O16 -0.00187 -0.00102 0.00080
O17 -0.00024 0.00083 0.00104
O18 0.01678 0.06220 0.02515
O19 -0.00043 0.00341 -0.00524
O20 0.00049 0.00165 0.00060
O21 0.00133 0.00066 0.00161
O22 0.00331 -0.00480 -0.00125
O23 0.00065 0.00056 0.00407
O24 -0.00063 0.00254 0.00177
O25 0.00024 0.00042 0.00109
O26 0.00580 0.00030 -0.01481
O27 -0.00166 -0.00190 0.00209
O28 0.00065 -0.00132 0.00204
S1 -0.05237 -0.19809 0.09116
S2 0.00185 0.00087 -0.00225
S3 0.00371 0.00056 -0.00554
S4 -0.00162 -0.00081 -0.00690
S5 -0.00037 -0.00141 -0.00664
S6 0.00187 0.00472 0.00822
S7 0.00039 0.00305 -0.00325
Ti1 0.00091 -0.00065 -0.00408
Ti2 -0.00688 0.01996 0.00857
Sn1 -0.00625 -0.01115 -0.00087
Sn2 0.00383 -0.00008 0.00371
Sn3 0.00009 0.00123 -0.00419

O3 moved by 0.00153 0.00379 -0.01443; energy -45360.824333
O1 -0.00123 0.00018 -0.00086
O2 -0.00020 0.00118 -0.00420
O3 -0.05789 -0.20841 0.10115
O4 0.02761 0.03768 0.01213
O5 0.00047 -0.00052 -0.00136
O6 -0.00056 -0.00066 -0.00130
O7 0.00197 -0.00013 -0.00201
O8 -0.00047 0.00408 0.00400
O9 0.00382 -0.00352 -0.00952
O10 0.00017 0.00169 -0.00280
O11 0.00292 0.00533 0.00282
O12 0.00122 -0.00134 -0.00148
O13 -0.00138 0.00097 -0.00095
O14 -0.01582 0.04405 0.01235
O15 -0.00024 0.00153 -0.00157
O16 -0.00046 0.00029 -0.00147
O17 0.00017 0.00010 -0.00072
O18 -0.01862 -0.06289 -0.02621
O19 0.00079 -0.00143 0.00452
O20 0.00068 -0.00161 -0.00160
O21 -0.00023 -0.00088 -0.00010
O22 -0.00341 0.00478 0.00368
O23 -0.00054 -0.00115 -0.00438
O24 -0.00002 -0.00094 -0.00219
O25 -0.00051 0.00001 -0.00149
O26 -0.00548 -0.00001 0.01200
O27 0.00021 0.00251 -0.00104
O28 0.00109 0.00020 -0.00293
S1 0.05407 0.20036 -0.09357
S2 0.00191 -0.00015 0.00376
S3 0.00151 -0.00201 0.00544
S4 0.00022 -0.00032 0.00669
S5 -0.00229 0.00150 0.00402
S6 -0.00164 -0.00680 -0.01177
S7 -0.00137 -0.00146 0.00298
Ti1 0.00113 0.00031 0.00436
Ti2 0.00732 -0.02009 -0.00711
Sn1 0.00784 0.01027 0.00148
Sn2 -0.00248 -0.00172 -0.00530
Sn3 -0.00027 -0.00095 0.00450

O4 moved by 0.01500 0.00001 0.00000; energy -45360.821268
O1 -0.00134 0.00013 -0.00024
O2 0.00444 0.00367 -0.01198
O3 0.03804 0.01838 -0.02127
O4 -0.57082 -0.13853 0.20591
O5 0.00106 -0.00090 -0.00175
O6 -0.00039 -0.00059 -0.00043
O7 0.00180 -0.00107 -0.00201
O8 0.00338 0.00585 0.00296
O9 -0.00117 0.00013 0.00092
O10 -0.00003 -0.00022 0.00010
O11 0.01893 0.01263 0.00394
O12 0.00210 -0.00082 -0.00185
O13 -0.00206 0.00183 -0.00138
O14 0.15689 -0.04504 -0.00272
O15 -0.00057 0.00087 -0.00035
O16 0.00189 0.00203 -0.00231
O17 -0.00045 0.00049 0.00101
O18 0.00854 -0.00872 -0.03091
O19 0.00098 -0.00054 0.00284
O20 0.00046 0.00022 0.00025
O21 0.00059 -0.00146 0.00115
O22 0.00026 -0.00096 0.00205
O23 -0.00013 -0.00074 -0.00281
O24 -0.00043 0.00139 -0.00002
O25 0.00051 0.00228 0.00186
O26 -0.00384 0.01476 0.02393
O27 -0.00026 0.00124 -0.00006
O28 0.00086 -0.00022 -0.00133
S1 0.37140 0.11346 -0.16992
S2 0.00239 0.00021 0.00084
S3 -0.00101 -0.00229 0.00922
S4 -0.00009 -0.00089 -0.00223
S5 -0.00408 0.00153 0.00273
S6 -0.00857 -0.00328 -0.01002
S7 -0.00120 -0.00054 0.00118
Ti1 0.00105 -0.00278 0.00167
Ti2 -0.03016 0.01785 0.00409
Sn1 0.01477 0.01436 -0.00106
Sn2 -0.00328 -0.00374 -0.00398
Sn3 -0.00045 0.00007 0.00192

O4 moved by -0.01500 -0.00001 0.00000; energy -45360.821491
O1 -0.00104 0.00011 -0.00004
O2 -0.00637 -0.00381 0.01162
O3 -0.03689 -0.01736 0.02044
O4 0.52773 0.12931 -0.18128
O5 -0.00148 0.00115 0.00269
O6 -0.00042 -0.00106 -0.00048
O7 -0.00247 0.00116 0.00310
O8 -0.00399 -0.00393 -0.00009
O9 0.00050 0.00091 -0.00131
O10 0.00048 0.00042 0.00004
O11 -0.01926 -0.01199 -0.00330
O12 -0.00036 0.00036 0.00253
O13 0.00043 -0.00107 0.00251
O14 -0.15342 0.04270 0.00278
O15 -0.00057 0.00041 0.00037
O16 -0.00428 -0.00280 0.00166
O17 0.00040 0.00041 -0.00077
O18 -0.01068 0.00841 0.02978
O19 -0.00063 0.00248 -0.00353
O20 0.00070 -0.00020 -0.00130
O21 0.00047 0.00127 0.00032
O22 -0.00022 0.00105 0.00039
O23 0.00023 0.00015 0.00246
O24 -0.00021 0.00014 -0.00046
O25 -0.00082 -0.00192 -0.00236
O26 0.00459 -0.01457 -0.02737
O27 -0.00120 -0.00069 0.00114
O28 0.00087 -0.00092 0.00047
S1 -0.33094 -0.10297 0.14751
S2 0.00133 0.00054 0.00075
S3 0.00636 0.00087 -0.00952
S4 -0.00122 -0.00020 0.00219
S5 0.00147 -0.00154 -0.00529
S6 0.00897 0.00135 0.00646
S7 0.00020 0.00219 -0.00148
Ti1 0.00099 0.00253 -0.00133
Ti2 0.02908 -0.01995 -0.00217
Sn1 -0.01327 -0.01517 0.00188
Sn2 0.00465 0.00206 0.00249
Sn3 0.00028 0.00020 -0.00158

O4 moved by -0.00124 0.01495 0.00000; energy -45360.824011
O1 -0.00160 0.00052 0.00042
O2 0.00410 0.00295 -0.01475
O3 0.06922 0.02179 -0.02456
O4 -0.08594 -0.20520 0.00704
O5 0.00123 -0.00144 -0.00234
O6 -0.00006 0.00005 0.00049
O7 0.00071 -0.00146 0.00021
O8 0.00305 0.01252 0.00306
O9 0.00182 0.00511 0.00678
O10 0.00016 -0.00150 0.00277
O11 0.00994 0.01629 0.00362
O12 0.00114 -0.00190 -0.00027
O13 -0.00261 0.00261 -0.00168
O14 -0.00905 -0.02928 0.00678
O15 -0.00088 0.00065 0.00083
O16 0.00209 0.00271 -0.00280
O17 -0.00091 0.00146 0.00313
O18 -0.00121 -0.02652 -0.00597
O19 0.00024 0.00166 0.00437
O20 0.00103 0.00008 0.00077
O21 0.00169 -0.00180 0.00224
O22 -0.01024 0.02016 0.00587
O23 0.00045 -0.00031 -0.00004
O24 -0.00079 0.00418 0.00295
O25 0.00226 0.00502 0.00508
O26 0.00174 0.00909 0.02264
O27 -0.00068 0.00197 -0.00052
O28 0.00100 0.00016 -0.00243
S1 -0.00752 0.13725 -0.00125
S2 0.00305 -0.00078 -0.00246
S3 -0.00100 -0.00288 0.01184
S4 -0.00360 -0.00059 -0.01131
S5 -0.00349 0.00285 -0.00132
S6 0.00079 -0.01853 -0.01765
S7 -0.00077 -0.00164 0.00337
Ti1 0.00096 -0.00620 -0.00082
Ti2 0.01880 0.05556 0.00898
Sn1 0.00894 0.00780 -0.00820
Sn2 -0.00330 -0.01333 -0.00508
Sn3 -0.00079 0.00093 0.00019

O4 moved by 0.00124 -0.01495 0.00000; energy -45360.824003
O1 -0.00078 -0.00027 -0.00068
O2 -0.00612 -0.00303 0.01439
O3 -0.06739 -0.02082 0.02396
O4 0.08956 0.20827 -0.00668
O5 -0.00164 0.00170 0.00330
O6 -0.00076 -0.00170 -0.00138
O7 -0.00142 0.00158 0.00094
O8 -0.00363 -0.01080 -0.00028
O9 -0.00243 -0.00391 -0.00700
O10 0.00029 0.00169 -0.00259
O11 -0.01020 -0.01589 -0.00299
O12 0.00058 0.00143 0.00100
O13 0.00098 -0.00185 0.00281
O14 0.00735 0.02924 -0.00660
O15 -0.00027 0.00062 -0.00078
O16 -0.00449 -0.00349 0.00218
O17 0.00086 -0.00054 -0.00287
O18 -0.00110 0.02631 0.00564
O19 0.00012 0.00035 -0.00524
O20 0.00015 -0.00008 -0.00181
O21 -0.00061 0.00162 -0.00075
O22 0.01054 -0.02105 -0.00360
O23 -0.00034 -0.00027 -0.00023
O24 0.00016 -0.00263 -0.00339
O25 -0.00256 -0.00467 -0.00556
O26 -0.00149 -0.00893 -0.02628
O27 -0.00078 -0.00143 0.00160
O28 0.00073 -0.00130 0.00157
S1 0.00778 -0.13853 0.00244
S2 0.00068 0.00152 0.00402
S3 0.00630 0.00145 -0.01217
S4 0.00221 -0.00048 0.01119
S5 0.00090 -0.00286 -0.00135
S6 -0.00078 0.01684 0.01455
S7 -0.00023 0.00331 -0.00365
Ti1 0.00108 0.00594 0.00107
Ti2 -0.02103 -0.05944 -0.00750
Sn1 -0.00760 -0.00896 0.00897
Sn2 0.00476 0.01172 0.00359
Sn3 0.00062 -0.00064 0.00010

O4 moved by -0.00153 -0.00379 0.01443; energy -45360.823436
O1 -0.00143 0.00059 0.00066
O2 -0.00808 -0.00606 0.01302
O3 -0.03334 -0.00576 -0.00385
O4 0.26642 0.08885 -0.23310
O5 -0.00150 0.00121 0.00381
O6 -0.00005 -0.00043 0.00046
O7 -0.00285 0.00106 0.00518
O8 -0.00155 -0.00452 -0.00136
O9 0.00040 0.00369 0.00036
O10 0.00063 0.00040 0.00174
O11 -0.00752 -0.00867 -0.00284
O12 -0.00035 -0.00039 0.00381
O13 0.00098 -0.00173 0.00344
O14 -0.01276 0.01100 -0.02179
O15 -0.00093 -0.00014 0.00175
O16 -0.00499 -0.00388 0.00269
O17 -0.00038 0.00147 0.00148
O18 -0.04649 0.01273 0.04473
O19 -0.00026 0.00431 -0.00758
O20 0.00097 0.00068 -0.00114
O21 0.00195 0.00076 0.00242
O22 0.00744 -0.01137 -0.00561
O23 0.00092 0.00041 0.00562
O24 -0.00045 0.00135 0.00064
O25 -0.00092 -0.00199 -0.00208
O26 0.01159 0.01335 -0.01519
O27 -0.00031 -0.00090 0.00121
O28 0.00111 -0.00123 0.00101
S1 -0.17977 -0.08848 0.19808
S2 0.00212 -0.00012 -0.00268
S3 0.00593 0.00266 -0.01366
S4 -0.00213 -0.00259 -0.00136
S5 0.00032 -0.00032 -0.01049
S6 -0.00135 0.00599 0.01505
S7 -0.00092 0.00336 -0.00187
Ti1 0.00118 0.00282 -0.00437
Ti2 0.01192 0.00269 0.02719
Sn1 -0.01019 -0.02226 -0.00524
Sn2 0.00435 0.00119 0.00403
Sn3 0.00029 0.00025 -0.00419

O4 moved by 0.00153 0.00379 -0.01443; energy -45360.823373
O1 -0.00096 -0.00034 -0.00092
O2 0.00606 0.00589 -0.01353
O3 0.03450 0.00626 0.00400
O4 -0.28523 -0.09307 0.24067
O5 0.00111 -0.00097 -0.00290
O6 -0.00076 -0.00121 -0.00135
O7 0.00222 -0.00100 -0.00414
O8 0.00101 0.00646 0.00422
O9 -0.00106 -0.00254 -0.00069
O10 -0.00017 -0.00019 -0.00155
O11 0.00744 0.00944 0.00362
O12 0.00211 -0.00007 -0.00316
O13 -0.00263 0.00250 -0.00235
O14 0.01147 -0.01183 0.02202
O15 -0.00021 0.00141 -0.00172
O16 0.00262 0.00311 -0.00334
O17 0.00031 -0.00056 -0.00118
O18 0.04669 -0.01374 -0.04814
O19 0.00062 -0.00238 0.00690
O20 0.00021 -0.00065 0.00008
O21 -0.00087 -0.00099 -0.00092
O22 -0.00746 0.01126 0.00795
O23 -0.00082 -0.00100 -0.00598
O24 -0.00019 0.00022 -0.00109
O25 0.00061 0.00236 0.00158
O26 -0.01132 -0.01301 0.01248
O27 -0.00116 0.00146 -0.00013
O28 0.00062 0.00009 -0.00187
S1 0.19675 0.09104 -0.20258
S2 0.00163 0.00086 0.00422
S3 -0.00070 -0.00409 0.01351
S4 0.00074 0.00143 0.00122
S5 -0.00300 0.00033 0.00797
S6 0.00150 -0.00796 -0.01862
S7 -0.00007 -0.00175 0.00156
Ti1 0.00088 -0.00311 0.00471
Ti2 -0.01115 -0.00252 -0.02565
Sn1 0.01205 0.02178 0.00600
Sn2 -0.00294 -0.00295 -0.00545
Sn3 -0.00046 0.00002 0.00450

O5 moved by 0.01500 0.00001 0.00000; energy -45360.824002
O1 0.00586 -0.00878 -0.00028
O2 0.00208 -0.02132 -0.04662
O3 0.00034 0.00099 -0.00050
O4 0.00085 0.00125 -0.00035
O5 -0.19928 0.22437 0.13272
O6 -0.00277 -0.00472 -0.00016
O7 -0.00022 0.00046 -0.00028
O8 -0.00081 -0.00064 0.00092
O9 0.00078 -0.00102 0.00208
O10 0.00143 -0.00747 0.00416
O11 -0.00175 -0.00155 -0.00112
O12 0.00059 0.00151 0.00053
O13 0.04127 -0.07227 -0.00193
O14 -0.00194 0.00128 -0.00082
O15 -0.00066 -0.00618 0.00451
O16 -0.00451 0.03863 0.01386
O17 0.00152 -0.00185 -0.00238
O18 -0.00077 0.00003 -0.00199
O19 0.00011 0.00084 -0.00249
O20 -0.00049 -0.00163 0.00073
O21 -0.00045 0.00031 0.00044
O22 0.00202 -0.00185 -0.00022
O23 0.00082 0.00162 0.00036
O24 0.00162 -0.00469 -0.00088
O25 0.00035 -0.00282 -0.00301
O26 0.00162 -0.00047 -0.00751
O27 -0.00089 -0.00002 -0.00108
O28 0.00143 0.00006 -0.00227
S1 0.00013 -0.00278 0.00201
S2 -0.00394 0.00939 -0.00054
S3 0.17518 -0.17317 -0.10830
S4 0.00229 0.00805 -0.00485
S5 0.00036 -0.00232 -0.00135
S6 0.00065 0.00219 0.00109
S7 -0.00055 0.00038 0.00209
Ti1 -0.02108 0.01426 0.00341
Ti2 -0.00063 -0.00129 0.01803
Sn1 -0.00039 0.00069 0.00541
Sn2 0.00109 0.00132 -0.00106
Sn3 -0.00127 0.00923 -0.00241

O5 moved by -0.01500 -0.00001 0.00000; energy -45360.824006
O1 -0.00827 0.00910 0.00003
O2 -0.00422 0.02102 0.04527
O3 0.00011 -0.00114 0.00028
O4 -0.00169 -0.00184 0.00128
O5 0.19932 -0.21715 -0.12823
O6 0.00202 0.00321 -0.00067
O7 -0.00045 -0.00038 0.00137
O8 0.00026 0.00263 0.00194
O9 -0.00144 0.00218 -0.00240
O10 -0.00104 0.00785 -0.00404
O11 0.00167 0.00233 0.00185
O12 0.00116 -0.00201 0.00013
O13 -0.04225 0.07123 0.00323
O14 0.00191 -0.00247 0.00102
O15 -0.00047 0.00753 -0.00451
O16 0.00248 -0.03883 -0.01440
O17 -0.00161 0.00280 0.00273
O18 -0.00103 -0.00048 0.00099
O19 0.00025 0.00113 0.00181
O20 0.00169 0.00168 -0.00180
O21 0.00153 -0.00053 0.00106
O22 -0.00213 0.00181 0.00267
O23 -0.00070 -0.00224 -0.00073
O24 -0.00226 0.00637 0.00045
O25 -0.00065 0.00326 0.00251
O26 -0.00130 0.00072 0.00476
O27 -0.00058 0.00059 0.00218
O28 0.00029 -0.00121 0.00143
S1 0.00071 0.00237 -0.00162
S2 0.00768 -0.00878 0.00203
S3 -0.17097 0.16616 0.10482
S4 -0.00372 -0.00937 0.00472
S5 -0.00303 0.00238 -0.00119
S6 -0.00042 -0.00423 -0.00471
S7 -0.00044 0.00124 -0.00240
Ti1 0.02286 -0.01474 -0.00282
Ti2 0.00103 0.00133 -0.01674
Sn1 0.00207 -0.00138 -0.00470
Sn2 0.00033 -0.00312 -0.00038
Sn3 0.00128 -0.00901 0.00272

O5 moved by -0.00124 0.01495 0.00000; energy -45360.820954
O1 -0.01042 0.01418 0.00017
O2 -0.00763 -0.00552 0.01943
O3 0.00042 -0.00086 0.00042
O4 -0.00155 -0.00209 0.00112
O5 0.22559 -0.58164 -0.27962
O6 0.00434 0.01175 0.00293
O7 0.00092 0.00067 -0.00118
O8 0.00034 0.00287 0.00275
O9 -0.00305 0.00572 -0.00428
O10 -0.00064 0.01885 -0.00842
O11 0.00099 0.00132 0.00285
O12 0.00157 -0.00538 -0.00159
O13 -0.05177 0.04940 0.00838
O14 0.00206 -0.00296 0.00087
O15 0.00136 0.01578 -0.01025
O16 0.01028 0.05181 0.02394
O17 -0.00196 0.00578 0.00476
O18 -0.00098 -0.00062 0.00061
O19 0.00039 0.00086 0.00325
O20 0.00152 0.00732 -0.00365
O21 0.00022 -0.00056 -0.00090
O22 -0.00123 0.00118 0.00402
O23 -0.00081 -0.00076 -0.01008
O24 -0.00464 0.02089 0.00260
O25 0.00401 0.00839 0.00735
O26 -0.00099 0.00019 0.00414
O27 -0.00098 0.00104 0.00323
O28 -0.00032 -0.00156 0.00357
S1 0.00065 0.00230 -0.00106
S2 0.00640 -0.02333 0.00162
S3 -0.17534 0.50116 0.23556
S4 -0.00292 -0.03083 0.00626
S5 -0.00284 0.00600 0.01052
S6 -0.00039 -0.00465 -0.00883
S7 0.00062 0.00150 -0.00452
Ti1 -0.00252 -0.03942 0.01485
Ti2 -0.00030 0.00466 -0.01436
Sn1 0.00128 -0.00283 -0.00484
Sn2 -0.00065 -0.00925 -0.00278
Sn3 0.00897 -0.02138 -0.00886

O5 moved by 0.00124 -0.01495 0.00000; energy -45360.820712
O1 0.00798 -0.01382 -0.00041
O2 0.00530 0.00617 -0.01918
O3 0.00002 0.00068 -0.00064
O4 0.00070 0.00148 -0.00018
O5 -0.24899 0.62774 0.31193
O6 -0.00517 -0.01327 -0.00374
O7 -0.00158 -0.00059 0.00227
O8 -0.00088 -0.00085 0.00010
O9 0.00239 -0.00459 0.00395
O10 0.00097 -0.01852 0.00856
O11 -0.00105 -0.00049 -0.00211
O12 0.00018 0.00489 0.00224
O13 0.05179 -0.04976 -0.00750
O14 -0.00208 0.00175 -0.00065
O15 -0.00251 -0.01447 0.01028
O16 -0.01315 -0.05437 -0.02591
O17 0.00185 -0.00482 -0.00437
O18 -0.00082 0.00016 -0.00161
O19 -0.00004 0.00112 -0.00393
O20 -0.00032 -0.00728 0.00257
O21 0.00087 0.00034 0.00241
O22 0.00107 -0.00117 -0.00157
O23 0.00095 0.00023 0.00975
O24 0.00403 -0.01936 -0.00304
O25 -0.00441 -0.00802 -0.00793
O26 0.00129 0.00008 -0.00681
O27 -0.00048 -0.00048 -0.00214
O28 0.00204 0.00041 -0.00442
S1 0.00019 -0.00265 0.00142
S2 -0.00259 0.02402 -0.00013
S3 0.20291 -0.54661 -0.26631
S4 0.00148 0.02974 -0.00639
S5 0.00016 -0.00600 -0.01301
S6 0.00062 0.00255 0.00525
S7 -0.00161 0.00013 0.00423
Ti1 0.00472 0.03919 -0.01462
Ti2 0.00074 -0.00468 0.01543
Sn1 0.00042 0.00211 0.00551
Sn2 0.00208 0.00752 0.00142
Sn3 -0.00909 0.02151 0.00926

O5 moved by -0.00153 -0.00379 0.01443; energy -45360.824281
O1 -0.00787 0.00873 0.00049
O2 -0.03580 0.04173 0.05726
O3 -0.00009 -0.00237 0.00096
O4 -0.00242 -0.00292 0.00277
O5 0.08914 -0.14676 -0.19835
O6 0.00173 0.00387 -0.00015
O7 -0.00148 -0.00180 0.00338
O8 0.00049 0.00397 0.00245
O9 -0.00119 0.00123 -0.00302
O10 0.00127 0.00313 -0.00672
O11 0.00214 0.00342 0.00282
O12 0.00118 -0.00210 0.00120
O13 0.02359 -0.01894 -0.01790
O14 0.00290 -0.00374 0.00301
O15 -0.00062 0.00528 -0.00339
O16 0.00558 0.01627 -0.01830
O17 -0.00195 0.00287 0.00440
O18 -0.00088 -0.00033 0.00389
O19 0.00010 0.00107 0.00404
O20 0.00260 -0.00048 -0.00249
O21 0.00258 -0.00164 0.00319
O22 -0.00403 0.00401 0.00457
O23 -0.00128 -0.00447 0.00136
O24 0.00068 0.00094 -0.00215
O25 -0.00185 -0.00026 -0.00483
O26 -0.00238 0.00081 0.00960
O27 -0.00131 0.00109 0.00266
O28 -0.00023 -0.00108 0.00299
S1 0.00031 0.00546 -0.00669
S2 0.00779 -0.00757 -0.00055
S3 -0.07212 0.10655 0.18686
S4 -0.00349 -0.00285 0.00635
S5 -0.00247 0.00510 -0.00785
S6 0.00008 -0.00727 -0.00803
S7 0.00066 0.00069 -0.00457
Ti1 -0.00505 0.00004 0.01182
Ti2 0.00154 0.00066 -0.02944
Sn1 0.00260 -0.00040 -0.01123
Sn2 0.00123 -0.00138 0.00127
Sn3 -0.00166 -0.01057 0.00824

O5 moved by 0.00153 0.00379 -0.01443; energy -45360.824271
O1 0.00544 -0.00837 -0.00076
O2 0.03532 -0.04301 -0.05976
O3 0.00055 0.00225 -0.00118
O4 0.00159 0.00235 -0.00184
O5 -0.09118 0.15020 0.19917
O6 -0.00249 -0.00539 -0.00072
O7 0.00081 0.00187 -0.00230
O8 -0.00105 -0.00202 0.00042
O9 0.00054 -0.00005 0.00272
O10 -0.00083 -0.00281 0.00683
O11 -0.00224 -0.00267 -0.00209
O12 0.00057 0.00158 -0.00055
O13 -0.02563 0.02038 0.01896
O14 -0.00297 0.00258 -0.00281
O15 -0.00050 -0.00386 0.00331
O16 -0.00792 -0.01661 0.01795
O17 0.00188 -0.00193 -0.00411
O18 -0.00091 -0.00011 -0.00490
O19 0.00027 0.00088 -0.00473
O20 -0.00142 0.00055 0.00145
O21 -0.00150 0.00142 -0.00171
O22 0.00398 -0.00411 -0.00215
O23 0.00132 0.00375 -0.00176
O24 -0.00136 0.00083 0.00174
O25 0.00159 0.00075 0.00447
O26 0.00273 -0.00056 -0.01244
O27 -0.00016 -0.00052 -0.00157
O28 0.00196 -0.00005 -0.00382
S1 0.00053 -0.00593 0.00707
S2 -0.00404 0.00812 0.00215
S3 0.07797 -0.11078 -0.18540
S4 0.00205 0.00149 -0.00656
S5 -0.00019 -0.00499 0.00535
S6 0.00014 0.00531 0.00442
S7 -0.00164 0.00092 0.00426
Ti1 0.00713 -0.00079 -0.01130
Ti2 -0.00115 -0.00064 0.03102
Sn1 -0.00094 -0.00028 0.01200
Sn2 0.00018 -0.00043 -0.00281
Sn3 0.00158 0.01074 -0.00807

O6 moved by 0.01500 0.00001 0.00000; energy -45360.822937
O1 0.08116 0.02740 0.03883
O2 -0.00160 0.00110 0.00174
O3 0.00027 0.00037 0.00017
O4 -0.00040 0.00006 0.00092
O5 -0.00256 0.00462 0.00356
O6 -0.34211 -0.28766 -0.15617
O7 0.00056 0.00491 0.00126
O8 -0.00064 0.00004 0.00197
O9 0.00057 -0.00176 0.00211
O10 0.00741 -0.00522 0.00767
O11 0.00021 0.00012 0.00093
O12 -0.00088 0.00628 -0.00057
O13 -0.00280 0.00551 0.00001
O14 -0.00020 -0.00027 0.00052
O15 0.00260 0.03649 -0.00102
O16 0.00097 0.00282 -0.00006
O17 -0.01119 -0.00084 -0.00370
O18 -0.00080 0.00058 0.00075
O19 0.00016 0.00046 0.00168
O20 -0.00055 -0.00259 0.00305
O21 -0.00117 0.00236 0.00103
O22 -0.00035 0.00010 0.00184
O23 0.00082 0.00286 0.00025
O24 0.00402 -0.00634 -0.00096
O25 -0.00071 -0.00053 -0.00354
O26 -0.00012 0.00061 0.00108
O27 0.00009 -0.00102 -0.00004
O28 0.00170 -0.00100 -0.00236
S1 0.00043 -0.00113 -0.00125
S2 0.25628 0.19718 0.11344
S3 0.00524 -0.00930 -0.00390
S4 -0.00084 0.01066 -0.00489
S5 0.00003 -0.01119 -0.00247
S6 0.00005 0.00066 -0.00453
S7 -0.00092 0.00153 0.00159
Ti1 -0.00806 -0.00921 0.01384
Ti2 0.00053 -0.00091 -0.00261
Sn1 0.00021 -0.00575 -0.00714
Sn2 0.00124 0.00151 -0.00101
Sn3 0.01137 0.03648 -0.00206

O6 moved by -0.01500 -0.00001 0.00000; energy -45360.822988
O1 -0.08099 -0.02590 -0.03719
O2 -0.00028 -0.00118 -0.00249
O3 0.00019 -0.00052 -0.00041
O4 -0.00043 -0.00065 -0.00001
O5 0.00224 -0.00453 -0.00274
O6 0.33357 0.27193 0.14461
O7 -0.00130 -0.00491 -0.00014
O8 0.00009 0.00196 0.00086
O9 -0.00122 0.00295 -0.00247
O10 -0.00716 0.00547 -0.00786
O11 -0.00031 0.00066 -0.00025
O12 0.00266 -0.00682 0.00125
O13 0.00118 -0.00480 0.00108
O14 0.00015 -0.00091 -0.00035
O15 -0.00445 -0.03531 0.00121
O16 -0.00335 -0.00362 -0.00061
O17 0.01082 0.00100 0.00303
O18 -0.00100 -0.00105 -0.00180
O19 0.00018 0.00155 -0.00249
O20 0.00182 0.00265 -0.00410
O21 0.00232 -0.00265 0.00051
O22 0.00026 -0.00016 0.00056
O23 -0.00072 -0.00350 -0.00055
O24 -0.00475 0.00808 0.00047
O25 0.00041 0.00093 0.00310
O26 0.00047 -0.00037 -0.00397
O27 -0.00154 0.00159 0.00114
O28 0.00002 -0.00011 0.00146
S1 0.00042 0.00071 0.00170
S2 -0.24433 -0.18083 -0.10225
S3 -0.00005 0.00801 0.00384
S4 -0.00068 -0.01207 0.00489
S5 -0.00277 0.01135 -0.00015
S6 0.00017 -0.00270 0.00106
S7 -0.00010 0.00009 -0.00187
Ti1 0.01021 0.00899 -0.01372
Ti2 -0.00012 0.00092 0.00417
Sn1 0.00153 0.00529 0.00810
Sn2 0.00019 -0.00330 -0.00040
Sn3 -0.01338 -0.03822 0.00273

O6 moved by -0.00124 0.01495 0.00000; energy -45360.822510
O1 0.01013 -0.02494 0.00389
O2 -0.00233 0.00227 0.00362
O3 0.00030 0.00100 0.00001
O4 -0.00018 0.00057 0.00108
O5 -0.00399 0.01188 0.00775
O6 -0.26030 -0.42365 -0.18846
O7 0.00295 0.00668 0.00030
O8 -0.00091 -0.00120 0.00188
O9 0.00091 -0.00387 0.00269
O10 0.00058 -0.01271 0.01307
O11 0.00047 -0.00023 0.00165
O12 -0.00171 0.00961 0.00046
O13 -0.00511 0.00906 -0.00041
O14 -0.00058 0.00029 0.00073
O15 0.04935 0.07224 -0.00739
O16 0.00331 0.00679 0.00033
O17 0.01462 0.02590 0.04819
O18 -0.00071 0.00131 0.00144
O19 0.00124 -0.00135 0.00558
O20 -0.00178 -0.00547 0.00156
O21 -0.00295 0.00485 0.00072
O22 -0.00036 -0.00006 0.00210
O23 0.00187 0.00553 0.00192
O24 0.00086 -0.00769 -0.00674
O25 -0.00233 -0.00147 -0.00725
O26 -0.00116 0.00135 0.00427
O27 0.00144 -0.00256 -0.00122
O28 0.00285 0.00321 -0.01123
S1 0.00038 -0.00260 -0.00171
S2 0.18062 0.33784 0.13912
S3 0.00860 -0.01874 -0.00730
S4 0.00217 0.02558 -0.00555
S5 0.00338 -0.01701 -0.00530
S6 0.00069 0.00292 -0.00621
S7 -0.00489 0.00212 0.00577
Ti1 -0.01178 -0.01745 0.02385
Ti2 0.00081 -0.00187 -0.00564
Sn1 -0.00176 -0.01457 -0.01385
Sn2 0.00156 0.00325 0.00041
Sn3 0.01372 0.02323 -0.00417

O6 moved by 0.00124 -0.01495 0.00000; energy -45360.822623
O1 -0.01323 0.02449 -0.00448
O2 0.00044 -0.00231 -0.00433
O3 0.00015 -0.00114 -0.00023
O4 -0.00065 -0.00115 -0.00016
O5 0.00354 -0.01174 -0.00688
O6 0.24099 0.40244 0.17276
O7 -0.00365 -0.00669 0.00081
O8 0.00035 0.00317 0.00096
O9 -0.00153 0.00502 -0.00298
O10 -0.00025 0.01302 -0.01295
O11 -0.00056 0.00101 -0.00095
O12 0.00346 -0.01010 0.00022
O13 0.00345 -0.00827 0.00148
O14 0.00053 -0.00146 -0.00055
O15 -0.04869 -0.06794 0.00711
O16 -0.00564 -0.00753 -0.00100
O17 -0.01444 -0.02504 -0.04704
O18 -0.00109 -0.00176 -0.00248
O19 -0.00087 0.00332 -0.00631
O20 0.00300 0.00548 -0.00251
O21 0.00406 -0.00510 0.00081
O22 0.00026 0.00000 0.00030
O23 -0.00173 -0.00612 -0.00219
O24 -0.00145 0.00919 0.00632
O25 0.00199 0.00180 0.00667
O26 0.00148 -0.00109 -0.00709
O27 -0.00292 0.00317 0.00230
O28 -0.00107 -0.00439 0.01052
S1 0.00047 0.00216 0.00213
S2 -0.15819 -0.31855 -0.12327
S3 -0.00335 0.01727 0.00719
S4 -0.00371 -0.02679 0.00524
S5 -0.00604 0.01713 0.00260
S6 -0.00046 -0.00492 0.00272
S7 0.00393 -0.00055 -0.00606
Ti1 0.01367 0.01714 -0.02328
Ti2 -0.00040 0.00186 0.00714
Sn1 0.00344 0.01396 0.01474
Sn2 -0.00012 -0.00495 -0.00185
Sn3 -0.01519 -0.02404 0.00452

O6 moved by -0.00153 -0.00379 0.01443; energy -45360.824423
O1 0.01033 0.01268 -0.01642
O2 -0.00144 -0.00086 0.00239
O3 0.00055 0.00087 0.00105
O4 -0.00045 0.00035 0.00139
O5 0.00131 -0.00024 -0.00064
O6 -0.03926 -0.04813 -0.16509
O7 0.00231 0.00305 -0.00224
O8 -0.00123 -0.00075 0.00331
O9 0.00247 0.00035 0.00247
O10 0.00248 0.00496 -0.00014
O11 0.00058 -0.00039 0.00182
O12 0.00054 -0.00110 -0.00079
O13 0.00059 -0.00261 0.00103
O14 -0.00017 -0.00017 0.00101
O15 -0.02038 -0.04004 -0.01357
O16 -0.00281 -0.00223 0.00001
O17 0.01332 0.05263 0.04068
O18 -0.00071 0.00074 0.00173
O19 0.00102 -0.00089 0.00502
O20 0.00398 -0.00241 0.01188
O21 -0.00213 0.00291 -0.00212
O22 -0.00033 -0.00022 0.00259
O23 -0.00204 -0.00246 -0.00633
O24 0.00289 -0.00200 0.00192
O25 0.00065 -0.00028 0.00213
O26 -0.00110 0.00105 0.00408
O27 -0.00191 0.00051 0.00100
O28 0.00025 -0.00453 0.00478
S1 0.00039 -0.00192 -0.00334
S2 0.05113 0.04518 0.14004
S3 0.00349 0.00266 -0.00175
S4 -0.00727 -0.00051 -0.00530
S5 0.00121 -0.00020 0.00855
S6 0.00039 0.00159 -0.00748
S7 0.00206 0.00138 -0.00315
Ti1 0.00481 0.01051 -0.00440
Ti2 0.00048 -0.00059 -0.00556
Sn1 -0.00229 -0.01011 -0.00911
Sn2 0.00132 0.00149 -0.00716
Sn3 -0.02503 -0.02026 0.01567

O6 moved by 0.00153 0.00379 -0.01443; energy -45360.824414
O1 -0.01274 -0.01247 0.01589
O2 -0.00046 0.00079 -0.00305
O3 -0.00009 -0.00101 -0.00128
O4 -0.00038 -0.00093 -0.00047
O5 -0.00168 0.00040 0.00152
O6 0.03937 0.04593 0.16710
O7 -0.00296 -0.00300 0.00330
O8 0.00068 0.00272 -0.00046
O9 -0.00314 0.00081 -0.00276
O10 -0.00205 -0.00475 0.00024
O11 -0.00067 0.00117 -0.00112
O12 0.00121 0.00059 0.00145
O13 -0.00221 0.00335 0.00008
O14 0.00012 -0.00100 -0.00082
O15 0.01913 0.04159 0.01383
O16 0.00045 0.00145 -0.00068
O17 -0.01334 -0.05045 -0.03942
O18 -0.00109 -0.00119 -0.00276
O19 -0.00065 0.00285 -0.00573
O20 -0.00290 0.00248 -0.01333
O21 0.00318 -0.00310 0.00359
O22 0.00023 0.00016 -0.00017
O23 0.00213 0.00183 0.00597
O24 -0.00363 0.00369 -0.00235
O25 -0.00094 0.00069 -0.00255
O26 0.00141 -0.00079 -0.00684
O27 0.00043 0.00007 0.00008
O28 0.00151 0.00327 -0.00549
S1 0.00046 0.00149 0.00375
S2 -0.04817 -0.04530 -0.14120
S3 0.00172 -0.00401 0.00161
S4 0.00585 -0.00070 0.00502
S5 -0.00383 0.00031 -0.01107
S6 -0.00016 -0.00359 0.00394
S7 -0.00302 0.00023 0.00283
Ti1 -0.00265 -0.01072 0.00455
Ti2 -0.00007 0.00059 0.00700
Sn1 0.00395 0.00952 0.00996
Sn2 0.00008 -0.00328 0.00571
Sn3 0.02493 0.02038 -0.01590

O7 moved by 0.01500 0.00001 0.00000; energy -45360.823074
O1 -0.00383 0.00334 0.00265
O2 -0.00016 0.00092 -0.00393
O3 -0.00090 -0.00254 -0.00328
O4 0.00172 0.00096 -0.00161
O5 -0.00009 0.00138 -0.00037
O6 0.00051 0.00253 0.00325
O7 -0.32206 -0.17979 0.17423
O8 0.00032 0.00321 -0.00094
O9 -0.00055 0.00030 -0.00150
O10 0.00021 0.00053 -0.00061
O11 -0.00162 -0.00002 -0.00152
O12 -0.01110 0.00040 -0.00150
O13 -0.00140 0.00085 -0.00154
O14 -0.00200 0.00092 -0.00151
O15 -0.00108 -0.00212 0.00725
O16 -0.00046 0.00024 -0.00341
O17 0.00902 0.00967 0.01058
O18 0.00146 -0.00968 -0.02182
O19 0.00057 0.00682 -0.01331
O20 0.00119 -0.00017 -0.00121
O21 0.10035 0.04169 -0.00272
O22 0.00170 -0.00113 -0.00076
O23 -0.00986 0.01983 -0.03142
O24 0.00020 -0.00149 -0.00112
O25 -0.00221 -0.00197 -0.00444
O26 0.00308 -0.00203 0.00741
O27 -0.00160 0.00148 0.00079
O28 0.00026 0.00032 0.00052
S1 0.00073 -0.00200 0.01137
S2 0.00896 -0.00236 -0.01610
S3 0.00070 -0.00450 0.00570
S4 -0.00144 0.00096 0.00173
S5 0.14389 0.09069 -0.06787
S6 0.00019 -0.00222 0.00942
S7 0.00040 -0.00183 -0.00229
Ti1 0.00897 0.00928 0.01002
Ti2 0.00039 -0.00037 0.00068
Sn1 0.07460 0.02388 -0.06333
Sn2 0.00119 -0.00004 0.00209
Sn3 -0.00029 -0.00591 0.00038

O7 moved by -0.01500 -0.00001 0.00000; energy -45360.823063
O1 0.00157 -0.00311 -0.00293
O2 -0.00177 -0.00100 0.00340
O3 0.00136 0.00248 0.00309
O4 -0.00255 -0.00153 0.00255
O5 -0.00032 -0.00115 0.00132
O6 -0.00135 -0.00426 -0.00421
O7 0.32558 0.17296 -0.17466
O8 -0.00091 -0.00132 0.00384
O9 -0.00009 0.00083 0.00125
O10 0.00023 -0.00037 0.00085
O11 0.00156 0.00078 0.00229
O12 0.01237 -0.00160 0.00233
O13 -0.00026 -0.00007 0.00267
O14 0.00195 -0.00209 0.00174
O15 -0.00004 0.00339 -0.00739
O16 -0.00190 -0.00100 0.00283
O17 -0.00932 -0.00934 -0.01073
O18 -0.00312 0.00949 0.02110
O19 -0.00015 -0.00509 0.01293
O20 -0.00003 0.00019 0.00018
O21 -0.09710 -0.03969 0.00356
O22 -0.00182 0.00107 0.00323
O23 0.00922 -0.02056 0.03133
O24 -0.00085 0.00310 0.00071
O25 0.00195 0.00240 0.00404
O26 -0.00272 0.00229 -0.01011
O27 0.00014 -0.00095 0.00027
O28 0.00146 -0.00148 -0.00141
S1 0.00016 0.00149 -0.01105
S2 -0.00543 0.00325 0.01808
S3 0.00462 0.00314 -0.00600
S4 0.00007 -0.00211 -0.00198
S5 -0.14312 -0.08308 0.06111
S6 0.00006 0.00032 -0.01316
S7 -0.00136 0.00352 0.00209
Ti1 -0.00709 -0.00975 -0.00989
Ti2 0.00003 0.00035 0.00060
Sn1 -0.08139 -0.02613 0.06984
Sn2 0.00022 -0.00171 -0.00358
Sn3 0.00012 0.00635 -0.00013

O7 moved by -0.00124 0.01495 0.00000; energy -45360.822680
O1 -0.00214 0.01384 0.00952
O2 0.00034 0.00087 -0.00621
O3 -0.00018 -0.00196 -0.00030
O4 -0.00169 -0.00200 0.00114
O5 0.00022 0.00066 -0.00117
O6 0.00442 0.00602 0.00477
O7 -0.15726 -0.39346 0.14983
O8 0.00090 0.00599 -0.00178
O9 -0.00053 0.00084 -0.00146
O10 0.00020 0.00247 -0.00220
O11 -0.00179 0.00075 -0.00267
O12 0.03057 0.06272 -0.02135
O13 -0.00101 0.00053 -0.00203
O14 0.00163 -0.00249 0.00024
O15 -0.00139 -0.00426 0.00883
O16 -0.00079 0.00031 -0.00371
O17 0.00686 0.01290 0.01535
O18 -0.00360 -0.00414 0.00323
O19 0.00209 0.01169 -0.02126
O20 0.00129 0.00010 -0.00100
O21 0.03037 -0.01161 0.00449
O22 0.00178 -0.00088 -0.00233
O23 0.00970 -0.00389 -0.02455
O24 0.00013 -0.00091 -0.00037
O25 -0.00199 -0.00173 -0.00387
O26 -0.00296 -0.00284 -0.00746
O27 -0.00210 0.00355 0.00116
O28 0.00088 0.00207 0.00089
S1 -0.00045 0.00241 -0.00080
S2 0.00313 -0.00419 -0.02536
S3 0.00003 -0.00409 0.00795
S4 -0.00211 -0.00102 0.00058
S5 0.09443 0.30509 -0.11369
S6 0.00050 -0.00612 0.01377
S7 -0.00161 -0.00693 -0.00626
Ti1 0.00966 0.01088 0.00928
Ti2 -0.00072 0.00425 0.00981
Sn1 -0.01768 0.02123 0.00331
Sn2 0.00065 -0.00119 0.00136
Sn3 0.00019 -0.01543 0.00428

O7 moved by 0.00124 -0.01495 0.00000; energy -45360.822777
O1 -0.00027 -0.01382 -0.00993
O2 -0.00223 -0.00092 0.00550
O3 0.00061 0.00176 0.00003
O4 0.00088 0.00143 -0.00026
O5 -0.00059 -0.00046 0.00206
O6 -0.00520 -0.00761 -0.00565
O7 0.14061 0.37243 -0.13456
O8 -0.00145 -0.00402 0.00466
O9 -0.00012 0.00031 0.00115
O10 0.00025 -0.00223 0.00233
O11 0.00173 0.00006 0.00339
O12 -0.02798 -0.05943 0.02135
O13 -0.00064 0.00024 0.00311
O14 -0.00170 0.00133 -0.00009
O15 0.00024 0.00559 -0.00878
O16 -0.00155 -0.00104 0.00303
O17 -0.00716 -0.01217 -0.01516
O18 0.00182 0.00358 -0.00445
O19 -0.00178 -0.00985 0.02077
O20 -0.00010 -0.00007 -0.00006
O21 -0.02852 0.01114 -0.00287
O22 -0.00191 0.00086 0.00475
O23 -0.00950 0.00292 0.02381
O24 -0.00078 0.00251 -0.00006
O25 0.00168 0.00211 0.00338
O26 0.00323 0.00314 0.00458
O27 0.00062 -0.00293 -0.00006
O28 0.00088 -0.00317 -0.00175
S1 0.00131 -0.00280 0.00145
S2 0.00060 0.00479 0.02684
S3 0.00518 0.00267 -0.00803
S4 0.00069 -0.00017 -0.00074
S5 -0.08292 -0.28587 0.09824
S6 -0.00028 0.00404 -0.01730
S7 0.00056 0.00844 0.00586
Ti1 -0.00756 -0.01116 -0.00895
Ti2 0.00114 -0.00431 -0.00825
Sn1 0.01984 -0.02227 -0.00275
Sn2 0.00078 -0.00056 -0.00279
Sn3 -0.00038 0.01555 -0.00384

O7 moved by -0.00153 -0.00379 0.01443; energy -45360.822719
O1 0.00141 -0.00039 -0.00438
O2 -0.00378 -0.00283 0.01232
O3 0.00253 0.00536 0.00434
O4 -0.00282 -0.00056 0.00481
O5 -0.00111 -0.00188 0.00329
O6 -0.00106 -0.00317 -0.00497
O7 0.24133 0.26086 -0.28940
O8 -0.00180 -0.00485 0.00547
O9 0.00071 0.00122 0.00362
O10 0.00007 -0.00044 0.00203
O11 0.00137 -0.00115 0.00378
O12 -0.00936 -0.01574 -0.01175
O13 0.00046 -0.00196 0.00542
O14 0.00114 -0.00083 0.00336
O15 0.00302 0.00991 -0.00373
O16 -0.00395 -0.00335 0.00719
O17 -0.00321 -0.00839 -0.01763
O18 -0.00807 0.01734 0.02996
O19 -0.00249 -0.01145 0.02210
O20 -0.00094 0.00044 0.00193
O21 -0.04039 -0.00485 -0.02074
O22 -0.00107 -0.00042 0.00543
O23 -0.02722 -0.04756 0.06637
O24 -0.00156 0.00579 0.00271
O25 0.00448 0.00467 0.01026
O26 0.00659 0.00073 0.00897
O27 0.00040 -0.00182 -0.00050
O28 0.00124 -0.00178 -0.00276
S1 -0.00153 -0.00348 -0.01770
S2 -0.00647 -0.00458 0.02676
S3 0.00890 0.00892 -0.01604
S4 0.00072 -0.00472 -0.00647
S5 -0.09244 -0.17471 0.18362
S6 -0.00064 0.00554 -0.01963
S7 -0.00060 0.00508 0.00523
Ti1 -0.01312 -0.01406 -0.02550
Ti2 0.00072 0.00119 -0.01592
Sn1 -0.05101 -0.01757 0.04721
Sn2 -0.00037 -0.00234 -0.00843
Sn3 -0.00008 0.00787 -0.00066

O7 moved by 0.00153 0.00379 -0.01443; energy -45360.822640
O1 -0.00377 0.00071 0.00417
O2 0.00187 0.00278 -0.01293
O3 -0.00204 -0.00542 -0.00453
O4 0.00197 -0.00002 -0.00385
O5 0.00071 0.00217 -0.00234
O6 0.00026 0.00151 0.00409
O7 -0.24951 -0.27913 0.29779
O8 0.00122 0.00673 -0.00258
O9 -0.00134 -0.00011 -0.00388
O10 0.00037 0.00058 -0.00175
O11 -0.00144 0.00192 -0.00304
O12 0.01103 0.01504 0.01297
O13 -0.00211 0.00276 -0.00432
O14 -0.00121 -0.00033 -0.00316
O15 -0.00419 -0.00869 0.00383
O16 0.00164 0.00264 -0.00791
O17 0.00306 0.00922 0.01771
O18 0.00609 -0.01728 -0.03055
O19 0.00277 0.01299 -0.02236
O20 0.00211 -0.00043 -0.00295
O21 0.04149 0.00470 0.02269
O22 0.00096 0.00036 -0.00298
O23 0.02865 0.04899 -0.07029
O24 0.00092 -0.00424 -0.00313
O25 -0.00481 -0.00430 -0.01077
O26 -0.00610 -0.00049 -0.01169
O27 -0.00185 0.00237 0.00156
O28 0.00050 0.00063 0.00185
S1 0.00236 0.00301 0.01805
S2 0.01007 0.00523 -0.02529
S3 -0.00371 -0.01044 0.01586
S4 -0.00209 0.00364 0.00620
S5 0.10042 0.19179 -0.19338
S6 0.00087 -0.00746 0.01599
S7 -0.00041 -0.00342 -0.00543
Ti1 0.01538 0.01395 0.02594
Ti2 -0.00029 -0.00121 0.01732
Sn1 0.04842 0.01624 -0.04478
Sn2 0.00179 0.00062 0.00697
Sn3 -0.00007 -0.00758 0.00086

O8 moved by 0.01500 0.00001 0.00000; energy -45360.824396
O1 -0.00100 -0.00014 -0.00080
O2 -0.00069 0.00061 0.00460
O3 0.00262 0.00352 0.00129
O4 0.00328 0.00337 0.00048
O5 -0.00073 0.00068 0.00134
O6 -0.00076 -0.00147 -0.00163
O7 0.00027 0.00124 -0.00061
O8 -0.14623 -0.17258 0.01170
O9 0.00122 -0.00036 0.00112
O10 0.00245 0.00175 -0.00198
O11 0.04580 0.08082 0.01718
O12 0.00083 0.00053 0.00010
O13 -0.00003 -0.00072 0.00125
O14 -0.00207 0.00193 -0.00004
O15 -0.00022 0.00108 -0.00126
O16 -0.00250 -0.00147 0.00069
O17 0.00054 -0.00046 -0.00271
O18 -0.00046 0.00222 0.00078
O19 -0.01901 0.01389 -0.00984
O20 0.00835 0.00428 -0.01036
O21 -0.00009 0.00050 -0.00016
O22 -0.00208 -0.04129 -0.00938
O23 -0.00033 -0.00042 -0.00162
O24 0.00122 -0.00152 -0.00155
O25 -0.00247 -0.00239 -0.00184
O26 0.00129 0.00164 -0.00342
O27 0.00032 0.00047 0.00135
O28 0.00078 -0.00126 -0.00027
S1 0.00028 -0.00514 0.00036
S2 0.00105 0.00102 0.00446
S3 0.00422 0.00026 -0.00490
S4 -0.01015 0.00125 0.00322
S5 -0.00085 -0.00185 0.00077
S6 0.12693 0.12557 -0.00509
S7 0.00066 0.00130 -0.00082
Ti1 0.00179 0.00340 0.00258
Ti2 -0.02156 -0.01529 -0.00194
Sn1 0.00195 -0.00336 0.00605
Sn2 0.00516 -0.00097 -0.00069
Sn3 0.00022 -0.00060 0.00156

O8 moved by -0.01500 -0.00001 0.00000; energy -45360.824395
O1 -0.00139 0.00041 0.00056
O2 -0.00119 -0.00067 -0.00531
O3 -0.00217 -0.00374 -0.00154
O4 -0.00410 -0.00397 0.00045
O5 0.00035 -0.00046 -0.00045
O6 -0.00004 -0.00014 0.00077
O7 -0.00096 -0.00123 0.00175
O8 0.14746 0.17464 -0.00997
O9 -0.00185 0.00150 -0.00136
O10 -0.00203 -0.00159 0.00222
O11 -0.04474 -0.07812 -0.01570
O12 0.00092 -0.00106 0.00056
O13 -0.00163 0.00151 -0.00017
O14 0.00204 -0.00317 0.00023
O15 -0.00094 0.00018 0.00133
O16 0.00016 0.00075 -0.00137
O17 -0.00062 0.00140 0.00308
O18 -0.00134 -0.00273 -0.00184
O19 0.01919 -0.01245 0.00932
O20 -0.00726 -0.00432 0.00947
O21 0.00119 -0.00074 0.00168
O22 0.00240 0.04089 0.01192
O23 0.00044 -0.00018 0.00132
O24 -0.00189 0.00316 0.00116
O25 0.00218 0.00282 0.00138
O26 -0.00093 -0.00143 0.00057
O27 -0.00181 0.00009 -0.00034
O28 0.00098 0.00015 -0.00063
S1 0.00057 0.00487 0.00008
S2 0.00273 -0.00032 -0.00301
S3 0.00101 -0.00170 0.00482
S4 0.00883 -0.00242 -0.00351
S5 -0.00181 0.00198 -0.00338
S6 -0.12933 -0.12868 0.00151
S7 -0.00166 0.00030 0.00061
Ti1 0.00026 -0.00378 -0.00229
Ti2 0.02165 0.01541 0.00348
Sn1 -0.00044 0.00288 -0.00549
Sn2 -0.00386 -0.00087 -0.00069
Sn3 -0.00040 0.00089 -0.00126

O8 moved by -0.00124 0.01495 0.00000; energy -45360.819010
O1 -0.00027 -0.00113 -0.00157
O2 -0.00426 -0.00062 0.01229
O3 0.00215 0.01481 0.00079
O4 0.00415 0.01152 -0.00155
O5 -0.00178 0.00179 0.00377
O6 -0.00133 -0.00303 -0.00284
O7 0.00188 0.00514 -0.00377
O8 -0.17191 -0.89715 0.03011
O9 -0.00243 0.00529 -0.00985
O10 0.00219 0.00419 -0.00554
O11 0.02534 0.02516 0.00413
O12 0.00079 0.00382 0.00053
O13 0.00141 -0.00254 0.00268
O14 -0.00689 0.01101 -0.00201
O15 0.00029 0.00123 -0.00269
O16 -0.00424 -0.00390 0.00224
O17 0.00135 -0.00221 -0.00727
O18 0.00013 0.00696 0.00191
O19 0.00434 0.04159 -0.02871
O20 0.00694 0.00494 -0.01139
O21 -0.00141 0.00226 -0.00178
O22 -0.01931 0.06380 0.01103
O23 -0.00084 0.00008 -0.00370
O24 0.00151 -0.00377 -0.00387
O25 -0.00422 -0.00757 -0.00783
O26 -0.00002 0.00450 -0.00610
O27 -0.00167 -0.00018 0.00295
O28 -0.00064 -0.00214 0.00240
S1 -0.00320 -0.02492 0.00350
S2 -0.00091 0.00330 0.00955
S3 0.00639 0.00278 -0.01317
S4 -0.00510 0.00025 0.01407
S5 -0.00017 -0.00863 0.00363
S6 0.14728 0.78724 -0.02738
S7 0.00060 0.00039 -0.00676
Ti1 0.00218 0.00903 0.00580
Ti2 0.01825 -0.03253 -0.00357
Sn1 0.00805 -0.01371 0.02052
Sn2 -0.00552 -0.00641 0.01876
Sn3 0.00094 -0.00065 0.00065

O8 moved by 0.00124 -0.01495 0.00000; energy -45360.819377
O1 -0.00211 0.00137 0.00130
O2 0.00232 0.00055 -0.01288
O3 -0.00160 -0.01489 -0.00099
O4 -0.00497 -0.01200 0.00246
O5 0.00139 -0.00156 -0.00285
O6 0.00052 0.00139 0.00195
O7 -0.00253 -0.00504 0.00482
O8 0.14966 0.81745 -0.02382
O9 0.00176 -0.00421 0.00964
O10 -0.00173 -0.00399 0.00573
O11 -0.02522 -0.02460 -0.00344
O12 0.00096 -0.00429 0.00013
O13 -0.00304 0.00329 -0.00159
O14 0.00679 -0.01210 0.00219
O15 -0.00143 0.00005 0.00271
O16 0.00187 0.00313 -0.00290
O17 -0.00142 0.00311 0.00753
O18 -0.00191 -0.00735 -0.00289
O19 -0.00365 -0.03870 0.02716
O20 -0.00573 -0.00494 0.01033
O21 0.00249 -0.00247 0.00327
O22 0.01859 -0.06143 -0.00788
O23 0.00094 -0.00068 0.00333
O24 -0.00215 0.00535 0.00342
O25 0.00394 0.00795 0.00724
O26 0.00032 -0.00424 0.00327
O27 0.00012 0.00085 -0.00189
O28 0.00238 0.00105 -0.00328
S1 0.00401 0.02422 -0.00309
S2 0.00465 -0.00257 -0.00797
S3 -0.00113 -0.00416 0.01297
S4 0.00369 -0.00144 -0.01419
S5 -0.00248 0.00864 -0.00615
S6 -0.12577 -0.71029 0.02025
S7 -0.00150 0.00110 0.00657
Ti1 -0.00010 -0.00930 -0.00537
Ti2 -0.01744 0.03238 0.00506
Sn1 -0.00630 0.01297 -0.01968
Sn2 0.00692 0.00450 -0.02016
Sn3 -0.00112 0.00092 -0.00033

O8 moved by -0.00153 -0.00379 0.01443; energy -45360.824105
O1 -0.00162 0.00054 0.00217
O2 -0.00028 0.00032 -0.00447
O3 -0.00191 -0.00623 -0.00374
O4 -0.00059 -0.00206 -0.00119
O5 -0.00021 0.00085 0.00078
O6 0.00041 0.00031 0.00239
O7 -0.00325 -0.00469 0.00468
O8 0.06892 0.26456 -0.11758
O9 0.00091 -0.00381 0.00813
O10 -0.00175 -0.00463 0.00669
O11 0.00635 0.00764 -0.01812
O12 0.00091 -0.00105 0.00162
O13 -0.00174 0.00221 0.00075
O14 0.00062 -0.00263 -0.00136
O15 -0.00183 -0.00223 0.00467
O16 0.00073 0.00192 -0.00036
O17 -0.00125 0.00192 0.00751
O18 -0.00120 -0.00674 -0.00713
O19 -0.00165 -0.07994 0.03370
O20 -0.00583 -0.00415 0.00964
O21 0.00110 -0.00095 0.00213
O22 -0.00681 0.02571 -0.01142
O23 0.00077 0.00005 0.00547
O24 -0.00184 0.00360 0.00319
O25 0.00225 0.00419 0.00724
O26 0.00309 -0.00265 -0.01076
O27 -0.00173 0.00264 0.00117
O28 0.00076 -0.00018 0.00044
S1 0.00038 0.00835 0.00927
S2 0.00388 0.00090 -0.01047
S3 0.00073 -0.00407 0.00223
S4 0.00444 0.00027 -0.01302
S5 -0.00019 0.00409 -0.00797
S6 -0.05293 -0.21956 0.11639
S7 0.00083 -0.00148 0.00108
Ti1 -0.00069 -0.00540 -0.01057
Ti2 0.00371 0.00196 0.01064
Sn1 -0.01210 0.01637 -0.01259
Sn2 -0.00106 0.00308 -0.00571
Sn3 -0.00035 0.00102 -0.00554

O8 moved by 0.00153 0.00379 -0.01443; energy -45360.824076
O1 -0.00076 -0.00029 -0.00242
O2 -0.00159 -0.00038 0.00367
O3 0.00235 0.00602 0.00352
O4 -0.00031 0.00134 0.00216
O5 -0.00016 -0.00063 0.00010
O6 -0.00122 -0.00195 -0.00326
O7 0.00262 0.00479 -0.00362
O8 -0.06948 -0.26621 0.11826
O9 -0.00157 0.00478 -0.00824
O10 0.00218 0.00477 -0.00643
O11 -0.00681 -0.00761 0.01882
O12 0.00084 0.00057 -0.00094
O13 0.00006 -0.00139 0.00031
O14 -0.00061 0.00135 0.00159
O15 0.00068 0.00350 -0.00462
O16 -0.00303 -0.00261 -0.00034
O17 0.00117 -0.00101 -0.00720
O18 -0.00060 0.00632 0.00617
O19 0.00226 0.08451 -0.03580
O20 0.00696 0.00412 -0.01059
O21 0.00000 0.00072 -0.00061
O22 0.00686 -0.02637 0.01373
O23 -0.00065 -0.00063 -0.00579
O24 0.00118 -0.00199 -0.00360
O25 -0.00259 -0.00376 -0.00759
O26 -0.00285 0.00288 0.00818
O27 0.00026 -0.00207 -0.00011
O28 0.00096 -0.00095 -0.00130
S1 0.00050 -0.00862 -0.00902
S2 -0.00013 -0.00016 0.01198
S3 0.00447 0.00258 -0.00221
S4 -0.00582 -0.00141 0.01272
S5 -0.00249 -0.00407 0.00538
S6 0.05346 0.21991 -0.11649
S7 -0.00185 0.00304 -0.00140
Ti1 0.00271 0.00500 0.01083
Ti2 -0.00345 -0.00148 -0.00926
Sn1 0.01390 -0.01708 0.01328
Sn2 0.00236 -0.00483 0.00426
Sn3 0.00016 -0.00071 0.00583

O9 moved by 0.01500 0.00001 0.00000; energy -45360.822882
O1 -0.00175 0.00069 0.00144
O2 0.00000 -0.00055 -0.00399
O3 0.00204 -0.00105 -0.00459
O4 -0.00123 0.00178 0.00168
O5 0.00091 -0.00250 -0.00100
O6 0.00046 0.00045 0.00290
O7 -0.00056 -0.00018 0.00152
O8 0.00127 -0.00095 0.00234
O9 -0.34953 0.07430 -0.30729
O10 -0.01066 0.00045 0.00893
O11 0.00165 -0.00440 0.00182
O12 0.00101 -0.00070 0.00111
O13 -0.00066 -0.00076 -0.00105
O14 -0.00003 -0.00090 -0.00035
O15 -0.00086 0.00299 0.00059
O16 -0.00103 -0.00024 -0.00143
O17 -0.00093 0.00230 0.00399
O18 -0.00127 -0.00003 0.00096
O19 0.00077 -0.00081 0.00298
O20 0.09530 -0.00521 0.04276
O21 0.00091 -0.00008 0.00141
O22 0.00133 -0.00184 0.00091
O23 -0.00029 0.00007 -0.00002
O24 -0.01413 0.01387 0.02084
O25 -0.00320 -0.01521 -0.01969
O26 -0.00005 -0.00016 0.00039
O27 -0.00142 0.00099 0.00212
O28 0.00029 -0.00099 0.00168
S1 0.00359 0.00061 -0.00110
S2 0.00235 -0.00393 -0.00582
S3 -0.00004 0.00297 0.00461
S4 0.24414 -0.03263 0.21724
S5 -0.00183 0.00026 -0.00291
S6 -0.00210 0.00430 -0.00535
S7 0.00092 0.00009 -0.00316
Ti1 0.01419 -0.00970 0.01351
Ti2 -0.00040 0.00311 0.00232
Sn1 0.00048 -0.00065 -0.00507
Sn2 0.02195 -0.03061 0.03072
Sn3 -0.00158 0.00489 -0.00598

O9 moved by -0.01500 -0.00001 0.00000; energy -45360.822924
O1 -0.00059 -0.00048 -0.00172
O2 -0.00192 0.00049 0.00340
O3 -0.00158 0.00089 0.00430
O4 0.00044 -0.00236 -0.00075
O5 -0.00132 0.00278 0.00196
O6 -0.00132 -0.00214 -0.00380
O7 -0.00010 0.00027 -0.00044
O8 -0.00180 0.00300 0.00048
O9 0.34232 -0.07304 0.29000
O10 0.01054 0.00026 -0.00974
O11 -0.00173 0.00524 -0.00112
O12 0.00073 0.00025 -0.00045
O13 -0.00100 0.00157 0.00216
O14 -0.00002 -0.00027 0.00054
O15 -0.00029 -0.00178 -0.00051
O16 -0.00130 -0.00049 0.00078
O17 0.00087 -0.00140 -0.00374
O18 -0.00053 -0.00043 -0.00201
O19 -0.00043 0.00282 -0.00376
O20 -0.09118 0.00453 -0.04170
O21 0.00016 -0.00013 0.00008
O22 -0.00145 0.00181 0.00151
O23 0.00041 -0.00067 -0.00030
O24 0.01300 -0.01252 -0.02155
O25 0.00300 0.01604 0.01957
O26 0.00038 0.00042 -0.00321
O27 -0.00004 -0.00044 -0.00108
O28 0.00145 -0.00014 -0.00259
S1 -0.00276 -0.00107 0.00152
S2 0.00134 0.00477 0.00739
S3 0.00533 -0.00446 -0.00485
S4 -0.23786 0.02953 -0.19980
S5 -0.00081 -0.00026 0.00035
S6 0.00234 -0.00640 0.00185
S7 -0.00193 0.00153 0.00295
Ti1 -0.01238 0.00955 -0.01342
Ti2 0.00081 -0.00314 -0.00089
Sn1 0.00120 -0.00002 0.00593
Sn2 -0.02348 0.03060 -0.03384
Sn3 0.00148 -0.00470 0.00647

O9 moved by -0.00124 0.01495 0.00000; energy -45360.824403
O1 0.00043 -0.00340 -0.00082
O2 -0.00062 0.00252 -0.00098
O3 -0.00322 -0.00058 0.00402
O4 -0.00075 0.00397 0.00467
O5 -0.00189 0.00538 0.00240
O6 -0.00283 -0.00557 -0.00244
O7 -0.00058 0.00030 0.00118
O8 -0.00134 0.00587 -0.00203
O9 0.10326 -0.13873 0.07924
O10 -0.01647 0.01797 -0.06802
O11 0.00025 0.00341 -0.00017
O12 0.00035 0.00245 0.00103
O13 -0.00391 0.00561 0.00109
O14 -0.00119 0.00053 0.00049
O15 -0.00180 -0.00467 0.00395
O16 0.00181 0.00409 -0.00027
O17 0.00047 -0.00139 -0.00102
O18 -0.00114 0.00010 0.00070
O19 -0.00006 0.00312 -0.00284
O20 -0.02764 -0.02093 -0.01043
O21 0.00084 0.00006 0.00159
O22 -0.00152 0.00245 0.00128
O23 0.00084 0.00161 0.00440
O24 0.01441 -0.00022 0.03914
O25 -0.00611 0.01743 0.01345
O26 0.00026 0.00098 -0.00144
O27 -0.00045 -0.00037 -0.00085
O28 0.00108 -0.00030 -0.00229
S1 0.00286 -0.00067 -0.00370
S2 0.00079 0.01143 0.00068
S3 0.00329 -0.01214 -0.00043
S4 -0.04139 0.10916 -0.04282
S5 -0.00075 -0.00254 -0.00641
S6 -0.00001 -0.00816 0.00041
S7 -0.00126 0.00125 0.00229
Ti1 0.00127 -0.01010 -0.01222
Ti2 0.00003 -0.00709 0.00066
Sn1 0.00128 -0.00108 0.00122
Sn2 -0.02258 0.02331 -0.01682
Sn3 0.00401 -0.00504 0.01207

O9 moved by 0.00124 -0.01495 0.00000; energy -45360.824395
O1 -0.00281 0.00366 0.00055
O2 -0.00129 -0.00257 0.00036
O3 0.00370 0.00045 -0.00429
O4 -0.00010 -0.00465 -0.00385
O5 0.00149 -0.00511 -0.00147
O6 0.00201 0.00392 0.00152
O7 -0.00009 -0.00022 -0.00010
O8 0.00077 -0.00381 0.00477
O9 -0.10093 0.13820 -0.07780
O10 0.01687 -0.01810 0.06953
O11 -0.00033 -0.00262 0.00087
O12 0.00139 -0.00292 -0.00037
O13 0.00225 -0.00480 0.00002
O14 0.00115 -0.00170 -0.00029
O15 0.00065 0.00591 -0.00392
O16 -0.00415 -0.00484 -0.00038
O17 -0.00053 0.00229 0.00128
O18 -0.00066 -0.00055 -0.00174
O19 0.00041 -0.00112 0.00209
O20 0.02888 0.02128 0.00930
O21 0.00024 -0.00028 -0.00009
O22 0.00142 -0.00249 0.00114
O23 -0.00072 -0.00222 -0.00474
O24 -0.01493 0.00164 -0.03918
O25 0.00556 -0.01645 -0.01343
O26 0.00007 -0.00073 -0.00136
O27 -0.00101 0.00094 0.00191
O28 0.00066 -0.00083 0.00140
S1 -0.00201 0.00024 0.00411
S2 0.00296 -0.01065 0.00094
S3 0.00199 0.01065 0.00024
S4 0.03823 -0.10920 0.03977
S5 -0.00190 0.00257 0.00386
S6 0.00022 0.00609 -0.00393
S7 0.00027 0.00037 -0.00254
Ti1 0.00052 0.01010 0.01244
Ti2 0.00039 0.00709 0.00077
Sn1 0.00040 0.00041 -0.00039
Sn2 0.02314 -0.02519 0.01463
Sn3 -0.00418 0.00528 -0.01168

O9 moved by -0.00153 -0.00379 0.01443; energy -45360.821790
O1 -0.00361 0.00265 0.00282
O2 0.00106 0.00000 -0.00976
O3 -0.00504 0.01227 0.01133
O4 0.00084 0.00511 0.00166
O5 0.00227 -0.00470 -0.00351
O6 0.00230 0.00317 0.00326
O7 -0.00157 -0.00137 0.00351
O8 0.00100 -0.00922 0.00794
O9 -0.28455 0.08038 -0.52804
O10 0.03222 -0.03894 0.07560
O11 0.00062 -0.00579 0.00160
O12 0.00136 -0.00240 0.00264
O13 -0.00138 -0.00033 -0.00219
O14 -0.00163 0.00245 -0.00110
O15 -0.00081 0.00426 0.00066
O16 -0.00044 0.00034 -0.00297
O17 -0.00214 0.00383 0.00758
O18 0.00037 0.00403 0.00605
O19 0.00081 -0.00355 0.00653
O20 0.02181 0.01085 -0.01424
O21 0.00233 -0.00064 0.00296
O22 0.00212 -0.00347 0.00029
O23 -0.00005 0.00047 0.00227
O24 0.01488 0.03186 0.02845
O25 -0.00788 -0.00968 -0.02464
O26 -0.00001 0.00011 0.00216
O27 -0.00175 0.00142 0.00395
O28 -0.00006 -0.00152 0.00454
S1 -0.00095 -0.01488 -0.00434
S2 0.00598 -0.00757 -0.01017
S3 -0.00149 0.00401 0.01158
S4 0.20421 -0.06559 0.42119
S5 -0.00308 0.00261 -0.00649
S6 -0.00029 0.01379 -0.00693
S7 0.00160 0.00010 -0.00735
Ti1 0.01924 -0.01642 0.01625
Ti2 0.00003 0.00136 0.00523
Sn1 -0.00028 -0.00192 -0.01276
Sn2 0.00717 -0.00667 0.02339
Sn3 -0.00520 0.00965 -0.01898

O9 moved by 0.00153 0.00379 -0.01443; energy -45360.821952
O1 0.00120 -0.00236 -0.00307
O2 -0.00295 -0.00005 0.00908
O3 0.00569 -0.01250 -0.01174
O4 -0.00166 -0.00567 -0.00070
O5 -0.00263 0.00489 0.00439
O6 -0.00310 -0.00476 -0.00416
O7 0.00090 0.00144 -0.00242
O8 -0.00155 0.01137 -0.00528
O9 0.25707 -0.07565 0.49374
O10 -0.03071 0.03700 -0.07233
O11 -0.00069 0.00659 -0.00089
O12 0.00039 0.00190 -0.00197
O13 -0.00025 0.00109 0.00325
O14 0.00156 -0.00359 0.00131
O15 -0.00033 -0.00295 -0.00066
O16 -0.00190 -0.00107 0.00230
O17 0.00206 -0.00290 -0.00727
O18 -0.00218 -0.00446 -0.00703
O19 -0.00045 0.00556 -0.00726
O20 -0.02081 -0.01062 0.01249
O21 -0.00124 0.00042 -0.00146
O22 -0.00223 0.00344 0.00215
O23 0.00015 -0.00106 -0.00261
O24 -0.01482 -0.02937 -0.02822
O25 0.00755 0.00981 0.02395
O26 0.00033 0.00016 -0.00491
O27 0.00028 -0.00085 -0.00285
O28 0.00179 0.00038 -0.00539
S1 0.00184 0.01432 0.00461
S2 -0.00217 0.00824 0.01174
S3 0.00669 -0.00541 -0.01167
S4 -0.18013 0.06169 -0.38920
S5 0.00041 -0.00255 0.00394
S6 0.00052 -0.01583 0.00334
S7 -0.00259 0.00152 0.00705
Ti1 -0.01697 0.01606 -0.01570
Ti2 0.00038 -0.00145 -0.00381
Sn1 0.00196 0.00122 0.01349
Sn2 -0.00635 0.00533 -0.02529
Sn3 0.00496 -0.00930 0.01906

O10 moved by 0.01500 0.00001 0.00000; energy -45360.824135
O1 0.00266 -0.00239 -0.00445
O2 -0.00065 0.00102 0.00059
O3 -0.00040 -0.00039 -0.00021
O4 -0.00067 -0.00037 0.00083
O5 0.00107 -0.00065 0.00148
O6 0.00693 0.00028 0.00306
O7 -0.00034 0.00001 0.00039
O8 0.00197 0.00313 0.00019
O9 -0.01087 -0.01721 0.02689
O10 -0.18175 -0.15594 0.08291
O11 0.00009 0.00203 0.00040
O12 0.00088 0.00037 0.00026
O13 -0.00133 0.00137 0.00052
O14 -0.00014 -0.00069 -0.00002
O15 -0.00092 -0.00166 0.00173
O16 -0.00032 0.00095 -0.00026
O17 0.00100 -0.00030 -0.00081
O18 -0.00103 -0.00045 -0.00093
O19 -0.00011 0.00184 -0.00172
O20 0.04484 0.04744 -0.04946
O21 0.00046 -0.00010 0.00071
O22 -0.00058 0.00083 0.00125
O23 0.00022 -0.00001 0.00062
O24 -0.01779 0.00441 -0.00121
O25 0.00150 0.00212 0.00262
O26 0.00021 0.00029 -0.00189
O27 -0.00054 -0.00008 -0.00041
O28 0.00062 -0.00038 -0.00168
S1 0.00135 0.00078 0.00065
S2 -0.00410 0.00424 0.00269
S3 0.00217 -0.00435 0.00049
S4 0.15281 0.13811 -0.09295
S5 -0.00099 -0.00051 -0.00192
S6 0.00053 -0.00412 -0.00073
S7 -0.00112 0.00106 0.00169
Ti1 0.00180 -0.00196 -0.00428
Ti2 -0.00006 -0.00160 -0.00014
Sn1 0.00096 -0.00009 0.00226
Sn2 -0.01069 -0.00714 0.00628
Sn3 0.01235 -0.00985 0.02453

O10 moved by -0.01500 -0.00001 0.00000; energy -45360.824125
O1 -0.00502 0.00270 0.00423
O2 -0.00126 -0.00109 -0.00125
O3 0.00085 0.00027 0.00000
O4 -0.00016 -0.00020 0.00010
O5 -0.00140 0.00074 -0.00059
O6 -0.00763 -0.00176 -0.00373
O7 -0.00033 0.00006 0.00071
O8 -0.00251 -0.00117 0.00267
O9 0.01032 0.01801 -0.02699
O10 0.18274 0.15168 -0.07914
O11 -0.00018 -0.00125 0.00032
O12 0.00087 -0.00087 0.00041
O13 -0.00029 -0.00063 0.00057
O14 0.00008 -0.00048 0.00021
O15 -0.00020 0.00301 -0.00174
O16 -0.00206 -0.00176 -0.00040
O17 -0.00107 0.00126 0.00115
O18 -0.00077 0.00001 -0.00007
O19 0.00047 0.00012 0.00103
O20 -0.04197 -0.04604 0.04669
O21 0.00063 -0.00012 0.00079
O22 0.00048 -0.00090 0.00117
O23 -0.00011 -0.00060 -0.00098
O24 0.01698 -0.00319 0.00089
O25 -0.00177 -0.00173 -0.00309
O26 0.00011 -0.00003 -0.00087
O27 -0.00093 0.00065 0.00150
O28 0.00112 -0.00075 0.00083
S1 -0.00050 -0.00125 -0.00027
S2 0.00784 -0.00368 -0.00119
S3 0.00309 0.00301 -0.00061
S4 -0.15563 -0.13551 0.09034
S5 -0.00167 0.00057 -0.00062
S6 -0.00030 0.00215 -0.00285
S7 0.00014 0.00056 -0.00200
Ti1 0.00010 0.00182 0.00467
Ti2 0.00047 0.00159 0.00157
Sn1 0.00072 -0.00061 -0.00153
Sn2 0.01192 0.00535 -0.00768
Sn3 -0.01317 0.01007 -0.02428

O10 moved by -0.00124 0.01495 0.00000; energy -45360.822026
O1 0.00287 -0.00868 0.00334
O2 -0.00084 0.00409 0.00286
O3 -0.00010 -0.00332 -0.00267
O4 -0.00071 -0.00190 0.00027
O5 -0.00787 0.01818 0.00741
O6 -0.00638 -0.01427 0.00017
O7 0.00011 0.00242 0.00072
O8 0.00119 0.00502 -0.00205
O9 0.00069 0.02009 -0.03745
O10 -0.14574 -0.48140 0.27492
O11 -0.00009 0.00325 -0.00048
O12 -0.00069 0.00873 0.00083
O13 -0.00884 0.01213 0.00091
O14 0.00010 -0.00152 0.00023
O15 -0.00371 -0.01015 0.01053
O16 0.00657 0.01370 0.00012
O17 0.00039 -0.00281 -0.00087
O18 -0.00132 -0.00161 -0.00345
O19 -0.00022 0.00298 -0.00424
O20 0.01141 -0.00359 -0.01091
O21 -0.00057 0.00152 0.00129
O22 -0.00102 0.00185 0.00079
O23 0.00092 0.00387 0.00756
O24 0.00673 0.09160 -0.00854
O25 -0.00066 0.00486 0.00203
O26 0.00031 0.00034 -0.00348
O27 -0.00063 -0.00126 -0.00394
O28 0.00076 0.00016 -0.00654
S1 0.00108 0.00576 0.00357
S2 0.00070 0.02254 -0.00489
S3 0.00304 -0.02825 -0.00877
S4 0.11332 0.38604 -0.21219
S5 0.00162 -0.01014 -0.01025
S6 0.00040 -0.00736 0.00292
S7 -0.00155 0.00094 0.00768
Ti1 0.02152 -0.03547 -0.01362
Ti2 0.00040 -0.00244 -0.00014
Sn1 0.00114 -0.00049 0.00524
Sn2 0.00652 -0.00948 0.01123
Sn3 -0.00083 0.01410 -0.01017

O10 moved by 0.00124 -0.01495 0.00000; energy -45360.822163
O1 -0.00518 0.00882 -0.00367
O2 -0.00105 -0.00412 -0.00360
O3 0.00056 0.00319 0.00244
O4 -0.00012 0.00133 0.00064
O5 0.00762 -0.01805 -0.00644
O6 0.00546 0.01252 -0.00120
O7 -0.00079 -0.00236 0.00040
O8 -0.00177 -0.00308 0.00491
O9 -0.00125 -0.01892 0.03614
O10 0.13066 0.45233 -0.25245
O11 -0.00001 -0.00250 0.00117
O12 0.00242 -0.00914 -0.00015
O13 0.00717 -0.01131 0.00018
O14 -0.00016 0.00036 -0.00005
O15 0.00252 0.01127 -0.01037
O16 -0.00885 -0.01434 -0.00081
O17 -0.00043 0.00366 0.00113
O18 -0.00048 0.00116 0.00243
O19 0.00058 -0.00101 0.00352
O20 -0.01056 0.00293 0.01015
O21 0.00166 -0.00174 0.00023
O22 0.00093 -0.00192 0.00161
O23 -0.00080 -0.00444 -0.00780
O24 -0.00660 -0.08618 0.00794
O25 0.00026 -0.00456 -0.00269
O26 0.00002 -0.00009 0.00067
O27 -0.00083 0.00184 0.00502
O28 0.00098 -0.00128 0.00565
S1 -0.00023 -0.00622 -0.00316
S2 0.00293 -0.02141 0.00645
S3 0.00218 0.02670 0.00866
S4 -0.10023 -0.36033 0.18991
S5 -0.00426 0.01013 0.00756
S6 -0.00017 0.00542 -0.00642
S7 0.00056 0.00067 -0.00794
Ti1 -0.01906 0.03484 0.01392
Ti2 0.00001 0.00243 0.00165
Sn1 0.00053 -0.00015 -0.00445
Sn2 -0.00496 0.00786 -0.01271
Sn3 0.00074 -0.01428 0.01150

O10 moved by -0.00153 -0.00379 0.01443; energy -45360.821723
O1 -0.01270 0.01499 0.00797
O2 0.00071 -0.00174 -0.00724
O3 0.00059 0.00431 0.00441
O4 -0.00029 0.00272 0.00281
O5 0.00558 -0.01229 -0.00988
O6 0.00767 0.01569 0.00304
O7 -0.00115 -0.00281 0.00175
O8 -0.00296 -0.00592 0.00733
O9 0.00938 -0.06656 0.06207
O10 0.12804 0.38363 -0.40527
O11 0.00038 -0.00376 0.00192
O12 0.00304 -0.01181 0.00117
O13 0.00341 -0.00697 -0.00232
O14 -0.00093 0.00151 0.00141
O15 0.00194 0.01522 -0.01226
O16 -0.00577 -0.00860 -0.00236
O17 -0.00368 0.00687 0.00589
O18 -0.00036 0.00268 0.00692
O19 0.00089 -0.00261 0.00739
O20 -0.03936 -0.03563 0.01695
O21 0.00279 -0.00204 0.00127
O22 0.00083 -0.00207 0.00214
O23 -0.00088 -0.00431 -0.00815
O24 0.00387 -0.02018 -0.01915
O25 -0.00507 -0.00998 -0.01346
O26 -0.00060 0.00040 0.00477
O27 -0.00135 0.00232 0.00688
O28 0.00051 -0.00197 0.00875
S1 0.00077 -0.00861 -0.01102
S2 0.01557 -0.03269 0.00524
S3 0.00085 0.01729 0.01336
S4 -0.10627 -0.26336 0.28531
S5 -0.00605 0.01249 0.00723
S6 -0.00013 0.00950 -0.01048
S7 0.00167 0.00064 -0.01233
Ti1 -0.00563 0.01897 0.02291
Ti2 0.00029 -0.00070 -0.00147
Sn1 0.00046 -0.00245 -0.01362
Sn2 -0.00771 0.01981 -0.01947
Sn3 0.01165 -0.02195 0.05956

O10 moved by 0.00153 0.00379 -0.01443; energy -45360.821617
O1 0.01010 -0.01441 -0.00793
O2 -0.00261 0.00169 0.00659
O3 -0.00013 -0.00445 -0.00462
O4 -0.00056 -0.00330 -0.00185
O5 -0.00595 0.01247 0.01074
O6 -0.00846 -0.01722 -0.00391
O7 0.00048 0.00289 -0.00066
O8 0.00238 0.00789 -0.00448
O9 -0.01078 0.07031 -0.06530
O10 -0.14285 -0.41321 0.41773
O11 -0.00045 0.00454 -0.00120
O12 -0.00130 0.01133 -0.00051
O13 -0.00504 0.00770 0.00341
O14 0.00088 -0.00268 -0.00120
O15 -0.00307 -0.01385 0.01217
O16 0.00338 0.00778 0.00169
O17 0.00355 -0.00591 -0.00558
O18 -0.00144 -0.00312 -0.00791
O19 -0.00053 0.00459 -0.00809
O20 0.04149 0.03617 -0.01785
O21 -0.00171 0.00182 0.00022
O22 -0.00094 0.00203 0.00030
O23 0.00098 0.00369 0.00775
O24 -0.00456 0.02058 0.01901
O25 0.00481 0.01039 0.01303
O26 0.00091 -0.00014 -0.00752
O27 -0.00013 -0.00174 -0.00578
O28 0.00123 0.00083 -0.00961
S1 0.00009 0.00820 0.01136
S2 -0.01158 0.03325 -0.00346
S3 0.00445 -0.01864 -0.01346
S4 0.11809 0.29211 -0.30112
S5 0.00339 -0.01244 -0.00973
S6 0.00035 -0.01151 0.00689
S7 -0.00266 0.00097 0.01203
Ti1 0.00741 -0.01896 -0.02247
Ti2 0.00012 0.00067 0.00284
Sn1 0.00122 0.00174 0.01435
Sn2 0.00939 -0.02158 0.01802
Sn3 -0.00996 0.01957 -0.05392

O11 moved by 0.01500 0.00001 0.00000; energy -45360.821088
O1 -0.00144 0.00033 0.00074
O2 0.00089 0.00495 0.01402
O3 0.00266 0.00328 -0.00205
O4 0.01882 0.01148 -0.00224
O5 -0.00193 0.00099 0.00280
O6 -0.00015 -0.00028 0.00037
O7 -0.00193 -0.00186 0.00133
O8 0.04461 0.02947 0.02045
O9 0.00135 0.00101 0.00081
O10 0.00037 0.00008 0.00052
O11 -0.57995 -0.13031 -0.18361
O12 0.00076 0.00029 0.00060
O13 0.00009 -0.00127 0.00243
O14 0.00120 -0.00322 -0.00039
O15 -0.00109 -0.00076 0.00154
O16 -0.00394 -0.00242 0.00040
O17 0.00024 0.00009 0.00372
O18 0.00150 -0.00078 -0.00322
O19 0.02262 -0.01233 0.03256
O20 0.00126 0.00094 -0.00127
O21 -0.00070 0.00042 -0.00077
O22 0.14170 -0.03991 0.00111
O23 -0.00032 -0.00052 0.00059
O24 -0.00017 0.00042 -0.00004
O25 0.00030 -0.00135 -0.00192
O26 0.01549 0.01074 -0.02917
O27 -0.00113 0.00084 0.00106
O28 0.00066 -0.00061 0.00036
S1 -0.00908 -0.00105 0.00790
S2 0.00313 0.00089 -0.00335
S3 0.00833 0.00248 -0.01118
S4 -0.00091 -0.00065 0.00014
S5 0.00117 0.00050 -0.00179
S6 0.38457 0.09282 0.14827
S7 -0.00087 -0.00130 -0.00242
Ti1 0.00130 0.00255 -0.00043
Ti2 -0.02954 0.02144 -0.00001
Sn1 -0.01329 0.01655 0.00029
Sn2 -0.00680 -0.00289 0.00366
Sn3 0.00023 -0.00105 -0.00187

O11 moved by -0.01500 -0.00001 0.00000; energy -45360.820846
O1 -0.00094 -0.00008 -0.00101
O2 -0.00293 -0.00496 -0.01435
O3 -0.00214 -0.00337 0.00185
O4 -0.01938 -0.01192 0.00312
O5 0.00150 -0.00078 -0.00186
O6 -0.00067 -0.00136 -0.00126
O7 0.00126 0.00193 -0.00025
O8 -0.04598 -0.02883 -0.01818
O9 -0.00203 0.00014 -0.00113
O10 0.00009 0.00014 -0.00035
O11 0.62851 0.13940 0.20872
O12 0.00099 -0.00076 0.00005
O13 -0.00174 0.00201 -0.00133
O14 -0.00133 0.00185 0.00059
O15 -0.00005 0.00204 -0.00152
O16 0.00154 0.00160 -0.00115
O17 -0.00030 0.00081 -0.00345
O18 -0.00324 0.00036 0.00224
O19 -0.02204 0.01415 -0.03342
O20 -0.00006 -0.00091 0.00019
O21 0.00175 -0.00062 0.00223
O22 -0.14513 0.04093 0.00144
O23 0.00042 -0.00008 -0.00097
O24 -0.00046 0.00116 -0.00041
O25 -0.00057 0.00170 0.00145
O26 -0.01513 -0.01034 0.02569
O27 -0.00035 -0.00026 0.00001
O28 0.00106 -0.00052 -0.00123
S1 0.00972 0.00057 -0.00753
S2 0.00062 -0.00016 0.00492
S3 -0.00290 -0.00372 0.01094
S4 -0.00052 -0.00053 -0.00029
S5 -0.00378 -0.00048 -0.00071
S6 -0.43030 -0.10484 -0.17563
S7 -0.00009 0.00290 0.00215
Ti1 0.00072 -0.00285 0.00083
Ti2 0.03114 -0.01962 0.00193
Sn1 0.01478 -0.01713 0.00056
Sn2 0.00835 0.00114 -0.00510
Sn3 -0.00040 0.00132 0.00219

O11 moved by -0.00124 0.01495 0.00000; energy -45360.823975
O1 -0.00089 -0.00021 -0.00062
O2 0.00016 0.00189 0.01885
O3 0.00338 0.01195 -0.00154
O4 0.01035 0.01602 -0.00293
O5 -0.00201 0.00078 0.00343
O6 -0.00069 -0.00150 -0.00150
O7 -0.00062 0.00048 -0.00107
O8 0.07443 0.02953 0.02418
O9 -0.00525 0.00316 -0.00645
O10 0.00185 0.00311 -0.00326
O11 -0.08667 -0.21178 -0.01021
O12 0.00079 0.00154 -0.00005
O13 0.00108 -0.00296 0.00283
O14 -0.01072 0.02074 -0.00375
O15 -0.00018 0.00074 -0.00127
O16 -0.00485 -0.00468 0.00073
O17 0.00081 -0.00100 -0.00272
O18 0.00017 0.00216 -0.00461
O19 -0.00321 -0.02403 -0.00241
O20 0.00472 0.00285 -0.00766
O21 -0.00170 0.00125 -0.00196
O22 -0.01476 -0.02590 -0.00305
O23 -0.00091 -0.00070 -0.00263
O24 0.00084 -0.00176 -0.00258
O25 -0.00227 -0.00427 -0.00535
O26 0.01352 0.00544 -0.02593
O27 -0.00170 0.00173 0.00166
O28 -0.00024 -0.00083 0.00112
S1 0.00102 -0.02014 0.01507
S2 0.00092 0.00160 0.00424
S3 0.00957 0.00612 -0.01445
S4 -0.00505 -0.00143 0.00778
S5 0.00121 -0.00270 0.00256
S6 -0.00169 0.13568 -0.00156
S7 0.00101 -0.00199 -0.00391
Ti1 0.00182 0.00697 0.00557
Ti2 0.02182 0.05323 -0.00243
Sn1 -0.00554 0.00516 0.01076
Sn2 -0.00108 -0.00482 0.01480
Sn3 0.00060 -0.00141 0.00025

O11 moved by 0.00124 -0.01495 0.00000; energy -45360.823978
O1 -0.00150 0.00047 0.00038
O2 -0.00200 -0.00192 -0.01910
O3 -0.00293 -0.01183 0.00125
O4 -0.01101 -0.01626 0.00379
O5 0.00159 -0.00056 -0.00248
O6 -0.00011 -0.00012 0.00064
O7 -0.00009 -0.00046 0.00217
O8 -0.07642 -0.02858 -0.02175
O9 0.00464 -0.00200 0.00619
O10 -0.00139 -0.00291 0.00347
O11 0.08154 0.20928 0.00988
O12 0.00096 -0.00202 0.00071
O13 -0.00270 0.00368 -0.00171
O14 0.01027 -0.02109 0.00382
O15 -0.00097 0.00051 0.00134
O16 0.00244 0.00386 -0.00142
O17 -0.00087 0.00191 0.00311
O18 -0.00195 -0.00263 0.00342
O19 0.00433 0.02548 0.00237
O20 -0.00352 -0.00280 0.00661
O21 0.00275 -0.00146 0.00341
O22 0.01615 0.02480 0.00547
O23 0.00100 0.00009 0.00228
O24 -0.00149 0.00337 0.00216
O25 0.00194 0.00466 0.00480
O26 -0.01277 -0.00526 0.02229
O27 0.00021 -0.00113 -0.00059
O28 0.00196 -0.00030 -0.00199
S1 0.00004 0.01939 -0.01424
S2 0.00287 -0.00088 -0.00280
S3 -0.00416 -0.00739 0.01409
S4 0.00363 0.00024 -0.00800
S5 -0.00381 0.00277 -0.00510
S6 0.00342 -0.13663 -0.00102
S7 -0.00197 0.00355 0.00363
Ti1 0.00025 -0.00723 -0.00520
Ti2 -0.01897 -0.04970 0.00421
Sn1 0.00689 -0.00532 -0.00999
Sn2 0.00252 0.00275 -0.01618
Sn3 -0.00078 0.00166 0.00002

O11 moved by -0.00153 -0.00379 0.01443; energy -45360.824252
O1 -0.00199 0.00084 0.00151
O2 0.00347 0.00669 0.00562
O3 -0.00113 -0.00216 -0.00165
O4 -0.00203 -0.00238 -0.00028
O5 -0.00096 0.00212 0.00232
O6 0.00020 0.00059 0.00160
O7 -0.00190 -0.00292 0.00326
O8 -0.00902 -0.00504 -0.02226
O9 0.00215 -0.00053 0.00264
O10 -0.00016 -0.00146 0.00225
O11 -0.09204 0.04514 -0.17084
O12 0.00105 -0.00127 0.00122
O13 -0.00005 0.00020 0.00205
O14 -0.00145 -0.00128 -0.00382
O15 -0.00175 -0.00192 0.00374
O16 -0.00126 0.00120 0.00475
O17 -0.00114 0.00177 0.00798
O18 -0.00215 -0.00413 -0.00475
O19 0.05241 -0.00616 0.04179
O20 0.00011 -0.00037 0.00087
O21 0.00194 -0.00139 0.00282
O22 -0.02506 0.01471 -0.01509
O23 0.00077 -0.00030 0.00441
O24 -0.00037 0.00035 0.00091
O25 0.00092 -0.00025 0.00189
O26 -0.01032 -0.01627 0.00208
O27 -0.00096 0.00123 0.00030
O28 0.00094 -0.00012 -0.00030
S1 0.00196 0.00354 0.00666
S2 0.00479 0.00040 -0.00829
S3 0.00139 -0.00388 -0.00736
S4 -0.00008 0.00129 -0.00311
S5 -0.00191 0.00353 -0.00736
S6 0.09957 -0.01552 0.14013
S7 -0.00038 -0.00020 0.00071
Ti1 0.00147 0.00158 -0.00767
Ti2 -0.01295 -0.03265 0.02790
Sn1 -0.00300 0.01422 -0.01112
Sn2 -0.00113 0.00191 -0.00274
Sn3 0.00006 -0.00111 -0.00282

O11 moved by 0.00153 0.00379 -0.01443; energy -45360.824248
O1 -0.00038 -0.00060 -0.00177
O2 -0.00528 -0.00664 -0.00622
O3 0.00157 0.00203 0.00145
O4 0.00113 0.00173 0.00125
O5 0.00058 -0.00187 -0.00141
O6 -0.00101 -0.00224 -0.00249
O7 0.00124 0.00300 -0.00217
O8 0.00877 0.00694 0.02513
O9 -0.00277 0.00166 -0.00292
O10 0.00062 0.00165 -0.00206
O11 0.09327 -0.04409 0.17105
O12 0.00070 0.00081 -0.00054
O13 -0.00160 0.00058 -0.00097
O14 0.00142 0.00007 0.00405
O15 0.00060 0.00319 -0.00370
O16 -0.00109 -0.00189 -0.00527
O17 0.00106 -0.00087 -0.00773
O18 0.00039 0.00373 0.00381
O19 -0.05373 0.00836 -0.04433
O20 0.00110 0.00041 -0.00195
O21 -0.00086 0.00118 -0.00133
O22 0.02561 -0.01481 0.01744
O23 -0.00067 -0.00030 -0.00474
O24 -0.00027 0.00123 -0.00135
O25 -0.00121 0.00061 -0.00237
O26 0.01108 0.01698 -0.00522
O27 -0.00051 -0.00066 0.00078
O28 0.00079 -0.00102 -0.00056
S1 -0.00108 -0.00399 -0.00639
S2 -0.00106 0.00035 0.00985
S3 0.00380 0.00239 0.00724
S4 -0.00135 -0.00241 0.00294
S5 -0.00073 -0.00353 0.00479
S6 -0.10007 0.01279 -0.14172
S7 -0.00061 0.00181 -0.00102
Ti1 0.00060 -0.00187 0.00798
Ti2 0.01307 0.03250 -0.02591
Sn1 0.00465 -0.01496 0.01191
Sn2 0.00246 -0.00360 0.00134
Sn3 -0.00023 0.00139 0.00312

O12 moved by 0.01500 0.00001 0.00000; energy -45360.823849
O1 0.00072 -0.00136 -0.00063
O2 -0.00111 0.00006 0.00038
O3 0.00014 -0.00009 -0.00048
O4 0.00081 0.00009 -0.00058
O5 -0.00048 0.00077 0.00091
O6 -0.00215 -0.00353 -0.00170
O7 -0.01199 0.02868 -0.00380
O8 -0.00032 0.00090 0.00143
O9 -0.00018 0.00007 0.00025
O10 0.00023 -0.00145 0.00193
O11 -0.00016 0.00029 0.00049
O12 -0.22078 0.27002 0.09426
O13 -0.00088 0.00088 0.00075
O14 -0.00124 0.00004 -0.00055
O15 -0.00028 -0.00063 -0.00060
O16 -0.00077 -0.00006 -0.00030
O17 0.00218 -0.00465 -0.00341
O18 0.00160 0.00256 -0.00631
O19 0.00039 0.00104 -0.00032
O20 0.00033 -0.00029 -0.00039
O21 0.06138 -0.06367 0.00794
O22 0.00005 -0.00008 0.00126
O23 -0.02082 -0.00524 -0.00197
O24 -0.00015 -0.00002 -0.00056
O25 -0.00068 -0.00022 -0.00117
O26 -0.00105 -0.00046 0.00302
O27 -0.00180 -0.00103 -0.00140
O28 0.00258 0.00111 0.00067
S1 0.00108 0.00106 0.00363
S2 -0.00172 0.00353 0.00521
S3 0.00229 -0.00141 -0.00054
S4 -0.00001 0.00133 -0.00041
S5 0.19622 -0.23873 -0.08459
S6 0.00026 -0.00075 -0.00180
S7 0.00658 0.00392 0.00326
Ti1 0.00206 -0.00057 0.00259
Ti2 0.00056 -0.00113 -0.00187
Sn1 -0.01455 0.00462 -0.01125
Sn2 0.00076 -0.00038 -0.00068
Sn3 0.00090 0.00482 -0.00269

O12 moved by -0.01500 -0.00001 0.00000; energy -45360.823822
O1 -0.00309 0.00165 0.00038
O2 -0.00080 -0.00013 -0.00101
O3 0.00031 -0.00005 0.00026
O4 -0.00165 -0.00067 0.00151
O5 0.00009 -0.00057 -0.00001
O6 0.00137 0.00194 0.00081
O7 0.01151 -0.02818 0.00496
O8 -0.00023 0.00108 0.00142
O9 -0.00047 0.00109 -0.00053
O10 0.00022 0.00167 -0.00176
O11 0.00007 0.00048 0.00021
O12 0.22274 -0.26218 -0.09166
O13 -0.00077 -0.00012 0.00034
O14 0.00121 -0.00122 0.00076
O15 -0.00084 0.00195 0.00063
O16 -0.00160 -0.00071 -0.00033
O17 -0.00222 0.00550 0.00365
O18 -0.00338 -0.00305 0.00540
O19 -0.00003 0.00095 -0.00041
O20 0.00085 0.00032 -0.00065
O21 -0.05823 0.06127 -0.00626
O22 -0.00015 0.00001 0.00115
O23 0.02064 0.00498 0.00180
O24 -0.00050 0.00166 0.00016
O25 0.00041 0.00064 0.00076
O26 0.00134 0.00070 -0.00574
O27 0.00034 0.00162 0.00248
O28 -0.00082 -0.00213 -0.00151
S1 -0.00024 -0.00152 -0.00325
S2 0.00540 -0.00288 -0.00364
S3 0.00300 0.00004 0.00037
S4 -0.00139 -0.00254 0.00020
S5 -0.20084 0.23168 0.07958
S6 -0.00003 -0.00125 -0.00174
S7 -0.00751 -0.00217 -0.00345
Ti1 -0.00013 0.00021 -0.00244
Ti2 -0.00015 0.00115 0.00327
Sn1 0.01599 -0.00514 0.01196
Sn2 0.00065 -0.00139 -0.00079
Sn3 -0.00110 -0.00465 0.00310

O12 moved by -0.00124 0.01495 0.00000; energy -45360.819824
O1 -0.00677 0.01141 0.00299
O2 -0.00053 -0.00127 -0.00186
O3 -0.00041 -0.00375 0.00001
O4 -0.00109 -0.00203 -0.00016
O5 0.00160 -0.00495 -0.00261
O6 0.00627 0.00983 0.00221
O7 0.00157 0.05746 0.00113
O8 0.00052 0.00512 0.00176
O9 -0.00081 0.00327 -0.00177
O10 0.00084 0.00925 -0.00968
O11 0.00050 0.00224 -0.00019
O12 0.26999 -0.72544 -0.21350
O13 0.00046 -0.00270 0.00150
O14 0.00109 -0.00241 -0.00036
O15 -0.00057 0.00755 0.00038
O16 -0.00266 -0.00329 0.00168
O17 -0.00178 0.00938 0.00721
O18 -0.00113 -0.00616 -0.00840
O19 0.00014 0.00514 -0.00566
O20 0.00139 0.00148 -0.00065
O21 -0.02960 0.01709 0.00100
O22 -0.00070 0.00145 0.00066
O23 -0.00797 0.01305 0.02679
O24 -0.00133 0.00673 0.00217
O25 0.00257 0.00306 0.00551
O26 0.00041 0.00060 -0.00882
O27 -0.00206 0.00654 0.00266
O28 0.00350 0.00543 0.00083
S1 0.00119 0.00670 0.00272
S2 0.00592 -0.01857 -0.00917
S3 0.00269 0.00867 0.00138
S4 -0.00357 -0.01187 0.00087
S5 -0.21601 0.64293 0.18129
S6 -0.00032 -0.00856 0.00162
S7 -0.00301 -0.00943 -0.00899
Ti1 -0.00695 -0.00555 -0.01648
Ti2 -0.00023 0.00083 0.00659
Sn1 -0.01067 -0.01105 0.02729
Sn2 0.00016 -0.00324 -0.00386
Sn3 -0.00263 -0.01495 0.01188

O12 moved by 0.00124 -0.01495 0.00000; energy -45360.819494
O1 0.00436 -0.01113 -0.00326
O2 -0.00138 0.00120 0.00123
O3 0.00087 0.00357 -0.00024
O4 0.00028 0.00145 0.00103
O5 -0.00197 0.00515 0.00352
O6 -0.00706 -0.01142 -0.00310
O7 -0.00230 -0.06014 -0.00004
O8 -0.00107 -0.00314 0.00111
O9 0.00016 -0.00210 0.00146
O10 -0.00039 -0.00897 0.00974
O11 -0.00056 -0.00143 0.00092
O12 -0.29917 0.79050 0.24088
O13 -0.00210 0.00347 -0.00038
O14 -0.00117 0.00125 0.00052
O15 -0.00057 -0.00619 -0.00039
O16 0.00033 0.00256 -0.00233
O17 0.00165 -0.00842 -0.00691
O18 -0.00061 0.00576 0.00723
O19 0.00021 -0.00317 0.00501
O20 -0.00020 -0.00145 -0.00040
O21 0.03100 -0.01706 0.00025
O22 0.00057 -0.00148 0.00178
O23 0.00827 -0.01320 -0.02715
O24 0.00068 -0.00507 -0.00258
O25 -0.00284 -0.00263 -0.00593
O26 -0.00007 -0.00030 0.00602
O27 0.00057 -0.00574 -0.00147
O28 -0.00154 -0.00642 -0.00176
S1 -0.00033 -0.00703 -0.00212
S2 -0.00209 0.01921 0.01079
S3 0.00253 -0.01005 -0.00158
S4 0.00214 0.01061 -0.00104
S5 0.24364 -0.70640 -0.20998
S6 0.00055 0.00651 -0.00525
S7 0.00178 0.01079 0.00859
Ti1 0.00896 0.00511 0.01665
Ti2 0.00065 -0.00090 -0.00515
Sn1 0.01258 0.01001 -0.02658
Sn2 0.00126 0.00148 0.00238
Sn3 0.00241 0.01522 -0.01151

O12 moved by -0.00153 -0.00379 0.01443; energy -45360.824560
O1 0.00092 -0.00350 -0.00297
O2 -0.00234 -0.00147 0.00610
O3 0.00084 0.00141 0.00191
O4 -0.00252 -0.00069 0.00381
O5 -0.00042 -0.00053 0.00159
O6 -0.00273 -0.00309 -0.00215
O7 -0.00129 -0.03928 -0.01721
O8 -0.00069 0.00014 0.00264
O9 0.00053 0.00069 0.00279
O10 -0.00001 -0.00154 0.00327
O11 0.00010 -0.00040 0.00129
O12 0.04695 -0.05384 -0.13973
O13 -0.00003 -0.00081 0.00263
O14 0.00206 -0.00184 0.00263
O15 0.00082 0.00290 -0.00299
O16 -0.00235 -0.00196 0.00226
O17 0.00099 -0.00220 -0.00531
O18 -0.00610 -0.00358 0.01423
O19 0.00023 -0.00038 0.00174
O20 -0.00075 0.00000 0.00131
O21 0.00897 -0.00381 -0.02238
O22 0.00008 -0.00054 0.00234
O23 -0.01013 0.05829 0.03282
O24 -0.00102 0.00385 0.00190
O25 0.00274 0.00331 0.00636
O26 -0.00010 -0.00072 0.00158
O27 -0.00105 0.00095 -0.00094
O28 0.00003 0.00007 -0.00438
S1 -0.00047 -0.00382 -0.01210
S2 -0.00023 0.00060 0.01103
S3 0.00555 0.00338 -0.00816
S4 0.00104 -0.00187 -0.00460
S5 -0.04041 0.04654 0.14679
S6 -0.00009 0.00039 -0.00505
S7 -0.00003 -0.00177 0.00390
Ti1 -0.00808 -0.00662 -0.01496
Ti2 -0.00009 0.00314 -0.00695
Sn1 0.00912 0.00861 -0.00230
Sn2 -0.00030 -0.00195 -0.00612
Sn3 0.00026 0.00194 0.00336

O12 moved by 0.00153 0.00379 -0.01443; energy -45360.824559
O1 -0.00335 0.00384 0.00274
O2 0.00044 0.00141 -0.00676
O3 -0.00039 -0.00157 -0.00214
O4 0.00165 0.00010 -0.00286
O5 0.00003 0.00074 -0.00068
O6 0.00197 0.00153 0.00130
O7 0.00046 0.03906 0.01804
O8 0.00015 0.00187 0.00021
O9 -0.00118 0.00046 -0.00309
O10 0.00045 0.00177 -0.00312
O11 -0.00019 0.00119 -0.00059
O12 -0.04268 0.05027 0.13827
O13 -0.00161 0.00158 -0.00153
O14 -0.00208 0.00065 -0.00244
O15 -0.00199 -0.00160 0.00306
O16 0.00001 0.00122 -0.00291
O17 -0.00109 0.00323 0.00571
O18 0.00407 0.00292 -0.01493
O19 0.00013 0.00239 -0.00251
O20 0.00194 0.00003 -0.00235
O21 -0.00815 0.00403 0.02372
O22 -0.00018 0.00049 0.00007
O23 0.01045 -0.06034 -0.03422
O24 0.00038 -0.00225 -0.00232
O25 -0.00304 -0.00292 -0.00683
O26 0.00043 0.00098 -0.00447
O27 -0.00043 -0.00031 0.00205
O28 0.00175 -0.00117 0.00345
S1 0.00128 0.00336 0.01250
S2 0.00404 0.00001 -0.00964
S3 -0.00032 -0.00478 0.00802
S4 -0.00245 0.00068 0.00440
S5 0.03584 -0.04193 -0.14623
S6 0.00031 -0.00245 0.00155
S7 -0.00109 0.00322 -0.00426
Ti1 0.01014 0.00631 0.01526
Ti2 0.00049 -0.00312 0.00846
Sn1 -0.00748 -0.00944 0.00343
Sn2 0.00172 0.00018 0.00467
Sn3 -0.00044 -0.00163 -0.00304

O13 moved by 0.01500 0.00001 0.00000; energy -45360.822816
O1 0.00142 -0.00425 0.00124
O2 -0.00801 -0.00218 0.01897
O3 -0.00039 -0.00225 -0.00018
O4 -0.00167 -0.00222 0.00171
O5 0.04128 -0.04746 0.01757
O6 -0.00240 -0.00530 -0.00036
O7 -0.00090 -0.00019 0.00177
O8 0.00053 0.00331 0.00117
O9 -0.00016 -0.00253 -0.00155
O10 -0.00030 -0.00804 0.00234
O11 0.00089 0.00239 0.00179
O12 0.00082 0.00104 0.00149
O13 -0.35392 0.18741 -0.15799
O14 0.00177 -0.00265 0.00194
O15 -0.00331 -0.01010 0.00802
O16 0.09413 0.02089 0.02557
O17 -0.00058 -0.00037 0.00280
O18 -0.00091 -0.00059 0.00133
O19 0.00013 0.00135 0.00102
O20 0.00250 -0.00419 -0.00296
O21 0.00205 -0.00019 0.00364
O22 -0.00130 0.00226 0.00275
O23 0.01342 -0.00053 0.00757
O24 0.01064 -0.02231 -0.00764
O25 -0.00758 -0.00908 -0.01821
O26 -0.00121 0.00029 0.00424
O27 -0.00073 0.00020 0.00022
O28 0.00103 -0.00055 -0.00085
S1 0.00024 0.00439 -0.00278
S2 0.00253 0.01130 -0.00679
S3 0.22029 -0.11380 0.09274
S4 0.00165 0.01888 0.00637
S5 -0.00160 -0.00196 -0.00876
S6 -0.00039 -0.00552 -0.00463
S7 -0.00073 0.00065 0.00008
Ti1 -0.00827 -0.01854 0.01268
Ti2 0.00165 -0.00071 -0.01410
Sn1 0.00185 -0.00007 -0.00553
Sn2 0.00256 0.00217 0.00591
Sn3 -0.00698 0.00907 0.00735

O13 moved by -0.01500 -0.00001 0.00000; energy -45360.822750
O1 -0.00379 0.00447 -0.00148
O2 0.00667 0.00179 -0.01851
O3 0.00083 0.00206 -0.00006
O4 0.00082 0.00159 -0.00077
O5 -0.04219 0.04944 -0.01694
O6 0.00157 0.00361 -0.00050
O7 0.00024 0.00027 -0.00065
O8 -0.00107 -0.00128 0.00166
O9 -0.00050 0.00361 0.00121
O10 0.00072 0.00809 -0.00208
O11 -0.00094 -0.00155 -0.00106
O12 0.00093 -0.00151 -0.00081
O13 0.37035 -0.19796 0.17728
O14 -0.00176 0.00142 -0.00170
O15 0.00205 0.01127 -0.00782
O16 -0.09808 -0.02186 -0.02779
O17 0.00049 0.00130 -0.00241
O18 -0.00088 0.00013 -0.00234
O19 0.00022 0.00064 -0.00173
O20 -0.00127 0.00414 0.00186
O21 -0.00091 -0.00001 -0.00212
O22 0.00116 -0.00225 -0.00032
O23 -0.01307 -0.00011 -0.00757
O24 -0.01103 0.02343 0.00708
O25 0.00668 0.00950 0.01743
O26 0.00151 -0.00002 -0.00691
O27 -0.00073 0.00035 0.00084
O28 0.00071 -0.00059 -0.00003
S1 0.00059 -0.00471 0.00317
S2 0.00120 -0.01041 0.00816
S3 -0.23361 0.12506 -0.11008
S4 -0.00302 -0.01966 -0.00643
S5 -0.00115 0.00193 0.00607
S6 0.00060 0.00342 0.00108
S7 -0.00028 0.00098 -0.00034
Ti1 0.01253 0.01597 -0.01253
Ti2 -0.00119 0.00066 0.01516
Sn1 -0.00014 -0.00066 0.00623
Sn2 -0.00111 -0.00386 -0.00719
Sn3 0.00684 -0.00866 -0.00712

O13 moved by -0.00124 0.01495 0.00000; energy -45360.823257
O1 -0.00692 0.00926 -0.00269
O2 -0.01546 -0.00118 -0.05736
O3 0.00116 0.00313 0.00020
O4 0.00111 0.00219 -0.00105
O5 -0.07635 0.04863 -0.01751
O6 0.00486 0.00859 -0.00059
O7 0.00018 0.00025 -0.00190
O8 -0.00144 -0.00218 0.00239
O9 -0.00148 0.00589 0.00045
O10 0.00124 0.01249 -0.00444
O11 -0.00174 -0.00320 -0.00103
O12 0.00137 -0.00338 -0.00174
O13 0.22448 -0.28165 0.10453
O14 -0.00281 0.00256 -0.00255
O15 0.00225 0.02475 -0.01682
O16 -0.01315 -0.03238 0.00495
O17 0.00081 0.00212 -0.00390
O18 -0.00092 0.00032 -0.00274
O19 0.00031 0.00016 -0.00124
O20 -0.00057 0.00538 0.00105
O21 -0.00103 -0.00032 -0.00273
O22 0.00248 -0.00365 0.00024
O23 -0.00534 -0.00286 -0.01142
O24 -0.01020 0.02725 0.00688
O25 -0.00318 0.02322 0.03386
O26 0.00203 -0.00053 -0.00987
O27 -0.00088 0.00068 0.00150
O28 0.00066 -0.00060 0.00097
S1 0.00093 -0.00668 0.00369
S2 0.00007 -0.02029 0.01281
S3 -0.09652 0.18757 -0.05943
S4 -0.00288 -0.02789 -0.00501
S5 -0.00127 0.00502 0.01026
S6 0.00100 0.00509 -0.00063
S7 0.00015 0.00084 -0.00159
Ti1 -0.00301 0.03486 0.01121
Ti2 -0.00249 0.00276 0.02386
Sn1 -0.00094 0.00005 0.00801
Sn2 -0.00269 -0.00815 -0.01178
Sn3 0.00619 -0.01809 -0.00888

O13 moved by 0.00124 -0.01495 0.00000; energy -45360.823246
O1 0.00461 -0.00910 0.00247
O2 0.01362 0.00062 0.05667
O3 -0.00073 -0.00333 -0.00043
O4 -0.00198 -0.00283 0.00200
O5 0.07363 -0.04669 0.01830
O6 -0.00573 -0.01033 -0.00028
O7 -0.00083 -0.00016 0.00300
O8 0.00091 0.00422 0.00044
O9 0.00087 -0.00485 -0.00075
O10 -0.00083 -0.01245 0.00470
O11 0.00168 0.00404 0.00177
O12 0.00037 0.00292 0.00242
O13 -0.21963 0.28241 -0.09504
O14 0.00282 -0.00380 0.00280
O15 -0.00343 -0.02397 0.01721
O16 0.01209 0.03209 -0.00526
O17 -0.00090 -0.00120 0.00429
O18 -0.00088 -0.00079 0.00174
O19 0.00004 0.00184 0.00055
O20 0.00179 -0.00543 -0.00213
O21 0.00215 0.00011 0.00426
O22 -0.00262 0.00366 0.00221
O23 0.00568 0.00233 0.01126
O24 0.00979 -0.02614 -0.00742
O25 0.00285 -0.02336 -0.03561
O26 -0.00174 0.00079 0.00718
O27 -0.00057 -0.00012 -0.00043
O28 0.00107 -0.00054 -0.00185
S1 -0.00010 0.00638 -0.00332
S2 0.00372 0.02119 -0.01145
S3 0.09261 -0.18610 0.05193
S4 0.00150 0.02707 0.00487
S5 -0.00141 -0.00505 -0.01290
S6 -0.00078 -0.00723 -0.00297
S7 -0.00115 0.00079 0.00133
Ti1 0.00809 -0.03850 -0.01119
Ti2 0.00295 -0.00279 -0.02279
Sn1 0.00263 -0.00077 -0.00733
Sn2 0.00420 0.00654 0.01058
Sn3 -0.00635 0.01854 0.00914

O13 moved by -0.00153 -0.00379 0.01443; energy -45360.823385
O1 0.00089 -0.00324 0.00162
O2 0.03089 -0.03277 0.07457
O3 -0.00011 -0.00247 0.00079
O4 -0.00251 -0.00299 0.00277
O5 0.01124 0.00139 -0.01366
O6 -0.00203 -0.00364 -0.00025
O7 -0.00242 -0.00264 0.00497
O8 0.00060 0.00361 0.00206
O9 -0.00158 -0.00002 -0.00289
O10 0.00000 -0.00173 -0.00178
O11 0.00207 0.00337 0.00284
O12 0.00095 0.00133 0.00306
O13 -0.16636 0.12704 -0.27607
O14 0.00428 -0.00486 0.00408
O15 -0.00096 -0.01291 0.00679
O16 0.01859 0.00978 -0.01136
O17 -0.00098 0.00001 0.00394
O18 -0.00062 -0.00007 0.00484
O19 0.00025 0.00086 0.00348
O20 0.00215 -0.00107 -0.00266
O21 0.00235 -0.00198 0.00650
O22 -0.00276 0.00316 0.00355
O23 0.00082 -0.00316 0.00888
O24 0.00254 -0.00723 -0.00365
O25 -0.00696 0.01258 -0.00475
O26 -0.00226 0.00021 0.01121
O27 -0.00137 0.00076 0.00116
O28 0.00052 -0.00058 0.00096
S1 -0.00033 0.00574 -0.00674
S2 0.00416 0.00891 -0.00701
S3 0.12685 -0.11596 0.20668
S4 -0.00127 0.00580 0.00709
S5 -0.00047 0.00065 -0.01744
S6 -0.00069 -0.00629 -0.00741
S7 0.00027 0.00001 -0.00265
Ti1 -0.01999 0.01706 0.03382
Ti2 0.00289 -0.00092 -0.03072
Sn1 0.00270 0.00165 -0.01346
Sn2 0.00094 -0.00105 0.00215
Sn3 -0.00228 0.00165 0.00465

O13 moved by 0.00153 0.00379 -0.01443; energy -45360.823325
O1 -0.00325 0.00346 -0.00189
O2 -0.03393 0.03446 -0.07882
O3 0.00058 0.00237 -0.00102
O4 0.00171 0.00246 -0.00186
O5 -0.01156 -0.00127 0.01497
O6 0.00119 0.00197 -0.00065
O7 0.00175 0.00271 -0.00389
O8 -0.00117 -0.00168 0.00080
O9 0.00095 0.00117 0.00264
O10 0.00045 0.00192 0.00199
O11 -0.00219 -0.00266 -0.00215
O12 0.00080 -0.00180 -0.00240
O13 0.17959 -0.13465 0.28579
O14 -0.00440 0.00375 -0.00392
O15 -0.00017 0.01405 -0.00674
O16 -0.02110 -0.01067 0.01098
O17 0.00092 0.00089 -0.00369
O18 -0.00118 -0.00037 -0.00589
O19 0.00011 0.00109 -0.00420
O20 -0.00099 0.00110 0.00166
O21 -0.00129 0.00176 -0.00500
O22 0.00271 -0.00328 -0.00114
O23 -0.00076 0.00250 -0.00919
O24 -0.00325 0.00898 0.00331
O25 0.00659 -0.01221 0.00438
O26 0.00261 0.00004 -0.01417
O27 -0.00010 -0.00019 -0.00009
O28 0.00121 -0.00055 -0.00184
S1 0.00118 -0.00628 0.00717
S2 -0.00042 -0.00817 0.00860
S3 -0.13491 0.12141 -0.21368
S4 -0.00015 -0.00701 -0.00740
S5 -0.00215 -0.00063 0.01492
S6 0.00093 0.00438 0.00386
S7 -0.00126 0.00160 0.00239
Ti1 0.02196 -0.01719 -0.03283
Ti2 -0.00249 0.00094 0.03261
Sn1 -0.00106 -0.00231 0.01432
Sn2 0.00046 -0.00074 -0.00370
Sn3 0.00208 -0.00132 -0.00427

O14 moved by 0.01500 0.00001 0.00000; energy -45360.822307
O1 -0.00093 -0.00005 -0.00022
O2 0.00245 -0.00854 0.02110
O3 0.00262 -0.01849 0.01193
O4 0.15292 0.00491 0.00552
O5 -0.00214 0.00206 0.00384
O6 -0.00059 -0.00140 -0.00077
O7 -0.00233 0.00156 0.00196
O8 -0.00235 -0.00616 -0.00002
O9 -0.00032 -0.00062 -0.00213
O10 0.00011 0.00022 -0.00085
O11 0.00113 -0.01005 -0.00377
O12 -0.00036 0.00081 0.00265
O13 0.00095 -0.00231 0.00458
O14 -0.42380 0.25525 -0.14071
O15 -0.00054 0.00024 0.00028
O16 -0.00373 -0.00253 0.00158
O17 0.00060 0.00021 -0.00160
O18 0.01716 -0.00360 0.04389
O19 0.00091 0.00140 -0.00527
O20 0.00020 -0.00054 -0.00102
O21 0.00160 0.00176 0.00094
O22 0.02800 -0.01363 -0.00379
O23 0.00059 0.00032 0.00287
O24 0.00010 -0.00137 -0.00147
O25 -0.00098 -0.00251 -0.00230
O26 0.01655 0.00050 -0.03278
O27 -0.00052 -0.00127 0.00121
O28 0.00102 -0.00121 0.00077
S1 0.18110 -0.12492 0.09359
S2 0.00109 0.00106 0.00158
S3 0.01016 0.00266 -0.01566
S4 0.00046 0.00116 0.00495
S5 0.00005 -0.00292 -0.00524
S6 0.00240 0.01312 0.01437
S7 -0.00083 0.00335 -0.00189
Ti1 -0.00006 0.00412 -0.00179
Ti2 0.02648 -0.07703 0.00117
Sn1 -0.01318 -0.02210 0.00194
Sn2 0.00342 0.00672 0.00161
Sn3 0.00058 -0.00014 -0.00107

O14 moved by -0.01500 -0.00001 0.00000; energy -45360.822254
O1 -0.00144 0.00028 -0.00005
O2 -0.00441 0.00833 -0.02111
O3 -0.00142 0.01782 -0.01209
O4 -0.15733 -0.00432 -0.00461
O5 0.00170 -0.00177 -0.00286
O6 -0.00023 -0.00026 -0.00013
O7 0.00162 -0.00145 -0.00086
O8 0.00175 0.00789 0.00283
O9 -0.00031 0.00173 0.00180
O10 0.00034 -0.00003 0.00100
O11 -0.00141 0.01077 0.00442
O12 0.00209 -0.00126 -0.00194
O13 -0.00257 0.00304 -0.00341
O14 0.43455 -0.26882 0.15414
O15 -0.00060 0.00104 -0.00026
O16 0.00132 0.00175 -0.00220
O17 -0.00063 0.00068 0.00181
O18 -0.01815 0.00346 -0.04459
O19 -0.00049 0.00056 0.00449
O20 0.00100 0.00051 -0.00005
O21 -0.00052 -0.00191 0.00052
O22 -0.02729 0.01299 0.00614
O23 -0.00049 -0.00090 -0.00318
O24 -0.00072 0.00288 0.00099
O25 0.00066 0.00284 0.00178
O26 -0.01594 -0.00030 0.02874
O27 -0.00093 0.00180 -0.00012
O28 0.00071 0.00006 -0.00161
S1 -0.19510 0.14141 -0.10638
S2 0.00262 -0.00030 0.00004
S3 -0.00471 -0.00407 0.01522
S4 -0.00190 -0.00223 -0.00500
S5 -0.00265 0.00287 0.00265
S6 -0.00233 -0.01488 -0.01760
S7 -0.00017 -0.00167 0.00157
Ti1 0.00208 -0.00434 0.00210
Ti2 -0.02048 0.07267 0.00045
Sn1 0.01442 0.02098 -0.00103
Sn2 -0.00191 -0.00825 -0.00304
Sn3 -0.00075 0.00042 0.00139

O14 moved by -0.00124 0.01495 0.00000; energy -45360.822616
O1 -0.00158 0.00051 0.00018
O2 -0.00508 0.00624 -0.02194
O3 -0.04827 0.06318 -0.03769
O4 -0.05706 -0.03385 -0.00136
O5 0.00182 -0.00222 -0.00346
O6 -0.00007 0.00012 0.00028
O7 0.00132 -0.00186 -0.00013
O8 0.00240 0.01328 0.00283
O9 -0.00063 0.00173 0.00340
O10 0.00013 -0.00087 0.00208
O11 -0.00265 0.02162 0.00513
O12 0.00159 -0.00211 -0.00153
O13 -0.00299 0.00361 -0.00364
O14 0.30366 -0.36169 0.15430
O15 -0.00072 0.00108 0.00016
O16 0.00163 0.00242 -0.00288
O17 -0.00083 0.00122 0.00291
O18 -0.01647 -0.02483 -0.02509
O19 0.00006 0.00227 0.00552
O20 0.00029 0.00126 0.00102
O21 0.00009 -0.00210 0.00102
O22 -0.01504 0.02456 0.00758
O23 -0.00020 -0.00083 -0.00228
O24 -0.00126 0.00425 0.00205
O25 0.00161 0.00476 0.00388
O26 -0.01616 -0.00449 0.02750
O27 -0.00049 0.00241 -0.00062
O28 0.00100 0.00031 -0.00258
S1 -0.12857 0.25286 -0.09751
S2 0.00299 -0.00099 -0.00140
S3 -0.00418 -0.00443 0.01763
S4 -0.00064 -0.00252 -0.00890
S5 -0.00271 0.00402 0.00136
S6 -0.00253 -0.02768 -0.02179
S7 -0.00087 -0.00233 0.00344
Ti1 0.00177 -0.00657 0.00131
Ti2 -0.01628 0.06324 0.00023
Sn1 0.01082 0.01795 -0.00661
Sn2 -0.00499 -0.01428 -0.00580
Sn3 -0.00093 0.00076 0.00133

O14 moved by 0.00124 -0.01495 0.00000; energy -45360.822693
O1 -0.00080 -0.00027 -0.00045
O2 0.00326 -0.00632 0.02169
O3 0.04730 -0.05996 0.03602
O4 0.05599 0.03270 0.00237
O5 -0.00224 0.00249 0.00440
O6 -0.00074 -0.00177 -0.00118
O7 -0.00201 0.00196 0.00124
O8 -0.00301 -0.01142 -0.00001
O9 0.00001 -0.00063 -0.00368
O10 0.00032 0.00104 -0.00189
O11 0.00263 -0.02151 -0.00449
O12 0.00013 0.00163 0.00223
O13 0.00136 -0.00286 0.00477
O14 -0.28999 0.34969 -0.14142
O15 -0.00042 0.00020 -0.00011
O16 -0.00400 -0.00317 0.00224
O17 0.00078 -0.00031 -0.00265
O18 0.01520 0.02402 0.02490
O19 0.00031 -0.00029 -0.00632
O20 0.00089 -0.00127 -0.00206
O21 0.00101 0.00191 0.00048
O22 0.01522 -0.02504 -0.00518
O23 0.00032 0.00025 0.00199
O24 0.00063 -0.00270 -0.00250
O25 -0.00190 -0.00438 -0.00434
O26 0.01672 0.00500 -0.03104
O27 -0.00096 -0.00186 0.00169
O28 0.00074 -0.00146 0.00170
S1 0.11258 -0.24150 0.08595
S2 0.00074 0.00173 0.00297
S3 0.00953 0.00299 -0.01792
S4 -0.00078 0.00144 0.00874
S5 0.00006 -0.00402 -0.00399
S6 0.00289 0.02568 0.01845
S7 -0.00015 0.00398 -0.00371
Ti1 0.00025 0.00628 -0.00103
Ti2 0.02038 -0.06539 0.00146
Sn1 -0.00938 -0.01906 0.00737
Sn2 0.00639 0.01265 0.00425
Sn3 0.00076 -0.00047 -0.00101

O14 moved by -0.00153 -0.00379 0.01443; energy -45360.823623
O1 -0.00153 0.00061 0.00068
O2 0.00627 -0.00989 0.01573
O3 0.02144 -0.01958 -0.00514
O4 -0.00767 0.01371 -0.02011
O5 -0.00135 0.00113 0.00402
O6 -0.00005 -0.00033 0.00054
O7 -0.00207 0.00036 0.00364
O8 -0.00084 -0.00331 -0.00078
O9 -0.00068 0.00075 -0.00196
O10 0.00015 0.00045 0.00104
O11 0.00000 -0.00747 -0.00533
O12 0.00022 -0.00037 0.00287
O13 0.00126 -0.00254 0.00465
O14 -0.15779 0.18348 -0.22743
O15 -0.00101 -0.00035 0.00189
O16 -0.00359 -0.00310 0.00195
O17 -0.00062 0.00165 0.00214
O18 0.04560 -0.00891 0.04839
O19 -0.00071 0.00431 -0.00736
O20 0.00003 0.00134 -0.00071
O21 0.00362 0.00056 0.00342
O22 0.00538 -0.01126 -0.00406
O23 0.00129 0.00031 0.00559
O24 -0.00066 0.00055 -0.00008
O25 -0.00053 -0.00166 -0.00130
O26 -0.00431 0.00913 -0.01020
O27 -0.00037 -0.00074 0.00111
O28 0.00109 -0.00113 0.00072
S1 0.11735 -0.15255 0.18600
S2 0.00245 0.00004 -0.00309
S3 0.00696 0.00471 -0.01593
S4 0.00157 -0.00245 0.00111
S5 -0.00222 0.00001 -0.00956
S6 0.00009 0.00784 0.01530
S7 -0.00098 0.00300 -0.00149
Ti1 0.00055 0.00365 -0.00449
Ti2 -0.02512 0.00771 0.02532
Sn1 -0.00620 -0.02119 -0.00666
Sn2 0.00245 0.00188 0.00336
Sn3 0.00050 -0.00031 -0.00385

O14 moved by 0.00153 0.00379 -0.01443; energy -45360.823583
O1 -0.00086 -0.00036 -0.00094
O2 -0.00799 0.00972 -0.01632
O3 -0.02130 0.02023 0.00528
O4 0.00709 -0.01451 0.02127
O5 0.00098 -0.00091 -0.00313
O6 -0.00076 -0.00130 -0.00143
O7 0.00142 -0.00030 -0.00256
O8 0.00029 0.00529 0.00363
O9 0.00002 0.00039 0.00167
O10 0.00030 -0.00025 -0.00084
O11 -0.00009 0.00829 0.00601
O12 0.00154 -0.00011 -0.00221
O13 -0.00291 0.00333 -0.00359
O14 0.17084 -0.19432 0.23318
O15 -0.00013 0.00163 -0.00186
O16 0.00126 0.00237 -0.00262
O17 0.00055 -0.00073 -0.00184
O18 -0.04933 0.00881 -0.05198
O19 0.00109 -0.00236 0.00669
O20 0.00115 -0.00130 -0.00034
O21 -0.00259 -0.00078 -0.00196
O22 -0.00553 0.01124 0.00656
O23 -0.00120 -0.00091 -0.00597
O24 0.00001 0.00104 -0.00035
O25 0.00023 0.00205 0.00082
O26 0.00469 -0.00895 0.00750
O27 -0.00110 0.00131 -0.00003
O28 0.00064 0.00000 -0.00158
S1 -0.12710 0.16057 -0.18959
S2 0.00130 0.00069 0.00463
S3 -0.00179 -0.00615 0.01590
S4 -0.00297 0.00128 -0.00129
S5 -0.00042 0.00002 0.00703
S6 0.00010 -0.00991 -0.01892
S7 0.00000 -0.00140 0.00119
Ti1 0.00151 -0.00397 0.00484
Ti2 0.02482 -0.00743 -0.02369
Sn1 0.00796 0.02078 0.00743
Sn2 -0.00103 -0.00364 -0.00478
Sn3 -0.00068 0.00059 0.00416

O15 moved by 0.01500 0.00001 0.00000; energy -45360.824381
O1 0.00707 -0.04651 0.02577
O2 -0.00020 0.00112 -0.00302
O3 -0.00002 -0.00066 -0.00065
O4 -0.00042 -0.00060 0.00000
O5 -0.00032 0.00211 0.00093
O6 0.00325 0.04849 -0.00768
O7 -0.00088 -0.00086 0.00405
O8 0.00009 0.00189 0.00037
O9 -0.00061 -0.00072 -0.00076
O10 -0.00015 -0.00313 0.00191
O11 -0.00057 0.00075 -0.00085
O12 0.00115 -0.00019 0.00186
O13 -0.00357 0.00310 0.00052
O14 0.00001 -0.00073 -0.00041
O15 -0.14850 -0.02759 0.03879
O16 0.00314 0.00373 -0.00085
O17 -0.00563 0.01515 -0.04076
O18 -0.00107 -0.00081 -0.00166
O19 -0.00065 0.00198 -0.00435
O20 0.00288 -0.00284 -0.00099
O21 0.00445 -0.00312 0.00150
O22 0.00028 0.00007 0.00005
O23 0.01046 0.00802 0.00778
O24 0.02107 -0.00940 -0.01387
O25 -0.00502 -0.00421 -0.00625
O26 0.00098 -0.00058 -0.00493
O27 -0.00035 0.00070 0.00025
O28 0.00097 0.00008 -0.00140
S1 0.00042 0.00068 0.00187
S2 0.10132 -0.01268 0.00157
S3 0.00209 -0.00585 0.00059
S4 -0.00174 0.01237 0.00265
S5 -0.00651 0.00119 -0.01146
S6 -0.00021 -0.00257 0.00254
S7 -0.00093 -0.00002 0.00074
Ti1 0.02299 0.01231 -0.01310
Ti2 0.00010 0.00015 0.00537
Sn1 0.00456 0.00945 0.00971
Sn2 0.00145 0.00064 0.00259
Sn3 -0.01140 -0.00087 0.00156

O15 moved by -0.01500 -0.00001 0.00000; energy -45360.824401
O1 -0.00920 0.04612 -0.02554
O2 -0.00169 -0.00112 0.00228
O3 0.00047 0.00050 0.00041
O4 -0.00042 0.00001 0.00091
O5 -0.00012 -0.00176 0.00006
O6 -0.00378 -0.05052 0.00667
O7 0.00017 0.00087 -0.00289
O8 -0.00063 0.00010 0.00244
O9 -0.00005 0.00179 0.00045
O10 0.00057 0.00318 -0.00158
O11 0.00047 0.00004 0.00152
O12 0.00059 -0.00026 -0.00114
O13 0.00181 -0.00217 0.00053
O14 -0.00006 -0.00044 0.00058
O15 0.14664 0.02555 -0.03567
O16 -0.00535 -0.00434 0.00016
O17 0.00580 -0.01426 0.04131
O18 -0.00073 0.00035 0.00060
O19 0.00100 0.00001 0.00355
O20 -0.00165 0.00276 -0.00008
O21 -0.00333 0.00287 0.00008
O22 -0.00037 -0.00013 0.00233
O23 -0.01019 -0.00831 -0.00787
O24 -0.02129 0.01051 0.01282
O25 0.00462 0.00450 0.00564
O26 -0.00065 0.00082 0.00206
O27 -0.00111 -0.00012 0.00080
O28 0.00077 -0.00118 0.00050
S1 0.00043 -0.00111 -0.00141
S2 -0.09821 0.01693 -0.00245
S3 0.00319 0.00418 -0.00070
S4 0.00041 -0.01302 -0.00283
S5 0.00388 -0.00111 0.00859
S6 0.00044 0.00055 -0.00596
S7 -0.00008 0.00161 -0.00098
Ti1 -0.02100 -0.01187 0.01263
Ti2 0.00030 -0.00015 -0.00380
Sn1 -0.00286 -0.00991 -0.00875
Sn2 -0.00002 -0.00235 -0.00392
Sn3 0.01122 0.00093 -0.00142

O15 moved by -0.00124 0.01495 0.00000; energy -45360.821699
O1 -0.02329 0.03792 -0.02864
O2 -0.00021 0.00596 -0.00837
O3 -0.00040 -0.00049 -0.00119
O4 -0.00019 -0.00023 -0.00028
O5 -0.00703 0.01453 0.00827
O6 0.03427 0.06672 -0.01886
O7 -0.00305 -0.00509 0.00823
O8 0.00014 0.00154 -0.00125
O9 0.00211 -0.00441 0.00260
O10 -0.00207 -0.01048 0.01187
O11 -0.00139 0.00036 -0.00235
O12 -0.00044 0.00650 0.00418
O13 -0.01129 0.02379 -0.00843
O14 -0.00043 -0.00016 -0.00083
O15 -0.01440 -0.50399 0.28424
O16 0.01204 0.01388 -0.00123
O17 0.00513 -0.01025 -0.03242
O18 -0.00098 -0.00068 -0.00171
O19 -0.00069 0.00200 -0.00774
O20 -0.00074 -0.00454 0.00240
O21 0.00153 -0.00183 0.00896
O22 0.00117 -0.00033 -0.00199
O23 0.01151 0.01176 0.01745
O24 0.00151 -0.01687 -0.00061
O25 -0.00688 -0.00903 -0.02494
O26 0.00143 -0.00152 -0.00742
O27 -0.00029 0.00116 -0.00166
O28 0.00227 0.00255 -0.00486
S1 0.00044 -0.00032 0.00249
S2 -0.00623 0.39086 -0.19366
S3 0.01062 -0.02944 0.00399
S4 0.00106 0.02297 -0.00851
S5 0.00051 -0.00563 -0.03008
S6 -0.00033 -0.00178 0.00874
S7 -0.00269 -0.00237 0.00447
Ti1 -0.00615 0.00650 0.00720
Ti2 0.00017 -0.00045 0.01095
Sn1 0.00423 0.01990 0.00754
Sn2 0.00313 0.00801 0.00789
Sn3 -0.00412 -0.02700 -0.01449

O15 moved by 0.00124 -0.01495 0.00000; energy -45360.821490
O1 0.02188 -0.03850 0.02958
O2 -0.00166 -0.00599 0.00764
O3 0.00085 0.00034 0.00096
O4 -0.00064 -0.00034 0.00120
O5 0.00663 -0.01426 -0.00734
O6 -0.03665 -0.07119 0.01854
O7 0.00235 0.00508 -0.00717
O8 -0.00070 0.00043 0.00409
O9 -0.00269 0.00557 -0.00279
O10 0.00251 0.01080 -0.01173
O11 0.00130 0.00042 0.00304
O12 0.00219 -0.00702 -0.00351
O13 0.00959 -0.02273 0.00942
O14 0.00037 -0.00100 0.00101
O15 0.01371 0.54317 -0.31304
O16 -0.01421 -0.01447 0.00055
O17 -0.00512 0.01180 0.03249
O18 -0.00081 0.00022 0.00067
O19 0.00104 -0.00002 0.00699
O20 0.00189 0.00465 -0.00337
O21 -0.00045 0.00161 -0.00742
O22 -0.00126 0.00027 0.00439
O23 -0.01121 -0.01232 -0.01769
O24 -0.00245 0.01864 0.00061
O25 0.00640 0.00912 0.02410
O26 -0.00111 0.00178 0.00461
O27 -0.00118 -0.00059 0.00275
O28 -0.00053 -0.00368 0.00401
S1 0.00040 -0.00012 -0.00206
S2 0.00911 -0.42668 0.22357
S3 -0.00544 0.02799 -0.00414
S4 -0.00248 -0.02463 0.00809
S5 -0.00314 0.00585 0.02748
S6 0.00055 -0.00022 -0.01224
S7 0.00170 0.00398 -0.00477
Ti1 0.00911 -0.00568 -0.00808
Ti2 0.00025 0.00043 -0.00944
Sn1 -0.00257 -0.02051 -0.00658
Sn2 -0.00168 -0.00962 -0.00935
Sn3 0.00413 0.02745 0.01487

O15 moved by -0.00153 -0.00379 0.01443; energy -45360.821711
O1 0.02247 -0.04182 -0.00027
O2 -0.00288 -0.00641 0.01065
O3 0.00134 0.00208 0.00243
O4 -0.00081 0.00049 0.00259
O5 0.00584 -0.01320 -0.00690
O6 -0.01059 -0.03101 -0.01076
O7 0.00747 0.01051 -0.00251
O8 -0.00167 -0.00198 0.00601
O9 -0.00034 0.00579 0.00103
O10 0.00249 0.01332 -0.01236
O11 0.00183 -0.00078 0.00475
O12 0.00058 -0.00164 -0.00384
O13 0.00965 -0.02137 0.00620
O14 0.00032 -0.00051 0.00232
O15 0.05576 0.44378 -0.40645
O16 -0.01775 -0.01733 -0.00004
O17 -0.01731 -0.03446 0.08016
O18 -0.00054 0.00219 0.00506
O19 0.00202 -0.00227 0.01314
O20 0.00048 0.00654 0.00079
O21 -0.00529 0.00609 -0.00458
O22 -0.00144 -0.00032 0.00611
O23 -0.00794 -0.00670 -0.02186
O24 -0.01795 0.02260 0.01422
O25 0.00348 0.00278 0.03140
O26 -0.00215 0.00229 0.01139
O27 -0.00128 -0.00176 0.00259
O28 -0.00032 -0.00321 0.00217
S1 0.00036 -0.00308 -0.00757
S2 -0.01915 -0.31087 0.29813
S3 -0.00135 0.02818 -0.00469
S4 -0.00393 -0.03629 -0.00230
S5 0.00058 -0.00678 0.02968
S6 0.00087 0.00384 -0.01903
S7 0.00107 0.00440 -0.00452
Ti1 0.00295 0.00415 0.02074
Ti2 0.00043 0.00029 -0.01756
Sn1 -0.00445 -0.02938 -0.02823
Sn2 -0.00204 -0.00821 -0.01680
Sn3 -0.00082 0.02007 0.01869

O15 moved by 0.00153 0.00379 -0.01443; energy -45360.821835
O1 -0.02453 0.04177 -0.00054
O2 0.00099 0.00646 -0.01142
O3 -0.00090 -0.00223 -0.00268
O4 0.00000 -0.00105 -0.00169
O5 -0.00635 0.01369 0.00797
O6 0.01039 0.03031 0.00934
O7 -0.00811 -0.01044 0.00353
O8 0.00112 0.00394 -0.00320
O9 -0.00024 -0.00474 -0.00121
O10 -0.00209 -0.01331 0.01277
O11 -0.00192 0.00156 -0.00407
O12 0.00117 0.00116 0.00449
O13 -0.01157 0.02267 -0.00518
O14 -0.00040 -0.00064 -0.00216
O15 -0.05912 -0.41073 0.38922
O16 0.01579 0.01690 -0.00067
O17 0.01608 0.03367 -0.07682
O18 -0.00126 -0.00266 -0.00618
O19 -0.00164 0.00425 -0.01393
O20 0.00068 -0.00662 -0.00177
O21 0.00639 -0.00630 0.00601
O22 0.00135 0.00028 -0.00374
O23 0.00800 0.00593 0.02163
O24 0.01776 -0.02146 -0.01466
O25 -0.00394 -0.00244 -0.03299
O26 0.00248 -0.00201 -0.01428
O27 -0.00016 0.00229 -0.00155
O28 0.00208 0.00212 -0.00313
S1 0.00048 0.00264 0.00810
S2 0.02295 0.27833 -0.27807
S3 0.00673 -0.03009 0.00454
S4 0.00260 0.03551 0.00190
S5 -0.00320 0.00695 -0.03218
S6 -0.00066 -0.00584 0.01563
S7 -0.00212 -0.00276 0.00435
Ti1 0.00108 -0.00190 -0.02284
Ti2 -0.00001 -0.00036 0.01917
Sn1 0.00602 0.02847 0.02933
Sn2 0.00353 0.00673 0.01555
Sn3 0.00055 -0.02005 -0.01859

O16 moved by 0.01500 0.00001 0.00000; energy -45360.822500
O1 -0.00332 0.00392 -0.00125
O2 0.04756 0.04895 -0.03800
O3 0.00140 0.00321 0.00014
O4 0.00268 0.00326 -0.00223
O5 -0.00404 0.01118 0.00986
O6 0.00172 0.00378 -0.00068
O7 0.00040 0.00050 -0.00219
O8 -0.00159 -0.00217 0.00240
O9 -0.00018 0.00354 0.00142
O10 0.00108 0.00784 -0.00247
O11 -0.00278 -0.00350 -0.00100
O12 0.00129 -0.00171 -0.00124
O13 0.09595 -0.00387 0.03079
O14 -0.00255 0.00202 -0.00199
O15 0.00359 0.01399 -0.01322
O16 -0.40177 -0.28327 -0.03167
O17 0.00099 0.00121 -0.00452
O18 -0.00044 0.00030 -0.00277
O19 0.00009 -0.00001 -0.00097
O20 -0.00018 0.00378 0.00084
O21 -0.00126 -0.00023 -0.00122
O22 0.00373 -0.00399 0.00158
O23 -0.00198 -0.00302 -0.01162
O24 -0.00370 0.01727 0.00254
O25 0.02297 0.01218 0.01678
O26 0.00227 -0.00083 -0.00968
O27 -0.00088 0.00050 0.00089
O28 0.00070 -0.00047 0.00003
S1 -0.00109 -0.00655 0.00324
S2 0.00253 -0.01256 0.00771
S3 0.24707 0.17987 0.02146
S4 -0.00065 -0.01969 -0.00578
S5 -0.00019 0.00298 0.00520
S6 0.00230 0.00466 -0.00258
S7 -0.00005 0.00061 -0.00065
Ti1 -0.00965 0.02567 0.00411
Ti2 -0.00216 0.00419 0.03173
Sn1 -0.00120 0.00144 0.00701
Sn2 -0.00158 -0.00630 -0.01001
Sn3 0.00295 -0.00866 -0.00204

O16 moved by -0.01500 -0.00001 0.00000; energy -45360.822635
O1 0.00100 -0.00378 0.00102
O2 -0.04870 -0.04745 0.03631
O3 -0.00096 -0.00338 -0.00038
O4 -0.00350 -0.00385 0.00316
O5 0.00291 -0.01180 -0.00947
O6 -0.00260 -0.00556 -0.00021
O7 -0.00104 -0.00038 0.00323
O8 0.00107 0.00419 0.00044
O9 -0.00045 -0.00247 -0.00170
O10 -0.00066 -0.00780 0.00275
O11 0.00270 0.00428 0.00179
O12 0.00045 0.00122 0.00189
O13 -0.09628 0.00551 -0.02840
O14 0.00250 -0.00322 0.00220
O15 -0.00489 -0.01308 0.01364
O16 0.37950 0.26147 0.02354
O17 -0.00108 -0.00032 0.00491
O18 -0.00135 -0.00077 0.00173
O19 0.00028 0.00199 0.00029
O20 0.00136 -0.00386 -0.00190
O21 0.00233 0.00002 0.00272
O22 -0.00380 0.00395 0.00087
O23 0.00221 0.00247 0.01108
O24 0.00329 -0.01588 -0.00308
O25 -0.02402 -0.01230 -0.01802
O26 -0.00194 0.00108 0.00688
O27 -0.00057 0.00005 0.00017
O28 0.00103 -0.00067 -0.00092
S1 0.00191 0.00619 -0.00285
S2 0.00122 0.01361 -0.00635
S3 -0.22034 -0.15918 -0.01515
S4 -0.00069 0.01890 0.00558
S5 -0.00241 -0.00296 -0.00770
S6 -0.00215 -0.00676 -0.00107
S7 -0.00095 0.00102 0.00040
Ti1 0.00931 -0.02809 -0.00214
Ti2 0.00261 -0.00411 -0.03026
Sn1 0.00285 -0.00214 -0.00627
Sn2 0.00309 0.00468 0.00880
Sn3 -0.00322 0.00917 0.00244

O16 moved by -0.00124 0.01495 0.00000; energy -45360.823097
O1 -0.00428 0.00591 -0.00130
O2 0.04338 0.01418 -0.02712
O3 0.00131 0.00319 0.00024
O4 0.00173 0.00271 -0.00181
O5 0.03924 0.05668 0.03641
O6 0.00262 0.00622 -0.00002
O7 0.00025 0.00075 -0.00211
O8 -0.00126 -0.00234 0.00262
O9 -0.00022 0.00479 0.00163
O10 0.00149 0.01351 -0.00430
O11 -0.00181 -0.00371 0.00070
O12 0.00117 -0.00303 -0.00192
O13 0.01219 -0.02977 0.00279
O14 -0.00195 0.00180 -0.00209
O15 0.00307 0.01397 -0.01229
O16 -0.24779 -0.34329 -0.03609
O17 0.00065 0.00201 -0.00295
O18 -0.00064 0.00031 -0.00251
O19 0.00066 -0.00020 -0.00053
O20 -0.00078 0.00543 0.00074
O21 -0.00106 -0.00009 -0.00152
O22 0.00332 -0.00457 -0.00015
O23 -0.00069 -0.00542 -0.01320
O24 -0.00069 0.03260 0.00294
O25 0.01030 0.01012 0.01264
O26 0.00176 -0.00074 -0.00823
O27 -0.00098 0.00063 0.00133
O28 0.00051 -0.00064 0.00086
S1 -0.00032 -0.00674 0.00357
S2 0.00192 -0.01547 0.00748
S3 0.13457 0.25697 0.03237
S4 0.00072 -0.03096 -0.00858
S5 0.00055 0.00294 0.00687
S6 -0.00093 0.00571 -0.00281
S7 0.00027 0.00077 -0.00149
Ti1 -0.00322 0.02295 0.00269
Ti2 -0.00069 0.00441 0.02600
Sn1 -0.00092 0.00048 0.00605
Sn2 -0.00074 -0.00746 -0.01064
Sn3 0.00732 -0.01457 -0.00636

O16 moved by 0.00124 -0.01495 0.00000; energy -45360.823157
O1 0.00191 -0.00567 0.00106
O2 -0.04444 -0.01435 0.02603
O3 -0.00086 -0.00336 -0.00047
O4 -0.00257 -0.00331 0.00274
O5 -0.03846 -0.05402 -0.03385
O6 -0.00343 -0.00785 -0.00084
O7 -0.00087 -0.00063 0.00314
O8 0.00072 0.00435 0.00022
O9 -0.00044 -0.00367 -0.00195
O10 -0.00105 -0.01345 0.00452
O11 0.00173 0.00452 0.00003
O12 0.00058 0.00252 0.00257
O13 -0.01451 0.03038 -0.00199
O14 0.00191 -0.00300 0.00230
O15 -0.00426 -0.01280 0.01247
O16 0.22970 0.33085 0.03023
O17 -0.00074 -0.00107 0.00333
O18 -0.00116 -0.00077 0.00148
O19 -0.00030 0.00218 -0.00017
O20 0.00198 -0.00543 -0.00181
O21 0.00212 -0.00012 0.00298
O22 -0.00341 0.00454 0.00260
O23 0.00080 0.00491 0.01260
O24 0.00001 -0.03164 -0.00335
O25 -0.01087 -0.00993 -0.01341
O26 -0.00144 0.00099 0.00545
O27 -0.00048 -0.00007 -0.00026
O28 0.00122 -0.00050 -0.00172
S1 0.00116 0.00636 -0.00317
S2 0.00182 0.01622 -0.00604
S3 -0.11346 -0.24734 -0.02859
S4 -0.00215 0.02999 0.00852
S5 -0.00320 -0.00285 -0.00925
S6 0.00114 -0.00780 -0.00078
S7 -0.00126 0.00086 0.00121
Ti1 0.00411 -0.02407 -0.00182
Ti2 0.00112 -0.00439 -0.02464
Sn1 0.00258 -0.00120 -0.00529
Sn2 0.00218 0.00576 0.00932
Sn3 -0.00743 0.01488 0.00659

O16 moved by -0.00153 -0.00379 0.01443; energy -45360.824258
O1 -0.00046 -0.00161 0.00086
O2 -0.05717 -0.04187 0.01809
O3 -0.00048 -0.00288 0.00045
O4 -0.00325 -0.00405 0.00352
O5 0.00377 0.00965 -0.01984
O6 -0.00120 -0.00256 0.00002
O7 -0.00359 -0.00372 0.00791
O8 0.00113 0.00479 0.00177
O9 -0.00142 -0.00093 -0.00354
O10 -0.00015 -0.00391 -0.00033
O11 0.00150 0.00302 0.00577
O12 0.00076 0.00262 0.00421
O13 0.00934 0.01579 -0.01043
O14 0.00260 -0.00385 0.00279
O15 -0.00255 -0.00542 0.00494
O16 0.08246 0.08594 -0.14044
O17 -0.00088 0.00021 0.00373
O18 -0.00117 -0.00022 0.00402
O19 0.00048 0.00074 0.00418
O20 0.00208 -0.00185 -0.00306
O21 0.00432 -0.00105 0.00541
O22 -0.00113 0.00348 0.00547
O23 -0.00095 -0.00074 0.03530
O24 0.00121 -0.01444 -0.00468
O25 -0.00907 -0.00386 -0.01952
O26 -0.00182 0.00003 0.00863
O27 -0.00105 0.00066 0.00097
O28 0.00067 -0.00062 0.00043
S1 0.00124 0.00623 -0.00631
S2 0.00272 0.00693 -0.00470
S3 -0.00366 -0.03154 0.10867
S4 -0.00201 0.01063 0.00877
S5 -0.00509 -0.00280 -0.01802
S6 -0.00217 -0.00885 -0.01027
S7 -0.00033 0.00012 -0.00184
Ti1 -0.02065 -0.01972 0.03781
Ti2 0.00096 0.00193 -0.02680
Sn1 0.00329 0.00124 -0.01171
Sn2 0.00263 0.00032 0.00694
Sn3 -0.00093 0.00218 0.00079

O16 moved by 0.00153 0.00379 -0.01443; energy -45360.824265
O1 -0.00188 0.00178 -0.00112
O2 0.05659 0.04273 -0.01912
O3 0.00093 0.00273 -0.00068
O4 0.00241 0.00347 -0.00258
O5 -0.00454 -0.00980 0.02049
O6 0.00034 0.00082 -0.00092
O7 0.00288 0.00374 -0.00671
O8 -0.00168 -0.00281 0.00108
O9 0.00079 0.00202 0.00326
O10 0.00058 0.00396 0.00059
O11 -0.00156 -0.00223 -0.00516
O12 0.00099 -0.00302 -0.00350
O13 -0.01153 -0.01475 0.01124
O14 -0.00264 0.00266 -0.00257
O15 0.00132 0.00650 -0.00471
O16 -0.08182 -0.08367 0.14014
O17 0.00081 0.00067 -0.00342
O18 -0.00063 -0.00022 -0.00502
O19 -0.00013 0.00123 -0.00489
O20 -0.00090 0.00182 0.00203
O21 -0.00320 0.00084 -0.00388
O22 0.00100 -0.00352 -0.00308
O23 0.00093 0.00007 -0.03444
O24 -0.00180 0.01576 0.00417
O25 0.00862 0.00423 0.01871
O26 0.00213 0.00023 -0.01139
O27 -0.00041 -0.00010 0.00009
O28 0.00107 -0.00051 -0.00132
S1 -0.00040 -0.00664 0.00668
S2 0.00101 -0.00598 0.00620
S3 0.00736 0.02811 -0.10940
S4 0.00061 -0.01151 -0.00896
S5 0.00237 0.00272 0.01541
S6 0.00242 0.00684 0.00671
S7 -0.00068 0.00150 0.00158
Ti1 0.02130 0.01790 -0.03741
Ti2 -0.00052 -0.00196 0.02809
Sn1 -0.00159 -0.00191 0.01244
Sn2 -0.00118 -0.00199 -0.00831
Sn3 0.00065 -0.00169 -0.00037

O17 moved by 0.01500 0.00001 0.00000; energy -45360.823892
O1 0.04762 -0.03402 -0.04638
O2 0.00028 0.00044 -0.00557
O3 -0.00006 -0.00113 -0.00064
O4 -0.00084 -0.00121 -0.00018
O5 0.00138 -0.00167 -0.00184
O6 -0.01148 0.01293 0.01598
O7 0.00887 0.00794 0.00033
O8 0.00030 0.00241 0.00060
O9 -0.00122 0.00100 -0.00231
O10 0.00126 0.00059 -0.00343
O11 0.00022 0.00125 -0.00053
O12 0.00308 -0.00177 0.00125
O13 -0.00135 0.00119 -0.00028
O14 0.00058 -0.00133 -0.00064
O15 -0.00649 0.00531 -0.01669
O16 -0.00014 0.00041 -0.00089
O17 -0.21439 0.01415 0.16012
O18 -0.00099 -0.00095 -0.00164
O19 -0.00145 0.00301 0.00046
O20 0.00175 0.00034 -0.00218
O21 0.00990 -0.01163 0.00423
O22 -0.00079 0.00080 0.00047
O23 0.00244 0.00032 0.00375
O24 -0.00013 0.00142 -0.00172
O25 -0.00037 0.00024 -0.00281
O26 0.00326 -0.00295 -0.01335
O27 -0.00088 0.00301 0.00030
O28 0.00032 -0.00069 0.00152
S1 0.00051 0.00192 0.00191
S2 0.16594 -0.03457 -0.14059
S3 0.00130 -0.00044 0.00421
S4 -0.00247 -0.00199 0.00543
S5 -0.01411 0.00118 -0.00479
S6 0.00003 -0.00287 0.00096
S7 0.00106 -0.00093 -0.00170
Ti1 -0.00389 -0.00691 0.00276
Ti2 -0.00019 0.00017 0.01087
Sn1 0.01918 0.03546 0.02843
Sn2 0.00109 -0.00128 0.00283
Sn3 -0.00913 0.01087 0.00169

O17 moved by -0.01500 -0.00001 0.00000; energy -45360.823903
O1 -0.04800 0.03283 0.04454
O2 -0.00219 -0.00051 0.00495
O3 0.00052 0.00101 0.00041
O4 0.00001 0.00064 0.00110
O5 -0.00175 0.00189 0.00274
O6 0.01056 -0.01446 -0.01669
O7 -0.00948 -0.00768 0.00082
O8 -0.00086 -0.00045 0.00224
O9 0.00058 0.00015 0.00203
O10 -0.00080 -0.00039 0.00359
O11 -0.00032 -0.00048 0.00123
O12 -0.00132 0.00129 -0.00057
O13 -0.00028 -0.00043 0.00138
O14 -0.00064 0.00017 0.00083
O15 0.00494 -0.00400 0.01676
O16 -0.00222 -0.00117 0.00023
O17 0.21240 -0.00986 -0.15028
O18 -0.00081 0.00049 0.00062
O19 0.00184 -0.00104 -0.00115
O20 -0.00056 -0.00032 0.00115
O21 -0.00877 0.01152 -0.00279
O22 0.00071 -0.00087 0.00195
O23 -0.00234 -0.00092 -0.00409
O24 -0.00053 0.00019 0.00131
O25 0.00008 0.00016 0.00237
O26 -0.00302 0.00327 0.01079
O27 -0.00058 -0.00246 0.00079
O28 0.00141 -0.00043 -0.00240
S1 0.00034 -0.00238 -0.00150
S2 -0.16064 0.03306 0.13387
S3 0.00394 -0.00096 -0.00438
S4 0.00104 0.00079 -0.00564
S5 0.01144 -0.00113 0.00223
S6 0.00019 0.00090 -0.00447
S7 -0.00207 0.00254 0.00143
Ti1 0.00599 0.00668 -0.00251
Ti2 0.00060 -0.00016 -0.00952
Sn1 -0.01855 -0.03649 -0.02779
Sn2 0.00033 -0.00048 -0.00429
Sn3 0.00881 -0.01048 -0.00132

O17 moved by -0.00124 0.01495 0.00000; energy -45360.823700
O1 -0.03590 0.00002 0.02773
O2 -0.00234 0.00039 0.00507
O3 0.00070 0.00214 0.00092
O4 -0.00034 0.00080 0.00185
O5 -0.00266 0.00539 0.00425
O6 -0.00056 0.02329 0.05743
O7 0.00853 0.01283 -0.00411
O8 -0.00127 -0.00191 0.00221
O9 0.00161 -0.00116 0.00331
O10 -0.00065 -0.00325 0.00609
O11 -0.00041 -0.00118 0.00139
O12 -0.00441 0.00843 -0.00088
O13 -0.00160 0.00189 0.00050
O14 -0.00032 0.00023 0.00157
O15 0.01442 -0.00978 -0.03477
O16 -0.00052 0.00115 -0.00001
O17 0.02856 -0.23941 -0.18489
O18 -0.00008 0.00267 0.00398
O19 0.00018 -0.00345 0.00417
O20 -0.00044 -0.00233 0.00343
O21 -0.01535 0.02185 -0.00381
O22 0.00085 -0.00131 0.00191
O23 -0.00318 -0.00013 -0.00919
O24 0.00186 -0.00431 0.00018
O25 -0.00041 -0.00059 -0.00144
O26 -0.00164 0.00060 0.00938
O27 -0.00014 0.00224 -0.00170
O28 0.00166 0.00349 -0.00326
S1 0.00016 -0.00448 -0.00509
S2 -0.03056 0.13214 0.06583
S3 0.00557 -0.00702 -0.00514
S4 -0.00077 0.00833 -0.00897
S5 0.01996 -0.01424 0.01702
S6 0.00109 0.00364 -0.00548
S7 -0.00205 -0.00404 0.00301
Ti1 -0.00091 0.00194 0.00560
Ti2 0.00036 0.00040 -0.01024
Sn1 0.02477 0.08437 0.05787
Sn2 0.00090 0.00163 -0.00372
Sn3 -0.00468 -0.02123 -0.00206

O17 moved by 0.00124 -0.01495 0.00000; energy -45360.823709
O1 0.03401 0.00067 -0.02814
O2 0.00040 -0.00047 -0.00556
O3 -0.00023 -0.00223 -0.00112
O4 -0.00049 -0.00135 -0.00090
O5 0.00224 -0.00511 -0.00329
O6 -0.00049 -0.02525 -0.05978
O7 -0.00888 -0.01252 0.00508
O8 0.00069 0.00381 0.00068
O9 -0.00222 0.00229 -0.00352
O10 0.00107 0.00343 -0.00583
O11 0.00034 0.00193 -0.00063
O12 0.00607 -0.00877 0.00151
O13 -0.00002 -0.00115 0.00062
O14 0.00026 -0.00138 -0.00135
O15 -0.01587 0.01060 0.03506
O16 -0.00187 -0.00193 -0.00064
O17 -0.03095 0.23555 0.18208
O18 -0.00173 -0.00310 -0.00496
O19 0.00028 0.00527 -0.00466
O20 0.00160 0.00235 -0.00441
O21 0.01599 -0.02127 0.00520
O22 -0.00094 0.00122 0.00055
O23 0.00322 -0.00050 0.00863
O24 -0.00252 0.00591 -0.00055
O25 0.00013 0.00100 0.00107
O26 0.00182 -0.00024 -0.01177
O27 -0.00134 -0.00169 0.00277
O28 0.00007 -0.00465 0.00235
S1 0.00068 0.00395 0.00540
S2 0.03482 -0.13070 -0.06508
S3 -0.00029 0.00560 0.00485
S4 -0.00061 -0.00950 0.00861
S5 -0.02228 0.01410 -0.01921
S6 -0.00084 -0.00552 0.00177
S7 0.00106 0.00562 -0.00327
Ti1 0.00316 -0.00196 -0.00544
Ti2 0.00007 -0.00042 0.01137
Sn1 -0.02143 -0.08147 -0.05205
Sn2 0.00051 -0.00337 0.00214
Sn3 0.00454 0.02128 0.00236

O17 moved by -0.00153 -0.00379 0.01443; energy -45360.822218
O1 -0.02082 0.01392 0.00092
O2 -0.00454 -0.00209 0.01551
O3 0.00115 0.00320 0.00164
O4 0.00048 0.00252 0.00238
O5 -0.00224 0.00323 0.00489
O6 -0.00234 0.03631 0.03388
O7 0.00649 0.01129 -0.01072
O8 -0.00289 -0.00585 0.00644
O9 0.00302 0.00014 0.00686
O10 -0.00064 -0.00019 0.00441
O11 0.00348 -0.00185 0.00777
O12 -0.00144 0.00426 -0.00361
O13 0.00192 -0.00381 0.00376
O14 -0.00168 0.00186 0.00228
O15 -0.04236 -0.03124 0.07441
O16 -0.00596 -0.00423 0.00185
O17 0.15917 -0.10166 -0.45940
O18 -0.00016 0.00320 0.00307
O19 0.00794 -0.00642 0.03265
O20 -0.00186 -0.00083 0.00641
O21 -0.00915 0.00922 -0.01065
O22 -0.00205 -0.00020 0.00711
O23 -0.00395 -0.00288 -0.01441
O24 -0.00221 0.00259 0.00554
O25 0.00239 0.00158 0.01030
O26 -0.00568 0.00664 0.02214
O27 -0.00034 -0.00475 -0.00005
O28 0.00156 -0.00093 -0.00557
S1 0.00029 -0.00692 -0.00526
S2 -0.11345 0.04795 0.30513
S3 0.00653 0.00229 -0.01440
S4 -0.00061 -0.00289 -0.01631
S5 0.00916 -0.01024 0.02271
S6 0.00364 0.01174 -0.02667
S7 -0.00258 0.00525 0.00351
Ti1 0.01657 0.02407 -0.01565
Ti2 0.00153 -0.00468 -0.02553
Sn1 0.00637 0.01803 0.03204
Sn2 -0.00010 0.00097 -0.01440
Sn3 -0.00465 -0.01860 0.00500

O17 moved by 0.00153 0.00379 -0.01443; energy -45360.822070
O1 0.01842 -0.01374 -0.00063
O2 0.00265 0.00207 -0.01623
O3 -0.00070 -0.00335 -0.00189
O4 -0.00129 -0.00309 -0.00148
O5 0.00182 -0.00295 -0.00395
O6 0.00150 -0.03941 -0.03579
O7 -0.00733 -0.01152 0.01186
O8 0.00233 0.00780 -0.00361
O9 -0.00367 0.00097 -0.00716
O10 0.00106 0.00033 -0.00415
O11 -0.00354 0.00263 -0.00704
O12 0.00324 -0.00482 0.00432
O13 -0.00362 0.00466 -0.00267
O14 0.00161 -0.00301 -0.00212
O15 0.04290 0.03399 -0.07782
O16 0.00371 0.00357 -0.00252
O17 -0.17775 0.11061 0.49054
O18 -0.00167 -0.00371 -0.00422
O19 -0.00730 0.00837 -0.03306
O20 0.00305 0.00083 -0.00746
O21 0.01036 -0.00962 0.01215
O22 0.00195 0.00014 -0.00470
O23 0.00413 0.00231 0.01430
O24 0.00160 -0.00108 -0.00599
O25 -0.00273 -0.00122 -0.01090
O26 0.00589 -0.00629 -0.02479
O27 -0.00113 0.00529 0.00112
O28 0.00018 -0.00019 0.00468
S1 0.00055 0.00648 0.00579
S2 0.13371 -0.05689 -0.33233
S3 -0.00129 -0.00383 0.01429
S4 -0.00075 0.00186 0.01615
S5 -0.01204 0.01052 -0.02569
S6 -0.00340 -0.01373 0.02318
S7 0.00157 -0.00364 -0.00373
Ti1 -0.01482 -0.02468 0.01612
Ti2 -0.00111 0.00464 0.02706
Sn1 -0.00425 -0.01643 -0.02985
Sn2 0.00154 -0.00268 0.01304
Sn3 0.00461 0.01887 -0.00484

O18 moved by 0.01500 0.00001 0.00000; energy -45360.824520
O1 -0.00140 0.00019 -0.00001
O2 0.00089 -0.00068 -0.00094
O3 -0.01329 0.01796 0.02155
O4 0.00914 0.00045 -0.04635
O5 -0.00006 0.00004 0.00046
O6 -0.00031 -0.00062 -0.00019
O7 0.00202 -0.00253 -0.00731
O8 0.00015 0.00203 0.00144
O9 -0.00070 0.00029 0.00105
O10 0.00010 -0.00032 0.00052
O11 0.00232 0.00164 -0.00038
O12 0.00337 -0.00028 -0.00474
O13 -0.00084 0.00037 0.00082
O14 0.01758 -0.01516 0.04786
O15 -0.00074 0.00054 0.00034
O16 -0.00071 -0.00007 -0.00049
O17 -0.00012 0.00128 0.00114
O18 -0.12936 -0.06750 -0.04413
O19 -0.00018 -0.00042 -0.00073
O20 0.00044 0.00021 -0.00009
O21 0.00794 0.00044 0.00551
O22 -0.00064 0.00046 0.00112
O23 0.00183 -0.00045 0.00025
O24 -0.00042 0.00112 0.00013
O25 0.00020 0.00079 0.00071
O26 0.01976 0.01074 -0.01617
O27 -0.00011 -0.00002 0.00066
O28 0.00101 -0.00055 -0.00054
S1 0.08963 0.01672 0.00819
S2 0.00230 0.00016 -0.00008
S3 0.00238 -0.00045 -0.00031
S4 -0.00033 -0.00043 -0.00156
S5 -0.01082 0.00134 -0.00067
S6 -0.00075 -0.00174 -0.00249
S7 -0.00160 0.00082 -0.00003
Ti1 0.00085 -0.00067 -0.00072
Ti2 -0.02182 0.00105 0.01374
Sn1 0.02309 0.03552 0.02441
Sn2 -0.00070 -0.00236 -0.00198
Sn3 -0.00011 0.00007 -0.00005

O18 moved by -0.01500 -0.00001 0.00000; energy -45360.824547
O1 -0.00098 0.00005 -0.00027
O2 -0.00279 0.00064 0.00028
O3 0.01343 -0.01784 -0.02192
O4 -0.01008 -0.00098 0.04801
O5 -0.00032 0.00018 0.00043
O6 -0.00050 -0.00102 -0.00071
O7 -0.00254 0.00254 0.00821
O8 -0.00072 -0.00010 0.00143
O9 0.00004 0.00083 -0.00139
O10 0.00035 0.00054 -0.00036
O11 -0.00242 -0.00087 0.00111
O12 -0.00161 -0.00016 0.00533
O13 -0.00081 0.00041 0.00025
O14 -0.01775 0.01373 -0.04695
O15 -0.00040 0.00074 -0.00032
O16 -0.00163 -0.00066 -0.00018
O17 0.00006 -0.00037 -0.00085
O18 0.12765 0.06928 0.04639
O19 0.00054 0.00233 0.00008
O20 0.00075 -0.00020 -0.00098
O21 -0.00696 -0.00067 -0.00416
O22 0.00054 -0.00052 0.00131
O23 -0.00175 -0.00015 -0.00068
O24 -0.00022 0.00044 -0.00059
O25 -0.00052 -0.00044 -0.00124
O26 -0.01982 -0.01088 0.01378
O27 -0.00137 0.00059 0.00041
O28 0.00071 -0.00059 -0.00032
S1 -0.08875 -0.01814 -0.01167
S2 0.00144 0.00058 0.00167
S3 0.00285 -0.00099 0.00021
S4 -0.00108 -0.00071 0.00147
S5 0.00819 -0.00135 -0.00182
S6 0.00099 -0.00021 -0.00111
S7 0.00062 0.00078 -0.00028
Ti1 0.00122 0.00039 0.00112
Ti2 0.02222 -0.00143 -0.01244
Sn1 -0.02069 -0.03664 -0.02428
Sn2 0.00215 0.00068 0.00058
Sn3 -0.00006 0.00021 0.00040

O18 moved by -0.00124 0.01495 0.00000; energy -45360.823738
O1 -0.00191 0.00138 0.00097
O2 -0.00076 -0.00005 -0.00270
O3 0.01850 0.03968 0.07627
O4 -0.00961 -0.02746 0.00982
O5 0.00005 -0.00025 0.00025
O6 0.00039 0.00075 0.00103
O7 -0.00988 -0.00440 0.01665
O8 0.00213 0.00821 -0.00309
O9 -0.00010 0.00092 0.00424
O10 0.00000 -0.00127 0.00265
O11 -0.00078 0.00266 -0.00305
O12 0.00345 -0.00592 -0.00382
O13 -0.00119 0.00093 0.00075
O14 -0.00520 -0.02387 -0.02017
O15 -0.00113 0.00015 0.00228
O16 -0.00066 0.00020 -0.00012
O17 -0.00074 0.00321 0.00430
O18 -0.05721 -0.23942 -0.21284
O19 -0.00032 0.01620 -0.01163
O20 0.00020 0.00035 0.00130
O21 0.00366 -0.00325 0.00251
O22 0.00059 0.00047 -0.00182
O23 0.00097 -0.00258 0.00515
O24 -0.00079 0.00296 0.00205
O25 0.00217 0.00400 0.00583
O26 0.01579 0.00506 -0.02271
O27 -0.00082 0.00190 -0.00075
O28 0.00104 0.00001 -0.00250
S1 0.00926 0.14987 0.09826
S2 0.00294 -0.00212 -0.00510
S3 0.00184 -0.00098 0.00077
S4 -0.00074 -0.00120 -0.00812
S5 -0.00036 0.01915 -0.00872
S6 -0.00066 -0.01346 0.01742
S7 -0.00060 -0.00133 0.00413
Ti1 -0.00003 -0.00323 -0.00596
Ti2 0.00404 0.01352 0.02295
Sn1 0.03155 0.06815 0.04075
Sn2 -0.00474 -0.00863 -0.00649
Sn3 -0.00036 -0.00027 -0.00079

O18 moved by 0.00124 -0.01495 0.00000; energy -45360.823725
O1 -0.00046 -0.00115 -0.00126
O2 -0.00115 0.00007 0.00194
O3 -0.01721 -0.03802 -0.07448
O4 0.00901 0.02691 -0.00933
O5 -0.00043 0.00047 0.00062
O6 -0.00122 -0.00242 -0.00194
O7 0.00960 0.00449 -0.01602
O8 -0.00272 -0.00634 0.00605
O9 -0.00056 0.00019 -0.00458
O10 0.00045 0.00147 -0.00250
O11 0.00075 -0.00183 0.00386
O12 -0.00174 0.00553 0.00451
O13 -0.00047 -0.00012 0.00029
O14 0.00473 0.02318 0.01979
O15 0.00000 0.00113 -0.00229
O16 -0.00165 -0.00091 -0.00057
O17 0.00069 -0.00230 -0.00403
O18 0.05747 0.24271 0.21304
O19 0.00075 -0.01485 0.01126
O20 0.00098 -0.00034 -0.00236
O21 -0.00282 0.00317 -0.00118
O22 -0.00077 -0.00045 0.00434
O23 -0.00092 0.00201 -0.00565
O24 0.00015 -0.00140 -0.00252
O25 -0.00250 -0.00363 -0.00636
O26 -0.01598 -0.00488 0.02056
O27 -0.00066 -0.00135 0.00184
O28 0.00069 -0.00116 0.00166
S1 -0.00839 -0.15166 -0.09579
S2 0.00077 0.00290 0.00677
S3 0.00336 -0.00052 -0.00075
S4 -0.00065 0.00008 0.00804
S5 -0.00223 -0.01942 0.00633
S6 0.00089 0.01156 -0.02151
S7 -0.00039 0.00297 -0.00446
Ti1 0.00210 0.00292 0.00641
Ti2 -0.00334 -0.01426 -0.02198
Sn1 -0.03246 -0.07223 -0.04396
Sn2 0.00615 0.00693 0.00504
Sn3 0.00018 0.00057 0.00115

O18 moved by -0.00153 -0.00379 0.01443; energy -45360.821457
O1 -0.00187 0.00172 0.00171
O2 -0.00251 -0.00531 0.01194
O3 0.00421 0.01798 0.01224
O4 -0.02923 -0.00135 0.04612
O5 -0.00171 0.00117 0.00501
O6 0.00061 0.00075 0.00205
O7 -0.01865 0.00335 0.02577
O8 0.00032 0.00144 -0.00334
O9 0.00109 0.00181 0.00562
O10 -0.00012 -0.00238 0.00602
O11 -0.00278 -0.00446 -0.00436
O12 -0.00565 -0.00671 0.01376
O13 0.00104 -0.00176 0.00549
O14 0.04255 -0.01370 0.04967
O15 -0.00150 -0.00048 0.00459
O16 -0.00353 -0.00266 0.00338
O17 -0.00093 0.00391 0.00365
O18 -0.01531 -0.14806 -0.60687
O19 -0.00120 0.00841 -0.01578
O20 -0.00077 0.00094 0.00233
O21 0.01383 0.00056 0.01032
O22 0.00522 -0.00623 -0.00401
O23 0.00456 0.00074 0.01815
O24 -0.00134 0.00411 0.00384
O25 0.00317 0.00355 0.00813
O26 0.01085 0.00087 -0.03957
O27 0.00125 -0.00104 -0.00024
O28 0.00220 -0.00106 -0.00189
S1 0.01328 0.09567 0.44805
S2 0.00261 -0.00296 -0.00855
S3 0.00649 0.00422 -0.01716
S4 0.00025 -0.00259 -0.01230
S5 -0.00310 0.01103 -0.02189
S6 -0.00051 0.00196 0.01934
S7 -0.00306 0.00472 0.00417
Ti1 -0.00195 -0.00190 -0.01642
Ti2 -0.01450 0.04683 0.02930
Sn1 -0.00122 -0.00734 0.02470
Sn2 -0.00231 -0.00721 -0.00575
Sn3 0.00025 0.00152 -0.00724

O18 moved by 0.00153 0.00379 -0.01443; energy -45360.821653
O1 -0.00051 -0.00147 -0.00195
O2 0.00060 0.00519 -0.01250
O3 -0.00362 -0.01767 -0.01267
O4 0.02684 0.00107 -0.04308
O5 0.00131 -0.00093 -0.00407
O6 -0.00141 -0.00238 -0.00292
O7 0.01829 -0.00352 -0.02503
O8 -0.00086 0.00055 0.00610
O9 -0.00173 -0.00067 -0.00590
O10 0.00057 0.00256 -0.00579
O11 0.00266 0.00517 0.00497
O12 0.00754 0.00640 -0.01334
O13 -0.00267 0.00253 -0.00436
O14 -0.04077 0.01200 -0.04737
O15 0.00035 0.00173 -0.00452
O16 0.00116 0.00190 -0.00402
O17 0.00086 -0.00295 -0.00328
O18 0.01061 0.13177 0.56274
O19 0.00156 -0.00622 0.01488
O20 0.00195 -0.00091 -0.00337
O21 -0.01300 -0.00072 -0.00905
O22 -0.00522 0.00608 0.00633
O23 -0.00449 -0.00132 -0.01850
O24 0.00069 -0.00251 -0.00426
O25 -0.00347 -0.00315 -0.00859
O26 -0.01019 -0.00044 0.03607
O27 -0.00270 0.00160 0.00132
O28 -0.00046 -0.00008 0.00104
S1 -0.00986 -0.08038 -0.40706
S2 0.00115 0.00370 0.01001
S3 -0.00122 -0.00562 0.01690
S4 -0.00164 0.00144 0.01205
S5 0.00065 -0.01109 0.01909
S6 0.00074 -0.00399 -0.02245
S7 0.00206 -0.00308 -0.00446
Ti1 0.00401 0.00161 0.01669
Ti2 0.01464 -0.04597 -0.02699
Sn1 0.00233 0.00563 -0.02451
Sn2 0.00371 0.00538 0.00431
Sn3 -0.00042 -0.00123 0.00748

O19 moved by 0.01500 0.00001 0.00000; energy -45360.824464
O1 -0.00216 0.00057 0.00000
O2 0.00096 0.00145 -0.00039
O3 -0.00015 -0.00075 -0.00096
O4 0.00040 -0.00016 0.00014
O5 -0.00026 0.00032 0.00041
O6 -0.00042 0.00022 0.00068
O7 0.00008 0.00207 -0.00168
O8 -0.01934 0.00344 -0.00221
O9 0.00026 0.00039 0.00050
O10 -0.00006 -0.00031 0.00067
O11 0.02250 -0.00159 0.05793
O12 0.00108 -0.00025 0.00040
O13 -0.00087 0.00052 0.00064
O14 0.00067 -0.00065 -0.00077
O15 -0.00139 -0.00028 0.00155
O16 -0.00127 0.00010 0.00009
O17 -0.00170 0.00024 0.00770
O18 -0.00124 -0.00075 -0.00208
O19 -0.13816 0.05669 -0.02382
O20 -0.00015 -0.00042 0.00066
O21 0.00156 -0.00098 0.00155
O22 0.00137 -0.00341 -0.03214
O23 0.00045 -0.00018 0.00003
O24 -0.00050 0.00098 0.00024
O25 0.00070 0.00071 0.00059
O26 0.02496 -0.00570 -0.01451
O27 -0.00007 -0.00024 0.00034
O28 0.00121 -0.00056 -0.00093
S1 0.00080 0.00099 0.00244
S2 0.00644 -0.00062 -0.00369
S3 0.00256 -0.00172 -0.00085
S4 0.00021 -0.00038 -0.00131
S5 -0.00289 0.00018 -0.00194
S6 0.09388 -0.00123 -0.02118
S7 -0.00087 0.00052 0.00019
Ti1 0.00127 -0.00023 -0.00130
Ti2 -0.01795 -0.01141 0.00979
Sn1 0.02917 -0.03832 0.02586
Sn2 -0.00067 0.00112 -0.00267
Sn3 -0.00042 -0.00035 0.00002

O19 moved by -0.01500 -0.00001 0.00000; energy -45360.824463
O1 -0.00020 -0.00034 -0.00029
O2 -0.00285 -0.00153 -0.00026
O3 0.00062 0.00067 0.00076
O4 -0.00121 -0.00042 0.00081
O5 -0.00012 -0.00011 0.00048
O6 -0.00040 -0.00189 -0.00161
O7 -0.00065 -0.00189 0.00267
O8 0.01884 -0.00143 0.00470
O9 -0.00093 0.00077 -0.00084
O10 0.00052 0.00054 -0.00052
O11 -0.02215 0.00230 -0.05611
O12 0.00066 -0.00021 0.00026
O13 -0.00078 0.00025 0.00043
O14 -0.00074 -0.00051 0.00099
O15 0.00027 0.00160 -0.00158
O16 -0.00108 -0.00085 -0.00077
O17 0.00158 0.00061 -0.00771
O18 -0.00052 0.00037 0.00115
O19 0.13763 -0.05808 0.02698
O20 0.00136 0.00046 -0.00176
O21 -0.00046 0.00077 -0.00005
O22 -0.00117 0.00343 0.03495
O23 -0.00035 -0.00041 -0.00043
O24 -0.00014 0.00059 -0.00069
O25 -0.00102 -0.00033 -0.00114
O26 -0.02494 0.00643 0.01223
O27 -0.00140 0.00078 0.00075
O28 0.00052 -0.00059 0.00007
S1 0.00004 -0.00150 -0.00212
S2 -0.00277 0.00137 0.00542
S3 0.00269 0.00031 0.00075
S4 -0.00163 -0.00078 0.00121
S5 0.00024 -0.00022 -0.00055
S6 -0.09325 0.00049 0.01374
S7 -0.00013 0.00111 -0.00051
Ti1 0.00079 -0.00008 0.00175
Ti2 0.01819 0.01173 -0.00859
Sn1 -0.02736 0.03888 -0.02628
Sn2 0.00203 -0.00295 0.00134
Sn3 0.00025 0.00065 0.00032

O19 moved by -0.00124 0.01495 0.00000; energy -45360.823683
O1 0.00033 -0.00135 -0.00120
O2 -0.00229 -0.00184 0.00210
O3 0.00217 0.00690 0.00452
O4 -0.00202 0.00020 0.00398
O5 -0.00032 -0.00006 0.00048
O6 -0.00095 -0.00331 -0.00319
O7 0.00568 0.01126 -0.00850
O8 0.01409 0.04111 -0.07021
O9 -0.00220 0.00256 -0.00460
O10 0.00111 0.00221 -0.00306
O11 -0.01519 -0.02514 -0.02030
O12 0.00090 0.00396 -0.00001
O13 -0.00048 -0.00043 0.00022
O14 0.00037 0.00071 0.00407
O15 0.00048 0.00182 -0.00313
O16 -0.00216 -0.00168 -0.00109
O17 0.00211 -0.00379 -0.00916
O18 -0.00226 0.01552 0.01125
O19 0.07079 -0.23835 0.22056
O20 0.00315 0.00195 -0.00519
O21 -0.00062 0.00268 -0.00162
O22 -0.00266 -0.02334 0.01945
O23 -0.00066 0.00071 -0.00621
O24 0.00037 -0.00089 -0.00240
O25 -0.00242 -0.00275 -0.00574
O26 -0.01376 0.00642 0.02347
O27 -0.00244 0.00231 0.00165
O28 -0.00014 -0.00046 0.00148
S1 0.00050 -0.01258 -0.02080
S2 -0.00367 0.00275 0.01024
S3 0.00398 0.00103 -0.00023
S4 -0.00234 -0.00104 0.00730
S5 -0.00297 -0.01209 0.00612
S6 -0.01276 0.15867 -0.11012
S7 0.00035 -0.00348 -0.00420
Ti1 0.00233 0.00291 0.00852
Ti2 0.00397 0.01740 -0.02414
Sn1 -0.03558 0.05669 -0.03241
Sn2 -0.00532 -0.00785 0.01107
Sn3 0.00053 0.00067 0.00101

O19 moved by 0.00124 -0.01495 0.00000; energy -45360.823670
O1 -0.00268 0.00157 0.00092
O2 0.00042 0.00176 -0.00284
O3 -0.00168 -0.00694 -0.00465
O4 0.00113 -0.00084 -0.00297
O5 -0.00005 0.00026 0.00038
O6 0.00013 0.00163 0.00225
O7 -0.00611 -0.01093 0.00928
O8 -0.01532 -0.04097 0.07511
O9 0.00153 -0.00142 0.00429
O10 -0.00065 -0.00200 0.00323
O11 0.01487 0.02625 0.02057
O12 0.00085 -0.00437 0.00067
O13 -0.00119 0.00122 0.00083
O14 -0.00035 -0.00193 -0.00377
O15 -0.00161 -0.00052 0.00310
O16 -0.00018 0.00095 0.00038
O17 -0.00222 0.00456 0.00921
O18 0.00045 -0.01540 -0.01198
O19 -0.06662 0.23748 -0.22227
O20 -0.00195 -0.00192 0.00412
O21 0.00175 -0.00290 0.00314
O22 0.00289 0.02296 -0.01751
O23 0.00076 -0.00129 0.00574
O24 -0.00101 0.00248 0.00195
O25 0.00210 0.00315 0.00520
O26 0.01372 -0.00617 -0.02572
O27 0.00097 -0.00174 -0.00057
O28 0.00186 -0.00068 -0.00233
S1 0.00035 0.01206 0.02072
S2 0.00735 -0.00199 -0.00852
S3 0.00125 -0.00246 0.00024
S4 0.00092 -0.00013 -0.00745
S5 0.00028 0.01195 -0.00853
S6 0.01289 -0.16008 0.11025
S7 -0.00132 0.00506 0.00389
Ti1 -0.00026 -0.00325 -0.00804
Ti2 -0.00384 -0.01676 0.02524
Sn1 0.03447 -0.05430 0.02954
Sn2 0.00682 0.00603 -0.01249
Sn3 -0.00071 -0.00036 -0.00067

O19 moved by -0.00153 -0.00379 0.01443; energy -45360.820111
O1 -0.00439 0.00328 0.00515
O2 -0.00365 0.00245 0.00831
O3 -0.00166 -0.00470 -0.00701
O4 0.00297 0.00449 -0.00605
O5 -0.00223 0.00344 0.00550
O6 0.00173 0.00556 0.00724
O7 -0.01434 -0.02417 0.01813
O8 -0.01107 -0.03832 0.04733
O9 0.00332 -0.00203 0.00760
O10 -0.00129 -0.00426 0.00743
O11 0.03337 0.00751 0.04569
O12 0.00089 -0.00641 0.00120
O13 0.00042 -0.00017 0.00440
O14 -0.00492 0.00442 -0.00696
O15 -0.00453 -0.00697 0.01180
O16 -0.00152 -0.00031 0.00422
O17 0.00026 0.00578 0.03537
O18 -0.00085 -0.01519 -0.02153
O19 -0.02372 0.27566 -0.68728
O20 -0.00326 -0.00236 0.00657
O21 0.00004 -0.00379 0.00229
O22 -0.03652 0.01965 0.04829
O23 0.00082 -0.00231 0.01265
O24 -0.00107 0.00205 0.00417
O25 0.00388 0.00228 0.01145
O26 0.01560 -0.00562 -0.04927
O27 0.00001 0.00117 -0.00139
O28 0.00224 0.00089 -0.00250
S1 0.00072 0.00319 0.03223
S2 0.01526 -0.00199 -0.03148
S3 0.00353 -0.00203 -0.01488
S4 0.00229 0.00146 -0.01393
S5 0.00439 0.02073 -0.01523
S6 -0.00457 -0.18700 0.49852
S7 -0.00194 0.00028 0.00619
Ti1 -0.00071 0.00126 -0.02161
Ti2 0.01445 -0.04919 0.04097
Sn1 0.01073 -0.01428 0.02917
Sn2 0.00559 0.01025 -0.01558
Sn3 -0.00024 -0.00468 -0.00719

O19 moved by 0.00153 0.00379 -0.01443; energy -45360.820440
O1 0.00202 -0.00304 -0.00540
O2 0.00172 -0.00247 -0.00893
O3 0.00211 0.00456 0.00673
O4 -0.00376 -0.00500 0.00690
O5 0.00183 -0.00318 -0.00456
O6 -0.00255 -0.00724 -0.00815
O7 0.01397 0.02461 -0.01748
O8 0.01009 0.03856 -0.04334
O9 -0.00396 0.00314 -0.00786
O10 0.00173 0.00442 -0.00719
O11 -0.03223 -0.00666 -0.04366
O12 0.00086 0.00599 -0.00051
O13 -0.00207 0.00095 -0.00330
O14 0.00482 -0.00557 0.00705
O15 0.00339 0.00824 -0.01175
O16 -0.00082 -0.00042 -0.00487
O17 -0.00057 -0.00505 -0.03555
O18 -0.00088 0.01468 0.02053
O19 0.02611 -0.25503 0.62703
O20 0.00444 0.00237 -0.00759
O21 0.00116 0.00353 -0.00070
O22 0.03523 -0.01911 -0.04392
O23 -0.00070 0.00174 -0.01301
O24 0.00043 -0.00047 -0.00459
O25 -0.00417 -0.00189 -0.01191
O26 -0.01515 0.00558 0.04603
O27 -0.00152 -0.00054 0.00247
O28 -0.00051 -0.00201 0.00166
S1 0.00008 -0.00353 -0.03154
S2 -0.01155 0.00275 0.03299
S3 0.00172 0.00057 0.01467
S4 -0.00368 -0.00258 0.01370
S5 -0.00707 -0.02078 0.01263
S6 0.00549 0.16390 -0.44378
S7 0.00098 0.00126 -0.00646
Ti1 0.00276 -0.00156 0.02189
Ti2 -0.01372 0.04856 -0.03866
Sn1 -0.01202 0.01767 -0.03108
Sn2 -0.00408 -0.01189 0.01407
Sn3 0.00007 0.00497 0.00744

O20 moved by 0.01500 0.00001 0.00000; energy -45360.820438
O1 0.00141 -0.00150 -0.00222
O2 -0.00186 -0.00046 0.00440
O3 -0.00096 -0.00019 -0.00035
O4 -0.00052 0.00015 0.00095
O5 -0.00129 0.00096 0.00264
O6 -0.00162 -0.00331 0.00228
O7 0.00027 0.00078 -0.00077
O8 0.00747 0.00794 -0.00253
O9 0.09165 -0.01969 0.02584
O10 0.04302 0.01437 -0.03287
O11 0.00060 0.00458 0.00100
O12 0.00061 0.00053 -0.00088
O13 0.00105 -0.00062 0.00210
O14 -0.00043 -0.00090 -0.00061
O15 0.00168 -0.00050 -0.00012
O16 -0.00193 -0.00180 0.00075
O17 0.00112 -0.00048 -0.00252
O18 -0.00105 -0.00062 -0.00203
O19 -0.00057 0.00348 -0.00378
O20 -0.66458 0.07498 0.13882
O21 -0.00029 0.00019 -0.00028
O22 -0.00140 0.00214 0.00167
O23 0.00014 -0.00076 -0.00161
O24 0.03240 -0.03525 -0.01703
O25 0.01137 0.01088 0.01235
O26 0.00032 0.00055 -0.00285
O27 -0.00009 -0.00051 -0.00154
O28 0.00149 -0.00008 -0.00313
S1 0.00243 0.00076 0.00191
S2 -0.00407 0.00260 0.00293
S3 0.00415 -0.00058 -0.00620
S4 0.52144 -0.04596 -0.12708
S5 -0.00049 -0.00101 0.00158
S6 0.00081 -0.01004 -0.00031
S7 -0.00203 0.00152 0.00395
Ti1 -0.01643 0.01379 -0.01009
Ti2 -0.00044 -0.00256 -0.00084
Sn1 0.00119 -0.00062 0.00590
Sn2 -0.03111 -0.00659 -0.00355
Sn3 0.00654 -0.00611 0.01408

O20 moved by -0.01500 -0.00001 0.00000; energy -45360.820084
O1 -0.00384 0.00177 0.00198
O2 -0.00004 0.00042 -0.00508
O3 0.00144 0.00008 0.00017
O4 -0.00029 -0.00072 -0.00004
O5 0.00090 -0.00071 -0.00175
O6 0.00075 0.00169 -0.00331
O7 -0.00095 -0.00072 0.00188
O8 -0.00813 -0.00607 0.00542
O9 -0.09483 0.02158 -0.02742
O10 -0.04382 -0.01489 0.03431
O11 -0.00071 -0.00379 -0.00031
O12 0.00114 -0.00102 0.00156
O13 -0.00271 0.00142 -0.00102
O14 0.00036 -0.00024 0.00081
O15 -0.00284 0.00176 0.00019
O16 -0.00039 0.00109 -0.00142
O17 -0.00120 0.00138 0.00281
O18 -0.00074 0.00019 0.00104
O19 0.00093 -0.00152 0.00307
O20 0.73305 -0.08541 -0.15827
O21 0.00138 -0.00041 0.00179
O22 0.00130 -0.00220 0.00075
O23 -0.00003 0.00018 0.00130
O24 -0.03315 0.03724 0.01690
O25 -0.01164 -0.01033 -0.01281
O26 0.00000 -0.00029 0.00007
O27 -0.00138 0.00107 0.00263
O28 0.00024 -0.00106 0.00228
S1 -0.00164 -0.00130 -0.00156
S2 0.00794 -0.00179 -0.00138
S3 0.00110 -0.00091 0.00607
S4 -0.58690 0.05440 0.14559
S5 -0.00218 0.00106 -0.00419
S6 -0.00056 0.00813 -0.00321
S7 0.00104 0.00010 -0.00426
Ti1 0.01852 -0.01410 0.01042
Ti2 0.00087 0.00252 0.00229
Sn1 0.00049 -0.00006 -0.00517
Sn2 0.03338 0.00508 0.00172
Sn3 -0.00686 0.00641 -0.01391

O20 moved by -0.00124 0.01495 0.00000; energy -45360.824328
O1 -0.00028 -0.00326 -0.00078
O2 -0.00078 0.00267 -0.00045
O3 0.00027 -0.00078 0.00140
O4 -0.00020 -0.00023 0.00116
O5 -0.00176 0.00721 0.00147
O6 -0.00293 -0.00632 -0.00501
O7 -0.00057 0.00004 0.00111
O8 0.00338 0.00571 -0.00069
O9 -0.01266 -0.01942 0.00263
O10 0.04310 -0.00051 -0.02907
O11 0.00083 0.00294 0.00076
O12 0.00059 0.00114 0.00077
O13 -0.00514 0.00554 0.00018
O14 -0.00052 0.00066 0.00177
O15 -0.00356 -0.00412 0.00531
O16 0.00271 0.00551 -0.00041
O17 0.00020 -0.00179 -0.00107
O18 -0.00068 0.00017 0.00069
O19 -0.00020 0.00268 -0.00207
O20 0.13777 -0.14460 -0.00550
O21 0.00087 -0.00013 0.00142
O22 -0.00126 0.00204 0.00144
O23 0.00056 0.00103 0.00256
O24 -0.05475 0.02281 0.03092
O25 0.00282 0.00422 -0.00102
O26 -0.00004 0.00063 -0.00105
O27 -0.00041 -0.00016 -0.00055
O28 0.00116 -0.00023 -0.00199
S1 -0.00130 -0.00013 -0.00375
S2 0.00292 0.01378 0.00003
S3 0.00379 -0.01427 -0.00076
S4 -0.13422 0.13083 0.02238
S5 -0.00117 -0.00141 -0.00461
S6 0.00008 -0.00726 -0.00116
S7 -0.00134 0.00109 0.00194
Ti1 0.00832 -0.01686 -0.00486
Ti2 0.00175 -0.00509 -0.00083
Sn1 0.00124 -0.00079 0.00057
Sn2 0.00919 0.02060 -0.02472
Sn3 0.00220 -0.00391 0.01183

O20 moved by 0.00124 -0.01495 0.00000; energy -45360.824319
O1 -0.00209 0.00349 0.00052
O2 -0.00112 -0.00271 -0.00020
O3 0.00017 0.00065 -0.00164
O4 -0.00064 -0.00035 -0.00024
O5 0.00137 -0.00699 -0.00052
O6 0.00209 0.00466 0.00407
O7 -0.00011 0.00003 -0.00001
O8 -0.00390 -0.00373 0.00353
O9 0.01245 0.02017 -0.00288
O10 -0.04289 0.00070 0.02954
O11 -0.00091 -0.00217 -0.00005
O12 0.00116 -0.00161 -0.00010
O13 0.00348 -0.00474 0.00091
O14 0.00047 -0.00184 -0.00160
O15 0.00238 0.00534 -0.00523
O16 -0.00503 -0.00623 -0.00026
O17 -0.00027 0.00269 0.00135
O18 -0.00112 -0.00062 -0.00172
O19 0.00055 -0.00071 0.00135
O20 -0.13728 0.14666 0.00426
O21 0.00021 -0.00009 0.00008
O22 0.00116 -0.00210 0.00098
O23 -0.00045 -0.00162 -0.00287
O24 0.05291 -0.02074 -0.03017
O25 -0.00295 -0.00369 0.00054
O26 0.00036 -0.00038 -0.00174
O27 -0.00106 0.00072 0.00161
O28 0.00057 -0.00090 0.00111
S1 0.00217 -0.00031 0.00420
S2 0.00084 -0.01294 0.00153
S3 0.00143 0.01281 0.00060
S4 0.13407 -0.13421 -0.02320
S5 -0.00148 0.00144 0.00202
S6 0.00014 0.00527 -0.00237
S7 0.00034 0.00053 -0.00220
Ti1 -0.00625 0.01655 0.00512
Ti2 -0.00135 0.00511 0.00228
Sn1 0.00043 0.00012 0.00022
Sn2 -0.00754 -0.02237 0.02255
Sn3 -0.00233 0.00413 -0.01141

O20 moved by -0.00153 -0.00379 0.01443; energy -45360.823868
O1 -0.00155 0.00237 0.00293
O2 0.00080 -0.00019 -0.00912
O3 0.00134 0.00264 0.00137
O4 0.00028 0.00095 0.00004
O5 0.00155 -0.00469 -0.00267
O6 0.00385 0.00313 0.01409
O7 -0.00102 -0.00057 0.00279
O8 -0.01161 -0.01230 0.00855
O9 0.03229 0.00183 -0.01461
O10 -0.06308 -0.01598 0.02059
O11 -0.00102 -0.00770 -0.00030
O12 0.00111 -0.00079 0.00219
O13 -0.00228 0.00056 -0.00160
O14 -0.00032 0.00059 -0.00009
O15 -0.00052 0.00472 0.00064
O16 -0.00074 -0.00035 -0.00249
O17 -0.00183 0.00479 0.00849
O18 -0.00051 0.00153 0.00274
O19 0.00153 -0.00413 0.00653
O20 0.19527 0.03299 -0.19520
O21 0.00148 -0.00006 0.00239
O22 0.00275 -0.00448 0.00011
O23 0.00008 0.00017 0.00177
O24 -0.04104 0.04503 0.00208
O25 -0.00846 -0.00793 -0.02182
O26 -0.00007 -0.00042 0.00138
O27 -0.00207 0.00148 0.00398
O28 -0.00041 -0.00176 0.00445
S1 -0.00106 -0.00741 -0.00294
S2 0.00104 -0.01212 -0.01183
S3 -0.00074 0.00415 0.01123
S4 -0.11976 -0.03246 0.14886
S5 -0.00202 0.00052 -0.00568
S6 -0.00092 0.01740 -0.00506
S7 0.00240 -0.00020 -0.00737
Ti1 0.01427 -0.01325 0.01232
Ti2 0.00025 0.00485 0.00524
Sn1 -0.00036 -0.00111 -0.01078
Sn2 0.00448 -0.01228 0.04462
Sn3 -0.00337 0.01048 -0.01784

O20 moved by 0.00153 0.00379 -0.01443; energy -45360.823867
O1 -0.00082 -0.00211 -0.00321
O2 -0.00272 0.00013 0.00851
O3 -0.00092 -0.00279 -0.00166
O4 -0.00112 -0.00152 0.00089
O5 -0.00195 0.00493 0.00359
O6 -0.00459 -0.00478 -0.01465
O7 0.00035 0.00064 -0.00172
O8 0.01122 0.01437 -0.00578
O9 -0.03238 -0.00099 0.01468
O10 0.06190 0.01535 -0.02018
O11 0.00098 0.00851 0.00105
O12 0.00064 0.00031 -0.00153
O13 0.00063 0.00022 0.00270
O14 0.00026 -0.00176 0.00029
O15 -0.00059 -0.00345 -0.00065
O16 -0.00161 -0.00041 0.00184
O17 0.00177 -0.00387 -0.00823
O18 -0.00129 -0.00198 -0.00376
O19 -0.00118 0.00614 -0.00728
O20 -0.19180 -0.03549 0.19746
O21 -0.00040 -0.00016 -0.00091
O22 -0.00286 0.00445 0.00231
O23 0.00003 -0.00078 -0.00212
O24 0.04042 -0.04312 -0.00278
O25 0.00818 0.00838 0.02143
O26 0.00039 0.00068 -0.00417
O27 0.00061 -0.00091 -0.00293
O28 0.00215 0.00063 -0.00535
S1 0.00193 0.00702 0.00332
S2 0.00266 0.01279 0.01349
S3 0.00601 -0.00559 -0.01143
S4 0.11588 0.03238 -0.15055
S5 -0.00063 -0.00048 0.00316
S6 0.00113 -0.01951 0.00150
S7 -0.00341 0.00182 0.00714
Ti1 -0.01232 0.01317 -0.01205
Ti2 0.00016 -0.00490 -0.00384
Sn1 0.00204 0.00043 0.01161
Sn2 -0.00197 0.01251 -0.04845
Sn3 0.00319 -0.01024 0.01821

O21 moved by 0.01500 0.00001 0.00000; energy -45360.821463
O1 0.00312 -0.00168 -0.00158
O2 -0.00290 -0.00173 0.00742
O3 0.00087 0.00364 0.00176
O4 -0.00039 0.00085 0.00225
O5 -0.00117 -0.00029 0.00235
O6 -0.00214 -0.00447 -0.00434
O7 0.09741 0.03711 -0.02148
O8 -0.00091 -0.00101 0.00140
O9 0.00005 0.00090 0.00183
O10 0.00014 -0.00102 0.00212
O11 -0.00125 -0.00193 0.00106
O12 0.05968 -0.02485 0.00882
O13 0.00065 -0.00107 0.00220
O14 0.00107 -0.00099 0.00336
O15 0.00330 0.00194 -0.00528
O16 -0.00295 -0.00210 0.00291
O17 0.00916 -0.01450 -0.01293
O18 0.00660 0.00372 0.01545
O19 0.00117 -0.00010 -0.00112
O20 -0.00024 0.00028 0.00043
O21 -0.53071 0.08626 -0.16083
O22 0.00145 -0.00211 0.00164
O23 0.03695 0.00702 0.04134
O24 -0.00086 0.00325 0.00103
O25 0.00353 0.00288 0.00663
O26 -0.00755 -0.00302 0.01706
O27 -0.00091 -0.00078 -0.00040
O28 0.00052 -0.00068 -0.00089
S1 0.00215 -0.00598 -0.01033
S2 -0.00963 0.00174 0.01663
S3 0.00723 0.00362 -0.00820
S4 0.00052 -0.00191 -0.00298
S5 0.33506 -0.06450 0.08951
S6 0.00061 0.00368 -0.00173
S7 0.00306 0.00359 0.00329
Ti1 -0.01085 -0.00876 -0.01597
Ti2 -0.00011 0.00293 -0.01371
Sn1 -0.00255 -0.02525 0.03830
Sn2 -0.00014 -0.00230 -0.00425
Sn3 0.00096 0.00766 -0.00282

O21 moved by -0.01500 -0.00001 0.00000; energy -45360.821203
O1 -0.00554 0.00194 0.00134
O2 0.00103 0.00169 -0.00817
O3 -0.00042 -0.00376 -0.00195
O4 -0.00050 -0.00147 -0.00131
O5 0.00080 0.00052 -0.00146
O6 0.00134 0.00284 0.00347
O7 -0.10004 -0.03840 0.02288
O8 0.00036 0.00301 0.00145
O9 -0.00070 0.00023 -0.00214
O10 0.00031 0.00122 -0.00194
O11 0.00120 0.00274 -0.00036
O12 -0.05986 0.02603 -0.00827
O13 -0.00231 0.00188 -0.00112
O14 -0.00105 -0.00024 -0.00313
O15 -0.00448 -0.00070 0.00534
O16 0.00064 0.00139 -0.00361
O17 -0.00952 0.01537 0.01322
O18 -0.00828 -0.00402 -0.01604
O19 -0.00085 0.00212 0.00042
O20 0.00143 -0.00025 -0.00149
O21 0.58061 -0.08906 0.17579
O22 -0.00158 0.00208 0.00078
O23 -0.03742 -0.00778 -0.04290
O24 0.00022 -0.00169 -0.00147
O25 -0.00388 -0.00252 -0.00718
O26 0.00786 0.00343 -0.02031
O27 -0.00054 0.00135 0.00149
O28 0.00124 -0.00046 -0.00001
S1 -0.00127 0.00560 0.01061
S2 0.01347 -0.00098 -0.01522
S3 -0.00207 -0.00509 0.00812
S4 -0.00193 0.00078 0.00281
S5 -0.38379 0.06942 -0.10707
S6 -0.00040 -0.00572 -0.00186
S7 -0.00414 -0.00200 -0.00359
Ti1 0.01305 0.00851 0.01648
Ti2 0.00050 -0.00291 0.01544
Sn1 0.00612 0.02182 -0.03507
Sn2 0.00157 0.00054 0.00284
Sn3 -0.00115 -0.00745 0.00316

O21 moved by -0.00124 0.01495 0.00000; energy -45360.823951
O1 -0.00637 0.00395 0.00273
O2 0.00024 0.00077 -0.00568
O3 -0.00018 -0.00216 0.00002
O4 -0.00178 -0.00220 0.00060
O5 0.00031 -0.00028 -0.00134
O6 0.00222 0.00464 0.00458
O7 0.03225 -0.01094 -0.00044
O8 0.00038 0.00356 0.00127
O9 -0.00033 0.00072 -0.00080
O10 0.00024 0.00182 -0.00164
O11 0.00057 0.00197 -0.00060
O12 -0.06716 0.01412 -0.00783
O13 -0.00102 0.00028 -0.00158
O14 0.00172 -0.00240 0.00023
O15 -0.00385 -0.00141 0.00599
O16 -0.00115 -0.00023 -0.00156
O17 -0.01220 0.02191 0.01501
O18 -0.00093 -0.00366 -0.00187
O19 -0.00079 0.00380 -0.00346
O20 0.00095 0.00000 -0.00051
O21 0.13201 -0.19526 0.09863
O22 -0.00075 0.00119 0.00048
O23 -0.00805 -0.02348 -0.01273
O24 -0.00015 0.00017 -0.00009
O25 -0.00136 -0.00093 -0.00241
O26 0.00341 0.00162 -0.01948
O27 -0.00290 0.00313 0.00096
O28 -0.00038 0.00280 0.00138
S1 0.00022 0.00309 -0.00120
S2 0.01410 -0.00346 -0.02297
S3 0.00149 -0.00168 0.00621
S4 -0.00167 -0.00139 0.00012
S5 -0.04507 0.12528 -0.01680
S6 -0.00051 -0.00587 0.00085
S7 0.00126 -0.00570 -0.00555
Ti1 0.00526 0.00528 0.00476
Ti2 -0.00041 0.00133 0.01216
Sn1 -0.03932 0.07074 -0.05178
Sn2 0.00079 -0.00084 -0.00032
Sn3 -0.00111 -0.01025 0.00464

O21 moved by 0.00124 -0.01495 0.00000; energy -45360.823938
O1 0.00408 -0.00373 -0.00304
O2 -0.00217 -0.00085 0.00513
O3 0.00064 0.00206 -0.00023
O4 0.00096 0.00164 0.00033
O5 -0.00070 0.00049 0.00227
O6 -0.00306 -0.00633 -0.00555
O7 -0.03249 0.01132 0.00139
O8 -0.00095 -0.00161 0.00159
O9 -0.00032 0.00043 0.00053
O10 0.00020 -0.00163 0.00184
O11 -0.00067 -0.00121 0.00132
O12 0.06725 -0.01390 0.00864
O13 -0.00060 0.00048 0.00271
O14 -0.00177 0.00124 -0.00003
O15 0.00277 0.00274 -0.00606
O16 -0.00121 -0.00053 0.00095
O17 0.01247 -0.02177 -0.01505
O18 -0.00081 0.00331 0.00096
O19 0.00113 -0.00182 0.00275
O20 0.00022 0.00003 -0.00053
O21 -0.13465 0.19821 -0.10198
O22 0.00066 -0.00127 0.00195
O23 0.00874 0.02276 0.01280
O24 -0.00051 0.00146 -0.00033
O25 0.00112 0.00136 0.00203
O26 -0.00325 -0.00138 0.01707
O27 0.00143 -0.00257 0.00011
O28 0.00212 -0.00389 -0.00224
S1 0.00063 -0.00358 0.00158
S2 -0.01054 0.00414 0.02487
S3 0.00379 0.00033 -0.00646
S4 0.00028 0.00021 -0.00033
S5 0.04362 -0.12613 0.01462
S6 0.00074 0.00393 -0.00443
S7 -0.00225 0.00737 0.00529
Ti1 -0.00336 -0.00575 -0.00467
Ti2 0.00083 -0.00132 -0.01088
Sn1 0.04405 -0.07388 0.05654
Sn2 0.00062 -0.00093 -0.00116
Sn3 0.00094 0.01062 -0.00432

O21 moved by -0.00153 -0.00379 0.01443; energy -45360.823974
O1 0.00062 -0.00033 -0.00290
O2 -0.00333 -0.00289 0.01190
O3 0.00103 0.00334 0.00144
O4 0.00033 0.00155 0.00231
O5 -0.00051 -0.00135 0.00270
O6 -0.00062 -0.00180 -0.00408
O7 -0.02340 0.00158 -0.01794
O8 -0.00126 -0.00195 0.00208
O9 0.00028 0.00135 0.00231
O10 0.00019 0.00029 0.00097
O11 -0.00151 -0.00247 0.00172
O12 0.01763 0.00019 -0.02052
O13 0.00183 -0.00255 0.00611
O14 -0.00040 0.00021 0.00246
O15 0.00047 0.00895 -0.00398
O16 -0.00286 -0.00253 0.00343
O17 0.00533 -0.00733 -0.01424
O18 0.00294 0.00239 0.00876
O19 0.00106 -0.00182 0.00148
O20 -0.00040 0.00054 0.00106
O21 -0.12859 0.12481 -0.19323
O22 0.00162 -0.00235 0.00240
O23 0.06585 0.00721 0.04723
O24 -0.00142 0.00475 0.00200
O25 0.00454 0.00388 0.00914
O26 -0.00391 -0.00808 0.02779
O27 -0.00007 -0.00066 -0.00047
O28 0.00112 -0.00130 -0.00259
S1 0.00100 -0.00621 -0.00814
S2 -0.00495 -0.00658 0.02010
S3 0.00489 0.00717 -0.01384
S4 0.00012 -0.00436 -0.00441
S5 0.02582 -0.04811 0.11281
S6 0.00079 0.00475 -0.00373
S7 -0.00060 0.00226 0.00400
Ti1 -0.00822 -0.00980 -0.02103
Ti2 0.00051 0.00187 -0.02167
Sn1 0.04436 -0.06688 0.06480
Sn2 -0.00030 -0.00257 -0.00629
Sn3 0.00000 0.00484 0.00000

O21 moved by 0.00153 0.00379 -0.01443; energy -45360.823970
O1 -0.00298 0.00057 0.00264
O2 0.00140 0.00281 -0.01242
O3 -0.00056 -0.00341 -0.00165
O4 -0.00114 -0.00209 -0.00138
O5 0.00010 0.00160 -0.00174
O6 -0.00021 0.00014 0.00320
O7 0.02334 -0.00139 0.01848
O8 0.00069 0.00388 0.00076
O9 -0.00091 -0.00022 -0.00256
O10 0.00025 -0.00014 -0.00071
O11 0.00139 0.00319 -0.00101
O12 -0.01543 -0.00081 0.02157
O13 -0.00346 0.00332 -0.00500
O14 0.00034 -0.00136 -0.00224
O15 -0.00161 -0.00771 0.00403
O16 0.00050 0.00178 -0.00406
O17 -0.00540 0.00822 0.01440
O18 -0.00455 -0.00276 -0.00958
O19 -0.00072 0.00381 -0.00226
O20 0.00157 -0.00052 -0.00208
O21 0.12588 -0.12026 0.19213
O22 -0.00167 0.00224 0.00001
O23 -0.06723 -0.00809 -0.04883
O24 0.00078 -0.00316 -0.00241
O25 -0.00485 -0.00348 -0.00959
O26 0.00404 0.00801 -0.02979
O27 -0.00138 0.00121 0.00152
O28 0.00062 0.00015 0.00168
S1 -0.00015 0.00566 0.00849
S2 0.00867 0.00731 -0.01860
S3 0.00040 -0.00858 0.01355
S4 -0.00150 0.00323 0.00414
S5 -0.02774 0.04775 -0.11445
S6 -0.00055 -0.00666 0.00024
S7 -0.00038 -0.00061 -0.00419
Ti1 0.01028 0.00947 0.02126
Ti2 -0.00009 -0.00183 0.02281
Sn1 -0.03926 0.06243 -0.06143
Sn2 0.00171 0.00081 0.00481
Sn3 -0.00016 -0.00449 0.00023

O22 moved by 0.01500 0.00001 0.00000; energy -45360.822351
O1 -0.00113 -0.00010 -0.00101
O2 0.01046 0.00029 -0.01890
O3 -0.00124 -0.00632 0.00152
O4 -0.00007 -0.01062 0.00545
O5 0.00185 -0.00086 -0.00369
O6 -0.00070 -0.00115 -0.00086
O7 0.00141 0.00202 0.00019
O8 -0.00290 -0.01794 -0.01090
O9 0.00105 -0.00077 0.00188
O10 -0.00030 -0.00091 0.00068
O11 0.14514 -0.00383 -0.01192
O12 0.00097 -0.00086 0.00031
O13 -0.00204 0.00280 -0.00176
O14 0.02723 -0.01318 0.00526
O15 -0.00025 0.00189 -0.00108
O16 0.00252 0.00326 -0.00007
O17 -0.00077 0.00127 -0.00180
O18 -0.00148 0.00042 0.00496
O19 0.00117 -0.00181 -0.03800
O20 -0.00075 -0.00129 0.00187
O21 0.00203 -0.00068 0.00243
O22 -0.42148 0.25001 0.16331
O23 0.00055 0.00005 -0.00026
O24 -0.00077 0.00171 0.00034
O25 0.00043 0.00310 -0.00004
O26 0.00496 -0.00649 0.02901
O27 0.00021 -0.00109 0.00003
O28 0.00147 -0.00074 -0.00149
S1 0.00383 0.01373 -0.01627
S2 0.00166 -0.00035 0.00383
S3 -0.00362 -0.00860 0.01161
S4 0.00038 0.00018 -0.00237
S5 -0.00405 -0.00023 -0.00189
S6 0.20772 -0.13453 -0.12349
S7 -0.00108 0.00343 0.00174
Ti1 0.00144 -0.00420 -0.00047
Ti2 0.00890 -0.05732 0.01010
Sn1 0.01569 -0.01621 -0.00189
Sn2 0.00227 0.00398 -0.00844
Sn3 -0.00073 0.00193 0.00205

O22 moved by -0.01500 -0.00001 0.00000; energy -45360.822406
O1 -0.00125 0.00035 0.00075
O2 -0.01263 -0.00036 0.01890
O3 0.00172 0.00640 -0.00179
O4 -0.00055 0.01015 -0.00460
O5 -0.00229 0.00110 0.00470
O6 -0.00010 -0.00048 -0.00003
O7 -0.00211 -0.00198 0.00088
O8 0.00162 0.02036 0.01382
O9 -0.00173 0.00195 -0.00221
O10 0.00076 0.00113 -0.00051
O11 -0.14165 0.00345 0.01225
O12 0.00077 0.00040 0.00035
O13 0.00043 -0.00210 0.00290
O14 -0.02805 0.01255 -0.00517
O15 -0.00089 -0.00061 0.00109
O16 -0.00500 -0.00411 -0.00060
O17 0.00073 -0.00039 0.00208
O18 -0.00030 -0.00085 -0.00609
O19 -0.00137 0.00359 0.03766
O20 0.00196 0.00135 -0.00296
O21 -0.00101 0.00049 -0.00100
O22 0.41077 -0.23875 -0.14539
O23 -0.00047 -0.00066 -0.00012
O24 0.00013 -0.00011 -0.00078
O25 -0.00073 -0.00270 -0.00059
O26 -0.00434 0.00694 -0.03300
O27 -0.00170 0.00169 0.00106
O28 0.00025 -0.00039 0.00064
S1 -0.00291 -0.01445 0.01701
S2 0.00207 0.00108 -0.00228
S3 0.00906 0.00744 -0.01205
S4 -0.00180 -0.00138 0.00221
S5 0.00148 0.00025 -0.00058
S6 -0.19379 0.11744 0.10535
S7 0.00011 -0.00187 -0.00205
Ti1 0.00065 0.00397 0.00097
Ti2 -0.01299 0.06085 -0.00890
Sn1 -0.01442 0.01588 0.00272
Sn2 -0.00098 -0.00591 0.00710
Sn3 0.00056 -0.00168 -0.00176

O22 moved by -0.00124 0.01495 0.00000; energy -45360.822858
O1 -0.00115 0.00020 0.00024
O2 -0.01167 -0.00264 0.01970
O3 0.00213 0.01141 -0.00218
O4 -0.00146 0.02143 -0.00645
O5 -0.00220 0.00122 0.00511
O6 -0.00025 -0.00080 -0.00059
O7 -0.00159 -0.00112 -0.00020
O8 -0.04043 0.06024 0.03985
O9 -0.00227 0.00301 -0.00347
O10 0.00113 0.00214 -0.00147
O11 -0.05210 -0.02771 0.00487
O12 0.00082 0.00127 0.00018
O13 0.00154 -0.00330 0.00341
O14 -0.01573 0.02439 -0.00719
O15 -0.00050 0.00024 -0.00026
O16 -0.00548 -0.00560 0.00155
O17 0.00087 -0.00081 -0.00008
O18 -0.00035 0.00020 -0.00721
O19 -0.00349 -0.02205 0.01677
O20 0.00288 0.00238 -0.00453
O21 -0.00169 0.00099 -0.00174
O22 0.27234 -0.32903 -0.13792
O23 -0.00088 -0.00075 -0.00148
O24 0.00008 -0.00019 -0.00128
O25 -0.00137 -0.00119 -0.00946
O26 -0.00861 -0.00022 -0.03210
O27 -0.00224 0.00188 0.00159
O28 -0.00019 -0.00062 0.00134
S1 -0.00366 -0.02669 0.02258
S2 0.00148 0.00097 0.00058
S3 0.00802 0.00802 -0.01540
S4 -0.00240 -0.00256 0.00433
S5 0.00174 -0.00152 0.00129
S6 -0.11223 0.22852 0.09658
S7 0.00033 -0.00281 -0.00407
Ti1 0.00331 0.00723 0.00540
Ti2 -0.00797 0.05490 -0.00857
Sn1 -0.01140 0.01354 0.00928
Sn2 -0.00610 -0.01278 0.01280
Sn3 0.00071 -0.00177 -0.00182

O22 moved by 0.00124 -0.01495 0.00000; energy -45360.822812
O1 -0.00124 0.00006 -0.00049
O2 0.00958 0.00252 -0.01998
O3 -0.00161 -0.01142 0.00193
O4 0.00060 -0.02133 0.00726
O5 0.00179 -0.00099 -0.00415
O6 -0.00055 -0.00082 -0.00028
O7 0.00089 0.00114 0.00129
O8 0.04122 -0.06139 -0.03861
O9 0.00161 -0.00186 0.00319
O10 -0.00068 -0.00194 0.00167
O11 0.05214 0.02907 -0.00409
O12 0.00093 -0.00176 0.00047
O13 -0.00317 0.00404 -0.00230
O14 0.01540 -0.02514 0.00733
O15 -0.00065 0.00103 0.00031
O16 0.00305 0.00478 -0.00224
O17 -0.00092 0.00172 0.00041
O18 -0.00143 -0.00069 0.00609
O19 0.00351 0.02437 -0.01657
O20 -0.00168 -0.00234 0.00347
O21 0.00274 -0.00121 0.00320
O22 -0.28400 0.33728 0.15341
O23 0.00097 0.00014 0.00112
O24 -0.00073 0.00181 0.00086
O25 0.00105 0.00162 0.00895
O26 0.00884 0.00017 0.02852
O27 0.00075 -0.00128 -0.00052
O28 0.00191 -0.00050 -0.00222
S1 0.00432 0.02621 -0.02191
S2 0.00228 -0.00027 0.00091
S3 -0.00268 -0.00926 0.01512
S4 0.00098 0.00137 -0.00456
S5 -0.00435 0.00159 -0.00381
S6 0.12689 -0.23965 -0.11203
S7 -0.00129 0.00439 0.00384
Ti1 -0.00123 -0.00752 -0.00497
Ti2 0.00530 -0.05295 0.01006
Sn1 0.01280 -0.01384 -0.00856
Sn2 0.00753 0.01085 -0.01427
Sn3 -0.00088 0.00203 0.00212

O22 moved by -0.00153 -0.00379 0.01443; energy -45360.823807
O1 -0.00160 0.00063 0.00179
O2 -0.00844 0.00375 0.00610
O3 -0.00005 -0.00022 -0.00173
O4 0.00062 0.00017 -0.00388
O5 -0.00133 0.00254 0.00368
O6 0.00020 0.00013 0.00133
O7 -0.00214 -0.00348 0.00383
O8 -0.00001 -0.00377 -0.01835
O9 -0.00030 0.00016 -0.00052
O10 0.00010 -0.00068 0.00123
O11 -0.00463 0.00396 -0.01650
O12 0.00093 -0.00108 0.00137
O13 0.00021 0.00020 0.00238
O14 -0.00422 0.00042 -0.00294
O15 -0.00173 -0.00259 0.00419
O16 -0.00018 -0.00080 0.00315
O17 -0.00088 0.00128 0.00642
O18 -0.00105 -0.00337 -0.00542
O19 -0.03065 0.02198 0.04539
O20 0.00063 -0.00016 -0.00080
O21 0.00133 -0.00099 0.00223
O22 0.12559 -0.07037 -0.24027
O23 0.00064 -0.00030 0.00484
O24 0.00024 -0.00106 -0.00011
O25 -0.00089 -0.00499 0.00798
O26 0.02090 -0.01469 0.00099
O27 -0.00109 0.00130 0.00056
O28 0.00084 -0.00022 0.00009
S1 -0.00001 -0.00001 0.00980
S2 0.00349 0.00167 -0.00825
S3 0.00177 -0.00224 -0.00819
S4 -0.00048 0.00145 0.00013
S5 -0.00067 0.00354 -0.00790
S6 -0.12127 0.06984 0.19375
S7 -0.00034 -0.00049 -0.00017
Ti1 -0.00064 0.00285 -0.00992
Ti2 0.02928 -0.02145 0.03565
Sn1 -0.00669 0.01503 -0.01121
Sn2 0.00215 0.00364 0.00230
Sn3 0.00041 -0.00158 -0.00305

O22 moved by 0.00153 0.00379 -0.01443; energy -45360.823758
O1 -0.00077 -0.00039 -0.00206
O2 0.00646 -0.00371 -0.00674
O3 0.00051 0.00008 0.00153
O4 -0.00143 -0.00081 0.00483
O5 0.00095 -0.00230 -0.00279
O6 -0.00102 -0.00178 -0.00222
O7 0.00149 0.00359 -0.00275
O8 -0.00078 0.00583 0.02149
O9 -0.00037 0.00098 0.00020
O10 0.00035 0.00088 -0.00106
O11 0.00447 -0.00309 0.01752
O12 0.00082 0.00061 -0.00070
O13 -0.00185 0.00060 -0.00131
O14 0.00424 -0.00169 0.00327
O15 0.00058 0.00386 -0.00416
O16 -0.00211 0.00007 -0.00376
O17 0.00081 -0.00036 -0.00616
O18 -0.00075 0.00296 0.00448
O19 0.03249 -0.02080 -0.04881
O20 0.00057 0.00019 -0.00027
O21 -0.00024 0.00077 -0.00072
O22 -0.13274 0.07714 0.24658
O23 -0.00053 -0.00029 -0.00517
O24 -0.00087 0.00262 -0.00034
O25 0.00053 0.00523 -0.00827
O26 -0.02109 0.01521 -0.00404
O27 -0.00038 -0.00074 0.00053
O28 0.00088 -0.00093 -0.00094
S1 0.00086 -0.00039 -0.00953
S2 0.00026 -0.00092 0.00983
S3 0.00342 0.00074 0.00812
S4 -0.00093 -0.00258 -0.00026
S5 -0.00201 -0.00356 0.00534
S6 0.12751 -0.07778 -0.19976
S7 -0.00064 0.00212 -0.00015
Ti1 0.00268 -0.00318 0.01024
Ti2 -0.02856 0.02122 -0.03370
Sn1 0.00849 -0.01589 0.01197
Sn2 -0.00072 -0.00537 -0.00365
Sn3 -0.00059 0.00188 0.00337

O23 moved by 0.01500 0.00001 0.00000; energy -45360.824553
O1 -0.00121 0.00052 -0.00104
O2 -0.00138 -0.00165 0.00268
O3 0.00070 0.00147 0.00094
O4 -0.00059 0.00010 0.00143
O5 0.00056 -0.00067 -0.00103
O6 0.00035 0.00102 -0.00201
O7 -0.00960 0.00884 -0.02728
O8 -0.00066 0.00007 0.00186
O9 -0.00068 0.00131 -0.00009
O10 0.00039 0.00095 -0.00060
O11 -0.00042 -0.00060 0.00079
O12 -0.01981 -0.01004 -0.01523
O13 0.01237 -0.00395 0.00146
O14 0.00050 -0.00079 0.00137
O15 0.00964 0.01266 -0.00390
O16 -0.00324 -0.00128 -0.00177
O17 0.00235 -0.00254 -0.00454
O18 0.00091 0.00087 0.00462
O19 0.00058 0.00032 0.00025
O20 0.00068 0.00052 -0.00036
O21 0.03816 -0.00544 0.07325
O22 0.00047 -0.00091 0.00163
O23 -0.12613 -0.01945 -0.05324
O24 -0.00133 0.00221 -0.00038
O25 0.00747 0.00484 0.01098
O26 -0.00193 -0.00180 0.00514
O27 -0.00118 0.00032 0.00056
O28 0.00035 -0.00037 0.00006
S1 0.00065 -0.00255 -0.00467
S2 -0.00059 -0.00473 0.01073
S3 0.00196 0.00398 0.00145
S4 -0.00102 -0.00284 -0.00014
S5 0.09717 0.00041 0.00819
S6 0.00040 0.00089 -0.00284
S7 0.00101 0.00069 -0.00072
Ti1 0.00627 0.00417 0.00801
Ti2 0.00006 0.00158 -0.00512
Sn1 -0.01348 0.01553 -0.00768
Sn2 0.00004 -0.00324 -0.00395
Sn3 0.00022 -0.00041 0.00114

O23 moved by -0.01500 -0.00001 0.00000; energy -45360.824554
O1 -0.00114 -0.00030 0.00083
O2 -0.00051 0.00164 -0.00346
O3 -0.00026 -0.00163 -0.00121
O4 -0.00022 -0.00067 -0.00055
O5 -0.00097 0.00097 0.00195
O6 -0.00119 -0.00273 0.00117
O7 0.00946 -0.00882 0.02817
O8 0.00011 0.00192 0.00095
O9 0.00003 -0.00020 -0.00020
O10 0.00006 -0.00081 0.00084
O11 0.00032 0.00138 -0.00011
O12 0.02163 0.00967 0.01564
O13 -0.01413 0.00491 -0.00066
O14 -0.00058 -0.00036 -0.00122
O15 -0.01101 -0.01188 0.00405
O16 0.00096 0.00057 0.00110
O17 -0.00244 0.00349 0.00495
O18 -0.00267 -0.00133 -0.00576
O19 -0.00022 0.00169 -0.00105
O20 0.00050 -0.00051 -0.00070
O21 -0.03623 0.00526 -0.07019
O22 -0.00056 0.00086 0.00076
O23 0.12569 0.01994 0.05802
O24 0.00072 -0.00068 -0.00005
O25 -0.00793 -0.00459 -0.01178
O26 0.00223 0.00205 -0.00797
O27 -0.00027 0.00023 0.00051
O28 0.00138 -0.00078 -0.00091
S1 0.00020 0.00213 0.00525
S2 0.00432 0.00565 -0.00952
S3 0.00330 -0.00556 -0.00154
S4 -0.00036 0.00179 -0.00003
S5 -0.10031 -0.00120 -0.01602
S6 -0.00017 -0.00290 -0.00059
S7 -0.00198 0.00098 0.00047
Ti1 -0.00408 -0.00450 -0.00814
Ti2 0.00035 -0.00161 0.00671
Sn1 0.01494 -0.01636 0.00860
Sn2 0.00140 0.00155 0.00263
Sn3 -0.00037 0.00075 -0.00095

O23 moved by -0.00124 0.01495 0.00000; energy -45360.824531
O1 -0.00333 0.00476 -0.00075
O2 -0.00080 -0.00074 -0.00184
O3 0.00026 -0.00021 0.00068
O4 -0.00084 -0.00039 0.00103
O5 0.00169 -0.00013 -0.00359
O6 0.00269 0.00510 -0.00058
O7 0.02051 -0.00239 -0.04537
O8 -0.00036 0.00145 0.00181
O9 0.00006 0.00244 0.00118
O10 0.00050 0.00419 -0.00285
O11 -0.00023 0.00007 0.00018
O12 -0.00276 0.01363 0.06671
O13 -0.00212 -0.00186 -0.00319
O14 0.00053 -0.00106 0.00054
O15 0.00659 0.01222 -0.00196
O16 -0.00372 -0.00565 -0.00236
O17 0.00038 0.00097 -0.00195
O18 -0.00120 -0.00264 -0.00055
O19 0.00026 0.00207 -0.00225
O20 0.00012 0.00125 0.00023
O21 0.00478 -0.02214 -0.00260
O22 0.00026 -0.00037 0.00108
O23 -0.00868 -0.12957 -0.10090
O24 -0.00138 0.00852 0.00545
O25 0.00471 0.00405 0.00847
O26 -0.00020 -0.00059 -0.00126
O27 -0.00140 0.00214 0.00100
O28 0.00064 0.00055 -0.00063
S1 0.00072 -0.00040 -0.00255
S2 0.00181 -0.01358 0.00710
S3 0.00254 0.00540 0.00490
S4 -0.00063 -0.00928 -0.00155
S5 -0.01500 0.12543 0.07627
S6 0.00006 -0.00149 -0.00077
S7 -0.00204 -0.00398 -0.00293
Ti1 0.00170 0.01025 -0.00186
Ti2 -0.00015 0.00136 0.00107
Sn1 -0.00609 0.00400 0.00395
Sn2 0.00002 -0.00222 -0.00431
Sn3 0.00006 -0.01117 0.00493

O23 moved by 0.00124 -0.01495 0.00000; energy -45360.824536
O1 0.00094 -0.00451 0.00053
O2 -0.00108 0.00069 0.00111
O3 0.00018 0.00005 -0.00093
O4 0.00002 -0.00020 -0.00013
O5 -0.00203 0.00041 0.00444
O6 -0.00351 -0.00676 -0.00027
O7 -0.02135 0.00254 0.04668
O8 -0.00019 0.00055 0.00102
O9 -0.00073 -0.00132 -0.00150
O10 -0.00006 -0.00402 0.00306
O11 0.00014 0.00073 0.00051
O12 0.00405 -0.01343 -0.06433
O13 0.00049 0.00263 0.00427
O14 -0.00059 -0.00011 -0.00038
O15 -0.00796 -0.01117 0.00206
O16 0.00140 0.00499 0.00166
O17 -0.00047 0.00001 0.00238
O18 -0.00060 0.00216 -0.00057
O19 0.00010 -0.00007 0.00149
O20 0.00107 -0.00124 -0.00130
O21 -0.00384 0.02199 0.00370
O22 -0.00036 0.00032 0.00131
O23 0.00951 0.12996 0.10307
O24 0.00074 -0.00707 -0.00601
O25 -0.00507 -0.00372 -0.00910
O26 0.00053 0.00086 -0.00163
O27 -0.00007 -0.00155 0.00008
O28 0.00110 -0.00169 -0.00025
S1 0.00012 0.00000 0.00307
S2 0.00196 0.01442 -0.00580
S3 0.00262 -0.00687 -0.00500
S4 -0.00077 0.00819 0.00139
S5 0.01254 -0.12712 -0.08280
S6 0.00017 -0.00054 -0.00271
S7 0.00102 0.00557 0.00266
Ti1 0.00054 -0.01029 0.00241
Ti2 0.00056 -0.00139 0.00051
Sn1 0.00768 -0.00491 -0.00299
Sn2 0.00141 0.00048 0.00293
Sn3 -0.00022 0.01144 -0.00466

O23 moved by -0.00153 -0.00379 0.01443; energy -45360.819848
O1 -0.00069 -0.00023 -0.00572
O2 -0.00563 -0.00627 0.01731
O3 0.00214 0.00430 0.00518
O4 -0.00282 -0.00044 0.00569
O5 -0.00023 -0.00920 0.00079
O6 -0.00088 -0.00050 -0.00580
O7 -0.03530 -0.02694 0.07554
O8 -0.00163 -0.00254 0.00583
O9 -0.00023 0.00440 0.00315
O10 0.00089 0.00639 -0.00493
O11 0.00081 -0.00171 0.00440
O12 0.00248 0.02371 0.02567
O13 0.00514 -0.00878 0.00847
O14 0.00267 -0.00226 0.00544
O15 0.00390 0.01390 -0.01530
O16 -0.01107 -0.01216 0.03011
O17 0.00334 -0.00761 -0.01493
O18 -0.00060 0.00554 0.01863
O19 0.00033 -0.00498 0.01142
O20 -0.00071 0.00213 0.00174
O21 0.03577 -0.00263 0.04295
O22 -0.00026 -0.00109 0.00586
O23 -0.03717 -0.07383 -0.81703
O24 -0.00386 0.01660 0.00545
O25 0.01787 0.01461 0.03529
O26 -0.00188 -0.00195 0.01610
O27 -0.00177 0.00177 0.00066
O28 0.00025 0.00098 -0.00150
S1 0.00037 -0.00491 -0.02187
S2 -0.00176 -0.00691 0.03100
S3 0.01590 0.02552 -0.01592
S4 -0.00010 -0.01619 -0.00474
S5 0.01694 0.06604 0.63709
S6 -0.00027 0.00375 -0.01695
S7 -0.00107 -0.00494 -0.00334
Ti1 -0.01230 -0.01710 -0.01293
Ti2 0.00007 0.00466 -0.02581
Sn1 0.01550 0.02592 -0.02538
Sn2 -0.00211 -0.00790 -0.01531
Sn3 -0.00202 0.00088 0.01366

O23 moved by 0.00153 0.00379 -0.01443; energy -45360.820150
O1 -0.00169 0.00052 0.00542
O2 0.00372 0.00622 -0.01788
O3 -0.00167 -0.00441 -0.00539
O4 0.00198 -0.00014 -0.00476
O5 -0.00016 0.00951 0.00016
O6 0.00011 -0.00106 0.00489
O7 0.03337 0.02570 -0.07128
O8 0.00106 0.00448 -0.00297
O9 -0.00038 -0.00330 -0.00340
O10 -0.00046 -0.00626 0.00520
O11 -0.00089 0.00249 -0.00368
O12 -0.00066 -0.02362 -0.02512
O13 -0.00685 0.00966 -0.00734
O14 -0.00272 0.00109 -0.00523
O15 -0.00491 -0.01232 0.01535
O16 0.00895 0.01163 -0.03165
O17 -0.00341 0.00847 0.01507
O18 -0.00119 -0.00591 -0.01959
O19 0.00002 0.00688 -0.01206
O20 0.00187 -0.00212 -0.00274
O21 -0.03393 0.00275 -0.04094
O22 0.00016 0.00104 -0.00343
O23 0.03394 0.06199 0.75105
O24 0.00326 -0.01511 -0.00584
O25 -0.01848 -0.01439 -0.03643
O26 0.00220 0.00222 -0.01890
O27 0.00032 -0.00121 0.00040
O28 0.00150 -0.00211 0.00059
S1 0.00047 0.00446 0.02225
S2 0.00545 0.00736 -0.02915
S3 -0.01062 -0.02695 0.01548
S4 -0.00130 0.01509 0.00442
S5 -0.01526 -0.05386 -0.57491
S6 0.00049 -0.00573 0.01337
S7 0.00004 0.00654 0.00310
Ti1 0.01339 0.01594 0.01202
Ti2 0.00035 -0.00468 0.02721
Sn1 -0.01350 -0.02653 0.02621
Sn2 0.00356 0.00625 0.01389
Sn3 0.00183 -0.00056 -0.01340

O24 moved by 0.01500 0.00001 0.00000; energy -45360.824199
O1 -0.00116 0.00241 -0.00103
O2 -0.00126 -0.00235 0.00353
O3 -0.00019 -0.00007 -0.00046
O4 -0.00053 -0.00075 0.00020
O5 0.00172 -0.00401 0.00063
O6 0.00396 0.00063 0.00381
O7 0.00018 0.00053 -0.00053
O8 0.00127 0.00292 0.00054
O9 -0.01371 0.01425 0.01751
O10 -0.01715 0.00560 0.00401
O11 0.00010 0.00155 0.00062
O12 0.00104 -0.00121 -0.00061
O13 0.00988 -0.00861 0.00229
O14 0.00037 -0.00149 -0.00045
O15 0.02041 0.00433 -0.01497
O16 -0.00464 -0.00101 0.00069
O17 0.00016 0.00264 -0.00120
O18 -0.00099 -0.00069 -0.00167
O19 0.00000 0.00165 -0.00097
O20 0.03380 -0.05190 -0.05335
O21 0.00002 0.00003 -0.00039
O22 -0.00050 0.00034 0.00182
O23 -0.00095 -0.00141 -0.00419
O24 -0.17273 0.09312 0.01590
O25 0.02211 -0.00675 0.02259
O26 0.00020 0.00012 -0.00165
O27 -0.00058 0.00020 0.00031
O28 0.00102 -0.00063 -0.00057
S1 0.00109 0.00099 0.00246
S2 -0.00211 -0.01550 0.00352
S3 -0.00230 0.00771 -0.00715
S4 0.10265 -0.00158 -0.00056
S5 -0.00151 0.00042 0.00298
S6 0.00062 -0.00388 -0.00196
S7 -0.00070 0.00109 0.00041
Ti1 0.03194 -0.02702 0.00403
Ti2 -0.00050 0.00135 -0.00110
Sn1 0.00098 -0.00062 0.00260
Sn2 -0.01207 -0.01635 0.00494
Sn3 0.00004 0.00395 -0.00263

O24 moved by -0.01500 -0.00001 0.00000; energy -45360.824204
O1 -0.00115 -0.00224 0.00077
O2 -0.00064 0.00236 -0.00425
O3 0.00062 -0.00005 0.00026
O4 -0.00031 0.00021 0.00075
O5 -0.00216 0.00435 0.00029
O6 -0.00479 -0.00241 -0.00469
O7 -0.00087 -0.00047 0.00167
O8 -0.00183 -0.00099 0.00232
O9 0.01342 -0.01296 -0.01769
O10 0.01762 -0.00498 -0.00381
O11 -0.00019 -0.00079 0.00008
O12 0.00070 0.00078 0.00132
O13 -0.01177 0.00962 -0.00122
O14 -0.00044 0.00034 0.00064
O15 -0.02193 -0.00313 0.01566
O16 0.00232 0.00023 -0.00135
O17 -0.00024 -0.00178 0.00155
O18 -0.00080 0.00027 0.00070
O19 0.00036 0.00030 0.00027
O20 -0.03180 0.05066 0.05128
O21 0.00109 -0.00025 0.00193
O22 0.00040 -0.00040 0.00058
O23 0.00109 0.00088 0.00400
O24 0.17312 -0.09641 -0.01767
O25 -0.02302 0.00746 -0.02396
O26 0.00013 0.00015 -0.00111
O27 -0.00089 0.00036 0.00077
O28 0.00071 -0.00050 -0.00031
S1 -0.00023 -0.00150 -0.00213
S2 0.00580 0.01665 -0.00210
S3 0.00766 -0.00941 0.00709
S4 -0.10436 0.00289 0.00225
S5 -0.00115 -0.00042 -0.00572
S6 -0.00039 0.00195 -0.00158
S7 -0.00029 0.00053 -0.00070
Ti1 -0.03067 0.02899 -0.00344
Ti2 0.00091 -0.00142 0.00257
Sn1 0.00069 -0.00006 -0.00192
Sn2 0.01340 0.01496 -0.00634
Sn3 -0.00013 -0.00376 0.00317

O24 moved by -0.00124 0.01495 0.00000; energy -45360.821446
O1 0.00408 -0.00754 -0.00239
O2 0.00312 0.00854 -0.01319
O3 -0.00075 0.00258 0.00232
O4 0.00022 0.00323 0.00205
O5 -0.00591 0.02025 0.00513
O6 -0.00793 -0.00994 -0.00691
O7 -0.00269 -0.00194 0.00511
O8 -0.00274 -0.00395 0.00290
O9 0.01411 -0.00003 0.03177
O10 0.00503 0.08716 0.00234
O11 -0.00043 -0.00232 -0.00086
O12 0.00002 0.00568 0.00505
O13 -0.02473 0.02618 -0.00392
O14 -0.00220 0.00281 0.00052
O15 -0.01224 -0.01841 0.01812
O16 0.01582 0.03355 -0.00559
O17 0.00058 -0.00481 0.00086
O18 -0.00055 0.00203 0.00364
O19 0.00039 -0.00075 0.00056
O20 -0.03786 0.02303 0.05006
O21 0.00307 -0.00058 0.00511
O22 0.00090 -0.00100 -0.00092
O23 0.00159 0.00778 0.01900
O24 0.10928 -0.52885 -0.22496
O25 -0.03195 -0.01217 -0.04096
O26 0.00034 0.00038 -0.00122
O27 -0.00127 0.00028 0.00029
O28 0.00042 -0.00023 -0.00103
S1 0.00083 -0.00774 -0.00660
S2 0.00121 0.03700 -0.00442
S3 -0.00261 -0.04144 0.01288
S4 -0.03261 0.32800 0.14589
S5 -0.00129 -0.00344 -0.02284
S6 -0.00013 0.00679 0.00058
S7 -0.00015 -0.00019 -0.00054
Ti1 -0.00788 0.03364 -0.00130
Ti2 0.00099 -0.00584 0.00796
Sn1 0.00058 0.00139 -0.00544
Sn2 0.00508 0.03567 -0.00537
Sn3 0.00829 -0.01481 0.02627

O24 moved by 0.00124 -0.01495 0.00000; energy -45360.821266
O1 -0.00640 0.00788 0.00205
O2 -0.00495 -0.00851 0.01233
O3 0.00118 -0.00267 -0.00251
O4 -0.00104 -0.00376 -0.00111
O5 0.00546 -0.01978 -0.00413
O6 0.00714 0.00839 0.00597
O7 0.00198 0.00194 -0.00398
O8 0.00217 0.00587 -0.00005
O9 -0.01441 0.00190 -0.03160
O10 -0.00533 -0.09037 -0.00246
O11 0.00033 0.00306 0.00154
O12 0.00173 -0.00614 -0.00431
O13 0.02268 -0.02494 0.00496
O14 0.00212 -0.00394 -0.00034
O15 0.01108 0.01937 -0.01818
O16 -0.01777 -0.03353 0.00475
O17 -0.00062 0.00568 -0.00064
O18 -0.00124 -0.00246 -0.00464
O19 -0.00003 0.00271 -0.00130
O20 0.03987 -0.02301 -0.05212
O21 -0.00194 0.00033 -0.00356
O22 -0.00098 0.00092 0.00330
O23 -0.00145 -0.00823 -0.01899
O24 -0.10915 0.56174 0.25124
O25 0.03092 0.01188 0.03955
O26 0.00000 -0.00012 -0.00162
O27 -0.00020 0.00030 0.00079
O28 0.00132 -0.00090 0.00017
S1 0.00003 0.00719 0.00697
S2 0.00244 -0.03625 0.00623
S3 0.00773 0.03964 -0.01292
S4 0.03449 -0.36366 -0.17193
S5 -0.00138 0.00355 0.02004
S6 0.00035 -0.00869 -0.00407
S7 -0.00084 0.00178 0.00025
Ti1 0.00642 -0.02862 0.00268
Ti2 -0.00058 0.00579 -0.00634
Sn1 0.00110 -0.00199 0.00625
Sn2 -0.00370 -0.03711 0.00387
Sn3 -0.00850 0.01479 -0.02617

O24 moved by -0.00153 -0.00379 0.01443; energy -45360.824112
O1 -0.00527 -0.00421 0.00596
O2 -0.00049 0.00032 -0.00385
O3 0.00006 0.00221 0.00203
O4 -0.00035 0.00196 0.00179
O5 0.00036 -0.00177 -0.00205
O6 0.00031 -0.00508 0.00107
O7 -0.00069 0.00024 0.00230
O8 -0.00115 -0.00164 0.00346
O9 0.01766 0.03805 0.02992
O10 -0.00001 -0.03109 -0.02233
O11 0.00022 -0.00135 0.00117
O12 0.00072 0.00065 0.00194
O13 -0.00322 0.00135 -0.00110
O14 -0.00071 0.00077 0.00061
O15 -0.01314 0.00334 0.00998
O16 -0.00232 -0.00553 -0.00242
O17 -0.00168 0.00176 0.00581
O18 -0.00063 0.00150 0.00326
O19 0.00059 -0.00072 0.00337
O20 -0.00971 0.02833 0.00112
O21 0.00118 0.00021 0.00218
O22 0.00031 -0.00082 0.00158
O23 -0.00037 0.00335 0.00262
O24 0.00974 -0.09782 -0.21647
O25 0.00897 -0.01254 -0.00889
O26 -0.00026 0.00038 0.00188
O27 -0.00124 0.00046 0.00170
O28 0.00028 -0.00123 0.00142
S1 0.00093 -0.00511 -0.00508
S2 0.00768 0.00589 -0.00914
S3 0.00499 0.00017 0.00609
S4 -0.02545 0.08323 0.18483
S5 -0.00187 -0.00156 -0.00623
S6 -0.00014 0.00370 -0.00593
S7 0.00048 0.00076 -0.00305
Ti1 0.01845 -0.02133 0.02836
Ti2 0.00030 -0.00109 -0.00018
Sn1 0.00049 -0.00241 -0.00854
Sn2 -0.00355 0.00921 -0.00802
Sn3 -0.00145 0.00749 -0.00123

O24 moved by 0.00153 0.00379 -0.01443; energy -45360.824130
O1 0.00274 0.00433 -0.00599
O2 -0.00141 -0.00037 0.00322
O3 0.00039 -0.00235 -0.00224
O4 -0.00048 -0.00254 -0.00087
O5 -0.00076 0.00202 0.00296
O6 -0.00107 0.00336 -0.00193
O7 0.00002 -0.00017 -0.00120
O8 0.00059 0.00360 -0.00061
O9 -0.01917 -0.03811 -0.03144
O10 0.00033 0.03132 0.02246
O11 -0.00030 0.00213 -0.00047
O12 0.00102 -0.00112 -0.00126
O13 0.00158 -0.00054 0.00223
O14 0.00067 -0.00194 -0.00042
O15 0.01183 -0.00201 -0.00987
O16 -0.00005 0.00481 0.00178
O17 0.00159 -0.00082 -0.00549
O18 -0.00116 -0.00195 -0.00428
O19 -0.00024 0.00269 -0.00408
O20 0.01133 -0.02886 -0.00200
O21 -0.00009 -0.00042 -0.00068
O22 -0.00041 0.00077 0.00084
O23 0.00047 -0.00391 -0.00291
O24 -0.01013 0.10524 0.21632
O25 -0.00953 0.01299 0.00835
O26 0.00058 -0.00013 -0.00465
O27 -0.00022 0.00010 -0.00063
O28 0.00145 0.00009 -0.00229
S1 -0.00009 0.00466 0.00548
S2 -0.00390 -0.00520 0.01072
S3 0.00028 -0.00164 -0.00626
S4 0.02441 -0.08795 -0.18500
S5 -0.00079 0.00158 0.00365
S6 0.00037 -0.00569 0.00238
S7 -0.00148 0.00086 0.00278
Ti1 -0.01599 0.02052 -0.02776
Ti2 0.00011 0.00109 0.00159
Sn1 0.00119 0.00172 0.00928
Sn2 0.00502 -0.01095 0.00657
Sn3 0.00131 -0.00719 0.00167

O25 moved by 0.01500 0.00001 0.00000; energy -45360.824361
O1 -0.00123 -0.00056 0.00074
O2 0.00304 0.00019 -0.00910
O3 0.00319 0.00472 0.00184
O4 0.00026 0.00221 0.00038
O5 0.00031 0.00441 -0.00015
O6 -0.00097 -0.00304 -0.00025
O7 -0.00242 -0.00198 0.00464
O8 -0.00260 -0.00333 0.00255
O9 -0.00346 -0.00557 -0.01015
O10 0.00185 -0.00025 -0.00495
O11 0.00037 -0.00169 0.00092
O12 0.00032 0.00244 0.00400
O13 -0.00793 -0.00327 -0.00828
O14 -0.00087 0.00113 0.00005
O15 -0.00541 -0.00648 0.00152
O16 0.02240 0.01237 -0.00366
O17 -0.00027 0.00018 0.00274
O18 -0.00054 0.00218 0.00363
O19 0.00103 -0.00122 0.00334
O20 0.01211 0.00378 -0.00700
O21 0.00425 -0.00104 0.00579
O22 0.00053 -0.00120 0.00023
O23 0.00778 0.00526 0.02101
O24 0.02239 -0.02915 0.00413
O25 -0.15149 -0.04672 -0.18804
O26 -0.00011 -0.00012 0.00105
O27 -0.00151 0.00068 0.00219
O28 0.00009 -0.00104 0.00189
S1 0.00039 -0.00738 -0.00304
S2 0.00125 0.00534 -0.00407
S3 -0.00845 -0.00760 0.01148
S4 -0.01375 0.01898 0.02305
S5 -0.00019 -0.00121 -0.01882
S6 -0.00178 0.00415 -0.00353
S7 0.00091 0.00015 -0.00424
Ti1 0.10931 0.05139 0.16698
Ti2 0.00045 0.00127 0.00226
Sn1 0.00047 0.00121 -0.00785
Sn2 0.00946 0.00134 0.00674
Sn3 0.00077 -0.00050 -0.00006

O25 moved by -0.01500 -0.00001 0.00000; energy -45360.824370
O1 -0.00115 0.00080 -0.00099
O2 -0.00492 -0.00019 0.00838
O3 -0.00266 -0.00472 -0.00204
O4 -0.00107 -0.00274 0.00053
O5 -0.00067 -0.00413 0.00109
O6 0.00016 0.00139 -0.00062
O7 0.00174 0.00205 -0.00353
O8 0.00205 0.00525 0.00027
O9 0.00276 0.00663 0.00978
O10 -0.00142 0.00039 0.00515
O11 -0.00050 0.00247 -0.00028
O12 0.00143 -0.00291 -0.00331
O13 0.00634 0.00392 0.00920
O14 0.00079 -0.00226 0.00013
O15 0.00422 0.00767 -0.00146
O16 -0.02460 -0.01279 0.00314
O17 0.00019 0.00075 -0.00240
O18 -0.00125 -0.00258 -0.00461
O19 -0.00069 0.00318 -0.00406
O20 -0.01091 -0.00392 0.00586
O21 -0.00316 0.00083 -0.00427
O22 -0.00064 0.00114 0.00219
O23 -0.00761 -0.00584 -0.02136
O24 -0.02278 0.03021 -0.00426
O25 0.15031 0.04554 0.18081
O26 0.00043 0.00038 -0.00383
O27 0.00003 -0.00011 -0.00109
O28 0.00163 -0.00010 -0.00274
S1 0.00044 0.00679 0.00346
S2 0.00250 -0.00460 0.00554
S3 0.01353 0.00608 -0.01167
S4 0.01249 -0.01997 -0.02301
S5 -0.00248 0.00122 0.01620
S6 0.00206 -0.00608 0.00000
S7 -0.00189 0.00146 0.00393
Ti1 -0.10706 -0.04993 -0.16052
Ti2 -0.00006 -0.00132 -0.00077
Sn1 0.00120 -0.00191 0.00857
Sn2 -0.00784 -0.00285 -0.00777
Sn3 -0.00094 0.00080 0.00033

O25 moved by -0.00124 0.01495 0.00000; energy -45360.824508
O1 -0.00090 -0.00073 0.00021
O2 -0.00134 0.00800 -0.01084
O3 0.00433 0.00837 0.00271
O4 0.00163 0.00454 -0.00025
O5 -0.00328 0.00772 0.00176
O6 -0.00108 -0.00231 -0.00148
O7 -0.00233 -0.00189 0.00405
O8 -0.00267 -0.00664 0.00307
O9 -0.01540 0.01643 -0.00699
O10 0.00199 0.00498 -0.00850
O11 -0.00162 -0.00401 -0.00153
O12 0.00050 0.00234 0.00394
O13 -0.00960 0.02340 0.01935
O14 -0.00264 0.00364 -0.00097
O15 -0.00452 -0.00816 -0.00035
O16 0.00907 0.00962 0.00000
O17 0.00003 -0.00030 0.00117
O18 -0.00032 0.00346 0.00369
O19 0.00062 -0.00173 0.00076
O20 0.01011 0.00443 -0.00605
O21 0.00290 -0.00095 0.00415
O22 0.00281 -0.00107 -0.00404
O23 0.00405 0.00349 0.01454
O24 -0.00913 -0.00932 -0.01776
O25 -0.03274 -0.13487 -0.12120
O26 0.00047 0.00029 -0.00212
O27 -0.00175 0.00082 0.00253
O28 -0.00007 -0.00094 0.00211
S1 0.00025 -0.01319 -0.00210
S2 0.00167 0.00613 -0.00052
S3 0.00944 -0.02222 0.00980
S4 -0.00168 -0.00110 0.02691
S5 -0.00116 0.00060 -0.01545
S6 -0.00119 0.01320 0.00066
S7 0.00142 -0.00014 -0.00467
Ti1 0.02609 0.05683 0.05735
Ti2 0.00170 -0.00441 0.01108
Sn1 -0.00001 0.00047 -0.00484
Sn2 0.01286 0.04030 0.03841
Sn3 0.00150 -0.00505 0.00134

O25 moved by 0.00124 -0.01495 0.00000; energy -45360.824485
O1 -0.00150 0.00100 -0.00047
O2 -0.00065 -0.00790 0.01020
O3 -0.00383 -0.00843 -0.00293
O4 -0.00245 -0.00509 0.00116
O5 0.00288 -0.00748 -0.00084
O6 0.00028 0.00071 0.00060
O7 0.00168 0.00198 -0.00300
O8 0.00213 0.00860 -0.00024
O9 0.01525 -0.01587 0.00662
O10 -0.00157 -0.00481 0.00879
O11 0.00149 0.00483 0.00220
O12 0.00126 -0.00284 -0.00330
O13 0.00778 -0.02223 -0.01765
O14 0.00256 -0.00478 0.00114
O15 0.00335 0.00954 0.00037
O16 -0.01142 -0.01037 -0.00057
O17 -0.00009 0.00123 -0.00088
O18 -0.00148 -0.00389 -0.00473
O19 -0.00027 0.00371 -0.00153
O20 -0.00912 -0.00461 0.00499
O21 -0.00186 0.00074 -0.00271
O22 -0.00289 0.00106 0.00638
O23 -0.00405 -0.00414 -0.01522
O24 0.00875 0.01098 0.01751
O25 0.03392 0.13868 0.12465
O26 -0.00014 -0.00003 -0.00071
O27 0.00029 -0.00026 -0.00146
O28 0.00180 -0.00019 -0.00297
S1 0.00060 0.01265 0.00255
S2 0.00207 -0.00550 0.00208
S3 -0.00409 0.02086 -0.00993
S4 0.00031 -0.00021 -0.02741
S5 -0.00152 -0.00056 0.01306
S6 0.00143 -0.01518 -0.00415
S7 -0.00241 0.00177 0.00440
Ti1 -0.02481 -0.05900 -0.05887
Ti2 -0.00128 0.00432 -0.00958
Sn1 0.00168 -0.00119 0.00568
Sn2 -0.01237 -0.04341 -0.04218
Sn3 -0.00169 0.00533 -0.00108

O25 moved by -0.00153 -0.00379 0.01443; energy -45360.823310
O1 0.00149 -0.00486 0.00236
O2 0.00613 0.00189 -0.01954
O3 0.00627 0.00983 0.00432
O4 0.00102 0.00352 0.00043
O5 -0.00214 0.00482 -0.00285
O6 -0.00337 -0.00717 -0.00004
O7 -0.00366 -0.00308 0.00824
O8 -0.00092 -0.00400 0.00613
O9 -0.01499 0.00868 -0.02050
O10 0.00231 0.00141 -0.00941
O11 -0.00134 -0.00328 0.00137
O12 0.00010 0.00425 0.00693
O13 -0.01498 0.02722 -0.00117
O14 -0.00124 0.00196 0.00010
O15 -0.00472 -0.02052 0.02538
O16 0.01013 0.00953 -0.01375
O17 -0.00253 -0.00075 0.00956
O18 -0.00015 0.00454 0.00796
O19 0.00079 -0.00327 0.00929
O20 0.00886 -0.00138 -0.01860
O21 0.00615 -0.00137 0.00893
O22 -0.00054 -0.00839 0.00838
O23 0.00908 0.00750 0.03311
O24 0.02164 -0.03003 -0.01236
O25 -0.15542 -0.09541 -0.34604
O26 -0.00009 -0.00067 0.00475
O27 -0.00228 0.00110 0.00370
O28 -0.00062 -0.00152 0.00421
S1 0.00014 -0.01315 -0.00656
S2 0.00380 0.02497 -0.01642
S3 0.00177 -0.01940 0.02850
S4 -0.00492 0.01958 0.04598
S5 -0.00059 -0.00168 -0.02841
S6 0.00491 0.00869 -0.01450
S7 0.00211 -0.00053 -0.00817
Ti1 0.12809 0.06884 0.27534
Ti2 -0.00334 0.00591 0.00451
Sn1 -0.00003 0.00117 -0.01949
Sn2 0.00203 0.00497 0.03762
Sn3 0.00106 0.00012 0.00072

O25 moved by 0.00153 0.00379 -0.01443; energy -45360.823363
O1 -0.00383 0.00506 -0.00262
O2 -0.00799 -0.00192 0.01887
O3 -0.00576 -0.00983 -0.00451
O4 -0.00183 -0.00404 0.00050
O5 0.00173 -0.00458 0.00375
O6 0.00253 0.00548 -0.00086
O7 0.00297 0.00313 -0.00710
O8 0.00038 0.00588 -0.00337
O9 0.01424 -0.00743 0.02020
O10 -0.00187 -0.00119 0.00955
O11 0.00122 0.00403 -0.00070
O12 0.00163 -0.00467 -0.00620
O13 0.01319 -0.02628 0.00195
O14 0.00116 -0.00309 0.00009
O15 0.00352 0.02153 -0.02491
O16 -0.01236 -0.01023 0.01289
O17 0.00244 0.00163 -0.00921
O18 -0.00163 -0.00494 -0.00893
O19 -0.00044 0.00523 -0.01002
O20 -0.00764 0.00136 0.01756
O21 -0.00502 0.00115 -0.00738
O22 0.00051 0.00852 -0.00615
O23 -0.00883 -0.00798 -0.03311
O24 -0.02216 0.03151 0.01166
O25 0.14520 0.09085 0.33375
O26 0.00040 0.00094 -0.00752
O27 0.00080 -0.00052 -0.00261
O28 0.00234 0.00039 -0.00507
S1 0.00069 0.01255 0.00694
S2 -0.00004 -0.02401 0.01796
S3 0.00338 0.01802 -0.02859
S4 0.00362 -0.02090 -0.04597
S5 -0.00207 0.00168 0.02570
S6 -0.00475 -0.01060 0.01099
S7 -0.00308 0.00212 0.00786
Ti1 -0.11575 -0.06298 -0.26200
Ti2 0.00381 -0.00600 -0.00311
Sn1 0.00171 -0.00186 0.02020
Sn2 -0.00119 -0.00815 -0.04016
Sn3 -0.00123 0.00016 -0.00038

O26 moved by 0.01500 0.00001 0.00000; energy -45360.824022
O1 -0.00010 -0.00052 -0.00085
O2 0.00355 0.00279 -0.01451
O3 0.00058 -0.00042 0.00574
O4 -0.00474 0.00098 0.01230
O5 0.00129 -0.00092 -0.00234
O6 -0.00070 -0.00218 -0.00214
O7 0.00252 -0.00279 0.00661
O8 0.00082 0.00088 0.00465
O9 -0.00054 0.00065 -0.00032
O10 0.00028 0.00024 -0.00064
O11 0.01537 0.01483 -0.00524
O12 -0.00031 -0.00009 -0.00004
O13 -0.00220 0.00220 -0.00170
O14 0.01623 -0.01570 -0.00669
O15 0.00025 0.00199 -0.00196
O16 0.00096 0.00144 -0.00171
O17 0.00311 -0.00105 -0.00598
O18 0.01909 0.01772 0.01731
O19 0.02529 -0.01111 0.01538
O20 0.00075 -0.00018 -0.00079
O21 -0.00718 0.00260 -0.00350
O22 0.00459 -0.00849 0.02150
O23 -0.00202 -0.00083 -0.00269
O24 -0.00029 0.00098 -0.00060
O25 -0.00042 0.00049 -0.00044
O26 -0.19805 -0.01116 0.11540
O27 -0.00086 0.00024 0.00064
O28 0.00069 -0.00064 -0.00026
S1 -0.00920 0.00696 -0.03229
S2 -0.00233 0.00035 0.00713
S3 -0.00026 -0.00406 0.00749
S4 -0.00108 -0.00041 0.00067
S5 0.00847 0.00338 -0.00072
S6 -0.01633 0.00333 -0.02385
S7 -0.00017 0.00078 -0.00070
Ti1 0.00102 -0.00252 0.00307
Ti2 0.03262 -0.00379 -0.00177
Sn1 0.10824 0.00351 -0.10728
Sn2 0.00120 -0.00108 -0.00077
Sn3 -0.00015 0.00162 0.00183

O26 moved by -0.01500 -0.00001 0.00000; energy -45360.824050
O1 -0.00227 0.00075 0.00057
O2 -0.00538 -0.00278 0.01338
O3 -0.00013 0.00033 -0.00586
O4 0.00366 -0.00159 -0.01130
O5 -0.00163 0.00113 0.00319
O6 -0.00012 0.00052 0.00123
O7 -0.00328 0.00295 -0.00569
O8 -0.00139 0.00104 -0.00171
O9 -0.00011 0.00049 0.00003
O10 0.00017 -0.00005 0.00083
O11 -0.01524 -0.01408 0.00618
O12 0.00207 -0.00037 0.00069
O13 0.00052 -0.00135 0.00271
O14 -0.01627 0.01458 0.00718
O15 -0.00138 -0.00069 0.00196
O16 -0.00324 -0.00212 0.00101
O17 -0.00317 0.00189 0.00614
O18 -0.02046 -0.01744 -0.01798
O19 -0.02461 0.01231 -0.01569
O20 0.00043 0.00020 -0.00025
O21 0.00822 -0.00279 0.00498
O22 -0.00472 0.00827 -0.01871
O23 0.00214 0.00025 0.00228
O24 -0.00036 0.00063 0.00017
O25 0.00012 -0.00008 -0.00002
O26 0.19175 0.01139 -0.10877
O27 -0.00061 0.00032 0.00043
O28 0.00104 -0.00050 -0.00061
S1 0.01021 -0.00739 0.03218
S2 0.00604 0.00040 -0.00549
S3 0.00529 0.00252 -0.00736
S4 -0.00032 -0.00073 -0.00088
S5 -0.01127 -0.00346 -0.00174
S6 0.01651 -0.00530 0.01971
S7 -0.00082 0.00084 0.00042
Ti1 0.00104 0.00212 -0.00270
Ti2 -0.03155 0.00365 0.00093
Sn1 -0.10107 -0.00385 0.10071
Sn2 0.00023 -0.00067 -0.00071
Sn3 -0.00003 -0.00131 -0.00148

O26 moved by -0.00124 0.01495 0.00000; energy -45360.824908
O1 -0.00221 0.00079 0.00094
O2 -0.00170 -0.00101 0.00473
O3 0.00192 0.00369 0.00074
O4 0.01466 0.00991 0.01757
O5 -0.00089 0.00020 0.00130
O6 0.00010 0.00055 0.00103
O7 -0.00272 -0.00290 -0.00039
O8 0.00116 0.00549 -0.00034
O9 -0.00060 0.00140 0.00003
O10 0.00038 0.00031 0.00051
O11 0.00917 0.00542 -0.01353
O12 0.00040 0.00015 -0.00048
O13 -0.00057 -0.00038 0.00063
O14 -0.00094 -0.00411 0.00890
O15 -0.00133 -0.00117 0.00186
O16 -0.00227 -0.00144 -0.00069
O17 -0.00338 0.00073 0.00702
O18 0.00834 0.00425 0.00145
O19 -0.00782 0.00769 -0.00649
O20 0.00099 0.00057 -0.00088
O21 -0.00202 0.00090 -0.00732
O22 -0.00706 -0.00002 -0.01672
O23 -0.00170 -0.00114 -0.00259
O24 -0.00034 0.00104 0.00015
O25 -0.00038 0.00032 -0.00104
O26 0.00527 -0.07853 -0.01087
O27 -0.00171 0.00246 0.00045
O28 0.00031 0.00014 -0.00026
S1 -0.00930 -0.00693 -0.00219
S2 0.00490 0.00091 -0.00526
S3 0.00456 0.00232 -0.00188
S4 -0.00134 -0.00129 -0.00141
S5 0.00636 0.00166 0.00300
S6 -0.00112 -0.01084 0.00742
S7 0.00088 -0.00280 -0.00018
Ti1 0.00220 0.00154 0.00185
Ti2 -0.01125 0.04633 0.01234
Sn1 -0.00060 0.02074 0.00026
Sn2 -0.00021 -0.00501 0.00095
Sn3 -0.00016 -0.00192 -0.00066

O26 moved by 0.00124 -0.01495 0.00000; energy -45360.824904
O1 -0.00016 -0.00055 -0.00122
O2 -0.00012 0.00101 -0.00573
O3 -0.00146 -0.00381 -0.00094
O4 -0.01524 -0.01032 -0.01627
O5 0.00054 0.00001 -0.00045
O6 -0.00092 -0.00219 -0.00193
O7 0.00206 0.00296 0.00148
O8 -0.00171 -0.00352 0.00322
O9 -0.00005 -0.00026 -0.00032
O10 0.00007 -0.00012 -0.00032
O11 -0.00931 -0.00464 0.01446
O12 0.00136 -0.00063 0.00113
O13 -0.00110 0.00121 0.00040
O14 0.00094 0.00281 -0.00858
O15 0.00019 0.00247 -0.00186
O16 -0.00002 0.00074 0.00000
O17 0.00333 0.00015 -0.00680
O18 -0.00993 -0.00458 -0.00236
O19 0.00840 -0.00584 0.00591
O20 0.00019 -0.00054 -0.00016
O21 0.00313 -0.00111 0.00868
O22 0.00709 0.00008 0.01939
O23 0.00179 0.00054 0.00220
O24 -0.00031 0.00057 -0.00058
O25 0.00008 0.00009 0.00058
O26 -0.00460 0.07892 0.00868
O27 0.00024 -0.00191 0.00062
O28 0.00142 -0.00127 -0.00062
S1 0.01008 0.00654 0.00248
S2 -0.00115 -0.00017 0.00685
S3 0.00054 -0.00382 0.00195
S4 -0.00006 0.00013 0.00121
S5 -0.00901 -0.00165 -0.00547
S6 0.00128 0.00881 -0.01119
S7 -0.00188 0.00442 -0.00009
Ti1 -0.00014 -0.00191 -0.00150
Ti2 0.01192 -0.04669 -0.01334
Sn1 0.00090 -0.02139 0.00186
Sn2 0.00162 0.00325 -0.00242
Sn3 -0.00002 0.00223 0.00101

O26 moved by -0.00153 -0.00379 0.01443; energy -45360.821870
O1 -0.00550 0.00387 0.00421
O2 -0.01515 -0.00916 0.05704
O3 0.00098 0.00251 -0.01347
O4 0.02101 0.02273 -0.01002
O5 -0.00614 0.00506 0.01230
O6 0.00192 0.00467 0.00659
O7 0.00821 -0.00399 0.00989
O8 -0.00271 -0.00485 -0.00948
O9 0.00149 0.00045 0.00356
O10 -0.00031 -0.00202 0.00563
O11 -0.03087 -0.02841 -0.00127
O12 0.00533 -0.00714 0.00229
O13 0.00467 -0.00746 0.01207
O14 -0.03160 0.02816 -0.00667
O15 -0.00384 -0.00516 0.01067
O16 -0.00916 -0.00762 0.00721
O17 -0.01118 0.00970 0.02368
O18 -0.02005 -0.02562 -0.04836
O19 -0.01371 0.02350 -0.04386
O20 -0.00093 0.00012 0.00227
O21 0.02003 -0.01664 0.02946
O22 0.03131 -0.02595 0.00184
O23 0.00704 0.00068 0.01909
O24 -0.00057 0.00086 0.00301
O25 0.00227 -0.00038 0.00621
O26 0.12757 0.01987 -0.48563
O27 0.00047 0.00051 -0.00031
O28 0.00180 -0.00042 -0.00148
S1 -0.00146 -0.01564 0.08018
S2 0.01265 -0.00166 -0.02644
S3 0.01849 0.01151 -0.03952
S4 0.00093 -0.00063 -0.00825
S5 -0.03115 0.01226 -0.02913
S6 0.00584 0.01131 0.07488
S7 -0.00177 0.00242 0.00382
Ti1 -0.00144 0.00864 -0.02151
Ti2 -0.01922 0.00615 0.28811
Sn1 -0.06626 -0.00849 0.09447
Sn2 0.00038 0.00128 -0.00365
Sn3 0.00068 -0.00499 -0.00946

O26 moved by 0.00153 0.00379 -0.01443; energy -45360.821999
O1 0.00315 -0.00363 -0.00446
O2 0.01307 0.00893 -0.05663
O3 -0.00051 -0.00257 0.01313
O4 -0.02177 -0.02314 0.01042
O5 0.00567 -0.00474 -0.01125
O6 -0.00274 -0.00634 -0.00750
O7 -0.00915 0.00404 -0.00883
O8 0.00211 0.00677 0.01220
O9 -0.00216 0.00068 -0.00389
O10 0.00076 0.00222 -0.00544
O11 0.03033 0.02863 0.00191
O12 -0.00364 0.00672 -0.00156
O13 -0.00626 0.00814 -0.01084
O14 0.03113 -0.02892 0.00648
O15 0.00270 0.00642 -0.01062
O16 0.00671 0.00679 -0.00782
O17 0.01114 -0.00901 -0.02362
O18 0.01821 0.02511 0.04726
O19 0.01404 -0.02129 0.04292
O20 0.00213 -0.00009 -0.00335
O21 -0.01914 0.01683 -0.02854
O22 -0.03083 0.02553 0.00036
O23 -0.00697 -0.00129 -0.01945
O24 -0.00006 0.00068 -0.00346
O25 -0.00260 0.00072 -0.00677
O26 -0.13386 -0.02168 0.46361
O27 -0.00195 0.00008 0.00141
O28 -0.00008 -0.00071 0.00065
S1 0.00244 0.01526 -0.07899
S2 -0.00892 0.00242 0.02797
S3 -0.01304 -0.01284 0.03902
S4 -0.00233 -0.00049 0.00814
S5 0.02872 -0.01222 0.02650
S6 -0.00548 -0.01355 -0.07737
S7 0.00080 -0.00083 -0.00416
Ti1 0.00350 -0.00883 0.02185
Ti2 0.01772 -0.00370 -0.26016
Sn1 0.07693 0.00769 -0.10118
Sn2 0.00105 -0.00301 0.00232
Sn3 -0.00084 0.00525 0.00970

O27 moved by 0.01500 0.00001 0.00000; energy -45360.821115
O1 -0.00033 0.00109 0.00026
O2 -0.00071 -0.00001 -0.00148
O3 0.00109 0.00201 -0.00045
O4 0.00005 -0.00020 0.00098
O5 -0.00034 -0.00016 -0.00024
O6 0.00041 0.00144 -0.00098
O7 -0.00121 -0.00141 0.00125
O8 0.00078 0.00016 0.00029
O9 -0.00102 0.00080 -0.00122
O10 0.00042 0.00022 -0.00050
O11 -0.00044 -0.00062 -0.00018
O12 -0.00021 -0.00166 -0.00048
O13 -0.00082 0.00023 -0.00016
O14 0.00018 -0.00033 0.00056
O15 -0.00019 0.00112 -0.00040
O16 -0.00133 -0.00064 -0.00076
O17 -0.00019 0.00105 0.00070
O18 -0.00027 -0.00025 0.00161
O19 0.00084 -0.00067 0.00009
O20 0.00125 0.00040 -0.00176
O21 0.00036 -0.00230 0.00084
O22 0.00091 -0.00146 0.00057
O23 -0.00040 -0.00101 -0.00149
O24 -0.00017 0.00027 -0.00088
O25 -0.00093 -0.00091 -0.00223
O26 0.00004 -0.00086 -0.00039
O27 -0.58994 0.44953 0.09261
O28 0.03038 -0.02220 -0.00956
S1 -0.00105 -0.00269 -0.00338
S2 0.00063 -0.00251 0.00037
S3 0.00240 -0.00029 0.00203
S4 -0.00120 -0.00048 0.00193
S5 0.00016 0.00592 0.00118
S6 -0.00049 0.00247 0.00056
S7 0.55721 -0.42962 -0.08166
Ti1 0.00140 0.00086 0.00275
Ti2 0.00008 0.00218 0.00085
Sn1 0.00023 0.00391 -0.00312
Sn2 0.00154 -0.00134 0.00290
Sn3 0.00091 -0.00202 -0.00107

O27 moved by -0.01500 -0.00001 0.00000; energy -45360.821314
O1 -0.00208 -0.00081 -0.00054
O2 -0.00119 -0.00005 0.00080
O3 -0.00064 -0.00212 0.00024
O4 -0.00089 -0.00038 -0.00005
O5 -0.00003 0.00037 0.00113
O6 -0.00121 -0.00306 0.00010
O7 0.00053 0.00146 -0.00015
O8 -0.00136 0.00177 0.00257
O9 0.00036 0.00035 0.00091
O10 0.00003 -0.00001 0.00066
O11 0.00034 0.00137 0.00089
O12 0.00193 0.00115 0.00112
O13 -0.00082 0.00054 0.00124
O14 -0.00023 -0.00084 -0.00037
O15 -0.00096 0.00017 0.00043
O16 -0.00102 -0.00011 0.00009
O17 0.00011 -0.00013 -0.00039
O18 -0.00152 -0.00019 -0.00261
O19 -0.00049 0.00263 -0.00077
O20 -0.00004 -0.00036 0.00069
O21 0.00073 0.00206 0.00067
O22 -0.00100 0.00138 0.00185
O23 0.00051 0.00040 0.00114
O24 -0.00048 0.00132 0.00043
O25 0.00061 0.00127 0.00171
O26 0.00029 0.00112 -0.00236
O27 0.55309 -0.41005 -0.08485
O28 -0.02770 0.01984 0.00827
S1 0.00189 0.00220 0.00375
S2 0.00318 0.00322 0.00115
S3 0.00284 -0.00111 -0.00214
S4 -0.00022 -0.00068 -0.00208
S5 -0.00281 -0.00583 -0.00373
S6 0.00075 -0.00438 -0.00412
S7 -0.52366 0.39356 0.07508
Ti1 0.00066 -0.00115 -0.00239
Ti2 0.00033 -0.00217 0.00059
Sn1 0.00144 -0.00456 0.00384
Sn2 -0.00012 -0.00042 -0.00428
Sn3 -0.00114 0.00226 0.00146

O27 moved by -0.00124 0.01495 0.00000; energy -45360.822278
O1 -0.00097 -0.00158 -0.00168
O2 -0.00132 0.00013 0.00137
O3 -0.00023 0.00187 -0.00186
O4 0.00051 0.00149 -0.00024
O5 -0.00049 0.00087 0.00151
O6 -0.00177 -0.00398 -0.00109
O7 0.00095 0.00351 -0.00068
O8 -0.00017 0.00058 0.00388
O9 0.00044 -0.00005 0.00104
O10 -0.00015 -0.00150 0.00180
O11 0.00055 0.00196 0.00183
O12 -0.00036 0.00588 0.00249
O13 -0.00090 0.00079 0.00119
O14 -0.00158 0.00141 -0.00064
O15 -0.00020 0.00151 -0.00178
O16 -0.00094 0.00002 0.00022
O17 0.00273 0.00263 -0.00426
O18 -0.00125 0.00138 -0.00166
O19 -0.00039 0.00313 0.00097
O20 -0.00025 -0.00053 0.00060
O21 -0.00051 0.00284 0.00039
O22 -0.00153 0.00157 0.00257
O23 0.00014 0.00161 0.00198
O24 -0.00042 0.00082 0.00001
O25 0.00030 0.00085 0.00095
O26 0.00013 0.00241 -0.00067
O27 0.45749 -0.38993 -0.04003
O28 0.00472 -0.01390 0.01003
S1 0.00100 -0.00438 0.00390
S2 0.00066 0.00335 0.00740
S3 0.00307 -0.00163 -0.00260
S4 0.00048 0.00053 -0.00142
S5 0.00043 -0.00924 -0.00264
S6 0.00102 -0.00418 -0.00833
S7 -0.46296 0.39987 0.02920
Ti1 -0.00001 -0.00180 -0.00172
Ti2 0.00083 -0.00542 -0.00167
Sn1 0.00007 -0.01018 0.00272
Sn2 0.00044 0.00099 -0.00385
Sn3 0.00044 0.00629 0.00073

O27 moved by 0.00124 -0.01495 0.00000; energy -45360.822172
O1 -0.00141 0.00183 0.00140
O2 -0.00058 -0.00019 -0.00201
O3 0.00070 -0.00199 0.00163
O4 -0.00133 -0.00205 0.00115
O5 0.00010 -0.00064 -0.00059
O6 0.00096 0.00234 0.00020
O7 -0.00161 -0.00341 0.00177
O8 -0.00037 0.00144 -0.00095
O9 -0.00109 0.00118 -0.00133
O10 0.00060 0.00168 -0.00160
O11 -0.00061 -0.00115 -0.00111
O12 0.00211 -0.00640 -0.00184
O13 -0.00075 -0.00001 -0.00010
O14 0.00151 -0.00256 0.00083
O15 -0.00094 -0.00022 0.00179
O16 -0.00141 -0.00076 -0.00087
O17 -0.00275 -0.00165 0.00449
O18 -0.00054 -0.00181 0.00064
O19 0.00074 -0.00112 -0.00167
O20 0.00143 0.00055 -0.00164
O21 0.00158 -0.00304 0.00111
O22 0.00140 -0.00159 -0.00013
O23 -0.00003 -0.00220 -0.00230
O24 -0.00023 0.00077 -0.00044
O25 -0.00061 -0.00047 -0.00144
O26 0.00019 -0.00213 -0.00210
O27 -0.49392 0.40683 0.04437
O28 -0.00338 0.01296 -0.01107
S1 -0.00017 0.00389 -0.00347
S2 0.00308 -0.00260 -0.00581
S3 0.00217 0.00020 0.00244
S4 -0.00189 -0.00167 0.00123
S5 -0.00309 0.00920 0.00005
S6 -0.00080 0.00211 0.00473
S7 0.49726 -0.41485 -0.03253
Ti1 0.00206 0.00148 0.00204
Ti2 -0.00041 0.00535 0.00309
Sn1 0.00160 0.00940 -0.00194
Sn2 0.00101 -0.00272 0.00240
Sn3 -0.00061 -0.00597 -0.00043

O27 moved by -0.00153 -0.00379 0.01443; energy -45360.824926
O1 -0.00031 -0.00074 0.00048
O2 -0.00161 0.00003 0.00251
O3 -0.00025 -0.00297 0.00134
O4 -0.00129 -0.00182 0.00090
O5 -0.00166 0.00241 0.00287
O6 -0.00073 -0.00205 -0.00026
O7 -0.00030 -0.00005 -0.00008
O8 0.00038 0.00360 0.00232
O9 0.00111 -0.00051 0.00293
O10 -0.00063 -0.00390 0.00481
O11 0.00036 0.00125 0.00016
O12 -0.00055 0.00022 -0.00132
O13 -0.00110 0.00121 0.00130
O14 0.00098 -0.00218 0.00058
O15 -0.00098 -0.00180 0.00200
O16 -0.00086 0.00036 0.00027
O17 -0.00093 -0.00232 0.00001
O18 -0.00077 -0.00186 -0.00158
O19 0.00004 0.00171 -0.00241
O20 -0.00129 -0.00111 0.00228
O21 -0.00008 -0.00025 -0.00017
O22 -0.00029 0.00072 0.00117
O23 0.00012 -0.00024 -0.00028
O24 -0.00054 0.00060 0.00088
O25 0.00142 0.00223 0.00358
O26 0.00029 -0.00040 -0.00256
O27 0.03679 0.01279 -0.07243
O28 -0.05241 0.05125 -0.01073
S1 0.00063 0.00497 -0.00044
S2 0.00121 0.00438 -0.00147
S3 0.00338 -0.00312 -0.00368
S4 0.00194 0.00190 -0.00540
S5 -0.00063 0.00004 -0.00013
S6 -0.00041 -0.00553 0.00076
S7 0.01751 -0.06323 0.08405
Ti1 0.00090 -0.00058 -0.00315
Ti2 0.00004 0.00112 -0.00041
Sn1 0.00121 0.00303 0.00528
Sn2 -0.00074 -0.00114 -0.00513
Sn3 0.00009 0.00197 -0.00889

O27 moved by 0.00153 0.00379 -0.01443; energy -45360.824909
O1 -0.00207 0.00097 -0.00074
O2 -0.00029 -0.00009 -0.00317
O3 0.00067 0.00280 -0.00154
O4 0.00045 0.00125 0.00001
O5 0.00129 -0.00219 -0.00196
O6 -0.00009 0.00039 -0.00061
O7 -0.00036 0.00013 0.00117
O8 -0.00092 -0.00163 0.00055
O9 -0.00175 0.00164 -0.00322
O10 0.00107 0.00412 -0.00463
O11 -0.00045 -0.00047 0.00055
O12 0.00229 -0.00068 0.00200
O13 -0.00054 -0.00044 -0.00021
O14 -0.00104 0.00102 -0.00040
O15 -0.00017 0.00306 -0.00195
O16 -0.00148 -0.00110 -0.00093
O17 0.00089 0.00328 0.00028
O18 -0.00103 0.00142 0.00055
O19 0.00031 0.00027 0.00171
O20 0.00246 0.00113 -0.00330
O21 0.00116 0.00005 0.00168
O22 0.00019 -0.00077 0.00126
O23 -0.00001 -0.00034 -0.00002
O24 -0.00011 0.00100 -0.00131
O25 -0.00170 -0.00182 -0.00402
O26 0.00003 0.00067 -0.00022
O27 -0.03318 -0.01651 0.07328
O28 0.05546 -0.05281 0.00943
S1 0.00023 -0.00544 0.00090
S2 0.00253 -0.00363 0.00300
S3 0.00185 0.00169 0.00354
S4 -0.00333 -0.00306 0.00519
S5 -0.00203 -0.00006 -0.00247
S6 0.00065 0.00354 -0.00434
S7 -0.02487 0.06956 -0.08383
Ti1 0.00114 0.00025 0.00343
Ti2 0.00037 -0.00115 0.00185
Sn1 0.00046 -0.00376 -0.00451
Sn2 0.00215 -0.00061 0.00372
Sn3 -0.00026 -0.00167 0.00927

O28 moved by 0.01500 0.00001 0.00000; energy -45360.823183
O1 -0.00064 0.00155 -0.00184
O2 -0.00059 -0.00013 -0.00164
O3 0.00030 0.00103 -0.00005
O4 -0.00042 -0.00014 0.00075
O5 0.00039 -0.00104 -0.00094
O6 0.00044 0.00123 -0.00045
O7 -0.00094 -0.00001 0.00086
O8 -0.00038 -0.00054 0.00091
O9 -0.00091 0.00074 -0.00114
O10 -0.00002 0.00000 -0.00037
O11 -0.00024 -0.00073 0.00012
O12 0.00257 0.00239 0.00033
O13 -0.00066 0.00019 0.00015
O14 0.00012 -0.00043 0.00038
O15 -0.00048 0.00206 -0.00084
O16 -0.00134 -0.00074 -0.00066
O17 -0.00059 0.00121 0.00103
O18 -0.00075 -0.00003 0.00094
O19 0.00052 0.00002 0.00086
O20 0.00123 0.00036 -0.00171
O21 0.00019 -0.00139 0.00065
O22 0.00056 -0.00103 0.00099
O23 -0.00046 -0.00057 -0.00093
O24 -0.00016 0.00036 -0.00093
O25 -0.00092 -0.00081 -0.00213
O26 -0.00001 -0.00044 -0.00059
O27 0.02785 0.00697 -0.04957
O28 -0.30853 0.00109 0.38736
S1 0.00013 -0.00189 -0.00213
S2 0.00394 -0.00368 0.00171
S3 0.00224 0.00024 0.00153
S4 -0.00131 -0.00045 0.00217
S5 0.00251 -0.00019 -0.00080
S6 -0.00035 0.00250 -0.00201
S7 0.27386 -0.00991 -0.33684
Ti1 0.00110 0.00023 0.00235
Ti2 0.00012 0.00137 0.00108
Sn1 0.00054 0.00137 -0.00244
Sn2 0.00132 -0.00120 0.00244
Sn3 -0.00023 0.00048 0.00137

O28 moved by -0.01500 -0.00001 0.00000; energy -45360.823125
O1 -0.00176 -0.00121 0.00156
O2 -0.00130 0.00008 0.00094
O3 0.00016 -0.00115 -0.00018
O4 -0.00041 -0.00042 0.00016
O5 -0.00075 0.00123 0.00181
O6 -0.00123 -0.00285 -0.00039
O7 0.00027 0.00008 0.00025
O8 -0.00018 0.00251 0.00194
O9 0.00025 0.00041 0.00082
O10 0.00047 0.00026 0.00049
O11 0.00015 0.00151 0.00059
O12 -0.00082 -0.00295 0.00036
O13 -0.00098 0.00058 0.00093
O14 -0.00019 -0.00072 -0.00020
O15 -0.00068 -0.00077 0.00088
O16 -0.00101 -0.00001 -0.00001
O17 0.00050 -0.00030 -0.00068
O18 -0.00105 -0.00041 -0.00195
O19 -0.00017 0.00196 -0.00156
O20 -0.00003 -0.00033 0.00064
O21 0.00091 0.00118 0.00087
O22 -0.00066 0.00098 0.00143
O23 0.00057 -0.00002 0.00062
O24 -0.00048 0.00124 0.00049
O25 0.00061 0.00119 0.00164
O26 0.00034 0.00071 -0.00220
O27 -0.03022 -0.00594 0.05295
O28 0.31658 -0.00188 -0.40997
S1 0.00072 0.00139 0.00257
S2 -0.00008 0.00436 -0.00023
S3 0.00299 -0.00163 -0.00163
S4 -0.00012 -0.00075 -0.00231
S5 -0.00518 0.00019 -0.00183
S6 0.00058 -0.00450 -0.00156
S7 -0.28021 0.01085 0.35606
Ti1 0.00095 -0.00054 -0.00203
Ti2 0.00029 -0.00141 0.00040
Sn1 0.00114 -0.00207 0.00318
Sn2 0.00011 -0.00055 -0.00383
Sn3 -0.00011 -0.00027 -0.00107

O28 moved by -0.00124 0.01495 0.00000; energy -45360.825073
O1 -0.00039 0.00188 -0.00221
O2 -0.00075 -0.00002 -0.00111
O3 0.00008 0.00059 -0.00073
O4 -0.00006 0.00047 -0.00001
O5 0.00039 -0.00073 -0.00015
O6 -0.00092 0.00280 -0.00358
O7 0.00061 0.00273 0.00008
O8 -0.00096 -0.00054 0.00137
O9 -0.00070 0.00078 -0.00104
O10 0.00043 0.00084 -0.00111
O11 -0.00006 0.00021 0.00077
O12 0.00231 0.00557 0.00274
O13 -0.00082 0.00038 0.00055
O14 -0.00068 0.00024 -0.00037
O15 0.00005 0.00370 -0.00178
O16 -0.00106 -0.00040 -0.00037
O17 -0.00013 0.00450 0.00074
O18 -0.00089 0.00036 -0.00097
O19 0.00017 0.00118 0.00109
O20 0.00103 0.00036 -0.00152
O21 0.00044 0.00330 0.00087
O22 -0.00027 -0.00002 0.00156
O23 0.00029 0.00086 0.00182
O24 -0.00040 0.00116 -0.00077
O25 -0.00056 -0.00014 -0.00124
O26 0.00010 0.00088 -0.00112
O27 -0.02460 -0.01561 0.05257
O28 0.02628 -0.05417 0.02516
S1 0.00061 -0.00223 0.00201
S2 0.00122 -0.00730 0.00358
S3 0.00232 -0.00005 0.00041
S4 -0.00100 -0.00128 0.00221
S5 -0.00065 -0.00698 -0.00438
S6 0.00058 0.00019 -0.00476
S7 -0.00499 0.06265 -0.07660
Ti1 0.00030 -0.00185 0.00068
Ti2 0.00039 -0.00150 0.00102
Sn1 0.00055 -0.00630 -0.00075
Sn2 0.00087 -0.00065 0.00115
Sn3 0.00088 0.00418 0.00414

O28 moved by 0.00124 -0.01495 0.00000; energy -45360.825097
O1 -0.00197 -0.00159 0.00190
O2 -0.00114 -0.00003 0.00043
O3 0.00038 -0.00070 0.00050
O4 -0.00077 -0.00103 0.00093
O5 -0.00078 0.00095 0.00104
O6 0.00011 -0.00439 0.00261
O7 -0.00128 -0.00266 0.00103
O8 0.00042 0.00252 0.00150
O9 0.00004 0.00036 0.00074
O10 0.00002 -0.00065 0.00130
O11 -0.00001 0.00057 -0.00006
O12 -0.00063 -0.00610 -0.00208
O13 -0.00083 0.00040 0.00053
O14 0.00062 -0.00140 0.00055
O15 -0.00119 -0.00240 0.00180
O16 -0.00129 -0.00034 -0.00030
O17 0.00005 -0.00349 -0.00045
O18 -0.00090 -0.00079 -0.00002
O19 0.00019 0.00079 -0.00178
O20 0.00016 -0.00033 0.00046
O21 0.00061 -0.00359 0.00063
O22 0.00017 -0.00003 0.00086
O23 -0.00019 -0.00145 -0.00215
O24 -0.00024 0.00042 0.00033
O25 0.00025 0.00052 0.00074
O26 0.00022 -0.00062 -0.00164
O27 0.02208 0.01579 -0.05128
O28 -0.02844 0.05176 -0.01965
S1 0.00023 0.00172 -0.00161
S2 0.00252 0.00800 -0.00199
S3 0.00291 -0.00137 -0.00052
S4 -0.00040 0.00014 -0.00236
S5 -0.00197 0.00701 0.00181
S6 -0.00037 -0.00218 0.00118
S7 0.00901 -0.05940 0.06978
Ti1 0.00174 0.00153 -0.00033
Ti2 0.00003 0.00147 0.00042
Sn1 0.00112 0.00559 0.00142
Sn2 0.00057 -0.00110 -0.00254
Sn3 -0.00106 -0.00389 -0.00377

O28 moved by -0.00153 -0.00379 0.01443; energy -45360.820140
O1 -0.00088 -0.00523 -0.00020
O2 -0.00243 -0.00006 0.00604
O3 -0.00050 -0.00350 0.00161
O4 -0.00137 -0.00251 0.00136
O5 -0.00219 0.00417 0.00496
O6 -0.00221 -0.01251 0.00242
O7 0.00044 0.00073 -0.00122
O8 0.00008 0.00432 0.00311
O9 0.00189 -0.00112 0.00496
O10 -0.00101 -0.00605 0.00793
O11 0.00075 0.00214 0.00090
O12 0.00134 -0.00066 -0.00371
O13 -0.00124 0.00174 0.00230
O14 0.00126 -0.00278 0.00093
O15 -0.00165 -0.00464 0.00199
O16 -0.00072 0.00097 0.00098
O17 0.00194 -0.00318 -0.00568
O18 -0.00103 -0.00241 -0.00260
O19 -0.00034 0.00286 -0.00253
O20 -0.00220 -0.00183 0.00405
O21 0.00018 0.00092 -0.00099
O22 -0.00109 0.00173 0.00198
O23 0.00053 -0.00069 -0.00157
O24 -0.00045 0.00017 0.00170
O25 0.00228 0.00305 0.00583
O26 0.00037 0.00020 -0.00257
O27 -0.00685 0.01308 -0.01520
O28 0.43736 0.06725 -0.68802
S1 0.00084 0.00788 -0.00083
S2 0.00244 0.01687 0.00583
S3 0.00462 -0.00541 -0.00866
S4 0.00253 0.00400 -0.00961
S5 -0.00403 -0.00110 0.00139
S6 -0.00018 -0.00791 -0.00185
S7 -0.42617 -0.07793 0.70514
Ti1 0.00109 -0.00042 -0.00522
Ti2 0.00022 0.00062 -0.00351
Sn1 0.00159 0.00100 0.01011
Sn2 -0.00095 -0.00071 -0.01100
Sn3 -0.00428 0.00697 -0.01060

O28 moved by 0.00153 0.00379 -0.01443; energy -45360.820430
O1 -0.00147 0.00552 -0.00006
O2 0.00054 0.00001 -0.00672
O3 0.00094 0.00335 -0.00185
O4 0.00054 0.00192 -0.00045
O5 0.00181 -0.00396 -0.00407
O6 0.00140 0.01113 -0.00343
O7 -0.00109 -0.00061 0.00231
O8 -0.00063 -0.00234 -0.00027
O9 -0.00255 0.00226 -0.00525
O10 0.00145 0.00626 -0.00775
O11 -0.00084 -0.00136 -0.00020
O12 0.00041 0.00029 0.00441
O13 -0.00040 -0.00097 -0.00121
O14 -0.00132 0.00161 -0.00075
O15 0.00052 0.00596 -0.00194
O16 -0.00162 -0.00171 -0.00164
O17 -0.00202 0.00413 0.00603
O18 -0.00078 0.00196 0.00153
O19 0.00070 -0.00088 0.00180
O20 0.00338 0.00185 -0.00510
O21 0.00090 -0.00107 0.00250
O22 0.00099 -0.00179 0.00043
O23 -0.00041 0.00013 0.00131
O24 -0.00020 0.00143 -0.00212
O25 -0.00256 -0.00264 -0.00627
O26 -0.00004 0.00006 -0.00024
O27 0.00558 -0.01223 0.01555
O28 -0.39404 -0.06610 0.63423
S1 0.00001 -0.00829 0.00132
S2 0.00123 -0.01625 -0.00443
S3 0.00061 0.00401 0.00853
S4 -0.00392 -0.00517 0.00942
S5 0.00139 0.00096 -0.00406
S6 0.00042 0.00592 -0.00167
S7 0.38330 0.07672 -0.65163
Ti1 0.00094 0.00008 0.00549
Ti2 0.00019 -0.00062 0.00498
Sn1 0.00007 -0.00175 -0.00930
Sn2 0.00237 -0.00106 0.00952
Sn3 0.00420 -0.00674 0.01103

S1 moved by 0.01500 0.00001 0.00000; energy -45360.818503
O1 -0.00118 0.00003 -0.00010
O2 -0.00921 0.00033 0.00070
O3 0.14395 0.19353 0.01102
O4 0.33024 0.01541 -0.14089
O5 -0.00051 0.00035 0.00040
O6 -0.00041 -0.00088 -0.00051
O7 0.00001 -0.00079 -0.00173
O8 -0.00048 -0.00280 0.00040
O9 0.00283 0.00323 -0.00060
O10 0.00115 0.00084 0.00069
O11 -0.00954 -0.00014 0.00082
O12 0.00153 0.00062 -0.00028
O13 -0.00098 0.00086 -0.00010
O14 0.19524 -0.11384 0.12586
O15 -0.00057 0.00066 -0.00006
O16 -0.00272 -0.00127 0.00016
O17 0.00007 0.00018 -0.00011
O18 0.08848 0.01682 0.02782
O19 0.00057 0.00102 0.00005
O20 0.00264 -0.00158 -0.00230
O21 0.00221 -0.00013 0.00147
O22 0.00356 -0.00388 0.00009
O23 0.00027 0.00003 -0.00015
O24 0.00035 0.00119 0.00045
O25 -0.00022 -0.00006 -0.00067
O26 -0.00944 -0.01033 -0.00774
O27 -0.00219 0.00072 0.00073
O28 0.00056 -0.00041 0.00005
S1 -0.92817 -0.14573 -0.02264
S2 0.00188 0.00050 0.00099
S3 0.00323 -0.00228 0.00121
S4 -0.00751 -0.00120 -0.00135
S5 -0.00240 -0.00130 -0.00031
S6 -0.00636 -0.00377 -0.00044
S7 0.00201 -0.00004 -0.00096
Ti1 0.00138 -0.00039 0.00039
Ti2 0.19133 0.04565 -0.00574
Sn1 0.00068 0.00645 0.01079
Sn2 0.00809 0.00188 0.00316
Sn3 -0.00033 0.00052 -0.00060

S1 moved by -0.01500 -0.00001 0.00000; energy -45360.818339
O1 -0.00119 0.00020 -0.00019
O2 0.00725 -0.00044 -0.00083
O3 -0.14717 -0.19402 -0.01089
O4 -0.37228 -0.02810 0.16535
O5 0.00008 -0.00007 0.00058
O6 -0.00042 -0.00079 -0.00041
O7 -0.00057 0.00093 0.00271
O8 -0.00020 0.00449 0.00246
O9 -0.00353 -0.00218 0.00022
O10 -0.00070 -0.00063 -0.00058
O11 0.00926 0.00046 -0.00020
O12 0.00021 -0.00103 0.00097
O13 -0.00063 -0.00014 0.00125
O14 -0.18094 0.09665 -0.11289
O15 -0.00056 0.00062 0.00006
O16 0.00029 0.00047 -0.00077
O17 -0.00010 0.00070 0.00029
O18 -0.08990 -0.01595 -0.02397
O19 -0.00019 0.00083 -0.00077
O20 -0.00144 0.00157 0.00122
O21 -0.00120 0.00000 -0.00005
O22 -0.00320 0.00358 0.00224
O23 -0.00018 -0.00061 -0.00024
O24 -0.00097 0.00029 -0.00097
O25 -0.00016 0.00031 0.00003
O26 0.00996 0.01073 0.00389
O27 0.00075 -0.00020 0.00038
O28 0.00117 -0.00074 -0.00085
S1 0.95924 0.17322 -0.01917
S2 0.00183 0.00028 0.00070
S3 0.00218 0.00089 -0.00166
S4 0.00615 0.00012 0.00144
S5 -0.00021 0.00115 -0.00222
S6 0.00671 0.00217 -0.00292
S7 -0.00302 0.00174 0.00056
Ti1 0.00067 0.00024 0.00001
Ti2 -0.19146 -0.04571 0.00861
Sn1 0.00090 -0.00744 -0.00982
Sn2 -0.00660 -0.00327 -0.00453
Sn3 0.00017 -0.00026 0.00095

S1 moved by -0.00124 0.01495 0.00000; energy -45360.814530
O1 -0.00008 -0.00128 -0.00143
O2 -0.00341 -0.00810 0.02378
O3 0.18300 0.87419 0.03661
O4 0.07973 0.14640 -0.03046
O5 -0.00275 0.00238 0.00670
O6 -0.00133 -0.00328 -0.00296
O7 -0.00207 0.00256 -0.00219
O8 -0.00526 -0.02384 0.00320
O9 0.00025 -0.00006 -0.01538
O10 0.00116 0.00613 -0.00700
O11 -0.00014 -0.01950 -0.00109
O12 0.00209 0.00671 -0.00136
O13 0.00373 -0.00581 0.00570
O14 -0.13992 0.23869 -0.11799
O15 0.00033 0.00060 -0.00286
O16 -0.00742 -0.00739 0.00376
O17 0.00212 -0.00358 -0.00765
O18 0.00915 0.15202 0.12956
O19 0.00143 -0.01128 0.00005
O20 0.00144 0.00032 -0.00771
O21 -0.00545 0.00279 -0.00539
O22 0.01392 -0.02510 -0.00368
O23 -0.00232 -0.00072 -0.00540
O24 0.00087 -0.00665 -0.00718
O25 -0.00720 -0.01331 -0.01783
O26 0.00812 -0.00519 -0.01801
O27 -0.00307 -0.00409 0.00453
O28 -0.00075 -0.00269 0.00718
S1 -0.10377 -1.48903 -0.03870
S2 -0.00118 0.00442 0.00982
S3 0.01053 0.00885 -0.02605
S4 0.00113 -0.00219 0.02876
S5 0.00393 -0.00888 0.00812
S6 -0.00291 0.05771 0.00662
S7 0.00305 0.00592 -0.01422
Ti1 0.00278 0.01564 0.00858
Ti2 -0.06318 0.06754 -0.01606
Sn1 0.00219 0.02090 0.04577
Sn2 0.01964 0.03020 0.02330
Sn3 0.00159 -0.00198 -0.00148

S1 moved by 0.00124 -0.01495 0.00000; energy -45360.814921
O1 -0.00228 0.00151 0.00116
O2 0.00146 0.00799 -0.02420
O3 -0.15501 -0.78745 -0.03179
O4 -0.07734 -0.14371 0.03018
O5 0.00234 -0.00212 -0.00576
O6 0.00050 0.00162 0.00205
O7 0.00147 -0.00250 0.00323
O8 0.00465 0.02552 -0.00036
O9 -0.00091 0.00115 0.01483
O10 -0.00070 -0.00590 0.00711
O11 -0.00010 0.02011 0.00179
O12 -0.00036 -0.00711 0.00203
O13 -0.00537 0.00657 -0.00459
O14 0.15692 -0.25101 0.13028
O15 -0.00146 0.00066 0.00288
O16 0.00503 0.00662 -0.00442
O17 -0.00217 0.00445 0.00787
O18 -0.01058 -0.14969 -0.13148
O19 -0.00100 0.01317 -0.00067
O20 -0.00028 -0.00030 0.00664
O21 0.00637 -0.00293 0.00675
O22 -0.01363 0.02486 0.00607
O23 0.00238 0.00012 0.00500
O24 -0.00150 0.00816 0.00667
O25 0.00688 0.01367 0.01732
O26 -0.00782 0.00534 0.01476
O27 0.00156 0.00466 -0.00343
O28 0.00248 0.00156 -0.00803
S1 0.05684 1.40777 0.02452
S2 0.00489 -0.00364 -0.00820
S3 -0.00520 -0.01027 0.02580
S4 -0.00244 0.00104 -0.02861
S5 -0.00644 0.00883 -0.01061
S6 0.00326 -0.05966 -0.01012
S7 -0.00402 -0.00436 0.01392
Ti1 -0.00072 -0.01586 -0.00817
Ti2 0.06341 -0.06751 0.01795
Sn1 -0.00098 -0.02166 -0.04539
Sn2 -0.01837 -0.03198 -0.02485
Sn3 -0.00175 0.00225 0.00181

S1 moved by -0.00153 -0.00379 0.01443; energy -45360.817875
O1 -0.00042 -0.00134 -0.00294
O2 0.00410 0.00678 -0.01884
O3 -0.04900 -0.20148 0.09380
O4 -0.22443 -0.05582 0.20970
O5 0.00221 -0.00150 -0.00807
O6 -0.00160 -0.00219 -0.00403
O7 0.01103 -0.00060 -0.01541
O8 0.00109 0.01078 0.01108
O9 -0.00211 -0.00352 -0.00186
O10 0.00031 0.00172 -0.00848
O11 0.00847 0.02009 0.01182
O12 0.00371 0.00061 -0.01031
O13 -0.00482 0.00505 -0.00710
O14 0.11605 -0.13482 0.19584
O15 0.00078 0.00296 -0.00631
O16 0.00352 0.00502 -0.00669
O17 0.00107 -0.00343 -0.00455
O18 -0.00622 0.04658 0.39526
O19 0.00208 -0.01589 0.02643
O20 0.00179 -0.00360 -0.00239
O21 -0.00837 -0.00288 -0.00787
O22 -0.01983 0.02679 0.01584
O23 -0.00417 -0.00330 -0.02226
O24 0.00152 -0.00378 -0.00528
O25 -0.00147 0.00115 -0.00344
O26 -0.03172 -0.00192 0.07828
O27 -0.00340 0.00458 -0.00066
O28 -0.00094 0.00150 -0.00331
S1 0.13979 0.37106 -0.94056
S2 0.00076 0.00274 0.01387
S3 -0.00200 -0.01112 0.02876
S4 -0.00260 0.00729 0.01432
S5 -0.00203 0.00035 0.03026
S6 0.00281 -0.02374 -0.05572
S7 0.00315 -0.00911 0.00247
Ti1 0.00265 -0.00229 0.01958
Ti2 0.01874 -0.11633 -0.04546
Sn1 0.04553 0.08526 0.02778
Sn2 -0.00504 0.00052 -0.00845
Sn3 -0.00098 -0.00214 0.01486

S1 moved by 0.00153 0.00379 -0.01443; energy -45360.817760
O1 -0.00194 0.00155 0.00266
O2 -0.00606 -0.00677 0.01840
O3 0.04878 0.19895 -0.09133
O4 0.20671 0.05199 -0.20401
O5 -0.00265 0.00180 0.00902
O6 0.00077 0.00050 0.00312
O7 -0.01137 0.00085 0.01622
O8 -0.00172 -0.00903 -0.00826
O9 0.00147 0.00458 0.00162
O10 0.00012 -0.00161 0.00866
O11 -0.00868 -0.01956 -0.01117
O12 -0.00213 -0.00090 0.01120
O13 0.00317 -0.00425 0.00821
O14 -0.10521 0.12455 -0.19143
O15 -0.00192 -0.00170 0.00634
O16 -0.00587 -0.00574 0.00603
O17 -0.00111 0.00432 0.00476
O18 0.00184 -0.06249 -0.43899
O19 -0.00160 0.01763 -0.02709
O20 -0.00062 0.00356 0.00139
O21 0.00920 0.00291 0.00914
O22 0.02005 -0.02710 -0.01344
O23 0.00423 0.00279 0.02188
O24 -0.00214 0.00530 0.00483
O25 0.00119 -0.00074 0.00303
O26 0.03199 0.00246 -0.08151
O27 0.00193 -0.00407 0.00175
O28 0.00269 -0.00265 0.00247
S1 -0.12945 -0.34034 0.97288
S2 0.00293 -0.00192 -0.01221
S3 0.00732 0.00960 -0.02899
S4 0.00123 -0.00825 -0.01445
S5 -0.00038 -0.00087 -0.03290
S6 -0.00250 0.02200 0.05232
S7 -0.00413 0.01080 -0.00277
Ti1 -0.00062 0.00199 -0.01928
Ti2 -0.01858 0.11642 0.04720
Sn1 -0.04416 -0.08676 -0.02757
Sn2 0.00640 -0.00225 0.00681
Sn3 0.00082 0.00246 -0.01456

S2 moved by 0.01500 0.00001 0.00000; energy -45360.816690
O1 0.59607 -0.15342 0.11135
O2 -0.00268 0.00018 0.00764
O3 0.00046 0.00135 0.00025
O4 0.00012 0.00095 0.00109
O5 -0.00597 0.00407 0.00698
O6 0.24621 0.18233 0.12326
O7 0.00686 0.00173 -0.00684
O8 -0.00112 -0.00187 0.00267
O9 0.00020 -0.00045 0.00390
O10 -0.00576 -0.00142 0.01308
O11 0.00121 -0.00049 0.00329
O12 -0.00270 0.00340 -0.00129
O13 -0.00015 -0.00141 0.00253
O14 -0.00080 0.00049 0.00089
O15 0.09935 -0.00087 -0.00973
O16 -0.00052 -0.00029 0.00065
O17 0.16230 -0.01791 -0.11184
O18 -0.00047 0.00089 0.00055
O19 0.00482 -0.00417 0.01272
O20 -0.00543 0.00058 -0.00184
O21 -0.01106 0.01131 -0.00459
O22 -0.00025 -0.00045 0.00275
O23 -0.00239 -0.00064 -0.00423
O24 -0.00425 -0.00015 0.00524
O25 -0.00077 -0.00007 0.00161
O26 -0.00407 0.00283 0.01012
O27 -0.00203 -0.00101 -0.00063
O28 0.00288 -0.00106 0.00031
S1 0.00045 -0.00327 -0.00169
S2 -1.18565 0.02463 -0.08129
S3 0.00242 -0.00291 -0.00655
S4 0.01764 0.00345 -0.01186
S5 0.02085 -0.00269 0.00564
S6 0.00203 0.00372 -0.00896
S7 -0.00128 0.00260 0.00084
Ti1 0.00498 0.01107 -0.00755
Ti2 0.00076 -0.00175 -0.01058
Sn1 -0.01644 -0.03005 -0.02067
Sn2 -0.00058 -0.00047 -0.00332
Sn3 0.08476 -0.02875 -0.02395

S2 moved by -0.01500 -0.00001 0.00000; energy -45360.816907
O1 -0.53474 0.12799 -0.09707
O2 0.00081 -0.00025 -0.00837
O3 0.00000 -0.00149 -0.00048
O4 -0.00094 -0.00152 -0.00018
O5 0.00564 -0.00396 -0.00619
O6 -0.25439 -0.19956 -0.13371
O7 -0.00751 -0.00198 0.00784
O8 0.00055 0.00383 0.00019
O9 -0.00081 0.00163 -0.00412
O10 0.00618 0.00178 -0.01299
O11 -0.00129 0.00126 -0.00258
O12 0.00442 -0.00402 0.00195
O13 -0.00149 0.00217 -0.00144
O14 0.00073 -0.00164 -0.00071
O15 -0.10018 -0.00240 0.01275
O16 -0.00181 -0.00049 -0.00131
O17 -0.16426 0.02044 0.11981
O18 -0.00133 -0.00136 -0.00163
O19 -0.00439 0.00610 -0.01340
O20 0.00658 -0.00053 0.00084
O21 0.01204 -0.01148 0.00602
O22 0.00016 0.00038 -0.00034
O23 0.00252 -0.00006 0.00394
O24 0.00368 0.00171 -0.00547
O25 0.00047 0.00043 -0.00214
O26 0.00431 -0.00253 -0.01281
O27 0.00053 0.00162 0.00171
O28 -0.00114 -0.00007 -0.00114
S1 0.00040 0.00281 0.00215
S2 1.13472 0.02099 0.06705
S3 0.00280 0.00159 0.00644
S4 -0.01900 -0.00488 0.01132
S5 -0.02333 0.00319 -0.00827
S6 -0.00179 -0.00572 0.00546
S7 0.00034 -0.00103 -0.00111
Ti1 -0.00325 -0.01116 0.00769
Ti2 -0.00034 0.00173 0.01206
Sn1 0.01802 0.02958 0.02189
Sn2 0.00201 -0.00123 0.00185
Sn3 -0.08491 0.02814 0.02446

S2 moved by -0.00124 0.01495 0.00000; energy -45360.816610
O1 -0.22702 0.19032 -0.04329
O2 0.00010 -0.00714 -0.00032
O3 0.00040 -0.00188 -0.00005
O4 -0.00062 -0.00155 -0.00043
O5 0.00930 -0.02299 -0.01317
O6 0.15744 0.31774 0.13875
O7 -0.00371 -0.00481 -0.00555
O8 0.00045 0.00420 0.00272
O9 -0.00469 0.01132 -0.00630
O10 0.00457 0.02243 -0.02884
O11 0.00039 0.00175 0.00054
O12 0.00438 -0.01914 -0.00378
O13 0.00991 -0.01924 0.00521
O14 0.00070 -0.00196 -0.00059
O15 -0.02318 0.42719 -0.21384
O16 -0.01411 -0.01718 0.00045
O17 -0.04767 0.13007 0.09417
O18 -0.00114 -0.00285 -0.00478
O19 -0.00117 0.00368 -0.00334
O20 0.00328 0.01348 -0.00950
O21 0.00288 -0.00473 -0.00689
O22 -0.00075 0.00057 0.00250
O23 -0.00489 -0.01472 -0.01149
O24 -0.01603 0.03612 0.01272
O25 0.00475 0.00635 0.02690
O26 0.00046 0.00047 -0.00429
O27 -0.00345 0.00310 0.00519
O28 -0.00325 -0.00845 0.01400
S1 0.00053 0.00407 0.00390
S2 0.10480 -1.18400 0.03787
S3 -0.00704 0.04101 0.00402
S4 -0.00337 -0.06613 0.01948
S5 -0.00664 0.03449 0.02118
S6 -0.00021 -0.00697 -0.00364
S7 0.00860 0.00428 -0.01354
Ti1 0.05020 0.05662 -0.07021
Ti2 -0.00049 0.00233 0.00251
Sn1 -0.00299 0.01146 0.04372
Sn2 -0.00260 -0.01389 -0.00832
Sn3 0.01189 0.07460 0.01630

S2 moved by 0.00124 -0.01495 0.00000; energy -45360.816701
O1 0.23355 -0.18914 0.04486
O2 -0.00199 0.00715 -0.00030
O3 0.00004 0.00174 -0.00021
O4 -0.00020 0.00098 0.00133
O5 -0.00979 0.02352 0.01430
O6 -0.17755 -0.33835 -0.15473
O7 0.00306 0.00494 0.00648
O8 -0.00101 -0.00226 0.00011
O9 0.00408 -0.01022 0.00604
O10 -0.00430 -0.02243 0.02906
O11 -0.00045 -0.00096 0.00019
O12 -0.00262 0.01872 0.00446
O13 -0.01165 0.02015 -0.00402
O14 -0.00078 0.00082 0.00076
O15 0.02319 -0.38781 0.18391
O16 0.01206 0.01670 -0.00110
O17 0.04689 -0.13035 -0.09359
O18 -0.00066 0.00239 0.00367
O19 0.00158 -0.00174 0.00273
O20 -0.00208 -0.01351 0.00849
O21 -0.00175 0.00453 0.00827
O22 0.00064 -0.00062 -0.00008
O23 0.00503 0.01410 0.01130
O24 0.01539 -0.03463 -0.01305
O25 -0.00524 -0.00615 -0.02785
O26 -0.00019 -0.00015 0.00154
O27 0.00206 -0.00259 -0.00414
O28 0.00510 0.00743 -0.01514
S1 0.00031 -0.00452 -0.00339
S2 -0.09100 1.16604 0.00650
S3 0.01227 -0.04283 -0.00438
S4 0.00200 0.06509 -0.01971
S5 0.00399 -0.03432 -0.02377
S6 0.00046 0.00503 0.00008
S7 -0.00977 -0.00264 0.01350
Ti1 -0.04844 -0.05698 0.07046
Ti2 0.00093 -0.00241 -0.00106
Sn1 0.00465 -0.01243 -0.04221
Sn2 0.00406 0.01229 0.00698
Sn3 -0.01188 -0.07452 -0.01635

S2 moved by -0.00153 -0.00379 0.01443; energy -45360.818034
O1 0.07020 -0.04692 0.12902
O2 0.00294 0.00572 -0.02254
O3 -0.00145 -0.00473 -0.00466
O4 -0.00037 -0.00323 -0.00366
O5 -0.00314 0.00626 0.00182
O6 0.03041 0.02835 0.13483
O7 -0.01677 -0.02559 0.02027
O8 0.00322 0.00924 -0.00762
O9 -0.00560 -0.00270 -0.01086
O10 0.00168 -0.01070 0.00893
O11 -0.00429 0.00320 -0.00875
O12 0.00468 -0.00516 0.00995
O13 -0.01090 0.01680 -0.00656
O14 0.00061 -0.00240 -0.00416
O15 -0.00506 -0.28679 0.27798
O16 0.00887 0.01102 -0.00354
O17 -0.14926 0.02694 0.32405
O18 -0.00173 -0.00550 -0.01047
O19 -0.00439 0.00956 -0.03169
O20 0.00277 -0.00404 -0.01062
O21 0.01667 -0.02206 0.01850
O22 0.00312 -0.00007 -0.00804
O23 0.01134 0.01041 0.03618
O24 0.00692 -0.01308 -0.01508
O25 -0.00610 -0.00313 -0.02572
O26 0.00663 -0.00562 -0.02996
O27 -0.00026 0.00612 -0.00112
O28 0.00262 0.00433 0.00174
S1 0.00052 0.00774 0.01487
S2 0.05881 0.28314 -0.95476
S3 0.00292 -0.02151 0.01945
S4 0.00228 0.03144 0.02456
S5 -0.01635 0.01867 -0.06505
S6 -0.00123 -0.01448 0.03371
S7 -0.00264 -0.00918 0.00421
Ti1 -0.03899 -0.06987 0.05634
Ti2 -0.00145 0.00372 0.03736
Sn1 0.01366 0.08044 0.07138
Sn2 0.00321 -0.00056 0.02739
Sn3 0.01593 -0.00579 -0.02773

S2 moved by 0.00153 0.00379 -0.01443; energy -45360.818030
O1 -0.07486 0.04876 -0.13113
O2 -0.00481 -0.00574 0.02172
O3 0.00191 0.00463 0.00443
O4 -0.00044 0.00268 0.00458
O5 0.00275 -0.00603 -0.00096
O6 -0.03018 -0.02844 -0.13344
O7 0.01614 0.02552 -0.01919
O8 -0.00380 -0.00733 0.01043
O9 0.00501 0.00382 0.01060
O10 -0.00127 0.01093 -0.00886
O11 0.00418 -0.00246 0.00943
O12 -0.00295 0.00471 -0.00923
O13 0.00913 -0.01586 0.00757
O14 -0.00068 0.00126 0.00434
O15 0.00366 0.32238 -0.29654
O16 -0.01114 -0.01173 0.00283
O17 0.13168 -0.01662 -0.29376
O18 -0.00008 0.00505 0.00944
O19 0.00480 -0.00770 0.03081
O20 -0.00150 0.00405 0.00965
O21 -0.01565 0.02203 -0.01713
O22 -0.00316 -0.00004 0.01041
O23 -0.01123 -0.01105 -0.03653
O24 -0.00744 0.01448 0.01464
O25 0.00552 0.00327 0.02486
O26 -0.00640 0.00588 0.02731
O27 -0.00121 -0.00544 0.00217
O28 -0.00085 -0.00536 -0.00259
S1 0.00032 -0.00825 -0.01444
S2 -0.03559 -0.33076 0.94364
S3 0.00236 0.02001 -0.01943
S4 -0.00377 -0.03267 -0.02484
S5 0.01374 -0.01855 0.06238
S6 0.00147 0.01250 -0.03699
S7 0.00163 0.01062 -0.00442
Ti1 0.04099 0.07017 -0.05543
Ti2 0.00186 -0.00370 -0.03582
Sn1 -0.01219 -0.08004 -0.06977
Sn2 -0.00175 -0.00105 -0.02881
Sn3 -0.01617 0.00614 0.02804

S3 moved by 0.01500 0.00001 0.00000; energy -45360.818339
O1 -0.00445 0.00496 0.00029
O2 0.16574 0.03803 -0.15081
O3 -0.00061 -0.00379 -0.00004
O4 -0.00409 -0.00427 0.00249
O5 0.17353 -0.17210 -0.10349
O6 0.00218 0.00532 0.00241
O7 -0.00227 -0.00267 0.00613
O8 0.00133 0.00492 0.00067
O9 -0.00301 0.00095 -0.00458
O10 -0.00026 0.00031 -0.00166
O11 0.00555 0.00775 0.00165
O12 0.00051 -0.00018 0.00334
O13 0.23545 -0.08231 0.14921
O14 0.00739 -0.00686 0.00382
O15 -0.00119 0.00845 -0.00193
O16 0.22160 0.13257 0.05378
O17 -0.00136 0.00328 0.00487
O18 -0.00113 -0.00101 0.00325
O19 0.00011 0.00235 0.00096
O20 0.00213 0.00125 -0.00354
O21 0.00517 -0.00085 0.00335
O22 -0.00639 0.00485 0.00101
O23 -0.00053 -0.00031 0.01343
O24 -0.00518 -0.00516 0.00014
O25 -0.01149 0.00603 -0.00111
O26 -0.00260 0.00191 0.01503
O27 -0.00095 0.00071 0.00141
O28 0.00049 -0.00090 0.00151
S1 0.00094 0.00777 -0.00251
S2 0.00167 -0.00914 -0.00165
S3 -0.95704 0.09866 0.11559
S4 -0.00204 0.00306 0.00957
S5 -0.00631 0.00123 -0.01427
S6 -0.00131 -0.00794 0.00069
S7 -0.00013 0.00085 -0.00224
Ti1 0.16648 -0.01969 -0.03745
Ti2 0.00394 -0.00359 -0.05296
Sn1 0.00531 -0.00213 -0.00893
Sn2 -0.00029 -0.00124 0.00549
Sn3 0.01313 -0.01107 -0.01296

S3 moved by -0.01500 -0.00001 0.00000; energy -45360.818257
O1 0.00219 -0.00487 -0.00049
O2 -0.16679 -0.03626 0.14235
O3 0.00105 0.00361 -0.00020
O4 0.00328 0.00367 -0.00153
O5 -0.17264 0.17723 0.10745
O6 -0.00309 -0.00709 -0.00326
O7 0.00166 0.00282 -0.00512
O8 -0.00187 -0.00288 0.00217
O9 0.00236 0.00010 0.00426
O10 0.00066 -0.00043 0.00196
O11 -0.00567 -0.00697 -0.00090
O12 0.00122 -0.00030 -0.00271
O13 -0.21839 0.06986 -0.13120
O14 -0.00748 0.00566 -0.00357
O15 -0.00009 -0.00754 0.00234
O16 -0.24585 -0.15577 -0.06011
O17 0.00128 -0.00238 -0.00446
O18 -0.00066 0.00055 -0.00429
O19 0.00024 -0.00038 -0.00162
O20 -0.00092 -0.00135 0.00245
O21 -0.00413 0.00068 -0.00191
O22 0.00630 -0.00485 0.00153
O23 0.00081 -0.00013 -0.01397
O24 0.00477 0.00610 -0.00074
O25 0.01050 -0.00570 -0.00018
O26 0.00297 -0.00167 -0.01807
O27 -0.00051 -0.00016 -0.00036
O28 0.00124 -0.00024 -0.00240
S1 -0.00010 -0.00810 0.00289
S2 0.00204 0.01022 0.00291
S3 0.96310 -0.07041 -0.12227
S4 0.00072 -0.00354 -0.00963
S5 0.00370 -0.00125 0.01198
S6 0.00159 0.00578 -0.00436
S7 -0.00087 0.00078 0.00200
Ti1 -0.16383 0.01884 0.03832
Ti2 -0.00359 0.00367 0.05430
Sn1 -0.00370 0.00137 0.00973
Sn2 0.00176 -0.00041 -0.00671
Sn3 -0.01326 0.01175 0.01340

S3 moved by -0.00124 0.01495 0.00000; energy -45360.816556
O1 0.00988 -0.01821 0.00121
O2 0.02100 0.12399 -0.05925
O3 -0.00124 -0.00447 -0.00019
O4 -0.00168 -0.00223 0.00304
O5 -0.19589 0.54721 0.25406
O6 -0.00924 -0.02007 -0.00312
O7 -0.00398 -0.00343 0.00872
O8 0.00056 0.00418 -0.00091
O9 0.00364 -0.01058 0.00261
O10 -0.00340 -0.02775 0.01113
O11 0.00258 0.00675 -0.00081
O12 0.00017 0.00905 0.00666
O13 -0.13464 0.18285 -0.09652
O14 0.00268 -0.00345 0.00489
O15 -0.00554 -0.02912 0.02215
O16 0.14002 0.24844 0.04989
O17 0.00033 -0.00608 0.00128
O18 -0.00060 -0.00035 0.00427
O19 -0.00082 0.00252 -0.00147
O20 0.00066 -0.01369 0.00127
O21 0.00449 -0.00069 0.00897
O22 -0.00749 0.00751 0.00094
O23 0.00488 0.00621 0.02800
O24 0.00872 -0.03858 -0.00890
O25 -0.00630 -0.02250 -0.02643
O26 -0.00285 0.00276 0.01010
O27 -0.00031 -0.00063 -0.00221
O28 0.00183 0.00019 -0.00518
S1 -0.00120 0.00853 -0.00803
S2 -0.00036 0.04288 -0.00971
S3 0.18355 -1.18606 -0.13674
S4 0.00031 0.05893 -0.00110
S5 -0.00163 -0.01079 -0.03332
S6 0.00165 -0.00754 0.00528
S7 -0.00242 -0.00002 0.00423
Ti1 0.00039 0.10239 -0.03326
Ti2 0.00572 -0.01265 -0.03480
Sn1 0.00402 0.00286 -0.01000
Sn2 0.00478 0.01871 0.01493
Sn3 -0.02230 0.04293 0.02827

S3 moved by 0.00124 -0.01495 0.00000; energy -45360.816754
O1 -0.01234 0.01858 -0.00150
O2 -0.02367 -0.12520 0.06037
O3 0.00170 0.00437 -0.00002
O4 0.00086 0.00171 -0.00208
O5 0.17245 -0.50143 -0.22148
O6 0.00843 0.01841 0.00212
O7 0.00331 0.00351 -0.00766
O8 -0.00113 -0.00228 0.00378
O9 -0.00422 0.01168 -0.00283
O10 0.00383 0.02786 -0.01101
O11 -0.00267 -0.00605 0.00155
O12 0.00158 -0.00955 -0.00602
O13 0.14089 -0.18364 0.10472
O14 -0.00281 0.00237 -0.00466
O15 0.00434 0.03047 -0.02218
O16 -0.15861 -0.26007 -0.05462
O17 -0.00041 0.00697 -0.00103
O18 -0.00118 -0.00007 -0.00525
O19 0.00119 -0.00058 0.00077
O20 0.00056 0.01358 -0.00224
O21 -0.00342 0.00047 -0.00750
O22 0.00747 -0.00764 0.00149
O23 -0.00471 -0.00687 -0.02854
O24 -0.00923 0.04015 0.00843
O25 0.00548 0.02269 0.02533
O26 0.00325 -0.00254 -0.01316
O27 -0.00116 0.00121 0.00330
O28 -0.00010 -0.00133 0.00432
S1 0.00204 -0.00902 0.00837
S2 0.00415 -0.04218 0.01146
S3 -0.14613 1.15309 0.10014
S4 -0.00179 -0.05997 0.00075
S5 -0.00099 0.01090 0.03093
S6 -0.00147 0.00563 -0.00886
S7 0.00142 0.00163 -0.00452
Ti1 0.00202 -0.10249 0.03422
Ti2 -0.00533 0.01263 0.03634
Sn1 -0.00241 -0.00356 0.01087
Sn2 -0.00331 -0.02033 -0.01649
Sn3 0.02212 -0.04311 -0.02763

S3 moved by -0.00153 -0.00379 0.01443; energy -45360.817642
O1 -0.00012 -0.00033 -0.00460
O2 -0.18101 -0.12006 0.42149
O3 0.00243 0.01209 -0.00264
O4 0.00943 0.01311 -0.00983
O5 -0.07762 0.12337 0.18855
O6 -0.00222 -0.00403 -0.00412
O7 0.00651 0.00949 -0.01552
O8 -0.00536 -0.01336 0.00041
O9 0.00357 0.00336 0.01184
O10 0.00169 -0.00133 0.00882
O11 -0.01202 -0.01683 -0.01173
O12 0.00066 -0.00122 -0.00946
O13 0.11064 -0.08598 0.22106
O14 -0.01655 0.01688 -0.01480
O15 0.00134 0.01115 -0.00876
O16 -0.04862 -0.05026 0.09819
O17 0.00418 -0.00273 -0.01582
O18 -0.00117 0.00063 -0.01910
O19 -0.00030 0.00012 -0.01519
O20 -0.00550 0.00213 0.00979
O21 -0.00892 0.00565 -0.01485
O22 0.01411 -0.01641 -0.00927
O23 0.00046 0.00302 -0.02337
O24 -0.00878 0.02319 0.01048
O25 0.01366 0.01572 0.03865
O26 0.00848 -0.00204 -0.04558
O27 0.00120 -0.00181 -0.00288
O28 0.00220 -0.00015 -0.00779
S1 0.00209 -0.02834 0.02513
S2 -0.00383 -0.00565 0.02343
S3 0.17125 0.17456 -1.01481
S4 0.00223 -0.01528 -0.02813
S5 0.00141 -0.00863 0.04859
S6 0.00606 0.02692 0.01804
S7 -0.00315 0.00279 0.01025
Ti1 0.03908 -0.07900 -0.03149
Ti2 -0.01149 -0.00095 0.14268
Sn1 -0.00672 -0.00346 0.04788
Sn2 -0.00337 -0.00386 -0.02435
Sn3 -0.00588 0.01750 0.00878

S3 moved by 0.00153 0.00379 -0.01443; energy -45360.817356
O1 -0.00218 0.00049 0.00434
O2 0.20775 0.13479 -0.47804
O3 -0.00195 -0.01217 0.00240
O4 -0.01014 -0.01353 0.01074
O5 0.07713 -0.12027 -0.19015
O6 0.00138 0.00235 0.00325
O7 -0.00708 -0.00930 0.01643
O8 0.00480 0.01526 0.00243
O9 -0.00420 -0.00229 -0.01212
O10 -0.00131 0.00139 -0.00854
O11 0.01195 0.01755 0.01254
O12 0.00108 0.00073 0.01004
O13 -0.09840 0.07970 -0.21257
O14 0.01639 -0.01798 0.01513
O15 -0.00254 -0.00995 0.00896
O16 0.04957 0.05244 -0.09933
O17 -0.00423 0.00362 0.01609
O18 -0.00058 -0.00106 0.01798
O19 0.00071 0.00183 0.01442
O20 0.00671 -0.00217 -0.01085
O21 0.00993 -0.00576 0.01615
O22 -0.01403 0.01621 0.01168
O23 -0.00016 -0.00349 0.02287
O24 0.00827 -0.02193 -0.01096
O25 -0.01427 -0.01521 -0.03954
O26 -0.00807 0.00226 0.04208
O27 -0.00265 0.00236 0.00392
O28 -0.00044 -0.00099 0.00683
S1 -0.00139 0.02789 -0.02464
S2 0.00749 0.00648 -0.02191
S3 -0.21223 -0.18976 1.06657
S4 -0.00361 0.01441 0.02797
S5 -0.00407 0.00855 -0.05051
S6 -0.00594 -0.02887 -0.02158
S7 0.00213 -0.00115 -0.01042
Ti1 -0.03689 0.07873 0.03167
Ti2 0.01233 0.00102 -0.14098
Sn1 0.00825 0.00266 -0.04671
Sn2 0.00481 0.00218 0.02293
Sn3 0.00568 -0.01698 -0.00863

S4 moved by 0.01500 0.00001 0.00000; energy -45360.816764
O1 -0.00868 0.00434 0.00253
O2 -0.00085 -0.00005 -0.00328
O3 0.00531 -0.00211 -0.00108
O4 0.00014 -0.00317 -0.00172
O5 0.00282 -0.00179 -0.00260
O6 -0.00051 0.00211 -0.00666
O7 -0.00110 -0.00144 0.00154
O8 -0.00975 -0.00418 0.00435
O9 0.23746 -0.01852 0.21098
O10 0.15507 0.11812 -0.06750
O11 -0.00022 -0.00398 -0.00015
O12 0.00157 -0.00306 0.00149
O13 0.00148 -0.00158 -0.00031
O14 0.00116 -0.00042 0.00263
O15 -0.00169 0.00226 -0.00306
O16 -0.00113 0.00112 -0.00131
O17 -0.00179 0.00019 -0.00010
O18 -0.00052 -0.00024 0.00051
O19 0.00109 -0.00055 0.00240
O20 0.58820 -0.09387 -0.09746
O21 0.00177 -0.00100 0.00150
O22 0.00104 -0.00162 0.00114
O23 -0.00027 -0.00025 0.00046
O24 0.10386 -0.02574 -0.02274
O25 -0.01335 -0.00190 -0.00662
O26 -0.00022 -0.00055 0.00007
O27 -0.00122 0.00144 0.00352
O28 0.00028 -0.00091 0.00275
S1 -0.00641 0.00102 -0.00220
S2 0.02031 -0.00068 0.00577
S3 0.00125 0.00013 0.00303
S4 -1.17479 0.00488 0.03536
S5 -0.00318 0.00372 -0.00206
S6 -0.00214 0.00509 -0.00337
S7 0.00103 -0.00006 -0.00507
Ti1 0.01210 -0.01522 0.00199
Ti2 0.00303 0.00376 0.00081
Sn1 0.00095 0.00085 -0.00384
Sn2 0.10090 0.02828 -0.03042
Sn3 -0.01299 0.00561 -0.02133

S4 moved by -0.01500 -0.00001 0.00000; energy -45360.817102
O1 0.00620 -0.00408 -0.00281
O2 -0.00105 0.00004 0.00263
O3 -0.00485 0.00196 0.00083
O4 -0.00098 0.00258 0.00266
O5 -0.00320 0.00215 0.00355
O6 -0.00036 -0.00381 0.00544
O7 0.00041 0.00149 -0.00044
O8 0.00922 0.00620 -0.00156
O9 -0.24453 0.02124 -0.22879
O10 -0.15339 -0.12169 0.06978
O11 0.00017 0.00476 0.00087
O12 0.00018 0.00257 -0.00081
O13 -0.00321 0.00246 0.00140
O14 -0.00121 -0.00075 -0.00242
O15 0.00045 -0.00113 0.00311
O16 -0.00113 -0.00173 0.00065
O17 0.00172 0.00064 0.00026
O18 -0.00127 -0.00021 -0.00152
O19 -0.00075 0.00257 -0.00317
O20 -0.52026 0.08378 0.07757
O21 -0.00067 0.00076 0.00002
O22 -0.00114 0.00159 0.00128
O23 0.00039 -0.00032 -0.00072
O24 -0.10321 0.02382 0.01995
O25 0.01284 0.00226 0.00606
O26 0.00054 0.00081 -0.00287
O27 -0.00024 -0.00086 -0.00245
O28 0.00146 -0.00021 -0.00364
S1 0.00725 -0.00144 0.00257
S2 -0.01632 0.00174 -0.00382
S3 0.00400 -0.00182 -0.00322
S4 1.11004 0.00905 0.00226
S5 0.00051 -0.00364 -0.00057
S6 0.00235 -0.00715 -0.00016
S7 -0.00204 0.00166 0.00482
Ti1 -0.00961 0.01505 -0.00163
Ti2 -0.00260 -0.00382 0.00061
Sn1 0.00074 -0.00149 0.00467
Sn2 -0.09920 -0.02949 0.02780
Sn3 0.01275 -0.00553 0.02178

S4 moved by -0.00124 0.01495 0.00000; energy -45360.817433
O1 -0.00890 0.02142 0.00256
O2 -0.00393 -0.01139 0.00513
O3 0.00003 0.00222 0.00030
O4 -0.00081 -0.00014 -0.00147
O5 0.00820 -0.02915 -0.00839
O6 0.01088 0.02605 0.00844
O7 0.00125 -0.00015 -0.00378
O8 0.00236 0.00244 0.00249
O9 -0.05027 0.10810 -0.05794
O10 0.11621 0.36066 -0.15510
O11 -0.00008 -0.00006 0.00209
O12 0.00275 -0.01108 -0.00378
O13 0.01810 -0.02521 0.00247
O14 0.00157 -0.00244 -0.00232
O15 0.01211 0.02530 -0.02903
O16 -0.02031 -0.03251 0.00072
O17 -0.00128 0.00927 -0.00013
O18 -0.00079 -0.00086 -0.00281
O19 0.00030 0.00069 0.00140
O20 -0.09585 0.13662 0.00197
O21 -0.00089 -0.00095 -0.00362
O22 0.00063 -0.00177 0.00289
O23 -0.00220 -0.00920 -0.01897
O24 -0.01320 0.36607 0.19447
O25 0.02020 0.00145 0.02338
O26 0.00035 -0.00050 -0.00173
O27 -0.00059 0.00130 0.00316
O28 0.00107 -0.00123 0.00387
S1 0.00035 -0.00193 0.00787
S2 0.00453 -0.06475 0.01689
S3 0.00607 0.05872 0.00031
S4 0.10118 -1.07183 0.05248
S5 -0.00342 0.01147 0.02274
S6 0.00008 -0.00089 -0.00753
S7 0.00006 0.00147 -0.00464
Ti1 -0.06939 0.11948 0.02793
Ti2 -0.00163 0.00873 -0.00043
Sn1 0.00045 -0.00123 0.00412
Sn2 -0.01749 -0.02351 -0.01498
Sn3 -0.01768 0.02935 -0.07110

S4 moved by 0.00124 -0.01495 0.00000; energy -45360.817493
O1 0.00659 -0.02112 -0.00280
O2 0.00205 0.01143 -0.00578
O3 0.00042 -0.00242 -0.00053
O4 -0.00004 -0.00046 0.00245
O5 -0.00871 0.02967 0.00931
O6 -0.01175 -0.02771 -0.00942
O7 -0.00193 0.00020 0.00488
O8 -0.00286 -0.00040 0.00033
O9 0.05168 -0.10841 0.06083
O10 -0.13106 -0.38855 0.17797
O11 0.00001 0.00090 -0.00137
O12 -0.00101 0.01061 0.00447
O13 -0.01997 0.02622 -0.00141
O14 -0.00162 0.00127 0.00257
O15 -0.01335 -0.02412 0.02909
O16 0.01812 0.03187 -0.00144
O17 0.00121 -0.00837 0.00043
O18 -0.00101 0.00040 0.00183
O19 0.00005 0.00131 -0.00213
O20 0.09542 -0.13482 -0.00218
O21 0.00199 0.00072 0.00513
O22 -0.00075 0.00176 -0.00046
O23 0.00233 0.00866 0.01870
O24 0.00902 -0.32938 -0.16828
O25 -0.02077 -0.00123 -0.02433
O26 -0.00003 0.00077 -0.00101
O27 -0.00087 -0.00073 -0.00210
O28 0.00068 0.00010 -0.00476
S1 0.00054 0.00162 -0.00760
S2 -0.00082 0.06557 -0.01529
S3 -0.00066 -0.06057 -0.00051
S4 -0.08397 1.06317 -0.10692
S5 0.00075 -0.01140 -0.02535
S6 0.00015 -0.00121 0.00396
S7 -0.00107 0.00014 0.00438
Ti1 0.07180 -0.11951 -0.02669
Ti2 0.00206 -0.00885 0.00177
Sn1 0.00123 0.00055 -0.00337
Sn2 0.01878 0.02162 0.01344
Sn3 0.01736 -0.02927 0.07215

S4 moved by -0.00153 -0.00379 0.01443; energy -45360.816603
O1 0.00632 -0.00959 -0.01006
O2 -0.00508 0.00011 0.02021
O3 0.00045 -0.01169 -0.00975
O4 -0.00249 -0.01097 -0.00320
O5 -0.00735 0.01361 0.01060
O6 -0.00800 -0.01366 -0.00912
O7 0.00113 0.00103 -0.00441
O8 0.00344 0.01509 -0.00807
O9 0.17045 -0.04627 0.39130
O10 -0.14541 -0.32661 0.28945
O11 0.00018 0.00868 -0.00103
O12 0.00001 0.00379 -0.00304
O13 0.00013 0.00300 0.00692
O14 0.00419 -0.00820 -0.00004
O15 -0.00105 -0.01376 0.00400
O16 -0.00170 -0.00101 0.00549
O17 0.00584 -0.00985 -0.01757
O18 -0.00241 -0.00795 -0.01445
O19 -0.00118 0.00826 -0.01327
O20 -0.17280 -0.01308 0.14943
O21 -0.00202 0.00020 -0.00279
O22 -0.00255 0.00470 0.00181
O23 0.00063 0.00055 -0.00033
O24 -0.01196 0.07064 0.18163
O25 0.01835 0.02804 0.04994
O26 0.00091 -0.00083 -0.00996
O27 0.00122 -0.00123 -0.00590
O28 0.00305 0.00204 -0.01062
S1 -0.00009 0.02747 0.02003
S2 -0.01229 0.03533 0.02437
S3 0.01117 -0.01621 -0.02762
S4 0.15103 0.36208 -1.12091
S5 0.00152 -0.00356 0.00415
S6 0.00022 -0.02516 0.01006
S7 -0.00469 0.00088 0.01428
Ti1 -0.03292 0.02668 -0.03714
Ti2 -0.00007 0.00507 -0.00647
Sn1 0.00294 0.00648 0.02797
Sn2 0.01886 -0.05923 0.03625
Sn3 0.01203 -0.04485 0.06781

S4 moved by 0.00153 0.00379 -0.01443; energy -45360.816576
O1 -0.00860 0.00980 0.00975
O2 0.00320 -0.00012 -0.02100
O3 -0.00004 0.01177 0.00963
O4 0.00170 0.01048 0.00411
O5 0.00690 -0.01325 -0.00960
O6 0.00712 0.01192 0.00818
O7 -0.00182 -0.00099 0.00552
O8 -0.00403 -0.01329 0.01095
O9 -0.19775 0.05018 -0.42551
O10 0.13174 0.29583 -0.27381
O11 -0.00030 -0.00791 0.00171
O12 0.00172 -0.00420 0.00374
O13 -0.00195 -0.00204 -0.00586
O14 -0.00430 0.00713 0.00019
O15 -0.00014 0.01478 -0.00377
O16 -0.00052 0.00042 -0.00620
O17 -0.00589 0.01066 0.01781
O18 0.00063 0.00758 0.01345
O19 0.00154 -0.00632 0.01252
O20 0.17640 0.01168 -0.14848
O21 0.00312 -0.00041 0.00432
O22 0.00248 -0.00480 0.00057
O23 -0.00050 -0.00112 0.00017
O24 0.01092 -0.06500 -0.18171
O25 -0.01874 -0.02792 -0.05092
O26 -0.00058 0.00109 0.00709
O27 -0.00269 0.00180 0.00694
O28 -0.00131 -0.00315 0.00968
S1 0.00090 -0.02829 -0.01962
S2 0.01591 -0.03403 -0.02277
S3 -0.00594 0.01455 0.02757
S4 -0.11403 -0.33724 1.13654
S5 -0.00415 0.00356 -0.00690
S6 0.00006 0.02335 -0.01351
S7 0.00368 0.00072 -0.01448
Ti1 0.03533 -0.02707 0.03757
Ti2 0.00048 -0.00513 0.00810
Sn1 -0.00128 -0.00712 -0.02715
Sn2 -0.01718 0.05795 -0.03788
Sn3 -0.01209 0.04419 -0.06699

S5 moved by 0.01500 0.00001 0.00000; energy -45360.818493
O1 -0.00868 0.00095 -0.00071
O2 0.00079 0.00065 -0.00522
O3 0.00030 -0.00240 0.00029
O4 -0.00319 -0.00272 0.00125
O5 0.00152 -0.00125 -0.00089
O6 0.00099 0.00402 0.00358
O7 0.14205 0.09691 -0.05577
O8 0.00020 0.00217 0.00300
O9 -0.00083 0.00110 -0.00186
O10 0.00056 0.00306 -0.00398
O11 0.00244 0.00312 0.00073
O12 0.20037 -0.20950 -0.07268
O13 -0.00103 0.00044 0.00147
O14 0.00132 -0.00187 -0.00103
O15 -0.00581 0.00208 0.00181
O16 -0.00003 0.00162 -0.00358
O17 -0.01289 0.02054 0.01500
O18 -0.01036 0.00003 -0.00332
O19 -0.00140 -0.00080 0.00503
O20 0.00143 0.00023 -0.00108
O21 0.38428 -0.01694 0.07048
O22 -0.00282 0.00280 0.00236
O23 0.09929 -0.00549 0.02855
O24 -0.00051 0.00081 -0.00079
O25 0.00099 0.00047 0.00072
O26 0.00995 0.00867 -0.02918
O27 0.00076 0.00221 0.00192
O28 0.00481 0.00044 -0.00269
S1 -0.00066 0.00493 0.00061
S2 0.02401 -0.00323 -0.01342
S3 -0.00247 -0.00142 0.00196
S4 -0.00254 -0.00281 0.00203
S5 -0.94143 0.15843 0.00347
S6 -0.00126 -0.00523 -0.00777
S7 -0.01141 -0.00474 -0.00372
Ti1 0.00681 0.00215 0.00864
Ti2 -0.00030 -0.00167 0.01596
Sn1 0.12666 -0.04717 0.03117
Sn2 0.00102 -0.00131 -0.00038
Sn3 -0.00292 -0.00926 0.00802

S5 moved by -0.01500 -0.00001 0.00000; energy -45360.818783
O1 0.00625 -0.00067 0.00042
O2 -0.00269 -0.00073 0.00469
O3 0.00016 0.00229 -0.00048
O4 0.00235 0.00214 -0.00033
O5 -0.00187 0.00147 0.00182
O6 -0.00179 -0.00563 -0.00449
O7 -0.14494 -0.10487 0.06118
O8 -0.00076 -0.00022 -0.00012
O9 0.00019 0.00003 0.00159
O10 -0.00012 -0.00287 0.00418
O11 -0.00251 -0.00234 -0.00001
O12 -0.19666 0.21678 0.07644
O13 -0.00058 0.00032 -0.00024
O14 -0.00137 0.00068 0.00123
O15 0.00458 -0.00069 -0.00175
O16 -0.00227 -0.00234 0.00291
O17 0.01270 -0.01972 -0.01492
O18 0.00865 -0.00029 0.00250
O19 0.00173 0.00273 -0.00564
O20 -0.00026 -0.00021 0.00007
O21 -0.33460 0.01251 -0.05420
O22 0.00271 -0.00285 0.00008
O23 -0.09819 0.00553 -0.02315
O24 -0.00015 0.00077 0.00037
O25 -0.00129 -0.00007 -0.00119
O26 -0.00980 -0.00840 0.02646
O27 -0.00222 -0.00155 -0.00083
O28 -0.00288 -0.00152 0.00161
S1 0.00154 -0.00530 -0.00015
S2 -0.02017 0.00371 0.01500
S3 0.00756 0.00008 -0.00229
S4 0.00114 0.00165 -0.00229
S5 0.88864 -0.15306 -0.03569
S6 0.00148 0.00323 0.00414
S7 0.01012 0.00608 0.00352
Ti1 -0.00454 -0.00251 -0.00839
Ti2 0.00072 0.00168 -0.01455
Sn1 -0.12402 0.04510 -0.02872
Sn2 0.00040 -0.00045 -0.00112
Sn3 0.00276 0.00951 -0.00769

S5 moved by -0.00124 0.01495 0.00000; energy -45360.815866
O1 0.00746 -0.01925 -0.00666
O2 -0.00279 0.00076 0.00784
O3 0.00236 0.00765 0.00057
O4 0.00133 0.00289 0.00102
O5 -0.00270 0.00607 0.00711
O6 -0.01172 -0.01923 -0.00698
O7 0.06733 0.28425 -0.08930
O8 -0.00223 -0.00792 0.00303
O9 -0.00001 -0.00202 0.00207
O10 -0.00035 -0.01036 0.01065
O11 0.00025 -0.00253 0.00333
O12 -0.26666 0.70543 0.21362
O13 -0.00275 0.00527 0.00222
O14 -0.00301 0.00328 0.00089
O15 0.00101 -0.00515 -0.00855
O16 0.00170 0.00262 -0.00179
O17 0.00212 -0.01543 -0.01557
O18 0.00130 0.01924 0.01643
O19 0.00053 -0.01093 0.01762
O20 -0.00053 -0.00152 -0.00043
O21 -0.09694 0.12236 -0.02985
O22 -0.00006 -0.00184 0.00436
O23 -0.00749 0.12775 0.09498
O24 0.00012 -0.00266 -0.00262
O25 -0.00147 0.00065 -0.00208
O26 0.00269 0.00133 0.01445
O27 0.00491 -0.00846 -0.00120
O28 0.00049 -0.00758 -0.00338
S1 -0.00068 -0.00958 -0.00168
S2 -0.00308 0.03477 0.02988
S3 0.00431 -0.01145 -0.01191
S4 0.00313 0.01135 -0.00057
S5 0.25492 -1.27696 -0.17311
S6 0.00114 0.01309 -0.01687
S7 0.00339 0.02725 0.01927
Ti1 0.00192 -0.00662 0.01309
Ti2 0.00146 -0.00394 -0.01675
Sn1 0.03610 0.00480 -0.05249
Sn2 0.00130 0.00153 0.00161
Sn3 0.00121 0.04106 -0.02227

S5 moved by 0.00124 -0.01495 0.00000; energy -45360.816130
O1 -0.00968 0.01959 0.00649
O2 0.00086 -0.00082 -0.00840
O3 -0.00189 -0.00775 -0.00076
O4 -0.00218 -0.00348 -0.00007
O5 0.00228 -0.00576 -0.00612
O6 0.01095 0.01757 0.00607
O7 -0.08214 -0.30441 0.10333
O8 0.00165 0.00987 -0.00014
O9 -0.00061 0.00314 -0.00228
O10 0.00077 0.01049 -0.01039
O11 -0.00032 0.00331 -0.00261
O12 0.23704 -0.64030 -0.18565
O13 0.00109 -0.00446 -0.00112
O14 0.00299 -0.00448 -0.00067
O15 -0.00215 0.00636 0.00869
O16 -0.00403 -0.00333 0.00111
O17 -0.00233 0.01605 0.01556
O18 -0.00292 -0.01952 -0.01744
O19 -0.00013 0.01278 -0.01824
O20 0.00167 0.00153 -0.00055
O21 0.09582 -0.12040 0.03069
O22 -0.00004 0.00179 -0.00193
O23 0.00745 -0.12585 -0.09076
O24 -0.00076 0.00426 0.00226
O25 0.00114 -0.00027 0.00157
O26 -0.00248 -0.00113 -0.01726
O27 -0.00657 0.00933 0.00227
O28 0.00150 0.00660 0.00211
S1 0.00156 0.00919 0.00210
S2 0.00649 -0.03413 -0.02838
S3 0.00098 0.00991 0.01163
S4 -0.00449 -0.01249 0.00022
S5 -0.20901 1.22732 0.12567
S6 -0.00090 -0.01514 0.01332
S7 -0.00464 -0.02625 -0.01932
Ti1 0.00012 0.00648 -0.01287
Ti2 -0.00105 0.00397 0.01814
Sn1 -0.03481 -0.00550 0.05426
Sn2 0.00011 -0.00325 -0.00316
Sn3 -0.00135 -0.04082 0.02258

S5 moved by -0.00153 -0.00379 0.01443; energy -45360.816991
O1 -0.00274 0.00444 0.01236
O2 0.00526 0.00813 -0.03169
O3 -0.00276 -0.00815 -0.00761
O4 0.00335 -0.00046 -0.00853
O5 0.00013 0.01014 -0.00464
O6 0.00117 -0.00069 0.00935
O7 -0.10432 -0.20360 0.18943
O8 0.00215 0.00799 -0.00435
O9 -0.00190 -0.00396 -0.00721
O10 -0.00030 -0.00631 0.00410
O11 -0.00093 0.00447 -0.00560
O12 -0.03790 0.03514 0.14309
O13 -0.00752 0.00981 -0.01409
O14 -0.00324 0.00086 -0.00808
O15 -0.00998 -0.02664 0.02438
O16 0.00424 0.00701 -0.01341
O17 -0.00248 0.01902 0.03051
O18 0.00036 -0.01236 -0.02680
O19 -0.00036 0.01121 -0.01769
O20 0.00355 -0.00262 -0.00538
O21 0.07451 -0.03617 0.12144
O22 -0.00035 0.00251 -0.00578
O23 -0.00110 0.03985 0.56729
O24 0.00382 -0.01873 -0.00938
O25 -0.01696 -0.01522 -0.03300
O26 -0.00128 0.00293 -0.02876
O27 -0.00003 0.00123 0.00195
O28 0.00104 -0.00182 0.00252
S1 0.00175 0.01071 0.03486
S2 0.00700 0.01434 -0.06189
S3 -0.00977 -0.03002 0.04230
S4 -0.00217 0.01989 0.01126
S5 0.07943 0.17366 -1.11501
S6 0.00018 -0.01254 0.02071
S7 -0.00142 0.00412 -0.00115
Ti1 0.04961 0.04640 0.08852
Ti2 0.00007 -0.00688 0.04612
Sn1 -0.03823 -0.04199 0.05406
Sn2 0.00424 0.00579 0.01953
Sn3 0.00388 -0.01148 -0.01377

S5 moved by 0.00153 0.00379 -0.01443; energy -45360.816762
O1 0.00046 -0.00426 -0.01264
O2 -0.00716 -0.00814 0.03098
O3 0.00321 0.00801 0.00737
O4 -0.00416 -0.00011 0.00941
O5 -0.00055 -0.00990 0.00563
O6 -0.00201 -0.00103 -0.01030
O7 0.09306 0.18539 -0.18118
O8 -0.00271 -0.00601 0.00720
O9 0.00126 0.00505 0.00690
O10 0.00074 0.00643 -0.00386
O11 0.00087 -0.00365 0.00633
O12 0.04167 -0.03995 -0.14606
O13 0.00573 -0.00889 0.01528
O14 0.00317 -0.00202 0.00824
O15 0.00881 0.02795 -0.02435
O16 -0.00645 -0.00758 0.01280
O17 0.00229 -0.01843 -0.03043
O18 -0.00204 0.01196 0.02574
O19 0.00076 -0.00927 0.01703
O20 -0.00236 0.00260 0.00433
O21 -0.07467 0.03650 -0.12206
O22 0.00022 -0.00253 0.00820
O23 -0.00371 -0.05340 -0.63465
O24 -0.00441 0.02022 0.00893
O25 0.01632 0.01541 0.03197
O26 0.00147 -0.00261 0.02579
O27 -0.00147 -0.00062 -0.00086
O28 0.00073 0.00072 -0.00341
S1 -0.00089 -0.01103 -0.03415
S2 -0.00338 -0.01352 0.06370
S3 0.01507 0.02848 -0.04270
S4 0.00078 -0.02091 -0.01147
S5 -0.06699 -0.13784 1.17801
S6 0.00006 0.01047 -0.02425
S7 0.00043 -0.00258 0.00081
Ti1 -0.04712 -0.04682 -0.08770
Ti2 0.00036 0.00679 -0.04444
Sn1 0.03948 0.04070 -0.05342
Sn2 -0.00279 -0.00745 -0.02087
Sn3 -0.00409 0.01190 0.01410

S6 moved by 0.01500 0.00001 0.00000; energy -45360.817958
O1 -0.00156 0.00032 -0.00021
O2 -0.00933 -0.00506 -0.00581
O3 0.00104 -0.00257 0.00112
O4 -0.00907 -0.00002 -0.00199
O5 0.00032 -0.00036 0.00038
O6 -0.00047 -0.00025 -0.00003
O7 -0.00024 0.00047 -0.00018
O8 0.12946 0.14952 -0.00143
O9 -0.00258 0.00028 -0.00090
O10 0.00067 0.00045 -0.00004
O11 0.43134 0.03758 0.16824
O12 0.00102 -0.00065 0.00002
O13 -0.00130 0.00121 -0.00011
O14 0.00217 -0.00304 -0.00035
O15 -0.00089 0.00018 0.00063
O16 0.00100 -0.00129 -0.00273
O17 -0.00012 0.00139 0.00400
O18 -0.00175 -0.00101 -0.00148
O19 0.09391 -0.00485 0.00539
O20 0.00134 0.00007 -0.00158
O21 0.00102 -0.00068 0.00131
O22 0.19408 -0.09590 -0.12672
O23 0.00033 -0.00033 -0.00060
O24 0.00019 0.00059 -0.00049
O25 -0.00210 -0.00130 0.00410
O26 -0.01621 -0.00255 0.00160
O27 -0.00138 0.00120 0.00016
O28 0.00038 -0.00012 -0.00066
S1 -0.00620 -0.00399 0.00138
S2 0.00377 0.00019 -0.00042
S3 0.00127 0.00086 0.00629
S4 -0.00303 -0.00081 -0.00027
S5 -0.00267 0.00089 -0.00106
S6 -1.01200 -0.10625 -0.06262
S7 0.00149 0.00224 0.00279
Ti1 -0.00135 -0.00055 -0.00256
Ti2 0.18020 0.03689 0.00706
Sn1 0.00529 -0.00377 0.00866
Sn2 0.02222 0.00134 -0.00178
Sn3 -0.00028 -0.00029 0.00087

S6 moved by -0.01500 -0.00001 0.00000; energy -45360.818148
O1 -0.00082 -0.00008 -0.00007
O2 0.00729 0.00495 0.00566
O3 -0.00047 0.00268 -0.00133
O4 0.00848 -0.00011 0.00280
O5 -0.00075 0.00057 0.00059
O6 -0.00035 -0.00140 -0.00089
O7 -0.00037 -0.00033 0.00116
O8 -0.12679 -0.14574 0.00457
O9 0.00186 0.00089 0.00055
O10 -0.00017 -0.00019 0.00018
O11 -0.38369 -0.02553 -0.14306
O12 0.00072 0.00021 0.00063
O13 -0.00031 -0.00051 0.00124
O14 -0.00260 0.00204 0.00047
O15 -0.00024 0.00112 -0.00064
O16 -0.00346 0.00041 0.00202
O17 0.00005 -0.00054 -0.00382
O18 -0.00001 0.00069 0.00044
O19 -0.09321 0.00522 -0.00134
O20 -0.00003 0.00003 0.00037
O21 0.00001 0.00050 0.00012
O22 -0.20743 0.11047 0.14358
O23 -0.00025 -0.00027 0.00015
O24 -0.00082 0.00098 0.00002
O25 0.00173 0.00164 -0.00476
O26 0.01664 0.00259 -0.00539
O27 -0.00015 -0.00052 0.00095
O28 0.00130 -0.00100 -0.00016
S1 0.00687 0.00320 -0.00080
S2 -0.00005 0.00055 0.00208
S3 0.00419 -0.00202 -0.00667
S4 0.00146 -0.00037 0.00018
S5 0.00008 -0.00094 -0.00136
S6 0.97373 0.07776 0.01430
S7 -0.00235 -0.00074 -0.00311
Ti1 0.00345 0.00036 0.00314
Ti2 -0.17923 -0.03700 -0.00425
Sn1 -0.00366 0.00341 -0.00774
Sn2 -0.02076 -0.00349 0.00073
Sn3 0.00011 0.00054 -0.00055

S6 moved by -0.00124 0.01495 0.00000; energy -45360.815544
O1 -0.00282 0.00240 0.00235
O2 0.00739 0.00225 -0.02417
O3 -0.00339 -0.02354 -0.00089
O4 -0.00189 -0.01809 0.00294
O5 0.00296 -0.00317 -0.00657
O6 0.00127 0.00318 0.00344
O7 -0.00160 -0.00517 0.00583
O8 0.10486 0.70725 -0.01150
O9 0.00517 -0.00609 0.01401
O10 -0.00294 -0.00657 0.00889
O11 0.06235 0.14058 0.02040
O12 0.00111 -0.00771 -0.00011
O13 -0.00524 0.00610 -0.00387
O14 0.01358 -0.02584 0.00408
O15 -0.00210 -0.00023 0.00456
O16 0.00431 0.00692 -0.00576
O17 -0.00192 0.00478 0.01391
O18 -0.00154 -0.01270 -0.00069
O19 -0.00835 0.15985 -0.14188
O20 -0.00852 -0.00703 0.01588
O21 0.00518 -0.00456 0.00591
O22 -0.14962 0.23633 0.14050
O23 0.00191 -0.00061 0.00488
O24 -0.00328 0.00830 0.00631
O25 0.00508 0.01491 0.01370
O26 0.00586 -0.00908 0.00897
O27 0.00262 -0.00262 -0.00453
O28 0.00440 0.00087 -0.00685
S1 -0.00212 0.05853 -0.00853
S2 0.00641 -0.00522 -0.01403
S3 -0.00407 -0.00797 0.02566
S4 0.00562 0.00011 -0.02430
S5 -0.00541 0.01369 -0.01004
S6 0.01143 -1.31787 0.02859
S7 -0.00292 0.01013 0.01609
Ti1 -0.00128 -0.01782 -0.00999
Ti2 -0.06052 0.05893 0.02548
Sn1 -0.00533 0.02518 -0.04948
Sn2 0.02530 0.02027 -0.05034
Sn3 -0.00195 0.00136 0.00113

S6 moved by 0.00124 -0.01495 0.00000; energy -45360.815205
O1 0.00045 -0.00216 -0.00263
O2 -0.00935 -0.00227 0.02367
O3 0.00391 0.02365 0.00067
O4 0.00124 0.01765 -0.00202
O5 -0.00336 0.00342 0.00751
O6 -0.00209 -0.00485 -0.00435
O7 0.00095 0.00527 -0.00475
O8 -0.12737 -0.78699 0.01811
O9 -0.00585 0.00723 -0.01441
O10 0.00337 0.00678 -0.00873
O11 -0.06667 -0.14290 -0.02127
O12 0.00062 0.00725 0.00079
O13 0.00360 -0.00534 0.00496
O14 -0.01395 0.02478 -0.00392
O15 0.00096 0.00152 -0.00455
O16 -0.00669 -0.00767 0.00509
O17 0.00183 -0.00391 -0.01376
O18 -0.00018 0.01230 -0.00024
O19 0.00898 -0.15959 0.13787
O20 0.00970 0.00701 -0.01690
O21 -0.00411 0.00436 -0.00443
O22 0.13503 -0.22806 -0.12589
O23 -0.00181 0.00002 -0.00523
O24 0.00263 -0.00673 -0.00678
O25 -0.00541 -0.01456 -0.01432
O26 -0.00546 0.00942 -0.01212
O27 -0.00431 0.00325 0.00558
O28 -0.00266 -0.00201 0.00593
S1 0.00279 -0.05895 0.00893
S2 -0.00270 0.00597 0.01566
S3 0.00936 0.00657 -0.02585
S4 -0.00696 -0.00126 0.02427
S5 0.00280 -0.01369 0.00749
S6 0.02948 1.39341 -0.04296
S7 0.00210 -0.00848 -0.01619
Ti1 0.00335 0.01754 0.01043
Ti2 0.06119 -0.05914 -0.02360
Sn1 0.00663 -0.02588 0.04976
Sn2 -0.02383 -0.02189 0.04894
Sn3 0.00178 -0.00107 -0.00079

S6 moved by -0.00153 -0.00379 0.01443; energy -45360.817789
O1 0.00119 -0.00266 -0.00795
O2 -0.00080 -0.00153 -0.00296
O3 0.00207 0.00399 0.00941
O4 -0.00680 -0.01183 0.01182
O5 0.00173 -0.00558 -0.00539
O6 -0.00350 -0.00645 -0.00870
O7 0.01092 0.01724 -0.01327
O8 -0.04882 -0.23085 0.11355
O9 -0.00492 0.00413 -0.00871
O10 0.00199 0.00636 -0.00951
O11 0.08913 -0.02647 0.13575
O12 0.00076 0.00502 -0.00197
O13 -0.00238 -0.00030 -0.00393
O14 0.01141 -0.01185 0.01306
O15 0.00395 0.01141 -0.01540
O16 -0.00363 -0.00321 -0.00754
O17 0.00307 -0.00414 -0.02949
O18 -0.00126 0.02187 0.02540
O19 -0.02605 -0.13622 0.44522
O20 0.00422 0.00250 -0.00751
O21 -0.00064 0.00364 -0.00196
O22 -0.10189 0.04839 0.19459
O23 -0.00155 0.00062 -0.01654
O24 0.00018 0.00116 -0.00544
O25 -0.00294 -0.00116 -0.01679
O26 -0.02028 0.00987 0.07112
O27 0.00067 -0.00515 0.00303
O28 -0.00018 -0.00386 0.00033
S1 0.00304 -0.00662 -0.04930
S2 -0.00652 -0.00058 0.03872
S3 0.00702 0.00810 0.01445
S4 -0.00355 -0.00645 0.01624
S5 -0.00581 -0.01863 0.01892
S6 0.09153 0.37238 -0.94766
S7 -0.00052 0.00776 -0.00771
Ti1 0.00301 -0.00234 0.03257
Ti2 -0.04070 0.06713 -0.05982
Sn1 0.05475 -0.08913 0.05643
Sn2 -0.00727 -0.02187 0.01489
Sn3 -0.00065 0.00532 0.01199

S6 moved by 0.00153 0.00379 -0.01443; energy -45360.817490
O1 -0.00354 0.00291 0.00770
O2 -0.00116 0.00137 0.00258
O3 -0.00156 -0.00393 -0.00965
O4 0.00609 0.01150 -0.01099
O5 -0.00213 0.00577 0.00632
O6 0.00270 0.00479 0.00776
O7 -0.01143 -0.01711 0.01420
O8 0.04777 0.23028 -0.11468
O9 0.00426 -0.00294 0.00838
O10 -0.00154 -0.00613 0.00968
O11 -0.08869 0.02783 -0.13697
O12 0.00098 -0.00550 0.00260
O13 0.00074 0.00101 0.00504
O14 -0.01179 0.01096 -0.01296
O15 -0.00507 -0.01007 0.01536
O16 0.00116 0.00235 0.00680
O17 -0.00314 0.00487 0.02952
O18 -0.00046 -0.02216 -0.02645
O19 0.02621 0.15988 -0.50712
O20 -0.00303 -0.00245 0.00647
O21 0.00173 -0.00387 0.00343
O22 0.09547 -0.04213 -0.18937
O23 0.00162 -0.00123 0.01605
O24 -0.00083 0.00047 0.00500
O25 0.00265 0.00160 0.01612
O26 0.02050 -0.00994 -0.07428
O27 -0.00224 0.00580 -0.00200
O28 0.00193 0.00276 -0.00124
S1 -0.00222 0.00596 0.05003
S2 0.01015 0.00127 -0.03710
S3 -0.00159 -0.00929 -0.01471
S4 0.00218 0.00520 -0.01639
S5 0.00321 0.01864 -0.02133
S6 -0.08406 -0.40115 1.00931
S7 -0.00039 -0.00619 0.00759
Ti1 -0.00090 0.00206 -0.03190
Ti2 0.04104 -0.06738 0.06184
Sn1 -0.05362 0.08942 -0.05655
Sn2 0.00848 0.01988 -0.01646
Sn3 0.00049 -0.00507 -0.01166

S7 moved by 0.01500 0.00001 0.00000; energy -45360.819408
O1 -0.00140 -0.00277 0.00064
O2 -0.00132 0.00010 0.00140
O3 -0.00053 -0.00265 0.00004
O4 -0.00111 -0.00060 -0.00015
O5 -0.00024 0.00120 0.00191
O6 -0.00080 -0.00523 0.00097
O7 0.00054 -0.00099 0.00030
O8 0.00089 0.00211 0.00326
O9 0.00109 -0.00007 0.00197
O10 -0.00040 -0.00097 0.00193
O11 -0.00045 0.00184 0.00082
O12 0.00779 -0.00215 0.00106
O13 -0.00105 0.00101 0.00146
O14 -0.00038 -0.00095 -0.00056
O15 -0.00099 -0.00158 0.00103
O16 -0.00073 0.00043 0.00010
O17 0.00152 -0.00094 -0.00219
O18 -0.00201 -0.00039 -0.00333
O19 -0.00019 0.00178 -0.00168
O20 -0.00092 -0.00095 0.00205
O21 0.00415 0.00195 0.00159
O22 -0.00064 0.00072 0.00150
O23 0.00156 -0.00171 -0.00096
O24 -0.00052 0.00112 0.00085
O25 0.00123 0.00221 0.00310
O26 0.00049 0.00155 -0.00230
O27 0.52235 -0.41706 -0.03197
O28 0.28052 0.01591 -0.39733
S1 0.00295 0.00345 0.00527
S2 0.00105 0.00943 0.00086
S3 0.00298 -0.00258 -0.00321
S4 0.00081 0.00009 -0.00404
S5 -0.01212 0.00324 -0.00257
S6 0.00204 -0.00330 -0.00228
S7 -0.80692 0.40390 0.42512
Ti1 0.00122 -0.00096 -0.00279
Ti2 0.00002 -0.00269 -0.00006
Sn1 0.00164 -0.00515 0.00416
Sn2 -0.00161 -0.00030 -0.00745
Sn3 -0.00053 0.00196 0.00145

S7 moved by -0.01500 -0.00001 0.00000; energy -45360.819275
O1 -0.00098 0.00309 -0.00090
O2 -0.00056 -0.00015 -0.00214
O3 0.00094 0.00257 -0.00026
O4 0.00029 0.00007 0.00105
O5 -0.00012 -0.00102 -0.00105
O6 0.00001 0.00368 -0.00188
O7 -0.00122 0.00105 0.00083
O8 -0.00143 -0.00019 -0.00037
O9 -0.00176 0.00123 -0.00233
O10 0.00086 0.00125 -0.00184
O11 0.00035 -0.00108 -0.00010
O12 -0.00631 0.00149 -0.00058
O13 -0.00059 -0.00025 -0.00041
O14 0.00028 -0.00017 0.00073
O15 -0.00014 0.00291 -0.00102
O16 -0.00162 -0.00118 -0.00078
O17 -0.00161 0.00192 0.00254
O18 0.00020 0.00000 0.00233
O19 0.00056 0.00018 0.00102
O20 0.00214 0.00099 -0.00315
O21 -0.00305 -0.00216 -0.00004
O22 0.00055 -0.00080 0.00092
O23 -0.00143 0.00111 0.00063
O24 -0.00012 0.00047 -0.00131
O25 -0.00156 -0.00186 -0.00366
O26 -0.00016 -0.00127 -0.00044
O27 -0.55853 0.45651 0.03903
O28 -0.27354 -0.01607 0.37553
S1 -0.00207 -0.00406 -0.00479
S2 0.00269 -0.00886 0.00067
S3 0.00224 0.00121 0.00319
S4 -0.00226 -0.00130 0.00397
S5 0.00942 -0.00307 -0.00003
S6 -0.00180 0.00140 -0.00132
S7 0.83563 -0.44204 -0.41037
Ti1 0.00083 0.00066 0.00318
Ti2 0.00039 0.00262 0.00154
Sn1 0.00001 0.00438 -0.00354
Sn2 0.00305 -0.00144 0.00611
Sn3 0.00041 -0.00179 -0.00099

S7 moved by -0.00124 0.01495 0.00000; energy -45360.821611
O1 -0.00169 0.00105 0.00192
O2 -0.00081 -0.00016 -0.00120
O3 0.00130 -0.00090 0.00202
O4 -0.00171 -0.00283 0.00231
O5 -0.00061 0.00065 0.00032
O6 0.00037 0.00100 0.00050
O7 -0.00306 -0.00776 0.00261
O8 0.00019 0.00083 -0.00095
O9 -0.00116 0.00100 -0.00103
O10 0.00052 0.00036 -0.00018
O11 -0.00203 -0.00260 -0.00172
O12 0.00329 -0.00990 -0.00454
O13 -0.00097 0.00034 -0.00037
O14 0.00249 -0.00348 0.00190
O15 -0.00135 -0.00241 0.00273
O16 -0.00142 -0.00050 -0.00111
O17 -0.00192 -0.00438 0.00353
O18 -0.00079 -0.00236 0.00316
O19 -0.00008 -0.00332 -0.00199
O20 0.00142 0.00042 -0.00160
O21 0.00303 -0.00656 0.00082
O22 0.00260 -0.00338 -0.00077
O23 -0.00021 -0.00493 -0.00724
O24 -0.00003 -0.00018 -0.00057
O25 -0.00090 -0.00096 -0.00219
O26 0.00011 -0.00359 -0.00065
O27 -0.47394 0.41798 -0.00934
O28 -0.03477 0.05738 -0.03123
S1 -0.00066 0.00452 -0.00918
S2 0.00378 0.00315 -0.00846
S3 0.00261 -0.00135 0.00204
S4 -0.00168 -0.00006 0.00037
S5 -0.00581 0.02586 0.00850
S6 0.00138 0.00831 0.00823
S7 0.50955 -0.48154 0.04488
Ti1 0.00338 0.00337 0.00445
Ti2 -0.00101 0.00870 0.00131
Sn1 0.00139 0.01847 -0.00371
Sn2 0.00077 -0.00354 0.00319
Sn3 -0.00156 -0.00670 -0.00677

S7 moved by 0.00124 -0.01495 0.00000; energy -45360.821676
O1 -0.00072 -0.00073 -0.00214
O2 -0.00108 0.00011 0.00050
O3 -0.00084 0.00075 -0.00230
O4 0.00089 0.00229 -0.00144
O5 0.00024 -0.00046 0.00056
O6 -0.00112 -0.00252 -0.00134
O7 0.00241 0.00788 -0.00152
O8 -0.00062 0.00164 0.00409
O9 0.00052 0.00014 0.00075
O10 -0.00008 -0.00013 0.00034
O11 0.00208 0.00354 0.00242
O12 -0.00162 0.00952 0.00530
O13 -0.00067 0.00042 0.00146
O14 -0.00257 0.00235 -0.00175
O15 0.00019 0.00370 -0.00264
O16 -0.00093 -0.00025 0.00046
O17 0.00178 0.00533 -0.00310
O18 -0.00101 0.00191 -0.00426
O19 0.00043 0.00540 0.00112
O20 -0.00025 -0.00041 0.00059
O21 -0.00196 0.00639 0.00071
O22 -0.00279 0.00350 0.00319
O23 0.00032 0.00441 0.00707
O24 -0.00062 0.00180 0.00016
O25 0.00063 0.00139 0.00179
O26 0.00022 0.00387 -0.00226
O27 0.43607 -0.40088 0.01291
O28 0.03181 -0.06027 0.03571
S1 0.00153 -0.00499 0.00980
S2 0.00003 -0.00256 0.00978
S3 0.00260 -0.00002 -0.00215
S4 0.00029 -0.00114 -0.00059
S5 0.00323 -0.02622 -0.01135
S6 -0.00126 -0.01092 -0.01158
S7 -0.46967 0.46844 -0.05342
Ti1 -0.00136 -0.00372 -0.00428
Ti2 0.00145 -0.00888 0.00027
Sn1 0.00033 -0.01928 0.00457
Sn2 0.00070 0.00183 -0.00478
Sn3 0.00143 0.00679 0.00730

S7 moved by -0.00153 -0.00379 0.01443; energy -45360.819419
O1 -0.00214 0.00443 -0.00093
O2 0.00082 0.00027 -0.00824
O3 0.00122 0.00622 -0.00214
O4 0.00127 0.00392 -0.00059
O5 0.00208 -0.00417 -0.00491
O6 0.00111 0.00504 -0.00213
O7 -0.00186 -0.00394 0.00359
O8 -0.00120 -0.00555 0.00139
O9 -0.00322 0.00261 -0.00713
O10 0.00199 0.00782 -0.01001
O11 -0.00166 -0.00283 0.00047
O12 0.00256 -0.00597 0.00357
O13 -0.00055 -0.00106 -0.00220
O14 -0.00230 0.00353 -0.00093
O15 0.00049 0.00617 -0.00394
O16 -0.00167 -0.00177 -0.00230
O17 -0.00124 0.00471 0.00374
O18 -0.00067 0.00452 0.00437
O19 0.00063 -0.00187 0.00558
O20 0.00452 0.00234 -0.00679
O21 0.00281 -0.00373 0.00376
O22 0.00115 -0.00290 0.00092
O23 -0.00062 -0.00174 -0.00237
O24 0.00017 0.00065 -0.00320
O25 -0.00407 -0.00448 -0.00984
O26 -0.00041 0.00082 0.00247
O27 -0.02438 -0.02813 0.08906
O28 -0.33791 -0.11370 0.64541
S1 -0.00032 -0.01562 0.00088
S2 0.00244 -0.01425 0.00414
S3 0.00055 0.00369 0.01092
S4 -0.00540 -0.00549 0.01287
S5 -0.00246 0.01157 -0.00005
S6 0.00236 0.01265 -0.00753
S7 0.35541 0.14996 -0.75506
Ti1 0.00183 0.00148 0.01014
Ti2 0.00038 -0.00238 0.00403
Sn1 0.00019 -0.00346 -0.01627
Sn2 0.00276 -0.00001 0.01551
Sn3 0.00534 -0.00933 0.02370

S7 moved by 0.00153 0.00379 -0.01443; energy -45360.819131
O1 -0.00022 -0.00430 0.00065
O2 -0.00274 -0.00032 0.00767
O3 -0.00077 -0.00628 0.00196
O4 -0.00211 -0.00445 0.00154
O5 -0.00249 0.00448 0.00589
O6 -0.00194 -0.00686 0.00125
O7 0.00117 0.00388 -0.00248
O8 0.00066 0.00751 0.00164
O9 0.00258 -0.00149 0.00687
O10 -0.00156 -0.00769 0.01026
O11 0.00160 0.00361 0.00028
O12 -0.00093 0.00508 -0.00325
O13 -0.00110 0.00185 0.00329
O14 0.00224 -0.00467 0.00114
O15 -0.00165 -0.00499 0.00398
O16 -0.00068 0.00105 0.00164
O17 0.00122 -0.00391 -0.00361
O18 -0.00112 -0.00493 -0.00528
O19 -0.00028 0.00387 -0.00623
O20 -0.00333 -0.00233 0.00575
O21 -0.00166 0.00341 -0.00230
O22 -0.00128 0.00287 0.00154
O23 0.00075 0.00104 0.00180
O24 -0.00080 0.00090 0.00277
O25 0.00374 0.00484 0.00932
O26 0.00072 -0.00055 -0.00517
O27 0.02850 0.02531 -0.08956
O28 0.38126 0.11663 -0.70102
S1 0.00118 0.01501 -0.00061
S2 0.00130 0.01539 -0.00247
S3 0.00473 -0.00522 -0.01117
S4 0.00400 0.00444 -0.01312
S5 -0.00042 -0.01111 -0.00226
S6 -0.00215 -0.01467 0.00375
S7 -0.40328 -0.14875 0.81137
Ti1 0.00028 -0.00172 -0.00974
Ti2 0.00005 0.00231 -0.00274
Sn1 0.00150 0.00286 0.01706
Sn2 -0.00130 -0.00169 -0.01698
Sn3 -0.00568 0.00963 -0.02350

Ti1 moved by 0.01500 0.00001 0.00000; energy -45360.823350
O1 0.01039 -0.01287 0.00410
O2 -0.02114 -0.00067 -0.00867
O3 -0.00153 -0.00209 -0.00095
O4 -0.00039 -0.00036 0.00060
O5 -0.02225 -0.00540 -0.00966
O6 -0.00957 -0.01444 -0.00108
O7 0.00775 0.00940 -0.01105
O8 0.00050 0.00223 0.00002
O9 0.01301 0.00200 0.02054
O10 0.00104 0.02048 -0.00116
O11 0.00026 0.00123 0.00106
O12 0.00198 -0.00817 -0.01114
O13 -0.01256 -0.00457 -0.02386
O14 -0.00109 0.00008 -0.00034
O15 0.02100 -0.00592 0.00251
O16 -0.00928 -0.00374 -0.02510
O17 -0.00500 -0.00200 0.01542
O18 -0.00108 -0.00132 -0.00394
O19 0.00042 0.00233 -0.00181
O20 -0.01690 0.00582 0.01299
O21 -0.01146 0.00325 -0.00932
O22 0.00034 0.00232 0.00012
O23 0.00532 0.00073 -0.01282
O24 0.03174 -0.00477 0.01975
O25 0.10759 0.03381 0.14363
O26 0.00015 0.00132 -0.00366
O27 -0.00035 -0.00073 0.00018
O28 0.00094 -0.00129 -0.00055
S1 0.00077 0.00161 0.00244
S2 0.00585 0.05030 -0.02736
S3 0.16818 0.01310 0.06005
S4 0.01027 -0.07064 -0.05300
S5 0.00431 0.00142 0.05031
S6 -0.00232 -0.00359 -0.00063
S7 -0.00031 0.00322 0.00134
Ti1 -0.28737 -0.02999 -0.16035
Ti2 0.00201 -0.00402 0.00268
Sn1 -0.00178 -0.01124 0.00085
Sn2 0.01027 0.03020 0.01981
Sn3 0.00032 0.00299 0.00799

Ti1 moved by -0.01500 -0.00001 0.00000; energy -45360.823322
O1 -0.01273 0.01312 -0.00436
O2 0.01921 0.00061 0.00814
O3 0.00196 0.00191 0.00070
O4 -0.00045 -0.00024 0.00032
O5 0.02166 0.00555 0.01053
O6 0.00868 0.01263 0.00020
O7 -0.00832 -0.00923 0.01200
O8 -0.00103 -0.00021 0.00277
O9 -0.01354 -0.00095 -0.02068
O10 -0.00063 -0.02032 0.00145
O11 -0.00033 -0.00041 -0.00034
O12 -0.00023 0.00763 0.01173
O13 0.00824 0.00825 0.02528
O14 0.00104 -0.00126 0.00053
O15 -0.02301 0.00571 -0.00107
O16 0.00963 0.00514 0.02289
O17 0.00489 0.00290 -0.01489
O18 -0.00072 0.00085 0.00287
O19 -0.00006 -0.00032 0.00106
O20 0.01806 -0.00588 -0.01401
O21 0.01246 -0.00342 0.01070
O22 -0.00045 -0.00231 0.00228
O23 -0.00505 -0.00131 0.01229
O24 -0.03083 0.00429 -0.02029
O25 -0.10881 -0.03542 -0.15105
O26 0.00017 -0.00104 0.00086
O27 -0.00110 0.00128 0.00088
O28 0.00079 0.00015 -0.00033
S1 0.00007 -0.00199 -0.00198
S2 -0.00233 -0.04940 0.02876
S3 -0.16206 -0.01283 -0.06062
S4 -0.01154 0.06906 0.05234
S5 -0.00702 -0.00134 -0.05226
S6 0.00248 0.00148 -0.00286
S7 -0.00070 -0.00158 -0.00158
Ti1 0.28885 0.02873 0.16757
Ti2 -0.00155 0.00395 -0.00133
Sn1 0.00344 0.01041 -0.00001
Sn2 -0.00861 -0.03162 -0.02089
Sn3 -0.00050 -0.00258 -0.00767

Ti1 moved by -0.00124 0.01495 0.00000; energy -45360.823103
O1 0.00673 -0.01543 0.00836
O2 -0.00658 -0.01911 0.04779
O3 -0.00121 -0.00758 -0.00273
O4 -0.00306 -0.00656 0.00159
O5 0.01608 -0.03740 -0.00671
O6 -0.00874 -0.01781 0.00487
O7 0.00848 0.01107 -0.00889
O8 0.00323 0.01033 -0.00099
O9 -0.01092 -0.01051 -0.02248
O10 -0.00176 -0.03689 0.01041
O11 0.00262 0.00765 0.00428
O12 0.00040 -0.00492 -0.00686
O13 -0.01923 0.03832 0.02831
O14 0.00427 -0.00670 0.00293
O15 0.00913 0.00768 0.00672
O16 0.02740 0.02622 -0.00870
O17 -0.00642 0.00202 0.02384
O18 -0.00141 -0.00324 -0.00292
O19 0.00008 0.00396 0.00201
O20 0.01595 -0.01608 -0.01794
O21 -0.00708 0.00444 -0.00806
O22 -0.00416 0.00684 0.00582
O23 0.00384 0.01013 -0.01335
O24 -0.02857 0.02694 -0.01911
O25 0.04156 0.06027 0.07808
O26 -0.00215 0.00157 0.00797
O27 0.00024 -0.00120 -0.00017
O28 0.00125 -0.00217 -0.00110
S1 0.00007 0.01534 0.00190
S2 0.01249 0.05404 -0.05293
S3 -0.03077 0.09918 -0.06253
S4 -0.01640 0.12287 0.06114
S5 0.00048 -0.00655 0.04134
S6 -0.00013 -0.01851 -0.00881
S7 -0.00133 0.00409 0.00224
Ti1 -0.00494 -0.32043 -0.07805
Ti2 0.00141 0.00100 -0.03273
Sn1 0.00122 -0.01537 -0.00776
Sn2 0.00487 -0.00795 0.02618
Sn3 -0.00696 0.04047 -0.00300

Ti1 moved by 0.00124 -0.01495 0.00000; energy -45360.823104
O1 -0.00900 0.01558 -0.00863
O2 0.00481 0.01910 -0.04834
O3 0.00167 0.00747 0.00251
O4 0.00224 0.00601 -0.00066
O5 -0.01651 0.03792 0.00773
O6 0.00787 0.01606 -0.00583
O7 -0.00915 -0.01100 0.00999
O8 -0.00379 -0.00839 0.00382
O9 0.01045 0.01153 0.02235
O10 0.00210 0.03711 -0.01013
O11 -0.00270 -0.00686 -0.00359
O12 0.00135 0.00450 0.00754
O13 0.01354 -0.03325 -0.02615
O14 -0.00435 0.00556 -0.00273
O15 -0.01133 -0.00746 -0.00557
O16 -0.02770 -0.02599 0.00710
O17 0.00633 -0.00116 -0.02345
O18 -0.00039 0.00281 0.00190
O19 0.00027 -0.00198 -0.00276
O20 -0.01477 0.01600 0.01690
O21 0.00816 -0.00460 0.00954
O22 0.00406 -0.00685 -0.00344
O23 -0.00394 -0.01096 0.01231
O24 0.03256 -0.03145 0.01836
O25 -0.04132 -0.05822 -0.07722
O26 0.00247 -0.00130 -0.01082
O27 -0.00170 0.00176 0.00123
O28 0.00049 0.00103 0.00019
S1 0.00077 -0.01581 -0.00149
S2 -0.00895 -0.05316 0.05481
S3 0.03507 -0.10037 0.06192
S4 0.01576 -0.12521 -0.06224
S5 -0.00320 0.00638 -0.04387
S6 0.00035 0.01652 0.00536
S7 0.00033 -0.00247 -0.00248
Ti1 0.00521 0.32121 0.07703
Ti2 -0.00095 -0.00112 0.03415
Sn1 0.00045 0.01466 0.00859
Sn2 -0.00335 0.00666 -0.02734
Sn3 0.00681 -0.04023 0.00338

Ti1 moved by -0.00153 -0.00379 0.01443; energy -45360.822230
O1 -0.01468 0.02257 -0.00735
O2 0.00537 0.01048 -0.00368
O3 -0.00288 -0.00472 -0.00577
O4 0.00171 0.00052 -0.00446
O5 0.00130 0.02496 0.01928
O6 0.01616 0.02911 0.00148
O7 0.00603 0.00566 -0.01788
O8 0.00109 0.00405 -0.00679
O9 0.01371 -0.00769 0.01744
O10 -0.00371 -0.00680 0.01638
O11 -0.00138 0.00359 -0.00728
O12 0.00329 -0.01389 -0.01545
O13 0.01697 0.00358 0.03435
O14 -0.00287 0.00187 -0.00520
O15 -0.01951 0.00453 0.02183
O16 -0.00257 -0.00288 0.04256
O17 0.00474 0.00592 -0.02190
O18 -0.00162 -0.00538 -0.01778
O19 -0.00130 0.00795 -0.02067
O20 -0.01099 -0.00235 0.01186
O21 -0.01166 0.00157 -0.01776
O22 0.00026 0.00289 -0.00868
O23 0.00666 -0.00425 -0.00682
O24 0.00691 -0.00735 0.03012
O25 0.12800 0.04691 0.25841
O26 0.00353 0.00146 -0.02449
O27 0.00145 -0.00082 -0.00269
O28 0.00287 0.00060 -0.00522
S1 0.00063 0.00371 0.02116
S2 -0.00888 -0.08862 0.05541
S3 -0.04568 -0.06355 -0.03647
S4 0.00374 0.00333 -0.03940
S5 0.00578 0.01488 0.07438
S6 -0.00225 -0.00635 0.02921
S7 -0.00320 0.00365 0.00979
Ti1 -0.11498 0.00041 -0.46385
Ti2 0.00306 -0.01184 0.03162
Sn1 -0.00167 -0.00394 0.04754
Sn2 0.01505 0.04155 0.03522
Sn3 0.00153 -0.01531 -0.01848

Ti1 moved by 0.00153 0.00379 -0.01443; energy -45360.822193
O1 0.01217 -0.02204 0.00704
O2 -0.00694 -0.01029 0.00253
O3 0.00335 0.00461 0.00551
O4 -0.00252 -0.00110 0.00534
O5 -0.00180 -0.02445 -0.01822
O6 -0.01678 -0.03050 -0.00236
O7 -0.00668 -0.00563 0.01886
O8 -0.00163 -0.00207 0.00961
O9 -0.01436 0.00873 -0.01787
O10 0.00412 0.00675 -0.01602
O11 0.00125 -0.00282 0.00796
O12 -0.00155 0.01336 0.01609
O13 -0.01811 -0.00348 -0.03332
O14 0.00280 -0.00303 0.00535
O15 0.01592 -0.00572 -0.01892
O16 0.00310 0.00444 -0.04450
O17 -0.00479 -0.00494 0.02214
O18 -0.00017 0.00491 0.01664
O19 0.00165 -0.00596 0.01986
O20 0.01223 0.00222 -0.01298
O21 0.01275 -0.00182 0.01920
O22 -0.00034 -0.00296 0.01111
O23 -0.00566 0.00416 0.00762
O24 -0.00805 0.00958 -0.03049
O25 -0.13935 -0.05311 -0.27308
O26 -0.00320 -0.00121 0.02152
O27 -0.00291 0.00140 0.00376
O28 -0.00113 -0.00172 0.00434
S1 0.00020 -0.00415 -0.02059
S2 0.01217 0.08788 -0.05305
S3 0.05107 0.06148 0.03641
S4 -0.00519 -0.00391 0.03936
S5 -0.00822 -0.01451 -0.07629
S6 0.00253 0.00431 -0.03270
S7 0.00219 -0.00205 -0.01001
Ti1 0.12674 0.00648 0.47434
Ti2 -0.00269 0.01190 -0.02984
Sn1 0.00329 0.00328 -0.04642
Sn2 -0.01372 -0.04341 -0.03648
Sn3 -0.00170 0.01540 0.01852

Ti2 moved by 0.01500 0.00001 0.00000; energy -45360.823259
O1 -0.00151 0.00056 0.00029
O2 0.00231 -0.00226 0.00395
O3 -0.02355 0.01745 -0.00541
O4 -0.02948 0.01831 0.01405
O5 -0.00103 -0.00047 0.00165
O6 -0.00009 -0.00019 0.00003
O7 -0.00018 -0.00087 0.00082
O8 -0.02195 0.01704 0.00708
O9 -0.00094 0.00033 -0.00048
O10 -0.00004 0.00028 0.00017
O11 -0.03066 0.01762 -0.01159
O12 0.00122 -0.00063 -0.00004
O13 0.00059 -0.00221 0.00279
O14 0.02006 -0.01448 -0.02736
O15 -0.00066 0.00060 0.00019
O16 -0.00363 -0.00153 -0.00010
O17 -0.00040 0.00054 0.00144
O18 -0.02274 0.00176 -0.01722
O19 -0.01782 0.00329 0.01323
O20 -0.00005 0.00151 -0.00017
O21 0.00020 -0.00072 0.00080
O22 0.01375 -0.00796 0.03129
O23 -0.00011 -0.00067 -0.00048
O24 -0.00102 0.00151 -0.00002
O25 0.00010 0.00171 -0.00358
O26 0.03204 -0.00872 -0.01853
O27 -0.00086 0.00089 0.00051
O28 0.00078 -0.00039 -0.00037
S1 0.19135 -0.04682 0.02680
S2 0.00240 -0.00029 -0.00099
S3 0.00637 0.00519 -0.01065
S4 0.00210 -0.00219 -0.00045
S5 -0.00179 0.00118 -0.00108
S6 0.18021 -0.04794 -0.03781
S7 -0.00068 -0.00044 -0.00034
Ti1 0.00282 0.00119 0.00376
Ti2 -0.29860 0.04551 0.04030
Sn1 0.00696 0.00988 -0.01154
Sn2 -0.00569 -0.00669 -0.00036
Sn3 0.00018 -0.00087 -0.00061

Ti2 moved by -0.01500 -0.00001 0.00000; energy -45360.823246
O1 -0.00085 -0.00033 -0.00057
O2 -0.00387 0.00235 -0.00575
O3 0.02415 -0.01751 0.00519
O4 0.02975 -0.01680 -0.01289
O5 0.00062 0.00071 -0.00065
O6 -0.00073 -0.00146 -0.00094
O7 -0.00054 0.00096 0.00022
O8 0.02129 -0.01513 -0.00425
O9 0.00026 0.00081 0.00013
O10 0.00050 -0.00006 -0.00003
O11 0.02998 -0.01832 0.01248
O12 0.00051 0.00019 0.00070
O13 -0.00223 0.00300 -0.00172
O14 -0.02687 0.01843 0.02819
O15 -0.00047 0.00070 -0.00021
O16 0.00112 0.00067 -0.00055
O17 0.00039 0.00032 -0.00125
O18 0.02128 -0.00201 0.01666
O19 0.01834 -0.00156 -0.01344
O20 0.00126 -0.00149 -0.00092
O21 0.00082 0.00057 0.00058
O22 -0.00809 0.00356 -0.02817
O23 0.00019 0.00007 0.00005
O24 0.00039 0.00005 -0.00045
O25 -0.00042 -0.00133 0.00299
O26 -0.03214 0.00914 0.01755
O27 -0.00061 -0.00033 0.00057
O28 0.00094 -0.00074 -0.00048
S1 -0.19155 0.04832 -0.02740
S2 0.00131 0.00104 0.00266
S3 -0.00113 -0.00648 0.01017
S4 -0.00353 0.00105 0.00038
S5 -0.00076 -0.00124 -0.00133
S6 -0.17936 0.04424 0.03321
S7 -0.00030 0.00205 0.00002
Ti1 -0.00073 -0.00146 -0.00329
Ti2 0.30032 -0.04741 -0.04007
Sn1 -0.00601 -0.01056 0.01261
Sn2 0.00711 0.00491 -0.00100
Sn3 -0.00034 0.00114 0.00096

Ti2 moved by -0.00124 0.01495 0.00000; energy -45360.822757
O1 -0.00041 -0.00089 -0.00128
O2 0.00064 0.01446 -0.00973
O3 -0.01067 -0.03287 0.01143
O4 0.02266 0.06000 0.01973
O5 -0.00147 0.00474 0.00217
O6 -0.00134 -0.00282 -0.00171
O7 -0.00072 0.00438 0.00282
O8 -0.01379 -0.03417 -0.00773
O9 0.00282 -0.00625 -0.00019
O10 -0.00133 -0.00246 -0.00150
O11 0.02137 0.04970 -0.01623
O12 -0.00031 0.00059 0.00370
O13 -0.00160 0.00330 0.00005
O14 -0.07920 0.06009 0.01781
O15 -0.00041 0.00022 0.00023
O16 0.00306 0.00437 0.00338
O17 0.00018 0.00084 -0.00470
O18 0.00219 0.01373 0.05293
O19 -0.00970 0.01677 -0.04884
O20 -0.00186 -0.00542 0.00279
O21 0.00344 0.00154 0.00332
O22 -0.05755 0.04831 -0.01644
O23 0.00164 0.00124 0.00523
O24 0.00113 -0.00499 -0.00274
O25 0.00108 -0.00422 0.00512
O26 -0.00639 0.04732 0.01812
O27 0.00143 -0.00496 0.00059
O28 0.00225 -0.00196 0.00001
S1 0.03040 0.07518 -0.09940
S2 0.00008 0.00266 0.00521
S3 -0.00126 -0.01400 -0.00431
S4 0.00282 0.00867 0.00812
S5 -0.00289 -0.00423 -0.00958
S6 0.02170 0.06476 0.09062
S7 -0.00311 0.00947 -0.00060
Ti1 -0.00305 0.00055 -0.01257
Ti2 0.07157 -0.36108 -0.00826
Sn1 0.00001 -0.04879 0.00155
Sn2 0.00625 0.03462 -0.01144
Sn3 0.00034 0.00167 0.00226

Ti2 moved by 0.00124 -0.01495 0.00000; energy -45360.822765
O1 -0.00196 0.00113 0.00100
O2 -0.00235 -0.01425 0.00815
O3 0.01117 0.03306 -0.01162
O4 -0.01990 -0.05525 -0.01846
O5 0.00101 -0.00448 -0.00111
O6 0.00053 0.00117 0.00080
O7 0.00003 -0.00428 -0.00177
O8 0.01319 0.03595 0.01062
O9 -0.00352 0.00737 -0.00022
O10 0.00180 0.00270 0.00162
O11 -0.02457 -0.05368 0.01702
O12 0.00203 -0.00102 -0.00301
O13 0.00001 -0.00257 0.00106
O14 0.07391 -0.05887 -0.01721
O15 -0.00073 0.00107 -0.00023
O16 -0.00559 -0.00529 -0.00399
O17 -0.00022 0.00002 0.00492
O18 -0.00388 -0.01394 -0.05362
O19 0.01036 -0.01507 0.04860
O20 0.00309 0.00545 -0.00392
O21 -0.00243 -0.00170 -0.00194
O22 0.06205 -0.05071 0.01940
O23 -0.00156 -0.00184 -0.00563
O24 -0.00175 0.00652 0.00225
O25 -0.00146 0.00455 -0.00579
O26 0.00641 -0.04657 -0.01840
O27 -0.00293 0.00555 0.00051
O28 -0.00053 0.00082 -0.00085
S1 -0.02894 -0.07531 0.09905
S2 0.00365 -0.00191 -0.00358
S3 0.00657 0.01284 0.00361
S4 -0.00426 -0.00982 -0.00811
S5 0.00035 0.00416 0.00712
S6 -0.02207 -0.06709 -0.09507
S7 0.00216 -0.00788 0.00029
Ti1 0.00518 -0.00070 0.01306
Ti2 -0.07077 0.35957 0.00768
Sn1 0.00120 0.04821 -0.00039
Sn2 -0.00481 -0.03646 0.01007
Sn3 -0.00049 -0.00143 -0.00194

Ti2 moved by -0.00153 -0.00379 0.01443; energy -45360.821874
O1 0.00357 -0.00466 -0.00665
O2 0.01716 0.00674 0.00355
O3 0.00737 0.00920 0.00630
O4 0.00079 -0.00881 0.02285
O5 0.01699 -0.01398 -0.03207
O6 -0.00347 -0.00685 -0.00853
O7 -0.00018 0.00779 -0.01443
O8 0.00319 0.00340 0.01157
O9 0.00051 0.00241 0.00465
O10 -0.00018 -0.00023 -0.00198
O11 -0.00274 -0.01800 0.03190
O12 -0.00135 0.00507 -0.00703
O13 -0.01491 0.02136 -0.02724
O14 0.01748 -0.01470 0.02351
O15 0.00382 0.01100 -0.01531
O16 0.02801 0.02561 -0.01861
O17 0.00979 -0.00933 -0.02668
O18 0.01362 0.01877 0.02329
O19 0.01389 -0.02646 0.04496
O20 -0.00023 -0.00042 0.00258
O21 -0.01423 0.00956 -0.02110
O22 0.02251 -0.01983 0.03540
O23 -0.00603 -0.00084 -0.02878
O24 -0.00238 0.00897 0.00113
O25 0.00094 0.01129 0.00544
O26 -0.00275 0.00051 0.25900
O27 -0.00114 -0.00075 -0.00120
O28 0.00086 0.00008 -0.00471
S1 -0.03749 -0.03067 -0.02906
S2 -0.00866 0.00067 0.03559
S3 -0.04880 -0.03684 0.12958
S4 -0.00183 -0.00379 -0.00978
S5 0.01381 -0.01469 0.04365
S6 -0.02231 0.01228 -0.07472
S7 -0.00058 -0.00080 0.00345
Ti1 0.00380 -0.03279 0.02555
Ti2 0.05652 0.08248 -0.47193
Sn1 -0.05983 0.00741 0.08357
Sn2 -0.00152 -0.01159 -0.01505
Sn3 -0.00403 0.01147 0.01732

Ti2 moved by 0.00153 0.00379 -0.01443; energy -45360.821752
O1 -0.00592 0.00489 0.00636
O2 -0.01939 -0.00706 0.00253
O3 -0.00686 -0.00897 -0.00664
O4 -0.00171 0.00831 -0.02194
O5 -0.01733 0.01421 0.03278
O6 0.00264 0.00517 0.00759
O7 -0.00041 -0.00768 0.01545
O8 -0.00376 -0.00167 -0.00875
O9 -0.00112 -0.00125 -0.00482
O10 0.00061 0.00037 0.00223
O11 0.00330 0.01919 -0.03139
O12 0.00309 -0.00555 0.00765
O13 0.01320 -0.02048 0.02816
O14 -0.01628 0.01259 -0.02324
O15 -0.00494 -0.00964 0.01528
O16 -0.03000 -0.02605 0.01773
O17 -0.00985 0.01014 0.02678
O18 -0.01540 -0.01923 -0.02476
O19 -0.01335 0.02842 -0.04584
O20 0.00137 0.00044 -0.00353
O21 0.01524 -0.00969 0.02249
O22 -0.02340 0.02034 -0.03336
O23 0.00612 0.00025 0.02825
O24 0.00171 -0.00728 -0.00149
O25 -0.00125 -0.01074 -0.00583
O26 0.00469 -0.00261 -0.29068
O27 -0.00032 0.00131 0.00225
O28 0.00089 -0.00121 0.00378
S1 0.03842 0.02980 0.03032
S2 0.01237 0.00002 -0.03392
S3 0.05337 0.03502 -0.12745
S4 0.00046 0.00261 0.00934
S5 -0.01650 0.01472 -0.04602
S6 0.02216 -0.01389 0.07148
S7 -0.00043 0.00242 -0.00365
Ti1 -0.00174 0.03210 -0.02507
Ti2 -0.05865 -0.07973 0.49493
Sn1 0.06220 -0.00816 -0.08346
Sn2 0.00291 0.00974 0.01336
Sn3 0.00382 -0.01111 -0.01693

Sn1 moved by 0.01500 0.00001 0.00000; energy -45360.822910
O1 0.00646 -0.00036 -0.00094
O2 -0.00346 -0.00179 0.01065
O3 -0.00231 -0.00362 -0.00861
O4 0.01358 0.00916 -0.00715
O5 -0.00142 0.00044 0.00225
O6 -0.00107 -0.00355 -0.00452
O7 0.08227 -0.01150 -0.04898
O8 0.00090 0.00826 -0.01002
O9 -0.00069 0.00098 -0.00124
O10 0.00034 0.00040 -0.00020
O11 -0.01402 -0.00699 -0.00702
O12 -0.01451 -0.01327 0.00400
O13 0.00017 -0.00131 0.00215
O14 -0.01380 0.00838 -0.00637
O15 0.00318 0.00441 -0.00411
O16 -0.00319 -0.00229 0.00148
O17 0.01918 0.02538 0.01428
O18 0.02083 0.03410 0.00922
O19 0.02860 -0.03252 0.00649
O20 0.00094 0.00045 -0.00162
O21 -0.00425 -0.04116 0.03165
O22 0.01498 -0.01090 -0.00796
O23 -0.01427 -0.00840 0.01130
O24 -0.00018 0.00055 -0.00063
O25 -0.00051 -0.00068 -0.00141
O26 0.10192 0.00789 -0.05895
O27 -0.00134 -0.00054 0.00065
O28 0.00056 -0.00089 0.00026
S1 0.00030 0.00141 0.04718
S2 -0.01559 -0.00479 0.01127
S3 0.00712 0.00288 -0.00642
S4 -0.00059 -0.00095 0.00201
S5 0.12466 0.04641 -0.01685
S6 0.00461 -0.00665 0.05342
S7 0.00033 0.00143 -0.00058
Ti1 -0.00161 -0.00002 -0.00266
Ti2 0.00671 -0.00009 -0.06175
Sn1 -0.34654 -0.00123 0.04887
Sn2 0.00031 -0.00122 0.00215
Sn3 0.00142 0.00220 -0.00132

Sn1 moved by -0.01500 -0.00001 0.00000; energy -45360.822905
O1 -0.00870 0.00060 0.00070
O2 0.00155 0.00173 -0.01130
O3 0.00279 0.00357 0.00848
O4 -0.01447 -0.00977 0.00805
O5 0.00103 -0.00021 -0.00134
O6 0.00026 0.00182 0.00353
O7 -0.07375 0.01314 0.04443
O8 -0.00149 -0.00632 0.01291
O9 0.00004 0.00015 0.00096
O10 0.00010 -0.00022 0.00041
O11 0.01402 0.00780 0.00778
O12 0.01601 0.01258 -0.00323
O13 -0.00182 0.00210 -0.00107
O14 0.01384 -0.00962 0.00659
O15 -0.00425 -0.00307 0.00406
O16 0.00085 0.00156 -0.00214
O17 -0.01858 -0.02420 -0.01382
O18 -0.02295 -0.03382 -0.00959
O19 -0.02793 0.03297 -0.00590
O20 0.00024 -0.00042 0.00058
O21 0.00440 0.04311 -0.03209
O22 -0.01512 0.01086 0.01033
O23 0.01414 0.00776 -0.01160
O24 -0.00047 0.00104 0.00020
O25 0.00022 0.00108 0.00095
O26 -0.10737 -0.00800 0.06345
O27 -0.00014 0.00111 0.00043
O28 0.00116 -0.00026 -0.00111
S1 0.00053 -0.00181 -0.04701
S2 0.01892 0.00570 -0.00933
S3 -0.00188 -0.00432 0.00627
S4 -0.00079 -0.00019 -0.00222
S5 -0.12594 -0.04553 0.01320
S6 -0.00433 0.00460 -0.05712
S7 -0.00129 0.00021 0.00030
Ti1 0.00362 -0.00034 0.00294
Ti2 -0.00630 0.00010 0.06368
Sn1 0.34431 -0.00303 -0.04940
Sn2 0.00110 -0.00054 -0.00360
Sn3 -0.00157 -0.00188 0.00159

Sn1 moved by -0.00124 0.01495 0.00000; energy -45360.822740
O1 0.01213 -0.00867 -0.01241
O2 -0.00113 0.00217 -0.00090
O3 -0.00406 -0.01462 -0.01487
O4 0.01318 0.00857 -0.01767
O5 0.00093 -0.00227 -0.00025
O6 -0.00583 -0.01538 -0.01478
O7 0.01773 0.02482 -0.00399
O8 -0.00351 -0.01327 0.01578
O9 -0.00061 -0.00024 -0.00191
O10 0.00047 -0.00009 -0.00204
O11 0.01786 0.00761 0.01960
O12 0.00692 -0.00912 0.00731
O13 -0.00061 0.00097 0.00262
O14 -0.02042 0.01543 -0.01903
O15 0.00875 0.02129 -0.02301
O16 0.00077 0.00078 0.00160
O17 0.03341 0.08219 0.04062
O18 0.03457 0.07220 0.01710
O19 -0.03921 0.05420 -0.00597
O20 0.00028 -0.00050 -0.00138
O21 -0.02434 0.07533 -0.05495
O22 -0.01723 0.01318 0.01949
O23 0.01710 0.00620 0.02917
O24 -0.00061 0.00246 -0.00192
O25 0.00142 0.00122 0.00183
O26 -0.00426 0.02083 0.00082
O27 0.00354 -0.00905 0.00202
O28 0.00262 -0.00634 -0.00040
S1 0.00743 0.02160 0.09209
S2 -0.02657 0.01026 0.08218
S3 0.00052 0.00204 -0.00214
S4 0.00047 -0.00131 0.00668
S5 -0.05775 -0.00286 -0.04745
S6 -0.00370 0.02462 -0.09234
S7 -0.00534 0.01920 0.00097
Ti1 -0.00951 -0.01605 -0.00864
Ti2 0.00991 -0.04767 0.00230
Sn1 0.03009 -0.36591 -0.01566
Sn2 0.00412 0.00618 -0.00185
Sn3 0.00047 0.02002 0.00135

Sn1 moved by 0.00124 -0.01495 0.00000; energy -45360.822746
O1 -0.01448 0.00890 0.01226
O2 -0.00080 -0.00224 0.00038
O3 0.00453 0.01465 0.01471
O4 -0.01393 -0.00907 0.01852
O5 -0.00134 0.00254 0.00120
O6 0.00503 0.01362 0.01378
O7 -0.01915 -0.02486 0.00553
O8 0.00289 0.01513 -0.01296
O9 -0.00004 0.00137 0.00163
O10 -0.00003 0.00025 0.00227
O11 -0.01801 -0.00688 -0.01891
O12 -0.00535 0.00899 -0.00650
O13 -0.00103 -0.00019 -0.00151
O14 0.02024 -0.01653 0.01913
O15 -0.00992 -0.02011 0.02314
O16 -0.00313 -0.00152 -0.00226
O17 -0.03508 -0.08550 -0.04557
O18 -0.03368 -0.06852 -0.01406
O19 0.04254 -0.05582 0.00885
O20 0.00090 0.00052 0.00034
O21 0.02197 -0.07237 0.05228
O22 0.01727 -0.01335 -0.01717
O23 -0.01701 -0.00670 -0.02969
O24 -0.00002 -0.00091 0.00148
O25 -0.00175 -0.00085 -0.00235
O26 0.00573 -0.02059 -0.00452
O27 -0.00501 0.00969 -0.00093
O28 -0.00086 0.00522 -0.00045
S1 -0.00637 -0.02185 -0.09127
S2 0.03006 -0.00957 -0.08103
S3 0.00475 -0.00349 0.00191
S4 -0.00185 0.00021 -0.00688
S5 0.05494 0.00209 0.04478
S6 0.00419 -0.02676 0.08929
S7 0.00432 -0.01767 -0.00126
Ti1 0.01161 0.01580 0.00903
Ti2 -0.00945 0.04764 -0.00130
Sn1 -0.02937 0.36643 0.01875
Sn2 -0.00271 -0.00793 0.00045
Sn3 -0.00061 -0.01975 -0.00114

Sn1 moved by -0.00153 -0.00379 0.01443; energy -45360.821930
O1 0.00857 -0.01058 -0.00670
O2 0.00740 0.00555 -0.04090
O3 -0.00279 -0.01240 -0.00124
O4 -0.00704 -0.01213 -0.00194
O5 0.00454 -0.00391 -0.01190
O6 -0.00626 -0.01124 -0.01052
O7 -0.07652 -0.00689 0.04547
O8 0.00589 0.02352 -0.00790
O9 -0.00549 0.00106 -0.01315
O10 0.00196 0.00492 -0.01184
O11 -0.00299 0.00946 -0.01248
O12 -0.01005 0.02876 0.00070
O13 -0.00666 0.00739 -0.01283
O14 0.00831 -0.01242 -0.00284
O15 0.00549 0.00264 -0.01950
O16 0.00498 0.00559 -0.01087
O17 0.01575 0.03054 0.03542
O18 0.01124 0.02077 0.03267
O19 0.03336 -0.03839 0.02723
O20 0.00595 0.00070 -0.01063
O21 0.04032 -0.06088 0.06284
O22 0.00027 0.00639 -0.01194
O23 -0.01039 0.00174 -0.03507
O24 0.00191 -0.00505 -0.00983
O25 -0.00840 -0.00568 -0.02282
O26 -0.11575 -0.01510 0.09338
O27 -0.00511 0.00475 0.00521
O28 -0.00224 -0.00034 0.00853
S1 0.00863 0.03902 0.01143
S2 -0.00947 0.03790 0.05789
S3 -0.00642 -0.01268 0.04476
S4 -0.00511 0.00292 0.02589
S5 0.02656 -0.05409 0.05625
S6 0.00873 -0.05435 0.05942
S7 0.00434 -0.00765 -0.01759
Ti1 0.00447 -0.00401 0.04769
Ti2 -0.01489 0.01220 0.09053
Sn1 0.08597 0.07985 -0.46542
Sn2 0.00183 -0.00371 0.02084
Sn3 -0.00092 0.00587 0.01174

Sn1 moved by 0.00153 0.00379 -0.01443; energy -45360.821941
O1 -0.01087 0.01085 0.00634
O2 -0.00928 -0.00561 0.04016
O3 0.00328 0.01241 0.00116
O4 0.00611 0.01149 0.00296
O5 -0.00492 0.00414 0.01279
O6 0.00546 0.00956 0.00945
O7 0.08005 0.00745 -0.04557
O8 -0.00653 -0.02162 0.01082
O9 0.00485 0.00008 0.01288
O10 -0.00152 -0.00474 0.01204
O11 0.00293 -0.00869 0.01326
O12 0.01167 -0.02917 0.00001
O13 0.00501 -0.00660 0.01395
O14 -0.00829 0.01116 0.00315
O15 -0.00663 -0.00104 0.01949
O16 -0.00729 -0.00631 0.01020
O17 -0.01624 -0.03135 -0.03595
O18 -0.01284 -0.02077 -0.03381
O19 -0.03062 0.03707 -0.02594
O20 -0.00477 -0.00068 0.00960
O21 -0.04315 0.06492 -0.06430
O22 -0.00034 -0.00641 0.01434
O23 0.01043 -0.00237 0.03452
O24 -0.00256 0.00668 0.00944
O25 0.00809 0.00610 0.02233
O26 0.10762 0.01548 -0.08999
O27 0.00362 -0.00415 -0.00413
O28 0.00399 -0.00080 -0.00945
S1 -0.00765 -0.03923 -0.01149
S2 0.01295 -0.03792 -0.05589
S3 0.01159 0.01123 -0.04484
S4 0.00371 -0.00411 -0.02613
S5 -0.02888 0.05422 -0.05862
S6 -0.00800 0.05179 -0.06289
S7 -0.00533 0.00923 0.01736
Ti1 -0.00235 0.00366 -0.04740
Ti2 0.01490 -0.01198 -0.08854
Sn1 -0.07854 -0.08037 0.46239
Sn2 -0.00043 0.00194 -0.02234
Sn3 0.00075 -0.00553 -0.01140

Sn2 moved by 0.01500 0.00001 0.00000; energy -45360.824780
O1 -0.00099 0.00057 -0.00052
O2 -0.00105 -0.00120 0.00255
O3 -0.00407 -0.00563 0.00123
O4 -0.00434 -0.00464 0.00267
O5 0.00018 -0.00121 0.00068
O6 0.00011 0.00006 0.00050
O7 0.00014 0.00000 -0.00051
O8 0.00446 -0.00491 -0.00152
O9 0.02423 -0.02148 0.00468
O10 -0.01121 0.00495 -0.00880
O11 -0.00769 -0.00207 -0.00297
O12 0.00093 -0.00078 -0.00084
O13 0.00098 -0.00287 0.00011
O14 0.00263 -0.00603 0.00073
O15 0.00015 0.00307 -0.00210
O16 -0.00348 -0.00200 0.00095
O17 0.00034 0.00069 -0.00057
O18 -0.00230 -0.00576 -0.00522
O19 -0.00119 -0.00529 0.00295
O20 -0.03191 0.00562 0.00113
O21 -0.00030 -0.00011 -0.00036
O22 0.00162 -0.00681 0.00108
O23 -0.00061 -0.00103 -0.00331
O24 -0.01308 0.00407 -0.00523
O25 0.00854 0.01373 0.00612
O26 0.00065 -0.00075 -0.00191
O27 0.00009 0.00007 -0.00093
O28 0.00147 -0.00036 -0.00204
S1 0.00772 0.01929 0.00020
S2 0.00058 -0.00304 0.00224
S3 0.00160 0.00320 -0.00334
S4 0.09997 -0.01075 0.02728
S5 -0.00102 0.00065 0.00250
S6 0.02170 0.02584 -0.00078
S7 -0.00284 0.00064 0.00169
Ti1 0.01031 0.00474 0.01725
Ti2 -0.00620 0.00502 -0.00090
Sn1 0.00042 0.00306 0.00234
Sn2 -0.09715 -0.00848 -0.03834
Sn3 0.00060 -0.00002 0.00127

Sn2 moved by -0.01500 -0.00001 0.00000; energy -45360.824781
O1 -0.00137 -0.00034 0.00028
O2 -0.00083 0.00119 -0.00333
O3 0.00455 0.00568 -0.00144
O4 0.00359 0.00412 -0.00176
O5 -0.00058 0.00148 0.00022
O6 -0.00094 -0.00171 -0.00137
O7 -0.00084 0.00004 0.00165
O8 -0.00458 0.00682 0.00415
O9 -0.02121 0.02066 -0.00317
O10 0.01141 -0.00467 0.00883
O11 0.00746 0.00281 0.00365
O12 0.00082 0.00031 0.00154
O13 -0.00270 0.00374 0.00096
O14 -0.00272 0.00496 -0.00057
O15 -0.00132 -0.00190 0.00224
O16 0.00121 0.00133 -0.00165
O17 -0.00042 0.00023 0.00093
O18 0.00054 0.00541 0.00430
O19 0.00151 0.00712 -0.00356
O20 0.03260 -0.00584 -0.00179
O21 0.00142 -0.00013 0.00191
O22 -0.00164 0.00660 0.00127
O23 0.00076 0.00047 0.00314
O24 0.01241 -0.00266 0.00461
O25 -0.00874 -0.01308 -0.00612
O26 -0.00032 0.00101 -0.00085
O27 -0.00157 0.00050 0.00201
O28 0.00026 -0.00077 0.00117
S1 -0.00696 -0.02013 0.00018
S2 0.00317 0.00387 -0.00083
S3 0.00366 -0.00478 0.00330
S4 -0.10017 0.00905 -0.02615
S5 -0.00164 -0.00060 -0.00522
S6 -0.02125 -0.02703 -0.00284
S7 0.00182 0.00096 -0.00196
Ti1 -0.00861 -0.00509 -0.01732
Ti2 0.00660 -0.00505 0.00244
Sn1 0.00122 -0.00373 -0.00173
Sn2 0.09415 0.00887 0.03378
Sn3 -0.00076 0.00029 -0.00096

Sn2 moved by -0.00124 0.01495 0.00000; energy -45360.824690
O1 -0.00256 0.00274 0.00103
O2 -0.00134 -0.00609 0.00119
O3 0.00280 -0.00785 -0.00131
O4 -0.00300 -0.01269 -0.00121
O5 0.00200 -0.00798 -0.00200
O6 0.00195 0.00341 0.00334
O7 0.00046 -0.00022 -0.00086
O8 -0.00069 -0.00388 0.00433
O9 -0.03198 0.02392 -0.00372
O10 -0.00510 -0.00955 0.01928
O11 -0.00140 -0.00320 0.00224
O12 0.00137 -0.00252 -0.00122
O13 0.00201 -0.00641 -0.00115
O14 0.00723 -0.01297 0.00034
O15 0.00084 0.00937 -0.00502
O16 -0.00641 -0.00728 -0.00170
O17 -0.00047 0.00291 0.00273
O18 -0.00229 -0.00767 -0.00885
O19 0.00233 -0.00525 0.00931
O20 -0.00278 0.02039 -0.00810
O21 -0.00079 -0.00019 -0.00106
O22 0.00472 -0.01087 0.00346
O23 -0.00227 -0.00178 -0.00787
O24 -0.01492 0.03568 0.01822
O25 0.00170 0.04199 0.01864
O26 -0.00008 -0.00395 -0.00021
O27 -0.00125 0.00212 0.00081
O28 0.00050 -0.00038 -0.00011
S1 0.00235 0.02947 0.01005
S2 0.00238 -0.01242 -0.00253
S3 0.00226 0.01843 0.00225
S4 0.01990 -0.01994 -0.06545
S5 -0.00180 0.00234 0.00580
S6 0.00071 0.01791 -0.01780
S7 0.00026 -0.00182 -0.00003
Ti1 0.03111 -0.00538 0.04486
Ti2 -0.00508 0.03470 -0.00161
Sn1 0.00053 0.00641 -0.00097
Sn2 -0.00091 -0.10744 -0.00612
Sn3 -0.00226 0.00594 -0.00903

Sn2 moved by 0.00124 -0.01495 0.00000; energy -45360.824724
O1 0.00017 -0.00248 -0.00128
O2 -0.00053 0.00603 -0.00196
O3 -0.00248 0.00762 0.00104
O4 0.00211 0.01210 0.00219
O5 -0.00237 0.00821 0.00286
O6 -0.00276 -0.00503 -0.00421
O7 -0.00113 0.00027 0.00198
O8 0.00015 0.00607 -0.00145
O9 0.03276 -0.02300 0.00440
O10 0.00547 0.00962 -0.01893
O11 0.00135 0.00429 -0.00150
O12 0.00038 0.00202 0.00190
O13 -0.00371 0.00723 0.00219
O14 -0.00727 0.01181 -0.00011
O15 -0.00200 -0.00810 0.00507
O16 0.00413 0.00658 0.00099
O17 0.00039 -0.00198 -0.00239
O18 0.00049 0.00722 0.00789
O19 -0.00195 0.00727 -0.00996
O20 0.00354 -0.02067 0.00798
O21 0.00190 -0.00005 0.00259
O22 -0.00488 0.01083 -0.00094
O23 0.00239 0.00120 0.00758
O24 0.01423 -0.03396 -0.01861
O25 -0.00100 -0.03986 -0.01648
O26 0.00040 0.00420 -0.00251
O27 -0.00020 -0.00155 0.00026
O28 0.00124 -0.00075 -0.00078
S1 -0.00152 -0.02988 -0.00982
S2 0.00139 0.01313 0.00400
S3 0.00294 -0.01988 -0.00220
S4 -0.02118 0.01878 0.06487
S5 -0.00088 -0.00227 -0.00842
S6 -0.00053 -0.02028 0.01391
S7 -0.00127 0.00344 -0.00021
Ti1 -0.02891 0.00492 -0.04432
Ti2 0.00546 -0.03460 0.00300
Sn1 0.00115 -0.00709 0.00161
Sn2 0.00047 0.10421 0.00040
Sn3 0.00207 -0.00563 0.00931

Sn2 moved by -0.00153 -0.00379 0.01443; energy -45360.824278
O1 -0.00145 0.00093 -0.00555
O2 -0.00502 -0.00256 0.02000
O3 -0.00160 -0.00673 0.00188
O4 -0.00239 -0.00108 0.00385
O5 -0.00113 0.00031 0.00252
O6 -0.00136 -0.00094 -0.00770
O7 0.00213 0.00233 -0.00577
O8 -0.00064 0.02172 0.00088
O9 0.03660 -0.01556 0.02483
O10 0.00964 0.01398 -0.01843
O11 0.00541 0.01686 0.00268
O12 0.00080 -0.00258 -0.00528
O13 0.00451 -0.00771 0.00191
O14 0.00006 -0.00145 0.00304
O15 0.00209 0.00665 -0.01199
O16 -0.00855 -0.00875 0.00379
O17 0.00345 -0.00274 -0.01442
O18 -0.00160 -0.00334 -0.00448
O19 -0.00213 0.01450 -0.01527
O20 0.00207 -0.03009 0.04312
O21 -0.00241 0.00003 -0.00452
O22 -0.00891 0.01592 0.00609
O23 -0.00241 -0.00356 -0.01367
O24 0.01046 -0.01252 -0.01204
O25 0.00577 0.02859 0.04524
O26 0.00014 0.00287 -0.00421
O27 0.00273 -0.00285 -0.00412
O28 0.00389 0.00139 -0.00971
S1 0.00272 0.01343 -0.00332
S2 -0.00057 -0.00352 0.02723
S3 0.00868 0.00951 -0.01911
S4 -0.04649 -0.01053 0.04299
S5 -0.00089 0.00167 0.01723
S6 -0.00381 -0.05684 0.00509
S7 -0.00688 0.00476 0.01596
Ti1 0.01180 0.02803 0.03179
Ti2 0.00264 -0.01968 -0.01531
Sn1 0.00371 -0.00331 0.02210
Sn2 -0.02204 0.02138 -0.16598
Sn3 0.00100 -0.00848 0.01863

Sn2 moved by 0.00153 0.00379 -0.01443; energy -45360.824316
O1 -0.00093 -0.00070 0.00531
O2 0.00314 0.00253 -0.02075
O3 0.00207 0.00662 -0.00213
O4 0.00156 0.00045 -0.00295
O5 0.00073 -0.00002 -0.00159
O6 0.00055 -0.00070 0.00682
O7 -0.00280 -0.00227 0.00688
O8 0.00029 -0.01983 0.00174
O9 -0.03632 0.01636 -0.02490
O10 -0.00925 -0.01393 0.01878
O11 -0.00557 -0.01625 -0.00204
O12 0.00095 0.00215 0.00600
O13 -0.00621 0.00856 -0.00082
O14 -0.00009 0.00024 -0.00285
O15 -0.00327 -0.00547 0.01208
O16 0.00628 0.00810 -0.00445
O17 -0.00354 0.00365 0.01476
O18 -0.00020 0.00285 0.00340
O19 0.00249 -0.01263 0.01459
O20 -0.00236 0.02783 -0.04104
O21 0.00351 -0.00024 0.00604
O22 0.00890 -0.01614 -0.00373
O23 0.00255 0.00301 0.01347
O24 -0.01094 0.01401 0.01165
O25 -0.00531 -0.02630 -0.04435
O26 0.00019 -0.00265 0.00137
O27 -0.00425 0.00348 0.00520
O28 -0.00219 -0.00253 0.00889
S1 -0.00186 -0.01375 0.00382
S2 0.00434 0.00432 -0.02574
S3 -0.00347 -0.01110 0.01901
S4 0.04457 0.00929 -0.04327
S5 -0.00175 -0.00168 -0.01992
S6 0.00414 0.05541 -0.00855
S7 0.00599 -0.00323 -0.01639
Ti1 -0.00974 -0.02830 -0.03163
Ti2 -0.00226 0.01985 0.01690
Sn1 -0.00206 0.00271 -0.02136
Sn2 0.02330 -0.02244 0.16011
Sn3 -0.00117 0.00875 -0.01840

Sn3 moved by 0.01500 0.00001 0.00000; energy -45360.825049
O1 -0.03196 0.00409 -0.00811
O2 -0.00478 0.00192 0.00710
O3 0.00024 -0.00075 -0.00011
O4 -0.00078 -0.00103 0.00062
O5 -0.00137 0.00904 0.00090
O6 0.01318 0.01584 -0.02125
O7 -0.00056 0.00026 0.00060
O8 0.00003 0.00205 0.00146
O9 -0.00187 0.00461 -0.00462
O10 0.01317 0.00053 0.01262
O11 0.00027 0.00111 0.00072
O12 0.00190 -0.00273 0.00017
O13 -0.00776 0.00610 -0.00095
O14 0.00064 -0.00138 0.00057
O15 -0.01193 -0.00451 -0.00318
O16 0.00192 0.00732 0.00119
O17 -0.00903 -0.00500 -0.00712
O18 -0.00093 -0.00050 -0.00024
O19 -0.00016 0.00158 -0.00041
O20 0.00735 0.00286 -0.00248
O21 0.00163 -0.00107 0.00071
O22 -0.00069 0.00071 0.00185
O23 0.00035 -0.00016 -0.00209
O24 -0.00024 0.00931 0.00060
O25 0.00071 0.00188 0.00150
O26 0.00011 0.00005 -0.00064
O27 0.00035 0.00087 0.00099
O28 0.00088 0.00044 -0.00466
S1 0.00017 0.00143 -0.00031
S2 0.08698 0.01988 0.03154
S3 0.01590 -0.02198 -0.01030
S4 -0.01374 -0.01948 0.00630
S5 -0.00422 0.00117 0.00282
S6 -0.00008 -0.00289 -0.00286
S7 -0.00109 -0.00074 0.00522
Ti1 0.00147 -0.00703 0.00005
Ti2 0.00046 0.00044 -0.00320
Sn1 0.00234 0.00037 -0.00012
Sn2 0.00140 -0.00301 -0.00005
Sn3 -0.06026 -0.02160 -0.00484

Sn3 moved by -0.01500 -0.00001 0.00000; energy -45360.825066
O1 0.02925 -0.00356 0.00796
O2 0.00285 -0.00198 -0.00775
O3 0.00021 0.00061 -0.00013
O4 -0.00005 0.00044 0.00030
O5 0.00118 -0.00884 -0.00015
O6 -0.01161 -0.01528 0.01992
O7 -0.00014 -0.00025 0.00051
O8 -0.00058 -0.00007 0.00137
O9 0.00120 -0.00335 0.00417
O10 -0.01234 -0.00003 -0.01264
O11 -0.00036 -0.00033 -0.00003
O12 -0.00011 0.00218 0.00052
O13 0.00605 -0.00530 0.00204
O14 -0.00069 0.00020 -0.00038
O15 0.01068 0.00569 0.00328
O16 -0.00423 -0.00796 -0.00184
O17 0.00888 0.00578 0.00726
O18 -0.00087 0.00005 -0.00079
O19 0.00051 0.00040 -0.00033
O20 -0.00605 -0.00280 0.00142
O21 -0.00049 0.00082 0.00081
O22 0.00060 -0.00077 0.00056
O23 -0.00024 -0.00047 0.00176
O24 -0.00040 -0.00754 -0.00099
O25 -0.00100 -0.00146 -0.00194
O26 0.00022 0.00020 -0.00216
O27 -0.00169 -0.00035 0.00009
O28 0.00100 -0.00150 0.00365
S1 0.00067 -0.00187 0.00074
S2 -0.08261 -0.01817 -0.02979
S3 -0.01050 0.02033 0.01002
S4 0.01198 0.01782 -0.00622
S5 0.00147 -0.00097 -0.00540
S6 0.00031 0.00088 -0.00065
S7 -0.00015 0.00235 -0.00531
Ti1 0.00063 0.00667 0.00023
Ti2 -0.00005 -0.00043 0.00465
Sn1 -0.00065 -0.00098 0.00092
Sn2 0.00005 0.00121 -0.00134
Sn3 0.05710 0.01867 0.00561

Sn3 moved by -0.00124 0.01495 0.00000; energy -45360.824587
O1 0.00096 0.02019 0.00593
O2 0.00511 -0.00436 -0.01891
O3 0.00032 0.00093 0.00127
O4 -0.00046 0.00054 0.00076
O5 0.00902 -0.02134 -0.01509
O6 0.03680 0.02533 -0.00888
O7 -0.00639 -0.01594 0.00366
O8 -0.00104 0.00007 0.00202
O9 0.00456 -0.00443 0.00921
O10 -0.01083 0.01368 -0.02054
O11 -0.00125 -0.00129 -0.00153
O12 0.00548 -0.01467 -0.00117
O13 0.00861 -0.01764 -0.00144
O14 -0.00036 0.00007 -0.00029
O15 -0.00050 -0.02614 0.01377
O16 -0.01029 -0.01645 -0.00344
O17 0.01135 -0.01948 -0.02286
O18 -0.00097 -0.00064 0.00074
O19 -0.00029 0.00142 -0.00530
O20 -0.00616 -0.00471 0.00850
O21 0.00795 -0.00981 0.00378
O22 0.00180 -0.00183 -0.00090
O23 -0.00053 -0.01161 -0.00230
O24 0.00352 -0.01428 0.00400
O25 -0.00086 -0.00516 -0.00182
O26 0.00163 -0.00182 -0.00714
O27 -0.00294 0.00618 0.00378
O28 0.00125 0.00338 0.00813
S1 0.00083 -0.00240 -0.00260
S2 -0.03374 0.07107 0.00789
S3 -0.00983 0.04302 0.02834
S4 0.00579 0.03041 -0.03841
S5 -0.01039 0.03990 -0.00413
S6 -0.00029 0.00030 0.00397
S7 0.00140 -0.00559 -0.01196
Ti1 0.00372 0.04090 -0.00484
Ti2 -0.00082 0.00143 0.01302
Sn1 0.00272 0.01963 0.01191
Sn2 0.00050 0.00503 -0.00819
Sn3 -0.01539 -0.12387 0.05103

Sn3 moved by 0.00124 -0.01495 0.00000; energy -45360.824603
O1 -0.00449 -0.01763 -0.00541
O2 -0.00704 0.00431 0.01834
O3 0.00013 -0.00110 -0.00151
O4 -0.00038 -0.00114 0.00015
O5 -0.00941 0.02152 0.01602
O6 -0.03555 -0.02554 0.00788
O7 0.00578 0.01610 -0.00263
O8 0.00050 0.00194 0.00083
O9 -0.00525 0.00575 -0.00966
O10 0.01114 -0.01299 0.01958
O11 0.00117 0.00210 0.00224
O12 -0.00381 0.01431 0.00183
O13 -0.01023 0.01846 0.00261
O14 0.00031 -0.00125 0.00047
O15 -0.00060 0.02761 -0.01379
O16 0.00797 0.01574 0.00282
O17 -0.01145 0.02038 0.02322
O18 -0.00083 0.00017 -0.00183
O19 0.00065 0.00058 0.00455
O20 0.00744 0.00484 -0.00959
O21 -0.00695 0.00965 -0.00233
O22 -0.00191 0.00179 0.00332
O23 0.00065 0.01113 0.00199
O24 -0.00417 0.01608 -0.00427
O25 0.00058 0.00560 0.00141
O26 -0.00131 0.00208 0.00431
O27 0.00151 -0.00562 -0.00260
O28 0.00050 -0.00459 -0.00899
S1 0.00001 0.00203 0.00309
S2 0.03711 -0.07019 -0.00663
S3 0.01517 -0.04463 -0.02877
S4 -0.00743 -0.03223 0.03803
S5 0.00789 -0.04026 0.00164
S6 0.00051 -0.00238 -0.00750
S7 -0.00243 0.00733 0.01163
Ti1 -0.00172 -0.04140 0.00502
Ti2 0.00123 -0.00143 -0.01158
Sn1 -0.00107 -0.02037 -0.01097
Sn2 0.00093 -0.00686 0.00677
Sn3 0.01483 0.12013 -0.04972

Sn3 moved by -0.00153 -0.00379 0.01443; energy -45360.824400
O1 0.01659 -0.00789 0.01230
O2 0.00057 -0.00159 -0.00784
O3 0.00009 -0.00002 -0.00477
O4 0.00133 -0.00022 -0.00375
O5 -0.00470 -0.00462 0.00973
O6 -0.01322 -0.01334 0.01873
O7 0.00150 0.00808 0.00005
O8 0.00123 0.00164 -0.00413
O9 -0.00737 0.01236 -0.01882
O10 0.02405 -0.01034 0.05760
O11 -0.00173 0.00067 -0.00241
O12 -0.00326 0.01490 0.00661
O13 0.00459 -0.00387 0.00429
O14 -0.00122 0.00039 -0.00373
O15 0.00227 -0.00579 0.01194
O16 -0.00138 -0.00367 -0.00107
O17 -0.00045 0.00425 0.01157
O18 -0.00109 -0.00103 -0.00851
O19 0.00020 0.00158 -0.00620
O20 0.01493 0.01314 -0.01589
O21 -0.00439 0.00662 0.00064
O22 0.00140 -0.00142 -0.00181
O23 0.00117 0.00731 0.01555
O24 -0.00409 0.02857 0.00346
O25 -0.00028 0.00248 0.00073
O26 0.00139 -0.00004 -0.00961
O27 -0.00157 -0.00080 -0.00946
O28 0.00195 0.00221 -0.01174
S1 -0.00040 -0.00155 0.01519
S2 -0.02274 -0.00640 -0.03167
S3 -0.00850 0.01671 0.00817
S4 -0.02158 -0.07669 0.05505
S5 0.00899 -0.03152 -0.01983
S6 0.00093 -0.00006 0.00906
S7 0.00036 -0.00413 0.02430
Ti1 0.00776 -0.01218 -0.01683
Ti2 -0.00032 0.00153 0.01568
Sn1 -0.00125 -0.00450 0.00918
Sn2 0.00178 -0.01084 0.01743
Sn3 0.00647 0.08010 -0.12922

Sn3 moved by 0.00153 0.00379 -0.01443; energy -45360.824360
O1 -0.01901 0.00817 -0.01250
O2 -0.00242 0.00153 0.00699
O3 0.00037 -0.00008 0.00454
O4 -0.00215 -0.00034 0.00467
O5 0.00460 0.00460 -0.00912
O6 0.01278 0.01215 -0.01937
O7 -0.00213 -0.00786 0.00106
O8 -0.00180 0.00026 0.00696
O9 0.00673 -0.01118 0.01843
O10 -0.02539 0.01357 -0.06348
O11 0.00164 0.00008 0.00311
O12 0.00493 -0.01518 -0.00582
O13 -0.00626 0.00460 -0.00323
O14 0.00114 -0.00153 0.00391
O15 -0.00336 0.00742 -0.01206
O16 -0.00097 0.00290 0.00039
O17 0.00023 -0.00316 -0.01099
O18 -0.00070 0.00061 0.00749
O19 0.00017 0.00035 0.00553
O20 -0.01380 -0.01325 0.01493
O21 0.00541 -0.00673 0.00087
O22 -0.00149 0.00134 0.00422
O23 -0.00106 -0.00784 -0.01577
O24 0.00350 -0.02723 -0.00394
O25 -0.00006 -0.00215 -0.00133
O26 -0.00107 0.00031 0.00684
O27 -0.00002 0.00143 0.01045
O28 -0.00023 -0.00335 0.01091
S1 0.00124 0.00104 -0.01477
S2 0.02673 0.00648 0.03300
S3 0.01380 -0.01812 -0.00819
S4 0.02002 0.07635 -0.05597
S5 -0.01150 0.03113 0.01704
S6 -0.00069 -0.00182 -0.01261
S7 -0.00113 0.00560 -0.02433
Ti1 -0.00584 0.01193 0.01733
Ti2 0.00074 -0.00157 -0.01417
Sn1 0.00288 0.00365 -0.00857
Sn2 -0.00031 0.00918 -0.01887
Sn3 -0.00551 -0.08324 0.13637
```

The force constants are Φ(iα, jβ) = −ΔF(jβ)/Δu(iα), with the forces at rest taken off. In the first cell the force on O1 changes by -0.65986 eV/Å along its shift, so its spring that way is 0.65986/0.015 = 43.991 eV/Å² from this one sense. The two senses are averaged, and symmetry supplies the other atoms.

An exact Φ is symmetric, and each row sums to zero over the atoms, since moving the whole crystal costs nothing. The raw one is asymmetric by 0.0033 eV/Å² in root mean square and 0.049 at most, and its sums miss zero by up to 0.00088. Both faults were taken out. That repair, weighted by the masses and applied to a mode's eigenvector, measures the mode's noise, which is taken as no less than the root-mean-square asymmetry divided by the mode's mean mass, weighted by the squared displacements. For the lowest mode its size is 0.000525 eV/Å²/amu, which is worth 521.47 × √0.000525 = 12.0 cm⁻¹. A mode whose frequency is under its own noise can't be told from zero.

Each site's own block of Φ gives the springs that hold it when all other atoms stand still, and the frequencies at which it would rattle alone:

| Site | Atoms | Principal springs (eV/Å²) | Lone frequencies (cm⁻¹) |
| --- | --- | --- | --- |
| O1 | 1 | 6.84 9.74 52.52 | 341 407 945 |
| O2 | 1 | 7.50 8.34 50.76 | 357 376 929 |
| O3 | 1 | 6.51 7.75 67.45 | 333 363 1071 |
| O4 | 1 | 7.55 13.20 45.09 | 358 474 875 |
| O5 | 1 | 6.56 6.73 57.10 | 334 338 985 |
| O6 | 1 | 6.75 8.76 52.14 | 339 386 941 |
| O7 | 1 | 6.98 12.94 44.61 | 344 469 871 |
| O8 | 1 | 7.01 7.70 60.99 | 345 362 1018 |
| O9 | 1 | 6.51 10.34 51.62 | 333 419 937 |
| O10 | 1 | 6.86 10.83 49.72 | 341 429 919 |
| O11 | 1 | 7.72 13.03 48.05 | 362 471 904 |
| O12 | 1 | 7.26 7.66 61.94 | 351 361 1026 |
| O13 | 1 | 6.90 13.01 41.17 | 342 470 837 |
| O14 | 1 | 7.52 9.55 48.51 | 357 403 908 |
| O15 | 1 | 7.00 9.99 50.01 | 345 412 922 |
| O16 | 1 | 6.82 10.33 43.47 | 340 419 860 |
| O17 | 1 | 7.21 14.19 43.46 | 350 491 859 |
| O18 | 1 | 6.01 12.43 51.28 | 320 460 934 |
| O19 | 1 | 6.19 11.79 48.67 | 324 448 910 |
| O20 | 1 | 7.29 11.15 49.87 | 352 435 921 |
| O21 | 1 | 6.37 13.03 43.35 | 329 471 858 |
| O22 | 1 | 7.65 11.82 47.33 | 361 448 897 |
| O23 | 1 | 7.14 8.69 57.94 | 348 384 992 |
| O24 | 1 | 7.71 12.33 46.48 | 362 458 889 |
| O25 | 1 | 2.97 6.75 37.03 | 225 339 793 |
| O26 | 1 | 5.23 10.51 34.69 | 298 423 768 |
| O27 | 1 | 0.78 5.30 61.34 | 115 300 1021 |
| O28 | 1 | 0.91 5.26 60.22 | 124 299 1012 |
| S1 | 1 | 59.91 66.77 100.86 | 713 753 925 |
| S2 | 1 | 64.26 78.44 79.36 | 738 816 820 |
| S3 | 1 | 59.27 68.75 86.94 | 709 764 859 |
| S4 | 1 | 67.99 75.95 80.31 | 759 803 825 |
| S5 | 1 | 56.56 74.68 94.58 | 693 796 896 |
| S6 | 1 | 62.85 69.33 92.69 | 730 767 887 |
| S7 | 1 | 1.84 45.90 86.31 | 125 624 856 |
| Ti1 | 1 | 13.52 19.88 42.69 | 277 336 492 |
| Ti2 | 1 | 17.92 25.28 33.90 | 319 379 439 |
| Sn1 | 1 | 21.94 24.42 33.18 | 224 237 276 |
| Sn2 | 1 | 5.36 7.15 12.65 | 111 128 170 |
| Sn3 | 1 | 3.09 5.73 11.72 | 84 115 164 |

#### The modes

Dividing Φ by the square roots of the two masses gives the dynamical matrix, whose eigenvalues are the squared frequencies. Three are the crystal's rigid translations, which leaves 117 optical modes. The matrix was first split by the point group's representations, so that each mode has a label however close two frequencies lie. By symmetry the optical modes are 117A, allowed in both Raman and infrared spectra.

For the highest mode the eigenvalue is 6.5784 eV/Å²/amu, and 521.47 × √6.5784 = 1337.5 cm⁻¹. These are transverse frequencies, without the field of a long polar wave. The number of atoms that take part is the inverse of the sum of the squares of their shares of the kinetic energy.

| Mode | cm⁻¹ | THz | Symmetry | Allowed in | Atoms taking part | Kinetic energy and motion |
| --- | --- | --- | --- | --- | --- | --- |
| 1 | 39.4 | 1.18 | A | Raman and infrared | 8.1 | O 40%, Sn 35%, S 23% |
| 2 | 45.6 | 1.37 | A | Raman and infrared | 7.6 | Sn 45%, O 35%, S 16% |
| 3 | 48.1 | 1.44 | A | Raman and infrared | 16.4 | O 57%, S 23% |
| 4 | 50.2 | 1.51 | A | Raman and infrared | 6.2 | O 46%, Sn 33%, S 19% |
| 5 | 53.0 | 1.59 | A | Raman and infrared | 8.9 | O 42%, Sn 35%, S 21% |
| 6 | 57.8 | 1.73 | A | Raman and infrared | 11.1 | O 49%, Sn 25%, S 20% |
| 7 | 64.2 | 1.93 | A | Raman and infrared | 3.5 | O 64%, S 23% |
| 8 | 69.0 | 2.07 | A | Raman and infrared | 4.9 | O 47%, S 43%; shifts SO₂ groups |
| 9 | 74.2 | 2.22 | A | Raman and infrared | 9.6 | O 53%, Sn 29% |
| 10 | 77.4 | 2.32 | A | Raman and infrared | 9.6 | Sn 44%, O 39% |
| 11 | 82.6 | 2.48 | A | Raman and infrared | 10.3 | Sn 39%, O 38% |
| 12 | 85.0 | 2.55 | A | Raman and infrared | 16.6 | O 74% |
| 13 | 95.4 | 2.86 | A | Raman and infrared | 10.0 | O 59%, Sn 30% |
| 14 | 102.9 | 3.09 | A | Raman and infrared | 16.4 | O 59%, Sn 28% |
| 15 | 107.0 | 3.21 | A | Raman and infrared | 15.8 | O 70%, Sn 19% |
| 16 | 111.6 | 3.34 | A | Raman and infrared | 8.7 | O 67%, Sn 22% |
| 17 | 113.9 | 3.42 | A | Raman and infrared | 20.4 | O 62%, Sn 19% |
| 18 | 117.0 | 3.51 | A | Raman and infrared | 22.1 | O 66%, S 18% |
| 19 | 130.7 | 3.92 | A | Raman and infrared | 19.1 | O 76% |
| 20 | 137.3 | 4.12 | A | Raman and infrared | 10.3 | O 87%; turns SO₄ groups |
| 21 | 140.9 | 4.22 | A | Raman and infrared | 8.8 | O 53%, Sn 33% |
| 22 | 143.0 | 4.29 | A | Raman and infrared | 21.8 | O 70%, Sn 15% |
| 23 | 147.4 | 4.42 | A | Raman and infrared | 13.1 | O 87%; turns SO₄ groups |
| 24 | 149.8 | 4.49 | A | Raman and infrared | 17.2 | O 85%; turns SO₄ groups |
| 25 | 154.0 | 4.62 | A | Raman and infrared | 18.9 | O 71% |
| 26 | 158.5 | 4.75 | A | Raman and infrared | 28.4 | O 74% |
| 27 | 160.2 | 4.80 | A | Raman and infrared | 11.8 | O 65%, S 21% |
| 28 | 166.0 | 4.98 | A | Raman and infrared | 21.0 | O 66%, Sn 17% |
| 29 | 170.8 | 5.12 | A | Raman and infrared | 19.2 | O 70%, S 15% |
| 30 | 175.6 | 5.26 | A | Raman and infrared | 12.0 | O 67%, S 25% |
| 31 | 177.5 | 5.32 | A | Raman and infrared | 19.6 | O 71%, Sn 16% |
| 32 | 183.4 | 5.50 | A | Raman and infrared | 19.2 | O 84% |
| 33 | 185.5 | 5.56 | A | Raman and infrared | 15.5 | O 70%, Sn 19% |
| 34 | 199.8 | 5.99 | A | Raman and infrared | 16.8 | O 77% |
| 35 | 202.1 | 6.06 | A | Raman and infrared | 19.1 | O 74% |
| 36 | 208.4 | 6.25 | A | Raman and infrared | 15.6 | O 74% |
| 37 | 211.1 | 6.33 | A | Raman and infrared | 23.1 | O 75% |
| 38 | 217.6 | 6.52 | A | Raman and infrared | 19.1 | O 78% |
| 39 | 228.0 | 6.84 | A | Raman and infrared | 15.8 | O 77% |
| 40 | 233.7 | 7.00 | A | Raman and infrared | 23.0 | O 71% |
| 41 | 241.1 | 7.23 | A | Raman and infrared | 10.7 | O 79% |
| 42 | 243.8 | 7.31 | A | Raman and infrared | 9.8 | O 87%; turns SO₄ groups |
| 43 | 250.1 | 7.50 | A | Raman and infrared | 10.4 | O 76% |
| 44 | 253.1 | 7.59 | A | Raman and infrared | 18.7 | O 73% |
| 45 | 269.2 | 8.07 | A | Raman and infrared | 13.0 | O 85%; turns SO₄ groups |
| 46 | 274.4 | 8.23 | A | Raman and infrared | 14.9 | O 71% |
| 47 | 275.5 | 8.26 | A | Raman and infrared | 10.3 | O 63%, Ti 28% |
| 48 | 288.5 | 8.65 | A | Raman and infrared | 8.1 | O 73% |
| 49 | 289.0 | 8.66 | A | Raman and infrared | 10.1 | O 71%, Ti 18% |
| 50 | 295.6 | 8.86 | A | Raman and infrared | 7.5 | O 57%, Ti 31% |
| 51 | 303.0 | 9.08 | A | Raman and infrared | 15.6 | O 76% |
| 52 | 316.0 | 9.47 | A | Raman and infrared | 14.2 | O 57%, Ti 21%, S 17% |
| 53 | 319.4 | 9.58 | A | Raman and infrared | 11.5 | O 62%, Ti 19% |
| 54 | 337.2 | 10.11 | A | Raman and infrared | 8.6 | O 51%, Ti 30% |
| 55 | 343.3 | 10.29 | A | Raman and infrared | 12.5 | O 65%, Ti 19% |
| 56 | 383.5 | 11.50 | A | Raman and infrared | 3.4 | O 62%, Ti 30% |
| 57 | 406.8 | 12.20 | A | Raman and infrared | 4.1 | Ti 47%, O 45% |
| 58 | 416.8 | 12.49 | A | Raman and infrared | 13.6 | O 94%; bends SO₄ groups |
| 59 | 419.1 | 12.56 | A | Raman and infrared | 10.5 | O 89%; bends SO₄ groups |
| 60 | 422.5 | 12.67 | A | Raman and infrared | 7.2 | O 95%; bends SO₄ groups |
| 61 | 431.7 | 12.94 | A | Raman and infrared | 5.7 | O 94%; bends SO₄ groups |
| 62 | 439.7 | 13.18 | A | Raman and infrared | 4.9 | O 97%; bends SO₄ groups |
| 63 | 451.1 | 13.53 | A | Raman and infrared | 5.2 | O 98%; bends SO₄ groups |
| 64 | 461.6 | 13.84 | A | Raman and infrared | 5.3 | O 94%; bends SO₄ groups |
| 65 | 477.4 | 14.31 | A | Raman and infrared | 7.1 | O 93%; bends SO₄ groups |
| 66 | 477.8 | 14.32 | A | Raman and infrared | 11.8 | O 91%; bends SO₄ groups |
| 67 | 483.6 | 14.50 | A | Raman and infrared | 12.7 | O 91%; bends SO₄ groups |
| 68 | 485.2 | 14.55 | A | Raman and infrared | 13.6 | O 92%; bends SO₄ groups |
| 69 | 490.2 | 14.70 | A | Raman and infrared | 8.9 | O 92%; bends SO₄ groups |
| 70 | 512.2 | 15.35 | A | Raman and infrared | 4.8 | O 92%; bends SO₄ groups |
| 71 | 524.9 | 15.74 | A | Raman and infrared | 3.1 | O 72%, S 28%; bends SO₂ groups |
| 72 | 566.6 | 16.99 | A | Raman and infrared | 7.3 | O 74%, S 25%; bends SO₄ groups |
| 73 | 571.1 | 17.12 | A | Raman and infrared | 5.8 | O 74%, S 25%; bends SO₄ groups |
| 74 | 580.6 | 17.40 | A | Raman and infrared | 13.5 | O 75%, S 24%; bends SO₄ groups |
| 75 | 584.2 | 17.51 | A | Raman and infrared | 15.7 | O 75%, S 24%; bends SO₄ groups |
| 76 | 588.3 | 17.64 | A | Raman and infrared | 8.2 | O 76%, S 23%; bends SO₄ groups |
| 77 | 590.0 | 17.69 | A | Raman and infrared | 6.0 | O 76%, S 24%; bends SO₄ groups |
| 78 | 602.4 | 18.06 | A | Raman and infrared | 9.9 | O 73%, S 26%; bends SO₄ groups |
| 79 | 604.6 | 18.13 | A | Raman and infrared | 9.7 | O 70%, S 28%; bends SO₄ groups |
| 80 | 607.7 | 18.22 | A | Raman and infrared | 11.5 | O 72%, S 26%; bends SO₄ groups |
| 81 | 614.5 | 18.42 | A | Raman and infrared | 10.7 | O 76%, S 23%; bends SO₄ groups |
| 82 | 626.0 | 18.77 | A | Raman and infrared | 5.2 | O 73%, S 24%; bends SO₄ groups |
| 83 | 633.5 | 18.99 | A | Raman and infrared | 6.0 | O 75%, S 21%; bends SO₄ groups |
| 84 | 637.2 | 19.10 | A | Raman and infrared | 6.0 | O 75%, S 23%; bends SO₄ groups |
| 85 | 644.7 | 19.33 | A | Raman and infrared | 10.2 | O 75%, S 23%; bends SO₄ groups |
| 86 | 653.8 | 19.60 | A | Raman and infrared | 7.7 | O 74%, S 23%; bends SO₄ groups |
| 87 | 660.2 | 19.79 | A | Raman and infrared | 8.4 | O 73%, S 25%; bends SO₄ groups |
| 88 | 665.1 | 19.94 | A | Raman and infrared | 12.4 | O 71%, S 26%; bends SO₄ groups |
| 89 | 670.7 | 20.11 | A | Raman and infrared | 8.9 | O 67%, S 27%; bends SO₄ groups |
| 90 | 779.4 | 23.37 | A | Raman and infrared | 1.7 | O 84%; stretches Ti–O |
| 91 | 856.1 | 25.67 | A | Raman and infrared | 1.8 | O 77%, Ti 20%; stretches Ti–O |
| 92 | 945.3 | 28.34 | A | Raman and infrared | 4.6 | O 65%, S 35%; stretches S–O out of phase |
| 93 | 956.8 | 28.68 | A | Raman and infrared | 3.0 | O 60%, S 39%; stretches S–O out of phase |
| 94 | 967.0 | 28.99 | A | Raman and infrared | 4.1 | O 72%, S 27%; stretches S–O |
| 95 | 973.8 | 29.19 | A | Raman and infrared | 5.0 | O 61%, S 38%; stretches S–O out of phase |
| 96 | 980.5 | 29.39 | A | Raman and infrared | 5.9 | O 74%, S 26%; stretches S–O |
| 97 | 995.3 | 29.84 | A | Raman and infrared | 7.6 | O 85%; stretches S–O |
| 98 | 1004.3 | 30.11 | A | Raman and infrared | 3.5 | O 69%, S 31%; stretches S–O out of phase |
| 99 | 1012.9 | 30.37 | A | Raman and infrared | 6.9 | O 94%; stretches S–O |
| 100 | 1029.5 | 30.86 | A | Raman and infrared | 5.5 | O 91%; stretches S–O |
| 101 | 1031.6 | 30.93 | A | Raman and infrared | 6.0 | O 83%, S 16%; stretches S–O |
| 102 | 1040.0 | 31.18 | A | Raman and infrared | 7.2 | O 78%, S 22%; stretches S–O |
| 103 | 1050.5 | 31.49 | A | Raman and infrared | 10.2 | O 69%, S 31%; stretches S–O out of phase |
| 104 | 1058.7 | 31.74 | A | Raman and infrared | 9.5 | O 80%, S 20%; stretches S–O |
| 105 | 1078.9 | 32.34 | A | Raman and infrared | 13.0 | O 72%, S 28%; stretches S–O |
| 106 | 1108.8 | 33.24 | A | Raman and infrared | 13.4 | O 64%, S 36%; stretches S–O out of phase |
| 107 | 1120.6 | 33.59 | A | Raman and infrared | 3.1 | O 56%, S 44%; stretches S–O out of phase |
| 108 | 1140.6 | 34.20 | A | Raman and infrared | 8.2 | O 58%, S 42%; stretches S–O out of phase |
| 109 | 1152.5 | 34.55 | A | Raman and infrared | 5.5 | O 59%, S 41%; stretches S–O out of phase |
| 110 | 1158.5 | 34.73 | A | Raman and infrared | 4.4 | O 73%, S 27%; stretches S–O |
| 111 | 1163.2 | 34.87 | A | Raman and infrared | 15.5 | O 62%, S 37%; stretches S–O out of phase |
| 112 | 1189.8 | 35.67 | A | Raman and infrared | 7.3 | O 63%, S 36%; stretches S–O out of phase |
| 113 | 1230.2 | 36.88 | A | Raman and infrared | 4.6 | O 57%, S 42%; stretches S–O out of phase |
| 114 | 1256.1 | 37.66 | A | Raman and infrared | 2.9 | O 58%, S 42%; stretches S–O out of phase |
| 115 | 1290.2 | 38.68 | A | Raman and infrared | 3.6 | O 57%, S 43%; stretches S–O out of phase |
| 116 | 1319.7 | 39.56 | A | Raman and infrared | 3.6 | O 58%, S 42%; stretches S–O out of phase |
| 117 | 1337.5 | 40.10 | A | Raman and infrared | 3.0 | O 57%, S 43%; stretches S–O out of phase |

The eigenvectors of the lowest and highest modes follow, weighted by mass and of unit length, with one partner of any degenerate set:

| Atom | 39 cm⁻¹ (A) | 46 cm⁻¹ (A) | 48 cm⁻¹ (A) | 1320 cm⁻¹ (A) | 1337 cm⁻¹ (A) |
| --- | --- | --- | --- | --- | --- |
| O1 | 0.015 0.013 0.027 | 0.115 0.060 0.033 | -0.039 -0.050 -0.018 | 0.021 -0.017 0.002 | 0.003 -0.002 -0.002 |
| O2 | -0.023 0.028 -0.022 | -0.083 0.050 -0.035 | -0.049 0.102 0.043 | -0.012 -0.004 0.031 | -0.017 -0.013 0.051 |
| O3 | -0.043 0.065 -0.085 | -0.135 0.043 -0.075 | -0.072 0.172 -0.221 | 0.037 0.153 0.009 | 0.160 0.649 0.039 |
| O4 | -0.002 0.045 -0.043 | -0.111 0.035 -0.049 | 0.023 0.150 -0.044 | 0.026 0.012 -0.012 | 0.094 0.049 -0.039 |
| O5 | -0.009 -0.081 0.039 | -0.055 0.011 -0.013 | -0.027 -0.068 0.116 | -0.023 0.053 0.033 | -0.008 0.014 0.012 |
| O6 | 0.028 -0.079 0.069 | 0.171 -0.049 -0.029 | -0.063 -0.027 0.020 | -0.021 -0.034 -0.012 | -0.003 -0.004 -0.005 |
| O7 | -0.006 0.010 -0.027 | -0.057 0.040 -0.020 | -0.006 -0.057 0.013 | 0.010 0.021 -0.009 | 0.008 0.013 -0.012 |
| O8 | -0.038 0.058 0.003 | -0.078 0.029 0.035 | -0.019 0.148 0.258 | -0.005 -0.022 0.002 | -0.041 -0.196 0.008 |
| O9 | 0.126 -0.049 0.002 | 0.018 -0.056 0.052 | -0.010 -0.050 -0.027 | 0.009 -0.004 0.011 | -0.016 0.006 -0.038 |
| O10 | 0.049 -0.020 0.030 | 0.039 0.028 0.105 | -0.013 -0.063 -0.036 | -0.009 -0.028 0.023 | 0.009 0.023 -0.020 |
| O11 | 0.004 0.029 -0.024 | -0.092 0.041 0.004 | 0.021 0.160 0.072 | -0.005 -0.004 -0.002 | -0.042 -0.034 -0.014 |
| O12 | -0.017 0.002 -0.100 | 0.032 0.043 0.073 | -0.006 -0.059 -0.051 | -0.044 0.114 0.038 | -0.011 0.033 0.008 |
| O13 | 0.033 -0.054 -0.067 | -0.061 0.001 -0.056 | 0.036 -0.018 -0.019 | -0.006 0.008 0.001 | 0.007 -0.007 0.007 |
| O14 | 0.011 0.086 -0.041 | -0.102 0.051 -0.058 | 0.055 0.267 0.023 | -0.019 0.020 -0.012 | -0.064 0.078 -0.040 |
| O15 | -0.002 -0.062 -0.055 | 0.043 -0.011 -0.011 | -0.033 -0.038 -0.005 | -0.002 -0.027 0.015 | 0.002 0.007 -0.009 |
| O16 | 0.028 -0.054 -0.050 | -0.066 0.026 -0.037 | 0.029 -0.037 0.008 | 0.008 0.011 0.003 | -0.010 -0.010 0.003 |
| O17 | -0.001 0.024 -0.012 | 0.034 -0.041 -0.031 | -0.009 -0.031 0.020 | 0.007 -0.010 -0.019 | 0.005 -0.008 -0.017 |
| O18 | -0.003 0.032 -0.046 | -0.122 0.020 -0.052 | 0.039 -0.021 -0.026 | 0.002 0.008 0.004 | 0.010 0.046 0.075 |
| O19 | -0.011 0.038 -0.013 | -0.087 0.000 -0.004 | -0.034 0.004 0.085 | -0.001 0.000 -0.001 | 0.002 -0.028 0.033 |
| O20 | 0.094 -0.046 0.068 | 0.024 -0.021 0.049 | -0.011 -0.042 -0.021 | -0.011 -0.003 0.007 | 0.016 0.002 -0.013 |
| O21 | -0.008 0.015 -0.034 | -0.029 -0.046 -0.090 | -0.005 -0.051 0.009 | -0.013 0.012 -0.005 | -0.016 0.006 -0.009 |
| O22 | 0.015 0.080 -0.010 | -0.095 0.045 -0.017 | 0.041 0.232 0.086 | 0.005 -0.005 -0.003 | 0.042 -0.050 -0.025 |
| O23 | 0.016 -0.058 -0.048 | -0.117 0.113 -0.015 | 0.019 -0.114 -0.005 | 0.003 0.014 0.055 | -0.003 -0.001 -0.021 |
| O24 | 0.059 -0.026 0.010 | 0.032 0.039 -0.006 | -0.028 -0.061 -0.016 | 0.002 -0.014 -0.004 | 0.002 -0.012 -0.012 |
| O25 | 0.064 -0.058 -0.060 | -0.023 -0.035 -0.021 | 0.013 -0.012 -0.022 | -0.001 -0.002 -0.003 | -0.012 -0.018 -0.028 |
| O26 | -0.007 0.031 -0.021 | -0.088 0.006 -0.044 | -0.011 0.076 0.041 | 0.003 0.001 -0.010 | 0.003 -0.004 -0.016 |
| O27 | -0.265 0.133 -0.211 | 0.163 0.044 0.155 | 0.201 -0.033 -0.052 | 0.412 -0.331 -0.048 | -0.091 0.068 0.014 |
| O28 | 0.049 -0.007 0.320 | 0.082 0.029 0.048 | 0.105 -0.157 -0.121 | 0.265 0.031 -0.407 | -0.069 -0.010 0.110 |
| S1 | -0.013 0.077 -0.074 | -0.163 0.053 -0.083 | 0.014 0.201 -0.108 | -0.035 -0.135 0.008 | -0.150 -0.579 -0.025 |
| S2 | 0.002 -0.023 0.006 | 0.150 -0.012 -0.004 | -0.054 -0.052 0.001 | -0.007 0.054 0.009 | -0.005 0.002 0.018 |
| S3 | 0.008 -0.044 -0.031 | -0.085 0.024 -0.052 | -0.005 -0.018 0.049 | 0.022 -0.045 -0.045 | 0.019 0.007 -0.043 |
| S4 | 0.123 -0.050 0.046 | 0.038 -0.004 0.076 | -0.017 -0.079 -0.038 | 0.010 0.029 -0.021 | -0.005 -0.011 0.050 |
| S5 | -0.004 -0.010 -0.076 | -0.067 0.055 -0.009 | -0.003 -0.101 -0.013 | 0.031 -0.110 -0.060 | 0.015 -0.034 0.018 |
| S6 | -0.007 0.074 -0.011 | -0.127 0.043 0.012 | 0.001 0.199 0.194 | 0.005 0.019 0.002 | 0.033 0.197 0.001 |
| S7 | -0.354 0.145 0.188 | 0.194 0.032 0.119 | 0.230 -0.108 -0.112 | -0.476 0.212 0.323 | 0.112 -0.043 -0.089 |
| Ti1 | 0.059 -0.056 -0.081 | -0.059 0.008 -0.044 | 0.008 -0.087 -0.007 | 0.001 0.001 0.000 | 0.005 0.008 0.012 |
| Ti2 | -0.010 0.075 -0.037 | -0.182 0.059 -0.081 | 0.005 0.308 0.066 | 0.000 0.001 0.001 | 0.001 0.013 -0.004 |
| Sn1 | -0.019 0.085 -0.061 | -0.190 -0.036 -0.095 | -0.027 -0.096 0.068 | 0.000 -0.003 0.006 | -0.002 0.003 0.009 |
| Sn2 | 0.308 -0.324 0.001 | 0.054 -0.257 0.045 | 0.038 0.007 -0.067 | 0.000 0.002 -0.001 | 0.002 0.004 0.008 |
| Sn3 | -0.251 0.103 0.258 | 0.558 -0.033 0.139 | -0.160 -0.191 -0.065 | -0.001 0.004 -0.003 | 0.000 0.000 0.000 |

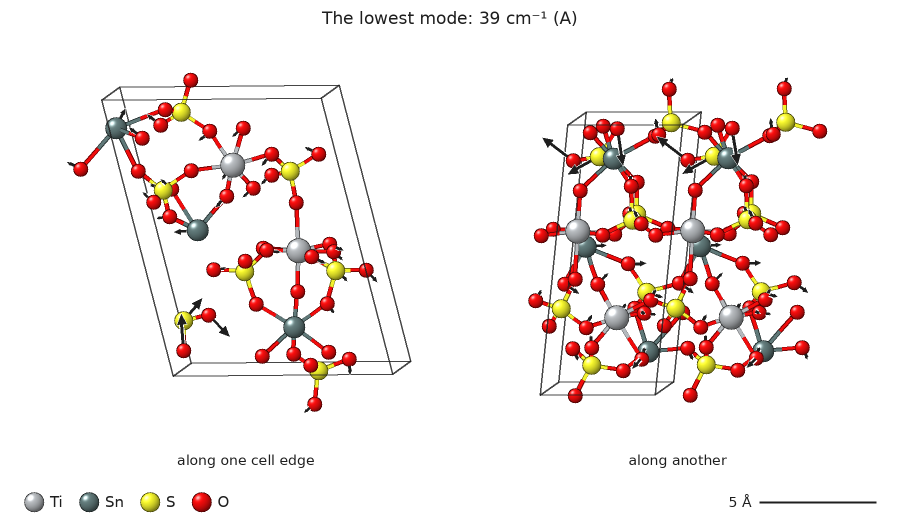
The lowest mode of ordering F1-1 (P1), at 39 cm⁻¹ (A). Its kinetic energy and motion: O 40%, Sn 35%, S 23%. The arrows give the atoms' displacements, much enlarged and seen along two edges of the cell. Those under 15% of the largest are left out.

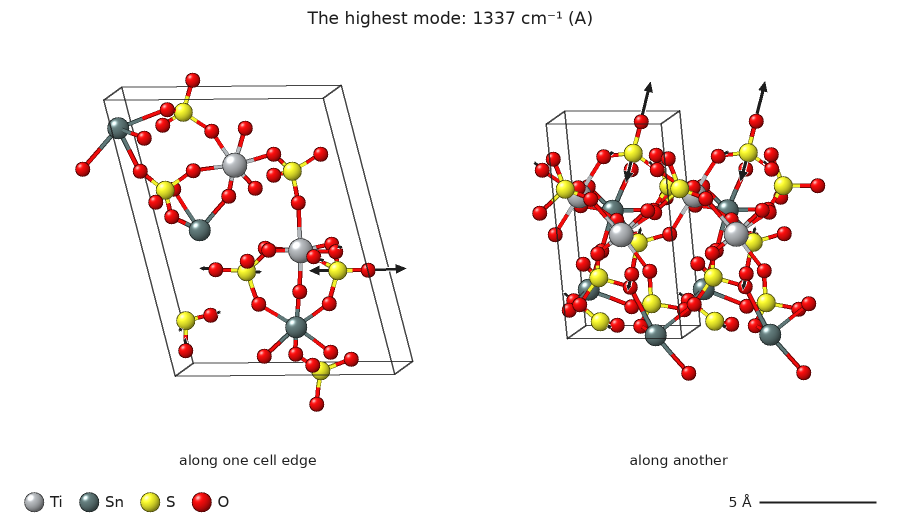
The highest mode of ordering F1-1 (P1), at 1337 cm⁻¹ (A). Its kinetic energy and motion: O 57%, S 43%; stretches S–O out of phase. The arrows give the atoms' displacements, much enlarged and seen along two edges of the cell. Those under 15% of the largest are left out.

#### Convergence and error bars

To test the settings, a mode was frozen in, by 0.03 Å for the atom that moves most, in both senses. The table has its normal coordinate Q in Å √amu, and the returned forces projected on it, in eV/(Å √amu). The frequency is 521.47 times the root of (F₋ − F₊)/2Q.

| Mode | k-mesh | Cutoff (eV) | Q | F₊ | F₋ | cm⁻¹ |
| --- | --- | --- | --- | --- | --- | --- |
| 50 cm⁻¹ (A) | 5×3×2 | 500 | 0.26863 | -0.002536 | 0.002482 | 50.40 |
| 50 cm⁻¹ (A) | 7×4×3 | 500 | 0.26863 | -0.002535 | 0.002483 | 50.40 |
| 50 cm⁻¹ (A) | 5×3×2 | 650 | 0.26863 | -0.002492 | 0.002533 | 50.43 |
| 1337 cm⁻¹ (A) | 5×3×2 | 500 | 0.17923 | -1.344025 | 1.039693 | 1344.72 |
| 1337 cm⁻¹ (A) | 7×4×3 | 500 | 0.17923 | -1.344021 | 1.039699 | 1344.72 |
| 1337 cm⁻¹ (A) | 5×3×2 | 650 | 0.17923 | -1.342026 | 1.039883 | 1344.21 |

So the mode at 50 cm⁻¹ (A) moves by 0.00 for the finer mesh, 0.03 for the higher cutoff, 0.17 for freezing the mode in place of single atoms and 0.86 for the noise in the force constants, which add in quadrature to ±0.9 cm⁻¹.

So the mode at 1337 cm⁻¹ (A) moves by 0.00 for the finer mesh, 0.51 for the higher cutoff, 7.23 for freezing the mode in place of single atoms and 0.21 for the noise in the force constants, which add in quadrature to ±7.3 cm⁻¹.

A frozen mode moves its atoms further than the force constants' step does, so in a stiff bond the change from freezing it is largely that longer step's anharmonicity, and overstates the error.

The error bars are numerical, and rounded up. They leave out the functional's own error, which is usually the larger, and all effects of temperature.

#### Against the learned potential

The search for structures calculated the same modes in its learned interatomic potential, which is neither PET-MAD nor PET-OMat, and returned the frequencies in the last column.

| Place | DFT (cm⁻¹) | Potential (cm⁻¹) |
| --- | --- | --- |
| 1 | 39 | 37 |
| 2 | 46 | 46 |
| 3 | 48 | 49 |
| 4 | 50 | 51 |
| 5 | 53 | 52 |
| 6 | 58 | 55 |
| 7 | 64 | 63 |
| 8 | 69 | 70 |
| 9 | 74 | 75 |
| 10 | 77 | 77 |
| 11 | 83 | 83 |
| 12 | 85 | 87 |
| 13 | 95 | 93 |
| 14 | 103 | 102 |
| 15 | 107 | 103 |
| 16 | 112 | 109 |
| 17 | 114 | 113 |
| 18 | 117 | 115 |
| 19 | 131 | 131 |
| 20 | 137 | 137 |
| 21 | 141 | 140 |
| 22 | 143 | 143 |
| 23 | 147 | 147 |
| 24 | 150 | 149 |
| 25 | 154 | 155 |
| 26 | 158 | 156 |
| 27 | 160 | 160 |
| 28 | 166 | 166 |
| 29 | 171 | 166 |
| 30 | 176 | 175 |
| 31 | 178 | 180 |
| 32 | 183 | 183 |
| 33 | 186 | 187 |
| 34 | 200 | 200 |
| 35 | 202 | 205 |
| 36 | 208 | 208 |
| 37 | 211 | 215 |
| 38 | 218 | 220 |
| 39 | 228 | 228 |
| 40 | 234 | 237 |
| 41 | 241 | 241 |
| 42 | 244 | 246 |
| 43 | 250 | 256 |
| 44 | 253 | 259 |
| 45 | 269 | 273 |
| 46 | 274 | 282 |
| 47 | 276 | 286 |
| 48 | 288 | 294 |
| 49 | 289 | 297 |
| 50 | 296 | 303 |
| 51 | 303 | 310 |
| 52 | 316 | 324 |
| 53 | 319 | 328 |
| 54 | 337 | 344 |
| 55 | 343 | 350 |
| 56 | 383 | 379 |
| 57 | 407 | 414 |
| 58 | 417 | 427 |
| 59 | 419 | 430 |
| 60 | 423 | 435 |
| 61 | 432 | 446 |
| 62 | 440 | 453 |
| 63 | 451 | 464 |
| 64 | 462 | 475 |
| 65 | 477 | 487 |
| 66 | 478 | 488 |
| 67 | 484 | 495 |
| 68 | 485 | 498 |
| 69 | 490 | 501 |
| 70 | 512 | 524 |
| 71 | 525 | 532 |
| 72 | 567 | 586 |
| 73 | 571 | 591 |
| 74 | 581 | 598 |
| 75 | 584 | 602 |
| 76 | 588 | 607 |
| 77 | 590 | 608 |
| 78 | 602 | 623 |
| 79 | 605 | 624 |
| 80 | 608 | 627 |
| 81 | 615 | 634 |
| 82 | 626 | 646 |
| 83 | 633 | 654 |
| 84 | 637 | 657 |
| 85 | 645 | 666 |
| 86 | 654 | 673 |
| 87 | 660 | 682 |
| 88 | 665 | 686 |
| 89 | 671 | 690 |
| 90 | 779 | 814 |
| 91 | 856 | 892 |
| 92 | 945 | 967 |
| 93 | 957 | 974 |
| 94 | 967 | 992 |
| 95 | 974 | 1008 |
| 96 | 980 | 1016 |
| 97 | 995 | 1027 |
| 98 | 1004 | 1032 |
| 99 | 1013 | 1046 |
| 100 | 1030 | 1058 |
| 101 | 1032 | 1063 |
| 102 | 1040 | 1072 |
| 103 | 1050 | 1076 |
| 104 | 1059 | 1092 |
| 105 | 1079 | 1110 |
| 106 | 1109 | 1127 |
| 107 | 1121 | 1138 |
| 108 | 1141 | 1164 |
| 109 | 1152 | 1170 |
| 110 | 1158 | 1176 |
| 111 | 1163 | 1193 |
| 112 | 1190 | 1224 |
| 113 | 1230 | 1261 |
| 114 | 1256 | 1284 |
| 115 | 1290 | 1328 |
| 116 | 1320 | 1343 |
| 117 | 1337 | 1360 |

Paired in order of frequency, the learned potential's 117 optical modes differ from DFT's by 17 cm⁻¹ in root mean square, and by 38 at most. Above 100 cm⁻¹ the potential is 2.3% higher at the median. Its lowest is 37 cm⁻¹ and its highest 1360. Each method is on its own relaxed cell.

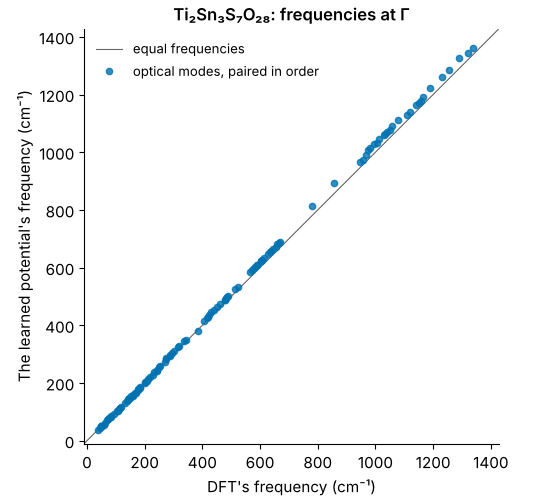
The optical frequencies at Γ of ordering F1-1 (P1), in the learned potential against DFT, paired in order of frequency and not by symmetry. An imaginary frequency is drawn as negative.

### Ordering F1-2 (P1)

#### The relaxed cell

Frequencies are curvatures of the energy at its minimum, and a low one moves a lot with a small error in the structure. So the cell and the atoms were relaxed again with the settings that give the forces: r²SCAN+rVV10 in our DFT code, with projector-augmented waves up to 500 eV and a mesh of 5×3×2 k-points through Γ. All the runs here are without spin polarisation or spin–orbit coupling. Our DFT code's steps follow, between which the energy can also shift slightly as the basis follows the cell. The aim was forces under 0.004 eV/Å and stresses under 0.01 GPa.

| Step | Energy above the lowest (meV/atom) | Largest force component (eV/Å) | Pressure (GPa) |
| --- | --- | --- | --- |
| 1 | 0.139 | 0.1470 | 0.377 |
| 2 | 0.033 | 0.0640 | 0.100 |
| 3 | 0.014 | 0.0397 | -0.039 |
| 4 | 0.003 | 0.0251 | 0.000 |
| 5 | 0.002 | 0.0090 | -0.001 |
| 6 | 0.000 | 0.0118 | -0.003 |
| 7 | 0.000 | 0.0028 | 0.000 |

The volume went from 13.655 to 13.661 Å³ per atom. The total energy at rest is -1134.0203 eV per atom, which compares only with runs of the same build and settings. The space group is P1 and the point group 1. The gap on this mesh is 2.64 eV. The primitive cell that it returned, averaged over that symmetry, has these vectors, as rows in Å. They fix the Cartesian axes x, y and z of every tensor below:

```
 4.9292   0.0081   0.0016
-0.8562   9.4560  -0.0008
-1.1634  -2.9718  11.7218
```

| Atom | Fractional coordinates in the primitive cell |
| --- | --- |
| O1 | 0.58821 0.23995 0.95204 |
| O2 | 0.16858 0.69008 0.58711 |
| O3 | 0.69835 0.97220 0.34668 |
| O4 | 0.34786 0.82539 0.40927 |
| O5 | 0.98725 0.81768 0.75553 |
| O6 | 0.11718 0.14742 0.88018 |
| O7 | 0.67120 0.55052 0.05962 |
| O8 | 0.48787 0.26120 0.35694 |
| O9 | 0.54711 0.12427 0.55478 |
| O10 | 0.60485 0.04672 0.72900 |
| O11 | 0.87602 0.44231 0.40558 |
| O12 | 0.79021 0.79905 0.04318 |
| O13 | 0.28000 0.63055 0.76505 |
| O14 | 0.80702 0.77021 0.43006 |
| O15 | 0.30959 0.37774 0.85006 |
| O16 | 0.81085 0.56440 0.66333 |
| O17 | 0.21545 0.35660 0.03753 |
| O18 | 0.56707 0.72560 0.24005 |
| O19 | 0.55575 0.42980 0.23808 |
| O20 | 1.00060 0.11354 0.63991 |
| O21 | 0.13714 0.63610 0.03973 |
| O22 | 0.43724 0.51797 0.43122 |
| O23 | 0.78316 0.59062 0.88211 |
| O24 | 0.74006 0.29966 0.73179 |
| O25 | 0.31419 0.38106 0.61502 |
| O26 | 0.10114 0.57098 0.24538 |
| O27 | 0.93751 0.12068 0.14384 |
| O28 | 0.33133 0.99798 0.07932 |
| S1 | 0.60937 0.82845 0.35389 |
| S2 | 0.31127 0.27946 0.92851 |
| S3 | 0.05333 0.67783 0.69611 |
| S4 | 0.72283 0.14475 0.66425 |
| S5 | 0.83614 0.64842 0.00619 |
| S6 | 0.57939 0.40837 0.35418 |
| S7 | 0.14577 0.02869 0.16446 |
| Ti1 | 0.51511 0.46451 0.73831 |
| Ti2 | 0.33397 0.54779 0.14451 |
| Sn1 | 0.15907 0.18652 0.48943 |
| Sn2 | 0.73321 0.01589 0.90041 |
| Sn3 | 0.11122 0.63635 0.41445 |

#### Displaced cells and force constants

Each atom that symmetry doesn't relate to an earlier one was moved by 0.015 Å, in as many directions as its site's symmetry needs, and in both senses unless symmetry turns one into the other. That takes 240 cells, where there would be 240 without symmetry. Our DFT code returned these energies in eV (at zero smearing) and forces along x, y and z in eV/Å, with the shifts in Å:

```
at rest; energy -45360.813304
O1 -0.00160 0.00113 -0.00006
O2 0.00017 0.00018 -0.00027
O3 -0.00013 -0.00034 -0.00090
O4 -0.00081 0.00001 0.00034
O5 0.00042 -0.00104 -0.00126
O6 0.00035 0.00092 -0.00026
O7 -0.00049 -0.00114 0.00094
O8 -0.00028 -0.00016 0.00097
O9 -0.00050 -0.00003 -0.00041
O10 0.00042 0.00109 -0.00201
O11 -0.00079 -0.00075 -0.00086
O12 0.00061 -0.00155 -0.00017
O13 -0.00104 -0.00040 -0.00087
O14 -0.00143 0.00000 0.00042
O15 -0.00021 -0.00099 0.00051
O16 -0.00057 0.00026 -0.00043
O17 -0.00007 -0.00115 -0.00047
O18 -0.00146 0.00205 0.00087
O19 -0.00010 0.00048 -0.00098
O20 0.00073 -0.00047 -0.00037
O21 -0.00046 -0.00080 0.00012
O22 -0.00003 -0.00115 -0.00086
O23 -0.00012 0.00046 0.00000
O24 0.00051 0.00021 -0.00096
O25 -0.00085 -0.00099 -0.00236
O26 -0.00091 0.00072 0.00155
O27 0.00012 0.00086 0.00092
O28 -0.00096 -0.00011 0.00104
S1 0.00275 0.00032 -0.00072
S2 0.00112 0.00164 0.00042
S3 0.00115 0.00078 0.00182
S4 -0.00106 -0.00062 0.00200
S5 0.00029 0.00194 -0.00061
S6 0.00075 0.00115 0.00160
S7 0.00103 -0.00164 -0.00120
Ti1 0.00134 0.00103 0.00174
Ti2 0.00090 0.00025 -0.00123
Sn1 0.00070 0.00056 0.00077
Sn2 -0.00032 -0.00180 0.00121
Sn3 0.00087 -0.00094 0.00001

O1 moved by 0.01500 0.00002 0.00000; energy -45360.808425
O1 -0.63919 0.17656 -0.10083
O2 0.00148 -0.00089 -0.00374
O3 -0.00023 -0.00148 -0.00122
O4 -0.00095 -0.00066 -0.00046
O5 0.00577 -0.00793 -0.00771
O6 0.08348 0.02176 0.02316
O7 -0.00369 -0.00250 0.00302
O8 -0.00001 0.00113 0.00086
O9 -0.00100 0.00171 -0.00302
O10 0.00449 0.00581 -0.01285
O11 -0.00090 -0.00013 -0.00182
O12 0.00283 -0.00937 0.00157
O13 0.00166 -0.00595 -0.00003
O14 -0.00147 -0.00027 -0.00049
O15 0.01030 -0.02410 0.02185
O16 -0.00254 -0.00282 -0.00095
O17 0.04884 -0.03745 -0.02671
O18 -0.00273 -0.00071 -0.00223
O19 -0.00138 0.00233 -0.00385
O20 0.00348 0.00079 -0.00035
O21 0.00450 -0.00703 0.00192
O22 -0.00006 -0.00088 -0.00147
O23 -0.00011 -0.00190 0.00019
O24 0.00011 0.00587 -0.00344
O25 -0.00089 -0.00054 0.00058
O26 0.00150 0.00047 -0.00324
O27 0.00222 0.00014 0.00261
O28 -0.00062 0.00013 0.00107
S1 0.00268 0.00260 0.00213
S2 0.50335 -0.14714 0.07765
S3 -0.00210 0.01037 0.00551
S4 -0.00922 -0.00993 0.00742
S5 -0.00713 0.01196 -0.00130
S6 0.00050 -0.00174 0.00359
S7 0.00023 -0.00174 -0.00198
Ti1 0.01342 0.01013 -0.00885
Ti2 0.00780 0.01911 0.01547
Sn1 0.00097 -0.00095 0.00040
Sn2 -0.02605 -0.00413 0.01266
Sn3 0.00066 -0.00064 0.00489

O1 moved by -0.01500 -0.00002 0.00000; energy -45360.808164
O1 0.69783 -0.19615 0.11471
O2 -0.00113 0.00125 0.00321
O3 -0.00004 0.00081 -0.00058
O4 -0.00067 0.00068 0.00115
O5 -0.00494 0.00587 0.00520
O6 -0.08496 -0.02080 -0.02487
O7 0.00270 0.00009 -0.00119
O8 -0.00055 -0.00145 0.00106
O9 0.00001 -0.00176 0.00220
O10 -0.00379 -0.00360 0.00881
O11 -0.00068 -0.00138 0.00011
O12 -0.00163 0.00629 -0.00191
O13 -0.00374 0.00513 -0.00172
O14 -0.00139 0.00027 0.00133
O15 -0.01050 0.02227 -0.02101
O16 0.00140 0.00333 0.00009
O17 -0.05051 0.03636 0.02681
O18 -0.00017 0.00485 0.00401
O19 0.00119 -0.00139 0.00190
O20 -0.00203 -0.00173 -0.00040
O21 -0.00547 0.00549 -0.00171
O22 0.00001 -0.00143 -0.00026
O23 -0.00014 0.00282 -0.00018
O24 0.00090 -0.00543 0.00152
O25 -0.00082 -0.00145 -0.00530
O26 -0.00335 0.00097 0.00640
O27 -0.00193 0.00153 -0.00073
O28 -0.00123 -0.00029 0.00095
S1 0.00282 -0.00199 -0.00360
S2 -0.56006 0.17255 -0.09000
S3 0.00439 -0.00881 -0.00186
S4 0.00716 0.00868 -0.00345
S5 0.00786 -0.00805 0.00004
S6 0.00101 0.00406 -0.00037
S7 0.00174 -0.00154 -0.00035
Ti1 -0.01076 -0.00800 0.01230
Ti2 -0.00615 -0.01885 -0.01809
Sn1 0.00043 0.00207 0.00112
Sn2 0.02616 -0.00006 -0.01043
Sn3 0.00108 -0.00122 -0.00490

O1 moved by -0.00135 0.01494 0.00000; energy -45360.811450
O1 0.24767 -0.22666 0.02266
O2 -0.00163 0.00219 0.00435
O3 0.00001 0.00096 -0.00079
O4 -0.00068 0.00084 0.00134
O5 -0.00717 0.01070 0.00861
O6 0.02197 -0.02202 0.00747
O7 0.00184 0.01245 0.00355
O8 -0.00072 -0.00201 0.00107
O9 0.00007 -0.00373 0.00200
O10 -0.00269 -0.00904 0.01160
O11 -0.00066 -0.00141 0.00022
O12 -0.00139 0.01337 -0.00218
O13 -0.00581 0.00882 -0.00225
O14 -0.00141 0.00045 0.00145
O15 -0.04763 0.03373 -0.04327
O16 0.00309 0.00636 0.00023
O17 -0.04184 0.00472 0.01670
O18 -0.00053 0.00493 0.00412
O19 0.00076 -0.00148 0.00218
O20 -0.00140 -0.00413 0.00104
O21 -0.00373 0.00477 -0.00075
O22 -0.00013 -0.00132 0.00008
O23 0.00027 0.00564 0.00086
O24 0.00273 -0.00810 -0.00652
O25 -0.00143 -0.00207 -0.00800
O26 -0.00340 0.00118 0.00691
O27 -0.00018 -0.00001 -0.00094
O28 0.00070 0.00149 -0.00237
S1 0.00250 -0.00265 -0.00363
S2 -0.15991 0.17897 -0.02246
S3 0.00624 -0.01639 -0.00373
S4 0.00470 0.02222 -0.00294
S5 0.00234 -0.02070 -0.00142
S6 0.00089 0.00499 -0.00127
S7 -0.00096 -0.00153 0.00260
Ti1 -0.01270 -0.01677 0.01960
Ti2 -0.00026 -0.01385 -0.01672
Sn1 0.00104 0.00351 0.00199
Sn2 -0.00169 0.03327 0.00441
Sn3 0.00116 -0.00173 -0.00578

O1 moved by 0.00135 -0.01494 0.00000; energy -45360.811405
O1 -0.24392 0.23112 -0.01933
O2 0.00200 -0.00183 -0.00494
O3 -0.00028 -0.00165 -0.00101
O4 -0.00094 -0.00082 -0.00067
O5 0.00805 -0.01280 -0.01118
O6 -0.02027 0.02441 -0.00786
O7 -0.00284 -0.01459 -0.00153
O8 0.00016 0.00171 0.00086
O9 -0.00105 0.00369 -0.00281
O10 0.00354 0.01126 -0.01568
O11 -0.00092 -0.00008 -0.00196
O12 0.00261 -0.01649 0.00184
O13 0.00373 -0.00964 0.00051
O14 -0.00145 -0.00046 -0.00063
O15 0.04588 -0.03470 0.04278
O16 -0.00423 -0.00585 -0.00109
O17 0.04129 -0.00758 -0.01741
O18 -0.00241 -0.00086 -0.00240
O19 -0.00098 0.00247 -0.00420
O20 0.00287 0.00318 -0.00176
O21 0.00286 -0.00643 0.00100
O22 0.00007 -0.00097 -0.00182
O23 -0.00050 -0.00475 -0.00082
O24 -0.00169 0.00849 0.00463
O25 -0.00028 0.00006 0.00322
O26 0.00159 0.00026 -0.00383
O27 0.00045 0.00173 0.00281
O28 -0.00264 -0.00176 0.00446
S1 0.00301 0.00331 0.00221
S2 0.15460 -0.17611 0.02171
S3 -0.00397 0.01795 0.00740
S4 -0.00684 -0.02350 0.00687
S5 -0.00180 0.02470 0.00015
S6 0.00060 -0.00273 0.00452
S7 0.00301 -0.00176 -0.00498
Ti1 0.01528 0.01887 -0.01610
Ti2 0.00211 0.01452 0.01445
Sn1 0.00037 -0.00237 -0.00046
Sn2 0.00238 -0.03985 -0.00282
Sn3 0.00057 -0.00014 0.00586

O1 moved by -0.00144 -0.00367 0.01447; energy -45360.812398
O1 -0.08759 0.04614 -0.12223
O2 -0.00041 -0.00094 0.00252
O3 0.00010 0.00033 0.00022
O4 -0.00106 0.00049 0.00152
O5 0.00172 -0.00313 -0.00255
O6 0.01870 0.01135 -0.01696
O7 0.00092 0.00284 -0.00182
O8 -0.00096 -0.00152 0.00288
O9 0.00092 0.00024 0.00247
O10 -0.00380 0.00635 0.00396
O11 -0.00001 -0.00116 0.00088
O12 0.00018 -0.00108 -0.00212
O13 0.00130 -0.00467 0.00060
O14 -0.00109 -0.00004 0.00168
O15 0.03660 -0.03502 0.00975
O16 -0.00220 -0.00212 -0.00001
O17 -0.03829 0.02855 0.00322
O18 -0.00080 0.00409 0.00362
O19 0.00015 -0.00049 0.00323
O20 -0.00113 -0.00034 0.00199
O21 -0.00283 0.00250 -0.00280
O22 -0.00071 -0.00105 0.00131
O23 -0.00141 -0.00152 -0.00655
O24 -0.00075 0.00009 0.00557
O25 0.00015 -0.00020 0.00183
O26 -0.00218 0.00127 0.00465
O27 0.00041 -0.00088 0.00065
O28 -0.00241 -0.00277 0.00161
S1 0.00292 -0.00098 -0.00470
S2 0.07439 -0.05449 0.12212
S3 0.00028 0.00567 -0.00075
S4 0.00145 -0.00265 -0.00635
S5 0.00154 0.00057 0.01014
S6 0.00065 0.00346 -0.00532
S7 0.00308 0.00027 -0.00237
Ti1 0.00847 0.01391 -0.00696
Ti2 -0.00120 -0.01209 -0.00908
Sn1 0.00035 0.00080 -0.00501
Sn2 -0.00654 -0.00034 0.01458
Sn3 0.00111 -0.00143 -0.00543

O1 moved by 0.00144 0.00367 -0.01447; energy -45360.812412
O1 0.08300 -0.04426 0.12009
O2 0.00077 0.00130 -0.00308
O3 -0.00037 -0.00102 -0.00202
O4 -0.00056 -0.00047 -0.00085
O5 -0.00087 0.00104 0.00002
O6 -0.01765 -0.00962 0.01665
O7 -0.00191 -0.00516 0.00369
O8 0.00040 0.00121 -0.00094
O9 -0.00192 -0.00030 -0.00329
O10 0.00472 -0.00425 -0.00820
O11 -0.00157 -0.00033 -0.00260
O12 0.00103 -0.00203 0.00179
O13 -0.00340 0.00387 -0.00235
O14 -0.00177 0.00004 -0.00085
O15 -0.03786 0.03413 -0.00891
O16 0.00106 0.00264 -0.00085
O17 0.03782 -0.03059 -0.00418
O18 -0.00213 0.00000 -0.00189
O19 -0.00036 0.00147 -0.00521
O20 0.00262 -0.00060 -0.00272
O21 0.00193 -0.00412 0.00305
O22 0.00065 -0.00124 -0.00303
O23 0.00117 0.00242 0.00657
O24 0.00182 0.00041 -0.00765
O25 -0.00186 -0.00179 -0.00655
O26 0.00037 0.00017 -0.00159
O27 -0.00018 0.00261 0.00118
O28 0.00047 0.00249 0.00048
S1 0.00258 0.00163 0.00327
S2 -0.06976 0.05655 -0.11933
S3 0.00201 -0.00410 0.00442
S4 -0.00362 0.00139 0.01034
S5 -0.00096 0.00338 -0.01140
S6 0.00084 -0.00118 0.00852
S7 -0.00099 -0.00354 -0.00002
Ti1 -0.00577 -0.01181 0.01041
Ti2 0.00304 0.01269 0.00677
Sn1 0.00106 0.00032 0.00654
Sn2 0.00554 -0.00291 -0.01173
Sn3 0.00062 -0.00044 0.00549

O2 moved by 0.01500 0.00002 0.00000; energy -45360.811942
O1 -0.00029 -0.00058 -0.00097
O2 -0.18131 -0.06093 0.16342
O3 0.00279 0.00170 -0.00194
O4 0.00787 0.00721 -0.00917
O5 0.00421 -0.00315 -0.03755
O6 -0.00012 -0.00025 -0.00116
O7 0.00154 0.00047 -0.00215
O8 -0.00049 -0.00429 0.00007
O9 0.00051 0.00065 0.00223
O10 0.00075 0.00165 -0.00030
O11 0.00002 -0.00272 0.00032
O12 0.00041 -0.00110 -0.00176
O13 -0.01017 -0.01081 0.02226
O14 0.00034 -0.00124 0.00438
O15 0.00067 0.00075 -0.00195
O16 0.04342 0.04509 -0.03623
O17 0.00068 -0.00312 -0.00469
O18 -0.00044 0.00077 -0.00245
O19 0.00056 0.00069 -0.00549
O20 -0.00027 -0.00023 0.00161
O21 -0.00272 0.00056 -0.00270
O22 0.01349 -0.01300 -0.01487
O23 -0.00051 0.00079 -0.00579
O24 -0.00026 0.00513 0.00077
O25 0.00293 0.00021 0.00548
O26 0.00156 0.00065 -0.00295
O27 0.00003 0.00072 -0.00016
O28 -0.00051 0.00003 -0.00021
S1 -0.00877 -0.00112 0.00700
S2 -0.00041 0.00223 0.00528
S3 0.14282 0.03502 -0.12401
S4 -0.00104 -0.00456 -0.00370
S5 0.00159 -0.00020 0.00689
S6 -0.00574 0.00817 0.00851
S7 0.00092 -0.00150 0.00052
Ti1 -0.01514 -0.00930 0.00383
Ti2 -0.00032 0.00039 0.00866
Sn1 0.00073 -0.00037 -0.00427
Sn2 -0.00300 0.00287 0.00387
Sn3 0.00371 0.00272 0.01938

O2 moved by -0.01500 -0.00002 0.00000; energy -45360.811928
O1 -0.00289 0.00283 0.00085
O2 0.18345 0.06472 -0.17412
O3 -0.00302 -0.00235 0.00014
O4 -0.00934 -0.00699 0.00970
O5 -0.00338 0.00149 0.03594
O6 0.00080 0.00207 0.00063
O7 -0.00251 -0.00274 0.00402
O8 -0.00006 0.00394 0.00185
O9 -0.00150 -0.00071 -0.00303
O10 0.00008 0.00052 -0.00370
O11 -0.00153 0.00120 -0.00204
O12 0.00081 -0.00198 0.00142
O13 0.00800 0.01027 -0.02439
O14 -0.00322 0.00129 -0.00362
O15 -0.00109 -0.00271 0.00298
O16 -0.04564 -0.04616 0.03642
O17 -0.00082 0.00080 0.00373
O18 -0.00247 0.00332 0.00417
O19 -0.00074 0.00028 0.00349
O20 0.00174 -0.00072 -0.00234
O21 0.00180 -0.00215 0.00292
O22 -0.01331 0.01048 0.01293
O23 0.00027 0.00015 0.00575
O24 0.00127 -0.00471 -0.00268
O25 -0.00467 -0.00220 -0.01022
O26 -0.00338 0.00079 0.00603
O27 0.00019 0.00102 0.00198
O28 -0.00138 -0.00024 0.00226
S1 0.01416 0.00178 -0.00842
S2 0.00264 0.00105 -0.00440
S3 -0.14205 -0.03605 0.13585
S4 -0.00109 0.00335 0.00769
S5 -0.00100 0.00407 -0.00805
S6 0.00716 -0.00585 -0.00529
S7 0.00113 -0.00178 -0.00290
Ti1 0.01808 0.01128 -0.00047
Ti2 0.00211 0.00009 -0.01105
Sn1 0.00068 0.00149 0.00578
Sn2 0.00237 -0.00646 -0.00145
Sn3 -0.00161 -0.00446 -0.01836

O2 moved by -0.00135 0.01494 0.00000; energy -45360.812419
O1 -0.00277 0.00318 -0.00076
O2 -0.04529 -0.12292 0.09618
O3 0.00138 0.00325 -0.00236
O4 0.00485 0.00436 -0.00781
O5 -0.01582 -0.01174 0.03439
O6 0.00126 0.00290 -0.00047
O7 0.00112 -0.00030 -0.00178
O8 0.00017 -0.00045 0.00096
O9 -0.00091 0.00234 0.00054
O10 0.00143 0.00464 -0.00186
O11 0.00192 -0.00135 0.00331
O12 0.00057 -0.00275 -0.00190
O13 -0.00169 0.00396 -0.03915
O14 -0.01006 0.00578 -0.01085
O15 0.00093 0.00468 -0.00440
O16 0.04059 0.01545 -0.02824
O17 0.00032 -0.00141 -0.00284
O18 -0.00240 -0.00042 -0.00621
O19 0.00051 -0.00040 0.00042
O20 0.00007 0.00209 0.00024
O21 -0.00213 0.00000 -0.00280
O22 -0.00017 -0.00321 0.00237
O23 -0.00174 -0.00049 -0.00677
O24 -0.00201 0.00816 0.00129
O25 -0.00040 0.00622 0.00160
O26 0.00065 -0.00039 -0.00148
O27 0.00014 0.00106 0.00078
O28 -0.00106 -0.00007 0.00080
S1 -0.00046 -0.00472 0.01014
S2 0.00099 -0.00436 0.00508
S3 0.02529 0.11275 -0.06463
S4 -0.00080 -0.01130 -0.00150
S5 0.00074 0.00269 0.00798
S6 -0.00197 0.00118 0.00060
S7 0.00116 -0.00182 -0.00051
Ti1 0.00280 -0.01796 0.00761
Ti2 0.00014 0.00306 0.00582
Sn1 -0.00034 -0.00577 -0.00320
Sn2 0.00065 -0.00420 -0.00076
Sn3 0.00236 0.00824 0.01017

O2 moved by 0.00135 -0.01494 0.00000; energy -45360.812419
O1 -0.00039 -0.00096 0.00063
O2 0.04658 0.12229 -0.09955
O3 -0.00161 -0.00386 0.00053
O4 -0.00633 -0.00411 0.00831
O5 0.01668 0.00972 -0.03692
O6 -0.00058 -0.00111 -0.00007
O7 -0.00206 -0.00195 0.00361
O8 -0.00075 0.00008 0.00095
O9 -0.00007 -0.00240 -0.00130
O10 -0.00061 -0.00248 -0.00212
O11 -0.00359 -0.00028 -0.00515
O12 0.00065 -0.00032 0.00153
O13 -0.00026 -0.00463 0.03812
O14 0.00699 -0.00567 0.01152
O15 -0.00134 -0.00664 0.00541
O16 -0.04261 -0.01502 0.02777
O17 -0.00045 -0.00094 0.00183
O18 -0.00053 0.00449 0.00785
O19 -0.00072 0.00137 -0.00244
O20 0.00136 -0.00304 -0.00094
O21 0.00118 -0.00157 0.00299
O22 0.00029 0.00078 -0.00421
O23 0.00151 0.00143 0.00669
O24 0.00302 -0.00769 -0.00318
O25 -0.00124 -0.00825 -0.00620
O26 -0.00243 0.00183 0.00451
O27 0.00009 0.00067 0.00102
O28 -0.00084 -0.00014 0.00124
S1 0.00586 0.00530 -0.01142
S2 0.00121 0.00768 -0.00414
S3 -0.02344 -0.11033 0.06925
S4 -0.00129 0.01006 0.00539
S5 -0.00013 0.00114 -0.00906
S6 0.00351 0.00116 0.00269
S7 0.00089 -0.00145 -0.00185
Ti1 -0.00009 0.01981 -0.00416
Ti2 0.00164 -0.00255 -0.00808
Sn1 0.00174 0.00686 0.00465
Sn2 -0.00135 0.00070 0.00325
Sn3 -0.00045 -0.00997 -0.00896

O2 moved by -0.00144 -0.00367 0.01447; energy -45360.808004
O1 -0.00480 0.00501 0.00375
O2 0.20798 0.15486 -0.67803
O3 -0.00452 -0.01008 0.00409
O4 -0.01618 -0.01332 0.01950
O5 -0.04122 0.00959 0.05038
O6 0.00138 0.00347 0.00284
O7 -0.00731 -0.00630 0.01115
O8 0.00635 0.01159 0.00328
O9 -0.00353 -0.00183 -0.00991
O10 0.00101 0.00226 -0.00734
O11 0.01442 0.01523 0.01500
O12 0.00145 -0.00259 0.00553
O13 0.01822 -0.05986 0.07213
O14 0.01926 -0.01807 0.02316
O15 -0.00274 -0.00998 0.00974
O16 -0.04230 -0.03108 0.00916
O17 -0.00277 0.00539 0.01426
O18 0.00038 0.00753 0.01777
O19 0.00245 -0.00198 0.01195
O20 0.00503 -0.00121 -0.00805
O21 0.00735 -0.00604 0.01156
O22 -0.01870 0.01768 0.01906
O23 0.00254 -0.00102 0.01711
O24 0.00501 -0.01309 -0.00725
O25 -0.00863 -0.01247 -0.02458
O26 -0.00939 0.00100 0.01832
O27 0.00036 0.00138 0.00477
O28 -0.00229 -0.00054 0.00514
S1 0.01244 0.01193 -0.03233
S2 0.00731 0.00280 -0.01930
S3 -0.14361 -0.09402 0.37886
S4 -0.00372 0.00775 0.02247
S5 -0.00302 0.00859 -0.02879
S6 -0.01062 -0.01257 -0.02287
S7 0.00131 -0.00220 -0.00731
Ti1 -0.00784 0.04769 0.00941
Ti2 0.00353 -0.00125 -0.03733
Sn1 0.00256 0.00447 0.02036
Sn2 0.00463 -0.01472 -0.00810
Sn3 0.00825 -0.00398 0.11045

O2 moved by 0.00144 0.00367 -0.01447; energy -45360.808174
O1 0.00163 -0.00276 -0.00386
O2 -0.18404 -0.13961 0.65032
O3 0.00430 0.00954 -0.00591
O4 0.01478 0.01380 -0.01911
O5 0.04061 -0.01088 -0.05167
O6 -0.00070 -0.00168 -0.00337
O7 0.00635 0.00404 -0.00930
O8 -0.00693 -0.01201 -0.00135
O9 0.00255 0.00175 0.00911
O10 -0.00020 -0.00013 0.00332
O11 -0.01603 -0.01702 -0.01668
O12 -0.00024 -0.00048 -0.00588
O13 -0.01946 0.05691 -0.07088
O14 -0.02254 0.01838 -0.02249
O15 0.00232 0.00797 -0.00870
O16 0.04103 0.03168 -0.01027
O17 0.00263 -0.00772 -0.01524
O18 -0.00329 -0.00343 -0.01608
O19 -0.00263 0.00293 -0.01391
O20 -0.00356 0.00024 0.00732
O21 -0.00828 0.00446 -0.01135
O22 0.01906 -0.02034 -0.02093
O23 -0.00275 0.00196 -0.01722
O24 -0.00396 0.01345 0.00530
O25 0.00681 0.01053 0.01966
O26 0.00755 0.00044 -0.01508
O27 -0.00014 0.00036 -0.00296
O28 0.00040 0.00033 -0.00309
S1 -0.00706 -0.01139 0.03100
S2 -0.00508 0.00053 0.02017
S3 0.12345 0.08210 -0.33603
S4 0.00160 -0.00889 -0.01849
S5 0.00364 -0.00473 0.02765
S6 0.01204 0.01493 0.02608
S7 0.00075 -0.00108 0.00494
Ti1 0.01018 -0.04547 -0.00553
Ti2 -0.00175 0.00177 0.03495
Sn1 -0.00114 -0.00335 -0.01888
Sn2 -0.00521 0.01105 0.01054
Sn3 -0.00666 0.00182 -0.12607

O3 moved by 0.01500 0.00002 0.00000; energy -45360.812191
O1 -0.00170 0.00127 0.00022
O2 0.00307 0.00195 -0.00411
O3 -0.14826 -0.20472 0.01143
O4 0.03699 0.06679 -0.01823
O5 0.00071 -0.00102 -0.00170
O6 0.00042 0.00110 0.00007
O7 -0.00158 -0.00181 0.00278
O8 0.00147 0.00178 -0.00034
O9 0.00080 -0.00227 -0.00367
O10 -0.00011 0.00075 -0.00173
O11 -0.00156 -0.00039 -0.00145
O12 0.00071 -0.00244 -0.00002
O13 -0.00171 0.00061 -0.00136
O14 -0.00329 -0.04231 0.01639
O15 -0.00048 -0.00153 0.00145
O16 0.00053 0.00133 -0.00062
O17 -0.00020 -0.00029 0.00071
O18 -0.01802 0.01312 0.00077
O19 -0.00074 0.00275 -0.00226
O20 0.00007 -0.00089 0.00009
O21 0.00051 -0.00152 0.00122
O22 -0.00339 0.00208 0.00001
O23 0.00033 0.00048 0.00175
O24 0.00038 -0.00049 -0.00122
O25 0.00138 0.00328 0.00400
O26 -0.00169 0.00249 0.00563
O27 0.00052 0.00032 0.00079
O28 -0.00066 -0.00012 -0.00040
S1 0.14790 0.17436 -0.00771
S2 0.00144 0.00145 -0.00140
S3 -0.00034 -0.00066 0.00361
S4 0.00199 -0.00062 0.00192
S5 -0.00006 0.00453 -0.00265
S6 0.00335 -0.00290 0.00205
S7 0.00157 -0.00068 -0.00012
Ti1 0.00009 -0.00074 -0.00169
Ti2 -0.00025 -0.00308 -0.00608
Sn1 -0.00315 0.00259 -0.00048
Sn2 -0.00037 -0.00181 0.00127
Sn3 -0.01663 -0.01274 0.00113

O3 moved by -0.01500 -0.00002 0.00000; energy -45360.812209
O1 -0.00150 0.00100 -0.00032
O2 -0.00274 -0.00159 0.00359
O3 0.14530 0.20381 -0.01400
O4 -0.03964 -0.06839 0.01973
O5 0.00012 -0.00106 -0.00081
O6 0.00027 0.00074 -0.00058
O7 0.00058 -0.00048 -0.00085
O8 -0.00202 -0.00201 0.00225
O9 -0.00176 0.00219 0.00289
O10 0.00094 0.00142 -0.00228
O11 0.00000 -0.00104 -0.00026
O12 0.00051 -0.00069 -0.00032
O13 -0.00039 -0.00140 -0.00039
O14 0.00008 0.04251 -0.01539
O15 0.00005 -0.00045 -0.00041
O16 -0.00166 -0.00079 -0.00024
O17 0.00005 -0.00197 -0.00160
O18 0.01548 -0.00853 0.00113
O19 0.00054 -0.00172 0.00026
O20 0.00139 -0.00006 -0.00083
O21 -0.00139 -0.00010 -0.00095
O22 0.00337 -0.00437 -0.00174
O23 -0.00056 0.00044 -0.00171
O24 0.00064 0.00091 -0.00069
O25 -0.00305 -0.00520 -0.00862
O26 -0.00012 -0.00103 -0.00258
O27 -0.00029 0.00143 0.00101
O28 -0.00123 -0.00009 0.00243
S1 -0.13880 -0.17243 0.00602
S2 0.00083 0.00181 0.00220
S3 0.00262 0.00219 0.00008
S4 -0.00410 -0.00059 0.00209
S5 0.00064 -0.00058 0.00136
S6 -0.00189 0.00505 0.00120
S7 0.00048 -0.00257 -0.00226
Ti1 0.00258 0.00278 0.00511
Ti2 0.00197 0.00338 0.00342
Sn1 0.00447 -0.00148 0.00194
Sn2 -0.00028 -0.00181 0.00118
Sn3 0.01858 0.01074 -0.00105

O3 moved by -0.00135 0.01494 0.00000; energy -45360.806573
O1 -0.00272 0.00232 0.00081
O2 0.00194 0.00375 -0.00887
O3 -0.17672 -0.90284 0.03603
O4 0.01319 0.01425 -0.00116
O5 0.00118 -0.00143 -0.00324
O6 0.00099 0.00278 0.00132
O7 -0.00377 -0.00346 0.00566
O8 0.00236 0.01404 -0.00067
O9 0.00046 -0.00060 0.01227
O10 -0.00004 -0.00162 0.00124
O11 0.00170 0.00686 -0.00002
O12 0.00084 -0.00644 -0.00027
O13 -0.00289 0.00237 -0.00258
O14 -0.01084 0.04640 -0.01126
O15 -0.00100 -0.00149 0.00286
O16 0.00186 0.00316 -0.00167
O17 -0.00156 0.00383 0.00624
O18 0.01994 0.05197 0.02877
O19 -0.00072 0.00798 -0.00452
O20 0.00075 -0.00187 0.00199
O21 0.00360 -0.00371 0.00414
O22 -0.00196 0.00699 0.00123
O23 0.00123 0.00014 0.00424
O24 0.00050 0.00293 0.00208
O25 0.00274 0.00690 0.00795
O26 -0.00292 0.00445 0.00564
O27 0.00075 0.00333 -0.00201
O28 -0.00036 0.00065 -0.00256
S1 0.15302 0.80975 -0.04711
S2 0.00370 -0.00110 -0.00648
S3 -0.00261 -0.00375 0.01106
S4 -0.00393 0.00119 -0.00881
S5 -0.00220 0.01111 -0.00725
S6 -0.00269 -0.01988 0.00110
S7 0.00056 -0.00338 0.00538
Ti1 0.00015 -0.00595 -0.00480
Ti2 -0.00293 -0.01646 -0.02222
Sn1 -0.00282 -0.00539 -0.00933
Sn2 -0.00096 -0.00189 0.00258
Sn3 0.01224 -0.02588 0.00224

O3 moved by 0.00135 -0.01494 0.00000; energy -45360.806153
O1 -0.00046 -0.00007 -0.00092
O2 -0.00157 -0.00340 0.00839
O3 0.20165 0.99084 -0.04382
O4 -0.01474 -0.01388 0.00172
O5 -0.00035 -0.00064 0.00074
O6 -0.00030 -0.00096 -0.00186
O7 0.00282 0.00121 -0.00380
O8 -0.00300 -0.01430 0.00260
O9 -0.00144 0.00046 -0.01309
O10 0.00088 0.00381 -0.00528
O11 -0.00330 -0.00845 -0.00170
O12 0.00037 0.00341 -0.00005
O13 0.00081 -0.00318 0.00085
O14 0.00838 -0.04821 0.01290
O15 0.00058 -0.00049 -0.00184
O16 -0.00300 -0.00265 0.00082
O17 0.00144 -0.00617 -0.00723
O18 -0.02350 -0.04921 -0.02795
O19 0.00052 -0.00704 0.00257
O20 0.00073 0.00092 -0.00277
O21 -0.00455 0.00214 -0.00393
O22 0.00189 -0.00929 -0.00294
O23 -0.00147 0.00080 -0.00424
O24 0.00054 -0.00255 -0.00402
O25 -0.00446 -0.00886 -0.01266
O26 0.00107 -0.00300 -0.00249
O27 -0.00050 -0.00157 0.00383
O28 -0.00154 -0.00086 0.00462
S1 -0.17227 -0.89519 0.05180
S2 -0.00147 0.00441 0.00736
S3 0.00492 0.00532 -0.00747
S4 0.00180 -0.00239 0.01296
S5 0.00283 -0.00734 0.00602
S6 0.00423 0.02233 0.00210
S7 0.00146 0.00011 -0.00780
Ti1 0.00252 0.00804 0.00828
Ti2 0.00480 0.01705 0.01986
Sn1 0.00416 0.00654 0.01078
Sn2 0.00032 -0.00172 -0.00015
Sn3 -0.01077 0.02402 -0.00218

O3 moved by -0.00144 -0.00367 0.01447; energy -45360.811803
O1 -0.00162 0.00090 0.00081
O2 -0.00160 -0.00239 0.00683
O3 0.07614 0.29766 -0.12303
O4 -0.03062 -0.03920 -0.00732
O5 -0.00046 -0.00029 0.00100
O6 0.00038 0.00061 0.00080
O7 -0.00022 -0.00011 0.00164
O8 0.00001 -0.00293 -0.00161
O9 -0.00327 0.00347 0.00877
O10 0.00045 -0.00051 0.00108
O11 -0.00276 -0.00402 -0.00341
O12 0.00028 0.00067 0.00204
O13 -0.00016 -0.00166 0.00122
O14 0.01380 -0.04788 -0.00550
O15 -0.00073 -0.00256 0.00262
O16 -0.00171 -0.00088 0.00091
O17 -0.00099 -0.00008 0.00177
O18 0.01058 0.05992 0.01260
O19 -0.00074 0.00294 -0.00510
O20 0.00108 0.00034 -0.00060
O21 -0.00001 0.00006 0.00070
O22 0.00160 -0.00561 -0.00402
O23 0.00044 0.00173 0.00411
O24 0.00046 0.00138 0.00086
O25 -0.00044 -0.00086 -0.00096
O26 0.00530 -0.00023 -0.00954
O27 0.00042 -0.00109 0.00327
O28 -0.00057 -0.00087 0.00369
S1 -0.06242 -0.27851 0.11703
S2 0.00154 0.00319 -0.00344
S3 0.00398 0.00317 -0.00594
S4 -0.00296 -0.00029 -0.00427
S5 0.00094 -0.00223 -0.00575
S6 0.00283 0.00603 0.01128
S7 -0.00039 0.00048 -0.00382
Ti1 0.00118 0.00170 -0.00263
Ti2 -0.00691 -0.00962 -0.00331
Sn1 0.00347 0.00078 0.00538
Sn2 -0.00002 -0.00067 -0.00413
Sn3 -0.00628 0.01746 0.00600

O3 moved by 0.00144 0.00367 -0.01447; energy -45360.811812
O1 -0.00158 0.00136 -0.00092
O2 0.00195 0.00276 -0.00736
O3 -0.07554 -0.29387 0.12534
O4 0.02821 0.03867 0.00778
O5 0.00129 -0.00179 -0.00352
O6 0.00031 0.00123 -0.00131
O7 -0.00078 -0.00219 0.00029
O8 -0.00057 0.00265 0.00353
O9 0.00218 -0.00343 -0.00935
O10 0.00038 0.00269 -0.00509
O11 0.00117 0.00250 0.00168
O12 0.00094 -0.00379 -0.00238
O13 -0.00194 0.00086 -0.00297
O14 -0.01612 0.04674 0.00632
O15 0.00030 0.00059 -0.00158
O16 0.00058 0.00141 -0.00177
O17 0.00084 -0.00220 -0.00267
O18 -0.01338 -0.05563 -0.01067
O19 0.00053 -0.00192 0.00310
O20 0.00037 -0.00129 -0.00014
O21 -0.00087 -0.00167 -0.00043
O22 -0.00166 0.00335 0.00231
O23 -0.00067 -0.00081 -0.00409
O24 0.00056 -0.00095 -0.00276
O25 -0.00125 -0.00109 -0.00372
O26 -0.00710 0.00170 0.01260
O27 -0.00021 0.00288 -0.00148
O28 -0.00134 0.00068 -0.00168
S1 0.06741 0.27621 -0.12249
S2 0.00071 0.00007 0.00426
S3 -0.00170 -0.00162 0.00962
S4 0.00083 -0.00093 0.00827
S5 -0.00035 0.00618 0.00448
S6 -0.00131 -0.00381 -0.00804
S7 0.00249 -0.00378 0.00145
Ti1 0.00150 0.00035 0.00608
Ti2 0.00861 0.00993 0.00067
Sn1 -0.00209 0.00035 -0.00394
Sn2 -0.00064 -0.00295 0.00657
Sn3 0.00795 -0.01945 -0.00597

O4 moved by 0.01500 0.00002 0.00000; energy -45360.809274
O1 -0.00173 0.00125 -0.00030
O2 0.00878 0.00651 -0.01370
O3 0.03880 0.01782 -0.02366
O4 -0.54320 -0.11471 0.19576
O5 0.00173 -0.00186 -0.00347
O6 0.00035 0.00109 -0.00053
O7 0.00000 -0.00295 -0.00141
O8 -0.00053 0.00289 0.00214
O9 -0.00065 -0.00016 0.00142
O10 0.00015 0.00081 -0.00216
O11 -0.00131 -0.00132 -0.00019
O12 0.00140 -0.00243 -0.00194
O13 -0.00245 0.00166 -0.00343
O14 0.13469 -0.04422 0.00920
O15 -0.00009 -0.00036 -0.00014
O16 0.00198 0.00241 -0.00166
O17 0.00035 -0.00132 -0.00092
O18 0.00794 -0.01045 -0.02881
O19 -0.00083 -0.00067 0.00084
O20 0.00068 -0.00046 0.00050
O21 -0.00067 -0.00183 0.00020
O22 -0.00711 0.00525 0.00366
O23 -0.00032 0.00009 -0.00255
O24 0.00045 0.00087 -0.00069
O25 -0.00074 0.00054 -0.00136
O26 -0.00831 0.01030 0.02681
O27 0.00032 0.00139 0.00017
O28 -0.00109 0.00022 0.00013
S1 0.35608 0.08178 -0.16262
S2 0.00120 0.00077 0.00118
S3 -0.00410 -0.00182 0.00976
S4 -0.00104 -0.00072 0.00014
S5 -0.00201 0.00359 0.00328
S6 0.00446 -0.00326 -0.00515
S7 0.00092 -0.00260 0.00004
Ti1 0.00198 -0.00176 0.00324
Ti2 0.01995 0.01555 -0.00163
Sn1 -0.00175 0.00064 -0.00231
Sn2 -0.00060 -0.00196 0.00344
Sn3 -0.00365 0.03943 -0.00326

O4 moved by -0.01500 -0.00002 0.00000; energy -45360.809498
O1 -0.00146 0.00102 0.00019
O2 -0.00843 -0.00627 0.01347
O3 -0.03799 -0.01722 0.02095
O4 0.50163 0.11068 -0.17412
O5 -0.00092 -0.00021 0.00097
O6 0.00034 0.00074 0.00000
O7 -0.00097 0.00065 0.00332
O8 -0.00006 -0.00314 -0.00018
O9 -0.00038 0.00002 -0.00230
O10 0.00067 0.00137 -0.00188
O11 -0.00030 -0.00017 -0.00154
O12 -0.00018 -0.00065 0.00161
O13 0.00039 -0.00250 0.00173
O14 -0.13444 0.04276 -0.00789
O15 -0.00034 -0.00162 0.00117
O16 -0.00315 -0.00191 0.00081
O17 -0.00048 -0.00098 -0.00002
O18 -0.01106 0.01443 0.02996
O19 0.00061 0.00164 -0.00277
O20 0.00077 -0.00048 -0.00124
O21 -0.00025 0.00022 0.00005
O22 0.00690 -0.00732 -0.00527
O23 0.00007 0.00082 0.00255
O24 0.00056 -0.00048 -0.00126
O25 -0.00096 -0.00252 -0.00337
O26 0.00660 -0.00887 -0.02374
O27 -0.00009 0.00036 0.00165
O28 -0.00081 -0.00043 0.00191
S1 -0.31324 -0.07378 0.14079
S2 0.00104 0.00251 -0.00033
S3 0.00649 0.00340 -0.00617
S4 -0.00101 -0.00050 0.00396
S5 0.00262 0.00032 -0.00451
S6 -0.00274 0.00546 0.00820
S7 0.00112 -0.00068 -0.00241
Ti1 0.00069 0.00387 0.00025
Ti2 -0.01804 -0.01498 -0.00089
Sn1 0.00307 0.00045 0.00379
Sn2 -0.00004 -0.00166 -0.00099
Sn3 0.00377 -0.04432 0.00356

O4 moved by -0.00135 0.01494 0.00000; energy -45360.811601
O1 -0.00225 0.00189 0.00059
O2 0.00639 0.00442 -0.01094
O3 0.06433 0.01871 -0.02754
O4 -0.06201 -0.23284 0.00175
O5 0.00143 -0.00180 -0.00322
O6 0.00078 0.00203 0.00073
O7 -0.00254 -0.00306 0.00339
O8 0.00084 0.00808 0.00155
O9 0.00226 0.00350 0.00688
O10 0.00004 -0.00047 0.00051
O11 -0.00160 0.00353 -0.00050
O12 0.00076 -0.00443 -0.00049
O13 -0.00256 0.00181 -0.00256
O14 -0.03061 -0.01784 0.00570
O15 -0.00067 -0.00115 0.00196
O16 0.00163 0.00266 -0.00167
O17 -0.00047 0.00140 0.00305
O18 -0.01240 -0.02054 0.00992
O19 -0.00128 0.00270 -0.00007
O20 0.00076 -0.00114 0.00144
O21 0.00124 -0.00291 0.00238
O22 -0.00898 0.01271 0.00600
O23 0.00053 0.00030 0.00185
O24 -0.00002 0.00310 0.00198
O25 0.00174 0.00392 0.00348
O26 -0.00540 0.00777 0.02233
O27 -0.00007 0.00224 -0.00083
O28 -0.00055 0.00036 -0.00117
S1 -0.00752 0.13694 0.00126
S2 0.00240 -0.00048 -0.00401
S3 -0.00316 -0.00256 0.01037
S4 -0.00300 0.00000 -0.00814
S5 -0.00107 0.00764 -0.00349
S6 0.00813 -0.01322 -0.00761
S7 0.00087 -0.00321 0.00328
Ti1 0.00124 -0.00452 -0.00147
Ti2 0.01076 0.00165 -0.01264
Sn1 -0.00228 -0.00751 -0.00513
Sn2 -0.00080 -0.00150 0.00148
Sn3 0.04314 0.09184 -0.00035

O4 moved by 0.00135 -0.01494 0.00000; energy -45360.811573
O1 -0.00094 0.00037 -0.00070
O2 -0.00619 -0.00418 0.01073
O3 -0.06334 -0.01845 0.02525
O4 0.06745 0.23852 -0.00262
O5 -0.00062 -0.00025 0.00075
O6 -0.00009 -0.00020 -0.00125
O7 0.00154 0.00081 -0.00143
O8 -0.00139 -0.00852 0.00033
O9 -0.00321 -0.00348 -0.00762
O10 0.00079 0.00265 -0.00453
O11 0.00011 -0.00499 -0.00124
O12 0.00044 0.00135 0.00019
O13 0.00050 -0.00265 0.00086
O14 0.02699 0.01868 -0.00485
O15 0.00025 -0.00083 -0.00092
O16 -0.00281 -0.00218 0.00085
O17 0.00032 -0.00369 -0.00398
O18 0.00920 0.02505 -0.00799
O19 0.00110 -0.00169 -0.00199
O20 0.00071 0.00019 -0.00219
O21 -0.00215 0.00133 -0.00213
O22 0.00926 -0.01556 -0.00786
O23 -0.00077 0.00062 -0.00179
O24 0.00104 -0.00269 -0.00389
O25 -0.00345 -0.00593 -0.00821
O26 0.00360 -0.00646 -0.01984
O27 0.00029 -0.00051 0.00267
O28 -0.00134 -0.00057 0.00324
S1 0.01023 -0.13723 -0.00103
S2 -0.00016 0.00377 0.00484
S3 0.00551 0.00416 -0.00686
S4 0.00088 -0.00119 0.01218
S5 0.00172 -0.00376 0.00217
S6 -0.00683 0.01568 0.01113
S7 0.00117 -0.00005 -0.00567
Ti1 0.00144 0.00664 0.00490
Ti2 -0.00922 -0.00148 0.01011
Sn1 0.00370 0.00869 0.00667
Sn2 0.00015 -0.00211 0.00092
Sn3 -0.04584 -0.09988 0.00082

O4 moved by -0.00144 -0.00367 0.01447; energy -45360.811424
O1 -0.00220 0.00184 0.00115
O2 -0.01155 -0.01035 0.02034
O3 -0.03814 -0.00964 -0.00181
O4 0.24772 0.08874 -0.21193
O5 -0.00138 0.00004 0.00291
O6 0.00077 0.00168 0.00128
O7 -0.00290 -0.00025 0.00676
O8 -0.00018 -0.00389 -0.00191
O9 0.00016 0.00344 0.00014
O10 0.00080 0.00121 0.00000
O11 -0.00095 -0.00243 -0.00388
O12 0.00011 -0.00188 0.00272
O13 0.00154 -0.00402 0.00359
O14 0.00281 0.00582 -0.02231
O15 -0.00095 -0.00272 0.00340
O16 -0.00483 -0.00384 0.00237
O17 -0.00114 0.00181 0.00398
O18 -0.04361 0.02184 0.03612
O19 -0.00053 0.00440 -0.00759
O20 0.00113 0.00040 -0.00113
O21 0.00115 -0.00077 0.00228
O22 0.00807 -0.01187 -0.00947
O23 0.00074 0.00086 0.00655
O24 0.00031 0.00065 0.00004
O25 -0.00128 -0.00316 -0.00359
O26 0.00502 0.00651 -0.00829
O27 0.00084 -0.00009 0.00240
O28 -0.00086 -0.00059 0.00242
S1 -0.15920 -0.06779 0.18463
S2 0.00247 0.00133 -0.00583
S3 0.00818 0.00658 -0.01407
S4 -0.00222 -0.00238 0.00002
S5 0.00176 0.00329 -0.01104
S6 -0.00352 0.00608 0.01804
S7 0.00036 0.00041 -0.00318
Ti1 0.00094 0.00536 -0.00355
Ti2 -0.01128 -0.02070 -0.01093
Sn1 0.00353 0.00019 0.00606
Sn2 0.00007 -0.00199 -0.00405
Sn3 -0.00176 -0.01409 0.01736

O4 moved by 0.00144 0.00367 -0.01447; energy -45360.811379
O1 -0.00099 0.00042 -0.00126
O2 0.01175 0.01053 -0.02061
O3 0.03885 0.00973 0.00027
O4 -0.26353 -0.08990 0.21775
O5 0.00220 -0.00211 -0.00540
O6 -0.00008 0.00015 -0.00180
O7 0.00194 -0.00205 -0.00491
O8 -0.00038 0.00357 0.00385
O9 -0.00116 -0.00348 -0.00100
O10 0.00003 0.00099 -0.00402
O11 -0.00060 0.00097 0.00217
O12 0.00111 -0.00120 -0.00306
O13 -0.00361 0.00320 -0.00531
O14 -0.00679 -0.00548 0.02308
O15 0.00052 0.00075 -0.00238
O16 0.00366 0.00433 -0.00321
O17 0.00100 -0.00412 -0.00493
O18 0.04238 -0.01871 -0.03614
O19 0.00033 -0.00346 0.00564
O20 0.00033 -0.00133 0.00037
O21 -0.00208 -0.00082 -0.00204
O22 -0.00810 0.00954 0.00775
O23 -0.00098 0.00006 -0.00656
O24 0.00071 -0.00023 -0.00197
O25 -0.00043 0.00116 -0.00115
O26 -0.00697 -0.00508 0.01154
O27 -0.00061 0.00183 -0.00057
O28 -0.00105 0.00038 -0.00035
S1 0.17747 0.06997 -0.18955
S2 -0.00023 0.00195 0.00668
S3 -0.00590 -0.00502 0.01771
S4 0.00011 0.00113 0.00404
S5 -0.00118 0.00058 0.00982
S6 0.00504 -0.00379 -0.01491
S7 0.00169 -0.00368 0.00077
Ti1 0.00175 -0.00326 0.00704
Ti2 0.01336 0.02138 0.00849
Sn1 -0.00214 0.00090 -0.00451
Sn2 -0.00072 -0.00163 0.00646
Sn3 0.00331 0.01183 -0.01778

O5 moved by 0.01500 0.00002 0.00000; energy -45360.811735
O1 0.00375 -0.00597 0.00001
O2 0.00392 -0.01589 -0.04668
O3 0.00016 0.00045 -0.00157
O4 0.00050 0.00116 -0.00108
O5 -0.20982 0.23987 0.14681
O6 -0.00102 -0.00185 0.00001
O7 0.00029 -0.00054 0.00000
O8 -0.00101 -0.00162 0.00034
O9 0.00032 -0.00120 0.00119
O10 0.00107 -0.00436 0.00060
O11 -0.00275 -0.00267 -0.00283
O12 0.00043 -0.00014 0.00000
O13 0.03907 -0.07151 -0.00563
O14 -0.00305 0.00156 -0.00090
O15 -0.00033 -0.00634 0.00443
O16 -0.00513 0.04027 0.01604
O17 0.00082 -0.00322 -0.00224
O18 -0.00155 0.00162 -0.00065
O19 -0.00041 0.00083 -0.00298
O20 0.00000 -0.00190 0.00052
O21 -0.00142 -0.00034 -0.00015
O22 0.00228 -0.00304 -0.00327
O23 0.00097 0.00351 -0.00038
O24 0.00243 -0.00430 -0.00170
O25 -0.00010 -0.00367 -0.00501
O26 0.00011 0.00079 -0.00052
O27 -0.00058 0.00082 -0.00088
O28 -0.00025 0.00026 -0.00007
S1 0.00160 -0.00071 0.00206
S2 -0.00333 0.00878 -0.00145
S3 0.18719 -0.19627 -0.12110
S4 0.00123 0.00631 -0.00127
S5 0.00152 -0.00030 0.00026
S6 0.00191 0.00296 0.00518
S7 0.00140 -0.00204 -0.00016
Ti1 -0.02109 0.01335 0.00518
Ti2 0.00034 0.00096 0.00249
Sn1 0.00108 0.00223 0.00048
Sn2 -0.00201 0.00541 0.00167
Sn3 0.00146 -0.00326 0.01328

O5 moved by -0.01500 -0.00002 0.00000; energy -45360.811718
O1 -0.00696 0.00829 -0.00012
O2 -0.00373 0.01607 0.04540
O3 -0.00043 -0.00114 -0.00022
O4 -0.00214 -0.00114 0.00177
O5 0.21147 -0.23444 -0.14521
O6 0.00175 0.00376 -0.00050
O7 -0.00127 -0.00173 0.00188
O8 0.00046 0.00132 0.00160
O9 -0.00133 0.00116 -0.00203
O10 -0.00028 0.00667 -0.00466
O11 0.00117 0.00116 0.00113
O12 0.00079 -0.00296 -0.00034
O13 -0.04046 0.06887 0.00404
O14 0.00019 -0.00157 0.00175
O15 -0.00009 0.00443 -0.00344
O16 0.00421 -0.03930 -0.01677
O17 -0.00097 0.00095 0.00135
O18 -0.00137 0.00250 0.00242
O19 0.00021 0.00013 0.00105
O20 0.00148 0.00098 -0.00128
O21 0.00051 -0.00126 0.00039
O22 -0.00234 0.00075 0.00158
O23 -0.00120 -0.00262 0.00035
O24 -0.00141 0.00479 -0.00023
O25 -0.00160 0.00172 0.00025
O26 -0.00194 0.00065 0.00365
O27 0.00080 0.00092 0.00272
O28 -0.00165 -0.00047 0.00215
S1 0.00391 0.00135 -0.00353
S2 0.00557 -0.00560 0.00227
S3 -0.18637 0.19191 0.12111
S4 -0.00336 -0.00767 0.00533
S5 -0.00094 0.00422 -0.00145
S6 -0.00042 -0.00070 -0.00204
S7 0.00065 -0.00123 -0.00224
Ti1 0.02352 -0.01140 -0.00143
Ti2 0.00146 -0.00049 -0.00500
Sn1 0.00032 -0.00115 0.00106
Sn2 0.00154 -0.00913 0.00070
Sn3 0.00027 0.00141 -0.01342

O5 moved by -0.00135 0.01494 0.00000; energy -45360.808477
O1 -0.00900 0.01297 -0.00007
O2 -0.00272 -0.00902 0.01195
O3 -0.00015 -0.00082 -0.00016
O4 -0.00176 -0.00096 0.00130
O5 0.24477 -0.61494 -0.31157
O6 0.00420 0.01168 0.00212
O7 0.00029 -0.00101 -0.00113
O8 0.00039 0.00157 0.00218
O9 -0.00274 0.00430 -0.00361
O10 0.00046 0.01583 -0.00805
O11 0.00029 -0.00011 0.00192
O12 0.00098 -0.00668 -0.00209
O13 -0.04969 0.04527 0.00905
O14 -0.00028 -0.00162 0.00110
O15 0.00167 0.01185 -0.00898
O16 0.00531 0.04371 0.02481
O17 -0.00115 0.00407 0.00337
O18 -0.00140 0.00214 0.00167
O19 0.00034 0.00000 0.00203
O20 0.00103 0.00631 -0.00298
O21 -0.00095 -0.00128 -0.00175
O22 -0.00083 -0.00031 0.00222
O23 -0.00085 0.00031 -0.01044
O24 -0.00397 0.01805 0.00155
O25 0.00248 0.00674 0.00415
O26 -0.00179 0.00040 0.00350
O27 0.00093 0.00113 0.00385
O28 -0.00226 -0.00070 0.00363
S1 0.00378 0.00121 -0.00218
S2 0.00470 -0.01896 0.00247
S3 -0.19808 0.54857 0.27142
S4 -0.00207 -0.02714 0.00649
S5 -0.00042 0.00862 0.01109
S6 -0.00018 -0.00168 -0.00540
S7 0.00132 -0.00086 -0.00357
Ti1 0.00116 -0.03426 0.01528
Ti2 0.00073 -0.00170 -0.00445
Sn1 -0.00051 -0.00684 -0.00091
Sn2 0.00586 -0.01944 -0.00896
Sn3 0.00017 0.00362 -0.01085

O5 moved by 0.00135 -0.01494 0.00000; energy -45360.808263
O1 0.00574 -0.01058 -0.00003
O2 0.00255 0.00997 -0.01146
O3 -0.00013 0.00011 -0.00163
O4 0.00011 0.00095 -0.00058
O5 -0.26861 0.66012 0.34349
O6 -0.00352 -0.00976 -0.00259
O7 -0.00126 -0.00126 0.00301
O8 -0.00093 -0.00184 -0.00025
O9 0.00175 -0.00437 0.00275
O10 0.00029 -0.01355 0.00399
O11 -0.00183 -0.00133 -0.00359
O12 0.00024 0.00360 0.00173
O13 0.04926 -0.04719 -0.01109
O14 -0.00255 0.00158 -0.00022
O15 -0.00210 -0.01379 0.01001
O16 -0.00681 -0.04470 -0.02701
O17 0.00099 -0.00632 -0.00423
O18 -0.00151 0.00197 0.00012
O19 -0.00053 0.00097 -0.00396
O20 0.00045 -0.00723 0.00220
O21 0.00004 -0.00032 0.00199
O22 0.00071 -0.00192 -0.00389
O23 0.00065 0.00068 0.01044
O24 0.00502 -0.01768 -0.00347
O25 -0.00427 -0.00875 -0.00897
O26 -0.00005 0.00105 -0.00035
O27 -0.00070 0.00062 -0.00200
O28 0.00035 0.00048 -0.00156
S1 0.00174 -0.00051 0.00064
S2 -0.00237 0.02219 -0.00167
S3 0.22424 -0.59250 -0.30131
S4 -0.00008 0.02596 -0.00243
S5 0.00099 -0.00477 -0.01222
S6 0.00166 0.00390 0.00854
S7 0.00073 -0.00240 0.00118
Ti1 0.00160 0.03642 -0.01189
Ti2 0.00108 0.00214 0.00191
Sn1 0.00192 0.00797 0.00251
Sn2 -0.00638 0.01558 0.01134
Sn3 0.00156 -0.00547 0.01054

O5 moved by -0.00144 -0.00367 0.01447; energy -45360.811927
O1 -0.00668 0.00814 0.00032
O2 -0.03440 0.03519 0.05679
O3 -0.00059 -0.00228 0.00072
O4 -0.00287 -0.00200 0.00368
O5 0.10274 -0.17440 -0.22334
O6 0.00188 0.00484 -0.00002
O7 -0.00267 -0.00305 0.00384
O8 0.00072 0.00254 0.00232
O9 -0.00102 0.00034 -0.00264
O10 0.00130 0.00328 -0.00707
O11 0.00182 0.00206 0.00281
O12 0.00081 -0.00341 0.00072
O13 0.02412 -0.02031 -0.01964
O14 0.00121 -0.00285 0.00452
O15 -0.00015 0.00262 -0.00255
O16 0.00589 0.02078 -0.01736
O17 -0.00115 0.00156 0.00315
O18 -0.00078 0.00352 0.00573
O19 0.00056 -0.00060 0.00371
O20 0.00235 -0.00110 -0.00191
O21 0.00197 -0.00288 0.00289
O22 -0.00381 0.00268 0.00426
O23 -0.00230 -0.00564 0.00217
O24 0.00160 0.00030 -0.00264
O25 -0.00229 -0.00163 -0.00677
O26 -0.00354 0.00058 0.00712
O27 0.00031 0.00128 0.00306
O28 -0.00205 -0.00032 0.00340
S1 0.00330 0.00374 -0.00965
S2 0.00560 -0.00511 -0.00048
S3 -0.08544 0.13951 0.21149
S4 -0.00331 -0.00220 0.00708
S5 -0.00066 0.00744 -0.00781
S6 -0.00053 -0.00283 -0.00662
S7 0.00158 -0.00184 -0.00414
Ti1 -0.00528 0.00168 0.01408
Ti2 0.00177 0.00043 -0.01193
Sn1 0.00102 0.00043 0.00226
Sn2 -0.00080 -0.01157 0.00464
Sn3 -0.00016 0.00108 -0.02618

O5 moved by 0.00144 0.00367 -0.01447; energy -45360.811962
O1 0.00345 -0.00580 -0.00045
O2 0.03628 -0.03591 -0.05922
O3 0.00033 0.00162 -0.00251
O4 0.00126 0.00204 -0.00301
O5 -0.10407 0.17685 0.22068
O6 -0.00115 -0.00293 -0.00050
O7 0.00170 0.00077 -0.00196
O8 -0.00129 -0.00288 -0.00038
O9 0.00003 -0.00037 0.00183
O10 -0.00047 -0.00100 0.00299
O11 -0.00341 -0.00360 -0.00453
O12 0.00040 0.00028 -0.00107
O13 -0.02659 0.02015 0.01791
O14 -0.00408 0.00286 -0.00369
O15 -0.00025 -0.00447 0.00347
O16 -0.00713 -0.02006 0.01687
O17 0.00101 -0.00384 -0.00410
O18 -0.00214 0.00060 -0.00398
O19 -0.00075 0.00156 -0.00568
O20 -0.00090 0.00019 0.00117
O21 -0.00288 0.00127 -0.00267
O22 0.00380 -0.00502 -0.00599
O23 0.00198 0.00640 -0.00222
O24 -0.00061 0.00027 0.00074
O25 0.00061 -0.00028 0.00212
O26 0.00172 0.00087 -0.00402
O27 -0.00008 0.00046 -0.00122
O28 0.00014 0.00011 -0.00132
S1 0.00219 -0.00313 0.00820
S2 -0.00335 0.00824 0.00141
S3 0.08873 -0.14184 -0.20614
S4 0.00117 0.00080 -0.00308
S5 0.00125 -0.00348 0.00664
S6 0.00204 0.00514 0.00979
S7 0.00048 -0.00145 0.00173
Ti1 0.00804 0.00001 -0.01041
Ti2 0.00003 0.00006 0.00948
Sn1 0.00037 0.00064 -0.00080
Sn2 0.00026 0.00781 -0.00235
Sn3 0.00193 -0.00296 0.02626

O6 moved by 0.01500 0.00002 0.00000; energy -45360.810862
O1 0.08389 0.03067 0.03534
O2 -0.00028 0.00106 0.00096
O3 -0.00006 0.00031 -0.00070
O4 -0.00081 0.00044 0.00088
O5 -0.00095 0.00267 0.00110
O6 -0.32647 -0.28219 -0.13022
O7 0.00022 0.00299 0.00149
O8 -0.00071 -0.00133 0.00143
O9 0.00014 -0.00220 0.00170
O10 0.00644 -0.00383 0.00503
O11 -0.00061 -0.00111 -0.00022
O12 -0.00097 0.00489 -0.00087
O13 -0.00313 0.00425 -0.00148
O14 -0.00143 0.00027 0.00096
O15 0.00148 0.03292 -0.00300
O16 0.00122 0.00307 -0.00009
O17 -0.01258 -0.00101 -0.00437
O18 -0.00106 0.00356 0.00262
O19 0.00008 -0.00028 0.00092
O20 -0.00051 -0.00288 0.00302
O21 -0.00203 0.00194 0.00018
O22 -0.00018 -0.00116 -0.00019
O23 0.00061 0.00337 0.00042
O24 0.00412 -0.00613 -0.00204
O25 -0.00149 -0.00182 -0.00566
O26 -0.00170 0.00117 0.00353
O27 0.00070 0.00008 0.00003
O28 0.00070 -0.00068 -0.00111
S1 0.00271 -0.00112 -0.00250
S2 0.24424 0.19520 0.09319
S3 0.00350 -0.00669 -0.00117
S4 -0.00086 0.01021 -0.00281
S5 0.00112 -0.00894 -0.00189
S6 0.00073 0.00325 -0.00086
S7 0.00116 -0.00120 -0.00047
Ti1 -0.00733 -0.00743 0.01453
Ti2 0.00040 -0.00538 -0.00754
Sn1 0.00123 0.00285 0.00061
Sn2 0.00747 0.03189 0.00179
Sn3 0.00105 -0.00168 -0.00254

O6 moved by -0.01500 -0.00002 0.00000; energy -45360.810885
O1 -0.08454 -0.02695 -0.03370
O2 0.00065 -0.00071 -0.00156
O3 -0.00021 -0.00101 -0.00112
O4 -0.00081 -0.00044 -0.00022
O5 0.00183 -0.00487 -0.00368
O6 0.32050 0.26999 0.12083
O7 -0.00124 -0.00531 0.00042
O8 0.00016 0.00105 0.00049
O9 -0.00113 0.00219 -0.00259
O10 -0.00578 0.00610 -0.00945
O11 -0.00098 -0.00038 -0.00152
O12 0.00221 -0.00804 0.00054
O13 0.00108 -0.00512 -0.00026
O14 -0.00143 -0.00028 -0.00016
O15 -0.00261 -0.03508 0.00419
O16 -0.00239 -0.00260 -0.00077
O17 0.01210 -0.00219 0.00246
O18 -0.00189 0.00049 -0.00095
O19 -0.00030 0.00128 -0.00296
O20 0.00208 0.00198 -0.00376
O21 0.00118 -0.00361 0.00010
O22 0.00012 -0.00114 -0.00155
O23 -0.00086 -0.00249 -0.00039
O24 -0.00316 0.00670 0.00008
O25 -0.00021 -0.00015 0.00098
O26 -0.00008 0.00027 -0.00050
O27 -0.00045 0.00164 0.00184
O28 -0.00261 0.00048 0.00316
S1 0.00279 0.00179 0.00114
S2 -0.23477 -0.17666 -0.08450
S3 -0.00126 0.00837 0.00490
S4 -0.00142 -0.01174 0.00703
S5 -0.00059 0.01294 0.00061
S6 0.00077 -0.00101 0.00413
S7 0.00085 -0.00207 -0.00191
Ti1 0.01013 0.00960 -0.01125
Ti2 0.00144 0.00612 0.00533
Sn1 0.00018 -0.00177 0.00094
Sn2 -0.01000 -0.03724 0.00099
Sn3 0.00069 -0.00018 0.00266

O6 moved by -0.00135 0.01494 0.00000; energy -45360.810214
O1 0.01173 -0.02313 0.00424
O2 -0.00094 0.00201 0.00262
O3 0.00004 0.00149 -0.00074
O4 -0.00064 0.00111 0.00138
O5 -0.00229 0.00906 0.00490
O6 -0.25515 -0.44137 -0.17701
O7 0.00209 0.00401 0.00057
O8 -0.00101 -0.00274 0.00127
O9 0.00064 -0.00422 0.00269
O10 -0.00006 -0.01135 0.01049
O11 -0.00060 -0.00175 0.00043
O12 -0.00181 0.00924 -0.00004
O13 -0.00557 0.00783 -0.00187
O14 -0.00149 0.00070 0.00161
O15 0.04695 0.06765 -0.01314
O16 0.00343 0.00691 0.00053
O17 0.01807 0.03404 0.05173
O18 0.00016 0.00592 0.00528
O19 0.00117 -0.00194 0.00367
O20 -0.00162 -0.00578 0.00176
O21 -0.00465 0.00495 -0.00096
O22 -0.00010 -0.00149 0.00018
O23 0.00142 0.00605 0.00166
O24 0.00248 -0.00850 -0.00659
O25 -0.00309 -0.00303 -0.00938
O26 -0.00381 0.00103 0.00682
O27 0.00153 -0.00103 -0.00152
O28 0.00179 0.00285 -0.00842
S1 0.00279 -0.00370 -0.00447
S2 0.17828 0.35942 0.12780
S3 0.00674 -0.01569 -0.00469
S4 0.00231 0.02457 -0.00358
S5 0.00470 -0.01559 -0.00372
S6 0.00104 0.00639 -0.00245
S7 -0.00299 -0.00158 0.00400
Ti1 -0.01121 -0.01546 0.02463
Ti2 -0.00114 -0.01676 -0.01652
Sn1 0.00147 0.00470 0.00165
Sn2 0.00817 0.01739 0.00093
Sn3 0.00122 -0.00219 -0.00572

O6 moved by 0.00135 -0.01494 0.00000; energy -45360.810297
O1 -0.01553 0.02465 -0.00459
O2 0.00130 -0.00163 -0.00320
O3 -0.00031 -0.00217 -0.00106
O4 -0.00098 -0.00108 -0.00071
O5 0.00308 -0.01119 -0.00744
O6 0.23517 0.41935 0.16200
O7 -0.00309 -0.00635 0.00133
O8 0.00044 0.00242 0.00066
O9 -0.00159 0.00415 -0.00349
O10 0.00080 0.01360 -0.01452
O11 -0.00099 0.00025 -0.00215
O12 0.00302 -0.01230 -0.00029
O13 0.00347 -0.00861 0.00011
O14 -0.00138 -0.00069 -0.00078
O15 -0.04565 -0.06675 0.01359
O16 -0.00454 -0.00638 -0.00139
O17 -0.01783 -0.03616 -0.05150
O18 -0.00308 -0.00181 -0.00354
O19 -0.00137 0.00290 -0.00564
O20 0.00311 0.00480 -0.00238
O21 0.00374 -0.00657 0.00122
O22 0.00005 -0.00081 -0.00191
O23 -0.00162 -0.00512 -0.00161
O24 -0.00138 0.00882 0.00467
O25 0.00134 0.00098 0.00452
O26 0.00199 0.00041 -0.00372
O27 -0.00133 0.00281 0.00336
O28 -0.00365 -0.00308 0.01058
S1 0.00271 0.00433 0.00303
S2 -0.15581 -0.33362 -0.11303
S3 -0.00443 0.01718 0.00837
S4 -0.00456 -0.02577 0.00744
S5 -0.00408 0.01953 0.00240
S6 0.00046 -0.00409 0.00568
S7 0.00505 -0.00174 -0.00641
Ti1 0.01371 0.01751 -0.02088
Ti2 0.00294 0.01728 0.01414
Sn1 -0.00005 -0.00352 -0.00013
Sn2 -0.00962 -0.02186 0.00150
Sn3 0.00052 0.00031 0.00579

O6 moved by -0.00144 -0.00367 0.01447; energy -45360.812317
O1 0.00822 0.01310 -0.01743
O2 -0.00036 -0.00065 0.00182
O3 0.00012 0.00070 0.00052
O4 -0.00112 0.00063 0.00177
O5 0.00149 -0.00169 -0.00222
O6 -0.02133 -0.03572 -0.14655
O7 0.00105 0.00021 -0.00161
O8 -0.00125 -0.00185 0.00286
O9 0.00235 -0.00010 0.00231
O10 0.00273 0.00557 -0.00244
O11 -0.00036 -0.00158 0.00061
O12 0.00054 -0.00270 -0.00158
O13 0.00060 -0.00352 -0.00031
O14 -0.00103 -0.00003 0.00200
O15 -0.02215 -0.04650 -0.00759
O16 -0.00206 -0.00162 -0.00017
O17 0.01324 0.05541 0.03515
O18 -0.00008 0.00489 0.00508
O19 0.00068 -0.00131 0.00285
O20 0.00360 -0.00295 0.01251
O21 -0.00281 0.00142 -0.00258
O22 -0.00027 -0.00147 0.00074
O23 -0.00231 -0.00199 -0.00653
O24 0.00275 -0.00162 0.00098
O25 0.00021 -0.00102 0.00072
O26 -0.00330 0.00069 0.00575
O27 -0.00102 -0.00022 0.00163
O28 -0.00122 -0.00293 0.00469
S1 0.00304 -0.00156 -0.00602
S2 0.03430 0.03221 0.12585
S3 0.00145 0.00426 0.00056
S4 -0.00797 -0.00074 -0.00354
S5 0.00215 0.00242 0.00917
S6 0.00079 0.00390 -0.00360
S7 0.00275 0.00020 -0.00395
Ti1 0.00596 0.01200 -0.00447
Ti2 -0.00144 -0.01028 -0.01141
Sn1 0.00150 0.00230 -0.00595
Sn2 -0.02052 -0.01703 0.01610
Sn3 0.00109 -0.00085 -0.00573

O6 moved by 0.00144 0.00367 -0.01447; energy -45360.812319
O1 -0.01153 -0.01088 0.01707
O2 0.00071 0.00100 -0.00236
O3 -0.00039 -0.00138 -0.00232
O4 -0.00051 -0.00061 -0.00109
O5 -0.00065 -0.00044 -0.00032
O6 0.02356 0.03802 0.14904
O7 -0.00203 -0.00253 0.00348
O8 0.00070 0.00156 -0.00093
O9 -0.00337 0.00005 -0.00313
O10 -0.00192 -0.00337 -0.00166
O11 -0.00122 0.00008 -0.00233
O12 0.00068 -0.00042 0.00123
O13 -0.00266 0.00268 -0.00142
O14 -0.00183 0.00002 -0.00117
O15 0.02169 0.04499 0.00881
O16 0.00090 0.00210 -0.00069
O17 -0.01337 -0.05653 -0.03544
O18 -0.00284 -0.00079 -0.00334
O19 -0.00089 0.00228 -0.00485
O20 -0.00221 0.00206 -0.01369
O21 0.00189 -0.00303 0.00281
O22 0.00022 -0.00082 -0.00247
O23 0.00205 0.00288 0.00651
O24 -0.00180 0.00213 -0.00289
O25 -0.00191 -0.00095 -0.00540
O26 0.00147 0.00075 -0.00265
O27 0.00123 0.00194 0.00026
O28 -0.00065 0.00265 -0.00254
S1 0.00247 0.00221 0.00457
S2 -0.03351 -0.03095 -0.12761
S3 0.00081 -0.00263 0.00310
S4 0.00586 -0.00056 0.00747
S5 -0.00155 0.00154 -0.01037
S6 0.00071 -0.00163 0.00683
S7 -0.00069 -0.00345 0.00154
Ti1 -0.00318 -0.00984 0.00780
Ti2 0.00323 0.01086 0.00904
Sn1 -0.00011 -0.00122 0.00747
Sn2 0.02005 0.01327 -0.01413
Sn3 0.00064 -0.00102 0.00576

O7 moved by 0.01500 0.00002 0.00000; energy -45360.810852
O1 -0.00471 0.00323 0.00162
O2 0.00217 0.00194 -0.00658
O3 -0.00119 -0.00370 -0.00158
O4 -0.00029 -0.00195 -0.00262
O5 0.00118 -0.00020 -0.00319
O6 0.00108 0.00354 0.00203
O7 -0.32681 -0.23929 0.17948
O8 0.00071 0.00327 -0.00021
O9 -0.00108 -0.00036 -0.00270
O10 0.00061 0.00193 -0.00376
O11 -0.00022 0.00142 -0.00293
O12 -0.00525 0.00941 -0.00434
O13 -0.00192 0.00054 -0.00356
O14 -0.00118 -0.00111 -0.00154
O15 -0.00092 -0.00255 0.00652
O16 0.00064 0.00133 -0.00445
O17 0.01263 0.01238 0.00830
O18 -0.00159 -0.00884 -0.01348
O19 -0.00002 0.00522 -0.00760
O20 0.00166 -0.00064 -0.00168
O21 0.11897 0.01714 0.01565
O22 -0.00012 -0.00030 -0.00327
O23 -0.00464 0.02109 -0.03543
O24 0.00121 -0.00237 -0.00241
O25 -0.00339 -0.00360 -0.00814
O26 0.02374 -0.00364 -0.02462
O27 -0.00054 0.00233 0.00139
O28 -0.00143 0.00055 0.00220
S1 0.00496 0.00655 0.00249
S2 0.00651 -0.00317 -0.01356
S3 -0.00267 -0.00387 0.01088
S4 -0.00215 0.00098 0.00558
S5 0.17235 0.14818 -0.10396
S6 0.00098 -0.00445 0.00703
S7 0.00109 -0.00481 -0.00423
Ti1 0.01048 0.01106 0.01511
Ti2 -0.00246 0.04119 -0.02319
Sn1 0.00103 0.00135 0.00479
Sn2 -0.00048 -0.00777 0.00236
Sn3 0.00110 -0.00202 0.01358

O7 moved by -0.01500 -0.00002 0.00000; energy -45360.810889
O1 0.00169 -0.00093 -0.00175
O2 -0.00189 -0.00162 0.00628
O3 0.00095 0.00313 -0.00022
O4 -0.00126 0.00207 0.00331
O5 -0.00037 -0.00189 0.00076
O6 -0.00038 -0.00181 -0.00266
O7 0.32146 0.22394 -0.17205
O8 -0.00132 -0.00373 0.00219
O9 0.00011 0.00031 0.00197
O10 0.00020 0.00021 -0.00016
O11 -0.00138 -0.00302 0.00131
O12 0.00564 -0.01356 0.00406
O13 -0.00016 -0.00137 0.00190
O14 -0.00172 0.00118 0.00244
O15 0.00057 0.00066 -0.00563
O16 -0.00181 -0.00084 0.00371
O17 -0.01309 -0.01546 -0.00982
O18 -0.00112 0.01313 0.01537
O19 -0.00010 -0.00445 0.00588
O20 -0.00024 -0.00030 0.00100
O21 -0.11772 -0.01700 -0.01603
O22 0.00010 -0.00206 0.00164
O23 0.00351 -0.02026 0.03592
O24 -0.00021 0.00286 0.00055
O25 0.00175 0.00168 0.00359
O26 -0.02659 0.00524 0.02898
O27 0.00078 -0.00066 0.00042
O28 -0.00048 -0.00080 -0.00019
S1 0.00058 -0.00615 -0.00397
S2 -0.00480 0.00647 0.01502
S3 0.00507 0.00555 -0.00755
S4 0.00009 -0.00225 -0.00173
S5 -0.16354 -0.13002 0.09445
S6 0.00053 0.00700 -0.00404
S7 0.00099 0.00168 0.00200
Ti1 -0.00799 -0.00918 -0.01206
Ti2 0.00127 -0.04198 0.02273
Sn1 0.00037 -0.00024 -0.00341
Sn2 -0.00014 0.00435 -0.00003
Sn3 0.00066 0.00011 -0.01417

O7 moved by -0.00135 0.01494 0.00000; energy -45360.810355
O1 -0.00265 0.01423 0.00712
O2 0.00160 0.00099 -0.00462
O3 -0.00070 -0.00245 -0.00045
O4 -0.00263 -0.00191 0.00080
O5 0.00094 -0.00096 -0.00295
O6 0.00441 0.00625 0.00276
O7 -0.21068 -0.41576 0.16819
O8 0.00076 0.00441 -0.00067
O9 -0.00071 0.00027 -0.00176
O10 0.00061 0.00343 -0.00450
O11 -0.00086 0.00107 -0.00324
O12 0.03752 0.06397 -0.01970
O13 -0.00091 -0.00052 -0.00279
O14 0.00022 -0.00194 0.00047
O15 -0.00040 -0.00322 0.00780
O16 -0.00043 0.00062 -0.00334
O17 0.00862 0.00865 0.00669
O18 -0.00583 0.00075 0.00956
O19 0.00130 0.00754 -0.01281
O20 0.00139 -0.00032 -0.00090
O21 0.01845 -0.02058 0.00767
O22 0.00009 -0.00065 -0.00432
O23 0.01237 -0.00660 -0.02162
O24 0.00089 -0.00097 -0.00106
O25 -0.00233 -0.00258 -0.00551
O26 0.00494 -0.00148 -0.01752
O27 -0.00112 0.00420 0.00108
O28 -0.00060 0.00197 0.00242
S1 0.00262 0.00377 -0.00140
S2 -0.00107 -0.00581 -0.01719
S3 -0.00153 -0.00138 0.00883
S4 -0.00239 -0.00157 0.00296
S5 0.14949 0.34187 -0.14267
S6 0.00177 -0.00589 0.01025
S7 -0.00052 -0.00932 -0.00741
Ti1 0.00875 0.01086 0.00880
Ti2 -0.02277 0.02307 0.01271
Sn1 0.00054 0.00017 0.00267
Sn2 0.00051 -0.01661 0.00572
Sn3 0.00037 0.00241 0.00992

O7 moved by 0.00135 -0.01494 0.00000; energy -45360.810478
O1 -0.00059 -0.01219 -0.00736
O2 -0.00124 -0.00063 0.00408
O3 0.00041 0.00172 -0.00137
O4 0.00103 0.00192 -0.00018
O5 -0.00010 -0.00115 0.00042
O6 -0.00371 -0.00438 -0.00328
O7 0.19122 0.39372 -0.15207
O8 -0.00132 -0.00472 0.00262
O9 -0.00028 -0.00032 0.00093
O10 0.00022 -0.00121 0.00043
O11 -0.00072 -0.00257 0.00153
O12 -0.03507 -0.06329 0.01877
O13 -0.00117 -0.00029 0.00105
O14 -0.00311 0.00194 0.00032
O15 -0.00004 0.00132 -0.00681
O16 -0.00071 -0.00010 0.00249
O17 -0.00897 -0.01107 -0.00761
O18 0.00290 0.00323 -0.00788
O19 -0.00155 -0.00663 0.01096
O20 0.00008 -0.00062 0.00015
O21 -0.01930 0.01858 -0.00736
O22 -0.00015 -0.00163 0.00261
O23 -0.01252 0.00704 0.02150
O24 0.00012 0.00141 -0.00085
O25 0.00062 0.00061 0.00079
O26 -0.00680 0.00288 0.02068
O27 0.00133 -0.00240 0.00077
O28 -0.00124 -0.00216 -0.00036
S1 0.00294 -0.00303 0.00011
S2 0.00333 0.00896 0.01802
S3 0.00381 0.00298 -0.00518
S4 0.00026 0.00029 0.00108
S5 -0.13163 -0.32014 0.12807
S6 -0.00028 0.00813 -0.00703
S7 0.00248 0.00593 0.00491
Ti1 -0.00607 -0.00884 -0.00537
Ti2 0.02476 -0.02274 -0.01542
Sn1 0.00086 0.00095 -0.00114
Sn2 -0.00116 0.01287 -0.00316
Sn3 0.00137 -0.00437 -0.00983

O7 moved by -0.00144 -0.00367 0.01447; energy -45360.810343
O1 0.00110 0.00031 -0.00390
O2 -0.00339 -0.00311 0.01079
O3 0.00189 0.00535 0.00112
O4 -0.00271 0.00287 0.00676
O5 -0.00072 -0.00322 0.00170
O6 -0.00021 -0.00105 -0.00386
O7 0.24967 0.28575 -0.31063
O8 -0.00185 -0.00610 0.00373
O9 0.00057 0.00090 0.00353
O10 0.00022 0.00092 -0.00028
O11 -0.00070 -0.00352 0.00276
O12 -0.01370 -0.01897 -0.01380
O13 0.00005 -0.00271 0.00363
O14 -0.00065 0.00074 0.00441
O15 0.00349 0.00770 -0.00382
O16 -0.00304 -0.00252 0.00714
O17 -0.00451 -0.01138 -0.01647
O18 -0.00714 0.02284 0.02990
O19 -0.00164 -0.01066 0.01419
O20 -0.00073 0.00009 0.00212
O21 -0.03827 0.00544 -0.03022
O22 0.00024 -0.00278 0.00391
O23 -0.03536 -0.04503 0.07372
O24 -0.00093 0.00556 0.00198
O25 0.00392 0.00397 0.00877
O26 -0.01079 0.00209 0.03100
O27 0.00074 -0.00122 -0.00016
O28 -0.00084 -0.00109 -0.00082
S1 -0.00204 -0.01016 -0.01230
S2 -0.00511 -0.00029 0.02502
S3 0.00830 0.01071 -0.01388
S4 0.00022 -0.00523 -0.00451
S5 -0.12634 -0.20843 0.22086
S6 -0.00078 0.01046 -0.01017
S7 0.00180 0.00269 0.00370
Ti1 -0.01400 -0.01511 -0.02510
Ti2 0.00228 -0.02149 0.01522
Sn1 0.00009 -0.00124 -0.00712
Sn2 -0.00063 0.00541 0.00100
Sn3 0.00155 0.00149 -0.01992

O7 moved by 0.00144 0.00367 -0.01447; energy -45360.810233
O1 -0.00421 0.00200 0.00382
O2 0.00373 0.00347 -0.01125
O3 -0.00212 -0.00595 -0.00291
O4 0.00108 -0.00280 -0.00600
O5 0.00154 0.00120 -0.00416
O6 0.00092 0.00283 0.00332
O7 -0.26428 -0.30841 0.32112
O8 0.00127 0.00570 -0.00178
O9 -0.00154 -0.00098 -0.00429
O10 0.00059 0.00119 -0.00365
O11 -0.00090 0.00197 -0.00446
O12 0.01476 0.01542 0.01403
O13 -0.00213 0.00191 -0.00534
O14 -0.00223 -0.00071 -0.00357
O15 -0.00394 -0.00970 0.00489
O16 0.00193 0.00307 -0.00806
O17 0.00431 0.00900 0.01524
O18 0.00399 -0.01821 -0.02755
O19 0.00135 0.01135 -0.01587
O20 0.00218 -0.00104 -0.00283
O21 0.03692 -0.00711 0.03070
O22 -0.00027 0.00046 -0.00561
O23 0.03669 0.04783 -0.07738
O24 0.00195 -0.00517 -0.00388
O25 -0.00566 -0.00598 -0.01353
O26 0.00877 -0.00068 -0.02726
O27 -0.00050 0.00294 0.00198
O28 -0.00104 0.00086 0.00283
S1 0.00746 0.01078 0.01090
S2 0.00710 0.00350 -0.02410
S3 -0.00605 -0.00924 0.01745
S4 -0.00230 0.00406 0.00843
S5 0.14183 0.23163 -0.22991
S6 0.00228 -0.00809 0.01338
S7 0.00023 -0.00590 -0.00598
Ti1 0.01690 0.01740 0.02865
Ti2 -0.00209 0.02133 -0.01709
Sn1 0.00132 0.00238 0.00862
Sn2 0.00001 -0.00894 0.00130
Sn3 0.00021 -0.00336 0.01980

O8 moved by 0.01500 0.00002 0.00000; energy -45360.812198
O1 -0.00133 0.00072 -0.00083
O2 -0.00003 0.00063 0.00674
O3 0.00160 0.00249 0.00028
O4 -0.00106 0.00108 0.00069
O5 -0.00032 -0.00045 -0.00014
O6 -0.00008 0.00016 -0.00150
O7 0.00052 -0.00002 -0.00027
O8 -0.14662 -0.18198 0.01098
O9 0.00043 -0.00114 0.00007
O10 0.00276 0.00271 -0.00416
O11 0.04710 0.07663 0.01748
O12 0.00032 -0.00019 -0.00025
O13 -0.00003 -0.00195 0.00002
O14 -0.00514 0.00425 -0.00028
O15 0.00023 -0.00056 -0.00101
O16 -0.00199 -0.00093 0.00069
O17 0.00025 -0.00285 -0.00367
O18 -0.00148 0.00480 0.00229
O19 -0.02099 0.01469 -0.00895
O20 0.00895 0.00276 -0.01098
O21 -0.00256 0.00073 -0.00195
O22 -0.00704 -0.03535 -0.01142
O23 -0.00078 0.00024 -0.00190
O24 0.00234 -0.00271 -0.00252
O25 -0.00285 -0.00408 -0.00456
O26 0.00244 0.00304 -0.00356
O27 0.00057 0.00058 0.00150
O28 -0.00124 -0.00089 0.00155
S1 0.00491 -0.00561 -0.00056
S2 0.00042 0.00293 0.00476
S3 0.00379 0.00277 -0.00379
S4 -0.01089 0.00174 0.00585
S5 0.00196 -0.00043 0.00186
S6 0.12971 0.13111 -0.00404
S7 0.00206 -0.00059 -0.00211
Ti1 0.00190 0.00536 0.00471
Ti2 0.00145 -0.00341 0.00640
Sn1 0.00555 0.00318 0.00240
Sn2 -0.00009 -0.00253 0.00265
Sn3 -0.01471 -0.01694 -0.00245

O8 moved by -0.01500 -0.00002 0.00000; energy -45360.812198
O1 -0.00188 0.00156 0.00073
O2 0.00041 -0.00025 -0.00725
O3 -0.00188 -0.00325 -0.00210
O4 -0.00059 -0.00114 -0.00001
O5 0.00116 -0.00165 -0.00239
O6 0.00078 0.00170 0.00100
O7 -0.00152 -0.00230 0.00220
O8 0.14762 0.18119 -0.01008
O9 -0.00141 0.00108 -0.00084
O10 -0.00195 -0.00055 0.00018
O11 -0.04744 -0.07628 -0.01844
O12 0.00091 -0.00297 -0.00010
O13 -0.00207 0.00115 -0.00177
O14 0.00223 -0.00425 0.00110
O15 -0.00066 -0.00141 0.00206
O16 0.00086 0.00146 -0.00156
O17 -0.00039 0.00058 0.00280
O18 -0.00145 -0.00079 -0.00059
O19 0.02057 -0.01418 0.00706
O20 -0.00757 -0.00374 0.01037
O21 0.00169 -0.00236 0.00224
O22 0.00740 0.03268 0.00978
O23 0.00054 0.00068 0.00194
O24 -0.00134 0.00318 0.00063
O25 0.00114 0.00212 -0.00016
O26 -0.00423 -0.00163 0.00664
O27 -0.00034 0.00115 0.00028
O28 -0.00065 0.00070 0.00049
S1 0.00064 0.00640 -0.00083
S2 0.00184 0.00031 -0.00399
S3 -0.00150 -0.00121 0.00747
S4 0.00884 -0.00300 -0.00191
S5 -0.00139 0.00440 -0.00313
S6 -0.13078 -0.12938 0.00722
S7 -0.00002 -0.00270 -0.00020
Ti1 0.00079 -0.00334 -0.00125
Ti2 0.00020 0.00408 -0.00907
Sn1 -0.00422 -0.00220 -0.00081
Sn2 -0.00056 -0.00109 -0.00022
Sn3 0.01620 0.01523 0.00253

O8 moved by -0.00135 0.01494 0.00000; energy -45360.806919
O1 -0.00033 -0.00058 -0.00171
O2 -0.00393 -0.00050 0.01074
O3 0.00162 0.01375 -0.00007
O4 0.00222 0.00853 -0.00108
O5 -0.00098 0.00048 0.00170
O6 -0.00080 -0.00171 -0.00271
O7 0.00291 0.00365 -0.00346
O8 -0.17818 -0.88428 0.01863
O9 -0.00231 0.00365 -0.01011
O10 0.00287 0.00481 -0.00782
O11 0.02495 0.02191 0.00460
O12 0.00009 0.00396 0.00046
O13 0.00116 -0.00317 0.00088
O14 -0.00351 0.00907 -0.00156
O15 0.00088 -0.00043 -0.00274
O16 -0.00281 -0.00270 0.00216
O17 0.00061 -0.00579 -0.00907
O18 -0.00063 0.01143 0.00512
O19 0.00497 0.04546 -0.02754
O20 0.00828 0.00362 -0.01307
O21 -0.00548 0.00367 -0.00502
O22 -0.01340 0.05698 0.01127
O23 -0.00146 0.00070 -0.00444
O24 0.00298 -0.00537 -0.00490
O25 -0.00459 -0.00937 -0.00945
O26 0.00178 0.00561 -0.00632
O27 -0.00041 -0.00047 0.00327
O28 -0.00206 -0.00117 0.00354
S1 -0.00101 -0.02317 0.00008
S2 -0.00161 0.00633 0.01072
S3 0.00473 0.00419 -0.00980
S4 -0.00734 0.00194 0.01677
S5 0.00349 -0.00786 0.00526
S6 0.14772 0.77890 -0.01626
S7 0.00081 -0.00205 -0.00749
Ti1 0.00202 0.01079 0.00775
Ti2 0.00784 -0.01526 0.02210
Sn1 -0.00505 -0.00383 0.02140
Sn2 0.00049 -0.00217 0.00165
Sn3 0.01347 -0.02955 -0.00346

O8 moved by 0.00135 -0.01494 0.00000; energy -45360.807311
O1 -0.00286 0.00284 0.00159
O2 0.00423 0.00085 -0.01122
O3 -0.00179 -0.01442 -0.00172
O4 -0.00381 -0.00841 0.00175
O5 0.00181 -0.00256 -0.00420
O6 0.00149 0.00354 0.00218
O7 -0.00387 -0.00591 0.00533
O8 0.15516 0.80398 -0.01463
O9 0.00129 -0.00376 0.00937
O10 -0.00204 -0.00262 0.00379
O11 -0.02637 -0.02369 -0.00635
O12 0.00112 -0.00704 -0.00081
O13 -0.00323 0.00235 -0.00263
O14 0.00067 -0.00906 0.00240
O15 -0.00129 -0.00153 0.00375
O16 0.00166 0.00320 -0.00301
O17 -0.00075 0.00347 0.00809
O18 -0.00229 -0.00727 -0.00334
O19 -0.00475 -0.04338 0.02468
O20 -0.00681 -0.00458 0.01233
O21 0.00454 -0.00524 0.00523
O22 0.01287 -0.05707 -0.01219
O23 0.00121 0.00022 0.00440
O24 -0.00196 0.00579 0.00296
O25 0.00290 0.00737 0.00458
O26 -0.00365 -0.00417 0.00944
O27 0.00057 0.00231 -0.00146
O28 0.00018 0.00099 -0.00151
S1 0.00645 0.02360 -0.00155
S2 0.00384 -0.00305 -0.00983
S3 -0.00242 -0.00260 0.01342
S4 0.00522 -0.00322 -0.01269
S5 -0.00289 0.01172 -0.00644
S6 -0.12433 -0.69924 0.01722
S7 0.00131 -0.00136 0.00522
Ti1 0.00070 -0.00868 -0.00414
Ti2 -0.00592 0.01566 -0.02448
Sn1 0.00641 0.00479 -0.01983
Sn2 -0.00114 -0.00145 0.00079
Sn3 -0.01143 0.02764 0.00353

O8 moved by -0.00144 -0.00367 0.01447; energy -45360.811963
O1 -0.00203 0.00169 0.00237
O2 0.00037 0.00023 -0.00166
O3 -0.00200 -0.00586 -0.00437
O4 -0.00041 -0.00154 -0.00193
O5 0.00025 -0.00037 -0.00056
O6 0.00113 0.00198 0.00251
O7 -0.00260 -0.00415 0.00438
O8 0.06817 0.24393 -0.11793
O9 0.00054 -0.00363 0.00759
O10 -0.00194 -0.00337 0.00467
O11 0.00568 0.00719 -0.01875
O12 0.00114 -0.00280 0.00113
O13 -0.00177 0.00104 -0.00024
O14 -0.00135 -0.00144 -0.00151
O15 -0.00169 -0.00410 0.00581
O16 0.00071 0.00197 -0.00026
O17 -0.00095 0.00125 0.00715
O18 -0.00166 -0.00655 -0.00590
O19 -0.00278 -0.08210 0.02524
O20 -0.00643 -0.00380 0.01079
O21 0.00364 -0.00377 0.00429
O22 -0.00656 0.02711 -0.01240
O23 0.00122 0.00134 0.00672
O24 -0.00134 0.00337 0.00245
O25 0.00119 0.00295 0.00543
O26 0.00167 -0.00185 -0.00426
O27 -0.00049 0.00311 0.00151
O28 -0.00070 0.00068 0.00116
S1 0.00241 0.00981 0.00933
S2 0.00271 0.00150 -0.01160
S3 0.00009 -0.00156 0.00216
S4 0.00541 -0.00072 -0.01073
S5 -0.00127 0.00502 -0.00839
S6 -0.05086 -0.20031 0.12217
S7 0.00162 -0.00417 0.00178
Ti1 -0.00031 -0.00410 -0.00994
Ti2 -0.01318 0.01810 -0.01729
Sn1 -0.00219 0.00240 -0.00372
Sn2 -0.00030 -0.00087 -0.00521
Sn3 0.00488 0.00241 0.00801

O8 moved by 0.00144 0.00367 -0.01447; energy -45360.811941
O1 -0.00115 0.00057 -0.00248
O2 0.00003 0.00015 0.00097
O3 0.00173 0.00512 0.00257
O4 -0.00123 0.00150 0.00265
O5 0.00060 -0.00173 -0.00200
O6 -0.00044 -0.00015 -0.00303
O7 0.00161 0.00186 -0.00249
O8 -0.06845 -0.24654 0.11760
O9 -0.00153 0.00342 -0.00822
O10 0.00275 0.00550 -0.00862
O11 -0.00764 -0.00941 0.01697
O12 0.00007 -0.00029 -0.00146
O13 -0.00036 -0.00179 -0.00153
O14 -0.00147 0.00132 0.00240
O15 0.00126 0.00212 -0.00477
O16 -0.00181 -0.00140 -0.00064
O17 0.00081 -0.00355 -0.00807
O18 -0.00126 0.01067 0.00769
O19 0.00285 0.08567 -0.02838
O20 0.00785 0.00282 -0.01142
O21 -0.00457 0.00220 -0.00406
O22 0.00656 -0.02988 0.01056
O23 -0.00145 -0.00042 -0.00671
O24 0.00234 -0.00292 -0.00434
O25 -0.00295 -0.00488 -0.01000
O26 -0.00361 0.00325 0.00757
O27 0.00071 -0.00136 0.00031
O28 -0.00121 -0.00089 0.00091
S1 0.00311 -0.00903 -0.01091
S2 -0.00047 0.00178 0.01241
S3 0.00214 0.00304 0.00166
S4 -0.00751 -0.00051 0.01462
S5 0.00187 -0.00113 0.00715
S6 0.05250 0.20357 -0.11571
S7 0.00041 0.00082 -0.00420
Ti1 0.00296 0.00606 0.01337
Ti2 0.01516 -0.01770 0.01480
Sn1 0.00339 -0.00137 0.00529
Sn2 -0.00036 -0.00272 0.00762
Sn3 -0.00323 -0.00381 -0.00804

O9 moved by 0.01500 0.00002 0.00000; energy -45360.810958
O1 -0.00207 0.00162 0.00148
O2 0.00117 -0.00014 -0.00337
O3 0.00114 0.00072 -0.00333
O4 -0.00093 0.00274 0.00170
O5 0.00123 -0.00319 -0.00225
O6 0.00095 0.00205 0.00305
O7 -0.00108 -0.00140 0.00190
O8 0.00066 -0.00182 0.00166
O9 -0.31275 0.06390 -0.27881
O10 -0.01306 0.00453 0.00079
O11 0.00043 -0.00457 0.00012
O12 0.00085 -0.00210 0.00053
O13 -0.00084 -0.00143 -0.00226
O14 -0.00193 0.00017 -0.00051
O15 -0.00047 0.00117 0.00145
O16 -0.00044 0.00040 -0.00141
O17 -0.00072 0.00144 0.00369
O18 -0.00158 0.00324 0.00253
O19 0.00059 -0.00133 0.00182
O20 0.08947 -0.00749 0.04848
O21 0.00023 -0.00110 0.00104
O22 0.00100 -0.00272 -0.00124
O23 -0.00049 0.00075 0.00018
O24 -0.01585 0.01319 0.01861
O25 -0.00271 -0.01604 -0.02103
O26 -0.00203 0.00043 0.00407
O27 0.00002 0.00103 0.00240
O28 -0.00155 -0.00046 0.00234
S1 0.00565 -0.00141 -0.00122
S2 0.00145 -0.00256 -0.00672
S3 -0.00142 0.00389 0.00551
S4 0.21231 -0.02838 0.18822
S5 -0.00031 0.00225 -0.00221
S6 -0.00069 0.00614 -0.00131
S7 0.00170 -0.00182 -0.00346
Ti1 0.01402 -0.00774 0.01479
Ti2 0.00082 -0.00047 -0.00701
Sn1 0.02773 -0.02701 0.03314
Sn2 -0.00101 0.00218 -0.00468
Sn3 0.00051 0.00135 0.00135

O9 moved by -0.01500 -0.00002 0.00000; energy -45360.810988
O1 -0.00106 0.00060 -0.00162
O2 -0.00084 0.00050 0.00290
O3 -0.00141 -0.00142 0.00150
O4 -0.00065 -0.00275 -0.00103
O5 -0.00042 0.00115 -0.00023
O6 -0.00031 -0.00028 -0.00360
O7 0.00012 -0.00086 -0.00003
O8 -0.00118 0.00162 0.00022
O9 0.30878 -0.06430 0.26504
O10 0.01344 -0.00187 -0.00591
O11 -0.00201 0.00313 -0.00184
O12 0.00035 -0.00093 -0.00088
O13 -0.00126 0.00065 0.00055
O14 -0.00094 -0.00017 0.00134
O15 0.00003 -0.00320 -0.00039
O16 -0.00069 0.00012 0.00058
O17 0.00060 -0.00380 -0.00470
O18 -0.00134 0.00085 -0.00082
O19 -0.00081 0.00236 -0.00386
O20 -0.08523 0.00580 -0.04694
O21 -0.00116 -0.00049 -0.00081
O22 -0.00108 0.00046 -0.00048
O23 0.00027 0.00017 -0.00017
O24 0.01645 -0.01306 -0.02092
O25 0.00106 0.01455 0.01671
O26 0.00023 0.00102 -0.00102
O27 0.00018 0.00071 -0.00063
O28 -0.00033 0.00026 -0.00032
S1 -0.00019 0.00205 -0.00021
S2 0.00072 0.00596 0.00762
S3 0.00376 -0.00238 -0.00194
S4 -0.20971 0.02580 -0.17052
S5 0.00092 0.00157 0.00100
S6 0.00219 -0.00399 0.00455
S7 0.00035 -0.00147 0.00113
Ti1 -0.01163 0.01001 -0.01157
Ti2 0.00098 0.00097 0.00469
Sn1 -0.02981 0.02977 -0.03340
Sn2 0.00042 -0.00588 0.00736
Sn3 0.00122 -0.00324 -0.00132

O9 moved by -0.00135 0.01494 0.00000; energy -45360.812252
O1 0.00019 -0.00247 -0.00065
O2 0.00075 0.00265 -0.00113
O3 -0.00246 -0.00118 0.00245
O4 -0.00091 0.00319 0.00461
O5 -0.00085 0.00340 0.00017
O6 -0.00190 -0.00358 -0.00198
O7 -0.00077 -0.00085 0.00186
O8 -0.00149 0.00364 -0.00198
O9 0.09281 -0.13272 0.07560
O10 -0.01116 0.01451 -0.06795
O11 -0.00066 0.00117 -0.00137
O12 0.00012 0.00157 0.00064
O13 -0.00403 0.00453 -0.00043
O14 -0.00207 0.00084 0.00110
O15 -0.00159 -0.00643 0.00484
O16 0.00199 0.00441 -0.00025
O17 0.00032 -0.00308 -0.00140
O18 -0.00171 0.00264 0.00236
O19 -0.00036 0.00247 -0.00313
O20 -0.02727 -0.02025 -0.01233
O21 -0.00025 -0.00052 0.00099
O22 -0.00085 0.00081 -0.00083
O23 0.00070 0.00267 0.00505
O24 0.01344 0.00092 0.04108
O25 -0.00802 0.01471 0.01014
O26 -0.00081 0.00160 0.00152
O27 -0.00038 0.00063 -0.00091
O28 -0.00049 0.00013 0.00002
S1 0.00514 0.00076 -0.00525
S2 -0.00012 0.01273 -0.00052
S3 0.00161 -0.00971 0.00180
S4 -0.03853 0.10935 -0.04073
S5 0.00080 -0.00080 -0.00643
S6 0.00043 -0.00481 0.00391
S7 0.00116 -0.00178 0.00033
Ti1 0.00303 -0.00895 -0.01036
Ti2 0.00133 -0.00069 -0.00078
Sn1 -0.02015 0.02141 -0.01409
Sn2 0.00246 -0.00610 0.01392
Sn3 0.00058 -0.00683 0.00014

O9 moved by 0.00135 -0.01494 0.00000; energy -45360.812259
O1 -0.00338 0.00473 0.00053
O2 -0.00042 -0.00228 0.00063
O3 0.00221 0.00049 -0.00430
O4 -0.00074 -0.00327 -0.00403
O5 0.00167 -0.00544 -0.00266
O6 0.00258 0.00539 0.00142
O7 -0.00020 -0.00143 0.00002
O8 0.00090 -0.00388 0.00382
O9 -0.09124 0.13122 -0.07476
O10 0.01183 -0.01257 0.06514
O11 -0.00092 -0.00265 -0.00036
O12 0.00109 -0.00463 -0.00099
O13 0.00193 -0.00531 -0.00129
O14 -0.00079 -0.00085 -0.00026
O15 0.00116 0.00443 -0.00382
O16 -0.00313 -0.00389 -0.00059
O17 -0.00046 0.00075 0.00042
O18 -0.00121 0.00144 -0.00064
O19 0.00016 -0.00148 0.00113
O20 0.02883 0.01963 0.01155
O21 -0.00067 -0.00108 -0.00075
O22 0.00079 -0.00310 -0.00089
O23 -0.00093 -0.00176 -0.00506
O24 -0.01228 -0.00062 -0.04255
O25 0.00606 -0.01618 -0.01443
O26 -0.00100 -0.00016 0.00155
O27 0.00060 0.00111 0.00271
O28 -0.00140 -0.00033 0.00202
S1 0.00036 -0.00009 0.00383
S2 0.00237 -0.00940 0.00146
S3 0.00072 0.01121 0.00180
S4 0.03489 -0.10955 0.04185
S5 -0.00019 0.00466 0.00523
S6 0.00106 0.00704 -0.00068
S7 0.00089 -0.00150 -0.00269
Ti1 -0.00061 0.01132 0.01375
Ti2 0.00047 0.00120 -0.00160
Sn1 0.02097 -0.02057 0.01503
Sn2 -0.00311 0.00246 -0.01141
Sn3 0.00116 0.00497 -0.00012

O9 moved by -0.00144 -0.00367 0.01447; energy -45360.809413
O1 -0.00451 0.00408 0.00308
O2 0.00246 0.00074 -0.00867
O3 -0.00283 0.01170 0.01025
O4 0.00101 0.00608 0.00171
O5 0.00220 -0.00482 -0.00432
O6 0.00289 0.00508 0.00349
O7 -0.00261 -0.00269 0.00391
O8 0.00034 -0.01021 0.00708
O9 -0.26193 0.07577 -0.55031
O10 0.02690 -0.03451 0.07508
O11 -0.00081 -0.00638 -0.00016
O12 0.00150 -0.00460 0.00215
O13 -0.00168 -0.00082 -0.00342
O14 -0.00303 0.00291 -0.00104
O15 -0.00053 0.00247 0.00153
O16 -0.00004 0.00094 -0.00290
O17 -0.00194 0.00437 0.00837
O18 0.00011 0.00845 0.00770
O19 0.00087 -0.00460 0.00532
O20 0.02656 0.00883 -0.01054
O21 0.00234 -0.00238 0.00318
O22 0.00195 -0.00447 -0.00204
O23 -0.00029 0.00123 0.00270
O24 0.01174 0.03188 0.02898
O25 -0.00795 -0.01163 -0.02695
O26 -0.00359 0.00068 0.00771
O27 0.00081 0.00101 0.00544
O28 -0.00224 -0.00093 0.00437
S1 0.00209 -0.01615 -0.00474
S2 0.00577 -0.00724 -0.01174
S3 -0.00283 0.00438 0.01181
S4 0.18266 -0.06515 0.43662
S5 -0.00191 0.00528 -0.00597
S6 0.00120 0.01635 -0.00284
S7 0.00127 -0.00125 -0.00698
Ti1 0.02056 -0.01517 0.01819
Ti2 0.00051 -0.00215 -0.01668
Sn1 0.00580 -0.00347 0.02792
Sn2 -0.00371 0.00678 -0.02064
Sn3 0.00094 -0.00038 0.00340

O9 moved by 0.00144 0.00367 -0.01447; energy -45360.809600
O1 0.00129 -0.00177 -0.00317
O2 -0.00209 -0.00037 0.00810
O3 0.00271 -0.01244 -0.01224
O4 -0.00263 -0.00606 -0.00099
O5 -0.00135 0.00271 0.00178
O6 -0.00218 -0.00320 -0.00403
O7 0.00162 0.00040 -0.00201
O8 -0.00093 0.01003 -0.00531
O9 0.23514 -0.07209 0.51128
O10 -0.02525 0.03461 -0.07582
O11 -0.00076 0.00488 -0.00155
O12 -0.00028 0.00149 -0.00248
O13 -0.00040 -0.00001 0.00164
O14 0.00016 -0.00287 0.00190
O15 0.00010 -0.00440 -0.00055
O16 -0.00110 -0.00041 0.00203
O17 0.00179 -0.00664 -0.00929
O18 -0.00303 -0.00431 -0.00589
O19 -0.00106 0.00560 -0.00729
O20 -0.02497 -0.00960 0.00919
O21 -0.00324 0.00077 -0.00293
O22 -0.00201 0.00218 0.00034
O23 0.00005 -0.00031 -0.00271
O24 -0.01011 -0.03049 -0.03014
O25 0.00622 0.00935 0.02195
O26 0.00174 0.00078 -0.00457
O27 -0.00059 0.00075 -0.00359
O28 0.00034 0.00072 -0.00230
S1 0.00344 0.01665 0.00314
S2 -0.00346 0.01043 0.01260
S3 0.00508 -0.00279 -0.00809
S4 -0.16034 0.06101 -0.39654
S5 0.00249 -0.00136 0.00475
S6 0.00029 -0.01407 0.00599
S7 0.00077 -0.00203 0.00458
Ti1 -0.01760 0.01715 -0.01442
Ti2 0.00130 0.00261 0.01415
Sn1 -0.00494 0.00497 -0.02688
Sn2 0.00301 -0.01031 0.02277
Sn3 0.00081 -0.00157 -0.00340

O10 moved by 0.01500 0.00002 0.00000; energy -45360.811791
O1 0.00257 -0.00160 -0.00472
O2 0.00050 0.00123 0.00066
O3 -0.00066 -0.00084 -0.00104
O4 -0.00107 -0.00038 0.00062
O5 0.00109 -0.00092 -0.00024
O6 0.00649 0.00108 0.00288
O7 -0.00028 -0.00092 0.00083
O8 0.00208 0.00252 -0.00055
O9 -0.01372 -0.01296 0.02218
O10 -0.20192 -0.18488 0.10907
O11 -0.00060 0.00077 -0.00084
O12 0.00044 -0.00008 -0.00026
O13 -0.00184 0.00095 -0.00086
O14 -0.00154 -0.00021 0.00026
O15 -0.00067 -0.00388 0.00288
O16 0.00046 0.00195 -0.00028
O17 0.00092 -0.00244 -0.00177
O18 -0.00167 0.00161 0.00019
O19 -0.00049 0.00171 -0.00255
O20 0.05023 0.04543 -0.04934
O21 -0.00080 -0.00053 -0.00002
O22 -0.00048 -0.00024 -0.00079
O23 0.00012 0.00102 0.00125
O24 -0.01722 0.00524 -0.00249
O25 0.00107 0.00166 0.00087
O26 -0.00042 0.00090 0.00049
O27 -0.00037 0.00089 -0.00083
O28 -0.00110 0.00012 0.00052
S1 0.00356 0.00136 -0.00010
S2 -0.00568 0.00629 0.00209
S3 0.00071 -0.00327 0.00196
S4 0.17405 0.16102 -0.11036
S5 0.00089 0.00064 -0.00184
S6 0.00099 -0.00232 0.00269
S7 0.00135 -0.00203 0.00042
Ti1 0.00269 -0.00160 -0.00374
Ti2 0.00095 0.00054 0.00130
Sn1 -0.00993 -0.00592 0.00918
Sn2 0.00879 -0.00968 0.02285
Sn3 0.00054 -0.00223 -0.00056

O10 moved by -0.01500 -0.00002 0.00000; energy -45360.811781
O1 -0.00573 0.00392 0.00466
O2 -0.00016 -0.00089 -0.00119
O3 0.00039 0.00019 -0.00075
O4 -0.00055 0.00041 0.00007
O5 -0.00023 -0.00125 -0.00229
O6 -0.00571 0.00087 -0.00322
O7 -0.00069 -0.00135 0.00106
O8 -0.00262 -0.00284 0.00249
O9 0.01275 0.01253 -0.02270
O10 0.20227 0.18033 -0.10778
O11 -0.00098 -0.00226 -0.00087
O12 0.00077 -0.00302 -0.00009
O13 -0.00023 -0.00178 -0.00089
O14 -0.00132 0.00021 0.00058
O15 0.00027 0.00198 -0.00190
O16 -0.00163 -0.00149 -0.00057
O17 -0.00106 0.00017 0.00086
O18 -0.00124 0.00251 0.00158
O19 0.00029 -0.00075 0.00059
O20 -0.04683 -0.04494 0.04679
O21 -0.00012 -0.00107 0.00026
O22 0.00042 -0.00206 -0.00093
O23 -0.00036 -0.00012 -0.00128
O24 0.01802 -0.00520 0.00069
O25 -0.00274 -0.00364 -0.00559
O26 -0.00141 0.00054 0.00263
O27 0.00061 0.00084 0.00268
O28 -0.00079 -0.00033 0.00155
S1 0.00194 -0.00076 -0.00137
S2 0.00793 -0.00317 -0.00129
S3 0.00161 0.00490 0.00170
S4 -0.17675 -0.15629 0.11031
S5 -0.00030 0.00326 0.00066
S6 0.00051 0.00462 0.00048
S7 0.00069 -0.00124 -0.00283
Ti1 -0.00018 0.00382 0.00728
Ti2 0.00085 -0.00007 -0.00378
Sn1 0.01114 0.00696 -0.00756
Sn2 -0.00998 0.00606 -0.02062
Sn3 0.00120 0.00036 0.00058

O10 moved by -0.00135 0.01494 0.00000; energy -45360.809952
O1 0.00276 -0.00839 0.00381
O2 0.00071 0.00371 0.00182
O3 -0.00041 -0.00303 -0.00327
O4 -0.00106 -0.00154 -0.00001
O5 -0.00511 0.01309 0.00393
O6 -0.00518 -0.01206 0.00025
O7 0.00034 0.00123 0.00152
O8 0.00111 0.00344 -0.00233
O9 0.00396 0.01491 -0.03470
O10 -0.17121 -0.46959 0.26725
O11 -0.00076 0.00147 -0.00165
O12 -0.00098 0.00881 0.00062
O13 -0.00841 0.01010 -0.00067
O14 -0.00137 -0.00071 0.00052
O15 -0.00343 -0.01184 0.01186
O16 0.00608 0.01318 0.00005
O17 0.00026 -0.00485 -0.00149
O18 -0.00187 0.00035 -0.00163
O19 -0.00062 0.00264 -0.00440
O20 0.00853 -0.00727 -0.00838
O21 -0.00195 0.00141 0.00049
O22 -0.00061 0.00040 -0.00138
O23 0.00081 0.00504 0.00842
O24 0.00942 0.08998 -0.01121
O25 -0.00193 0.00288 -0.00133
O26 0.00011 0.00099 -0.00092
O27 -0.00267 0.00031 -0.00639
O28 0.00009 0.00045 -0.00203
S1 0.00293 0.00538 0.00214
S2 -0.00067 0.02434 -0.00671
S3 0.00124 -0.02314 -0.00511
S4 0.13312 0.38559 -0.21317
S5 0.00288 -0.00899 -0.01070
S6 0.00074 -0.00415 0.00587
S7 0.00303 -0.00309 0.00353
Ti1 0.02358 -0.03243 -0.01086
Ti2 0.00098 -0.00013 0.00366
Sn1 0.00603 -0.00567 0.01191
Sn2 -0.00120 0.01029 0.00076
Sn3 0.00074 -0.00312 -0.00007

O10 moved by 0.00135 -0.01494 0.00000; energy -45360.810047
O1 -0.00589 0.01057 -0.00398
O2 -0.00034 -0.00332 -0.00243
O3 0.00015 0.00236 0.00147
O4 -0.00056 0.00157 0.00068
O5 0.00605 -0.01526 -0.00641
O6 0.00577 0.01380 -0.00090
O7 -0.00133 -0.00352 0.00039
O8 -0.00170 -0.00380 0.00428
O9 -0.00478 -0.01505 0.03303
O10 0.15517 0.44479 -0.24960
O11 -0.00083 -0.00300 -0.00009
O12 0.00218 -0.01181 -0.00095
O13 0.00631 -0.01087 -0.00108
O14 -0.00150 0.00072 0.00030
O15 0.00296 0.00972 -0.01073
O16 -0.00717 -0.01257 -0.00093
O17 -0.00038 0.00248 0.00052
O18 -0.00105 0.00376 0.00337
O19 0.00042 -0.00169 0.00243
O20 -0.00751 0.00564 0.00799
O21 0.00105 -0.00301 -0.00022
O22 0.00057 -0.00271 -0.00037
O23 -0.00105 -0.00410 -0.00833
O24 -0.00754 -0.08577 0.00907
O25 0.00011 -0.00498 -0.00360
O26 -0.00193 0.00046 0.00401
O27 0.00288 0.00145 0.00821
O28 -0.00196 -0.00066 0.00407
S1 0.00258 -0.00476 -0.00358
S2 0.00281 -0.02071 0.00759
S3 0.00101 0.02461 0.00881
S4 -0.11934 -0.36223 0.19589
S5 -0.00227 0.01282 0.00934
S6 0.00075 0.00650 -0.00263
S7 -0.00098 -0.00021 -0.00590
Ti1 -0.02047 0.03422 0.01436
Ti2 0.00082 0.00065 -0.00610
Sn1 -0.00451 0.00694 -0.01046
Sn2 0.00052 -0.01426 0.00231
Sn3 0.00100 0.00124 0.00016

O10 moved by -0.00144 -0.00367 0.01447; energy -45360.809519
O1 -0.01374 0.01622 0.00785
O2 0.00165 -0.00053 -0.00599
O3 0.00025 0.00356 0.00362
O4 -0.00087 0.00286 0.00302
O5 0.00425 -0.01016 -0.00887
O6 0.00794 0.01688 0.00278
O7 -0.00245 -0.00429 0.00168
O8 -0.00301 -0.00718 0.00692
O9 0.00311 -0.06509 0.06322
O10 0.16026 0.37970 -0.40481
O11 -0.00072 -0.00442 0.00072
O12 0.00313 -0.01557 0.00033
O13 0.00273 -0.00664 -0.00344
O14 -0.00171 0.00164 0.00235
O15 0.00234 0.01367 -0.01275
O16 -0.00425 -0.00682 -0.00239
O17 -0.00331 0.00718 0.00607
O18 -0.00033 0.00663 0.00853
O19 0.00101 -0.00389 0.00625
O20 -0.03709 -0.03146 0.01352
O21 0.00268 -0.00390 0.00111
O22 0.00070 -0.00308 0.00032
O23 -0.00122 -0.00411 -0.00897
O24 0.00422 -0.02018 -0.01916
O25 -0.00508 -0.01120 -0.01457
O26 -0.00398 0.00077 0.00855
O27 0.00340 0.00136 0.01090
O28 -0.00275 -0.00130 0.00615
S1 0.00323 -0.00757 -0.01222
S2 0.01555 -0.03249 0.00611
S3 -0.00046 0.01497 0.01325
S4 -0.12761 -0.26861 0.29748
S5 -0.00411 0.01611 0.00960
S6 0.00097 0.01144 -0.00669
S7 -0.00110 0.00052 -0.00948
Ti1 -0.00618 0.01885 0.02408
Ti2 0.00092 -0.00229 -0.01639
Sn1 -0.00811 0.01902 -0.01824
Sn2 0.00852 -0.01880 0.04309
Sn3 0.00126 -0.00180 -0.00354

O10 moved by 0.00144 0.00367 -0.01447; energy -45360.809480
O1 0.01032 -0.01362 -0.00765
O2 -0.00130 0.00090 0.00546
O3 -0.00052 -0.00425 -0.00541
O4 -0.00077 -0.00284 -0.00230
O5 -0.00343 0.00804 0.00631
O6 -0.00723 -0.01493 -0.00328
O7 0.00147 0.00201 0.00019
O8 0.00241 0.00686 -0.00498
O9 -0.00452 0.06761 -0.06713
O10 -0.17630 -0.40748 0.41370
O11 -0.00085 0.00292 -0.00242
O12 -0.00193 0.01249 -0.00068
O13 -0.00479 0.00579 0.00169
O14 -0.00115 -0.00165 -0.00148
O15 -0.00274 -0.01553 0.01363
O16 0.00308 0.00726 0.00153
O17 0.00311 -0.00943 -0.00698
O18 -0.00259 -0.00252 -0.00675
O19 -0.00120 0.00486 -0.00819
O20 0.03925 0.03084 -0.01393
O21 -0.00359 0.00230 -0.00088
O22 -0.00076 0.00079 -0.00201
O23 0.00097 0.00500 0.00889
O24 -0.00324 0.01944 0.01755
O25 0.00340 0.00923 0.00988
O26 0.00214 0.00068 -0.00542
O27 -0.00320 0.00042 -0.00907
O28 0.00086 0.00108 -0.00410
S1 0.00229 0.00825 0.01069
S2 -0.01307 0.03555 -0.00500
S3 0.00280 -0.01334 -0.00955
S4 0.14083 0.29707 -0.30908
S5 0.00471 -0.01221 -0.01074
S6 0.00052 -0.00916 0.00985
S7 0.00315 -0.00381 0.00710
Ti1 0.00858 -0.01647 -0.02046
Ti2 0.00089 0.00274 0.01389
Sn1 0.00979 -0.01789 0.01969
Sn2 -0.00789 0.01311 -0.03604
Sn3 0.00048 -0.00010 0.00349

O11 moved by 0.01500 0.00002 0.00000; energy -45360.809279
O1 -0.00170 0.00125 0.00077
O2 0.00087 0.00305 0.01649
O3 -0.00090 0.00209 -0.00238
O4 -0.00130 -0.00089 -0.00012
O5 -0.00156 -0.00016 0.00150
O6 0.00053 0.00113 0.00025
O7 0.00009 -0.00115 0.00109
O8 0.04636 0.02912 0.01984
O9 0.00071 0.00021 -0.00027
O10 0.00061 0.00115 -0.00192
O11 -0.52870 -0.11109 -0.16537
O12 0.00065 -0.00069 0.00045
O13 0.00013 -0.00291 0.00160
O14 -0.00878 0.00642 -0.00361
O15 -0.00075 -0.00248 0.00215
O16 -0.00366 -0.00185 0.00099
O17 0.00017 -0.00183 0.00249
O18 -0.00137 0.00049 -0.00089
O19 0.02422 -0.01385 0.03026
O20 0.00162 0.00029 -0.00166
O21 0.00100 -0.00115 0.00025
O22 0.12791 -0.04350 -0.01066
O23 0.00000 0.00061 0.00166
O24 0.00085 -0.00083 -0.00115
O25 -0.00002 -0.00318 -0.00388
O26 0.01727 0.01061 -0.02157
O27 -0.00002 0.00104 0.00163
O28 -0.00105 -0.00006 0.00173
S1 0.00690 -0.00317 0.00644
S2 0.00177 0.00233 -0.00315
S3 0.00877 0.00592 -0.01070
S4 -0.00126 0.00003 0.00336
S5 0.00087 0.00058 -0.00186
S6 0.33604 0.06469 0.13289
S7 0.00000 -0.00342 -0.00339
Ti1 0.00119 0.00475 0.00046
Ti2 -0.01770 0.01426 -0.00348
Sn1 -0.00670 -0.00106 0.00665
Sn2 0.00011 -0.00282 -0.00107
Sn3 -0.00312 0.04607 0.00420

O11 moved by -0.01500 -0.00002 0.00000; energy -45360.809086
O1 -0.00149 0.00101 -0.00089
O2 -0.00065 -0.00262 -0.01672
O3 0.00067 -0.00281 0.00062
O4 -0.00029 0.00090 0.00080
O5 0.00236 -0.00193 -0.00399
O6 0.00016 0.00070 -0.00078
O7 -0.00107 -0.00112 0.00079
O8 -0.04832 -0.03108 -0.01864
O9 -0.00172 -0.00027 -0.00056
O10 0.00022 0.00104 -0.00211
O11 0.57032 0.11321 0.18413
O12 0.00056 -0.00239 -0.00079
O13 -0.00223 0.00210 -0.00334
O14 0.00609 -0.00666 0.00456
O15 0.00033 0.00051 -0.00114
O16 0.00251 0.00233 -0.00194
O17 -0.00031 -0.00048 -0.00344
O18 -0.00152 0.00366 0.00270
O19 -0.02442 0.01491 -0.03277
O20 -0.00016 -0.00124 0.00092
O21 -0.00192 -0.00045 -0.00002
O22 -0.13114 0.04271 0.00947
O23 -0.00024 0.00031 -0.00168
O24 0.00017 0.00125 -0.00078
O25 -0.00164 0.00117 -0.00078
O26 -0.01928 -0.00908 0.02440
O27 0.00023 0.00072 0.00018
O28 -0.00085 -0.00015 0.00032
S1 -0.00163 0.00388 -0.00811
S2 0.00048 0.00094 0.00403
S3 -0.00635 -0.00424 0.01436
S4 -0.00086 -0.00127 0.00068
S5 -0.00028 0.00330 0.00065
S6 -0.37465 -0.06903 -0.14975
S7 0.00207 0.00016 0.00105
Ti1 0.00144 -0.00271 0.00304
Ti2 0.01957 -0.01385 0.00103
Sn1 0.00824 0.00231 -0.00523
Sn2 -0.00076 -0.00080 0.00353
Sn3 0.00637 -0.04497 -0.00379

O11 moved by -0.00135 0.01494 0.00000; energy -45360.811524
O1 -0.00097 0.00052 -0.00065
O2 -0.00183 -0.00076 0.01469
O3 0.00023 0.00718 -0.00218
O4 -0.00139 0.00428 -0.00038
O5 -0.00133 -0.00068 0.00136
O6 -0.00003 -0.00013 -0.00146
O7 0.00167 0.00088 -0.00117
O8 0.07087 0.02636 0.02270
O9 -0.00443 0.00151 -0.00621
O10 0.00191 0.00346 -0.00505
O11 -0.06616 -0.24452 -0.00744
O12 0.00040 0.00097 -0.00004
O13 0.00077 -0.00392 0.00134
O14 -0.01131 0.01437 -0.00576
O15 0.00037 -0.00077 -0.00115
O16 -0.00370 -0.00352 0.00092
O17 0.00024 -0.00385 -0.00490
O18 -0.00181 0.00421 -0.00006
O19 -0.00994 -0.02173 -0.00939
O20 0.00434 0.00134 -0.00692
O21 -0.00200 0.00080 -0.00221
O22 -0.03438 -0.01700 -0.00449
O23 -0.00091 0.00034 -0.00225
O24 0.00183 -0.00264 -0.00334
O25 -0.00283 -0.00536 -0.00746
O26 0.01379 0.00661 -0.01634
O27 -0.00057 0.00157 0.00200
O28 -0.00195 -0.00028 0.00234
S1 0.01113 -0.01418 0.00992
S2 -0.00050 0.00378 0.00525
S3 0.00924 0.00846 -0.01100
S4 -0.00491 -0.00083 0.01029
S5 0.00214 -0.00276 0.00275
S6 -0.01371 0.13198 -0.00348
S7 0.00187 -0.00402 -0.00468
Ti1 0.00162 0.00814 0.00711
Ti2 -0.00704 0.00036 0.00784
Sn1 -0.00074 -0.00174 0.01514
Sn2 0.00022 -0.00278 0.00108
Sn3 0.04985 0.10436 0.00328

O11 moved by 0.00135 -0.01494 0.00000; energy -45360.811570
O1 -0.00223 0.00175 0.00055
O2 0.00222 0.00118 -0.01485
O3 -0.00053 -0.00774 0.00032
O4 -0.00032 -0.00430 0.00103
O5 0.00213 -0.00139 -0.00383
O6 0.00073 0.00197 0.00094
O7 -0.00264 -0.00317 0.00306
O8 -0.07278 -0.02761 -0.02114
O9 0.00347 -0.00156 0.00541
O10 -0.00107 -0.00127 0.00104
O11 0.05730 0.23713 0.00392
O12 0.00082 -0.00405 -0.00030
O13 -0.00284 0.00307 -0.00305
O14 0.00809 -0.01382 0.00647
O15 -0.00080 -0.00122 0.00220
O16 0.00252 0.00400 -0.00177
O17 -0.00038 0.00154 0.00402
O18 -0.00113 -0.00016 0.00171
O19 0.01025 0.02221 0.00768
O20 -0.00286 -0.00227 0.00617
O21 0.00112 -0.00241 0.00247
O22 0.03491 0.01391 0.00280
O23 0.00067 0.00058 0.00227
O24 -0.00081 0.00306 0.00143
O25 0.00111 0.00336 0.00269
O26 -0.01528 -0.00512 0.01894
O27 0.00078 0.00019 -0.00018
O28 0.00005 0.00008 -0.00028
S1 -0.00539 0.01467 -0.01101
S2 0.00276 -0.00050 -0.00446
S3 -0.00683 -0.00682 0.01446
S4 0.00278 -0.00041 -0.00628
S5 -0.00155 0.00664 -0.00399
S6 0.01816 -0.12881 0.00819
S7 0.00019 0.00072 0.00230
Ti1 0.00108 -0.00602 -0.00362
Ti2 0.00862 0.00040 -0.01038
Sn1 0.00215 0.00271 -0.01356
Sn2 -0.00086 -0.00085 0.00132
Sn3 -0.04355 -0.09964 -0.00266

O11 moved by -0.00144 -0.00367 0.01447; energy -45360.812102
O1 -0.00267 0.00224 0.00189
O2 0.00176 0.00434 0.01121
O3 -0.00071 -0.00169 -0.00282
O4 0.00003 -0.00053 -0.00228
O5 -0.00085 0.00128 0.00189
O6 0.00104 0.00245 0.00183
O7 -0.00313 -0.00413 0.00421
O8 -0.00606 -0.00349 -0.02104
O9 0.00128 -0.00084 0.00169
O10 0.00005 -0.00025 0.00010
O11 -0.08804 0.05118 -0.16127
O12 0.00120 -0.00329 0.00087
O13 0.00068 -0.00189 0.00181
O14 -0.00285 0.00098 -0.00331
O15 -0.00172 -0.00407 0.00533
O16 -0.00168 0.00126 0.00673
O17 -0.00067 0.00184 0.00837
O18 -0.00237 -0.00314 -0.00492
O19 0.05767 -0.00894 0.03901
O20 0.00048 -0.00064 0.00056
O21 0.00410 -0.00383 0.00481
O22 -0.02282 0.01326 -0.01726
O23 0.00126 0.00061 0.00668
O24 0.00055 -0.00063 0.00007
O25 0.00047 -0.00199 0.00011
O26 -0.01026 -0.01242 0.00740
O27 0.00004 0.00194 0.00093
O28 -0.00100 0.00032 0.00100
S1 0.00209 0.00440 0.00847
S2 0.00401 0.00070 -0.01064
S3 0.00165 0.00013 -0.00999
S4 -0.00046 0.00136 -0.00063
S5 -0.00251 0.00616 -0.00876
S6 0.08549 -0.01977 0.13899
S7 0.00122 -0.00280 -0.00005
Ti1 0.00157 0.00445 -0.00791
Ti2 -0.00274 0.01693 -0.01693
Sn1 -0.00116 0.00260 0.00041
Sn2 0.00000 -0.00334 -0.00245
Sn3 -0.01490 -0.04074 0.01588

O11 moved by 0.00144 0.00367 -0.01447; energy -45360.812123
O1 -0.00052 0.00002 -0.00200
O2 -0.00131 -0.00387 -0.01166
O3 0.00045 0.00103 0.00104
O4 -0.00165 0.00053 0.00298
O5 0.00168 -0.00333 -0.00440
O6 -0.00035 -0.00063 -0.00236
O7 0.00216 0.00186 -0.00233
O8 0.00572 0.00310 0.02305
O9 -0.00226 0.00078 -0.00251
O10 0.00079 0.00243 -0.00413
O11 0.08859 -0.05193 0.15924
O12 0.00001 0.00023 -0.00120
O13 -0.00275 0.00108 -0.00356
O14 0.00001 -0.00102 0.00419
O15 0.00130 0.00211 -0.00432
O16 0.00053 -0.00068 -0.00743
O17 0.00053 -0.00416 -0.00935
O18 -0.00054 0.00729 0.00674
O19 -0.05971 0.01026 -0.04276
O20 0.00101 -0.00029 -0.00133
O21 -0.00505 0.00226 -0.00460
O22 0.02343 -0.01561 0.01546
O23 -0.00151 0.00031 -0.00670
O24 0.00047 0.00104 -0.00199
O25 -0.00218 -0.00002 -0.00486
O26 0.00864 0.01419 -0.00446
O27 0.00018 -0.00020 0.00090
O28 -0.00090 -0.00054 0.00107
S1 0.00337 -0.00377 -0.01003
S2 -0.00179 0.00260 0.01153
S3 0.00057 0.00137 0.01367
S4 -0.00168 -0.00257 0.00466
S5 0.00313 -0.00231 0.00754
S6 -0.08507 0.02123 -0.13445
S7 0.00083 -0.00049 -0.00236
Ti1 0.00114 -0.00235 0.01140
Ti2 0.00463 -0.01655 0.01452
Sn1 0.00250 -0.00146 0.00115
Sn2 -0.00064 -0.00027 0.00488
Sn3 0.01627 0.03833 -0.01522

O12 moved by 0.01500 0.00002 0.00000; energy -45360.812040
O1 0.00062 -0.00062 -0.00073
O2 -0.00003 0.00011 0.00059
O3 -0.00003 -0.00010 -0.00116
O4 -0.00003 0.00024 -0.00004
O5 0.00024 -0.00071 -0.00098
O6 -0.00121 -0.00161 -0.00115
O7 -0.00584 0.03503 -0.00519
O8 -0.00057 -0.00069 0.00136
O9 -0.00024 -0.00048 0.00042
O10 0.00026 -0.00047 0.00015
O11 -0.00074 -0.00095 -0.00028
O12 -0.16918 0.19903 0.06216
O13 -0.00098 -0.00019 -0.00051
O14 -0.00193 0.00036 0.00032
O15 0.00027 -0.00178 -0.00005
O16 -0.00035 0.00030 -0.00006
O17 0.00253 -0.00612 -0.00416
O18 0.00112 0.00575 -0.00116
O19 0.00104 -0.00134 0.00076
O20 0.00026 -0.00076 0.00010
O21 0.05421 -0.07296 0.00965
O22 0.00006 -0.00124 -0.00040
O23 -0.01996 -0.00139 0.00031
O24 0.00058 -0.00019 -0.00093
O25 -0.00105 -0.00109 -0.00248
O26 -0.00282 0.00022 0.00469
O27 -0.00045 -0.00107 -0.00161
O28 0.00170 0.00163 0.00220
S1 0.00279 0.00029 0.00093
S2 -0.00314 0.00491 0.00477
S3 0.00099 0.00086 0.00088
S4 -0.00010 0.00094 0.00096
S5 0.14732 -0.17336 -0.05720
S6 0.00113 0.00197 -0.00013
S7 0.00898 0.00167 0.00345
Ti1 0.00130 0.00027 0.00203
Ti2 -0.01865 0.01175 -0.01418
Sn1 0.00067 0.00103 0.00000
Sn2 0.00012 0.00272 -0.00077
Sn3 0.00113 -0.00194 -0.00256

O12 moved by -0.01500 -0.00002 0.00000; energy -45360.812013
O1 -0.00382 0.00294 0.00062
O2 0.00037 0.00023 -0.00110
O3 -0.00024 -0.00058 -0.00063
O4 -0.00161 -0.00021 0.00073
O5 0.00059 -0.00140 -0.00154
O6 0.00194 0.00349 0.00062
O7 0.00513 -0.03704 0.00718
O8 0.00001 0.00038 0.00059
O9 -0.00075 0.00044 -0.00123
O10 0.00057 0.00269 -0.00421
O11 -0.00084 -0.00055 -0.00142
O12 0.17214 -0.19961 -0.06266
O13 -0.00110 -0.00064 -0.00122
O14 -0.00092 -0.00036 0.00054
O15 -0.00068 -0.00013 0.00104
O16 -0.00081 0.00020 -0.00076
O17 -0.00264 0.00380 0.00317
O18 -0.00403 -0.00167 0.00300
O19 -0.00122 0.00227 -0.00271
O20 0.00120 -0.00017 -0.00084
O21 -0.05348 0.06920 -0.00926
O22 -0.00012 -0.00106 -0.00131
O23 0.01959 0.00269 -0.00011
O24 0.00043 0.00067 -0.00096
O25 -0.00063 -0.00086 -0.00217
O26 0.00095 0.00122 -0.00157
O27 0.00067 0.00285 0.00343
O28 -0.00357 -0.00168 -0.00009
S1 0.00272 0.00033 -0.00243
S2 0.00533 -0.00173 -0.00387
S3 0.00134 0.00077 0.00274
S4 -0.00203 -0.00225 0.00303
S5 -0.14998 0.17600 0.05548
S6 0.00037 0.00032 0.00330
S7 -0.00689 -0.00482 -0.00574
Ti1 0.00125 0.00172 0.00125
Ti2 0.02020 -0.01110 0.01177
Sn1 0.00073 0.00007 0.00149
Sn2 -0.00078 -0.00650 0.00335
Sn3 0.00061 0.00007 0.00254

O12 moved by -0.00135 0.01494 0.00000; energy -45360.807476
O1 -0.00963 0.01556 0.00334
O2 0.00063 -0.00099 -0.00168
O3 -0.00101 -0.00539 0.00006
O4 -0.00175 -0.00298 -0.00084
O5 0.00184 -0.00609 -0.00432
O6 0.00691 0.01251 0.00215
O7 0.01108 0.05894 0.00126
O8 0.00112 0.00553 0.00120
O9 -0.00111 0.00308 -0.00293
O10 0.00188 0.01173 -0.01399
O11 0.00005 0.00187 -0.00198
O12 0.20448 -0.74816 -0.20511
O13 0.00051 -0.00368 0.00013
O14 -0.00057 -0.00244 -0.00062
O15 -0.00051 0.00653 0.00027
O16 -0.00205 -0.00274 0.00123
O17 -0.00102 0.01137 0.00884
O18 -0.00321 -0.00584 -0.00711
O19 -0.00140 0.00667 -0.00750
O20 0.00191 0.00128 -0.00089
O21 -0.03935 0.03030 -0.00333
O22 -0.00111 0.00094 -0.00202
O23 -0.00385 0.01817 0.02968
O24 -0.00079 0.00707 0.00132
O25 0.00194 0.00244 0.00373
O26 0.00505 0.00090 -0.01135
O27 -0.00148 0.00981 0.00255
O28 0.00175 0.00558 0.00324
S1 0.00430 0.01210 0.00250
S2 0.00795 -0.02171 -0.01041
S3 0.00091 0.01096 0.00397
S4 -0.00488 -0.01359 0.00419
S5 -0.15359 0.64716 0.17085
S6 -0.00003 -0.00934 0.00589
S7 -0.00224 -0.01350 -0.01136
Ti1 -0.00695 -0.00616 -0.01567
Ti2 -0.01315 -0.01496 0.03462
Sn1 0.00011 -0.00238 -0.00170
Sn2 -0.00304 -0.02084 0.01388
Sn3 0.00033 0.00032 0.00792

O12 moved by 0.00135 -0.01494 0.00000; energy -45360.807156
O1 0.00641 -0.01323 -0.00343
O2 -0.00029 0.00134 0.00117
O3 0.00075 0.00467 -0.00188
O4 0.00015 0.00300 0.00149
O5 -0.00101 0.00399 0.00182
O6 -0.00621 -0.01065 -0.00268
O7 -0.01258 -0.06387 0.00063
O8 -0.00168 -0.00583 0.00075
O9 0.00011 -0.00310 0.00208
O10 -0.00104 -0.00944 0.00980
O11 -0.00162 -0.00335 0.00028
O12 -0.22690 0.81684 0.23189
O13 -0.00259 0.00288 -0.00183
O14 -0.00231 0.00244 0.00142
O15 0.00009 -0.00842 0.00070
O16 0.00092 0.00327 -0.00208
O17 0.00080 -0.01363 -0.00976
O18 0.00035 0.01000 0.00872
O19 0.00119 -0.00568 0.00555
O20 -0.00043 -0.00220 0.00014
O21 0.03911 -0.03198 0.00329
O22 0.00104 -0.00322 0.00033
O23 0.00372 -0.01688 -0.02972
O24 0.00179 -0.00657 -0.00321
O25 -0.00362 -0.00438 -0.00840
O26 -0.00693 0.00059 0.01454
O27 0.00165 -0.00768 -0.00059
O28 -0.00342 -0.00568 -0.00123
S1 0.00119 -0.01134 -0.00375
S2 -0.00563 0.02490 0.01135
S3 0.00137 -0.00936 -0.00040
S4 0.00272 0.01223 -0.00015
S5 0.17745 -0.71282 -0.19852
S6 0.00152 0.01159 -0.00274
S7 0.00398 0.00990 0.00883
Ti1 0.00959 0.00809 0.01901
Ti2 0.01531 0.01513 -0.03727
Sn1 0.00130 0.00348 0.00320
Sn2 0.00234 0.01722 -0.01141
Sn3 0.00142 -0.00225 -0.00792

O12 moved by -0.00144 -0.00367 0.01447; energy -45360.812432
O1 0.00176 -0.00393 -0.00303
O2 -0.00145 -0.00132 0.00508
O3 0.00021 0.00076 0.00110
O4 -0.00239 0.00022 0.00327
O5 0.00025 -0.00169 -0.00010
O6 -0.00174 -0.00153 -0.00220
O7 -0.00687 -0.03954 -0.01767
O8 -0.00066 -0.00085 0.00230
O9 0.00030 0.00012 0.00270
O10 -0.00001 -0.00055 0.00132
O11 -0.00040 -0.00117 0.00049
O12 0.02953 -0.04085 -0.12823
O13 -0.00041 -0.00140 0.00097
O14 0.00014 -0.00096 0.00329
O15 0.00149 0.00140 -0.00294
O16 -0.00138 -0.00094 0.00198
O17 0.00065 -0.00616 -0.00746
O18 -0.00535 -0.00059 0.01013
O19 0.00014 -0.00100 0.00102
O20 -0.00067 -0.00047 0.00151
O21 0.00966 -0.00588 -0.02170
O22 -0.00022 -0.00145 0.00074
O23 -0.00494 0.05965 0.03437
O24 -0.00036 0.00340 0.00106
O25 0.00211 0.00261 0.00478
O26 -0.00225 -0.00039 0.00409
O27 -0.00106 0.00175 -0.00171
O28 -0.00135 0.00077 -0.00250
S1 0.00299 -0.00297 -0.01176
S2 -0.00281 0.00341 0.01210
S3 0.00430 0.00433 -0.00583
S4 0.00085 -0.00194 -0.00244
S5 -0.02553 0.03489 0.13811
S6 0.00038 0.00248 -0.00218
S7 0.00261 -0.00360 0.00273
Ti1 -0.00789 -0.00676 -0.01339
Ti2 0.00919 0.00914 -0.00440
Sn1 -0.00010 -0.00070 -0.00480
Sn2 0.00044 0.00006 0.00671
Sn3 0.00085 0.00166 -0.00751

O12 moved by 0.00144 0.00367 -0.01447; energy -45360.812431
O1 -0.00502 0.00630 0.00295
O2 0.00180 0.00168 -0.00562
O3 -0.00048 -0.00147 -0.00289
O4 0.00075 -0.00022 -0.00258
O5 0.00058 -0.00041 -0.00242
O6 0.00248 0.00343 0.00170
O7 0.00568 0.03708 0.01929
O8 0.00011 0.00059 -0.00037
O9 -0.00129 -0.00017 -0.00352
O10 0.00084 0.00277 -0.00539
O11 -0.00117 -0.00030 -0.00222
O12 -0.02629 0.03404 0.12626
O13 -0.00167 0.00059 -0.00271
O14 -0.00298 0.00094 -0.00246
O15 -0.00193 -0.00334 0.00399
O16 0.00025 0.00146 -0.00283
O17 -0.00083 0.00396 0.00660
O18 0.00225 0.00449 -0.00824
O19 -0.00035 0.00203 -0.00307
O20 0.00214 -0.00047 -0.00225
O21 -0.01087 0.00480 0.02172
O22 0.00015 -0.00083 -0.00248
O23 0.00482 -0.06010 -0.03536
O24 0.00138 -0.00296 -0.00296
O25 -0.00381 -0.00459 -0.00951
O26 0.00048 0.00183 -0.00113
O27 0.00125 0.00012 0.00356
O28 -0.00047 -0.00096 0.00449
S1 0.00252 0.00364 0.01030
S2 0.00511 -0.00028 -0.01137
S3 -0.00202 -0.00273 0.00948
S4 -0.00298 0.00066 0.00645
S5 0.02481 -0.02609 -0.13651
S6 0.00111 -0.00027 0.00544
S7 -0.00070 0.00011 -0.00525
Ti1 0.01057 0.00883 0.01684
Ti2 -0.00742 -0.00883 0.00239
Sn1 0.00151 0.00180 0.00631
Sn2 -0.00112 -0.00363 -0.00424
Sn3 0.00088 -0.00350 0.00761

O13 moved by 0.01500 0.00002 0.00000; energy -45360.810449
O1 0.00112 -0.00342 0.00151
O2 -0.00871 -0.00156 0.01848
O3 -0.00080 -0.00228 -0.00053
O4 -0.00225 -0.00167 0.00247
O5 0.03989 -0.04618 0.01714
O6 -0.00176 -0.00383 0.00003
O7 -0.00137 -0.00108 0.00201
O8 0.00075 0.00216 0.00091
O9 -0.00029 -0.00302 -0.00183
O10 -0.00039 -0.00642 -0.00006
O11 0.00041 0.00120 0.00154
O12 0.00066 0.00002 0.00089
O13 -0.37654 0.20444 -0.16497
O14 0.00047 -0.00215 0.00331
O15 -0.00314 -0.01249 0.00964
O16 0.08780 0.01747 0.02739
O17 -0.00042 -0.00148 0.00244
O18 -0.00105 0.00261 0.00332
O19 0.00027 0.00022 0.00111
O20 0.00274 -0.00497 -0.00269
O21 0.00137 -0.00108 0.00339
O22 -0.00108 0.00121 0.00190
O23 0.01590 0.00063 0.00834
O24 0.01230 -0.02239 -0.00790
O25 -0.00721 -0.01086 -0.02027
O26 -0.00235 0.00066 0.00450
O27 -0.00005 0.00078 0.00054
O28 -0.00066 -0.00009 0.00058
S1 0.00295 0.00361 -0.00555
S2 0.00169 0.01293 -0.00876
S3 0.24771 -0.12896 0.10012
S4 0.00117 0.01904 0.00823
S5 0.00022 -0.00066 -0.00799
S6 -0.00032 -0.00258 -0.00304
S7 0.00081 -0.00186 -0.00107
Ti1 -0.00961 -0.01659 0.01250
Ti2 0.00121 0.00018 -0.00734
Sn1 0.00215 0.00389 0.00705
Sn2 -0.00515 0.00624 0.00705
Sn3 0.00162 -0.00167 -0.01437

O13 moved by -0.01500 -0.00002 0.00000; energy -45360.810380
O1 -0.00428 0.00564 -0.00159
O2 0.00948 0.00152 -0.01780
O3 0.00051 0.00155 -0.00127
O4 0.00058 0.00164 -0.00174
O5 -0.03953 0.04580 -0.01991
O6 0.00242 0.00559 -0.00053
O7 0.00039 -0.00118 -0.00010
O8 -0.00128 -0.00242 0.00101
O9 -0.00072 0.00291 0.00096
O10 0.00119 0.00846 -0.00390
O11 -0.00194 -0.00262 -0.00321
O12 0.00055 -0.00310 -0.00122
O13 0.39457 -0.21860 0.18213
O14 -0.00325 0.00207 -0.00240
O15 0.00259 0.01038 -0.00840
O16 -0.09049 -0.01710 -0.02983
O17 0.00026 -0.00080 -0.00328
O18 -0.00187 0.00150 -0.00153
O19 -0.00046 0.00076 -0.00307
O20 -0.00123 0.00395 0.00189
O21 -0.00223 -0.00049 -0.00315
O22 0.00098 -0.00345 -0.00360
O23 -0.01587 0.00026 -0.00797
O24 -0.01100 0.02234 0.00586
O25 0.00492 0.00888 0.01522
O26 0.00050 0.00079 -0.00136
O27 0.00029 0.00095 0.00129
O28 -0.00124 -0.00013 0.00148
S1 0.00257 -0.00289 0.00402
S2 0.00054 -0.00947 0.00939
S3 -0.26600 0.14525 -0.11453
S4 -0.00326 -0.01989 -0.00406
S5 0.00029 0.00447 0.00668
S6 0.00177 0.00480 0.00621
S7 0.00123 -0.00141 -0.00131
Ti1 0.01440 0.01649 -0.00920
Ti2 0.00062 0.00023 0.00483
Sn1 -0.00072 -0.00270 -0.00535
Sn2 0.00454 -0.00972 -0.00468
Sn3 0.00017 -0.00027 0.01406

O13 moved by -0.00135 0.01494 0.00000; energy -45360.810902
O1 -0.00734 0.01022 -0.00292
O2 -0.00947 0.00345 -0.06244
O3 0.00091 0.00267 -0.00141
O4 0.00137 0.00256 -0.00273
O5 -0.07434 0.04386 -0.02068
O6 0.00516 0.00992 -0.00082
O7 0.00055 -0.00117 -0.00145
O8 -0.00189 -0.00323 0.00154
O9 -0.00154 0.00502 0.00042
O10 0.00181 0.01230 -0.00575
O11 -0.00337 -0.00462 -0.00377
O12 0.00083 -0.00493 -0.00210
O13 0.24899 -0.29896 0.11672
O14 -0.00528 0.00376 -0.00432
O15 0.00259 0.02319 -0.01749
O16 -0.01033 -0.03161 0.00366
O17 0.00046 -0.00039 -0.00491
O18 -0.00206 0.00113 -0.00261
O19 -0.00052 0.00047 -0.00283
O20 -0.00064 0.00502 0.00127
O21 -0.00218 -0.00092 -0.00348
O22 0.00228 -0.00474 -0.00325
O23 -0.00648 -0.00300 -0.01175
O24 -0.01010 0.02605 0.00567
O25 -0.00450 0.02148 0.02975
O26 0.00099 0.00049 -0.00208
O27 0.00049 0.00115 0.00210
O28 -0.00142 -0.00010 0.00197
S1 0.00230 -0.00413 0.00614
S2 -0.00026 -0.01829 0.01516
S3 -0.12838 0.20621 -0.06270
S4 -0.00316 -0.02744 -0.00317
S5 0.00035 0.00750 0.01057
S6 0.00303 0.00560 0.00537
S7 0.00131 -0.00141 -0.00198
Ti1 -0.00105 0.03395 0.01251
Ti2 0.00021 0.00143 0.00657
Sn1 -0.00203 -0.00689 -0.00959
Sn2 0.00421 -0.01784 -0.00658
Sn3 -0.00147 0.00223 0.02140

O13 moved by 0.00135 -0.01494 0.00000; energy -45360.810921
O1 0.00422 -0.00806 0.00286
O2 0.00986 -0.00351 0.06175
O3 -0.00120 -0.00341 -0.00039
O4 -0.00303 -0.00258 0.00346
O5 0.07279 -0.04425 0.01809
O6 -0.00453 -0.00821 0.00032
O7 -0.00152 -0.00109 0.00333
O8 0.00136 0.00299 0.00038
O9 0.00058 -0.00517 -0.00124
O10 -0.00102 -0.01026 0.00179
O11 0.00181 0.00316 0.00210
O12 0.00038 0.00187 0.00177
O13 -0.24255 0.29695 -0.10910
O14 0.00246 -0.00381 0.00523
O15 -0.00306 -0.02567 0.01890
O16 0.01046 0.03247 -0.00410
O17 -0.00062 -0.00189 0.00407
O18 -0.00085 0.00297 0.00439
O19 0.00033 0.00051 0.00089
O20 0.00214 -0.00604 -0.00205
O21 0.00131 -0.00066 0.00375
O22 -0.00236 0.00250 0.00159
O23 0.00651 0.00401 0.01193
O24 0.01137 -0.02610 -0.00769
O25 0.00278 -0.02399 -0.03571
O26 -0.00283 0.00096 0.00522
O27 -0.00027 0.00059 -0.00029
O28 -0.00047 -0.00012 0.00007
S1 0.00321 0.00487 -0.00767
S2 0.00255 0.02175 -0.01454
S3 0.11961 -0.20073 0.05799
S4 0.00106 0.02654 0.00723
S5 0.00023 -0.00369 -0.01186
S6 -0.00156 -0.00344 -0.00224
S7 0.00073 -0.00186 -0.00039
Ti1 0.00663 -0.03500 -0.00927
Ti2 0.00160 -0.00100 -0.00910
Sn1 0.00351 0.00815 0.01134
Sn2 -0.00483 0.01438 0.00897
Sn3 0.00322 -0.00415 -0.02177

O13 moved by -0.00144 -0.00367 0.01447; energy -45360.811181
O1 0.00034 -0.00186 0.00171
O2 0.02572 -0.03494 0.07587
O3 -0.00077 -0.00254 0.00079
O4 -0.00364 -0.00227 0.00455
O5 0.00915 0.00284 -0.01535
O6 -0.00119 -0.00178 0.00008
O7 -0.00327 -0.00323 0.00509
O8 0.00085 0.00209 0.00201
O9 -0.00161 -0.00063 -0.00302
O10 0.00018 -0.00060 -0.00382
O11 0.00206 0.00228 0.00308
O12 0.00089 0.00010 0.00230
O13 -0.17602 0.13771 -0.27376
O14 0.00335 -0.00431 0.00636
O15 -0.00041 -0.01406 0.00737
O16 0.02171 0.00954 -0.01039
O17 -0.00057 -0.00079 0.00321
O18 -0.00058 0.00421 0.00691
O19 0.00081 -0.00096 0.00374
O20 0.00226 -0.00164 -0.00238
O21 0.00200 -0.00337 0.00647
O22 -0.00223 0.00162 0.00285
O23 0.00084 -0.00240 0.00918
O24 0.00374 -0.00769 -0.00415
O25 -0.00729 0.01095 -0.00680
O26 -0.00408 0.00061 0.00820
O27 -0.00028 0.00106 0.00140
O28 -0.00119 -0.00008 0.00196
S1 0.00373 0.00311 -0.01081
S2 0.00313 0.00941 -0.00798
S3 0.13889 -0.12062 0.20408
S4 -0.00162 0.00565 0.00883
S5 0.00077 0.00205 -0.01618
S6 -0.00119 -0.00211 -0.00664
S7 0.00144 -0.00233 -0.00321
Ti1 -0.01974 0.01663 0.03381
Ti2 0.00146 0.00203 -0.01504
Sn1 0.00072 0.00061 0.00313
Sn2 -0.00175 -0.00060 0.00468
Sn3 0.00340 -0.00370 -0.02813

O13 moved by 0.00144 0.00367 -0.01447; energy -45360.811160
O1 -0.00350 0.00409 -0.00182
O2 -0.02625 0.03721 -0.07988
O3 0.00052 0.00191 -0.00261
O4 0.00207 0.00235 -0.00393
O5 -0.00822 -0.00506 0.01326
O6 0.00186 0.00357 -0.00062
O7 0.00230 0.00096 -0.00323
O8 -0.00144 -0.00245 -0.00008
O9 0.00063 0.00058 0.00224
O10 0.00065 0.00277 -0.00019
O11 -0.00369 -0.00386 -0.00483
O12 0.00033 -0.00318 -0.00265
O13 0.18852 -0.14721 0.27967
O14 -0.00631 0.00439 -0.00560
O15 0.00000 0.01195 -0.00632
O16 -0.02313 -0.00922 0.00980
O17 0.00044 -0.00154 -0.00420
O18 -0.00235 -0.00012 -0.00521
O19 -0.00102 0.00192 -0.00572
O20 -0.00082 0.00071 0.00168
O21 -0.00294 0.00177 -0.00622
O22 0.00221 -0.00396 -0.00458
O23 -0.00113 0.00327 -0.00917
O24 -0.00277 0.00823 0.00231
O25 0.00552 -0.01295 0.00216
O26 0.00228 0.00083 -0.00513
O27 0.00051 0.00068 0.00041
O28 -0.00071 -0.00013 0.00010
S1 0.00174 -0.00253 0.00946
S2 -0.00090 -0.00610 0.00888
S3 -0.14975 0.12911 -0.20624
S4 -0.00052 -0.00694 -0.00491
S5 -0.00015 0.00181 0.01502
S6 0.00273 0.00446 0.00988
S7 0.00061 -0.00096 0.00083
Ti1 0.02234 -0.01431 -0.02973
Ti2 0.00032 -0.00151 0.01267
Sn1 0.00067 0.00046 -0.00170
Sn2 0.00108 -0.00298 -0.00218
Sn3 -0.00171 0.00193 0.02841

O14 moved by 0.01500 0.00002 0.00000; energy -45360.810234
O1 -0.00164 0.00115 0.00030
O2 0.00201 -0.00834 0.01976
O3 -0.00148 -0.01020 0.01193
O4 0.13208 -0.01594 0.01409
O5 -0.00122 -0.00003 0.00160
O6 0.00035 0.00086 0.00014
O7 -0.00021 0.00057 0.00222
O8 -0.00397 -0.00260 0.00005
O9 -0.00099 -0.00072 -0.00229
O10 0.00031 0.00114 -0.00230
O11 -0.00828 -0.01125 -0.00574
O12 0.00010 -0.00070 0.00161
O13 0.00084 -0.00414 0.00341
O14 -0.40724 0.23663 -0.15875
O15 -0.00047 -0.00201 0.00160
O16 -0.00328 -0.00229 0.00123
O17 -0.00055 -0.00038 0.00079
O18 0.00611 0.00351 0.03610
O19 -0.00171 0.00262 -0.00416
O20 0.00013 0.00000 -0.00071
O21 0.00080 -0.00008 0.00100
O22 0.00079 0.00612 0.00005
O23 0.00032 0.00083 0.00294
O24 0.00062 -0.00124 -0.00171
O25 -0.00151 -0.00321 -0.00444
O26 0.01407 0.00010 -0.01245
O27 0.00048 -0.00005 0.00193
O28 -0.00078 -0.00048 0.00197
S1 0.19501 -0.10941 0.10954
S2 0.00143 0.00246 -0.00132
S3 0.01113 0.00650 -0.01354
S4 0.00093 0.00014 0.00550
S5 0.00066 0.00000 -0.00508
S6 0.01694 0.00211 0.00789
S7 0.00040 -0.00012 -0.00271
Ti1 0.00045 0.00572 0.00012
Ti2 -0.01232 -0.01554 -0.00448
Sn1 0.00118 0.00383 0.00373
Sn2 0.00013 -0.00220 -0.00091
Sn3 0.05837 -0.08336 -0.00889

O14 moved by -0.01500 -0.00002 0.00000; energy -45360.810246
O1 -0.00155 0.00111 -0.00041
O2 -0.00156 0.00845 -0.01961
O3 0.00199 0.00924 -0.01362
O4 -0.13698 0.01763 -0.01408
O5 0.00201 -0.00202 -0.00406
O6 0.00034 0.00097 -0.00067
O7 -0.00075 -0.00282 -0.00034
O8 0.00337 0.00222 0.00187
O9 0.00000 0.00065 0.00145
O10 0.00053 0.00104 -0.00173
O11 0.00653 0.00953 0.00396
O12 0.00111 -0.00235 -0.00193
O13 -0.00289 0.00328 -0.00509
O14 0.41048 -0.24274 0.17357
O15 0.00004 0.00003 -0.00057
O16 0.00209 0.00277 -0.00207
O17 0.00040 -0.00194 -0.00173
O18 -0.00842 0.00078 -0.03433
O19 0.00150 -0.00164 0.00219
O20 0.00134 -0.00096 -0.00006
O21 -0.00170 -0.00149 -0.00075
O22 -0.00085 -0.00840 -0.00178
O23 -0.00056 0.00010 -0.00292
O24 0.00041 0.00164 -0.00022
O25 -0.00020 0.00120 -0.00031
O26 -0.01565 0.00121 0.01502
O27 -0.00026 0.00178 -0.00009
O28 -0.00111 0.00027 0.00010
S1 -0.20026 0.12131 -0.12374
S2 0.00081 0.00084 0.00217
S3 -0.00867 -0.00485 0.01697
S4 -0.00307 -0.00134 -0.00143
S5 -0.00007 0.00384 0.00383
S6 -0.01530 0.00016 -0.00465
S7 0.00164 -0.00314 0.00030
Ti1 0.00222 -0.00359 0.00336
Ti2 0.01392 0.01586 0.00204
Sn1 0.00025 -0.00270 -0.00217
Sn2 -0.00077 -0.00142 0.00332
Sn3 -0.05037 0.07552 0.00821

O14 moved by -0.00135 0.01494 0.00000; energy -45360.810844
O1 -0.00187 0.00156 -0.00005
O2 -0.00118 0.00649 -0.01930
O3 -0.04288 0.04536 -0.04500
O4 -0.05631 -0.02092 -0.00502
O5 0.00211 -0.00258 -0.00465
O6 0.00062 0.00164 -0.00011
O7 -0.00166 -0.00333 0.00096
O8 0.00424 0.00946 0.00243
O9 -0.00028 0.00088 0.00298
O10 0.00022 0.00035 -0.00049
O11 0.00631 0.01462 0.00493
O12 0.00101 -0.00403 -0.00187
O13 -0.00330 0.00351 -0.00502
O14 0.27783 -0.30515 0.15287
O15 -0.00018 0.00005 0.00013
O16 0.00214 0.00323 -0.00288
O17 0.00025 -0.00072 0.00018
O18 -0.00413 -0.02534 -0.00618
O19 0.00174 -0.00048 0.00416
O20 0.00042 0.00028 0.00121
O21 0.00018 -0.00255 0.00089
O22 0.00709 0.01018 0.00237
O23 -0.00006 -0.00002 -0.00158
O24 -0.00041 0.00343 0.00102
O25 0.00078 0.00360 0.00174
O26 -0.01485 -0.00057 0.01577
O27 -0.00016 0.00266 -0.00094
O28 -0.00100 0.00049 -0.00099
S1 -0.11390 0.21558 -0.10540
S2 0.00144 -0.00052 -0.00016
S3 -0.00741 -0.00455 0.01863
S4 -0.00108 -0.00245 -0.00571
S5 -0.00112 0.00670 0.00179
S6 -0.01217 -0.01500 -0.01383
S7 0.00146 -0.00420 0.00269
Ti1 0.00198 -0.00599 0.00239
Ti2 0.00954 0.01225 -0.00459
Sn1 -0.00307 -0.00950 -0.00445
Sn2 -0.00094 -0.00130 0.00327
Sn3 -0.05138 0.06684 0.00783

O14 moved by 0.00135 -0.01494 0.00000; energy -45360.810867
O1 -0.00133 0.00070 -0.00007
O2 0.00167 -0.00625 0.01929
O3 0.04143 -0.04336 0.04136
O4 0.05449 0.02041 0.00570
O5 -0.00131 0.00053 0.00218
O6 0.00007 0.00019 -0.00041
O7 0.00067 0.00107 0.00096
O8 -0.00486 -0.00987 -0.00051
O9 -0.00070 -0.00096 -0.00379
O10 0.00061 0.00182 -0.00353
O11 -0.00800 -0.01662 -0.00674
O12 0.00020 0.00094 0.00156
O13 0.00124 -0.00435 0.00333
O14 -0.27413 0.30035 -0.14056
O15 -0.00024 -0.00203 0.00091
O16 -0.00330 -0.00273 0.00206
O17 -0.00040 -0.00156 -0.00109
O18 0.00171 0.02932 0.00885
O19 -0.00199 0.00151 -0.00625
O20 0.00105 -0.00124 -0.00195
O21 -0.00106 0.00096 -0.00062
O22 -0.00746 -0.01268 -0.00413
O23 -0.00016 0.00095 0.00164
O24 0.00144 -0.00303 -0.00294
O25 -0.00249 -0.00560 -0.00646
O26 0.01320 0.00206 -0.01299
O27 0.00039 -0.00092 0.00277
O28 -0.00089 -0.00071 0.00304
S1 0.10853 -0.20830 0.09370
S2 0.00081 0.00380 0.00099
S3 0.00978 0.00614 -0.01516
S4 -0.00105 0.00126 0.00975
S5 0.00170 -0.00282 -0.00311
S6 0.01387 0.01739 0.01724
S7 0.00058 0.00093 -0.00505
Ti1 0.00069 0.00810 0.00104
Ti2 -0.00789 -0.01214 0.00202
Sn1 0.00448 0.01070 0.00592
Sn2 0.00029 -0.00232 -0.00084
Sn3 0.05838 -0.07164 -0.00809

O14 moved by -0.00144 -0.00367 0.01447; energy -45360.811130
O1 -0.00240 0.00195 0.00131
O2 0.00427 -0.01095 0.02288
O3 0.02552 -0.01986 0.00121
O4 0.00524 0.01280 -0.02021
O5 -0.00110 -0.00025 0.00336
O6 0.00081 0.00194 0.00159
O7 -0.00216 -0.00091 0.00456
O8 -0.00162 -0.00421 -0.00179
O9 -0.00138 0.00040 -0.00243
O10 0.00032 0.00136 -0.00043
O11 -0.00561 -0.00967 -0.00746
O12 0.00046 -0.00201 0.00265
O13 0.00206 -0.00531 0.00480
O14 -0.17291 0.16775 -0.27360
O15 -0.00115 -0.00313 0.00393
O16 -0.00402 -0.00386 0.00272
O17 -0.00171 0.00245 0.00548
O18 0.04625 0.00457 0.05905
O19 -0.00191 0.00523 -0.00910
O20 0.00011 0.00152 -0.00050
O21 0.00358 -0.00134 0.00426
O22 -0.00310 -0.00798 -0.00767
O23 0.00130 0.00100 0.00742
O24 0.00007 -0.00005 -0.00066
O25 -0.00122 -0.00331 -0.00353
O26 0.00259 0.00502 -0.00690
O27 0.00083 -0.00011 0.00225
O28 -0.00066 -0.00064 0.00209
S1 0.11688 -0.14233 0.21957
S2 0.00315 0.00134 -0.00713
S3 0.00922 0.00975 -0.01894
S4 0.00183 -0.00314 0.00268
S5 -0.00151 0.00299 -0.01169
S6 0.00575 0.00716 0.01957
S7 0.00004 0.00061 -0.00262
Ti1 0.00070 0.00689 -0.00453
Ti2 -0.00819 -0.02460 -0.01438
Sn1 0.00168 0.00221 0.00616
Sn2 0.00025 -0.00248 -0.00440
Sn3 -0.02223 0.00920 0.02043

O14 moved by 0.00144 0.00367 -0.01447; energy -45360.811057
O1 -0.00079 0.00031 -0.00143
O2 -0.00374 0.01117 -0.02305
O3 -0.02629 0.02023 -0.00295
O4 -0.00670 -0.01301 0.02126
O5 0.00192 -0.00183 -0.00588
O6 -0.00013 -0.00013 -0.00213
O7 0.00118 -0.00138 -0.00269
O8 0.00106 0.00391 0.00375
O9 0.00039 -0.00047 0.00161
O10 0.00051 0.00083 -0.00361
O11 0.00402 0.00811 0.00572
O12 0.00076 -0.00105 -0.00300
O13 -0.00414 0.00450 -0.00653
O14 0.18711 -0.17960 0.28491
O15 0.00073 0.00116 -0.00292
O16 0.00288 0.00438 -0.00358
O17 0.00158 -0.00479 -0.00647
O18 -0.05106 -0.00064 -0.06005
O19 0.00173 -0.00430 0.00720
O20 0.00137 -0.00246 -0.00025
O21 -0.00455 -0.00025 -0.00406
O22 0.00304 0.00576 0.00593
O23 -0.00156 -0.00008 -0.00747
O24 0.00096 0.00046 -0.00127
O25 -0.00050 0.00132 -0.00123
O26 -0.00457 -0.00359 0.01024
O27 -0.00061 0.00185 -0.00043
O28 -0.00124 0.00043 -0.00002
S1 -0.12578 0.15390 -0.23029
S2 -0.00093 0.00195 0.00802
S3 -0.00691 -0.00822 0.02265
S4 -0.00396 0.00192 0.00137
S5 0.00214 0.00087 0.01051
S6 -0.00423 -0.00494 -0.01649
S7 0.00202 -0.00390 0.00021
Ti1 0.00199 -0.00481 0.00807
Ti2 0.01021 0.02543 0.01202
Sn1 -0.00027 -0.00108 -0.00462
Sn2 -0.00089 -0.00114 0.00684
Sn3 0.02329 -0.01084 -0.01991

O15 moved by 0.01500 0.00002 0.00000; energy -45360.812194
O1 0.00897 -0.04513 0.02812
O2 0.00106 0.00143 -0.00253
O3 -0.00040 -0.00116 -0.00168
O4 -0.00068 -0.00044 -0.00054
O5 0.00027 0.00091 -0.00070
O6 0.00252 0.04749 -0.01106
O7 -0.00126 -0.00141 0.00471
O8 0.00017 0.00098 -0.00025
O9 -0.00075 -0.00148 -0.00113
O10 -0.00007 -0.00225 -0.00016
O11 -0.00133 -0.00021 -0.00236
O12 0.00108 -0.00176 0.00162
O13 -0.00398 0.00227 -0.00074
O14 -0.00169 0.00001 -0.00060
O15 -0.14779 -0.02610 0.03559
O16 0.00348 0.00425 -0.00081
O17 -0.00690 0.00676 -0.04387
O18 -0.00231 0.00014 -0.00166
O19 -0.00137 0.00193 -0.00535
O20 0.00325 -0.00320 -0.00040
O21 0.00362 -0.00399 0.00152
O22 0.00038 -0.00091 -0.00249
O23 0.00899 0.00836 0.00825
O24 0.02543 -0.00993 -0.01406
O25 -0.00574 -0.00593 -0.00966
O26 0.00085 0.00040 -0.00163
O27 0.00059 0.00140 0.00069
O28 -0.00086 0.00031 0.00009
S1 0.00259 0.00193 0.00239
S2 0.09816 -0.01145 0.00743
S3 0.00053 -0.00445 0.00217
S4 -0.00280 0.01306 0.00505
S5 -0.00513 0.00329 -0.01146
S6 0.00047 -0.00124 0.00664
S7 0.00067 -0.00256 -0.00024
Ti1 0.02458 0.01562 -0.01191
Ti2 0.00433 0.01277 0.00894
Sn1 0.00139 0.00257 0.00460
Sn2 -0.01109 -0.00113 0.00269
Sn3 0.00079 -0.00113 0.00482

O15 moved by -0.01500 -0.00002 0.00000; energy -45360.812204
O1 -0.01190 0.04677 -0.02770
O2 -0.00070 -0.00102 0.00193
O3 0.00013 0.00047 -0.00014
O4 -0.00094 0.00045 0.00119
O5 0.00053 -0.00289 -0.00176
O6 -0.00154 -0.04605 0.01042
O7 0.00024 -0.00091 -0.00275
O8 -0.00072 -0.00128 0.00215
O9 -0.00026 0.00134 0.00028
O10 0.00086 0.00428 -0.00372
O11 -0.00026 -0.00128 0.00061
O12 0.00013 -0.00128 -0.00191
O13 0.00179 -0.00294 -0.00103
O14 -0.00118 -0.00001 0.00141
O15 0.14670 0.02106 -0.03124
O16 -0.00450 -0.00359 -0.00007
O17 0.00701 -0.00906 0.04307
O18 -0.00063 0.00392 0.00335
O19 0.00116 -0.00094 0.00330
O20 -0.00174 0.00214 -0.00036
O21 -0.00449 0.00235 -0.00120
O22 -0.00043 -0.00138 0.00072
O23 -0.00909 -0.00717 -0.00802
O24 -0.02397 0.00987 0.01147
O25 0.00392 0.00383 0.00477
O26 -0.00264 0.00104 0.00466
O27 -0.00036 0.00036 0.00112
O28 -0.00104 -0.00049 0.00196
S1 0.00291 -0.00127 -0.00376
S2 -0.09665 0.01790 -0.00908
S3 0.00179 0.00578 0.00150
S4 0.00075 -0.01376 -0.00101
S5 0.00575 0.00060 0.00992
S6 0.00103 0.00350 -0.00331
S7 0.00137 -0.00076 -0.00211
Ti1 -0.02191 -0.01272 0.01456
Ti2 -0.00250 -0.01204 -0.01119
Sn1 0.00003 -0.00140 -0.00294
Sn2 0.01043 -0.00271 -0.00041
Sn3 0.00095 -0.00075 -0.00467

O15 moved by -0.00135 0.01494 0.00000; energy -45360.809836
O1 -0.02522 0.03710 -0.03182
O2 0.00183 0.00590 -0.00772
O3 -0.00065 -0.00081 -0.00265
O4 -0.00019 -0.00005 -0.00134
O5 -0.00497 0.01115 0.00496
O6 0.03318 0.06557 -0.02497
O7 -0.00203 -0.00357 0.00881
O8 0.00010 0.00033 -0.00196
O9 0.00175 -0.00513 0.00214
O10 -0.00245 -0.00961 0.00980
O11 -0.00223 -0.00071 -0.00405
O12 -0.00027 0.00587 0.00392
O13 -0.01225 0.02292 -0.00957
O14 -0.00243 0.00095 -0.00157
O15 -0.00970 -0.45915 0.29171
O16 0.01134 0.01352 -0.00103
O17 0.00270 -0.01912 -0.03282
O18 -0.00259 -0.00037 -0.00275
O19 -0.00119 0.00180 -0.00787
O20 -0.00015 -0.00500 0.00265
O21 0.00273 -0.00385 0.00908
O22 0.00133 -0.00130 -0.00493
O23 0.01137 0.01245 0.01868
O24 0.00326 -0.01854 -0.00184
O25 -0.00753 -0.01108 -0.02840
O26 0.00128 -0.00014 -0.00288
O27 -0.00020 0.00292 -0.00142
O28 0.00042 0.00259 -0.00255
S1 0.00235 0.00081 0.00451
S2 -0.00763 0.35363 -0.19225
S3 0.00919 -0.02592 0.00501
S4 0.00101 0.02421 -0.00562
S5 -0.00053 -0.00513 -0.02995
S6 0.00054 -0.00005 0.01292
S7 -0.00042 -0.00551 0.00281
Ti1 -0.00436 0.01072 0.00681
Ti2 0.00412 0.02242 0.00808
Sn1 0.00270 0.00997 0.00980
Sn2 -0.00494 -0.02761 -0.01188
Sn3 0.00075 -0.00217 0.01018

O15 moved by 0.00135 -0.01494 0.00000; energy -45360.809714
O1 0.02297 -0.03543 0.03291
O2 -0.00144 -0.00550 0.00712
O3 0.00038 0.00013 0.00085
O4 -0.00143 0.00007 0.00201
O5 0.00578 -0.01317 -0.00744
O6 -0.03401 -0.06652 0.02523
O7 0.00103 0.00122 -0.00694
O8 -0.00066 -0.00064 0.00387
O9 -0.00267 0.00508 -0.00286
O10 0.00328 0.01189 -0.01385
O11 0.00065 -0.00079 0.00231
O12 0.00149 -0.00899 -0.00425
O13 0.01009 -0.02341 0.00771
O14 -0.00044 -0.00095 0.00239
O15 0.00943 0.48759 -0.31840
O16 -0.01230 -0.01284 0.00016
O17 -0.00271 0.01738 0.03143
O18 -0.00034 0.00446 0.00447
O19 0.00097 -0.00081 0.00584
O20 0.00158 0.00413 -0.00331
O21 -0.00366 0.00225 -0.00878
O22 -0.00138 -0.00100 0.00317
O23 -0.01140 -0.01147 -0.01855
O24 -0.00252 0.01908 0.00034
O25 0.00565 0.00878 0.02325
O26 -0.00309 0.00158 0.00594
O27 0.00043 -0.00117 0.00326
O28 -0.00232 -0.00280 0.00463
S1 0.00315 -0.00016 -0.00592
S2 0.00915 -0.37967 0.22051
S3 -0.00693 0.02741 -0.00137
S4 -0.00314 -0.02589 0.00939
S5 0.00114 0.00917 0.02863
S6 0.00096 0.00233 -0.00963
S7 0.00247 0.00222 -0.00521
Ti1 0.00799 -0.00745 -0.00456
Ti2 -0.00231 -0.02180 -0.01036
Sn1 -0.00127 -0.00870 -0.00827
Sn2 0.00450 0.02410 0.01437
Sn3 0.00099 0.00028 -0.01007

O15 moved by -0.00144 -0.00367 0.01447; energy -45360.809309
O1 0.02401 -0.04234 0.00567
O2 -0.00269 -0.00629 0.00950
O3 0.00091 0.00224 0.00239
O4 -0.00161 0.00142 0.00401
O5 0.00551 -0.01299 -0.00764
O6 -0.01133 -0.03374 -0.00502
O7 0.00584 0.00708 -0.00332
O8 -0.00191 -0.00370 0.00611
O9 -0.00009 0.00563 0.00133
O10 0.00343 0.01518 -0.01516
O11 0.00121 -0.00231 0.00469
O12 0.00024 -0.00358 -0.00497
O13 0.01063 -0.02298 0.00465
O14 -0.00012 -0.00051 0.00446
O15 0.05016 0.43309 -0.44326
O16 -0.01622 -0.01635 -0.00046
O17 -0.01472 -0.02058 0.09027
O18 0.00092 0.00847 0.01012
O19 0.00288 -0.00409 0.01297
O20 0.00116 0.00675 0.00152
O21 -0.00764 0.00649 -0.00734
O22 -0.00166 -0.00182 0.00574
O23 -0.00882 -0.00701 -0.02467
O24 -0.01813 0.02322 0.01390
O25 0.00309 0.00259 0.03250
O26 -0.00684 0.00202 0.01342
O27 -0.00006 -0.00226 0.00247
O28 -0.00188 -0.00245 0.00329
S1 0.00307 -0.00463 -0.01285
S2 -0.01678 -0.30323 0.31345
S3 -0.00347 0.02920 -0.00136
S4 -0.00514 -0.03891 -0.00096
S5 0.00354 -0.00327 0.03383
S6 0.00137 0.00799 -0.01793
S7 0.00202 0.00255 -0.00534
Ti1 0.00343 0.00489 0.02206
Ti2 -0.00395 -0.03643 -0.03175
Sn1 -0.00143 -0.00787 -0.01704
Sn2 -0.00016 0.01818 0.01971
Sn3 0.00127 0.00036 -0.01897

O15 moved by 0.00144 0.00367 -0.01447; energy -45360.809436
O1 -0.02685 0.04423 -0.00623
O2 0.00307 0.00674 -0.01012
O3 -0.00119 -0.00291 -0.00422
O4 0.00000 -0.00139 -0.00335
O5 -0.00478 0.01114 0.00527
O6 0.01252 0.03619 0.00393
O7 -0.00679 -0.00938 0.00511
O8 0.00134 0.00336 -0.00422
O9 -0.00083 -0.00576 -0.00203
O10 -0.00267 -0.01317 0.01134
O11 -0.00280 0.00080 -0.00643
O12 0.00096 0.00052 0.00461
O13 -0.01300 0.02268 -0.00644
O14 -0.00276 0.00053 -0.00366
O15 -0.05298 -0.40170 0.42159
O16 0.01542 0.01715 -0.00044
O17 0.01353 0.01703 -0.08787
O18 -0.00383 -0.00437 -0.00843
O19 -0.00307 0.00508 -0.01500
O20 0.00029 -0.00779 -0.00219
O21 0.00665 -0.00802 0.00744
O22 0.00162 -0.00047 -0.00752
O23 0.00851 0.00774 0.02475
O24 0.01963 -0.02325 -0.01578
O25 -0.00495 -0.00464 -0.03839
O26 0.00500 -0.00056 -0.01035
O27 0.00029 0.00402 -0.00069
O28 0.00001 0.00228 -0.00131
S1 0.00244 0.00525 0.01150
S2 0.01918 0.27147 -0.28879
S3 0.00591 -0.02806 0.00497
S4 0.00308 0.03801 0.00474
S5 -0.00283 0.00728 -0.03491
S6 0.00012 -0.00566 0.02128
S7 0.00000 -0.00584 0.00305
Ti1 0.00133 0.00003 -0.02112
Ti2 0.00566 0.03651 0.02952
Sn1 0.00290 0.00927 0.01872
Sn2 -0.00055 -0.02205 -0.01745
Sn3 0.00048 -0.00229 0.01911

O16 moved by 0.01500 0.00002 0.00000; energy -45360.810326
O1 -0.00355 0.00458 -0.00104
O2 0.04507 0.04676 -0.02788
O3 0.00095 0.00219 -0.00134
O4 0.00176 0.00247 -0.00319
O5 -0.00458 0.00429 0.00624
O6 0.00212 0.00503 -0.00055
O7 0.00075 -0.00087 -0.00147
O8 -0.00169 -0.00251 0.00152
O9 -0.00037 0.00253 0.00080
O10 0.00144 0.00780 -0.00397
O11 -0.00386 -0.00415 -0.00311
O12 0.00085 -0.00303 -0.00137
O13 0.08878 -0.00241 0.03133
O14 -0.00412 0.00247 -0.00279
O15 0.00369 0.01109 -0.01222
O16 -0.39941 -0.28226 -0.06424
O17 0.00046 -0.00114 -0.00465
O18 -0.00168 0.00129 -0.00191
O19 -0.00064 0.00016 -0.00175
O20 0.00005 0.00292 0.00057
O21 -0.00177 -0.00116 -0.00099
O22 0.00317 -0.00398 -0.00073
O23 -0.00178 -0.00270 -0.01081
O24 -0.00289 0.01461 0.00106
O25 0.01867 0.00953 0.01034
O26 0.00052 0.00023 -0.00091
O27 0.00014 0.00106 0.00126
O28 -0.00123 -0.00004 0.00147
S1 0.00081 -0.00333 0.00459
S2 0.00233 -0.00925 0.00723
S3 0.26506 0.19598 0.04301
S4 -0.00088 -0.01741 -0.00272
S5 0.00116 0.00506 0.00400
S6 0.00428 0.00399 0.00197
S7 0.00138 -0.00174 -0.00157
Ti1 -0.01622 0.01941 0.01095
Ti2 -0.00017 0.00263 0.00358
Sn1 -0.00066 -0.00431 -0.00617
Sn2 0.00146 -0.00910 -0.00063
Sn3 0.00063 0.00329 0.02612

O16 moved by -0.01500 -0.00002 0.00000; energy -45360.810443
O1 0.00042 -0.00242 0.00096
O2 -0.04397 -0.04488 0.02654
O3 -0.00123 -0.00290 -0.00047
O4 -0.00338 -0.00246 0.00387
O5 0.00464 -0.00718 -0.00930
O6 -0.00149 -0.00333 0.00004
O7 -0.00170 -0.00137 0.00331
O8 0.00116 0.00225 0.00040
O9 -0.00061 -0.00265 -0.00163
O10 -0.00063 -0.00574 0.00002
O11 0.00231 0.00267 0.00151
O12 0.00037 -0.00006 0.00102
O13 -0.08957 0.00240 -0.03168
O14 0.00127 -0.00251 0.00365
O15 -0.00427 -0.01341 0.01363
O16 0.37830 0.26124 0.05373
O17 -0.00062 -0.00116 0.00381
O18 -0.00124 0.00280 0.00366
O19 0.00046 0.00081 -0.00018
O20 0.00142 -0.00395 -0.00133
O21 0.00086 -0.00043 0.00124
O22 -0.00322 0.00171 -0.00098
O23 0.00167 0.00366 0.01064
O24 0.00412 -0.01439 -0.00307
O25 -0.02103 -0.01196 -0.01572
O26 -0.00236 0.00120 0.00404
O27 0.00009 0.00067 0.00055
O28 -0.00067 -0.00018 0.00058
S1 0.00466 0.00404 -0.00606
S2 -0.00009 0.01281 -0.00660
S3 -0.24199 -0.17237 -0.03068
S4 -0.00120 0.01651 0.00675
S5 -0.00052 -0.00121 -0.00519
S6 -0.00288 -0.00180 0.00113
S7 0.00066 -0.00153 -0.00080
Ti1 0.01717 -0.01887 -0.00619
Ti2 0.00195 -0.00217 -0.00609
Sn1 0.00213 0.00554 0.00790
Sn2 -0.00217 0.00567 0.00312
Sn3 0.00119 -0.00505 -0.02616

O16 moved by -0.00135 0.01494 0.00000; energy -45360.810891
O1 -0.00449 0.00664 -0.00124
O2 0.04202 0.01539 -0.02098
O3 0.00081 0.00242 -0.00118
O4 0.00110 0.00239 -0.00268
O5 0.04093 0.04733 0.03605
O6 0.00300 0.00744 -0.00012
O7 0.00050 -0.00069 -0.00153
O8 -0.00133 -0.00298 0.00176
O9 -0.00038 0.00389 0.00123
O10 0.00201 0.01345 -0.00562
O11 -0.00258 -0.00437 -0.00084
O12 0.00064 -0.00442 -0.00207
O13 0.00782 -0.03075 -0.00021
O14 -0.00370 0.00251 -0.00309
O15 0.00329 0.01140 -0.01173
O16 -0.24341 -0.34697 -0.06261
O17 0.00032 -0.00021 -0.00334
O18 -0.00182 0.00144 -0.00184
O19 0.00011 -0.00014 -0.00148
O20 -0.00077 0.00471 0.00065
O21 -0.00174 -0.00094 -0.00169
O22 0.00285 -0.00525 -0.00330
O23 -0.00101 -0.00518 -0.01249
O24 -0.00069 0.03107 0.00121
O25 0.00809 0.00815 0.00748
O26 0.00033 0.00025 -0.00077
O27 0.00024 0.00109 0.00178
O28 -0.00148 -0.00015 0.00208
S1 0.00202 -0.00427 0.00495
S2 0.00156 -0.01248 0.00769
S3 0.14329 0.27520 0.05104
S4 0.00075 -0.02938 -0.00603
S5 0.00198 0.00527 0.00669
S6 0.00025 0.00569 0.00209
S7 0.00157 -0.00153 -0.00214
Ti1 -0.00764 0.01853 0.00793
Ti2 -0.00009 0.00175 0.00339
Sn1 -0.00010 -0.00563 -0.00738
Sn2 0.00453 -0.01417 -0.00400
Sn3 0.00128 0.00352 0.02231

O16 moved by 0.00135 -0.01494 0.00000; energy -45360.810932
O1 0.00131 -0.00438 0.00115
O2 -0.04079 -0.01504 0.02008
O3 -0.00109 -0.00313 -0.00062
O4 -0.00274 -0.00239 0.00337
O5 -0.03900 -0.04723 -0.03682
O6 -0.00231 -0.00561 -0.00039
O7 -0.00144 -0.00156 0.00335
O8 0.00079 0.00271 0.00017
O9 -0.00062 -0.00397 -0.00209
O10 -0.00119 -0.01140 0.00162
O11 0.00102 0.00291 -0.00084
O12 0.00057 0.00131 0.00171
O13 -0.01062 0.02978 -0.00186
O14 0.00085 -0.00254 0.00395
O15 -0.00376 -0.01346 0.01289
O16 0.22634 0.33600 0.05501
O17 -0.00047 -0.00205 0.00248
O18 -0.00110 0.00265 0.00359
O19 -0.00031 0.00112 -0.00047
O20 0.00225 -0.00568 -0.00142
O21 0.00080 -0.00065 0.00190
O22 -0.00290 0.00298 0.00161
O23 0.00076 0.00618 0.01220
O24 0.00170 -0.03129 -0.00309
O25 -0.01004 -0.01034 -0.01246
O26 -0.00216 0.00120 0.00388
O27 -0.00001 0.00065 0.00004
O28 -0.00042 -0.00006 -0.00001
S1 0.00348 0.00496 -0.00641
S2 0.00068 0.01576 -0.00695
S3 -0.12519 -0.26271 -0.04197
S4 -0.00290 0.02833 0.01020
S5 -0.00137 -0.00132 -0.00774
S6 0.00123 -0.00348 0.00106
S7 0.00048 -0.00174 -0.00025
Ti1 0.00941 -0.01718 -0.00398
Ti2 0.00188 -0.00131 -0.00585
Sn1 0.00152 0.00679 0.00903
Sn2 -0.00513 0.01058 0.00635
Sn3 0.00049 -0.00537 -0.02240

O16 moved by -0.00144 -0.00367 0.01447; energy -45360.812098
O1 -0.00113 -0.00008 0.00088
O2 -0.04966 -0.03884 0.00650
O3 -0.00068 -0.00254 0.00023
O4 -0.00279 -0.00220 0.00384
O5 0.00675 0.01313 -0.02007
O6 -0.00021 -0.00027 0.00027
O7 -0.00484 -0.00448 0.00828
O8 0.00123 0.00343 0.00166
O9 -0.00149 -0.00124 -0.00350
O10 0.00003 -0.00233 -0.00269
O11 0.00143 0.00197 0.00693
O12 0.00091 0.00101 0.00331
O13 0.01359 0.01368 -0.01068
O14 0.00105 -0.00317 0.00441
O15 -0.00194 -0.00617 0.00494
O16 0.04786 0.05565 -0.14728
O17 -0.00053 -0.00056 0.00300
O18 -0.00086 0.00346 0.00557
O19 0.00107 -0.00099 0.00451
O20 0.00216 -0.00205 -0.00267
O21 0.00372 -0.00240 0.00505
O22 -0.00011 0.00196 0.00542
O23 -0.00089 0.00077 0.03506
O24 0.00225 -0.01386 -0.00472
O25 -0.00794 -0.00425 -0.01824
O26 -0.00393 0.00022 0.00796
O27 -0.00006 0.00111 0.00139
O28 -0.00109 -0.00009 0.00160
S1 0.00309 0.00424 -0.00901
S2 0.00184 0.00655 -0.00496
S3 0.00891 -0.01357 0.12461
S4 -0.00244 0.00893 0.01016
S5 -0.00379 -0.00064 -0.01664
S6 -0.00262 -0.00521 -0.00923
S7 0.00095 -0.00235 -0.00257
Ti1 -0.01630 -0.01341 0.03702
Ti2 0.00297 0.00199 -0.01355
Sn1 0.00181 0.00137 0.00687
Sn2 -0.00048 -0.00074 0.00126
Sn3 0.00215 0.00199 -0.02489

O16 moved by 0.00144 0.00367 -0.01447; energy -45360.812111
O1 -0.00202 0.00227 -0.00099
O2 0.05116 0.04004 -0.00712
O3 0.00040 0.00185 -0.00203
O4 0.00114 0.00221 -0.00314
O5 -0.00631 -0.01536 0.01729
O6 0.00086 0.00200 -0.00080
O7 0.00380 0.00216 -0.00629
O8 -0.00179 -0.00374 0.00027
O9 0.00051 0.00114 0.00269
O10 0.00078 0.00439 -0.00128
O11 -0.00299 -0.00348 -0.00878
O12 0.00031 -0.00402 -0.00360
O13 -0.01602 -0.01426 0.00869
O14 -0.00390 0.00316 -0.00355
O15 0.00144 0.00404 -0.00375
O16 -0.04570 -0.05185 0.14760
O17 0.00039 -0.00177 -0.00393
O18 -0.00206 0.00066 -0.00379
O19 -0.00128 0.00196 -0.00647
O20 -0.00070 0.00106 0.00193
O21 -0.00460 0.00081 -0.00478
O22 -0.00001 -0.00424 -0.00718
O23 0.00053 0.00012 -0.03388
O24 -0.00119 0.01402 0.00274
O25 0.00608 0.00222 0.01325
O26 0.00209 0.00123 -0.00483
O27 0.00028 0.00063 0.00041
O28 -0.00080 -0.00012 0.00044
S1 0.00242 -0.00359 0.00752
S2 0.00038 -0.00308 0.00577
S3 -0.00869 0.01265 -0.12254
S4 0.00031 -0.00992 -0.00614
S5 0.00432 0.00441 0.01537
S6 0.00415 0.00749 0.01241
S7 0.00109 -0.00093 0.00019
Ti1 0.01778 0.01413 -0.03349
Ti2 -0.00113 -0.00150 0.01105
Sn1 -0.00039 -0.00018 -0.00527
Sn2 -0.00023 -0.00271 0.00126
Sn3 -0.00043 -0.00390 0.02475

O17 moved by 0.01500 0.00002 0.00000; energy -45360.811639
O1 0.04915 -0.03689 -0.04474
O2 0.00092 0.00063 -0.00287
O3 -0.00026 -0.00184 -0.00223
O4 -0.00040 -0.00035 -0.00081
O5 0.00132 -0.00203 -0.00254
O6 -0.01206 0.01795 0.01683
O7 0.01246 0.00902 0.00018
O8 0.00004 0.00055 0.00027
O9 -0.00115 0.00030 -0.00231
O10 0.00141 0.00150 -0.00515
O11 -0.00055 -0.00042 -0.00137
O12 0.00319 -0.00219 0.00068
O13 -0.00138 0.00011 -0.00130
O14 -0.00190 0.00028 -0.00125
O15 -0.00734 0.00110 -0.01432
O16 -0.00004 0.00070 -0.00074
O17 -0.22236 0.04171 0.18319
O18 -0.00444 -0.00301 -0.00625
O19 0.00027 0.00149 0.00319
O20 0.00167 -0.00030 -0.00167
O21 0.00811 -0.01575 0.00188
O22 -0.00053 -0.00066 -0.00119
O23 0.00237 0.00129 0.00340
O24 0.00057 0.00072 -0.00207
O25 -0.00097 -0.00104 -0.00464
O26 -0.00131 -0.00274 -0.00228
O27 0.00053 0.00429 0.00072
O28 -0.00166 -0.00016 0.00245
S1 0.00166 0.00226 0.00537
S2 0.17405 -0.05160 -0.16429
S3 0.00050 0.00096 0.00423
S4 -0.00283 -0.00194 0.00658
S5 -0.01514 0.00448 -0.00261
S6 0.00088 0.00080 0.00401
S7 0.00236 -0.00332 -0.00225
Ti1 -0.00297 -0.00466 0.00389
Ti2 0.02296 0.03133 0.01997
Sn1 0.00101 0.00063 0.00377
Sn2 -0.00899 0.00880 0.00163
Sn3 0.00086 -0.00200 0.00468

O17 moved by -0.01500 -0.00002 0.00000; energy -45360.811652
O1 -0.05024 0.03759 0.04307
O2 -0.00057 -0.00027 0.00232
O3 -0.00002 0.00117 0.00045
O4 -0.00123 0.00036 0.00149
O5 -0.00047 -0.00006 0.00001
O6 0.01269 -0.01601 -0.01712
O7 -0.01327 -0.01101 0.00174
O8 -0.00060 -0.00085 0.00166
O9 0.00016 -0.00036 0.00149
O10 -0.00056 0.00069 0.00107
O11 -0.00103 -0.00108 -0.00035
O12 -0.00196 -0.00089 -0.00101
O13 -0.00070 -0.00092 -0.00045
O14 -0.00096 -0.00029 0.00209
O15 0.00656 -0.00300 0.01528
O16 -0.00111 -0.00019 -0.00012
O17 0.22003 -0.04004 -0.17443
O18 0.00154 0.00718 0.00808
O19 -0.00047 -0.00051 -0.00510
O20 -0.00020 -0.00065 0.00093
O21 -0.00892 0.01416 -0.00162
O22 0.00047 -0.00163 -0.00053
O23 -0.00262 -0.00038 -0.00339
O24 0.00043 -0.00029 0.00016
O25 -0.00073 -0.00094 -0.00008
O26 -0.00045 0.00426 0.00534
O27 -0.00030 -0.00258 0.00112
O28 -0.00023 -0.00005 -0.00040
S1 0.00388 -0.00160 -0.00684
S2 -0.17079 0.05223 0.15694
S3 0.00179 0.00062 -0.00056
S4 0.00067 0.00067 -0.00255
S5 0.01571 -0.00058 0.00138
S6 0.00061 0.00147 -0.00077
S7 -0.00033 0.00005 -0.00013
Ti1 0.00569 0.00678 -0.00043
Ti2 -0.02191 -0.03141 -0.02275
Sn1 0.00040 0.00048 -0.00225
Sn2 0.00820 -0.01225 0.00089
Sn3 0.00086 0.00012 -0.00461

O17 moved by -0.00135 0.01494 0.00000; energy -45360.811347
O1 -0.04262 0.00759 0.03141
O2 -0.00187 -0.00029 0.00652
O3 0.00072 0.00493 0.00171
O4 -0.00102 0.00261 0.00417
O5 -0.00176 0.00408 0.00274
O6 0.00184 0.03429 0.06411
O7 0.01233 0.00912 -0.00538
O8 -0.00203 -0.00506 0.00214
O9 0.00220 -0.00174 0.00534
O10 -0.00099 -0.00273 0.00579
O11 -0.00149 -0.00357 0.00154
O12 -0.00468 0.01068 -0.00295
O13 -0.00133 0.00024 -0.00028
O14 -0.00061 0.00047 0.00455
O15 0.00809 -0.01897 -0.02080
O16 -0.00064 0.00111 0.00047
O17 0.05980 -0.25602 -0.20261
O18 0.00428 0.01451 0.01704
O19 0.00255 -0.00773 0.00542
O20 -0.00108 -0.00296 0.00542
O21 -0.02189 0.03428 -0.00583
O22 0.00112 -0.00348 0.00103
O23 -0.00436 0.00051 -0.01302
O24 0.00236 -0.00447 0.00093
O25 -0.00040 -0.00122 -0.00088
O26 -0.01344 -0.00088 0.01978
O27 0.00014 0.00607 -0.00339
O28 -0.00017 0.00328 -0.00147
S1 0.00326 -0.00917 -0.01569
S2 -0.03919 0.14531 0.07589
S3 0.00449 -0.00446 -0.00564
S4 -0.00061 0.00832 -0.01171
S5 0.02249 -0.01553 0.02186
S6 0.00201 0.01053 -0.00405
S7 0.00116 -0.00886 0.00218
Ti1 0.00247 0.00845 0.00330
Ti2 0.01257 0.06567 0.03273
Sn1 0.00075 0.00270 -0.00559
Sn2 -0.00600 -0.02882 0.00023
Sn3 0.00158 0.00118 -0.01700

O17 moved by 0.00135 -0.01494 0.00000; energy -45360.811403
O1 0.03988 -0.00477 -0.03169
O2 0.00217 0.00061 -0.00688
O3 -0.00096 -0.00549 -0.00346
O4 -0.00060 -0.00251 -0.00341
O5 0.00257 -0.00611 -0.00520
O6 -0.00141 -0.03295 -0.06630
O7 -0.01305 -0.01130 0.00713
O8 0.00143 0.00464 -0.00017
O9 -0.00314 0.00168 -0.00604
O10 0.00178 0.00491 -0.00974
O11 -0.00011 0.00200 -0.00320
O12 0.00571 -0.01354 0.00252
O13 -0.00071 -0.00111 -0.00143
O14 -0.00224 -0.00046 -0.00362
O15 -0.00900 0.01647 0.02265
O16 -0.00056 -0.00065 -0.00130
O17 -0.06237 0.24931 0.20221
O18 -0.00706 -0.01012 -0.01499
O19 -0.00273 0.00855 -0.00732
O20 0.00251 0.00202 -0.00606
O21 0.02008 -0.03455 0.00578
O22 -0.00114 0.00112 -0.00269
O23 0.00399 0.00035 0.01265
O24 -0.00138 0.00494 -0.00274
O25 -0.00128 -0.00075 -0.00369
O26 0.01116 0.00230 -0.01614
O27 0.00002 -0.00433 0.00519
O28 -0.00173 -0.00346 0.00349
S1 0.00223 0.00958 0.01397
S2 0.04325 -0.14175 -0.07859
S3 -0.00215 0.00606 0.00913
S4 -0.00149 -0.00962 0.01547
S5 -0.02119 0.01927 -0.02245
S6 -0.00049 -0.00805 0.00710
S7 0.00092 0.00549 -0.00453
Ti1 0.00051 -0.00592 -0.00006
Ti2 -0.00963 -0.06206 -0.03125
Sn1 0.00064 -0.00159 0.00692
Sn2 0.00539 0.02484 0.00221
Sn3 0.00018 -0.00300 0.01655

O17 moved by -0.00144 -0.00367 0.01447; energy -45360.809912
O1 -0.02320 0.01815 0.00238
O2 -0.00348 -0.00237 0.01207
O3 0.00078 0.00520 0.00263
O4 -0.00125 0.00280 0.00480
O5 -0.00091 0.00137 0.00228
O6 -0.00199 0.03974 0.02903
O7 0.00351 0.00278 -0.01044
O8 -0.00301 -0.00766 0.00588
O9 0.00297 -0.00018 0.00752
O10 -0.00064 0.00086 0.00261
O11 0.00224 -0.00418 0.00674
O12 -0.00195 0.00421 -0.00476
O13 0.00181 -0.00469 0.00197
O14 -0.00037 0.00058 0.00589
O15 -0.04260 -0.03120 0.08180
O16 -0.00466 -0.00316 0.00164
O17 0.17465 -0.11855 -0.47601
O18 0.00604 0.01723 0.02002
O19 0.01098 -0.00755 0.03036
O20 -0.00180 -0.00098 0.00702
O21 -0.01336 0.00859 -0.01598
O22 -0.00209 -0.00217 0.00622
O23 -0.00523 -0.00268 -0.01635
O24 -0.00173 0.00237 0.00517
O25 0.00176 0.00071 0.00939
O26 -0.00954 0.00424 0.01988
O27 -0.00098 -0.00394 -0.00112
O28 0.00040 0.00028 -0.00332
S1 0.00465 -0.01004 -0.01811
S2 -0.12075 0.07479 0.33125
S3 0.00432 0.00396 -0.01051
S4 -0.00079 -0.00350 -0.01568
S5 0.01311 -0.00810 0.02404
S6 0.00278 0.01809 -0.02251
S7 -0.00054 0.00119 0.00201
Ti1 0.01860 0.02812 -0.01543
Ti2 -0.00455 -0.00172 0.01692
Sn1 0.00026 0.00138 -0.01399
Sn2 -0.00494 -0.02187 0.00770
Sn3 0.00151 -0.00209 -0.02300

O17 moved by 0.00144 0.00367 -0.01447; energy -45360.809765
O1 0.01994 -0.01596 -0.00195
O2 0.00384 0.00276 -0.01262
O3 -0.00105 -0.00585 -0.00443
O4 -0.00037 -0.00277 -0.00414
O5 0.00171 -0.00340 -0.00476
O6 0.00267 -0.03915 -0.03007
O7 -0.00470 -0.00529 0.01237
O8 0.00244 0.00732 -0.00397
O9 -0.00396 0.00009 -0.00834
O10 0.00144 0.00126 -0.00656
O11 -0.00379 0.00265 -0.00843
O12 0.00320 -0.00736 0.00447
O13 -0.00395 0.00396 -0.00372
O14 -0.00250 -0.00057 -0.00505
O15 0.04381 0.03046 -0.08447
O16 0.00361 0.00375 -0.00250
O17 -0.19398 0.12842 0.50795
O18 -0.00890 -0.01303 -0.01816
O19 -0.01091 0.00852 -0.03194
O20 0.00327 0.00001 -0.00775
O21 0.01251 -0.01047 0.01613
O22 0.00203 -0.00014 -0.00795
O23 0.00505 0.00362 0.01656
O24 0.00281 -0.00205 -0.00711
O25 -0.00351 -0.00273 -0.01426
O26 0.00770 -0.00269 -0.01663
O27 0.00118 0.00568 0.00293
O28 -0.00229 -0.00048 0.00536
S1 0.00088 0.01065 0.01669
S2 0.14057 -0.08433 -0.36111
S3 -0.00202 -0.00252 0.01414
S4 -0.00130 0.00242 0.01969
S5 -0.01259 0.01215 -0.02564
S6 -0.00124 -0.01572 0.02576
S7 0.00260 -0.00451 -0.00433
Ti1 -0.01624 -0.02635 0.01908
Ti2 0.00633 0.00346 -0.01851
Sn1 0.00115 -0.00022 0.01559
Sn2 0.00438 0.01818 -0.00540
Sn3 0.00021 0.00020 0.02307

O18 moved by 0.01500 0.00002 0.00000; energy -45360.812208
O1 -0.00287 0.00196 0.00071
O2 0.00119 -0.00065 0.00150
O3 -0.01705 0.02013 0.01501
O4 0.00860 -0.00991 -0.04531
O5 0.00033 -0.00100 -0.00056
O6 0.00075 0.00258 0.00163
O7 -0.00071 -0.00556 -0.00598
O8 -0.00030 0.00067 0.00097
O9 -0.00062 -0.00029 0.00112
O10 0.00020 0.00067 -0.00099
O11 -0.00073 -0.00109 -0.00187
O12 0.00319 -0.00308 -0.00429
O13 -0.00064 -0.00097 -0.00007
O14 0.00571 -0.00239 0.05134
O15 -0.00104 -0.00218 0.00257
O16 -0.00079 -0.00012 0.00007
O17 -0.00308 0.00425 0.00833
O18 -0.14444 -0.05154 -0.02418
O19 -0.00187 -0.00172 -0.00291
O20 0.00038 -0.00017 0.00047
O21 0.00688 -0.00210 0.00657
O22 -0.00177 -0.00040 -0.00121
O23 0.00146 -0.00025 0.00152
O24 0.00031 0.00074 -0.00019
O25 -0.00034 -0.00032 -0.00087
O26 0.02794 0.02003 -0.00109
O27 0.00040 0.00115 0.00060
O28 -0.00074 0.00003 0.00037
S1 0.10028 0.00177 -0.00959
S2 0.00515 0.00133 -0.00623
S3 0.00145 0.00215 -0.00101
S4 -0.00049 -0.00101 -0.00048
S5 -0.00843 0.00750 -0.00170
S6 0.00123 0.00019 0.00219
S7 0.00010 -0.00205 0.00003
Ti1 0.00143 0.00154 -0.00101
Ti2 0.03756 0.02311 0.00893
Sn1 -0.00049 -0.00055 -0.00105
Sn2 -0.00054 -0.00316 0.00060
Sn3 -0.01762 0.00074 0.00607

O18 moved by -0.01500 -0.00002 0.00000; energy -45360.812248
O1 -0.00030 0.00029 -0.00085
O2 -0.00083 0.00105 -0.00211
O3 0.01649 -0.02063 -0.01704
O4 -0.01041 0.01014 0.04689
O5 0.00051 -0.00109 -0.00198
O6 -0.00007 -0.00077 -0.00218
O7 -0.00022 0.00326 0.00776
O8 -0.00028 -0.00103 0.00099
O9 -0.00038 0.00022 -0.00200
O10 0.00063 0.00154 -0.00308
O11 -0.00087 -0.00043 0.00020
O12 -0.00197 0.00007 0.00387
O13 -0.00146 0.00018 -0.00171
O14 -0.00883 0.00225 -0.04979
O15 0.00064 0.00023 -0.00160
O16 -0.00034 0.00065 -0.00095
O17 0.00295 -0.00664 -0.00938
O18 0.14221 0.05918 0.02984
O19 0.00166 0.00270 0.00103
O20 0.00109 -0.00078 -0.00124
O21 -0.00790 0.00052 -0.00646
O22 0.00171 -0.00188 -0.00047
O23 -0.00174 0.00116 -0.00162
O24 0.00072 -0.00034 -0.00176
O25 -0.00140 -0.00170 -0.00393
O26 -0.03055 -0.01955 0.00443
O27 -0.00019 0.00058 0.00123
O28 -0.00116 -0.00024 0.00170
S1 -0.09418 -0.00299 0.00393
S2 -0.00294 0.00199 0.00719
S3 0.00081 -0.00062 0.00476
S4 -0.00162 -0.00021 0.00461
S5 0.00909 -0.00369 0.00059
S6 0.00030 0.00217 0.00091
S7 0.00195 -0.00123 -0.00246
Ti1 0.00127 0.00055 0.00460
Ti2 -0.03553 -0.02327 -0.01210
Sn1 0.00193 0.00174 0.00263
Sn2 -0.00011 -0.00045 0.00188
Sn3 0.01935 -0.00291 -0.00635

O18 moved by -0.00135 0.01494 0.00000; energy -45360.811192
O1 -0.00423 0.00368 0.00236
O2 -0.00117 -0.00227 0.00438
O3 0.01247 0.05062 0.07257
O4 -0.01393 -0.02313 0.01797
O5 -0.00001 -0.00100 0.00013
O6 0.00181 0.00473 0.00363
O7 -0.01128 -0.00294 0.02092
O8 0.00247 0.00932 -0.00516
O9 0.00069 0.00068 0.00631
O10 -0.00002 -0.00062 0.00211
O11 -0.00236 0.00133 -0.00574
O12 0.00406 -0.00894 -0.00395
O13 -0.00054 -0.00120 0.00110
O14 -0.00086 -0.02694 -0.00863
O15 -0.00200 -0.00344 0.00606
O16 -0.00128 -0.00036 0.00071
O17 -0.00486 0.01008 0.01668
O18 -0.04252 -0.28878 -0.28430
O19 -0.00213 0.03071 -0.01561
O20 0.00022 -0.00035 0.00200
O21 0.00779 -0.00905 0.00723
O22 0.00139 -0.00182 -0.00601
O23 0.00161 -0.00173 0.00841
O24 -0.00016 0.00307 0.00245
O25 0.00205 0.00386 0.00535
O26 0.01966 0.00691 -0.01114
O27 -0.00017 0.00298 -0.00110
O28 -0.00108 0.00086 -0.00140
S1 0.00691 0.20273 0.16187
S2 0.00704 -0.00161 -0.01572
S3 0.00281 0.00293 -0.00334
S4 -0.00172 -0.00171 -0.00934
S5 -0.00345 0.02283 -0.01155
S6 0.00035 -0.01605 0.02892
S7 0.00185 -0.00466 0.00438
Ti1 0.00040 -0.00082 -0.00848
Ti2 0.02467 0.03300 0.00509
Sn1 -0.00424 -0.00799 -0.00618
Sn2 -0.00075 -0.00412 -0.00080
Sn3 0.00053 0.01922 0.01783

O18 moved by 0.00135 -0.01494 0.00000; energy -45360.811130
O1 0.00109 -0.00146 -0.00252
O2 0.00154 0.00272 -0.00505
O3 -0.01192 -0.04886 -0.07213
O4 0.01250 0.02288 -0.01760
O5 0.00085 -0.00109 -0.00269
O6 -0.00115 -0.00297 -0.00423
O7 0.01056 0.00073 -0.01939
O8 -0.00307 -0.00974 0.00721
O9 -0.00170 -0.00078 -0.00717
O10 0.00085 0.00280 -0.00617
O11 0.00082 -0.00281 0.00412
O12 -0.00289 0.00594 0.00366
O13 -0.00158 0.00044 -0.00289
O14 -0.00236 0.02705 0.00864
O15 0.00161 0.00151 -0.00513
O16 0.00018 0.00092 -0.00160
O17 0.00480 -0.01265 -0.01797
O18 0.04080 0.29234 0.27735
O19 0.00202 -0.03068 0.01394
O20 0.00125 -0.00061 -0.00276
O21 -0.00879 0.00766 -0.00706
O22 -0.00148 -0.00041 0.00440
O23 -0.00186 0.00269 -0.00851
O24 0.00119 -0.00268 -0.00440
O25 -0.00378 -0.00586 -0.01012
O26 -0.02214 -0.00539 0.01469
O27 0.00040 -0.00127 0.00295
O28 -0.00082 -0.00108 0.00348
S1 -0.00126 -0.20045 -0.15312
S2 -0.00491 0.00493 0.01685
S3 -0.00057 -0.00147 0.00716
S4 -0.00040 0.00052 0.01346
S5 0.00413 -0.01926 0.01043
S6 0.00114 0.01843 -0.02628
S7 0.00019 0.00143 -0.00681
Ti1 0.00229 0.00285 0.01208
Ti2 -0.02461 -0.03432 -0.00965
Sn1 0.00561 0.00916 0.00768
Sn2 0.00010 0.00056 0.00327
Sn3 0.00138 -0.02177 -0.01811

O18 moved by -0.00144 -0.00367 0.01447; energy -45360.809639
O1 -0.00380 0.00329 0.00244
O2 -0.00280 -0.00624 0.01323
O3 -0.00136 0.01249 -0.00229
O4 -0.02771 0.01338 0.03701
O5 -0.00095 -0.00044 0.00319
O6 0.00165 0.00420 0.00405
O7 -0.01162 0.00688 0.02576
O8 0.00043 0.00164 -0.00314
O9 0.00083 0.00143 0.00510
O10 -0.00012 -0.00092 0.00380
O11 -0.00217 -0.00226 -0.00582
O12 -0.00250 -0.00733 0.00817
O13 0.00113 -0.00333 0.00405
O14 0.03230 0.00277 0.05970
O15 -0.00209 -0.00396 0.00700
O16 -0.00306 -0.00242 0.00293
O17 -0.00547 0.01031 0.01638
O18 -0.00020 -0.20528 -0.56414
O19 -0.00207 0.00625 -0.01547
O20 -0.00058 0.00060 0.00233
O21 0.01197 -0.00240 0.01028
O22 0.00163 -0.00567 -0.00680
O23 0.00330 0.00078 0.01500
O24 -0.00065 0.00334 0.00295
O25 0.00212 0.00225 0.00526
O26 0.00820 -0.00298 -0.03314
O27 0.00149 0.00081 0.00017
O28 0.00027 -0.00047 -0.00083
S1 0.00735 0.14141 0.42722
S2 0.00639 -0.00089 -0.01561
S3 0.00606 0.00740 -0.01509
S4 0.00014 -0.00301 -0.00991
S5 -0.00357 0.01230 -0.01987
S6 0.00007 -0.00032 0.02075
S7 -0.00099 0.00069 0.00395
Ti1 -0.00057 0.00100 -0.01369
Ti2 -0.00232 -0.01604 0.01439
Sn1 -0.00143 -0.00658 -0.00343
Sn2 -0.00033 -0.00199 -0.00550
Sn3 -0.00896 0.03931 0.01965

O18 moved by 0.00144 0.00367 -0.01447; energy -45360.809769
O1 0.00062 -0.00102 -0.00254
O2 0.00314 0.00653 -0.01364
O3 0.00113 -0.01318 -0.00015
O4 0.02482 -0.01251 -0.03485
O5 0.00177 -0.00164 -0.00567
O6 -0.00095 -0.00237 -0.00457
O7 0.01084 -0.00944 -0.02429
O8 -0.00099 -0.00193 0.00500
O9 -0.00183 -0.00148 -0.00594
O10 0.00095 0.00310 -0.00780
O11 0.00053 0.00070 0.00403
O12 0.00381 0.00434 -0.00866
O13 -0.00320 0.00249 -0.00576
O14 -0.03357 -0.00264 -0.05633
O15 0.00166 0.00197 -0.00595
O16 0.00189 0.00291 -0.00376
O17 0.00534 -0.01260 -0.01738
O18 -0.00356 0.18841 0.53040
O19 0.00186 -0.00494 0.01336
O20 0.00204 -0.00152 -0.00307
O21 -0.01311 0.00083 -0.01017
O22 -0.00163 0.00330 0.00499
O23 -0.00357 0.00014 -0.01499
O24 0.00166 -0.00291 -0.00485
O25 -0.00383 -0.00425 -0.01000
O26 -0.00985 0.00472 0.03641
O27 -0.00127 0.00094 0.00166
O28 -0.00216 0.00026 0.00289
S1 -0.00158 -0.12075 -0.39553
S2 -0.00414 0.00418 0.01638
S3 -0.00373 -0.00578 0.01861
S4 -0.00224 0.00175 0.01390
S5 0.00440 -0.00844 0.01838
S6 0.00147 0.00252 -0.01713
S7 0.00303 -0.00396 -0.00634
Ti1 0.00326 0.00111 0.01714
Ti2 0.00396 0.01589 -0.01743
Sn1 0.00283 0.00763 0.00500
Sn2 -0.00031 -0.00162 0.00787
Sn3 0.01052 -0.04072 -0.01923

O19 moved by 0.01500 0.00002 0.00000; energy -45360.812242
O1 -0.00287 0.00187 0.00026
O2 0.00084 0.00086 0.00258
O3 -0.00076 -0.00098 -0.00178
O4 -0.00153 -0.00124 -0.00047
O5 0.00011 -0.00064 -0.00052
O6 0.00053 0.00218 0.00088
O7 -0.00043 0.00032 -0.00026
O8 -0.02099 0.00294 -0.00355
O9 0.00019 -0.00021 0.00058
O10 0.00003 0.00055 -0.00108
O11 0.02376 -0.00884 0.06104
O12 0.00172 -0.00271 -0.00011
O13 -0.00068 -0.00079 0.00000
O14 -0.00304 0.00172 -0.00116
O15 -0.00146 -0.00216 0.00312
O16 -0.00113 0.00042 0.00076
O17 0.00028 0.00148 0.01143
O18 -0.00320 -0.00015 -0.00184
O19 -0.14153 0.04116 -0.02307
O20 -0.00025 -0.00081 0.00119
O21 0.00791 -0.00486 0.00578
O22 -0.00620 -0.00011 -0.03207
O23 0.00152 0.00077 0.00268
O24 0.00020 0.00058 -0.00022
O25 0.00042 -0.00035 -0.00055
O26 0.03287 -0.01242 -0.00690
O27 0.00073 0.00024 0.00074
O28 -0.00046 -0.00029 0.00058
S1 0.00488 0.00175 0.00344
S2 0.00553 -0.00099 -0.00541
S3 0.00166 0.00083 -0.00150
S4 0.00023 -0.00053 0.00011
S5 -0.00684 0.00256 -0.00292
S6 0.10302 0.00584 -0.01640
S7 0.00040 -0.00108 -0.00068
Ti1 0.00119 0.00115 -0.00220
Ti2 0.02058 -0.01409 0.00382
Sn1 -0.00099 0.00260 -0.00177
Sn2 -0.00051 -0.00214 0.00059
Sn3 -0.01570 -0.01443 0.00491

O19 moved by -0.01500 -0.00002 0.00000; energy -45360.812246
O1 -0.00030 0.00036 -0.00040
O2 -0.00046 -0.00050 -0.00317
O3 0.00050 0.00035 0.00000
O4 -0.00009 0.00127 0.00119
O5 0.00073 -0.00146 -0.00202
O6 0.00015 -0.00039 -0.00144
O7 -0.00052 -0.00257 0.00212
O8 0.02053 -0.00319 0.00511
O9 -0.00120 0.00017 -0.00145
O10 0.00081 0.00166 -0.00299
O11 -0.02484 0.00710 -0.06137
O12 -0.00052 -0.00034 -0.00024
O13 -0.00141 -0.00001 -0.00177
O14 0.00017 -0.00173 0.00204
O15 0.00107 0.00024 -0.00219
O16 -0.00001 0.00010 -0.00165
O17 -0.00044 -0.00387 -0.01268
O18 0.00034 0.00424 0.00369
O19 0.14108 -0.04380 0.02562
O20 0.00175 -0.00012 -0.00199
O21 -0.00898 0.00337 -0.00569
O22 0.00648 -0.00208 0.03067
O23 -0.00180 0.00015 -0.00278
O24 0.00082 -0.00017 -0.00173
O25 -0.00215 -0.00165 -0.00427
O26 -0.03529 0.01467 0.01027
O27 -0.00050 0.00147 0.00110
O28 -0.00144 0.00007 0.00150
S1 0.00062 -0.00120 -0.00499
S2 -0.00337 0.00431 0.00648
S3 0.00062 0.00072 0.00524
S4 -0.00238 -0.00071 0.00400
S5 0.00753 0.00125 0.00183
S6 -0.10121 -0.00169 0.01476
S7 0.00164 -0.00220 -0.00176
Ti1 0.00151 0.00093 0.00585
Ti2 -0.01890 0.01542 -0.00696
Sn1 0.00232 -0.00157 0.00343
Sn2 -0.00014 -0.00145 0.00189
Sn3 0.01730 0.01279 -0.00520

O19 moved by -0.00135 0.01494 0.00000; energy -45360.811396
O1 0.00039 -0.00076 -0.00138
O2 0.00036 -0.00076 -0.00333
O3 0.00216 0.00749 0.00392
O4 -0.00193 0.00219 0.00495
O5 0.00081 -0.00154 -0.00255
O6 -0.00045 -0.00171 -0.00295
O7 0.00438 0.00634 -0.00803
O8 0.01554 0.04433 -0.07116
O9 -0.00241 0.00180 -0.00550
O10 0.00168 0.00343 -0.00593
O11 -0.01739 -0.02309 -0.02378
O12 -0.00132 0.00462 -0.00040
O13 -0.00136 -0.00040 -0.00251
O14 0.00087 -0.00101 0.00556
O15 0.00134 0.00058 -0.00399
O16 -0.00084 -0.00040 -0.00229
O17 0.00092 -0.00951 -0.01186
O18 -0.00359 0.03329 0.01459
O19 0.05665 -0.25094 0.25167
O20 0.00412 0.00122 -0.00629
O21 -0.01660 0.00957 -0.01311
O22 -0.00257 -0.02487 0.01679
O23 -0.00321 0.00021 -0.01030
O24 0.00157 -0.00197 -0.00362
O25 -0.00364 -0.00430 -0.00949
O26 -0.01881 0.00799 0.01426
O27 -0.00142 0.00247 0.00185
O28 -0.00209 0.00046 0.00263
S1 0.00113 -0.01660 -0.02688
S2 -0.00388 0.00610 0.01232
S3 0.00117 0.00086 0.00628
S4 -0.00404 -0.00049 0.01065
S5 0.01061 -0.00683 0.01016
S6 -0.01074 0.18662 -0.15343
S7 0.00149 -0.00702 -0.00546
Ti1 0.00330 0.00420 0.01426
Ti2 -0.01003 0.02192 0.00309
Sn1 -0.00617 -0.00750 0.01519
Sn2 0.00005 -0.00174 0.00299
Sn3 0.00397 0.01575 -0.01690

O19 moved by 0.00135 -0.01494 0.00000; energy -45360.811387
O1 -0.00355 0.00299 0.00125
O2 0.00006 0.00110 0.00265
O3 -0.00238 -0.00806 -0.00560
O4 0.00025 -0.00221 -0.00415
O5 0.00005 -0.00057 -0.00003
O6 0.00113 0.00350 0.00238
O7 -0.00523 -0.00845 0.00970
O8 -0.01687 -0.04658 0.07522
O9 0.00140 -0.00185 0.00466
O10 -0.00084 -0.00123 0.00188
O11 0.01556 0.02200 0.02170
O12 0.00250 -0.00761 0.00005
O13 -0.00075 -0.00038 0.00071
O14 -0.00367 0.00091 -0.00458
O15 -0.00174 -0.00251 0.00494
O16 -0.00029 0.00094 0.00137
O17 -0.00104 0.00707 0.01079
O18 0.00061 -0.02810 -0.01248
O19 -0.05409 0.25088 -0.25997
O20 -0.00264 -0.00216 0.00552
O21 0.01538 -0.01091 0.01308
O22 0.00286 0.02239 -0.01923
O23 0.00293 0.00071 0.01010
O24 -0.00055 0.00241 0.00168
O25 0.00190 0.00234 0.00466
O26 0.01634 -0.00661 -0.01069
O27 0.00162 -0.00070 -0.00002
O28 0.00017 -0.00066 -0.00056
S1 0.00436 0.01711 0.02475
S2 0.00604 -0.00277 -0.01127
S3 0.00109 0.00068 -0.00242
S4 0.00190 -0.00076 -0.00660
S5 -0.00987 0.01060 -0.01118
S6 0.01219 -0.18456 0.16396
S7 0.00059 0.00367 0.00305
Ti1 -0.00057 -0.00216 -0.01053
Ti2 0.01068 -0.02019 -0.00722
Sn1 0.00767 0.00855 -0.01366
Sn2 -0.00070 -0.00187 -0.00052
Sn3 -0.00242 -0.01694 0.01661

O19 moved by -0.00144 -0.00367 0.01447; energy -45360.807327
O1 -0.00468 0.00433 0.00490
O2 -0.00429 0.00133 0.01291
O3 -0.00182 -0.00571 -0.00710
O4 0.00130 0.00072 -0.00687
O5 -0.00160 0.00177 0.00417
O6 0.00238 0.00606 0.00547
O7 -0.00809 -0.01510 0.01443
O8 -0.00963 -0.03827 0.03915
O9 0.00263 -0.00227 0.00684
O10 -0.00136 -0.00287 0.00504
O11 0.03127 0.00011 0.04044
O12 0.00261 -0.00902 0.00055
O13 0.00100 -0.00197 0.00394
O14 -0.00488 0.00481 -0.00790
O15 -0.00460 -0.00825 0.01308
O16 -0.00120 -0.00015 0.00515
O17 0.00353 0.00701 0.03382
O18 -0.00258 -0.01978 -0.02032
O19 -0.02080 0.31731 -0.75977
O20 -0.00332 -0.00232 0.00680
O21 0.01938 -0.01401 0.01645
O22 -0.02799 0.00978 0.04863
O23 0.00398 0.00076 0.01683
O24 -0.00045 0.00153 0.00323
O25 0.00341 0.00055 0.01048
O26 0.01416 -0.00324 -0.03313
O27 0.00093 0.00196 -0.00052
O28 0.00000 0.00075 -0.00076
S1 0.00363 0.01037 0.03182
S2 0.01102 -0.00381 -0.03030
S3 0.00344 0.00175 -0.01595
S4 0.00289 0.00091 -0.01085
S5 -0.00915 0.01496 -0.01657
S6 -0.00169 -0.23834 0.60073
S7 0.00039 -0.00105 0.00528
Ti1 -0.00133 0.00250 -0.02345
Ti2 -0.01398 0.01285 -0.00348
Sn1 0.00600 0.01182 -0.01447
Sn2 -0.00011 -0.00520 -0.00617
Sn3 0.00962 -0.04259 0.02747

O19 moved by 0.00144 0.00367 -0.01447; energy -45360.807728
O1 0.00153 -0.00208 -0.00500
O2 0.00461 -0.00095 -0.01338
O3 0.00156 0.00504 0.00527
O4 -0.00289 -0.00066 0.00751
O5 0.00241 -0.00382 -0.00665
O6 -0.00168 -0.00428 -0.00601
O7 0.00725 0.01307 -0.01284
O8 0.00881 0.03673 -0.03669
O9 -0.00362 0.00220 -0.00766
O10 0.00219 0.00503 -0.00904
O11 -0.03191 -0.00180 -0.04128
O12 -0.00143 0.00603 -0.00085
O13 -0.00309 0.00117 -0.00568
O14 0.00199 -0.00478 0.00870
O15 0.00420 0.00627 -0.01206
O16 0.00006 0.00067 -0.00601
O17 -0.00387 -0.00950 -0.03531
O18 -0.00028 0.02373 0.02222
O19 0.02050 -0.28814 0.68828
O20 0.00479 0.00137 -0.00755
O21 -0.02057 0.01263 -0.01647
O22 0.02709 -0.01184 -0.04843
O23 -0.00426 0.00017 -0.01693
O24 0.00148 -0.00114 -0.00515
O25 -0.00513 -0.00257 -0.01526
O26 -0.01601 0.00421 0.03670
O27 -0.00075 -0.00014 0.00234
O28 -0.00191 -0.00094 0.00283
S1 0.00184 -0.00963 -0.03311
S2 -0.00896 0.00718 0.03118
S3 -0.00113 -0.00022 0.01955
S4 -0.00502 -0.00210 0.01488
S5 0.00995 -0.01115 0.01530
S6 0.00436 0.21207 -0.52979
S7 0.00169 -0.00235 -0.00765
Ti1 0.00403 -0.00038 0.02696
Ti2 0.01491 -0.01063 -0.00045
Sn1 -0.00453 -0.01062 0.01599
Sn2 -0.00052 0.00158 0.00853
Sn3 -0.00766 0.04057 -0.02699

O20 moved by 0.01500 0.00002 0.00000; energy -45360.808191
O1 0.00114 -0.00076 -0.00220
O2 -0.00083 -0.00055 0.00389
O3 -0.00078 -0.00038 -0.00061
O4 -0.00085 0.00003 0.00075
O5 -0.00033 -0.00079 0.00040
O6 -0.00098 -0.00158 0.00191
O7 0.00045 -0.00040 -0.00028
O8 0.00792 0.00811 -0.00348
O9 0.08573 -0.01997 0.02917
O10 0.04826 0.01319 -0.03304
O11 0.00008 0.00295 -0.00012
O12 0.00014 -0.00042 -0.00138
O13 0.00092 -0.00160 0.00061
O14 -0.00203 -0.00036 -0.00037
O15 0.00227 -0.00164 0.00107
O16 -0.00124 -0.00130 0.00058
O17 0.00086 -0.00288 -0.00344
O18 -0.00181 0.00151 -0.00064
O19 -0.00110 0.00378 -0.00445
O20 -0.67159 0.08508 0.10848
O21 -0.00175 -0.00006 -0.00126
O22 -0.00119 0.00104 -0.00019
O23 0.00007 0.00002 -0.00144
O24 0.03575 -0.03770 -0.01578
O25 0.01083 0.01143 0.01002
O26 0.00023 0.00119 -0.00087
O27 -0.00016 0.00082 -0.00136
O28 -0.00006 0.00046 -0.00079
S1 0.00436 0.00039 0.00065
S2 -0.00457 0.00502 0.00247
S3 0.00272 0.00171 -0.00335
S4 0.52848 -0.05344 -0.10428
S5 0.00131 0.00067 0.00211
S6 0.00108 -0.00830 0.00240
S7 0.00055 -0.00190 0.00203
Ti1 -0.01760 0.01452 -0.00896
Ti2 0.00105 -0.00009 0.00489
Sn1 -0.03227 -0.00750 0.00085
Sn2 0.00468 -0.00766 0.01673
Sn3 0.00025 -0.00266 -0.00071

O20 moved by -0.01500 -0.00002 0.00000; energy -45360.807823
O1 -0.00438 0.00304 0.00210
O2 0.00118 0.00092 -0.00444
O3 0.00053 -0.00028 -0.00119
O4 -0.00076 -0.00001 -0.00008
O5 0.00116 -0.00126 -0.00293
O6 0.00161 0.00342 -0.00259
O7 -0.00144 -0.00188 0.00217
O8 -0.00858 -0.00854 0.00546
O9 -0.08900 0.02062 -0.03134
O10 -0.04889 -0.01170 0.03024
O11 -0.00168 -0.00445 -0.00161
O12 0.00108 -0.00268 0.00105
O13 -0.00303 0.00082 -0.00236
O14 -0.00083 0.00038 0.00123
O15 -0.00272 -0.00034 -0.00002
O16 0.00012 0.00184 -0.00144
O17 -0.00102 0.00055 0.00249
O18 -0.00110 0.00261 0.00242
O19 0.00091 -0.00283 0.00249
O20 0.74215 -0.09808 -0.12421
O21 0.00085 -0.00155 0.00152
O22 0.00113 -0.00335 -0.00153
O23 -0.00030 0.00091 0.00147
O24 -0.03492 0.03858 0.01414
O25 -0.01253 -0.01326 -0.01475
O26 -0.00206 0.00026 0.00398
O27 0.00039 0.00092 0.00320
O28 -0.00185 -0.00067 0.00287
S1 0.00109 0.00021 -0.00216
S2 0.00695 -0.00165 -0.00159
S3 -0.00041 -0.00021 0.00700
S4 -0.59647 0.06336 0.12371
S5 -0.00073 0.00323 -0.00337
S6 0.00044 0.01067 0.00083
S7 0.00149 -0.00138 -0.00443
Ti1 0.02035 -0.01245 0.01247
Ti2 0.00076 0.00058 -0.00738
Sn1 0.03453 0.00883 0.00028
Sn2 -0.00546 0.00407 -0.01445
Sn3 0.00150 0.00076 0.00074

O20 moved by -0.00135 0.01494 0.00000; energy -45360.812092
O1 -0.00058 -0.00225 -0.00051
O2 0.00051 0.00284 -0.00071
O3 -0.00048 -0.00176 -0.00049
O4 -0.00080 -0.00065 0.00103
O5 -0.00096 0.00557 -0.00052
O6 -0.00197 -0.00438 -0.00472
O7 -0.00075 -0.00107 0.00165
O8 0.00222 0.00348 -0.00062
O9 -0.01475 -0.01892 0.00053
O10 0.04099 -0.00240 -0.02735
O11 -0.00011 0.00079 -0.00056
O12 0.00035 0.00008 0.00034
O13 -0.00568 0.00484 -0.00136
O14 -0.00090 0.00083 0.00278
O15 -0.00311 -0.00575 0.00652
O16 0.00291 0.00591 -0.00039
O17 0.00003 -0.00348 -0.00134
O18 -0.00113 0.00226 0.00217
O19 -0.00036 0.00185 -0.00220
O20 0.15575 -0.14721 -0.00115
O21 -0.00016 -0.00075 0.00082
O22 -0.00052 0.00027 -0.00068
O23 0.00044 0.00201 0.00301
O24 -0.05710 0.02557 0.02746
O25 0.00254 0.00325 -0.00457
O26 -0.00105 0.00117 0.00167
O27 -0.00011 0.00087 -0.00022
O28 -0.00057 0.00019 0.00013
S1 0.00076 0.00231 -0.00488
S2 0.00207 0.01523 -0.00147
S3 0.00241 -0.01224 0.00152
S4 -0.14490 0.13252 0.02119
S5 0.00042 0.00035 -0.00434
S6 0.00044 -0.00310 0.00200
S7 0.00090 -0.00195 0.00008
Ti1 0.01010 -0.01545 -0.00286
Ti2 0.00124 -0.00018 -0.00133
Sn1 0.00900 0.01927 -0.02155
Sn2 0.00098 -0.00494 0.01238
Sn3 0.00193 -0.00494 -0.00145

O20 moved by 0.00135 -0.01494 0.00000; energy -45360.812098
O1 -0.00260 0.00449 0.00039
O2 -0.00016 -0.00247 0.00018
O3 0.00021 0.00110 -0.00131
O4 -0.00082 0.00068 -0.00035
O5 0.00179 -0.00767 -0.00196
O6 0.00263 0.00619 0.00413
O7 -0.00023 -0.00120 0.00024
O8 -0.00276 -0.00381 0.00254
O9 0.01417 0.01849 -0.00132
O10 -0.04029 0.00460 0.02353
O11 -0.00147 -0.00229 -0.00116
O12 0.00087 -0.00315 -0.00068
O13 0.00358 -0.00563 -0.00038
O14 -0.00197 -0.00084 -0.00198
O15 0.00265 0.00374 -0.00543
O16 -0.00403 -0.00537 -0.00047
O17 -0.00016 0.00115 0.00038
O18 -0.00180 0.00185 -0.00044
O19 0.00016 -0.00088 0.00022
O20 -0.15390 0.14835 -0.00015
O21 -0.00075 -0.00085 -0.00057
O22 0.00046 -0.00257 -0.00105
O23 -0.00067 -0.00108 -0.00298
O24 0.05673 -0.02450 -0.02822
O25 -0.00408 -0.00508 -0.00019
O26 -0.00077 0.00028 0.00142
O27 0.00034 0.00087 0.00204
O28 -0.00134 -0.00039 0.00193
S1 0.00477 -0.00169 0.00348
S2 0.00018 -0.01183 0.00234
S3 -0.00013 0.01376 0.00212
S4 0.14311 -0.13605 -0.01755
S5 0.00018 0.00351 0.00308
S6 0.00106 0.00541 0.00122
S7 0.00115 -0.00133 -0.00246
Ti1 -0.00737 0.01750 0.00630
Ti2 0.00056 0.00069 -0.00110
Sn1 -0.00744 -0.01833 0.02256
Sn2 -0.00160 0.00127 -0.00983
Sn3 -0.00021 0.00308 0.00149

O20 moved by -0.00144 -0.00367 0.01447; energy -45360.811799
O1 -0.00214 0.00354 0.00299
O2 0.00211 0.00036 -0.00793
O3 0.00048 0.00238 -0.00061
O4 0.00002 0.00201 -0.00007
O5 0.00171 -0.00512 -0.00369
O6 0.00436 0.00479 0.01474
O7 -0.00182 -0.00186 0.00309
O8 -0.01206 -0.01520 0.00856
O9 0.03891 -0.00057 -0.01121
O10 -0.06236 -0.01200 0.01403
O11 -0.00228 -0.00800 -0.00182
O12 0.00118 -0.00252 0.00165
O13 -0.00235 -0.00014 -0.00282
O14 -0.00181 0.00134 0.00015
O15 0.00019 0.00314 0.00154
O16 -0.00043 0.00013 -0.00249
O17 -0.00147 0.00506 0.00871
O18 -0.00068 0.00445 0.00412
O19 0.00161 -0.00579 0.00561
O20 0.15791 0.03369 -0.18270
O21 0.00132 -0.00159 0.00245
O22 0.00238 -0.00556 -0.00242
O23 -0.00009 0.00085 0.00202
O24 -0.03808 0.04271 -0.00178
O25 -0.00923 -0.01036 -0.02329
O26 -0.00319 0.00000 0.00644
O27 0.00016 0.00075 0.00447
O28 -0.00251 -0.00128 0.00450
S1 0.00187 -0.00570 -0.00328
S2 0.00021 -0.01185 -0.01287
S3 -0.00216 0.00491 0.01144
S4 -0.09201 -0.03367 0.13918
S5 -0.00088 0.00276 -0.00492
S6 0.00050 0.02006 -0.00042
S7 0.00226 -0.00115 -0.00703
Ti1 0.01456 -0.01097 0.01407
Ti2 0.00027 -0.00078 -0.01379
Sn1 0.00424 -0.00924 0.04779
Sn2 -0.00190 0.00753 -0.01775
Sn3 0.00121 0.00289 0.00332

O20 moved by 0.00144 0.00367 -0.01447; energy -45360.811787
O1 -0.00104 -0.00127 -0.00313
O2 -0.00178 0.00000 0.00745
O3 -0.00073 -0.00303 -0.00117
O4 -0.00165 -0.00198 0.00076
O5 -0.00089 0.00304 0.00119
O6 -0.00360 -0.00299 -0.01492
O7 0.00086 -0.00041 -0.00122
O8 0.01167 0.01502 -0.00673
O9 -0.03965 0.00026 0.01072
O10 0.06175 0.01348 -0.01801
O11 0.00074 0.00654 0.00013
O12 0.00004 -0.00057 -0.00201
O13 0.00026 -0.00067 0.00108
O14 -0.00106 -0.00135 0.00068
O15 -0.00058 -0.00511 -0.00057
O16 -0.00072 0.00037 0.00164
O17 0.00133 -0.00737 -0.00969
O18 -0.00224 -0.00033 -0.00237
O19 -0.00183 0.00682 -0.00764
O20 -0.15649 -0.03665 0.18572
O21 -0.00225 0.00000 -0.00223
O22 -0.00245 0.00330 0.00071
O23 -0.00015 0.00006 -0.00205
O24 0.03927 -0.04211 -0.00045
O25 0.00756 0.00846 0.01867
O26 0.00137 0.00146 -0.00336
O27 0.00006 0.00100 -0.00268
O28 0.00062 0.00108 -0.00246
S1 0.00364 0.00634 0.00182
S2 0.00199 0.01507 0.01387
S3 0.00448 -0.00335 -0.00784
S4 0.08967 0.03308 -0.13679
S5 0.00148 0.00112 0.00375
S6 0.00099 -0.01790 0.00361
S7 -0.00023 -0.00214 0.00470
Ti1 -0.01202 0.01327 -0.01064
Ti2 0.00154 0.00125 0.01142
Sn1 -0.00174 0.01218 -0.04890
Sn2 0.00126 -0.01119 0.02028
Sn3 0.00053 -0.00480 -0.00333

O21 moved by 0.01500 0.00002 0.00000; energy -45360.809525
O1 0.00336 -0.00170 -0.00273
O2 -0.00209 -0.00169 0.00714
O3 0.00081 0.00385 0.00070
O4 -0.00104 0.00169 0.00242
O5 -0.00055 -0.00162 0.00101
O6 -0.00124 -0.00342 -0.00395
O7 0.11636 0.02786 -0.01861
O8 -0.00240 -0.00538 0.00368
O9 0.00020 0.00025 0.00262
O10 0.00008 -0.00044 0.00081
O11 0.00068 -0.00218 0.00368
O12 0.05361 -0.03514 0.00701
O13 0.00075 -0.00199 0.00147
O14 -0.00018 0.00074 0.00495
O15 0.00381 0.00258 -0.00555
O16 -0.00188 -0.00113 0.00339
O17 0.00833 -0.02131 -0.01815
O18 0.00593 0.01110 0.01700
O19 0.00841 -0.01482 0.01670
O20 -0.00057 -0.00029 0.00139
O21 -0.49611 0.09634 -0.13901
O22 -0.00048 -0.00201 0.00273
O23 0.04128 0.00466 0.04580
O24 -0.00039 0.00340 0.00080
O25 0.00353 0.00249 0.00674
O26 -0.01187 0.00106 0.00778
O27 0.00060 -0.00123 -0.00007
O28 -0.00116 -0.00064 0.00012
S1 0.00385 -0.01076 -0.01383
S2 -0.01293 0.00476 0.02130
S3 0.00569 0.00567 -0.00811
S4 0.00068 -0.00228 -0.00243
S5 0.28427 -0.06324 0.07174
S6 0.00345 0.00979 -0.01389
S7 0.00423 0.00370 0.00371
Ti1 -0.01153 -0.01033 -0.01808
Ti2 -0.00709 -0.00461 0.03054
Sn1 0.00033 -0.00036 -0.00486
Sn2 0.00024 0.00801 -0.00212
Sn3 0.00105 -0.00137 -0.01386

O21 moved by -0.01500 -0.00002 0.00000; energy -45360.809307
O1 -0.00661 0.00399 0.00265
O2 0.00244 0.00205 -0.00765
O3 -0.00107 -0.00449 -0.00249
O4 -0.00060 -0.00167 -0.00173
O5 0.00139 -0.00045 -0.00352
O6 0.00195 0.00528 0.00344
O7 -0.12030 -0.03143 0.02082
O8 0.00183 0.00504 -0.00175
O9 -0.00119 -0.00031 -0.00343
O10 0.00075 0.00262 -0.00483
O11 -0.00223 0.00068 -0.00536
O12 -0.05395 0.03383 -0.00744
O13 -0.00284 0.00119 -0.00318
O14 -0.00268 -0.00073 -0.00409
O15 -0.00428 -0.00456 0.00662
O16 0.00075 0.00166 -0.00426
O17 -0.00874 0.01916 0.01721
O18 -0.00881 -0.00687 -0.01502
O19 -0.00851 0.01571 -0.01860
O20 0.00203 -0.00065 -0.00213
O21 0.54153 -0.10433 0.15182
O22 0.00040 -0.00027 -0.00444
O23 -0.04221 -0.00377 -0.04713
O24 0.00141 -0.00299 -0.00271
O25 -0.00528 -0.00450 -0.01152
O26 0.00961 0.00072 -0.00482
O27 -0.00036 0.00298 0.00190
O28 -0.00070 0.00042 0.00190
S1 0.00169 0.01134 0.01232
S2 0.01527 -0.00154 -0.02059
S3 -0.00345 -0.00412 0.01171
S4 -0.00280 0.00106 0.00641
S5 -0.32653 0.07469 -0.08625
S6 -0.00194 -0.00744 0.01702
S7 -0.00228 -0.00699 -0.00608
Ti1 0.01436 0.01247 0.02165
Ti2 0.01113 0.00293 -0.03129
Sn1 0.00108 0.00148 0.00639
Sn2 -0.00089 -0.01170 0.00457
Sn3 0.00065 -0.00049 0.01390

O21 moved by -0.00135 0.01494 0.00000; energy -45360.811715
O1 -0.00823 0.00641 0.00422
O2 0.00171 0.00124 -0.00594
O3 -0.00091 -0.00369 -0.00097
O4 -0.00180 -0.00234 -0.00048
O5 0.00096 -0.00144 -0.00366
O6 0.00324 0.00729 0.00412
O7 0.00640 -0.02165 0.00624
O8 0.00143 0.00487 -0.00103
O9 -0.00086 0.00020 -0.00226
O10 0.00071 0.00346 -0.00487
O11 -0.00126 0.00094 -0.00402
O12 -0.07609 0.02685 -0.00702
O13 -0.00148 -0.00043 -0.00378
O14 -0.00084 -0.00175 -0.00091
O15 -0.00370 -0.00459 0.00733
O16 -0.00082 0.00020 -0.00248
O17 -0.01557 0.03319 0.01765
O18 -0.00342 -0.00717 -0.00452
O19 -0.00492 0.01163 -0.01415
O20 0.00158 -0.00036 -0.00124
O21 0.14583 -0.19833 0.08989
O22 -0.00024 0.00005 -0.00394
O23 -0.01441 -0.02156 -0.01722
O24 0.00095 -0.00106 -0.00144
O25 -0.00295 -0.00296 -0.00691
O26 0.00817 -0.00016 -0.01825
O27 -0.00263 0.00460 0.00085
O28 -0.00235 0.00309 0.00372
S1 0.00295 0.00771 0.00214
S2 0.01497 -0.00580 -0.02853
S3 -0.00012 -0.00070 0.01074
S4 -0.00257 -0.00134 0.00415
S5 -0.02442 0.12945 -0.01043
S6 -0.00066 -0.00707 0.01368
S7 0.00285 -0.01051 -0.00828
Ti1 0.00699 0.00885 0.01032
Ti2 -0.02798 0.05622 -0.04597
Sn1 0.00060 0.00034 0.00339
Sn2 -0.00100 -0.01540 0.00680
Sn3 -0.00008 0.00171 0.01306

O21 moved by 0.00135 -0.01494 0.00000; energy -45360.811726
O1 0.00516 -0.00417 -0.00441
O2 -0.00139 -0.00091 0.00551
O3 0.00065 0.00305 -0.00081
O4 0.00020 0.00239 0.00117
O5 -0.00013 -0.00067 0.00116
O6 -0.00256 -0.00551 -0.00473
O7 -0.00629 0.01977 -0.00451
O8 -0.00202 -0.00526 0.00300
O9 -0.00013 -0.00025 0.00147
O10 0.00012 -0.00128 0.00086
O11 -0.00030 -0.00246 0.00236
O12 0.07529 -0.02885 0.00683
O13 -0.00057 -0.00040 0.00209
O14 -0.00203 0.00176 0.00175
O15 0.00334 0.00273 -0.00642
O16 -0.00033 0.00031 0.00168
O17 0.01589 -0.03660 -0.01902
O18 0.00049 0.01140 0.00626
O19 0.00483 -0.01086 0.01234
O20 -0.00013 -0.00057 0.00052
O21 -0.14779 0.19893 -0.09286
O22 0.00019 -0.00237 0.00227
O23 0.01467 0.02235 0.01758
O24 0.00005 0.00153 -0.00045
O25 0.00129 0.00102 0.00230
O26 -0.01027 0.00178 0.02169
O27 0.00284 -0.00286 0.00097
O28 0.00046 -0.00328 -0.00167
S1 0.00255 -0.00711 -0.00363
S2 -0.01297 0.00897 0.02992
S3 0.00243 0.00235 -0.00724
S4 0.00047 0.00006 -0.00018
S5 0.02392 -0.12628 0.00868
S6 0.00217 0.00946 -0.01063
S7 -0.00081 0.00727 0.00593
Ti1 -0.00444 -0.00695 -0.00712
Ti2 0.03217 -0.05753 0.04693
Sn1 0.00080 0.00076 -0.00193
Sn2 0.00036 0.01188 -0.00435
Sn3 0.00184 -0.00362 -0.01326

O21 moved by -0.00144 -0.00367 0.01447; energy -45360.811678
O1 0.00123 -0.00053 -0.00373
O2 -0.00267 -0.00292 0.01076
O3 0.00100 0.00404 0.00062
O4 -0.00045 0.00262 0.00303
O5 0.00013 -0.00270 0.00139
O6 -0.00014 -0.00121 -0.00388
O7 -0.00011 0.00926 -0.02508
O8 -0.00249 -0.00600 0.00381
O9 0.00041 0.00080 0.00311
O10 0.00024 0.00100 -0.00053
O11 -0.00072 -0.00329 0.00357
O12 0.02221 -0.00684 -0.02053
O13 0.00202 -0.00343 0.00544
O14 -0.00089 0.00117 0.00468
O15 0.00148 0.00825 -0.00549
O16 -0.00144 -0.00140 0.00400
O17 0.00446 -0.01272 -0.02028
O18 0.00450 0.01086 0.01316
O19 0.00571 -0.01278 0.01421
O20 -0.00068 0.00003 0.00200
O21 -0.11705 0.11405 -0.20837
O22 0.00101 -0.00336 0.00364
O23 0.07178 0.00648 0.05484
O24 -0.00098 0.00514 0.00173
O25 0.00473 0.00377 0.00965
O26 -0.00960 -0.01208 0.03558
O27 0.00121 -0.00102 -0.00016
O28 -0.00031 -0.00116 -0.00128
S1 0.00277 -0.01061 -0.01197
S2 -0.00695 -0.00210 0.02383
S3 0.00315 0.00952 -0.01378
S4 0.00019 -0.00494 -0.00382
S5 -0.01248 -0.04135 0.10194
S6 0.00237 0.01107 -0.01247
S7 0.00063 0.00210 0.00375
Ti1 -0.00978 -0.01263 -0.02379
Ti2 0.03343 -0.04896 0.07940
Sn1 0.00019 -0.00093 -0.00696
Sn2 -0.00042 0.00497 0.00088
Sn3 0.00235 -0.00219 -0.02286

O21 moved by 0.00144 0.00367 -0.01447; energy -45360.811686
O1 -0.00439 0.00277 0.00362
O2 0.00298 0.00326 -0.01114
O3 -0.00124 -0.00463 -0.00241
O4 -0.00113 -0.00253 -0.00233
O5 0.00068 0.00064 -0.00384
O6 0.00082 0.00300 0.00334
O7 0.00033 -0.01126 0.02641
O8 0.00188 0.00556 -0.00186
O9 -0.00138 -0.00087 -0.00386
O10 0.00058 0.00113 -0.00340
O11 -0.00089 0.00171 -0.00522
O12 -0.02052 0.00348 0.02059
O13 -0.00409 0.00262 -0.00714
O14 -0.00198 -0.00113 -0.00380
O15 -0.00189 -0.01024 0.00653
O16 0.00029 0.00191 -0.00480
O17 -0.00465 0.01056 0.01909
O18 -0.00727 -0.00657 -0.01121
O19 -0.00578 0.01350 -0.01598
O20 0.00212 -0.00098 -0.00270
O21 0.11311 -0.11149 0.20543
O22 -0.00099 0.00098 -0.00529
O23 -0.07353 -0.00574 -0.05610
O24 0.00199 -0.00470 -0.00361
O25 -0.00644 -0.00573 -0.01432
O26 0.00742 0.01305 -0.03115
O27 -0.00096 0.00272 0.00197
O28 -0.00157 0.00092 0.00330
S1 0.00274 0.01103 0.01042
S2 0.00911 0.00535 -0.02298
S3 -0.00080 -0.00793 0.01722
S4 -0.00227 0.00373 0.00771
S5 0.01248 0.04534 -0.10305
S6 -0.00085 -0.00856 0.01559
S7 0.00141 -0.00528 -0.00601
Ti1 0.01246 0.01465 0.02709
Ti2 -0.02817 0.04589 -0.07837
Sn1 0.00121 0.00206 0.00841
Sn2 -0.00022 -0.00846 0.00144
Sn3 -0.00055 0.00022 0.02242

O22 moved by 0.01500 0.00002 0.00000; energy -45360.810274
O1 -0.00163 0.00103 -0.00078
O2 0.01340 0.00122 -0.01788
O3 -0.00349 -0.00253 -0.00013
O4 -0.00770 -0.00963 0.00548
O5 0.00269 -0.00159 -0.00507
O6 0.00020 0.00083 -0.00055
O7 -0.00059 -0.00104 0.00123
O8 -0.00789 -0.01367 -0.00990
O9 0.00054 -0.00075 0.00155
O10 -0.00003 0.00046 -0.00146
O11 0.13036 -0.02476 -0.01822
O12 0.00070 -0.00260 -0.00062
O13 -0.00206 0.00180 -0.00267
O14 -0.00061 0.00739 -0.00083
O15 0.00019 0.00040 -0.00079
O16 0.00258 0.00339 0.00066
O17 -0.00057 -0.00007 -0.00237
O18 -0.00319 0.00332 0.00270
O19 -0.00670 -0.00288 -0.03094
O20 -0.00042 -0.00106 0.00184
O21 -0.00090 -0.00105 0.00104
O22 -0.40518 0.24799 0.16988
O23 -0.00004 0.00041 -0.00070
O24 -0.00018 0.00159 -0.00027
O25 -0.00074 0.00300 -0.00404
O26 -0.00205 -0.00144 0.02551
O27 0.00060 0.00007 0.00034
O28 -0.00046 -0.00031 0.00030
S1 0.01842 0.00147 -0.00542
S2 0.00094 0.00061 0.00306
S3 -0.00614 -0.00850 0.01209
S4 0.00004 -0.00082 -0.00079
S5 -0.00102 0.00360 -0.00050
S6 0.20802 -0.12322 -0.12642
S7 0.00090 0.00036 0.00016
Ti1 0.00267 -0.00265 0.00282
Ti2 0.01891 -0.01173 -0.00334
Sn1 0.00121 0.00256 -0.00614
Sn2 -0.00082 -0.00047 0.00306
Sn3 0.05004 -0.07076 0.00814

O22 moved by -0.01500 -0.00002 0.00000; energy -45360.810299
O1 -0.00156 0.00123 0.00068
O2 -0.01336 -0.00074 0.01803
O3 0.00326 0.00192 -0.00169
O4 0.00627 0.00989 -0.00490
O5 -0.00192 -0.00046 0.00264
O6 0.00050 0.00100 0.00003
O7 -0.00038 -0.00125 0.00066
O8 0.00661 0.01381 0.01201
O9 -0.00153 0.00070 -0.00238
O10 0.00087 0.00173 -0.00256
O11 -0.12864 0.02145 0.01570
O12 0.00052 -0.00046 0.00029
O13 0.00000 -0.00266 0.00099
O14 -0.00225 -0.00741 0.00165
O15 -0.00061 -0.00239 0.00183
O16 -0.00379 -0.00294 -0.00149
O17 0.00043 -0.00225 0.00144
O18 0.00029 0.00077 -0.00096
O19 0.00596 0.00380 0.02901
O20 0.00189 0.00013 -0.00261
O21 -0.00001 -0.00054 -0.00081
O22 0.40024 -0.24385 -0.15786
O23 -0.00021 0.00051 0.00071
O24 0.00121 -0.00118 -0.00166
O25 -0.00093 -0.00501 -0.00074
O26 0.00033 0.00299 -0.02304
O27 -0.00039 0.00169 0.00149
O28 -0.00144 0.00010 0.00177
S1 -0.01309 -0.00082 0.00406
S2 0.00129 0.00269 -0.00224
S3 0.00860 0.01018 -0.00867
S4 -0.00216 -0.00041 0.00483
S5 0.00164 0.00026 -0.00074
S6 -0.19717 0.11431 0.11728
S7 0.00114 -0.00367 -0.00257
Ti1 0.00000 0.00479 0.00069
Ti2 -0.01734 0.01235 0.00087
Sn1 0.00009 -0.00145 0.00775
Sn2 0.00018 -0.00317 -0.00067
Sn3 -0.05453 0.07436 -0.00882

O22 moved by -0.00135 0.01494 0.00000; energy -45360.810705
O1 -0.00132 0.00100 0.00011
O2 -0.01286 -0.00296 0.01930
O3 0.00339 0.00833 -0.00315
O4 0.00610 0.01584 -0.00689
O5 -0.00170 -0.00035 0.00307
O6 0.00036 0.00059 -0.00065
O7 0.00039 -0.00060 -0.00051
O8 -0.03306 0.05356 0.04080
O9 -0.00218 0.00185 -0.00371
O10 0.00136 0.00279 -0.00354
O11 -0.05525 -0.01772 0.00640
O12 0.00051 0.00061 0.00006
O13 0.00139 -0.00404 0.00156
O14 0.00586 0.01151 -0.00281
O15 -0.00002 -0.00125 -0.00006
O16 -0.00373 -0.00443 0.00128
O17 0.00046 -0.00350 -0.00184
O18 -0.00056 0.00127 -0.00408
O19 0.00137 -0.02259 0.00737
O20 0.00302 0.00121 -0.00452
O21 -0.00127 0.00034 -0.00198
O22 0.27751 -0.32030 -0.15455
O23 -0.00080 0.00030 -0.00118
O24 0.00112 -0.00117 -0.00216
O25 -0.00166 -0.00203 -0.01199
O26 -0.00026 -0.00027 -0.02384
O27 -0.00081 0.00183 0.00196
O28 -0.00176 0.00006 0.00228
S1 -0.01003 -0.01576 0.01489
S2 0.00035 0.00284 0.00161
S3 0.00714 0.01059 -0.01199
S4 -0.00308 -0.00177 0.00683
S5 0.00233 -0.00171 0.00176
S6 -0.11827 0.22388 0.11381
S7 0.00092 -0.00507 -0.00441
Ti1 0.00298 0.00849 0.00652
Ti2 -0.01483 0.01180 0.00723
Sn1 -0.00545 -0.00972 0.01419
Sn2 0.00032 -0.00321 -0.00079
Sn3 -0.04798 0.05976 -0.00636

O22 moved by 0.00135 -0.01494 0.00000; energy -45360.810699
O1 -0.00188 0.00128 -0.00020
O2 0.01294 0.00333 -0.01932
O3 -0.00361 -0.00893 0.00132
O4 -0.00763 -0.01533 0.00745
O5 0.00249 -0.00172 -0.00552
O6 0.00035 0.00126 0.00014
O7 -0.00138 -0.00172 0.00242
O8 0.03362 -0.05686 -0.04065
O9 0.00118 -0.00190 0.00291
O10 -0.00053 -0.00060 -0.00046
O11 0.05388 0.01678 -0.00816
O12 0.00071 -0.00372 -0.00041
O13 -0.00345 0.00318 -0.00326
O14 -0.00842 -0.01132 0.00360
O15 -0.00041 -0.00073 0.00111
O16 0.00251 0.00488 -0.00215
O17 -0.00060 0.00120 0.00096
O18 -0.00236 0.00277 0.00569
O19 -0.00181 0.02389 -0.00861
O20 -0.00156 -0.00214 0.00377
O21 0.00039 -0.00197 0.00226
O22 -0.28600 0.32526 0.16613
O23 0.00056 0.00061 0.00120
O24 -0.00011 0.00161 0.00025
O25 -0.00007 0.00007 0.00727
O26 -0.00161 0.00155 0.02663
O27 0.00102 -0.00006 -0.00016
O28 -0.00013 -0.00026 -0.00024
S1 0.01536 0.01633 -0.01610
S2 0.00191 0.00041 -0.00084
S3 -0.00473 -0.00889 0.01548
S4 0.00094 0.00051 -0.00285
S5 -0.00174 0.00565 -0.00301
S6 0.13171 -0.22982 -0.12262
S7 0.00117 0.00177 0.00209
Ti1 -0.00028 -0.00638 -0.00300
Ti2 0.01651 -0.01101 -0.00980
Sn1 0.00689 0.01073 -0.01272
Sn2 -0.00096 -0.00043 0.00320
Sn3 0.04518 -0.05931 0.00621

O22 moved by -0.00144 -0.00367 0.01447; energy -45360.811438
O1 -0.00224 0.00204 0.00231
O2 -0.01174 0.00288 0.01641
O3 0.00024 -0.00009 -0.00298
O4 0.00263 0.00444 -0.00489
O5 -0.00170 0.00161 0.00374
O6 0.00101 0.00207 0.00181
O7 -0.00306 -0.00485 0.00488
O8 -0.00160 -0.00160 -0.01740
O9 -0.00058 -0.00041 -0.00107
O10 0.00030 0.00027 -0.00066
O11 -0.01237 0.00181 -0.01892
O12 0.00106 -0.00303 0.00120
O13 0.00114 -0.00188 0.00219
O14 -0.00241 -0.00049 -0.00453
O15 -0.00185 -0.00515 0.00625
O16 -0.00003 -0.00134 0.00477
O17 -0.00047 0.00106 0.00757
O18 -0.00182 -0.00296 -0.00532
O19 -0.02936 0.02095 0.04839
O20 0.00096 -0.00057 -0.00107
O21 0.00325 -0.00374 0.00465
O22 0.13207 -0.08732 -0.26549
O23 0.00113 0.00074 0.00755
O24 0.00131 -0.00217 -0.00086
O25 -0.00155 -0.00839 0.00793
O26 0.00383 -0.00600 0.00468
O27 -0.00005 0.00197 0.00122
O28 -0.00115 0.00028 0.00134
S1 -0.00042 0.00190 0.01156
S2 0.00302 0.00231 -0.01143
S3 0.00265 0.00292 -0.01127
S4 -0.00091 0.00173 0.00265
S5 -0.00104 0.00603 -0.01005
S6 -0.11319 0.07712 0.21892
S7 0.00108 -0.00314 -0.00083
Ti1 -0.00098 0.00572 -0.01130
Ti2 -0.00649 0.01721 -0.01620
Sn1 0.00128 0.00438 0.00537
Sn2 0.00031 -0.00382 -0.00307
Sn3 0.03776 -0.02249 0.02199

O22 moved by 0.00144 0.00367 -0.01447; energy -45360.811433
O1 -0.00094 0.00021 -0.00244
O2 0.01192 -0.00239 -0.01667
O3 -0.00051 -0.00057 0.00120
O4 -0.00424 -0.00441 0.00557
O5 0.00251 -0.00368 -0.00624
O6 -0.00033 -0.00026 -0.00234
O7 0.00209 0.00260 -0.00301
O8 0.00081 0.00139 0.01971
O9 -0.00043 0.00035 0.00022
O10 0.00053 0.00192 -0.00338
O11 0.01075 -0.00329 0.01754
O12 0.00015 -0.00002 -0.00153
O13 -0.00322 0.00108 -0.00395
O14 -0.00047 0.00040 0.00540
O15 0.00143 0.00318 -0.00524
O16 -0.00106 0.00185 -0.00556
O17 0.00032 -0.00338 -0.00857
O18 -0.00109 0.00712 0.00715
O19 0.03057 -0.02069 -0.05329
O20 0.00052 -0.00037 0.00030
O21 -0.00419 0.00216 -0.00442
O22 -0.14141 0.09416 0.26957
O23 -0.00137 0.00019 -0.00758
O24 -0.00028 0.00257 -0.00107
O25 -0.00023 0.00622 -0.01247
O26 -0.00588 0.00753 -0.00157
O27 0.00026 -0.00023 0.00062
O28 -0.00075 -0.00050 0.00073
S1 0.00591 -0.00125 -0.01315
S2 -0.00079 0.00100 0.01234
S3 -0.00038 -0.00136 0.01499
S4 -0.00122 -0.00295 0.00143
S5 0.00164 -0.00219 0.00885
S6 0.12258 -0.08285 -0.22065
S7 0.00097 -0.00014 -0.00159
Ti1 0.00366 -0.00366 0.01486
Ti2 0.00854 -0.01696 0.01372
Sn1 0.00011 -0.00328 -0.00375
Sn2 -0.00096 0.00022 0.00551
Sn3 -0.03549 0.02026 -0.02120

O23 moved by 0.01500 0.00002 0.00000; energy -45360.812351
O1 -0.00156 0.00152 -0.00127
O2 -0.00021 -0.00146 0.00196
O3 0.00031 0.00105 0.00006
O4 -0.00100 0.00064 0.00135
O5 0.00149 -0.00166 -0.00353
O6 0.00107 0.00248 -0.00203
O7 -0.00429 0.01091 -0.03387
O8 -0.00094 -0.00155 0.00192
O9 -0.00088 0.00075 -0.00042
O10 0.00065 0.00203 -0.00286
O11 -0.00067 -0.00153 0.00038
O12 -0.01914 -0.00710 -0.00865
O13 0.01479 -0.00539 0.00027
O14 -0.00100 0.00009 0.00195
O15 0.00873 0.01106 -0.00441
O16 -0.00228 -0.00078 -0.00160
O17 0.00243 -0.00510 -0.00652
O18 0.00014 0.00393 0.00503
O19 0.00157 -0.00244 0.00268
O20 0.00091 0.00010 -0.00018
O21 0.04171 -0.01169 0.07761
O22 0.00006 -0.00182 0.00026
O23 -0.12690 -0.02312 -0.05061
O24 -0.00066 0.00149 -0.00146
O25 0.00758 0.00458 0.01074
O26 -0.00343 -0.00091 0.00646
O27 -0.00021 0.00077 0.00081
O28 -0.00151 0.00001 0.00147
S1 0.00295 -0.00293 -0.00564
S2 -0.00182 -0.00324 0.01213
S3 0.00001 0.00643 0.00456
S4 -0.00165 -0.00311 0.00205
S5 0.09050 0.00357 0.00437
S6 0.00154 0.00360 -0.00214
S7 0.00218 -0.00147 -0.00169
Ti1 0.00690 0.00622 0.00969
Ti2 -0.01837 0.01868 -0.01303
Sn1 0.00031 -0.00211 -0.00294
Sn2 -0.00015 -0.00233 0.00255
Sn3 0.00087 -0.00018 -0.00544

O23 moved by -0.01500 -0.00002 0.00000; energy -45360.812357
O1 -0.00159 0.00072 0.00121
O2 0.00057 0.00188 -0.00260
O3 -0.00058 -0.00174 -0.00190
O4 -0.00060 -0.00062 -0.00072
O5 -0.00069 -0.00035 0.00104
O6 -0.00041 -0.00073 0.00155
O7 0.00383 -0.01330 0.03555
O8 0.00038 0.00125 -0.00002
O9 -0.00011 -0.00083 -0.00040
O10 0.00017 0.00010 -0.00110
O11 -0.00092 0.00004 -0.00212
O12 0.02039 0.00401 0.00797
O13 -0.01700 0.00479 -0.00235
O14 -0.00188 -0.00008 -0.00116
O15 -0.00935 -0.01349 0.00557
O16 0.00119 0.00133 0.00073
O17 -0.00259 0.00285 0.00569
O18 -0.00305 0.00015 -0.00337
O19 -0.00176 0.00344 -0.00470
O20 0.00055 -0.00106 -0.00058
O21 -0.04182 0.01002 -0.07583
O22 -0.00011 -0.00047 -0.00202
O23 0.12617 0.02508 0.05536
O24 0.00170 -0.00112 -0.00045
O25 -0.00946 -0.00671 -0.01581
O26 0.00161 0.00236 -0.00343
O27 0.00046 0.00095 0.00102
O28 -0.00040 -0.00024 0.00060
S1 0.00256 0.00359 0.00434
S2 0.00403 0.00669 -0.01163
S3 0.00231 -0.00503 -0.00090
S4 -0.00044 0.00199 0.00199
S5 -0.09032 -0.00021 -0.01031
S6 -0.00003 -0.00133 0.00545
S7 -0.00011 -0.00174 -0.00066
Ti1 -0.00408 -0.00421 -0.00670
Ti2 0.01993 -0.01832 0.01073
Sn1 0.00111 0.00330 0.00459
Sn2 -0.00048 -0.00120 -0.00025
Sn3 0.00086 -0.00174 0.00561

O23 moved by -0.00135 0.01494 0.00000; energy -45360.812363
O1 -0.00396 0.00607 -0.00093
O2 0.00054 -0.00060 -0.00225
O3 -0.00016 -0.00081 0.00023
O4 -0.00115 -0.00025 0.00056
O5 0.00341 -0.00085 -0.00699
O6 0.00319 0.00661 -0.00082
O7 0.02042 -0.00710 -0.04302
O8 -0.00044 0.00021 0.00181
O9 -0.00018 0.00213 0.00096
O10 0.00095 0.00561 -0.00540
O11 -0.00065 -0.00078 -0.00084
O12 0.00017 0.01670 0.06743
O13 -0.00228 -0.00344 -0.00478
O14 -0.00111 -0.00046 0.00074
O15 0.00657 0.01044 -0.00263
O16 -0.00355 -0.00557 -0.00183
O17 0.00052 -0.00059 -0.00298
O18 -0.00231 -0.00042 0.00013
O19 0.00005 0.00056 -0.00108
O20 0.00028 0.00097 0.00034
O21 -0.00009 -0.02132 -0.00577
O22 -0.00008 -0.00124 -0.00074
O23 -0.01220 -0.12746 -0.08434
O24 -0.00103 0.00935 0.00506
O25 0.00494 0.00401 0.00844
O26 0.00000 0.00018 -0.00031
O27 -0.00082 0.00305 0.00064
O28 -0.00093 0.00085 0.00090
S1 0.00358 0.00154 -0.00302
S2 0.00116 -0.01201 0.00850
S3 0.00050 0.00896 0.00827
S4 -0.00103 -0.01045 0.00090
S5 -0.01104 0.12202 0.05659
S6 0.00076 0.00019 0.00110
S7 -0.00095 -0.00732 -0.00433
Ti1 0.00207 0.01271 0.00091
Ti2 -0.00596 0.00370 0.00445
Sn1 0.00014 -0.00126 -0.00328
Sn2 -0.00001 -0.01391 0.00667
Sn3 0.00069 -0.00004 0.00070

O23 moved by 0.00135 -0.01494 0.00000; energy -45360.812347
O1 0.00076 -0.00382 0.00086
O2 -0.00016 0.00097 0.00165
O3 -0.00012 0.00010 -0.00205
O4 -0.00046 0.00025 0.00009
O5 -0.00251 -0.00115 0.00437
O6 -0.00251 -0.00481 0.00033
O7 -0.02156 0.00500 0.04497
O8 -0.00011 -0.00048 0.00010
O9 -0.00083 -0.00221 -0.00182
O10 -0.00013 -0.00346 0.00140
O11 -0.00093 -0.00071 -0.00091
O12 0.00078 -0.01900 -0.06607
O13 0.00021 0.00262 0.00305
O14 -0.00176 0.00046 0.00006
O15 -0.00722 -0.01266 0.00374
O16 0.00244 0.00617 0.00095
O17 -0.00070 -0.00162 0.00218
O18 -0.00063 0.00447 0.00152
O19 -0.00027 0.00047 -0.00098
O20 0.00120 -0.00193 -0.00111
O21 -0.00102 0.01986 0.00557
O22 0.00002 -0.00105 -0.00101
O23 0.01251 0.12884 0.08709
O24 0.00206 -0.00910 -0.00713
O25 -0.00673 -0.00607 -0.01339
O26 -0.00180 0.00129 0.00330
O27 0.00103 -0.00128 0.00118
O28 -0.00094 -0.00106 0.00114
S1 0.00193 -0.00083 0.00169
S2 0.00110 0.01538 -0.00794
S3 0.00172 -0.00743 -0.00460
S4 -0.00108 0.00930 0.00314
S5 0.01188 -0.11956 -0.06166
S6 0.00073 0.00204 0.00221
S7 0.00296 0.00399 0.00196
Ti1 0.00076 -0.01038 0.00273
Ti2 0.00768 -0.00347 -0.00667
Sn1 0.00128 0.00240 0.00488
Sn2 -0.00063 0.01030 -0.00428
Sn3 0.00105 -0.00185 -0.00054

O23 moved by -0.00144 -0.00367 0.01447; energy -45360.807809
O1 -0.00084 0.00072 -0.00605
O2 -0.00543 -0.00646 0.01484
O3 0.00148 0.00388 0.00405
O4 -0.00317 0.00155 0.00687
O5 -0.00077 -0.01109 0.00002
O6 -0.00003 0.00098 -0.00600
O7 -0.04034 -0.02572 0.08359
O8 -0.00201 -0.00455 0.00605
O9 -0.00035 0.00424 0.00324
O10 0.00146 0.00805 -0.00776
O11 0.00078 -0.00270 0.00532
O12 0.00317 0.02380 0.02658
O13 0.00524 -0.00976 0.00720
O14 0.00126 -0.00120 0.00756
O15 0.00493 0.01363 -0.01729
O16 -0.00986 -0.01097 0.02977
O17 0.00279 -0.01300 -0.01842
O18 0.00006 0.01080 0.01782
O19 0.00231 -0.00883 0.01330
O20 -0.00060 0.00187 0.00205
O21 0.03974 -0.00711 0.04945
O22 -0.00070 -0.00226 0.00617
O23 -0.03457 -0.05802 -0.78781
O24 -0.00396 0.01785 0.00473
O25 0.01759 0.01520 0.03720
O26 -0.00904 -0.00095 0.01989
O27 -0.00149 0.00222 -0.00045
O28 -0.00109 0.00097 0.00051
S1 0.00247 -0.00857 -0.02300
S2 -0.00300 -0.00388 0.03514
S3 0.01502 0.02744 -0.01253
S4 -0.00072 -0.01784 -0.00277
S5 0.01550 0.05352 0.59737
S6 0.00035 0.00842 -0.01761
S7 0.00034 -0.00714 -0.00498
Ti1 -0.01203 -0.01743 -0.01211
Ti2 0.01744 0.02914 -0.03639
Sn1 -0.00138 -0.00732 -0.01490
Sn2 -0.00197 -0.00268 0.01627
Sn3 0.00143 0.00323 -0.02692

O23 moved by 0.00144 0.00367 -0.01447; energy -45360.808105
O1 -0.00234 0.00158 0.00589
O2 0.00577 0.00682 -0.01525
O3 -0.00174 -0.00453 -0.00585
O4 0.00154 -0.00151 -0.00617
O5 0.00161 0.00912 -0.00249
O6 0.00076 0.00092 0.00544
O7 0.03784 0.02218 -0.07828
O8 0.00144 0.00420 -0.00411
O9 -0.00060 -0.00433 -0.00401
O10 -0.00065 -0.00593 0.00381
O11 -0.00236 0.00118 -0.00703
O12 -0.00193 -0.02633 -0.02697
O13 -0.00739 0.00906 -0.00888
O14 -0.00413 0.00120 -0.00670
O15 -0.00520 -0.01529 0.01832
O16 0.00895 0.01169 -0.03153
O17 -0.00292 0.01059 0.01728
O18 -0.00297 -0.00664 -0.01605
O19 -0.00252 0.00977 -0.01525
O20 0.00204 -0.00283 -0.00275
O21 -0.03985 0.00581 -0.04858
O22 0.00065 -0.00004 -0.00788
O23 0.03120 0.04933 0.72425
O24 0.00502 -0.01752 -0.00659
O25 -0.01958 -0.01733 -0.04264
O26 0.00713 0.00242 -0.01667
O27 0.00171 -0.00047 0.00225
O28 -0.00078 -0.00117 0.00151
S1 0.00302 0.00918 0.02153
S2 0.00515 0.00689 -0.03391
S3 -0.01268 -0.02590 0.01582
S4 -0.00138 0.01664 0.00665
S5 -0.01055 -0.03896 -0.53616
S6 0.00115 -0.00609 0.02081
S7 0.00168 0.00384 0.00263
Ti1 0.01368 0.01850 0.01431
Ti2 -0.01518 -0.02859 0.03383
Sn1 0.00282 0.00855 0.01644
Sn2 0.00131 -0.00089 -0.01388
Sn3 0.00031 -0.00512 0.02685

O24 moved by 0.01500 0.00002 0.00000; energy -45360.811969
O1 -0.00195 0.00325 -0.00087
O2 -0.00058 -0.00236 0.00360
O3 -0.00027 -0.00035 -0.00096
O4 -0.00086 -0.00050 0.00001
O5 0.00231 -0.00529 -0.00101
O6 0.00395 0.00309 0.00302
O7 0.00021 -0.00069 -0.00033
O8 0.00154 0.00245 -0.00008
O9 -0.01645 0.01156 0.01241
O10 -0.01719 0.00838 0.00186
O11 -0.00046 0.00059 -0.00045
O12 0.00069 -0.00280 -0.00136
O13 0.01045 -0.00995 0.00118
O14 -0.00133 -0.00090 -0.00026
O15 0.02426 0.00406 -0.01490
O16 -0.00403 -0.00122 0.00061
O17 0.00000 0.00070 -0.00230
O18 -0.00166 0.00138 -0.00049
O19 -0.00041 0.00151 -0.00174
O20 0.03655 -0.05505 -0.05101
O21 -0.00134 -0.00044 -0.00138
O22 -0.00072 -0.00059 0.00002
O23 -0.00127 -0.00114 -0.00506
O24 -0.17836 0.09746 0.01658
O25 0.02217 -0.00541 0.02161
O26 -0.00036 0.00066 0.00045
O27 0.00026 0.00084 0.00082
O28 -0.00081 -0.00013 0.00086
S1 0.00332 0.00098 0.00163
S2 -0.00199 -0.01405 0.00501
S3 -0.00345 0.00970 -0.00533
S4 0.10115 -0.00275 0.00141
S5 0.00038 0.00245 0.00474
S6 0.00117 -0.00245 0.00107
S7 0.00083 -0.00137 -0.00059
Ti1 0.03458 -0.02839 0.00535
Ti2 0.00087 0.00008 0.00168
Sn1 -0.01133 -0.01569 0.00767
Sn2 -0.00015 0.00171 -0.00204
Sn3 0.00031 0.00068 -0.00141

O24 moved by -0.01500 -0.00002 0.00000; energy -45360.811947
O1 -0.00116 -0.00109 0.00076
O2 0.00093 0.00280 -0.00419
O3 -0.00001 -0.00030 -0.00082
O4 -0.00076 0.00056 0.00070
O5 -0.00153 0.00333 -0.00149
O6 -0.00330 -0.00140 -0.00355
O7 -0.00121 -0.00160 0.00226
O8 -0.00212 -0.00282 0.00202
O9 0.01583 -0.01138 -0.01297
O10 0.01806 -0.00573 -0.00587
O11 -0.00113 -0.00211 -0.00128
O12 0.00053 -0.00022 0.00106
O13 -0.01281 0.00941 -0.00294
O14 -0.00154 0.00093 0.00110
O15 -0.02509 -0.00615 0.01666
O16 0.00293 0.00171 -0.00146
O17 -0.00014 -0.00305 0.00143
O18 -0.00125 0.00276 0.00229
O19 0.00021 -0.00056 -0.00021
O20 -0.03421 0.05275 0.04933
O21 0.00046 -0.00117 0.00167
O22 0.00067 -0.00171 -0.00176
O23 0.00107 0.00214 0.00524
O24 0.18078 -0.10204 -0.01979
O25 -0.02451 0.00366 -0.02728
O26 -0.00148 0.00079 0.00269
O27 -0.00004 0.00090 0.00100
O28 -0.00110 -0.00008 0.00121
S1 0.00220 -0.00042 -0.00316
S2 0.00416 0.01781 -0.00432
S3 0.00586 -0.00843 0.00908
S4 -0.10361 0.00374 0.00417
S5 0.00021 0.00138 -0.00617
S6 0.00032 0.00484 0.00215
S7 0.00123 -0.00192 -0.00181
Ti1 -0.03303 0.03312 -0.00157
Ti2 0.00093 0.00040 -0.00423
Sn1 0.01263 0.01719 -0.00612
Sn2 -0.00044 -0.00541 0.00474
Sn3 0.00144 -0.00262 0.00146

O24 moved by -0.00135 0.01494 0.00000; energy -45360.809178
O1 0.00412 -0.00680 -0.00160
O2 0.00517 0.00882 -0.01179
O3 -0.00083 0.00236 0.00093
O4 -0.00013 0.00303 0.00164
O5 -0.00434 0.01691 0.00275
O6 -0.00634 -0.00849 -0.00549
O7 -0.00317 -0.00263 0.00600
O8 -0.00337 -0.00626 0.00253
O9 0.01416 0.00126 0.03263
O10 0.00665 0.08711 -0.00004
O11 -0.00186 -0.00383 -0.00262
O12 0.00016 0.00537 0.00493
O13 -0.02460 0.02475 -0.00542
O14 -0.00289 0.00320 0.00084
O15 -0.01227 -0.02130 0.01988
O16 0.01430 0.03323 -0.00534
O17 0.00044 -0.00601 0.00079
O18 -0.00091 0.00504 0.00502
O19 0.00030 -0.00177 -0.00006
O20 -0.04000 0.02587 0.04909
O21 0.00284 -0.00186 0.00542
O22 0.00143 -0.00247 -0.00359
O23 0.00128 0.01004 0.02140
O24 0.11710 -0.53653 -0.21469
O25 -0.03139 -0.01643 -0.04302
O26 -0.00217 0.00116 0.00428
O27 -0.00099 0.00091 -0.00041
O28 -0.00106 0.00014 0.00099
S1 0.00289 -0.00642 -0.00687
S2 0.00001 0.03744 -0.00764
S3 -0.00408 -0.03789 0.01223
S4 -0.03657 0.33376 0.13832
S5 -0.00045 -0.00218 -0.02449
S6 0.00097 0.01011 0.00502
S7 0.00191 -0.00294 -0.00213
Ti1 -0.00899 0.03658 0.00068
Ti2 0.00128 0.00177 -0.00878
Sn1 0.00467 0.03632 -0.00573
Sn2 0.00541 -0.01450 0.02846
Sn3 0.00134 -0.00687 0.00588

O24 moved by 0.00135 -0.01494 0.00000; energy -45360.809004
O1 -0.00724 0.00917 0.00141
O2 -0.00475 -0.00838 0.01110
O3 0.00055 -0.00300 -0.00271
O4 -0.00148 -0.00297 -0.00096
O5 0.00512 -0.01878 -0.00518
O6 0.00705 0.01040 0.00492
O7 0.00216 0.00030 -0.00407
O8 0.00280 0.00590 -0.00060
O9 -0.01486 -0.00058 -0.03303
O10 -0.00665 -0.08830 -0.00422
O11 0.00026 0.00230 0.00088
O12 0.00106 -0.00842 -0.00521
O13 0.02213 -0.02512 0.00363
O14 0.00000 -0.00317 -0.00003
O15 0.01184 0.01903 -0.01898
O16 -0.01512 -0.03201 0.00430
O17 -0.00056 0.00365 -0.00183
O18 -0.00201 -0.00092 -0.00327
O19 -0.00051 0.00273 -0.00193
O20 0.04247 -0.02703 -0.05091
O21 -0.00370 0.00022 -0.00513
O22 -0.00146 0.00016 0.00182
O23 -0.00149 -0.00894 -0.02103
O24 -0.11607 0.57081 0.23905
O25 0.02903 0.01372 0.03740
O26 0.00035 0.00029 -0.00120
O27 0.00121 0.00085 0.00224
O28 -0.00084 -0.00034 0.00107
S1 0.00263 0.00697 0.00541
S2 0.00213 -0.03420 0.00878
S3 0.00628 0.03915 -0.00853
S4 0.03861 -0.37157 -0.15962
S5 0.00101 0.00614 0.02303
S6 0.00052 -0.00775 -0.00175
S7 0.00013 -0.00036 -0.00026
Ti1 0.00792 -0.02933 0.00378
Ti2 0.00052 -0.00120 0.00637
Sn1 -0.00333 -0.03497 0.00722
Sn2 -0.00610 0.01062 -0.02623
Sn3 0.00039 0.00496 -0.00570

O24 moved by -0.00144 -0.00367 0.01447; energy -45360.811977
O1 -0.00540 -0.00284 0.00546
O2 0.00071 0.00069 -0.00343
O3 -0.00021 0.00194 0.00119
O4 -0.00070 0.00220 0.00182
O5 0.00063 -0.00253 -0.00342
O6 0.00056 -0.00262 0.00107
O7 -0.00135 -0.00106 0.00259
O8 -0.00126 -0.00292 0.00295
O9 0.01644 0.04000 0.03153
O10 -0.00073 -0.03122 -0.02405
O11 -0.00074 -0.00249 -0.00005
O12 0.00072 -0.00087 0.00130
O13 -0.00332 0.00050 -0.00239
O14 -0.00181 0.00118 0.00110
O15 -0.01255 0.00122 0.01070
O16 -0.00179 -0.00529 -0.00232
O17 -0.00129 0.00150 0.00589
O18 -0.00082 0.00479 0.00486
O19 0.00057 -0.00159 0.00251
O20 -0.00763 0.02483 -0.00220
O21 0.00055 -0.00091 0.00176
O22 0.00037 -0.00200 -0.00041
O23 -0.00082 0.00421 0.00252
O24 0.01120 -0.09113 -0.20452
O25 0.00876 -0.01344 -0.01029
O26 -0.00267 0.00088 0.00547
O27 0.00004 0.00061 0.00203
O28 -0.00148 -0.00067 0.00235
S1 0.00338 -0.00474 -0.00608
S2 0.00638 0.00703 -0.01096
S3 0.00358 0.00136 0.00761
S4 -0.02652 0.07727 0.17506
S5 -0.00047 0.00059 -0.00532
S6 0.00066 0.00605 -0.00233
S7 0.00145 -0.00132 -0.00356
Ti1 0.01914 -0.01909 0.03077
Ti2 0.00085 -0.00239 -0.01068
Sn1 -0.00420 0.00897 -0.00603
Sn2 -0.00125 0.00515 -0.00112
Sn3 0.00102 -0.00182 -0.00136

O24 moved by 0.00144 0.00367 -0.01447; energy -45360.812014
O1 0.00208 0.00499 -0.00538
O2 -0.00037 -0.00032 0.00292
O3 -0.00006 -0.00261 -0.00299
O4 -0.00092 -0.00218 -0.00113
O5 0.00019 0.00047 0.00091
O6 0.00016 0.00437 -0.00157
O7 0.00037 -0.00121 -0.00070
O8 0.00069 0.00260 -0.00101
O9 -0.01823 -0.04133 -0.03368
O10 0.00140 0.03340 0.01995
O11 -0.00083 0.00099 -0.00166
O12 0.00049 -0.00219 -0.00163
O13 0.00125 -0.00128 0.00068
O14 -0.00105 -0.00118 -0.00025
O15 0.01197 -0.00314 -0.00961
O16 0.00063 0.00584 0.00148
O17 0.00113 -0.00379 -0.00682
O18 -0.00210 -0.00068 -0.00310
O19 -0.00077 0.00255 -0.00447
O20 0.00943 -0.02619 0.00171
O21 -0.00146 -0.00069 -0.00151
O22 -0.00043 -0.00030 -0.00131
O23 0.00057 -0.00325 -0.00248
O24 -0.00992 0.09642 0.20247
O25 -0.01075 0.01152 0.00547
O26 0.00084 0.00057 -0.00236
O27 0.00018 0.00114 -0.00022
O28 -0.00042 0.00045 -0.00029
S1 0.00211 0.00538 0.00462
S2 -0.00412 -0.00377 0.01185
S3 -0.00126 0.00015 -0.00398
S4 0.02474 -0.08115 -0.17047
S5 0.00106 0.00327 0.00407
S6 0.00084 -0.00375 0.00553
S7 0.00060 -0.00195 0.00118
Ti1 -0.01599 0.02060 -0.02700
Ti2 0.00095 0.00287 0.00820
Sn1 0.00566 -0.00783 0.00755
Sn2 0.00063 -0.00873 0.00369
Sn3 0.00072 -0.00006 0.00137

O25 moved by 0.01500 0.00002 0.00000; energy -45360.812224
O1 -0.00163 0.00055 0.00084
O2 0.00399 0.00099 -0.00774
O3 0.00211 0.00355 0.00073
O4 -0.00070 0.00265 0.00056
O5 0.00117 0.00245 -0.00179
O6 -0.00029 -0.00138 0.00020
O7 -0.00307 -0.00286 0.00523
O8 -0.00228 -0.00413 0.00190
O9 -0.00240 -0.00729 -0.00983
O10 0.00232 0.00023 -0.00645
O11 -0.00001 -0.00266 0.00008
O12 0.00039 0.00125 0.00360
O13 -0.00709 -0.00461 -0.00921
O14 -0.00210 0.00161 0.00037
O15 -0.00506 -0.00810 0.00243
O16 0.01936 0.01133 -0.00290
O17 -0.00020 -0.00072 0.00238
O18 -0.00093 0.00506 0.00479
O19 0.00118 -0.00218 0.00289
O20 0.01245 0.00383 -0.00686
O21 0.00396 -0.00253 0.00592
O22 0.00006 -0.00194 -0.00174
O23 0.00842 0.00711 0.02179
O24 0.02404 -0.02830 0.00446
O25 -0.14299 -0.04869 -0.17589
O26 -0.00277 0.00055 0.00557
O27 -0.00008 0.00063 0.00216
O28 -0.00175 -0.00062 0.00278
S1 0.00295 -0.00636 -0.00384
S2 0.00033 0.00632 -0.00562
S3 -0.00888 -0.00408 0.01110
S4 -0.01563 0.01937 0.02283
S5 0.00081 0.00082 -0.01905
S6 -0.00095 0.00531 -0.00038
S7 0.00168 -0.00149 -0.00452
Ti1 0.09994 0.05091 0.15662
Ti2 0.00103 0.00166 -0.01097
Sn1 0.01128 0.00330 0.00673
Sn2 0.00036 -0.00202 0.00089
Sn3 0.00099 0.00052 -0.00008

O25 moved by -0.01500 -0.00002 0.00000; energy -45360.812253
O1 -0.00156 0.00171 -0.00094
O2 -0.00362 -0.00057 0.00716
O3 -0.00232 -0.00412 -0.00250
O4 -0.00091 -0.00259 0.00010
O5 -0.00031 -0.00449 -0.00069
O6 0.00098 0.00320 -0.00071
O7 0.00209 0.00058 -0.00333
O8 0.00172 0.00378 -0.00001
O9 0.00140 0.00713 0.00894
O10 -0.00151 0.00191 0.00243
O11 -0.00163 0.00117 -0.00185
O12 0.00083 -0.00432 -0.00392
O13 0.00507 0.00370 0.00733
O14 -0.00078 -0.00157 0.00044
O15 0.00460 0.00606 -0.00140
O16 -0.02035 -0.01051 0.00219
O17 0.00005 -0.00157 -0.00329
O18 -0.00198 -0.00091 -0.00301
O19 -0.00140 0.00316 -0.00487
O20 -0.01095 -0.00495 0.00604
O21 -0.00487 0.00094 -0.00568
O22 -0.00014 -0.00036 0.00003
O23 -0.00861 -0.00618 -0.02186
O24 -0.02273 0.02821 -0.00604
O25 0.14070 0.04523 0.16518
O26 0.00094 0.00091 -0.00246
O27 0.00031 0.00111 -0.00032
O28 -0.00015 0.00040 -0.00070
S1 0.00255 0.00686 0.00241
S2 0.00192 -0.00305 0.00641
S3 0.01102 0.00558 -0.00752
S4 0.01363 -0.02041 -0.01860
S5 -0.00024 0.00303 0.01781
S6 0.00251 -0.00299 0.00361
S7 0.00038 -0.00178 0.00210
Ti1 -0.09742 -0.04724 -0.14785
Ti2 0.00077 -0.00121 0.00848
Sn1 -0.00967 -0.00182 -0.00474
Sn2 -0.00100 -0.00157 0.00150
Sn3 0.00073 -0.00246 0.00016

O25 moved by -0.00135 0.01494 0.00000; energy -45360.812269
O1 -0.00115 0.00018 0.00047
O2 0.00099 0.00751 -0.00946
O3 0.00388 0.00759 0.00159
O4 0.00070 0.00484 -0.00048
O5 -0.00236 0.00615 -0.00026
O6 -0.00042 -0.00094 -0.00095
O7 -0.00287 -0.00281 0.00494
O8 -0.00316 -0.00845 0.00241
O9 -0.01533 0.01443 -0.00836
O10 0.00286 0.00533 -0.01079
O11 -0.00304 -0.00512 -0.00335
O12 0.00051 0.00160 0.00404
O13 -0.01046 0.02199 0.01706
O14 -0.00358 0.00427 -0.00108
O15 -0.00463 -0.01065 0.00093
O16 0.00832 0.00949 0.00016
O17 -0.00011 -0.00143 0.00097
O18 -0.00084 0.00670 0.00518
O19 0.00043 -0.00252 -0.00052
O20 0.01186 0.00429 -0.00693
O21 0.00260 -0.00231 0.00438
O22 0.00398 -0.00174 -0.00816
O23 0.00465 0.00537 0.01658
O24 -0.00598 -0.01265 -0.01860
O25 -0.03389 -0.13997 -0.12125
O26 -0.00204 0.00116 0.00392
O27 -0.00023 0.00061 0.00245
O28 -0.00196 -0.00066 0.00322
S1 0.00248 -0.01293 -0.00240
S2 0.00091 0.00780 -0.00243
S3 0.00870 -0.02072 0.01051
S4 -0.00442 0.00179 0.03065
S5 -0.00022 0.00233 -0.01704
S6 -0.00025 0.01596 0.00591
S7 0.00210 -0.00153 -0.00537
Ti1 0.02473 0.05953 0.05854
Ti2 0.00089 0.00058 -0.00851
Sn1 0.01331 0.04804 0.04046
Sn2 0.00090 -0.00614 0.00248
Sn3 0.00216 -0.00696 0.00912

O25 moved by 0.00135 -0.01494 0.00000; energy -45360.812277
O1 -0.00206 0.00211 -0.00059
O2 -0.00071 -0.00704 0.00897
O3 -0.00413 -0.00823 -0.00338
O4 -0.00232 -0.00481 0.00115
O5 0.00317 -0.00823 -0.00224
O6 0.00113 0.00281 0.00042
O7 0.00192 0.00055 -0.00310
O8 0.00263 0.00814 -0.00050
O9 0.01484 -0.01501 0.00750
O10 -0.00206 -0.00316 0.00686
O11 0.00143 0.00365 0.00160
O12 0.00072 -0.00472 -0.00442
O13 0.00819 -0.02244 -0.01824
O14 0.00070 -0.00425 0.00190
O15 0.00419 0.00880 0.00004
O16 -0.00946 -0.00897 -0.00092
O17 -0.00003 -0.00087 -0.00194
O18 -0.00209 -0.00260 -0.00346
O19 -0.00064 0.00352 -0.00152
O20 -0.01062 -0.00547 0.00622
O21 -0.00358 0.00073 -0.00422
O22 -0.00399 -0.00050 0.00633
O23 -0.00503 -0.00453 -0.01698
O24 0.00721 0.01320 0.01685
O25 0.03350 0.14199 0.12063
O26 0.00024 0.00029 -0.00087
O27 0.00046 0.00112 -0.00063
O28 0.00007 0.00045 -0.00116
S1 0.00304 0.01352 0.00100
S2 0.00133 -0.00463 0.00335
S3 -0.00629 0.02233 -0.00688
S4 0.00235 -0.00323 -0.02697
S5 0.00079 0.00154 0.01604
S6 0.00175 -0.01366 -0.00264
S7 -0.00006 -0.00174 0.00301
Ti1 -0.02261 -0.05928 -0.05660
Ti2 0.00091 -0.00014 0.00617
Sn1 -0.01287 -0.04884 -0.04164
Sn2 -0.00156 0.00252 -0.00008
Sn3 -0.00042 0.00501 -0.00903

O25 moved by -0.00144 -0.00367 0.01447; energy -45360.811085
O1 0.00116 -0.00376 0.00287
O2 0.00711 0.00278 -0.01737
O3 0.00472 0.00787 0.00297
O4 -0.00022 0.00429 0.00085
O5 -0.00155 0.00292 -0.00459
O6 -0.00260 -0.00541 0.00081
O7 -0.00527 -0.00410 0.00916
O8 -0.00144 -0.00468 0.00617
O9 -0.01484 0.00751 -0.02103
O10 0.00270 0.00155 -0.01092
O11 -0.00184 -0.00451 0.00068
O12 0.00049 0.00326 0.00700
O13 -0.01528 0.02486 -0.00292
O14 -0.00283 0.00258 0.00041
O15 -0.00553 -0.02356 0.02867
O16 0.00750 0.00751 -0.01212
O17 -0.00226 0.00002 0.01077
O18 -0.00021 0.00822 0.00910
O19 0.00142 -0.00515 0.00978
O20 0.00858 -0.00325 -0.01806
O21 0.00710 -0.00388 0.01034
O22 -0.00254 -0.01027 0.00855
O23 0.01055 0.01027 0.03767
O24 0.02309 -0.03018 -0.01223
O25 -0.14505 -0.09569 -0.34485
O26 -0.00520 -0.00010 0.01164
O27 -0.00034 0.00059 0.00353
O28 -0.00245 -0.00102 0.00451
S1 0.00264 -0.01252 -0.00734
S2 0.00317 0.02559 -0.02068
S3 0.00160 -0.01631 0.02781
S4 -0.00638 0.02049 0.04745
S5 -0.00012 0.00098 -0.03066
S6 0.00702 0.00988 -0.01319
S7 0.00214 -0.00189 -0.00787
Ti1 0.12271 0.07299 0.27129
Ti2 0.00120 0.00161 -0.02501
Sn1 0.00213 0.00649 0.03510
Sn2 0.00065 -0.00122 0.00125
Sn3 -0.00167 0.00523 0.00052

O25 moved by 0.00144 0.00367 -0.01447; energy -45360.811193
O1 -0.00431 0.00597 -0.00299
O2 -0.00673 -0.00239 0.01682
O3 -0.00493 -0.00841 -0.00474
O4 -0.00138 -0.00422 -0.00016
O5 0.00236 -0.00499 0.00206
O6 0.00326 0.00718 -0.00135
O7 0.00426 0.00181 -0.00723
O8 0.00090 0.00429 -0.00436
O9 0.01374 -0.00746 0.02018
O10 -0.00187 0.00066 0.00683
O11 0.00023 0.00299 -0.00243
O12 0.00072 -0.00628 -0.00728
O13 0.01306 -0.02551 0.00088
O14 -0.00004 -0.00254 0.00043
O15 0.00502 0.02129 -0.02717
O16 -0.00857 -0.00697 0.01107
O17 0.00210 -0.00235 -0.01166
O18 -0.00270 -0.00404 -0.00728
O19 -0.00162 0.00612 -0.01178
O20 -0.00706 0.00226 0.01730
O21 -0.00797 0.00228 -0.01004
O22 0.00260 0.00819 -0.01049
O23 -0.01062 -0.00920 -0.03726
O24 -0.02192 0.03044 0.01004
O25 0.13354 0.08831 0.32766
O26 0.00335 0.00155 -0.00850
O27 0.00056 0.00115 -0.00170
O28 0.00054 0.00080 -0.00242
S1 0.00286 0.01297 0.00586
S2 -0.00092 -0.02207 0.02151
S3 0.00060 0.01791 -0.02410
S4 0.00432 -0.02186 -0.04318
S5 0.00072 0.00285 0.02928
S6 -0.00558 -0.00752 0.01644
S7 -0.00009 -0.00140 0.00546
Ti1 -0.10998 -0.06442 -0.25435
Ti2 0.00062 -0.00115 0.02248
Sn1 -0.00117 -0.00665 -0.03449
Sn2 -0.00129 -0.00240 0.00123
Sn3 0.00344 -0.00721 -0.00054

O26 moved by 0.01500 0.00002 0.00000; energy -45360.811283
O1 0.00084 -0.00116 -0.00172
O2 0.00265 0.00196 -0.00839
O3 -0.00094 -0.00240 0.00495
O4 -0.00833 -0.00520 0.00451
O5 0.00144 -0.00182 -0.00409
O6 -0.00046 -0.00209 -0.00359
O7 0.02481 0.00706 -0.00472
O8 0.00305 0.00287 0.00482
O9 -0.00163 -0.00003 -0.00329
O10 0.00091 0.00216 -0.00487
O11 0.01750 0.01543 -0.00468
O12 -0.00130 0.00434 -0.00029
O13 -0.00248 0.00139 -0.00387
O14 0.01339 -0.01268 0.00246
O15 0.00154 0.00138 -0.00488
O16 0.00087 0.00164 -0.00307
O17 -0.00051 -0.01365 -0.01265
O18 0.02791 0.02601 0.01918
O19 0.03404 -0.01435 0.01439
O20 0.00189 -0.00050 -0.00264
O21 -0.01136 0.00749 -0.00761
O22 -0.00125 -0.00057 0.00421
O23 -0.00264 0.00114 -0.00851
O24 0.00107 -0.00101 -0.00304
O25 -0.00271 -0.00230 -0.00734
O26 -0.27019 -0.02354 0.17758
O27 -0.00042 0.00111 0.00204
O28 -0.00159 -0.00013 0.00263
S1 -0.00108 0.00495 -0.03663
S2 -0.00531 0.00653 0.01551
S3 -0.00168 -0.00247 0.01264
S4 -0.00227 0.00012 0.00797
S5 0.00733 -0.01014 0.00840
S6 -0.01643 0.00033 -0.02429
S7 0.00169 -0.00264 -0.00480
Ti1 0.00241 0.00007 0.01261
Ti2 0.18123 0.01223 -0.16909
Sn1 0.00141 0.00035 0.00524
Sn2 -0.00015 -0.00024 0.00368
Sn3 0.00676 -0.00163 0.02125

O26 moved by -0.01500 -0.00002 0.00000; energy -45360.811359
O1 -0.00401 0.00340 0.00159
O2 -0.00228 -0.00158 0.00778
O3 0.00063 0.00174 -0.00669
O4 0.00652 0.00515 -0.00383
O5 -0.00060 -0.00026 0.00155
O6 0.00114 0.00387 0.00302
O7 -0.02546 -0.00926 0.00641
O8 -0.00361 -0.00319 -0.00284
O9 0.00062 -0.00003 0.00245
O10 -0.00007 0.00003 0.00083
O11 -0.01901 -0.01708 0.00308
O12 0.00249 -0.00734 -0.00005
O13 0.00038 -0.00218 0.00210
O14 -0.01636 0.01279 -0.00147
O15 -0.00194 -0.00332 0.00585
O16 -0.00200 -0.00111 0.00219
O17 0.00031 0.01112 0.01156
O18 -0.03055 -0.02127 -0.01728
O19 -0.03410 0.01472 -0.01623
O20 -0.00041 -0.00044 0.00188
O21 0.01015 -0.00906 0.00798
O22 0.00112 -0.00169 -0.00588
O23 0.00239 -0.00021 0.00840
O24 -0.00005 0.00142 0.00110
O25 0.00099 0.00031 0.00256
O26 0.25859 0.02434 -0.16187
O27 0.00063 0.00064 -0.00020
O28 -0.00031 -0.00008 -0.00056
S1 0.00692 -0.00431 0.03488
S2 0.00743 -0.00319 -0.01445
S3 0.00395 0.00401 -0.00890
S4 0.00014 -0.00135 -0.00390
S5 -0.00676 0.01393 -0.00954
S6 0.01804 0.00189 0.02720
S7 0.00037 -0.00066 0.00238
Ti1 0.00028 0.00199 -0.00902
Ti2 -0.17004 -0.01091 0.15460
Sn1 0.00000 0.00076 -0.00367
Sn2 -0.00049 -0.00335 -0.00123
Sn3 -0.00500 -0.00026 -0.02175

O26 moved by -0.00135 0.01494 0.00000; energy -45360.812741
O1 -0.00207 0.00179 0.00075
O2 -0.00013 -0.00110 0.00049
O3 0.00169 0.00375 -0.00127
O4 0.00949 0.00855 0.00904
O5 0.00039 -0.00129 -0.00122
O6 0.00087 0.00154 0.00015
O7 -0.00727 -0.00451 0.00182
O8 0.00174 0.00466 -0.00049
O9 -0.00069 0.00082 0.00000
O10 0.00055 0.00127 -0.00160
O11 0.00729 0.00449 -0.01144
O12 0.00029 -0.00200 -0.00133
O13 -0.00098 -0.00081 -0.00078
O14 -0.00333 -0.00023 0.00432
O15 -0.00069 -0.00209 0.00209
O16 -0.00118 -0.00039 -0.00089
O17 -0.00349 -0.00190 0.00338
O18 0.01572 0.00786 -0.00079
O19 -0.01652 0.00786 -0.00599
O20 0.00109 0.00002 -0.00074
O21 0.00070 -0.00254 -0.01240
O22 -0.00209 -0.00230 -0.00873
O23 -0.00151 -0.00030 -0.00129
O24 0.00039 0.00075 -0.00051
O25 -0.00086 -0.00045 -0.00266
O26 -0.00020 -0.07611 -0.00482
O27 -0.00084 0.00281 0.00036
O28 -0.00159 0.00054 0.00086
S1 -0.00543 -0.00905 -0.00256
S2 0.00101 0.00072 -0.00248
S3 0.00208 0.00195 0.00152
S4 -0.00165 -0.00149 0.00049
S5 0.00784 0.00671 0.00308
S6 -0.00309 -0.00791 0.01285
S7 0.00240 -0.00528 -0.00030
Ti1 0.00206 0.00185 0.00284
Ti2 0.00075 0.04342 0.00700
Sn1 -0.00025 -0.00367 0.00205
Sn2 -0.00031 -0.00308 0.00065
Sn3 -0.00214 0.02514 0.00858

O26 moved by 0.00135 -0.01494 0.00000; energy -45360.812715
O1 -0.00114 0.00050 -0.00085
O2 0.00045 0.00145 -0.00096
O3 -0.00195 -0.00439 -0.00054
O4 -0.01091 -0.00835 -0.00811
O5 0.00044 -0.00079 -0.00128
O6 -0.00017 0.00031 -0.00065
O7 0.00610 0.00212 0.00015
O8 -0.00230 -0.00500 0.00242
O9 -0.00030 -0.00088 -0.00079
O10 0.00028 0.00090 -0.00240
O11 -0.00903 -0.00609 0.00996
O12 0.00095 -0.00117 0.00098
O13 -0.00110 0.00000 -0.00095
O14 0.00045 0.00020 -0.00342
O15 0.00026 0.00011 -0.00103
O16 0.00004 0.00090 0.00005
O17 0.00340 -0.00032 -0.00429
O18 -0.01840 -0.00376 0.00251
O19 0.01662 -0.00693 0.00405
O20 0.00037 -0.00096 0.00002
O21 -0.00158 0.00087 0.01259
O22 0.00211 0.00002 0.00714
O23 0.00128 0.00122 0.00135
O24 0.00062 -0.00032 -0.00140
O25 -0.00083 -0.00152 -0.00203
O26 -0.00043 0.07799 0.00714
O27 0.00108 -0.00109 0.00146
O28 -0.00032 -0.00076 0.00120
S1 0.01090 0.00967 0.00115
S2 0.00128 0.00252 0.00321
S3 0.00023 -0.00037 0.00206
S4 -0.00046 0.00025 0.00347
S5 -0.00726 -0.00270 -0.00441
S6 0.00463 0.01024 -0.00966
S7 -0.00036 0.00201 -0.00206
Ti1 0.00061 0.00023 0.00057
Ti2 -0.00093 -0.04304 -0.00747
Sn1 0.00165 0.00478 -0.00056
Sn2 -0.00034 -0.00054 0.00177
Sn3 0.00411 -0.02733 -0.01036

O26 moved by -0.00144 -0.00367 0.01447; energy -45360.810035
O1 -0.00641 0.00601 0.00381
O2 -0.00438 -0.00300 0.01588
O3 0.00348 0.00323 -0.01112
O4 0.02199 0.02135 -0.00408
O5 -0.00172 0.00080 0.00487
O6 0.00224 0.00638 0.00574
O7 -0.02738 -0.02200 0.02249
O8 -0.00610 -0.00982 -0.00763
O9 0.00213 -0.00004 0.00625
O10 -0.00071 -0.00157 0.00448
O11 -0.02735 -0.02339 0.00117
O12 0.00392 -0.01433 -0.00004
O13 0.00194 -0.00379 0.00557
O14 -0.01617 0.01443 -0.00744
O15 -0.00332 -0.00554 0.01118
O16 -0.00298 -0.00221 0.00553
O17 -0.00288 0.01748 0.02212
O18 -0.01190 -0.01502 -0.03913
O19 -0.00855 0.01186 -0.03457
O20 -0.00183 -0.00068 0.00463
O21 0.00658 -0.01987 0.03291
O22 0.02438 -0.02346 0.00033
O23 0.00525 -0.00073 0.01967
O24 -0.00061 0.00277 0.00363
O25 0.00322 0.00169 0.00939
O26 0.18885 0.03058 -0.42783
O27 0.00143 0.00042 -0.00104
O28 0.00028 -0.00017 -0.00199
S1 -0.01105 -0.00619 0.05847
S2 0.00996 -0.00713 -0.02755
S3 0.00581 0.00664 -0.02087
S4 0.00137 -0.00160 -0.01120
S5 -0.01758 0.03312 -0.02752
S6 0.01063 0.01776 0.05795
S7 -0.00016 0.00124 0.00601
Ti1 -0.00149 0.00219 -0.02314
Ti2 -0.12647 -0.01855 0.19108
Sn1 0.00030 0.00214 -0.00921
Sn2 -0.00040 -0.00456 -0.00482
Sn3 -0.01430 0.00356 0.16602

O26 moved by 0.00144 0.00367 -0.01447; energy -45360.810025
O1 0.00326 -0.00377 -0.00393
O2 0.00473 0.00338 -0.01656
O3 -0.00373 -0.00385 0.00926
O4 -0.02347 -0.02099 0.00463
O5 0.00254 -0.00287 -0.00738
O6 -0.00156 -0.00459 -0.00630
O7 0.02692 0.01998 -0.02098
O8 0.00548 0.00942 0.00946
O9 -0.00313 -0.00003 -0.00710
O10 0.00154 0.00375 -0.00851
O11 0.02527 0.02123 -0.00278
O12 -0.00277 0.01139 -0.00024
O13 -0.00403 0.00299 -0.00733
O14 0.01296 -0.01414 0.00825
O15 0.00291 0.00356 -0.01017
O16 0.00184 0.00273 -0.00640
O17 0.00275 -0.01995 -0.02328
O18 0.00862 0.01891 0.04091
O19 0.00794 -0.01061 0.03232
O20 0.00331 -0.00027 -0.00539
O21 -0.00760 0.01884 -0.03346
O22 -0.02385 0.02075 -0.00195
O23 -0.00556 0.00168 -0.01982
O24 0.00164 -0.00237 -0.00556
O25 -0.00496 -0.00371 -0.01419
O26 -0.20127 -0.03079 0.42284
O27 -0.00122 0.00135 0.00288
O28 -0.00218 -0.00004 0.00407
S1 0.01668 0.00690 -0.05945
S2 -0.00780 0.01047 0.02854
S3 -0.00352 -0.00511 0.02453
S4 -0.00350 0.00040 0.01527
S5 0.01849 -0.02944 0.02623
S6 -0.00896 -0.01556 -0.05391
S7 0.00222 -0.00455 -0.00844
Ti1 0.00421 -0.00007 0.02673
Ti2 0.14087 0.01864 -0.20211
Sn1 0.00111 -0.00099 0.01079
Sn2 -0.00024 0.00095 0.00723
Sn3 0.01407 -0.00363 -0.14867

O27 moved by 0.01500 0.00002 0.00000; energy -45360.809257
O1 0.00045 0.00101 0.00039
O2 0.00010 0.00019 -0.00002
O3 0.00027 0.00034 -0.00036
O4 -0.00061 -0.00014 0.00107
O5 -0.00027 -0.00029 -0.00094
O6 0.00092 0.00240 -0.00099
O7 -0.00114 -0.00242 0.00120
O8 0.00016 -0.00064 0.00028
O9 -0.00058 -0.00053 0.00017
O10 -0.00007 -0.00173 0.00063
O11 -0.00092 -0.00145 -0.00112
O12 0.00004 -0.00312 -0.00183
O13 -0.00121 -0.00004 -0.00121
O14 -0.00106 -0.00024 0.00114
O15 0.00027 -0.00124 0.00030
O16 -0.00055 0.00038 -0.00057
O17 0.00035 -0.00104 -0.00153
O18 -0.00116 0.00181 0.00228
O19 0.00052 -0.00099 -0.00041
O20 0.00047 -0.00071 -0.00042
O21 0.00003 -0.00350 0.00061
O22 0.00047 -0.00203 -0.00119
O23 -0.00046 -0.00050 -0.00194
O24 0.00066 -0.00088 -0.00130
O25 -0.00106 -0.00137 -0.00295
O26 -0.00144 -0.00029 0.00262
O27 -0.54550 0.42901 -0.06965
O28 0.04304 -0.03352 0.00581
S1 0.00182 0.00011 -0.00408
S2 -0.00114 0.00116 0.00149
S3 0.00129 -0.00010 0.00203
S4 -0.00005 0.00148 0.00162
S5 0.00056 0.00896 0.00277
S6 -0.00003 0.00351 0.00293
S7 0.50312 -0.39967 0.06924
Ti1 0.00162 0.00196 0.00348
Ti2 0.00062 0.00502 -0.00371
Sn1 0.00078 0.00025 0.00150
Sn2 -0.00126 -0.00224 -0.00635
Sn3 0.00097 0.00110 -0.00099

O27 moved by -0.01500 -0.00002 0.00000; energy -45360.809405
O1 -0.00370 0.00129 -0.00055
O2 0.00025 0.00017 -0.00054
O3 -0.00055 -0.00100 -0.00142
O4 -0.00102 0.00017 -0.00039
O5 0.00112 -0.00181 -0.00160
O6 -0.00023 -0.00057 0.00048
O7 0.00016 0.00014 0.00070
O8 -0.00075 0.00028 0.00165
O9 -0.00042 0.00048 -0.00101
O10 0.00090 0.00394 -0.00469
O11 -0.00067 -0.00007 -0.00060
O12 0.00116 0.00009 0.00150
O13 -0.00087 -0.00077 -0.00055
O14 -0.00180 0.00024 -0.00030
O15 -0.00070 -0.00071 0.00071
O16 -0.00059 0.00013 -0.00029
O17 -0.00050 -0.00125 0.00060
O18 -0.00176 0.00231 -0.00051
O19 -0.00072 0.00194 -0.00154
O20 0.00102 -0.00022 -0.00035
O21 -0.00094 0.00188 -0.00036
O22 -0.00052 -0.00029 -0.00053
O23 0.00022 0.00142 0.00193
O24 0.00036 0.00131 -0.00063
O25 -0.00067 -0.00064 -0.00181
O26 -0.00039 0.00173 0.00050
O27 0.51527 -0.39134 0.06404
O28 -0.04336 0.03142 -0.00383
S1 0.00369 0.00048 0.00261
S2 0.00346 0.00212 -0.00065
S3 0.00099 0.00168 0.00166
S4 -0.00210 -0.00273 0.00244
S5 0.00007 -0.00511 -0.00399
S6 0.00155 -0.00114 0.00024
S7 -0.47210 0.36233 -0.06421
Ti1 0.00106 0.00012 0.00003
Ti2 0.00117 -0.00451 0.00121
Sn1 0.00063 0.00086 0.00009
Sn2 0.00050 -0.00141 0.00897
Sn3 0.00077 -0.00297 0.00102

O27 moved by -0.00135 0.01494 0.00000; energy -45360.809973
O1 -0.00248 0.00022 -0.00222
O2 0.00003 0.00037 0.00027
O3 -0.00071 0.00201 -0.00245
O4 -0.00031 0.00146 -0.00031
O5 0.00043 -0.00085 -0.00081
O6 -0.00047 -0.00121 -0.00190
O7 0.00105 0.00242 -0.00021
O8 -0.00059 -0.00151 0.00298
O9 -0.00033 -0.00021 -0.00037
O10 0.00048 0.00078 -0.00190
O11 -0.00061 0.00003 0.00047
O12 -0.00132 0.00712 0.00278
O13 -0.00112 -0.00016 -0.00059
O14 -0.00238 0.00174 -0.00032
O15 0.00026 0.00113 -0.00215
O16 -0.00037 0.00049 -0.00009
O17 0.00333 0.00441 -0.00363
O18 -0.00120 0.00424 0.00126
O19 -0.00078 0.00217 0.00038
O20 0.00072 -0.00046 -0.00051
O21 -0.00261 0.00300 -0.00116
O22 -0.00089 -0.00018 0.00045
O23 -0.00018 0.00271 0.00210
O24 0.00047 0.00033 -0.00120
O25 -0.00108 -0.00124 -0.00271
O26 -0.00064 0.00279 0.00150
O27 0.43947 -0.40333 0.09390
O28 -0.00773 -0.00621 0.01007
S1 0.00328 -0.00473 0.00142
S2 -0.00037 0.00120 0.00715
S3 0.00135 0.00045 0.00066
S4 -0.00081 -0.00027 0.00271
S5 0.00340 -0.00875 -0.00153
S6 0.00180 -0.00038 -0.00460
S7 -0.43476 0.39813 -0.10845
Ti1 0.00028 -0.00078 0.00134
Ti2 -0.00021 -0.01035 -0.00032
Sn1 0.00109 0.00212 0.00028
Sn2 0.00359 0.00664 0.00889
Sn3 0.00094 -0.00530 -0.00117

O27 moved by 0.00135 -0.01494 0.00000; energy -45360.809839
O1 -0.00073 0.00205 0.00208
O2 0.00032 0.00000 -0.00079
O3 0.00048 -0.00266 0.00064
O4 -0.00129 -0.00141 0.00099
O5 0.00040 -0.00122 -0.00170
O6 0.00118 0.00304 0.00136
O7 -0.00202 -0.00468 0.00210
O8 0.00005 0.00124 -0.00098
O9 -0.00066 0.00015 -0.00045
O10 0.00035 0.00139 -0.00211
O11 -0.00095 -0.00150 -0.00217
O12 0.00252 -0.01031 -0.00316
O13 -0.00097 -0.00064 -0.00115
O14 -0.00049 -0.00172 0.00115
O15 -0.00068 -0.00308 0.00314
O16 -0.00077 0.00003 -0.00077
O17 -0.00341 -0.00660 0.00263
O18 -0.00171 -0.00011 0.00050
O19 0.00057 -0.00116 -0.00234
O20 0.00075 -0.00048 -0.00023
O21 0.00168 -0.00457 0.00140
O22 0.00082 -0.00209 -0.00216
O23 -0.00006 -0.00178 -0.00210
O24 0.00055 0.00008 -0.00072
O25 -0.00063 -0.00075 -0.00202
O26 -0.00119 -0.00133 0.00160
O27 -0.47433 0.42364 -0.10017
O28 0.00580 0.00612 -0.00812
S1 0.00221 0.00530 -0.00285
S2 0.00260 0.00210 -0.00625
S3 0.00094 0.00110 0.00298
S4 -0.00131 -0.00095 0.00131
S5 -0.00281 0.01254 0.00027
S6 -0.00031 0.00261 0.00776
S7 0.47185 -0.42014 0.11443
Ti1 0.00240 0.00284 0.00215
Ti2 0.00201 0.01074 -0.00213
Sn1 0.00035 -0.00098 0.00123
Sn2 -0.00426 -0.01018 -0.00650
Sn3 0.00080 0.00337 0.00118

O27 moved by -0.00144 -0.00367 0.01447; energy -45360.812485
O1 -0.00001 -0.00030 -0.00012
O2 -0.00081 -0.00008 0.00327
O3 -0.00014 -0.00383 0.00107
O4 -0.00167 -0.00208 0.00138
O5 -0.00124 0.00149 0.00123
O6 -0.00037 -0.00116 0.00018
O7 -0.00031 -0.00166 0.00022
O8 0.00033 0.00257 0.00182
O9 0.00093 -0.00154 0.00374
O10 -0.00122 -0.00568 0.00560
O11 -0.00012 0.00026 -0.00079
O12 -0.00130 -0.00220 -0.00326
O13 -0.00137 0.00062 -0.00016
O14 -0.00027 -0.00210 0.00151
O15 -0.00058 -0.00374 0.00217
O16 -0.00028 0.00106 0.00025
O17 -0.00112 -0.00665 -0.00266
O18 -0.00186 -0.00043 -0.00066
O19 -0.00018 0.00113 -0.00260
O20 -0.00143 -0.00173 0.00269
O21 -0.00094 -0.00154 -0.00082
O22 -0.00044 -0.00031 -0.00065
O23 -0.00016 -0.00024 -0.00170
O24 0.00041 -0.00098 -0.00008
O25 0.00042 0.00071 0.00092
O26 0.00016 -0.00010 -0.00052
O27 -0.11390 0.14162 -0.08854
O28 -0.03828 0.04642 -0.02993
S1 0.00260 0.00737 -0.00230
S2 0.00103 0.00855 0.00075
S3 0.00227 -0.00192 -0.00235
S4 0.00251 0.00395 -0.00429
S5 0.00057 0.00467 0.00212
S6 -0.00006 -0.00351 0.00345
S7 0.15591 -0.18798 0.12218
Ti1 0.00144 0.00139 -0.00051
Ti2 0.00088 0.00552 0.00488
Sn1 -0.00038 0.00014 -0.00516
Sn2 -0.00175 0.00125 -0.01061
Sn3 0.00077 0.00102 -0.00173

O27 moved by 0.00144 0.00367 -0.01447; energy -45360.812447
O1 -0.00318 0.00256 0.00000
O2 0.00116 0.00044 -0.00383
O3 -0.00014 0.00315 -0.00286
O4 0.00005 0.00211 -0.00071
O5 0.00208 -0.00359 -0.00376
O6 0.00109 0.00303 -0.00075
O7 -0.00066 -0.00061 0.00167
O8 -0.00089 -0.00290 0.00012
O9 -0.00193 0.00150 -0.00459
O10 0.00206 0.00794 -0.00971
O11 -0.00146 -0.00177 -0.00093
O12 0.00248 -0.00089 0.00291
O13 -0.00072 -0.00143 -0.00159
O14 -0.00260 0.00211 -0.00069
O15 0.00017 0.00180 -0.00114
O16 -0.00086 -0.00055 -0.00111
O17 0.00100 0.00442 0.00175
O18 -0.00106 0.00456 0.00242
O19 -0.00002 -0.00017 0.00065
O20 0.00291 0.00080 -0.00345
O21 0.00002 -0.00003 0.00106
O22 0.00038 -0.00200 -0.00107
O23 -0.00007 0.00117 0.00173
O24 0.00060 0.00142 -0.00184
O25 -0.00213 -0.00270 -0.00567
O26 -0.00199 0.00155 0.00363
O27 0.11413 -0.14075 0.09393
O28 0.03690 -0.04635 0.03182
S1 0.00290 -0.00680 0.00087
S2 0.00117 -0.00538 0.00003
S3 0.00002 0.00350 0.00603
S4 -0.00464 -0.00522 0.00834
S5 0.00002 -0.00084 -0.00337
S6 0.00156 0.00585 -0.00027
S7 -0.15444 0.18530 -0.12802
Ti1 0.00124 0.00067 0.00399
Ti2 0.00092 -0.00508 -0.00735
Sn1 0.00179 0.00096 0.00676
Sn2 0.00120 -0.00489 0.01324
Sn3 0.00097 -0.00290 0.00177

O28 moved by 0.01500 0.00002 0.00000; energy -45360.809498
O1 -0.00129 0.00287 -0.00110
O2 0.00061 0.00012 -0.00165
O3 0.00016 0.00028 -0.00032
O4 -0.00095 0.00040 0.00051
O5 0.00113 -0.00230 -0.00266
O6 0.00201 0.00381 0.00035
O7 -0.00096 -0.00085 0.00107
O8 -0.00058 -0.00130 0.00092
O9 -0.00111 0.00037 -0.00172
O10 0.00025 0.00213 -0.00367
O11 -0.00089 -0.00176 -0.00118
O12 0.00326 0.00129 0.00038
O13 -0.00075 -0.00086 -0.00122
O14 -0.00127 -0.00004 0.00072
O15 -0.00013 0.00040 -0.00011
O16 -0.00085 -0.00030 -0.00075
O17 -0.00079 -0.00042 0.00106
O18 -0.00126 0.00194 0.00212
O19 0.00038 -0.00059 -0.00022
O20 0.00164 0.00000 -0.00180
O21 -0.00068 -0.00222 0.00039
O22 0.00046 -0.00192 -0.00121
O23 -0.00067 0.00043 -0.00020
O24 0.00066 0.00012 -0.00152
O25 -0.00165 -0.00209 -0.00428
O26 -0.00155 0.00004 0.00258
O27 0.04250 -0.00171 -0.03345
O28 -0.50211 0.04728 0.41659
S1 0.00281 -0.00060 -0.00320
S2 0.00347 -0.00259 -0.00010
S3 0.00066 0.00211 0.00354
S4 -0.00236 -0.00145 0.00455
S5 0.00444 0.00090 -0.00066
S6 0.00021 0.00379 0.00179
S7 0.45466 -0.04783 -0.37953
Ti1 0.00139 0.00150 0.00351
Ti2 0.00078 0.00270 -0.00373
Sn1 0.00146 0.00031 0.00371
Sn2 -0.00394 -0.00421 0.00007
Sn3 0.00087 0.00025 0.00044

O28 moved by -0.01500 -0.00002 0.00000; energy -45360.809390
O1 -0.00192 -0.00055 0.00096
O2 -0.00026 0.00024 0.00109
O3 -0.00041 -0.00095 -0.00148
O4 -0.00067 -0.00036 0.00016
O5 -0.00027 0.00019 0.00012
O6 -0.00128 -0.00195 -0.00084
O7 -0.00001 -0.00141 0.00082
O8 0.00001 0.00099 0.00104
O9 0.00011 -0.00042 0.00088
O10 0.00057 0.00010 -0.00040
O11 -0.00069 0.00027 -0.00054
O12 -0.00201 -0.00440 -0.00068
O13 -0.00133 0.00004 -0.00053
O14 -0.00160 0.00005 0.00010
O15 -0.00030 -0.00235 0.00113
O16 -0.00030 0.00081 -0.00011
O17 0.00063 -0.00187 -0.00196
O18 -0.00167 0.00218 -0.00038
O19 -0.00059 0.00158 -0.00175
O20 -0.00016 -0.00093 0.00104
O21 -0.00023 0.00064 -0.00014
O22 -0.00052 -0.00037 -0.00050
O23 0.00043 0.00051 0.00024
O24 0.00036 0.00031 -0.00040
O25 -0.00006 0.00010 -0.00046
O26 -0.00027 0.00142 0.00051
O27 -0.04383 0.00410 0.03725
O28 0.52756 -0.05070 -0.45076
S1 0.00271 0.00120 0.00179
S2 -0.00113 0.00584 0.00091
S3 0.00162 -0.00052 0.00014
S4 0.00021 0.00018 -0.00049
S5 -0.00383 0.00285 -0.00065
S6 0.00130 -0.00151 0.00139
S7 -0.47840 0.04722 0.41135
Ti1 0.00129 0.00056 -0.00003
Ti2 0.00102 -0.00227 0.00128
Sn1 -0.00004 0.00081 -0.00216
Sn2 0.00310 0.00053 0.00247
Sn3 0.00087 -0.00216 -0.00039

O28 moved by -0.00135 0.01494 0.00000; energy -45360.812853
O1 -0.00141 0.00264 -0.00227
O2 0.00027 0.00024 -0.00057
O3 -0.00017 0.00038 -0.00156
O4 -0.00048 0.00048 -0.00002
O5 0.00071 -0.00148 -0.00146
O6 -0.00039 0.00357 -0.00254
O7 0.00022 0.00096 0.00053
O8 -0.00104 -0.00119 0.00143
O9 -0.00080 0.00013 -0.00113
O10 0.00065 0.00157 -0.00292
O11 -0.00073 -0.00083 -0.00042
O12 0.00198 0.00396 0.00229
O13 -0.00105 -0.00034 -0.00081
O14 -0.00182 0.00058 -0.00005
O15 0.00018 0.00163 -0.00115
O16 -0.00047 0.00027 -0.00039
O17 -0.00007 0.00216 0.00063
O18 -0.00134 0.00306 0.00067
O19 -0.00033 0.00112 -0.00005
O20 0.00121 -0.00017 -0.00132
O21 -0.00097 0.00244 -0.00023
O22 -0.00028 -0.00093 -0.00041
O23 0.00005 0.00143 0.00138
O24 0.00047 0.00046 -0.00143
O25 -0.00130 -0.00150 -0.00335
O26 -0.00089 0.00143 0.00157
O27 -0.03677 -0.00814 0.04660
O28 0.09195 -0.05166 -0.03770
S1 0.00280 -0.00133 0.00097
S2 0.00191 -0.00547 0.00290
S3 0.00096 0.00108 0.00178
S4 -0.00154 -0.00106 0.00387
S5 0.00092 -0.00484 -0.00309
S6 0.00102 0.00124 -0.00127
S7 -0.05779 0.05361 -0.00899
Ti1 0.00080 -0.00040 0.00233
Ti2 0.00080 -0.00605 -0.00146
Sn1 0.00117 0.00092 0.00214
Sn2 0.00066 0.00232 0.00543
Sn3 0.00094 -0.00226 0.00007

O28 moved by 0.00135 -0.01494 0.00000; energy -45360.812845
O1 -0.00176 -0.00034 0.00210
O2 0.00008 0.00013 0.00003
O3 -0.00008 -0.00102 -0.00024
O4 -0.00115 -0.00044 0.00070
O5 0.00011 -0.00059 -0.00106
O6 0.00106 -0.00173 0.00196
O7 -0.00121 -0.00324 0.00136
O8 0.00048 0.00090 0.00054
O9 -0.00019 -0.00019 0.00031
O10 0.00018 0.00060 -0.00109
O11 -0.00083 -0.00067 -0.00129
O12 -0.00082 -0.00709 -0.00266
O13 -0.00104 -0.00046 -0.00094
O14 -0.00104 -0.00056 0.00089
O15 -0.00060 -0.00358 0.00216
O16 -0.00066 0.00025 -0.00047
O17 -0.00008 -0.00444 -0.00158
O18 -0.00157 0.00107 0.00112
O19 0.00013 -0.00016 -0.00190
O20 0.00026 -0.00077 0.00057
O21 0.00004 -0.00410 0.00047
O22 0.00022 -0.00136 -0.00130
O23 -0.00030 -0.00051 -0.00139
O24 0.00055 -0.00004 -0.00049
O25 -0.00042 -0.00050 -0.00140
O26 -0.00095 0.00001 0.00156
O27 0.03567 0.00952 -0.04452
O28 -0.09848 0.05278 0.04470
S1 0.00270 0.00188 -0.00246
S2 0.00036 0.00871 -0.00199
S3 0.00133 0.00047 0.00189
S4 -0.00058 -0.00015 0.00016
S5 -0.00030 0.00874 0.00189
S6 0.00046 0.00103 0.00444
S7 0.06589 -0.05780 0.00143
Ti1 0.00188 0.00248 0.00118
Ti2 0.00100 0.00654 -0.00106
Sn1 0.00026 0.00021 -0.00059
Sn2 -0.00136 -0.00594 -0.00297
Sn3 0.00079 0.00037 -0.00006

O28 moved by -0.00144 -0.00367 0.01447; energy -45360.809494
O1 -0.00161 -0.00271 0.00033
O2 -0.00109 -0.00015 0.00387
O3 -0.00153 -0.00417 0.00083
O4 -0.00173 -0.00236 0.00115
O5 -0.00081 0.00162 0.00181
O6 -0.00171 -0.00936 0.00121
O7 0.00055 -0.00023 -0.00031
O8 0.00046 0.00272 0.00167
O9 0.00093 -0.00096 0.00316
O10 -0.00012 -0.00214 0.00270
O11 -0.00011 0.00072 -0.00056
O12 0.00106 -0.00095 -0.00365
O13 -0.00151 0.00052 0.00026
O14 -0.00046 -0.00200 0.00116
O15 -0.00120 -0.00531 0.00230
O16 -0.00014 0.00137 0.00048
O17 0.00139 -0.00430 -0.00567
O18 -0.00215 -0.00058 -0.00176
O19 -0.00054 0.00195 -0.00276
O20 -0.00126 -0.00162 0.00307
O21 -0.00117 0.00112 -0.00155
O22 -0.00073 0.00004 -0.00040
O23 0.00032 0.00016 -0.00078
O24 0.00032 0.00011 0.00051
O25 0.00102 0.00154 0.00231
O26 0.00069 0.00061 -0.00145
O27 0.00889 0.01275 -0.03464
O28 0.47354 0.00292 -0.48458
S1 0.00332 0.00869 -0.00063
S2 0.00106 0.01566 0.00472
S3 0.00279 -0.00234 -0.00375
S4 0.00130 0.00189 -0.00491
S5 -0.00158 0.00006 0.00032
S6 0.00016 -0.00406 0.00251
S7 -0.47885 -0.01667 0.51949
Ti1 0.00144 0.00066 -0.00251
Ti2 0.00095 0.00116 0.00737
Sn1 -0.00067 0.00000 -0.00658
Sn2 -0.00196 0.00340 -0.00303
Sn3 0.00076 0.00028 -0.00169

O28 moved by 0.00144 0.00367 -0.01447; energy -45360.809597
O1 -0.00156 0.00505 -0.00045
O2 0.00145 0.00051 -0.00444
O3 0.00123 0.00350 -0.00264
O4 0.00011 0.00238 -0.00048
O5 0.00165 -0.00372 -0.00435
O6 0.00240 0.01140 -0.00181
O7 -0.00153 -0.00204 0.00221
O8 -0.00101 -0.00304 0.00025
O9 -0.00193 0.00091 -0.00400
O10 0.00094 0.00434 -0.00676
O11 -0.00147 -0.00222 -0.00116
O12 0.00017 -0.00210 0.00332
O13 -0.00058 -0.00133 -0.00201
O14 -0.00242 0.00201 -0.00034
O15 0.00079 0.00340 -0.00129
O16 -0.00100 -0.00086 -0.00135
O17 -0.00154 0.00205 0.00480
O18 -0.00077 0.00471 0.00350
O19 0.00035 -0.00099 0.00079
O20 0.00273 0.00069 -0.00383
O21 0.00027 -0.00269 0.00181
O22 0.00068 -0.00235 -0.00133
O23 -0.00055 0.00078 0.00081
O24 0.00069 0.00032 -0.00243
O25 -0.00273 -0.00352 -0.00705
O26 -0.00252 0.00084 0.00456
O27 -0.00802 -0.01072 0.03556
O28 -0.43832 -0.00678 0.46118
S1 0.00220 -0.00808 -0.00075
S2 0.00114 -0.01254 -0.00398
S3 -0.00051 0.00392 0.00744
S4 -0.00342 -0.00314 0.00896
S5 0.00218 0.00374 -0.00161
S6 0.00134 0.00640 0.00072
S7 0.44311 0.01665 -0.49542
Ti1 0.00123 0.00139 0.00599
Ti2 0.00084 -0.00073 -0.00987
Sn1 0.00208 0.00110 0.00810
Sn2 0.00135 -0.00707 0.00559
Sn3 0.00098 -0.00215 0.00174

S1 moved by 0.01500 0.00002 0.00000; energy -45360.806605
O1 -0.00165 0.00086 0.00003
O2 -0.01128 -0.00409 0.00787
O3 0.14135 0.17627 -0.00930
O4 0.31424 0.01834 -0.12519
O5 -0.00075 -0.00011 -0.00054
O6 0.00030 0.00093 0.00002
O7 0.00174 -0.00109 -0.00378
O8 0.00181 -0.00380 -0.00006
O9 0.00239 0.00261 -0.00021
O10 0.00123 0.00136 -0.00141
O11 0.00343 0.00781 0.00109
O12 0.00064 0.00007 0.00048
O13 -0.00083 -0.00088 0.00010
O14 0.20153 -0.09911 0.12868
O15 -0.00036 -0.00140 0.00069
O16 -0.00252 -0.00068 -0.00049
O17 -0.00116 -0.00079 0.00140
O18 0.09568 0.01630 0.02106
O19 0.00203 -0.00103 -0.00016
O20 0.00238 -0.00233 -0.00163
O21 0.00055 -0.00046 0.00027
O22 0.01577 -0.01251 -0.00541
O23 0.00006 0.00131 -0.00010
O24 0.00108 0.00036 -0.00023
O25 -0.00069 -0.00133 -0.00263
O26 -0.00495 -0.00780 -0.01542
O27 -0.00082 0.00131 0.00081
O28 -0.00091 -0.00006 0.00167
S1 -0.89041 -0.13303 -0.01194
S2 0.00188 0.00279 0.00003
S3 0.00548 -0.00029 0.00130
S4 -0.00713 0.00040 0.00026
S5 -0.00083 -0.00280 -0.00019
S6 -0.01321 0.00257 0.00441
S7 0.00284 -0.00228 -0.00154
Ti1 0.00106 0.00145 0.00209
Ti2 -0.00368 0.00276 0.00707
Sn1 0.00824 0.00004 0.00399
Sn2 -0.00048 -0.00150 0.00020
Sn3 0.13600 0.03985 -0.00328

S1 moved by -0.01500 -0.00002 0.00000; energy -45360.806358
O1 -0.00152 0.00139 -0.00016
O2 0.01164 0.00434 -0.00793
O3 -0.14534 -0.17802 0.00784
O4 -0.35531 -0.02505 0.14717
O5 0.00155 -0.00195 -0.00193
O6 0.00038 0.00087 -0.00057
O7 -0.00267 -0.00117 0.00565
O8 -0.00245 0.00339 0.00202
O9 -0.00343 -0.00271 -0.00068
O10 -0.00039 0.00084 -0.00265
O11 -0.00506 -0.00951 -0.00284
O12 0.00058 -0.00310 -0.00080
O13 -0.00121 0.00001 -0.00178
O14 -0.19367 0.08788 -0.11428
O15 -0.00005 -0.00057 0.00030
O16 0.00133 0.00115 -0.00034
O17 0.00105 -0.00159 -0.00245
O18 -0.09872 -0.01027 -0.01491
O19 -0.00224 0.00189 -0.00175
O20 -0.00090 0.00140 0.00085
O21 -0.00156 -0.00107 -0.00008
O22 -0.01578 0.01017 0.00375
O23 -0.00032 -0.00039 0.00006
O24 -0.00005 0.00002 -0.00173
O25 -0.00108 -0.00076 -0.00224
O26 0.00302 0.00935 0.01844
O27 0.00106 0.00042 0.00106
O28 -0.00101 -0.00016 0.00044
S1 0.92873 0.15294 -0.03005
S2 0.00033 0.00052 0.00092
S3 -0.00310 0.00191 0.00221
S4 0.00501 -0.00162 0.00392
S5 0.00150 0.00659 -0.00104
S6 0.01489 -0.00012 -0.00129
S7 -0.00078 -0.00097 -0.00097
Ti1 0.00163 0.00074 0.00148
Ti2 0.00585 -0.00220 -0.00950
Sn1 -0.00680 0.00124 -0.00235
Sn2 -0.00016 -0.00212 0.00223
Sn3 -0.13492 -0.04371 0.00401

S1 moved by -0.00135 0.01494 0.00000; energy -45360.802141
O1 0.00072 -0.00163 -0.00189
O2 -0.00025 -0.00464 0.00976
O3 0.17159 0.89624 -0.05302
O4 0.04814 0.14343 -0.01520
O5 -0.00052 -0.00035 0.00232
O6 -0.00110 -0.00325 -0.00345
O7 0.00567 0.00282 -0.00783
O8 -0.00643 -0.02384 0.00413
O9 -0.00249 -0.00002 -0.01760
O10 0.00140 0.00626 -0.00885
O11 -0.00470 -0.01632 -0.00090
O12 0.00055 0.01009 -0.00066
O13 0.00219 -0.00459 0.00122
O14 -0.12911 0.20686 -0.11834
O15 0.00141 -0.00031 -0.00431
O16 -0.00408 -0.00462 0.00199
O17 0.00199 -0.01045 -0.01354
O18 -0.00823 0.20237 0.18077
O19 0.00122 -0.01612 0.00526
O20 0.00068 0.00171 -0.00598
O21 -0.01164 0.00564 -0.01058
O22 -0.00022 -0.01606 -0.00274
O23 -0.00340 0.00128 -0.00929
O24 0.00118 -0.00648 -0.00790
O25 -0.00744 -0.01479 -0.01969
O26 0.00398 -0.00752 -0.00547
O27 0.00000 -0.00418 0.00695
O28 -0.00184 -0.00180 0.00909
S1 -0.07580 -1.51515 -0.00972
S2 -0.00401 0.00876 0.01442
S3 0.00441 0.00842 -0.01364
S4 0.00412 -0.00274 0.02877
S5 0.00766 -0.01785 0.01508
S6 0.00270 0.05274 -0.00025
S7 0.00090 0.00413 -0.01788
Ti1 0.00346 0.01446 0.01400
Ti2 0.00996 0.04164 0.05579
Sn1 0.01396 0.02228 0.02513
Sn2 0.00102 -0.00159 -0.00149
Sn3 -0.02764 0.04518 -0.02445

S1 moved by 0.00135 -0.01494 0.00000; energy -45360.802538
O1 -0.00388 0.00386 0.00176
O2 0.00056 0.00488 -0.00999
O3 -0.14629 -0.80811 0.04491
O4 -0.04584 -0.14086 0.01417
O5 0.00133 -0.00172 -0.00482
O6 0.00178 0.00504 0.00288
O7 -0.00657 -0.00511 0.00967
O8 0.00585 0.02336 -0.00219
O9 0.00147 -0.00008 0.01651
O10 -0.00056 -0.00403 0.00476
O11 0.00304 0.01473 -0.00080
O12 0.00064 -0.01306 0.00034
O13 -0.00426 0.00375 -0.00294
O14 0.13691 -0.21305 0.13001
O15 -0.00181 -0.00165 0.00529
O16 0.00290 0.00511 -0.00286
O17 -0.00209 0.00802 0.01244
O18 0.00533 -0.19884 -0.18872
O19 -0.00137 0.01705 -0.00705
O20 0.00079 -0.00264 0.00519
O21 0.01057 -0.00713 0.01071
O22 0.00029 0.01379 0.00104
O23 0.00312 -0.00035 0.00921
O24 -0.00015 0.00682 0.00591
O25 0.00570 0.01280 0.01490
O26 -0.00600 0.00882 0.00861
O27 0.00018 0.00596 -0.00512
O28 -0.00004 0.00159 -0.00707
S1 0.04112 1.43211 0.01525
S2 0.00618 -0.00543 -0.01343
S3 -0.00204 -0.00684 0.01727
S4 -0.00614 0.00148 -0.02443
S5 -0.00689 0.02157 -0.01621
S6 -0.00102 -0.05053 0.00330
S7 0.00115 -0.00748 0.01553
Ti1 -0.00077 -0.01232 -0.01038
Ti2 -0.00829 -0.04087 -0.05855
Sn1 -0.01275 -0.02123 -0.02366
Sn2 -0.00166 -0.00203 0.00394
Sn3 0.02954 -0.04739 0.02465

S1 moved by -0.00144 -0.00367 0.01447; energy -45360.805420
O1 0.00065 -0.00078 -0.00400
O2 0.00906 0.01297 -0.03158
O3 -0.06210 -0.27666 0.12088
O4 -0.20447 -0.05013 0.19117
O5 0.00346 -0.00240 -0.01114
O6 -0.00106 -0.00192 -0.00599
O7 0.00096 -0.00248 -0.00783
O8 0.00107 0.00680 0.01064
O9 -0.00082 -0.00484 -0.00135
O10 0.00068 0.00258 -0.01111
O11 0.00659 0.01266 0.01159
O12 0.00216 -0.00130 -0.01010
O13 -0.00649 0.00695 -0.01048
O14 0.12771 -0.13240 0.23586
O15 0.00239 0.00423 -0.00890
O16 0.00564 0.00755 -0.00726
O17 0.00552 -0.01290 -0.01802
O18 -0.01843 0.09309 0.38520
O19 0.00343 -0.01992 0.02407
O20 0.00191 -0.00474 -0.00226
O21 -0.01061 -0.00060 -0.00942
O22 -0.00640 0.01844 0.01580
O23 -0.00417 -0.00252 -0.02119
O24 0.00261 -0.00395 -0.00594
O25 -0.00226 0.00052 -0.00546
O26 -0.03625 -0.00115 0.05962
O27 -0.00299 0.00382 -0.00200
O28 -0.00312 0.00174 -0.00083
S1 0.13211 0.38216 -0.97662
S2 -0.00439 0.00235 0.02187
S3 -0.00918 -0.01503 0.03768
S4 -0.00386 0.00727 0.01707
S5 0.00370 0.00460 0.03027
S6 -0.00236 -0.01169 -0.05217
S7 0.00605 -0.01008 0.00047
Ti1 0.00258 -0.00468 0.02180
Ti2 0.04764 0.08547 0.04514
Sn1 -0.00364 0.00722 -0.00884
Sn2 -0.00114 -0.00295 0.01756
Sn3 0.01784 -0.09732 -0.03417

S1 moved by 0.00144 0.00367 -0.01447; energy -45360.805402
O1 -0.00377 0.00298 0.00385
O2 -0.00870 -0.01258 0.03135
O3 0.06261 0.27943 -0.11881
O4 0.18971 0.04893 -0.18712
O5 -0.00267 0.00039 0.00865
O6 0.00171 0.00364 0.00539
O7 -0.00176 0.00038 0.00958
O8 -0.00169 -0.00723 -0.00873
O9 -0.00016 0.00469 0.00057
O10 0.00013 -0.00047 0.00706
O11 -0.00830 -0.01446 -0.01332
O12 -0.00110 -0.00158 0.00993
O13 0.00439 -0.00774 0.00877
O14 -0.11626 0.12119 -0.22494
O15 -0.00278 -0.00618 0.00985
O16 -0.00678 -0.00699 0.00639
O17 -0.00558 0.01032 0.01670
O18 0.01496 -0.10991 -0.41838
O19 -0.00363 0.02087 -0.02598
O20 -0.00045 0.00373 0.00152
O21 0.00942 -0.00070 0.00946
O22 0.00640 -0.02075 -0.01741
O23 0.00389 0.00352 0.02112
O24 -0.00157 0.00430 0.00399
O25 0.00057 -0.00248 0.00077
O26 0.03427 0.00266 -0.05639
O27 0.00321 -0.00212 0.00384
O28 0.00127 -0.00198 0.00290
S1 -0.12819 -0.35061 0.99307
S2 0.00647 0.00103 -0.02072
S3 0.01158 0.01648 -0.03402
S4 0.00177 -0.00832 -0.01295
S5 -0.00278 -0.00122 -0.03154
S6 0.00409 0.01410 0.05537
S7 -0.00405 0.00688 -0.00284
Ti1 0.00007 0.00673 -0.01827
Ti2 -0.04555 -0.08502 -0.04753
Sn1 0.00497 -0.00613 0.01018
Sn2 0.00051 -0.00058 -0.01513
Sn3 -0.01621 0.09483 0.03376

S2 moved by 0.01500 0.00002 0.00000; energy -45360.804764
O1 0.56083 -0.12014 0.10673
O2 -0.00134 -0.00007 0.00591
O3 0.00016 0.00229 0.00023
O4 -0.00073 0.00130 0.00207
O5 -0.00402 0.00204 0.00369
O6 0.23670 0.18322 0.10310
O7 0.00515 -0.00303 -0.00531
O8 -0.00099 -0.00295 0.00183
O9 -0.00012 -0.00121 0.00413
O10 -0.00640 -0.00117 0.01147
O11 -0.00015 -0.00233 0.00181
O12 -0.00365 0.00479 -0.00307
O13 -0.00045 -0.00179 0.00094
O14 -0.00112 0.00034 0.00265
O15 0.09735 -0.00218 -0.00704
O16 0.00063 0.00078 0.00059
O17 0.17162 -0.02553 -0.12068
O18 0.00260 0.00845 0.00838
O19 0.00436 -0.00409 0.00863
O20 -0.00505 -0.00001 -0.00175
O21 -0.01467 0.01196 -0.00643
O22 -0.00020 -0.00195 0.00088
O23 -0.00304 0.00016 -0.00455
O24 -0.00255 -0.00110 0.00395
O25 -0.00165 -0.00128 -0.00039
O26 -0.00731 0.00000 0.00994
O27 -0.00219 -0.00081 0.00021
O28 0.00133 0.00087 0.00152
S1 0.00356 -0.00473 -0.00757
S2 -1.14911 0.01892 -0.03743
S3 0.00073 -0.00117 -0.00443
S4 0.01806 0.00467 -0.00931
S5 0.02316 -0.00200 0.00658
S6 0.00186 0.00791 -0.00461
S7 -0.00046 0.00032 -0.00082
Ti1 0.00532 0.01189 -0.00618
Ti2 -0.01308 -0.04012 -0.03179
Sn1 -0.00063 0.00077 -0.00219
Sn2 0.08443 -0.04203 -0.02165
Sn3 0.00109 -0.00101 -0.01001

S2 moved by -0.01500 -0.00002 0.00000; energy -45360.805002
O1 -0.50249 0.09985 -0.09295
O2 0.00171 0.00044 -0.00649
O3 -0.00043 -0.00294 -0.00202
O4 -0.00089 -0.00127 -0.00139
O5 0.00487 -0.00418 -0.00626
O6 -0.24229 -0.19655 -0.11130
O7 -0.00614 0.00041 0.00709
O8 0.00042 0.00262 0.00009
O9 -0.00083 0.00119 -0.00486
O10 0.00720 0.00348 -0.01554
O11 -0.00144 0.00081 -0.00353
O12 0.00482 -0.00797 0.00272
O13 -0.00164 0.00098 -0.00268
O14 -0.00174 -0.00034 -0.00180
O15 -0.09743 -0.00400 0.01126
O16 -0.00175 -0.00027 -0.00144
O17 -0.17313 0.02556 0.12790
O18 -0.00546 -0.00426 -0.00654
O19 -0.00452 0.00504 -0.01060
O20 0.00646 -0.00091 0.00106
O21 0.01355 -0.01349 0.00655
O22 0.00015 -0.00037 -0.00262
O23 0.00281 0.00067 0.00459
O24 0.00365 0.00147 -0.00567
O25 -0.00007 -0.00074 -0.00441
O26 0.00540 0.00143 -0.00679
O27 0.00240 0.00259 0.00164
O28 -0.00324 -0.00108 0.00059
S1 0.00197 0.00532 0.00606
S2 1.09704 0.02510 0.02083
S3 0.00156 0.00278 0.00809
S4 -0.02011 -0.00611 0.01296
S5 -0.02228 0.00626 -0.00784
S6 -0.00035 -0.00559 0.00787
S7 0.00256 -0.00365 -0.00156
Ti1 -0.00298 -0.00962 0.00953
Ti2 0.01480 0.04059 0.02959
Sn1 0.00203 0.00039 0.00369
Sn2 -0.08482 0.03723 0.02419
Sn3 0.00064 -0.00085 0.01003

S2 moved by -0.00135 0.01494 0.00000; energy -45360.804622
O1 -0.20487 0.17478 -0.04000
O2 0.00091 -0.00574 -0.00108
O3 -0.00034 -0.00334 -0.00012
O4 -0.00167 -0.00230 -0.00078
O5 0.00797 -0.02111 -0.01284
O6 0.15298 0.33545 0.12586
O7 -0.00580 -0.00884 -0.00299
O8 0.00107 0.00488 0.00208
O9 -0.00476 0.01074 -0.00762
O10 0.00562 0.02416 -0.03204
O11 -0.00016 0.00159 -0.00145
O12 0.00432 -0.02508 -0.00351
O13 0.01005 -0.01924 0.00331
O14 -0.00065 -0.00211 -0.00055
O15 -0.02367 0.37948 -0.21855
O16 -0.01151 -0.01479 -0.00046
O17 -0.06831 0.13944 0.12391
O18 -0.00213 -0.00181 -0.00329
O19 -0.00313 0.00509 -0.00670
O20 0.00457 0.01329 -0.01027
O21 0.00391 -0.00900 -0.00472
O22 -0.00105 0.00004 -0.00016
O23 -0.00477 -0.01366 -0.00915
O24 -0.01512 0.03465 0.01136
O25 0.00378 0.00558 0.02397
O26 0.00448 0.00034 -0.00789
O27 -0.00015 0.00052 0.00799
O28 -0.00529 -0.00761 0.01312
S1 0.00379 0.00796 0.00253
S2 0.10766 -1.15549 0.02378
S3 -0.00891 0.03880 0.00747
S4 -0.00551 -0.06739 0.02356
S5 -0.00522 0.04101 0.01596
S6 0.00009 -0.00897 0.00165
S7 0.00790 0.00551 -0.01335
Ti1 0.04887 0.05597 -0.06671
Ti2 -0.00452 0.02272 0.04524
Sn1 -0.00219 -0.01277 -0.00527
Sn2 0.01159 0.07543 0.01235
Sn3 0.00021 0.00184 0.00539

S2 moved by 0.00135 -0.01494 0.00000; energy -45360.804616
O1 0.20899 -0.17132 0.04144
O2 -0.00055 0.00616 0.00059
O3 0.00006 0.00267 -0.00170
O4 0.00007 0.00234 0.00145
O5 -0.00722 0.01930 0.01052
O6 -0.17327 -0.35689 -0.14116
O7 0.00479 0.00649 0.00473
O8 -0.00164 -0.00523 -0.00017
O9 0.00381 -0.01084 0.00685
O10 -0.00497 -0.02216 0.02807
O11 -0.00142 -0.00310 -0.00026
O12 -0.00313 0.02209 0.00318
O13 -0.01222 0.01853 -0.00495
O14 -0.00222 0.00213 0.00138
O15 0.02415 -0.35103 0.19091
O16 0.01063 0.01554 -0.00038
O17 0.06668 -0.14288 -0.12231
O18 -0.00076 0.00594 0.00502
O19 0.00296 -0.00412 0.00477
O20 -0.00307 -0.01429 0.00958
O21 -0.00493 0.00749 0.00477
O22 0.00100 -0.00234 -0.00157
O23 0.00454 0.01457 0.00929
O24 0.01617 -0.03435 -0.01319
O25 -0.00566 -0.00775 -0.02916
O26 -0.00636 0.00114 0.01105
O27 0.00040 0.00120 -0.00617
O28 0.00351 0.00751 -0.01128
S1 0.00171 -0.00735 -0.00393
S2 -0.09111 1.15199 0.01666
S3 0.01118 -0.03758 -0.00405
S4 0.00341 0.06630 -0.01960
S5 0.00600 -0.03697 -0.01724
S6 0.00141 0.01134 0.00154
S7 -0.00601 -0.00882 0.01117
Ti1 -0.04642 -0.05390 0.07005
Ti2 0.00626 -0.02267 -0.04712
Sn1 0.00363 0.01404 0.00688
Sn2 -0.01190 -0.07939 -0.01024
Sn3 0.00154 -0.00376 -0.00538

S2 moved by -0.00144 -0.00367 0.01447; energy -45360.805609
O1 0.06594 -0.04166 0.12251
O2 0.00485 0.00658 -0.01886
O3 -0.00183 -0.00672 -0.00698
O4 0.00013 -0.00377 -0.00683
O5 -0.00274 0.00542 0.00037
O6 0.01846 0.01926 0.12225
O7 -0.01365 -0.01742 0.02113
O8 0.00366 0.00923 -0.00840
O9 -0.00636 -0.00414 -0.01239
O10 0.00153 -0.01110 0.00774
O11 -0.00451 0.00321 -0.01136
O12 0.00437 -0.00665 0.01058
O13 -0.01269 0.01808 -0.00798
O14 -0.00335 -0.00022 -0.00751
O15 0.00232 -0.27194 0.29121
O16 0.00871 0.01164 -0.00330
O17 -0.16837 0.03503 0.34628
O18 -0.00816 -0.01401 -0.01967
O19 -0.00562 0.01074 -0.02934
O20 0.00248 -0.00559 -0.01131
O21 0.02029 -0.02671 0.02064
O22 0.00284 0.00004 -0.01254
O23 0.01279 0.01292 0.04072
O24 0.00933 -0.01579 -0.01740
O25 -0.00787 -0.00607 -0.03187
O26 0.01284 -0.00058 -0.02393
O27 0.00146 0.00783 0.00137
O28 -0.00062 0.00400 0.00287
S1 0.00195 0.01241 0.02388
S2 0.09161 0.25863 -0.98833
S3 0.00342 -0.02139 0.01895
S4 0.00361 0.03517 0.02822
S5 -0.01753 0.01766 -0.06758
S6 -0.00013 -0.01690 0.03796
S7 -0.00071 -0.01184 0.00324
Ti1 -0.04470 -0.07655 0.06631
Ti2 0.01137 0.09778 0.07960
Sn1 0.00232 0.00284 0.03153
Sn2 0.01307 -0.00919 -0.02802
Sn3 -0.00048 -0.00023 0.03623

S2 moved by 0.00144 0.00367 -0.01447; energy -45360.805597
O1 -0.07166 0.04562 -0.12432
O2 -0.00448 -0.00618 0.01825
O3 0.00158 0.00615 0.00520
O4 -0.00174 0.00385 0.00754
O5 0.00354 -0.00745 -0.00287
O6 -0.01592 -0.01458 -0.12047
O7 0.01261 0.01502 -0.01934
O8 -0.00426 -0.00962 0.01029
O9 0.00544 0.00404 0.01164
O10 -0.00075 0.01328 -0.01181
O11 0.00289 -0.00478 0.00961
O12 -0.00316 0.00359 -0.01090
O13 0.01047 -0.01870 0.00618
O14 0.00047 0.00025 0.00838
O15 -0.00294 0.30602 -0.31434
O16 -0.00977 -0.01107 0.00242
O17 0.15003 -0.02386 -0.31504
O18 0.00533 0.01832 0.02161
O19 0.00542 -0.00989 0.02720
O20 -0.00093 0.00463 0.01067
O21 -0.02136 0.02521 -0.02063
O22 -0.00282 -0.00240 0.01076
O23 -0.01305 -0.01207 -0.04077
O24 -0.00812 0.01594 0.01550
O25 0.00585 0.00379 0.02667
O26 -0.01492 0.00195 0.02735
O27 -0.00125 -0.00592 0.00041
O28 -0.00127 -0.00412 -0.00080
S1 0.00356 -0.01193 -0.02546
S2 -0.06968 -0.31011 0.98031
S3 -0.00107 0.02283 -0.01525
S4 -0.00583 -0.03638 -0.02439
S5 0.01826 -0.01377 0.06641
S6 0.00166 0.01928 -0.03448
S7 0.00276 0.00832 -0.00552
Ti1 0.04728 0.07935 -0.06231
Ti2 -0.00970 -0.09696 -0.08174
Sn1 -0.00087 -0.00156 -0.03002
Sn2 -0.01378 0.00551 0.03034
Sn3 0.00222 -0.00159 -0.03630

S3 moved by 0.01500 0.00002 0.00000; energy -45360.805906
O1 -0.00477 0.00585 -0.00002
O2 0.14352 0.03878 -0.11808
O3 -0.00160 -0.00427 0.00090
O4 -0.00607 -0.00479 0.00588
O5 0.18801 -0.19200 -0.12004
O6 0.00266 0.00664 0.00180
O7 -0.00433 -0.00414 0.00719
O8 0.00236 0.00371 0.00112
O9 -0.00309 0.00012 -0.00472
O10 -0.00006 0.00097 -0.00366
O11 0.00674 0.00798 0.00267
O12 0.00043 -0.00177 0.00302
O13 0.26611 -0.10916 0.15748
O14 0.00845 -0.00773 0.00783
O15 -0.00093 0.00682 -0.00213
O16 0.24235 0.14730 0.07003
O17 -0.00073 0.00213 0.00365
O18 -0.00114 0.00377 0.00642
O19 0.00041 0.00058 0.00147
O20 0.00231 0.00087 -0.00332
O21 0.00410 -0.00164 0.00238
O22 -0.00738 0.00416 0.00136
O23 -0.00117 -0.00014 0.01399
O24 -0.00400 -0.00579 -0.00042
O25 -0.01113 0.00557 -0.00155
O26 -0.00373 0.00140 0.00628
O27 0.00025 0.00109 0.00213
O28 -0.00142 -0.00033 0.00262
S1 0.00700 0.00402 -0.01016
S2 0.00070 -0.00825 -0.00004
S3 -0.98829 0.13050 0.05976
S4 -0.00261 0.00272 0.01136
S5 -0.00402 0.00407 -0.01423
S6 -0.00319 -0.00274 -0.00058
S7 0.00108 -0.00170 -0.00315
Ti1 0.15696 -0.01688 -0.03192
Ti2 0.00366 -0.00192 -0.01035
Sn1 -0.00044 0.00041 0.00628
Sn2 0.00897 -0.01072 -0.00940
Sn3 0.00404 -0.00549 -0.04184

S3 moved by -0.01500 -0.00002 0.00000; energy -45360.805888
O1 0.00170 -0.00375 -0.00003
O2 -0.14133 -0.03628 0.11067
O3 0.00134 0.00356 -0.00272
O4 0.00452 0.00487 -0.00523
O5 -0.18556 0.19542 0.12102
O6 -0.00206 -0.00494 -0.00227
O7 0.00342 0.00193 -0.00540
O8 -0.00292 -0.00396 0.00079
O9 0.00209 -0.00027 0.00387
O10 0.00084 0.00091 -0.00027
O11 -0.00836 -0.00954 -0.00438
O12 0.00078 -0.00133 -0.00340
O13 -0.24747 0.09304 -0.14142
O14 -0.01138 0.00774 -0.00695
O15 0.00036 -0.00917 0.00357
O16 -0.26479 -0.16939 -0.07892
O17 0.00057 -0.00440 -0.00445
O18 -0.00178 0.00031 -0.00469
O19 -0.00062 0.00041 -0.00341
O20 -0.00082 -0.00192 0.00253
O21 -0.00506 0.00009 -0.00220
O22 0.00740 -0.00645 -0.00301
O23 0.00111 0.00125 -0.01423
O24 0.00526 0.00557 -0.00164
O25 0.00880 -0.00761 -0.00391
O26 0.00191 0.00005 -0.00318
O27 -0.00003 0.00064 -0.00033
O28 -0.00048 0.00012 -0.00057
S1 -0.00158 -0.00324 0.00871
S2 0.00150 0.01186 0.00054
S3 0.98730 -0.09803 -0.06188
S4 0.00056 -0.00330 -0.00721
S5 0.00466 -0.00021 0.01332
S6 0.00475 0.00485 0.00370
S7 0.00098 -0.00157 0.00079
Ti1 -0.15372 0.01849 0.03572
Ti2 -0.00188 0.00231 0.00792
Sn1 0.00188 0.00080 -0.00454
Sn2 -0.00959 0.00744 0.01192
Sn3 -0.00231 0.00369 0.04119

S3 moved by -0.00135 0.01494 0.00000; energy -45360.803869
O1 0.00825 -0.01556 0.00179
O2 0.02249 0.11137 -0.04772
O3 -0.00141 -0.00463 0.00009
O4 -0.00290 -0.00308 0.00464
O5 -0.22345 0.59296 0.29361
O6 -0.00735 -0.01674 -0.00201
O7 -0.00483 -0.00347 0.00953
O8 0.00144 0.00303 -0.00032
O9 0.00291 -0.01024 0.00145
O10 -0.00359 -0.02320 0.00619
O11 0.00355 0.00648 0.00071
O12 0.00064 0.00864 0.00575
O13 -0.15589 0.19849 -0.10429
O14 0.00329 -0.00409 0.00837
O15 -0.00524 -0.02881 0.02293
O16 0.15132 0.26618 0.06705
O17 0.00016 -0.00670 0.00118
O18 -0.00011 0.00422 0.00791
O19 -0.00009 0.00057 -0.00017
O20 0.00159 -0.01358 0.00102
O21 0.00400 -0.00181 0.00912
O22 -0.00861 0.00720 0.00245
O23 0.00570 0.00921 0.02894
O24 0.01010 -0.03700 -0.00907
O25 -0.00495 -0.02365 -0.02646
O26 -0.00388 0.00154 0.00706
O27 -0.00079 0.00045 -0.00219
O28 0.00040 0.00034 -0.00211
S1 0.00122 0.00753 -0.01434
S2 -0.00085 0.04056 -0.01284
S3 0.22185 -1.24970 -0.19586
S4 -0.00114 0.05541 0.00252
S5 -0.00078 -0.01089 -0.03283
S6 -0.00086 -0.00162 0.00366
S7 0.00007 -0.00276 0.00116
Ti1 -0.00663 0.09964 -0.02962
Ti2 0.00295 0.00181 -0.01351
Sn1 0.00390 0.01901 0.01454
Sn2 -0.01462 0.03178 0.02480
Sn3 0.00214 -0.00886 -0.03310

S3 moved by 0.00135 -0.01494 0.00000; energy -45360.804026
O1 -0.01149 0.01792 -0.00193
O2 -0.02224 -0.11136 0.04785
O3 0.00116 0.00399 -0.00189
O4 0.00134 0.00324 -0.00400
O5 0.19965 -0.54808 -0.26129
O6 0.00803 0.01853 0.00140
O7 0.00386 0.00119 -0.00768
O8 -0.00204 -0.00343 0.00226
O9 -0.00383 0.01014 -0.00219
O10 0.00439 0.02528 -0.01025
O11 -0.00518 -0.00814 -0.00248
O12 0.00056 -0.01173 -0.00612
O13 0.16383 -0.20196 0.11066
O14 -0.00624 0.00418 -0.00752
O15 0.00476 0.02688 -0.02193
O16 -0.16866 -0.27639 -0.07360
O17 -0.00031 0.00436 -0.00216
O18 -0.00280 -0.00011 -0.00615
O19 -0.00011 0.00040 -0.00183
O20 -0.00009 0.01250 -0.00168
O21 -0.00492 0.00021 -0.00890
O22 0.00870 -0.00963 -0.00424
O23 -0.00586 -0.00835 -0.02913
O24 -0.00892 0.03738 0.00711
O25 0.00278 0.02146 0.02116
O26 0.00207 -0.00008 -0.00401
O27 0.00101 0.00130 0.00401
O28 -0.00230 -0.00055 0.00416
S1 0.00420 -0.00688 0.01290
S2 0.00313 -0.03727 0.01388
S3 -0.18880 1.21848 0.16215
S4 -0.00104 -0.05649 0.00132
S5 0.00141 0.01485 0.03177
S6 0.00237 0.00396 -0.00040
S7 0.00199 -0.00053 -0.00354
Ti1 0.00958 -0.09727 0.03367
Ti2 -0.00118 -0.00133 0.01115
Sn1 -0.00244 -0.01776 -0.01312
Sn2 0.01401 -0.03581 -0.02217
Sn3 -0.00036 0.00688 0.03279

S3 moved by -0.00144 -0.00367 0.01447; energy -45360.806182
O1 -0.00004 -0.00044 -0.00401
O2 -0.13599 -0.10091 0.33024
O3 0.00205 0.01031 -0.00667
O4 0.00804 0.01044 -0.01424
O5 -0.08750 0.15047 0.20859
O6 -0.00097 -0.00205 -0.00329
O7 0.00996 0.00743 -0.01485
O8 -0.00642 -0.01314 -0.00202
O9 0.00257 0.00274 0.01002
O10 0.00156 0.00025 0.00592
O11 -0.01479 -0.01704 -0.01807
O12 -0.00028 -0.00201 -0.00927
O13 0.11842 -0.09042 0.21415
O14 -0.01849 0.01694 -0.02078
O15 0.00136 0.00794 -0.00685
O16 -0.03280 -0.03540 0.11309
O17 0.00226 -0.00710 -0.01515
O18 -0.00459 -0.00404 -0.02002
O19 -0.00341 0.00440 -0.01859
O20 -0.00463 0.00179 0.00856
O21 -0.01169 0.00744 -0.01689
O22 0.01305 -0.01625 -0.01722
O23 0.00137 0.00495 -0.02110
O24 -0.00815 0.01922 0.00841
O25 0.01010 0.01300 0.03229
O26 0.01055 0.00114 -0.02186
O27 0.00051 -0.00017 -0.00293
O28 0.00042 -0.00010 -0.00381
S1 0.00211 -0.01681 0.03575
S2 -0.00442 -0.00164 0.02139
S3 0.10676 0.11555 -0.93835
S4 0.00137 -0.01374 -0.02197
S5 0.00330 -0.00740 0.04822
S6 0.01114 0.01998 0.03156
S7 0.00009 0.00021 0.00666
Ti1 0.04768 -0.06763 -0.03602
Ti2 -0.00335 -0.00283 0.04516
Sn1 -0.00182 -0.00318 -0.01846
Sn2 -0.00475 0.01327 0.00811
Sn3 -0.01053 -0.00517 0.12432

S3 moved by 0.00144 0.00367 -0.01447; energy -45360.805919
O1 -0.00309 0.00262 0.00394
O2 0.16007 0.11545 -0.37163
O3 -0.00230 -0.01099 0.00484
O4 -0.00961 -0.01033 0.01487
O5 0.08763 -0.14804 -0.21329
O6 0.00165 0.00384 0.00282
O7 -0.01086 -0.00962 0.01659
O8 0.00588 0.01283 0.00391
O9 -0.00357 -0.00287 -0.01089
O10 -0.00078 0.00182 -0.00986
O11 0.01326 0.01545 0.01640
O12 0.00150 -0.00112 0.00886
O13 -0.10646 0.08228 -0.20937
O14 0.01566 -0.01697 0.02176
O15 -0.00188 -0.01009 0.00816
O16 0.03478 0.03860 -0.11349
O17 -0.00242 0.00485 0.01434
O18 0.00168 0.00811 0.02171
O19 0.00322 -0.00338 0.01656
O20 0.00615 -0.00279 -0.00937
O21 0.01073 -0.00894 0.01699
O22 -0.01302 0.01393 0.01549
O23 -0.00133 -0.00385 0.02102
O24 0.00936 -0.01922 -0.01040
O25 -0.01207 -0.01500 -0.03749
O26 -0.01237 0.00033 0.02496
O27 -0.00027 0.00190 0.00474
O28 -0.00230 -0.00012 0.00583
S1 0.00324 0.01761 -0.03717
S2 0.00661 0.00503 -0.02079
S3 -0.14526 -0.12847 0.97977
S4 -0.00347 0.01283 0.02615
S5 -0.00272 0.01123 -0.04889
S6 -0.00974 -0.01781 -0.02835
S7 0.00194 -0.00346 -0.00898
Ti1 -0.04506 0.07008 0.03915
Ti2 0.00517 0.00316 -0.04750
Sn1 0.00325 0.00438 0.02019
Sn2 0.00410 -0.01671 -0.00592
Sn3 0.01273 0.00346 -0.12566

S4 moved by 0.01500 0.00002 0.00000; energy -45360.804571
O1 -0.00986 0.00622 0.00303
O2 0.00020 0.00043 -0.00294
O3 0.00293 -0.00295 -0.00323
O4 -0.00083 -0.00195 -0.00137
O5 0.00272 -0.00181 -0.00355
O6 0.00062 0.00440 -0.00667
O7 -0.00161 -0.00258 0.00177
O8 -0.01012 -0.00733 0.00483
O9 0.20891 -0.01713 0.18689
O10 0.17605 0.14096 -0.08571
O11 -0.00097 -0.00462 -0.00122
O12 0.00158 -0.00530 0.00096
O13 0.00117 -0.00231 -0.00171
O14 0.00057 0.00015 0.00367
O15 -0.00202 0.00091 -0.00350
O16 -0.00040 0.00212 -0.00136
O17 -0.00182 -0.00091 -0.00039
O18 -0.00090 0.00143 0.00200
O19 0.00121 -0.00235 0.00249
O20 0.59762 -0.10013 -0.07062
O21 0.00129 -0.00218 0.00122
O22 0.00107 -0.00306 -0.00107
O23 -0.00073 0.00043 0.00028
O24 0.10364 -0.02925 -0.02522
O25 -0.01555 -0.00572 -0.01055
O26 -0.00211 0.00001 0.00376
O27 0.00115 0.00123 0.00481
O28 -0.00223 -0.00070 0.00319
S1 -0.00332 0.00495 -0.00307
S2 0.02032 -0.00106 0.00677
S3 -0.00043 0.00055 0.00410
S4 -1.17497 -0.00959 0.06112
S5 -0.00165 0.00624 -0.00080
S6 -0.00118 0.00835 0.00024
S7 0.00101 -0.00117 -0.00499
Ti1 0.01650 -0.01605 0.00530
Ti2 0.00104 0.00180 -0.00632
Sn1 0.09905 0.03127 -0.03444
Sn2 -0.01114 0.00504 -0.02688
Sn3 0.00321 0.00161 -0.00082

S4 moved by -0.01500 -0.00002 0.00000; energy -45360.804942
O1 0.00657 -0.00394 -0.00316
O2 0.00016 -0.00002 0.00241
O3 -0.00318 0.00225 0.00140
O4 -0.00080 0.00196 0.00206
O5 -0.00189 -0.00015 0.00107
O6 0.00003 -0.00263 0.00583
O7 0.00062 0.00028 0.00013
O8 0.00957 0.00705 -0.00295
O9 -0.21308 0.01805 -0.20097
O10 -0.17480 -0.14496 0.08558
O11 -0.00058 0.00313 -0.00048
O12 -0.00036 0.00220 -0.00129
O13 -0.00333 0.00160 -0.00004
O14 -0.00342 -0.00017 -0.00281
O15 0.00149 -0.00302 0.00451
O16 -0.00066 -0.00147 0.00051
O17 0.00168 -0.00150 -0.00069
O18 -0.00203 0.00266 -0.00025
O19 -0.00142 0.00336 -0.00451
O20 -0.52751 0.08749 0.05440
O21 -0.00219 0.00056 -0.00097
O22 -0.00113 0.00078 -0.00065
O23 0.00049 0.00052 -0.00021
O24 -0.10122 0.02633 0.02128
O25 0.01361 0.00369 0.00571
O26 0.00029 0.00144 -0.00068
O27 -0.00092 0.00054 -0.00299
O28 0.00035 0.00051 -0.00116
S1 0.00883 -0.00425 0.00160
S2 -0.01787 0.00465 -0.00550
S3 0.00273 0.00076 -0.00049
S4 1.10503 0.02793 -0.02897
S5 0.00223 -0.00232 -0.00048
S6 0.00266 -0.00611 0.00297
S7 0.00101 -0.00215 0.00266
Ti1 -0.01333 0.01828 -0.00175
Ti2 0.00077 -0.00126 0.00393
Sn1 -0.09738 -0.02967 0.03471
Sn2 0.01047 -0.00885 0.02944
Sn3 -0.00147 -0.00352 0.00083

S4 moved by -0.00135 0.01494 0.00000; energy -45360.805198
O1 -0.01013 0.02273 0.00226
O2 -0.00374 -0.01083 0.00538
O3 -0.00043 0.00165 0.00009
O4 -0.00093 0.00076 -0.00115
O5 0.00715 -0.02675 -0.00847
O6 0.01118 0.02675 0.00789
O7 0.00122 -0.00180 -0.00397
O8 0.00299 0.00333 0.00143
O9 -0.04574 0.10792 -0.05695
O10 0.13392 0.36358 -0.16129
O11 -0.00012 -0.00053 0.00124
O12 0.00213 -0.01397 -0.00468
O13 0.01806 -0.02534 0.00122
O14 -0.00087 -0.00181 -0.00282
O15 0.01322 0.02505 -0.03085
O16 -0.01737 -0.03025 -0.00001
O17 -0.00123 0.00767 -0.00143
O18 -0.00190 0.00095 -0.00199
O19 -0.00013 0.00090 0.00029
O20 -0.10832 0.13795 -0.00202
O21 -0.00227 -0.00154 -0.00483
O22 -0.00034 -0.00211 0.00127
O23 -0.00257 -0.00962 -0.02060
O24 -0.01489 0.37375 0.18523
O25 0.02013 0.00364 0.02304
O26 -0.00008 -0.00001 0.00020
O27 0.00212 0.00137 0.00562
O28 -0.00164 -0.00057 0.00321
S1 0.00431 -0.00205 0.00705
S2 0.00486 -0.06444 0.02056
S3 0.00429 0.05682 0.00243
S4 0.09437 -1.07874 0.06536
S5 -0.00101 0.01451 0.02557
S6 0.00036 -0.00152 -0.00474
S7 -0.00034 -0.00008 -0.00343
Ti1 -0.07694 0.11858 0.02743
Ti2 0.00031 -0.00016 0.00362
Sn1 -0.01764 -0.02654 -0.00897
Sn2 -0.01165 0.02293 -0.07147
Sn3 -0.00032 0.00782 -0.00073

S4 moved by 0.00135 -0.01494 0.00000; energy -45360.805285
O1 0.00700 -0.02040 -0.00233
O2 0.00411 0.01129 -0.00591
O3 0.00016 -0.00240 -0.00189
O4 -0.00072 -0.00076 0.00189
O5 -0.00644 0.02495 0.00597
O6 -0.01053 -0.02493 -0.00848
O7 -0.00221 -0.00049 0.00586
O8 -0.00349 -0.00356 0.00047
O9 0.04659 -0.10928 0.05936
O10 -0.14982 -0.38711 0.17915
O11 -0.00144 -0.00092 -0.00294
O12 -0.00092 0.01090 0.00436
O13 -0.02039 0.02476 -0.00299
O14 -0.00199 0.00180 0.00374
O15 -0.01374 -0.02712 0.03188
O16 0.01635 0.03085 -0.00089
O17 0.00108 -0.00999 0.00048
O18 -0.00102 0.00315 0.00378
O19 -0.00008 0.00010 -0.00228
O20 0.10916 -0.13702 0.00180
O21 0.00137 -0.00007 0.00508
O22 0.00027 -0.00014 -0.00297
O23 0.00235 0.01059 0.02066
O24 0.01144 -0.33606 -0.16109
O25 -0.02209 -0.00581 -0.02826
O26 -0.00176 0.00147 0.00292
O27 -0.00190 0.00038 -0.00382
O28 -0.00024 0.00037 -0.00117
S1 0.00120 0.00282 -0.00865
S2 -0.00265 0.06776 -0.01963
S3 -0.00180 -0.05565 0.00119
S4 -0.07620 1.06503 -0.11387
S5 0.00160 -0.01060 -0.02683
S6 0.00113 0.00370 0.00791
S7 0.00238 -0.00322 0.00108
Ti1 0.07998 -0.11609 -0.02304
Ti2 0.00150 0.00064 -0.00607
Sn1 0.01887 0.02751 0.01043
Sn2 0.01084 -0.02665 0.07446
Sn3 0.00207 -0.00980 0.00064

S4 moved by -0.00144 -0.00367 0.01447; energy -45360.804482
O1 0.00678 -0.00905 -0.00991
O2 -0.00435 -0.00095 0.01758
O3 -0.00049 -0.01099 -0.00978
O4 -0.00259 -0.00992 -0.00383
O5 -0.00474 0.00948 0.00661
O6 -0.00714 -0.01167 -0.00900
O7 0.00274 0.00042 -0.00374
O8 0.00380 0.01437 -0.00820
O9 0.14647 -0.04746 0.39958
O10 -0.16960 -0.33104 0.29763
O11 0.00033 0.00779 -0.00180
O12 -0.00089 0.00401 -0.00322
O13 -0.00018 0.00156 0.00501
O14 0.00153 -0.00672 -0.00002
O15 -0.00041 -0.01476 0.00446
O16 -0.00096 -0.00066 0.00515
O17 0.00486 -0.01617 -0.02076
O18 -0.00384 -0.00884 -0.01355
O19 -0.00214 0.00890 -0.01272
O20 -0.14846 -0.01480 0.13785
O21 -0.00447 0.00125 -0.00453
O22 -0.00279 0.00374 0.00009
O23 0.00060 0.00188 0.00015
O24 -0.01020 0.06181 0.16834
O25 0.01557 0.02798 0.04687
O26 0.00475 0.00007 -0.01128
O27 -0.00091 0.00136 -0.00693
O28 0.00181 0.00211 -0.00596
S1 0.00125 0.02581 0.01896
S2 -0.01289 0.03843 0.02507
S3 0.00954 -0.01171 -0.02138
S4 0.17644 0.36872 -1.10886
S5 0.00370 -0.00313 0.00412
S6 0.00017 -0.02322 0.01192
S7 0.00003 -0.00353 0.01000
Ti1 -0.03293 0.02665 -0.03623
Ti2 0.00162 0.00874 0.02959
Sn1 0.02189 -0.05115 0.03551
Sn2 0.00595 -0.04288 0.07177
Sn3 0.00016 0.00355 -0.00457

S4 moved by 0.00144 0.00367 -0.01447; energy -45360.804369
O1 -0.00987 0.01128 0.00976
O2 0.00472 0.00135 -0.01821
O3 0.00021 0.01050 0.00807
O4 0.00101 0.01002 0.00449
O5 0.00552 -0.01147 -0.00905
O6 0.00773 0.01338 0.00843
O7 -0.00373 -0.00271 0.00566
O8 -0.00438 -0.01485 0.01016
O9 -0.17308 0.05039 -0.43846
O10 0.15409 0.30252 -0.28628
O11 -0.00195 -0.00931 0.00004
O12 0.00209 -0.00699 0.00290
O13 -0.00208 -0.00220 -0.00679
O14 -0.00444 0.00680 0.00080
O15 -0.00008 0.01252 -0.00320
O16 -0.00009 0.00131 -0.00605
O17 -0.00499 0.01376 0.01978
O18 0.00094 0.01301 0.01531
O19 0.00193 -0.00795 0.01070
O20 0.14997 0.01294 -0.13643
O21 0.00357 -0.00285 0.00480
O22 0.00276 -0.00608 -0.00185
O23 -0.00081 -0.00093 0.00004
O24 0.01080 -0.05832 -0.17048
O25 -0.01735 -0.03025 -0.05211
O26 -0.00658 0.00138 0.01438
O27 0.00110 0.00041 0.00869
O28 -0.00368 -0.00230 0.00798
S1 0.00421 -0.02551 -0.02039
S2 0.01503 -0.03456 -0.02420
S3 -0.00726 0.01308 0.02510
S4 -0.13651 -0.34403 1.13343
S5 -0.00308 0.00695 -0.00557
S6 0.00138 0.02569 -0.00861
S7 0.00201 0.00020 -0.01230
Ti1 0.03598 -0.02466 0.03984
Ti2 0.00019 -0.00820 -0.03202
Sn1 -0.02027 0.05272 -0.03430
Sn2 -0.00656 0.03843 -0.06880
Sn3 0.00158 -0.00548 0.00474

S5 moved by 0.01500 0.00002 0.00000; energy -45360.806779
O1 -0.00907 0.00253 0.00083
O2 0.00144 0.00071 -0.00333
O3 -0.00046 -0.00285 -0.00091
O4 -0.00311 -0.00156 0.00124
O5 0.00166 -0.00162 -0.00224
O6 0.00118 0.00536 0.00284
O7 0.16387 0.14871 -0.07768
O8 0.00136 0.00312 0.00039
O9 -0.00110 0.00040 -0.00260
O10 0.00100 0.00370 -0.00580
O11 -0.00021 0.00113 -0.00319
O12 0.15073 -0.15208 -0.04927
O13 -0.00106 -0.00035 -0.00029
O14 -0.00108 -0.00136 -0.00178
O15 -0.00568 -0.00226 0.00294
O16 0.00030 0.00203 -0.00410
O17 -0.01561 0.01932 0.01627
O18 -0.01017 -0.00240 -0.00520
O19 -0.00726 0.00996 -0.00896
O20 0.00174 -0.00026 -0.00141
O21 0.32724 -0.00134 0.02531
O22 -0.00136 0.00076 -0.00184
O23 0.09063 -0.00246 0.02467
O24 0.00059 -0.00052 -0.00191
O25 -0.00033 -0.00144 -0.00284
O26 0.00575 0.00906 -0.01408
O27 0.00037 0.00404 0.00201
O28 0.00330 0.00087 -0.00037
S1 0.00156 0.00745 0.00435
S2 0.02377 -0.00202 -0.01662
S3 -0.00326 -0.00068 0.00395
S4 -0.00298 -0.00208 0.00488
S5 -0.87774 0.05853 0.03182
S6 -0.00243 -0.00507 0.00697
S7 -0.00842 -0.00950 -0.00665
Ti1 0.00798 0.00586 0.01342
Ti2 0.16778 -0.08213 0.04665
Sn1 0.00080 -0.00014 0.00261
Sn2 -0.00176 -0.01200 0.00800
Sn3 0.00004 0.00058 0.01191

S5 moved by -0.01500 -0.00002 0.00000; energy -45360.806985
O1 0.00588 -0.00021 -0.00096
O2 -0.00114 -0.00040 0.00303
O3 0.00022 0.00224 -0.00088
O4 0.00151 0.00164 -0.00053
O5 -0.00080 -0.00046 -0.00022
O6 -0.00047 -0.00354 -0.00342
O7 -0.17197 -0.16475 0.08792
O8 -0.00197 -0.00357 0.00161
O9 0.00013 -0.00047 0.00186
O10 -0.00018 -0.00154 0.00184
O11 -0.00134 -0.00266 0.00158
O12 -0.14651 0.15015 0.04983
O13 -0.00098 -0.00049 -0.00127
O14 -0.00181 0.00139 0.00264
O15 0.00520 0.00044 -0.00191
O16 -0.00139 -0.00149 0.00327
O17 0.01531 -0.02168 -0.01768
O18 0.00730 0.00673 0.00708
O19 0.00714 -0.00927 0.00734
O20 -0.00031 -0.00068 0.00072
O21 -0.28344 -0.00801 -0.01159
O22 0.00130 -0.00307 0.00022
O23 -0.09020 0.00375 -0.01903
O24 0.00042 0.00096 0.00004
O25 -0.00136 -0.00052 -0.00182
O26 -0.00829 -0.00739 0.01764
O27 -0.00012 -0.00222 -0.00020
O28 -0.00498 -0.00108 0.00224
S1 0.00394 -0.00690 -0.00580
S2 -0.02167 0.00499 0.01772
S3 0.00542 0.00238 -0.00066
S4 0.00088 0.00083 -0.00102
S5 0.83538 -0.03358 -0.06219
S6 0.00393 0.00754 -0.00404
S7 0.01014 0.00607 0.00438
Ti1 -0.00510 -0.00387 -0.01017
Ti2 -0.16354 0.08158 -0.04845
Sn1 0.00061 0.00127 -0.00121
Sn2 0.00115 0.00842 -0.00560
Sn3 0.00173 -0.00254 -0.01229

S5 moved by -0.00135 0.01494 0.00000; energy -45360.803355
O1 0.00918 -0.02075 -0.00609
O2 -0.00210 0.00071 0.00692
O3 0.00244 0.00937 -0.00259
O4 0.00103 0.00602 0.00331
O5 -0.00198 0.00554 0.00594
O6 -0.01059 -0.01806 -0.00589
O7 0.11357 0.31909 -0.11109
O8 -0.00284 -0.01049 0.00144
O9 -0.00008 -0.00277 0.00262
O10 -0.00095 -0.01020 0.01007
O11 -0.00220 -0.00576 0.00239
O12 -0.20030 0.71226 0.20082
O13 -0.00360 0.00497 0.00034
O14 -0.00340 0.00472 0.00270
O15 0.00164 -0.00790 -0.00677
O16 0.00248 0.00369 -0.00148
O17 0.00388 -0.02030 -0.01674
O18 0.00492 0.02403 0.01807
O19 0.00125 -0.00908 0.01111
O20 -0.00065 -0.00219 0.00005
O21 -0.09707 0.12166 -0.02240
O22 0.00177 -0.00487 0.00276
O23 -0.00667 0.12284 0.07876
O24 0.00104 -0.00382 -0.00320
O25 -0.00200 -0.00065 -0.00332
O26 -0.01379 0.00360 0.03526
O27 0.00699 -0.00925 0.00175
O28 -0.00207 -0.00700 -0.00279
S1 -0.00178 -0.02046 -0.00372
S2 -0.00533 0.04052 0.02762
S3 0.00373 -0.01180 -0.01113
S4 0.00339 0.01246 0.00014
S5 0.14715 -1.33125 -0.12081
S6 0.00200 0.02007 -0.00933
S7 0.00558 0.02987 0.02027
Ti1 0.00289 -0.00428 0.01544
Ti2 0.03948 0.01377 -0.07892
Sn1 0.00145 0.00320 0.00230
Sn2 -0.00045 0.04580 -0.02297
Sn3 0.00199 -0.00335 -0.02085

S5 moved by 0.00135 -0.01494 0.00000; energy -45360.803605
O1 -0.01217 0.02309 0.00605
O2 0.00240 -0.00036 -0.00728
O3 -0.00269 -0.01000 0.00080
O4 -0.00263 -0.00596 -0.00261
O5 0.00277 -0.00755 -0.00835
O6 0.01130 0.01984 0.00533
O7 -0.13249 -0.33976 0.12675
O8 0.00225 0.01013 0.00053
O9 -0.00088 0.00270 -0.00334
O10 0.00174 0.01232 -0.01400
O11 0.00060 0.00422 -0.00406
O12 0.17772 -0.64353 -0.17364
O13 0.00151 -0.00574 -0.00204
O14 0.00051 -0.00470 -0.00183
O15 -0.00205 0.00591 0.00786
O16 -0.00360 -0.00314 0.00064
O17 -0.00401 0.01775 0.01543
O18 -0.00772 -0.01987 -0.01647
O19 -0.00138 0.00996 -0.01306
O20 0.00207 0.00124 -0.00072
O21 0.09528 -0.12102 0.02234
O22 -0.00180 0.00254 -0.00445
O23 0.00632 -0.11964 -0.07380
O24 -0.00003 0.00427 0.00137
O25 0.00029 -0.00132 -0.00140
O26 0.01148 -0.00215 -0.03164
O27 -0.00703 0.01135 -0.00006
O28 0.00060 0.00693 0.00444
S1 0.00730 0.02111 0.00232
S2 0.00714 -0.03734 -0.02667
S3 -0.00136 0.01327 0.01452
S4 -0.00544 -0.01369 0.00367
S5 -0.10357 1.27737 0.07350
S6 -0.00047 -0.01773 0.01249
S7 -0.00388 -0.03386 -0.02235
Ti1 -0.00028 0.00645 -0.01220
Ti2 -0.03732 -0.01315 0.07690
Sn1 -0.00005 -0.00206 -0.00094
Sn2 -0.00016 -0.04933 0.02542
Sn3 -0.00024 0.00146 0.02058

S5 moved by -0.00144 -0.00367 0.01447; energy -45360.804759
O1 -0.00393 0.00550 0.01181
O2 0.00776 0.00889 -0.02681
O3 -0.00264 -0.00901 -0.00747
O4 0.00279 -0.00365 -0.01116
O5 0.00162 0.00879 -0.00707
O6 0.00172 0.00193 0.00959
O7 -0.15366 -0.25023 0.22405
O8 0.00254 0.00785 -0.00511
O9 -0.00204 -0.00522 -0.00785
O10 -0.00053 -0.00631 0.00309
O11 -0.00173 0.00339 -0.00883
O12 -0.02460 0.02112 0.13405
O13 -0.00757 0.00856 -0.01484
O14 -0.00531 0.00101 -0.01089
O15 -0.01030 -0.02841 0.02793
O16 0.00307 0.00668 -0.01339
O17 -0.00123 0.02226 0.03141
O18 -0.00300 -0.01351 -0.02459
O19 -0.00185 0.01181 -0.01658
O20 0.00359 -0.00345 -0.00525
O21 0.06264 -0.03317 0.11196
O22 -0.00019 0.00186 -0.01046
O23 -0.00462 0.02363 0.52866
O24 0.00570 -0.02129 -0.01015
O25 -0.01854 -0.01876 -0.03855
O26 0.00976 0.00348 -0.02944
O27 0.00160 0.00249 0.00347
O28 -0.00107 -0.00090 0.00241
S1 0.00438 0.01980 0.03431
S2 0.00683 0.00924 -0.06612
S3 -0.01215 -0.02848 0.04344
S4 -0.00210 0.02177 0.01330
S5 0.12631 0.24475 -1.09687
S6 0.00156 -0.01349 0.02563
S7 -0.00114 0.00020 -0.00081
Ti1 0.05347 0.05654 0.09389
Ti2 -0.04350 -0.04471 0.06189
Sn1 0.00314 0.00829 0.02183
Sn2 0.00323 -0.01104 -0.01477
Sn3 0.00001 -0.00820 0.04430

S5 moved by 0.00144 0.00367 -0.01447; energy -45360.804543
O1 0.00085 -0.00330 -0.01194
O2 -0.00744 -0.00852 0.02643
O3 0.00238 0.00835 0.00565
O4 -0.00438 0.00371 0.01183
O5 -0.00087 -0.01085 0.00472
O6 -0.00105 -0.00017 -0.01017
O7 0.13754 0.22800 -0.21477
O8 -0.00311 -0.00819 0.00704
O9 0.00108 0.00512 0.00705
O10 0.00134 0.00841 -0.00703
O11 0.00014 -0.00492 0.00714
O12 0.02730 -0.02928 -0.13773
O13 0.00535 -0.00924 0.01327
O14 0.00241 -0.00098 0.01174
O15 0.00987 0.02650 -0.02693
O16 -0.00410 -0.00601 0.01262
O17 0.00101 -0.02482 -0.03257
O18 0.00020 0.01769 0.02636
O19 0.00170 -0.01085 0.01462
O20 -0.00214 0.00247 0.00454
O21 -0.06460 0.03197 -0.11361
O22 0.00015 -0.00416 0.00877
O23 -0.00031 -0.03406 -0.59313
O24 -0.00463 0.02164 0.00826
O25 0.01651 0.01657 0.03327
O26 -0.01210 -0.00199 0.03304
O27 -0.00143 -0.00068 -0.00166
O28 -0.00074 0.00073 -0.00038
S1 0.00112 -0.01911 -0.03556
S2 -0.00477 -0.00590 0.06729
S3 0.01458 0.02998 -0.04031
S4 0.00002 -0.02290 -0.00938
S5 -0.10636 -0.20446 1.15838
S6 -0.00004 0.01579 -0.02241
S7 0.00318 -0.00356 -0.00159
Ti1 -0.05043 -0.05462 -0.09018
Ti2 0.04565 0.04487 -0.06515
Sn1 -0.00171 -0.00707 -0.02026
Sn2 -0.00390 0.00758 0.01723
Sn3 0.00175 0.00625 -0.04446

S6 moved by 0.01500 0.00002 0.00000; energy -45360.806246
O1 -0.00185 0.00126 -0.00015
O2 -0.00630 -0.00314 -0.01329
O3 0.00252 -0.00358 0.00070
O4 0.00279 0.00790 -0.00178
O5 0.00157 -0.00186 -0.00267
O6 0.00033 0.00121 -0.00016
O7 -0.00026 -0.00009 -0.00036
O8 0.13146 0.14926 -0.00205
O9 -0.00195 -0.00050 -0.00018
O10 0.00067 0.00111 -0.00175
O11 0.37577 0.01876 0.13764
O12 0.00099 -0.00230 -0.00070
O13 -0.00209 0.00179 -0.00244
O14 0.01470 -0.01162 0.00429
O15 -0.00049 -0.00122 0.00107
O16 0.00299 0.00006 -0.00365
O17 0.00006 0.00011 0.00194
O18 -0.00100 0.00173 0.00012
O19 0.10222 -0.00248 0.00767
O20 0.00108 -0.00075 -0.00069
O21 0.00222 -0.00196 0.00174
O22 0.19803 -0.10226 -0.12319
O23 0.00066 0.00054 -0.00033
O24 0.00094 0.00047 -0.00094
O25 -0.00259 -0.00215 0.00368
O26 -0.01829 -0.00480 0.00862
O27 -0.00069 0.00188 0.00024
O28 -0.00151 0.00013 0.00043
S1 -0.01138 0.00094 -0.00536
S2 0.00223 0.00107 -0.00052
S3 -0.00277 -0.00113 0.01174
S4 -0.00303 -0.00118 0.00104
S5 -0.00287 0.00291 0.00015
S6 -0.94804 -0.09530 -0.02883
S7 0.00390 0.00016 0.00238
Ti1 -0.00125 -0.00104 -0.00209
Ti2 0.00664 -0.00353 0.00336
Sn1 0.02150 0.00704 -0.00453
Sn2 -0.00064 -0.00177 0.00247
Sn3 0.13379 0.04431 0.00641

S6 moved by -0.01500 -0.00002 0.00000; energy -45360.806411
O1 -0.00133 0.00100 0.00003
O2 0.00655 0.00352 0.01322
O3 -0.00272 0.00297 -0.00248
O4 -0.00437 -0.00772 0.00240
O5 -0.00077 -0.00021 0.00020
O6 0.00036 0.00061 -0.00038
O7 -0.00070 -0.00217 0.00222
O8 -0.12897 -0.14896 0.00424
O9 0.00092 0.00042 -0.00066
O10 0.00019 0.00110 -0.00230
O11 -0.33515 -0.01419 -0.11871
O12 0.00022 -0.00077 0.00036
O13 0.00002 -0.00265 0.00072
O14 -0.01758 0.01167 -0.00339
O15 0.00008 -0.00075 -0.00006
O16 -0.00418 0.00039 0.00277
O17 -0.00021 -0.00244 -0.00294
O18 -0.00194 0.00248 0.00167
O19 -0.10201 0.00156 -0.00484
O20 0.00047 -0.00016 -0.00017
O21 -0.00319 0.00041 -0.00156
O22 -0.20712 0.11127 0.13477
O23 -0.00092 0.00037 0.00029
O24 0.00010 -0.00008 -0.00100
O25 0.00085 0.00011 -0.00848
O26 0.01619 0.00610 -0.00559
O27 0.00087 -0.00008 0.00159
O28 -0.00043 -0.00034 0.00165
S1 0.01672 -0.00042 0.00385
S2 0.00000 0.00222 0.00144
S3 0.00518 0.00283 -0.00818
S4 0.00078 -0.00005 0.00304
S5 0.00351 0.00095 -0.00134
S6 0.91207 0.07942 -0.00803
S7 -0.00173 -0.00349 -0.00476
Ti1 0.00394 0.00319 0.00567
Ti2 -0.00442 0.00399 -0.00583
Sn1 -0.01996 -0.00604 0.00628
Sn2 0.00000 -0.00186 -0.00003
Sn3 -0.13129 -0.04423 -0.00563

S6 moved by -0.00135 0.01494 0.00000; energy -45360.803326
O1 -0.00446 0.00471 0.00297
O2 0.00771 0.00116 -0.01226
O3 -0.00428 -0.02142 -0.00179
O4 -0.00541 -0.01551 0.00143
O5 0.00212 -0.00358 -0.00571
O6 0.00245 0.00631 0.00416
O7 -0.00619 -0.00875 0.00816
O8 0.10573 0.69720 -0.00334
O9 0.00467 -0.00545 0.01433
O10 -0.00306 -0.00454 0.00681
O11 0.03130 0.13301 0.00677
O12 0.00141 -0.01184 -0.00124
O13 -0.00463 0.00357 -0.00342
O14 -0.00194 -0.01507 0.00233
O15 -0.00254 -0.00237 0.00690
O16 0.00197 0.00512 -0.00518
O17 -0.00045 0.00798 0.01901
O18 -0.00242 -0.01521 -0.00492
O19 -0.00563 0.18613 -0.18954
O20 -0.00875 -0.00557 0.01703
O21 0.00788 -0.00816 0.00905
O22 -0.14299 0.22854 0.14284
O23 0.00226 -0.00025 0.00758
O24 -0.00317 0.00877 0.00589
O25 0.00339 0.01427 0.01027
O26 -0.00016 -0.00788 0.01570
O27 0.00241 -0.00047 -0.00399
O28 0.00177 0.00021 -0.00401
S1 0.00520 0.05207 -0.00044
S2 0.00775 -0.00784 -0.01986
S3 -0.00225 -0.00215 0.01924
S4 0.00636 -0.00252 -0.02284
S5 -0.00570 0.02016 -0.01178
S6 0.01881 -1.32370 0.06968
S7 0.00187 0.00894 0.01381
Ti1 -0.00004 -0.01531 -0.00969
Ti2 -0.00736 0.03200 -0.05707
Sn1 0.02786 0.02267 -0.05152
Sn2 -0.00170 -0.00242 0.00220
Sn3 -0.02975 0.04718 0.02246

S6 moved by 0.00135 -0.01494 0.00000; energy -45360.802939
O1 0.00129 -0.00246 -0.00309
O2 -0.00742 -0.00072 0.01202
O3 0.00404 0.02092 0.00000
O4 0.00387 0.01558 -0.00075
O5 -0.00132 0.00152 0.00323
O6 -0.00177 -0.00450 -0.00470
O7 0.00523 0.00649 -0.00627
O8 -0.12880 -0.77763 0.00763
O9 -0.00569 0.00540 -0.01527
O10 0.00388 0.00673 -0.01087
O11 -0.03719 -0.13688 -0.01016
O12 -0.00020 0.00880 0.00092
O13 0.00255 -0.00440 0.00168
O14 -0.00103 0.01504 -0.00149
O15 0.00213 0.00040 -0.00591
O16 -0.00313 -0.00461 0.00432
O17 0.00028 -0.01031 -0.02007
O18 -0.00042 0.01939 0.00685
O19 0.00578 -0.18610 0.18059
O20 0.01019 0.00459 -0.01774
O21 -0.00882 0.00660 -0.00883
O22 0.13095 -0.22299 -0.13169
O23 -0.00251 0.00117 -0.00759
O24 0.00419 -0.00838 -0.00785
O25 -0.00513 -0.01630 -0.01511
O26 -0.00174 0.00943 -0.01262
O27 -0.00237 0.00228 0.00574
O28 -0.00361 -0.00044 0.00598
S1 0.00016 -0.05132 -0.00115
S2 -0.00555 0.01115 0.02080
S3 0.00460 0.00375 -0.01563
S4 -0.00841 0.00129 0.02703
S5 0.00634 -0.01632 0.01054
S6 0.02152 1.40079 -0.07326
S7 0.00031 -0.01214 -0.01595
Ti1 0.00273 0.01744 0.01327
Ti2 0.00914 -0.03184 0.05421
Sn1 -0.02645 -0.02142 0.05306
Sn2 0.00106 -0.00120 0.00027
Sn3 0.03136 -0.04883 -0.02213

S6 moved by -0.00144 -0.00367 0.01447; energy -45360.804857
O1 0.00109 -0.00240 -0.00818
O2 0.00569 -0.00011 -0.01945
O3 0.00103 0.00487 0.00873
O4 -0.00647 -0.00661 0.01370
O5 0.00333 -0.00678 -0.00947
O6 -0.00256 -0.00462 -0.00790
O7 0.00626 0.00946 -0.00973
O8 -0.04985 -0.21554 0.11486
O9 -0.00443 0.00336 -0.00830
O10 0.00231 0.00671 -0.01134
O11 0.08515 -0.02892 0.13308
O12 -0.00132 0.00515 -0.00280
O13 -0.00451 0.00161 -0.00793
O14 0.00283 -0.00939 0.01448
O15 0.00521 0.01079 -0.01744
O16 -0.00127 -0.00044 -0.00959
O17 0.00235 -0.00887 -0.03092
O18 -0.00067 0.03319 0.02828
O19 -0.02646 -0.18544 0.53308
O20 0.00379 0.00127 -0.00646
O21 -0.01795 0.01171 -0.01529
O22 -0.11187 0.06385 0.21767
O23 -0.00450 -0.00026 -0.02177
O24 0.00084 0.00132 -0.00583
O25 -0.00363 -0.00062 -0.02035
O26 -0.02418 0.01204 0.05306
O27 0.00088 -0.00473 0.00266
O28 -0.00134 -0.00295 0.00252
S1 0.00650 -0.01399 -0.05413
S2 -0.00677 0.00355 0.04114
S3 0.00049 0.00365 0.02655
S4 -0.00396 -0.00637 0.01685
S5 0.00762 -0.01277 0.02415
S6 0.10556 0.39532 -1.04497
S7 0.00016 0.00428 -0.01049
Ti1 0.00457 -0.00397 0.03956
Ti2 0.06568 -0.09178 0.07217
Sn1 -0.00788 -0.02075 0.01412
Sn2 -0.00125 0.00349 0.01394
Sn3 -0.03043 0.05172 -0.04826

S6 moved by 0.00144 0.00367 -0.01447; energy -45360.804439
O1 -0.00423 0.00466 0.00808
O2 -0.00544 0.00039 0.01930
O3 -0.00122 -0.00541 -0.01051
O4 0.00495 0.00691 -0.01305
O5 -0.00254 0.00466 0.00697
O6 0.00327 0.00642 0.00732
O7 -0.00714 -0.01173 0.01152
O8 0.04906 0.21422 -0.11690
O9 0.00343 -0.00336 0.00742
O10 -0.00147 -0.00447 0.00725
O11 -0.08621 0.02782 -0.13645
O12 0.00248 -0.00816 0.00244
O13 0.00242 -0.00248 0.00618
O14 -0.00573 0.00947 -0.01359
O15 -0.00558 -0.01267 0.01833
O16 0.00001 0.00084 0.00862
O17 -0.00244 0.00632 0.02970
O18 -0.00218 -0.02898 -0.02638
O19 0.02463 0.21667 -0.60533
O20 -0.00230 -0.00218 0.00567
O21 0.01663 -0.01304 0.01523
O22 0.10424 -0.05818 -0.21423
O23 0.00417 0.00115 0.02147
O24 0.00018 -0.00087 0.00388
O25 0.00190 -0.00132 0.01532
O26 0.02189 -0.01080 -0.04962
O27 -0.00075 0.00657 -0.00089
O28 -0.00054 0.00277 -0.00051
S1 -0.00111 0.01449 0.05271
S2 0.00883 -0.00026 -0.04007
S3 0.00202 -0.00182 -0.02293
S4 0.00184 0.00505 -0.01272
S5 -0.00674 0.01659 -0.02513
S6 -0.09506 -0.43093 1.11885
S7 0.00196 -0.00761 0.00825
Ti1 -0.00181 0.00611 -0.03556
Ti2 -0.06300 0.09199 -0.07470
Sn1 0.00908 0.02161 -0.01263
Sn2 0.00062 -0.00715 -0.01146
Sn3 0.03191 -0.05323 0.04817

S7 moved by 0.01500 0.00002 0.00000; energy -45360.806086
O1 -0.00236 -0.00089 0.00145
O2 0.00008 0.00032 0.00000
O3 0.00041 -0.00072 -0.00241
O4 -0.00091 -0.00012 -0.00041
O5 0.00080 -0.00073 -0.00060
O6 0.00053 -0.00305 0.00050
O7 -0.00045 -0.00265 0.00140
O8 0.00077 -0.00032 0.00168
O9 0.00017 0.00018 -0.00008
O10 0.00075 0.00318 -0.00372
O11 -0.00183 -0.00001 -0.00057
O12 0.00845 -0.00400 0.00166
O13 -0.00125 -0.00014 -0.00041
O14 -0.00207 0.00041 -0.00058
O15 -0.00055 -0.00244 0.00113
O16 -0.00022 0.00083 -0.00032
O17 0.00127 -0.00088 -0.00187
O18 -0.00238 0.00284 -0.00109
O19 -0.00072 0.00087 -0.00159
O20 0.00029 -0.00062 0.00080
O21 0.00281 0.00132 0.00060
O22 -0.00015 -0.00130 -0.00085
O23 0.00104 -0.00140 -0.00105
O24 0.00031 0.00109 -0.00033
O25 -0.00023 0.00012 -0.00090
O26 -0.00027 0.00217 0.00078
O27 0.47321 -0.39194 0.10194
O28 0.47842 -0.02110 -0.45321
S1 0.00456 0.00027 0.00472
S2 -0.00039 0.00840 0.00020
S3 0.00119 -0.00015 0.00069
S4 -0.00108 -0.00201 0.00070
S5 -0.00900 0.00591 -0.00278
S6 0.00357 0.00225 0.00119
S7 -0.96374 0.41393 0.34290
Ti1 0.00188 0.00033 0.00035
Ti2 0.00140 -0.00576 0.00022
Sn1 -0.00104 0.00049 -0.00196
Sn2 0.00623 -0.00141 0.01152
Sn3 0.00052 -0.00324 0.00029

S7 moved by -0.01500 -0.00002 0.00000; energy -45360.806037
O1 -0.00085 0.00323 -0.00157
O2 0.00029 0.00006 -0.00061
O3 -0.00069 0.00008 0.00066
O4 -0.00070 0.00020 0.00106
O5 0.00005 -0.00139 -0.00197
O6 0.00020 0.00499 -0.00106
O7 -0.00054 0.00038 0.00052
O8 -0.00131 -0.00001 0.00031
O9 -0.00118 -0.00021 -0.00082
O10 0.00010 -0.00091 -0.00041
O11 0.00025 -0.00150 -0.00114
O12 -0.00744 0.00086 -0.00212
O13 -0.00083 -0.00068 -0.00136
O14 -0.00083 -0.00035 0.00139
O15 0.00014 0.00054 -0.00015
O16 -0.00093 -0.00033 -0.00055
O17 -0.00142 -0.00134 0.00099
O18 -0.00053 0.00136 0.00288
O19 0.00052 0.00009 -0.00033
O20 0.00122 -0.00029 -0.00161
O21 -0.00371 -0.00291 -0.00032
O22 0.00009 -0.00101 -0.00087
O23 -0.00127 0.00233 0.00107
O24 0.00071 -0.00066 -0.00162
O25 -0.00152 -0.00216 -0.00392
O26 -0.00158 -0.00070 0.00238
O27 -0.50210 0.42893 -0.10835
O28 -0.45458 0.01861 0.41947
S1 0.00095 0.00018 -0.00610
S2 0.00264 -0.00530 0.00066
S3 0.00108 0.00177 0.00307
S4 -0.00109 0.00072 0.00345
S5 0.00960 -0.00202 0.00152
S6 -0.00207 0.00013 0.00194
S7 0.96933 -0.45013 -0.30129
Ti1 0.00079 0.00175 0.00321
Ti2 0.00039 0.00611 -0.00283
Sn1 0.00248 0.00065 0.00359
Sn2 -0.00688 -0.00230 -0.00891
Sn3 0.00122 0.00128 -0.00025

S7 moved by -0.00135 0.01494 0.00000; energy -45360.809353
O1 -0.00164 0.00146 0.00180
O2 0.00032 0.00000 -0.00091
O3 0.00077 -0.00195 0.00108
O4 -0.00176 -0.00163 0.00198
O5 -0.00002 -0.00035 -0.00139
O6 0.00079 0.00147 0.00164
O7 -0.00370 -0.00889 0.00301
O8 0.00077 -0.00014 -0.00149
O9 -0.00073 -0.00020 -0.00010
O10 -0.00001 -0.00055 -0.00006
O11 -0.00241 -0.00328 -0.00290
O12 0.00310 -0.01265 -0.00478
O13 -0.00124 -0.00023 -0.00159
O14 0.00012 -0.00245 0.00235
O15 -0.00107 -0.00478 0.00372
O16 -0.00071 0.00029 -0.00115
O17 -0.00189 -0.00848 0.00064
O18 -0.00178 -0.00109 0.00260
O19 0.00051 -0.00478 -0.00162
O20 0.00051 -0.00079 -0.00006
O21 0.00456 -0.00935 0.00229
O22 0.00196 -0.00430 -0.00303
O23 -0.00008 -0.00497 -0.00691
O24 0.00079 -0.00111 -0.00097
O25 -0.00076 -0.00096 -0.00268
O26 -0.00194 -0.00313 0.00353
O27 -0.44197 0.42197 -0.14863
O28 -0.09304 0.05346 0.03350
S1 0.00194 0.00602 -0.00849
S2 0.00327 0.00828 -0.00801
S3 0.00107 -0.00023 0.00354
S4 -0.00057 0.00109 0.00066
S5 -0.00661 0.03248 0.00851
S6 0.00224 0.01147 0.01076
S7 0.53967 -0.48220 0.12547
Ti1 0.00351 0.00469 0.00487
Ti2 0.00176 0.02065 -0.00597
Sn1 -0.00062 -0.00200 0.00263
Sn2 -0.00563 -0.00966 -0.01364
Sn3 0.00054 0.00683 -0.00018

S7 moved by 0.00135 -0.01494 0.00000; energy -45360.809519
O1 -0.00157 0.00088 -0.00189
O2 0.00003 0.00037 0.00036
O3 -0.00101 0.00130 -0.00294
O4 0.00014 0.00168 -0.00134
O5 0.00086 -0.00176 -0.00115
O6 -0.00004 0.00050 -0.00213
O7 0.00275 0.00667 -0.00112
O8 -0.00115 0.00033 0.00371
O9 -0.00026 0.00015 -0.00071
O10 0.00083 0.00277 -0.00400
O11 0.00096 0.00192 0.00117
O12 -0.00198 0.00973 0.00453
O13 -0.00083 -0.00059 -0.00015
O14 -0.00301 0.00248 -0.00156
O15 0.00064 0.00284 -0.00265
O16 -0.00043 0.00021 0.00031
O17 0.00167 0.00621 -0.00145
O18 -0.00114 0.00521 -0.00091
O19 -0.00073 0.00588 -0.00050
O20 0.00094 -0.00015 -0.00065
O21 -0.00553 0.00785 -0.00205
O22 -0.00208 0.00215 0.00132
O23 -0.00016 0.00598 0.00707
O24 0.00021 0.00158 -0.00092
O25 -0.00093 -0.00099 -0.00199
O26 0.00014 0.00461 -0.00051
O27 0.40603 -0.40156 0.14128
O28 0.08578 -0.05292 -0.02711
S1 0.00358 -0.00545 0.00722
S2 -0.00094 -0.00518 0.00865
S3 0.00120 0.00185 0.00013
S4 -0.00154 -0.00238 0.00334
S5 0.00734 -0.02912 -0.01001
S6 -0.00084 -0.00974 -0.00737
S7 -0.49635 0.45959 -0.12345
Ti1 -0.00086 -0.00266 -0.00153
Ti2 0.00008 -0.02031 0.00363
Sn1 0.00208 0.00315 -0.00126
Sn2 0.00495 0.00583 0.01632
Sn3 0.00121 -0.00885 0.00031

S7 moved by -0.00144 -0.00367 0.01447; energy -45360.808009
O1 -0.00227 0.00485 -0.00104
O2 0.00179 0.00102 -0.00588
O3 0.00060 0.00663 -0.00207
O4 0.00060 0.00491 -0.00070
O5 0.00147 -0.00343 -0.00468
O6 0.00089 0.00628 -0.00221
O7 -0.00272 -0.00537 0.00336
O8 -0.00153 -0.00631 0.00295
O9 -0.00273 0.00125 -0.00621
O10 0.00204 0.00595 -0.00922
O11 -0.00237 -0.00377 -0.00033
O12 0.00340 -0.00819 0.00255
O13 -0.00085 -0.00123 -0.00295
O14 -0.00320 0.00419 -0.00057
O15 0.00093 0.00405 -0.00345
O16 -0.00095 -0.00076 -0.00192
O17 -0.00080 0.00371 0.00322
O18 -0.00008 0.00830 0.00741
O19 0.00035 -0.00233 0.00475
O20 0.00396 0.00113 -0.00576
O21 0.00271 -0.00546 0.00325
O22 0.00080 -0.00335 -0.00056
O23 -0.00074 -0.00115 -0.00295
O24 0.00107 -0.00045 -0.00356
O25 -0.00416 -0.00551 -0.01059
O26 -0.00421 0.00205 0.00820
O27 0.11102 -0.15358 0.13087
O28 -0.39669 -0.05134 0.49080
S1 0.00250 -0.01742 -0.00202
S2 0.00115 -0.01247 0.00400
S3 -0.00074 0.00321 0.00968
S4 -0.00488 -0.00335 0.01264
S5 -0.00239 0.01439 0.00247
S6 0.00345 0.01312 -0.00597
S7 0.27996 0.21247 -0.64427
Ti1 0.00201 0.00254 0.01065
Ti2 0.00148 -0.00335 -0.01786
Sn1 0.00253 0.00282 0.01463
Sn2 0.00561 -0.00922 0.02302
Sn3 0.00101 -0.00484 0.00032

S7 moved by 0.00144 0.00367 -0.01447; energy -45360.807896
O1 -0.00088 -0.00270 0.00090
O2 -0.00146 -0.00065 0.00540
O3 -0.00088 -0.00721 0.00034
O4 -0.00224 -0.00482 0.00141
O5 -0.00067 0.00142 0.00222
O6 -0.00024 -0.00464 0.00166
O7 0.00170 0.00293 -0.00143
O8 0.00100 0.00601 -0.00080
O9 0.00174 -0.00132 0.00539
O10 -0.00122 -0.00381 0.00523
O11 0.00083 0.00227 -0.00134
O12 -0.00238 0.00449 -0.00340
O13 -0.00124 0.00044 0.00120
O14 0.00034 -0.00416 0.00144
O15 -0.00136 -0.00611 0.00447
O16 -0.00019 0.00130 0.00106
O17 0.00070 -0.00616 -0.00434
O18 -0.00283 -0.00414 -0.00553
O19 -0.00054 0.00329 -0.00665
O20 -0.00248 -0.00208 0.00500
O21 -0.00351 0.00372 -0.00300
O22 -0.00088 0.00108 -0.00111
O23 0.00053 0.00190 0.00264
O24 -0.00003 0.00081 0.00163
O25 0.00241 0.00347 0.00577
O26 0.00236 -0.00059 -0.00503
O27 -0.11074 0.15584 -0.12670
O28 0.43276 0.04895 -0.51629
S1 0.00302 0.01782 0.00037
S2 0.00107 0.01614 -0.00298
S3 0.00306 -0.00174 -0.00609
S4 0.00274 0.00221 -0.00864
S5 0.00271 -0.00989 -0.00343
S6 -0.00197 -0.01085 0.00898
S7 -0.31559 -0.21372 0.66748
Ti1 0.00074 -0.00037 -0.00701
Ti2 0.00034 0.00399 0.01537
Sn1 -0.00107 -0.00161 -0.01308
Sn2 -0.00636 0.00560 -0.02067
Sn3 0.00073 0.00291 -0.00043

Ti1 moved by 0.01500 0.00002 0.00000; energy -45360.811294
O1 0.01055 -0.01184 0.00526
O2 -0.01645 0.00010 -0.01113
O3 -0.00139 -0.00167 -0.00153
O4 -0.00017 -0.00005 -0.00002
O5 -0.02196 -0.00336 -0.01097
O6 -0.00841 -0.01250 0.00026
O7 0.00881 0.00720 -0.01216
O8 0.00030 0.00060 -0.00053
O9 0.01237 0.00290 0.02146
O10 0.00178 0.02327 -0.00383
O11 -0.00090 -0.00045 -0.00057
O12 0.00065 -0.00988 -0.01189
O13 -0.01437 -0.00388 -0.02492
O14 -0.00230 0.00054 -0.00018
O15 0.02260 -0.00586 0.00366
O16 -0.01621 -0.00898 -0.02290
O17 -0.00443 -0.00053 0.01747
O18 -0.00138 0.00110 -0.00137
O19 -0.00026 0.00244 -0.00331
O20 -0.01827 0.00652 0.01331
O21 -0.01348 0.00382 -0.01164
O22 0.00130 0.00066 -0.00269
O23 0.00545 0.00164 -0.01263
O24 0.03524 -0.00635 0.01918
O25 0.09760 0.03092 0.13344
O26 0.00016 0.00156 -0.00111
O27 0.00039 -0.00017 0.00077
O28 -0.00089 -0.00065 0.00100
S1 0.00247 0.00248 0.00109
S2 0.00510 0.04998 -0.03479
S3 0.15677 0.00765 0.06654
S4 0.01406 -0.07816 -0.05202
S5 0.00680 0.00414 0.05490
S6 -0.00188 -0.00057 0.00426
S7 0.00156 0.00062 0.00012
Ti1 -0.26937 -0.01823 -0.15421
Ti2 -0.00222 -0.01277 0.00190
Sn1 0.00775 0.03102 0.01820
Sn2 0.00032 0.00070 0.00909
Sn3 0.00236 -0.00394 0.00250

Ti1 moved by -0.01500 -0.00002 0.00000; energy -45360.811256
O1 -0.01370 0.01410 -0.00537
O2 0.01679 0.00027 0.01073
O3 0.00110 0.00096 -0.00028
O4 -0.00146 0.00005 0.00070
O5 0.02259 0.00123 0.00841
O6 0.00902 0.01414 -0.00076
O7 -0.00969 -0.00939 0.01389
O8 -0.00083 -0.00086 0.00240
O9 -0.01323 -0.00303 -0.02209
O10 -0.00100 -0.02108 -0.00011
O11 -0.00066 -0.00100 -0.00113
O12 0.00057 0.00676 0.01148
O13 0.00965 0.00588 0.02348
O14 -0.00055 -0.00057 0.00103
O15 -0.02395 0.00229 -0.00111
O16 0.01706 0.01107 0.02085
O17 0.00426 -0.00174 -0.01816
O18 -0.00154 0.00299 0.00308
O19 0.00006 -0.00143 0.00130
O20 0.01968 -0.00753 -0.01400
O21 0.01246 -0.00534 0.01173
O22 -0.00135 -0.00289 0.00095
O23 -0.00556 -0.00071 0.01242
O24 -0.03227 0.00436 -0.02117
O25 -0.09983 -0.03478 -0.14421
O26 -0.00197 -0.00010 0.00417
O27 -0.00017 0.00191 0.00104
O28 -0.00100 0.00043 0.00104
S1 0.00304 -0.00178 -0.00252
S2 -0.00309 -0.04657 0.03547
S3 -0.15379 -0.00451 -0.06323
S4 -0.01601 0.07628 0.05550
S5 -0.00626 -0.00022 -0.05543
S6 0.00331 0.00275 -0.00100
S7 0.00048 -0.00388 -0.00247
Ti1 0.27153 0.02061 0.16316
Ti2 0.00401 0.01307 -0.00426
Sn1 -0.00612 -0.02953 -0.01633
Sn2 -0.00096 -0.00421 -0.00664
Sn3 -0.00059 0.00201 -0.00256

Ti1 moved by -0.00135 0.01494 0.00000; energy -45360.810928
O1 0.00642 -0.01475 0.00933
O2 -0.00848 -0.01961 0.04289
O3 -0.00177 -0.00737 -0.00213
O4 -0.00367 -0.00581 0.00307
O5 0.01479 -0.03493 -0.00691
O6 -0.00735 -0.01520 0.00573
O7 0.00875 0.00889 -0.01094
O8 0.00399 0.00990 -0.00116
O9 -0.01038 -0.01130 -0.02264
O10 -0.00241 -0.03447 0.00766
O11 0.00292 0.00665 0.00487
O12 -0.00010 -0.00796 -0.00907
O13 -0.01845 0.03502 0.02451
O14 0.00329 -0.00667 0.00531
O15 0.01116 0.00911 0.00751
O16 0.02080 0.02119 -0.00621
O17 -0.00540 0.00546 0.02722
O18 -0.00097 0.00036 0.00062
O19 0.00002 0.00351 0.00151
O20 0.01592 -0.01644 -0.01665
O21 -0.01066 0.00569 -0.01232
O22 -0.00386 0.00582 0.00557
O23 0.00447 0.01225 -0.01421
O24 -0.03079 0.02793 -0.01880
O25 0.03915 0.06069 0.07753
O26 -0.00197 0.00138 0.00304
O27 0.00100 -0.00076 0.00094
O28 -0.00047 -0.00145 0.00033
S1 0.00311 0.01355 -0.00335
S2 0.01128 0.05327 -0.06151
S3 -0.03109 0.09727 -0.05260
S4 -0.01932 0.12163 0.06058
S5 0.00453 -0.00332 0.05111
S6 -0.00110 -0.01527 -0.00820
S7 0.00026 0.00177 0.00105
Ti1 0.00623 -0.31813 -0.08224
Ti2 -0.00054 -0.01883 -0.00523
Sn1 0.00395 -0.00485 0.02745
Sn2 -0.00503 0.03504 -0.00408
Sn3 0.00182 0.00074 -0.02959

Ti1 moved by 0.00135 -0.01494 0.00000; energy -45360.810893
O1 -0.00950 0.01691 -0.00944
O2 0.00899 0.01999 -0.04319
O3 0.00150 0.00670 0.00033
O4 0.00204 0.00585 -0.00238
O5 -0.01400 0.03311 0.00453
O6 0.00800 0.01691 -0.00631
O7 -0.00972 -0.01114 0.01281
O8 -0.00454 -0.01023 0.00307
O9 0.00956 0.01112 0.02196
O10 0.00314 0.03667 -0.01160
O11 -0.00450 -0.00813 -0.00660
O12 0.00133 0.00493 0.00870
O13 0.01250 -0.03184 -0.02525
O14 -0.00616 0.00668 -0.00445
O15 -0.01284 -0.01233 -0.00517
O16 -0.02026 -0.01977 0.00457
O17 0.00525 -0.00778 -0.02804
O18 -0.00195 0.00377 0.00114
O19 -0.00022 -0.00253 -0.00352
O20 -0.01443 0.01535 0.01590
O21 0.00972 -0.00722 0.01252
O22 0.00381 -0.00806 -0.00731
O23 -0.00490 -0.01157 0.01352
O24 0.03675 -0.03341 0.01663
O25 -0.04050 -0.06105 -0.08113
O26 0.00014 0.00008 0.00005
O27 -0.00078 0.00250 0.00086
O28 -0.00141 0.00124 0.00170
S1 0.00239 -0.01292 0.00189
S2 -0.00926 -0.04985 0.06265
S3 0.03245 -0.09537 0.05568
S4 0.01800 -0.12390 -0.05738
S5 -0.00396 0.00692 -0.05213
S6 0.00258 0.01756 0.01149
S7 0.00178 -0.00505 -0.00341
Ti1 -0.00518 0.32164 0.08412
Ti2 0.00234 0.01922 0.00281
Sn1 -0.00246 0.00641 -0.02567
Sn2 0.00440 -0.03868 0.00657
Sn3 -0.00006 -0.00272 0.02947

Ti1 moved by -0.00144 -0.00367 0.01447; energy -45360.810105
O1 -0.01528 0.02305 -0.00856
O2 0.00650 0.01106 -0.00057
O3 -0.00285 -0.00508 -0.00690
O4 0.00128 -0.00150 -0.00621
O5 0.00261 0.02114 0.01732
O6 0.01573 0.02967 -0.00084
O7 0.00925 0.00345 -0.01818
O8 0.00148 0.00332 -0.00820
O9 0.01317 -0.00820 0.01731
O10 -0.00439 -0.00562 0.01445
O11 -0.00295 0.00248 -0.01080
O12 0.00119 -0.01578 -0.01595
O13 0.01483 0.00313 0.03157
O14 -0.00406 0.00209 -0.00706
O15 -0.02004 -0.00017 0.02159
O16 0.00573 0.00390 0.04061
O17 0.00386 -0.00100 -0.02599
O18 -0.00428 -0.00765 -0.01712
O19 -0.00401 0.01119 -0.02402
O20 -0.01105 -0.00285 0.01194
O21 -0.01560 0.00378 -0.02113
O22 0.00179 0.00164 -0.01400
O23 0.00649 -0.00241 -0.00695
O24 0.00787 -0.00758 0.02993
O25 0.11915 0.04596 0.24948
O26 0.00966 0.00250 -0.02191
O27 0.00153 0.00116 -0.00123
O28 0.00064 0.00101 -0.00270
S1 0.00296 0.00867 0.02285
S2 -0.00961 -0.08434 0.06685
S3 -0.04184 -0.05748 -0.04186
S4 0.00507 0.00341 -0.03745
S5 0.00994 0.01754 0.07733
S6 -0.00220 -0.00613 0.03801
S7 -0.00025 0.00022 0.00758
Ti1 -0.11592 -0.00874 -0.45591
Ti2 -0.00275 -0.00200 0.05163
Sn1 0.01363 0.04551 0.03783
Sn2 0.00042 -0.01601 -0.01572
Sn3 0.00233 -0.01337 0.03299

Ti1 moved by 0.00144 0.00367 -0.01447; energy -45360.810032
O1 0.01196 -0.02052 0.00839
O2 -0.00583 -0.01046 -0.00036
O3 0.00260 0.00443 0.00507
O4 -0.00288 0.00153 0.00684
O5 -0.00190 -0.02300 -0.01971
O6 -0.01489 -0.02768 0.00030
O7 -0.01024 -0.00579 0.01999
O8 -0.00203 -0.00361 0.01010
O9 -0.01417 0.00805 -0.01829
O10 0.00518 0.00755 -0.01832
O11 0.00134 -0.00399 0.00906
O12 0.00001 0.01264 0.01559
O13 -0.01646 -0.00461 -0.03338
O14 0.00117 -0.00208 0.00784
O15 0.01697 -0.00452 -0.01759
O16 -0.00460 -0.00144 -0.04266
O17 -0.00396 -0.00124 0.02495
O18 0.00135 0.01170 0.01876
O19 0.00379 -0.01018 0.02195
O20 0.01259 0.00176 -0.01277
O21 0.01468 -0.00539 0.02131
O22 -0.00183 -0.00394 0.01230
O23 -0.00576 0.00401 0.00821
O24 -0.00737 0.00861 -0.03182
O25 -0.13158 -0.05477 -0.26866
O26 -0.01148 -0.00107 0.02496
O27 -0.00130 0.00061 0.00305
O28 -0.00252 -0.00121 0.00475
S1 0.00253 -0.00802 -0.02414
S2 0.01137 0.08621 -0.06513
S3 0.04431 0.05846 0.04554
S4 -0.00728 -0.00405 0.04168
S5 -0.00910 -0.01330 -0.07797
S6 0.00376 0.00834 -0.03477
S7 0.00228 -0.00353 -0.00992
Ti1 0.12880 0.01874 0.46956
Ti2 0.00456 0.00252 -0.05380
Sn1 -0.01232 -0.04454 -0.03612
Sn2 -0.00105 0.01223 0.01791
Sn3 -0.00063 0.01157 -0.03273

Ti2 moved by 0.01500 0.00002 0.00000; energy -45360.810484
O1 0.00558 0.00050 -0.00177
O2 -0.00104 -0.00068 0.00213
O3 -0.00124 -0.00432 -0.01008
O4 0.01828 0.01183 -0.00768
O5 -0.00014 -0.00128 -0.00047
O6 -0.00019 -0.00136 -0.00346
O7 -0.00046 -0.02512 -0.00407
O8 0.00032 0.00681 -0.01195
O9 -0.00058 0.00040 -0.00073
O10 0.00046 0.00118 -0.00198
O11 -0.01947 -0.01039 -0.00894
O12 -0.01903 -0.01784 0.00251
O13 -0.00075 -0.00107 -0.00041
O14 -0.01467 0.00764 -0.00856
O15 0.00332 0.00273 -0.00347
O16 -0.00162 -0.00083 0.00133
O17 0.02255 0.01196 -0.00076
O18 0.03508 0.03049 0.00862
O19 0.01977 -0.00821 -0.01611
O20 0.00088 -0.00011 -0.00095
O21 -0.01056 -0.03051 0.02200
O22 0.01823 -0.01531 -0.01046
O23 -0.01942 -0.00817 0.01304
O24 0.00048 0.00061 -0.00093
O25 -0.00072 -0.00098 -0.00205
O26 0.16906 0.01711 -0.10885
O27 -0.00015 -0.00030 0.00059
O28 -0.00107 -0.00024 0.00106
S1 -0.00200 0.00928 0.04973
S2 -0.01341 -0.00488 0.00913
S3 0.00392 0.00313 -0.00175
S4 -0.00092 -0.00121 0.00267
S5 0.16730 0.05672 -0.01780
S6 0.00631 -0.00668 0.06722
S7 0.00153 -0.00067 -0.00033
Ti1 -0.00187 -0.00083 -0.00285
Ti2 -0.37560 -0.01800 0.10952
Sn1 -0.00011 -0.00010 0.00204
Sn2 0.00074 0.00098 0.00030
Sn3 0.01125 -0.00223 -0.06548

Ti2 moved by -0.01500 -0.00002 0.00000; energy -45360.810421
O1 -0.00844 0.00166 0.00157
O2 0.00137 0.00103 -0.00264
O3 0.00097 0.00372 0.00829
O4 -0.01973 -0.01167 0.00820
O5 0.00097 -0.00082 -0.00204
O6 0.00086 0.00290 0.00260
O7 0.00305 0.02283 0.00404
O8 -0.00090 -0.00707 0.01373
O9 -0.00042 -0.00045 -0.00010
O10 0.00037 0.00100 -0.00205
O11 0.01772 0.00869 0.00718
O12 0.01974 0.01426 -0.00274
O13 -0.00134 0.00027 -0.00131
O14 0.01165 -0.00753 0.00937
O15 -0.00354 -0.00442 0.00413
O16 0.00048 0.00134 -0.00215
O17 -0.02238 -0.01462 -0.00069
O18 -0.03798 -0.02569 -0.00632
O19 -0.01971 0.00892 0.01423
O20 0.00059 -0.00082 0.00017
O21 0.00755 0.03136 -0.02421
O22 -0.01804 0.01283 0.00861
O23 0.01881 0.00897 -0.01270
O24 0.00054 -0.00015 -0.00100
O25 -0.00098 -0.00098 -0.00267
O26 -0.18218 -0.01651 0.12481
O27 0.00037 0.00200 0.00125
O28 -0.00084 0.00000 0.00101
S1 0.00758 -0.00835 -0.05071
S2 0.01459 0.00837 -0.00695
S3 -0.00160 -0.00151 0.00534
S4 -0.00119 -0.00004 0.00141
S5 -0.16362 -0.05036 0.01473
S6 -0.00473 0.00879 -0.06305
S7 0.00055 -0.00252 -0.00205
Ti1 0.00439 0.00269 0.00621
Ti2 0.38477 0.01473 -0.12064
Sn1 0.00150 0.00119 -0.00046
Sn2 -0.00132 -0.00434 0.00209
Sn3 -0.00948 0.00031 0.06552

Ti2 moved by -0.00135 0.01494 0.00000; energy -45360.811070
O1 0.01665 -0.01126 -0.01391
O2 0.00042 0.00307 -0.00127
O3 -0.00321 -0.01691 -0.01478
O4 0.01276 0.00196 -0.01840
O5 0.00118 -0.00285 -0.00152
O6 -0.00528 -0.01645 -0.01590
O7 0.04061 0.02723 -0.00969
O8 -0.00407 -0.01661 0.01615
O9 -0.00120 -0.00108 -0.00315
O10 0.00071 0.00071 -0.00465
O11 0.01479 0.00129 0.01886
O12 0.01370 -0.01392 0.00648
O13 -0.00109 0.00087 0.00123
O14 -0.01590 0.01010 -0.02337
O15 0.01175 0.02184 -0.02954
O16 0.00191 0.00211 0.00189
O17 0.02829 0.06233 0.01483
O18 0.01919 0.03666 -0.00363
O19 -0.01586 0.02008 0.01671
O20 0.00039 -0.00097 -0.00151
O21 -0.00508 0.06006 -0.03897
O22 -0.01354 0.01033 0.01900
O23 0.01996 0.00650 0.03161
O24 0.00035 0.00162 -0.00331
O25 0.00054 -0.00052 -0.00072
O26 -0.00448 0.04338 0.00428
O27 0.00489 -0.00908 0.00432
O28 0.00156 -0.00615 0.00070
S1 0.00565 0.04106 0.09373
S2 -0.03774 0.02119 0.10042
S3 -0.00120 0.00194 -0.00085
S4 0.00045 -0.00080 0.01074
S5 -0.09632 0.00292 -0.05197
S6 -0.00335 0.03335 -0.09083
S7 -0.00498 0.01814 -0.00057
Ti1 -0.01114 -0.01890 -0.00654
Ti2 0.01943 -0.29712 -0.01271
Sn1 0.00447 0.00893 0.00003
Sn2 0.00073 0.02243 0.00140
Sn3 0.00410 -0.04747 0.00542

Ti2 moved by 0.00135 -0.01494 0.00000; energy -45360.811057
O1 -0.01995 0.01358 0.01394
O2 -0.00009 -0.00272 0.00082
O3 0.00297 0.01645 0.01302
O4 -0.01423 -0.00179 0.01910
O5 -0.00037 0.00082 -0.00096
O6 0.00601 0.01825 0.01540
O7 -0.04242 -0.03041 0.01205
O8 0.00345 0.01624 -0.01439
O9 0.00022 0.00102 0.00236
O10 0.00011 0.00145 0.00067
O11 -0.01655 -0.00293 -0.02056
O12 -0.01260 0.01123 -0.00676
O13 -0.00099 -0.00167 -0.00295
O14 0.01302 -0.01009 0.02430
O15 -0.01228 -0.02398 0.03085
O16 -0.00306 -0.00159 -0.00275
O17 -0.02996 -0.06867 -0.01989
O18 -0.02034 -0.02978 0.00794
O19 0.01720 -0.02093 -0.01734
O20 0.00108 0.00002 0.00078
O21 0.00100 -0.05860 0.03522
O22 0.01376 -0.01285 -0.02084
O23 -0.02031 -0.00555 -0.03199
O24 0.00068 -0.00125 0.00141
O25 -0.00229 -0.00150 -0.00405
O26 0.00427 -0.04215 -0.00303
O27 -0.00469 0.01094 -0.00251
O28 -0.00342 0.00597 0.00133
S1 0.00005 -0.04032 -0.09472
S2 0.04026 -0.01813 -0.10085
S3 0.00351 -0.00041 0.00442
S4 -0.00257 -0.00038 -0.00680
S5 0.09659 0.00040 0.05068
S6 0.00518 -0.03121 0.09539
S7 0.00700 -0.02158 -0.00178
Ti1 0.01396 0.02116 0.01010
Ti2 -0.01752 0.29940 0.01620
Sn1 -0.00308 -0.00782 0.00151
Sn2 -0.00137 -0.02621 0.00095
Sn3 -0.00220 0.04558 -0.00627

Ti2 moved by -0.00144 -0.00367 0.01447; energy -45360.809271
O1 0.00936 -0.00940 -0.00626
O2 0.00978 0.00716 -0.03357
O3 -0.00378 -0.01647 -0.00404
O4 -0.00679 -0.01291 -0.00658
O5 0.00391 -0.00332 -0.01232
O6 -0.00439 -0.01003 -0.01089
O7 -0.03126 0.00648 0.02049
O8 0.00796 0.02625 -0.01064
O9 -0.00595 0.00007 -0.01571
O10 0.00278 0.00611 -0.01501
O11 -0.00452 0.00852 -0.01846
O12 -0.01293 0.03718 0.00183
O13 -0.00694 0.00642 -0.01406
O14 0.00058 -0.00691 -0.00696
O15 0.00616 0.00290 -0.01889
O16 0.00362 0.00484 -0.01181
O17 0.01049 0.01337 0.02302
O18 -0.00040 -0.00108 0.02064
O19 0.00753 0.00094 -0.00218
O20 0.00673 0.00003 -0.01193
O21 0.02929 -0.05176 0.07560
O22 -0.00086 0.00576 -0.01770
O23 -0.01422 0.00434 -0.04455
O24 0.00342 -0.00726 -0.01133
O25 -0.01059 -0.00907 -0.02954
O26 -0.18371 -0.01881 0.19801
O27 -0.00343 0.00415 0.00616
O28 -0.00394 0.00098 0.00935
S1 0.01062 0.04548 0.03126
S2 -0.01745 0.03942 0.06338
S3 -0.00744 -0.01253 0.04512
S4 -0.00641 0.00374 0.03117
S5 0.05006 -0.07587 0.06381
S6 0.00579 -0.05966 0.07717
S7 0.00392 -0.01117 -0.01902
Ti1 0.00778 0.00250 0.05643
Ti2 0.15956 0.07024 -0.52332
Sn1 0.00085 -0.00127 0.02653
Sn2 -0.00012 0.00163 0.01054
Sn3 -0.01502 0.00898 0.08426

Ti2 moved by 0.00144 0.00367 -0.01447; energy -45360.809344
O1 -0.01243 0.01162 0.00605
O2 -0.00939 -0.00679 0.03302
O3 0.00354 0.01599 0.00241
O4 0.00498 0.01288 0.00743
O5 -0.00308 0.00124 0.00981
O6 0.00507 0.01178 0.01020
O7 0.03303 -0.00828 -0.01962
O8 -0.00859 -0.02664 0.01265
O9 0.00496 -0.00013 0.01488
O10 -0.00195 -0.00394 0.01099
O11 0.00315 -0.00994 0.01682
O12 0.01411 -0.04016 -0.00209
O13 0.00486 -0.00722 0.01237
O14 -0.00335 0.00681 0.00802
O15 -0.00654 -0.00462 0.01977
O16 -0.00473 -0.00430 0.01094
O17 -0.01104 -0.01701 -0.02463
O18 -0.00235 0.00575 -0.01835
O19 -0.00634 -0.00193 0.00183
O20 -0.00525 -0.00098 0.01119
O21 -0.03415 0.05468 -0.07942
O22 0.00080 -0.00800 0.01607
O23 0.01407 -0.00341 0.04439
O24 -0.00240 0.00770 0.00943
O25 0.00886 0.00710 0.02474
O26 0.16800 0.02033 -0.18632
O27 0.00361 -0.00235 -0.00434
O28 0.00209 -0.00120 -0.00735
S1 -0.00490 -0.04469 -0.03334
S2 0.01954 -0.03661 -0.06211
S3 0.00967 0.01407 -0.04146
S4 0.00429 -0.00499 -0.02716
S5 -0.05025 0.08000 -0.06523
S6 -0.00402 0.06135 -0.07382
S7 -0.00188 0.00783 0.01670
Ti1 -0.00504 -0.00050 -0.05290
Ti2 -0.14328 -0.07211 0.51491
Sn1 0.00054 0.00236 -0.02502
Sn2 -0.00053 -0.00515 -0.00809
Sn3 0.01639 -0.01056 -0.08335

Sn1 moved by 0.01500 0.00002 0.00000; energy -45360.812547
O1 -0.00132 0.00148 -0.00030
O2 0.00020 -0.00085 0.00135
O3 -0.00391 -0.00411 0.00064
O4 -0.00316 -0.00320 0.00221
O5 0.00079 -0.00222 -0.00119
O6 0.00087 0.00172 0.00084
O7 -0.00017 -0.00128 0.00033
O8 0.00483 -0.00543 -0.00292
O9 0.03046 -0.01898 0.00442
O10 -0.01025 0.00548 -0.01134
O11 -0.00830 -0.00290 -0.00403
O12 0.00058 -0.00214 -0.00115
O13 0.00037 -0.00303 -0.00138
O14 -0.00097 -0.00373 0.00050
O15 0.00045 0.00104 -0.00110
O16 -0.00195 -0.00067 0.00032
O17 0.00023 -0.00106 -0.00085
O18 -0.00264 -0.00295 -0.00270
O19 -0.00176 -0.00666 0.00255
O20 -0.03292 0.00469 0.00093
O21 -0.00081 -0.00094 -0.00046
O22 0.00058 -0.00735 -0.00179
O23 -0.00050 -0.00013 -0.00231
O24 -0.01151 0.00308 -0.00660
O25 0.00963 0.01328 0.00420
O26 -0.00021 -0.00017 0.00100
O27 0.00018 0.00126 -0.00011
O28 -0.00019 0.00043 -0.00019
S1 0.01019 0.01423 -0.00085
S2 -0.00021 -0.00138 0.00112
S3 0.00000 0.00382 -0.00010
S4 0.09784 -0.01034 0.03189
S5 0.00038 0.00272 0.00205
S6 0.02151 0.03059 0.00220
S7 -0.00075 -0.00318 0.00013
Ti1 0.00815 0.00487 0.01674
Ti2 0.00008 0.00397 -0.00027
Sn1 -0.10238 -0.01111 -0.03559
Sn2 0.00029 -0.00195 0.00235
Sn3 -0.00366 0.00309 -0.00053

Sn1 moved by -0.01500 -0.00002 0.00000; energy -45360.812552
O1 -0.00185 0.00076 0.00020
O2 0.00017 0.00126 -0.00198
O3 0.00369 0.00362 -0.00241
O4 0.00164 0.00327 -0.00156
O5 0.00002 0.00017 -0.00133
O6 -0.00019 0.00008 -0.00135
O7 -0.00084 -0.00102 0.00161
O8 -0.00497 0.00519 0.00459
O9 -0.02707 0.01710 -0.00334
O10 0.01084 -0.00318 0.00706
O11 0.00663 0.00136 0.00231
O12 0.00063 -0.00092 0.00084
O13 -0.00253 0.00231 -0.00037
O14 -0.00193 0.00381 0.00029
O15 -0.00091 -0.00311 0.00223
O16 0.00087 0.00124 -0.00120
O17 -0.00038 -0.00123 -0.00002
O18 -0.00024 0.00718 0.00454
O19 0.00153 0.00754 -0.00447
O20 0.03392 -0.00582 -0.00134
O21 -0.00006 -0.00068 0.00076
O22 -0.00057 0.00496 0.00000
O23 0.00031 0.00109 0.00247
O24 0.01251 -0.00288 0.00447
O25 -0.01128 -0.01507 -0.00852
O26 -0.00163 0.00162 0.00215
O27 0.00003 0.00050 0.00193
O28 -0.00169 -0.00062 0.00224
S1 -0.00480 -0.01404 -0.00060
S2 0.00245 0.00476 -0.00039
S3 0.00232 -0.00240 0.00383
S4 -0.09871 0.00861 -0.02635
S5 0.00020 0.00118 -0.00343
S6 -0.01988 -0.02773 0.00095
S7 0.00277 -0.00014 -0.00249
Ti1 -0.00582 -0.00283 -0.01367
Ti2 0.00170 -0.00349 -0.00234
Sn1 0.09862 0.01424 0.03395
Sn2 -0.00092 -0.00169 0.00012
Sn3 0.00541 -0.00500 0.00063

Sn1 moved by -0.00135 0.01494 0.00000; energy -45360.812536
O1 -0.00313 0.00391 0.00078
O2 -0.00072 -0.00611 0.00185
O3 0.00220 -0.00582 -0.00209
O4 -0.00052 -0.00781 -0.00220
O5 0.00209 -0.00819 -0.00306
O6 0.00259 0.00516 0.00279
O7 0.00027 -0.00145 -0.00085
O8 0.00199 -0.00368 0.00249
O9 -0.03085 0.02003 -0.00287
O10 -0.00509 -0.00625 0.01557
O11 -0.00180 -0.00281 0.00076
O12 0.00110 -0.00439 -0.00205
O13 0.00209 -0.00736 -0.00227
O14 0.00180 -0.00947 -0.00003
O15 0.00169 0.00835 -0.00557
O16 -0.00532 -0.00629 -0.00189
O17 -0.00003 0.00101 0.00097
O18 -0.00248 -0.00617 -0.00842
O19 0.00214 -0.00669 0.00853
O20 -0.00457 0.01705 -0.00737
O21 -0.00132 -0.00109 -0.00152
O22 0.00190 -0.01063 0.00088
O23 -0.00276 -0.00155 -0.00875
O24 -0.01488 0.03419 0.01528
O25 0.00121 0.04754 0.01794
O26 -0.00119 -0.00344 0.00216
O27 -0.00020 0.00235 0.00094
O28 -0.00127 0.00018 0.00064
S1 0.00147 0.02081 0.01152
S2 0.00146 -0.01149 -0.00078
S3 0.00100 0.01885 0.00281
S4 0.02058 -0.02403 -0.05764
S5 -0.00043 0.00446 0.00762
S6 0.00539 0.02103 -0.01410
S7 0.00110 -0.00408 0.00032
Ti1 0.03095 -0.00228 0.04924
Ti2 0.00033 0.00822 -0.00122
Sn1 -0.00367 -0.10395 -0.01044
Sn2 -0.00163 0.00267 -0.00791
Sn3 -0.00146 0.02919 -0.00206

Sn1 moved by 0.00135 -0.01494 0.00000; energy -45360.812533
O1 -0.00007 -0.00163 -0.00088
O2 0.00111 0.00650 -0.00249
O3 -0.00256 0.00505 0.00027
O4 -0.00117 0.00779 0.00295
O5 -0.00124 0.00610 0.00051
O6 -0.00189 -0.00332 -0.00329
O7 -0.00126 -0.00084 0.00276
O8 -0.00250 0.00351 -0.00055
O9 0.03091 -0.02009 0.00281
O10 0.00583 0.00830 -0.01943
O11 0.00021 0.00156 -0.00246
O12 0.00012 0.00128 0.00172
O13 -0.00423 0.00660 0.00048
O14 -0.00465 0.00947 0.00092
O15 -0.00212 -0.01031 0.00661
O16 0.00422 0.00685 0.00099
O17 -0.00012 -0.00328 -0.00186
O18 -0.00045 0.01027 0.01023
O19 -0.00232 0.00770 -0.01045
O20 0.00572 -0.01813 0.00737
O21 0.00044 -0.00053 0.00179
O22 -0.00202 0.00834 -0.00250
O23 0.00254 0.00249 0.00879
O24 0.01583 -0.03361 -0.01713
O25 -0.00186 -0.04724 -0.01968
O26 -0.00067 0.00488 0.00102
O27 0.00043 -0.00061 0.00089
O28 -0.00063 -0.00039 0.00142
S1 0.00410 -0.02004 -0.01316
S2 0.00080 0.01474 0.00156
S3 0.00125 -0.01732 0.00100
S4 -0.02253 0.02283 0.06113
S5 0.00100 -0.00054 -0.00890
S6 -0.00384 -0.01900 0.01698
S7 0.00094 0.00081 -0.00269
Ti1 -0.02809 0.00421 -0.04549
Ti2 0.00149 -0.00774 -0.00137
Sn1 0.00318 0.10261 0.00781
Sn2 0.00097 -0.00626 0.01030
Sn3 0.00316 -0.03101 0.00203

Sn1 moved by -0.00144 -0.00367 0.01447; energy -45360.812121
O1 -0.00160 0.00156 -0.00574
O2 -0.00444 -0.00237 0.01704
O3 -0.00142 -0.00838 0.00124
O4 -0.00353 -0.00369 0.00421
O5 -0.00032 -0.00079 0.00026
O6 -0.00042 0.00062 -0.00764
O7 0.00323 0.00115 -0.00544
O8 0.00025 0.02145 0.00163
O9 0.03620 -0.01415 0.02769
O10 0.01103 0.01386 -0.02038
O11 0.00599 0.01437 0.00293
O12 -0.00022 -0.00318 -0.00581
O13 0.00399 -0.00793 0.00011
O14 0.00057 -0.00201 0.00498
O15 0.00285 0.00551 -0.01299
O16 -0.00598 -0.00654 0.00306
O17 0.00280 -0.00749 -0.01671
O18 -0.00283 -0.00222 -0.00257
O19 -0.00299 0.01677 -0.01571
O20 0.00548 -0.02781 0.04598
O21 -0.00561 0.00137 -0.00708
O22 -0.00726 0.01425 0.00584
O23 -0.00302 -0.00323 -0.01461
O24 0.01244 -0.01418 -0.01182
O25 0.00330 0.02685 0.03838
O26 0.00336 0.00348 -0.00767
O27 0.00085 0.00008 -0.00496
O28 0.00186 0.00134 -0.00537
S1 0.00520 0.01756 -0.00681
S2 -0.00163 -0.00088 0.02954
S3 0.00650 0.00976 -0.01345
S4 -0.05158 -0.00618 0.04152
S5 0.00230 0.00295 0.01864
S6 -0.00787 -0.05802 0.00530
S7 -0.00145 0.00075 0.01223
Ti1 0.00987 0.02864 0.03375
Ti2 0.00234 -0.00272 0.02434
Sn1 -0.02001 0.01575 -0.16271
Sn2 -0.00010 -0.01017 0.02180
Sn3 0.00191 -0.01611 -0.01296

Sn1 moved by 0.00144 0.00367 -0.01447; energy -45360.812126
O1 -0.00159 0.00069 0.00564
O2 0.00481 0.00277 -0.01763
O3 0.00116 0.00774 -0.00308
O4 0.00194 0.00369 -0.00357
O5 0.00114 -0.00123 -0.00276
O6 0.00112 0.00120 0.00712
O7 -0.00423 -0.00344 0.00735
O8 -0.00052 -0.02178 0.00000
O9 -0.03636 0.01385 -0.02829
O10 -0.01026 -0.01183 0.01651
O11 -0.00767 -0.01604 -0.00473
O12 0.00143 0.00016 0.00552
O13 -0.00613 0.00720 -0.00185
O14 -0.00344 0.00198 -0.00416
O15 -0.00331 -0.00758 0.01407
O16 0.00490 0.00713 -0.00392
O17 -0.00295 0.00518 0.01582
O18 -0.00009 0.00629 0.00426
O19 0.00279 -0.01592 0.01378
O20 -0.00548 0.02478 -0.04332
O21 0.00472 -0.00297 0.00736
O22 0.00728 -0.01671 -0.00764
O23 0.00282 0.00420 0.01475
O24 -0.01126 0.01450 0.00996
O25 -0.00440 -0.02705 -0.04197
O26 -0.00520 -0.00207 0.01078
O27 -0.00066 0.00170 0.00680
O28 -0.00378 -0.00155 0.00747
S1 0.00029 -0.01690 0.00551
S2 0.00389 0.00423 -0.02874
S3 -0.00423 -0.00836 0.01712
S4 0.04888 0.00493 -0.03766
S5 -0.00169 0.00089 -0.02000
S6 0.00954 0.06094 -0.00200
S7 0.00355 -0.00409 -0.01474
Ti1 -0.00719 -0.02653 -0.03047
Ti2 -0.00054 0.00329 -0.02686
Sn1 0.02150 -0.01424 0.15992
Sn2 -0.00055 0.00656 -0.01945
Sn3 -0.00019 0.01441 0.01308

Sn2 moved by 0.01500 0.00002 0.00000; energy -45360.812863
O1 -0.02791 -0.00294 -0.00993
O2 -0.00252 0.00094 0.00474
O3 -0.00018 -0.00099 -0.00075
O4 -0.00109 -0.00049 0.00059
O5 -0.00132 0.00495 -0.00051
O6 0.01036 0.01163 -0.01821
O7 -0.00069 -0.00037 0.00081
O8 -0.00005 0.00069 0.00123
O9 -0.00122 0.00275 -0.00334
O10 0.00996 0.00120 0.00737
O11 -0.00036 -0.00017 -0.00034
O12 0.00109 -0.00426 0.00002
O13 -0.00591 0.00368 -0.00179
O14 -0.00098 -0.00058 0.00090
O15 -0.01104 -0.00681 -0.00175
O16 0.00123 0.00529 0.00089
O17 -0.00870 -0.00780 -0.00795
O18 -0.00168 0.00160 0.00072
O19 -0.00029 0.00085 -0.00072
O20 0.00586 0.00130 -0.00106
O21 0.00016 -0.00147 -0.00007
O22 -0.00053 -0.00055 -0.00011
O23 0.00005 0.00075 -0.00161
O24 0.00065 0.00608 -0.00043
O25 -0.00017 0.00031 -0.00095
O26 -0.00073 0.00075 0.00148
O27 -0.00070 0.00472 0.00032
O28 -0.00442 0.00062 -0.00093
S1 0.00259 0.00165 -0.00124
S2 0.08613 0.02181 0.02784
S3 0.01051 -0.01280 -0.00528
S4 -0.01203 -0.01311 0.00440
S5 -0.00121 0.00181 0.00287
S6 0.00043 -0.00028 0.00027
S7 0.00741 -0.00637 0.00455
Ti1 0.00203 -0.00360 0.00135
Ti2 0.00194 0.00148 -0.00058
Sn1 0.00132 -0.00071 0.00075
Sn2 -0.05887 -0.01097 -0.00111
Sn3 0.00092 -0.00059 -0.00244

Sn2 moved by -0.01500 -0.00002 0.00000; energy -45360.812888
O1 0.02428 0.00572 0.00996
O2 0.00284 -0.00057 -0.00526
O3 -0.00009 0.00031 -0.00106
O4 -0.00053 0.00051 0.00009
O5 0.00222 -0.00696 -0.00204
O6 -0.00720 -0.00792 0.01721
O7 -0.00032 -0.00197 0.00109
O8 -0.00051 -0.00099 0.00069
O9 0.00021 -0.00270 0.00237
O10 -0.00879 0.00119 -0.01143
O11 -0.00122 -0.00132 -0.00138
O12 0.00016 0.00111 -0.00034
O13 0.00376 -0.00446 0.00003
O14 -0.00188 0.00057 -0.00007
O15 0.01046 0.00470 0.00282
O16 -0.00235 -0.00469 -0.00173
O17 0.00842 0.00529 0.00679
O18 -0.00125 0.00250 0.00102
O19 0.00008 0.00013 -0.00127
O20 -0.00427 -0.00221 0.00030
O21 -0.00101 -0.00017 0.00033
O22 0.00047 -0.00174 -0.00162
O23 -0.00028 0.00014 0.00160
O24 0.00037 -0.00548 -0.00146
O25 -0.00153 -0.00227 -0.00375
O26 -0.00108 0.00069 0.00161
O27 0.00108 -0.00303 0.00159
O28 0.00263 -0.00078 0.00283
S1 0.00291 -0.00101 -0.00018
S2 -0.08290 -0.01735 -0.02665
S3 -0.00807 0.01414 0.00882
S4 0.00953 0.01139 -0.00013
S5 0.00172 0.00223 -0.00408
S6 0.00107 0.00255 0.00296
S7 -0.00572 0.00311 -0.00674
Ti1 0.00072 0.00563 0.00209
Ti2 -0.00012 -0.00090 -0.00183
Sn1 0.00011 0.00178 0.00081
Sn2 0.05527 0.00409 0.00354
Sn3 0.00082 -0.00127 0.00247

Sn2 moved by -0.00135 0.01494 0.00000; energy -45360.812276
O1 -0.00227 0.03979 0.01177
O2 0.00505 -0.00192 -0.01401
O3 -0.00014 -0.00038 0.00023
O4 -0.00094 0.00033 0.00019
O5 0.00780 -0.01839 -0.01481
O6 0.03474 0.02329 -0.00515
O7 -0.00645 -0.01644 0.00386
O8 -0.00101 -0.00063 0.00172
O9 0.00357 -0.00411 0.00798
O10 -0.00830 0.01288 -0.01762
O11 -0.00182 -0.00184 -0.00285
O12 0.00514 -0.01979 -0.00254
O13 0.00737 -0.01613 -0.00264
O14 -0.00186 0.00052 -0.00024
O15 0.00161 -0.02616 0.01499
O16 -0.00805 -0.01321 -0.00355
O17 0.01123 -0.02642 -0.02593
O18 -0.00279 -0.00039 -0.00009
O19 -0.00043 0.00050 -0.00456
O20 -0.00551 -0.00421 0.00782
O21 0.00926 -0.01343 0.00477
O22 0.00136 -0.00246 -0.00320
O23 -0.00067 -0.01166 -0.00389
O24 0.00405 -0.01244 0.00349
O25 -0.00112 -0.00543 -0.00297
O26 0.00063 -0.00041 -0.00145
O27 -0.00019 0.00888 0.00630
O28 -0.00297 0.00371 0.00734
S1 0.00308 0.00049 -0.00177
S2 -0.04633 0.07376 0.00504
S3 -0.00876 0.03489 0.02526
S4 0.00668 0.02557 -0.03311
S5 -0.00972 0.04832 0.00027
S6 0.00082 0.00062 0.00707
S7 0.00085 -0.00884 -0.01126
Ti1 0.00365 0.03844 -0.00324
Ti2 0.00340 0.02463 0.00880
Sn1 0.00052 0.00508 -0.00674
Sn2 -0.00204 -0.13688 0.03621
Sn3 0.00059 -0.00013 0.00851

Sn2 moved by 0.00135 -0.01494 0.00000; energy -45360.812355
O1 -0.00276 -0.03377 -0.01073
O2 -0.00474 0.00228 0.01360
O3 -0.00014 -0.00033 -0.00204
O4 -0.00069 -0.00034 0.00048
O5 -0.00706 0.01639 0.01243
O6 -0.03244 -0.02042 0.00458
O7 0.00555 0.01428 -0.00204
O8 0.00047 0.00037 0.00021
O9 -0.00459 0.00422 -0.00899
O10 0.00911 -0.01024 0.01266
O11 0.00026 0.00038 0.00114
O12 -0.00402 0.01694 0.00219
O13 -0.00945 0.01538 0.00096
O14 -0.00100 -0.00054 0.00107
O15 -0.00197 0.02437 -0.01404
O16 0.00694 0.01377 0.00273
O17 -0.01139 0.02416 0.02512
O18 -0.00013 0.00446 0.00178
O19 0.00023 0.00051 0.00255
O20 0.00708 0.00337 -0.00862
O21 -0.01032 0.01196 -0.00462
O22 -0.00143 0.00019 0.00148
O23 0.00044 0.01272 0.00395
O24 -0.00305 0.01309 -0.00525
O25 -0.00056 0.00350 -0.00169
O26 -0.00244 0.00186 0.00450
O27 0.00051 -0.00718 -0.00430
O28 0.00112 -0.00399 -0.00530
S1 0.00243 0.00024 0.00040
S2 0.04812 -0.07039 -0.00445
S3 0.01112 -0.03351 -0.02187
S4 -0.00904 -0.02748 0.03699
S5 0.01051 -0.04502 -0.00150
S6 0.00068 0.00157 -0.00385
S7 0.00112 0.00573 0.00888
Ti1 -0.00101 -0.03657 0.00657
Ti2 -0.00163 -0.02427 -0.01106
Sn1 0.00090 -0.00405 0.00830
Sn2 0.00218 0.12807 -0.03368
Sn3 0.00114 -0.00173 -0.00850

Sn2 moved by -0.00144 -0.00367 0.01447; energy -45360.812403
O1 0.01251 -0.00287 0.01375
O2 0.00189 -0.00109 -0.00705
O3 -0.00008 0.00110 -0.00622
O4 0.00140 0.00047 -0.00458
O5 -0.00064 -0.00733 0.00296
O6 -0.00841 -0.00565 0.01820
O7 0.00216 0.00700 0.00132
O8 0.00124 0.00036 -0.00540
O9 -0.00723 0.01242 -0.02151
O10 0.02183 0.00062 0.03987
O11 -0.00281 -0.00088 -0.00440
O12 -0.00260 0.01543 0.00882
O13 0.00312 -0.00405 0.00187
O14 -0.00344 0.00176 -0.00484
O15 0.00214 -0.00650 0.01265
O16 -0.00075 -0.00221 -0.00132
O17 -0.00156 0.00503 0.01319
O18 -0.00171 0.00070 -0.00612
O19 -0.00062 0.00206 -0.00712
O20 0.01668 0.01230 -0.01672
O21 -0.00619 0.00756 -0.00031
O22 0.00150 -0.00268 -0.00494
O23 0.00134 0.00887 0.01778
O24 -0.00367 0.02871 0.00179
O25 -0.00119 0.00112 -0.00215
O26 0.00104 0.00067 -0.00355
O27 -0.00720 0.00531 -0.01127
O28 -0.00122 0.00284 -0.00368
S1 0.00171 -0.00264 0.01516
S2 -0.01918 -0.00980 -0.03315
S3 -0.00782 0.01581 0.00847
S4 -0.02881 -0.07841 0.05902
S5 0.00961 -0.03253 -0.02247
S6 0.00198 0.00255 0.01350
S7 0.01032 -0.01305 0.02015
Ti1 0.00823 -0.01206 -0.01410
Ti2 -0.00072 -0.00586 0.00542
Sn1 0.00179 -0.00909 0.02113
Sn2 0.00494 0.06385 -0.10838
Sn3 0.00044 0.00016 0.01423

Sn2 moved by 0.00144 0.00367 -0.01447; energy -45360.812322
O1 -0.01578 0.00514 -0.01388
O2 -0.00149 0.00148 0.00635
O3 -0.00018 -0.00172 0.00440
O4 -0.00300 -0.00041 0.00526
O5 0.00162 0.00512 -0.00567
O6 0.00937 0.00786 -0.01855
O7 -0.00312 -0.00916 0.00058
O8 -0.00183 -0.00077 0.00732
O9 0.00625 -0.01246 0.02061
O10 -0.02219 0.00405 -0.04923
O11 0.00122 -0.00066 0.00267
O12 0.00378 -0.01836 -0.00898
O13 -0.00523 0.00321 -0.00365
O14 0.00055 -0.00172 0.00568
O15 -0.00253 0.00490 -0.01184
O16 -0.00040 0.00270 0.00043
O17 0.00126 -0.00708 -0.01378
O18 -0.00119 0.00347 0.00791
O19 0.00043 -0.00114 0.00520
O20 -0.01528 -0.01338 0.01607
O21 0.00522 -0.00905 0.00056
O22 -0.00154 0.00035 0.00321
O23 -0.00158 -0.00789 -0.01769
O24 0.00474 -0.02857 -0.00375
O25 -0.00056 -0.00319 -0.00272
O26 -0.00290 0.00078 0.00672
O27 0.00723 -0.00341 0.01306
O28 -0.00073 -0.00303 0.00582
S1 0.00379 0.00317 -0.01662
S2 0.02181 0.01232 0.03383
S3 0.01014 -0.01422 -0.00467
S4 0.02664 0.07802 -0.05578
S5 -0.00892 0.03603 0.02105
S6 -0.00046 -0.00010 -0.01031
S7 -0.00795 0.00949 -0.02221
Ti1 -0.00568 0.01420 0.01780
Ti2 0.00249 0.00614 -0.00809
Sn1 -0.00033 0.01030 -0.01961
Sn2 -0.00496 -0.07031 0.11668
Sn3 0.00130 -0.00207 -0.01418

Sn3 moved by 0.01500 0.00002 0.00000; energy -45360.810928
O1 -0.00180 0.00141 0.00025
O2 0.00274 0.00185 0.00755
O3 -0.01767 0.00957 -0.00752
O4 -0.00419 0.04565 0.00848
O5 0.00097 -0.00167 -0.00240
O6 0.00052 0.00128 0.00008
O7 -0.00026 -0.00160 0.00154
O8 -0.01591 0.01092 0.00641
O9 -0.00085 -0.00036 -0.00046
O10 0.00008 0.00093 -0.00169
O11 -0.00582 0.04467 -0.00589
O12 0.00086 -0.00205 -0.00028
O13 -0.00030 -0.00273 0.00131
O14 0.04967 -0.04718 -0.03014
O15 -0.00029 -0.00112 0.00088
O16 -0.00092 0.00060 0.00097
O17 -0.00007 -0.00047 0.00037
O18 -0.01983 -0.00005 -0.01142
O19 -0.01664 0.00227 0.00678
O20 0.00011 0.00053 0.00018
O21 -0.00026 -0.00173 0.00139
O22 0.05545 -0.04579 0.03199
O23 -0.00011 0.00028 0.00054
O24 -0.00005 0.00062 -0.00076
O25 -0.00072 0.00031 -0.00469
O26 0.00486 -0.00181 -0.01250
O27 0.00021 0.00094 0.00084
O28 -0.00095 -0.00003 0.00094
S1 0.13789 -0.01532 0.02609
S2 0.00134 0.00100 -0.00110
S3 0.00450 0.00239 -0.00967
S4 0.00128 -0.00158 0.00128
S5 -0.00052 0.00296 -0.00134
S6 0.13392 -0.01818 -0.02220
S7 0.00067 -0.00199 -0.00119
Ti1 0.00279 0.00214 0.00371
Ti2 0.01099 0.00426 -0.01545
Sn1 -0.00383 -0.00212 0.00071
Sn2 -0.00027 -0.00208 0.00070
Sn3 -0.31759 0.01332 0.02573

Sn3 moved by -0.01500 -0.00002 0.00000; energy -45360.810901
O1 -0.00139 0.00085 -0.00036
O2 -0.00259 -0.00150 -0.00933
O3 0.01761 -0.01025 0.00563
O4 0.00325 -0.04325 -0.00803
O5 -0.00023 -0.00038 -0.00001
O6 0.00017 0.00055 -0.00061
O7 -0.00070 -0.00067 0.00035
O8 0.01510 -0.01119 -0.00453
O9 -0.00015 0.00030 -0.00037
O10 0.00075 0.00126 -0.00234
O11 0.00367 -0.04849 0.00387
O12 0.00034 -0.00101 -0.00004
O13 -0.00174 0.00183 -0.00295
O14 -0.05898 0.05302 0.03160
O15 -0.00013 -0.00086 0.00015
O16 -0.00039 -0.00017 -0.00184
O17 -0.00007 -0.00186 -0.00131
O18 0.01711 0.00407 0.01332
O19 0.01642 -0.00120 -0.00860
O20 0.00137 -0.00148 -0.00094
O21 -0.00065 0.00015 -0.00117
O22 -0.04899 0.03817 -0.03301
O23 -0.00013 0.00064 -0.00053
O24 0.00108 -0.00022 -0.00117
O25 -0.00098 -0.00230 -0.00010
O26 -0.00692 0.00330 0.01685
O27 0.00001 0.00080 0.00099
O28 -0.00095 -0.00018 0.00113
S1 -0.13321 0.01740 -0.02746
S2 0.00090 0.00229 0.00196
S3 -0.00182 -0.00065 0.01297
S4 -0.00341 0.00037 0.00277
S5 0.00115 0.00089 0.00010
S6 -0.13140 0.01898 0.02536
S7 0.00137 -0.00129 -0.00121
Ti1 -0.00014 0.00000 -0.00017
Ti2 -0.00969 -0.00379 0.01291
Sn1 0.00522 0.00323 0.00086
Sn2 -0.00037 -0.00155 0.00171
Sn3 0.31953 -0.01582 -0.02645

Sn3 moved by -0.00135 0.01494 0.00000; energy -45360.810087
O1 -0.00128 0.00033 -0.00077
O2 0.00346 0.00944 -0.00183
O3 -0.01013 -0.02714 0.01097
O4 0.04365 0.09916 0.01536
O5 -0.00202 0.00339 0.00188
O6 -0.00042 -0.00045 -0.00063
O7 -0.00155 0.00223 0.00410
O8 -0.01493 -0.03130 -0.00554
O9 0.00181 -0.00570 -0.00105
O10 -0.00083 -0.00117 -0.00366
O11 0.04223 0.09742 -0.01020
O12 -0.00043 -0.00027 0.00272
O13 -0.00177 0.00285 -0.00318
O14 -0.08829 0.06801 0.02160
O15 -0.00038 -0.00222 0.00149
O16 0.00351 0.00495 0.00414
O17 -0.00112 0.00074 -0.00137
O18 0.00197 0.02294 0.04883
O19 -0.01211 0.01540 -0.04202
O20 -0.00088 -0.00473 0.00228
O21 -0.00095 0.00195 -0.00065
O22 -0.07469 0.05453 -0.01946
O23 0.00064 0.00145 0.00456
O24 0.00222 -0.00562 -0.00321
O25 0.00058 -0.00699 0.00281
O26 -0.00221 0.02726 0.01378
O27 0.00213 -0.00328 0.00211
O28 0.00024 -0.00132 0.00212
S1 0.03206 0.05199 -0.08550
S2 0.00100 0.00451 0.00202
S3 -0.00357 -0.00749 -0.00441
S4 0.00124 0.00852 0.00937
S5 0.00198 -0.00048 -0.00841
S6 0.03280 0.05472 0.07545
S7 -0.00119 0.00602 -0.00350
Ti1 -0.00173 0.00251 -0.01113
Ti2 -0.00135 -0.04677 -0.00171
Sn1 0.00510 0.03125 -0.00682
Sn2 0.00002 -0.00097 0.00265
Sn3 0.04520 -0.42567 -0.01317

Sn3 moved by 0.00135 -0.01494 0.00000; energy -45360.810121
O1 -0.00190 0.00192 0.00064
O2 -0.00319 -0.00910 0.00023
O3 0.01001 0.02668 -0.01282
O4 -0.04019 -0.09211 -0.01511
O5 0.00276 -0.00541 -0.00425
O6 0.00110 0.00226 0.00008
O7 0.00063 -0.00445 -0.00225
O8 0.01422 0.03078 0.00743
O9 -0.00284 0.00563 0.00014
O10 0.00168 0.00339 -0.00043
O11 -0.04907 -0.10639 0.00781
O12 0.00163 -0.00276 -0.00304
O13 -0.00023 -0.00381 0.00156
O14 0.07992 -0.06518 -0.02042
O15 -0.00003 0.00025 -0.00051
O16 -0.00482 -0.00462 -0.00496
O17 0.00100 -0.00313 0.00034
O18 -0.00490 -0.01876 -0.04686
O19 0.01204 -0.01451 0.04025
O20 0.00240 0.00379 -0.00311
O21 -0.00004 -0.00347 0.00081
O22 0.07937 -0.05901 0.01802
O23 -0.00091 -0.00054 -0.00461
O24 -0.00118 0.00598 0.00123
O25 -0.00238 0.00495 -0.00777
O26 0.00032 -0.02555 -0.00932
O27 -0.00191 0.00503 -0.00025
O28 -0.00216 0.00111 -0.00002
S1 -0.02662 -0.05106 0.08407
S2 0.00121 -0.00119 -0.00106
S3 0.00611 0.00934 0.00757
S4 -0.00342 -0.00974 -0.00517
S5 -0.00129 0.00423 0.00723
S6 -0.03124 -0.05264 -0.07229
S7 0.00327 -0.00931 0.00107
Ti1 0.00446 -0.00022 0.01481
Ti2 0.00289 0.04724 -0.00054
Sn1 -0.00367 -0.03016 0.00844
Sn2 -0.00065 -0.00268 -0.00023
Sn3 -0.04233 0.42321 0.01329

Sn3 moved by -0.00144 -0.00367 0.01447; energy -45360.809938
O1 0.00309 -0.00391 -0.00623
O2 0.01723 0.00874 0.12935
O3 0.00551 0.00745 0.00352
O4 -0.01390 -0.02943 0.01281
O5 0.01380 -0.01123 -0.02915
O6 -0.00198 -0.00460 -0.00768
O7 0.01315 0.00890 -0.01574
O8 0.00267 0.00242 0.00873
O9 0.00028 0.00164 0.00338
O10 0.00020 0.00149 -0.00523
O11 -0.00741 -0.02782 0.01844
O12 -0.00164 0.00565 -0.00679
O13 -0.01469 0.01870 -0.02520
O14 0.00506 -0.00384 0.01994
O15 0.00441 0.00957 -0.01577
O16 0.02373 0.02306 -0.01806
O17 0.00471 -0.01754 -0.02697
O18 0.00579 0.01504 0.01498
O19 0.00964 -0.01909 0.03173
O20 0.00050 -0.00104 0.00182
O21 -0.01380 0.01020 -0.02090
O22 0.02057 -0.01523 0.02070
O23 -0.00563 0.00035 -0.02863
O24 -0.00125 0.00711 -0.00053
O25 -0.00138 0.00917 -0.00063
O26 0.02017 0.00477 0.15422
O27 -0.00135 0.00065 -0.00153
O28 -0.00084 0.00028 -0.00088
S1 -0.02386 -0.03453 -0.02294
S2 -0.00857 0.00533 0.03663
S3 -0.03802 -0.03282 0.11729
S4 -0.00268 -0.00349 -0.00472
S5 0.01169 -0.01661 0.04215
S6 -0.01690 0.01244 -0.05532
S7 0.00187 -0.00369 -0.00026
Ti1 0.00440 -0.02792 0.03066
Ti2 -0.06271 0.01114 0.07780
Sn1 -0.00039 -0.00871 -0.01106
Sn2 -0.00280 0.00604 0.01693
Sn3 0.05141 0.09132 -0.43687

Sn3 moved by 0.00144 0.00367 -0.01447; energy -45360.809926
O1 -0.00628 0.00619 0.00612
O2 -0.01683 -0.00820 -0.11483
O3 -0.00569 -0.00790 -0.00550
O4 0.01235 0.02968 -0.01180
O5 -0.01305 0.00918 0.02661
O6 0.00268 0.00643 0.00715
O7 -0.01408 -0.01114 0.01756
O8 -0.00334 -0.00300 -0.00691
O9 -0.00123 -0.00169 -0.00410
O10 0.00061 0.00065 0.00127
O11 0.00616 0.02670 -0.02063
O12 0.00285 -0.00875 0.00643
O13 0.01259 -0.01954 0.02344
O14 -0.00689 0.00313 -0.01925
O15 -0.00483 -0.01151 0.01679
O16 -0.02468 -0.02238 0.01700
O17 -0.00485 0.01527 0.02603
O18 -0.00879 -0.01111 -0.01362
O19 -0.00997 0.02024 -0.03409
O20 0.00093 0.00009 -0.00248
O21 0.01283 -0.01176 0.02114
O22 -0.02127 0.01343 -0.02293
O23 0.00539 0.00057 0.02852
O24 0.00224 -0.00661 -0.00134
O25 -0.00035 -0.01102 -0.00406
O26 -0.02035 -0.00507 -0.16798
O27 0.00159 0.00109 0.00333
O28 -0.00105 -0.00049 0.00292
S1 0.02942 0.03511 0.02260
S2 0.01081 -0.00211 -0.03578
S3 0.04042 0.03447 -0.11235
S4 0.00060 0.00223 0.00852
S5 -0.01110 0.02049 -0.04331
S6 0.01853 -0.00984 0.05940
S7 0.00017 0.00043 -0.00207
Ti1 -0.00174 0.02978 -0.02707
Ti2 0.06514 -0.01087 -0.08087
Sn1 0.00179 0.00979 0.01237
Sn2 0.00215 -0.00965 -0.01448
Sn3 -0.05288 -0.09229 0.43830
```

The force constants are Φ(iα, jβ) = −ΔF(jβ)/Δu(iα), with the forces at rest taken off. In the first cell the force on O1 changes by -0.63734 eV/Å along its shift, so its spring that way is 0.63734/0.015 = 42.489 eV/Å² from this one sense. The two senses are averaged, and symmetry supplies the other atoms.

An exact Φ is symmetric, and each row sums to zero over the atoms, since moving the whole crystal costs nothing. The raw one is asymmetric by 0.0032 eV/Å² in root mean square and 0.054 at most, and its sums miss zero by up to 0.00094. Both faults were taken out. That repair, weighted by the masses and applied to a mode's eigenvector, measures the mode's noise, which is taken as no less than the root-mean-square asymmetry divided by the mode's mean mass, weighted by the squared displacements. For the lowest mode its size is 0.00032 eV/Å²/amu, which is worth 521.47 × √0.00032 = 9.3 cm⁻¹. A mode whose frequency is under its own noise can't be told from zero.

Each site's own block of Φ gives the springs that hold it when all other atoms stand still, and the frequencies at which it would rattle alone:

| Site | Atoms | Principal springs (eV/Å²) | Lone frequencies (cm⁻¹) |
| --- | --- | --- | --- |
| O1 | 1 | 6.76 10.69 50.22 | 339 426 924 |
| O2 | 1 | 5.83 9.40 48.36 | 315 400 907 |
| O3 | 1 | 6.57 7.70 67.90 | 334 362 1074 |
| O4 | 1 | 7.20 14.88 42.49 | 350 503 850 |
| O5 | 1 | 6.70 6.86 61.45 | 338 342 1022 |
| O6 | 1 | 6.65 8.69 50.77 | 336 384 929 |
| O7 | 1 | 7.59 10.74 49.43 | 359 427 917 |
| O8 | 1 | 6.76 7.91 60.48 | 339 367 1014 |
| O9 | 1 | 6.58 10.38 49.81 | 334 420 920 |
| O10 | 1 | 6.81 10.31 51.05 | 340 419 931 |
| O11 | 1 | 7.60 14.99 43.41 | 359 505 859 |
| O12 | 1 | 7.20 7.50 59.86 | 350 357 1009 |
| O13 | 1 | 6.96 12.38 43.66 | 344 459 861 |
| O14 | 1 | 6.48 11.13 46.65 | 332 435 890 |
| O15 | 1 | 6.99 9.83 49.24 | 345 409 915 |
| O16 | 1 | 7.07 10.67 44.31 | 347 426 868 |
| O17 | 1 | 7.77 13.01 46.61 | 363 470 890 |
| O18 | 1 | 6.88 11.52 53.73 | 342 442 956 |
| O19 | 1 | 7.09 10.94 53.82 | 347 431 956 |
| O20 | 1 | 7.26 11.39 49.61 | 351 440 918 |
| O21 | 1 | 7.89 12.51 40.81 | 366 461 833 |
| O22 | 1 | 6.67 12.28 47.92 | 337 457 902 |
| O23 | 1 | 6.91 9.15 55.21 | 343 394 969 |
| O24 | 1 | 7.81 12.31 46.07 | 364 457 885 |
| O25 | 1 | 3.32 6.71 35.81 | 237 338 780 |
| O26 | 1 | 5.05 10.58 35.41 | 293 424 776 |
| O27 | 1 | 1.31 5.35 59.15 | 149 301 1003 |
| O28 | 1 | 0.97 5.20 61.20 | 129 297 1020 |
| S1 | 1 | 58.41 68.23 101.65 | 704 761 929 |
| S2 | 1 | 67.68 75.37 77.24 | 758 800 809 |
| S3 | 1 | 61.92 62.99 91.66 | 725 731 882 |
| S4 | 1 | 67.07 74.46 81.90 | 754 795 833 |
| S5 | 1 | 56.47 75.82 91.01 | 692 802 879 |
| S6 | 1 | 60.75 72.79 93.77 | 718 786 892 |
| S7 | 1 | 2.29 46.33 85.37 | 139 627 851 |
| Ti1 | 1 | 12.51 19.88 41.84 | 267 336 488 |
| Ti2 | 1 | 19.41 21.79 39.38 | 332 352 473 |
| Sn1 | 1 | 5.60 6.97 12.71 | 113 126 171 |
| Sn2 | 1 | 3.70 5.67 10.55 | 92 114 155 |
| Sn3 | 1 | 20.81 28.09 30.90 | 218 254 266 |

#### The modes

Dividing Φ by the square roots of the two masses gives the dynamical matrix, whose eigenvalues are the squared frequencies. Three are the crystal's rigid translations, which leaves 117 optical modes. The matrix was first split by the point group's representations, so that each mode has a label however close two frequencies lie. By symmetry the optical modes are 117A, allowed in both Raman and infrared spectra.

For the highest mode the eigenvalue is 6.6291 eV/Å²/amu, and 521.47 × √6.6291 = 1342.6 cm⁻¹. These are transverse frequencies, without the field of a long polar wave. The number of atoms that take part is the inverse of the sum of the squares of their shares of the kinetic energy.

| Mode | cm⁻¹ | THz | Symmetry | Allowed in | Atoms taking part | Kinetic energy and motion |
| --- | --- | --- | --- | --- | --- | --- |
| 1 | 32.7 | 0.98 | A | Raman and infrared | 6.8 | Sn 48%, O 41% |
| 2 | 42.9 | 1.29 | A | Raman and infrared | 5.6 | Sn 49%, O 40% |
| 3 | 47.7 | 1.43 | A | Raman and infrared | 15.7 | O 59%, Sn 27% |
| 4 | 51.1 | 1.53 | A | Raman and infrared | 7.0 | O 62%, Sn 22%, S 16% |
| 5 | 56.3 | 1.69 | A | Raman and infrared | 12.1 | O 45%, Sn 27%, S 24% |
| 6 | 63.1 | 1.89 | A | Raman and infrared | 9.7 | O 46%, S 31%, Sn 17% |
| 7 | 67.3 | 2.02 | A | Raman and infrared | 11.2 | O 51%, S 26%, Sn 20% |
| 8 | 72.8 | 2.18 | A | Raman and infrared | 9.9 | O 57%, S 24%, Sn 16% |
| 9 | 73.5 | 2.20 | A | Raman and infrared | 11.4 | O 49%, S 30% |
| 10 | 77.8 | 2.33 | A | Raman and infrared | 13.0 | O 57%, Sn 20%, S 19% |
| 11 | 81.3 | 2.44 | A | Raman and infrared | 13.2 | O 41%, Sn 37%, S 17% |
| 12 | 89.8 | 2.69 | A | Raman and infrared | 18.6 | O 50%, Sn 21%, S 17% |
| 13 | 97.5 | 2.92 | A | Raman and infrared | 7.1 | Sn 53%, O 34% |
| 14 | 101.5 | 3.04 | A | Raman and infrared | 23.9 | O 60%, Sn 17%, S 16% |
| 15 | 105.2 | 3.15 | A | Raman and infrared | 17.8 | O 66%, Sn 24% |
| 16 | 115.4 | 3.46 | A | Raman and infrared | 14.0 | O 62%, Sn 20% |
| 17 | 119.4 | 3.58 | A | Raman and infrared | 9.8 | O 70% |
| 18 | 121.3 | 3.64 | A | Raman and infrared | 14.7 | O 67%, Sn 28% |
| 19 | 128.6 | 3.86 | A | Raman and infrared | 5.0 | O 81%; turns SO₂ groups |
| 20 | 136.0 | 4.08 | A | Raman and infrared | 15.6 | O 77% |
| 21 | 140.0 | 4.20 | A | Raman and infrared | 14.0 | O 73% |
| 22 | 144.3 | 4.33 | A | Raman and infrared | 7.7 | O 53%, Sn 33% |
| 23 | 149.6 | 4.49 | A | Raman and infrared | 15.2 | O 78% |
| 24 | 153.9 | 4.61 | A | Raman and infrared | 17.3 | O 82% |
| 25 | 154.8 | 4.64 | A | Raman and infrared | 19.7 | O 75% |
| 26 | 158.8 | 4.76 | A | Raman and infrared | 20.1 | O 68%, Sn 15% |
| 27 | 163.7 | 4.91 | A | Raman and infrared | 13.5 | O 81% |
| 28 | 167.9 | 5.03 | A | Raman and infrared | 21.4 | O 73%, S 16% |
| 29 | 173.4 | 5.20 | A | Raman and infrared | 24.7 | O 66%, S 20% |
| 30 | 177.2 | 5.31 | A | Raman and infrared | 17.4 | O 68%, Sn 15% |
| 31 | 186.4 | 5.59 | A | Raman and infrared | 26.3 | O 75% |
| 32 | 190.1 | 5.70 | A | Raman and infrared | 24.6 | O 75% |
| 33 | 191.8 | 5.75 | A | Raman and infrared | 6.9 | O 68%, S 28%; turns SO₂ groups |
| 34 | 200.5 | 6.01 | A | Raman and infrared | 17.2 | O 76% |
| 35 | 204.4 | 6.13 | A | Raman and infrared | 23.6 | O 75% |
| 36 | 208.9 | 6.26 | A | Raman and infrared | 18.6 | O 73% |
| 37 | 216.3 | 6.48 | A | Raman and infrared | 22.6 | O 74% |
| 38 | 221.6 | 6.64 | A | Raman and infrared | 20.3 | O 81% |
| 39 | 225.9 | 6.77 | A | Raman and infrared | 20.1 | O 73% |
| 40 | 235.8 | 7.07 | A | Raman and infrared | 17.4 | O 72% |
| 41 | 238.9 | 7.16 | A | Raman and infrared | 16.0 | O 82% |
| 42 | 247.6 | 7.42 | A | Raman and infrared | 17.9 | O 86%; turns SO₄ groups |
| 43 | 251.0 | 7.53 | A | Raman and infrared | 22.7 | O 72% |
| 44 | 257.6 | 7.72 | A | Raman and infrared | 16.1 | O 67% |
| 45 | 258.7 | 7.75 | A | Raman and infrared | 15.0 | O 72% |
| 46 | 266.1 | 7.98 | A | Raman and infrared | 8.7 | O 80% |
| 47 | 271.3 | 8.13 | A | Raman and infrared | 13.6 | O 71%, Ti 15% |
| 48 | 290.3 | 8.70 | A | Raman and infrared | 12.7 | O 75%, Ti 15% |
| 49 | 293.3 | 8.79 | A | Raman and infrared | 12.0 | O 69% |
| 50 | 297.6 | 8.92 | A | Raman and infrared | 17.5 | O 68% |
| 51 | 300.4 | 9.01 | A | Raman and infrared | 20.0 | O 73% |
| 52 | 305.1 | 9.15 | A | Raman and infrared | 8.6 | O 83% |
| 53 | 327.1 | 9.81 | A | Raman and infrared | 12.8 | O 57%, Ti 22% |
| 54 | 337.9 | 10.13 | A | Raman and infrared | 6.4 | O 43%, Ti 37% |
| 55 | 362.9 | 10.88 | A | Raman and infrared | 7.3 | O 57%, Ti 32% |
| 56 | 381.6 | 11.44 | A | Raman and infrared | 5.2 | O 47%, Ti 42% |
| 57 | 389.4 | 11.67 | A | Raman and infrared | 3.9 | O 61%, Ti 28% |
| 58 | 409.6 | 12.28 | A | Raman and infrared | 4.9 | O 97%; bends SO₄ groups |
| 59 | 420.8 | 12.62 | A | Raman and infrared | 6.6 | O 97%; bends SO₄ groups |
| 60 | 426.0 | 12.77 | A | Raman and infrared | 8.1 | O 94%; bends SO₄ groups |
| 61 | 438.4 | 13.14 | A | Raman and infrared | 9.3 | O 90%; bends SO₄ groups |
| 62 | 447.9 | 13.43 | A | Raman and infrared | 11.5 | O 96%; bends SO₄ groups |
| 63 | 454.7 | 13.63 | A | Raman and infrared | 9.1 | O 97%; bends SO₄ groups |
| 64 | 461.3 | 13.83 | A | Raman and infrared | 6.6 | O 90%; bends SO₄ groups |
| 65 | 471.8 | 14.14 | A | Raman and infrared | 5.1 | O 94%; bends SO₄ groups |
| 66 | 476.4 | 14.28 | A | Raman and infrared | 7.8 | O 96%; bends SO₄ groups |
| 67 | 483.0 | 14.48 | A | Raman and infrared | 7.5 | O 96%; bends SO₄ groups |
| 68 | 485.2 | 14.55 | A | Raman and infrared | 8.6 | O 96%; bends SO₄ groups |
| 69 | 496.1 | 14.87 | A | Raman and infrared | 7.7 | O 76%, Ti 16% |
| 70 | 508.9 | 15.26 | A | Raman and infrared | 4.5 | O 93%; bends SO₄ groups |
| 71 | 527.5 | 15.82 | A | Raman and infrared | 3.1 | O 71%, S 28%; bends SO₂ groups |
| 72 | 556.8 | 16.69 | A | Raman and infrared | 5.3 | O 74%, S 24%; bends SO₄ groups |
| 73 | 573.7 | 17.20 | A | Raman and infrared | 5.4 | O 75%, S 25%; bends SO₄ groups |
| 74 | 578.1 | 17.33 | A | Raman and infrared | 5.4 | O 77%, S 22%; bends SO₄ groups |
| 75 | 588.2 | 17.63 | A | Raman and infrared | 7.8 | O 75%, S 24%; bends SO₄ groups |
| 76 | 592.2 | 17.75 | A | Raman and infrared | 12.0 | O 76%, S 24%; bends SO₄ groups |
| 77 | 596.7 | 17.89 | A | Raman and infrared | 6.1 | O 76%, S 24%; bends SO₄ groups |
| 78 | 602.1 | 18.05 | A | Raman and infrared | 9.1 | O 70%, S 29%; bends SO₄ groups |
| 79 | 603.5 | 18.09 | A | Raman and infrared | 9.4 | O 73%, S 25%; bends SO₄ groups |
| 80 | 612.9 | 18.37 | A | Raman and infrared | 9.5 | O 75%, S 23%; bends SO₄ groups |
| 81 | 618.8 | 18.55 | A | Raman and infrared | 5.3 | O 66%, S 31%; bends SO₄ groups |
| 82 | 631.1 | 18.92 | A | Raman and infrared | 4.7 | O 75%, S 24%; bends SO₄ groups |
| 83 | 634.7 | 19.03 | A | Raman and infrared | 16.6 | O 74%, S 24%; bends SO₄ groups |
| 84 | 639.5 | 19.17 | A | Raman and infrared | 9.1 | O 76%, S 22%; bends SO₄ groups |
| 85 | 642.5 | 19.26 | A | Raman and infrared | 12.7 | O 76%, S 21%; bends SO₄ groups |
| 86 | 652.6 | 19.56 | A | Raman and infrared | 7.0 | O 74%, S 23%; bends SO₄ groups |
| 87 | 654.7 | 19.63 | A | Raman and infrared | 8.7 | O 74%, S 25%; bends SO₄ groups |
| 88 | 663.7 | 19.90 | A | Raman and infrared | 14.3 | O 70%, S 25%; bends SO₄ groups |
| 89 | 669.4 | 20.07 | A | Raman and infrared | 12.3 | O 69%, S 25%; bends SO₄ groups |
| 90 | 810.8 | 24.31 | A | Raman and infrared | 2.3 | O 82%, Ti 15%; stretches Ti–O |
| 91 | 845.7 | 25.35 | A | Raman and infrared | 2.7 | O 77%, Ti 19%; stretches Ti–O |
| 92 | 917.6 | 27.51 | A | Raman and infrared | 2.2 | O 68%, S 31%; stretches S–O out of phase |
| 93 | 952.6 | 28.56 | A | Raman and infrared | 4.0 | O 60%, S 40%; stretches S–O out of phase |
| 94 | 968.8 | 29.04 | A | Raman and infrared | 8.4 | O 66%, S 33%; stretches S–O out of phase |
| 95 | 982.1 | 29.44 | A | Raman and infrared | 3.6 | O 66%, S 33%; stretches S–O out of phase |
| 96 | 994.3 | 29.81 | A | Raman and infrared | 7.6 | O 86%; stretches S–O |
| 97 | 996.7 | 29.88 | A | Raman and infrared | 3.8 | O 63%, S 37%; stretches S–O out of phase |
| 98 | 1009.7 | 30.27 | A | Raman and infrared | 5.8 | O 89%; stretches S–O |
| 99 | 1011.2 | 30.31 | A | Raman and infrared | 9.2 | O 84%, S 15%; stretches S–O |
| 100 | 1015.5 | 30.44 | A | Raman and infrared | 4.7 | O 85%; stretches S–O |
| 101 | 1033.9 | 30.99 | A | Raman and infrared | 7.3 | O 86%; stretches S–O |
| 102 | 1037.7 | 31.11 | A | Raman and infrared | 13.0 | O 84%, S 16%; stretches S–O |
| 103 | 1049.9 | 31.48 | A | Raman and infrared | 7.2 | O 81%, S 19%; stretches S–O |
| 104 | 1064.4 | 31.91 | A | Raman and infrared | 11.7 | O 75%, S 24%; stretches S–O |
| 105 | 1081.9 | 32.44 | A | Raman and infrared | 6.2 | O 65%, S 34%; stretches S–O out of phase |
| 106 | 1100.3 | 32.99 | A | Raman and infrared | 8.3 | O 59%, S 40%; stretches S–O out of phase |
| 107 | 1113.0 | 33.37 | A | Raman and infrared | 6.9 | O 58%, S 42%; stretches S–O out of phase |
| 108 | 1121.1 | 33.61 | A | Raman and infrared | 4.3 | O 56%, S 44%; stretches S–O out of phase |
| 109 | 1149.3 | 34.45 | A | Raman and infrared | 6.5 | O 69%, S 31%; stretches S–O |
| 110 | 1156.7 | 34.68 | A | Raman and infrared | 21.2 | O 64%, S 36%; stretches S–O out of phase |
| 111 | 1166.4 | 34.97 | A | Raman and infrared | 9.3 | O 62%, S 38%; stretches S–O |
| 112 | 1196.6 | 35.87 | A | Raman and infrared | 12.1 | O 62%, S 37%; stretches S–O out of phase |
| 113 | 1247.7 | 37.40 | A | Raman and infrared | 5.2 | O 57%, S 43%; stretches S–O out of phase |
| 114 | 1260.7 | 37.79 | A | Raman and infrared | 4.2 | O 57%, S 43%; stretches S–O out of phase |
| 115 | 1281.8 | 38.43 | A | Raman and infrared | 5.4 | O 57%, S 43%; stretches S–O out of phase |
| 116 | 1310.4 | 39.29 | A | Raman and infrared | 3.1 | O 58%, S 42%; stretches S–O out of phase |
| 117 | 1342.6 | 40.25 | A | Raman and infrared | 2.6 | O 57%, S 43%; stretches S–O out of phase |

The eigenvectors of the lowest and highest modes follow, weighted by mass and of unit length, with one partner of any degenerate set:

| Atom | 33 cm⁻¹ (A) | 43 cm⁻¹ (A) | 48 cm⁻¹ (A) | 1310 cm⁻¹ (A) | 1343 cm⁻¹ (A) |
| --- | --- | --- | --- | --- | --- |
| O1 | -0.003 -0.003 0.039 | 0.115 0.085 0.013 | 0.010 0.056 0.069 | 0.012 -0.012 0.001 | 0.010 -0.007 -0.002 |
| O2 | -0.077 0.061 -0.017 | -0.053 0.029 -0.039 | 0.047 -0.086 -0.045 | -0.005 0.000 0.013 | -0.011 -0.009 0.031 |
| O3 | -0.138 0.115 -0.182 | -0.075 -0.017 0.005 | 0.040 -0.081 0.193 | 0.005 0.026 -0.004 | 0.155 0.676 -0.035 |
| O4 | -0.012 0.070 -0.031 | -0.099 -0.013 -0.037 | -0.045 -0.082 0.022 | 0.005 0.002 -0.004 | 0.067 0.042 -0.026 |
| O5 | -0.023 -0.060 0.052 | -0.030 0.007 -0.020 | 0.023 0.054 -0.097 | -0.027 0.063 0.039 | -0.009 0.019 0.014 |
| O6 | 0.009 -0.063 0.066 | 0.167 0.000 -0.053 | 0.036 -0.011 0.060 | -0.015 -0.027 -0.009 | -0.009 -0.013 -0.008 |
| O7 | -0.027 0.005 -0.020 | -0.060 0.027 -0.024 | -0.012 0.092 -0.022 | 0.012 0.020 -0.009 | 0.023 0.027 -0.024 |
| O8 | -0.090 0.102 0.119 | -0.059 -0.024 -0.027 | 0.005 -0.086 -0.279 | 0.001 0.007 0.000 | -0.038 -0.172 0.007 |
| O9 | 0.183 -0.029 0.000 | -0.005 -0.073 0.043 | 0.088 0.077 0.029 | 0.006 -0.003 0.011 | -0.014 0.004 -0.034 |
| O10 | 0.052 0.000 0.026 | 0.044 0.015 0.093 | 0.024 0.096 0.046 | -0.008 -0.020 0.016 | 0.007 0.016 -0.014 |
| O11 | -0.015 0.073 -0.017 | -0.085 -0.015 0.003 | -0.041 -0.104 -0.067 | 0.000 0.002 0.000 | -0.019 -0.022 -0.004 |
| O12 | -0.016 0.000 -0.041 | -0.023 0.023 0.026 | 0.019 0.089 0.001 | -0.022 0.080 0.026 | -0.016 0.061 0.016 |
| O13 | -0.005 -0.050 -0.079 | -0.023 0.008 -0.053 | -0.043 -0.004 0.004 | -0.009 0.010 -0.003 | 0.004 -0.004 0.004 |
| O14 | 0.041 0.234 -0.024 | -0.105 -0.043 -0.030 | -0.084 -0.216 -0.018 | -0.006 0.005 -0.005 | -0.051 0.065 -0.044 |
| O15 | -0.003 -0.062 -0.036 | 0.056 0.031 -0.005 | 0.020 -0.004 -0.018 | -0.002 -0.019 0.013 | 0.002 0.004 -0.009 |
| O16 | -0.023 -0.019 -0.037 | -0.031 0.016 -0.031 | -0.033 0.035 -0.029 | 0.011 0.014 0.005 | -0.005 -0.006 0.003 |
| O17 | -0.019 0.018 -0.009 | 0.034 -0.024 -0.034 | -0.022 0.071 -0.012 | 0.006 -0.005 -0.012 | 0.011 -0.020 -0.036 |
| O18 | -0.003 -0.015 -0.011 | -0.088 0.008 -0.032 | -0.055 0.078 -0.020 | 0.000 0.001 -0.006 | 0.007 0.078 0.107 |
| O19 | -0.062 -0.005 -0.004 | -0.060 -0.005 -0.010 | 0.026 0.074 -0.069 | -0.001 0.005 -0.007 | 0.003 -0.041 0.062 |
| O20 | 0.119 -0.017 0.126 | 0.015 -0.024 0.020 | 0.059 0.052 0.066 | -0.008 -0.002 0.005 | 0.011 0.002 -0.010 |
| O21 | -0.023 -0.001 -0.035 | -0.049 -0.015 -0.026 | -0.006 0.070 -0.028 | -0.008 0.011 -0.003 | -0.025 0.014 -0.016 |
| O22 | 0.023 0.189 0.005 | -0.097 -0.036 -0.024 | -0.073 -0.195 -0.080 | -0.002 0.002 0.001 | 0.022 -0.034 -0.016 |
| O23 | -0.029 -0.020 -0.030 | -0.054 0.063 -0.014 | -0.024 0.105 -0.017 | 0.003 0.009 0.038 | -0.003 0.001 -0.018 |
| O24 | 0.049 -0.003 0.021 | 0.032 0.024 -0.020 | 0.060 0.085 0.031 | 0.002 -0.011 -0.003 | 0.002 -0.014 -0.011 |
| O25 | 0.053 -0.071 -0.063 | -0.003 -0.036 -0.020 | 0.011 0.007 0.003 | 0.000 -0.001 -0.001 | -0.010 -0.016 -0.025 |
| O26 | -0.042 0.057 -0.018 | -0.070 -0.027 -0.039 | -0.011 -0.004 -0.037 | 0.002 0.002 -0.003 | -0.001 -0.004 -0.003 |
| O27 | -0.002 0.034 -0.163 | 0.005 0.008 0.405 | 0.057 0.060 -0.278 | 0.365 -0.315 0.070 | -0.007 0.001 0.004 |
| O28 | 0.060 -0.092 0.163 | -0.106 0.172 -0.102 | 0.165 -0.102 0.229 | 0.408 -0.017 -0.392 | -0.028 -0.001 0.031 |
| S1 | -0.047 0.138 -0.092 | -0.128 -0.021 -0.030 | -0.045 -0.101 0.075 | -0.005 -0.022 0.013 | -0.132 -0.606 0.001 |
| S2 | -0.009 -0.034 0.017 | 0.151 0.037 -0.016 | 0.008 0.046 0.028 | -0.003 0.039 0.005 | -0.010 0.017 0.031 |
| S3 | -0.043 -0.025 -0.026 | -0.039 0.022 -0.048 | -0.006 0.016 -0.053 | 0.021 -0.059 -0.037 | 0.015 -0.004 -0.030 |
| S4 | 0.152 -0.021 0.071 | 0.029 -0.013 0.049 | 0.080 0.106 0.071 | 0.007 0.022 -0.017 | -0.003 -0.005 0.041 |
| S5 | -0.035 -0.007 -0.046 | -0.071 0.039 -0.014 | -0.007 0.122 -0.024 | 0.009 -0.082 -0.039 | 0.014 -0.069 0.018 |
| S6 | -0.056 0.127 0.049 | -0.107 -0.028 -0.023 | -0.025 -0.111 -0.185 | 0.001 -0.011 0.003 | 0.025 0.175 -0.031 |
| S7 | -0.082 0.022 0.047 | 0.100 0.011 0.130 | -0.052 0.025 0.016 | -0.547 0.234 0.225 | 0.023 -0.001 -0.026 |
| Ti1 | -0.002 -0.070 -0.069 | -0.002 0.026 -0.061 | 0.000 0.082 -0.011 | 0.000 0.000 -0.002 | 0.004 0.007 0.012 |
| Ti2 | -0.054 0.028 -0.024 | -0.097 -0.014 -0.046 | -0.018 0.121 -0.047 | 0.000 -0.006 0.003 | 0.001 0.005 0.017 |
| Sn1 | 0.378 -0.451 0.026 | 0.027 -0.201 0.016 | 0.154 -0.107 0.089 | 0.000 0.001 -0.001 | 0.001 0.003 0.007 |
| Sn2 | -0.138 -0.044 0.149 | 0.566 0.167 0.155 | -0.158 0.201 0.220 | 0.001 0.004 0.002 | 0.000 0.001 -0.001 |
| Sn3 | -0.133 0.254 -0.053 | -0.238 -0.058 -0.116 | -0.048 -0.322 -0.099 | 0.000 -0.001 0.000 | 0.001 0.005 -0.007 |

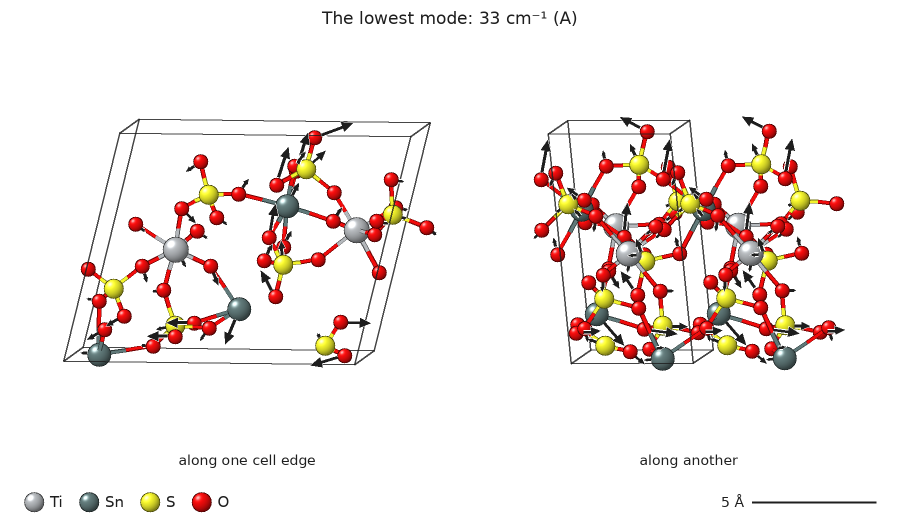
The lowest mode of ordering F1-2 (P1), at 33 cm⁻¹ (A). Its kinetic energy and motion: Sn 48%, O 41%. The arrows give the atoms' displacements, much enlarged and seen along two edges of the cell. Those under 15% of the largest are left out.

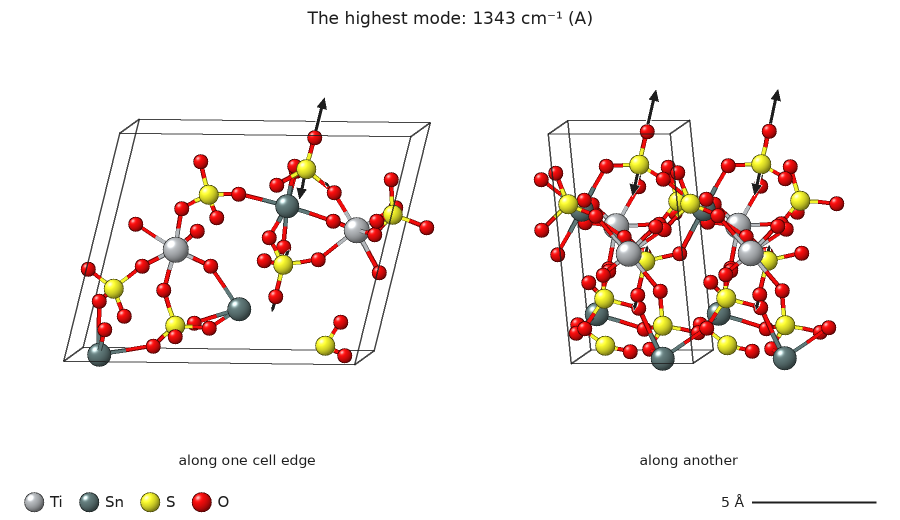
The highest mode of ordering F1-2 (P1), at 1343 cm⁻¹ (A). Its kinetic energy and motion: O 57%, S 43%; stretches S–O out of phase. The arrows give the atoms' displacements, much enlarged and seen along two edges of the cell. Those under 15% of the largest are left out.

#### Convergence and error bars

To test the settings, a mode was frozen in, by 0.03 Å for the atom that moves most, in both senses. The table has its normal coordinate Q in Å √amu, and the returned forces projected on it, in eV/(Å √amu). The frequency is 521.47 times the root of (F₋ − F₊)/2Q.

| Mode | k-mesh | Cutoff (eV) | Q | F₊ | F₋ | cm⁻¹ |
| --- | --- | --- | --- | --- | --- | --- |
| 48 cm⁻¹ (A) | 5×3×2 | 500 | 0.40037 | -0.003587 | 0.003443 | 48.86 |
| 48 cm⁻¹ (A) | 7×4×3 | 500 | 0.40037 | -0.003586 | 0.003443 | 48.86 |
| 48 cm⁻¹ (A) | 5×3×2 | 650 | 0.40037 | -0.003669 | 0.003414 | 49.05 |
| 1343 cm⁻¹ (A) | 5×3×2 | 500 | 0.17274 | -1.002210 | 1.314541 | 1350.40 |
| 1343 cm⁻¹ (A) | 7×4×3 | 500 | 0.17274 | -1.002206 | 1.314546 | 1350.40 |
| 1343 cm⁻¹ (A) | 5×3×2 | 650 | 0.17274 | -1.002356 | 1.312607 | 1349.88 |

So the mode at 48 cm⁻¹ (A) moves by 0.00 for the finer mesh, 0.19 for the higher cutoff, 1.12 for freezing the mode in place of single atoms and 1.22 for the noise in the force constants, which add in quadrature to ±1.7 cm⁻¹.

So the mode at 1343 cm⁻¹ (A) moves by 0.00 for the finer mesh, 0.52 for the higher cutoff, 7.77 for freezing the mode in place of single atoms and 0.24 for the noise in the force constants, which add in quadrature to ±7.8 cm⁻¹.

A frozen mode moves its atoms further than the force constants' step does, so in a stiff bond the change from freezing it is largely that longer step's anharmonicity, and overstates the error.

The error bars are numerical, and rounded up. They leave out the functional's own error, which is usually the larger, and all effects of temperature.

#### Against the learned potential

The search for structures calculated the same modes in its learned interatomic potential, which is neither PET-MAD nor PET-OMat, and returned the frequencies in the last column.

| Place | DFT (cm⁻¹) | Potential (cm⁻¹) |
| --- | --- | --- |
| 1 | 33 | 36 |
| 2 | 43 | 43 |
| 3 | 48 | 45 |
| 4 | 51 | 49 |
| 5 | 56 | 55 |
| 6 | 63 | 64 |
| 7 | 67 | 69 |
| 8 | 73 | 74 |
| 9 | 74 | 76 |
| 10 | 78 | 79 |
| 11 | 81 | 81 |
| 12 | 90 | 89 |
| 13 | 97 | 97 |
| 14 | 101 | 100 |
| 15 | 105 | 104 |
| 16 | 115 | 113 |
| 17 | 119 | 117 |
| 18 | 121 | 124 |
| 19 | 129 | 127 |
| 20 | 136 | 134 |
| 21 | 140 | 140 |
| 22 | 144 | 143 |
| 23 | 150 | 149 |
| 24 | 154 | 152 |
| 25 | 155 | 153 |
| 26 | 159 | 158 |
| 27 | 164 | 161 |
| 28 | 168 | 169 |
| 29 | 173 | 176 |
| 30 | 177 | 180 |
| 31 | 186 | 187 |
| 32 | 190 | 189 |
| 33 | 192 | 191 |
| 34 | 201 | 200 |
| 35 | 204 | 205 |
| 36 | 209 | 211 |
| 37 | 216 | 217 |
| 38 | 222 | 224 |
| 39 | 226 | 229 |
| 40 | 236 | 241 |
| 41 | 239 | 243 |
| 42 | 248 | 248 |
| 43 | 251 | 255 |
| 44 | 258 | 261 |
| 45 | 259 | 266 |
| 46 | 266 | 270 |
| 47 | 271 | 280 |
| 48 | 290 | 295 |
| 49 | 293 | 298 |
| 50 | 298 | 307 |
| 51 | 300 | 310 |
| 52 | 305 | 313 |
| 53 | 327 | 337 |
| 54 | 338 | 346 |
| 55 | 363 | 371 |
| 56 | 382 | 384 |
| 57 | 389 | 387 |
| 58 | 410 | 421 |
| 59 | 421 | 434 |
| 60 | 426 | 440 |
| 61 | 438 | 449 |
| 62 | 448 | 458 |
| 63 | 455 | 465 |
| 64 | 461 | 468 |
| 65 | 472 | 483 |
| 66 | 476 | 486 |
| 67 | 483 | 496 |
| 68 | 485 | 499 |
| 69 | 496 | 503 |
| 70 | 509 | 524 |
| 71 | 528 | 535 |
| 72 | 557 | 576 |
| 73 | 574 | 594 |
| 74 | 578 | 597 |
| 75 | 588 | 607 |
| 76 | 592 | 611 |
| 77 | 597 | 617 |
| 78 | 602 | 623 |
| 79 | 604 | 624 |
| 80 | 613 | 633 |
| 81 | 619 | 640 |
| 82 | 631 | 653 |
| 83 | 635 | 654 |
| 84 | 640 | 660 |
| 85 | 642 | 662 |
| 86 | 653 | 672 |
| 87 | 655 | 673 |
| 88 | 664 | 680 |
| 89 | 669 | 688 |
| 90 | 811 | 846 |
| 91 | 846 | 883 |
| 92 | 918 | 933 |
| 93 | 953 | 975 |
| 94 | 969 | 996 |
| 95 | 982 | 1005 |
| 96 | 994 | 1025 |
| 97 | 997 | 1031 |
| 98 | 1010 | 1039 |
| 99 | 1011 | 1044 |
| 100 | 1016 | 1054 |
| 101 | 1034 | 1069 |
| 102 | 1038 | 1072 |
| 103 | 1050 | 1085 |
| 104 | 1064 | 1096 |
| 105 | 1082 | 1110 |
| 106 | 1100 | 1116 |
| 107 | 1113 | 1129 |
| 108 | 1121 | 1136 |
| 109 | 1149 | 1169 |
| 110 | 1157 | 1190 |
| 111 | 1166 | 1191 |
| 112 | 1197 | 1231 |
| 113 | 1248 | 1284 |
| 114 | 1261 | 1296 |
| 115 | 1282 | 1317 |
| 116 | 1310 | 1337 |
| 117 | 1343 | 1363 |

Paired in order of frequency, the learned potential's 117 optical modes differ from DFT's by 17 cm⁻¹ in root mean square, and by 38 at most. Above 100 cm⁻¹ the potential is 2.3% higher at the median. Its lowest is 36 cm⁻¹ and its highest 1363. Each method is on its own relaxed cell.

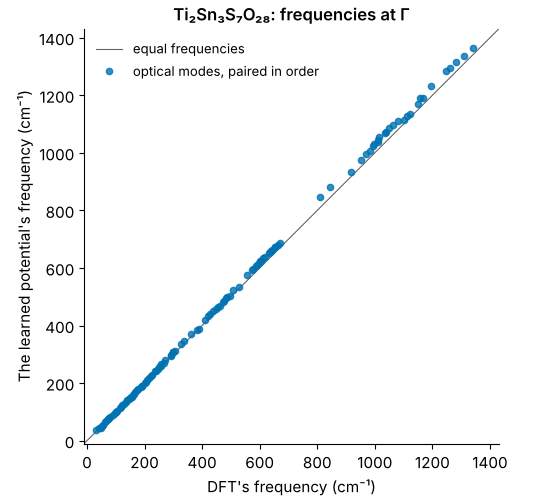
The optical frequencies at Γ of ordering F1-2 (P1), in the learned potential against DFT, paired in order of frequency and not by symmetry. An imaginary frequency is drawn as negative.

```
Our DFT code, r²SCAN+rVV10, a relaxation of the cell and the atoms: 40 atoms (P1 at rest), 5×3×2 k-points, 500 eV, 10 s on one NVIDIA H100 GPU
Our DFT code, r²SCAN+rVV10, the forces and stress at rest: 40 atoms (P1 at rest), 5×3×2 k-points, 500 eV, 4 s on one NVIDIA H100 GPU
Our DFT code, r²SCAN+rVV10, the forces of a displaced cell: 40 atoms (P1 at rest), 5×3×2 k-points, 500 eV, 4 s (median of 240 runs) on one NVIDIA H100 GPU
Our DFT code, r²SCAN+rVV10, the forces of a frozen mode: 40 atoms (P1 at rest), 5×3×2 k-points, 500 eV, 4 s (median of 4 runs) on one NVIDIA H100 GPU
Our DFT code, r²SCAN+rVV10, the forces of a frozen mode: 40 atoms (P1 at rest), 7×4×3 k-points, 500 eV, 5 s (median of 4 runs) on one NVIDIA H100 GPU
Our DFT code, r²SCAN+rVV10, the forces of a frozen mode: 40 atoms (P1 at rest), 5×3×2 k-points, 650 eV, 4 s (median of 4 runs) on one NVIDIA H100 GPU
Our DFT code, r²SCAN+rVV10, a relaxation of the cell and the atoms: 40 atoms (P1 at rest), 5×3×2 k-points, 500 eV, 11 s on one NVIDIA H100 GPU
Our DFT code, r²SCAN+rVV10, the forces and stress at rest: 40 atoms (P1 at rest), 5×3×2 k-points, 500 eV, 4 s on one NVIDIA H100 GPU
Our DFT code, r²SCAN+rVV10, the forces of a displaced cell: 40 atoms (P1 at rest), 5×3×2 k-points, 500 eV, 4 s (median of 240 runs) on one NVIDIA H100 GPU
Our DFT code, r²SCAN+rVV10, the forces of a frozen mode: 40 atoms (P1 at rest), 5×3×2 k-points, 500 eV, 4 s (median of 4 runs) on one NVIDIA H100 GPU
Our DFT code, r²SCAN+rVV10, the forces of a frozen mode: 40 atoms (P1 at rest), 7×4×3 k-points, 500 eV, 5 s (median of 4 runs) on one NVIDIA H100 GPU
Our DFT code, r²SCAN+rVV10, the forces of a frozen mode: 40 atoms (P1 at rest), 5×3×2 k-points, 650 eV, 4 s (median of 4 runs) on one NVIDIA H100 GPU
```

### Limits

Only Γ was calculated, so these modes say nothing of distortions that enlarge the cell. They are harmonic, at 0 K.

## Permittivity and Born charges: polymorph F1 of Ti2Sn3S7O28

Polymorph F1 of Ti2Sn3S7O28 has several orderings, and each that is calculated stands for those nearest to it. At 300 K, ordering F1-1 (P1) stands for 59% and ordering F1-2 (P1) stands for 41% of the polymorph.

### Ordering F1-1 (P1)

#### The electrons' response

A steady field polarises the electrons while the nuclei stay where they are. Density-functional perturbation theory gives that response, local fields included, here in r²SCAN in our DFT code, starting from a mesh of 4×2×2 k-points. The cell is the one that was relaxed for the vibrations, in r²SCAN+rVV10, and the axes are its Cartesian ones. The gap in this run is 2.24 eV.

It returned the following, as our script lays it out, with the sites numbered from 0 in the order O1, O2, O3, O4, O5, O6, O7, O8, O9, O10, O11, O12, O13, O14, O15, O16, O17, O18, O19, O20, O21, O22, O23, O24, O25, O26, O27, O28, S1, S2, S3, S4, S5, S6, S7, Ti1, Ti2, Sn1, Sn2, Sn3.

```
  ε∞ (high-frequency dielectric tensor):
        3.172609     0.003438    -0.037166
        0.003438     3.067865    -0.000904
       -0.037166    -0.000904     3.144106
  Born effective charges Z* (e; rows j = field, columns β = displacement):
    site 0:
         -2.290706     0.935621    -0.079149
          1.094184    -1.773700    -0.070306
          0.240051    -0.188449    -0.920511
    site 1:
         -1.317262    -0.147151     0.803571
         -0.129044    -1.114040     0.642754
          0.840153     0.498245    -3.945322
    site 2:
         -1.205181    -0.322452    -0.210414
         -0.563569    -2.183733    -0.240556
         -0.195513    -0.411359    -0.902983
    site 3:
         -2.837104    -1.282196     0.574725
         -0.827923    -1.890628     0.220200
          0.352072    -0.008237    -0.885829
    site 4:
         -1.390450     0.585923     0.443794
          0.830792    -2.372208    -0.981893
          0.682480    -0.853807    -1.569194
    site 5:
         -2.133564    -1.378223    -0.439326
         -1.056590    -2.041914    -0.360476
         -0.291097    -0.344482    -1.096884
    site 6:
         -1.884555    -0.969083     0.652130
         -0.592639    -1.673247     0.393436
          0.636093     0.735909    -1.656254
    site 7:
         -1.502020    -0.490210     0.167589
         -0.632416    -2.168966     0.230474
          0.306260     0.495574    -1.069552
    site 8:
         -2.055557     0.469901    -1.160440
          0.431665    -1.067432     0.365854
         -0.734735     0.274012    -1.867548
    site 9:
         -0.937021     0.175843    -0.079730
         -0.347437    -2.156112     1.257771
          0.337899     1.297620    -2.117217
    site 10:
         -3.018386    -1.032306    -0.755084
         -0.591021    -1.837661    -0.100089
         -0.376632     0.206007    -0.887936
    site 11:
         -0.948330    -0.017360    -0.063675
          0.314159    -2.252750    -0.328124
         -0.013408    -0.112774    -1.180116
    site 12:
         -2.623148     1.277333    -0.590368
          1.315132    -2.111679     0.368564
         -0.380682     0.336092    -1.262589
    site 13:
         -3.246755     1.691332    -0.627562
          1.239180    -1.906964     0.362352
         -0.353353     0.232573    -0.892130
    site 14:
         -1.137418    -0.537820     0.385891
         -0.243754    -2.211142     1.075572
          0.544289     1.340855    -2.033172
    site 15:
         -2.865742    -1.499831     0.159822
         -1.441594    -2.122692     0.145923
          0.426629     0.295504    -1.027386
    site 16:
         -1.166083     0.112757     0.438380
          0.336730    -1.336552    -0.863802
          0.740263    -0.726327    -2.841237
    site 17:
         -1.198355    -0.322699    -0.592168
         -0.178344    -1.294435    -0.609540
         -0.102390    -0.627165    -2.358680
    site 18:
         -1.095576     0.215184    -0.226685
          0.180951    -1.331253     0.785965
         -0.182892     0.738678    -2.400374
    site 19:
         -2.534739    -0.160332     0.924742
         -0.313741    -1.022672     0.420560
          0.844796     0.314065    -1.495902
    site 20:
         -2.715705     0.434339    -0.786320
          0.614047    -1.093565     0.245716
         -1.030806     0.359768    -1.548973
    site 21:
         -2.840131     1.422638     0.584795
          1.067236    -1.700618    -0.269799
          0.298096    -0.100383    -0.967167
    site 22:
         -1.083741    -0.260916    -0.573006
         -0.092845    -1.046666    -0.547846
         -0.612748    -0.443685    -3.389613
    site 23:
         -1.368012     1.104196     0.339263
          0.579697    -2.548173    -0.609848
          0.214172    -0.453747    -1.086913
    site 24:
         -1.268024    -0.474479    -1.087676
         -0.514378    -1.369768    -1.168241
         -1.065680    -1.003486    -2.781051
    site 25:
         -1.338793    -0.025179     0.873534
         -0.018440    -0.824474     0.177619
          0.575389    -0.055301    -3.314185
    site 26:
         -0.921883     0.460343    -0.027073
          0.335685    -0.750737     0.096708
          0.324016    -0.278411    -0.830356
    site 27:
         -0.928983    -0.107941     0.594082
          0.124188    -0.506063     0.098251
          0.314633     0.268057    -1.350914
    site 28:
          4.904968    -0.372295     0.717478
          0.162959     4.305517    -0.228750
         -0.034913     0.367062     3.320084
    site 29:
          4.168745     0.814855     0.385266
         -0.731807     3.978625     0.371512
         -0.804486    -0.464255     4.401580
    site 30:
          4.968793     0.169198     0.604673
         -0.170576     4.788987    -0.260001
         -1.013850    -0.353669     4.547496
    site 31:
          4.052042    -0.985416     0.045732
          0.639439     4.010051    -0.039839
         -0.869979    -0.375088     3.600084
    site 32:
          3.948273     0.852691     0.211956
         -0.786923     3.870942     0.347233
          0.449563    -0.465567     4.595476
    site 33:
          4.860333    -0.256608     0.166517
          0.137274     4.038709     0.055074
          0.030309    -0.590337     3.283024
    site 34:
          1.742451    -0.234146    -0.417730
         -0.218623     1.521826     0.163185
         -0.577257     0.207279     2.005337
    site 35:
          4.880612    -0.210679    -0.071358
          0.235414     4.685491    -0.017788
          0.540152    -0.008692     4.662958
    site 36:
          5.794229     0.468291    -0.960145
         -0.571809     4.283928    -0.444677
         -0.124024    -0.160982     5.145755
    site 37:
          4.229659    -0.434155    -0.045215
          0.166711     3.482196    -0.147142
         -0.212290     0.189894     5.697968
    site 38:
          3.367202     0.760500     0.174407
          0.636808     2.776722    -0.075716
          0.411042    -0.063574     3.391213
    site 39:
          2.935916    -0.429468    -0.455222
         -0.418780     3.966850    -0.460289
         -0.131621    -0.067416     3.029015
  Z* charge neutrality: 0.01728676 e pre-enforcement
  ε∞ is read to err by 0.002223, Z* by 0.008624 e
```

This build chooses its own k-points for the field. Its relative estimates, times the values, put the error of ε∞ at 0.00222 and that of the charges at 0.00862 e.

The principal values of the electronic permittivity ε∞ are 3.068, 3.119 and 3.198, with a mean of 3.128. Their square roots, 1.751, 1.766 and 1.788, are the refractive indices well below the gap and above the vibrations.

#### Born charges

A Born charge Z*(αβ) is the dipole along α that appears for each Å that the atom moves along β, which is also the force along β in a field along α. The charges have to sum to zero over the cell. Our DFT code's raw ones missed that by 0.017 e, which it took off itself. The printed tensors come to the following in e, for one atom of each site:

| Site | Atoms | Mean | Principal values of the symmetric part |
| --- | --- | --- | --- |
| O1 | 1 | -1.662 | -3.09 -1.01 -0.88 |
| O2 | 1 | -2.126 | -4.29 -1.09 -1.00 |
| O3 | 1 | -1.431 | -2.45 -1.05 -0.79 |
| O4 | 1 | -1.871 | -3.59 -1.26 -0.76 |
| O5 | 1 | -1.777 | -3.38 -1.05 -0.90 |
| O6 | 1 | -1.757 | -3.42 -0.99 -0.87 |
| O7 | 1 | -1.738 | -3.08 -1.14 -0.99 |
| O8 | 1 | -1.580 | -2.61 -1.19 -0.95 |
| O9 | 1 | -1.664 | -3.06 -1.04 -0.88 |
| O10 | 1 | -1.737 | -3.42 -0.94 -0.85 |
| O11 | 1 | -1.915 | -3.52 -1.54 -0.68 |
| O12 | 1 | -1.460 | -2.31 -1.16 -0.91 |
| O13 | 1 | -1.999 | -3.83 -1.14 -1.03 |
| O14 | 1 | -2.015 | -4.28 -0.97 -0.79 |
| O15 | 1 | -1.794 | -3.49 -1.03 -0.87 |
| O16 | 1 | -2.005 | -4.06 -0.99 -0.97 |
| O17 | 1 | -1.781 | -3.36 -1.02 -0.96 |
| O18 | 1 | -1.617 | -2.76 -1.14 -0.96 |
| O19 | 1 | -1.609 | -2.84 -1.09 -0.89 |
| O20 | 1 | -1.684 | -3.11 -1.17 -0.77 |
| O21 | 1 | -1.786 | -3.37 -1.05 -0.93 |
| O22 | 1 | -1.836 | -3.72 -0.98 -0.81 |
| O23 | 1 | -1.840 | -3.64 -0.99 -0.89 |
| O24 | 1 | -1.668 | -3.16 -0.93 -0.91 |
| O25 | 1 | -1.806 | -3.90 -0.83 -0.68 |
| O26 | 1 | -1.826 | -3.55 -1.10 -0.82 |
| O27 | 1 | -0.834 | -1.31 -0.77 -0.43 |
| O28 | 1 | -0.929 | -1.66 -0.69 -0.43 |
| S1 | 1 | 4.177 | 3.24 4.30 4.99 |
| S2 | 1 | 4.183 | 3.97 4.05 4.53 |
| S3 | 1 | 4.768 | 4.29 4.89 5.12 |
| S4 | 1 | 3.887 | 3.26 4.10 4.30 |
| S5 | 1 | 4.138 | 3.78 3.90 4.74 |
| S6 | 1 | 4.061 | 3.19 4.11 4.87 |
| S7 | 1 | 1.757 | 1.32 1.47 2.47 |
| Ti1 | 1 | 4.743 | 4.51 4.69 5.03 |
| Ti2 | 1 | 5.075 | 4.16 4.96 6.11 |
| Sn1 | 1 | 4.470 | 3.46 4.24 5.71 |
| Sn2 | 1 | 3.178 | 2.27 3.35 3.92 |
| Sn3 | 1 | 3.311 | 2.52 3.27 4.14 |

The mean Born charges are -1.71 on O (nominally -2), +3.85 on S (nominally +6), +4.91 on Ti (nominally +4) and +3.65 on Sn (nominally +2). A Born charge differs from the ion's own charge because electrons shift along the bonds as their lengths change. The nominal charges are only those assumed for the formula, and needn't be the ions' own.

#### The lattice's part

In a slow field the ions move too, along the modes that were calculated for the vibrations at Γ. A mode with the mass-weighted eigenvector e has the dipole p(α) = Σ Z*(αβ) e(β)/√m, summed over the atoms, and adds 4π(e²/4πε₀) p(α) p(β)/(V ω²) to the permittivity, where e²/4πε₀ = 14.400 eV Å.

For the mode that adds most, at 50 cm⁻¹ (A), |p|² is 0.05121 e²/amu, ω² is 0.00928 eV/Å²/amu and V is 549.59 Å³. So it adds 4π × 14.400 × 0.05121/(549.59 × 0.00928) = 1.817 to the trace, or 0.606 to the mean. All the real modes that carry a dipole follow.

| cm⁻¹ | Symmetry | Dipole p (e/√amu) | Δε xx | yy | zz | yz | xz | xy | Mean |
| --- | --- | --- | --- | --- | --- | --- | --- | --- | --- |
| 39.4 | A | -0.0420 0.1107 0.1073 | 0.102 | 0.707 | 0.664 | 0.686 | -0.260 | -0.269 | 0.491 |
| 45.6 | A | 0.1270 -0.0893 -0.0011 | 0.694 | 0.343 | 0.000 | 0.004 | -0.006 | -0.488 | 0.346 |
| 48.1 | A | 0.0283 -0.0366 -0.0373 | 0.031 | 0.052 | 0.054 | 0.053 | -0.041 | -0.040 | 0.046 |
| 50.2 | A | -0.1586 0.1245 0.1026 | 0.893 | 0.550 | 0.374 | 0.454 | -0.578 | -0.701 | 0.606 |
| 53.0 | A | -0.0128 0.0638 0.0212 | 0.005 | 0.130 | 0.014 | 0.043 | -0.009 | -0.026 | 0.050 |
| 57.8 | A | 0.0201 0.0569 0.0480 | 0.011 | 0.087 | 0.062 | 0.073 | 0.026 | 0.031 | 0.053 |
| 64.2 | A | 0.0197 -0.0773 0.0418 | 0.008 | 0.130 | 0.038 | -0.070 | 0.018 | -0.033 | 0.059 |
| 69.0 | A | -0.0082 0.0022 -0.1045 | 0.001 | 0.000 | 0.206 | -0.004 | 0.016 | 0.000 | 0.069 |
| 74.2 | A | -0.0805 0.1812 -0.0128 | 0.106 | 0.535 | 0.003 | -0.038 | 0.017 | -0.238 | 0.214 |
| 77.4 | A | 0.0234 -0.1752 -0.0037 | 0.008 | 0.459 | 0.000 | 0.010 | -0.001 | -0.061 | 0.156 |
| 82.6 | A | 0.0399 -0.0525 -0.1038 | 0.021 | 0.036 | 0.141 | 0.072 | -0.054 | -0.027 | 0.066 |
| 85.0 | A | -0.0056 -0.0027 0.0925 | 0.000 | 0.000 | 0.106 | -0.003 | -0.006 | 0.000 | 0.035 |
| 95.4 | A | -0.0157 -0.1542 -0.0394 | 0.002 | 0.234 | 0.015 | 0.060 | 0.006 | 0.024 | 0.084 |
| 102.9 | A | -0.1799 -0.0498 -0.0983 | 0.274 | 0.021 | 0.082 | 0.041 | 0.149 | 0.076 | 0.125 |
| 107.0 | A | 0.0078 -0.0683 -0.1131 | 0.000 | 0.037 | 0.100 | 0.061 | -0.007 | -0.004 | 0.046 |
| 111.6 | A | -0.1835 0.0791 -0.0139 | 0.242 | 0.045 | 0.001 | -0.008 | 0.018 | -0.104 | 0.096 |
| 113.9 | A | -0.1789 -0.0499 0.1100 | 0.221 | 0.017 | 0.083 | -0.038 | -0.136 | 0.062 | 0.107 |
| 117.0 | A | 0.0379 -0.1937 -0.1172 | 0.009 | 0.246 | 0.090 | 0.149 | -0.029 | -0.048 | 0.115 |
| 130.7 | A | -0.2222 -0.1017 -0.0864 | 0.259 | 0.054 | 0.039 | 0.046 | 0.101 | 0.119 | 0.117 |
| 137.3 | A | -0.0210 -0.0050 0.0215 | 0.002 | 0.000 | 0.002 | -0.001 | -0.002 | 0.001 | 0.001 |
| 140.9 | A | -0.2014 0.0084 -0.0276 | 0.183 | 0.000 | 0.003 | -0.001 | 0.025 | -0.008 | 0.062 |
| 143.0 | A | 0.0302 0.2284 0.2501 | 0.004 | 0.229 | 0.274 | 0.250 | 0.033 | 0.030 | 0.169 |
| 147.4 | A | 0.1466 0.1225 0.0105 | 0.089 | 0.062 | 0.000 | 0.005 | 0.006 | 0.074 | 0.050 |
| 149.8 | A | 0.1470 -0.0745 -0.0565 | 0.086 | 0.022 | 0.013 | 0.017 | -0.033 | -0.044 | 0.040 |
| 154.0 | A | -0.1398 -0.1265 0.4026 | 0.074 | 0.060 | 0.612 | -0.192 | -0.212 | 0.067 | 0.249 |
| 158.5 | A | -0.1849 0.0132 -0.1030 | 0.122 | 0.001 | 0.038 | -0.005 | 0.068 | -0.009 | 0.053 |
| 160.2 | A | -0.2246 -0.3629 0.0958 | 0.176 | 0.459 | 0.032 | -0.121 | -0.075 | 0.284 | 0.222 |
| 166.0 | A | -0.0424 -0.1250 -0.3492 | 0.006 | 0.051 | 0.396 | 0.142 | 0.048 | 0.017 | 0.151 |
| 170.8 | A | -0.0310 -0.1227 0.1471 | 0.003 | 0.046 | 0.066 | -0.055 | -0.014 | 0.012 | 0.039 |
| 175.6 | A | 0.0659 -0.0730 0.1567 | 0.013 | 0.015 | 0.071 | -0.033 | 0.030 | -0.014 | 0.033 |
| 177.5 | A | -0.1174 -0.1879 0.3293 | 0.039 | 0.100 | 0.308 | -0.176 | -0.110 | 0.063 | 0.149 |
| 183.4 | A | 0.1278 -0.0197 0.1320 | 0.044 | 0.001 | 0.046 | -0.007 | 0.045 | -0.007 | 0.030 |
| 185.5 | A | 0.1676 0.0676 0.1997 | 0.073 | 0.012 | 0.104 | 0.035 | 0.087 | 0.029 | 0.063 |
| 199.8 | A | -0.1519 0.0336 -0.1095 | 0.052 | 0.003 | 0.027 | -0.008 | 0.037 | -0.011 | 0.027 |
| 202.1 | A | 0.1516 0.0118 -0.1341 | 0.050 | 0.000 | 0.039 | -0.003 | -0.045 | 0.004 | 0.030 |
| 208.4 | A | -0.1247 0.0389 0.0714 | 0.032 | 0.003 | 0.011 | 0.006 | -0.018 | -0.010 | 0.015 |
| 211.1 | A | -0.2111 0.0153 -0.0587 | 0.090 | 0.000 | 0.007 | -0.002 | 0.025 | -0.006 | 0.032 |
| 217.6 | A | -0.1913 0.0114 0.2336 | 0.069 | 0.000 | 0.103 | 0.005 | -0.084 | -0.004 | 0.058 |
| 228.0 | A | 0.1279 -0.1102 -0.2440 | 0.028 | 0.021 | 0.103 | 0.046 | -0.054 | -0.024 | 0.051 |
| 233.7 | A | -0.2554 0.2048 -0.1295 | 0.107 | 0.069 | 0.027 | -0.043 | 0.054 | -0.086 | 0.068 |
| 241.1 | A | 0.1008 0.0354 -0.0845 | 0.016 | 0.002 | 0.011 | -0.005 | -0.013 | 0.005 | 0.010 |
| 243.8 | A | -0.0887 -0.0883 -0.0444 | 0.012 | 0.012 | 0.003 | 0.006 | 0.006 | 0.012 | 0.009 |
| 250.1 | A | 0.4452 -0.0371 -0.0929 | 0.284 | 0.002 | 0.012 | 0.005 | -0.059 | -0.024 | 0.099 |
| 253.1 | A | -0.0768 -0.2048 -0.0928 | 0.008 | 0.059 | 0.012 | 0.027 | 0.010 | 0.022 | 0.026 |
| 269.2 | A | -0.1873 0.2123 -0.0166 | 0.043 | 0.056 | 0.000 | -0.004 | 0.004 | -0.049 | 0.033 |
| 274.4 | A | 0.3596 0.2195 -0.5695 | 0.154 | 0.057 | 0.386 | -0.149 | -0.243 | 0.094 | 0.199 |
| 275.5 | A | 0.4138 0.0910 -0.0719 | 0.202 | 0.010 | 0.006 | -0.008 | -0.035 | 0.044 | 0.073 |
| 288.5 | A | -0.5396 0.1751 -0.0098 | 0.313 | 0.033 | 0.000 | -0.002 | 0.006 | -0.102 | 0.115 |
| 289.0 | A | 0.2331 0.3047 -0.3738 | 0.058 | 0.100 | 0.150 | -0.122 | -0.093 | 0.076 | 0.103 |
| 295.6 | A | -0.8748 0.0156 -0.2663 | 0.784 | 0.000 | 0.073 | -0.004 | 0.239 | -0.014 | 0.286 |
| 303.0 | A | -0.1737 -0.2034 0.1122 | 0.029 | 0.040 | 0.012 | -0.022 | -0.019 | 0.034 | 0.027 |
| 316.0 | A | 0.1643 0.3026 -0.1749 | 0.024 | 0.082 | 0.027 | -0.047 | -0.026 | 0.045 | 0.045 |
| 319.4 | A | -0.7247 -0.1777 0.2334 | 0.461 | 0.028 | 0.048 | -0.036 | -0.148 | 0.113 | 0.179 |
| 337.2 | A | -0.0451 -0.5098 -0.1985 | 0.002 | 0.205 | 0.031 | 0.080 | 0.007 | 0.018 | 0.079 |
| 343.3 | A | -0.4056 0.3275 -0.1935 | 0.125 | 0.081 | 0.028 | -0.048 | 0.060 | -0.101 | 0.078 |
| 383.5 | A | 0.2269 -0.6272 0.2112 | 0.031 | 0.240 | 0.027 | -0.081 | 0.029 | -0.087 | 0.099 |
| 406.8 | A | 0.1525 -0.6379 0.0135 | 0.013 | 0.220 | 0.000 | -0.005 | 0.001 | -0.053 | 0.078 |
| 416.8 | A | 0.1659 -0.0067 0.0935 | 0.014 | 0.000 | 0.005 | 0.000 | 0.008 | -0.001 | 0.006 |
| 419.1 | A | 0.1360 0.0616 0.0864 | 0.009 | 0.002 | 0.004 | 0.003 | 0.006 | 0.004 | 0.005 |
| 422.5 | A | -0.0629 -0.0974 0.0370 | 0.002 | 0.005 | 0.001 | -0.002 | -0.001 | 0.003 | 0.002 |
| 431.7 | A | -0.3848 0.0475 -0.0252 | 0.071 | 0.001 | 0.000 | -0.001 | 0.005 | -0.009 | 0.024 |
| 439.7 | A | -0.0709 0.0903 -0.1762 | 0.002 | 0.004 | 0.014 | -0.007 | 0.006 | -0.003 | 0.007 |
| 451.1 | A | -0.0109 -0.0998 0.1460 | 0.000 | 0.004 | 0.009 | -0.006 | -0.001 | 0.000 | 0.005 |
| 461.6 | A | 0.1273 0.1128 0.1423 | 0.007 | 0.005 | 0.009 | 0.007 | 0.008 | 0.006 | 0.007 |
| 477.4 | A | -0.0946 -0.0350 -0.0378 | 0.004 | 0.000 | 0.001 | 0.001 | 0.001 | 0.001 | 0.002 |
| 477.8 | A | 0.1371 -0.1446 0.2154 | 0.007 | 0.008 | 0.018 | -0.012 | 0.012 | -0.008 | 0.011 |
| 483.6 | A | -0.1791 0.1328 0.0837 | 0.012 | 0.007 | 0.003 | 0.004 | -0.006 | -0.009 | 0.007 |
| 485.2 | A | -0.2356 -0.1312 -0.0408 | 0.021 | 0.007 | 0.001 | 0.002 | 0.004 | 0.012 | 0.009 |
| 490.2 | A | 0.0650 -0.1712 -0.0733 | 0.002 | 0.011 | 0.002 | 0.005 | -0.002 | -0.004 | 0.005 |
| 512.2 | A | -0.1667 0.1730 0.0400 | 0.009 | 0.010 | 0.001 | 0.002 | -0.002 | -0.010 | 0.007 |
| 524.9 | A | 0.0629 -0.1319 0.2284 | 0.001 | 0.006 | 0.017 | -0.010 | 0.005 | -0.003 | 0.008 |
| 566.6 | A | -0.2477 -0.2848 0.0482 | 0.017 | 0.023 | 0.001 | -0.004 | -0.003 | 0.020 | 0.013 |
| 571.1 | A | 0.0571 -0.1242 0.0950 | 0.001 | 0.004 | 0.002 | -0.003 | 0.001 | -0.002 | 0.003 |
| 580.6 | A | 0.1629 0.0627 -0.1831 | 0.007 | 0.001 | 0.009 | -0.003 | -0.008 | 0.003 | 0.006 |
| 584.2 | A | -0.1661 0.2677 0.2742 | 0.007 | 0.019 | 0.020 | 0.019 | -0.012 | -0.012 | 0.015 |
| 588.3 | A | 0.3271 0.0252 0.0827 | 0.028 | 0.000 | 0.002 | 0.001 | 0.007 | 0.002 | 0.010 |
| 590.0 | A | -0.1584 -0.0875 -0.1706 | 0.006 | 0.002 | 0.007 | 0.004 | 0.007 | 0.004 | 0.005 |
| 602.4 | A | -0.3060 -0.0758 0.0174 | 0.023 | 0.001 | 0.000 | 0.000 | -0.001 | 0.006 | 0.008 |
| 604.6 | A | 0.0567 0.1354 -0.0006 | 0.001 | 0.004 | 0.000 | 0.000 | 0.000 | 0.002 | 0.002 |
| 607.7 | A | 0.1420 -0.1748 0.0174 | 0.005 | 0.007 | 0.000 | -0.001 | 0.001 | -0.006 | 0.004 |
| 614.5 | A | -0.0147 -0.0467 -0.0170 | 0.000 | 0.001 | 0.000 | 0.000 | 0.000 | 0.000 | 0.000 |
| 626.0 | A | -0.1882 -0.1284 -0.1413 | 0.008 | 0.004 | 0.005 | 0.004 | 0.006 | 0.006 | 0.005 |
| 633.5 | A | -0.0860 -0.2946 0.1525 | 0.002 | 0.019 | 0.005 | -0.010 | -0.003 | 0.006 | 0.009 |
| 637.2 | A | -0.1427 -0.0795 0.2120 | 0.004 | 0.001 | 0.010 | -0.004 | -0.007 | 0.003 | 0.005 |
| 644.7 | A | 0.0905 -0.0932 -0.4257 | 0.002 | 0.002 | 0.039 | 0.009 | -0.008 | -0.002 | 0.014 |
| 653.8 | A | 0.1543 -0.0492 0.2272 | 0.005 | 0.001 | 0.011 | -0.002 | 0.007 | -0.002 | 0.005 |
| 660.2 | A | 0.0233 0.2886 -0.1738 | 0.000 | 0.017 | 0.006 | -0.010 | -0.001 | 0.001 | 0.008 |
| 665.1 | A | -0.0650 -0.1143 -0.1999 | 0.001 | 0.003 | 0.008 | 0.005 | 0.003 | 0.002 | 0.004 |
| 670.7 | A | -0.1954 0.0436 0.0392 | 0.008 | 0.000 | 0.000 | 0.000 | -0.002 | -0.002 | 0.003 |
| 779.4 | A | -0.3744 -0.0590 1.0202 | 0.021 | 0.001 | 0.153 | -0.009 | -0.056 | 0.003 | 0.058 |
| 856.1 | A | -0.4832 -0.4221 -0.9432 | 0.029 | 0.022 | 0.109 | 0.049 | 0.056 | 0.025 | 0.053 |
| 945.3 | A | 0.9237 0.0646 -0.6255 | 0.085 | 0.000 | 0.039 | -0.004 | -0.058 | 0.006 | 0.042 |
| 956.8 | A | 1.5850 -0.2960 0.3977 | 0.246 | 0.009 | 0.015 | -0.012 | 0.062 | -0.046 | 0.090 |
| 967.0 | A | 0.1059 0.6217 0.2777 | 0.001 | 0.037 | 0.007 | 0.017 | 0.003 | 0.006 | 0.015 |
| 973.8 | A | -1.0958 0.5945 -0.2164 | 0.113 | 0.033 | 0.004 | -0.012 | 0.022 | -0.062 | 0.050 |
| 980.5 | A | 0.8162 0.9703 -0.1859 | 0.062 | 0.088 | 0.003 | -0.017 | -0.014 | 0.074 | 0.051 |
| 995.3 | A | -0.2717 -0.1448 1.2225 | 0.007 | 0.002 | 0.135 | -0.016 | -0.030 | 0.004 | 0.048 |
| 1004.3 | A | -0.7081 0.5862 -0.0898 | 0.045 | 0.031 | 0.001 | -0.005 | 0.006 | -0.037 | 0.025 |
| 1012.9 | A | -0.2124 -0.0592 0.4960 | 0.004 | 0.000 | 0.021 | -0.003 | -0.009 | 0.001 | 0.009 |
| 1029.5 | A | 0.0501 0.4152 -0.1792 | 0.000 | 0.015 | 0.003 | -0.006 | -0.001 | 0.002 | 0.006 |
| 1031.6 | A | -0.3714 -0.5162 0.5164 | 0.012 | 0.022 | 0.022 | -0.022 | -0.016 | 0.016 | 0.019 |
| 1040.0 | A | 0.0212 0.0075 1.2540 | 0.000 | 0.000 | 0.130 | 0.001 | 0.002 | 0.000 | 0.043 |
| 1050.5 | A | 0.5824 -0.4391 -0.2139 | 0.028 | 0.016 | 0.004 | 0.008 | -0.010 | -0.021 | 0.016 |
| 1058.7 | A | 0.0823 -0.1075 0.5662 | 0.001 | 0.001 | 0.026 | -0.005 | 0.004 | -0.001 | 0.009 |
| 1078.9 | A | 0.0817 -0.1870 0.6836 | 0.001 | 0.003 | 0.036 | -0.010 | 0.004 | -0.001 | 0.013 |
| 1108.8 | A | 0.6335 0.6175 1.1773 | 0.029 | 0.028 | 0.101 | 0.053 | 0.054 | 0.028 | 0.053 |
| 1120.6 | A | 1.1956 -0.0839 -0.2009 | 0.102 | 0.001 | 0.003 | 0.001 | -0.017 | -0.007 | 0.035 |
| 1140.6 | A | 0.3482 1.3023 -0.4695 | 0.008 | 0.117 | 0.015 | -0.042 | -0.011 | 0.031 | 0.047 |
| 1152.5 | A | -0.6622 0.5522 -0.2477 | 0.030 | 0.021 | 0.004 | -0.009 | 0.011 | -0.025 | 0.018 |
| 1158.5 | A | -0.1126 0.3376 0.0905 | 0.001 | 0.008 | 0.001 | 0.002 | -0.001 | -0.003 | 0.003 |
| 1163.2 | A | 0.4661 -0.6945 -0.0383 | 0.014 | 0.032 | 0.000 | 0.002 | -0.001 | -0.021 | 0.015 |
| 1189.8 | A | 0.2729 -0.4884 0.0647 | 0.005 | 0.015 | 0.000 | -0.002 | 0.001 | -0.008 | 0.007 |
| 1230.2 | A | -0.2521 0.0001 0.6646 | 0.004 | 0.000 | 0.026 | 0.000 | -0.010 | 0.000 | 0.010 |
| 1256.1 | A | -0.3599 -1.1859 -0.0204 | 0.007 | 0.080 | 0.000 | 0.001 | 0.000 | 0.024 | 0.029 |
| 1290.2 | A | -0.2235 0.5090 0.6676 | 0.003 | 0.014 | 0.024 | 0.018 | -0.008 | -0.006 | 0.014 |
| 1319.7 | A | -0.4212 -0.1213 0.1743 | 0.009 | 0.001 | 0.002 | -0.001 | -0.004 | 0.003 | 0.004 |
| 1337.5 | A | 0.0016 -0.6831 -0.1931 | 0.000 | 0.023 | 0.002 | 0.007 | 0.000 | 0.000 | 0.008 |

With ε∞, the static permittivity is:

```
11.113  -1.338  -1.270
-1.338   9.927   1.002
-1.270   1.002   9.423
```

Its principal values are 8.61, 9.09 and 12.76, with a mean of 10.15, of which the lattice gives 69%. It is the value at fixed cell shape, harmonic and at 0 K.

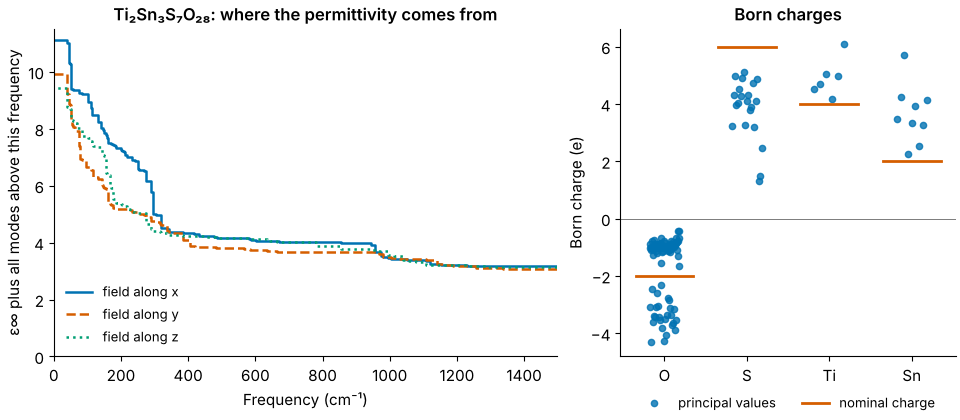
Left: the diagonal entries of the permittivity of ordering F1-1 (P1), as ε∞ plus what each real polar mode adds, summed from the highest mode down, so that they reach the static values at zero frequency. Right: the three principal values of the Born charge of each site, by element.

#### Longitudinal modes

A long longitudinal wave of polarisation carries its own field, which stiffens it. For a wave along the unit vector q, the dynamical matrix gains 4π(e²/4πε₀) (q·p)(q·p)′/(V q·ε∞·q) between any two polar modes. The table has the polar modes' frequencies in cm⁻¹, in order, without that field and for waves along each axis. A row needn't be one mode throughout, since the field mixes them.

| No field | q along x | q along y | q along z |
| --- | --- | --- | --- |
| 39.4 | 39.5 | 40.5 | 40.6 |
| 45.6 | 46.6 | 46.2 | 45.6 |
| 48.1 | 48.2 | 48.2 | 48.2 |
| 50.2 | 52.8 | 51.6 | 51.3 |
| 53.0 | 53.2 | 53.7 | 53.0 |
| 57.8 | 57.8 | 58.1 | 58.0 |
| 64.2 | 64.3 | 64.7 | 64.4 |
| 69.0 | 69.0 | 69.0 | 69.8 |
| 74.2 | 74.6 | 75.4 | 74.2 |
| 77.4 | 77.4 | 80.8 | 77.4 |
| 82.6 | 82.7 | 83.2 | 83.2 |
| 85.0 | 85.0 | 85.0 | 85.7 |
| 95.4 | 95.4 | 97.2 | 95.5 |
| 102.9 | 104.0 | 103.1 | 103.3 |
| 107.0 | 107.0 | 107.2 | 107.5 |
| 111.6 | 112.4 | 111.8 | 111.6 |
| 113.9 | 115.7 | 114.0 | 114.4 |
| 117.0 | 117.1 | 119.3 | 117.6 |
| 130.7 | 132.3 | 131.2 | 130.9 |
| 137.3 | 137.3 | 137.3 | 137.3 |
| 140.9 | 142.1 | 140.9 | 140.9 |
| 143.0 | 143.0 | 144.6 | 144.4 |
| 147.4 | 148.0 | 148.1 | 147.4 |
| 149.8 | 150.5 | 150.0 | 149.8 |
| 154.0 | 154.6 | 154.5 | 157.3 |
| 158.5 | 159.0 | 158.5 | 159.1 |
| 160.2 | 163.1 | 164.7 | 160.7 |
| 166.0 | 166.2 | 168.2 | 169.2 |
| 170.8 | 170.9 | 172.3 | 172.0 |
| 175.6 | 175.7 | 175.8 | 175.9 |
| 177.5 | 178.0 | 181.3 | 181.9 |
| 183.4 | 183.7 | 183.4 | 184.2 |
| 185.5 | 186.6 | 186.2 | 191.9 |
| 199.8 | 200.3 | 199.9 | 200.4 |
| 202.1 | 202.7 | 202.1 | 203.6 |
| 208.4 | 208.7 | 208.5 | 208.7 |
| 211.1 | 212.1 | 211.1 | 211.2 |
| 217.6 | 218.6 | 217.7 | 220.0 |
| 228.0 | 228.3 | 228.4 | 230.6 |
| 233.7 | 234.8 | 235.1 | 234.9 |
| 241.1 | 241.3 | 241.2 | 241.5 |
| 243.8 | 243.9 | 244.0 | 243.9 |
| 250.1 | 252.7 | 250.2 | 250.4 |
| 253.1 | 253.8 | 254.4 | 253.4 |
| 269.2 | 269.5 | 270.1 | 269.2 |
| 274.4 | 274.8 | 275.2 | 275.5 |
| 275.5 | 278.2 | 276.4 | 281.8 |
| 288.5 | 288.9 | 288.6 | 288.5 |
| 289.0 | 290.6 | 292.3 | 293.0 |
| 295.6 | 302.7 | 295.6 | 301.5 |
| 303.0 | 309.9 | 304.2 | 305.9 |
| 316.0 | 316.2 | 317.6 | 316.9 |
| 319.4 | 337.1 | 320.7 | 324.1 |
| 337.2 | 338.6 | 340.8 | 339.1 |
| 343.3 | 370.6 | 350.1 | 346.4 |
| 383.5 | 388.7 | 391.8 | 385.3 |
| 406.8 | 407.9 | 416.8 | 406.8 |
| 416.8 | 417.6 | 418.8 | 417.0 |
| 419.1 | 420.0 | 421.7 | 419.3 |
| 422.5 | 422.7 | 428.1 | 422.6 |
| 431.7 | 438.3 | 432.1 | 431.7 |
| 439.7 | 440.9 | 440.3 | 440.5 |
| 451.1 | 451.2 | 451.7 | 451.7 |
| 461.6 | 462.2 | 462.1 | 462.1 |
| 477.4 | 477.5 | 477.5 | 477.4 |
| 477.8 | 478.4 | 478.4 | 478.9 |
| 483.6 | 484.0 | 484.0 | 483.8 |
| 485.2 | 488.0 | 485.9 | 485.2 |
| 490.2 | 490.5 | 491.5 | 490.3 |
| 512.2 | 513.1 | 513.1 | 512.2 |
| 524.9 | 525.0 | 525.5 | 526.0 |
| 566.6 | 567.8 | 568.3 | 566.7 |
| 571.1 | 571.2 | 571.6 | 571.3 |
| 580.6 | 581.0 | 580.6 | 581.0 |
| 584.2 | 584.6 | 585.9 | 585.5 |
| 588.3 | 589.5 | 588.3 | 588.4 |
| 590.0 | 591.7 | 590.2 | 590.7 |
| 602.4 | 604.3 | 602.5 | 602.4 |
| 604.6 | 605.0 | 605.0 | 604.6 |
| 607.7 | 608.6 | 608.6 | 607.8 |
| 614.5 | 614.5 | 614.6 | 614.5 |
| 626.0 | 626.8 | 626.3 | 626.2 |
| 633.5 | 633.6 | 635.3 | 633.7 |
| 637.2 | 637.7 | 637.5 | 637.7 |
| 644.7 | 644.9 | 644.9 | 647.4 |
| 653.8 | 654.3 | 653.9 | 654.9 |
| 660.2 | 660.2 | 662.0 | 660.8 |
| 665.1 | 665.2 | 665.5 | 666.0 |
| 670.7 | 671.5 | 670.8 | 670.7 |
| 779.4 | 781.1 | 779.4 | 791.6 |
| 856.1 | 858.2 | 858.2 | 866.9 |
| 945.3 | 947.4 | 945.4 | 948.1 |
| 956.8 | 966.2 | 957.3 | 958.2 |
| 967.0 | 967.2 | 968.6 | 967.6 |
| 973.8 | 978.3 | 975.3 | 974.1 |
| 980.5 | 994.0 | 990.9 | 980.7 |
| 995.3 | 998.8 | 995.7 | 1003.9 |
| 1004.3 | 1012.4 | 1009.7 | 1005.3 |
| 1012.9 | 1024.5 | 1013.0 | 1015.8 |
| 1029.5 | 1029.6 | 1030.2 | 1029.6 |
| 1031.6 | 1037.1 | 1036.8 | 1032.7 |
| 1040.0 | 1040.0 | 1040.0 | 1049.9 |
| 1050.5 | 1058.2 | 1053.6 | 1054.0 |
| 1058.7 | 1061.1 | 1059.0 | 1067.1 |
| 1078.9 | 1079.0 | 1079.3 | 1086.9 |
| 1108.8 | 1110.9 | 1111.6 | 1120.2 |
| 1120.6 | 1137.0 | 1120.6 | 1133.9 |
| 1140.6 | 1144.5 | 1149.1 | 1150.0 |
| 1152.5 | 1158.2 | 1156.2 | 1158.0 |
| 1158.5 | 1160.2 | 1159.8 | 1162.9 |
| 1163.2 | 1183.4 | 1178.4 | 1165.5 |
| 1189.8 | 1198.4 | 1197.5 | 1189.9 |
| 1230.2 | 1232.3 | 1230.2 | 1239.9 |
| 1256.1 | 1259.7 | 1276.2 | 1256.1 |
| 1290.2 | 1291.3 | 1298.9 | 1299.7 |
| 1319.7 | 1323.6 | 1320.0 | 1320.5 |
| 1337.5 | 1337.5 | 1349.1 | 1338.3 |

The Lyddane–Sachs–Teller relation checks the bookkeeping: the product of the squared frequencies with the field, over that without it, has to equal ε(0)/ε∞ along q. Along x the product is 3.503, and 11.113/3.173 = 3.503. Along y the product is 3.236, and 9.927/3.068 = 3.236. Along z the product is 2.997, and 9.423/3.144 = 2.997.

Over all directions the highest polar vibration reaches 1350 cm⁻¹, against 1337 without the field.

#### Error bars

The mean of ε∞ is 3.13 ± 0.01. Worked out again, it changes by 0.002 with ε∞ raised by the program's estimate of its error.

The mean static permittivity is 10.15 ± 0.16. Worked out again, it changes by 0.149 with every frequency raised by 0.34%, as the tests moved the first frozen mode, with its noise added in quadrature; by 0.021 with the Born charges raised by the program's estimate of their error; by 0.002 with ε∞ raised by the program's estimate of its error. In quadrature those give 0.150.

The error bars are numerical, and rounded up. They leave out the functional's own error, which is usually the larger, and all effects of temperature.

### Ordering F1-2 (P1)

#### The electrons' response

A steady field polarises the electrons while the nuclei stay where they are. Density-functional perturbation theory gives that response, local fields included, here in r²SCAN in our DFT code, starting from a mesh of 4×2×2 k-points. The cell is the one that was relaxed for the vibrations, in r²SCAN+rVV10, and the axes are its Cartesian ones. The gap in this run is 2.64 eV.

It returned the following, as our script lays it out, with the sites numbered from 0 in the order O1, O2, O3, O4, O5, O6, O7, O8, O9, O10, O11, O12, O13, O14, O15, O16, O17, O18, O19, O20, O21, O22, O23, O24, O25, O26, O27, O28, S1, S2, S3, S4, S5, S6, S7, Ti1, Ti2, Sn1, Sn2, Sn3.

```
  ε∞ (high-frequency dielectric tensor):
        3.152952    -0.000981    -0.014245
       -0.000981     3.064861     0.004853
       -0.014245     0.004853     3.245945
  Born effective charges Z* (e; rows j = field, columns β = displacement):
    site 0:
         -2.361859     0.999672    -0.069040
          1.241256    -1.923680    -0.105695
          0.257007    -0.220391    -0.938744
    site 1:
         -1.280977    -0.205444     0.538066
         -0.250752    -1.132733     0.633447
          0.948030     0.646335    -3.353604
    site 2:
         -1.082781    -0.347608    -0.169971
         -0.470278    -1.988071    -0.116909
         -0.154858    -0.388712    -0.968965
    site 3:
         -2.277268    -0.495807     0.535097
         -0.493619    -1.428616     0.159166
          0.404804    -0.158574    -1.154829
    site 4:
         -1.272071     0.451712     0.291815
          0.649579    -2.093853    -0.781158
          0.527294    -0.641569    -1.376663
    site 5:
         -2.177423    -1.362716    -0.351345
         -1.002861    -2.086522    -0.340184
         -0.224826    -0.305702    -1.093504
    site 6:
         -2.688264    -1.106431     0.949483
         -0.623037    -1.477486     0.332007
          1.061024     0.725386    -1.675167
    site 7:
         -1.348079    -0.651204     0.118812
         -0.711827    -2.225662     0.283575
          0.344543     0.625893    -1.170667
    site 8:
         -2.051913     0.400862    -1.098348
          0.342534    -0.995070     0.303174
         -0.731922     0.232073    -2.060210
    site 9:
         -0.935919     0.105854    -0.004169
         -0.402804    -2.025848     1.174465
          0.435463     1.295929    -2.215284
    site 10:
         -2.699332    -0.586879    -0.660744
         -0.407361    -1.417999    -0.025555
         -0.440137     0.205511    -1.167404
    site 11:
         -1.039957    -0.067736    -0.130382
          0.313445    -2.634115    -0.402341
         -0.146345    -0.009580    -1.154159
    site 12:
         -2.608296     1.301863    -0.585015
          1.347772    -2.083573     0.371994
         -0.386495     0.360673    -1.196105
    site 13:
         -2.242568     1.045684    -0.774440
          0.745778    -1.612013     0.389757
         -0.488844     0.286895    -1.285400
    site 14:
         -1.158106    -0.588294     0.463850
         -0.199322    -2.065072     1.049638
          0.624555     1.477935    -2.284846
    site 15:
         -2.596454    -1.347137     0.034687
         -1.283805    -2.014187     0.072315
          0.294810     0.215100    -1.042505
    site 16:
         -1.067066     0.238648     0.512346
          0.330583    -1.803578    -1.350439
          0.548205    -1.350972    -3.083965
    site 17:
         -1.031322    -0.460152    -0.674877
         -0.287908    -1.642022    -1.035509
         -0.395297    -1.292155    -2.541642
    site 18:
         -1.099738     0.326582    -0.501628
          0.306379    -1.571867     1.049559
         -0.451407     1.173302    -2.541996
    site 19:
         -2.580891    -0.073542     0.890796
         -0.274445    -0.940020     0.397995
          0.896893     0.272897    -1.602277
    site 20:
         -3.019459     0.939249    -1.272320
          0.934990    -1.345645     0.522360
         -1.349789     0.711549    -1.823079
    site 21:
         -1.927286     0.818352     0.608331
          0.667735    -1.521316    -0.267155
          0.317700    -0.054155    -1.323235
    site 22:
         -1.231747    -0.353476    -0.612620
         -0.093653    -1.125003    -0.608160
         -0.665756    -0.508394    -3.605901
    site 23:
         -1.440087     1.152059     0.337285
          0.624439    -2.492753    -0.580464
          0.276716    -0.535272    -1.124846
    site 24:
         -1.217228    -0.468697    -0.960189
         -0.488273    -1.430172    -1.145008
         -1.114007    -1.152896    -3.034349
    site 25:
         -1.914214     0.021303     1.217085
         -0.119229    -0.834380     0.220140
          1.289035     0.072867    -2.814296
    site 26:
         -1.060408     0.527570    -0.346612
          0.407078    -0.833059     0.294412
         -0.034034    -0.006055    -0.914468
    site 27:
         -1.202810    -0.071148     0.784797
          0.136815    -0.492386     0.047935
          0.348562     0.215333    -0.924349
    site 28:
          3.872679    -0.157488     0.832478
          0.131940     4.005185     0.105271
         -0.098847     0.829729     3.809773
    site 29:
          4.220940     0.789610     0.173017
         -0.999142     4.127620     0.599596
         -0.812212    -0.267202     4.781839
    site 30:
          4.741871     0.146538     0.795250
         -0.148826     4.554612    -0.240255
         -1.000501    -0.534933     4.289297
    site 31:
          4.017162    -0.999011     0.034487
          0.637927     3.902827    -0.006326
         -1.009994    -0.309965     3.807187
    site 32:
          4.818664     0.935733     0.297646
         -0.927769     4.115712     0.472232
          0.595471    -0.609282     4.691187
    site 33:
          4.082339    -0.039231     0.398939
          0.259785     3.992765    -0.279525
          0.109278    -1.001671     3.721770
    site 34:
          2.167318    -0.352887    -0.238890
         -0.285406     1.693822     0.133125
         -0.164209    -0.015025     1.557157
    site 35:
          4.842505    -0.220997    -0.058902
          0.117541     4.588876     0.049122
          0.576790     0.125376     5.043646
    site 36:
          4.811506    -0.927556    -0.002683
          0.170617     3.930090    -0.117699
         -0.206339     0.332689     6.117194
    site 37:
          3.364600     0.778503    -0.043806
          0.564833     2.577375    -0.065251
          0.291016     0.042510     3.588856
    site 38:
          2.941028    -0.420530    -0.365728
         -0.258282     3.981658    -0.681861
         -0.144719    -0.242198     3.185400
    site 39:
          4.732910     0.324176    -0.892562
         -0.202429     3.766158    -0.511790
         -0.126658    -0.243280     4.879153
  Z* charge neutrality: 0.01786555 e pre-enforcement
  ε∞ is read to err by 0.016070, Z* by 0.021059 e
```

This build chooses its own k-points for the field. Its relative estimates, times the values, put the error of ε∞ at 0.0161 and that of the charges at 0.0211 e.

The principal values of the electronic permittivity ε∞ are 3.065, 3.151 and 3.248, with a mean of 3.155. Their square roots, 1.751, 1.775 and 1.802, are the refractive indices well below the gap and above the vibrations.

#### Born charges

A Born charge Z*(αβ) is the dipole along α that appears for each Å that the atom moves along β, which is also the force along β in a field along α. The charges have to sum to zero over the cell. Our DFT code's raw ones missed that by 0.018 e, which it took off itself. The printed tensors come to the following in e, for one atom of each site:

| Site | Atoms | Mean | Principal values of the symmetric part |
| --- | --- | --- | --- |
| O1 | 1 | -1.741 | -3.30 -1.04 -0.89 |
| O2 | 1 | -1.922 | -3.77 -1.05 -0.95 |
| O3 | 1 | -1.347 | -2.22 -0.97 -0.85 |
| O4 | 1 | -1.620 | -2.63 -1.32 -0.91 |
| O5 | 1 | -1.581 | -2.83 -1.01 -0.90 |
| O6 | 1 | -1.786 | -3.40 -1.03 -0.93 |
| O7 | 1 | -1.947 | -3.76 -1.06 -1.03 |
| O8 | 1 | -1.581 | -2.76 -1.01 -0.97 |
| O9 | 1 | -1.702 | -3.07 -1.16 -0.88 |
| O10 | 1 | -1.726 | -3.39 -0.93 -0.86 |
| O11 | 1 | -1.762 | -3.00 -1.42 -0.87 |
| O12 | 1 | -1.609 | -2.67 -1.24 -0.92 |
| O13 | 1 | -1.963 | -3.84 -1.06 -0.99 |
| O14 | 1 | -1.713 | -3.15 -1.08 -0.91 |
| O15 | 1 | -1.836 | -3.62 -1.02 -0.86 |
| O16 | 1 | -1.884 | -3.67 -1.03 -0.96 |
| O17 | 1 | -1.985 | -4.06 -0.99 -0.91 |
| O18 | 1 | -1.738 | -3.51 -0.86 -0.84 |
| O19 | 1 | -1.738 | -3.41 -0.96 -0.84 |
| O20 | 1 | -1.708 | -3.16 -1.20 -0.77 |
| O21 | 1 | -2.063 | -4.29 -0.98 -0.92 |
| O22 | 1 | -1.591 | -2.66 -1.23 -0.88 |
| O23 | 1 | -1.988 | -3.90 -1.12 -0.95 |
| O24 | 1 | -1.686 | -3.19 -0.94 -0.92 |
| O25 | 1 | -1.894 | -4.09 -0.86 -0.74 |
| O26 | 1 | -1.854 | -3.70 -1.04 -0.82 |
| O27 | 1 | -0.936 | -1.52 -0.82 -0.47 |
| O28 | 1 | -0.873 | -1.65 -0.61 -0.36 |
| S1 | 1 | 3.896 | 3.28 3.93 4.48 |
| S2 | 1 | 4.377 | 4.05 4.11 4.97 |
| S3 | 1 | 4.529 | 4.00 4.72 4.86 |
| S4 | 1 | 3.909 | 3.32 3.99 4.41 |
| S5 | 1 | 4.542 | 4.10 4.32 5.21 |
| S6 | 1 | 3.932 | 3.13 4.14 4.53 |
| S7 | 1 | 1.806 | 1.48 1.56 2.38 |
| Ti1 | 1 | 4.825 | 4.53 4.73 5.22 |
| Ti2 | 1 | 4.953 | 3.79 4.94 6.13 |
| Sn1 | 1 | 3.177 | 2.19 3.54 3.80 |
| Sn2 | 1 | 3.369 | 2.57 3.31 4.23 |
| Sn3 | 1 | 4.459 | 3.64 4.35 5.39 |

The mean Born charges are -1.71 on O (nominally -2), +3.86 on S (nominally +6), +4.89 on Ti (nominally +4) and +3.67 on Sn (nominally +2). A Born charge differs from the ion's own charge because electrons shift along the bonds as their lengths change. The nominal charges are only those assumed for the formula, and needn't be the ions' own.

#### The lattice's part

In a slow field the ions move too, along the modes that were calculated for the vibrations at Γ. A mode with the mass-weighted eigenvector e has the dipole p(α) = Σ Z*(αβ) e(β)/√m, summed over the atoms, and adds 4π(e²/4πε₀) p(α) p(β)/(V ω²) to the permittivity, where e²/4πε₀ = 14.400 eV Å.

For the mode that adds most, at 48 cm⁻¹ (A), |p|² is 0.02061 e²/amu, ω² is 0.00838 eV/Å²/amu and V is 546.45 Å³. So it adds 4π × 14.400 × 0.02061/(546.45 × 0.00838) = 0.814 to the trace, or 0.271 to the mean. All the real modes that carry a dipole follow.

| cm⁻¹ | Symmetry | Dipole p (e/√amu) | Δε xx | yy | zz | yz | xz | xy | Mean |
| --- | --- | --- | --- | --- | --- | --- | --- | --- | --- |
| 32.7 | A | 0.0134 -0.0248 0.0479 | 0.015 | 0.052 | 0.193 | -0.100 | 0.054 | -0.028 | 0.087 |
| 42.9 | A | 0.1151 0.0180 -0.0408 | 0.649 | 0.016 | 0.082 | -0.036 | -0.230 | 0.102 | 0.249 |
| 47.7 | A | -0.0731 0.0136 0.1228 | 0.211 | 0.007 | 0.596 | 0.066 | -0.355 | -0.039 | 0.271 |
| 51.1 | A | -0.0375 -0.0165 0.0631 | 0.049 | 0.009 | 0.137 | -0.036 | -0.081 | 0.021 | 0.065 |
| 56.3 | A | 0.0577 -0.1292 -0.0924 | 0.095 | 0.474 | 0.242 | 0.339 | -0.151 | -0.212 | 0.270 |
| 63.1 | A | -0.0323 0.0008 0.0199 | 0.024 | 0.000 | 0.009 | 0.000 | -0.015 | -0.001 | 0.011 |
| 67.3 | A | 0.0744 -0.0169 0.0284 | 0.110 | 0.006 | 0.016 | -0.010 | 0.042 | -0.025 | 0.044 |
| 72.8 | A | -0.0237 -0.0148 -0.0405 | 0.010 | 0.004 | 0.028 | 0.010 | 0.016 | 0.006 | 0.014 |
| 73.5 | A | -0.0473 0.0072 0.1091 | 0.037 | 0.001 | 0.198 | 0.013 | -0.086 | -0.006 | 0.079 |
| 77.8 | A | -0.0063 0.2015 -0.1154 | 0.001 | 0.603 | 0.198 | -0.345 | 0.011 | -0.019 | 0.267 |
| 81.3 | A | -0.0107 0.0944 -0.0777 | 0.002 | 0.121 | 0.082 | -0.100 | 0.011 | -0.014 | 0.068 |
| 89.8 | A | 0.1244 -0.1289 0.0118 | 0.173 | 0.186 | 0.002 | -0.017 | 0.016 | -0.179 | 0.120 |
| 97.5 | A | 0.1414 0.1497 0.0904 | 0.189 | 0.212 | 0.077 | 0.128 | 0.121 | 0.200 | 0.160 |
| 101.5 | A | 0.0987 -0.1178 -0.0021 | 0.085 | 0.121 | 0.000 | 0.002 | -0.002 | -0.102 | 0.069 |
| 105.2 | A | 0.1093 0.0960 0.1083 | 0.097 | 0.075 | 0.095 | 0.085 | 0.096 | 0.085 | 0.089 |
| 115.4 | A | 0.1937 -0.0811 -0.0506 | 0.254 | 0.045 | 0.017 | 0.028 | -0.066 | -0.106 | 0.105 |
| 119.4 | A | -0.0618 -0.0641 -0.2918 | 0.024 | 0.026 | 0.537 | 0.118 | 0.114 | 0.025 | 0.196 |
| 121.3 | A | -0.0311 -0.1512 0.0896 | 0.006 | 0.140 | 0.049 | -0.083 | -0.017 | 0.029 | 0.065 |
| 128.6 | A | -0.0088 -0.2195 0.1012 | 0.000 | 0.262 | 0.056 | -0.121 | -0.005 | 0.010 | 0.106 |
| 136.0 | A | 0.2271 0.1571 0.0433 | 0.251 | 0.120 | 0.009 | 0.033 | 0.048 | 0.174 | 0.127 |
| 140.0 | A | 0.0665 -0.1777 -0.2280 | 0.020 | 0.145 | 0.239 | 0.186 | -0.070 | -0.054 | 0.135 |
| 144.3 | A | 0.3095 0.0519 -0.0177 | 0.414 | 0.012 | 0.001 | -0.004 | -0.024 | 0.069 | 0.142 |
| 149.6 | A | -0.0932 -0.1025 0.2782 | 0.035 | 0.042 | 0.311 | -0.115 | -0.104 | 0.038 | 0.129 |
| 153.9 | A | -0.1457 -0.0324 0.0608 | 0.081 | 0.004 | 0.014 | -0.007 | -0.034 | 0.018 | 0.033 |
| 154.8 | A | 0.0247 0.0775 0.2033 | 0.002 | 0.023 | 0.155 | 0.059 | 0.019 | 0.007 | 0.060 |
| 158.8 | A | 0.0251 -0.1463 0.3251 | 0.002 | 0.076 | 0.377 | -0.170 | 0.029 | -0.013 | 0.152 |
| 163.7 | A | 0.0987 -0.0300 0.0621 | 0.033 | 0.003 | 0.013 | -0.006 | 0.021 | -0.010 | 0.016 |
| 167.9 | A | 0.0880 0.0252 -0.0578 | 0.025 | 0.002 | 0.011 | -0.005 | -0.016 | 0.007 | 0.012 |
| 173.4 | A | -0.0709 -0.2239 -0.0516 | 0.015 | 0.150 | 0.008 | 0.035 | 0.011 | 0.048 | 0.058 |
| 177.2 | A | -0.1063 -0.0468 0.1424 | 0.032 | 0.006 | 0.058 | -0.019 | -0.043 | 0.014 | 0.032 |
| 186.4 | A | 0.2381 0.1677 -0.4088 | 0.147 | 0.073 | 0.433 | -0.178 | -0.252 | 0.103 | 0.218 |
| 190.1 | A | -0.2285 0.0742 0.0003 | 0.130 | 0.014 | 0.000 | 0.000 | 0.000 | -0.042 | 0.048 |
| 191.8 | A | -0.1484 -0.2468 0.0146 | 0.054 | 0.149 | 0.001 | -0.009 | -0.005 | 0.090 | 0.068 |
| 200.5 | A | -0.1626 0.0705 0.1182 | 0.059 | 0.011 | 0.031 | 0.019 | -0.043 | -0.026 | 0.034 |
| 204.4 | A | 0.1299 0.0051 -0.0523 | 0.036 | 0.000 | 0.006 | -0.001 | -0.015 | 0.001 | 0.014 |
| 208.9 | A | -0.2886 0.1460 -0.1870 | 0.172 | 0.044 | 0.072 | -0.056 | 0.111 | -0.087 | 0.096 |
| 216.3 | A | 0.0278 -0.0342 0.1810 | 0.001 | 0.002 | 0.063 | -0.012 | 0.010 | -0.002 | 0.022 |
| 221.6 | A | -0.0893 0.0049 -0.1808 | 0.015 | 0.000 | 0.060 | -0.002 | 0.030 | -0.001 | 0.025 |
| 225.9 | A | -0.0232 -0.0466 0.1241 | 0.001 | 0.004 | 0.027 | -0.010 | -0.005 | 0.002 | 0.011 |
| 235.8 | A | -0.2495 0.0554 0.3081 | 0.101 | 0.005 | 0.154 | 0.028 | -0.125 | -0.022 | 0.087 |
| 238.9 | A | 0.1197 0.0902 0.1878 | 0.023 | 0.013 | 0.056 | 0.027 | 0.035 | 0.017 | 0.030 |
| 247.6 | A | 0.0122 0.0077 -0.2299 | 0.000 | 0.000 | 0.078 | -0.003 | -0.004 | 0.000 | 0.026 |
| 251.0 | A | -0.4404 0.0553 0.1087 | 0.277 | 0.004 | 0.017 | 0.009 | -0.068 | -0.035 | 0.099 |
| 257.6 | A | -0.6870 -0.0049 0.2439 | 0.640 | 0.000 | 0.081 | -0.002 | -0.227 | 0.005 | 0.240 |
| 258.7 | A | -0.0251 -0.4522 0.0154 | 0.001 | 0.275 | 0.000 | -0.009 | -0.001 | 0.015 | 0.092 |
| 266.1 | A | -0.4961 -0.2569 0.2699 | 0.313 | 0.084 | 0.093 | -0.088 | -0.170 | 0.162 | 0.163 |
| 271.3 | A | 0.1226 0.1367 -0.3846 | 0.018 | 0.023 | 0.181 | -0.064 | -0.058 | 0.020 | 0.074 |
| 290.3 | A | -0.2693 -0.0595 -0.1926 | 0.077 | 0.004 | 0.040 | 0.012 | 0.055 | 0.017 | 0.040 |
| 293.3 | A | 0.3980 -0.2080 0.4271 | 0.166 | 0.045 | 0.191 | -0.093 | 0.178 | -0.087 | 0.134 |
| 297.6 | A | -0.0044 0.1208 -0.0408 | 0.000 | 0.015 | 0.002 | -0.005 | 0.000 | -0.001 | 0.006 |
| 300.4 | A | 0.1874 0.0213 0.1378 | 0.035 | 0.000 | 0.019 | 0.003 | 0.026 | 0.004 | 0.018 |
| 305.1 | A | -0.3243 -0.0368 0.2060 | 0.102 | 0.001 | 0.041 | -0.007 | -0.065 | 0.012 | 0.048 |
| 327.1 | A | 0.2487 -0.3208 0.1003 | 0.052 | 0.087 | 0.008 | -0.027 | 0.021 | -0.067 | 0.049 |
| 337.9 | A | 0.1140 -0.4517 -0.0046 | 0.010 | 0.161 | 0.000 | 0.002 | 0.000 | -0.041 | 0.057 |
| 362.9 | A | 0.4707 -0.6441 0.5532 | 0.152 | 0.284 | 0.209 | -0.244 | 0.178 | -0.207 | 0.215 |
| 381.6 | A | -0.0782 -0.6035 -0.5172 | 0.004 | 0.225 | 0.165 | 0.193 | 0.025 | 0.029 | 0.131 |
| 389.4 | A | -0.0767 0.1896 -0.1494 | 0.003 | 0.021 | 0.013 | -0.017 | 0.007 | -0.009 | 0.013 |
| 409.6 | A | -0.0541 0.1804 -0.0961 | 0.002 | 0.017 | 0.005 | -0.009 | 0.003 | -0.005 | 0.008 |
| 420.8 | A | -0.0169 -0.0062 -0.1400 | 0.000 | 0.000 | 0.010 | 0.000 | 0.001 | 0.000 | 0.003 |
| 426.0 | A | -0.2235 -0.0691 0.0145 | 0.025 | 0.002 | 0.000 | 0.000 | -0.002 | 0.008 | 0.009 |
| 438.4 | A | -0.4591 -0.1769 -0.3039 | 0.099 | 0.015 | 0.043 | 0.025 | 0.065 | 0.038 | 0.052 |
| 447.9 | A | 0.2747 -0.0341 0.0455 | 0.034 | 0.001 | 0.001 | -0.001 | 0.006 | -0.004 | 0.012 |
| 454.7 | A | -0.1633 0.0345 -0.2179 | 0.012 | 0.001 | 0.021 | -0.003 | 0.015 | -0.002 | 0.011 |
| 461.3 | A | 0.0647 -0.0413 0.0253 | 0.002 | 0.001 | 0.000 | 0.000 | 0.001 | -0.001 | 0.001 |
| 471.8 | A | 0.2335 0.0156 -0.0018 | 0.022 | 0.000 | 0.000 | 0.000 | 0.000 | 0.001 | 0.007 |
| 476.4 | A | 0.0525 0.0637 0.3398 | 0.001 | 0.002 | 0.046 | 0.009 | 0.007 | 0.001 | 0.016 |
| 483.0 | A | 0.2335 0.0735 -0.0206 | 0.021 | 0.002 | 0.000 | -0.001 | -0.002 | 0.007 | 0.008 |
| 485.2 | A | 0.1387 -0.3159 -0.0750 | 0.007 | 0.038 | 0.002 | 0.009 | -0.004 | -0.017 | 0.016 |
| 496.1 | A | -0.0051 0.0725 -0.0352 | 0.000 | 0.002 | 0.000 | -0.001 | 0.000 | 0.000 | 0.001 |
| 508.9 | A | 0.0700 -0.1600 0.0615 | 0.002 | 0.009 | 0.001 | -0.003 | 0.001 | -0.004 | 0.004 |
| 527.5 | A | -0.0703 0.1346 -0.2406 | 0.002 | 0.006 | 0.019 | -0.010 | 0.005 | -0.003 | 0.009 |
| 556.8 | A | 0.0991 -0.0946 0.0296 | 0.003 | 0.003 | 0.000 | -0.001 | 0.001 | -0.003 | 0.002 |
| 573.7 | A | 0.2723 0.1989 -0.0598 | 0.020 | 0.011 | 0.001 | -0.003 | -0.004 | 0.015 | 0.011 |
| 578.1 | A | 0.0990 0.1742 0.0843 | 0.003 | 0.008 | 0.002 | 0.004 | 0.002 | 0.005 | 0.004 |
| 588.2 | A | -0.4337 0.1355 0.1335 | 0.049 | 0.005 | 0.005 | 0.005 | -0.015 | -0.015 | 0.019 |
| 592.2 | A | -0.1546 0.1544 0.3871 | 0.006 | 0.006 | 0.038 | 0.015 | -0.015 | -0.006 | 0.017 |
| 596.7 | A | 0.0609 0.1602 0.2012 | 0.001 | 0.006 | 0.010 | 0.008 | 0.003 | 0.002 | 0.006 |
| 602.1 | A | 0.2670 0.0252 0.1446 | 0.018 | 0.000 | 0.005 | 0.001 | 0.010 | 0.002 | 0.008 |
| 603.5 | A | -0.1555 -0.2280 -0.0243 | 0.006 | 0.013 | 0.000 | 0.001 | 0.001 | 0.009 | 0.006 |
| 612.9 | A | 0.0263 -0.0637 0.0743 | 0.000 | 0.001 | 0.001 | -0.001 | 0.000 | 0.000 | 0.001 |
| 618.8 | A | 0.1678 0.0678 -0.0204 | 0.007 | 0.001 | 0.000 | 0.000 | -0.001 | 0.003 | 0.003 |
| 631.1 | A | -0.1311 0.1705 0.2153 | 0.004 | 0.007 | 0.010 | 0.008 | -0.006 | -0.005 | 0.007 |
| 634.7 | A | -0.1760 -0.2496 0.4178 | 0.007 | 0.014 | 0.039 | -0.023 | -0.016 | 0.010 | 0.020 |
| 639.5 | A | 0.0845 0.0313 0.2701 | 0.002 | 0.000 | 0.016 | 0.002 | 0.005 | 0.001 | 0.006 |
| 642.5 | A | -0.1366 0.3118 0.1761 | 0.004 | 0.021 | 0.007 | 0.012 | -0.005 | -0.009 | 0.011 |
| 652.6 | A | -0.0980 0.1057 -0.2773 | 0.002 | 0.002 | 0.016 | -0.006 | 0.006 | -0.002 | 0.007 |
| 654.7 | A | -0.0452 0.0707 0.1342 | 0.000 | 0.001 | 0.004 | 0.002 | -0.001 | -0.001 | 0.002 |
| 663.7 | A | 0.0202 0.2294 -0.0643 | 0.000 | 0.011 | 0.001 | -0.003 | 0.000 | 0.001 | 0.004 |
| 669.4 | A | 0.1783 -0.1414 -0.0341 | 0.006 | 0.004 | 0.000 | 0.001 | -0.001 | -0.005 | 0.004 |
| 810.8 | A | 0.4102 -0.0194 -1.3581 | 0.023 | 0.000 | 0.253 | 0.004 | -0.076 | -0.001 | 0.092 |
| 845.7 | A | -0.8173 -0.4111 -0.4787 | 0.084 | 0.021 | 0.029 | 0.025 | 0.049 | 0.042 | 0.045 |
| 917.6 | A | 1.1195 -0.4447 0.4081 | 0.134 | 0.021 | 0.018 | -0.019 | 0.049 | -0.053 | 0.058 |
| 952.6 | A | -0.5360 0.0516 0.1083 | 0.029 | 0.000 | 0.001 | 0.001 | -0.006 | -0.003 | 0.010 |
| 968.8 | A | -0.2426 0.8712 -1.2760 | 0.006 | 0.073 | 0.156 | -0.107 | 0.030 | -0.020 | 0.078 |
| 982.1 | A | 1.2319 0.1976 -0.1272 | 0.142 | 0.004 | 0.002 | -0.002 | -0.015 | 0.023 | 0.049 |
| 994.3 | A | -0.0374 0.5930 1.1839 | 0.000 | 0.032 | 0.128 | 0.064 | -0.004 | -0.002 | 0.053 |
| 996.7 | A | 1.1055 0.1119 0.2042 | 0.111 | 0.001 | 0.004 | 0.002 | 0.020 | 0.011 | 0.039 |
| 1009.7 | A | -0.0500 -0.4483 -0.5248 | 0.000 | 0.018 | 0.024 | 0.021 | 0.002 | 0.002 | 0.014 |
| 1011.2 | A | -0.3592 -0.0959 0.8207 | 0.011 | 0.001 | 0.059 | -0.007 | -0.026 | 0.003 | 0.024 |
| 1015.5 | A | 0.8116 -0.5038 -0.2002 | 0.058 | 0.022 | 0.004 | 0.009 | -0.014 | -0.036 | 0.028 |
| 1033.9 | A | 0.0696 -0.0189 -0.8086 | 0.000 | 0.000 | 0.055 | 0.001 | -0.005 | 0.000 | 0.019 |
| 1037.7 | A | 0.2183 0.5290 -0.1600 | 0.004 | 0.023 | 0.002 | -0.007 | -0.003 | 0.010 | 0.010 |
| 1049.9 | A | 0.5861 0.0999 -0.4129 | 0.028 | 0.001 | 0.014 | -0.003 | -0.020 | 0.005 | 0.014 |
| 1064.4 | A | 0.0118 0.0781 0.3085 | 0.000 | 0.000 | 0.008 | 0.002 | 0.000 | 0.000 | 0.003 |
| 1081.9 | A | -0.2597 -0.5538 -0.3725 | 0.005 | 0.024 | 0.011 | 0.016 | 0.007 | 0.011 | 0.013 |
| 1100.3 | A | -0.9122 -0.2904 -1.0001 | 0.062 | 0.006 | 0.074 | 0.022 | 0.068 | 0.020 | 0.048 |
| 1113.0 | A | 1.1637 -0.5279 -0.6688 | 0.098 | 0.020 | 0.033 | 0.026 | -0.057 | -0.045 | 0.050 |
| 1121.1 | A | 0.4935 0.3356 0.2415 | 0.017 | 0.008 | 0.004 | 0.006 | 0.009 | 0.012 | 0.010 |
| 1149.3 | A | 0.0749 1.1172 -0.7308 | 0.000 | 0.085 | 0.036 | -0.056 | -0.004 | 0.006 | 0.041 |
| 1156.7 | A | -0.1901 0.8506 -0.4994 | 0.002 | 0.049 | 0.017 | -0.029 | 0.006 | -0.011 | 0.023 |
| 1166.4 | A | -0.1950 -0.8443 0.1290 | 0.003 | 0.047 | 0.001 | -0.007 | -0.002 | 0.011 | 0.017 |
| 1196.6 | A | -0.1166 -0.5051 0.0283 | 0.001 | 0.016 | 0.000 | -0.001 | 0.000 | 0.004 | 0.006 |
| 1247.7 | A | -0.2269 -0.6652 -0.0345 | 0.003 | 0.026 | 0.000 | 0.001 | 0.000 | 0.009 | 0.010 |
| 1260.7 | A | -0.1007 -0.9823 0.0647 | 0.001 | 0.055 | 0.000 | -0.004 | 0.000 | 0.006 | 0.018 |
| 1281.8 | A | -0.3336 0.5755 0.7321 | 0.006 | 0.018 | 0.029 | 0.023 | -0.013 | -0.011 | 0.018 |
| 1310.4 | A | -0.5531 0.0369 0.0674 | 0.016 | 0.000 | 0.000 | 0.000 | -0.002 | -0.001 | 0.005 |
| 1342.6 | A | -0.0966 -0.6784 -0.1419 | 0.000 | 0.023 | 0.001 | 0.005 | 0.001 | 0.003 | 0.008 |

With ε∞, the static permittivity is:

```
 9.893  -0.090  -1.011
-0.090   8.356  -0.581
-1.011  -0.581  10.366
```

Its principal values are 8.11, 9.28 and 11.23, with a mean of 9.54, of which the lattice gives 67%. It is the value at fixed cell shape, harmonic and at 0 K.

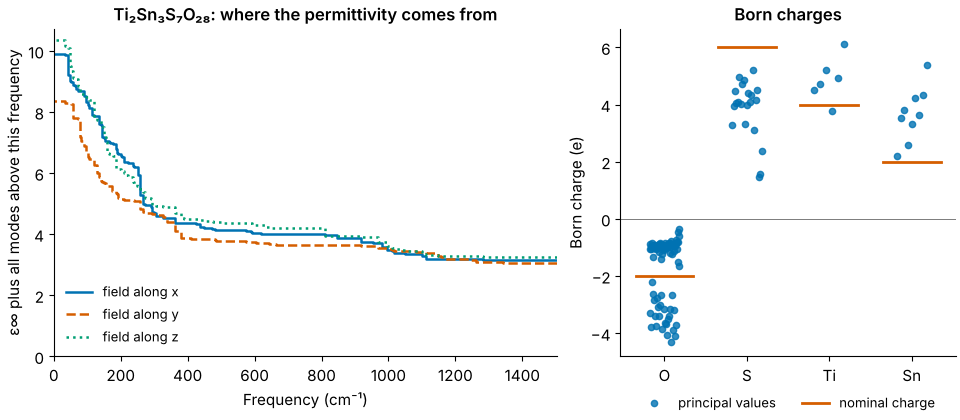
Left: the diagonal entries of the permittivity of ordering F1-2 (P1), as ε∞ plus what each real polar mode adds, summed from the highest mode down, so that they reach the static values at zero frequency. Right: the three principal values of the Born charge of each site, by element.

#### Longitudinal modes

A long longitudinal wave of polarisation carries its own field, which stiffens it. For a wave along the unit vector q, the dynamical matrix gains 4π(e²/4πε₀) (q·p)(q·p)′/(V q·ε∞·q) between any two polar modes. The table has the polar modes' frequencies in cm⁻¹, in order, without that field and for waves along each axis. A row needn't be one mode throughout, since the field mixes them.

| No field | q along x | q along y | q along z |
| --- | --- | --- | --- |
| 32.7 | 32.7 | 32.8 | 33.0 |
| 42.9 | 44.1 | 42.9 | 43.0 |
| 47.7 | 48.4 | 47.8 | 48.9 |
| 51.1 | 51.3 | 51.2 | 51.6 |
| 56.3 | 56.6 | 57.7 | 57.1 |
| 63.1 | 63.2 | 63.1 | 63.2 |
| 67.3 | 67.7 | 67.3 | 67.3 |
| 72.8 | 72.9 | 72.8 | 72.9 |
| 73.5 | 73.7 | 73.5 | 74.2 |
| 77.8 | 77.9 | 79.8 | 78.7 |
| 81.3 | 81.3 | 82.4 | 81.8 |
| 89.8 | 90.4 | 90.8 | 89.8 |
| 97.5 | 98.3 | 98.7 | 97.9 |
| 101.5 | 102.0 | 102.5 | 101.5 |
| 105.2 | 105.8 | 106.1 | 105.7 |
| 115.4 | 116.9 | 115.7 | 115.4 |
| 119.4 | 119.7 | 119.6 | 121.0 |
| 121.3 | 121.4 | 122.4 | 123.0 |
| 128.6 | 128.6 | 130.9 | 129.1 |
| 136.0 | 137.4 | 137.2 | 136.1 |
| 140.0 | 140.1 | 142.4 | 141.4 |
| 144.3 | 147.6 | 144.6 | 144.3 |
| 149.6 | 150.3 | 150.3 | 151.3 |
| 153.9 | 154.8 | 153.9 | 153.9 |
| 154.8 | 155.2 | 155.2 | 155.8 |
| 158.8 | 158.9 | 160.1 | 163.2 |
| 163.7 | 164.1 | 163.8 | 164.9 |
| 167.9 | 168.2 | 168.0 | 168.2 |
| 173.4 | 173.6 | 175.6 | 173.5 |
| 177.2 | 177.5 | 177.4 | 177.8 |
| 186.4 | 187.4 | 187.3 | 190.1 |
| 190.1 | 191.0 | 190.2 | 191.8 |
| 191.8 | 193.3 | 195.5 | 193.1 |
| 200.5 | 201.2 | 200.9 | 201.2 |
| 204.4 | 204.8 | 204.4 | 204.6 |
| 208.9 | 211.5 | 210.0 | 210.1 |
| 216.3 | 216.3 | 216.3 | 217.3 |
| 221.6 | 221.8 | 221.6 | 222.7 |
| 225.9 | 225.9 | 226.0 | 226.5 |
| 235.8 | 236.7 | 235.9 | 237.5 |
| 238.9 | 239.2 | 239.2 | 240.9 |
| 247.6 | 247.6 | 247.6 | 249.1 |
| 251.0 | 252.5 | 251.1 | 251.6 |
| 257.6 | 258.6 | 257.6 | 258.6 |
| 258.7 | 262.9 | 262.8 | 259.2 |
| 266.1 | 271.0 | 269.3 | 267.4 |
| 271.3 | 280.3 | 273.3 | 277.1 |
| 290.3 | 291.2 | 290.4 | 290.7 |
| 293.3 | 297.6 | 294.6 | 297.5 |
| 297.6 | 298.6 | 298.2 | 299.0 |
| 300.4 | 302.3 | 300.4 | 302.2 |
| 305.1 | 317.2 | 305.2 | 309.8 |
| 327.1 | 331.9 | 328.8 | 327.5 |
| 337.9 | 339.0 | 342.5 | 337.9 |
| 362.9 | 373.2 | 370.8 | 369.2 |
| 381.6 | 382.0 | 388.6 | 388.3 |
| 389.4 | 389.7 | 402.6 | 394.9 |
| 409.6 | 409.7 | 413.7 | 410.0 |
| 420.8 | 420.8 | 420.8 | 421.5 |
| 426.0 | 427.0 | 426.3 | 426.0 |
| 438.4 | 443.0 | 440.0 | 441.1 |
| 447.9 | 451.2 | 448.0 | 448.0 |
| 454.7 | 456.5 | 454.8 | 456.2 |
| 461.3 | 461.5 | 461.4 | 461.3 |
| 471.8 | 473.6 | 471.8 | 471.8 |
| 476.4 | 476.6 | 476.5 | 479.7 |
| 483.0 | 484.3 | 483.1 | 483.0 |
| 485.2 | 486.9 | 488.5 | 485.4 |
| 496.1 | 496.1 | 496.3 | 496.1 |
| 508.9 | 509.1 | 509.8 | 509.0 |
| 527.5 | 527.7 | 528.1 | 528.8 |
| 556.8 | 557.0 | 557.0 | 556.8 |
| 573.7 | 574.8 | 574.4 | 573.7 |
| 578.1 | 578.3 | 578.8 | 578.2 |
| 588.2 | 590.9 | 588.6 | 588.4 |
| 592.2 | 593.4 | 592.7 | 594.2 |
| 596.7 | 596.8 | 597.2 | 597.7 |
| 602.1 | 603.0 | 602.1 | 602.6 |
| 603.5 | 605.3 | 604.8 | 603.6 |
| 612.9 | 612.9 | 613.0 | 613.0 |
| 618.8 | 619.5 | 618.9 | 618.8 |
| 631.1 | 631.4 | 631.5 | 631.5 |
| 634.7 | 635.4 | 635.8 | 636.8 |
| 639.5 | 639.7 | 639.6 | 640.9 |
| 642.5 | 642.9 | 644.9 | 643.6 |
| 652.6 | 652.8 | 652.9 | 653.8 |
| 654.7 | 654.8 | 654.9 | 655.7 |
| 663.7 | 663.7 | 665.0 | 663.8 |
| 669.4 | 670.1 | 670.0 | 669.5 |
| 810.8 | 812.4 | 810.8 | 829.3 |
| 845.7 | 852.3 | 847.8 | 850.5 |
| 917.6 | 927.4 | 919.6 | 919.0 |
| 952.6 | 954.7 | 952.6 | 952.7 |
| 968.8 | 969.1 | 975.0 | 977.2 |
| 982.1 | 988.6 | 982.6 | 982.2 |
| 994.3 | 994.3 | 996.5 | 996.6 |
| 996.7 | 1007.1 | 998.2 | 1002.8 |
| 1009.7 | 1009.7 | 1011.0 | 1010.2 |
| 1011.2 | 1012.1 | 1011.6 | 1015.3 |
| 1015.5 | 1032.6 | 1019.7 | 1023.9 |
| 1033.9 | 1034.3 | 1033.9 | 1037.5 |
| 1037.7 | 1039.5 | 1041.5 | 1045.6 |
| 1049.9 | 1058.4 | 1050.1 | 1057.2 |
| 1064.4 | 1064.4 | 1064.5 | 1067.2 |
| 1081.9 | 1082.6 | 1084.7 | 1083.6 |
| 1100.3 | 1104.7 | 1101.0 | 1108.2 |
| 1113.0 | 1119.9 | 1115.0 | 1120.2 |
| 1121.1 | 1149.0 | 1122.1 | 1131.0 |
| 1149.3 | 1154.4 | 1153.1 | 1154.2 |
| 1156.7 | 1163.2 | 1162.0 | 1166.0 |
| 1166.4 | 1175.1 | 1185.0 | 1183.7 |
| 1196.6 | 1197.3 | 1204.2 | 1196.7 |
| 1247.7 | 1248.8 | 1250.8 | 1247.7 |
| 1260.7 | 1260.9 | 1274.0 | 1260.7 |
| 1281.8 | 1283.8 | 1296.9 | 1293.1 |
| 1310.4 | 1316.8 | 1310.5 | 1310.6 |
| 1342.6 | 1342.8 | 1353.9 | 1343.0 |

The Lyddane–Sachs–Teller relation checks the bookkeeping: the product of the squared frequencies with the field, over that without it, has to equal ε(0)/ε∞ along q. Along x the product is 3.138, and 9.893/3.153 = 3.138. Along y the product is 2.726, and 8.356/3.065 = 2.726. Along z the product is 3.193, and 10.366/3.246 = 3.193.

Over all directions the highest polar vibration reaches 1354 cm⁻¹, against 1343 without the field.

#### Error bars

The response was calculated again on the same structure in HSE06, from a mesh of 3×2×2, to see how much rests on the functional. That run printed:

```
  ε∞ (high-frequency dielectric tensor):
        2.985133    -0.002137    -0.018370
       -0.002137     2.904004     0.001624
       -0.018370     0.001624     3.068403
  Born effective charges Z* (e; rows j = field, columns β = displacement):
    site 0:
        -2.35932    1.00335   -0.06619
         1.21110   -1.91902   -0.11150
         0.25056   -0.22310   -0.94036
    site 1:
        -1.27363   -0.19352    0.56439
        -0.22398   -1.12973    0.59304
         0.90477    0.60972   -3.30624
    site 2:
        -1.09232   -0.35684   -0.16044
        -0.46030   -2.00797   -0.10197
        -0.15189   -0.37860   -0.95635
    site 3:
        -2.28134   -0.52533    0.53128
        -0.51672   -1.45983    0.16399
         0.38044   -0.15318   -1.13650
    site 4:
        -1.24954    0.44754    0.31163
         0.62822   -2.06102   -0.76692
         0.51476   -0.64753   -1.38221
    site 5:
        -2.19667   -1.35105   -0.33826
        -1.00390   -2.06174   -0.31699
        -0.23131   -0.30518   -1.08550
    site 6:
        -2.61646   -1.06329    0.92267
        -0.62958   -1.49790    0.34197
         1.04258    0.71483   -1.69188
    site 7:
        -1.35102   -0.63753    0.13375
        -0.69502   -2.21061    0.27752
         0.33945    0.61458   -1.16159
    site 8:
        -2.10096    0.40640   -1.10117
         0.36055   -0.99639    0.31997
        -0.74484    0.23972   -2.03221
    site 9:
        -0.94609    0.07756    0.00586
        -0.38411   -1.99018    1.18031
         0.41327    1.29160   -2.23790
    site 10:
        -2.67012   -0.59791   -0.64625
        -0.43185   -1.43853   -0.04975
        -0.40987    0.20501   -1.14501
    site 11:
        -1.02816   -0.03399   -0.11248
         0.29280   -2.57329   -0.37820
        -0.13517   -0.00727   -1.15726
    site 12:
        -2.51498    1.23239   -0.53904
         1.33050   -2.08033    0.35559
        -0.35672    0.32295   -1.19674
    site 13:
        -2.24733    1.03244   -0.74389
         0.75430   -1.63743    0.39087
        -0.46381    0.27090   -1.25360
    site 14:
        -1.15749   -0.55158    0.43720
        -0.20107   -2.06161    1.03127
         0.60100    1.44445   -2.26609
    site 15:
        -2.52241   -1.30466    0.05078
        -1.25938   -2.01755    0.06659
         0.25703    0.18362   -1.04107
    site 16:
        -1.07455    0.24319    0.49251
         0.32449   -1.80245   -1.33470
         0.53886   -1.35492   -3.07772
    site 17:
        -1.05755   -0.46246   -0.66825
        -0.29827   -1.65814   -1.02851
        -0.38581   -1.25113   -2.50311
    site 18:
        -1.11638    0.33605   -0.50506
         0.29679   -1.55866    1.00066
        -0.43501    1.13455   -2.49545
    site 19:
        -2.55371   -0.09612    0.88555
        -0.29300   -0.94342    0.42118
         0.88564    0.29028   -1.60655
    site 20:
        -2.95651    0.91459   -1.21956
         0.93284   -1.36627    0.52761
        -1.35895    0.73055   -1.84718
    site 21:
        -1.95752    0.82510    0.59563
         0.67411   -1.54073   -0.27849
         0.29968   -0.04528   -1.29922
    site 22:
        -1.20735   -0.32319   -0.58158
        -0.10575   -1.13007   -0.58436
        -0.64374   -0.49693   -3.56126
    site 23:
        -1.45245    1.13786    0.33615
         0.60895   -2.45935   -0.55210
         0.24631   -0.48179   -1.12152
    site 24:
        -1.23954   -0.46004   -0.96593
        -0.49792   -1.48259   -1.17654
        -1.11533   -1.15398   -3.05492
    site 25:
        -1.93753    0.01790    1.19499
        -0.10275   -0.86264    0.19866
         1.31976    0.06559   -2.88848
    site 26:
        -1.09496    0.55795   -0.35576
         0.40166   -0.83109    0.30029
        -0.02336    0.00968   -0.93679
    site 27:
        -1.21335   -0.06163    0.78262
         0.16547   -0.50255    0.03157
         0.36268    0.22398   -0.97591
    site 28:
         3.90506   -0.11902    0.78882
         0.15225    4.06927    0.08032
        -0.07613    0.80971    3.74416
    site 29:
         4.24025    0.72557    0.18863
        -0.94924    4.10746    0.56140
        -0.77160   -0.22711    4.73201
    site 30:
         4.59816    0.12759    0.64439
        -0.16927    4.51981   -0.18906
        -0.94715   -0.45484    4.26356
    site 31:
         4.04593   -0.92787    0.02740
         0.61281    3.84456   -0.06786
        -0.97439   -0.34701    3.78788
    site 32:
         4.67651    0.81360    0.26618
        -0.85589    4.10082    0.42599
         0.60074   -0.59538    4.68355
    site 33:
         4.09793   -0.04276    0.37771
         0.26532    3.99827   -0.21698
         0.08928   -0.97988    3.68363
    site 34:
         2.22388   -0.40028   -0.25073
        -0.33286    1.67640    0.10157
        -0.19527   -0.04728    1.63498
    site 35:
         4.79149   -0.21041   -0.02235
         0.13750    4.63223    0.07726
         0.59422    0.10728    5.04026
    site 36:
         4.82223   -0.87128   -0.00533
         0.15277    3.96788   -0.08848
        -0.26019    0.30598    6.19797
    site 37:
         3.36573    0.75310   -0.02158
         0.55497    2.59408   -0.07613
         0.30278    0.04838    3.56077
    site 38:
         2.93599   -0.37727   -0.36816
        -0.23672    3.91152   -0.67294
        -0.13297   -0.24422    3.18452
    site 39:
         4.76609    0.31582   -0.86614
        -0.20983    3.85877   -0.45614
        -0.13027   -0.22873    4.84532
  Z* charge neutrality: 3.138e-5 e pre-enforcement
```

Its mean ε∞ is 2.9858, and its Born charges differ from the first run's by at most 0.151 e.

The mean of ε∞ is 3.15 ± 0.02. Worked out again, it changes by 0.016 with ε∞ raised by the program's estimate of its error. With the field's response in HSE06 instead it is 2.99, which the error bar leaves out.

The mean static permittivity is 9.54 ± 0.35. Worked out again, it changes by 0.347 with every frequency raised by 2.37%, as the tests moved the first frozen mode, with its noise added in quadrature; by 0.044 with the Born charges raised by the program's estimate of their error; by 0.016 with ε∞ raised by the program's estimate of its error. In quadrature those give 0.350. With the field's response in HSE06 instead it is 9.27, which the error bar leaves out.

The error bars are numerical, and rounded up. They leave out the functional's own error, which is usually the larger, and all effects of temperature.

Weighted over these orderings, which stand for 100% of the polymorph, the mean of ε∞ is 3.14 ± 0.01, with a spread among them of 0.01, and that of the static permittivity is 9.9 ± 0.3, with a spread among them of 0.3.

```
Our DFT code, r²SCAN, ε∞ and the Born charges: 40 atoms (P1 at rest), 4×2×2 k-points, 500 eV, 6 s on one NVIDIA H100 GPU
Our DFT code, r²SCAN, ε∞ and the Born charges: 40 atoms (P1 at rest), 4×2×2 k-points, 500 eV, 4 s on one NVIDIA H100 GPU
Our DFT code, HSE06, ε∞ and the Born charges: 40 atoms (P1 at rest), 3×2×2 k-points, 500 eV, 81 s on one NVIDIA H100 GPU
```

### Limits

The static value is harmonic, at 0 K and fixed cell shape, and leaves out any conduction by ions or electrons.

## Piezoelectricity, polarisation and second harmonics: polymorph F1 of Ti2Sn3S7O28

Polymorph F1 of Ti2Sn3S7O28 has several orderings, and each that is calculated stands for those nearest to it. At 300 K, ordering F1-1 (P1) stands for 59% and ordering F1-2 (P1) stands for 41% of the polymorph.

### Ordering F1-1 (P1)

#### Strained cells

The point group 1 has no inversion centre, so a strain can polarise the crystal. The relaxed cell was strained in each of the six ways, in both senses, with the atoms held at their fractional places. Each cell gave its polarisation as a Berry phase, its stress and its forces, in r²SCAN+rVV10 in our DFT code, on a mesh of 6×3×3 k-points. Shears are engineering strains, and a positive stress is a tension. The phases are along the cell's three vectors, in cycles, and only their changes mean anything. For each cell our DFT code printed the axis, the mesh, and the electronic, ionic and total phases, and returned the stress in GPa, as xx, yy, zz, yz, xz and xy, and the forces in eV/Å:

```
strain xx +1%
b1 6×3×3 0.92658842 135.84393608 136.77052450
b2 6×3×3 -0.88609380 120.08029624 119.19420244
b3 6×3×3 -0.87027226 132.92361450 132.05334225
stress 2.8947 0.9176 0.7650 -0.0371 -0.0009 -0.2004
O1 -0.62500 0.14790 -0.09861
O2 -0.09914 -0.04435 0.09122
O3 -0.06241 -0.04567 0.01552
O4 0.41759 0.02008 -0.16051
O5 0.08650 -0.09871 -0.03802
O6 0.16065 0.12379 0.11661
O7 -0.00412 0.08878 0.01158
O8 0.05608 0.04564 0.02332
O9 0.15564 -0.00810 0.16026
O10 0.11513 0.02126 -0.01251
O11 -0.46817 -0.03759 -0.15909
O12 0.13583 -0.07216 -0.01857
O13 -0.19491 0.05577 -0.13276
O14 -0.14517 0.07994 -0.11388
O15 0.06997 0.01916 -0.02630
O16 0.22365 0.13207 0.06239
O17 0.13555 -0.00724 -0.04414
O18 -0.04842 -0.05232 -0.04419
O19 -0.01689 0.06574 -0.03524
O20 -0.63570 0.09009 0.09931
O21 -0.45626 0.01573 -0.07732
O22 0.14489 -0.07354 -0.12546
O23 0.01466 -0.00616 -0.02260
O24 -0.03679 0.04942 0.00482
O25 0.10952 0.01280 0.12889
O26 0.13272 -0.00871 -0.05876
O27 0.42722 -0.30734 -0.08628
O28 -0.17845 0.00681 0.21615
S1 -0.10555 -0.20283 0.29845
S2 0.29889 -0.32492 0.01592
S3 -0.03095 -0.18283 0.04639
S4 0.28721 -0.02479 -0.31171
S5 0.17761 -0.12495 0.22028
S6 0.15620 0.17657 0.29188
S7 -0.24487 0.29590 -0.13409
Ti1 -0.04411 0.04236 -0.12618
Ti2 -0.00949 0.02516 -0.07070
Sn1 0.00979 0.07475 0.01711
Sn2 0.05832 -0.04393 0.07736
Sn3 0.03277 0.07636 -0.00058

strain xx -1%
b1 6×3×3 0.95766619 135.84393608 136.80160227
b2 6×3×3 -0.88695323 120.08029624 119.19334301
b3 6×3×3 -0.86509676 132.92361450 132.05851774
stress -3.0935 -1.0003 -0.8295 0.0410 0.0009 0.2219
O1 0.67830 -0.16693 0.11060
O2 0.09875 0.04657 -0.09447
O3 0.06364 0.04693 -0.01654
O4 -0.45505 -0.02402 0.17901
O5 -0.08691 0.10080 0.03879
O6 -0.16351 -0.12810 -0.12326
O7 0.01426 -0.09108 -0.01762
O8 -0.05718 -0.04456 -0.02188
O9 -0.15631 0.00767 -0.16528
O10 -0.11776 -0.02248 0.01339
O11 0.51130 0.04231 0.17788
O12 -0.13757 0.07537 0.01902
O13 0.20391 -0.05813 0.14561
O14 0.14792 -0.08331 0.12069
O15 -0.07278 -0.01865 0.02873
O16 -0.23697 -0.14255 -0.07024
O17 -0.14004 0.00858 0.04689
O18 0.04822 0.05534 0.04414
O19 0.01869 -0.06783 0.03609
O20 0.70027 -0.09971 -0.11469
O21 0.50771 -0.01700 0.09032
O22 -0.14847 0.07532 0.13567
O23 -0.01403 0.00628 0.02301
O24 0.03842 -0.05091 -0.00546
O25 -0.11052 -0.01186 -0.13163
O26 -0.14032 0.00903 0.06542
O27 -0.44990 0.33011 0.09258
O28 0.18272 -0.00847 -0.22345
S1 0.12963 0.21885 -0.32122
S2 -0.34088 0.34969 -0.02407
S3 0.03735 0.19938 -0.05068
S4 -0.34270 0.03076 0.33337
S5 -0.22340 0.13208 -0.23985
S6 -0.18628 -0.19402 -0.32102
S7 0.26238 -0.31548 0.13543
Ti1 0.04367 -0.04801 0.12879
Ti2 0.01149 -0.02664 0.07114
Sn1 -0.01704 -0.08013 -0.01295
Sn2 -0.06431 0.04598 -0.08405
Sn3 -0.03671 -0.08120 0.00178

strain yy +1%
b1 6×3×3 0.94669072 135.84393608 136.79062680
b2 6×3×3 -0.89037333 120.08029624 119.18992290
b3 6×3×3 -0.87070011 132.92361450 132.05291439
stress 0.9199 2.9548 0.7497 0.1176 -0.0424 0.0365
O1 -0.07898 0.05195 -0.03540
O2 -0.03083 -0.03676 -0.00597
O3 -0.16102 -0.83731 -0.02892
O4 -0.02322 -0.07788 -0.01042
O5 0.14573 -0.46797 -0.20560
O6 0.13633 0.28993 0.13493
O7 0.07143 0.26379 -0.06936
O8 0.12711 0.78147 -0.00569
O9 -0.05167 0.01160 0.00545
O10 0.12506 0.36594 -0.15193
O11 0.02090 0.05655 -0.01184
O12 0.21017 -0.63145 -0.18342
O13 -0.05343 0.02957 -0.08282
O14 -0.00075 0.09925 -0.07054
O15 0.00389 -0.35901 0.18053
O16 0.12744 0.20370 0.06057
O17 0.01373 0.09984 0.04402
O18 -0.02071 -0.02485 -0.00480
O19 -0.05270 -0.00578 0.00894
O20 -0.01617 0.04479 0.00576
O21 0.00689 -0.08153 0.07138
O22 0.00827 -0.09339 -0.07944
O23 -0.03440 0.00151 0.03473
O24 -0.01824 -0.30867 -0.19863
O25 0.02401 -0.00921 0.02229
O26 0.01997 0.01085 0.01565
O27 0.24615 -0.22105 -0.02305
O28 0.00366 -0.01456 -0.00125
S1 0.19689 0.46876 0.05303
S2 -0.04707 0.04373 -0.25290
S3 -0.19311 0.09332 0.22749
S4 -0.10869 0.07525 0.36718
S5 -0.25479 0.33987 0.21075
S6 -0.17201 -0.41815 0.05055
S7 -0.25079 0.22431 0.01269
Ti1 -0.00639 -0.11818 -0.04789
Ti2 -0.00717 0.01151 0.02271
Sn1 0.04498 -0.01214 -0.05478
Sn2 0.02414 0.02651 0.04905
Sn3 0.02541 0.12384 -0.05302

strain yy -1%
b1 6×3×3 0.93737776 135.84393608 136.78131384
b2 6×3×3 -0.88254221 120.08029624 119.19775402
b3 6×3×3 -0.86460616 132.92361450 132.05900834
stress -0.9979 -3.1670 -0.8146 -0.1308 0.0482 -0.0485
O1 0.07634 -0.04908 0.03677
O2 0.02943 0.03797 0.00515
O3 0.18183 0.91782 0.03179
O4 0.02871 0.08834 0.01177
O5 -0.15796 0.49740 0.22490
O6 -0.14817 -0.30682 -0.14392
O7 -0.08008 -0.28630 0.07923
O8 -0.14489 -0.85827 0.01078
O9 0.05393 -0.01191 -0.00595
O10 -0.13636 -0.39222 0.16518
O11 -0.02691 -0.06600 0.01288
O12 -0.22818 0.67902 0.20115
O13 0.05016 -0.02438 0.08625
O14 0.00365 -0.10718 0.07639
O15 -0.00363 0.39020 -0.19888
O16 -0.13853 -0.21294 -0.06756
O17 -0.01507 -0.10725 -0.05095
O18 0.02254 0.03183 0.00840
O19 0.05764 0.00325 -0.00678
O20 0.01676 -0.04619 -0.00626
O21 -0.00988 0.08663 -0.07445
O22 -0.01013 0.09792 0.08745
O23 0.03502 -0.00212 -0.03535
O24 0.02316 0.33187 0.21649
O25 -0.02292 0.01298 -0.01902
O26 -0.02155 -0.01087 -0.01857
O27 -0.25812 0.22612 0.02529
O28 -0.00192 0.01359 0.00048
S1 -0.22153 -0.53671 -0.06026
S2 0.05905 -0.05692 0.28127
S3 0.21749 -0.11126 -0.24261
S4 0.11955 -0.08329 -0.40003
S5 0.28163 -0.36484 -0.23737
S6 0.19273 0.48277 -0.06048
S7 0.26041 -0.22689 -0.01344
Ti1 0.00462 0.12242 0.04640
Ti2 0.00715 -0.01092 -0.02126
Sn1 -0.04598 0.01172 0.05609
Sn2 -0.02384 -0.03034 -0.05410
Sn3 -0.02617 -0.12917 0.05315

strain zz +1%
b1 6×3×3 0.94646406 135.84393608 136.79040014
b2 6×3×3 -0.88533171 120.08029624 119.19496452
b3 6×3×3 -0.86415629 132.92361450 132.05945821
stress 0.7619 0.7482 3.2835 0.0053 -0.0989 0.0058
O1 -0.01117 -0.02024 -0.03245
O2 -0.17248 -0.09439 0.36119
O3 -0.00453 -0.00557 -0.01959
O4 0.08553 0.00249 -0.12582
O5 0.07361 -0.13383 -0.13667
O6 0.03138 0.07251 0.11764
O7 -0.00352 0.05693 -0.06498
O8 -0.00825 0.01476 -0.01603
O9 0.20436 -0.02797 0.38958
O10 0.06531 0.14261 -0.08766
O11 -0.07630 0.01045 -0.10703
O12 0.00891 -0.05256 -0.08511
O13 -0.07254 0.03797 -0.19138
O14 -0.06683 0.05309 -0.13589
O15 -0.00210 -0.16961 0.16110
O16 -0.00814 -0.01266 0.07957
O17 0.16303 -0.03947 -0.33456
O18 0.03275 0.13033 0.54310
O19 -0.00769 -0.14747 0.54187
O20 -0.05317 0.04615 -0.00980
O21 -0.00793 -0.04627 -0.01186
O22 0.07068 -0.05720 -0.15787
O23 0.01107 0.07451 0.67237
O24 -0.02291 -0.10317 -0.15584
O25 0.15720 0.04302 0.29807
O26 0.05397 0.03045 0.36416
O27 0.01356 -0.02308 0.01416
O28 -0.31389 -0.04053 0.48848
S1 -0.04522 -0.23397 -0.35380
S2 -0.13625 0.24494 0.11634
S3 0.17582 0.17704 -0.25897
S4 -0.19490 -0.04937 -0.08523
S5 -0.05357 -0.09949 -0.50246
S6 -0.04297 0.22690 -0.33740
S7 0.29460 0.07126 -0.52116
Ti1 -0.16094 -0.10102 -0.27001
Ti2 0.04942 -0.03868 -0.32989
Sn1 -0.07877 -0.02959 0.08754
Sn2 0.05700 0.03285 0.20951
Sn3 -0.00413 0.05787 -0.11324

strain zz -1%
b1 6×3×3 0.93760173 135.84393608 136.78153781
b2 6×3×3 -0.88777551 120.08029624 119.19252073
b3 6×3×3 -0.87133973 132.92361450 132.05227477
stress -0.8328 -0.8161 -3.5279 -0.0059 0.1094 -0.0092
O1 0.00809 0.02106 0.03378
O2 0.18816 0.10489 -0.37922
O3 0.00556 0.00613 0.01890
O4 -0.09068 -0.00248 0.13122
O5 -0.07670 0.13762 0.13989
O6 -0.03258 -0.07891 -0.12015
O7 0.00370 -0.06077 0.06958
O8 0.00824 -0.01336 0.01886
O9 -0.22672 0.03238 -0.42111
O10 -0.06822 -0.14451 0.08093
O11 0.07991 -0.01080 0.11047
O12 -0.00746 0.05418 0.08698
O13 0.07659 -0.04299 0.20041
O14 0.07075 -0.05644 0.14162
O15 0.00117 0.17625 -0.16445
O16 0.00760 0.01377 -0.08323
O17 -0.18277 0.04269 0.36232
O18 -0.03678 -0.14392 -0.59975
O19 0.01098 0.16477 -0.59567
O20 0.05220 -0.04844 0.01049
O21 0.00841 0.05005 0.01185
O22 -0.07615 0.05999 0.16713
O23 -0.01062 -0.08315 -0.74002
O24 0.02383 0.11314 0.16164
O25 -0.17111 -0.04495 -0.31565
O26 -0.05779 -0.03408 -0.40886
O27 -0.01546 0.02462 -0.01385
O28 0.34125 0.04293 -0.51922
S1 0.04865 0.25231 0.40336
S2 0.15577 -0.25723 -0.13747
S3 -0.19261 -0.18963 0.29039
S4 0.21455 0.04479 0.10467
S5 0.05592 0.11299 0.57020
S6 0.04591 -0.24973 0.37873
S7 -0.32021 -0.07446 0.55184
Ti1 0.17544 0.10718 0.28120
Ti2 -0.05228 0.04391 0.35783
Sn1 0.08783 0.03194 -0.09104
Sn2 -0.05794 -0.03772 -0.21901
Sn3 0.00556 -0.06404 0.12445

strain yz +2%
b1 6×3×3 0.94880276 135.84393608 136.79273884
b2 6×3×3 -0.89142329 120.08029624 119.18887294
b3 6×3×3 -0.86837869 132.92361450 132.05523581
stress -0.1120 0.1870 -0.0458 2.2468 0.0002 -0.1034
O1 0.05903 -0.10635 0.02973
O2 0.08970 0.15425 -0.29289
O3 -0.03005 -0.05815 -0.14258
O4 -0.16590 -0.11051 0.02470
O5 0.14280 -0.48056 -0.36945
O6 0.19588 0.29490 0.23729
O7 -0.17114 -0.28161 0.25630
O8 0.00132 -0.00769 0.15666
O9 -0.01109 0.14376 -0.08311
O10 -0.18328 -0.40243 0.32709
O11 -0.14091 -0.08254 0.01476
O12 0.18306 -0.41461 -0.27132
O13 0.14796 -0.20653 0.13939
O14 0.22420 -0.24879 0.17963
O15 -0.02203 0.51629 -0.39522
O16 0.05604 0.15029 0.06838
O17 0.11339 -0.07287 -0.09439
O18 -0.01546 0.12397 0.24615
O19 0.02803 0.18885 -0.31739
O20 -0.05467 0.03060 0.10594
O21 0.00716 0.09617 -0.09743
O22 0.22461 -0.24364 -0.18636
O23 0.01463 0.16233 0.20128
O24 0.08161 -0.49746 -0.35541
O25 0.06037 0.03600 0.13406
O26 -0.02579 0.08041 0.02816
O27 0.10038 -0.04935 -0.08563
O28 -0.00276 0.04649 -0.07261
S1 -0.06307 0.13282 -0.53217
S2 -0.33995 -0.55073 0.47805
S3 -0.41289 0.37504 0.37084
S4 0.14473 0.77637 0.04004
S5 -0.10335 0.52747 -0.27522
S6 -0.04645 0.05355 0.55058
S7 -0.09276 -0.02456 0.18308
Ti1 -0.07159 -0.08375 -0.32363
Ti2 0.02493 -0.03093 -0.03685
Sn1 0.02015 -0.01484 -0.02501
Sn2 0.00577 0.15423 0.03143
Sn3 0.02737 -0.07591 0.15315

strain yz -2%
b1 6×3×3 0.93543268 135.84393608 136.77936876
b2 6×3×3 -0.88150235 120.08029624 119.19879389
b3 6×3×3 -0.86668616 132.92361450 132.05692834
stress 0.0440 -0.3096 -0.0682 -2.2522 0.0008 0.1007
O1 -0.06115 0.10503 -0.02724
O2 -0.08481 -0.15420 0.28100
O3 0.03123 0.06233 0.14707
O4 0.16587 0.11139 -0.02448
O5 -0.15993 0.52227 0.38959
O6 -0.21099 -0.31588 -0.25570
O7 0.16145 0.26587 -0.24602
O8 -0.00110 0.00468 -0.14945
O9 0.01081 -0.14344 0.07514
O10 0.16403 0.36700 -0.30954
O11 0.13835 0.08166 -0.01538
O12 -0.19297 0.43608 0.28158
O13 -0.14052 0.20718 -0.12345
O14 -0.21004 0.23686 -0.17150
O15 0.01424 -0.46862 0.36647
O16 -0.06135 -0.15678 -0.06967
O17 -0.12422 0.05893 0.09597
O18 0.01512 -0.12017 -0.25950
O19 -0.01966 -0.18476 0.29595
O20 0.05565 -0.03682 -0.10183
O21 -0.01628 -0.08527 0.08839
O22 -0.23911 0.25673 0.19884
O23 -0.00839 -0.16146 -0.21241
O24 -0.08565 0.54463 0.38723
O25 -0.06186 -0.02321 -0.13045
O26 0.02258 -0.08097 -0.02972
O27 -0.10188 0.04896 0.08629
O28 0.00440 -0.05052 0.07385
S1 0.05384 -0.11663 0.55079
S2 0.36374 0.51389 -0.44759
S3 0.42697 -0.40595 -0.38932
S4 -0.12654 -0.78430 -0.09268
S5 0.12371 -0.53383 0.26187
S6 0.06308 -0.07528 -0.53710
S7 0.09249 0.03039 -0.18327
Ti1 0.08010 0.08577 0.32246
Ti2 -0.02437 0.03084 0.02998
Sn1 -0.02220 0.01999 0.03771
Sn2 -0.00826 -0.16456 -0.05634
Sn3 -0.02637 0.07213 -0.13756

strain xz +2%
b1 6×3×3 0.92874619 135.84393608 136.77268227
b2 6×3×3 -0.88115983 120.08029624 119.19913641
b3 6×3×3 -0.86655999 132.92361450 132.05705452
stress -0.0612 -0.1251 -0.2770 0.0027 2.2421 -0.0771
O1 -0.24058 0.07695 -0.18132
O2 0.24986 0.08395 -0.40260
O3 0.05530 -0.05983 -0.04398
O4 -0.41875 -0.13612 0.28221
O5 -0.14005 0.16341 0.18198
O6 0.27007 0.21202 0.14471
O7 -0.04094 -0.21560 0.09291
O8 0.05852 -0.01672 0.02280
O9 0.40583 -0.02948 0.52103
O10 -0.12488 -0.19140 0.18949
O11 -0.32569 -0.05902 -0.22187
O12 -0.07210 0.15320 0.10226
O13 -0.37309 0.19736 -0.25774
O14 -0.17832 0.13680 -0.16245
O15 0.03222 -0.02380 0.03217
O16 0.16279 0.10653 0.09802
O17 -0.23646 0.09957 0.40276
O18 0.13590 -0.02106 0.07861
O19 0.12514 0.00439 -0.03228
O20 0.31752 -0.07371 -0.20173
O21 -0.19762 -0.04542 -0.11425
O22 -0.32990 0.25536 0.22393
O23 0.09809 -0.01456 0.05895
O24 -0.07434 0.07550 -0.02515
O25 0.23272 0.03497 0.29738
O26 -0.09804 -0.01218 0.06830
O27 -0.13362 0.05583 0.10490
O28 0.51045 -0.01860 -0.66189
S1 0.46222 0.00815 -0.17829
S2 0.10478 -0.35768 -0.26336
S3 0.13251 -0.48343 0.38146
S4 -0.60050 0.15304 -0.47821
S5 0.43394 0.04892 -0.22686
S6 0.49953 -0.07379 -0.14376
S7 -0.38424 -0.03529 0.55206
Ti1 -0.25387 -0.06975 -0.36631
Ti2 -0.22552 -0.03157 0.14946
Sn1 0.03102 0.05033 -0.12935
Sn2 0.15871 0.04904 0.10412
Sn3 -0.02862 0.00363 0.00186

strain xz -2%
b1 6×3×3 0.95504699 135.84393608 136.79898307
b2 6×3×3 -0.89195415 120.08029624 119.18834209
b3 6×3×3 -0.86847950 132.92361450 132.05513500
stress -0.0573 0.0558 0.1393 0.0035 -2.2360 0.0838
O1 0.25327 -0.08069 0.17951
O2 -0.23549 -0.07468 0.36629
O3 -0.05448 0.05952 0.04272
O4 0.38130 0.12864 -0.25796
O5 0.13955 -0.15428 -0.17532
O6 -0.28075 -0.22572 -0.14733
O7 0.05542 0.20964 -0.09837
O8 -0.05684 0.01850 -0.02024
O9 -0.43144 0.03243 -0.57004
O10 0.11725 0.18431 -0.19180
O11 0.36151 0.06545 0.24262
O12 0.07404 -0.14795 -0.10148
O13 0.40191 -0.21028 0.28012
O14 0.19222 -0.15213 0.17897
O15 -0.04138 0.02402 -0.02868
O16 -0.16974 -0.10953 -0.09997
O17 0.21817 -0.09177 -0.37539
O18 -0.13110 0.02752 -0.08225
O19 -0.12377 -0.00918 0.02953
O20 -0.29286 0.06792 0.20195
O21 0.21032 0.05272 0.11821
O22 0.31546 -0.24020 -0.20025
O23 -0.09936 0.01753 -0.05602
O24 0.07422 -0.07271 0.02406
O25 -0.24881 -0.04030 -0.32858
O26 0.07145 0.01216 -0.05078
O27 0.13062 -0.05645 -0.10163
O28 -0.47123 0.01951 0.59905
S1 -0.44387 0.01276 0.15241
S2 -0.08502 0.36451 0.24077
S3 -0.16121 0.48279 -0.37181
S4 0.61570 -0.15488 0.53119
S5 -0.44645 -0.04232 0.21428
S6 -0.51423 0.04942 0.11242
S7 0.34618 0.03526 -0.49183
Ti1 0.26285 0.07586 0.38515
Ti2 0.22550 0.03156 -0.15103
Sn1 -0.02079 -0.05915 0.11460
Sn2 -0.16520 -0.04564 -0.11637
Sn3 0.02710 -0.00421 0.00321

strain xy +2%
b1 6×3×3 0.94192615 135.84393608 136.78586223
b2 6×3×3 -0.88289855 120.08029624 119.19739769
b3 6×3×3 -0.86800127 132.92361450 132.05561323
stress -0.5005 0.0082 -0.0171 -0.1041 -0.0807 2.5181
O1 0.47509 -0.27432 0.08630
O2 -0.10946 -0.11604 0.10437
O3 -0.21619 -0.40256 -0.01451
O4 0.05038 0.06910 -0.09484
O5 -0.27710 0.38216 0.16739
O6 0.32921 0.35356 0.21081
O7 0.25493 0.25036 -0.16025
O8 0.18658 0.36283 -0.01603
O9 -0.01157 0.01190 0.00164
O10 0.18400 0.32939 -0.17902
O11 -0.08317 -0.09167 -0.11433
O12 -0.30246 0.48473 0.17032
O13 0.18290 -0.15594 0.20566
O14 0.22077 -0.22902 0.25272
O15 -0.09693 0.02086 -0.02785
O16 0.38572 0.36966 0.09173
O17 -0.03090 0.12989 0.11812
O18 -0.05167 -0.05096 -0.00313
O19 0.06391 -0.09451 0.02902
O20 0.13489 -0.13828 -0.04763
O21 0.04666 -0.08676 -0.02592
O22 -0.17861 0.19019 0.24407
O23 0.00876 -0.05878 0.00720
O24 -0.02755 -0.05220 0.06562
O25 0.03335 0.02820 0.04516
O26 -0.00909 0.04169 0.01837
O27 -0.70626 0.53965 0.10998
O28 -0.01183 -0.03956 0.04939
S1 -0.50449 0.56257 -0.17137
S2 -0.71513 -0.15746 -0.37934
S3 -0.46017 -0.44869 -0.53593
S4 -0.02599 -0.32852 0.14792
S5 -0.23424 -0.57205 -0.05512
S6 0.46227 -0.50279 -0.05384
S7 0.71489 -0.50587 -0.14622
Ti1 0.05404 -0.00572 -0.09771
Ti2 0.04273 0.02880 -0.03445
Sn1 0.13373 0.04196 -0.00382
Sn2 -0.03618 0.06255 0.01609
Sn3 0.12416 0.05159 0.01940

strain xy -2%
b1 6×3×3 0.94167911 135.84393608 136.78561519
b2 6×3×3 -0.89033196 120.08029624 119.18996428
b3 6×3×3 -0.86745743 132.92361450 132.05615707
stress 0.3437 -0.1611 -0.0467 0.1000 0.0801 -2.5043
O1 -0.44783 0.27137 -0.07566
O2 0.11192 0.11882 -0.10902
O3 0.21966 0.42477 0.01075
O4 -0.05235 -0.05807 0.10305
O5 0.26761 -0.35609 -0.15536
O6 -0.34075 -0.38131 -0.23650
O7 -0.26868 -0.27121 0.17522
O8 -0.18840 -0.37791 0.01387
O9 0.02059 -0.01779 0.00090
O10 -0.19003 -0.34149 0.19136
O11 0.08395 0.08307 0.12072
O12 0.28807 -0.45309 -0.15729
O13 -0.17921 0.15795 -0.18637
O14 -0.21669 0.22682 -0.22876
O15 0.08707 -0.02231 0.02965
O16 -0.42283 -0.40159 -0.10642
O17 0.02700 -0.13543 -0.11999
O18 0.05562 0.06029 0.00877
O19 -0.05816 0.08731 -0.02235
O20 -0.12899 0.13531 0.04216
O21 -0.03837 0.09302 0.01817
O22 0.17852 -0.19393 -0.21809
O23 -0.00685 0.06125 -0.00414
O24 0.03574 0.04011 -0.06071
O25 -0.03609 -0.02204 -0.04495
O26 0.00686 -0.04165 -0.02072
O27 0.63914 -0.49277 -0.10022
O28 0.01322 0.03847 -0.04794
S1 0.48824 -0.55643 0.14327
S2 0.71769 0.20383 0.39650
S3 0.49825 0.47651 0.52131
S4 0.02749 0.33886 -0.15858
S5 0.25219 0.56166 0.02373
S6 -0.45056 0.49328 0.02441
S7 -0.64997 0.46199 0.13486
Ti1 -0.05717 -0.00207 0.09678
Ti2 -0.04186 -0.03113 0.03260
Sn1 -0.13607 -0.04621 0.00504
Sn2 0.02908 -0.06114 -0.02419
Sn3 -0.13707 -0.07104 -0.01585
```

A change of one cycle is a polarisation of one electron's charge times that vector over the volume. For the strain xx the phases change by -0.03108, 0.00086, -0.00518 over 2%. Multiplying by the unstrained vectors, dividing by 549.59 Å³ and by the strain, and taking 1 e/Å² as 16.022 C/m² gives -0.215, 0.035, -0.089 C/m² along x, y and z. Here and below a 3×6 matrix has the polarisation along x, y and z as rows and the strains xx, yy, zz, yz, xz and xy as columns. With the atoms held, and averaged over the symmetry, the piezoelectric tensor e in C/m² is:

```
-0.215   0.087   0.048   0.055  -0.102  -0.003
 0.035  -0.080   0.001  -0.064   0.070   0.052
-0.089  -0.105   0.124  -0.015   0.016  -0.005
```

Real atoms don't stay put. The strain's forces on them, Λ, shift them by Φ⁻¹Λ, where Φ is the force constants, and the Born charges turn those shifts into a polarisation. The shifts, in Å for a strain of 1, are the following for one atom of each site, along x, y and z:

| Site | xx | yy | zz | yz | xz | xy |
| --- | --- | --- | --- | --- | --- | --- |
| O1 | -0.54 -0.05 -0.77 | -0.11 1.81 0.36 | 0.45 0.56 -0.54 | 0.40 -0.64 1.74 | -0.49 0.16 -0.24 | 2.23 0.39 0.68 |
| O2 | -1.64 -0.70 -0.33 | -0.57 -2.05 0.43 | -1.06 -2.30 -2.22 | -0.95 1.66 -0.79 | -0.06 0.99 -0.23 | -1.80 -0.46 -0.41 |
| O3 | -2.08 -0.74 2.08 | 0.63 -3.63 2.99 | -0.12 -1.53 1.64 | -1.07 1.48 -3.38 | -0.38 0.56 -1.12 | -3.96 0.69 -1.66 |
| O4 | 1.56 -2.98 1.48 | 0.43 -2.48 1.46 | -0.73 -1.69 -1.22 | -0.37 0.95 -2.03 | -1.49 1.13 -0.51 | -2.47 0.94 -0.73 |
| O5 | 0.83 -0.43 0.36 | -0.57 -3.58 0.96 | 1.10 1.47 -4.03 | -1.11 -1.48 -0.17 | -0.93 -0.74 1.02 | -2.37 -0.06 -0.77 |
| O6 | 1.03 1.10 -0.90 | -0.25 2.47 1.00 | -0.05 2.07 0.87 | 0.18 -1.19 3.44 | -0.14 -0.12 1.04 | 3.33 -0.61 -0.10 |
| O7 | -1.18 0.61 0.70 | -0.08 1.07 0.57 | -1.04 0.54 0.41 | 0.79 -0.29 0.05 | 1.04 -0.45 -0.33 | -0.84 0.03 -0.34 |
| O8 | 0.80 0.08 -0.50 | -0.01 2.50 -1.23 | -1.16 -1.43 -2.83 | -0.54 1.29 2.72 | -0.18 0.60 -0.41 | 1.02 0.81 1.74 |
| O9 | -1.98 -0.65 1.09 | -0.19 1.49 -0.04 | 2.52 0.84 2.29 | 1.50 -0.14 0.39 | 1.59 -0.96 0.84 | 2.79 -0.47 0.66 |
| O10 | 2.29 0.02 0.51 | 1.12 2.98 0.00 | 0.91 0.84 0.81 | -0.55 0.11 2.14 | -0.16 -0.30 1.33 | 3.31 0.43 1.10 |
| O11 | -2.28 1.08 0.64 | 0.26 0.47 -0.41 | -1.11 -1.58 -2.33 | 0.08 0.64 1.52 | -1.33 1.01 -0.32 | 0.91 0.18 -0.44 |
| O12 | 1.53 0.38 1.47 | 0.17 -1.37 -2.30 | -1.17 0.31 -0.75 | 1.13 -0.49 -3.08 | 1.32 -0.37 -0.18 | -2.54 0.10 0.35 |
| O13 | -0.80 -0.67 -0.59 | -0.59 -2.27 -0.15 | 1.41 1.91 -2.39 | -0.73 -1.53 -1.43 | -0.14 0.00 -0.93 | -1.57 -0.72 -0.37 |
| O14 | 0.50 -0.92 -2.64 | 0.29 -2.24 0.15 | -0.94 -2.56 -2.09 | -0.25 1.22 -2.63 | -1.58 0.77 0.30 | -1.74 1.10 -0.11 |
| O15 | 1.06 0.64 -0.17 | 0.04 0.11 -0.05 | 0.89 1.61 1.50 | -0.03 -1.13 -0.06 | -0.25 -0.01 0.60 | 0.64 -0.47 -0.71 |
| O16 | 0.21 -0.24 0.89 | -0.65 -1.03 -0.11 | 0.52 -0.49 1.84 | -0.73 -0.04 -1.56 | 0.55 -0.42 -0.19 | -1.16 0.09 -0.45 |
| O17 | 1.76 0.02 -0.32 | 0.36 2.03 0.49 | 1.15 1.14 -0.32 | 0.87 -0.32 1.52 | -0.63 -0.09 1.09 | 0.74 0.09 -0.58 |
| O18 | -2.58 1.25 -0.31 | -0.24 -0.07 0.85 | -0.78 0.35 0.46 | -1.13 1.98 -2.48 | 0.75 -0.19 -0.19 | -2.09 -0.40 -0.43 |
| O19 | -0.32 1.31 0.50 | 0.11 1.75 -0.04 | -1.13 -0.12 -0.16 | 0.50 1.27 1.33 | 0.38 0.61 -0.53 | -0.05 -0.63 0.00 |
| O20 | -2.24 2.37 -1.45 | 0.22 3.10 -0.26 | 1.66 0.78 3.00 | 0.67 -0.66 2.45 | 0.86 -1.33 0.60 | 2.94 -0.72 0.70 |
| O21 | -1.86 -1.65 -0.16 | -0.04 -0.41 0.41 | -0.99 0.34 1.64 | 0.82 -0.78 -3.05 | 1.16 -0.69 -1.86 | -1.65 -0.39 -0.44 |
| O22 | -1.35 -1.11 0.01 | 0.19 -0.11 0.19 | -1.19 -2.26 -1.79 | 0.16 1.42 0.85 | -1.65 0.58 -0.68 | 0.69 1.79 0.13 |
| O23 | -1.50 0.62 0.68 | 0.64 -2.59 -0.27 | 0.46 -0.38 1.89 | -0.51 -1.11 -1.67 | 0.93 -0.32 -0.69 | -1.80 0.46 -0.18 |
| O24 | -1.12 0.56 0.11 | -0.38 0.94 -0.21 | 0.82 0.57 1.26 | 0.21 -0.17 -0.11 | 0.40 -0.26 0.10 | 1.98 0.22 0.15 |
| O25 | 1.36 0.24 -0.29 | 0.07 -0.20 -0.58 | 0.86 -0.76 2.77 | -0.20 -0.57 -1.00 | 1.45 -0.88 0.16 | 0.61 -0.67 -0.67 |
| O26 | 0.83 -1.12 -0.38 | 0.44 0.06 0.52 | -0.04 -0.87 -0.07 | 0.25 0.65 -0.45 | -0.47 1.17 -0.19 | -0.92 0.27 -0.36 |
| O27 | 3.35 -0.07 -0.29 | -1.28 -3.31 -3.07 | -0.46 -0.46 1.82 | -1.09 -0.11 -3.89 | -1.20 0.15 -0.99 | 0.71 0.82 3.08 |
| O28 | 0.85 -0.43 -1.00 | 0.45 -0.48 -1.70 | -2.41 2.37 -1.44 | 4.23 -2.86 6.04 | 1.17 -0.60 0.94 | -1.44 -0.95 -0.09 |
| S1 | -0.62 -0.94 0.38 | 0.28 -2.11 1.43 | -0.64 -1.28 -0.32 | -0.62 1.40 -2.71 | -0.68 0.62 -0.43 | -2.62 0.69 -0.74 |
| S2 | 0.96 0.37 -0.52 | -0.14 1.83 0.45 | 0.55 1.53 0.56 | 0.14 -0.69 1.67 | -0.48 -0.11 0.55 | 1.81 -0.15 -0.16 |
| S3 | -0.28 -0.54 0.07 | -0.63 -1.96 0.42 | 0.66 0.52 -1.97 | -0.95 -0.12 -0.82 | -0.11 -0.08 0.06 | -1.72 -0.46 -0.63 |
| S4 | -0.75 0.80 -0.13 | 0.14 2.29 -0.13 | 1.46 0.88 1.94 | 0.50 -0.18 1.25 | 0.61 -0.73 0.73 | 2.84 -0.24 0.70 |
| S5 | -0.60 -0.09 0.78 | 0.16 -0.72 -0.55 | -0.71 0.21 0.48 | 0.54 -0.62 -2.05 | 1.28 -0.39 -0.78 | -1.84 0.05 -0.08 |
| S6 | -0.74 0.40 0.24 | 0.14 1.15 -0.37 | -1.08 -1.47 -1.97 | 0.00 1.23 1.79 | -0.61 0.75 -0.52 | 0.71 0.51 0.46 |
| S7 | 2.04 -0.27 -0.72 | -0.13 -1.13 -2.14 | -0.25 0.30 -1.38 | -0.97 -0.78 2.88 | -1.00 0.08 0.37 | 0.37 -0.43 1.07 |
| Ti1 | -0.02 0.76 -0.05 | -0.29 -0.06 -0.44 | 0.46 0.81 1.18 | -0.40 -0.42 -1.22 | 0.12 -0.30 -0.03 | -0.11 -0.45 -0.40 |
| Ti2 | -0.30 -0.91 -0.58 | 0.32 -0.97 0.62 | -0.67 -1.94 -1.76 | -0.19 1.09 -0.51 | -1.42 0.89 -0.11 | -0.95 0.73 -0.46 |
| Sn1 | -0.10 0.33 -0.13 | 0.23 1.09 0.53 | -0.53 0.45 0.43 | 0.39 0.53 -0.38 | 0.36 0.49 -0.29 | -0.64 -0.31 -0.25 |
| Sn2 | 0.86 0.48 -0.04 | 0.28 1.10 -0.51 | 1.37 -0.62 3.84 | 0.63 -0.87 0.61 | 2.24 -1.19 0.72 | 2.25 -1.51 0.00 |
| Sn3 | 3.06 1.10 0.29 | -0.81 4.54 0.74 | 1.00 1.35 -1.03 | -1.59 0.26 3.09 | -0.83 -0.06 1.30 | 4.39 -0.26 0.75 |

They add this to e, in C/m²:

```
 0.460  -0.221  -0.010  -0.207   0.062   0.399
 0.073   0.698   0.274   0.442  -0.055  -0.199
 0.064   0.284  -0.201   0.316   0.084  -0.016
```

So the whole tensor is:

```
 0.245  -0.134   0.038  -0.152  -0.040   0.396
 0.108   0.618   0.275   0.378   0.015  -0.147
-0.025   0.179  -0.078   0.302   0.101  -0.021
```

Its largest entry has a size of 0.62 ± 0.02 C/m². Worked out again, it changes by 0.015 with every frequency raised by 0.34%, as the tests moved the first frozen mode, with its noise added in quadrature; by 0.001 with the Born charges raised by the program's estimate of their error. In quadrature those give 0.015.

The same shifts lower the elastic constants by ΛᵀΦ⁻¹Λ/V, from a mean of 315.4 GPa for C₁₁, C₂₂ and C₃₃ with the atoms held to 62.8. At zero field, in GPa, they are:

```
69.8  14.5  19.8  -0.6   2.7   2.6
14.5  39.3  22.8  -3.0   3.9   1.3
19.8  22.8  79.3  -0.5  -4.2   0.0
-0.6  -3.0  -0.5  14.2  -3.1  -1.4
 2.7   3.9  -4.2  -3.1  26.5  -3.5
 2.6   1.3   0.0  -1.4  -3.5  15.4
```

The response to a stress is d = e C⁻¹, in pC/N:

```
 3.47  -7.47   1.80  -9.25   1.76  25.37
-1.52  19.88  -1.70  29.84  -0.12  -8.35
-1.33   7.74  -2.44  24.04   5.39   1.55
```

Over all directions, the largest longitudinal coefficient, the charge on two faces for a force across them, is 33.2 ± 4.2 pC/N, along (-0.23, 0.87, 0.44). Worked out again, it changes by 4.14 with every frequency raised by 0.34%, as the tests moved the first frozen mode, with its noise added in quadrature; by 0.06 with the Born charges raised by the program's estimate of their error. In quadrature those give 4.14. The strained cells' mesh, cutoff and step weren't tested, and aren't in these error bars. In Kelvin's form, which doubles the shear constants, the lowest eigenvalue of the elastic constants is 23.4 GPa.

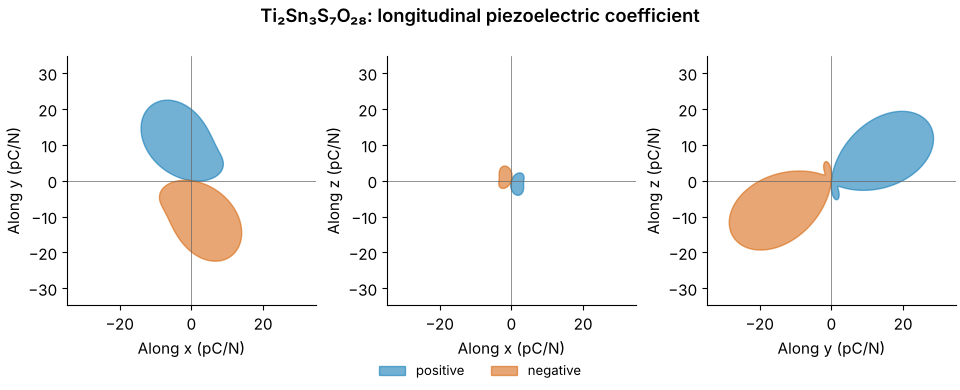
The longitudinal piezoelectric coefficient of ordering F1-1 (P1) in the three Cartesian planes. The distance from the centre is its size along that direction, and the colour its sign. A plane that looks empty has almost none.

#### Polarisation

The point group 1 is polar. A polarisation has a meaning only against a non-polar reference, and no centrosymmetric arrangement was found in this cell, so none is given.

#### Second harmonics

Third-order perturbation theory in r²SCAN gives the electrons' static second-order susceptibility, half of which is the second-harmonic tensor. In pm/V, with the harmonic's polarisation as rows and the pump's pairs xx, yy, zz, yz, xz and xy as columns, it returned the susceptibility:

```
 1.8752   0.2831  -3.3157   1.7705   2.3036   4.3551
 4.3551  -1.2432  -2.1170   3.9521   1.7705   0.2831
 2.3036   3.9521  12.0989  -2.1170  -3.3157   1.7705
```

Halved and averaged over the symmetry, that is:

```
 0.938   0.142  -1.658   0.885   1.152   2.178
 2.178  -0.622  -1.059   1.976   0.885   0.142
 1.152   1.976   6.049  -1.059  -1.658   0.885
```

The largest static second-harmonic coefficient is d₃₃ = 6.049 ± 0.007 pm/V, and the root mean square for a powder is 3.91. That error bar is the program's own estimate, and leaves out the cutoff and the relaxation's tolerance, which can matter more. These are the limits at long wavelength. The indices' dispersion, which decides whether the phases can be matched, isn't included.

### Ordering F1-2 (P1)

#### Strained cells

The point group 1 has no inversion centre, so a strain can polarise the crystal. The relaxed cell was strained in each of the six ways, in both senses, with the atoms held at their fractional places. Each cell gave its polarisation as a Berry phase, its stress and its forces, in r²SCAN+rVV10 in our DFT code, on a mesh of 6×3×3 k-points. Shears are engineering strains, and a positive stress is a tension. The phases are along the cell's three vectors, in cycles, and only their changes mean anything. For each cell our DFT code printed the axis, the mesh, and the electronic, ionic and total phases, and returned the stress in GPa, as xx, yy, zz, yz, xz and xy, and the forces in eV/Å:

```
strain xx +1%
b1 6×3×3 -0.60902521 135.06332656 134.45430135
b2 6×3×3 -0.73643728 125.98793018 125.25149289
b3 6×3×3 0.72385664 133.53359176 134.25744841
stress 2.9428 0.8988 0.7833 -0.0731 -0.0182 -0.2007
O1 -0.60557 0.12629 -0.09514
O2 -0.08599 -0.03961 0.06681
O3 -0.05897 -0.03381 0.02526
O4 0.39790 0.00861 -0.13248
O5 0.09882 -0.10449 -0.05007
O6 0.15671 0.13312 0.10119
O7 0.08752 0.12039 -0.03669
O8 0.06157 0.03926 0.02481
O9 0.11677 -0.00359 0.13640
O10 0.12784 0.03687 -0.02570
O11 -0.42332 -0.00818 -0.13122
O12 0.10186 -0.04519 -0.00270
O13 -0.21514 0.07418 -0.13994
O14 -0.12295 0.06105 -0.12557
O15 0.07359 0.02300 -0.02927
O16 0.24156 0.14510 0.07700
O17 0.14536 -0.01020 -0.04767
O18 -0.07660 -0.05259 -0.03019
O19 -0.02124 0.05005 -0.02739
O20 -0.64915 0.09663 0.07618
O21 -0.41712 0.00831 -0.04736
O22 0.12183 -0.07595 -0.12202
O23 0.01446 -0.01134 -0.01572
O24 -0.04060 0.05277 0.00888
O25 0.10408 0.01278 0.12536
O26 0.23380 -0.00317 -0.15585
O27 0.39365 -0.29371 0.02284
O28 -0.36925 0.04761 0.29343
S1 -0.11396 -0.16533 0.26910
S2 0.27765 -0.31492 0.03408
S3 -0.03028 -0.20277 0.05843
S4 0.31039 -0.04980 -0.26742
S5 0.13489 -0.18616 0.20487
S6 0.12803 0.16053 0.26750
S7 -0.01840 0.24074 -0.32916
Ti1 -0.04278 0.01975 -0.10873
Ti2 -0.12659 0.09908 0.08426
Sn1 0.06585 -0.04121 0.08375
Sn2 0.02448 0.08214 0.01466
Sn3 -0.00071 0.00377 -0.05460

strain xx -1%
b1 6×3×3 -0.57316248 135.06332656 134.49016408
b2 6×3×3 -0.73799765 125.98793018 125.24993253
b3 6×3×3 0.72882340 133.53359176 134.26241516
stress -3.1424 -0.9753 -0.8524 0.0820 0.0192 0.2224
O1 0.65838 -0.14140 0.10697
O2 0.08867 0.04242 -0.06784
O3 0.05961 0.03456 -0.02808
O4 -0.43637 -0.00808 0.14935
O5 -0.09845 0.10487 0.04814
O6 -0.15709 -0.13382 -0.10690
O7 -0.08517 -0.12749 0.03612
O8 -0.06306 -0.04094 -0.02456
O9 -0.11495 0.00124 -0.13916
O10 -0.13044 -0.03679 0.02335
O11 0.46252 0.00653 0.14537
O12 -0.10302 0.04419 0.00196
O13 0.22431 -0.07915 0.15033
O14 0.12029 -0.06128 0.13408
O15 -0.07569 -0.02552 0.03285
O16 -0.25350 -0.15435 -0.08570
O17 -0.14979 0.01036 0.05072
O18 0.07521 0.05863 0.03172
O19 0.02218 -0.05176 0.02584
O20 0.71667 -0.10826 -0.08929
O21 0.46531 -0.01444 0.05894
O22 -0.12064 0.07403 0.12730
O23 -0.01423 0.01276 0.01652
O24 0.04429 -0.05595 -0.01115
O25 -0.10634 -0.01408 -0.13175
O26 -0.24577 0.00451 0.16914
O27 -0.41164 0.31561 -0.02278
O28 0.38198 -0.05108 -0.30882
S1 0.14618 0.17790 -0.29264
S2 -0.32170 0.34063 -0.04317
S3 0.03117 0.22225 -0.05845
S4 -0.37007 0.05779 0.28896
S5 -0.17343 0.20238 -0.22252
S6 -0.15697 -0.17001 -0.28628
S7 0.02357 -0.26013 0.34639
Ti1 0.04342 -0.02191 0.11359
Ti2 0.12565 -0.10347 -0.09152
Sn1 -0.07307 0.04623 -0.08853
Sn2 -0.02920 -0.09120 -0.01206
Sn3 0.00119 -0.00580 0.05349

strain yy +1%
b1 6×3×3 -0.58557828 135.06332656 134.47774828
b2 6×3×3 -0.74146186 125.98793018 125.24646831
b3 6×3×3 0.72431643 133.53359176 134.25790820
stress 0.9009 3.0163 0.7833 0.1119 -0.0367 0.0804
O1 -0.06613 0.01681 -0.03940
O2 -0.01815 -0.03262 -0.01080
O3 -0.15282 -0.85129 0.04201
O4 -0.03388 -0.09603 -0.00441
O5 0.16278 -0.48298 -0.23133
O6 0.14848 0.32864 0.12597
O7 0.09507 0.28136 -0.07851
O8 0.13228 0.76838 -0.00229
O9 -0.04542 0.00792 0.00895
O10 0.13932 0.36192 -0.15663
O11 0.02765 0.09440 -0.00871
O12 0.15792 -0.67733 -0.18612
O13 -0.06464 0.05005 -0.09133
O14 0.00533 0.06444 -0.06094
O15 0.00810 -0.30271 0.17139
O16 0.13802 0.21362 0.07346
O17 0.00745 0.09559 0.01943
O18 -0.02218 0.03511 0.04367
O19 -0.04765 -0.02448 0.03927
O20 -0.01661 0.04843 0.00254
O21 0.00693 -0.06793 0.06651
O22 0.01422 -0.09685 -0.07284
O23 -0.02878 0.00848 0.02980
O24 -0.01312 -0.33050 -0.19558
O25 0.02612 -0.01564 0.02928
O26 0.01318 0.01232 0.02900
O27 0.24297 -0.23185 0.04419
O28 -0.00504 -0.00748 0.00117
S1 0.16506 0.47994 -0.05728
S2 -0.06929 -0.01129 -0.22606
S3 -0.21164 0.08832 0.24091
S4 -0.13981 0.09396 0.36699
S5 -0.23364 0.34698 0.23855
S6 -0.16301 -0.42097 0.04005
S7 -0.23615 0.22264 -0.06188
Ti1 -0.00749 -0.13451 -0.04835
Ti2 0.05335 -0.01875 -0.08727
Sn1 0.03041 0.05340 0.04476
Sn2 0.01386 0.13830 -0.02670
Sn3 -0.01306 -0.00784 -0.01158

strain yy -1%
b1 6×3×3 -0.59673200 135.06332656 134.46659456
b2 6×3×3 -0.73284204 125.98793018 125.25508814
b3 6×3×3 0.72845175 133.53359176 134.26204351
stress -0.9732 -3.2282 -0.8518 -0.1249 0.0432 -0.0975
O1 0.06123 -0.00950 0.04126
O2 0.01927 0.03450 0.01243
O3 0.17268 0.93378 -0.04943
O4 0.04120 0.11056 0.00419
O5 -0.17461 0.50926 0.24835
O6 -0.16141 -0.34671 -0.13512
O7 -0.10797 -0.30346 0.08958
O8 -0.15111 -0.84632 0.00533
O9 0.04698 -0.00912 -0.01021
O10 -0.15070 -0.38394 0.16472
O11 -0.03833 -0.11076 0.00604
O12 -0.17288 0.73020 0.20526
O13 0.06168 -0.04700 0.09233
O14 -0.00981 -0.06584 0.06683
O15 -0.00739 0.32308 -0.18615
O16 -0.14778 -0.22075 -0.08146
O17 -0.00740 -0.10629 -0.02564
O18 0.02108 -0.02871 -0.04272
O19 0.05070 0.02283 -0.04181
O20 0.01764 -0.05086 -0.00304
O21 -0.01035 0.07034 -0.06921
O22 -0.01425 0.09811 0.07680
O23 0.02891 -0.00752 -0.02962
O24 0.01888 0.35609 0.21254
O25 -0.02628 0.01813 -0.02962
O26 -0.01562 -0.01124 -0.02877
O27 -0.25371 0.23924 -0.04443
O28 0.00338 0.00758 0.00075
S1 -0.18151 -0.55133 0.06060
S2 0.08226 0.01161 0.25171
S3 0.23283 -0.10309 -0.25253
S4 0.15128 -0.10667 -0.39468
S5 0.26196 -0.37999 -0.26558
S6 0.18571 0.48922 -0.04137
S7 0.24873 -0.23083 0.06252
Ti1 0.00633 0.14010 0.04967
Ti2 -0.05284 0.02270 0.08730
Sn1 -0.03095 -0.05544 -0.04686
Sn2 -0.01339 -0.14870 0.02731
Sn3 0.01553 0.00675 0.01266

strain zz +1%
b1 6×3×3 -0.58681861 135.06332656 134.47650796
b2 6×3×3 -0.73694938 125.98793018 125.25098079
b3 6×3×3 0.72928152 133.53359176 134.26287328
stress 0.7850 0.7828 3.1990 0.0097 -0.1048 -0.0204
O1 -0.01170 -0.01410 -0.03253
O2 -0.14550 -0.09148 0.19209
O3 -0.00116 -0.00765 0.01221
O4 0.07677 -0.00511 -0.09839
O5 0.08066 -0.14523 -0.15237
O6 0.01897 0.06235 0.08944
O7 0.00930 0.07214 -0.06706
O8 -0.00753 0.01507 -0.00192
O9 0.18400 -0.03167 0.41475
O10 0.07031 0.14164 -0.09708
O11 -0.06665 0.01546 -0.09249
O12 0.00230 -0.04315 -0.09219
O13 -0.07147 0.04367 -0.17716
O14 -0.09580 0.06415 -0.18570
O15 -0.00048 -0.18351 0.20593
O16 -0.00579 -0.00528 0.09533
O17 0.17848 -0.07517 -0.37030
O18 0.01567 0.19688 0.50329
O19 0.00063 -0.19572 0.59362
O20 -0.04559 0.04327 -0.02780
O21 -0.02081 -0.04334 0.01378
O22 0.08034 -0.06455 -0.17853
O23 -0.00156 0.05276 0.62867
O24 -0.02327 -0.09085 -0.14632
O25 0.14800 0.04239 0.29947
O26 0.13432 0.02909 0.07094
O27 0.01090 -0.04189 0.03432
O28 -0.27042 -0.00922 0.29740
S1 0.01719 -0.29577 -0.32351
S2 -0.15099 0.29489 0.12563
S3 0.13475 0.16896 -0.19175
S4 -0.19247 -0.06020 -0.10585
S5 -0.03261 -0.10547 -0.46262
S6 -0.06602 0.26357 -0.38580
S7 0.25632 0.05458 -0.36229
Ti1 -0.14232 -0.09254 -0.25008
Ti2 -0.16423 -0.02666 0.15329
Sn1 0.05328 0.04014 0.21130
Sn2 0.00062 0.05490 -0.09321
Sn3 0.04356 -0.02735 -0.04660

strain zz -1%
b1 6×3×3 -0.59560777 135.06332656 134.46771879
b2 6×3×3 -0.73749012 125.98793018 125.25044006
b3 6×3×3 0.72337117 133.53359176 134.25696293
stress -0.8508 -0.8523 -3.4313 -0.0095 0.1106 0.0186
O1 0.00799 0.01685 0.03406
O2 0.16185 0.10284 -0.19153
O3 0.00166 0.00718 -0.01478
O4 -0.08038 0.00877 0.10227
O5 -0.08306 0.14715 0.15270
O6 -0.01823 -0.06409 -0.09029
O7 -0.01088 -0.07869 0.07235
O8 0.00752 -0.01544 0.00336
O9 -0.20648 0.03543 -0.45198
O10 -0.07243 -0.14162 0.08652
O11 0.06686 -0.02051 0.09266
O12 -0.00163 0.04182 0.09342
O13 0.07413 -0.04993 0.18202
O14 0.09819 -0.06632 0.19618
O15 0.00036 0.18906 -0.21158
O16 0.00651 0.00765 -0.09894
O17 -0.19836 0.07903 0.39993
O18 -0.01911 -0.21198 -0.54538
O19 0.00148 0.21687 -0.64941
O20 0.04464 -0.04675 0.02875
O21 0.02034 0.04468 -0.01526
O22 -0.08530 0.06500 0.18657
O23 0.00252 -0.05749 -0.69366
O24 0.02577 0.09860 0.15014
O25 -0.16313 -0.04757 -0.32278
O26 -0.14148 -0.03109 -0.09513
O27 -0.01059 0.04527 -0.03163
O28 0.28329 0.00920 -0.30500
S1 -0.01529 0.32150 0.35740
S2 0.16931 -0.30949 -0.14678
S3 -0.14976 -0.17804 0.21824
S4 0.21151 0.05625 0.13512
S5 0.03778 0.12116 0.52937
S6 0.07251 -0.28703 0.43247
S7 -0.26850 -0.05973 0.37105
Ti1 0.15644 0.10025 0.26551
Ti2 0.17480 0.02951 -0.16162
Sn1 -0.05351 -0.04158 -0.21776
Sn2 -0.00049 -0.06525 0.10481
Sn3 -0.04688 0.02854 0.04849

strain yz +2%
b1 6×3×3 -0.58570451 135.06332656 134.47762205
b2 6×3×3 -0.74009643 125.98793018 125.24783375
b3 6×3×3 0.72421337 133.53359176 134.25780513
stress -0.1851 0.1754 -0.0465 2.2916 -0.0512 -0.1309
O1 0.04688 -0.10433 0.02592
O2 0.08794 0.15743 -0.28387
O3 0.01375 0.11070 -0.15732
O4 -0.10831 -0.08845 -0.00679
O5 0.16257 -0.51792 -0.40603
O6 0.17046 0.27951 0.22805
O7 -0.19516 -0.28413 0.28147
O8 0.00138 -0.00443 0.16253
O9 -0.00881 0.14866 -0.08388
O10 -0.20834 -0.40467 0.33644
O11 -0.09268 -0.06059 0.03030
O12 0.14426 -0.41952 -0.25445
O13 0.15786 -0.22067 0.15802
O14 0.21766 -0.24764 0.20718
O15 -0.03398 0.50716 -0.42828
O16 0.08177 0.18601 0.08115
O17 0.11756 -0.12379 -0.17493
O18 -0.03636 0.23220 0.37453
O19 0.00611 0.24944 -0.41760
O20 -0.05167 0.02665 0.11056
O21 0.01583 0.08288 -0.10778
O22 0.22480 -0.25447 -0.22167
O23 0.01935 0.14143 0.16617
O24 0.08723 -0.48438 -0.32786
O25 0.06382 0.03284 0.14872
O26 -0.02720 0.01273 0.05738
O27 -0.08544 0.09273 -0.08142
O28 -0.06560 0.03999 0.00747
S1 -0.11010 -0.12266 -0.60947
S2 -0.33181 -0.50219 0.60084
S3 -0.46212 0.38353 0.36640
S4 0.16362 0.75777 0.01363
S5 -0.05493 0.57625 -0.28852
S6 -0.07064 0.03440 0.60238
S7 0.15575 -0.16549 0.10193
Ti1 -0.05171 -0.06623 -0.33801
Ti2 0.06624 -0.05254 -0.00105
Sn1 0.00539 0.15985 0.03186
Sn2 0.00672 -0.05508 0.14141
Sn3 -0.02213 -0.03300 -0.04551

strain yz -2%
b1 6×3×3 -0.59646893 135.06332656 134.46685764
b2 6×3×3 -0.73426013 125.98793018 125.25367004
b3 6×3×3 0.72870210 133.53359176 134.26229386
stress 0.1250 -0.2981 -0.0848 -2.2979 0.0539 0.1271
O1 -0.05011 0.10636 -0.02274
O2 -0.08087 -0.15390 0.27038
O3 -0.01456 -0.10368 0.15919
O4 0.10740 0.08879 0.00596
O5 -0.18006 0.56181 0.42593
O6 -0.18180 -0.29731 -0.24331
O7 0.18081 0.26679 -0.27033
O8 -0.00108 -0.00131 -0.15764
O9 0.00899 -0.14955 0.07530
O10 0.18816 0.37289 -0.32252
O11 0.08880 0.05768 -0.03351
O12 -0.15147 0.43972 0.26334
O13 -0.15029 0.21791 -0.14360
O14 -0.20638 0.23425 -0.19498
O15 0.02521 -0.46187 0.39376
O16 -0.08803 -0.19383 -0.08436
O17 -0.12769 0.11172 0.18239
O18 0.04003 -0.23999 -0.40286
O19 0.00066 -0.23905 0.38477
O20 0.05208 -0.03300 -0.10540
O21 -0.02649 -0.07396 0.09489
O22 -0.23953 0.26777 0.23312
O23 -0.01347 -0.14028 -0.17441
O24 -0.09035 0.52838 0.35511
O25 -0.06750 -0.02088 -0.15031
O26 0.02724 -0.01162 -0.05808
O27 0.08381 -0.08933 0.08470
O28 0.06242 -0.04079 -0.00362
S1 0.10178 0.15334 0.63964
S2 0.35609 0.46313 -0.57129
S3 0.47504 -0.41392 -0.38102
S4 -0.14247 -0.76592 -0.05831
S5 0.07786 -0.58094 0.27691
S6 0.08987 -0.05818 -0.57681
S7 -0.15017 0.16246 -0.10639
Ti1 0.06138 0.06999 0.33964
Ti2 -0.07430 0.05979 0.01322
Sn1 -0.00832 -0.17110 -0.05329
Sn2 -0.00655 0.04711 -0.12616
Sn3 0.02385 0.03053 0.04259

strain xz +2%
b1 6×3×3 -0.60288422 135.06332656 134.46044234
b2 6×3×3 -0.73221360 125.98793018 125.25571658
b3 6×3×3 0.72698335 133.53359176 134.26057511
stress -0.1003 -0.1129 -0.2811 -0.0490 2.2751 -0.1533
O1 -0.23691 0.06817 -0.17801
O2 0.21444 0.08041 -0.34279
O3 0.07095 -0.00714 -0.03149
O4 -0.37788 -0.09837 0.28862
O5 -0.16929 0.18634 0.21164
O6 0.24070 0.19267 0.12121
O7 -0.11378 -0.24337 0.14511
O8 0.06563 -0.00509 0.01041
O9 0.36651 -0.03233 0.47729
O10 -0.15345 -0.20958 0.20132
O11 -0.28875 -0.04985 -0.22907
O12 -0.03827 0.11004 0.07591
O13 -0.36667 0.18950 -0.24865
O14 -0.26780 0.16886 -0.23061
O15 0.03164 -0.04062 0.04019
O16 0.19070 0.12511 0.10500
O17 -0.25508 0.10823 0.41979
O18 0.08373 -0.04043 0.02403
O19 0.09618 -0.00405 -0.03286
O20 0.25886 -0.06556 -0.17193
O21 -0.14338 -0.04737 -0.08099
O22 -0.33884 0.25695 0.26068
O23 0.09285 -0.00558 0.05352
O24 -0.06215 0.07321 -0.02637
O25 0.21851 0.03442 0.29456
O26 -0.28337 -0.00491 0.26937
O27 0.11854 -0.13899 0.08371
O28 0.69375 -0.06771 -0.59987
S1 0.47837 -0.07386 -0.05905
S2 0.13476 -0.34880 -0.27204
S3 0.14737 -0.51087 0.28437
S4 -0.48902 0.17324 -0.49229
S5 0.43622 0.09371 -0.23843
S6 0.47462 -0.09402 -0.14766
S7 -0.83691 0.20742 0.51039
Ti1 -0.21658 -0.03602 -0.35917
Ti2 0.19331 0.09448 -0.35020
Sn1 0.15403 0.04288 0.09403
Sn2 -0.00145 -0.02129 0.00667
Sn3 -0.12209 -0.05983 0.11355

strain xz -2%
b1 6×3×3 -0.57981288 135.06332656 134.48351368
b2 6×3×3 -0.74227031 125.98793018 125.24565987
b3 6×3×3 0.72607573 133.53359176 134.25966749
stress -0.0249 0.0465 0.1497 0.0564 -2.2615 0.1612
O1 0.24832 -0.07062 0.17628
O2 -0.19635 -0.07051 0.31044
O3 -0.07075 0.00707 0.02924
O4 0.34023 0.09653 -0.26612
O5 0.16806 -0.17751 -0.20573
O6 -0.24632 -0.19917 -0.12123
O7 0.12216 0.23235 -0.14844
O8 -0.06387 0.00500 -0.00973
O9 -0.38470 0.03403 -0.52135
O10 0.14557 0.20164 -0.20558
O11 0.31969 0.04853 0.24526
O12 0.03967 -0.11021 -0.07677
O13 0.39517 -0.20381 0.26610
O14 0.28007 -0.18309 0.25183
O15 -0.04006 0.03773 -0.03554
O16 -0.19918 -0.12897 -0.10924
O17 0.23866 -0.09828 -0.39151
O18 -0.07891 0.04837 -0.02575
O19 -0.09804 0.00088 0.02825
O20 -0.23916 0.05903 0.17588
O21 0.15289 0.05283 0.08282
O22 0.32596 -0.24371 -0.24127
O23 -0.09329 0.01184 -0.05098
O24 0.06366 -0.07203 0.02349
O25 -0.23369 -0.04182 -0.32856
O26 0.24854 0.00519 -0.23758
O27 -0.12013 0.14237 -0.07840
O28 -0.63287 0.06394 0.54425
S1 -0.46126 0.09444 0.02704
S2 -0.12058 0.35208 0.24600
S3 -0.17683 0.51389 -0.27238
S4 0.50210 -0.17233 0.54075
S5 -0.44232 -0.07770 0.22864
S6 -0.48513 0.07654 0.12254
S7 0.77645 -0.20926 -0.45592
Ti1 0.22387 0.04355 0.37917
Ti2 -0.17323 -0.10654 0.32167
Sn1 -0.16090 -0.03770 -0.10247
Sn2 0.00140 0.01745 -0.00389
Sn3 0.12511 0.05795 -0.11125

strain xy +2%
b1 6×3×3 -0.59055961 135.06332656 134.47276696
b2 6×3×3 -0.73488055 125.98793018 125.25304963
b3 6×3×3 0.72503452 133.53359176 134.25862628
stress -0.4949 0.1052 -0.0727 -0.1268 -0.1606 2.4401
O1 0.41370 -0.24189 0.07786
O2 -0.11386 -0.11704 0.10226
O3 -0.19151 -0.37742 0.03284
O4 0.03322 0.06192 -0.04543
O5 -0.29621 0.40803 0.19281
O6 0.34465 0.38573 0.18750
O7 0.29404 0.31751 -0.19628
O8 0.17791 0.37691 -0.00947
O9 -0.00350 0.00731 0.00570
O10 0.21602 0.35726 -0.19623
O11 -0.04823 -0.05221 -0.08438
O12 -0.23339 0.35811 0.13100
O13 0.22034 -0.18107 0.21004
O14 0.17674 -0.17682 0.26315
O15 -0.08765 0.02541 -0.03553
O16 0.40456 0.38719 0.12159
O17 -0.07083 0.11193 0.14173
O18 -0.04434 -0.03221 0.00061
O19 0.04373 -0.06927 0.00091
O20 0.16673 -0.14713 -0.04573
O21 0.08647 -0.09897 -0.02012
O22 -0.17481 0.20103 0.24273
O23 -0.00633 -0.05360 0.00167
O24 -0.02397 -0.03782 0.07523
O25 0.03447 0.03333 0.06210
O26 0.00284 0.07638 0.00956
O27 -0.68296 0.53430 -0.07761
O28 0.06526 -0.05357 -0.01237
S1 -0.42663 0.46163 -0.23778
S2 -0.64764 -0.18941 -0.38114
S3 -0.48274 -0.44372 -0.59025
S4 -0.09129 -0.37710 0.15305
S5 -0.37629 -0.51303 -0.00260
S6 0.40685 -0.52755 -0.08331
S7 0.61218 -0.47819 0.10887
Ti1 0.01841 -0.00782 -0.08317
Ti2 0.17711 -0.01349 0.05478
Sn1 -0.03089 0.07559 -0.00066
Sn2 0.12523 0.01906 -0.01176
Sn3 0.01261 -0.00933 -0.06224

strain xy -2%
b1 6×3×3 -0.59237287 135.06332656 134.47095370
b2 6×3×3 -0.73976687 125.98793018 125.24816331
b3 6×3×3 0.72755093 133.53359176 134.26114269
stress 0.3509 -0.2497 0.0055 0.1310 0.1538 -2.4315
O1 -0.39157 0.24477 -0.06770
O2 0.11882 0.12063 -0.10377
O3 0.19280 0.39409 -0.04059
O4 -0.03408 -0.04937 0.04987
O5 0.28656 -0.38288 -0.18224
O6 -0.35617 -0.41498 -0.21082
O7 -0.31394 -0.34760 0.21777
O8 -0.17936 -0.39330 0.00597
O9 0.01150 -0.01313 -0.00412
O10 -0.22377 -0.37167 0.20738
O11 0.04648 0.03887 0.08495
O12 0.22497 -0.33943 -0.12519
O13 -0.21409 0.17923 -0.19224
O14 -0.18540 0.18509 -0.24237
O15 0.07829 -0.03041 0.03871
O16 -0.44053 -0.41813 -0.13972
O17 0.06535 -0.11813 -0.14097
O18 0.05029 0.04531 0.00710
O19 -0.03791 0.06273 0.00232
O20 -0.15866 0.14266 0.04050
O21 -0.07657 0.09799 0.01333
O22 0.17960 -0.20738 -0.22423
O23 0.00817 0.05742 0.00258
O24 0.03477 0.02536 -0.07145
O25 -0.03867 -0.03004 -0.06689
O26 -0.00721 -0.07549 -0.01124
O27 0.62074 -0.48577 0.06662
O28 -0.06739 0.05362 0.01880
S1 0.42234 -0.45976 0.21584
S2 0.65392 0.23914 0.39514
S3 0.51332 0.47447 0.58166
S4 0.09328 0.39016 -0.16340
S5 0.39500 0.52744 -0.02821
S6 -0.39540 0.52567 0.06448
S7 -0.54737 0.42823 -0.10291
Ti1 -0.02107 0.00510 0.08423
Ti2 -0.18446 0.01067 -0.05579
Sn1 0.02417 -0.07447 -0.00201
Sn2 -0.13653 -0.04202 0.01560
Sn3 -0.01023 0.00531 0.06294
```

A change of one cycle is a polarisation of one electron's charge times that vector over the volume. For the strain xx the phases change by -0.03586, 0.00156, -0.00497 over 2%. Multiplying by the unstrained vectors, dividing by 546.45 Å³ and by the strain, and taking 1 e/Å² as 16.022 C/m² gives -0.253, 0.043, -0.085 C/m² along x, y and z. Here and below a 3×6 matrix has the polarisation along x, y and z as rows and the strains xx, yy, zz, yz, xz and xy as columns. With the atoms held, and averaged over the symmetry, the piezoelectric tensor e in C/m² is:

```
-0.253   0.098   0.053   0.046  -0.090   0.006
 0.043  -0.101  -0.018  -0.031   0.068   0.039
-0.085  -0.071   0.102  -0.039   0.008  -0.022
```

Real atoms don't stay put. The strain's forces on them, Λ, shift them by Φ⁻¹Λ, where Φ is the force constants, and the Born charges turn those shifts into a polarisation. The shifts, in Å for a strain of 1, are the following for one atom of each site, along x, y and z:

| Site | xx | yy | zz | yz | xz | xy |
| --- | --- | --- | --- | --- | --- | --- |
| O1 | -0.31 -0.36 -0.51 | -0.04 1.85 0.65 | 0.65 1.45 -0.49 | -0.10 -0.73 2.00 | -0.44 0.05 -0.06 | 2.43 0.60 -0.24 |
| O2 | -1.46 -1.04 -0.49 | 0.29 -2.67 0.49 | -0.70 -3.00 -2.78 | -0.81 1.55 -0.78 | -0.72 1.89 -0.14 | -1.79 -0.63 -0.36 |
| O3 | -0.91 -1.03 3.47 | 1.48 -4.43 4.83 | 0.65 -1.57 3.43 | -0.75 1.28 -2.72 | -0.54 0.81 -1.21 | -3.78 0.27 -1.47 |
| O4 | 1.30 -2.52 2.10 | -0.07 -2.97 1.77 | -0.72 -1.88 -0.79 | -0.42 0.76 -2.11 | -1.46 1.31 -0.36 | -2.03 0.42 -0.22 |
| O5 | 1.06 -0.28 0.02 | -0.14 -3.21 0.34 | 0.76 1.17 -4.78 | -0.73 -0.90 -0.52 | -0.98 -1.10 1.74 | -2.65 -0.01 -0.89 |
| O6 | 1.10 0.65 -0.43 | 0.00 3.06 0.38 | 0.30 2.23 0.83 | -0.28 -0.84 3.39 | -0.02 -0.39 1.22 | 3.39 0.15 -0.85 |
| O7 | -1.19 1.10 0.45 | -0.42 1.83 0.50 | -1.08 1.51 0.51 | 0.69 -0.18 -0.01 | 0.80 -0.42 -0.16 | -0.77 -0.25 -0.25 |
| O8 | 0.65 0.09 -2.42 | 0.94 1.61 -2.97 | -0.60 -1.70 -3.53 | -0.35 1.03 1.78 | -0.21 0.76 -0.31 | 1.37 0.49 2.21 |
| O9 | -1.27 0.48 0.81 | -1.82 1.66 0.02 | 1.03 0.04 2.89 | 1.47 0.56 0.33 | 2.75 -1.05 0.59 | 2.17 -0.82 0.29 |
| O10 | 2.00 0.58 0.40 | 0.73 3.18 0.07 | 0.89 0.36 1.28 | -0.69 0.52 1.74 | 0.25 -0.32 1.13 | 3.47 -0.05 0.54 |
| O11 | -2.70 0.61 1.16 | -0.16 0.32 -0.31 | -1.12 -1.71 -1.78 | -0.03 0.41 1.51 | -1.34 1.25 -0.57 | 1.15 0.16 -0.35 |
| O12 | 1.83 0.58 1.32 | 0.29 -0.67 -2.49 | -0.37 1.10 -1.76 | 1.15 -0.34 -2.67 | 0.85 -0.39 -0.72 | -2.64 -0.26 0.62 |
| O13 | -1.03 -0.82 -0.48 | -0.27 -1.85 0.35 | 1.43 1.90 -2.28 | -0.87 -1.25 -1.17 | 0.19 -0.07 -1.42 | -1.44 -0.39 -0.22 |
| O14 | -0.20 -3.18 -2.96 | -0.83 -4.89 0.48 | -1.45 -4.26 -2.32 | -0.37 0.57 -2.43 | -1.75 1.07 -0.34 | -1.21 1.25 0.25 |
| O15 | 1.27 0.23 -0.01 | 0.52 0.54 0.11 | 0.50 2.17 1.90 | -0.13 -0.94 0.23 | -0.15 -0.28 0.47 | 0.70 0.29 -0.37 |
| O16 | 0.03 -0.15 0.75 | -0.18 -0.99 0.07 | 0.68 -1.25 1.44 | -0.91 0.50 -1.22 | 0.66 -0.37 -0.25 | -0.98 -0.09 -0.31 |
| O17 | 2.17 -0.24 0.06 | 0.13 2.07 0.20 | 1.17 1.11 0.00 | 0.38 -0.13 1.43 | -0.73 -0.06 0.99 | 1.08 -0.28 -0.52 |
| O18 | -3.53 2.41 -1.19 | -0.76 0.56 0.56 | -1.25 1.56 -0.21 | -0.86 2.07 -2.30 | -0.02 0.35 -0.36 | -1.47 -0.98 0.24 |
| O19 | 0.25 2.84 0.82 | 0.36 2.29 -0.03 | -0.59 0.63 0.34 | 0.75 1.61 1.11 | -0.28 0.74 -0.47 | -0.01 -1.21 -0.05 |
| O20 | -1.85 2.32 -1.19 | -0.73 2.86 -1.82 | 0.81 0.57 2.22 | 0.50 -0.10 2.46 | 1.56 -1.25 1.11 | 2.64 -0.47 0.04 |
| O21 | -2.08 -1.80 -0.46 | -0.23 -0.01 0.70 | -0.87 0.37 1.66 | 0.69 -0.52 -2.42 | 0.85 -0.35 -1.49 | -1.43 -0.54 -0.17 |
| O22 | -2.14 -2.18 0.09 | -0.83 -2.31 -0.06 | -1.57 -3.45 -1.54 | -0.03 0.77 0.60 | -1.80 0.69 -0.33 | 1.05 1.75 0.16 |
| O23 | -1.63 1.09 0.46 | 0.74 -2.07 -0.20 | 0.75 -0.65 1.63 | -0.53 -0.61 -1.40 | 0.97 -0.78 -0.69 | -1.51 0.28 -0.05 |
| O24 | -0.57 0.99 0.32 | -0.18 1.07 -0.66 | 0.40 0.17 1.30 | 0.10 0.22 -0.06 | 0.77 -0.31 0.09 | 1.40 -0.14 -0.15 |
| O25 | 1.19 0.14 0.18 | -0.23 0.30 0.07 | 0.64 -0.77 3.10 | -0.38 -0.41 -0.61 | 1.82 -1.39 0.01 | 0.53 -0.46 -0.56 |
| O26 | 0.70 -1.29 -0.41 | 0.31 0.14 0.44 | 0.01 -0.57 -0.05 | 0.30 0.46 -0.42 | -0.62 1.44 -0.06 | -0.69 0.10 -0.37 |
| O27 | 3.03 -0.16 -1.86 | 0.46 -1.91 -1.74 | -0.84 0.55 -0.49 | 1.17 -1.28 -3.80 | -1.04 -0.17 -0.97 | -1.20 0.63 6.37 |
| O28 | 1.49 -0.64 0.18 | 0.64 -0.79 -1.28 | -0.67 1.96 -1.04 | 3.18 -3.68 5.49 | 0.39 -0.68 1.42 | -3.31 1.03 -2.58 |
| S1 | -0.81 -1.15 0.56 | 0.04 -2.93 2.00 | -0.57 -1.48 0.02 | -0.53 1.15 -2.48 | -0.83 0.90 -0.64 | -2.23 0.31 -0.36 |
| S2 | 1.10 0.01 -0.23 | 0.07 2.05 0.39 | 0.53 1.98 0.70 | -0.19 -0.61 1.74 | -0.37 -0.27 0.59 | 1.98 0.19 -0.42 |
| S3 | -0.25 -0.61 -0.03 | -0.09 -2.01 0.40 | 0.72 0.13 -2.25 | -0.88 0.02 -0.81 | -0.15 -0.07 0.15 | -1.71 -0.35 -0.59 |
| S4 | -0.43 1.28 -0.07 | -0.61 2.36 -0.63 | 0.74 0.41 1.97 | 0.36 0.27 1.18 | 1.29 -0.76 0.77 | 2.51 -0.35 0.16 |
| S5 | -0.69 0.16 0.57 | 0.06 -0.06 -0.45 | -0.47 0.57 0.17 | 0.48 -0.40 -1.74 | 1.03 -0.45 -0.84 | -1.71 -0.13 0.06 |
| S6 | -0.79 0.40 -0.11 | 0.13 0.47 -0.93 | -0.87 -1.66 -1.89 | 0.04 0.98 1.42 | -0.76 0.95 -0.41 | 0.91 0.23 0.53 |
| S7 | 1.69 -0.23 -0.73 | 0.32 -1.19 -1.63 | -0.36 0.91 -1.64 | -0.08 -1.57 1.90 | -1.44 0.03 0.52 | 0.21 -0.05 1.22 |
| Ti1 | 0.00 0.78 0.21 | 0.05 0.16 -0.14 | 0.59 0.77 1.26 | -0.56 -0.33 -0.91 | 0.29 -0.59 -0.20 | -0.10 -0.25 -0.37 |
| Ti2 | -0.47 0.59 -0.28 | 0.11 1.13 0.35 | -0.56 0.75 0.54 | 0.42 0.46 -0.44 | 0.10 0.65 -0.43 | -0.44 -0.44 -0.16 |
| Sn1 | 0.96 0.62 0.20 | -0.66 2.72 -0.63 | 0.84 -0.26 3.91 | 0.44 -0.66 0.80 | 3.09 -1.99 0.58 | 1.93 -0.78 -0.33 |
| Sn2 | 2.55 1.09 0.27 | 0.20 4.42 0.27 | 0.83 2.13 -0.02 | -1.43 -0.38 2.54 | -0.58 -0.52 1.10 | 4.94 0.34 0.01 |
| Sn3 | -0.05 -1.36 -0.55 | 0.38 -1.71 0.54 | -0.28 -2.26 -1.47 | -0.20 0.69 -0.63 | -1.41 1.15 -0.04 | -0.78 0.47 -0.46 |

They add this to e, in C/m²:

```
 0.404  -0.165  -0.099  -0.135   0.166   0.364
 0.043   0.609   0.321   0.120  -0.159  -0.038
 0.132   0.190  -0.058   0.283   0.035  -0.169
```

So the whole tensor is:

```
 0.152  -0.066  -0.046  -0.089   0.076   0.369
 0.086   0.508   0.303   0.089  -0.092   0.002
 0.047   0.119   0.044   0.244   0.043  -0.191
```

Its largest entry has a size of 0.51 ± 0.04 C/m². Worked out again, it changes by 0.034 with every frequency raised by 2.37%, as the tests moved the first frozen mode, with its noise added in quadrature; by 0.002 with the Born charges raised by the program's estimate of their error. In quadrature those give 0.034. With the field's response in HSE06 instead it is 0.50 C/m², which the error bar leaves out.

The same shifts lower the elastic constants by ΛᵀΦ⁻¹Λ/V, from a mean of 316.0 GPa for C₁₁, C₂₂ and C₃₃ with the atoms held to 59.3. At zero field, in GPa, they are:

```
64.8   9.0  14.7  -3.5   3.0   4.5
 9.0  35.0  16.5  -2.4   4.4   1.6
14.7  16.5  78.1  -3.5  -4.1   2.9
-3.5  -2.4  -3.5  16.2  -1.9   2.9
 3.0   4.4  -4.1  -1.9  25.2  -3.8
 4.5   1.6   2.9   2.9  -3.8  13.5
```

The response to a stress is d = e C⁻¹, in pC/N:

```
 -0.07   -4.67   -0.90  -11.39    7.80   32.78
  0.08   15.74    0.76    8.28   -6.47   -5.51
  2.43    4.85    0.67   19.98   -0.91  -20.24
```

Over all directions, the largest longitudinal coefficient, the charge on two faces for a force across them, is 29.4 ± 12.5 pC/N, along (-0.55, 0.71, 0.43). Worked out again, it changes by 12.49 with every frequency raised by 2.37%, as the tests moved the first frozen mode, with its noise added in quadrature; by 0.12 with the Born charges raised by the program's estimate of their error. In quadrature those give 12.49. With the field's response in HSE06 instead it is 29.2 pC/N, which the error bar leaves out. The strained cells' mesh, cutoff and step weren't tested, and aren't in these error bars. In Kelvin's form, which doubles the shear constants, the lowest eigenvalue of the elastic constants is 20.0 GPa.

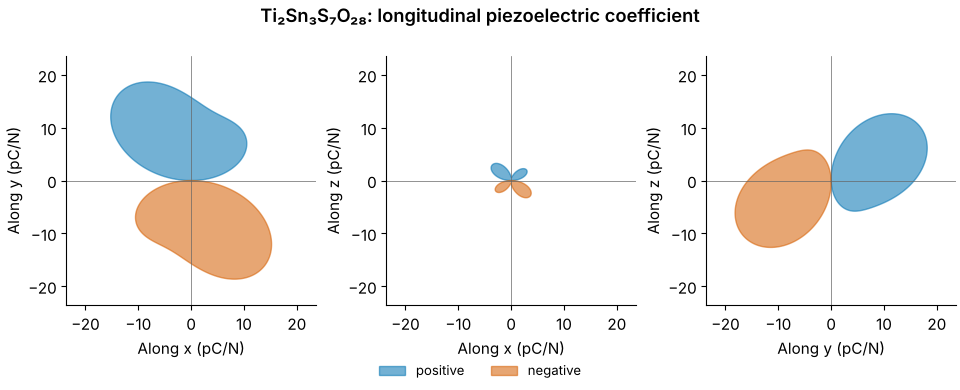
The longitudinal piezoelectric coefficient of ordering F1-2 (P1) in the three Cartesian planes. The distance from the centre is its size along that direction, and the colour its sign. A plane that looks empty has almost none.

#### Polarisation

The point group 1 is polar. A polarisation has a meaning only against a non-polar reference, and the nearest centrosymmetric arrangement that was found in this cell needs an atom to move by 1.93 Å, so none is given.

#### Second harmonics

Third-order perturbation theory in r²SCAN gives the electrons' static second-order susceptibility, half of which is the second-harmonic tensor. In pm/V, with the harmonic's polarisation as rows and the pump's pairs xx, yy, zz, yz, xz and xy as columns, it returned the susceptibility:

```
 4.2670   1.3072   1.6666   2.5711  -0.6146   4.8916
 4.8916  -1.0946  -0.0383   1.6508   2.5711   1.3072
-0.6146   1.6508   9.0458  -0.0383   1.6666   2.5711
```

Halved and averaged over the symmetry, that is:

```
 2.133   0.654   0.833   1.286  -0.307   2.446
 2.446  -0.547  -0.019   0.825   1.286   0.654
-0.307   0.825   4.523  -0.019   0.833   1.286
```

The largest static second-harmonic coefficient is d₃₃ = 4.5229 ± 0.0005 pm/V, and the root mean square for a powder is 3.10. That error bar is the program's own estimate, and leaves out the cutoff and the relaxation's tolerance, which can matter more. These are the limits at long wavelength. The indices' dispersion, which decides whether the phases can be matched, isn't included.

These values belong to single orderings and aren't averaged. A disordered crystal that holds each ordering and its inverse equally has no net piezoelectricity, polarisation or second harmonic.

The error bars are numerical, and rounded up. They leave out the functional's own error, which is usually the larger, and all effects of temperature.

These are this log's own runs. The modes and the unstrained crystal's tensors are from those of the earlier logs, whose wall times name their builds.

```
Our DFT code, r²SCAN+rVV10, the stress and forces of a strained cell: 40 atoms (P1 at rest), 6×3×3 k-points, 500 eV, 18 s (median of 12 runs) on one NVIDIA H100 GPU
Our DFT code, r²SCAN+rVV10, the stress and forces of a strained cell: 40 atoms (P1 at rest), 6×3×3 k-points, 500 eV, 18 s (median of 12 runs) on one NVIDIA H100 GPU
```

### Limits

All values are at 0 K, for a single domain.

## Infrared spectrum and reflectivity: polymorph F1 of Ti2Sn3S7O28

Polymorph F1 of Ti2Sn3S7O28 has several orderings, and each that is calculated stands for those nearest to it. At 300 K, ordering F1-1 (P1) stands for 59% and ordering F1-2 (P1) stands for 41% of the polymorph.

### Ordering F1-1 (P1)

#### The lines

A vibration absorbs infrared light if it moves charge. Its dipole p is the sum over the atoms of the Born charge times the mass-weighted eigenvector over the root of the mass. The modes are from r²SCAN+rVV10 and the Born charges from r²SCAN, both in our DFT code. A line's strength, averaged over directions, is 974.88 |p|² in km/mol of cells, with p in e/√amu. For the strongest, at 957 cm⁻¹ (A), that is 974.88 × 2.75794 = 2688.7 km/mol, and the cell holds one formula unit.

| cm⁻¹ | µm | Symmetry | Strength (km/mol per formula unit) | Share of all (%) | Share along x, y, z (%) | Kinetic energy and motion |
| --- | --- | --- | --- | --- | --- | --- |
| 39.4 | 254.0 | A | 24.9 | 0.1 | 7 48 45 | O 40%, Sn 35%, S 23% |
| 45.6 | 219.2 | A | 23.5 | 0.1 | 67 33 0 | Sn 45%, O 35%, S 16% |
| 48.1 | 207.8 | A | 3.45 | 0.0 | 23 38 39 | O 57%, S 23% |
| 50.2 | 199.1 | A | 49.9 | 0.1 | 49 30 21 | O 46%, Sn 33%, S 19% |
| 53.0 | 188.8 | A | 4.57 | 0.0 | 4 87 10 | O 42%, Sn 35%, S 21% |
| 57.8 | 173.1 | A | 5.80 | 0.0 | 7 55 39 | O 49%, Sn 25%, S 20% |
| 64.2 | 155.7 | A | 7.90 | 0.0 | 5 74 22 | O 64%, S 23% |
| 69.0 | 145.0 | A | 10.7 | 0.0 | 1 0 99 | O 47%, S 43%; shifts SO₂ groups |
| 74.2 | 134.8 | A | 38.5 | 0.1 | 16 83 0 | O 53%, Sn 29% |
| 77.4 | 129.2 | A | 30.5 | 0.1 | 2 98 0 | Sn 44%, O 39% |
| 82.6 | 121.0 | A | 14.8 | 0.0 | 10 18 71 | Sn 39%, O 38% |
| 85.0 | 117.6 | A | 8.38 | 0.0 | 0 0 100 | O 74% |
| 95.4 | 104.8 | A | 24.9 | 0.1 | 1 93 6 | O 59%, Sn 30% |
| 102.9 | 97.1 | A | 43.4 | 0.1 | 73 6 22 | O 59%, Sn 28% |
| 107.0 | 93.5 | A | 17.1 | 0.0 | 0 27 73 | O 70%, Sn 19% |
| 111.6 | 89.6 | A | 39.1 | 0.1 | 84 16 0 | O 67%, Sn 22% |
| 113.9 | 87.8 | A | 45.4 | 0.1 | 69 5 26 | O 62%, Sn 19% |
| 117.0 | 85.5 | A | 51.4 | 0.1 | 3 71 26 | O 66%, S 18% |
| 130.7 | 76.5 | A | 65.5 | 0.2 | 73 15 11 | O 76% |
| 137.3 | 72.8 | A | 0.908 | 0.0 | 48 3 50 | O 87%; turns SO₄ groups |
| 140.9 | 71.0 | A | 40.4 | 0.1 | 98 0 2 | O 53%, Sn 33% |
| 143.0 | 70.0 | A | 113 | 0.3 | 1 45 54 | O 70%, Sn 15% |
| 147.4 | 67.8 | A | 35.7 | 0.1 | 59 41 0 | O 87%; turns SO₄ groups |
| 149.8 | 66.8 | A | 29.6 | 0.1 | 71 18 11 | O 85%; turns SO₄ groups |
| 154.0 | 64.9 | A | 193 | 0.5 | 10 8 82 | O 71% |
| 158.5 | 63.1 | A | 43.8 | 0.1 | 76 0 24 | O 74% |
| 160.2 | 62.4 | A | 187 | 0.5 | 26 69 5 | O 65%, S 21% |
| 166.0 | 60.2 | A | 136 | 0.4 | 1 11 88 | O 66%, Sn 17% |
| 170.8 | 58.5 | A | 36.7 | 0.1 | 3 40 57 | O 70%, S 15% |
| 175.6 | 57.0 | A | 33.4 | 0.1 | 13 16 72 | O 67%, S 25% |
| 177.5 | 56.3 | A | 154 | 0.4 | 9 22 69 | O 71%, Sn 16% |
| 183.4 | 54.5 | A | 33.3 | 0.1 | 48 1 51 | O 84% |
| 185.5 | 53.9 | A | 70.7 | 0.2 | 39 6 55 | O 70%, Sn 19% |
| 199.8 | 50.0 | A | 35.3 | 0.1 | 64 3 33 | O 77% |
| 202.1 | 49.5 | A | 40.1 | 0.1 | 56 0 44 | O 74% |
| 208.4 | 48.0 | A | 21.6 | 0.1 | 70 7 23 | O 74% |
| 211.1 | 47.4 | A | 47.0 | 0.1 | 92 0 7 | O 75% |
| 217.6 | 45.9 | A | 89.0 | 0.2 | 40 0 60 | O 78% |
| 228.0 | 43.9 | A | 85.8 | 0.2 | 19 14 68 | O 77% |
| 233.7 | 42.8 | A | 121 | 0.3 | 53 34 14 | O 71% |
| 241.1 | 41.5 | A | 18.1 | 0.0 | 55 7 38 | O 79% |
| 243.8 | 41.0 | A | 17.2 | 0.0 | 45 44 11 | O 87%; turns SO₄ groups |
| 250.1 | 40.0 | A | 203 | 0.6 | 95 1 4 | O 76% |
| 253.1 | 39.5 | A | 55.0 | 0.2 | 10 74 15 | O 73% |
| 269.2 | 37.1 | A | 78.4 | 0.2 | 44 56 0 | O 85%; turns SO₄ groups |
| 274.4 | 36.4 | A | 489 | 1.3 | 26 10 65 | O 71% |
| 275.5 | 36.3 | A | 180 | 0.5 | 93 4 3 | O 63%, Ti 28% |
| 288.5 | 34.7 | A | 314 | 0.9 | 90 10 0 | O 73% |
| 289.0 | 34.6 | A | 280 | 0.8 | 19 32 49 | O 71%, Ti 18% |
| 295.6 | 33.8 | A | 816 | 2.2 | 91 0 8 | O 57%, Ti 31% |
| 303.0 | 33.0 | A | 82.0 | 0.2 | 36 49 15 | O 76% |
| 316.0 | 31.6 | A | 145 | 0.4 | 18 61 21 | O 57%, Ti 21%, S 17% |
| 319.4 | 31.3 | A | 596 | 1.6 | 86 5 9 | O 62%, Ti 19% |
| 337.2 | 29.7 | A | 294 | 0.8 | 1 86 13 | O 51%, Ti 30% |
| 343.3 | 29.1 | A | 301 | 0.8 | 53 35 12 | O 65%, Ti 19% |
| 383.5 | 26.1 | A | 477 | 1.3 | 11 80 9 | O 62%, Ti 30% |
| 406.8 | 24.6 | A | 420 | 1.2 | 5 95 0 | Ti 47%, O 45% |
| 416.8 | 24.0 | A | 35.4 | 0.1 | 76 0 24 | O 94%; bends SO₄ groups |
| 419.1 | 23.9 | A | 29.0 | 0.1 | 62 13 25 | O 89%; bends SO₄ groups |
| 422.5 | 23.7 | A | 14.4 | 0.0 | 27 64 9 | O 95%; bends SO₄ groups |
| 431.7 | 23.2 | A | 147 | 0.4 | 98 1 0 | O 94%; bends SO₄ groups |
| 439.7 | 22.7 | A | 43.1 | 0.1 | 11 18 70 | O 97%; bends SO₄ groups |
| 451.1 | 22.2 | A | 30.6 | 0.1 | 0 32 68 | O 98%; bends SO₄ groups |
| 461.6 | 21.7 | A | 48.0 | 0.1 | 33 26 41 | O 94%; bends SO₄ groups |
| 477.4 | 20.9 | A | 11.3 | 0.0 | 77 11 12 | O 93%; bends SO₄ groups |
| 477.8 | 20.9 | A | 83.9 | 0.2 | 22 24 54 | O 91%; bends SO₄ groups |
| 483.6 | 20.7 | A | 55.3 | 0.2 | 57 31 12 | O 91%; bends SO₄ groups |
| 485.2 | 20.6 | A | 72.5 | 0.2 | 75 23 2 | O 92%; bends SO₄ groups |
| 490.2 | 20.4 | A | 37.9 | 0.1 | 11 75 14 | O 92%; bends SO₄ groups |
| 512.2 | 19.5 | A | 57.8 | 0.2 | 47 50 3 | O 92%; bends SO₄ groups |
| 524.9 | 19.1 | A | 71.7 | 0.2 | 5 24 71 | O 72%, S 28%; bends SO₂ groups |
| 566.6 | 17.6 | A | 141 | 0.4 | 42 56 2 | O 74%, S 25%; bends SO₄ groups |
| 571.1 | 17.5 | A | 27.0 | 0.1 | 12 56 33 | O 74%, S 25%; bends SO₄ groups |
| 580.6 | 17.2 | A | 62.4 | 0.2 | 41 6 52 | O 75%, S 24%; bends SO₄ groups |
| 584.2 | 17.1 | A | 170 | 0.5 | 16 41 43 | O 75%, S 24%; bends SO₄ groups |
| 588.3 | 17.0 | A | 112 | 0.3 | 93 1 6 | O 76%, S 23%; bends SO₄ groups |
| 590.0 | 16.9 | A | 60.3 | 0.2 | 41 12 47 | O 76%, S 24%; bends SO₄ groups |
| 602.4 | 16.6 | A | 97.2 | 0.3 | 94 6 0 | O 73%, S 26%; bends SO₄ groups |
| 604.6 | 16.5 | A | 21.0 | 0.1 | 15 85 0 | O 70%, S 28%; bends SO₄ groups |
| 607.7 | 16.5 | A | 49.7 | 0.1 | 40 60 1 | O 72%, S 26%; bends SO₄ groups |
| 614.5 | 16.3 | A | 2.62 | 0.0 | 8 81 11 | O 76%, S 23%; bends SO₄ groups |
| 626.0 | 16.0 | A | 70.1 | 0.2 | 49 23 28 | O 73%, S 24%; bends SO₄ groups |
| 633.5 | 15.8 | A | 115 | 0.3 | 6 74 20 | O 75%, S 21%; bends SO₄ groups |
| 637.2 | 15.7 | A | 69.8 | 0.2 | 28 9 63 | O 75%, S 23%; bends SO₄ groups |
| 644.7 | 15.5 | A | 193 | 0.5 | 4 4 91 | O 75%, S 23%; bends SO₄ groups |
| 653.8 | 15.3 | A | 75.9 | 0.2 | 31 3 66 | O 74%, S 23%; bends SO₄ groups |
| 660.2 | 15.1 | A | 111 | 0.3 | 0 73 26 | O 73%, S 25%; bends SO₄ groups |
| 665.1 | 15.0 | A | 55.8 | 0.2 | 7 23 70 | O 71%, S 26%; bends SO₄ groups |
| 670.7 | 14.9 | A | 40.6 | 0.1 | 92 5 4 | O 67%, S 27%; bends SO₄ groups |
| 779.4 | 12.8 | A | 1155 | 3.2 | 12 0 88 | O 84%; stretches Ti–O |
| 856.1 | 11.7 | A | 1268 | 3.5 | 18 14 68 | O 77%, Ti 20%; stretches Ti–O |
| 945.3 | 10.6 | A | 1217 | 3.4 | 68 0 31 | O 65%, S 35%; stretches S–O out of phase |
| 956.8 | 10.5 | A | 2689 | 7.4 | 91 3 6 | O 60%, S 39%; stretches S–O out of phase |
| 967.0 | 10.3 | A | 463 | 1.3 | 2 81 16 | O 72%, S 27%; stretches S–O |
| 973.8 | 10.3 | A | 1561 | 4.3 | 75 22 3 | O 61%, S 38%; stretches S–O out of phase |
| 980.5 | 10.2 | A | 1601 | 4.4 | 41 57 2 | O 74%, S 26%; stretches S–O |
| 995.3 | 10.0 | A | 1549 | 4.3 | 5 1 94 | O 85%; stretches S–O |
| 1004.3 | 10.0 | A | 832 | 2.3 | 59 40 1 | O 69%, S 31%; stretches S–O out of phase |
| 1012.9 | 9.9 | A | 287 | 0.8 | 15 1 83 | O 94%; stretches S–O |
| 1029.5 | 9.7 | A | 202 | 0.6 | 1 83 16 | O 91%; stretches S–O |
| 1031.6 | 9.7 | A | 654 | 1.8 | 21 40 40 | O 83%, S 16%; stretches S–O |
| 1040.0 | 9.6 | A | 1533 | 4.2 | 0 0 100 | O 78%, S 22%; stretches S–O |
| 1050.5 | 9.5 | A | 563 | 1.6 | 59 33 8 | O 69%, S 31%; stretches S–O out of phase |
| 1058.7 | 9.4 | A | 330 | 0.9 | 2 3 95 | O 80%, S 20%; stretches S–O |
| 1078.9 | 9.3 | A | 496 | 1.4 | 1 7 92 | O 72%, S 28%; stretches S–O |
| 1108.8 | 9.0 | A | 2114 | 5.8 | 19 18 64 | O 64%, S 36%; stretches S–O out of phase |
| 1120.6 | 8.9 | A | 1440 | 4.0 | 97 0 3 | O 56%, S 44%; stretches S–O out of phase |
| 1140.6 | 8.8 | A | 1987 | 5.5 | 6 83 11 | O 58%, S 42%; stretches S–O out of phase |
| 1152.5 | 8.7 | A | 785 | 2.2 | 54 38 8 | O 59%, S 41%; stretches S–O out of phase |
| 1158.5 | 8.6 | A | 131 | 0.4 | 9 85 6 | O 73%, S 27%; stretches S–O |
| 1163.2 | 8.6 | A | 683 | 1.9 | 31 69 0 | O 62%, S 37%; stretches S–O out of phase |
| 1189.8 | 8.4 | A | 309 | 0.9 | 23 75 1 | O 63%, S 36%; stretches S–O out of phase |
| 1230.2 | 8.1 | A | 493 | 1.4 | 13 0 87 | O 57%, S 42%; stretches S–O out of phase |
| 1256.1 | 8.0 | A | 1498 | 4.1 | 8 92 0 | O 58%, S 42%; stretches S–O out of phase |
| 1290.2 | 7.8 | A | 736 | 2.0 | 7 34 59 | O 57%, S 43%; stretches S–O out of phase |
| 1319.7 | 7.6 | A | 217 | 0.6 | 80 7 14 | O 58%, S 42%; stretches S–O out of phase |
| 1337.5 | 7.5 | A | 491 | 1.4 | 0 93 7 | O 57%, S 43%; stretches S–O out of phase |

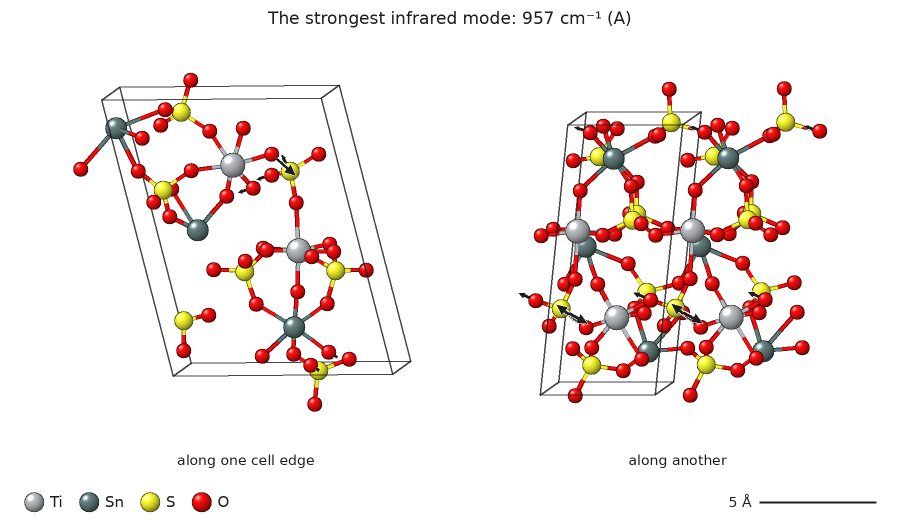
The strongest infrared mode of ordering F1-1 (P1), at 957 cm⁻¹ (A). Its kinetic energy and motion: O 60%, S 39%; stretches S–O out of phase. The arrows give the atoms' displacements, much enlarged and seen along two edges of the cell. Those under 15% of the largest are left out.

#### The spectrum

A line's oscillator tensor is S(αβ) = 4π(e²/4πε₀) p(α) p(β)/V, with e²/4πε₀ = 14.400 eV Å and V = 549.59 Å³, times 521.47² to put it in cm⁻². With ε∞, from the permittivity's run, in the last row:

| cm⁻¹ | S xx | yy | zz | yz | xz | xy |
| --- | --- | --- | --- | --- | --- | --- |
| 39.4 | 158 | 1097 | 1030 | 1063 | -404 | -417 |
| 45.6 | 1444 | 714 | 0 | 9 | -12 | -1016 |
| 48.1 | 72 | 120 | 125 | 122 | -95 | -93 |
| 50.2 | 2253 | 1388 | 943 | 1144 | -1458 | -1769 |
| 53.0 | 15 | 364 | 40 | 121 | -24 | -73 |
| 57.8 | 36 | 290 | 206 | 245 | 86 | 102 |
| 64.2 | 35 | 534 | 157 | -289 | 74 | -136 |
| 69.0 | 6 | 0 | 979 | -21 | 77 | -2 |
| 74.2 | 581 | 2940 | 15 | -208 | 93 | -1307 |
| 77.4 | 49 | 2748 | 1 | 58 | -8 | -367 |
| 82.6 | 142 | 247 | 966 | 488 | -371 | -187 |
| 85.0 | 3 | 1 | 766 | -22 | -46 | 1 |
| 95.4 | 22 | 2128 | 139 | 544 | 56 | 217 |
| 102.9 | 2899 | 222 | 865 | 438 | 1583 | 803 |
| 107.0 | 5 | 418 | 1145 | 692 | -79 | -48 |
| 111.6 | 3015 | 560 | 17 | -98 | 228 | -1299 |
| 113.9 | 2864 | 223 | 1083 | -492 | -1761 | 800 |
| 117.0 | 129 | 3360 | 1231 | 2033 | -398 | -658 |
| 130.7 | 4422 | 926 | 668 | 787 | 1719 | 2024 |
| 137.3 | 40 | 2 | 41 | -10 | -41 | 9 |
| 140.9 | 3633 | 6 | 68 | -21 | 497 | -152 |
| 143.0 | 82 | 4671 | 5599 | 5114 | 677 | 618 |
| 147.4 | 1924 | 1344 | 10 | 116 | 138 | 1609 |
| 149.8 | 1935 | 496 | 286 | 377 | -744 | -980 |
| 154.0 | 1749 | 1432 | 14509 | -4558 | -5038 | 1583 |
| 158.5 | 3061 | 16 | 949 | -122 | 1705 | -218 |
| 160.2 | 4518 | 11790 | 822 | -3114 | -1928 | 7299 |
| 166.0 | 161 | 1398 | 10920 | 3907 | 1325 | 474 |
| 170.8 | 86 | 1348 | 1937 | -1616 | -408 | 341 |
| 175.6 | 389 | 477 | 2198 | -1024 | 924 | -431 |
| 177.5 | 1233 | 3163 | 9710 | -5542 | -3460 | 1975 |
| 183.4 | 1463 | 35 | 1559 | -233 | 1510 | -226 |
| 185.5 | 2516 | 409 | 3572 | 1209 | 2998 | 1015 |
| 199.8 | 2067 | 101 | 1074 | -330 | 1490 | -458 |
| 202.1 | 2057 | 12 | 1610 | -142 | -1820 | 160 |
| 208.4 | 1393 | 136 | 457 | 249 | -797 | -435 |
| 211.1 | 3989 | 21 | 309 | -80 | 1110 | -289 |
| 217.6 | 3278 | 12 | 4886 | 238 | -4002 | -195 |
| 228.0 | 1464 | 1087 | 5332 | 2408 | -2794 | -1262 |
| 233.7 | 5842 | 3754 | 1501 | -2374 | 2961 | -4683 |
| 241.1 | 911 | 112 | 640 | -268 | -763 | 320 |
| 243.8 | 704 | 699 | 176 | 351 | 352 | 701 |
| 250.1 | 17742 | 123 | 772 | 309 | -3701 | -1480 |
| 253.1 | 528 | 3757 | 771 | 1701 | 638 | 1409 |
| 269.2 | 3140 | 4035 | 25 | -315 | 278 | -3559 |
| 274.4 | 11575 | 4313 | 29034 | -11191 | -18333 | 7066 |
| 275.5 | 15331 | 741 | 463 | -585 | -2664 | 3370 |
| 288.5 | 26065 | 2744 | 9 | -154 | 476 | -8457 |
| 289.0 | 4865 | 8314 | 12512 | -10199 | -7802 | 6360 |
| 295.6 | 68525 | 22 | 6351 | -372 | 20862 | -1222 |
| 303.0 | 2701 | 3704 | 1128 | -2044 | -1745 | 3163 |
| 316.0 | 2417 | 8196 | 2738 | -4737 | -2573 | 4451 |
| 319.4 | 47021 | 2826 | 4875 | -3712 | -15141 | 11527 |
| 337.2 | 182 | 23269 | 3527 | 9059 | 801 | 2058 |
| 343.3 | 14727 | 9604 | 3352 | -5674 | 7026 | -11893 |
| 383.5 | 4611 | 35226 | 3992 | -11859 | 4290 | -12744 |
| 406.8 | 2082 | 36435 | 16 | -773 | 185 | -8710 |
| 416.8 | 2463 | 4 | 782 | -56 | 1388 | -99 |
| 419.1 | 1656 | 340 | 668 | 477 | 1052 | 750 |
| 422.5 | 354 | 849 | 122 | -322 | -208 | 548 |
| 431.7 | 13261 | 202 | 57 | -107 | 868 | -1635 |
| 439.7 | 449 | 730 | 2780 | -1425 | 1118 | -573 |
| 451.1 | 11 | 891 | 1909 | -1304 | -142 | 97 |
| 461.6 | 1451 | 1139 | 1813 | 1437 | 1622 | 1286 |
| 477.4 | 801 | 110 | 128 | 119 | 320 | 297 |
| 477.8 | 1682 | 1871 | 4154 | -2788 | 2644 | -1774 |
| 483.6 | 2872 | 1578 | 628 | 995 | -1343 | -2129 |
| 485.2 | 4968 | 1542 | 149 | 480 | 861 | 2767 |
| 490.2 | 379 | 2624 | 481 | 1123 | -427 | -997 |
| 512.2 | 2488 | 2678 | 143 | 619 | -596 | -2582 |
| 524.9 | 354 | 1557 | 4670 | -2697 | 1286 | -743 |
| 566.6 | 5493 | 7262 | 208 | -1230 | -1070 | 6316 |
| 571.1 | 292 | 1381 | 809 | -1057 | 486 | -636 |
| 580.6 | 2375 | 352 | 3003 | -1028 | -2670 | 914 |
| 584.2 | 2470 | 6415 | 6730 | 6570 | -4077 | -3980 |
| 588.3 | 9579 | 57 | 612 | 187 | 2422 | 739 |
| 590.0 | 2246 | 686 | 2605 | 1337 | 2419 | 1241 |
| 602.4 | 8384 | 515 | 27 | -118 | -478 | 2078 |
| 604.6 | 288 | 1642 | 0 | -7 | -3 | 688 |
| 607.7 | 1805 | 2735 | 27 | -272 | 221 | -2222 |
| 614.5 | 19 | 196 | 26 | 71 | 22 | 62 |
| 626.0 | 3171 | 1476 | 1787 | 1624 | 2381 | 2164 |
| 633.5 | 662 | 7772 | 2081 | -4022 | -1174 | 2268 |
| 637.2 | 1822 | 566 | 4024 | -1509 | -2708 | 1016 |
| 644.7 | 733 | 779 | 16225 | 3554 | -3450 | -756 |
| 653.8 | 2132 | 217 | 4620 | -1001 | 3138 | -680 |
| 660.2 | 49 | 7456 | 2705 | -4491 | -363 | 603 |
| 665.1 | 378 | 1169 | 3578 | 2045 | 1163 | 665 |
| 670.7 | 3419 | 170 | 138 | 153 | -686 | -763 |
| 779.4 | 12554 | 312 | 93181 | -5390 | -34202 | 1978 |
| 856.1 | 20901 | 15949 | 79646 | 35641 | 40801 | 18258 |
| 945.3 | 76387 | 374 | 35025 | -3620 | -51725 | 5345 |
| 956.8 | 224923 | 7844 | 14162 | -10540 | 56439 | -42003 |
| 967.0 | 1005 | 34602 | 6907 | 15459 | 2634 | 5896 |
| 973.8 | 107520 | 31647 | 4193 | -11519 | 21233 | -58333 |
| 980.5 | 59648 | 84295 | 3094 | -16149 | -13585 | 70909 |
| 995.3 | 6607 | 1876 | 133809 | -15844 | -29734 | 3521 |
| 1004.3 | 44889 | 30762 | 722 | -4714 | 5694 | -37160 |
| 1012.9 | 4040 | 314 | 22028 | -2629 | -9434 | 1126 |
| 1029.5 | 225 | 15438 | 2874 | -6661 | -804 | 1863 |
| 1031.6 | 12348 | 23854 | 23880 | -23867 | -17172 | 17163 |
| 1040.0 | 40 | 5 | 140783 | 839 | 2375 | 14 |
| 1050.5 | 30370 | 17259 | 4097 | 8409 | -11155 | -22894 |
| 1058.7 | 606 | 1034 | 28706 | -5449 | 4172 | -792 |
| 1078.9 | 598 | 3132 | 41839 | -11447 | 5003 | -1369 |
| 1108.8 | 35929 | 34141 | 124102 | 65092 | 66775 | 35024 |
| 1120.6 | 127981 | 630 | 3613 | 1509 | -21502 | -8979 |
| 1140.6 | 10858 | 151853 | 19740 | -54750 | -14640 | 40606 |
| 1152.5 | 39264 | 27300 | 5496 | -12249 | 14689 | -32740 |
| 1158.5 | 1135 | 10204 | 734 | 2737 | -913 | -3404 |
| 1163.2 | 19449 | 43186 | 132 | 2384 | -1600 | -28981 |
| 1189.8 | 6670 | 21353 | 375 | -2828 | 1580 | -11934 |
| 1230.2 | 5692 | 0 | 39546 | 4 | -15004 | -1 |
| 1256.1 | 11598 | 125913 | 37 | 2163 | 657 | 38215 |
| 1290.2 | 4474 | 23201 | 39909 | 30429 | -13363 | -10188 |
| 1319.7 | 15882 | 1317 | 2719 | -1893 | -6572 | 4574 |
| 1337.5 | 0 | 41775 | 3337 | 11808 | -27 | -97 |
| ε∞ | 3.173 | 3.068 | 3.144 | -0.001 | -0.037 | 0.003 |

Each line is a damped oscillator, which adds S/(ω₀² − ω² − iγω) to ε∞. A harmonic calculation gives no γ, so for drawing and tabulating the curves it is set to 3 cm⁻¹ plus 2% of ω₀, which is a setting and not a result. The peaks' heights rest on that, and their areas don't. With the complex index N = √ε, the reflectivity at normal incidence is |(N − 1)/(N + 1)|² and the absorption coefficient is 4πω Im N, with ω in cm⁻¹. Where a line is strong enough for its longitudinal frequency to lie well above it compared with the damping, the real part of the permittivity along its polarisation is negative over much of the range between the two, so light of that polarisation is strongly reflected there (a reststrahlen band), with a peak reflectivity that depends on the assumed damping. The permittivity has off-diagonal entries, which mix the polarisations, so these curves from its diagonal are approximate.

| cm⁻¹ | ε xx (real, imaginary) | ε yy (real, imaginary) | ε zz (real, imaginary) | Reflectivity along x, y, z (%) | Mean absorption (cm⁻¹) |
| --- | --- | --- | --- | --- | --- |
| 15 | 11.35, 0.07 | 10.24, 0.10 | 9.63, 0.07 | 29.4 27.4 26.3 | 2.31 |
| 30 | 12.45, 0.31 | 11.87, 0.50 | 10.78, 0.37 | 31.2 30.3 28.4 | 21.6 |
| 45 | 16.11, 9.20 | 11.54, 5.78 | 9.09, 1.61 | 40.3 33.1 25.7 | 414 |
| 60 | 7.23, 0.85 | 7.68, 1.93 | 8.00, 1.08 | 21.2 23.0 23.1 | 174 |
| 75 | 8.96, 1.90 | 7.79, 11.80 | 8.18, 0.93 | 25.6 39.1 23.4 | 710 |
| 90 | 10.95, 0.58 | 6.40, 1.48 | 7.60, 0.95 | 28.8 19.6 22.1 | 208 |
| 105 | 10.24, 4.66 | 6.59, 1.70 | 9.46, 2.85 | 30.3 20.3 27.3 | 659 |
| 120 | 7.63, 2.10 | 3.74, 2.92 | 7.79, 1.72 | 23.0 16.5 23.0 | 699 |
| 135 | 8.46, 3.35 | 7.76, 1.63 | 12.05, 1.90 | 26.0 22.9 30.9 | 638 |
| 150 | 8.14, 5.62 | 6.58, 4.06 | 15.13, 7.91 | 28.9 24.0 38.5 | 1684 |
| 165 | 4.15, 2.85 | -0.14, 5.59 | 7.52, 12.46 | 16.9 33.3 40.1 | 2926 |
| 180 | 8.10, 2.56 | 0.78, 2.62 | -1.69, 8.52 | 24.5 17.0 44.3 | 2798 |
| 195 | 9.06, 1.77 | 3.28, 0.45 | 1.78, 1.75 | 25.7 8.6 8.9 | 831 |
| 210 | 9.06, 4.54 | 4.56, 0.41 | 3.90, 1.85 | 28.5 13.2 13.5 | 1129 |
| 225 | 9.71, 2.39 | 6.09, 0.98 | 4.36, 3.06 | 27.3 18.3 18.0 | 1201 |
| 240 | 10.92, 3.52 | 5.03, 1.25 | 3.58, 1.42 | 30.2 15.5 11.4 | 1177 |
| 255 | 7.02, 5.30 | 5.11, 2.09 | 5.52, 1.41 | 27.0 17.1 17.1 | 1808 |
| 270 | 16.27, 8.28 | 6.39, 3.27 | 10.75, 6.62 | 39.7 22.2 33.2 | 2931 |
| 285 | 16.50, 13.86 | 6.67, 3.26 | 2.54, 5.03 | 44.2 22.7 24.3 | 4116 |
| 300 | -10.95, 16.69 | 5.06, 2.15 | -0.60, 2.77 | 66.3 17.2 29.0 | 7177 |
| 315 | 3.28, 11.26 | 6.09, 4.04 | 2.13, 2.35 | 39.8 23.2 12.3 | 4693 |
| 330 | -6.18, 3.95 | 7.14, 3.27 | 1.82, 1.06 | 69.2 23.6 5.1 | 4939 |
| 345 | -4.03, 4.84 | 0.25, 4.92 | 1.30, 1.42 | 54.8 29.6 7.1 | 6301 |
| 360 | -1.58, 0.91 | 3.47, 1.18 | 2.25, 0.32 | 60.5 10.5 4.2 | 2596 |
| 375 | 0.52, 0.78 | 7.09, 2.96 | 3.08, 0.43 | 6.3 23.0 7.8 | 1766 |
| 390 | 0.70, 0.85 | 0.63, 4.39 | 2.58, 0.52 | 5.1 26.1 5.9 | 3242 |
| 405 | 2.06, 0.96 | 3.22, 7.92 | 3.21, 0.22 | 5.3 32.6 8.1 | 3427 |
| 420 | 2.33, 1.59 | -0.94, 1.73 | 3.41, 0.45 | 8.7 34.8 9.1 | 3204 |
| 435 | 0.72, 2.32 | 0.90, 0.66 | 3.83, 0.52 | 15.5 2.7 10.7 | 2531 |
| 450 | 1.69, 0.54 | 1.77, 0.54 | 3.64, 0.66 | 2.6 2.9 10.2 | 1086 |
| 465 | 2.42, 0.61 | 2.26, 0.50 | 3.63, 0.56 | 5.4 4.6 10.0 | 985 |
| 480 | 2.84, 1.41 | 2.67, 0.93 | 3.47, 0.88 | 9.2 7.2 9.9 | 1853 |
| 495 | 2.06, 0.61 | 2.23, 0.62 | 3.56, 0.28 | 4.1 4.7 9.5 | 1017 |
| 510 | 2.70, 0.56 | 2.75, 0.58 | 3.99, 0.25 | 6.4 6.7 11.1 | 870 |
| 525 | 2.87, 0.30 | 2.75, 0.45 | 3.96, 0.77 | 6.8 6.5 11.5 | 916 |
| 540 | 3.32, 0.23 | 3.09, 0.24 | 3.96, 0.23 | 8.6 7.6 11.0 | 428 |
| 555 | 3.88, 0.42 | 3.62, 0.43 | 4.36, 0.22 | 10.8 9.8 12.5 | 632 |
| 570 | 3.87, 1.07 | 3.20, 1.18 | 4.78, 0.55 | 11.6 9.6 14.1 | 1717 |
| 585 | 3.89, 1.94 | 2.98, 1.13 | 4.25, 1.44 | 13.7 8.8 13.5 | 2809 |
| 600 | 2.97, 1.59 | 3.13, 0.67 | 4.03, 0.49 | 10.2 8.3 11.4 | 1901 |
| 615 | 2.72, 0.72 | 3.10, 0.57 | 4.67, 0.44 | 6.8 8.0 13.6 | 1237 |
| 630 | 3.03, 0.68 | 3.34, 1.01 | 5.16, 1.09 | 7.9 9.7 15.7 | 1858 |
| 645 | 3.18, 0.49 | 2.94, 0.64 | 4.22, 2.28 | 8.2 7.5 15.4 | 2319 |
| 660 | 3.34, 0.44 | 2.95, 0.95 | 3.46, 1.27 | 8.8 8.2 10.7 | 2018 |
| 675 | 3.31, 0.40 | 2.74, 0.31 | 3.61, 0.50 | 8.6 6.3 9.9 | 948 |
| 690 | 3.56, 0.17 | 3.04, 0.14 | 4.12, 0.27 | 9.5 7.4 11.6 | 431 |
| 705 | 3.81, 0.13 | 3.23, 0.09 | 4.52, 0.23 | 10.4 8.1 13.0 | 339 |
| 720 | 4.03, 0.13 | 3.38, 0.08 | 4.92, 0.27 | 11.2 8.7 14.4 | 344 |
| 735 | 4.25, 0.14 | 3.51, 0.07 | 5.41, 0.38 | 12.0 9.2 16.0 | 420 |
| 750 | 4.50, 0.19 | 3.63, 0.07 | 6.15, 0.70 | 12.9 9.7 18.3 | 648 |
| 765 | 4.84, 0.38 | 3.75, 0.08 | 7.42, 2.03 | 14.1 10.2 22.5 | 1531 |
| 780 | 4.58, 1.01 | 3.85, 0.10 | 4.23, 6.56 | 13.8 10.6 28.4 | 5214 |
| 795 | 4.49, 0.40 | 3.98, 0.10 | 2.13, 1.88 | 13.0 11.0 9.8 | 2379 |
| 810 | 4.91, 0.29 | 4.13, 0.12 | 3.52, 0.84 | 14.3 11.6 10.0 | 1079 |
| 825 | 5.33, 0.34 | 4.33, 0.17 | 4.57, 0.80 | 15.7 12.3 13.6 | 1042 |
| 840 | 5.85, 0.59 | 4.61, 0.36 | 5.75, 1.57 | 17.4 13.4 18.0 | 1869 |
| 855 | 5.81, 1.51 | 4.43, 1.03 | 4.51, 4.81 | 18.1 13.4 23.4 | 5639 |
| 870 | 5.58, 0.81 | 4.07, 0.46 | 2.17, 1.83 | 16.7 11.5 9.6 | 3143 |
| 885 | 6.40, 0.68 | 4.44, 0.28 | 3.29, 0.78 | 18.9 12.7 9.1 | 1535 |
| 900 | 7.39, 0.90 | 4.79, 0.29 | 4.13, 0.59 | 21.6 14.0 11.9 | 1414 |
| 915 | 8.80, 1.51 | 5.21, 0.38 | 4.92, 0.67 | 25.0 15.3 14.6 | 1863 |
| 930 | 11.08, 3.39 | 5.78, 0.60 | 5.84, 1.16 | 30.3 17.2 17.7 | 3371 |
| 945 | 11.88, 9.77 | 6.64, 1.23 | 5.88, 2.68 | 37.9 19.9 20.1 | 8310 |
| 960 | 3.23, 14.00 | 7.38, 3.20 | 5.42, 2.46 | 44.3 23.9 18.6 | 13881 |
| 975 | -0.77, 10.84 | 5.16, 6.05 | 6.43, 2.79 | 45.1 27.2 21.4 | 16869 |
| 990 | -2.53, 5.64 | 1.91, 3.87 | 6.89, 5.99 | 45.3 20.2 28.3 | 17589 |
| 1005 | -1.49, 4.17 | 2.32, 2.79 | 2.86, 5.23 | 38.3 14.6 24.7 | 15897 |
| 1020 | -0.69, 2.28 | 2.87, 2.05 | 4.02, 4.21 | 29.6 11.7 21.2 | 11805 |
| 1035 | 0.45, 1.95 | 2.46, 2.30 | 3.91, 7.16 | 15.1 12.2 30.2 | 13050 |
| 1050 | 0.83, 2.13 | 2.56, 1.65 | -0.11, 5.39 | 13.6 9.4 32.6 | 13207 |
| 1065 | 1.13, 1.30 | 2.96, 1.02 | 0.48, 3.44 | 6.6 8.4 22.8 | 9194 |
| 1080 | 2.24, 1.18 | 3.72, 0.96 | 1.07, 3.33 | 6.7 10.9 19.6 | 7832 |
| 1095 | 3.47, 1.92 | 4.57, 1.34 | 1.91, 3.26 | 12.6 14.3 17.2 | 8134 |
| 1110 | 3.60, 4.38 | 4.75, 2.40 | 0.09, 5.18 | 21.5 17.0 31.1 | 14626 |
| 1125 | 0.01, 5.13 | 5.42, 3.13 | -1.06, 2.46 | 31.3 20.1 34.2 | 17035 |
| 1140 | -0.18, 2.91 | 3.81, 6.45 | -0.35, 1.72 | 25.2 28.2 24.3 | 17303 |
| 1155 | -0.36, 2.70 | 0.68, 4.83 | -0.10, 1.06 | 26.3 27.6 19.5 | 16694 |
| 1170 | -0.63, 1.55 | -0.04, 2.88 | 0.45, 0.60 | 29.7 23.9 6.1 | 13078 |
| 1185 | -0.04, 0.89 | 0.73, 1.80 | 0.97, 0.45 | 18.3 12.0 1.2 | 8352 |
| 1200 | 0.35, 0.58 | 1.08, 1.21 | 1.42, 0.47 | 7.9 6.0 1.6 | 5614 |
| 1215 | 0.78, 0.43 | 1.87, 0.90 | 1.83, 0.75 | 1.7 4.5 3.8 | 4215 |
| 1230 | 1.04, 0.48 | 2.71, 1.16 | 1.51, 1.37 | 1.3 8.0 6.6 | 5606 |
| 1245 | 1.22, 0.47 | 3.29, 2.51 | 1.14, 0.76 | 1.3 14.3 2.8 | 6265 |
| 1260 | 1.20, 0.51 | 0.92, 3.61 | 1.52, 0.51 | 1.5 21.6 2.0 | 8535 |
| 1275 | 1.33, 0.34 | 0.43, 1.74 | 1.88, 0.71 | 1.0 14.0 3.8 | 6538 |
| 1290 | 1.49, 0.35 | 0.77, 1.35 | 1.53, 1.23 | 1.5 8.4 5.7 | 6654 |
| 1305 | 1.61, 0.37 | 0.98, 0.86 | 1.13, 0.67 | 1.9 3.7 2.3 | 4647 |
| 1320 | 1.53, 0.52 | 1.44, 0.83 | 1.33, 0.39 | 2.1 3.3 1.2 | 3915 |
| 1335 | 1.45, 0.28 | 1.34, 1.27 | 1.47, 0.29 | 1.2 6.0 1.2 | 4111 |
| 1350 | 1.58, 0.15 | 0.86, 0.78 | 1.57, 0.18 | 1.4 3.6 1.4 | 2935 |
| 1365 | 1.70, 0.10 | 1.10, 0.37 | 1.70, 0.12 | 1.8 0.8 1.8 | 1456 |
| 1380 | 1.80, 0.08 | 1.34, 0.22 | 1.81, 0.09 | 2.1 0.7 2.2 | 890 |
| 1395 | 1.88, 0.06 | 1.52, 0.15 | 1.89, 0.07 | 2.5 1.2 2.5 | 636 |
| 1410 | 1.95, 0.05 | 1.66, 0.11 | 1.97, 0.06 | 2.7 1.6 2.8 | 495 |
| 1425 | 2.01, 0.05 | 1.76, 0.09 | 2.03, 0.05 | 3.0 2.0 3.1 | 406 |
| 1440 | 2.06, 0.04 | 1.86, 0.08 | 2.09, 0.04 | 3.2 2.4 3.3 | 344 |
| 1455 | 2.11, 0.04 | 1.93, 0.06 | 2.14, 0.04 | 3.4 2.7 3.5 | 298 |
| 1470 | 2.15, 0.03 | 2.00, 0.06 | 2.18, 0.03 | 3.6 2.9 3.7 | 263 |
| 1485 | 2.19, 0.03 | 2.06, 0.05 | 2.22, 0.03 | 3.8 3.2 3.9 | 234 |
| 1500 | 2.23, 0.03 | 2.11, 0.04 | 2.26, 0.03 | 3.9 3.4 4.1 | 211 |
| 1515 | 2.27, 0.03 | 2.16, 0.04 | 2.30, 0.03 | 4.1 3.6 4.2 | 192 |
| 1530 | 2.30, 0.02 | 2.20, 0.03 | 2.33, 0.02 | 4.2 3.8 4.3 | 176 |
| 1545 | 2.33, 0.02 | 2.24, 0.03 | 2.36, 0.02 | 4.3 3.9 4.5 | 162 |
| 1560 | 2.36, 0.02 | 2.27, 0.03 | 2.39, 0.02 | 4.5 4.1 4.6 | 150 |

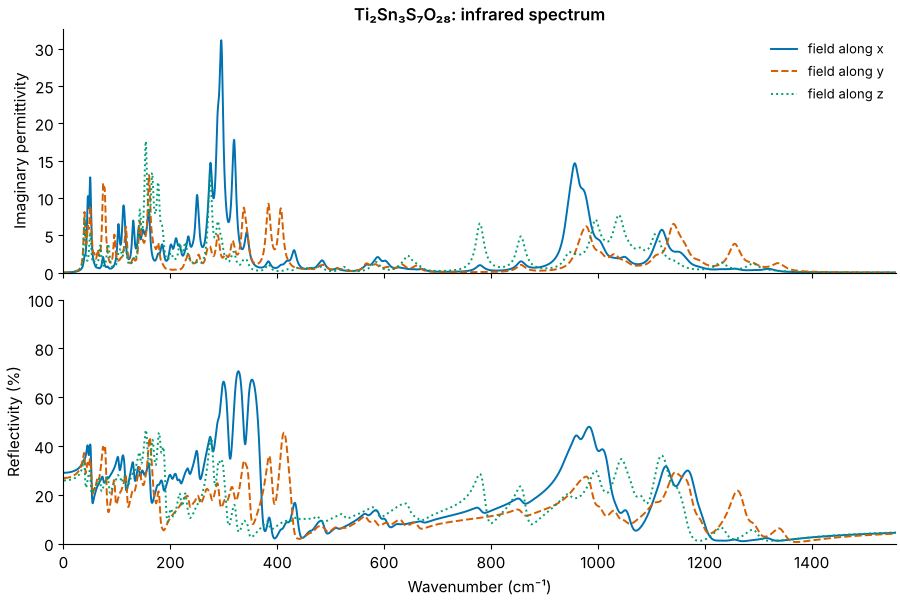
The imaginary permittivity (top) and the reflectivity at normal incidence (bottom) of ordering F1-1 (P1), for light polarised along each Cartesian axis. Each line has an assumed width of 3 cm⁻¹ plus 2% of its frequency.

Without damping, the widest bands of negative permittivity are 344–370 cm⁻¹ along x; 1256–1276 cm⁻¹ along y; 1121–1134 cm⁻¹ along z.

#### Error bars

The whole strength is 36317 ± 109 km/mol per formula unit. Worked out again, it changes by 108.2 with the Born charges raised by the program's estimate of their error.

The error bars are numerical, and rounded up. They leave out the functional's own error, which is usually the larger, and all effects of temperature.

### Ordering F1-2 (P1)

#### The lines

A vibration absorbs infrared light if it moves charge. Its dipole p is the sum over the atoms of the Born charge times the mass-weighted eigenvector over the root of the mass. The modes are from r²SCAN+rVV10 and the Born charges from r²SCAN, both in our DFT code. A line's strength, averaged over directions, is 974.88 |p|² in km/mol of cells, with p in e/√amu. For the strongest, at 969 cm⁻¹ (A), that is 974.88 × 2.44601 = 2384.6 km/mol, and the cell holds one formula unit.

| cm⁻¹ | µm | Symmetry | Strength (km/mol per formula unit) | Share of all (%) | Share along x, y, z (%) | Kinetic energy and motion |
| --- | --- | --- | --- | --- | --- | --- |
| 32.7 | 305.7 | A | 3.01 | 0.0 | 6 20 74 | Sn 48%, O 41% |
| 42.9 | 233.2 | A | 14.9 | 0.0 | 87 2 11 | Sn 49%, O 40% |
| 47.7 | 209.5 | A | 20.1 | 0.1 | 26 1 73 | O 59%, Sn 27% |
| 51.1 | 195.5 | A | 5.51 | 0.0 | 25 5 70 | O 62%, Sn 22%, S 16% |
| 56.3 | 177.6 | A | 27.8 | 0.1 | 12 58 30 | O 45%, Sn 27%, S 24% |
| 63.1 | 158.4 | A | 1.41 | 0.0 | 72 0 27 | O 46%, S 31%, Sn 17% |
| 67.3 | 148.6 | A | 6.46 | 0.0 | 84 4 12 | O 51%, S 26%, Sn 20% |
| 72.8 | 137.3 | A | 2.36 | 0.0 | 23 9 68 | O 57%, S 24%, Sn 16% |
| 73.5 | 136.0 | A | 13.8 | 0.0 | 16 0 84 | O 49%, S 30% |
| 77.8 | 128.5 | A | 52.6 | 0.1 | 0 75 25 | O 57%, Sn 20%, S 19% |
| 81.3 | 123.0 | A | 14.7 | 0.0 | 1 59 40 | O 41%, Sn 37%, S 17% |
| 89.8 | 111.4 | A | 31.4 | 0.1 | 48 52 0 | O 50%, Sn 21%, S 17% |
| 97.5 | 102.6 | A | 49.3 | 0.1 | 40 44 16 | Sn 53%, O 34% |
| 101.5 | 98.5 | A | 23.0 | 0.1 | 41 59 0 | O 60%, Sn 17%, S 16% |
| 105.2 | 95.0 | A | 32.1 | 0.1 | 36 28 36 | O 66%, Sn 24% |
| 115.4 | 86.7 | A | 45.5 | 0.1 | 80 14 5 | O 62%, Sn 20% |
| 119.4 | 83.7 | A | 90.8 | 0.3 | 4 4 91 | O 70% |
| 121.3 | 82.4 | A | 31.1 | 0.1 | 3 72 25 | O 67%, Sn 28% |
| 128.6 | 77.7 | A | 57.1 | 0.2 | 0 82 18 | O 81%; turns SO₂ groups |
| 136.0 | 73.5 | A | 76.2 | 0.2 | 66 32 2 | O 77% |
| 140.0 | 71.4 | A | 85.8 | 0.2 | 5 36 59 | O 73% |
| 144.3 | 69.3 | A | 96.3 | 0.3 | 97 3 0 | O 53%, Sn 33% |
| 149.6 | 66.8 | A | 94.2 | 0.3 | 9 11 80 | O 78% |
| 153.9 | 65.0 | A | 25.3 | 0.1 | 82 4 14 | O 82% |
| 154.8 | 64.6 | A | 46.8 | 0.1 | 1 13 86 | O 75% |
| 158.8 | 63.0 | A | 124 | 0.3 | 0 17 83 | O 68%, Sn 15% |
| 163.7 | 61.1 | A | 14.1 | 0.0 | 67 6 27 | O 81% |
| 167.9 | 59.5 | A | 11.4 | 0.0 | 66 5 28 | O 73%, S 16% |
| 173.4 | 57.7 | A | 56.4 | 0.2 | 9 87 5 | O 66%, S 20% |
| 177.2 | 56.4 | A | 32.9 | 0.1 | 33 6 60 | O 68%, Sn 15% |
| 186.4 | 53.6 | A | 246 | 0.7 | 23 11 66 | O 75% |
| 190.1 | 52.6 | A | 56.3 | 0.2 | 90 10 0 | O 75% |
| 191.8 | 52.1 | A | 81.0 | 0.2 | 26 73 0 | O 68%, S 28%; turns SO₂ groups |
| 200.5 | 49.9 | A | 44.2 | 0.1 | 58 11 31 | O 76% |
| 204.4 | 48.9 | A | 19.1 | 0.1 | 86 0 14 | O 75% |
| 208.9 | 47.9 | A | 136 | 0.4 | 60 15 25 | O 73% |
| 216.3 | 46.2 | A | 33.8 | 0.1 | 2 3 94 | O 74% |
| 221.6 | 45.1 | A | 39.7 | 0.1 | 20 0 80 | O 81% |
| 225.9 | 44.3 | A | 17.6 | 0.0 | 3 12 85 | O 73% |
| 235.8 | 42.4 | A | 156 | 0.4 | 39 2 59 | O 72% |
| 238.9 | 41.9 | A | 56.3 | 0.2 | 25 14 61 | O 82% |
| 247.6 | 40.4 | A | 51.7 | 0.1 | 0 0 100 | O 86%; turns SO₄ groups |
| 251.0 | 39.8 | A | 204 | 0.6 | 93 1 6 | O 72% |
| 257.6 | 38.8 | A | 518 | 1.4 | 89 0 11 | O 67% |
| 258.7 | 38.7 | A | 200 | 0.6 | 0 100 0 | O 72% |
| 266.1 | 37.6 | A | 375 | 1.0 | 64 17 19 | O 80% |
| 271.3 | 36.9 | A | 177 | 0.5 | 8 10 81 | O 71%, Ti 15% |
| 290.3 | 34.4 | A | 110 | 0.3 | 64 3 33 | O 75%, Ti 15% |
| 293.3 | 34.1 | A | 374 | 1.0 | 41 11 47 | O 69% |
| 297.6 | 33.6 | A | 15.9 | 0.0 | 0 90 10 | O 68% |
| 300.4 | 33.3 | A | 53.2 | 0.1 | 64 1 35 | O 73% |
| 305.1 | 32.8 | A | 145 | 0.4 | 71 1 28 | O 83% |
| 327.1 | 30.6 | A | 170 | 0.5 | 35 59 6 | O 57%, Ti 22% |
| 337.9 | 29.6 | A | 212 | 0.6 | 6 94 0 | O 43%, Ti 37% |
| 362.9 | 27.6 | A | 919 | 2.5 | 24 44 32 | O 57%, Ti 32% |
| 381.6 | 26.2 | A | 622 | 1.7 | 1 57 42 | O 47%, Ti 42% |
| 389.4 | 25.7 | A | 62.5 | 0.2 | 9 56 35 | O 61%, Ti 28% |
| 409.6 | 24.4 | A | 43.6 | 0.1 | 7 73 21 | O 97%; bends SO₄ groups |
| 420.8 | 23.8 | A | 19.4 | 0.1 | 1 0 98 | O 97%; bends SO₄ groups |
| 426.0 | 23.5 | A | 53.6 | 0.1 | 91 9 0 | O 94%; bends SO₄ groups |
| 438.4 | 22.8 | A | 326 | 0.9 | 63 9 28 | O 90%; bends SO₄ groups |
| 447.9 | 22.3 | A | 76.7 | 0.2 | 96 1 3 | O 96%; bends SO₄ groups |
| 454.7 | 22.0 | A | 73.4 | 0.2 | 35 2 63 | O 97%; bends SO₄ groups |
| 461.3 | 21.7 | A | 6.37 | 0.0 | 64 26 10 | O 90%; bends SO₄ groups |
| 471.8 | 21.2 | A | 53.4 | 0.1 | 100 0 0 | O 94%; bends SO₄ groups |
| 476.4 | 21.0 | A | 119 | 0.3 | 2 3 94 | O 96%; bends SO₄ groups |
| 483.0 | 20.7 | A | 58.8 | 0.2 | 90 9 1 | O 96%; bends SO₄ groups |
| 485.2 | 20.6 | A | 122 | 0.3 | 15 80 5 | O 96%; bends SO₄ groups |
| 496.1 | 20.2 | A | 6.36 | 0.0 | 0 81 19 | O 76%, Ti 16% |
| 508.9 | 19.6 | A | 33.4 | 0.1 | 14 75 11 | O 93%; bends SO₄ groups |
| 527.5 | 19.0 | A | 78.9 | 0.2 | 6 22 72 | O 71%, S 28%; bends SO₂ groups |
| 556.8 | 18.0 | A | 19.1 | 0.1 | 50 46 4 | O 74%, S 24%; bends SO₄ groups |
| 573.7 | 17.4 | A | 114 | 0.3 | 63 34 3 | O 75%, S 25%; bends SO₄ groups |
| 578.1 | 17.3 | A | 46.1 | 0.1 | 21 64 15 | O 77%, S 22%; bends SO₄ groups |
| 588.2 | 17.0 | A | 219 | 0.6 | 84 8 8 | O 75%, S 24%; bends SO₄ groups |
| 592.2 | 16.9 | A | 193 | 0.5 | 12 12 76 | O 76%, S 24%; bends SO₄ groups |
| 596.7 | 16.8 | A | 68.1 | 0.2 | 5 37 58 | O 76%, S 24%; bends SO₄ groups |
| 602.1 | 16.6 | A | 90.5 | 0.2 | 77 1 23 | O 70%, S 29%; bends SO₄ groups |
| 603.5 | 16.6 | A | 74.9 | 0.2 | 32 68 1 | O 73%, S 25%; bends SO₄ groups |
| 612.9 | 16.3 | A | 10.0 | 0.0 | 7 40 54 | O 75%, S 23%; bends SO₄ groups |
| 618.8 | 16.2 | A | 32.3 | 0.1 | 85 14 1 | O 66%, S 31%; bends SO₄ groups |
| 631.1 | 15.8 | A | 90.3 | 0.2 | 19 31 50 | O 75%, S 24%; bends SO₄ groups |
| 634.7 | 15.8 | A | 261 | 0.7 | 12 23 65 | O 74%, S 24%; bends SO₄ groups |
| 639.5 | 15.6 | A | 79.0 | 0.2 | 9 1 90 | O 76%, S 22%; bends SO₄ groups |
| 642.5 | 15.6 | A | 143 | 0.4 | 13 66 21 | O 76%, S 21%; bends SO₄ groups |
| 652.6 | 15.3 | A | 95.2 | 0.3 | 10 11 79 | O 74%, S 23%; bends SO₄ groups |
| 654.7 | 15.3 | A | 24.4 | 0.1 | 8 20 72 | O 74%, S 25%; bends SO₄ groups |
| 663.7 | 15.1 | A | 55.7 | 0.2 | 1 92 7 | O 70%, S 25%; bends SO₄ groups |
| 669.4 | 14.9 | A | 51.6 | 0.1 | 60 38 2 | O 69%, S 25%; bends SO₄ groups |
| 810.8 | 12.3 | A | 1963 | 5.4 | 8 0 92 | O 82%, Ti 15%; stretches Ti–O |
| 845.7 | 11.8 | A | 1039 | 2.9 | 63 16 21 | O 77%, Ti 19%; stretches Ti–O |
| 917.6 | 10.9 | A | 1577 | 4.3 | 77 12 10 | O 68%, S 31%; stretches S–O out of phase |
| 952.6 | 10.5 | A | 294 | 0.8 | 95 1 4 | O 60%, S 40%; stretches S–O out of phase |
| 968.8 | 10.3 | A | 2385 | 6.6 | 2 31 67 | O 66%, S 33%; stretches S–O out of phase |
| 982.1 | 10.2 | A | 1533 | 4.2 | 96 2 1 | O 66%, S 33%; stretches S–O out of phase |
| 994.3 | 10.1 | A | 1711 | 4.7 | 0 20 80 | O 86%; stretches S–O |
| 996.7 | 10.0 | A | 1244 | 3.4 | 96 1 3 | O 63%, S 37%; stretches S–O out of phase |
| 1009.7 | 9.9 | A | 467 | 1.3 | 1 42 58 | O 89%; stretches S–O |
| 1011.2 | 9.9 | A | 791 | 2.2 | 16 1 83 | O 84%, S 15%; stretches S–O |
| 1015.5 | 9.8 | A | 929 | 2.6 | 69 27 4 | O 85%; stretches S–O |
| 1033.9 | 9.7 | A | 642 | 1.8 | 1 0 99 | O 86%; stretches S–O |
| 1037.7 | 9.6 | A | 344 | 0.9 | 14 79 7 | O 84%, S 16%; stretches S–O |
| 1049.9 | 9.5 | A | 511 | 1.4 | 66 2 33 | O 81%, S 19%; stretches S–O |
| 1064.4 | 9.4 | A | 98.9 | 0.3 | 0 6 94 | O 75%, S 24%; stretches S–O |
| 1081.9 | 9.2 | A | 500 | 1.4 | 13 60 27 | O 65%, S 34%; stretches S–O out of phase |
| 1100.3 | 9.1 | A | 1868 | 5.2 | 43 4 52 | O 59%, S 40%; stretches S–O out of phase |
| 1113.0 | 9.0 | A | 2028 | 5.6 | 65 13 22 | O 58%, S 42%; stretches S–O out of phase |
| 1121.1 | 8.9 | A | 404 | 1.1 | 59 27 14 | O 56%, S 44%; stretches S–O out of phase |
| 1149.3 | 8.7 | A | 1743 | 4.8 | 0 70 30 | O 69%, S 31%; stretches S–O |
| 1156.7 | 8.6 | A | 984 | 2.7 | 4 72 25 | O 64%, S 36%; stretches S–O out of phase |
| 1166.4 | 8.6 | A | 748 | 2.1 | 5 93 2 | O 62%, S 38%; stretches S–O |
| 1196.6 | 8.4 | A | 263 | 0.7 | 5 95 0 | O 62%, S 37%; stretches S–O out of phase |
| 1247.7 | 8.0 | A | 483 | 1.3 | 10 89 0 | O 57%, S 43%; stretches S–O out of phase |
| 1260.7 | 7.9 | A | 955 | 2.6 | 1 99 0 | O 57%, S 43%; stretches S–O out of phase |
| 1281.8 | 7.8 | A | 954 | 2.6 | 11 34 55 | O 57%, S 43%; stretches S–O out of phase |
| 1310.4 | 7.6 | A | 304 | 0.8 | 98 0 1 | O 58%, S 42%; stretches S–O out of phase |
| 1342.6 | 7.4 | A | 477 | 1.3 | 2 94 4 | O 57%, S 43%; stretches S–O out of phase |

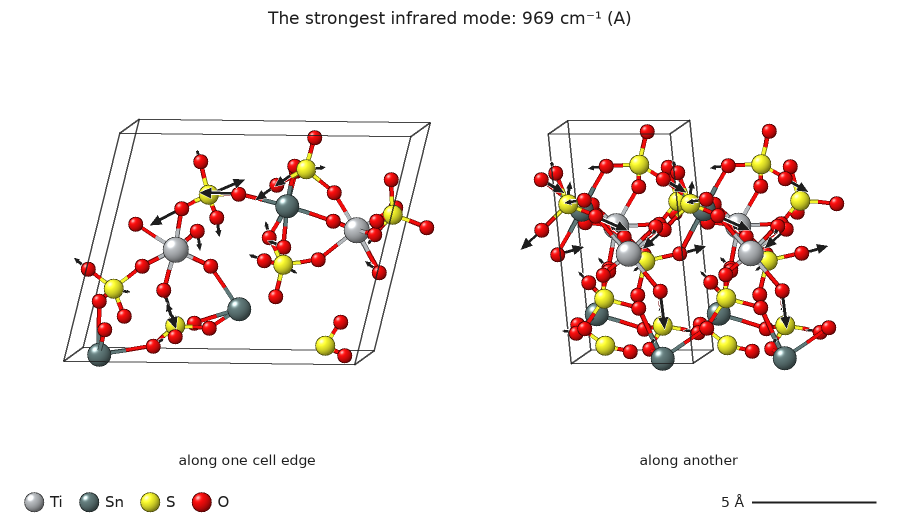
The strongest infrared mode of ordering F1-2 (P1), at 969 cm⁻¹ (A). Its kinetic energy and motion: O 66%, S 33%; stretches S–O out of phase. The arrows give the atoms' displacements, much enlarged and seen along two edges of the cell. Those under 15% of the largest are left out.

#### The spectrum

A line's oscillator tensor is S(αβ) = 4π(e²/4πε₀) p(α) p(β)/V, with e²/4πε₀ = 14.400 eV Å and V = 546.45 Å³, times 521.47² to put it in cm⁻². With ε∞, from the permittivity's run, in the last row:

| cm⁻¹ | S xx | yy | zz | yz | xz | xy |
| --- | --- | --- | --- | --- | --- | --- |
| 32.7 | 16 | 55 | 206 | -107 | 58 | -30 |
| 42.9 | 1193 | 29 | 150 | -66 | -423 | 187 |
| 47.7 | 481 | 17 | 1358 | 150 | -808 | -90 |
| 51.1 | 127 | 24 | 358 | -93 | -213 | 56 |
| 56.3 | 300 | 1503 | 769 | 1075 | -480 | -672 |
| 63.1 | 94 | 0 | 36 | 1 | -58 | -2 |
| 67.3 | 499 | 26 | 73 | -43 | 190 | -113 |
| 72.8 | 50 | 20 | 148 | 54 | 86 | 31 |
| 73.5 | 202 | 5 | 1073 | 71 | -465 | -31 |
| 77.8 | 4 | 3655 | 1199 | -2093 | 65 | -114 |
| 81.3 | 10 | 802 | 543 | -660 | 75 | -91 |
| 89.8 | 1394 | 1495 | 13 | -137 | 132 | -1444 |
| 97.5 | 1800 | 2017 | 735 | 1218 | 1150 | 1905 |
| 101.5 | 877 | 1249 | 0 | 23 | -19 | -1046 |
| 105.2 | 1076 | 831 | 1055 | 936 | 1066 | 945 |
| 115.4 | 3380 | 593 | 231 | 370 | -883 | -1416 |
| 119.4 | 344 | 370 | 7668 | 1684 | 1625 | 357 |
| 121.3 | 87 | 2058 | 722 | -1219 | -251 | 424 |
| 128.6 | 7 | 4340 | 923 | -2002 | -80 | 174 |
| 136.0 | 4645 | 2222 | 169 | 612 | 885 | 3213 |
| 140.0 | 399 | 2842 | 4681 | 3647 | -1366 | -1065 |
| 144.3 | 8624 | 243 | 28 | -83 | -494 | 1447 |
| 149.6 | 782 | 946 | 6968 | -2568 | -2335 | 860 |
| 153.9 | 1912 | 95 | 333 | -177 | -798 | 425 |
| 154.8 | 55 | 541 | 3723 | 1419 | 452 | 172 |
| 158.8 | 57 | 1928 | 9514 | -4283 | 735 | -331 |
| 163.7 | 877 | 81 | 347 | -168 | 552 | -267 |
| 167.9 | 697 | 57 | 300 | -131 | -458 | 200 |
| 173.4 | 452 | 4514 | 240 | 1041 | 329 | 1429 |
| 177.2 | 1018 | 197 | 1825 | -600 | -1363 | 448 |
| 186.4 | 5105 | 2532 | 15046 | -6172 | -8764 | 3595 |
| 190.1 | 4701 | 495 | 0 | 2 | -7 | -1526 |
| 191.8 | 1983 | 5484 | 19 | -324 | -195 | 3297 |
| 200.5 | 2379 | 447 | 1257 | 750 | -1729 | -1031 |
| 204.4 | 1519 | 2 | 246 | -24 | -611 | 60 |
| 208.9 | 7500 | 1919 | 3149 | -2459 | 4860 | -3794 |
| 216.3 | 70 | 106 | 2951 | -558 | 454 | -86 |
| 221.6 | 718 | 2 | 2943 | -80 | 1454 | -40 |
| 225.9 | 49 | 195 | 1386 | -520 | -259 | 97 |
| 235.8 | 5607 | 277 | 8546 | 1538 | -6922 | -1246 |
| 238.9 | 1290 | 733 | 3177 | 1526 | 2025 | 973 |
| 247.6 | 13 | 5 | 4758 | -158 | -253 | 8 |
| 251.0 | 17465 | 276 | 1064 | 542 | -4311 | -2195 |
| 257.6 | 42493 | 2 | 5358 | -107 | -15089 | 302 |
| 258.7 | 57 | 18415 | 21 | -626 | -35 | 1021 |
| 266.1 | 22166 | 5943 | 6557 | -6243 | -12056 | 11478 |
| 271.3 | 1353 | 1682 | 13322 | -4733 | -4245 | 1508 |
| 290.3 | 6530 | 319 | 3341 | 1032 | 4671 | 1443 |
| 293.3 | 14266 | 3896 | 16429 | -8000 | 15309 | -7455 |
| 297.6 | 2 | 1313 | 150 | -443 | 16 | -48 |
| 300.4 | 3162 | 41 | 1710 | 264 | 2325 | 359 |
| 305.1 | 9470 | 122 | 3822 | -684 | -6016 | 1076 |
| 327.1 | 5569 | 9268 | 905 | -2897 | 2246 | -7184 |
| 337.9 | 1171 | 18372 | 2 | 189 | -48 | -4639 |
| 362.9 | 19954 | 37360 | 27554 | -32084 | 23448 | -27303 |
| 381.6 | 551 | 32793 | 24087 | 28105 | 3642 | 4249 |
| 389.4 | 530 | 3236 | 2010 | -2550 | 1032 | -1309 |
| 409.6 | 264 | 2929 | 832 | -1561 | 469 | -879 |
| 420.8 | 26 | 3 | 1764 | 78 | 214 | 9 |
| 426.0 | 4498 | 429 | 19 | -90 | -292 | 1390 |
| 438.4 | 18978 | 2819 | 8314 | 4841 | 12561 | 7314 |
| 447.9 | 6795 | 105 | 186 | -140 | 1125 | -844 |
| 454.7 | 2400 | 107 | 4276 | -678 | 3204 | -508 |
| 461.3 | 377 | 154 | 58 | -94 | 148 | -241 |
| 471.8 | 4908 | 22 | 0 | -2 | -37 | 327 |
| 476.4 | 248 | 365 | 10395 | 1949 | 1606 | 301 |
| 483.0 | 4910 | 486 | 38 | -137 | -434 | 1545 |
| 485.2 | 1733 | 8987 | 507 | 2134 | -937 | -3946 |
| 496.1 | 2 | 474 | 112 | -230 | 16 | -34 |
| 508.9 | 441 | 2305 | 341 | -887 | 388 | -1009 |
| 527.5 | 445 | 1631 | 5215 | -2917 | 1524 | -852 |
| 556.8 | 884 | 806 | 79 | -252 | 264 | -844 |
| 573.7 | 6678 | 3561 | 322 | -1071 | -1467 | 4877 |
| 578.1 | 883 | 2731 | 640 | 1322 | 752 | 1553 |
| 588.2 | 16941 | 1653 | 1606 | 1629 | -5216 | -5292 |
| 592.2 | 2151 | 2147 | 13492 | 5383 | -5388 | -2149 |
| 596.7 | 334 | 2312 | 3644 | 2903 | 1103 | 878 |
| 602.1 | 6422 | 57 | 1883 | 328 | 3478 | 606 |
| 603.5 | 2179 | 4683 | 53 | 498 | 340 | 3194 |
| 612.9 | 62 | 366 | 497 | -426 | 176 | -151 |
| 618.8 | 2535 | 414 | 38 | -125 | -309 | 1025 |
| 631.1 | 1547 | 2617 | 4173 | 3304 | -2541 | -2012 |
| 634.7 | 2789 | 5610 | 15721 | -9391 | -6622 | 3956 |
| 639.5 | 643 | 88 | 6569 | 762 | 2056 | 238 |
| 642.5 | 1679 | 8754 | 2791 | 4943 | -2165 | -3834 |
| 652.6 | 865 | 1006 | 6926 | -2639 | 2448 | -933 |
| 654.7 | 184 | 450 | 1623 | 855 | -547 | -288 |
| 663.7 | 37 | 4739 | 372 | -1328 | -117 | 416 |
| 669.4 | 2864 | 1800 | 105 | 434 | -547 | -2271 |
| 810.8 | 15154 | 34 | 166087 | 2377 | -50168 | -718 |
| 845.7 | 60145 | 15217 | 20633 | 17719 | 35227 | 30253 |
| 917.6 | 112848 | 17810 | 14997 | -16343 | 41138 | -44831 |
| 952.6 | 25869 | 240 | 1056 | 503 | -5226 | -2492 |
| 968.8 | 5300 | 68348 | 146609 | -100102 | 27875 | -19033 |
| 982.1 | 136644 | 3515 | 1458 | -2264 | -14114 | 21917 |
| 994.3 | 126 | 31666 | 126219 | 63221 | -3988 | -1997 |
| 996.7 | 110053 | 1128 | 3755 | 2058 | 20327 | 11140 |
| 1009.7 | 225 | 18100 | 24799 | 21187 | 2363 | 2019 |
| 1011.2 | 11617 | 828 | 60656 | -7086 | -26545 | 3101 |
| 1015.5 | 59317 | 22858 | 3610 | 9084 | -14633 | -36822 |
| 1033.9 | 436 | 32 | 58870 | 1373 | -5069 | -118 |
| 1037.7 | 4293 | 25196 | 2306 | -7622 | -3146 | 10400 |
| 1049.9 | 30929 | 899 | 15355 | -3716 | -21793 | 5274 |
| 1064.4 | 12 | 549 | 8570 | 2169 | 327 | 83 |
| 1081.9 | 6073 | 27618 | 12494 | 18576 | 8711 | 12951 |
| 1100.3 | 74929 | 7595 | 90061 | 26154 | 82147 | 23856 |
| 1113.0 | 121940 | 25091 | 40284 | 31792 | -70087 | -55313 |
| 1121.1 | 21934 | 10141 | 5253 | 7299 | 10734 | 14914 |
| 1149.3 | 505 | 112397 | 48092 | -73521 | -4929 | 7535 |
| 1156.7 | 3253 | 65146 | 22458 | -38250 | 8548 | -14558 |
| 1166.4 | 3425 | 64192 | 1498 | -9807 | -2265 | 14827 |
| 1196.6 | 1224 | 22969 | 72 | -1288 | -297 | 5303 |
| 1247.7 | 4637 | 39850 | 107 | 2067 | 705 | 13594 |
| 1260.7 | 913 | 86890 | 377 | -5724 | -587 | 8907 |
| 1281.8 | 10021 | 29824 | 48262 | 37939 | -21992 | -17288 |
| 1310.4 | 27552 | 123 | 409 | 224 | -3356 | -1840 |
| 1342.6 | 841 | 41444 | 1813 | 8667 | 1234 | 5903 |
| ε∞ | 3.153 | 3.065 | 3.246 | 0.005 | -0.014 | -0.001 |

Each line is a damped oscillator, which adds S/(ω₀² − ω² − iγω) to ε∞. A harmonic calculation gives no γ, so for drawing and tabulating the curves it is set to 3 cm⁻¹ plus 2% of ω₀, which is a setting and not a result. The peaks' heights rest on that, and their areas don't. With the complex index N = √ε, the reflectivity at normal incidence is |(N − 1)/(N + 1)|² and the absorption coefficient is 4πω Im N, with ω in cm⁻¹. Where a line is strong enough for its longitudinal frequency to lie well above it compared with the damping, the real part of the permittivity along its polarisation is negative over much of the range between the two, so light of that polarisation is strongly reflected there (a reststrahlen band), with a peak reflectivity that depends on the assumed damping. The permittivity has off-diagonal entries, which mix the polarisations, so these curves from its diagonal are approximate.

| cm⁻¹ | ε xx (real, imaginary) | ε yy (real, imaginary) | ε zz (real, imaginary) | Reflectivity along x, y, z (%) | Mean absorption (cm⁻¹) |
| --- | --- | --- | --- | --- | --- |
| 15 | 10.07, 0.06 | 8.47, 0.04 | 10.58, 0.07 | 27.1 23.9 28.1 | 1.63 |
| 30 | 10.95, 0.28 | 9.01, 0.24 | 11.89, 0.74 | 28.7 25.0 30.4 | 23.8 |
| 45 | 7.69, 4.28 | 9.72, 0.44 | 13.90, 3.32 | 26.1 26.5 34.1 | 237 |
| 60 | 8.64, 0.86 | 6.85, 1.82 | 7.87, 1.38 | 24.4 21.0 23.0 | 185 |
| 75 | 8.94, 0.95 | 13.83, 4.70 | 9.36, 4.27 | 25.1 34.8 28.6 | 460 |
| 90 | 10.53, 3.92 | 6.74, 4.63 | 9.19, 0.76 | 29.9 25.4 25.5 | 591 |
| 105 | 8.53, 3.58 | 4.77, 3.30 | 10.94, 2.82 | 26.4 19.3 29.7 | 765 |
| 120 | 7.15, 2.59 | 8.32, 4.35 | 7.85, 12.97 | 22.6 27.2 40.9 | 1568 |
| 135 | 12.63, 6.78 | 5.54, 4.83 | 10.94, 2.99 | 35.2 24.4 29.8 | 1313 |
| 150 | 3.98, 4.41 | 4.32, 2.25 | 9.51, 10.79 | 21.8 15.6 38.0 | 1933 |
| 165 | 6.91, 2.03 | 5.19, 1.45 | 1.72, 3.68 | 21.4 16.3 19.6 | 1229 |
| 180 | 9.69, 2.48 | 4.81, 1.90 | 8.26, 4.17 | 27.4 16.0 26.8 | 1151 |
| 195 | 5.75, 3.81 | 1.84, 3.04 | 2.32, 2.49 | 22.2 16.2 13.1 | 1976 |
| 210 | 4.97, 5.81 | 3.66, 1.62 | 5.11, 3.37 | 26.5 12.2 20.1 | 2006 |
| 225 | 8.78, 1.78 | 5.15, 0.56 | 5.37, 3.22 | 25.1 15.2 20.2 | 1027 |
| 240 | 11.39, 4.63 | 6.46, 1.09 | 3.59, 5.00 | 31.8 19.4 23.7 | 2030 |
| 255 | 12.67, 20.61 | 10.01, 5.51 | 5.60, 3.94 | 49.2 31.0 22.2 | 4307 |
| 270 | -6.59, 8.77 | 1.41, 3.33 | 3.88, 7.84 | 60.4 18.6 32.0 | 6306 |
| 285 | 2.71, 3.74 | 4.25, 1.03 | 4.86, 2.96 | 18.9 12.8 18.6 | 2230 |
| 300 | -0.80, 5.33 | 4.03, 1.34 | 0.26, 3.78 | 35.7 12.7 25.5 | 4296 |
| 315 | -0.52, 1.58 | 6.28, 1.02 | 1.86, 0.92 | 27.6 18.8 4.6 | 2081 |
| 330 | 0.63, 1.96 | 6.44, 4.13 | 3.54, 0.74 | 13.7 24.0 9.9 | 2513 |
| 345 | 2.38, 0.91 | 3.72, 3.00 | 5.42, 0.89 | 6.1 16.7 16.3 | 1742 |
| 360 | 4.28, 4.35 | 8.07, 8.52 | 7.69, 6.14 | 21.8 33.9 29.4 | 5045 |
| 375 | 0.82, 1.09 | 3.17, 5.02 | 3.89, 3.67 | 6.1 23.8 19.2 | 4004 |
| 390 | 2.19, 0.56 | -2.51, 3.56 | -0.22, 2.55 | 4.4 47.2 24.4 | 5260 |
| 405 | 3.22, 0.44 | 0.33, 1.11 | 1.99, 0.74 | 8.3 11.1 4.2 | 1739 |
| 420 | 4.43, 1.03 | 1.13, 0.57 | 2.98, 0.85 | 13.4 1.7 8.1 | 1309 |
| 435 | 4.77, 3.44 | 1.99, 0.69 | 3.78, 1.55 | 19.7 4.1 12.4 | 2512 |
| 450 | 1.54, 2.41 | 2.14, 0.36 | 3.17, 1.08 | 13.1 3.8 9.3 | 2324 |
| 465 | 2.43, 1.08 | 2.76, 0.33 | 3.44, 0.82 | 6.8 6.3 9.7 | 1278 |
| 480 | 2.47, 1.40 | 3.37, 1.13 | 2.54, 1.55 | 8.2 10.1 9.0 | 2416 |
| 495 | 2.24, 0.49 | 2.25, 0.69 | 3.09, 0.39 | 4.5 5.0 7.7 | 1034 |
| 510 | 2.86, 0.29 | 2.60, 0.56 | 3.66, 0.33 | 6.7 6.0 9.9 | 733 |
| 525 | 3.29, 0.25 | 2.89, 0.39 | 4.01, 0.80 | 8.4 6.9 11.7 | 834 |
| 540 | 3.67, 0.23 | 3.07, 0.21 | 3.80, 0.32 | 9.9 7.5 10.4 | 463 |
| 555 | 4.16, 0.44 | 3.44, 0.31 | 4.29, 0.26 | 11.9 9.1 12.2 | 589 |
| 570 | 4.72, 1.15 | 3.77, 0.69 | 4.84, 0.43 | 14.5 10.7 14.2 | 1284 |
| 585 | 4.35, 2.32 | 3.46, 0.83 | 5.44, 1.32 | 15.9 9.8 16.8 | 2555 |
| 600 | 2.82, 1.76 | 3.25, 1.02 | 3.78, 1.57 | 10.4 9.4 12.4 | 2957 |
| 615 | 2.87, 0.82 | 3.26, 0.58 | 4.51, 0.82 | 7.6 8.7 13.4 | 1530 |
| 630 | 3.22, 0.75 | 3.71, 1.11 | 5.23, 2.21 | 8.8 11.2 17.7 | 2554 |
| 645 | 3.11, 0.57 | 2.69, 1.29 | 3.15, 1.92 | 8.1 8.4 11.8 | 2865 |
| 660 | 3.40, 0.36 | 2.82, 0.79 | 3.03, 0.91 | 8.9 7.4 8.4 | 1637 |
| 675 | 3.44, 0.32 | 2.62, 0.41 | 3.65, 0.35 | 9.1 5.9 9.9 | 865 |
| 690 | 3.70, 0.16 | 2.94, 0.16 | 4.12, 0.24 | 10.0 7.0 11.6 | 418 |
| 705 | 3.93, 0.13 | 3.15, 0.10 | 4.49, 0.21 | 10.9 7.8 12.9 | 328 |
| 720 | 4.15, 0.13 | 3.31, 0.08 | 4.85, 0.23 | 11.7 8.5 14.1 | 316 |
| 735 | 4.36, 0.14 | 3.44, 0.07 | 5.24, 0.27 | 12.4 9.0 15.4 | 343 |
| 750 | 4.58, 0.16 | 3.56, 0.07 | 5.72, 0.36 | 13.2 9.5 16.9 | 413 |
| 765 | 4.85, 0.20 | 3.68, 0.08 | 6.38, 0.56 | 14.1 9.9 18.8 | 560 |
| 780 | 5.19, 0.28 | 3.81, 0.08 | 7.45, 1.07 | 15.2 10.4 21.8 | 911 |
| 795 | 5.67, 0.53 | 3.94, 0.10 | 9.35, 3.04 | 16.8 10.9 27.2 | 2089 |
| 810 | 5.76, 1.38 | 4.11, 0.14 | 5.67, 10.80 | 17.8 11.5 37.7 | 7217 |
| 825 | 5.94, 1.16 | 4.34, 0.26 | 0.25, 3.69 | 18.0 12.4 25.1 | 5568 |
| 840 | 6.52, 3.04 | 4.50, 0.78 | 2.28, 2.12 | 22.0 13.3 11.2 | 4966 |
| 855 | 3.66, 2.24 | 3.81, 0.60 | 2.33, 1.32 | 14.1 10.7 7.5 | 4054 |
| 870 | 4.74, 0.99 | 4.13, 0.28 | 3.33, 0.69 | 14.3 11.6 9.1 | 1771 |
| 885 | 5.93, 1.03 | 4.47, 0.28 | 4.17, 0.59 | 17.9 12.8 12.0 | 1559 |
| 900 | 7.37, 2.00 | 4.86, 0.45 | 4.98, 0.73 | 22.4 14.2 14.8 | 2380 |
| 915 | 6.75, 6.00 | 4.96, 1.13 | 5.58, 1.37 | 28.2 15.2 17.3 | 6159 |
| 930 | 3.41, 3.29 | 4.71, 0.80 | 6.00, 1.28 | 17.4 14.0 18.3 | 4898 |
| 945 | 5.33, 2.59 | 5.48, 0.93 | 7.56, 1.95 | 18.7 16.5 22.7 | 4334 |
| 960 | 6.21, 3.31 | 6.21, 2.39 | 9.15, 5.25 | 21.9 20.3 29.6 | 7842 |
| 975 | 7.64, 6.49 | 3.86, 3.20 | 4.38, 7.31 | 29.9 17.6 30.4 | 13438 |
| 990 | 3.00, 8.72 | 4.03, 2.61 | 4.67, 7.75 | 34.8 16.0 31.5 | 16026 |
| 1005 | -0.13, 6.54 | 3.56, 2.57 | 1.22, 7.24 | 35.6 15.0 33.7 | 17774 |
| 1020 | -1.02, 4.46 | 2.85, 2.19 | -0.23, 4.96 | 35.3 12.3 32.0 | 16640 |
| 1035 | 0.28, 2.42 | 3.14, 1.83 | -0.03, 4.34 | 19.2 11.4 29.0 | 13059 |
| 1050 | 0.98, 2.45 | 3.13, 1.17 | 0.11, 2.68 | 15.0 9.4 21.8 | 10429 |
| 1065 | 1.66, 1.67 | 3.93, 1.04 | 1.14, 2.00 | 8.4 11.8 11.5 | 7192 |
| 1080 | 3.06, 2.10 | 4.27, 1.72 | 2.26, 2.30 | 12.3 14.2 12.1 | 7572 |
| 1095 | 3.84, 4.34 | 4.30, 1.63 | 2.56, 4.03 | 21.5 14.1 20.2 | 11136 |
| 1110 | 0.92, 6.54 | 4.70, 2.18 | 0.09, 4.08 | 32.4 16.3 27.5 | 16685 |
| 1125 | -2.27, 3.75 | 4.88, 2.42 | -0.19, 2.31 | 44.7 17.3 23.3 | 16378 |
| 1140 | -1.33, 1.49 | 5.91, 4.25 | 0.79, 2.17 | 44.3 23.4 14.1 | 14268 |
| 1155 | -0.42, 0.91 | 2.55, 6.82 | -0.20, 2.56 | 30.1 30.3 24.3 | 17227 |
| 1170 | 0.05, 0.62 | -0.30, 4.43 | -0.39, 1.18 | 16.6 30.8 26.3 | 14579 |
| 1185 | 0.48, 0.40 | 0.34, 2.17 | 0.23, 0.58 | 4.4 17.3 10.8 | 8319 |
| 1200 | 0.82, 0.31 | 0.92, 1.68 | 0.71, 0.38 | 1.0 10.1 1.8 | 5490 |
| 1215 | 1.10, 0.25 | 1.63, 1.13 | 1.08, 0.29 | 0.4 5.2 0.5 | 3457 |
| 1230 | 1.37, 0.25 | 2.56, 1.34 | 1.39, 0.27 | 0.9 8.2 1.0 | 3241 |
| 1245 | 1.55, 0.33 | 2.92, 2.60 | 1.69, 0.32 | 1.6 14.1 2.0 | 5011 |
| 1260 | 1.66, 0.34 | 1.40, 3.55 | 2.00, 0.53 | 2.0 19.7 3.7 | 7471 |
| 1275 | 1.82, 0.46 | 0.35, 2.29 | 2.03, 1.19 | 2.8 17.9 6.2 | 8339 |
| 1290 | 1.80, 0.54 | 0.28, 1.37 | 1.07, 1.07 | 3.0 13.4 5.0 | 7670 |
| 1305 | 1.80, 0.79 | 0.80, 0.75 | 1.16, 0.45 | 3.9 3.7 1.2 | 4788 |
| 1320 | 1.36, 0.61 | 1.32, 0.67 | 1.40, 0.25 | 2.1 2.3 1.0 | 3535 |
| 1335 | 1.47, 0.28 | 1.55, 1.06 | 1.58, 0.18 | 1.2 4.7 1.4 | 3311 |
| 1350 | 1.62, 0.16 | 0.93, 1.00 | 1.68, 0.14 | 1.5 4.9 1.7 | 3316 |
| 1365 | 1.74, 0.11 | 1.03, 0.45 | 1.78, 0.10 | 1.9 1.2 2.1 | 1681 |
| 1380 | 1.84, 0.08 | 1.28, 0.25 | 1.88, 0.08 | 2.3 0.7 2.5 | 961 |
| 1395 | 1.92, 0.06 | 1.48, 0.17 | 1.96, 0.06 | 2.6 1.1 2.8 | 663 |
| 1410 | 1.99, 0.05 | 1.62, 0.12 | 2.03, 0.05 | 2.9 1.5 3.1 | 507 |
| 1425 | 2.05, 0.05 | 1.74, 0.10 | 2.09, 0.05 | 3.2 1.9 3.3 | 412 |
| 1440 | 2.10, 0.04 | 1.83, 0.08 | 2.14, 0.04 | 3.4 2.3 3.5 | 347 |
| 1455 | 2.15, 0.04 | 1.91, 0.07 | 2.19, 0.04 | 3.6 2.6 3.7 | 299 |
| 1470 | 2.19, 0.03 | 1.98, 0.06 | 2.23, 0.03 | 3.8 2.9 3.9 | 263 |
| 1485 | 2.23, 0.03 | 2.05, 0.05 | 2.27, 0.03 | 3.9 3.1 4.1 | 234 |
| 1500 | 2.27, 0.03 | 2.10, 0.04 | 2.31, 0.03 | 4.1 3.4 4.3 | 211 |
| 1515 | 2.30, 0.02 | 2.15, 0.04 | 2.35, 0.03 | 4.2 3.6 4.4 | 192 |
| 1530 | 2.33, 0.02 | 2.19, 0.04 | 2.38, 0.02 | 4.3 3.8 4.6 | 176 |
| 1545 | 2.36, 0.02 | 2.23, 0.03 | 2.41, 0.02 | 4.5 3.9 4.7 | 162 |
| 1560 | 2.39, 0.02 | 2.27, 0.03 | 2.44, 0.02 | 4.6 4.1 4.8 | 150 |

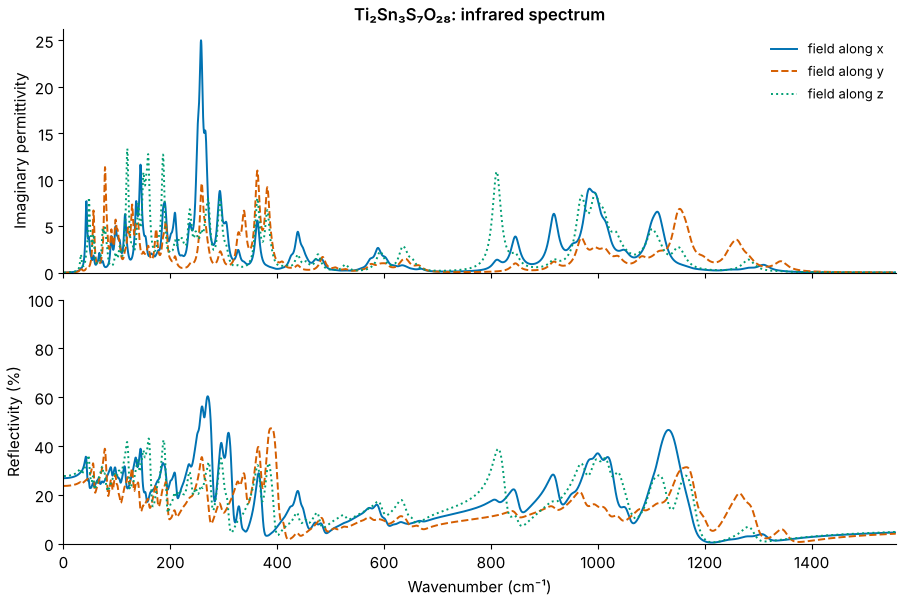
The imaginary permittivity (top) and the reflectivity at normal incidence (bottom) of ordering F1-2 (P1), for light polarised along each Cartesian axis. Each line has an assumed width of 3 cm⁻¹ plus 2% of its frequency.

Without damping, the widest bands of negative permittivity are 1121–1149 cm⁻¹ along x; 1167–1185 cm⁻¹ along y; 811–829 cm⁻¹ along z.

#### Error bars

The whole strength is 36261 ± 251 km/mol per formula unit. Worked out again, it changes by 250.1 with the Born charges raised by the program's estimate of their error. With the field's response in HSE06 instead it is 35872 km/mol per formula unit, which the error bar leaves out.

The error bars are numerical, and rounded up. They leave out the functional's own error, which is usually the larger, and all effects of temperature.

### The polymorph's average

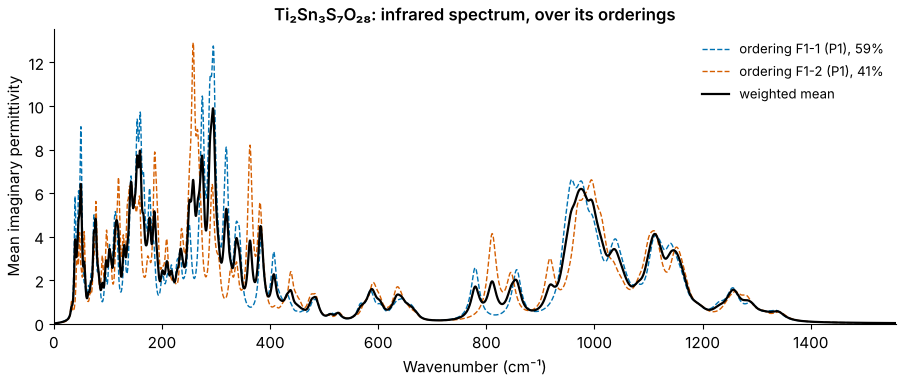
The infrared spectrum of each ordering that was calculated, with the share of the polymorph that it stands for at 300 K, and their mean, weighted by those shares alone. Real disorder would also widen the lines.

### Limits

Widths are assumed. Overtones, combinations, free carriers and the shifts that a powder's grains cause are left out.

## Raman spectrum: polymorph F1 of Ti2Sn3S7O28

Polymorph F1 of Ti2Sn3S7O28 has several orderings, and each that is calculated stands for those nearest to it. At 300 K, ordering F1-1 (P1) stands for 59% and ordering F1-2 (P1) stands for 41% of the polymorph.

### Ordering F1-1 (P1)

#### The Raman tensors

A vibration scatters light if it changes the polarisability. The modes are from r²SCAN+rVV10. Third-order perturbation theory in r²SCAN, in our DFT code, gives how a shift of each atom changes the cell's polarisability. It also gives an estimate of its own error.

It returned these slopes of the polarisability in Å², for a shift of each atom along each axis, and 0.0604 Å² as its estimate of any one's error. They were then made to sum to zero over the atoms, and averaged over the symmetry.

| Atom | Shift | xx | yy | zz | yz | xz | xy |
| --- | --- | --- | --- | --- | --- | --- | --- |
| O1 | x | 8.0342 | 5.1654 | 2.1683 | 0.8790 | -0.3836 | -4.0158 |
| O1 | y | -2.8810 | -1.8512 | -0.4048 | -0.8377 | 0.1098 | 2.4123 |
| O1 | z | 1.2601 | 1.2623 | -0.0224 | 0.3061 | 0.8087 | -0.5693 |
| O2 | x | -0.7354 | -0.4388 | 2.9407 | -0.1262 | -0.4948 | -0.8068 |
| O2 | y | -0.1094 | 0.5673 | 3.6410 | -0.1146 | -0.3983 | -0.1702 |
| O2 | z | 5.3109 | 4.3875 | -14.1544 | 3.2423 | 3.2717 | -0.3111 |
| O3 | x | 3.7617 | 5.5577 | 2.5139 | 1.7695 | 1.1137 | 2.9365 |
| O3 | y | 7.8509 | 19.7549 | 7.5467 | 3.8813 | 2.9297 | 6.1620 |
| O3 | z | 1.1032 | 2.4058 | 1.0384 | 2.5052 | 0.5743 | 0.4873 |
| O4 | x | 0.3880 | -0.6903 | 1.1253 | -0.7038 | 0.0873 | -3.6931 |
| O4 | y | 2.5394 | 4.5432 | 3.3221 | -0.3129 | -0.5883 | -3.7391 |
| O4 | z | 2.1389 | 2.1394 | 1.4746 | 1.5146 | 0.0221 | 1.8269 |
| O5 | x | -2.8002 | -4.5336 | -2.1455 | -2.2126 | 1.6920 | 1.4552 |
| O5 | y | 4.2618 | 11.9596 | 7.4264 | 5.8906 | -3.1995 | -4.9881 |
| O5 | z | 2.6533 | 6.4969 | 2.3824 | 4.4378 | -1.5132 | -3.4234 |
| O6 | x | -4.3780 | -2.1892 | -0.7346 | -0.8770 | -1.3976 | -2.8919 |
| O6 | y | -5.3239 | -4.1588 | -0.6282 | -1.4993 | -0.6954 | -2.5025 |
| O6 | z | -3.8198 | -3.1418 | -3.1331 | -0.1091 | -0.4086 | -1.7982 |
| O7 | x | 1.4655 | 1.9481 | 3.8069 | 1.6149 | 2.2501 | -0.4766 |
| O7 | y | -1.3899 | -0.5438 | 0.6114 | 2.0523 | 2.4338 | -0.6874 |
| O7 | z | -0.3619 | -2.1179 | -4.6907 | -1.5761 | -1.3305 | -0.3977 |
| O8 | x | -2.4253 | -3.4381 | -3.5675 | 0.7760 | 1.4289 | -2.2787 |
| O8 | y | -7.5187 | -13.3861 | -9.3212 | 1.1395 | 1.7779 | -4.4630 |
| O8 | z | 1.2204 | 1.0446 | 0.9064 | -1.8965 | -0.9231 | 0.7284 |
| O9 | x | -2.1417 | -0.5844 | -0.3114 | 0.2842 | -2.7806 | 0.3263 |
| O9 | y | -1.1047 | -0.8786 | -1.5636 | -0.8439 | -0.1020 | -0.3669 |
| O9 | z | -5.4527 | -3.3744 | -3.3846 | -0.1398 | -3.1976 | 0.4708 |
| O10 | x | -1.9097 | -1.7076 | -3.1358 | 1.6272 | 0.1899 | -0.3434 |
| O10 | y | -1.9195 | -4.6680 | -6.2278 | 3.4638 | 0.0203 | -1.2336 |
| O10 | z | -0.4233 | -0.5269 | 3.5261 | -2.4248 | -0.3120 | 0.4492 |
| O11 | x | 3.6463 | 3.8817 | 0.6488 | -1.4923 | 0.3434 | 3.3095 |
| O11 | y | -1.6710 | -3.7154 | -3.4819 | 0.2760 | -1.3396 | 4.0047 |
| O11 | z | 3.1956 | 3.1083 | 2.5227 | -1.3952 | 0.4464 | 1.6857 |
| O12 | x | -2.7090 | -2.7583 | -2.1257 | -0.1110 | 0.1457 | 0.7174 |
| O12 | y | 3.3675 | 14.8145 | 2.9052 | 1.0538 | 0.6870 | 0.9345 |
| O12 | z | 1.1230 | 2.8208 | -0.7856 | 1.7140 | -0.4490 | 0.6330 |
| O13 | x | 0.1413 | 0.9794 | -2.7395 | 0.4378 | 2.4756 | -5.4974 |
| O13 | y | -0.1588 | 1.2789 | 4.1544 | -0.2537 | -1.1892 | 4.2037 |
| O13 | z | 2.2299 | 2.4873 | 1.0334 | 1.1070 | 0.6177 | -2.2457 |
| O14 | x | -0.4182 | -2.9695 | -3.2863 | 0.2445 | 0.2828 | -7.0624 |
| O14 | y | 0.6093 | 4.0089 | 3.2226 | 0.2309 | -0.0236 | 4.0540 |
| O14 | z | 1.6612 | 0.2837 | 1.3203 | 0.1797 | -0.1242 | -1.5508 |
| O15 | x | -2.0291 | -0.4398 | 1.4816 | -1.7446 | -0.8214 | 1.0824 |
| O15 | y | -0.6154 | 2.7550 | 5.3697 | -4.4616 | -2.1688 | 1.5989 |
| O15 | z | 0.9214 | -2.0455 | -4.5766 | 4.2930 | 2.1970 | -1.3801 |
| O16 | x | -5.0472 | -0.9814 | 5.6124 | 0.0534 | -0.7830 | -8.9090 |
| O16 | y | -3.1327 | 0.1329 | 5.6294 | -0.0866 | -0.4518 | -6.3567 |
| O16 | z | -0.0191 | 0.1413 | -2.2289 | 0.9010 | 0.2704 | 0.3742 |
| O17 | x | -1.9989 | -1.7838 | -3.2609 | -1.9120 | 0.5845 | 0.1697 |
| O17 | y | -2.8839 | -3.2310 | -4.2211 | -0.0032 | 0.0617 | -0.1908 |
| O17 | z | -1.5925 | -1.5369 | -2.4060 | 2.3328 | -0.0681 | -1.0833 |
| O18 | x | 2.5915 | 1.1429 | 2.1424 | -0.1146 | -0.7904 | -0.5646 |
| O18 | y | 4.1209 | 4.1585 | 3.2472 | -0.7965 | -0.1005 | 0.6560 |
| O18 | z | 2.5010 | 0.6050 | -5.2945 | -0.7440 | -0.6034 | -0.7759 |
| O19 | x | 2.1430 | 1.4827 | 2.6496 | 0.3390 | -0.8010 | 0.4584 |
| O19 | y | -2.3716 | -3.4054 | -3.4086 | -1.2432 | 0.6820 | -0.7109 |
| O19 | z | 0.8626 | 0.7655 | -4.4131 | 2.7076 | 0.5112 | 0.9318 |
| O20 | x | 8.7257 | 2.9074 | 2.5559 | -0.7008 | -1.5335 | 1.3325 |
| O20 | y | -1.3874 | -1.5389 | -2.3607 | 0.2234 | 0.8670 | 0.4574 |
| O20 | z | -1.9073 | -1.3534 | 0.5090 | -0.5927 | 0.7565 | -1.3329 |
| O21 | x | 2.7029 | -1.3904 | -2.2173 | -2.3713 | 1.3864 | -1.7907 |
| O21 | y | 3.2931 | 3.6401 | 4.0475 | 0.6719 | 0.4027 | 0.4933 |
| O21 | z | -2.3954 | -2.3574 | -6.5269 | -0.7674 | 0.1431 | -1.3458 |
| O22 | x | 1.5341 | 2.1361 | 3.0158 | -0.4241 | -0.7398 | 5.5077 |
| O22 | y | -0.5093 | -3.0852 | -3.8354 | 1.1806 | 0.7136 | -3.6256 |
| O22 | z | 1.9014 | 0.5273 | 1.6817 | -0.2855 | 0.4521 | -1.6115 |
| O23 | x | 0.0421 | -0.3526 | -3.2567 | -1.9909 | -2.1646 | -0.8107 |
| O23 | y | 0.3879 | 1.4982 | -2.4142 | -1.2546 | -0.4793 | 0.2799 |
| O23 | z | -2.4903 | -1.1026 | -18.5847 | -3.6242 | -3.3196 | -1.8798 |
| O24 | x | 2.9126 | 0.8562 | 1.6498 | -0.4146 | 0.3641 | 1.4713 |
| O24 | y | -2.4922 | -0.5856 | -1.7947 | 1.1184 | 0.0425 | -2.9125 |
| O24 | z | -0.5346 | 0.1710 | 1.5875 | -0.0312 | 0.3619 | -1.4024 |
| O25 | x | -9.0785 | -7.3575 | -6.2653 | -1.3439 | -3.8331 | -2.2528 |
| O25 | y | -3.5807 | -6.6539 | -0.2216 | -1.2377 | 0.4800 | -1.2713 |
| O25 | z | -11.8835 | -13.3024 | -12.5193 | -1.6680 | -2.7359 | -1.9380 |
| O26 | x | 1.2786 | -0.4734 | -3.3580 | -0.3930 | -3.4246 | 0.2939 |
| O26 | y | -0.4872 | -0.5369 | -0.6007 | -0.9667 | 0.2186 | -0.7385 |
| O26 | z | -13.1050 | -6.1568 | -12.6962 | 3.0998 | 4.5239 | -1.2015 |
| O27 | x | -5.3497 | -3.8889 | -3.8233 | -1.5503 | 0.1863 | 1.2928 |
| O27 | y | 2.5961 | 5.3763 | 4.0308 | 2.2337 | 0.0317 | -1.1527 |
| O27 | z | 0.0020 | 0.4186 | -1.6838 | 1.5178 | -1.5200 | 0.2058 |
| O28 | x | 4.9195 | 2.6143 | 3.3674 | 0.9666 | -3.0261 | 1.2881 |
| O28 | y | 0.4714 | 1.1254 | 2.0954 | -0.8342 | 0.0421 | 1.2513 |
| O28 | z | -4.4835 | -3.5781 | -11.0224 | 0.2650 | 2.6045 | -0.7940 |
| S1 | x | -4.7747 | -1.6266 | -1.2458 | -0.2967 | -0.1381 | 8.9170 |
| S1 | y | -3.4520 | -14.0614 | -6.0014 | -1.9617 | -2.5117 | -6.2529 |
| S1 | z | -4.3306 | -0.2015 | 4.5377 | 0.7636 | 0.5286 | 2.2065 |
| S2 | x | -2.3571 | -1.4133 | 0.9677 | 2.0075 | 0.7513 | 5.2564 |
| S2 | y | 5.9895 | 3.4210 | -3.4093 | 5.6447 | 2.4660 | -0.5346 |
| S2 | z | 2.2301 | 4.2694 | 3.9868 | -5.0002 | -1.6659 | 4.0042 |
| S3 | x | 7.2424 | 3.9163 | -4.0325 | 1.4291 | -1.8968 | 11.1003 |
| S3 | y | 1.3089 | -5.1929 | -14.0923 | -3.8314 | 4.4225 | 7.1805 |
| S3 | z | -4.4795 | -8.3025 | 9.0325 | -6.1196 | -2.4990 | 8.1712 |
| S4 | x | -3.2975 | -1.1413 | 0.8811 | -0.8754 | 3.6042 | -2.5348 |
| S4 | y | 3.1989 | 2.1555 | 6.8174 | -3.7955 | -0.7451 | 4.1235 |
| S4 | z | 6.1866 | 0.7074 | -1.6015 | 0.9365 | 2.4199 | 1.1200 |
| S5 | x | 0.4273 | 6.4769 | 3.1493 | 2.8970 | -2.3176 | 3.1084 |
| S5 | y | -1.2470 | -10.6760 | -0.8755 | -2.8007 | -2.9702 | -0.2813 |
| S5 | z | -0.1777 | -0.8805 | 16.8275 | 3.9447 | 4.1592 | 1.7478 |
| S6 | x | 0.7871 | -1.3977 | 0.7387 | 0.9757 | -0.0436 | -7.1843 |
| S6 | y | 3.6275 | 9.0922 | 8.0180 | 0.1092 | -1.8990 | 6.1890 |
| S6 | z | -4.7733 | -2.4295 | 3.0180 | -2.3256 | -0.4842 | -0.7860 |
| S7 | x | 1.3740 | -0.0058 | -1.0945 | 0.1981 | 1.9160 | -2.8307 |
| S7 | y | -3.3352 | -7.7352 | -4.7213 | -0.6757 | -0.2252 | -0.0104 |
| S7 | z | 3.6836 | 1.9720 | 13.9948 | -0.2866 | -1.6832 | -0.0634 |
| Ti1 | x | 7.1345 | 4.7295 | 4.7677 | 4.5249 | 5.2720 | 5.4198 |
| Ti1 | y | 3.6891 | 3.5563 | -3.4668 | 3.9671 | 1.9330 | 1.3069 |
| Ti1 | z | 6.4344 | 8.8539 | 16.6292 | 1.7816 | 2.6269 | -0.1600 |
| Ti2 | x | -1.1448 | 0.2932 | 0.9256 | -0.2927 | 3.5360 | -0.0626 |
| Ti2 | y | -1.2725 | -1.0822 | 1.2121 | 1.2329 | 0.9292 | -0.2558 |
| Ti2 | z | 6.7252 | 0.6470 | 16.1173 | -3.1050 | -4.7493 | -1.1700 |
| Sn1 | x | -5.3231 | -3.9286 | -2.6552 | 0.1331 | 0.1615 | -0.3225 |
| Sn1 | y | -2.2063 | -0.9846 | -0.1154 | -1.1427 | -1.8050 | -0.0591 |
| Sn1 | z | 3.8854 | 4.2687 | 10.0937 | -1.5424 | -1.2172 | 1.2968 |
| Sn2 | x | -1.1315 | 0.5776 | 1.1833 | -1.2773 | -2.3273 | 0.5413 |
| Sn2 | y | 3.1174 | 2.5907 | 2.0421 | -5.7947 | -1.1156 | -2.7423 |
| Sn2 | z | 2.4387 | -0.2784 | -7.6239 | -0.2300 | 0.8348 | 0.7742 |
| Sn3 | x | -2.2031 | 0.8253 | 0.9633 | 0.0678 | 1.9256 | -1.6561 |
| Sn3 | y | 0.6204 | -8.4584 | -2.1725 | 0.3785 | 0.7572 | -0.0617 |
| Sn3 | z | 2.5611 | 2.9029 | 5.1287 | -3.6863 | 0.6731 | 0.1068 |

Summing over the atoms with a mode's eigenvector, over the roots of the masses, gives its Raman tensor, in Å²/√amu. A degenerate mode has one for each partner.

| cm⁻¹ | Symmetry | xx | yy | zz | yz | xz | xy |
| --- | --- | --- | --- | --- | --- | --- | --- |
| 39.4 | A | 0.178 | -0.126 | 0.068 | 0.048 | -0.019 | 0.046 |
| 45.6 | A | -0.215 | 0.087 | 0.119 | 0.073 | -0.016 | -0.028 |
| 48.1 | A | 0.013 | 0.109 | 0.065 | -0.136 | -0.106 | -0.102 |
| 50.2 | A | 0.322 | -0.127 | -0.316 | -0.051 | 0.015 | 0.126 |
| 53.0 | A | 0.094 | 0.062 | 0.099 | -0.008 | 0.163 | -0.025 |
| 57.8 | A | -0.074 | -0.122 | -0.004 | -0.207 | 0.056 | 0.049 |
| 64.2 | A | 0.117 | 0.252 | -0.064 | -0.094 | 0.178 | -0.059 |
| 69.0 | A | 0.056 | 0.102 | -0.057 | 0.022 | -0.075 | -0.012 |
| 74.2 | A | 0.070 | -0.160 | -0.056 | 0.002 | -0.085 | -0.157 |
| 77.4 | A | -0.021 | 0.378 | -0.149 | 0.019 | -0.003 | -0.009 |
| 82.6 | A | -0.120 | 0.078 | 0.335 | 0.074 | -0.075 | -0.149 |
| 85.0 | A | 0.044 | -0.007 | 0.128 | -0.035 | 0.066 | -0.043 |
| 95.4 | A | -0.005 | -0.021 | -0.408 | 0.298 | -0.030 | -0.102 |
| 102.9 | A | 0.027 | 0.081 | -0.190 | 0.236 | -0.164 | 0.426 |
| 107.0 | A | 0.013 | 0.521 | 0.247 | 0.270 | 0.053 | 0.102 |
| 111.6 | A | -0.217 | -0.136 | -0.176 | 0.219 | 0.023 | -0.054 |
| 113.9 | A | 0.478 | -0.174 | 0.025 | -0.119 | 0.153 | 0.007 |
| 117.0 | A | -0.054 | 0.268 | -0.178 | 0.327 | 0.206 | 0.133 |
| 130.7 | A | 0.052 | -0.021 | -0.196 | 0.206 | 0.094 | -0.121 |
| 137.3 | A | -0.001 | 0.254 | -0.254 | 0.198 | 0.069 | -0.078 |
| 140.9 | A | -0.174 | -0.465 | -0.033 | 0.004 | 0.129 | -0.161 |
| 143.0 | A | 0.249 | -0.406 | 0.331 | 0.233 | 0.243 | 0.043 |
| 147.4 | A | -0.058 | -0.384 | 0.395 | -0.201 | -0.061 | 0.012 |
| 149.8 | A | 0.200 | -0.096 | -0.024 | 0.072 | 0.157 | 0.088 |
| 154.0 | A | -0.092 | 0.005 | 0.569 | 0.163 | 0.184 | -0.054 |
| 158.5 | A | -0.013 | 0.078 | -0.043 | 0.002 | 0.015 | -0.146 |
| 160.2 | A | 0.014 | 1.176 | 0.362 | 0.036 | -0.037 | 0.191 |
| 166.0 | A | -0.152 | -0.143 | -0.539 | 0.485 | 0.064 | -0.118 |
| 170.8 | A | 0.155 | 0.047 | -0.437 | 0.018 | -0.175 | 0.085 |
| 175.6 | A | 0.106 | -0.003 | 0.202 | 0.010 | 0.042 | -0.217 |
| 177.5 | A | 0.034 | 0.466 | 0.781 | -0.260 | -0.066 | 0.019 |
| 183.4 | A | -0.161 | -0.076 | 0.377 | -0.207 | -0.012 | -0.162 |
| 185.5 | A | -0.062 | 0.089 | 0.535 | 0.052 | -0.140 | -0.196 |
| 199.8 | A | 0.067 | 0.125 | -0.402 | 0.214 | 0.215 | 0.197 |
| 202.1 | A | -0.181 | -0.106 | 0.029 | -0.008 | 0.001 | -0.085 |
| 208.4 | A | 0.275 | 0.051 | -0.338 | 0.049 | 0.038 | -0.014 |
| 211.1 | A | -0.033 | -0.536 | -0.521 | 0.056 | 0.055 | -0.025 |
| 217.6 | A | -0.525 | -0.291 | 0.534 | -0.083 | -0.267 | 0.259 |
| 228.0 | A | 0.134 | 0.197 | -0.136 | 0.336 | 0.086 | -0.121 |
| 233.7 | A | -0.362 | -0.555 | -1.114 | 0.188 | 0.288 | -0.169 |
| 241.1 | A | -0.142 | -0.268 | -0.415 | 0.369 | -0.165 | 0.151 |
| 243.8 | A | -0.224 | -0.216 | 0.486 | -0.393 | -0.163 | 0.036 |
| 250.1 | A | 0.462 | 0.583 | 0.584 | 0.296 | 0.180 | 0.462 |
| 253.1 | A | 0.156 | 0.149 | -0.317 | 0.083 | 0.008 | 0.532 |
| 269.2 | A | 0.141 | -0.168 | 0.341 | -0.257 | -0.087 | -0.183 |
| 274.4 | A | 0.743 | 0.229 | -0.289 | 0.341 | 0.184 | 0.492 |
| 275.5 | A | -0.223 | -0.675 | -1.592 | 0.295 | 0.523 | 0.692 |
| 288.5 | A | -0.237 | -0.452 | 0.053 | -0.482 | -0.012 | -0.682 |
| 289.0 | A | 0.235 | 0.028 | -0.563 | -0.085 | 0.305 | 0.028 |
| 295.6 | A | 1.099 | 1.292 | 0.345 | 0.205 | -0.106 | -0.073 |
| 303.0 | A | 1.153 | 0.752 | 1.467 | -0.276 | -0.187 | -0.088 |
| 316.0 | A | 0.810 | 1.485 | 0.995 | 0.108 | 0.242 | -0.217 |
| 319.4 | A | -0.034 | -0.440 | 0.440 | 0.141 | -0.271 | -0.037 |
| 337.2 | A | -0.415 | 0.180 | -0.605 | -0.260 | -0.185 | -0.131 |
| 343.3 | A | -1.157 | -0.791 | -1.690 | 0.028 | -0.424 | -0.170 |
| 383.5 | A | -0.183 | -0.775 | 1.698 | -0.076 | 0.442 | -0.003 |
| 406.8 | A | 0.243 | 0.465 | -0.124 | -0.214 | 0.085 | 0.000 |
| 416.8 | A | -0.045 | 0.052 | 0.359 | 0.200 | 0.344 | -0.042 |
| 419.1 | A | -0.203 | -0.259 | 0.326 | -0.057 | 0.306 | 0.101 |
| 422.5 | A | 0.124 | 0.063 | -0.195 | -0.093 | -0.232 | -0.038 |
| 431.7 | A | 0.433 | 0.348 | -0.243 | 0.245 | -0.024 | -0.534 |
| 439.7 | A | -0.303 | -0.803 | -1.211 | -0.432 | -0.394 | -0.110 |
| 451.1 | A | 0.282 | 0.576 | 0.554 | -0.172 | 0.110 | 0.004 |
| 461.6 | A | 0.405 | -0.120 | 0.657 | 0.242 | -0.155 | -0.106 |
| 477.4 | A | -1.273 | -0.967 | -1.244 | -0.006 | -0.008 | -0.781 |
| 477.8 | A | -0.343 | 0.097 | 1.278 | -0.203 | -0.301 | -0.367 |
| 483.6 | A | 0.359 | 0.188 | 0.381 | 0.032 | -0.175 | 0.517 |
| 485.2 | A | 0.570 | 0.471 | 0.609 | -0.012 | -0.220 | 0.334 |
| 490.2 | A | -0.529 | 0.003 | -0.039 | 0.004 | -0.452 | 0.215 |
| 512.2 | A | 0.754 | 0.507 | 1.864 | -0.192 | -0.115 | 0.366 |
| 524.9 | A | -0.304 | 0.180 | 1.140 | -0.419 | 0.509 | -0.003 |
| 566.6 | A | 0.438 | 0.397 | 0.538 | 0.103 | -0.148 | 0.149 |
| 571.1 | A | 0.250 | 0.012 | 0.206 | -0.323 | -0.022 | 0.658 |
| 580.6 | A | -0.568 | -0.710 | -1.060 | 0.304 | 0.215 | 0.349 |
| 584.2 | A | -0.356 | 0.471 | -0.190 | -0.237 | -0.019 | 0.279 |
| 588.3 | A | 0.069 | -0.003 | -0.526 | -0.043 | -0.033 | 0.013 |
| 590.0 | A | -0.782 | -0.390 | -0.337 | -0.217 | 0.116 | 0.184 |
| 602.4 | A | -0.526 | -0.205 | -0.813 | 0.102 | -0.257 | -0.107 |
| 604.6 | A | -0.342 | -0.007 | 0.740 | -0.270 | -0.412 | 0.019 |
| 607.7 | A | -0.407 | -0.777 | -0.392 | -0.177 | -0.168 | 0.100 |
| 614.5 | A | 0.312 | 0.257 | 0.060 | -0.055 | 0.138 | 0.223 |
| 626.0 | A | -0.468 | 0.044 | 0.049 | -0.134 | 0.038 | -0.911 |
| 633.5 | A | -0.297 | -0.487 | -0.757 | -0.048 | -0.370 | 0.512 |
| 637.2 | A | -0.228 | -0.262 | -0.485 | -0.204 | 0.005 | -0.184 |
| 644.7 | A | 0.127 | -0.030 | -0.640 | 0.231 | 0.246 | 0.702 |
| 653.8 | A | -0.086 | 0.216 | 0.051 | 0.186 | -0.112 | 0.112 |
| 660.2 | A | -0.376 | -0.283 | -0.287 | 0.223 | 0.066 | -0.029 |
| 665.1 | A | 0.542 | 0.524 | 0.392 | -0.321 | -0.145 | 0.140 |
| 670.7 | A | -0.166 | -0.402 | -0.119 | -0.528 | -0.082 | -0.056 |
| 779.4 | A | 3.222 | 1.375 | 3.771 | -0.929 | -1.605 | 0.162 |
| 856.1 | A | -3.612 | -4.144 | -4.109 | -0.910 | -1.247 | -0.630 |
| 945.3 | A | -0.593 | 0.285 | -0.387 | 1.006 | -0.502 | -0.224 |
| 956.8 | A | 0.277 | -0.031 | 0.432 | -0.338 | -0.767 | 3.922 |
| 967.0 | A | 0.416 | 0.160 | -0.936 | -1.244 | -0.507 | 0.106 |
| 973.8 | A | 1.124 | -0.592 | -1.152 | -0.136 | -0.006 | -1.030 |
| 980.5 | A | 1.758 | 0.720 | -1.791 | 0.142 | 0.237 | 2.247 |
| 995.3 | A | -1.430 | -0.409 | 1.574 | 0.088 | 0.128 | 0.505 |
| 1004.3 | A | 0.344 | 1.141 | 0.643 | -0.350 | -0.386 | 2.541 |
| 1012.9 | A | -0.955 | -0.422 | 0.339 | -0.299 | -0.190 | 0.031 |
| 1029.5 | A | -1.620 | -1.567 | -0.848 | 1.272 | 0.255 | -0.436 |
| 1031.6 | A | -0.562 | 0.140 | 2.246 | -0.478 | -0.577 | 1.216 |
| 1040.0 | A | 0.233 | 0.601 | 3.620 | -1.259 | -0.799 | -0.303 |
| 1050.5 | A | -1.489 | -1.477 | -1.848 | 0.720 | -0.498 | -1.345 |
| 1058.7 | A | -0.254 | 0.739 | 1.249 | 1.131 | -0.075 | -0.345 |
| 1078.9 | A | -1.287 | -0.231 | 5.144 | -0.083 | -0.211 | -0.122 |
| 1108.8 | A | 2.014 | 0.147 | 0.623 | 1.140 | 1.541 | 0.625 |
| 1120.6 | A | -1.259 | -0.170 | 0.182 | -0.243 | 0.938 | -0.393 |
| 1140.6 | A | -1.451 | -1.592 | -0.839 | -0.989 | 0.364 | 1.550 |
| 1152.5 | A | -1.156 | -1.306 | -1.693 | -0.615 | 0.402 | -1.170 |
| 1158.5 | A | 1.462 | 1.266 | 2.668 | -0.233 | -0.480 | 0.165 |
| 1163.2 | A | -2.307 | -0.973 | -1.909 | -0.642 | -0.481 | 0.256 |
| 1189.8 | A | 0.345 | 2.215 | 2.526 | 1.302 | 0.710 | 0.136 |
| 1230.2 | A | -1.593 | -2.283 | -1.850 | -1.761 | 0.884 | 1.869 |
| 1256.1 | A | -1.483 | -1.914 | -2.253 | 0.132 | 0.737 | -0.952 |
| 1290.2 | A | -1.375 | -4.214 | 1.112 | -0.550 | 0.321 | 0.554 |
| 1319.7 | A | 1.041 | 2.143 | 1.904 | 0.122 | -0.593 | 0.903 |
| 1337.5 | A | 3.161 | 6.983 | 2.614 | 1.181 | 0.935 | 1.969 |

#### The lines of a powder

A powder sees only a tensor's mean a and its anisotropy γ, summed in squares over any partners. The activity, here for each primitive cell, is 45a² + 7γ², and the depolarisation ratio is 3γ²/(45a² + 4γ²), which is 0.75 unless the mode keeps the whole symmetry. For the strongest line, at 856 cm⁻¹ (A), a² = 15.6407 and γ² = 8.6037 Å⁴/amu, so 45a² + 7γ² = 764.06. A line's area is the activity times (ν₀ − ν)⁴ (n + 1)/ν, where ν₀ is the laser's 18,797 cm⁻¹ and n is the mode's occupation, here 0.017 at 300 K. These modes include polar ones. Light that is sent straight back makes a wave along its own path, whose field mixes those modes and moves some of their scattering to other frequencies. So the waves were found for 300 directions, and each one's scattering was shared among the modes that it is made of, with a weight of 1/(1 + (Δ/15 cm⁻¹)⁴) for its distance Δ from each. That usually lowers a polar line's activity, and mixing can raise it. The depolarisation ratios are those of the plain tensors. For this line the activity that is seen becomes 722.61. As the share of the light that is sent straight back, this line's is 94.5 × 10⁻⁹ per cm and steradian.

| cm⁻¹ | Symmetry | a² | γ² | Activity (Å⁴/amu) | Activity seen | Depolarisation | Area (strongest = 100) | Kinetic energy and motion |
| --- | --- | --- | --- | --- | --- | --- | --- | --- |
| 39.4 | A | 0.0016 | 0.0858 | 0.673 | 0.546 | 0.62 | 11.2 | O 40%, Sn 35%, S 23% |
| 45.6 | A | 0 | 0.121 | 0.847 | 0.654 | 0.75 | 10.1 | Sn 45%, O 35%, S 16% |
| 48.1 | A | 0.0039 | 0.127 | 1.07 | 0.968 | 0.56 | 13.6 | O 57%, S 23% |
| 50.2 | A | 0.0016 | 0.379 | 2.72 | 2.63 | 0.72 | 33.9 | O 46%, Sn 33%, S 19% |
| 53.0 | A | 0.0073 | 0.0832 | 0.909 | 1.48 | 0.38 | 17.3 | O 42%, Sn 35%, S 21% |
| 57.8 | A | 0.0045 | 0.156 | 1.29 | 1.27 | 0.57 | 12.6 | O 49%, Sn 25%, S 20% |
| 64.2 | A | 0.0104 | 0.207 | 1.91 | 1.81 | 0.48 | 14.7 | O 64%, S 23% |
| 69.0 | A | 0.0011 | 0.0390 | 0.325 | 0.336 | 0.56 | 2.4 | O 47%, S 43%; shifts SO₂ groups |
| 74.2 | A | 0.0024 | 0.135 | 1.05 | 0.946 | 0.63 | 5.9 | O 53%, Sn 29% |
| 77.4 | A | 0.0048 | 0.228 | 1.82 | 2.02 | 0.61 | 11.6 | Sn 44%, O 39% |
| 82.6 | A | 0.0095 | 0.256 | 2.22 | 2.35 | 0.53 | 12.0 | Sn 39%, O 38% |
| 85.0 | A | 0.0030 | 0.0361 | 0.390 | 0.385 | 0.39 | 1.9 | O 74% |
| 95.4 | A | 0.0209 | 0.456 | 4.13 | 3.72 | 0.49 | 14.6 | O 59%, Sn 30% |
| 102.9 | A | 0.0007 | 0.853 | 6.01 | 6.36 | 0.74 | 21.8 | O 59%, Sn 28% |
| 107.0 | A | 0.0677 | 0.452 | 6.21 | 6.09 | 0.28 | 19.5 | O 70%, Sn 19% |
| 111.6 | A | 0.0311 | 0.159 | 2.52 | 2.75 | 0.23 | 8.2 | O 67%, Sn 22% |
| 113.9 | A | 0.0120 | 0.447 | 3.67 | 3.84 | 0.58 | 11.0 | O 62%, Sn 19% |
| 117.0 | A | 0.0001 | 0.658 | 4.61 | 3.96 | 0.75 | 10.8 | O 66%, S 18% |
| 130.7 | A | 0.0031 | 0.246 | 1.86 | 1.70 | 0.66 | 3.8 | O 76% |
| 137.3 | A | 0 | 0.344 | 2.41 | 2.42 | 0.75 | 5.0 | O 87%; turns SO₄ groups |
| 140.9 | A | 0.0502 | 0.274 | 4.17 | 4.56 | 0.24 | 9.0 | O 53%, Sn 33% |
| 143.0 | A | 0.0034 | 0.835 | 6.00 | 6.20 | 0.72 | 11.9 | O 70%, Sn 15% |
| 147.4 | A | 0.0002 | 0.591 | 4.15 | 4.16 | 0.75 | 7.6 | O 87%; turns SO₄ groups |
| 149.8 | A | 0.0007 | 0.184 | 1.32 | 1.76 | 0.72 | 3.1 | O 85%; turns SO₄ groups |
| 154.0 | A | 0.0257 | 0.572 | 5.16 | 4.81 | 0.50 | 8.1 | O 71% |
| 158.5 | A | 0.0001 | 0.0768 | 0.540 | 3.56 | 0.74 | 5.7 | O 74% |
| 160.2 | A | 0.268 | 1.18 | 20.3 | 14.8 | 0.21 | 23.4 | O 65%, S 21% |
| 166.0 | A | 0.0772 | 0.914 | 9.87 | 7.95 | 0.38 | 11.8 | O 66%, Sn 17% |
| 170.8 | A | 0.0061 | 0.413 | 3.17 | 4.19 | 0.64 | 5.9 | O 70%, S 15% |
| 175.6 | A | 0.0103 | 0.178 | 1.71 | 1.90 | 0.46 | 2.6 | O 67%, S 25% |
| 177.5 | A | 0.182 | 0.640 | 12.7 | 10.6 | 0.18 | 14.0 | O 71%, Sn 16% |
| 183.4 | A | 0.0022 | 0.458 | 3.30 | 3.29 | 0.71 | 4.1 | O 84% |
| 185.5 | A | 0.0350 | 0.471 | 4.87 | 4.59 | 0.41 | 5.7 | O 70%, Sn 19% |
| 199.8 | A | 0.0049 | 0.644 | 4.73 | 4.82 | 0.69 | 5.3 | O 77% |
| 202.1 | A | 0.0074 | 0.0554 | 0.720 | 1.68 | 0.30 | 1.8 | O 74% |
| 208.4 | A | 0 | 0.301 | 2.11 | 2.69 | 0.75 | 2.7 | O 74% |
| 211.1 | A | 0.132 | 0.266 | 7.81 | 8.10 | 0.11 | 8.1 | O 75% |
| 217.6 | A | 0.0089 | 1.37 | 9.96 | 8.47 | 0.70 | 8.0 | O 78% |
| 228.0 | A | 0.0042 | 0.498 | 3.68 | 5.46 | 0.68 | 4.8 | O 77% |
| 233.7 | A | 0.458 | 0.899 | 26.9 | 25.4 | 0.11 | 21.5 | O 71% |
| 241.1 | A | 0.0757 | 0.615 | 7.71 | 6.92 | 0.31 | 5.6 | O 79% |
| 243.8 | A | 0.0002 | 1.04 | 7.33 | 7.11 | 0.75 | 5.6 | O 87%; turns SO₄ groups |
| 250.1 | A | 0.295 | 1.02 | 20.4 | 17.3 | 0.18 | 13.2 | O 76% |
| 253.1 | A | 0 | 1.09 | 7.63 | 12.3 | 0.75 | 9.2 | O 73% |
| 269.2 | A | 0.0110 | 0.519 | 4.12 | 4.25 | 0.61 | 2.9 | O 85%; turns SO₄ groups |
| 274.4 | A | 0.0519 | 1.97 | 16.2 | 18.0 | 0.58 | 11.8 | O 71% |
| 275.5 | A | 0.689 | 3.98 | 58.8 | 38.3 | 0.25 | 25.1 | O 63%, Ti 28% |
| 288.5 | A | 0.0448 | 2.29 | 18.0 | 20.6 | 0.61 | 12.6 | O 73% |
| 289.0 | A | 0.0100 | 0.817 | 6.17 | 14.8 | 0.66 | 9.0 | O 71%, Ti 18% |
| 295.6 | A | 0.832 | 0.929 | 43.9 | 29.7 | 0.07 | 17.5 | O 57%, Ti 31% |
| 303.0 | A | 1.26 | 0.742 | 62.1 | 55.7 | 0.04 | 31.5 | O 76% |
| 316.0 | A | 1.20 | 0.718 | 59.1 | 45.3 | 0.04 | 24.1 | O 57%, Ti 21%, S 17% |
| 319.4 | A | 0.0001 | 0.866 | 6.07 | 25.1 | 0.75 | 13.1 | O 62%, Ti 19% |
| 337.2 | A | 0.0785 | 0.860 | 9.55 | 27.7 | 0.37 | 13.4 | O 51%, Ti 30% |
| 343.3 | A | 1.47 | 1.24 | 74.9 | 43.8 | 0.05 | 20.6 | O 65%, Ti 19% |
| 383.5 | A | 0.0608 | 5.60 | 42.0 | 30.4 | 0.67 | 12.2 | O 62%, Ti 30% |
| 406.8 | A | 0.0379 | 0.424 | 4.67 | 7.20 | 0.37 | 2.7 | Ti 47%, O 45% |
| 416.8 | A | 0.0149 | 0.614 | 4.97 | 4.72 | 0.59 | 1.7 | O 94%; bends SO₄ groups |
| 419.1 | A | 0.0021 | 0.634 | 4.53 | 4.77 | 0.72 | 1.7 | O 89%; bends SO₄ groups |
| 422.5 | A | 0 | 0.278 | 1.94 | 2.68 | 0.75 | 0.9 | O 95%; bends SO₄ groups |
| 431.7 | A | 0.0322 | 1.44 | 11.6 | 16.2 | 0.60 | 5.5 | O 94%; bends SO₄ groups |
| 439.7 | A | 0.596 | 1.68 | 38.6 | 31.1 | 0.15 | 10.3 | O 97%; bends SO₄ groups |
| 451.1 | A | 0.222 | 0.207 | 11.4 | 12.6 | 0.06 | 4.0 | O 98%; bends SO₄ groups |
| 461.6 | A | 0.0984 | 0.754 | 9.71 | 8.44 | 0.30 | 2.6 | O 94%; bends SO₄ groups |
| 477.4 | A | 1.35 | 1.92 | 74.1 | 69.1 | 0.08 | 20.4 | O 93%; bends SO₄ groups |
| 477.8 | A | 0.119 | 2.91 | 25.7 | 34.3 | 0.51 | 10.1 | O 91%; bends SO₄ groups |
| 483.6 | A | 0.0956 | 0.930 | 10.8 | 10.5 | 0.35 | 3.0 | O 91%; bends SO₄ groups |
| 485.2 | A | 0.302 | 0.495 | 17.1 | 13.7 | 0.10 | 4.0 | O 92%; bends SO₄ groups |
| 490.2 | A | 0.0354 | 1.01 | 8.68 | 8.59 | 0.54 | 2.4 | O 92%; bends SO₄ groups |
| 512.2 | A | 1.08 | 2.12 | 63.7 | 60.6 | 0.11 | 16.3 | O 92%; bends SO₄ groups |
| 524.9 | A | 0.115 | 2.92 | 25.6 | 25.2 | 0.52 | 6.5 | O 72%, S 28%; bends SO₂ groups |
| 566.6 | A | 0.210 | 0.180 | 10.7 | 10.5 | 0.05 | 2.5 | O 74%, S 25%; bends SO₄ groups |
| 571.1 | A | 0.0244 | 1.66 | 12.7 | 13.0 | 0.64 | 3.0 | O 74%, S 25%; bends SO₄ groups |
| 580.6 | A | 0.607 | 0.974 | 34.1 | 32.2 | 0.09 | 7.3 | O 75%, S 24%; bends SO₄ groups |
| 584.2 | A | 0.0006 | 0.978 | 6.87 | 8.88 | 0.74 | 2.0 | O 75%, S 24%; bends SO₄ groups |
| 588.3 | A | 0.0236 | 0.326 | 3.34 | 6.97 | 0.41 | 1.6 | O 76%, S 23%; bends SO₄ groups |
| 590.0 | A | 0.253 | 0.462 | 14.6 | 10.9 | 0.10 | 2.4 | O 76%, S 24%; bends SO₄ groups |
| 602.4 | A | 0.265 | 0.541 | 15.7 | 14.1 | 0.12 | 3.0 | O 73%, S 26%; bends SO₄ groups |
| 604.6 | A | 0.0170 | 1.65 | 12.3 | 12.4 | 0.67 | 2.7 | O 70%, S 28%; bends SO₄ groups |
| 607.7 | A | 0.276 | 0.352 | 14.9 | 14.1 | 0.08 | 3.0 | O 72%, S 26%; bends SO₄ groups |
| 614.5 | A | 0.0440 | 0.268 | 3.86 | 3.92 | 0.26 | 0.8 | O 76%, S 23%; bends SO₄ groups |
| 626.0 | A | 0.0156 | 2.82 | 20.4 | 20.4 | 0.71 | 4.2 | O 73%, S 24%; bends SO₄ groups |
| 633.5 | A | 0.264 | 1.36 | 21.4 | 19.1 | 0.24 | 3.9 | O 75%, S 21%; bends SO₄ groups |
| 637.2 | A | 0.106 | 0.285 | 6.75 | 10.2 | 0.14 | 2.1 | O 75%, S 23%; bends SO₄ groups |
| 644.7 | A | 0.0328 | 2.31 | 17.7 | 16.9 | 0.65 | 3.4 | O 75%, S 23%; bends SO₄ groups |
| 653.8 | A | 0.0036 | 0.248 | 1.90 | 1.77 | 0.64 | 0.3 | O 74%, S 23%; bends SO₄ groups |
| 660.2 | A | 0.0994 | 0.173 | 5.69 | 4.90 | 0.10 | 0.9 | O 73%, S 25%; bends SO₄ groups |
| 665.1 | A | 0.236 | 0.451 | 13.8 | 16.6 | 0.11 | 3.2 | O 71%, S 26%; bends SO₄ groups |
| 670.7 | A | 0.0525 | 0.936 | 8.92 | 9.34 | 0.46 | 1.8 | O 67%, S 27%; bends SO₄ groups |
| 779.4 | A | 7.78 | 15.1 | 456 | 394 | 0.11 | 61.4 | O 84%; stretches Ti–O |
| 856.1 | A | 15.6 | 8.60 | 764 | 723 | 0.03 | 100.0 | O 77%, Ti 20%; stretches Ti–O |
| 945.3 | A | 0.0535 | 4.57 | 34.4 | 49.2 | 0.66 | 6.0 | O 65%, S 35%; stretches S–O out of phase |
| 956.8 | A | 0.0509 | 48.4 | 341 | 230 | 0.74 | 27.7 | O 60%, S 39%; stretches S–O out of phase |
| 967.0 | A | 0.0144 | 7.00 | 49.6 | 53.7 | 0.73 | 6.4 | O 72%, S 27%; stretches S–O |
| 973.8 | A | 0.0427 | 7.46 | 54.1 | 85.3 | 0.70 | 10.0 | O 61%, S 38%; stretches S–O out of phase |
| 980.5 | A | 0.0525 | 25.4 | 180 | 145 | 0.73 | 17.0 | O 74%, S 26%; stretches S–O |
| 995.3 | A | 0.0078 | 7.84 | 55.2 | 93.3 | 0.74 | 10.7 | O 85%; stretches S–O |
| 1004.3 | A | 0.504 | 20.7 | 167 | 99.2 | 0.59 | 11.2 | O 69%, S 31%; stretches S–O out of phase |
| 1012.9 | A | 0.120 | 1.65 | 16.9 | 33.5 | 0.41 | 3.8 | O 94%; stretches S–O |
| 1029.5 | A | 1.81 | 6.18 | 125 | 123 | 0.17 | 13.5 | O 91%; stretches S–O |
| 1031.6 | A | 0.370 | 12.5 | 104 | 112 | 0.56 | 12.3 | O 83%, S 16%; stretches S–O |
| 1040.0 | A | 2.20 | 17.3 | 220 | 142 | 0.31 | 15.4 | O 78%, S 22%; stretches S–O |
| 1050.5 | A | 2.58 | 7.86 | 171 | 126 | 0.16 | 13.4 | O 69%, S 31%; stretches S–O out of phase |
| 1058.7 | A | 0.334 | 5.96 | 56.8 | 69.5 | 0.46 | 7.4 | O 80%, S 20%; stretches S–O |
| 1078.9 | A | 1.46 | 35.9 | 317 | 340 | 0.51 | 35.1 | O 72%, S 28%; stretches S–O |
| 1108.8 | A | 0.861 | 15.0 | 144 | 107 | 0.46 | 10.7 | O 64%, S 36%; stretches S–O out of phase |
| 1120.6 | A | 0.173 | 4.97 | 42.6 | 48.2 | 0.54 | 4.7 | O 56%, S 44%; stretches S–O out of phase |
| 1140.6 | A | 1.67 | 11.0 | 152 | 59.8 | 0.28 | 5.8 | O 58%, S 42%; stretches S–O out of phase |
| 1152.5 | A | 1.92 | 5.95 | 128 | 123 | 0.16 | 11.7 | O 59%, S 41%; stretches S–O out of phase |
| 1158.5 | A | 3.23 | 2.67 | 164 | 189 | 0.05 | 17.8 | O 73%, S 27%; stretches S–O |
| 1163.2 | A | 2.99 | 3.53 | 159 | 158 | 0.07 | 14.8 | O 62%, S 37%; stretches S–O out of phase |
| 1189.8 | A | 2.87 | 10.8 | 205 | 174 | 0.19 | 15.8 | O 63%, S 36%; stretches S–O out of phase |
| 1230.2 | A | 3.64 | 22.5 | 321 | 224 | 0.27 | 19.6 | O 57%, S 42%; stretches S–O out of phase |
| 1256.1 | A | 3.55 | 4.85 | 194 | 166 | 0.08 | 14.1 | O 58%, S 42%; stretches S–O out of phase |
| 1290.2 | A | 2.23 | 23.4 | 264 | 236 | 0.36 | 19.4 | O 57%, S 43%; stretches S–O out of phase |
| 1319.7 | A | 2.88 | 4.55 | 161 | 157 | 0.09 | 12.5 | O 58%, S 42%; stretches S–O out of phase |
| 1337.5 | A | 18.1 | 35.4 | 1062 | 975 | 0.11 | 76.3 | O 57%, S 43%; stretches S–O out of phase |

The Raman tensors are static ones, which hold for a laser well below the crystal's electronic transitions. On its k-mesh, r²SCAN+rVV10 gives 2.25 eV for both the gap and the smallest direct gap. The r²SCAN run for the field gives a gap of 2.24 eV on its own mesh. The laser's 2.33 eV is above every gap calculated here, so the crystal is likely to absorb the light and scatter it resonantly.

These gaps are only a guide to where absorption starts, since semilocal functionals tend to make gaps too small, a k-mesh can miss the band edges, and excitons are left out. The modes' frequencies and symmetries don't depend on the laser, but the strengths are those of scattering far from resonance, and a spectrum measured with this laser may have different ones.

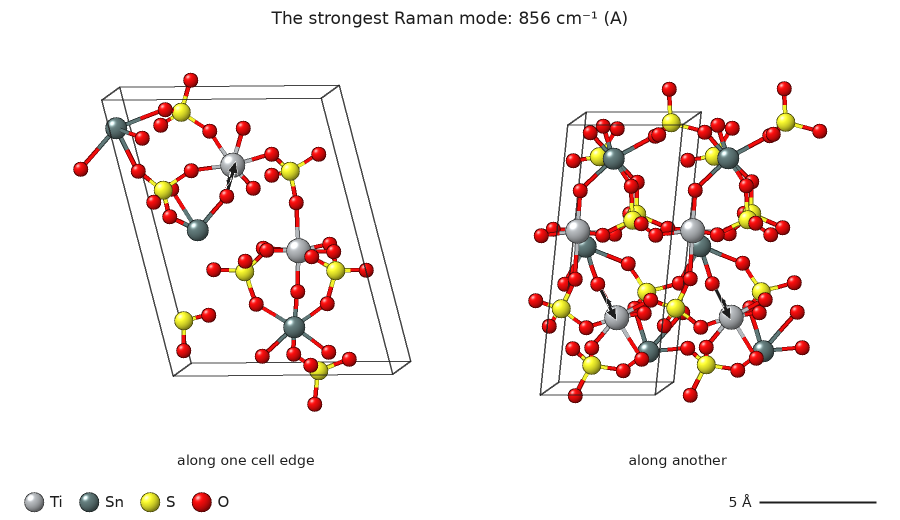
The strongest Raman mode of ordering F1-1 (P1), at 856 cm⁻¹ (A). Its kinetic energy and motion: O 77%, Ti 20%; stretches Ti–O. The arrows give the atoms' displacements, much enlarged and seen along two edges of the cell. Those under 15% of the largest are left out.

With each line a Lorentzian of 6 cm⁻¹, an assumed width, the spectrum's peaks are as follows, in % of the tallest.

| cm⁻¹ | Height |
| --- | --- |
| 40 | 19.3 |
| 50 | 59.4 |
| 64 | 23.3 |
| 77 | 21.1 |
| 82 | 20.2 |
| 96 | 21.9 |
| 104 | 35.0 |
| 106 | 34.9 |
| 113 | 28.0 |
| 131 | 9.2 |
| 142 | 25.5 |
| 160 | 34.9 |
| 166 | 22.7 |
| 177 | 21.2 |
| 184 | 13.5 |
| 200 | 9.4 |
| 211 | 13.2 |
| 218 | 12.2 |
| 234 | 25.7 |
| 242 | 15.5 |
| 251 | 21.9 |
| 275 | 39.3 |
| 289 | 28.4 |
| 296 | 27.4 |
| 303 | 37.5 |
| 316 | 33.3 |
| 338 | 19.2 |
| 343 | 24.4 |
| 384 | 12.8 |
| 407 | 3.7 |
| 418 | 4.4 |
| 432 | 7.6 |
| 440 | 11.9 |
| 451 | 5.7 |
| 462 | 4.6 |
| 478 | 32.2 |
| 512 | 17.2 |
| 525 | 7.8 |
| 571 | 5.0 |
| 581 | 9.3 |
| 589 | 5.8 |
| 604 | 6.9 |
| 626 | 5.5 |
| 634 | 5.9 |
| 644 | 4.4 |
| 654 | 1.5 |
| 665 | 4.2 |
| 670 | 2.9 |
| 780 | 61.6 |
| 856 | 100.0 |
| 946 | 8.5 |
| 957 | 29.5 |
| 967 | 11.6 |
| 974 | 15.5 |
| 980 | 20.4 |
| 995 | 13.5 |
| 1004 | 13.9 |
| 1013 | 6.8 |
| 1030 | 25.4 |
| 1040 | 19.6 |
| 1050 | 16.7 |
| 1058 | 10.7 |
| 1079 | 35.9 |
| 1109 | 11.8 |
| 1120 | 6.2 |
| 1141 | 7.7 |
| 1153 | 17.4 |
| 1159 | 25.1 |
| 1162 | 22.0 |
| 1190 | 16.6 |
| 1230 | 20.1 |
| 1256 | 14.8 |
| 1290 | 20.0 |
| 1320 | 15.0 |
| 1338 | 76.8 |

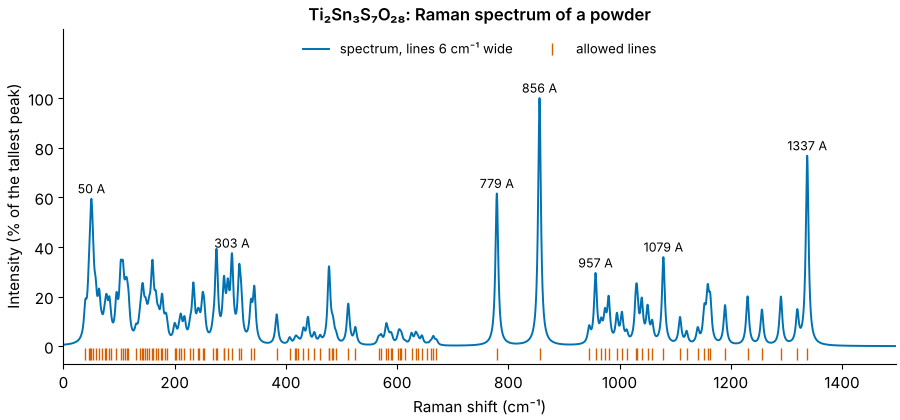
The Stokes Raman spectrum of a powder of ordering F1-1 (P1), for a laser at 532 nm and 300 K, with resonance left out, with an assumed width of 6 cm⁻¹. The ticks mark every real line that symmetry allows.

#### Error bars

The program's estimate of 0.0604 Å² is 0% of the largest slope, 19.8 Å². An area goes as a slope's square, so the strongest lines' areas are within about 1%, and weak lines' less well.

The error bars are numerical, and rounded up. They leave out the functional's own error, which is usually the larger, and all effects of temperature.

### Ordering F1-2 (P1)

#### The Raman tensors

A vibration scatters light if it changes the polarisability. The modes are from r²SCAN+rVV10. Third-order perturbation theory in r²SCAN, in our DFT code, gives how a shift of each atom changes the cell's polarisability. It also gives an estimate of its own error.

It returned these slopes of the polarisability in Å², for a shift of each atom along each axis, and 0.0123 Å² as its estimate of any one's error. They were then made to sum to zero over the atoms, and averaged over the symmetry.

| Atom | Shift | xx | yy | zz | yz | xz | xy |
| --- | --- | --- | --- | --- | --- | --- | --- |
| O1 | x | 8.3974 | 5.0654 | 1.1133 | 0.1514 | 0.2995 | -3.6907 |
| O1 | y | -2.4717 | -1.4508 | 0.8270 | -0.3512 | -0.8084 | 2.1802 |
| O1 | z | 1.3166 | 1.9712 | 0.3972 | 1.0467 | 0.0786 | -0.8529 |
| O2 | x | -0.1164 | 0.3307 | 3.8484 | -1.3795 | -0.0036 | -0.2784 |
| O2 | y | 0.4989 | 1.0030 | 3.9556 | 0.2195 | -1.0020 | 0.0999 |
| O2 | z | 5.3148 | 4.4651 | -1.6770 | 0.8599 | 0.3567 | -0.4468 |
| O3 | x | 2.9990 | 3.4366 | 2.9131 | 1.9549 | 1.3370 | 3.2840 |
| O3 | y | 6.8143 | 14.8640 | 7.4866 | 3.5895 | 2.5942 | 4.1872 |
| O3 | z | -0.0155 | 0.9687 | 0.5579 | 2.1418 | 0.5696 | 0.0497 |
| O4 | x | -1.8207 | -0.9171 | 0.2905 | 0.0542 | 1.2981 | 0.1404 |
| O4 | y | 3.8605 | 4.9827 | 4.4630 | 1.0017 | -0.4591 | -0.2453 |
| O4 | z | 2.2046 | 1.7222 | 1.9393 | 0.8180 | -1.2605 | -0.6208 |
| O5 | x | -3.0923 | -4.5268 | -3.1652 | -1.6538 | 1.9243 | 1.4347 |
| O5 | y | 4.2854 | 11.9491 | 7.2094 | 5.0004 | -2.7964 | -4.4225 |
| O5 | z | 3.0109 | 6.6168 | 5.2669 | 3.9632 | -2.2696 | -3.3167 |
| O6 | x | -4.4588 | -2.3740 | 0.2141 | -0.3186 | -1.5670 | -3.1173 |
| O6 | y | -6.5680 | -4.8749 | 0.0704 | -0.5996 | -1.4897 | -2.7009 |
| O6 | z | -4.0966 | -2.6879 | -2.6089 | 0.4201 | -0.7529 | -1.8308 |
| O7 | x | -5.6031 | 1.3116 | 1.1357 | 1.8280 | 7.7915 | -3.9156 |
| O7 | y | -2.8457 | 0.7231 | -0.5037 | 0.4815 | 5.2291 | -1.2179 |
| O7 | z | 1.9313 | -2.1568 | -3.9494 | -2.2011 | -4.2042 | 1.7182 |
| O8 | x | -2.0389 | -2.8453 | -4.3100 | 0.6715 | 1.3910 | -2.2785 |
| O8 | y | -6.6863 | -12.0613 | -9.4530 | 0.6130 | 1.9215 | -4.5720 |
| O8 | z | 0.5768 | 0.5118 | 0.9274 | -1.4728 | -1.3039 | 1.0449 |
| O9 | x | -0.8465 | 0.2182 | -0.5804 | 0.0302 | -2.6769 | 0.1001 |
| O9 | y | -1.0896 | -0.9478 | -1.7242 | -0.9777 | -0.1644 | -0.2894 |
| O9 | z | -4.4420 | -2.1363 | -5.8669 | -0.4441 | -3.1969 | -0.1280 |
| O10 | x | -2.2407 | -2.0938 | -3.4760 | 1.8867 | 0.3184 | -0.4874 |
| O10 | y | -2.2228 | -5.5144 | -6.6927 | 3.9537 | -0.0400 | -1.2519 |
| O10 | z | 0.2104 | 0.7504 | 3.7717 | -2.9568 | -0.5149 | 0.2773 |
| O11 | x | 3.5276 | 1.0778 | -0.1036 | -0.4034 | 0.8859 | 0.2766 |
| O11 | y | -4.9977 | -4.9171 | -5.3877 | 0.8093 | -0.6646 | 0.8306 |
| O11 | z | 2.2231 | 1.2903 | 1.4202 | -0.0651 | 1.3672 | 0.1743 |
| O12 | x | -2.9508 | -3.0298 | -2.1654 | -0.4499 | 0.9818 | 0.0012 |
| O12 | y | 2.4168 | 19.6611 | 2.0995 | 0.6301 | 1.7491 | 0.4324 |
| O12 | z | 0.7326 | 3.4796 | -2.1723 | 1.2722 | -0.7147 | 1.0210 |
| O13 | x | 0.9732 | 1.2301 | -1.3271 | 0.0696 | 1.9395 | -5.9244 |
| O13 | y | -0.7552 | 0.6723 | 2.0630 | -0.0965 | -0.2059 | 4.3364 |
| O13 | z | 2.7162 | 2.4837 | 2.8844 | 0.4131 | 0.0453 | -2.4022 |
| O14 | x | -0.8352 | -1.7619 | -2.3665 | -0.7524 | 1.1161 | -2.9806 |
| O14 | y | 0.9648 | 2.3537 | 2.6703 | 1.0349 | -0.4881 | 2.8583 |
| O14 | z | 3.6493 | 1.7865 | 2.7243 | -0.9197 | 0.4860 | -3.0759 |
| O15 | x | -1.8409 | -0.7319 | 1.2644 | -2.3336 | -0.5947 | 1.1143 |
| O15 | y | -0.2733 | 0.9165 | 4.3838 | -5.3277 | -1.4138 | 1.9645 |
| O15 | z | 0.5073 | -0.7586 | -3.7305 | 5.4290 | 1.3145 | -1.5906 |
| O16 | x | -4.6882 | -1.0398 | 2.0800 | 0.7011 | 0.3438 | -8.3733 |
| O16 | y | -2.7610 | 0.0499 | 2.4946 | 0.3756 | 0.6450 | -6.1318 |
| O16 | z | 0.2574 | 0.1118 | -1.7158 | 0.3791 | -0.4459 | 0.0935 |
| O17 | x | -1.0855 | -1.1172 | -0.6869 | -0.6949 | 0.5920 | -0.5333 |
| O17 | y | -3.7588 | -2.1203 | -0.3958 | 3.7434 | -1.4543 | -1.1874 |
| O17 | z | -4.1299 | 0.3627 | -0.7055 | 5.9922 | -1.8672 | -1.1343 |
| O18 | x | 2.0271 | 0.9321 | 0.9233 | -0.1002 | -0.7176 | -0.2404 |
| O18 | y | 1.7977 | 2.0030 | 0.6138 | -2.1508 | -0.6924 | -1.7153 |
| O18 | z | 0.6180 | -0.1625 | -3.0422 | -2.5865 | -1.0686 | -2.7985 |
| O19 | x | 1.4626 | 0.2397 | 0.0803 | 1.0582 | -1.0427 | 0.5526 |
| O19 | y | -0.2334 | 0.1204 | 0.0381 | -3.9731 | 0.5331 | -0.8078 |
| O19 | z | -1.0715 | -1.8312 | -5.4505 | 5.3294 | -0.3831 | 2.2398 |
| O20 | x | 8.4233 | 2.2212 | 3.8686 | -0.3452 | -1.5638 | 1.2670 |
| O20 | y | -1.6330 | -1.8972 | -2.6501 | 0.2591 | 0.8002 | 0.4228 |
| O20 | z | -0.9226 | -0.5075 | -0.7737 | -1.0261 | 0.5363 | -1.4607 |
| O21 | x | -3.0422 | -4.5818 | -6.0379 | -3.5683 | 1.7631 | -2.0711 |
| O21 | y | 2.5124 | 5.9400 | 5.0929 | 1.0993 | -0.1344 | 1.3653 |
| O21 | z | -3.1682 | -4.0141 | -7.9983 | -2.2869 | 0.9026 | -1.9439 |
| O22 | x | 1.0209 | 1.8739 | 2.7569 | -0.7129 | 0.5145 | 1.6995 |
| O22 | y | -0.0480 | -1.6162 | -3.1852 | 0.7166 | -0.0868 | -1.9246 |
| O22 | z | 2.8363 | 1.1129 | 2.9277 | 0.6925 | -0.7599 | -1.1295 |
| O23 | x | -0.0049 | -0.3614 | -3.7528 | -2.8194 | -1.4678 | -1.1894 |
| O23 | y | 0.5024 | 2.7682 | -3.1982 | -1.7380 | -0.1286 | -0.0732 |
| O23 | z | -0.3715 | -0.3484 | -18.0720 | -6.1550 | -5.1532 | -1.6673 |
| O24 | x | 2.8763 | 0.8451 | 2.7050 | -0.3775 | 0.4099 | 1.7014 |
| O24 | y | -1.8869 | -0.8917 | -3.8134 | 0.9227 | 0.0902 | -2.7109 |
| O24 | z | 0.1232 | 0.5433 | 0.8830 | 0.0113 | 0.2534 | -1.4108 |
| O25 | x | -7.7311 | -6.1282 | -7.9210 | -1.8047 | -3.9590 | -2.0826 |
| O25 | y | -2.9354 | -5.3345 | -2.6795 | -1.7329 | 0.6090 | -0.9153 |
| O25 | z | -9.4144 | -11.0559 | -18.0894 | -2.8265 | -2.9279 | -1.5717 |
| O26 | x | -10.2376 | -4.3143 | -8.7524 | -0.3312 | 0.7481 | 0.3767 |
| O26 | y | -0.0329 | -0.9305 | -0.7780 | 0.6441 | 0.6524 | -1.0455 |
| O26 | z | 1.9152 | 2.4357 | 8.6190 | 1.1800 | 1.3952 | -1.3712 |
| O27 | x | -5.9740 | -4.7539 | -5.3710 | -0.6665 | -1.7974 | 1.5335 |
| O27 | y | 2.8723 | 6.7600 | 5.9236 | 1.5403 | 1.1684 | -1.1907 |
| O27 | z | -1.9114 | -1.9557 | -5.8669 | 1.6661 | -2.7856 | 1.1423 |
| O28 | x | 8.6536 | 4.6284 | 5.8104 | 1.4418 | -3.2465 | 1.5283 |
| O28 | y | -0.0084 | 0.4271 | 2.0341 | -0.2932 | 0.1534 | 1.4576 |
| O28 | z | -5.5291 | -4.0983 | -7.4285 | -0.3917 | 2.9855 | -0.8361 |
| S1 | x | -0.7986 | -0.9776 | -1.7591 | -0.3804 | -2.0769 | 1.5689 |
| S1 | y | -3.0498 | -9.1356 | -3.9601 | -1.5099 | -1.5364 | -4.7258 |
| S1 | z | -3.3892 | -0.2676 | 2.3964 | 3.8650 | 1.3545 | 5.8191 |
| S2 | x | -4.3521 | -2.0318 | -0.6401 | 2.7739 | -0.2362 | 5.2088 |
| S2 | y | 6.6881 | 4.4356 | -4.8926 | 4.1396 | 2.9122 | -0.5428 |
| S2 | z | 4.8347 | 2.0390 | 3.1530 | -9.3997 | 0.1254 | 4.3016 |
| S3 | x | 5.5009 | 2.9931 | -2.3175 | 1.4810 | -2.5778 | 10.7578 |
| S3 | y | 0.9585 | -4.8978 | -9.4551 | -3.8214 | 2.8846 | 5.7458 |
| S3 | z | -3.6156 | -6.8566 | 0.8061 | -3.9741 | -0.4589 | 9.0325 |
| S4 | x | -2.9424 | 0.0619 | -0.0309 | -1.4504 | 3.3537 | -2.1664 |
| S4 | y | 2.9430 | 2.7751 | 8.3632 | -3.8667 | -0.5589 | 3.9071 |
| S4 | z | 4.4929 | -1.4079 | 1.4151 | 1.1717 | 2.8430 | 1.8006 |
| S5 | x | 8.2901 | 8.9978 | 6.7197 | 4.3327 | -7.9001 | 6.3097 |
| S5 | y | 2.1216 | -17.2288 | -0.3848 | -2.4869 | -8.0883 | 0.9815 |
| S5 | z | -0.5641 | -0.9216 | 17.1837 | 7.1195 | 6.6735 | 1.2775 |
| S6 | x | -0.3219 | 0.0865 | 2.4691 | 0.5052 | -1.3849 | -1.1508 |
| S6 | y | 3.0239 | 7.3453 | 6.5495 | 2.2204 | -1.3005 | 5.6998 |
| S6 | z | -2.8602 | -0.2973 | 3.5379 | -5.7061 | 0.7962 | -2.0321 |
| S7 | x | -0.9216 | -0.9400 | -1.7769 | -1.0492 | 4.2700 | -3.4154 |
| S7 | y | -3.0028 | -8.7817 | -6.9741 | -0.7536 | -1.4772 | 0.0412 |
| S7 | z | 6.2408 | 3.5022 | 15.2970 | 0.2872 | -1.3977 | -1.0670 |
| Ti1 | x | 5.4586 | 4.0850 | 6.0837 | 5.3464 | 5.1705 | 5.2330 |
| Ti1 | y | 2.8444 | 4.1077 | 2.7207 | 5.1538 | 0.4362 | 0.9738 |
| Ti1 | z | 2.6471 | 6.2841 | 17.9363 | 4.0552 | 4.5402 | -0.1849 |
| Ti2 | x | 12.1035 | 2.7126 | 8.2883 | -2.2354 | -3.9707 | 1.6924 |
| Ti2 | y | -1.7526 | -3.7171 | -2.7358 | -0.6333 | 1.0805 | 2.3697 |
| Ti2 | z | 0.0122 | 3.0725 | 2.2577 | -1.0644 | 3.4619 | 0.7769 |
| Sn1 | x | -2.4353 | 0.3011 | 2.5399 | -0.8069 | -2.2622 | -0.3175 |
| Sn1 | y | 2.8768 | 1.5868 | 3.1949 | -4.9354 | -0.9218 | -1.8167 |
| Sn1 | z | 0.2944 | -1.5735 | -6.8400 | -0.2534 | 0.8947 | 1.1795 |
| Sn2 | x | -1.8718 | 1.4203 | 1.1505 | 0.1295 | 1.4204 | -1.7053 |
| Sn2 | y | 1.1849 | -8.9569 | -3.6509 | -0.9605 | 2.6352 | 0.4233 |
| Sn2 | z | 2.5543 | 2.8490 | 4.5574 | -3.6215 | 1.8013 | 0.1222 |
| Sn3 | x | 0.5373 | 0.4576 | 0.2852 | 0.2181 | 1.1769 | 0.1377 |
| Sn3 | y | -0.1537 | -0.1699 | 0.2611 | -1.9403 | -0.1825 | -0.7900 |
| Sn3 | z | -5.7188 | -5.3219 | -4.8718 | -0.7619 | -1.3159 | 0.8018 |

Summing over the atoms with a mode's eigenvector, over the roots of the masses, gives its Raman tensor, in Å²/√amu. A degenerate mode has one for each partner.

| cm⁻¹ | Symmetry | xx | yy | zz | yz | xz | xy |
| --- | --- | --- | --- | --- | --- | --- | --- |
| 32.7 | A | 0.095 | 0.078 | 0.267 | -0.041 | -0.099 | -0.150 |
| 42.9 | A | -0.279 | -0.142 | -0.139 | 0.102 | -0.184 | 0.025 |
| 47.7 | A | 0.140 | 0.018 | -0.038 | -0.009 | 0.290 | 0.083 |
| 51.1 | A | 0.245 | 0.221 | 0.093 | -0.106 | 0.197 | -0.157 |
| 56.3 | A | -0.126 | 0.300 | -0.258 | 0.055 | -0.189 | -0.108 |
| 63.1 | A | -0.057 | 0.136 | 0.048 | -0.021 | 0.024 | 0.030 |
| 67.3 | A | -0.110 | 0.225 | 0.619 | 0.022 | 0.237 | -0.202 |
| 72.8 | A | -0.107 | -0.101 | 0.007 | 0.208 | -0.240 | 0.037 |
| 73.5 | A | 0.131 | 0.062 | -0.230 | -0.155 | 0.105 | 0.127 |
| 77.8 | A | 0.031 | -0.269 | 0.142 | -0.002 | -0.218 | -0.103 |
| 81.3 | A | 0.148 | -0.250 | 0.269 | -0.032 | 0.032 | -0.085 |
| 89.8 | A | -0.219 | 0.272 | 0.192 | 0.000 | 0.027 | -0.084 |
| 97.5 | A | -0.008 | -0.121 | 0.196 | -0.306 | 0.081 | -0.070 |
| 101.5 | A | -0.109 | 0.131 | 0.143 | 0.273 | 0.036 | -0.037 |
| 105.2 | A | -0.253 | -0.496 | -0.214 | -0.174 | 0.169 | -0.214 |
| 115.4 | A | -0.219 | 0.316 | 0.349 | 0.117 | 0.046 | -0.122 |
| 119.4 | A | -0.095 | 0.317 | -0.470 | 0.248 | -0.049 | 0.269 |
| 121.3 | A | -0.043 | 0.233 | 0.330 | -0.219 | -0.070 | -0.158 |
| 128.6 | A | 0.446 | 0.241 | 0.181 | -0.077 | 0.171 | 0.268 |
| 136.0 | A | 0.003 | -0.425 | -0.044 | -0.196 | 0.161 | 0.147 |
| 140.0 | A | -0.044 | 0.398 | 0.254 | -0.100 | -0.331 | -0.005 |
| 144.3 | A | -0.059 | 0.397 | 0.173 | 0.020 | -0.144 | 0.172 |
| 149.6 | A | -0.100 | 0.302 | 0.010 | 0.185 | -0.060 | 0.050 |
| 153.9 | A | 0.004 | 0.364 | 0.075 | -0.223 | -0.060 | -0.037 |
| 154.8 | A | 0.169 | -0.516 | 0.360 | -0.001 | 0.022 | 0.207 |
| 158.8 | A | -0.086 | -0.024 | 0.138 | -0.037 | 0.041 | -0.069 |
| 163.7 | A | -0.088 | 0.363 | 0.109 | -0.120 | -0.011 | 0.131 |
| 167.9 | A | 0.340 | 0.040 | -0.322 | -0.239 | -0.116 | 0.286 |
| 173.4 | A | 0.077 | 0.747 | -0.234 | -0.240 | -0.439 | 0.128 |
| 177.2 | A | -0.606 | -0.070 | 0.142 | -0.192 | 0.113 | 0.071 |
| 186.4 | A | -0.018 | -0.131 | -0.144 | 0.201 | -0.114 | -0.056 |
| 190.1 | A | -0.369 | -0.182 | 0.129 | 0.340 | -0.068 | -0.012 |
| 191.8 | A | -0.044 | 0.787 | -0.041 | 0.278 | 0.033 | 0.438 |
| 200.5 | A | 0.245 | 0.293 | -0.031 | 0.141 | 0.180 | 0.018 |
| 204.4 | A | -0.319 | 0.121 | 0.213 | -0.040 | -0.033 | 0.187 |
| 208.9 | A | -0.358 | -0.926 | -0.578 | -0.121 | -0.001 | 0.023 |
| 216.3 | A | 0.169 | -0.027 | 0.371 | -0.213 | -0.049 | -0.075 |
| 221.6 | A | -0.344 | -0.283 | -0.285 | 0.254 | 0.103 | -0.115 |
| 225.9 | A | -0.611 | -0.270 | -0.132 | 0.067 | 0.226 | -0.111 |
| 235.8 | A | -0.365 | -0.301 | -0.081 | -0.442 | 0.008 | -0.777 |
| 238.9 | A | -0.179 | -0.460 | -0.527 | 0.100 | -0.035 | -0.063 |
| 247.6 | A | -0.256 | 0.008 | -0.072 | 0.327 | -0.228 | 0.085 |
| 251.0 | A | -0.683 | -0.467 | -0.722 | 0.473 | 0.181 | -0.072 |
| 257.6 | A | -0.192 | -0.278 | 0.089 | -0.433 | 0.267 | -0.119 |
| 258.7 | A | 0.299 | 0.569 | 0.156 | 0.220 | -0.091 | -0.026 |
| 266.1 | A | -0.371 | -0.054 | 0.480 | -0.461 | -0.257 | -0.475 |
| 271.3 | A | 0.637 | 0.130 | -0.657 | 0.187 | 0.246 | 0.139 |
| 290.3 | A | -0.776 | -0.588 | -1.554 | -0.123 | 0.293 | -0.134 |
| 293.3 | A | -1.234 | -1.021 | -1.514 | 0.369 | 0.236 | 0.493 |
| 297.6 | A | -0.816 | -1.084 | -1.427 | -0.395 | 0.088 | -0.273 |
| 300.4 | A | -0.359 | -0.791 | 0.234 | -0.094 | -0.464 | -0.332 |
| 305.1 | A | -1.384 | -0.429 | -0.171 | 0.171 | 0.005 | -0.304 |
| 327.1 | A | -0.179 | -0.770 | -0.759 | -0.361 | -0.188 | 0.443 |
| 337.9 | A | 0.522 | 0.446 | 0.745 | -0.469 | -0.031 | 0.036 |
| 362.9 | A | 1.002 | 0.755 | 1.687 | 0.361 | 0.571 | -0.071 |
| 381.6 | A | -0.521 | -0.468 | -0.559 | 0.228 | -0.466 | -0.204 |
| 389.4 | A | 0.593 | 0.975 | -0.479 | -0.161 | -0.614 | -0.178 |
| 409.6 | A | 0.002 | 0.184 | -0.217 | 0.277 | -0.183 | -0.059 |
| 420.8 | A | -0.314 | 0.212 | -0.078 | 0.319 | -0.191 | -0.055 |
| 426.0 | A | -0.596 | -0.040 | -0.262 | -0.339 | 0.069 | -0.078 |
| 438.4 | A | -1.179 | 0.289 | -0.326 | 0.258 | 0.971 | -0.746 |
| 447.9 | A | 0.274 | 0.273 | 0.756 | 0.706 | -0.102 | 0.092 |
| 454.7 | A | -0.411 | -0.721 | -0.503 | -0.218 | -0.152 | -0.277 |
| 461.3 | A | 1.103 | 0.943 | 1.050 | -0.013 | -0.350 | -0.087 |
| 471.8 | A | 0.663 | -0.011 | 0.088 | -0.724 | -0.073 | -0.021 |
| 476.4 | A | -0.042 | 0.136 | 0.442 | -0.429 | -0.066 | 0.457 |
| 483.0 | A | -0.344 | -0.279 | -0.846 | -0.234 | -0.165 | 0.015 |
| 485.2 | A | -0.958 | -0.318 | -0.419 | 0.027 | -0.087 | -0.604 |
| 496.1 | A | 0.728 | -0.044 | -0.880 | -0.369 | -0.342 | -0.045 |
| 508.9 | A | -0.650 | 0.121 | -0.406 | -0.196 | 0.340 | -0.108 |
| 527.5 | A | 0.343 | -0.192 | -1.683 | 0.310 | -0.360 | 0.001 |
| 556.8 | A | 0.269 | -0.113 | -0.033 | -0.228 | -0.043 | 0.517 |
| 573.7 | A | -0.242 | -0.391 | 0.148 | -0.078 | 0.296 | -0.115 |
| 578.1 | A | -0.832 | -0.310 | -0.875 | -0.126 | 0.289 | -0.116 |
| 588.2 | A | -0.252 | 0.426 | 0.915 | -0.065 | 0.126 | -0.011 |
| 592.2 | A | -0.431 | 0.323 | 0.031 | -0.124 | -0.039 | -0.311 |
| 596.7 | A | 0.514 | -0.073 | -0.262 | 0.064 | -0.074 | -0.144 |
| 602.1 | A | 0.655 | 0.612 | 0.519 | -0.060 | -0.111 | 0.201 |
| 603.5 | A | -0.082 | -0.269 | -0.634 | -0.212 | -0.378 | 0.335 |
| 612.9 | A | 0.540 | 0.564 | 0.732 | 0.339 | 0.273 | 0.047 |
| 618.8 | A | -0.257 | -0.525 | -0.765 | -0.089 | -0.305 | 0.045 |
| 631.1 | A | -0.463 | -0.241 | -0.470 | 0.224 | 0.292 | 0.365 |
| 634.7 | A | -0.918 | -0.375 | -0.892 | 0.200 | -0.063 | -0.390 |
| 639.5 | A | -0.488 | -0.471 | -0.689 | -0.350 | 0.187 | 0.406 |
| 642.5 | A | 0.428 | 0.402 | 0.332 | -0.301 | 0.227 | -0.541 |
| 652.6 | A | 0.272 | 0.057 | 0.307 | -0.107 | 0.023 | -0.223 |
| 654.7 | A | 0.111 | -0.070 | -0.332 | 0.064 | 0.133 | -0.018 |
| 663.7 | A | -0.093 | -0.351 | -0.330 | 0.499 | 0.126 | -0.144 |
| 669.4 | A | 1.004 | 1.346 | 1.270 | -0.260 | 0.027 | 0.096 |
| 810.8 | A | 0.333 | -0.905 | -0.339 | -0.321 | -1.021 | -0.349 |
| 845.7 | A | -3.382 | -3.670 | -6.439 | -1.534 | -0.899 | -0.459 |
| 917.6 | A | 0.711 | 1.145 | 1.929 | 1.452 | -1.506 | 1.271 |
| 952.6 | A | -0.542 | -0.692 | -0.172 | -0.131 | 0.337 | -1.072 |
| 968.8 | A | 1.882 | 1.016 | -1.506 | 0.455 | -0.077 | -0.611 |
| 982.1 | A | -0.221 | -0.081 | -0.307 | 0.418 | -0.437 | -0.292 |
| 994.3 | A | -0.091 | -0.092 | 1.454 | -0.404 | 0.106 | 1.846 |
| 996.7 | A | 1.382 | 0.156 | -0.117 | -0.915 | -0.453 | 3.504 |
| 1009.7 | A | -1.441 | -0.319 | -0.362 | 1.099 | -0.277 | 0.413 |
| 1011.2 | A | -0.764 | -0.745 | 0.671 | -1.037 | 0.075 | -0.168 |
| 1015.5 | A | 0.197 | -0.107 | -0.298 | 0.339 | -0.413 | 0.362 |
| 1033.9 | A | -2.704 | -1.983 | -2.888 | 1.983 | 0.299 | -0.322 |
| 1037.7 | A | 1.639 | 0.123 | -0.151 | -1.208 | -1.326 | 1.372 |
| 1049.9 | A | 0.877 | 0.502 | -1.112 | 0.338 | -1.845 | 0.367 |
| 1064.4 | A | -0.431 | 0.660 | 4.270 | 1.571 | 0.455 | 0.870 |
| 1081.9 | A | -0.598 | 0.053 | 1.414 | -2.468 | -1.038 | -1.089 |
| 1100.3 | A | -0.808 | -0.592 | -1.703 | -0.554 | -2.056 | 0.183 |
| 1113.0 | A | -2.075 | -0.746 | -1.046 | -0.419 | -0.462 | 0.452 |
| 1121.1 | A | 0.223 | -0.087 | 0.137 | -0.041 | 0.134 | 1.915 |
| 1149.3 | A | -2.192 | -2.732 | -3.255 | -0.985 | 0.134 | 0.253 |
| 1156.7 | A | 2.931 | -0.208 | 0.579 | 0.175 | -0.602 | 0.023 |
| 1166.4 | A | -0.972 | -2.099 | -2.588 | 0.782 | -0.570 | -0.350 |
| 1196.6 | A | 0.595 | 0.808 | 2.163 | 0.928 | 1.339 | -0.955 |
| 1247.7 | A | -0.796 | 1.561 | -3.145 | -1.125 | 1.238 | 0.214 |
| 1260.7 | A | -1.190 | -2.335 | -1.275 | -0.026 | -0.031 | -1.496 |
| 1281.8 | A | -1.814 | -6.080 | -1.429 | -1.177 | 0.427 | 1.484 |
| 1310.4 | A | 1.198 | 1.124 | 0.885 | 0.308 | -1.408 | 0.611 |
| 1342.6 | A | 2.441 | 5.461 | 2.860 | 1.123 | 0.914 | 1.808 |

#### The lines of a powder

A powder sees only a tensor's mean a and its anisotropy γ, summed in squares over any partners. The activity, here for each primitive cell, is 45a² + 7γ², and the depolarisation ratio is 3γ²/(45a² + 4γ²), which is 0.75 unless the mode keeps the whole symmetry. For the strongest line, at 846 cm⁻¹ (A), a² = 20.2206 and γ² = 18.6620 Å⁴/amu, so 45a² + 7γ² = 1040.56. A line's area is the activity times (ν₀ − ν)⁴ (n + 1)/ν, where ν₀ is the laser's 18,797 cm⁻¹ and n is the mode's occupation, here 0.018 at 300 K. These modes include polar ones. Light that is sent straight back makes a wave along its own path, whose field mixes those modes and moves some of their scattering to other frequencies. So the waves were found for 300 directions, and each one's scattering was shared among the modes that it is made of, with a weight of 1/(1 + (Δ/15 cm⁻¹)⁴) for its distance Δ from each. That usually lowers a polar line's activity, and mixing can raise it. The depolarisation ratios are those of the plain tensors. For this line the activity that is seen becomes 913.15. As the share of the light that is sent straight back, this line's is 122 × 10⁻⁹ per cm and steradian.

| cm⁻¹ | Symmetry | a² | γ² | Activity (Å⁴/amu) | Activity seen | Depolarisation | Area (strongest = 100) | Kinetic energy and motion |
| --- | --- | --- | --- | --- | --- | --- | --- | --- |
| 32.7 | A | 0.0214 | 0.135 | 1.91 | 1.88 | 0.27 | 43.1 | Sn 48%, O 41% |
| 42.9 | A | 0.0348 | 0.154 | 2.64 | 2.22 | 0.21 | 30.2 | Sn 49%, O 40% |
| 47.7 | A | 0.0016 | 0.298 | 2.16 | 1.97 | 0.71 | 21.8 | O 59%, Sn 27% |
| 51.1 | A | 0.0348 | 0.244 | 3.28 | 3.55 | 0.29 | 34.6 | O 62%, Sn 22%, S 16% |
| 56.3 | A | 0.0008 | 0.406 | 2.88 | 3.24 | 0.73 | 26.3 | O 45%, Sn 27%, S 24% |
| 63.1 | A | 0.0018 | 0.0339 | 0.319 | 0.390 | 0.47 | 2.6 | O 46%, S 31%, Sn 17% |
| 67.3 | A | 0.0597 | 0.691 | 7.52 | 7.09 | 0.38 | 41.2 | O 51%, S 26%, Sn 20% |
| 72.8 | A | 0.0045 | 0.319 | 2.43 | 2.32 | 0.65 | 11.6 | O 57%, S 24%, Sn 16% |
| 73.5 | A | 0.0002 | 0.263 | 1.85 | 2.02 | 0.74 | 9.9 | O 49%, S 30% |
| 77.8 | A | 0.0010 | 0.310 | 2.22 | 1.93 | 0.72 | 8.6 | O 57%, Sn 20%, S 19% |
| 81.3 | A | 0.0031 | 0.249 | 1.89 | 2.43 | 0.66 | 9.9 | O 41%, Sn 37%, S 17% |
| 89.8 | A | 0.0066 | 0.232 | 1.92 | 1.96 | 0.57 | 6.7 | O 50%, Sn 21%, S 17% |
| 97.5 | A | 0.0005 | 0.394 | 2.78 | 2.67 | 0.74 | 7.9 | Sn 53%, O 34% |
| 101.5 | A | 0.0030 | 0.292 | 2.18 | 2.35 | 0.67 | 6.4 | O 60%, Sn 17%, S 16% |
| 105.2 | A | 0.103 | 0.384 | 7.33 | 6.90 | 0.19 | 17.7 | O 66%, Sn 24% |
| 115.4 | A | 0.0221 | 0.397 | 3.77 | 4.11 | 0.46 | 9.0 | O 62%, Sn 20% |
| 119.4 | A | 0.0068 | 0.874 | 6.42 | 5.76 | 0.69 | 11.8 | O 70% |
| 121.3 | A | 0.0300 | 0.346 | 3.77 | 4.27 | 0.38 | 8.5 | O 67%, Sn 28% |
| 128.6 | A | 0.0838 | 0.379 | 6.42 | 5.32 | 0.21 | 9.6 | O 81%; turns SO₂ groups |
| 136.0 | A | 0.0240 | 0.423 | 4.04 | 3.99 | 0.46 | 6.5 | O 77% |
| 140.0 | A | 0.0412 | 0.512 | 5.44 | 4.76 | 0.39 | 7.4 | O 73% |
| 144.3 | A | 0.0290 | 0.308 | 3.46 | 3.70 | 0.36 | 5.4 | O 53%, Sn 33% |
| 149.6 | A | 0.0050 | 0.251 | 1.98 | 2.03 | 0.61 | 2.8 | O 78% |
| 153.9 | A | 0.0218 | 0.274 | 2.90 | 3.42 | 0.40 | 4.5 | O 82% |
| 154.8 | A | 0 | 0.767 | 5.37 | 4.13 | 0.75 | 5.4 | O 75% |
| 158.8 | A | 0.0001 | 0.0631 | 0.446 | 1.39 | 0.74 | 1.7 | O 68%, Sn 15% |
| 163.7 | A | 0.0164 | 0.248 | 2.47 | 1.95 | 0.43 | 2.3 | O 81% |
| 167.9 | A | 0.0004 | 0.787 | 5.52 | 5.26 | 0.75 | 6.0 | O 73%, S 16% |
| 173.4 | A | 0.0387 | 1.56 | 12.6 | 13.1 | 0.59 | 14.1 | O 66%, S 20% |
| 177.2 | A | 0.0317 | 0.610 | 5.70 | 5.10 | 0.47 | 5.3 | O 68%, Sn 15% |
| 186.4 | A | 0.0095 | 0.184 | 1.71 | 3.91 | 0.47 | 3.7 | O 75% |
| 190.1 | A | 0.0198 | 0.551 | 4.75 | 5.94 | 0.53 | 5.5 | O 75% |
| 191.8 | A | 0.0548 | 1.50 | 13.0 | 9.45 | 0.53 | 8.6 | O 68%, S 28%; turns SO₂ groups |
| 200.5 | A | 0.0285 | 0.249 | 3.03 | 4.77 | 0.33 | 4.0 | O 76% |
| 204.4 | A | 0 | 0.356 | 2.49 | 3.02 | 0.75 | 2.5 | O 75% |
| 208.9 | A | 0.385 | 0.292 | 19.4 | 14.6 | 0.05 | 11.6 | O 73% |
| 216.3 | A | 0.0293 | 0.279 | 3.27 | 3.68 | 0.34 | 2.7 | O 74% |
| 221.6 | A | 0.0923 | 0.268 | 6.03 | 8.62 | 0.15 | 6.2 | O 81% |
| 225.9 | A | 0.114 | 0.386 | 7.83 | 6.06 | 0.17 | 4.2 | O 73% |
| 235.8 | A | 0.0621 | 2.46 | 20.0 | 13.3 | 0.58 | 8.6 | O 72% |
| 238.9 | A | 0.151 | 0.147 | 7.82 | 9.33 | 0.06 | 5.9 | O 82% |
| 247.6 | A | 0.0114 | 0.554 | 4.39 | 5.97 | 0.61 | 3.6 | O 86%; turns SO₄ groups |
| 251.0 | A | 0.389 | 0.843 | 23.4 | 20.5 | 0.12 | 12.1 | O 72% |
| 257.6 | A | 0.0161 | 0.929 | 7.23 | 7.40 | 0.63 | 4.2 | O 67% |
| 258.7 | A | 0.116 | 0.304 | 7.37 | 8.73 | 0.14 | 4.9 | O 72% |
| 266.1 | A | 0.0003 | 2.07 | 14.5 | 8.87 | 0.75 | 4.8 | O 80% |
| 271.3 | A | 0.0014 | 1.62 | 11.4 | 10.4 | 0.74 | 5.4 | O 71%, Ti 15% |
| 290.3 | A | 0.947 | 1.14 | 50.6 | 65.6 | 0.07 | 30.9 | O 75%, Ti 15% |
| 293.3 | A | 1.58 | 1.49 | 81.5 | 55.3 | 0.06 | 25.7 | O 69% |
| 297.6 | A | 1.23 | 0.995 | 62.3 | 56.8 | 0.05 | 25.8 | O 68% |
| 300.4 | A | 0.0930 | 1.80 | 16.8 | 21.0 | 0.47 | 9.4 | O 73% |
| 305.1 | A | 0.437 | 1.59 | 30.8 | 36.6 | 0.18 | 16.0 | O 83% |
| 327.1 | A | 0.324 | 1.43 | 24.6 | 32.9 | 0.21 | 13.0 | O 57%, Ti 22% |
| 337.9 | A | 0.326 | 0.738 | 19.8 | 19.0 | 0.13 | 7.1 | O 43%, Ti 37% |
| 362.9 | A | 1.32 | 2.08 | 73.9 | 44.2 | 0.09 | 14.9 | O 57%, Ti 32% |
| 381.6 | A | 0.266 | 0.939 | 18.6 | 19.7 | 0.18 | 6.2 | O 47%, Ti 42% |
| 389.4 | A | 0.132 | 3.01 | 27.0 | 24.5 | 0.50 | 7.5 | O 61%, Ti 28% |
| 409.6 | A | 0.0001 | 0.462 | 3.24 | 4.38 | 0.75 | 1.2 | O 97%; bends SO₄ groups |
| 420.8 | A | 0.0036 | 0.631 | 4.58 | 4.62 | 0.70 | 1.3 | O 97%; bends SO₄ groups |
| 426.0 | A | 0.0895 | 0.612 | 8.31 | 6.97 | 0.28 | 1.9 | O 94%; bends SO₄ groups |
| 438.4 | A | 0.164 | 6.33 | 51.7 | 36.0 | 0.58 | 9.3 | O 90%; bends SO₄ groups |
| 447.9 | A | 0.189 | 1.79 | 21.0 | 21.0 | 0.34 | 5.3 | O 96%; bends SO₄ groups |
| 454.7 | A | 0.297 | 0.517 | 17.0 | 19.4 | 0.10 | 4.8 | O 97%; bends SO₄ groups |
| 461.3 | A | 1.07 | 0.410 | 50.8 | 55.9 | 0.02 | 13.5 | O 90%; bends SO₄ groups |
| 471.8 | A | 0.0610 | 1.99 | 16.6 | 15.9 | 0.56 | 3.7 | O 94%; bends SO₄ groups |
| 476.4 | A | 0.0319 | 1.37 | 11.0 | 12.7 | 0.59 | 2.9 | O 96%; bends SO₄ groups |
| 483.0 | A | 0.240 | 0.535 | 14.5 | 13.3 | 0.12 | 3.0 | O 96%; bends SO₄ groups |
| 485.2 | A | 0.319 | 1.47 | 24.7 | 21.5 | 0.22 | 4.8 | O 96%; bends SO₄ groups |
| 496.1 | A | 0.0043 | 2.70 | 19.1 | 19.0 | 0.74 | 4.2 | O 76%, Ti 16% |
| 508.9 | A | 0.0971 | 0.962 | 11.1 | 11.3 | 0.35 | 2.4 | O 93%; bends SO₄ groups |
| 527.5 | A | 0.261 | 3.98 | 39.6 | 39.8 | 0.43 | 8.0 | O 71%, S 28%; bends SO₂ groups |
| 556.8 | A | 0.0017 | 1.09 | 7.67 | 7.50 | 0.74 | 1.4 | O 74%, S 24%; bends SO₄ groups |
| 573.7 | A | 0.0261 | 0.554 | 5.05 | 4.95 | 0.49 | 0.9 | O 75%, S 25%; bends SO₄ groups |
| 578.1 | A | 0.452 | 0.637 | 24.8 | 25.3 | 0.08 | 4.5 | O 77%, S 22%; bends SO₄ groups |
| 588.2 | A | 0.132 | 1.09 | 13.6 | 13.4 | 0.32 | 2.3 | O 75%, S 24%; bends SO₄ groups |
| 592.2 | A | 0.0006 | 0.775 | 5.45 | 8.86 | 0.74 | 1.5 | O 76%, S 24%; bends SO₄ groups |
| 596.7 | A | 0.0036 | 0.582 | 4.24 | 5.14 | 0.70 | 0.9 | O 76%, S 24%; bends SO₄ groups |
| 602.1 | A | 0.355 | 0.184 | 17.2 | 13.1 | 0.03 | 2.2 | O 70%, S 29%; bends SO₄ groups |
| 603.5 | A | 0.108 | 1.14 | 12.8 | 12.5 | 0.36 | 2.1 | O 73%, S 25%; bends SO₄ groups |
| 612.9 | A | 0.374 | 0.606 | 21.1 | 21.4 | 0.09 | 3.5 | O 75%, S 23%; bends SO₄ groups |
| 618.8 | A | 0.266 | 0.501 | 15.5 | 16.8 | 0.11 | 2.7 | O 66%, S 31%; bends SO₄ groups |
| 631.1 | A | 0.153 | 0.856 | 12.9 | 13.0 | 0.25 | 2.1 | O 75%, S 24%; bends SO₄ groups |
| 634.7 | A | 0.531 | 0.869 | 30.0 | 25.5 | 0.10 | 4.0 | O 74%, S 24%; bends SO₄ groups |
| 639.5 | A | 0.302 | 1.01 | 20.7 | 25.3 | 0.17 | 3.9 | O 76%, S 22%; bends SO₄ groups |
| 642.5 | A | 0.150 | 1.31 | 15.9 | 14.0 | 0.33 | 2.2 | O 76%, S 21%; bends SO₄ groups |
| 652.6 | A | 0.0449 | 0.240 | 3.70 | 5.09 | 0.24 | 0.8 | O 74%, S 23%; bends SO₄ groups |
| 654.7 | A | 0.0094 | 0.215 | 1.93 | 2.48 | 0.50 | 0.4 | O 74%, S 25%; bends SO₄ groups |
| 663.7 | A | 0.0665 | 0.919 | 9.43 | 9.23 | 0.41 | 1.4 | O 70%, S 25%; bends SO₄ groups |
| 669.4 | A | 1.46 | 0.329 | 67.8 | 66.9 | 0.01 | 9.9 | O 69%, S 25%; bends SO₄ groups |
| 810.8 | A | 0.0923 | 4.96 | 38.9 | 54.1 | 0.62 | 6.2 | O 82%, Ti 15%; stretches Ti–O |
| 845.7 | A | 20.2 | 18.7 | 1041 | 913 | 0.06 | 100.0 | O 77%, Ti 19%; stretches Ti–O |
| 917.6 | A | 1.59 | 19.1 | 205 | 191 | 0.39 | 18.8 | O 68%, S 31%; stretches S–O out of phase |
| 952.6 | A | 0.220 | 4.05 | 38.3 | 43.5 | 0.47 | 4.1 | O 60%, S 40%; stretches S–O out of phase |
| 968.8 | A | 0.215 | 11.0 | 87.0 | 66.9 | 0.62 | 6.2 | O 66%, S 33%; stretches S–O out of phase |
| 982.1 | A | 0.0411 | 1.39 | 11.6 | 43.7 | 0.56 | 4.0 | O 66%, S 33%; stretches S–O out of phase |
| 994.3 | A | 0.179 | 13.1 | 100 | 94.0 | 0.65 | 8.4 | O 86%; stretches S–O |
| 996.7 | A | 0.224 | 41.9 | 303 | 172 | 0.71 | 15.4 | O 63%, S 37%; stretches S–O out of phase |
| 1009.7 | A | 0.500 | 5.58 | 61.6 | 59.3 | 0.37 | 5.2 | O 89%; stretches S–O |
| 1011.2 | A | 0.0782 | 5.36 | 41.0 | 49.3 | 0.64 | 4.3 | O 84%, S 15%; stretches S–O |
| 1015.5 | A | 0.0048 | 1.44 | 10.3 | 34.8 | 0.72 | 3.0 | O 85%; stretches S–O |
| 1033.9 | A | 6.38 | 13.1 | 378 | 235 | 0.12 | 20.0 | O 86%; stretches S–O |
| 1037.7 | A | 0.288 | 18.1 | 140 | 174 | 0.64 | 14.7 | O 84%, S 16%; stretches S–O |
| 1049.9 | A | 0.0079 | 14.3 | 100 | 123 | 0.75 | 10.3 | O 81%, S 19%; stretches S–O |
| 1064.4 | A | 2.25 | 28.4 | 300 | 304 | 0.40 | 24.9 | O 75%, S 24%; stretches S–O |
| 1081.9 | A | 0.0841 | 28.2 | 201 | 173 | 0.73 | 13.9 | O 65%, S 34%; stretches S–O out of phase |
| 1100.3 | A | 1.07 | 14.7 | 151 | 129 | 0.41 | 10.1 | O 59%, S 40%; stretches S–O out of phase |
| 1113.0 | A | 1.66 | 3.24 | 97.5 | 64.5 | 0.11 | 5.0 | O 58%, S 42%; stretches S–O out of phase |
| 1121.1 | A | 0.0083 | 11.1 | 78.3 | 74.9 | 0.74 | 5.7 | O 56%, S 44%; stretches S–O out of phase |
| 1149.3 | A | 7.43 | 4.00 | 363 | 222 | 0.03 | 16.5 | O 69%, S 31%; stretches S–O |
| 1156.7 | A | 1.21 | 9.18 | 119 | 216 | 0.30 | 15.9 | O 64%, S 36%; stretches S–O out of phase |
| 1166.4 | A | 3.56 | 5.24 | 197 | 188 | 0.09 | 13.7 | O 62%, S 38%; stretches S–O |
| 1196.6 | A | 1.41 | 12.9 | 154 | 136 | 0.34 | 9.6 | O 62%, S 37%; stretches S–O out of phase |
| 1247.7 | A | 0.629 | 25.1 | 204 | 163 | 0.59 | 10.9 | O 57%, S 43%; stretches S–O out of phase |
| 1260.7 | A | 2.56 | 7.94 | 171 | 201 | 0.16 | 13.2 | O 57%, S 43%; stretches S–O out of phase |
| 1281.8 | A | 9.66 | 31.3 | 654 | 509 | 0.17 | 32.8 | O 57%, S 43%; stretches S–O out of phase |
| 1310.4 | A | 1.14 | 7.44 | 103 | 95.4 | 0.27 | 6.0 | O 58%, S 42%; stretches S–O out of phase |
| 1342.6 | A | 12.9 | 24.1 | 748 | 703 | 0.11 | 42.7 | O 57%, S 43%; stretches S–O out of phase |

The Raman tensors are static ones, which hold for a laser well below the crystal's electronic transitions. On its k-mesh, r²SCAN+rVV10 gives a gap of 2.64 eV and a smallest direct gap of 2.66 eV. The r²SCAN run for the field gives a gap of 2.64 eV on its own mesh. HSE06 gives 3.62 eV, on the mesh of its run in a field. The laser's 2.33 eV is 0.31 eV below the smallest calculated gap, where the approach to resonance can already strengthen some lines more than others.

These gaps are only a guide to where absorption starts, since semilocal functionals tend to make gaps too small, a k-mesh can miss the band edges, and excitons are left out. The modes' frequencies and symmetries don't depend on the laser, but the strengths are those of scattering far from resonance, and a spectrum measured with this laser may have different ones.

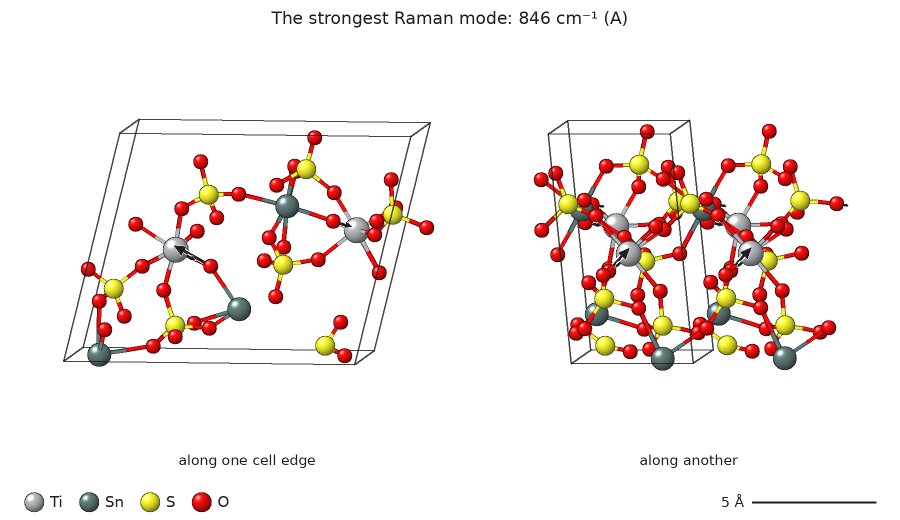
The strongest Raman mode of ordering F1-2 (P1), at 846 cm⁻¹ (A). Its kinetic energy and motion: O 77%, Ti 19%; stretches Ti–O. The arrows give the atoms' displacements, much enlarged and seen along two edges of the cell. Those under 15% of the largest are left out.

With each line a Lorentzian of 6 cm⁻¹, an assumed width, the spectrum's peaks are as follows, in % of the tallest.

| cm⁻¹ | Height |
| --- | --- |
| 33 | 48.4 |
| 43 | 46.7 |
| 51 | 58.1 |
| 56 | 44.9 |
| 67 | 52.4 |
| 72 | 37.2 |
| 90 | 13.2 |
| 105 | 24.8 |
| 120 | 24.6 |
| 128 | 15.4 |
| 137 | 13.7 |
| 140 | 14.5 |
| 154 | 13.8 |
| 174 | 19.6 |
| 191 | 16.4 |
| 201 | 9.1 |
| 209 | 15.0 |
| 217 | 7.8 |
| 222 | 10.5 |
| 236 | 14.2 |
| 251 | 17.0 |
| 258 | 13.2 |
| 266 | 9.5 |
| 271 | 9.7 |
| 292 | 53.5 |
| 297 | 46.9 |
| 304 | 26.4 |
| 327 | 14.9 |
| 338 | 9.1 |
| 363 | 15.8 |
| 382 | 8.0 |
| 389 | 8.9 |
| 410 | 2.1 |
| 426 | 3.3 |
| 438 | 10.6 |
| 448 | 7.9 |
| 455 | 8.8 |
| 461 | 15.5 |
| 472 | 6.6 |
| 476 | 6.1 |
| 484 | 8.4 |
| 496 | 5.3 |
| 509 | 3.2 |
| 528 | 8.4 |
| 557 | 1.8 |
| 578 | 5.4 |
| 588 | 3.9 |
| 603 | 5.2 |
| 613 | 4.9 |
| 618 | 4.2 |
| 635 | 6.7 |
| 640 | 6.8 |
| 653 | 2.1 |
| 670 | 10.4 |
| 811 | 7.1 |
| 846 | 100.0 |
| 918 | 19.2 |
| 953 | 4.8 |
| 969 | 7.1 |
| 982 | 5.8 |
| 996 | 22.1 |
| 1010 | 11.6 |
| 1034 | 27.3 |
| 1050 | 13.2 |
| 1064 | 26.3 |
| 1082 | 15.4 |
| 1100 | 11.4 |
| 1113 | 6.8 |
| 1121 | 7.2 |
| 1150 | 19.5 |
| 1156 | 19.7 |
| 1166 | 15.9 |
| 1196 | 10.1 |
| 1248 | 12.0 |
| 1261 | 14.6 |
| 1282 | 33.4 |
| 1310 | 6.8 |
| 1343 | 42.8 |

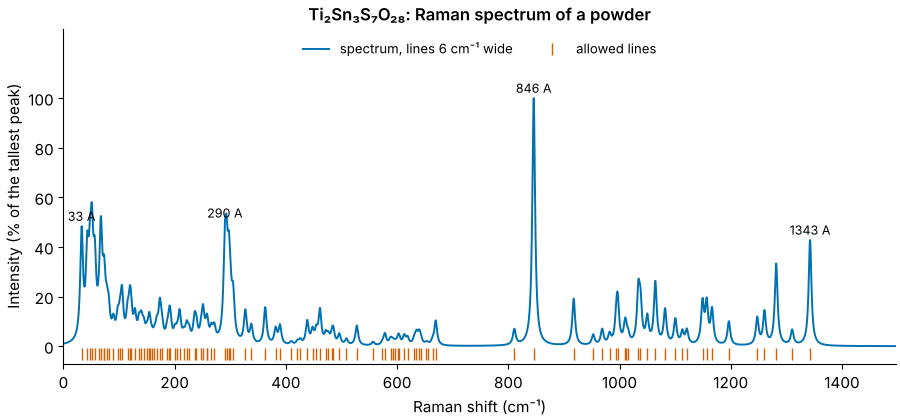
The Stokes Raman spectrum of a powder of ordering F1-2 (P1), for a laser at 532 nm and 300 K, with resonance left out, with an assumed width of 6 cm⁻¹. The ticks mark every real line that symmetry allows.

#### Error bars

The program's estimate of 0.0123 Å² is 0% of the largest slope, 19.7 Å². An area goes as a slope's square, so the strongest lines' areas are within about 1%, and weak lines' less well.

The error bars are numerical, and rounded up. They leave out the functional's own error, which is usually the larger, and all effects of temperature.

### The polymorph's average

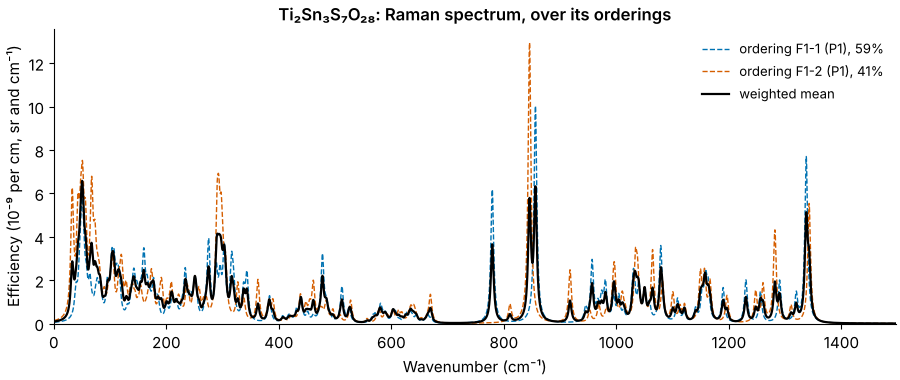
The Raman spectrum of each ordering that was calculated, with the share of the polymorph that it stands for at 300 K, and their mean, weighted by those shares alone. Real disorder would also widen the lines.

```
Our DFT code, r²SCAN, the Raman tensors by third-order perturbation theory: 40 atoms (P1 at rest), 5×3×2 k-points, 500 eV, 14 s on one NVIDIA H100 GPU
Our DFT code, r²SCAN, the Raman tensors by third-order perturbation theory: 40 atoms (P1 at rest), 5×3×2 k-points, 500 eV, 16 s on one NVIDIA H100 GPU
```

### Limits

The polarisability is the static one. Widths are assumed, and overtones and longitudinal lines are left out.

## The vibrations under pressure: polymorph F1 of Ti2Sn3S7O28

### Ordering F1-1 (P1)

It stands for 59% of the polymorph at 300 K. Its modes are its own, so what follows isn't averaged with other orderings.

The modes are from r²SCAN+rVV10, in our DFT code.

Pressure shortens bonds and usually raises their frequencies, and a mode that falls instead may point to a coming distortion. The elastic constants and the atoms' shifts under strain, from strained cells, gave the cell and the atoms for a small pressure of each sign. Each of those cells then had its force constants calculated as the relaxed one had, by displacements of 0.015 Å in r²SCAN+rVV10, in our DFT code.

### The squeezed cell

Its vectors, as rows in Å, are:

```
 4.9173   0.0063   0.0042
-0.7753   9.3700  -0.0079
-1.2424  -3.0895  11.7854
```

It returned this stress in GPa, positive in tension:

```
-0.3569   0.0008   0.0002
 0.0008  -0.3581  -0.0023
 0.0002  -0.0023  -0.3519
```

So its pressure is +0.3547 GPa from the relaxed cell's 0.0009, at a volume -1.20% from it. The largest force left on an atom is 15.3 meV/Å. Its displaced cells returned these forces in eV/Å, with the shifts in Å:

```
at rest
O1 -0.00251 0.00113 -0.00021
O2 -0.00162 0.00020 0.00111
O3 -0.00208 -0.01504 -0.00153
O4 0.00184 -0.00160 -0.00322
O5 0.00389 -0.00531 -0.00396
O6 0.00052 0.00208 0.00173
O7 0.00117 0.00333 -0.00125
O8 -0.00005 0.00671 0.00124
O9 0.00174 0.00115 0.00192
O10 0.00072 0.00522 -0.00277
O11 -0.00015 0.00013 0.00035
O12 0.00349 -0.00641 -0.00114
O13 -0.00149 0.00091 0.00000
O14 -0.00631 0.00629 -0.00555
O15 -0.00053 0.00115 -0.00036
O16 -0.00133 -0.00009 -0.00001
O17 0.00066 0.00081 -0.00053
O18 -0.00093 0.00191 0.01269
O19 -0.00029 -0.00006 0.00272
O20 -0.00185 0.00134 -0.00053
O21 -0.00051 -0.00010 0.00045
O22 0.00085 -0.00086 -0.00003
O23 -0.00019 0.00095 0.00391
O24 -0.00050 0.00064 -0.00018
O25 0.00043 0.00088 0.00015
O26 0.00094 0.00032 -0.00017
O27 0.00364 -0.00240 -0.00035
O28 -0.00068 -0.00030 0.00239
S1 0.00492 0.00206 -0.00330
S2 0.00160 -0.00156 0.00124
S3 0.00477 -0.00262 -0.00221
S4 -0.00111 -0.00450 0.00070
S5 -0.00326 0.00106 -0.00031
S6 -0.00103 -0.00119 -0.00361
S7 -0.00284 0.00368 -0.00292
Ti1 0.00039 -0.00163 -0.00041
Ti2 0.00001 -0.00032 -0.00129
Sn1 0.00014 -0.00062 0.00123
Sn2 0.00106 -0.00093 0.00138
Sn3 -0.00359 0.00362 0.00258

O1 moved by 0.01500 0.00002 0.00001
O1 -0.67000 0.19412 -0.10920
O2 0.00003 -0.00153 -0.00343
O3 -0.00210 -0.01551 -0.00161
O4 0.00169 -0.00200 -0.00358
O5 0.01147 -0.01396 -0.01293
O6 0.07946 0.01973 0.02640
O7 -0.00152 0.00226 0.00092
O8 0.00014 0.00760 0.00106
O9 0.00121 0.00267 -0.00017
O10 0.00449 0.00930 -0.01281
O11 -0.00040 0.00039 -0.00043
O12 0.00540 -0.01184 0.00000
O13 0.00104 -0.00469 0.00091
O14 -0.00608 0.00595 -0.00597
O15 0.00763 -0.02085 0.01921
O16 -0.00349 -0.00337 -0.00037
O17 0.04808 -0.02950 -0.02329
O18 -0.00113 0.00118 0.01182
O19 -0.00126 0.00132 -0.00031
O20 0.00071 0.00241 -0.00026
O21 0.00381 -0.00496 0.00148
O22 0.00093 -0.00084 -0.00044
O23 -0.00021 -0.00128 0.00390
O24 -0.00048 0.00580 -0.00304
O25 0.00039 0.00113 0.00297
O26 0.00204 -0.00064 -0.00477
O27 0.00454 -0.00208 0.00074
O28 -0.00011 0.00063 0.00283
S1 0.00492 0.00311 -0.00227
S2 0.54457 -0.17294 0.08448
S3 0.00146 0.00841 0.00148
S4 -0.00850 -0.01255 0.00526
S5 -0.01076 0.00909 -0.00065
S6 -0.00140 -0.00274 -0.00164
S7 -0.00311 0.00312 -0.00397
Ti1 0.01201 0.00739 -0.01074
Ti2 -0.00031 0.00044 0.00383
Sn1 0.00774 0.01325 0.01562
Sn2 0.00125 -0.00224 0.00075
Sn3 -0.03417 0.00428 0.01821

O1 moved by -0.01500 -0.00002 -0.00001
O1 0.72959 -0.21678 0.12372
O2 -0.00326 0.00192 0.00563
O3 -0.00207 -0.01456 -0.00146
O4 0.00199 -0.00119 -0.00287
O5 -0.00367 0.00334 0.00497
O6 -0.08039 -0.01618 -0.02415
O7 0.00381 0.00424 -0.00347
O8 -0.00023 0.00582 0.00140
O9 0.00228 -0.00036 0.00399
O10 -0.00316 0.00121 0.00721
O11 0.00010 -0.00013 0.00113
O12 0.00158 -0.00102 -0.00224
O13 -0.00401 0.00646 -0.00091
O14 -0.00654 0.00665 -0.00513
O15 -0.00833 0.02313 -0.01997
O16 0.00082 0.00316 0.00036
O17 -0.04812 0.03219 0.02320
O18 -0.00072 0.00263 0.01356
O19 0.00070 -0.00145 0.00574
O20 -0.00443 0.00029 -0.00080
O21 -0.00488 0.00479 -0.00061
O22 0.00078 -0.00089 0.00038
O23 -0.00018 0.00316 0.00394
O24 -0.00053 -0.00449 0.00268
O25 0.00047 0.00063 -0.00266
O26 -0.00016 0.00129 0.00446
O27 0.00279 -0.00276 -0.00141
O28 -0.00119 -0.00118 0.00190
S1 0.00492 0.00099 -0.00433
S2 -0.60329 0.19456 -0.09628
S3 0.00808 -0.01359 -0.00588
S4 0.00632 0.00348 -0.00390
S5 0.00437 -0.00686 -0.00002
S6 -0.00065 0.00037 -0.00555
S7 -0.00264 0.00424 -0.00181
Ti1 -0.01121 -0.01052 0.00986
Ti2 0.00032 -0.00108 -0.00641
Sn1 -0.00765 -0.01458 -0.01321
Sn2 0.00087 0.00036 0.00201
Sn3 0.02749 0.00272 -0.01309

O1 moved by -0.00124 0.01495 -0.00001
O1 0.26423 -0.22343 0.03193
O2 -0.00379 0.00315 0.00659
O3 -0.00205 -0.01434 -0.00142
O4 0.00185 -0.00121 -0.00262
O5 -0.00631 0.00891 0.00893
O6 0.02169 -0.02094 0.01006
O7 0.00476 0.01821 0.00235
O8 -0.00032 0.00544 0.00131
O9 0.00233 -0.00240 0.00373
O10 -0.00217 -0.00365 0.01026
O11 0.00009 -0.00018 0.00109
O12 0.00179 0.00539 -0.00247
O13 -0.00599 0.01029 -0.00161
O14 -0.00646 0.00666 -0.00492
O15 -0.04802 0.03819 -0.04218
O16 0.00273 0.00637 0.00031
O17 -0.03628 -0.00041 0.01122
O18 -0.00084 0.00322 0.01472
O19 0.00024 -0.00155 0.00586
O20 -0.00361 -0.00220 0.00065
O21 -0.00266 0.00396 0.00067
O22 0.00060 -0.00076 0.00053
O23 0.00022 0.00589 0.00472
O24 0.00181 -0.00718 -0.00612
O25 -0.00025 -0.00002 -0.00557
O26 0.00022 0.00103 0.00415
O27 0.00455 -0.00410 -0.00158
O28 0.00072 0.00142 -0.00256
S1 0.00484 0.00064 -0.00522
S2 -0.19010 0.18989 -0.02537
S3 0.01003 -0.02193 -0.00738
S4 0.00361 0.01740 -0.00342
S5 -0.00184 -0.01915 -0.00062
S6 -0.00081 0.00107 -0.00599
S7 -0.00575 0.00449 0.00148
Ti1 -0.01366 -0.01924 0.01784
Ti2 0.00047 -0.00135 -0.00692
Sn1 -0.00088 -0.01043 -0.01327
Sn2 0.00152 0.00179 0.00306
Sn3 0.00352 0.02109 -0.00223

O1 moved by 0.00124 -0.01495 0.00001
O1 -0.26038 0.22630 -0.02892
O2 0.00058 -0.00276 -0.00444
O3 -0.00212 -0.01575 -0.00164
O4 0.00183 -0.00200 -0.00383
O5 0.01415 -0.01956 -0.01695
O6 -0.01964 0.02559 -0.00643
O7 -0.00239 -0.01139 -0.00469
O8 0.00023 0.00800 0.00115
O9 0.00117 0.00470 0.00011
O10 0.00364 0.01415 -0.01588
O11 -0.00039 0.00045 -0.00040
O12 0.00519 -0.01825 0.00020
O13 0.00302 -0.00847 0.00162
O14 -0.00615 0.00592 -0.00618
O15 0.04547 -0.03462 0.03994
O16 -0.00538 -0.00655 -0.00033
O17 0.03733 0.00143 -0.01213
O18 -0.00101 0.00058 0.01065
O19 -0.00082 0.00145 -0.00048
O20 -0.00008 0.00488 -0.00168
O21 0.00169 -0.00422 0.00024
O22 0.00111 -0.00096 -0.00060
O23 -0.00059 -0.00402 0.00314
O24 -0.00278 0.00841 0.00578
O25 0.00110 0.00175 0.00582
O26 0.00168 -0.00040 -0.00456
O27 0.00275 -0.00069 0.00091
O28 -0.00211 -0.00208 0.00737
S1 0.00500 0.00350 -0.00137
S2 0.18451 -0.19334 0.02594
S3 -0.00049 0.01670 0.00297
S4 -0.00586 -0.02643 0.00475
S5 -0.00473 0.02139 -0.00004
S6 -0.00125 -0.00349 -0.00117
S7 0.00008 0.00284 -0.00731
Ti1 0.01432 0.01601 -0.01860
Ti2 -0.00046 0.00072 0.00441
Sn1 0.00121 0.00934 0.01591
Sn2 0.00062 -0.00363 -0.00030
Sn3 -0.01005 -0.01551 0.00699

O1 moved by -0.00152 -0.00378 0.01443
O1 -0.09580 0.05297 -0.12587
O2 -0.00204 -0.00093 0.00460
O3 -0.00182 -0.01442 -0.00057
O4 0.00175 -0.00113 -0.00240
O5 0.00543 -0.00759 -0.00548
O6 0.02231 0.01298 -0.01357
O7 0.00334 0.00970 -0.00382
O8 -0.00067 0.00549 0.00311
O9 0.00318 0.00131 0.00471
O10 -0.00314 0.01007 0.00344
O11 0.00067 -0.00023 0.00189
O12 0.00318 -0.00562 -0.00312
O13 0.00063 -0.00316 0.00157
O14 -0.00637 0.00652 -0.00476
O15 0.03478 -0.03099 0.00368
O16 -0.00318 -0.00254 0.00051
O17 -0.04005 0.02807 0.00151
O18 -0.00081 0.00277 0.01442
O19 -0.00015 -0.00084 0.00736
O20 -0.00373 0.00132 0.00181
O21 -0.00186 0.00211 -0.00196
O22 0.00005 -0.00058 0.00181
O23 -0.00118 -0.00070 -0.00217
O24 -0.00192 -0.00019 0.00694
O25 0.00146 0.00151 0.00401
O26 0.00031 0.00126 0.00381
O27 0.00372 -0.00347 0.00023
O28 -0.00285 -0.00310 0.00284
S1 0.00501 0.00107 -0.00609
S2 0.08310 -0.06302 0.13054
S3 0.00426 0.00223 -0.00545
S4 0.00121 -0.00629 -0.00777
S5 -0.00330 -0.00134 0.01062
S6 -0.00112 0.00078 -0.01050
S7 -0.00132 0.00561 -0.00415
Ti1 0.00666 0.01032 -0.00838
Ti2 0.00033 -0.00124 -0.00723
Sn1 -0.00124 -0.01185 -0.00660
Sn2 0.00052 -0.00039 -0.00423
Sn3 -0.00936 0.00355 0.01474

O1 moved by 0.00152 0.00378 -0.01443
O1 0.08930 -0.05071 0.12311
O2 -0.00118 0.00132 -0.00240
O3 -0.00235 -0.01566 -0.00249
O4 0.00193 -0.00207 -0.00404
O5 0.00237 -0.00303 -0.00247
O6 -0.02102 -0.00897 0.01726
O7 -0.00101 -0.00307 0.00131
O8 0.00057 0.00794 -0.00064
O9 0.00031 0.00098 -0.00088
O10 0.00468 0.00030 -0.00921
O11 -0.00096 0.00050 -0.00119
O12 0.00380 -0.00723 0.00085
O13 -0.00361 0.00497 -0.00157
O14 -0.00625 0.00606 -0.00634
O15 -0.03657 0.03429 -0.00443
O16 0.00052 0.00236 -0.00053
O17 0.04091 -0.02617 -0.00256
O18 -0.00105 0.00103 0.01096
O19 -0.00043 0.00074 -0.00193
O20 0.00004 0.00137 -0.00285
O21 0.00085 -0.00235 0.00286
O22 0.00164 -0.00113 -0.00186
O23 0.00079 0.00257 0.01000
O24 0.00100 0.00156 -0.00749
O25 -0.00060 0.00025 -0.00369
O26 0.00158 -0.00063 -0.00419
O27 0.00356 -0.00132 -0.00092
O28 0.00145 0.00243 0.00195
S1 0.00483 0.00305 -0.00051
S2 -0.07733 0.05846 -0.12586
S3 0.00529 -0.00744 0.00104
S4 -0.00348 -0.00273 0.00914
S5 -0.00324 0.00353 -0.01125
S6 -0.00094 -0.00317 0.00328
S7 -0.00432 0.00174 -0.00169
Ti1 -0.00584 -0.01353 0.00752
Ti2 -0.00032 0.00060 0.00469
Sn1 0.00157 0.01070 0.00919
Sn2 0.00161 -0.00147 0.00699
Sn3 0.00186 0.00394 -0.00919

O2 moved by 0.01500 0.00002 0.00001
O1 -0.00086 -0.00093 -0.00102
O2 -0.21092 -0.05635 0.20944
O3 -0.00047 -0.01357 -0.00173
O4 0.00717 0.00393 -0.00858
O5 0.00768 -0.01173 -0.04219
O6 -0.00014 0.00059 0.00077
O7 0.00194 0.00467 -0.00368
O8 0.00020 0.00347 0.00109
O9 0.00270 0.00156 0.00422
O10 0.00109 0.00538 -0.00089
O11 0.00183 0.00136 0.00536
O12 0.00333 -0.00599 -0.00247
O13 -0.00901 -0.01422 0.02879
O14 -0.00262 0.00227 0.00129
O15 0.00021 0.00188 -0.00201
O16 0.04605 0.04713 -0.04082
O17 0.00190 -0.00046 -0.00444
O18 0.00091 0.00225 0.01146
O19 0.00162 -0.00127 -0.00024
O20 -0.00275 0.00142 0.00122
O21 -0.00244 0.00092 -0.00190
O22 0.01255 -0.01074 -0.00938
O23 -0.00061 0.00107 -0.00088
O24 -0.00080 0.00465 0.00132
O25 0.00434 0.00074 0.00778
O26 0.00551 -0.00016 -0.01431
O27 0.00390 -0.00277 -0.00110
O28 -0.00031 -0.00008 0.00092
S1 -0.00335 -0.00098 0.00029
S2 -0.00018 -0.00059 0.00524
S3 0.17254 0.03451 -0.17433
S4 -0.00108 -0.00750 -0.00437
S5 -0.00151 -0.00060 0.00572
S6 -0.00939 0.00653 -0.00230
S7 -0.00322 0.00380 -0.00105
Ti1 -0.01943 -0.00893 0.00187
Ti2 0.00267 0.00151 0.01898
Sn1 -0.00231 -0.00097 0.00941
Sn2 0.00098 -0.00136 -0.00291
Sn3 -0.00775 0.00958 0.00541

O2 moved by -0.01500 -0.00002 -0.00001
O1 -0.00414 0.00317 0.00060
O2 0.20943 0.06002 -0.21730
O3 -0.00368 -0.01651 -0.00133
O4 -0.00343 -0.00709 0.00209
O5 0.00020 0.00156 0.03515
O6 0.00117 0.00357 0.00270
O7 0.00041 0.00200 0.00119
O8 -0.00028 0.00997 0.00137
O9 0.00079 0.00073 -0.00039
O10 0.00037 0.00506 -0.00464
O11 -0.00208 -0.00109 -0.00465
O12 0.00365 -0.00683 0.00020
O13 0.00585 0.01623 -0.02910
O14 -0.00992 0.01030 -0.01246
O15 -0.00128 0.00041 0.00132
O16 -0.04992 -0.04902 0.04203
O17 -0.00058 0.00208 0.00339
O18 -0.00274 0.00156 0.01395
O19 -0.00218 0.00115 0.00567
O20 -0.00095 0.00126 -0.00229
O21 0.00141 -0.00112 0.00277
O22 -0.01076 0.00895 0.00919
O23 0.00023 0.00084 0.00869
O24 -0.00019 -0.00340 -0.00169
O25 -0.00353 0.00098 -0.00752
O26 -0.00345 0.00080 0.01387
O27 0.00339 -0.00203 0.00040
O28 -0.00104 -0.00053 0.00385
S1 0.01309 0.00515 -0.00688
S2 0.00335 -0.00254 -0.00277
S3 -0.16378 -0.04186 0.17829
S4 -0.00116 -0.00147 0.00578
S5 -0.00500 0.00271 -0.00631
S6 0.00729 -0.00894 -0.00493
S7 -0.00245 0.00355 -0.00478
Ti1 0.02050 0.00562 -0.00282
Ti2 -0.00295 -0.00213 -0.02113
Sn1 0.00258 -0.00028 -0.00697
Sn2 0.00115 -0.00050 0.00570
Sn3 0.00060 -0.00233 -0.00027

O2 moved by -0.00124 0.01495 -0.00001
O1 -0.00435 0.00409 -0.00076
O2 -0.04201 -0.14257 0.11060
O3 -0.00127 -0.01189 -0.00181
O4 0.00508 0.00130 -0.00779
O5 -0.01808 -0.01183 0.03929
O6 0.00167 0.00457 0.00172
O7 0.00206 0.00422 -0.00360
O8 0.00057 0.00648 0.00153
O9 0.00113 0.00364 0.00236
O10 0.00182 0.00946 -0.00340
O11 0.00455 0.00235 0.00782
O12 0.00363 -0.00770 -0.00286
O13 -0.00253 0.00105 -0.03717
O14 -0.01516 0.01227 -0.01580
O15 0.00054 0.00721 -0.00520
O16 0.04245 0.01437 -0.03033
O17 0.00103 0.00141 -0.00216
O18 -0.00172 0.00169 0.00726
O19 0.00104 -0.00158 0.00521
O20 -0.00226 0.00404 -0.00018
O21 -0.00205 0.00050 -0.00234
O22 0.00014 -0.00257 0.00408
O23 -0.00178 0.00011 -0.00260
O24 -0.00288 0.00880 0.00205
O25 0.00027 0.00896 0.00353
O26 0.00338 -0.00041 -0.00834
O27 0.00365 -0.00220 -0.00019
O28 -0.00082 -0.00033 0.00245
S1 0.00587 -0.00563 0.00140
S2 0.00200 -0.00885 0.00499
S3 0.02974 0.12313 -0.08483
S4 -0.00113 -0.01585 -0.00186
S5 -0.00274 0.00198 0.00799
S6 -0.00532 -0.00010 -0.00529
S7 -0.00269 0.00354 -0.00277
Ti1 0.00137 -0.02041 0.00524
Ti2 -0.00255 0.01346 0.00803
Sn1 -0.00140 0.00145 0.00665
Sn2 -0.00014 -0.00715 -0.00263
Sn3 -0.00113 -0.00098 -0.00034

O2 moved by 0.00124 -0.01495 0.00001
O1 -0.00064 -0.00186 0.00033
O2 0.03941 0.14128 -0.10888
O3 -0.00290 -0.01817 -0.00126
O4 -0.00141 -0.00448 0.00130
O5 0.02563 0.00126 -0.04686
O6 -0.00064 -0.00043 0.00174
O7 0.00029 0.00246 0.00109
O8 -0.00067 0.00694 0.00093
O9 0.00237 -0.00135 0.00148
O10 -0.00036 0.00098 -0.00211
O11 -0.00491 -0.00213 -0.00722
O12 0.00335 -0.00513 0.00058
O13 -0.00026 0.00098 0.03782
O14 0.00245 0.00034 0.00457
O15 -0.00161 -0.00492 0.00450
O16 -0.04611 -0.01469 0.03074
O17 0.00030 0.00021 0.00109
O18 -0.00015 0.00213 0.01810
O19 -0.00162 0.00146 0.00021
O20 -0.00145 -0.00135 -0.00087
O21 0.00101 -0.00069 0.00321
O22 0.00161 0.00083 -0.00416
O23 0.00140 0.00180 0.01039
O24 0.00189 -0.00750 -0.00240
O25 0.00067 -0.00734 -0.00314
O26 -0.00142 0.00104 0.00787
O27 0.00365 -0.00260 -0.00052
O28 -0.00053 -0.00027 0.00231
S1 0.00399 0.00971 -0.00797
S2 0.00116 0.00574 -0.00249
S3 -0.01971 -0.12654 0.07925
S4 -0.00108 0.00684 0.00321
S5 -0.00376 0.00012 -0.00856
S6 0.00325 -0.00229 -0.00192
S7 -0.00299 0.00381 -0.00305
Ti1 -0.00054 0.01703 -0.00610
Ti2 0.00244 -0.01405 -0.00998
Sn1 0.00168 -0.00269 -0.00417
Sn2 0.00227 0.00528 0.00540
Sn3 -0.00608 0.00829 0.00552

O2 moved by -0.00152 -0.00378 0.01443
O1 -0.00657 0.00556 0.00434
O2 0.25477 0.17353 -0.70055
O3 -0.00492 -0.02641 -0.00050
O4 -0.01073 -0.01788 0.00683
O5 -0.03686 0.01342 0.04860
O6 0.00236 0.00579 0.00585
O7 -0.00256 -0.00296 0.01019
O8 0.00451 0.01957 0.00087
O9 -0.00179 -0.00041 -0.00866
O10 0.00130 0.00757 -0.00904
O11 0.01173 0.01865 0.01005
O12 0.00413 -0.00762 0.00557
O13 0.01728 -0.05128 0.07204
O14 0.01549 -0.01380 0.00918
O15 -0.00343 -0.00818 0.00952
O16 -0.05380 -0.03779 0.01970
O17 -0.00467 0.00552 0.01686
O18 -0.00159 -0.00020 0.02565
O19 -0.00088 0.00288 0.01177
O20 0.00297 0.00101 -0.00918
O21 0.00747 -0.00492 0.01304
O22 -0.01870 0.01851 0.00946
O23 0.00318 -0.00011 0.02348
O24 0.00391 -0.01379 -0.00726
O25 -0.00836 -0.01187 -0.02441
O26 -0.01354 0.00481 0.05953
O27 0.00243 -0.00076 0.00282
O28 -0.00195 -0.00116 0.00871
S1 0.00665 0.02713 -0.01760
S2 0.00951 0.00050 -0.02115
S3 -0.17911 -0.11865 0.48463
S4 -0.00407 0.00347 0.02390
S5 -0.00831 0.00845 -0.03261
S6 -0.00419 -0.02605 -0.01288
S7 -0.00105 0.00293 -0.01130
Ti1 -0.00561 0.04931 0.00615
Ti2 0.00537 -0.01234 -0.00850
Sn1 0.01128 -0.00098 -0.04026
Sn2 0.00421 0.00242 0.02398
Sn3 0.00410 -0.01386 -0.00884

O2 moved by 0.00152 0.00378 -0.01443
O1 0.00163 -0.00337 -0.00482
O2 -0.22959 -0.15793 0.65253
O3 0.00083 -0.00347 -0.00254
O4 0.01473 0.01510 -0.01345
O5 0.04370 -0.02343 -0.05598
O6 -0.00138 -0.00172 -0.00246
O7 0.00494 0.00970 -0.01284
O8 -0.00466 -0.00633 0.00164
O9 0.00533 0.00268 0.01260
O10 0.00010 0.00280 0.00349
O11 -0.01210 -0.01865 -0.00925
O12 0.00283 -0.00517 -0.00792
O13 -0.01960 0.05158 -0.06947
O14 -0.02866 0.02682 -0.02040
O15 0.00240 0.01052 -0.01035
O16 0.05117 0.03792 -0.02006
O17 0.00606 -0.00400 -0.01816
O18 -0.00021 0.00410 -0.00033
O19 0.00038 -0.00312 -0.00628
O20 -0.00669 0.00162 0.00821
O21 -0.00861 0.00481 -0.01234
O22 0.02083 -0.02062 -0.00957
O23 -0.00358 0.00201 -0.01599
O24 -0.00490 0.01508 0.00690
O25 0.00911 0.01384 0.02462
O26 0.01568 -0.00428 -0.06150
O27 0.00486 -0.00405 -0.00354
O28 0.00061 0.00057 -0.00402
S1 0.00304 -0.02333 0.01095
S2 -0.00641 -0.00358 0.02394
S3 0.16027 0.09839 -0.43439
S4 0.00185 -0.01237 -0.02270
S5 0.00189 -0.00644 0.03242
S6 0.00205 0.02393 0.00552
S7 -0.00464 0.00442 0.00556
Ti1 0.00613 -0.05272 -0.00638
Ti2 -0.00476 0.01211 0.00038
Sn1 -0.01127 -0.00022 0.04329
Sn2 -0.00211 -0.00432 -0.02152
Sn3 -0.01124 0.02115 0.01420

O3 moved by 0.01500 0.00002 0.00001
O1 -0.00252 0.00116 0.00008
O2 -0.00002 0.00116 -0.00149
O3 -0.15604 -0.23151 -0.01114
O4 0.03898 0.06931 -0.01610
O5 0.00400 -0.00507 -0.00424
O6 0.00055 0.00214 0.00209
O7 0.00008 0.00284 0.00088
O8 0.00257 0.00852 -0.00031
O9 0.00363 -0.00218 -0.00443
O10 0.00010 0.00485 -0.00260
O11 0.00221 0.00375 0.00008
O12 0.00340 -0.00706 -0.00063
O13 -0.00213 0.00186 -0.00021
O14 -0.00492 -0.04036 0.00494
O15 -0.00080 0.00044 0.00067
O16 -0.00010 0.00115 -0.00031
O17 0.00036 0.00126 0.00055
O18 -0.01432 0.01875 0.01934
O19 -0.00068 0.00189 0.00119
O20 -0.00298 0.00118 0.00035
O21 0.00016 -0.00046 0.00128
O22 -0.00066 0.00087 -0.00005
O23 0.00031 0.00106 0.00605
O24 -0.00083 -0.00051 -0.00071
O25 0.00352 0.00557 0.00835
O26 0.00122 0.00210 0.00115
O27 0.00459 -0.00278 -0.00091
O28 -0.00063 -0.00046 0.00155
S1 0.15228 0.18396 0.00612
S2 0.00183 -0.00129 -0.00048
S3 0.00390 -0.00427 -0.00034
S4 0.00389 -0.00416 0.00172
S5 -0.00321 0.00320 -0.00294
S6 -0.00027 -0.00498 -0.00253
S7 -0.00344 0.00480 -0.00170
Ti1 -0.00144 -0.00328 -0.00444
Ti2 -0.02324 -0.01369 0.00041
Sn1 -0.00243 -0.00524 -0.00357
Sn2 -0.00337 0.00181 -0.00017
Sn3 -0.00356 0.00372 0.00247

O3 moved by -0.01500 -0.00002 -0.00001
O1 -0.00249 0.00110 -0.00049
O2 -0.00323 -0.00074 0.00368
O3 0.14928 0.20263 0.00731
O4 -0.03628 -0.07426 0.01038
O5 0.00377 -0.00554 -0.00369
O6 0.00049 0.00203 0.00138
O7 0.00224 0.00382 -0.00334
O8 -0.00268 0.00498 0.00277
O9 -0.00015 0.00448 0.00836
O10 0.00135 0.00559 -0.00294
O11 -0.00254 -0.00347 0.00062
O12 0.00358 -0.00580 -0.00164
O13 -0.00086 -0.00003 0.00020
O14 -0.00803 0.05328 -0.01589
O15 -0.00027 0.00186 -0.00137
O16 -0.00255 -0.00132 0.00029
O17 0.00096 0.00038 -0.00159
O18 0.01288 -0.01453 0.00623
O19 0.00011 -0.00196 0.00420
O20 -0.00073 0.00151 -0.00139
O21 -0.00115 0.00024 -0.00037
O22 0.00236 -0.00256 0.00000
O23 -0.00068 0.00084 0.00181
O24 -0.00016 0.00179 0.00035
O25 -0.00263 -0.00376 -0.00796
O26 0.00071 -0.00145 -0.00158
O27 0.00271 -0.00200 0.00019
O28 -0.00071 -0.00013 0.00318
S1 -0.13901 -0.17991 -0.01295
S2 0.00137 -0.00185 0.00294
S3 0.00564 -0.00099 -0.00405
S4 -0.00611 -0.00480 -0.00032
S5 -0.00332 -0.00102 0.00228
S6 -0.00179 0.00248 -0.00464
S7 -0.00225 0.00256 -0.00411
Ti1 0.00222 0.00000 0.00359
Ti2 0.02354 0.01298 -0.00290
Sn1 0.00263 0.00381 0.00589
Sn2 0.00537 -0.00373 0.00285
Sn3 -0.00361 0.00352 0.00271

O3 moved by -0.00124 0.01495 -0.00001
O1 -0.00298 0.00179 0.00053
O2 -0.00028 0.00337 -0.00951
O3 -0.19156 -0.90664 -0.04332
O4 0.01614 0.01500 -0.00086
O5 0.00497 -0.00603 -0.00641
O6 0.00092 0.00312 0.00297
O7 -0.00126 0.00128 0.00339
O8 0.00307 0.02273 -0.00073
O9 0.00083 0.00038 0.01502
O10 0.00045 0.00198 0.00077
O11 0.00300 0.01199 0.00175
O12 0.00346 -0.01008 -0.00057
O13 -0.00354 0.00384 -0.00191
O14 -0.02376 0.06798 -0.01366
O15 -0.00110 0.00068 0.00163
O16 0.00181 0.00333 -0.00159
O17 -0.00037 0.00285 0.00314
O18 0.01827 0.04256 0.04323
O19 -0.00099 0.00682 -0.00045
O20 -0.00176 0.00042 0.00173
O21 0.00313 -0.00189 0.00380
O22 -0.00543 0.01012 0.00203
O23 0.00133 0.00093 0.00844
O24 -0.00036 0.00307 0.00276
O25 0.00489 0.00951 0.01270
O26 0.00070 0.00396 0.00300
O27 0.00583 -0.00003 -0.00269
O28 0.00042 0.00046 -0.00089
S1 0.17305 0.79242 0.01786
S2 0.00298 -0.00317 -0.00367
S3 0.00117 -0.00717 0.00849
S4 -0.00379 -0.00210 -0.01067
S5 -0.00561 0.00847 -0.00677
S6 -0.00378 -0.02489 -0.00586
S7 -0.00550 0.00253 0.00302
Ti1 -0.00149 -0.00906 -0.00720
Ti2 0.01918 -0.03079 0.00155
Sn1 -0.00348 -0.01549 -0.01565
Sn2 -0.00429 -0.00887 -0.00834
Sn3 -0.00428 0.00462 0.00292

O3 moved by 0.00124 -0.01495 0.00001
O1 -0.00203 0.00046 -0.00095
O2 -0.00295 -0.00298 0.01181
O3 0.21456 0.96373 0.04388
O4 -0.01249 -0.01793 -0.00568
O5 0.00279 -0.00456 -0.00149
O6 0.00011 0.00103 0.00049
O7 0.00364 0.00541 -0.00592
O8 -0.00326 -0.00924 0.00319
O9 0.00265 0.00181 -0.01121
O10 0.00101 0.00848 -0.00635
O11 -0.00328 -0.01181 -0.00104
O12 0.00352 -0.00272 -0.00169
O13 0.00056 -0.00203 0.00192
O14 0.01176 -0.05791 0.00322
O15 0.00004 0.00160 -0.00234
O16 -0.00448 -0.00352 0.00159
O17 0.00170 -0.00124 -0.00422
O18 -0.02064 -0.03947 -0.01864
O19 0.00042 -0.00696 0.00588
O20 -0.00192 0.00225 -0.00284
O21 -0.00419 0.00171 -0.00292
O22 0.00718 -0.01190 -0.00209
O23 -0.00172 0.00097 -0.00062
O24 -0.00060 -0.00186 -0.00317
O25 -0.00404 -0.00772 -0.01235
O26 0.00120 -0.00333 -0.00342
O27 0.00150 -0.00474 0.00196
O28 -0.00176 -0.00107 0.00568
S1 -0.18994 -0.87272 -0.02781
S2 0.00020 0.00007 0.00618
S3 0.00841 0.00193 -0.01300
S4 0.00152 -0.00685 0.01225
S5 -0.00088 -0.00643 0.00616
S6 0.00172 0.02271 -0.00132
S7 -0.00020 0.00483 -0.00888
Ti1 0.00228 0.00585 0.00639
Ti2 -0.01958 0.03024 -0.00406
Sn1 0.00376 0.01431 0.01818
Sn2 0.00629 0.00703 0.01097
Sn3 -0.00288 0.00261 0.00226

O3 moved by -0.00152 -0.00378 0.01443
O1 -0.00246 0.00106 0.00055
O2 -0.00234 -0.00099 0.00503
O3 0.05904 0.20456 -0.10263
O4 -0.02660 -0.03980 -0.01479
O5 0.00317 -0.00459 -0.00208
O6 0.00068 0.00191 0.00261
O7 -0.00106 0.00353 0.00125
O8 0.00033 0.00345 -0.00149
O9 -0.00267 0.00527 0.01210
O10 0.00079 0.00356 0.00020
O11 -0.00313 -0.00481 -0.00217
O12 0.00313 -0.00527 0.00074
O13 -0.00096 0.00038 0.00151
O14 0.00997 -0.04016 -0.01721
O15 -0.00089 0.00020 0.00129
O16 -0.00201 -0.00072 0.00114
O17 0.00045 0.00115 0.00037
O18 0.01632 0.06423 0.03724
O19 -0.00092 0.00234 -0.00220
O20 -0.00189 0.00291 0.00043
O21 0.00020 0.00070 0.00127
O22 0.00425 -0.00579 -0.00252
O23 0.00039 0.00183 0.00817
O24 -0.00076 0.00237 0.00183
O25 0.00087 0.00117 0.00166
O26 0.00651 0.00035 -0.01356
O27 0.00253 -0.00482 0.00133
O28 -0.00090 -0.00108 0.00499
S1 -0.05093 -0.20756 0.08979
S2 0.00155 -0.00098 -0.00184
S3 0.00591 -0.00142 -0.00780
S4 -0.00229 -0.00461 -0.00626
S5 -0.00224 -0.00056 -0.00567
S6 0.00081 0.00474 0.00652
S7 -0.00188 0.00595 -0.00607
Ti1 0.00028 -0.00214 -0.00474
Ti2 -0.00752 0.01988 0.00669
Sn1 -0.00695 -0.01107 0.00009
Sn2 0.00454 0.00014 0.00608
Sn3 -0.00336 0.00472 -0.00187

O3 moved by 0.00152 0.00378 -0.01443
O1 -0.00256 0.00120 -0.00096
O2 -0.00089 0.00141 -0.00285
O3 -0.06330 -0.23522 0.10307
O4 0.02956 0.03617 0.00808
O5 0.00461 -0.00602 -0.00585
O6 0.00036 0.00225 0.00086
O7 0.00339 0.00313 -0.00371
O8 -0.00042 0.01001 0.00395
O9 0.00600 -0.00287 -0.00801
O10 0.00066 0.00687 -0.00574
O11 0.00284 0.00510 0.00287
O12 0.00385 -0.00759 -0.00300
O13 -0.00203 0.00145 -0.00152
O14 -0.02219 0.05200 0.00590
O15 -0.00018 0.00209 -0.00199
O16 -0.00063 0.00056 -0.00116
O17 0.00087 0.00049 -0.00141
O18 -0.01819 -0.06060 -0.01185
O19 0.00035 -0.00244 0.00762
O20 -0.00182 -0.00021 -0.00144
O21 -0.00121 -0.00091 -0.00036
O22 -0.00255 0.00410 0.00247
O23 -0.00077 0.00006 -0.00033
O24 -0.00023 -0.00109 -0.00218
O25 0.00001 0.00064 -0.00129
O26 -0.00462 0.00031 0.01318
O27 0.00477 0.00008 -0.00205
O28 -0.00045 0.00049 -0.00024
S1 0.06144 0.21369 -0.09947
S2 0.00164 -0.00216 0.00430
S3 0.00363 -0.00383 0.00342
S4 0.00006 -0.00437 0.00766
S5 -0.00428 0.00273 0.00501
S6 -0.00286 -0.00720 -0.01373
S7 -0.00379 0.00138 0.00025
Ti1 0.00050 -0.00114 0.00389
Ti2 0.00755 -0.02064 -0.00924
Sn1 0.00713 0.00963 0.00222
Sn2 -0.00248 -0.00203 -0.00347
Sn3 -0.00381 0.00253 0.00705

O4 moved by 0.01500 0.00002 0.00001
O1 -0.00265 0.00112 -0.00033
O2 0.00367 0.00384 -0.01046
O3 0.03597 0.00303 -0.02252
O4 -0.57435 -0.13730 0.20280
O5 0.00517 -0.00635 -0.00617
O6 0.00052 0.00230 0.00173
O7 0.00330 0.00223 -0.00381
O8 0.00363 0.01158 0.00275
O9 0.00081 0.00074 0.00300
O10 0.00047 0.00491 -0.00281
O11 0.01883 0.01256 0.00396
O12 0.00474 -0.00695 -0.00338
O13 -0.00269 0.00230 -0.00193
O14 0.15066 -0.03791 -0.00770
O15 -0.00052 0.00137 -0.00074
O16 0.00168 0.00225 -0.00195
O17 0.00025 0.00085 0.00032
O18 0.00899 -0.00695 -0.01769
O19 0.00056 -0.00153 0.00586
O20 -0.00196 0.00153 0.00022
O21 -0.00045 -0.00146 0.00085
O22 0.00129 -0.00185 0.00077
O23 -0.00038 0.00050 0.00125
O24 -0.00057 0.00117 -0.00002
O25 0.00102 0.00293 0.00213
O26 -0.00313 0.01540 0.02522
O27 0.00419 -0.00141 -0.00095
O28 -0.00069 0.00004 0.00149
S1 0.38081 0.11302 -0.17510
S2 0.00212 -0.00171 0.00137
S3 0.00113 -0.00409 0.00696
S4 -0.00057 -0.00476 -0.00133
S5 -0.00606 0.00259 0.00374
S6 -0.00990 -0.00352 -0.01171
S7 -0.00362 0.00233 -0.00158
Ti1 0.00044 -0.00416 0.00115
Ti2 -0.02995 0.01750 0.00227
Sn1 0.01422 0.01395 -0.00020
Sn2 -0.00302 -0.00357 -0.00189
Sn3 -0.00397 0.00354 0.00443

O4 moved by -0.01500 -0.00002 -0.00001
O1 -0.00235 0.00113 -0.00010
O2 -0.00693 -0.00352 0.01297
O3 -0.03943 -0.03195 0.01884
O4 0.53510 0.12578 -0.18544
O5 0.00257 -0.00424 -0.00172
O6 0.00051 0.00185 0.00171
O7 -0.00096 0.00446 0.00131
O8 -0.00379 0.00179 -0.00026
O9 0.00264 0.00144 0.00072
O10 0.00097 0.00554 -0.00279
O11 -0.01936 -0.01242 -0.00332
O12 0.00223 -0.00586 0.00113
O13 -0.00027 -0.00051 0.00197
O14 -0.15977 0.04932 -0.00347
O15 -0.00053 0.00092 0.00001
O16 -0.00438 -0.00246 0.00196
O17 0.00110 0.00076 -0.00143
O18 -0.01118 0.01089 0.04293
O19 -0.00113 0.00138 -0.00040
O20 -0.00177 0.00114 -0.00128
O21 -0.00059 0.00128 0.00001
O22 0.00055 0.00027 -0.00080
O23 -0.00002 0.00140 0.00655
O24 -0.00041 0.00004 -0.00039
O25 -0.00017 -0.00120 -0.00186
O26 0.00544 -0.01484 -0.02622
O27 0.00311 -0.00340 0.00025
O28 -0.00066 -0.00065 0.00329
S1 -0.33072 -0.09829 0.14557
S2 0.00105 -0.00141 0.00118
S3 0.00853 -0.00113 -0.01155
S4 -0.00157 -0.00418 0.00290
S5 -0.00041 -0.00052 -0.00433
S6 0.00801 0.00121 0.00448
S7 -0.00207 0.00505 -0.00426
Ti1 0.00034 0.00098 -0.00194
Ti2 0.02853 -0.02022 -0.00434
Sn1 -0.01412 -0.01531 0.00272
Sn2 0.00510 0.00178 0.00461
Sn3 -0.00318 0.00369 0.00078

O4 moved by -0.00124 0.01495 -0.00001
O1 -0.00289 0.00149 0.00034
O2 0.00339 0.00321 -0.01341
O3 0.06703 0.00644 -0.02595
O4 -0.08095 -0.20733 0.00160
O5 0.00536 -0.00688 -0.00679
O6 0.00084 0.00292 0.00266
O7 0.00215 0.00184 -0.00146
O8 0.00339 0.01829 0.00274
O9 0.00418 0.00617 0.00959
O10 0.00063 0.00350 -0.00006
O11 0.00989 0.01646 0.00362
O12 0.00372 -0.00812 -0.00168
O13 -0.00327 0.00313 -0.00224
O14 -0.01563 -0.02216 0.00095
O15 -0.00085 0.00111 0.00050
O16 0.00195 0.00301 -0.00246
O17 -0.00023 0.00183 0.00247
O18 -0.00200 -0.02419 0.00848
O19 -0.00020 0.00082 0.00728
O20 -0.00135 0.00126 0.00076
O21 0.00069 -0.00181 0.00199
O22 -0.00930 0.01896 0.00446
O23 0.00024 0.00095 0.00416
O24 -0.00091 0.00401 0.00310
O25 0.00291 0.00581 0.00562
O26 0.00252 0.00970 0.02382
O27 0.00373 -0.00064 -0.00144
O28 -0.00054 0.00044 0.00030
S1 -0.00566 0.13872 -0.00407
S2 0.00279 -0.00266 -0.00203
S3 0.00108 -0.00479 0.00972
S4 -0.00425 -0.00408 -0.01080
S5 -0.00543 0.00398 -0.00053
S6 -0.00071 -0.01909 -0.01913
S7 -0.00314 0.00120 0.00072
Ti1 0.00031 -0.00771 -0.00152
Ti2 0.01967 0.05620 0.00675
Sn1 0.00813 0.00694 -0.00755
Sn2 -0.00300 -0.01342 -0.00324
Sn3 -0.00432 0.00448 0.00270

O4 moved by 0.00124 -0.01495 0.00001
O1 -0.00211 0.00076 -0.00076
O2 -0.00674 -0.00285 0.01592
O3 -0.06985 -0.03542 0.02250
O4 0.08931 0.20780 -0.00870
O5 0.00238 -0.00369 -0.00108
O6 0.00018 0.00123 0.00080
O7 0.00015 0.00487 -0.00097
O8 -0.00351 -0.00513 -0.00034
O9 -0.00065 -0.00380 -0.00568
O10 0.00081 0.00694 -0.00551
O11 -0.01036 -0.01658 -0.00299
O12 0.00323 -0.00470 -0.00053
O13 0.00030 -0.00134 0.00228
O14 0.00136 0.03589 -0.01206
O15 -0.00021 0.00118 -0.00121
O16 -0.00465 -0.00323 0.00250
O17 0.00156 -0.00021 -0.00356
O18 -0.00037 0.02826 0.01757
O19 -0.00037 -0.00089 -0.00200
O20 -0.00235 0.00140 -0.00182
O21 -0.00172 0.00165 -0.00112
O22 0.01140 -0.02149 -0.00466
O23 -0.00062 0.00096 0.00372
O24 -0.00007 -0.00277 -0.00347
O25 -0.00206 -0.00410 -0.00533
O26 -0.00070 -0.00918 -0.02503
O27 0.00357 -0.00419 0.00075
O28 -0.00081 -0.00105 0.00448
S1 0.01477 -0.13541 -0.00167
S2 0.00038 -0.00046 0.00454
S3 0.00853 -0.00045 -0.01434
S4 0.00204 -0.00484 0.01228
S5 -0.00102 -0.00191 -0.00019
S6 -0.00155 0.01703 0.01236
S7 -0.00254 0.00621 -0.00656
Ti1 0.00046 0.00452 0.00065
Ti2 -0.02235 -0.06080 -0.00926
Sn1 -0.00818 -0.00866 0.01003
Sn2 0.00517 0.01170 0.00595
Sn3 -0.00284 0.00276 0.00247

O4 moved by -0.00152 -0.00378 0.01443
O1 -0.00273 0.00159 0.00059
O2 -0.00874 -0.00588 0.01467
O3 -0.03637 -0.02088 -0.00514
O4 0.26898 0.08552 -0.23539
O5 0.00249 -0.00412 -0.00054
O6 0.00087 0.00247 0.00265
O7 -0.00130 0.00435 0.00335
O8 -0.00140 0.00114 -0.00152
O9 0.00257 0.00474 0.00269
O10 0.00113 0.00550 -0.00110
O11 -0.00768 -0.00918 -0.00289
O12 0.00226 -0.00661 0.00240
O13 0.00029 -0.00117 0.00293
O14 -0.01760 0.01733 -0.02742
O15 -0.00090 0.00036 0.00139
O16 -0.00515 -0.00358 0.00302
O17 0.00032 0.00180 0.00080
O18 -0.04658 0.01571 0.05691
O19 -0.00075 0.00317 -0.00446
O20 -0.00145 0.00206 -0.00114
O21 0.00086 0.00077 0.00209
O22 0.00837 -0.01212 -0.00672
O23 0.00066 0.00164 0.00966
O24 -0.00065 0.00129 0.00076
O25 -0.00036 -0.00136 -0.00175
O26 0.01226 0.01339 -0.01420
O27 0.00405 -0.00362 0.00032
O28 -0.00043 -0.00098 0.00389
S1 -0.17544 -0.08426 0.19405
S2 0.00183 -0.00203 -0.00223
S3 0.00818 0.00062 -0.01589
S4 -0.00263 -0.00651 -0.00085
S5 -0.00158 0.00070 -0.00948
S6 -0.00224 0.00605 0.01317
S7 -0.00325 0.00626 -0.00470
Ti1 0.00060 0.00129 -0.00490
Ti2 0.01076 0.00210 0.02485
Sn1 -0.01097 -0.02226 -0.00433
Sn2 0.00487 0.00098 0.00633
Sn3 -0.00315 0.00376 -0.00187

O4 moved by 0.00152 0.00378 -0.01443
O1 -0.00228 0.00066 -0.00101
O2 0.00539 0.00616 -0.01229
O3 0.03293 -0.00853 0.00244
O4 -0.28302 -0.09210 0.23538
O5 0.00528 -0.00648 -0.00738
O6 0.00016 0.00169 0.00081
O7 0.00369 0.00231 -0.00590
O8 0.00132 0.01225 0.00399
O9 0.00091 -0.00243 0.00110
O10 0.00033 0.00496 -0.00446
O11 0.00739 0.00944 0.00366
O12 0.00473 -0.00619 -0.00468
O13 -0.00327 0.00298 -0.00293
O14 0.00372 -0.00439 0.01634
O15 -0.00016 0.00193 -0.00210
O16 0.00247 0.00338 -0.00302
O17 0.00100 -0.00019 -0.00185
O18 0.04671 -0.01250 -0.03384
O19 0.00019 -0.00332 0.00992
O20 -0.00224 0.00063 0.00007
O21 -0.00189 -0.00098 -0.00120
O22 -0.00658 0.01035 0.00659
O23 -0.00105 0.00026 -0.00187
O24 -0.00034 -0.00003 -0.00114
O25 0.00120 0.00310 0.00202
O26 -0.01042 -0.01266 0.01394
O27 0.00323 -0.00118 -0.00101
O28 -0.00093 0.00037 0.00090
S1 0.20118 0.09115 -0.20536
S2 0.00136 -0.00109 0.00472
S3 0.00136 -0.00586 0.01145
S4 0.00041 -0.00250 0.00231
S5 -0.00495 0.00139 0.00892
S6 0.00010 -0.00841 -0.02040
S7 -0.00242 0.00109 -0.00116
Ti1 0.00020 -0.00451 0.00412
Ti2 -0.01038 -0.00256 -0.02734
Sn1 0.01144 0.02121 0.00680
Sn2 -0.00275 -0.00285 -0.00355
Sn3 -0.00402 0.00347 0.00704

O5 moved by 0.01500 0.00002 0.00001
O1 0.00505 -0.00845 -0.00034
O2 0.00204 -0.02155 -0.04631
O3 -0.00197 -0.01394 -0.00198
O4 0.00313 -0.00001 -0.00411
O5 -0.19707 0.21972 0.12877
O6 -0.00188 -0.00189 0.00210
O7 0.00126 0.00374 -0.00204
O8 -0.00060 0.00503 0.00069
O9 0.00285 -0.00052 0.00426
O10 0.00235 -0.00319 0.00155
O11 -0.00187 -0.00187 -0.00116
O12 0.00314 -0.00445 -0.00088
O13 0.04116 -0.07252 -0.00219
O14 -0.00826 0.00821 -0.00653
O15 -0.00062 -0.00607 0.00442
O16 -0.00537 0.03800 0.01406
O17 0.00233 -0.00160 -0.00317
O18 -0.00079 0.00214 0.01114
O19 -0.00036 -0.00023 0.00046
O20 -0.00300 -0.00036 0.00077
O21 -0.00151 0.00032 0.00019
O22 0.00302 -0.00279 -0.00156
O23 0.00060 0.00288 0.00465
O24 0.00148 -0.00518 -0.00084
O25 0.00087 -0.00223 -0.00262
O26 0.00245 -0.00034 -0.00651
O27 0.00353 -0.00277 -0.00203
O28 -0.00006 0.00036 0.00037
S1 0.00459 -0.00059 -0.00131
S2 -0.00479 0.00788 -0.00028
S3 0.17653 -0.17260 -0.10859
S4 0.00226 0.00464 -0.00436
S5 -0.00147 -0.00134 -0.00078
S6 -0.00054 0.00218 -0.00054
S7 -0.00295 0.00325 -0.00047
Ti1 -0.02130 0.01349 0.00250
Ti2 -0.00073 -0.00155 0.01661
Sn1 -0.00112 0.00054 0.00649
Sn2 0.00145 0.00132 0.00106
Sn3 -0.00385 0.01234 -0.00151

O5 moved by -0.01500 -0.00002 -0.00001
O1 -0.01008 0.01077 -0.00006
O2 -0.00550 0.02171 0.04781
O3 -0.00220 -0.01614 -0.00108
O4 0.00054 -0.00320 -0.00233
O5 0.20517 -0.22337 -0.13314
O6 0.00298 0.00617 0.00141
O7 0.00109 0.00293 -0.00045
O8 0.00051 0.00841 0.00179
O9 0.00062 0.00284 -0.00046
O10 -0.00098 0.01384 -0.00717
O11 0.00157 0.00213 0.00189
O12 0.00384 -0.00839 -0.00140
O13 -0.04347 0.07250 0.00242
O14 -0.00433 0.00436 -0.00456
O15 -0.00042 0.00844 -0.00519
O16 0.00302 -0.03762 -0.01395
O17 -0.00103 0.00327 0.00217
O18 -0.00107 0.00167 0.01427
O19 -0.00022 0.00011 0.00501
O20 -0.00068 0.00307 -0.00186
O21 0.00049 -0.00053 0.00071
O22 -0.00133 0.00109 0.00155
O23 -0.00097 -0.00101 0.00313
O24 -0.00246 0.00654 0.00048
O25 -0.00001 0.00404 0.00290
O26 -0.00056 0.00096 0.00620
O27 0.00376 -0.00202 0.00135
O28 -0.00130 -0.00098 0.00443
S1 0.00525 0.00473 -0.00532
S2 0.00798 -0.01114 0.00272
S3 -0.16790 0.16171 0.10082
S4 -0.00452 -0.01380 0.00583
S5 -0.00505 0.00347 0.00020
S6 -0.00152 -0.00460 -0.00674
S7 -0.00272 0.00411 -0.00539
Ti1 0.02181 -0.01691 -0.00303
Ti2 0.00073 0.00096 -0.01934
Sn1 0.00140 -0.00179 -0.00409
Sn2 0.00068 -0.00323 0.00170
Sn3 -0.00316 -0.00511 0.00676

O5 moved by -0.00124 0.01495 -0.00001
O1 -0.01178 0.01548 0.00008
O2 -0.00873 -0.00478 0.02190
O3 -0.00187 -0.01587 -0.00092
O4 0.00068 -0.00343 -0.00247
O5 0.23104 -0.58508 -0.28126
O6 0.00521 0.01552 0.00570
O7 0.00245 0.00399 -0.00299
O8 0.00061 0.00868 0.00257
O9 -0.00104 0.00637 -0.00240
O10 -0.00069 0.02489 -0.01152
O11 0.00092 0.00117 0.00291
O12 0.00428 -0.01178 -0.00305
O13 -0.05303 0.05050 0.00744
O14 -0.00418 0.00388 -0.00471
O15 0.00151 0.01667 -0.01085
O16 0.00989 0.05249 0.02423
O17 -0.00131 0.00628 0.00431
O18 -0.00102 0.00154 0.01391
O19 -0.00006 -0.00014 0.00644
O20 -0.00096 0.00905 -0.00390
O21 -0.00080 -0.00054 -0.00125
O22 -0.00042 0.00047 0.00288
O23 -0.00104 0.00056 -0.00622
O24 -0.00489 0.02106 0.00268
O25 0.00450 0.00909 0.00756
O26 -0.00026 0.00045 0.00560
O27 0.00332 -0.00155 0.00233
O28 -0.00193 -0.00132 0.00653
S1 0.00519 0.00466 -0.00479
S2 0.00613 -0.02574 0.00201
S3 -0.17221 0.49360 0.22961
S4 -0.00352 -0.03525 0.00734
S5 -0.00487 0.00705 0.01185
S6 -0.00153 -0.00507 -0.01086
S7 -0.00166 0.00433 -0.00747
Ti1 -0.00310 -0.04150 0.01458
Ti2 -0.00055 0.00423 -0.01698
Sn1 0.00060 -0.00324 -0.00426
Sn2 -0.00031 -0.00939 -0.00055
Sn3 0.00541 -0.01732 -0.00604

O5 moved by 0.00124 -0.01495 0.00001
O1 0.00673 -0.01313 -0.00049
O2 0.00508 0.00588 -0.01881
O3 -0.00231 -0.01425 -0.00214
O4 0.00298 0.00020 -0.00395
O5 -0.24622 0.61999 0.30426
O6 -0.00420 -0.01123 -0.00215
O7 -0.00009 0.00269 0.00050
O8 -0.00069 0.00479 -0.00010
O9 0.00452 -0.00409 0.00619
O10 0.00200 -0.01430 0.00591
O11 -0.00119 -0.00085 -0.00218
O12 0.00271 -0.00105 0.00077
O13 0.05174 -0.04985 -0.00764
O14 -0.00840 0.00867 -0.00636
O15 -0.00258 -0.01434 0.01013
O16 -0.01307 -0.05453 -0.02555
O17 0.00259 -0.00462 -0.00529
O18 -0.00083 0.00226 0.01150
O19 -0.00052 0.00004 -0.00098
O20 -0.00273 -0.00633 0.00280
O21 -0.00021 0.00034 0.00215
O22 0.00206 -0.00213 -0.00290
O23 0.00069 0.00140 0.01404
O24 0.00394 -0.01986 -0.00305
O25 -0.00375 -0.00736 -0.00737
O26 0.00212 0.00020 -0.00585
O27 0.00397 -0.00324 -0.00301
O28 0.00057 0.00070 -0.00175
S1 0.00465 -0.00046 -0.00187
S2 -0.00288 0.02259 0.00043
S3 0.20405 -0.54256 -0.26423
S4 0.00125 0.02634 -0.00589
S5 -0.00167 -0.00498 -0.01239
S6 -0.00053 0.00259 0.00362
S7 -0.00402 0.00303 0.00163
Ti1 0.00404 0.03835 -0.01548
Ti2 0.00060 -0.00489 0.01405
Sn1 -0.00030 0.00196 0.00663
Sn2 0.00245 0.00755 0.00339
Sn3 -0.01258 0.02446 0.01138

O5 moved by -0.00152 -0.00378 0.01443
O1 -0.00974 0.01052 0.00041
O2 -0.03692 0.04214 0.05926
O3 -0.00241 -0.01735 -0.00040
O4 -0.00016 -0.00426 -0.00087
O5 0.09398 -0.15051 -0.20183
O6 0.00266 0.00712 0.00207
O7 0.00008 0.00155 0.00156
O8 0.00072 0.00970 0.00230
O9 0.00090 0.00187 -0.00103
O10 0.00194 0.00829 -0.00998
O11 0.00202 0.00319 0.00284
O12 0.00384 -0.00834 -0.00036
O13 0.02264 -0.01809 -0.01860
O14 -0.00337 0.00311 -0.00256
O15 -0.00055 0.00627 -0.00414
O16 0.00567 0.01737 -0.01778
O17 -0.00137 0.00336 0.00386
O18 -0.00092 0.00185 0.01714
O19 -0.00035 0.00006 0.00724
O20 0.00028 0.00064 -0.00248
O21 0.00150 -0.00161 0.00283
O22 -0.00321 0.00327 0.00345
O23 -0.00156 -0.00330 0.00530
O24 0.00052 0.00090 -0.00217
O25 -0.00125 0.00053 -0.00442
O26 -0.00162 0.00106 0.01097
O27 0.00303 -0.00152 0.00186
O28 -0.00185 -0.00087 0.00598
S1 0.00484 0.00775 -0.01034
S2 0.00804 -0.01011 0.00013
S3 -0.06851 0.10101 0.18159
S4 -0.00419 -0.00688 0.00734
S5 -0.00446 0.00602 -0.00656
S6 -0.00101 -0.00759 -0.01004
S7 -0.00163 0.00356 -0.00756
Ti1 -0.00583 -0.00203 0.01165
Ti2 0.00120 0.00030 -0.03188
Sn1 0.00191 -0.00085 -0.01056
Sn2 0.00160 -0.00143 0.00326
Sn3 -0.00647 -0.00670 0.01252

O5 moved by 0.00152 0.00378 -0.01443
O1 0.00468 -0.00816 -0.00083
O2 0.03513 -0.04296 -0.05889
O3 -0.00175 -0.01270 -0.00265
O4 0.00385 0.00107 -0.00557
O5 -0.08780 0.14292 0.19387
O6 -0.00157 -0.00284 0.00140
O7 0.00226 0.00511 -0.00406
O8 -0.00082 0.00370 0.00019
O9 0.00258 0.00046 0.00485
O10 -0.00051 0.00229 0.00433
O11 -0.00232 -0.00295 -0.00212
O12 0.00314 -0.00452 -0.00193
O13 -0.02603 0.02057 0.01857
O14 -0.00926 0.00949 -0.00852
O15 -0.00048 -0.00381 0.00330
O16 -0.00833 -0.01716 0.01810
O17 0.00269 -0.00171 -0.00492
O18 -0.00094 0.00197 0.00826
O19 -0.00021 -0.00019 -0.00180
O20 -0.00399 0.00209 0.00143
O21 -0.00253 0.00140 -0.00196
O22 0.00495 -0.00503 -0.00349
O23 0.00111 0.00507 0.00245
O24 -0.00155 0.00055 0.00184
O25 0.00215 0.00133 0.00483
O26 0.00352 -0.00044 -0.01137
O27 0.00425 -0.00326 -0.00253
O28 0.00050 0.00026 -0.00118
S1 0.00500 -0.00366 0.00371
S2 -0.00484 0.00679 0.00243
S3 0.07865 -0.10892 -0.18443
S4 0.00192 -0.00232 -0.00596
S5 -0.00206 -0.00384 0.00601
S6 -0.00105 0.00524 0.00277
S7 -0.00402 0.00378 0.00169
Ti1 0.00664 -0.00168 -0.01225
Ti2 -0.00119 -0.00091 0.02944
Sn1 -0.00165 -0.00039 0.01304
Sn2 0.00052 -0.00049 -0.00059
Sn3 -0.00066 0.01388 -0.00745

O6 moved by 0.01500 0.00002 0.00001
O1 0.07867 0.02913 0.03887
O2 -0.00226 0.00130 0.00324
O3 -0.00206 -0.01463 -0.00126
O4 0.00184 -0.00127 -0.00277
O5 0.00147 -0.00084 -0.00087
O6 -0.34079 -0.28605 -0.15577
O7 0.00209 0.00831 -0.00053
O8 -0.00040 0.00580 0.00179
O9 0.00260 -0.00113 0.00411
O10 0.00802 0.00008 0.00444
O11 0.00011 -0.00012 0.00092
O12 0.00166 0.00019 -0.00219
O13 -0.00336 0.00612 -0.00041
O14 -0.00646 0.00658 -0.00511
O15 0.00242 0.03683 -0.00144
O16 0.00085 0.00315 0.00030
O17 -0.01050 -0.00075 -0.00485
O18 -0.00084 0.00270 0.01393
O19 -0.00031 -0.00055 0.00472
O20 -0.00292 -0.00121 0.00313
O21 -0.00222 0.00235 0.00072
O22 0.00054 -0.00071 0.00061
O23 0.00054 0.00415 0.00423
O24 0.00390 -0.00647 -0.00085
O25 -0.00012 0.00022 -0.00310
O26 0.00068 0.00080 0.00227
O27 0.00450 -0.00373 -0.00085
O28 0.00009 -0.00077 0.00048
S1 0.00493 0.00121 -0.00474
S2 0.25681 0.19688 0.11616
S3 0.00736 -0.01112 -0.00622
S4 -0.00133 0.00634 -0.00393
S5 -0.00190 -0.01024 -0.00137
S6 -0.00111 0.00039 -0.00635
S7 -0.00330 0.00447 -0.00120
Ti1 -0.00874 -0.01088 0.01323
Ti2 0.00032 -0.00121 -0.00463
Sn1 -0.00045 -0.00602 -0.00626
Sn2 0.00159 0.00142 0.00108
Sn3 0.00805 0.03930 0.00046

O6 moved by -0.01500 -0.00002 -0.00001
O1 -0.08116 -0.02561 -0.03738
O2 -0.00094 -0.00092 -0.00111
O3 -0.00211 -0.01546 -0.00181
O4 0.00183 -0.00194 -0.00369
O5 0.00637 -0.00992 -0.00714
O6 0.33423 0.27614 0.14853
O7 0.00019 -0.00172 -0.00194
O8 0.00032 0.00765 0.00066
O9 0.00088 0.00347 -0.00035
O10 -0.00677 0.01043 -0.01037
O11 -0.00042 0.00039 -0.00025
O12 0.00534 -0.01307 -0.00006
O13 0.00042 -0.00437 0.00041
O14 -0.00615 0.00600 -0.00600
O15 -0.00420 -0.03465 0.00088
O16 -0.00354 -0.00339 -0.00033
O17 0.01153 0.00162 0.00282
O18 -0.00103 0.00109 0.01143
O19 -0.00028 0.00047 0.00061
O20 -0.00069 0.00394 -0.00420
O21 0.00127 -0.00264 0.00020
O22 0.00117 -0.00102 -0.00068
O23 -0.00093 -0.00230 0.00362
O24 -0.00497 0.00790 0.00043
O25 0.00098 0.00155 0.00344
O26 0.00124 -0.00019 -0.00272
O27 0.00281 -0.00107 0.00017
O28 -0.00145 0.00020 0.00425
S1 0.00491 0.00293 -0.00183
S2 -0.24557 -0.18444 -0.10400
S3 0.00213 0.00603 0.00188
S4 -0.00102 -0.01559 0.00552
S5 -0.00470 0.01248 0.00070
S6 -0.00096 -0.00281 -0.00078
S7 -0.00241 0.00288 -0.00462
Ti1 0.00963 0.00772 -0.01424
Ti2 -0.00032 0.00059 0.00218
Sn1 0.00080 0.00500 0.00893
Sn2 0.00054 -0.00332 0.00171
Sn3 -0.01703 -0.03405 0.00508

O6 moved by -0.00124 0.01495 -0.00001
O1 0.00843 -0.02326 0.00404
O2 -0.00304 0.00250 0.00525
O3 -0.00203 -0.01402 -0.00145
O4 0.00206 -0.00076 -0.00261
O5 0.00001 0.00731 0.00390
O6 -0.26036 -0.42475 -0.18943
O7 0.00447 0.01005 -0.00149
O8 -0.00067 0.00459 0.00170
O9 0.00293 -0.00325 0.00469
O10 0.00095 -0.00740 0.00998
O11 0.00037 -0.00046 0.00166
O12 0.00082 0.00352 -0.00116
O13 -0.00576 0.00981 -0.00084
O14 -0.00683 0.00713 -0.00490
O15 0.04924 0.07325 -0.00767
O16 0.00326 0.00732 0.00074
O17 0.01513 0.02614 0.04739
O18 -0.00074 0.00343 0.01462
O19 0.00079 -0.00235 0.00863
O20 -0.00420 -0.00414 0.00152
O21 -0.00405 0.00490 0.00041
O22 0.00052 -0.00084 0.00088
O23 0.00158 0.00685 0.00587
O24 0.00059 -0.00766 -0.00676
O25 -0.00178 -0.00069 -0.00687
O26 -0.00039 0.00157 0.00553
O27 0.00583 -0.00536 -0.00204
O28 0.00121 0.00335 -0.00864
S1 0.00488 -0.00026 -0.00519
S2 0.18240 0.33870 0.14246
S3 0.01101 -0.02102 -0.00985
S4 0.00177 0.02142 -0.00465
S5 0.00152 -0.01609 -0.00423
S6 -0.00047 0.00258 -0.00807
S7 -0.00724 0.00523 0.00300
Ti1 -0.01255 -0.01940 0.02340
Ti2 0.00061 -0.00219 -0.00777
Sn1 -0.00255 -0.01483 -0.01295
Sn2 0.00192 0.00315 0.00253
Sn3 0.01034 0.02600 -0.00166

O6 moved by 0.00124 -0.01495 0.00001
O1 -0.01416 0.02482 -0.00478
O2 -0.00017 -0.00208 -0.00309
O3 -0.00214 -0.01606 -0.00162
O4 0.00162 -0.00243 -0.00384
O5 0.00769 -0.01803 -0.01189
O6 0.24283 0.40916 0.17783
O7 -0.00215 -0.00347 -0.00099
O8 0.00058 0.00884 0.00076
O9 0.00059 0.00555 -0.00086
O10 0.00038 0.01796 -0.01560
O11 -0.00067 0.00072 -0.00096
O12 0.00617 -0.01635 -0.00111
O13 0.00277 -0.00798 0.00082
O14 -0.00579 0.00546 -0.00621
O15 -0.04850 -0.06791 0.00665
O16 -0.00590 -0.00750 -0.00076
O17 -0.01356 -0.02457 -0.04759
O18 -0.00112 0.00038 0.01075
O19 -0.00135 0.00223 -0.00322
O20 0.00054 0.00681 -0.00248
O21 0.00306 -0.00514 0.00051
O22 0.00118 -0.00088 -0.00095
O23 -0.00192 -0.00495 0.00201
O24 -0.00152 0.00885 0.00641
O25 0.00259 0.00239 0.00706
O26 0.00228 -0.00094 -0.00591
O27 0.00143 0.00060 0.00135
O28 -0.00252 -0.00400 0.01357
S1 0.00496 0.00438 -0.00140
S2 -0.16043 -0.32306 -0.12539
S3 -0.00144 0.01575 0.00545
S4 -0.00414 -0.03047 0.00593
S5 -0.00804 0.01829 0.00349
S6 -0.00158 -0.00497 0.00090
S7 0.00159 0.00208 -0.00884
Ti1 0.01318 0.01616 -0.02395
Ti2 -0.00060 0.00155 0.00526
Sn1 0.00283 0.01366 0.01554
Sn2 0.00023 -0.00496 0.00023
Sn3 -0.01882 -0.01985 0.00688

O6 moved by -0.00152 -0.00378 0.01443
O1 0.00917 0.01380 -0.01636
O2 -0.00210 -0.00060 0.00383
O3 -0.00176 -0.01412 -0.00035
O4 0.00179 -0.00095 -0.00228
O5 0.00549 -0.00528 -0.00499
O6 -0.04003 -0.04780 -0.16591
O7 0.00377 0.00635 -0.00400
O8 -0.00103 0.00497 0.00316
O9 0.00459 0.00088 0.00459
O10 0.00281 0.00999 -0.00284
O11 0.00047 -0.00066 0.00183
O12 0.00317 -0.00726 -0.00222
O13 -0.00018 -0.00208 0.00042
O14 -0.00645 0.00671 -0.00461
O15 -0.02013 -0.03940 -0.01399
O16 -0.00294 -0.00187 0.00034
O17 0.01389 0.05298 0.04023
O18 -0.00075 0.00290 0.01495
O19 0.00058 -0.00192 0.00814
O20 0.00160 -0.00115 0.01243
O21 -0.00317 0.00296 -0.00243
O22 0.00057 -0.00104 0.00136
O23 -0.00225 -0.00121 -0.00223
O24 0.00282 -0.00230 0.00199
O25 0.00127 0.00042 0.00254
O26 -0.00034 0.00128 0.00537
O27 0.00247 -0.00211 0.00018
O28 -0.00128 -0.00434 0.00792
S1 0.00491 0.00036 -0.00691
S2 0.05235 0.04542 0.14197
S3 0.00577 0.00060 -0.00385
S4 -0.00770 -0.00427 -0.00453
S5 -0.00071 0.00076 0.00944
S6 -0.00076 0.00138 -0.00938
S7 -0.00024 0.00417 -0.00602
Ti1 0.00412 0.00909 -0.00492
Ti2 0.00027 -0.00094 -0.00763
Sn1 -0.00309 -0.01036 -0.00825
Sn2 0.00167 0.00147 -0.00514
Sn3 -0.02867 -0.01679 0.01810

O6 moved by 0.00152 0.00378 -0.01443
O1 -0.01419 -0.01160 0.01567
O2 -0.00112 0.00099 -0.00160
O3 -0.00241 -0.01596 -0.00271
O4 0.00189 -0.00225 -0.00417
O5 0.00230 -0.00540 -0.00296
O6 0.04196 0.05133 0.17230
O7 -0.00139 0.00030 0.00147
O8 0.00094 0.00846 -0.00069
O9 -0.00112 0.00143 -0.00076
O10 -0.00138 0.00048 -0.00280
O11 -0.00077 0.00093 -0.00113
O12 0.00381 -0.00559 -0.00007
O13 -0.00278 0.00385 -0.00040
O14 -0.00617 0.00588 -0.00649
O15 0.01895 0.04196 0.01349
O16 0.00026 0.00165 -0.00035
O17 -0.01253 -0.05008 -0.04031
O18 -0.00111 0.00091 0.01043
O19 -0.00115 0.00180 -0.00271
O20 -0.00541 0.00388 -0.01392
O21 0.00212 -0.00314 0.00329
O22 0.00113 -0.00068 -0.00141
O23 0.00185 0.00307 0.01002
O24 -0.00390 0.00367 -0.00235
O25 -0.00040 0.00136 -0.00219
O26 0.00221 -0.00065 -0.00569
O27 0.00480 -0.00267 -0.00087
O28 -0.00004 0.00361 -0.00298
S1 0.00494 0.00376 0.00030
S2 -0.04991 -0.04933 -0.14221
S3 0.00375 -0.00576 -0.00058
S4 0.00545 -0.00478 0.00584
S5 -0.00577 0.00142 -0.01000
S6 -0.00130 -0.00377 0.00217
S7 -0.00540 0.00317 0.00015
Ti1 -0.00323 -0.01224 0.00394
Ti2 -0.00026 0.00031 0.00505
Sn1 0.00336 0.00921 0.01079
Sn2 0.00044 -0.00337 0.00789
Sn3 0.02157 0.02387 -0.01347

O7 moved by 0.01500 0.00002 0.00001
O1 -0.00511 0.00451 0.00265
O2 -0.00086 0.00114 -0.00240
O3 -0.00315 -0.01755 -0.00460
O4 0.00396 -0.00042 -0.00527
O5 0.00396 -0.00403 -0.00473
O6 0.00144 0.00544 0.00537
O7 -0.31945 -0.17735 0.17027
O8 0.00055 0.00890 -0.00113
O9 0.00151 0.00091 0.00054
O10 0.00071 0.00572 -0.00353
O11 -0.00171 -0.00030 -0.00150
O12 -0.00859 -0.00606 -0.00298
O13 -0.00208 0.00136 -0.00208
O14 -0.00824 0.00777 -0.00717
O15 -0.00095 -0.00150 0.00691
O16 -0.00065 0.00048 -0.00303
O17 0.00984 0.00969 0.00969
O18 0.00147 -0.00781 -0.00863
O19 0.00006 0.00567 -0.01019
O20 -0.00125 0.00119 -0.00121
O21 0.09878 0.04211 -0.00286
O22 0.00259 -0.00198 -0.00198
O23 -0.01031 0.02120 -0.02670
O24 0.00002 -0.00159 -0.00106
O25 -0.00160 -0.00125 -0.00397
O26 0.00397 -0.00183 0.00874
O27 0.00276 -0.00118 -0.00009
O28 -0.00130 0.00060 0.00338
S1 0.00503 0.00055 0.00762
S2 0.00853 -0.00432 -0.01528
S3 0.00292 -0.00638 0.00347
S4 -0.00187 -0.00306 0.00253
S5 0.14198 0.09261 -0.06589
S6 -0.00091 -0.00230 0.00755
S7 -0.00191 0.00102 -0.00511
Ti1 0.00822 0.00780 0.00927
Ti2 0.00017 -0.00065 -0.00139
Sn1 0.07363 0.02361 -0.06226
Sn2 0.00155 -0.00013 0.00417
Sn3 -0.00375 -0.00258 0.00285

O7 moved by -0.01500 -0.00002 -0.00001
O1 0.00023 -0.00227 -0.00310
O2 -0.00240 -0.00076 0.00474
O3 -0.00100 -0.01245 0.00158
O4 -0.00028 -0.00277 -0.00116
O5 0.00380 -0.00658 -0.00315
O6 -0.00045 -0.00139 -0.00199
O7 0.32608 0.17717 -0.17441
O8 -0.00068 0.00444 0.00365
O9 0.00199 0.00138 0.00332
O10 0.00073 0.00469 -0.00197
O11 0.00145 0.00055 0.00226
O12 0.01510 -0.00748 0.00086
O13 -0.00092 0.00045 0.00212
O14 -0.00436 0.00482 -0.00389
O15 -0.00009 0.00379 -0.00781
O16 -0.00203 -0.00069 0.00309
O17 -0.00875 -0.00866 -0.01119
O18 -0.00318 0.01188 0.03432
O19 -0.00057 -0.00602 0.01596
O20 -0.00247 0.00149 0.00017
O21 -0.09765 -0.04008 0.00310
O22 -0.00091 0.00026 0.00197
O23 0.00919 -0.01945 0.03476
O24 -0.00102 0.00289 0.00072
O25 0.00249 0.00305 0.00435
O26 -0.00204 0.00246 -0.00900
O27 0.00454 -0.00366 -0.00062
O28 -0.00006 -0.00124 0.00137
S1 0.00486 0.00349 -0.01431
S2 -0.00556 0.00135 0.01820
S3 0.00672 0.00121 -0.00806
S4 -0.00033 -0.00593 -0.00118
S5 -0.14518 -0.08298 0.06122
S6 -0.00113 0.00001 -0.01495
S7 -0.00374 0.00641 -0.00064
Ti1 -0.00760 -0.01121 -0.01026
Ti2 -0.00015 -0.00001 -0.00135
Sn1 -0.08178 -0.02641 0.07045
Sn2 0.00058 -0.00173 -0.00146
Sn3 -0.00341 0.00998 0.00226

O7 moved by -0.00124 0.01495 -0.00001
O1 -0.00332 0.01545 0.00984
O2 -0.00034 0.00111 -0.00478
O3 -0.00249 -0.01697 -0.00170
O4 0.00057 -0.00330 -0.00256
O5 0.00429 -0.00474 -0.00553
O6 0.00543 0.00900 0.00697
O7 -0.15692 -0.39794 0.14773
O8 0.00115 0.01173 -0.00201
O9 0.00154 0.00145 0.00055
O10 0.00071 0.00774 -0.00521
O11 -0.00188 0.00051 -0.00267
O12 0.03278 0.05712 -0.02210
O13 -0.00167 0.00106 -0.00260
O14 -0.00466 0.00440 -0.00540
O15 -0.00133 -0.00378 0.00853
O16 -0.00093 0.00060 -0.00343
O17 0.00730 0.01322 0.01472
O18 -0.00367 -0.00199 0.01639
O19 0.00159 0.01057 -0.01829
O20 -0.00114 0.00145 -0.00102
O21 0.02931 -0.01133 0.00417
O22 0.00266 -0.00173 -0.00355
O23 0.00967 -0.00184 -0.02099
O24 -0.00003 -0.00105 -0.00032
O25 -0.00142 -0.00103 -0.00349
O26 -0.00222 -0.00270 -0.00641
O27 0.00224 0.00092 0.00030
O28 -0.00064 0.00239 0.00378
S1 0.00407 0.00468 -0.00427
S2 0.00276 -0.00606 -0.02499
S3 0.00217 -0.00611 0.00581
S4 -0.00259 -0.00505 0.00141
S5 0.09410 0.31162 -0.11332
S6 -0.00060 -0.00623 0.01199
S7 -0.00395 -0.00419 -0.00918
Ti1 0.00911 0.00958 0.00873
Ti2 -0.00090 0.00395 0.00784
Sn1 -0.01840 0.02105 0.00455
Sn2 0.00100 -0.00126 0.00348
Sn3 -0.00336 -0.01230 0.00701

O7 moved by 0.00124 -0.01495 0.00001
O1 -0.00172 -0.01344 -0.01042
O2 -0.00288 -0.00071 0.00695
O3 -0.00170 -0.01317 -0.00141
O4 0.00314 0.00011 -0.00393
O5 0.00349 -0.00590 -0.00242
O6 -0.00437 -0.00480 -0.00351
O7 0.14302 0.38271 -0.13590
O8 -0.00125 0.00169 0.00450
O9 0.00195 0.00085 0.00326
O10 0.00074 0.00275 -0.00040
O11 0.00160 -0.00021 0.00338
O12 -0.02496 -0.06614 0.01919
O13 -0.00131 0.00075 0.00259
O14 -0.00798 0.00820 -0.00573
O15 0.00026 0.00613 -0.00922
O16 -0.00172 -0.00078 0.00341
O17 -0.00621 -0.01179 -0.01588
O18 0.00184 0.00569 0.00879
O19 -0.00221 -0.01081 0.02394
O20 -0.00256 0.00124 -0.00005
O21 -0.02955 0.01088 -0.00316
O22 -0.00098 0.00005 0.00351
O23 -0.00996 0.00338 0.02837
O24 -0.00096 0.00232 -0.00004
O25 0.00227 0.00279 0.00377
O26 0.00405 0.00338 0.00596
O27 0.00503 -0.00567 -0.00097
O28 -0.00068 -0.00296 0.00100
S1 0.00579 -0.00051 -0.00210
S2 0.00041 0.00280 0.02742
S3 0.00735 0.00089 -0.01018
S4 0.00034 -0.00398 0.00002
S5 -0.08619 -0.28956 0.09969
S6 -0.00146 0.00376 -0.01918
S7 -0.00179 0.01143 0.00323
Ti1 -0.00827 -0.01279 -0.00952
Ti2 0.00092 -0.00465 -0.01030
Sn1 0.01916 -0.02265 -0.00229
Sn2 0.00113 -0.00060 -0.00070
Sn3 -0.00382 0.01937 -0.00169

O7 moved by -0.00152 -0.00378 0.01443
O1 0.00015 0.00066 -0.00451
O2 -0.00439 -0.00259 0.01368
O3 0.00019 -0.00954 0.00282
O4 -0.00057 -0.00175 0.00112
O5 0.00300 -0.00733 -0.00118
O6 -0.00016 -0.00029 -0.00276
O7 0.24079 0.26501 -0.28969
O8 -0.00158 0.00094 0.00529
O9 0.00278 0.00176 0.00572
O10 0.00057 0.00462 -0.00079
O11 0.00124 -0.00141 0.00373
O12 -0.00639 -0.02135 -0.01356
O13 -0.00023 -0.00143 0.00489
O14 -0.00519 0.00611 -0.00225
O15 0.00308 0.01040 -0.00395
O16 -0.00408 -0.00301 0.00747
O17 -0.00247 -0.00788 -0.01814
O18 -0.00814 0.01985 0.04337
O19 -0.00290 -0.01230 0.02508
O20 -0.00338 0.00174 0.00193
O21 -0.04088 -0.00496 -0.02104
O22 -0.00014 -0.00123 0.00416
O23 -0.02713 -0.04724 0.06979
O24 -0.00173 0.00560 0.00274
O25 0.00506 0.00533 0.01061
O26 0.00748 0.00098 0.01052
O27 0.00481 -0.00454 -0.00139
O28 -0.00030 -0.00154 0.00000
S1 0.00314 -0.00155 -0.02087
S2 -0.00665 -0.00643 0.02712
S3 0.01106 0.00701 -0.01814
S4 0.00031 -0.00856 -0.00572
S5 -0.09385 -0.17478 0.18346
S6 -0.00183 0.00517 -0.02136
S7 -0.00299 0.00798 0.00252
Ti1 -0.01360 -0.01561 -0.02592
Ti2 0.00046 0.00079 -0.01793
Sn1 -0.05189 -0.01783 0.04782
Sn2 -0.00003 -0.00239 -0.00635
Sn3 -0.00362 0.01160 0.00172

O7 moved by 0.00152 0.00378 -0.01443
O1 -0.00512 0.00166 0.00414
O2 0.00115 0.00300 -0.01141
O3 -0.00432 -0.02046 -0.00585
O4 0.00424 -0.00145 -0.00753
O5 0.00475 -0.00322 -0.00670
O6 0.00120 0.00442 0.00622
O7 -0.24568 -0.27659 0.29415
O8 0.00146 0.01240 -0.00279
O9 0.00072 0.00051 -0.00185
O10 0.00087 0.00577 -0.00468
O11 -0.00151 0.00166 -0.00300
O12 0.01329 0.00828 0.01183
O13 -0.00275 0.00326 -0.00487
O14 -0.00743 0.00650 -0.00883
O15 -0.00417 -0.00816 0.00329
O16 0.00145 0.00286 -0.00754
O17 0.00371 0.00942 0.01687
O18 0.00609 -0.01553 -0.01754
O19 0.00224 0.01176 -0.01920
O20 -0.00034 0.00094 -0.00296
O21 0.03987 0.00482 0.02238
O22 0.00183 -0.00050 -0.00418
O23 0.02804 0.05121 -0.06553
O24 0.00075 -0.00437 -0.00308
O25 -0.00424 -0.00360 -0.01035
O26 -0.00542 -0.00037 -0.01079
O27 0.00249 -0.00027 0.00068
O28 -0.00104 0.00092 0.00473
S1 0.00668 0.00563 0.01421
S2 0.00968 0.00323 -0.02469
S3 -0.00155 -0.01233 0.01367
S4 -0.00251 -0.00037 0.00705
S5 0.09771 0.19380 -0.19094
S6 -0.00022 -0.00747 0.01405
S7 -0.00271 -0.00059 -0.00826
Ti1 0.01461 0.01256 0.02524
Ti2 -0.00042 -0.00145 0.01532
Sn1 0.04794 0.01595 -0.04370
Sn2 0.00216 0.00055 0.00910
Sn3 -0.00352 -0.00434 0.00334

O8 moved by 0.01500 0.00002 0.00001
O1 -0.00232 0.00087 -0.00089
O2 -0.00137 0.00085 0.00606
O3 0.00054 -0.01167 0.00001
O4 0.00556 0.00218 -0.00326
O5 0.00333 -0.00471 -0.00307
O6 0.00016 0.00143 0.00051
O7 0.00177 0.00456 -0.00242
O8 -0.14724 -0.16920 0.01321
O9 0.00341 0.00018 0.00326
O10 0.00300 0.00688 -0.00486
O11 0.04582 0.08092 0.01675
O12 0.00344 -0.00562 -0.00138
O13 -0.00071 -0.00019 0.00071
O14 -0.00836 0.00875 -0.00566
O15 -0.00016 0.00162 -0.00168
O16 -0.00264 -0.00119 0.00103
O17 0.00125 -0.00011 -0.00344
O18 -0.00049 0.00443 0.01403
O19 -0.01955 0.01301 -0.00699
O20 0.00603 0.00578 -0.01055
O21 -0.00115 0.00051 -0.00048
O22 -0.00151 -0.04158 -0.01018
O23 -0.00058 0.00083 0.00243
O24 0.00106 -0.00169 -0.00152
O25 -0.00195 -0.00174 -0.00141
O26 0.00208 0.00189 -0.00226
O27 0.00486 -0.00223 0.00052
O28 -0.00077 -0.00105 0.00253
S1 0.00470 -0.00298 -0.00310
S2 0.00074 -0.00093 0.00502
S3 0.00639 -0.00170 -0.00708
S4 -0.01075 -0.00260 0.00406
S5 -0.00276 -0.00085 0.00178
S6 0.12600 0.12690 -0.00795
S7 -0.00160 0.00432 -0.00352
Ti1 0.00115 0.00196 0.00203
Ti2 -0.02139 -0.01596 -0.00395
Sn1 0.00126 -0.00372 0.00700
Sn2 0.00599 -0.00096 0.00069
Sn3 -0.00327 0.00283 0.00401

O8 moved by -0.01500 -0.00002 -0.00001
O1 -0.00270 0.00140 0.00049
O2 -0.00183 -0.00044 -0.00389
O3 -0.00471 -0.01849 -0.00309
O4 -0.00186 -0.00540 -0.00318
O5 0.00445 -0.00592 -0.00487
O6 0.00088 0.00275 0.00298
O7 0.00054 0.00205 -0.00003
O8 0.14894 0.18262 -0.01188
O9 0.00010 0.00211 0.00062
O10 -0.00158 0.00353 -0.00064
O11 -0.04495 -0.07870 -0.01528
O12 0.00354 -0.00725 -0.00090
O13 -0.00229 0.00202 -0.00072
O14 -0.00423 0.00377 -0.00544
O15 -0.00091 0.00066 0.00099
O16 -0.00001 0.00102 -0.00106
O17 0.00006 0.00176 0.00246
O18 -0.00137 -0.00068 0.01131
O19 0.01879 -0.01366 0.01262
O20 -0.00982 -0.00316 0.00964
O21 0.00014 -0.00074 0.00139
O22 0.00363 0.03950 0.01025
O23 0.00020 0.00106 0.00541
O24 -0.00208 0.00301 0.00119
O25 0.00281 0.00354 0.00172
O26 -0.00016 -0.00131 0.00185
O27 0.00241 -0.00258 -0.00128
O28 -0.00056 0.00047 0.00220
S1 0.00515 0.00727 -0.00346
S2 0.00247 -0.00223 -0.00262
S3 0.00315 -0.00354 0.00272
S4 0.00861 -0.00642 -0.00275
S5 -0.00375 0.00306 -0.00242
S6 -0.13068 -0.13030 0.00071
S7 -0.00409 0.00301 -0.00224
Ti1 -0.00036 -0.00527 -0.00286
Ti2 0.02108 0.01544 0.00148
Sn1 -0.00114 0.00269 -0.00473
Sn2 -0.00400 -0.00101 0.00216
Sn3 -0.00391 0.00441 0.00115

O8 moved by -0.00124 0.01495 -0.00001
O1 -0.00163 -0.00006 -0.00165
O2 -0.00490 -0.00035 0.01368
O3 -0.00050 0.00083 -0.00062
O4 0.00640 0.01025 -0.00529
O5 0.00224 -0.00355 -0.00062
O6 -0.00037 -0.00007 -0.00066
O7 0.00335 0.00845 -0.00551
O8 -0.17349 -0.89304 0.03722
O9 -0.00029 0.00616 -0.00804
O10 0.00270 0.00934 -0.00845
O11 0.02543 0.02530 0.00391
O12 0.00341 -0.00236 -0.00092
O13 0.00068 -0.00194 0.00213
O14 -0.01323 0.01813 -0.00776
O15 0.00034 0.00180 -0.00309
O16 -0.00434 -0.00356 0.00257
O17 0.00203 -0.00181 -0.00789
O18 0.00013 0.00928 0.01528
O19 0.00388 0.04029 -0.02603
O20 0.00444 0.00638 -0.01139
O21 -0.00244 0.00227 -0.00205
O22 -0.01830 0.06329 0.00918
O23 -0.00108 0.00134 0.00043
O24 0.00131 -0.00386 -0.00379
O25 -0.00362 -0.00684 -0.00726
O26 0.00079 0.00473 -0.00490
O27 0.00275 -0.00302 0.00211
O28 -0.00220 -0.00197 0.00525
S1 0.00115 -0.02297 0.00019
S2 -0.00117 0.00125 0.01000
S3 0.00856 0.00070 -0.01527
S4 -0.00549 -0.00369 0.01487
S5 -0.00208 -0.00761 0.00450
S6 0.14775 0.78724 -0.03479
S7 -0.00173 0.00356 -0.00962
Ti1 0.00149 0.00745 0.00514
Ti2 0.01827 -0.03331 -0.00560
Sn1 0.00730 -0.01403 0.02129
Sn2 -0.00507 -0.00667 0.02035
Sn3 -0.00252 0.00271 0.00308

O8 moved by 0.00124 -0.01495 0.00001
O1 -0.00338 0.00232 0.00123
O2 0.00163 0.00073 -0.01139
O3 -0.00355 -0.03088 -0.00241
O4 -0.00271 -0.01334 -0.00116
O5 0.00553 -0.00706 -0.00728
O6 0.00140 0.00422 0.00411
O7 -0.00099 -0.00175 0.00298
O8 0.15152 0.82486 -0.03059
O9 0.00375 -0.00393 0.01196
O10 -0.00125 0.00112 0.00289
O11 -0.02551 -0.02523 -0.00322
O12 0.00358 -0.01046 -0.00136
O13 -0.00365 0.00374 -0.00213
O14 0.00055 -0.00545 -0.00334
O15 -0.00140 0.00050 0.00235
O16 0.00165 0.00335 -0.00258
O17 -0.00071 0.00342 0.00680
O18 -0.00198 -0.00541 0.01015
O19 -0.00412 -0.03951 0.03062
O20 -0.00811 -0.00372 0.01030
O21 0.00141 -0.00247 0.00293
O22 0.01938 -0.06255 -0.00852
O23 0.00069 0.00055 0.00735
O24 -0.00230 0.00513 0.00341
O25 0.00449 0.00859 0.00743
O26 0.00108 -0.00409 0.00451
O27 0.00445 -0.00166 -0.00281
O28 0.00086 0.00140 -0.00050
S1 0.00866 0.02681 -0.00679
S2 0.00435 -0.00439 -0.00747
S3 0.00102 -0.00589 0.01079
S4 0.00325 -0.00534 -0.01339
S5 -0.00444 0.00970 -0.00507
S6 -0.12839 -0.71071 0.02328
S7 -0.00386 0.00365 0.00387
Ti1 -0.00066 -0.01065 -0.00583
Ti2 -0.01785 0.03252 0.00308
Sn1 -0.00695 0.01273 -0.01875
Sn2 0.00717 0.00465 -0.01754
Sn3 -0.00465 0.00452 0.00210

O8 moved by -0.00152 -0.00378 0.01443
O1 -0.00291 0.00152 0.00212
O2 -0.00093 0.00054 -0.00306
O3 -0.00427 -0.02151 -0.00535
O4 0.00165 -0.00351 -0.00485
O5 0.00385 -0.00458 -0.00360
O6 0.00132 0.00320 0.00460
O7 -0.00173 -0.00143 0.00288
O8 0.07116 0.27674 -0.12097
O9 0.00294 -0.00360 0.01058
O10 -0.00129 0.00047 0.00389
O11 0.00606 0.00697 -0.01815
O12 0.00353 -0.00723 0.00018
O13 -0.00238 0.00273 0.00021
O14 -0.00561 0.00420 -0.00697
O15 -0.00182 -0.00179 0.00436
O16 0.00057 0.00221 -0.00004
O17 -0.00057 0.00227 0.00690
O18 -0.00124 -0.00482 0.00597
O19 -0.00217 -0.08132 0.03783
O20 -0.00828 -0.00294 0.00975
O21 0.00006 -0.00094 0.00184
O22 -0.00559 0.02423 -0.01284
O23 0.00053 0.00129 0.00959
O24 -0.00203 0.00347 0.00324
O25 0.00281 0.00488 0.00767
O26 0.00383 -0.00256 -0.00950
O27 0.00255 0.00008 0.00035
O28 -0.00081 0.00008 0.00332
S1 0.00492 0.01090 0.00573
S2 0.00363 -0.00097 -0.01012
S3 0.00285 -0.00596 0.00010
S4 0.00404 -0.00371 -0.01241
S5 -0.00216 0.00517 -0.00701
S6 -0.05552 -0.22437 0.11609
S7 -0.00132 0.00134 -0.00163
Ti1 -0.00131 -0.00691 -0.01121
Ti2 0.00332 0.00202 0.00862
Sn1 -0.01283 0.01623 -0.01182
Sn2 -0.00105 0.00306 -0.00310
Sn3 -0.00382 0.00455 -0.00320

O8 moved by 0.00152 0.00378 -0.01443
O1 -0.00209 0.00073 -0.00253
O2 -0.00226 -0.00014 0.00515
O3 0.00010 -0.00863 0.00229
O4 0.00197 0.00018 -0.00154
O5 0.00394 -0.00604 -0.00435
O6 -0.00029 0.00096 -0.00113
O7 0.00412 0.00813 -0.00541
O8 -0.07132 -0.26734 0.12122
O9 0.00054 0.00571 -0.00655
O10 0.00272 0.00993 -0.00938
O11 -0.00674 -0.00746 0.01886
O12 0.00345 -0.00559 -0.00245
O13 -0.00063 -0.00088 -0.00024
O14 -0.00694 0.00828 -0.00409
O15 0.00076 0.00407 -0.00506
O16 -0.00319 -0.00235 0.00000
O17 0.00188 -0.00066 -0.00795
O18 -0.00063 0.00867 0.01949
O19 0.00186 0.08383 -0.03384
O20 0.00454 0.00557 -0.01071
O21 -0.00105 0.00073 -0.00092
O22 0.00745 -0.02656 0.01269
O23 -0.00091 0.00062 -0.00176
O24 0.00102 -0.00218 -0.00358
O25 -0.00200 -0.00308 -0.00724
O26 -0.00202 0.00316 0.00936
O27 0.00473 -0.00487 -0.00106
O28 -0.00055 -0.00068 0.00146
S1 0.00496 -0.00661 -0.01249
S2 -0.00044 -0.00215 0.01258
S3 0.00665 0.00067 -0.00437
S4 -0.00625 -0.00527 0.01371
S5 -0.00438 -0.00308 0.00639
S6 0.05385 0.22475 -0.11981
S7 -0.00438 0.00594 -0.00425
Ti1 0.00207 0.00357 0.01035
Ti2 -0.00345 -0.00217 -0.01126
Sn1 0.01323 -0.01750 0.01421
Sn2 0.00303 -0.00493 0.00586
Sn3 -0.00336 0.00272 0.00835

O9 moved by 0.01500 0.00002 0.00001
O1 -0.00302 0.00164 0.00135
O2 -0.00066 -0.00034 -0.00261
O3 -0.00019 -0.01580 -0.00605
O4 0.00094 0.00076 -0.00182
O5 0.00499 -0.00798 -0.00540
O6 0.00134 0.00330 0.00511
O7 0.00094 0.00312 -0.00027
O8 0.00162 0.00486 0.00215
O9 -0.34673 0.07672 -0.30531
O10 -0.01037 0.00614 0.00490
O11 0.00160 -0.00472 0.00186
O12 0.00363 -0.00688 -0.00033
O13 -0.00134 -0.00024 -0.00157
O14 -0.00634 0.00598 -0.00608
O15 -0.00082 0.00346 0.00023
O16 -0.00119 0.00000 -0.00112
O17 -0.00022 0.00262 0.00330
O18 -0.00133 0.00218 0.01422
O19 0.00031 -0.00182 0.00604
O20 0.09274 -0.00470 0.04332
O21 -0.00013 -0.00007 0.00111
O22 0.00224 -0.00266 -0.00033
O23 -0.00054 0.00129 0.00408
O24 -0.01437 0.01388 0.02121
O25 -0.00260 -0.01441 -0.01914
O26 0.00074 0.00005 0.00160
O27 0.00293 -0.00166 0.00122
O28 -0.00126 -0.00070 0.00451
S1 0.00830 0.00279 -0.00453
S2 0.00204 -0.00579 -0.00537
S3 0.00207 0.00121 0.00252
S4 0.24256 -0.03828 0.21817
S5 -0.00376 0.00129 -0.00196
S6 -0.00329 0.00402 -0.00721
S7 -0.00139 0.00290 -0.00594
Ti1 0.01358 -0.01122 0.01282
Ti2 -0.00067 0.00276 0.00042
Sn1 -0.00023 -0.00094 -0.00422
Sn2 0.02288 -0.03107 0.03246
Sn3 -0.00502 0.00836 -0.00335

O9 moved by -0.01500 -0.00002 -0.00001
O1 -0.00194 0.00058 -0.00180
O2 -0.00258 0.00074 0.00489
O3 -0.00397 -0.01430 0.00292
O4 0.00278 -0.00396 -0.00461
O5 0.00275 -0.00258 -0.00247
O6 -0.00036 0.00081 -0.00166
O7 0.00141 0.00357 -0.00224
O8 -0.00169 0.00864 0.00029
O9 0.34392 -0.07417 0.29236
O10 0.01126 0.00484 -0.01148
O11 -0.00189 0.00505 -0.00117
O12 0.00334 -0.00590 -0.00196
O13 -0.00166 0.00208 0.00160
O14 -0.00628 0.00662 -0.00502
O15 -0.00026 -0.00123 -0.00091
O16 -0.00146 -0.00018 0.00112
O17 0.00156 -0.00103 -0.00440
O18 -0.00053 0.00163 0.01113
O19 -0.00089 0.00174 -0.00067
O20 -0.09352 0.00664 -0.04226
O21 -0.00090 -0.00013 -0.00023
O22 -0.00056 0.00097 0.00028
O23 0.00017 0.00061 0.00374
O24 0.01290 -0.01285 -0.02185
O25 0.00355 0.01661 0.01980
O26 0.00116 0.00059 -0.00198
O27 0.00437 -0.00315 -0.00195
O28 -0.00009 0.00010 0.00022
S1 0.00152 0.00131 -0.00207
S2 0.00109 0.00277 0.00790
S3 0.00752 -0.00651 -0.00704
S4 -0.23733 0.02723 -0.19933
S5 -0.00273 0.00078 0.00136
S6 0.00125 -0.00651 0.00004
S7 -0.00430 0.00446 0.00018
Ti1 -0.01304 0.00814 -0.01386
Ti2 0.00068 -0.00343 -0.00300
Sn1 0.00051 -0.00029 0.00678
Sn2 -0.02371 0.03094 -0.03138
Sn3 -0.00207 -0.00122 0.00871

O9 moved by -0.00124 0.01495 -0.00001
O1 -0.00094 -0.00234 -0.00091
O2 -0.00129 0.00278 0.00055
O3 -0.00554 -0.01597 0.00241
O4 0.00154 0.00310 0.00158
O5 0.00210 0.00003 -0.00194
O6 -0.00185 -0.00262 -0.00030
O7 0.00096 0.00364 -0.00064
O8 -0.00115 0.01189 -0.00253
O9 0.10715 -0.13936 0.08493
O10 -0.01560 0.02317 -0.07090
O11 0.00017 0.00323 -0.00016
O12 0.00294 -0.00364 -0.00052
O13 -0.00454 0.00617 0.00055
O14 -0.00744 0.00732 -0.00509
O15 -0.00177 -0.00415 0.00357
O16 0.00165 0.00441 0.00008
O17 0.00116 -0.00101 -0.00169
O18 -0.00124 0.00212 0.01387
O19 -0.00053 0.00213 0.00018
O20 -0.03057 -0.01939 -0.01101
O21 -0.00024 0.00008 0.00127
O22 -0.00067 0.00169 0.00007
O23 0.00059 0.00290 0.00844
O24 0.01411 -0.00035 0.03925
O25 -0.00556 0.01807 0.01387
O26 0.00103 0.00120 -0.00017
O27 0.00397 -0.00309 -0.00170
O28 -0.00046 -0.00006 0.00048
S1 0.00758 0.00219 -0.00732
S2 0.00052 0.00950 0.00122
S3 0.00548 -0.01422 -0.00267
S4 -0.04368 0.10573 -0.04531
S5 -0.00263 -0.00157 -0.00542
S6 -0.00119 -0.00859 -0.00141
S7 -0.00366 0.00418 -0.00042
Ti1 0.00063 -0.01151 -0.01271
Ti2 -0.00019 -0.00755 -0.00146
Sn1 0.00061 -0.00138 0.00209
Sn2 -0.02210 0.02316 -0.01460
Sn3 0.00063 -0.00186 0.01444

O9 moved by 0.00124 -0.01495 0.00001
O1 -0.00407 0.00460 0.00049
O2 -0.00195 -0.00237 0.00170
O3 0.00140 -0.01410 -0.00552
O4 0.00212 -0.00642 -0.00814
O5 0.00565 -0.01060 -0.00596
O6 0.00286 0.00677 0.00373
O7 0.00139 0.00303 -0.00187
O8 0.00105 0.00163 0.00488
O9 -0.10077 0.13993 -0.07947
O10 0.01699 -0.01305 0.06668
O11 -0.00046 -0.00295 0.00086
O12 0.00404 -0.00918 -0.00176
O13 0.00155 -0.00432 -0.00052
O14 -0.00517 0.00526 -0.00600
O15 0.00070 0.00641 -0.00429
O16 -0.00431 -0.00460 -0.00008
O17 0.00017 0.00262 0.00059
O18 -0.00062 0.00168 0.01150
O19 -0.00005 -0.00221 0.00521
O20 0.02695 0.02241 0.00987
O21 -0.00078 -0.00028 -0.00038
O22 0.00236 -0.00339 -0.00012
O23 -0.00097 -0.00101 -0.00063
O24 -0.01497 0.00145 -0.03924
O25 0.00617 -0.01572 -0.01307
O26 0.00086 -0.00057 -0.00020
O27 0.00332 -0.00171 0.00099
O28 -0.00089 -0.00054 0.00427
S1 0.00227 0.00193 0.00072
S2 0.00268 -0.01258 0.00135
S3 0.00411 0.00892 -0.00181
S4 0.03977 -0.11354 0.04397
S5 -0.00388 0.00367 0.00482
S6 -0.00087 0.00613 -0.00578
S7 -0.00202 0.00317 -0.00538
Ti1 -0.00012 0.00859 0.01180
Ti2 0.00022 0.00691 -0.00113
Sn1 -0.00032 0.00015 0.00043
Sn2 0.02337 -0.02515 0.01663
Sn3 -0.00779 0.00906 -0.00919

O9 moved by -0.00152 -0.00378 0.01443
O1 -0.00485 0.00354 0.00278
O2 0.00041 0.00022 -0.00854
O3 -0.00751 -0.00259 0.01050
O4 0.00312 0.00438 -0.00173
O5 0.00649 -0.01030 -0.00804
O6 0.00315 0.00600 0.00546
O7 -0.00008 0.00187 0.00175
O8 0.00130 -0.00380 0.00815
O9 -0.28325 0.08444 -0.53240
O10 0.03221 -0.03405 0.07276
O11 0.00054 -0.00611 0.00163
O12 0.00401 -0.00873 0.00131
O13 -0.00205 0.00014 -0.00275
O14 -0.00793 0.00929 -0.00681
O15 -0.00076 0.00471 0.00036
O16 -0.00061 0.00056 -0.00268
O17 -0.00146 0.00414 0.00692
O18 0.00030 0.00633 0.01936
O19 0.00035 -0.00460 0.00968
O20 0.01954 0.01191 -0.01372
O21 0.00132 -0.00065 0.00269
O22 0.00303 -0.00431 -0.00097
O23 -0.00029 0.00165 0.00641
O24 0.01448 0.03182 0.02895
O25 -0.00731 -0.00896 -0.02419
O26 0.00079 0.00034 0.00341
O27 0.00254 -0.00119 0.00302
O28 -0.00161 -0.00122 0.00748
S1 0.00380 -0.01295 -0.00782
S2 0.00570 -0.00938 -0.00986
S3 0.00059 0.00238 0.00969
S4 0.20487 -0.07252 0.42611
S5 -0.00507 0.00375 -0.00558
S6 -0.00139 0.01370 -0.00883
S7 -0.00064 0.00285 -0.01029
Ti1 0.01873 -0.01793 0.01565
Ti2 -0.00026 0.00087 0.00343
Sn1 -0.00100 -0.00219 -0.01207
Sn2 0.00765 -0.00683 0.02524
Sn3 -0.00886 0.01347 -0.01649

O9 moved by 0.00152 0.00378 -0.01443
O1 -0.00018 -0.00125 -0.00319
O2 -0.00363 0.00019 0.01073
O3 0.00355 -0.02758 -0.01377
O4 0.00057 -0.00756 -0.00467
O5 0.00131 -0.00034 0.00009
O6 -0.00210 -0.00179 -0.00203
O7 0.00243 0.00479 -0.00424
O8 -0.00140 0.01742 -0.00589
O9 0.25971 -0.07820 0.50165
O10 -0.02973 0.04236 -0.07523
O11 -0.00082 0.00640 -0.00092
O12 0.00297 -0.00412 -0.00358
O13 -0.00093 0.00165 0.00272
O14 -0.00471 0.00333 -0.00426
O15 -0.00031 -0.00237 -0.00111
O16 -0.00205 -0.00074 0.00266
O17 0.00277 -0.00250 -0.00797
O18 -0.00216 -0.00249 0.00607
O19 -0.00092 0.00452 -0.00426
O20 -0.02341 -0.00902 0.01196
O21 -0.00233 0.00044 -0.00180
O22 -0.00135 0.00261 0.00094
O23 -0.00010 0.00024 0.00140
O24 -0.01477 -0.02965 -0.02863
O25 0.00814 0.01045 0.02427
O26 0.00110 0.00031 -0.00373
O27 0.00475 -0.00360 -0.00370
O28 0.00025 0.00062 -0.00269
S1 0.00609 0.01695 0.00107
S2 -0.00245 0.00618 0.01238
S3 0.00893 -0.00757 -0.01406
S4 -0.18144 0.06044 -0.39194
S5 -0.00146 -0.00161 0.00498
S6 -0.00067 -0.01612 0.00156
S7 -0.00503 0.00450 0.00444
Ti1 -0.01770 0.01463 -0.01622
Ti2 0.00028 -0.00161 -0.00603
Sn1 0.00128 0.00093 0.01449
Sn2 -0.00613 0.00537 -0.02294
Sn3 0.00162 -0.00616 0.02143

O10 moved by 0.01500 0.00002 0.00001
O1 0.00134 -0.00144 -0.00451
O2 -0.00126 0.00132 0.00206
O3 -0.00271 -0.01536 -0.00161
O4 0.00159 -0.00171 -0.00286
O5 0.00557 -0.00657 -0.00284
O6 0.00796 0.00305 0.00504
O7 0.00116 0.00332 -0.00141
O8 0.00225 0.00888 -0.00003
O9 -0.00903 -0.01629 0.02854
O10 -0.18668 -0.15508 0.08334
O11 -0.00002 0.00183 0.00038
O12 0.00350 -0.00573 -0.00123
O13 -0.00192 0.00186 -0.00003
O14 -0.00642 0.00617 -0.00568
O15 -0.00093 -0.00124 0.00144
O16 -0.00044 0.00131 0.00005
O17 0.00169 0.00001 -0.00154
O18 -0.00106 0.00167 0.01224
O19 -0.00058 0.00080 0.00131
O20 0.04269 0.04840 -0.04916
O21 -0.00060 -0.00009 0.00041
O22 0.00031 0.00001 0.00002
O23 -0.00002 0.00127 0.00473
O24 -0.01780 0.00498 -0.00132
O25 0.00203 0.00278 0.00300
O26 0.00100 0.00047 -0.00070
O27 0.00386 -0.00279 -0.00131
O28 -0.00090 -0.00012 0.00107
S1 0.00586 0.00305 -0.00281
S2 -0.00430 0.00252 0.00319
S3 0.00423 -0.00637 -0.00150
S4 0.15621 0.13896 -0.09550
S5 -0.00290 0.00047 -0.00099
S6 -0.00058 -0.00436 -0.00250
S7 -0.00351 0.00396 -0.00100
Ti1 0.00137 -0.00361 -0.00492
Ti2 -0.00028 -0.00191 -0.00220
Sn1 0.00026 -0.00035 0.00317
Sn2 -0.01010 -0.00736 0.00847
Sn3 0.00917 -0.00670 0.02715

O10 moved by -0.01500 -0.00002 -0.00001
O1 -0.00632 0.00376 0.00414
O2 -0.00198 -0.00094 0.00015
O3 -0.00146 -0.01470 -0.00144
O4 0.00209 -0.00148 -0.00358
O5 0.00226 -0.00419 -0.00510
O6 -0.00682 0.00127 -0.00135
O7 0.00118 0.00335 -0.00109
O8 -0.00233 0.00453 0.00252
O9 0.01260 0.01824 -0.02451
O10 0.18851 0.16068 -0.08507
O11 -0.00027 -0.00157 0.00033
O12 0.00348 -0.00711 -0.00105
O13 -0.00103 -0.00008 0.00003
O14 -0.00620 0.00643 -0.00542
O15 -0.00011 0.00361 -0.00220
O16 -0.00225 -0.00156 -0.00006
O17 -0.00037 0.00165 0.00052
O18 -0.00080 0.00215 0.01317
O19 0.00001 -0.00092 0.00414
O20 -0.04468 -0.04433 0.04635
O21 -0.00042 -0.00012 0.00048
O22 0.00139 -0.00173 -0.00006
O23 -0.00036 0.00061 0.00305
O24 0.01663 -0.00407 0.00107
O25 -0.00115 -0.00103 -0.00269
O26 0.00088 0.00016 0.00037
O27 0.00343 -0.00200 0.00063
O28 -0.00044 -0.00049 0.00372
S1 0.00399 0.00103 -0.00382
S2 0.00749 -0.00582 -0.00075
S3 0.00535 0.00122 -0.00290
S4 -0.15972 -0.14377 0.09419
S5 -0.00362 0.00166 0.00042
S6 -0.00148 0.00200 -0.00475
S7 -0.00216 0.00339 -0.00486
Ti1 -0.00073 0.00053 0.00417
Ti2 0.00030 0.00127 -0.00039
Sn1 0.00002 -0.00091 -0.00074
Sn2 0.01204 0.00544 -0.00566
Sn3 -0.01699 0.01386 -0.02200

O10 moved by -0.00124 0.01495 -0.00001
O1 0.00126 -0.00728 0.00335
O2 -0.00149 0.00437 0.00459
O3 -0.00239 -0.01829 -0.00414
O4 0.00155 -0.00333 -0.00347
O5 -0.00469 0.01364 0.00315
O6 -0.00529 -0.01117 0.00234
O7 0.00168 0.00587 -0.00110
O8 0.00142 0.01077 -0.00227
O9 0.00333 0.02077 -0.03557
O10 -0.14904 -0.47649 0.27264
O11 -0.00018 0.00302 -0.00046
O12 0.00184 0.00289 -0.00088
O13 -0.00959 0.01289 0.00038
O14 -0.00615 0.00531 -0.00540
O15 -0.00368 -0.00942 0.01002
O16 0.00643 0.01409 0.00049
O17 0.00102 -0.00231 -0.00141
O18 -0.00131 0.00046 0.00971
O19 -0.00069 0.00191 -0.00114
O20 0.00823 -0.00274 -0.01037
O21 -0.00171 0.00156 0.00096
O22 -0.00014 0.00103 -0.00040
O23 0.00066 0.00521 0.01154
O24 0.00720 0.09132 -0.00842
O25 -0.00010 0.00549 0.00232
O26 0.00107 0.00052 -0.00221
O27 0.00392 -0.00405 -0.00457
O28 -0.00078 0.00034 -0.00382
S1 0.00545 0.00816 0.00015
S2 0.00062 0.02026 -0.00438
S3 0.00531 -0.03070 -0.01136
S4 0.11705 0.38224 -0.21231
S5 -0.00016 -0.00933 -0.00926
S6 -0.00075 -0.00759 0.00105
S7 -0.00408 0.00400 0.00499
Ti1 0.02101 -0.03729 -0.01395
Ti2 0.00022 -0.00262 -0.00241
Sn1 0.00043 -0.00088 0.00604
Sn2 0.00697 -0.00945 0.01330
Sn3 -0.00448 0.01684 -0.00774

O10 moved by 0.00124 -0.01495 0.00001
O1 -0.00620 0.00943 -0.00383
O2 -0.00173 -0.00395 -0.00246
O3 -0.00177 -0.01178 0.00108
O4 0.00213 0.00014 -0.00298
O5 0.01262 -0.02437 -0.01101
O6 0.00622 0.01521 0.00097
O7 0.00065 0.00079 -0.00137
O8 -0.00154 0.00262 0.00475
O9 0.00026 -0.01845 0.03836
O10 0.13455 0.45803 -0.25608
O11 -0.00013 -0.00278 0.00115
O12 0.00512 -0.01565 -0.00138
O13 0.00659 -0.01103 -0.00037
O14 -0.00647 0.00729 -0.00570
O15 0.00257 0.01156 -0.01062
O16 -0.00903 -0.01416 -0.00052
O17 0.00033 0.00387 0.00032
O18 -0.00055 0.00335 0.01567
O19 0.00012 -0.00203 0.00655
O20 -0.01229 0.00473 0.00961
O21 0.00069 -0.00177 -0.00005
O22 0.00186 -0.00277 0.00033
O23 -0.00104 -0.00330 -0.00363
O24 -0.00738 -0.08625 0.00789
O25 0.00085 -0.00382 -0.00221
O26 0.00082 0.00011 0.00184
O27 0.00336 -0.00074 0.00388
O28 -0.00056 -0.00093 0.00857
S1 0.00439 -0.00406 -0.00675
S2 0.00246 -0.02300 0.00690
S3 0.00421 0.02535 0.00697
S4 -0.10445 -0.36467 0.19176
S5 -0.00633 0.01140 0.00852
S6 -0.00131 0.00526 -0.00823
S7 -0.00160 0.00334 -0.01081
Ti1 -0.01981 0.03372 0.01314
Ti2 -0.00021 0.00197 -0.00008
Sn1 -0.00015 -0.00032 -0.00355
Sn2 -0.00471 0.00772 -0.01058
Sn3 -0.00259 -0.01006 0.01396

O10 moved by -0.00152 -0.00378 0.01443
O1 -0.01368 0.01555 0.00798
O2 0.00012 -0.00146 -0.00610
O3 -0.00177 -0.01072 0.00303
O4 0.00193 0.00148 -0.00082
O5 0.01009 -0.01806 -0.01475
O6 0.00818 0.01830 0.00529
O7 0.00030 0.00032 -0.00002
O8 -0.00275 -0.00022 0.00722
O9 0.01026 -0.06611 0.06414
O10 0.13274 0.38958 -0.40806
O11 0.00026 -0.00405 0.00191
O12 0.00578 -0.01849 0.00007
O13 0.00270 -0.00654 -0.00294
O14 -0.00723 0.00840 -0.00418
O15 0.00200 0.01548 -0.01248
O16 -0.00587 -0.00831 -0.00212
O17 -0.00292 0.00702 0.00507
O18 -0.00044 0.00489 0.02017
O19 0.00043 -0.00362 0.01047
O20 -0.04119 -0.03361 0.01624
O21 0.00185 -0.00208 0.00099
O22 0.00175 -0.00290 0.00087
O23 -0.00111 -0.00320 -0.00398
O24 0.00359 -0.02025 -0.01908
O25 -0.00440 -0.00916 -0.01293
O26 0.00019 0.00062 0.00598
O27 0.00280 -0.00022 0.00571
O28 -0.00103 -0.00160 0.01171
S1 0.00542 -0.00635 -0.01466
S2 0.01509 -0.03408 0.00563
S3 0.00286 0.01561 0.01174
S4 -0.11035 -0.26877 0.28772
S5 -0.00819 0.01387 0.00823
S6 -0.00125 0.00932 -0.01234
S7 -0.00044 0.00324 -0.01525
Ti1 -0.00633 0.01762 0.02218
Ti2 0.00010 -0.00119 -0.00334
Sn1 -0.00021 -0.00259 -0.01279
Sn2 -0.00751 0.01970 -0.01737
Sn3 0.00823 -0.01737 0.06082

O10 moved by 0.00152 0.00378 -0.01443
O1 0.00845 -0.01297 -0.00808
O2 -0.00335 0.00187 0.00832
O3 -0.00239 -0.01936 -0.00609
O4 0.00174 -0.00469 -0.00559
O5 -0.00231 0.00740 0.00677
O6 -0.00713 -0.01404 -0.00182
O7 0.00206 0.00636 -0.00248
O8 0.00262 0.01365 -0.00475
O9 -0.00746 0.07103 -0.06326
O10 -0.14700 -0.40885 0.41486
O11 -0.00054 0.00432 -0.00120
O12 0.00119 0.00566 -0.00235
O13 -0.00566 0.00831 0.00294
O14 -0.00539 0.00419 -0.00689
O15 -0.00304 -0.01309 0.01163
O16 0.00317 0.00804 0.00210
O17 0.00418 -0.00536 -0.00611
O18 -0.00142 -0.00108 0.00524
O19 -0.00100 0.00351 -0.00502
O20 0.03841 0.03679 -0.01714
O21 -0.00287 0.00187 -0.00011
O22 -0.00006 0.00119 -0.00091
O23 0.00072 0.00507 0.01174
O24 -0.00464 0.02033 0.01900
O25 0.00529 0.01093 0.01328
O26 0.00169 0.00002 -0.00630
O27 0.00448 -0.00456 -0.00639
O28 -0.00031 0.00099 -0.00693
S1 0.00443 0.01051 0.00799
S2 -0.01167 0.03079 -0.00291
S3 0.00676 -0.02077 -0.01613
S4 0.12176 0.28960 -0.30189
S5 0.00168 -0.01173 -0.00878
S6 -0.00081 -0.01172 0.00508
S7 -0.00523 0.00410 0.00941
Ti1 0.00685 -0.02054 -0.02285
Ti2 -0.00008 0.00052 0.00070
Sn1 0.00050 0.00133 0.01521
Sn2 0.00990 -0.02158 0.02012
Sn3 -0.01353 0.02198 -0.05045

O11 moved by 0.01500 0.00002 0.00001
O1 -0.00276 0.00135 0.00066
O2 0.00026 0.00515 0.01519
O3 0.00032 -0.01165 -0.00350
O4 0.02107 0.01023 -0.00599
O5 0.00214 -0.00439 -0.00163
O6 0.00078 0.00263 0.00255
O7 -0.00041 0.00146 -0.00048
O8 0.04497 0.03541 0.02009
O9 0.00347 0.00162 0.00290
O10 0.00085 0.00522 -0.00236
O11 -0.58297 -0.13196 -0.18329
O12 0.00338 -0.00588 -0.00086
O13 -0.00062 -0.00069 0.00187
O14 -0.00505 0.00374 -0.00603
O15 -0.00104 -0.00023 0.00114
O16 -0.00405 -0.00208 0.00073
O17 0.00093 0.00044 0.00302
O18 0.00148 0.00133 0.01006
O19 0.02203 -0.01297 0.03518
O20 -0.00122 0.00227 -0.00122
O21 -0.00173 0.00043 -0.00107
O22 0.14367 -0.04087 0.00007
O23 -0.00056 0.00073 0.00467
O24 -0.00036 0.00031 0.00001
O25 0.00090 -0.00071 -0.00150
O26 0.01611 0.01116 -0.02804
O27 0.00325 -0.00188 0.00015
O28 -0.00087 -0.00035 0.00319
S1 -0.00470 0.00124 0.00426
S2 0.00284 -0.00106 -0.00286
S3 0.01042 0.00040 -0.01320
S4 -0.00128 -0.00460 0.00092
S5 -0.00078 0.00153 -0.00079
S6 0.38540 0.09336 0.14694
S7 -0.00327 0.00157 -0.00526
Ti1 0.00067 0.00101 -0.00101
Ti2 -0.02960 0.02116 -0.00192
Sn1 -0.01393 0.01621 0.00110
Sn2 -0.00654 -0.00302 0.00575
Sn3 -0.00324 0.00241 0.00056

O11 moved by -0.01500 -0.00002 -0.00001
O1 -0.00225 0.00091 -0.00109
O2 -0.00362 -0.00470 -0.01264
O3 -0.00443 -0.01838 0.00046
O4 -0.01713 -0.01330 -0.00050
O5 0.00559 -0.00623 -0.00626
O6 0.00025 0.00153 0.00091
O7 0.00275 0.00521 -0.00203
O8 -0.04590 -0.02334 -0.01819
O9 -0.00001 0.00069 0.00089
O10 0.00061 0.00525 -0.00321
O11 0.63156 0.14064 0.20841
O12 0.00360 -0.00693 -0.00142
O13 -0.00236 0.00247 -0.00186
O14 -0.00765 0.00866 -0.00506
O15 -0.00002 0.00253 -0.00187
O16 0.00133 0.00183 -0.00082
O17 0.00040 0.00117 -0.00410
O18 -0.00328 0.00252 0.01537
O19 -0.02238 0.01271 -0.02991
O20 -0.00247 0.00042 0.00013
O21 0.00068 -0.00062 0.00192
O22 -0.14532 0.04027 0.00001
O23 0.00017 0.00116 0.00311
O24 -0.00063 0.00096 -0.00039
O25 -0.00001 0.00243 0.00181
O26 -0.01420 -0.01039 0.02700
O27 0.00402 -0.00290 -0.00085
O28 -0.00050 -0.00025 0.00159
S1 0.01435 0.00284 -0.01090
S2 0.00034 -0.00207 0.00538
S3 -0.00068 -0.00546 0.00868
S4 -0.00097 -0.00442 0.00052
S5 -0.00569 0.00056 0.00024
S6 -0.43355 -0.10589 -0.17802
S7 -0.00237 0.00577 -0.00055
Ti1 0.00008 -0.00425 0.00029
Ti2 0.03077 -0.02000 -0.00017
Sn1 0.01404 -0.01736 0.00145
Sn2 0.00881 0.00116 -0.00299
Sn3 -0.00393 0.00482 0.00463

O11 moved by -0.00124 0.01495 -0.00001
O1 -0.00223 0.00082 -0.00070
O2 -0.00055 0.00216 0.02022
O3 0.00130 -0.00299 -0.00296
O4 0.01278 0.01515 -0.00677
O5 0.00201 -0.00454 -0.00094
O6 0.00024 0.00143 0.00066
O7 0.00087 0.00379 -0.00286
O8 0.07495 0.03565 0.02368
O9 -0.00325 0.00380 -0.00445
O10 0.00241 0.00827 -0.00616
O11 -0.08790 -0.21366 -0.01006
O12 0.00341 -0.00460 -0.00152
O13 0.00036 -0.00238 0.00230
O14 -0.01692 0.02721 -0.00936
O15 -0.00013 0.00128 -0.00167
O16 -0.00498 -0.00437 0.00110
O17 0.00152 -0.00064 -0.00337
O18 0.00023 0.00436 0.00874
O19 -0.00313 -0.02507 0.00126
O20 0.00234 0.00430 -0.00784
O21 -0.00275 0.00128 -0.00228
O22 -0.01452 -0.02657 -0.00422
O23 -0.00116 0.00055 0.00145
O24 0.00068 -0.00193 -0.00255
O25 -0.00165 -0.00358 -0.00481
O26 0.01455 0.00589 -0.02527
O27 0.00267 -0.00090 0.00082
O28 -0.00182 -0.00058 0.00399
S1 0.00502 -0.01806 0.01171
S2 0.00066 -0.00038 0.00473
S3 0.01175 0.00404 -0.01667
S4 -0.00563 -0.00534 0.00865
S5 -0.00068 -0.00170 0.00354
S6 -0.00244 0.13535 -0.00326
S7 -0.00132 0.00086 -0.00680
Ti1 0.00116 0.00548 0.00494
Ti2 0.02227 0.05344 -0.00454
Sn1 -0.00638 0.00501 0.01168
Sn2 -0.00090 -0.00480 0.01685
Sn3 -0.00286 0.00198 0.00268

O11 moved by 0.00124 -0.01495 0.00001
O1 -0.00279 0.00144 0.00030
O2 -0.00263 -0.00173 -0.01760
O3 -0.00547 -0.02683 -0.00018
O4 -0.00893 -0.01800 0.00026
O5 0.00572 -0.00607 -0.00694
O6 0.00080 0.00275 0.00282
O7 0.00144 0.00283 0.00037
O8 -0.07649 -0.02325 -0.02161
O9 0.00678 -0.00149 0.00830
O10 -0.00095 0.00219 0.00063
O11 0.08252 0.21056 0.00972
O12 0.00358 -0.00822 -0.00076
O13 -0.00332 0.00415 -0.00226
O14 0.00391 -0.01382 -0.00186
O15 -0.00094 0.00100 0.00098
O16 0.00225 0.00412 -0.00114
O17 -0.00019 0.00226 0.00241
O18 -0.00207 -0.00057 0.01649
O19 0.00332 0.02445 0.00485
O20 -0.00603 -0.00159 0.00677
O21 0.00170 -0.00148 0.00313
O22 0.01774 0.02379 0.00417
O23 0.00076 0.00133 0.00635
O24 -0.00167 0.00323 0.00220
O25 0.00247 0.00533 0.00503
O26 -0.01223 -0.00533 0.02406
O27 0.00459 -0.00386 -0.00152
O28 0.00046 -0.00002 0.00078
S1 0.00502 0.02186 -0.01788
S2 0.00257 -0.00276 -0.00233
S3 -0.00203 -0.00912 0.01202
S4 0.00339 -0.00369 -0.00728
S5 -0.00577 0.00385 -0.00412
S6 0.00187 -0.13668 -0.00300
S7 -0.00434 0.00643 0.00098
Ti1 -0.00035 -0.00868 -0.00568
Ti2 -0.01977 -0.05044 0.00229
Sn1 0.00634 -0.00573 -0.00920
Sn2 0.00306 0.00260 -0.01402
Sn3 -0.00431 0.00523 0.00246

O11 moved by -0.00152 -0.00378 0.01443
O1 -0.00330 0.00184 0.00144
O2 0.00273 0.00682 0.00682
O3 -0.00350 -0.01714 -0.00313
O4 0.00023 -0.00378 -0.00396
O5 0.00310 -0.00326 -0.00206
O6 0.00111 0.00349 0.00378
O7 -0.00036 0.00038 0.00144
O8 -0.00920 0.00034 -0.02247
O9 0.00427 0.00004 0.00474
O10 0.00031 0.00369 -0.00062
O11 -0.09160 0.04530 -0.17060
O12 0.00367 -0.00745 -0.00025
O13 -0.00071 0.00076 0.00151
O14 -0.00779 0.00574 -0.00943
O15 -0.00172 -0.00142 0.00337
O16 -0.00137 0.00155 0.00518
O17 -0.00044 0.00210 0.00730
O18 -0.00220 -0.00211 0.00838
O19 0.05169 -0.00672 0.04440
O20 -0.00236 0.00095 0.00094
O21 0.00089 -0.00139 0.00253
O22 -0.02379 0.01393 -0.01653
O23 0.00053 0.00094 0.00849
O24 -0.00056 0.00023 0.00096
O25 0.00151 0.00040 0.00227
O26 -0.00985 -0.01657 0.00379
O27 0.00338 -0.00135 -0.00059
O28 -0.00061 0.00018 0.00254
S1 0.00651 0.00595 0.00329
S2 0.00452 -0.00151 -0.00785
S3 0.00344 -0.00591 -0.00943
S4 -0.00043 -0.00269 -0.00235
S5 -0.00388 0.00460 -0.00635
S6 0.09856 -0.01548 0.13824
S7 -0.00269 0.00257 -0.00202
Ti1 0.00085 0.00007 -0.00825
Ti2 -0.01322 -0.03313 0.02591
Sn1 -0.00360 0.01391 -0.01033
Sn2 -0.00073 0.00177 -0.00069
Sn3 -0.00339 0.00238 -0.00046

O11 moved by 0.00152 0.00378 -0.01443
O1 -0.00171 0.00041 -0.00186
O2 -0.00587 -0.00632 -0.00455
O3 -0.00068 -0.01293 0.00009
O4 0.00339 0.00052 -0.00243
O5 0.00468 -0.00733 -0.00586
O6 -0.00008 0.00066 -0.00033
O7 0.00272 0.00630 -0.00393
O8 0.00940 0.01301 0.02496
O9 -0.00076 0.00224 -0.00091
O10 0.00114 0.00676 -0.00494
O11 0.09256 -0.04477 0.17078
O12 0.00331 -0.00536 -0.00201
O13 -0.00227 0.00106 -0.00151
O14 -0.00480 0.00681 -0.00163
O15 0.00066 0.00371 -0.00409
O16 -0.00129 -0.00168 -0.00505
O17 0.00176 -0.00050 -0.00840
O18 0.00038 0.00597 0.01708
O19 -0.05394 0.00681 -0.04079
O20 -0.00131 0.00175 -0.00203
O21 -0.00191 0.00120 -0.00165
O22 0.02614 -0.01570 0.01641
O23 -0.00092 0.00095 -0.00067
O24 -0.00043 0.00102 -0.00133
O25 -0.00064 0.00133 -0.00198
O26 0.01219 0.01767 -0.00451
O27 0.00390 -0.00344 -0.00009
O28 -0.00075 -0.00079 0.00225
S1 0.00337 -0.00185 -0.01004
S2 -0.00135 -0.00160 0.01036
S3 0.00606 0.00062 0.00503
S4 -0.00182 -0.00628 0.00378
S5 -0.00262 -0.00251 0.00573
S6 -0.10129 0.01237 -0.14349
S7 -0.00298 0.00477 -0.00384
Ti1 -0.00004 -0.00330 0.00743
Ti2 0.01294 0.03235 -0.02792
Sn1 0.00386 -0.01520 0.01281
Sn2 0.00276 -0.00358 0.00348
Sn3 -0.00377 0.00486 0.00563

O12 moved by 0.01500 0.00002 0.00001
O1 -0.00059 -0.00039 -0.00073
O2 -0.00178 0.00032 0.00182
O3 -0.00217 -0.01508 -0.00192
O4 0.00309 -0.00125 -0.00427
O5 0.00354 -0.00457 -0.00344
O6 -0.00130 -0.00072 0.00046
O7 -0.01061 0.03159 -0.00537
O8 -0.00009 0.00663 0.00125
O9 0.00189 0.00062 0.00233
O10 0.00073 0.00361 -0.00084
O11 -0.00026 0.00004 0.00050
O12 -0.22074 0.26377 0.09675
O13 -0.00159 0.00141 0.00016
O14 -0.00755 0.00691 -0.00623
O15 -0.00022 -0.00018 -0.00099
O16 -0.00093 0.00023 0.00002
O17 0.00284 -0.00430 -0.00407
O18 0.00170 0.00494 0.00643
O19 -0.00008 -0.00001 0.00278
O20 -0.00213 0.00103 -0.00038
O21 0.06079 -0.06364 0.00684
O22 0.00094 -0.00089 0.00004
O23 -0.02103 -0.00399 0.00209
O24 -0.00032 -0.00022 -0.00053
O25 -0.00013 0.00046 -0.00082
O26 -0.00026 -0.00025 0.00422
O27 0.00254 -0.00371 -0.00231
O28 0.00123 0.00149 0.00356
S1 0.00555 0.00348 0.00022
S2 -0.00202 0.00171 0.00573
S3 0.00448 -0.00340 -0.00264
S4 -0.00037 -0.00252 0.00036
S5 0.19583 -0.23795 -0.08651
S6 -0.00088 -0.00096 -0.00367
S7 0.00451 0.00692 0.00058
Ti1 0.00142 -0.00200 0.00208
Ti2 0.00037 -0.00150 -0.00388
Sn1 -0.01500 0.00444 -0.01055
Sn2 0.00112 -0.00041 0.00142
Sn3 -0.00256 0.00835 -0.00049

O12 moved by -0.01500 -0.00002 -0.00001
O1 -0.00440 0.00268 0.00032
O2 -0.00146 0.00007 0.00043
O3 -0.00199 -0.01499 -0.00114
O4 0.00058 -0.00195 -0.00216
O5 0.00423 -0.00607 -0.00449
O6 0.00236 0.00492 0.00300
O7 0.01315 -0.02449 0.00294
O8 0.00000 0.00680 0.00122
O9 0.00160 0.00169 0.00151
O10 0.00071 0.00687 -0.00473
O11 -0.00004 0.00022 0.00020
O12 0.22783 -0.26815 -0.09695
O13 -0.00140 0.00038 -0.00016
O14 -0.00504 0.00567 -0.00485
O15 -0.00083 0.00252 0.00026
O16 -0.00175 -0.00044 0.00000
O17 -0.00149 0.00585 0.00296
O18 -0.00353 -0.00117 0.01908
O19 -0.00049 -0.00009 0.00263
O20 -0.00158 0.00167 -0.00067
O21 -0.05972 0.06124 -0.00581
O22 0.00077 -0.00084 -0.00009
O23 0.02036 0.00622 0.00589
O24 -0.00068 0.00153 0.00020
O25 0.00101 0.00132 0.00118
O26 0.00211 0.00087 -0.00451
O27 0.00476 -0.00106 0.00162
O28 -0.00255 -0.00197 0.00124
S1 0.00429 0.00061 -0.00685
S2 0.00514 -0.00492 -0.00321
S3 0.00512 -0.00177 -0.00182
S4 -0.00186 -0.00653 0.00102
S5 -0.20423 0.23281 0.08330
S6 -0.00118 -0.00143 -0.00354
S7 -0.01012 0.00057 -0.00631
Ti1 -0.00075 -0.00131 -0.00306
Ti2 -0.00036 0.00088 0.00127
Sn1 0.01505 -0.00552 0.01296
Sn2 0.00100 -0.00147 0.00132
Sn3 -0.00464 -0.00123 0.00578

O12 moved by -0.00124 0.01495 -0.00001
O1 -0.00808 0.01265 0.00308
O2 -0.00118 -0.00106 -0.00050
O3 -0.00270 -0.01878 -0.00135
O4 0.00121 -0.00339 -0.00390
O5 0.00589 -0.01058 -0.00714
O6 0.00727 0.01281 0.00442
O7 0.00276 0.06132 -0.00003
O8 0.00076 0.01084 0.00156
O9 0.00124 0.00394 0.00014
O10 0.00140 0.01473 -0.01300
O11 0.00039 0.00201 -0.00019
O12 0.27319 -0.72520 -0.21957
O13 -0.00020 -0.00224 0.00102
O14 -0.00523 0.00446 -0.00605
O15 -0.00056 0.00812 0.00005
O16 -0.00281 -0.00302 0.00203
O17 -0.00116 0.00975 0.00657
O18 -0.00104 -0.00408 0.00435
O19 -0.00034 0.00411 -0.00260
O20 -0.00098 0.00283 -0.00070
O21 -0.03057 0.01692 0.00116
O22 0.00019 0.00062 -0.00058
O23 -0.00823 0.01369 0.03096
O24 -0.00151 0.00666 0.00221
O25 0.00315 0.00373 0.00590
O26 0.00121 0.00078 -0.00770
O27 0.00230 0.00379 0.00184
O28 0.00210 0.00587 0.00384
S1 0.00570 0.00928 -0.00064
S2 0.00571 -0.02061 -0.00880
S3 0.00488 0.00689 -0.00084
S4 -0.00424 -0.01602 0.00177
S5 -0.21852 0.63719 0.18610
S6 -0.00145 -0.00874 -0.00022
S7 -0.00516 -0.00645 -0.01187
Ti1 -0.00748 -0.00719 -0.01706
Ti2 -0.00040 0.00048 0.00468
Sn1 -0.01147 -0.01167 0.02832
Sn2 0.00053 -0.00332 -0.00171
Sn3 -0.00659 -0.01112 0.01445

O12 moved by 0.00124 -0.01495 0.00001
O1 0.00305 -0.01036 -0.00350
O2 -0.00205 0.00145 0.00274
O3 -0.00147 -0.01133 -0.00173
O4 0.00250 0.00018 -0.00259
O5 0.00189 -0.00006 -0.00078
O6 -0.00622 -0.00862 -0.00096
O7 -0.00046 -0.05745 -0.00251
O8 -0.00085 0.00260 0.00094
O9 0.00224 -0.00161 0.00366
O10 0.00004 -0.00418 0.00730
O11 -0.00067 -0.00172 0.00091
O12 -0.29707 0.77667 0.24447
O13 -0.00277 0.00404 -0.00099
O14 -0.00741 0.00814 -0.00508
O15 -0.00049 -0.00573 -0.00082
O16 0.00016 0.00284 -0.00203
O17 0.00242 -0.00809 -0.00761
O18 -0.00076 0.00795 0.02088
O19 -0.00024 -0.00422 0.00809
O20 -0.00271 -0.00013 -0.00036
O21 0.02987 -0.01687 -0.00053
O22 0.00149 -0.00231 0.00055
O23 0.00803 -0.01131 -0.02314
O24 0.00051 -0.00531 -0.00254
O25 -0.00226 -0.00193 -0.00554
O26 0.00069 -0.00011 0.00734
O27 0.00496 -0.00835 -0.00242
O28 -0.00321 -0.00632 0.00087
S1 0.00415 -0.00504 -0.00577
S2 -0.00244 0.01739 0.01138
S3 0.00466 -0.01207 -0.00364
S4 0.00199 0.00691 -0.00035
S5 0.24221 -0.69736 -0.21327
S6 -0.00061 0.00630 -0.00708
S7 -0.00076 0.01355 0.00592
Ti1 0.00822 0.00381 0.01610
Ti2 0.00042 -0.00119 -0.00726
Sn1 0.01198 0.01006 -0.02592
Sn2 0.00160 0.00144 0.00444
Sn3 -0.00063 0.01835 -0.00921

O12 moved by -0.00152 -0.00378 0.01443
O1 -0.00028 -0.00275 -0.00314
O2 -0.00299 -0.00126 0.00758
O3 -0.00143 -0.01352 0.00054
O4 -0.00034 -0.00193 0.00021
O5 0.00367 -0.00590 -0.00288
O6 -0.00196 -0.00036 0.00001
O7 0.00034 -0.03532 -0.01933
O8 -0.00047 0.00590 0.00250
O9 0.00263 0.00118 0.00501
O10 0.00046 0.00329 0.00079
O11 0.00000 -0.00066 0.00129
O12 0.05378 -0.06652 -0.14633
O13 -0.00072 -0.00031 0.00208
O14 -0.00416 0.00504 -0.00292
O15 0.00084 0.00329 -0.00331
O16 -0.00252 -0.00172 0.00262
O17 0.00177 -0.00180 -0.00604
O18 -0.00664 -0.00191 0.02839
O19 -0.00023 -0.00138 0.00476
O20 -0.00326 0.00128 0.00138
O21 0.00756 -0.00336 -0.02287
O22 0.00098 -0.00136 0.00110
O23 -0.01070 0.05947 0.03780
O24 -0.00120 0.00363 0.00194
O25 0.00338 0.00403 0.00688
O26 0.00068 -0.00053 0.00278
O27 0.00328 -0.00168 -0.00179
O28 -0.00154 0.00041 -0.00166
S1 0.00408 -0.00187 -0.01594
S2 -0.00063 -0.00121 0.01152
S3 0.00773 0.00157 -0.01030
S4 0.00078 -0.00555 -0.00402
S5 -0.04539 0.05455 0.15098
S6 -0.00125 0.00013 -0.00688
S7 -0.00238 0.00089 0.00101
Ti1 -0.00877 -0.00811 -0.01565
Ti2 -0.00033 0.00286 -0.00903
Sn1 0.00830 0.00840 -0.00101
Sn2 0.00001 -0.00200 -0.00421
Sn3 -0.00309 0.00512 0.00612

O12 moved by 0.00152 0.00378 -0.01443
O1 -0.00479 0.00510 0.00276
O2 -0.00023 0.00165 -0.00536
O3 -0.00273 -0.01658 -0.00361
O4 0.00399 -0.00128 -0.00662
O5 0.00409 -0.00473 -0.00503
O6 0.00305 0.00460 0.00348
O7 0.00186 0.04175 0.01658
O8 0.00039 0.00757 -0.00003
O9 0.00085 0.00112 -0.00119
O10 0.00099 0.00720 -0.00639
O11 -0.00029 0.00094 -0.00060
O12 -0.04434 0.05094 0.14185
O13 -0.00226 0.00212 -0.00206
O14 -0.00843 0.00753 -0.00817
O15 -0.00193 -0.00097 0.00263
O16 -0.00013 0.00154 -0.00262
O17 -0.00048 0.00353 0.00508
O18 0.00454 0.00548 -0.00264
O19 -0.00034 0.00130 0.00061
O20 -0.00044 0.00141 -0.00244
O21 -0.00885 0.00359 0.02362
O22 0.00072 -0.00035 -0.00117
O23 0.01055 -0.05907 -0.03110
O24 0.00021 -0.00234 -0.00230
O25 -0.00252 -0.00227 -0.00658
O26 0.00122 0.00117 -0.00323
O27 0.00398 -0.00304 0.00113
O28 0.00024 -0.00098 0.00636
S1 0.00574 0.00597 0.00932
S2 0.00388 -0.00204 -0.00918
S3 0.00181 -0.00678 0.00587
S4 -0.00302 -0.00348 0.00542
S5 0.03705 -0.04819 -0.14840
S6 -0.00081 -0.00257 -0.00029
S7 -0.00343 0.00629 -0.00692
Ti1 0.00958 0.00486 0.01483
Ti2 0.00033 -0.00347 0.00653
Sn1 -0.00807 -0.00979 0.00384
Sn2 0.00212 0.00012 0.00696
Sn3 -0.00410 0.00217 -0.00094

O13 moved by 0.01500 0.00002 0.00001
O1 0.00002 -0.00319 0.00114
O2 -0.00877 -0.00173 0.01957
O3 -0.00272 -0.01717 -0.00160
O4 0.00062 -0.00351 -0.00199
O5 0.04588 -0.05341 0.01276
O6 -0.00138 -0.00237 0.00173
O7 0.00059 0.00311 -0.00005
O8 0.00075 0.00897 0.00099
O9 0.00190 -0.00192 0.00053
O10 0.00027 -0.00298 -0.00059
O11 0.00074 0.00208 0.00177
O12 0.00339 -0.00513 -0.00001
O13 -0.35672 0.18821 -0.16187
O14 -0.00457 0.00428 -0.00374
O15 -0.00329 -0.00950 0.00755
O16 0.09243 0.02056 0.02622
O17 0.00013 -0.00004 0.00203
O18 -0.00094 0.00156 0.01450
O19 -0.00032 0.00029 0.00410
O20 0.00005 -0.00294 -0.00293
O21 0.00097 -0.00019 0.00335
O22 -0.00036 0.00137 0.00152
O23 0.01355 0.00067 0.01169
O24 0.01052 -0.02248 -0.00759
O25 -0.00693 -0.00811 -0.01741
O26 -0.00040 0.00048 0.00534
O27 0.00365 -0.00247 -0.00064
O28 -0.00051 -0.00028 0.00198
S1 0.00475 0.00653 -0.00626
S2 0.00227 0.00935 -0.00618
S3 0.22568 -0.11549 0.09410
S4 0.00129 0.01509 0.00717
S5 -0.00338 -0.00089 -0.00773
S6 -0.00151 -0.00564 -0.00645
S7 -0.00306 0.00351 -0.00272
Ti1 -0.00884 -0.01977 0.01173
Ti2 0.00134 -0.00096 -0.01580
Sn1 0.00112 -0.00031 -0.00459
Sn2 0.00289 0.00205 0.00783
Sn3 -0.01113 0.01238 0.01052

O13 moved by -0.01500 -0.00002 -0.00001
O1 -0.00502 0.00541 -0.00153
O2 0.00610 0.00180 -0.01622
O3 -0.00146 -0.01296 -0.00148
O4 0.00304 0.00027 -0.00444
O5 -0.03864 0.04455 -0.02098
O6 0.00238 0.00647 0.00176
O7 0.00176 0.00357 -0.00242
O8 -0.00082 0.00451 0.00146
O9 0.00158 0.00416 0.00325
O10 0.00114 0.01329 -0.00490
O11 -0.00100 -0.00175 -0.00104
O12 0.00359 -0.00769 -0.00225
O13 0.37184 -0.19770 0.18029
O14 -0.00798 0.00825 -0.00731
O15 0.00211 0.01169 -0.00810
O16 -0.09667 -0.02098 -0.02780
O17 0.00117 0.00168 -0.00300
O18 -0.00092 0.00223 0.01091
O19 -0.00025 -0.00038 0.00133
O20 -0.00372 0.00556 0.00182
O21 -0.00194 0.00001 -0.00245
O22 0.00202 -0.00303 -0.00156
O23 -0.01369 0.00118 -0.00353
O24 -0.01126 0.02330 0.00710
O25 0.00720 0.00991 0.01742
O26 0.00226 0.00016 -0.00558
O27 0.00365 -0.00233 -0.00006
O28 -0.00085 -0.00033 0.00277
S1 0.00508 -0.00230 -0.00036
S2 0.00091 -0.01232 0.00850
S3 -0.23467 0.12287 -0.11595
S4 -0.00348 -0.02372 -0.00563
S5 -0.00322 0.00293 0.00700
S6 -0.00057 0.00316 -0.00076
S7 -0.00263 0.00386 -0.00309
Ti1 0.01175 0.01431 -0.01271
Ti2 -0.00128 0.00027 0.01285
Sn1 -0.00080 -0.00098 0.00700
Sn2 -0.00074 -0.00385 -0.00491
Sn3 0.00399 -0.00502 -0.00542

O13 moved by -0.00124 0.01495 -0.00001
O1 -0.00825 0.01035 -0.00276
O2 -0.01612 -0.00114 -0.05561
O3 -0.00111 -0.01188 -0.00120
O4 0.00332 0.00088 -0.00470
O5 -0.07309 0.04377 -0.02146
O6 0.00585 0.01172 0.00166
O7 0.00168 0.00356 -0.00368
O8 -0.00120 0.00363 0.00223
O9 0.00058 0.00649 0.00247
O10 0.00169 0.01786 -0.00735
O11 -0.00178 -0.00339 -0.00096
O12 0.00401 -0.00961 -0.00324
O13 0.22434 -0.28154 0.10558
O14 -0.00904 0.00938 -0.00815
O15 0.00240 0.02553 -0.01730
O16 -0.01222 -0.03158 0.00546
O17 0.00147 0.00256 -0.00444
O18 -0.00095 0.00243 0.01054
O19 -0.00015 -0.00087 0.00188
O20 -0.00301 0.00683 0.00101
O21 -0.00205 -0.00029 -0.00305
O22 0.00335 -0.00443 -0.00096
O23 -0.00563 -0.00160 -0.00743
O24 -0.01051 0.02754 0.00698
O25 -0.00251 0.02386 0.03396
O26 0.00278 -0.00037 -0.00853
O27 0.00348 -0.00198 0.00061
O28 -0.00088 -0.00035 0.00385
S1 0.00542 -0.00425 0.00011
S2 -0.00019 -0.02258 0.01315
S3 -0.09542 0.18518 -0.06349
S4 -0.00347 -0.03229 -0.00420
S5 -0.00329 0.00597 0.01132
S6 -0.00019 0.00480 -0.00259
S7 -0.00218 0.00371 -0.00443
Ti1 -0.00396 0.03296 0.01130
Ti2 -0.00255 0.00242 0.02152
Sn1 -0.00160 -0.00030 0.00871
Sn2 -0.00234 -0.00822 -0.00959
Sn3 0.00325 -0.01472 -0.00724

O13 moved by 0.00124 -0.01495 0.00001
O1 0.00331 -0.00819 0.00239
O2 0.01295 0.00103 0.05781
O3 -0.00308 -0.01826 -0.00187
O4 0.00032 -0.00413 -0.00172
O5 0.07852 -0.05268 0.01341
O6 -0.00489 -0.00767 0.00182
O7 0.00068 0.00314 0.00119
O8 0.00113 0.00986 0.00022
O9 0.00294 -0.00430 0.00135
O10 -0.00028 -0.00756 0.00187
O11 0.00151 0.00372 0.00170
O12 0.00296 -0.00320 0.00098
O13 -0.22096 0.28349 -0.09718
O14 -0.00352 0.00314 -0.00289
O15 -0.00350 -0.02374 0.01693
O16 0.01082 0.03185 -0.00511
O17 -0.00017 -0.00093 0.00348
O18 -0.00091 0.00136 0.01487
O19 -0.00042 0.00078 0.00357
O20 -0.00065 -0.00422 -0.00210
O21 0.00107 0.00010 0.00397
O22 -0.00168 0.00277 0.00095
O23 0.00548 0.00356 0.01542
O24 0.00976 -0.02676 -0.00746
O25 0.00333 -0.02262 -0.03493
O26 -0.00092 0.00101 0.00827
O27 0.00382 -0.00282 -0.00132
O28 -0.00047 -0.00026 0.00091
S1 0.00442 0.00850 -0.00676
S2 0.00343 0.01963 -0.01084
S3 0.09597 -0.18765 0.05174
S4 0.00126 0.02364 0.00566
S5 -0.00325 -0.00392 -0.01201
S6 -0.00188 -0.00733 -0.00467
S7 -0.00351 0.00365 -0.00138
Ti1 0.00775 -0.03953 -0.01243
Ti2 0.00261 -0.00309 -0.02447
Sn1 0.00190 -0.00098 -0.00633
Sn2 0.00456 0.00650 0.01259
Sn3 -0.01041 0.02213 0.01237

O13 moved by -0.00152 -0.00378 0.01443
O1 -0.00046 -0.00219 0.00155
O2 0.03025 -0.03229 0.07628
O3 -0.00245 -0.01743 -0.00060
O4 -0.00025 -0.00432 -0.00088
O5 0.01570 -0.00449 -0.01837
O6 -0.00102 -0.00068 0.00190
O7 -0.00091 0.00064 0.00318
O8 0.00083 0.00932 0.00187
O9 0.00050 0.00054 -0.00084
O10 0.00050 0.00336 -0.00472
O11 0.00194 0.00312 0.00282
O12 0.00352 -0.00477 0.00160
O13 -0.17007 0.12864 -0.28087
O14 -0.00203 0.00205 -0.00156
O15 -0.00094 -0.01241 0.00636
O16 0.01825 0.00987 -0.01094
O17 -0.00028 0.00035 0.00324
O18 -0.00067 0.00212 0.01803
O19 -0.00020 -0.00016 0.00657
O20 -0.00029 0.00023 -0.00267
O21 0.00127 -0.00200 0.00627
O22 -0.00187 0.00235 0.00234
O23 0.00066 -0.00207 0.01319
O24 0.00243 -0.00751 -0.00364
O25 -0.00635 0.01328 -0.00439
O26 -0.00149 0.00047 0.01249
O27 0.00300 -0.00190 0.00031
O28 -0.00102 -0.00031 0.00383
S1 0.00425 0.00791 -0.01030
S2 0.00389 0.00694 -0.00651
S3 0.13180 -0.11847 0.20841
S4 -0.00168 0.00200 0.00794
S5 -0.00232 0.00169 -0.01665
S6 -0.00180 -0.00653 -0.00925
S7 -0.00206 0.00286 -0.00551
Ti1 -0.02047 0.01589 0.03324
Ti2 0.00253 -0.00131 -0.03282
Sn1 0.00200 0.00138 -0.01263
Sn2 0.00130 -0.00107 0.00421
Sn3 -0.00603 0.00493 0.00749

O13 moved by 0.00152 0.00378 -0.01443
O1 -0.00452 0.00442 -0.00197
O2 -0.03462 0.03445 -0.07768
O3 -0.00171 -0.01260 -0.00246
O4 0.00396 0.00116 -0.00557
O5 -0.00787 -0.00624 0.01085
O6 0.00203 0.00481 0.00155
O7 0.00325 0.00603 -0.00570
O8 -0.00094 0.00406 0.00061
O9 0.00300 0.00176 0.00470
O10 0.00095 0.00708 -0.00082
O11 -0.00227 -0.00291 -0.00213
O12 0.00347 -0.00805 -0.00388
O13 0.18227 -0.13532 0.28978
O14 -0.01066 0.01060 -0.00956
O15 -0.00011 0.01457 -0.00706
O16 -0.02108 -0.01021 0.01121
O17 0.00162 0.00125 -0.00435
O18 -0.00119 0.00170 0.00732
O19 -0.00037 0.00002 -0.00115
O20 -0.00344 0.00247 0.00166
O21 -0.00232 0.00179 -0.00538
O22 0.00362 -0.00413 -0.00239
O23 -0.00108 0.00390 -0.00535
O24 -0.00349 0.00894 0.00337
O25 0.00714 -0.01154 0.00479
O26 0.00340 0.00016 -0.01302
O27 0.00429 -0.00290 -0.00101
O28 -0.00034 -0.00029 0.00092
S1 0.00560 -0.00389 0.00372
S2 -0.00071 -0.01006 0.00906
S3 -0.13587 0.12022 -0.21999
S4 -0.00056 -0.01106 -0.00666
S5 -0.00416 0.00040 0.01610
S6 -0.00024 0.00423 0.00204
S7 -0.00362 0.00449 -0.00031
Ti1 0.02119 -0.01894 -0.03337
Ti2 -0.00254 0.00070 0.03070
Sn1 -0.00176 -0.00259 0.01518
Sn2 0.00081 -0.00083 -0.00156
Sn3 -0.00116 0.00235 -0.00223

O14 moved by 0.01500 0.00002 0.00001
O1 -0.00226 0.00099 -0.00029
O2 0.00200 -0.00840 0.02251
O3 -0.00020 -0.03290 0.01067
O4 0.15520 0.00325 0.00313
O5 0.00189 -0.00332 -0.00056
O6 0.00035 0.00153 0.00142
O7 -0.00079 0.00486 0.00011
O8 -0.00213 -0.00048 -0.00017
O9 0.00172 -0.00001 -0.00008
O10 0.00062 0.00538 -0.00372
O11 0.00107 -0.01022 -0.00380
O12 0.00223 -0.00540 0.00123
O13 0.00023 -0.00174 0.00402
O14 -0.42863 0.25783 -0.14912
O15 -0.00050 0.00076 -0.00009
O16 -0.00385 -0.00223 0.00189
O17 0.00128 0.00057 -0.00223
O18 0.01642 -0.00080 0.05674
O19 0.00037 0.00027 -0.00218
O20 -0.00229 0.00084 -0.00099
O21 0.00053 0.00174 0.00064
O22 0.02916 -0.01449 -0.00496
O23 0.00034 0.00156 0.00692
O24 -0.00010 -0.00147 -0.00142
O25 -0.00040 -0.00184 -0.00191
O26 0.01660 0.00082 -0.03104
O27 0.00382 -0.00399 0.00031
O28 -0.00052 -0.00095 0.00360
S1 0.18366 -0.11926 0.09136
S2 0.00082 -0.00091 0.00200
S3 0.01232 0.00073 -0.01775
S4 0.00011 -0.00283 0.00576
S5 -0.00186 -0.00192 -0.00425
S6 0.00124 0.01329 0.01248
S7 -0.00314 0.00623 -0.00467
Ti1 -0.00066 0.00260 -0.00235
Ti2 0.02813 -0.07806 -0.00116
Sn1 -0.01373 -0.02192 0.00282
Sn2 0.00382 0.00664 0.00384
Sn3 -0.00287 0.00329 0.00128

O14 moved by -0.01500 -0.00002 -0.00001
O1 -0.00273 0.00126 -0.00014
O2 -0.00528 0.00863 -0.01964
O3 -0.00323 0.00230 -0.01367
O4 -0.15510 -0.00528 -0.00965
O5 0.00583 -0.00723 -0.00729
O6 0.00067 0.00260 0.00202
O7 0.00309 0.00185 -0.00260
O8 0.00198 0.01366 0.00260
O9 0.00178 0.00227 0.00387
O10 0.00084 0.00507 -0.00187
O11 -0.00155 0.01041 0.00444
O12 0.00473 -0.00739 -0.00346
O13 -0.00318 0.00351 -0.00393
O14 0.42628 -0.25708 0.15150
O15 -0.00056 0.00153 -0.00064
O16 0.00113 0.00201 -0.00187
O17 0.00008 0.00103 0.00109
O18 -0.01747 0.00492 -0.03101
O19 -0.00089 -0.00041 0.00754
O20 -0.00140 0.00180 -0.00009
O21 -0.00155 -0.00188 0.00022
O22 -0.02664 0.01219 0.00484
O23 -0.00072 0.00035 0.00092
O24 -0.00087 0.00267 0.00101
O25 0.00124 0.00354 0.00216
O26 -0.01444 -0.00025 0.02946
O27 0.00347 -0.00085 -0.00099
O28 -0.00083 0.00033 0.00120
S1 -0.18816 0.13976 -0.11129
S2 0.00234 -0.00218 0.00057
S3 -0.00255 -0.00594 0.01302
S4 -0.00237 -0.00608 -0.00421
S5 -0.00460 0.00395 0.00362
S6 -0.00344 -0.01542 -0.01938
S7 -0.00254 0.00118 -0.00120
Ti1 0.00142 -0.00576 0.00154
Ti2 -0.02251 0.07303 -0.00131
Sn1 0.01358 0.02024 -0.00021
Sn2 -0.00160 -0.00828 -0.00106
Sn3 -0.00429 0.00394 0.00391

O14 moved by -0.00124 0.01495 -0.00001
O1 -0.00287 0.00148 0.00008
O2 -0.00587 0.00651 -0.02042
O3 -0.04964 0.04713 -0.04047
O4 -0.05449 -0.03486 -0.00556
O5 0.00596 -0.00769 -0.00791
O6 0.00082 0.00297 0.00243
O7 0.00280 0.00145 -0.00186
O8 0.00256 0.01923 0.00263
O9 0.00143 0.00223 0.00540
O10 0.00060 0.00421 -0.00080
O11 -0.00270 0.02098 0.00517
O12 0.00420 -0.00828 -0.00301
O13 -0.00361 0.00407 -0.00417
O14 0.29245 -0.34918 0.15087
O15 -0.00068 0.00157 -0.00022
O16 0.00144 0.00268 -0.00255
O17 -0.00013 0.00158 0.00219
O18 -0.01554 -0.02320 -0.01068
O19 -0.00042 0.00125 0.00852
O20 -0.00220 0.00263 0.00108
O21 -0.00090 -0.00208 0.00075
O22 -0.01422 0.02450 0.00647
O23 -0.00042 0.00042 0.00184
O24 -0.00145 0.00403 0.00206
O25 0.00218 0.00548 0.00426
O26 -0.01486 -0.00426 0.02839
O27 0.00396 -0.00020 -0.00151
O28 -0.00054 0.00058 0.00019
S1 -0.12026 0.25079 -0.10231
S2 0.00271 -0.00287 -0.00087
S3 -0.00201 -0.00627 0.01543
S4 -0.00091 -0.00633 -0.00807
S5 -0.00468 0.00511 0.00228
S6 -0.00328 -0.02845 -0.02377
S7 -0.00328 0.00051 0.00076
Ti1 0.00112 -0.00799 0.00073
Ti2 -0.01802 0.06340 -0.00153
Sn1 0.01004 0.01700 -0.00581
Sn2 -0.00485 -0.01442 -0.00395
Sn3 -0.00448 0.00431 0.00389

O14 moved by 0.00124 -0.01495 0.00001
O1 -0.00214 0.00077 -0.00051
O2 0.00272 -0.00614 0.02305
O3 0.04408 -0.07391 0.03589
O4 0.05791 0.03109 -0.00079
O5 0.00178 -0.00288 0.00002
O6 0.00021 0.00117 0.00102
O7 -0.00047 0.00525 -0.00061
O8 -0.00271 -0.00593 -0.00019
O9 0.00208 0.00002 -0.00156
O10 0.00085 0.00622 -0.00476
O11 0.00247 -0.02135 -0.00454
O12 0.00275 -0.00454 0.00077
O13 0.00064 -0.00228 0.00421
O14 -0.29201 0.35155 -0.14919
O15 -0.00038 0.00072 -0.00050
O16 -0.00412 -0.00287 0.00256
O17 0.00146 0.00004 -0.00328
O18 0.01422 0.02667 0.03694
O19 -0.00013 -0.00136 -0.00317
O20 -0.00151 0.00001 -0.00213
O21 -0.00010 0.00191 0.00014
O22 0.01618 -0.02665 -0.00654
O23 0.00005 0.00149 0.00602
O24 0.00047 -0.00280 -0.00244
O25 -0.00132 -0.00374 -0.00395
O26 0.01698 0.00515 -0.02949
O27 0.00335 -0.00461 0.00081
O28 -0.00080 -0.00119 0.00458
S1 0.11388 -0.23542 0.08373
S2 0.00047 -0.00025 0.00339
S3 0.01167 0.00103 -0.02001
S4 -0.00134 -0.00259 0.00952
S5 -0.00182 -0.00303 -0.00295
S6 0.00137 0.02607 0.01676
S7 -0.00242 0.00688 -0.00657
Ti1 -0.00036 0.00477 -0.00158
Ti2 0.02176 -0.06619 -0.00083
Sn1 -0.01000 -0.01866 0.00826
Sn2 0.00697 0.01268 0.00661
Sn3 -0.00269 0.00293 0.00130

O14 moved by -0.00152 -0.00378 0.01443
O1 -0.00284 0.00163 0.00062
O2 0.00573 -0.00969 0.01712
O3 0.01946 -0.03509 -0.00561
O4 -0.00482 0.01219 -0.02376
O5 0.00265 -0.00422 -0.00031
O6 0.00088 0.00259 0.00275
O7 -0.00057 0.00366 0.00187
O8 -0.00056 0.00226 -0.00096
O9 0.00131 0.00140 0.00005
O10 0.00064 0.00560 -0.00179
O11 -0.00012 -0.00760 -0.00529
O12 0.00280 -0.00658 0.00147
O13 0.00056 -0.00196 0.00412
O14 -0.16566 0.19103 -0.24058
O15 -0.00099 0.00016 0.00154
O16 -0.00371 -0.00280 0.00229
O17 0.00007 0.00201 0.00150
O18 0.04520 -0.00569 0.06243
O19 -0.00116 0.00311 -0.00426
O20 -0.00247 0.00289 -0.00062
O21 0.00259 0.00056 0.00312
O22 0.00624 -0.01234 -0.00531
O23 0.00105 0.00155 0.00971
O24 -0.00091 0.00052 0.00001
O25 0.00005 -0.00100 -0.00093
O26 -0.00320 0.00912 -0.00919
O27 0.00397 -0.00345 0.00021
O28 -0.00045 -0.00088 0.00359
S1 0.12368 -0.15158 0.18796
S2 0.00217 -0.00192 -0.00270
S3 0.00908 0.00277 -0.01812
S4 0.00138 -0.00662 0.00176
S5 -0.00412 0.00104 -0.00863
S6 -0.00116 0.00802 0.01337
S7 -0.00328 0.00591 -0.00431
Ti1 -0.00002 0.00209 -0.00510
Ti2 -0.02639 0.00795 0.02359
Sn1 -0.00707 -0.02153 -0.00579
Sn2 0.00289 0.00172 0.00577
Sn3 -0.00293 0.00318 -0.00161

O14 moved by 0.00152 0.00378 -0.01443
O1 -0.00217 0.00063 -0.00104
O2 -0.00878 0.00998 -0.01483
O3 -0.02396 0.00585 0.00288
O4 0.00875 -0.01563 0.01758
O5 0.00513 -0.00641 -0.00763
O6 0.00015 0.00157 0.00071
O7 0.00294 0.00300 -0.00438
O8 0.00047 0.01118 0.00344
O9 0.00216 0.00089 0.00377
O10 0.00081 0.00485 -0.00377
O11 -0.00019 0.00791 0.00597
O12 0.00419 -0.00624 -0.00375
O13 -0.00354 0.00379 -0.00414
O14 0.16674 -0.18857 0.23572
O15 -0.00008 0.00213 -0.00226
O16 0.00106 0.00263 -0.00231
O17 0.00125 -0.00039 -0.00255
O18 -0.04898 0.00980 -0.03966
O19 0.00061 -0.00325 0.00973
O20 -0.00123 -0.00019 -0.00044
O21 -0.00366 -0.00077 -0.00227
O22 -0.00459 0.01067 0.00534
O23 -0.00145 0.00034 -0.00194
O24 -0.00009 0.00075 -0.00037
O25 0.00080 0.00276 0.00122
O26 0.00513 -0.00857 0.00892
O27 0.00331 -0.00134 -0.00090
O28 -0.00091 0.00028 0.00120
S1 -0.12500 0.16461 -0.19919
S2 0.00102 -0.00121 0.00519
S3 0.00040 -0.00802 0.01380
S4 -0.00360 -0.00240 -0.00035
S5 -0.00237 0.00106 0.00807
S6 -0.00093 -0.01049 -0.02068
S7 -0.00238 0.00143 -0.00154
Ti1 0.00083 -0.00535 0.00433
Ti2 0.02571 -0.00831 -0.02593
Sn1 0.00743 0.02056 0.00825
Sn2 -0.00077 -0.00359 -0.00299
Sn3 -0.00424 0.00405 0.00679

O15 moved by 0.01500 0.00002 0.00001
O1 0.00564 -0.04539 0.02580
O2 -0.00087 0.00137 -0.00158
O3 -0.00235 -0.01564 -0.00209
O4 0.00185 -0.00193 -0.00370
O5 0.00375 -0.00319 -0.00343
O6 0.00396 0.05127 -0.00542
O7 0.00073 0.00247 0.00230
O8 0.00034 0.00763 0.00015
O9 0.00146 -0.00015 0.00131
O10 0.00030 0.00198 -0.00095
O11 -0.00067 0.00050 -0.00086
O12 0.00379 -0.00639 0.00036
O13 -0.00426 0.00374 -0.00003
O14 -0.00628 0.00615 -0.00606
O15 -0.14940 -0.02641 0.03809
O16 0.00306 0.00413 -0.00050
O17 -0.00482 0.01570 -0.04173
O18 -0.00110 0.00129 0.01151
O19 -0.00114 0.00094 -0.00132
O20 0.00038 -0.00151 -0.00097
O21 0.00342 -0.00317 0.00110
O22 0.00118 -0.00076 -0.00120
O23 0.01004 0.00904 0.01173
O24 0.02127 -0.00955 -0.01374
O25 -0.00459 -0.00367 -0.00606
O26 0.00178 -0.00041 -0.00377
O27 0.00404 -0.00196 -0.00066
O28 -0.00058 0.00035 0.00139
S1 0.00490 0.00300 -0.00159
S2 0.10102 -0.01615 0.00319
S3 0.00430 -0.00791 -0.00165
S4 -0.00208 0.00849 0.00345
S5 -0.00858 0.00230 -0.01031
S6 -0.00136 -0.00276 0.00077
S7 -0.00328 0.00283 -0.00199
Ti1 0.02318 0.01165 -0.01440
Ti2 -0.00008 -0.00016 0.00342
Sn1 0.00397 0.00920 0.01071
Sn2 0.00182 0.00065 0.00479
Sn3 -0.01474 0.00246 0.00393

O15 moved by -0.01500 -0.00002 -0.00001
O1 -0.01039 0.04700 -0.02572
O2 -0.00235 -0.00092 0.00372
O3 -0.00182 -0.01445 -0.00099
O4 0.00184 -0.00128 -0.00276
O5 0.00396 -0.00729 -0.00442
O6 -0.00264 -0.04748 0.00874
O7 0.00158 0.00413 -0.00472
O8 -0.00042 0.00582 0.00228
O9 0.00201 0.00238 0.00249
O10 0.00112 0.00832 -0.00447
O11 0.00036 -0.00022 0.00153
O12 0.00318 -0.00640 -0.00258
O13 0.00116 -0.00177 -0.00001
O14 -0.00633 0.00644 -0.00505
O15 0.14769 0.02539 -0.03573
O16 -0.00560 -0.00417 0.00047
O17 0.00639 -0.01411 0.04093
O18 -0.00076 0.00251 0.01384
O19 0.00056 -0.00103 0.00666
O20 -0.00404 0.00409 -0.00011
O21 -0.00441 0.00293 -0.00013
O22 0.00054 -0.00096 0.00111
O23 -0.01026 -0.00685 -0.00368
O24 -0.02184 0.01033 0.01275
O25 0.00534 0.00533 0.00623
O26 0.00012 0.00102 0.00334
O27 0.00325 -0.00282 -0.00006
O28 -0.00076 -0.00093 0.00335
S1 0.00494 0.00114 -0.00497
S2 -0.09851 0.01650 -0.00307
S3 0.00530 0.00243 -0.00275
S4 -0.00008 -0.01698 -0.00202
S5 0.00209 -0.00015 0.00939
S6 -0.00070 0.00035 -0.00785
S7 -0.00241 0.00449 -0.00379
Ti1 -0.02243 -0.01412 0.01277
Ti2 0.00009 -0.00048 -0.00587
Sn1 -0.00365 -0.01022 -0.00804
Sn2 0.00032 -0.00248 -0.00191
Sn3 0.00757 0.00455 0.00107

O15 moved by -0.00124 0.01495 -0.00001
O1 -0.02464 0.03912 -0.02879
O2 -0.00093 0.00624 -0.00672
O3 -0.00277 -0.01552 -0.00268
O4 0.00207 -0.00158 -0.00398
O5 -0.00337 0.00946 0.00438
O6 0.03502 0.07009 -0.01652
O7 -0.00145 -0.00181 0.00642
O8 0.00040 0.00733 -0.00148
O9 0.00414 -0.00383 0.00459
O10 -0.00166 -0.00514 0.00880
O11 -0.00148 0.00013 -0.00235
O12 0.00211 0.00039 0.00260
O13 -0.01188 0.02459 -0.00891
O14 -0.00669 0.00670 -0.00647
O15 -0.01357 -0.50298 0.28245
O16 0.01201 0.01443 -0.00086
O17 0.00588 -0.00960 -0.03337
O18 -0.00100 0.00139 0.01144
O19 -0.00119 0.00097 -0.00474
O20 -0.00312 -0.00316 0.00238
O21 0.00032 -0.00179 0.00874
O22 0.00204 -0.00114 -0.00323
O23 0.01106 0.01299 0.02143
O24 0.00134 -0.01715 -0.00054
O25 -0.00643 -0.00836 -0.02489
O26 0.00222 -0.00137 -0.00623
O27 0.00411 -0.00154 -0.00259
O28 0.00074 0.00280 -0.00211
S1 0.00492 0.00206 -0.00096
S2 -0.00750 0.38670 -0.19085
S3 0.01288 -0.03184 0.00152
S4 0.00065 0.01892 -0.00763
S5 -0.00132 -0.00446 -0.02899
S6 -0.00148 -0.00202 0.00698
S7 -0.00505 0.00053 0.00179
Ti1 -0.00616 0.00553 0.00600
Ti2 0.00001 -0.00074 0.00886
Sn1 0.00361 0.01971 0.00848
Sn2 0.00353 0.00800 0.01016
Sn3 -0.00739 -0.02402 -0.01214

O15 moved by 0.00124 -0.01495 0.00001
O1 0.02061 -0.03769 0.02957
O2 -0.00227 -0.00582 0.00887
O3 -0.00140 -0.01456 -0.00039
O4 0.00162 -0.00161 -0.00247
O5 0.01113 -0.02004 -0.01228
O6 -0.03556 -0.06880 0.02054
O7 0.00376 0.00840 -0.00896
O8 -0.00050 0.00610 0.00395
O9 -0.00059 0.00614 -0.00067
O10 0.00310 0.01572 -0.01440
O11 0.00118 0.00014 0.00304
O12 0.00487 -0.01325 -0.00487
O13 0.00885 -0.02249 0.00881
O14 -0.00593 0.00590 -0.00463
O15 0.01286 0.54322 -0.31180
O16 -0.01451 -0.01447 0.00084
O17 -0.00448 0.01184 0.03213
O18 -0.00086 0.00242 0.01393
O19 0.00062 -0.00108 0.01013
O20 -0.00061 0.00593 -0.00337
O21 -0.00135 0.00158 -0.00781
O22 -0.00033 -0.00058 0.00316
O23 -0.01125 -0.01106 -0.01352
O24 -0.00263 0.01860 0.00061
O25 0.00711 0.00982 0.02483
O26 -0.00033 0.00200 0.00585
O27 0.00318 -0.00324 0.00191
O28 -0.00209 -0.00340 0.00690
S1 0.00493 0.00205 -0.00563
S2 0.00991 -0.42642 0.22152
S3 -0.00338 0.02659 -0.00596
S4 -0.00289 -0.02843 0.00880
S5 -0.00518 0.00676 0.02835
S6 -0.00058 -0.00036 -0.01415
S7 -0.00062 0.00681 -0.00763
Ti1 0.00789 -0.00762 -0.00802
Ti2 0.00001 0.00008 -0.01137
Sn1 -0.00334 -0.02089 -0.00583
Sn2 -0.00138 -0.00973 -0.00740
Sn3 0.00041 0.03143 0.01739

O15 moved by -0.00152 -0.00378 0.01443
O1 0.02132 -0.04117 -0.00018
O2 -0.00347 -0.00622 0.01185
O3 -0.00091 -0.01285 0.00108
O4 0.00143 -0.00076 -0.00107
O5 0.01031 -0.01891 -0.01183
O6 -0.00960 -0.02806 -0.00867
O7 0.00897 0.01388 -0.00413
O8 -0.00149 0.00371 0.00589
O9 0.00176 0.00636 0.00317
O10 0.00309 0.01826 -0.01504
O11 0.00170 -0.00106 0.00475
O12 0.00320 -0.00777 -0.00520
O13 0.00888 -0.02102 0.00556
O14 -0.00597 0.00638 -0.00330
O15 0.05524 0.44172 -0.40438
O16 -0.01803 -0.01727 0.00024
O17 -0.01658 -0.03434 0.07943
O18 -0.00060 0.00442 0.01833
O19 0.00160 -0.00329 0.01627
O20 -0.00199 0.00780 0.00077
O21 -0.00633 0.00619 -0.00479
O22 -0.00051 -0.00115 0.00487
O23 -0.00807 -0.00539 -0.01771
O24 -0.01809 0.02249 0.01425
O25 0.00414 0.00339 0.03228
O26 -0.00137 0.00253 0.01265
O27 0.00308 -0.00448 0.00182
O28 -0.00188 -0.00298 0.00502
S1 0.00493 -0.00092 -0.01117
S2 -0.01825 -0.30863 0.29449
S3 0.00076 0.02664 -0.00645
S4 -0.00434 -0.04009 -0.00168
S5 -0.00129 -0.00604 0.03049
S6 -0.00027 0.00362 -0.02095
S7 -0.00126 0.00731 -0.00742
Ti1 0.00137 0.00194 0.02145
Ti2 0.00017 -0.00009 -0.01951
Sn1 -0.00528 -0.02958 -0.02758
Sn2 -0.00176 -0.00835 -0.01491
Sn3 -0.00461 0.02383 0.02133

O15 moved by 0.00152 0.00378 -0.01443
O1 -0.02598 0.04310 -0.00078
O2 0.00026 0.00673 -0.00975
O3 -0.00327 -0.01724 -0.00418
O4 0.00227 -0.00243 -0.00540
O5 -0.00267 0.00857 0.00408
O6 0.01124 0.03315 0.01161
O7 -0.00659 -0.00721 0.00157
O8 0.00140 0.00971 -0.00346
O9 0.00180 -0.00415 0.00076
O10 -0.00170 -0.00799 0.00970
O11 -0.00200 0.00133 -0.00407
O12 0.00378 -0.00505 0.00291
O13 -0.01213 0.02336 -0.00561
O14 -0.00667 0.00623 -0.00783
O15 -0.05862 -0.40812 0.38682
O16 0.01575 0.01741 -0.00030
O17 0.01673 0.03425 -0.07744
O18 -0.00126 -0.00063 0.00696
O19 -0.00215 0.00319 -0.01091
O20 -0.00174 -0.00522 -0.00176
O21 0.00532 -0.00638 0.00561
O22 0.00221 -0.00055 -0.00497
O23 0.00764 0.00711 0.02563
O24 0.01755 -0.02166 -0.01462
O25 -0.00344 -0.00167 -0.03312
O26 0.00326 -0.00187 -0.01310
O27 0.00424 -0.00034 -0.00255
O28 0.00056 0.00241 -0.00035
S1 0.00491 0.00504 0.00468
S2 0.02155 0.27265 -0.27385
S3 0.00893 -0.03235 0.00201
S4 0.00218 0.03147 0.00288
S5 -0.00518 0.00829 -0.03102
S6 -0.00179 -0.00599 0.01387
S7 -0.00447 0.00007 0.00171
Ti1 0.00146 -0.00257 -0.02472
Ti2 -0.00014 -0.00062 0.01711
Sn1 0.00545 0.02811 0.03038
Sn2 0.00396 0.00676 0.01787
Sn3 -0.00265 -0.01686 -0.01637

O16 moved by 0.01500 0.00002 0.00001
O1 -0.00464 0.00497 -0.00132
O2 0.04674 0.04935 -0.03625
O3 -0.00087 -0.01180 -0.00127
O4 0.00487 0.00195 -0.00593
O5 -0.00064 0.00553 0.00556
O6 0.00268 0.00679 0.00155
O7 0.00188 0.00381 -0.00395
O8 -0.00135 0.00362 0.00223
O9 0.00189 0.00412 0.00346
O10 0.00161 0.01300 -0.00529
O11 -0.00283 -0.00372 -0.00093
O12 0.00391 -0.00787 -0.00273
O13 0.09373 -0.00240 0.03009
O14 -0.00880 0.00886 -0.00761
O15 0.00372 0.01463 -0.01370
O16 -0.40529 -0.28636 -0.03293
O17 0.00168 0.00162 -0.00513
O18 -0.00047 0.00241 0.01050
O19 -0.00037 -0.00105 0.00213
O20 -0.00266 0.00512 0.00082
O21 -0.00228 -0.00022 -0.00148
O22 0.00465 -0.00480 0.00037
O23 -0.00214 -0.00179 -0.00748
O24 -0.00388 0.01718 0.00260
O25 0.02364 0.01266 0.01689
O26 0.00301 -0.00068 -0.00836
O27 0.00350 -0.00217 0.00001
O28 -0.00084 -0.00021 0.00287
S1 0.00337 -0.00417 -0.00029
S2 0.00226 -0.01469 0.00810
S3 0.25421 0.18130 0.02102
S4 -0.00109 -0.02370 -0.00503
S5 -0.00211 0.00393 0.00603
S6 0.00108 0.00438 -0.00454
S7 -0.00240 0.00347 -0.00344
Ti1 -0.01021 0.02342 0.00371
Ti2 -0.00214 0.00391 0.02961
Sn1 -0.00187 0.00115 0.00775
Sn2 -0.00120 -0.00635 -0.00780
Sn3 -0.00036 -0.00521 0.00014

O16 moved by -0.01500 -0.00002 -0.00001
O1 -0.00031 -0.00282 0.00093
O2 -0.04921 -0.04739 0.03744
O3 -0.00331 -0.01832 -0.00180
O4 -0.00118 -0.00517 -0.00051
O5 0.00767 -0.01700 -0.01402
O6 -0.00171 -0.00278 0.00191
O7 0.00050 0.00291 0.00141
O8 0.00128 0.00986 0.00022
O9 0.00162 -0.00190 0.00037
O10 -0.00019 -0.00270 -0.00017
O11 0.00254 0.00399 0.00172
O12 0.00307 -0.00496 0.00044
O13 -0.09542 0.00508 -0.02879
O14 -0.00381 0.00370 -0.00347
O15 -0.00494 -0.01270 0.01337
O16 0.38248 0.26485 0.02531
O17 -0.00038 -0.00002 0.00417
O18 -0.00139 0.00139 0.01487
O19 -0.00019 0.00093 0.00333
O20 -0.00105 -0.00254 -0.00189
O21 0.00124 0.00003 0.00237
O22 -0.00292 0.00310 -0.00039
O23 0.00189 0.00373 0.01509
O24 0.00312 -0.01613 -0.00308
O25 -0.02353 -0.01140 -0.01734
O26 -0.00112 0.00131 0.00800
O27 0.00380 -0.00263 -0.00072
O28 -0.00051 -0.00040 0.00189
S1 0.00644 0.00836 -0.00633
S2 0.00092 0.01188 -0.00579
S3 -0.22303 -0.16415 -0.01882
S4 -0.00108 0.01507 0.00643
S5 -0.00435 -0.00184 -0.00658
S6 -0.00321 -0.00687 -0.00278
S7 -0.00329 0.00388 -0.00236
Ti1 0.00869 -0.02874 -0.00290
Ti2 0.00220 -0.00447 -0.03214
Sn1 0.00213 -0.00241 -0.00532
Sn2 0.00342 0.00461 0.01079
Sn3 -0.00692 0.01268 0.00514

O16 moved by -0.00124 0.01495 -0.00001
O1 -0.00559 0.00699 -0.00136
O2 0.04279 0.01465 -0.02540
O3 -0.00096 -0.01179 -0.00116
O4 0.00393 0.00141 -0.00548
O5 0.04239 0.05163 0.03277
O6 0.00358 0.00937 0.00229
O7 0.00172 0.00406 -0.00385
O8 -0.00103 0.00344 0.00246
O9 0.00181 0.00540 0.00364
O10 0.00206 0.01875 -0.00714
O11 -0.00187 -0.00394 0.00079
O12 0.00380 -0.00921 -0.00343
O13 0.01108 -0.02888 0.00215
O14 -0.00821 0.00867 -0.00773
O15 0.00322 0.01475 -0.01282
O16 -0.25088 -0.34626 -0.03706
O17 0.00134 0.00245 -0.00353
O18 -0.00068 0.00243 0.01075
O19 0.00020 -0.00124 0.00258
O20 -0.00325 0.00685 0.00069
O21 -0.00209 -0.00007 -0.00180
O22 0.00422 -0.00540 -0.00138
O23 -0.00090 -0.00417 -0.00910
O24 -0.00095 0.03266 0.00303
O25 0.01068 0.01085 0.01291
O26 0.00251 -0.00057 -0.00692
O27 0.00339 -0.00204 0.00045
O28 -0.00103 -0.00038 0.00371
S1 0.00420 -0.00439 0.00005
S2 0.00160 -0.01777 0.00786
S3 0.14033 0.25771 0.03118
S4 0.00026 -0.03516 -0.00778
S5 -0.00139 0.00384 0.00786
S6 -0.00214 0.00547 -0.00477
S7 -0.00207 0.00364 -0.00429
Ti1 -0.00384 0.02085 0.00231
Ti2 -0.00075 0.00410 0.02394
Sn1 -0.00160 0.00016 0.00680
Sn2 -0.00040 -0.00761 -0.00851
Sn3 0.00450 -0.01121 -0.00471

O16 moved by 0.00124 -0.01495 0.00001
O1 0.00059 -0.00474 0.00097
O2 -0.04517 -0.01437 0.02718
O3 -0.00321 -0.01831 -0.00191
O4 -0.00026 -0.00463 -0.00095
O5 -0.03347 -0.05981 -0.03904
O6 -0.00256 -0.00521 0.00120
O7 0.00067 0.00266 0.00129
O8 0.00095 0.01002 0.00000
O9 0.00167 -0.00313 0.00015
O10 -0.00063 -0.00843 0.00161
O11 0.00158 0.00423 -0.00006
O12 0.00318 -0.00365 0.00114
O13 -0.01474 0.03051 -0.00244
O14 -0.00439 0.00389 -0.00335
O15 -0.00433 -0.01256 0.01225
O16 0.23226 0.33426 0.03174
O17 -0.00004 -0.00080 0.00256
O18 -0.00118 0.00137 0.01463
O19 -0.00077 0.00114 0.00286
O20 -0.00044 -0.00419 -0.00177
O21 0.00104 -0.00013 0.00266
O22 -0.00251 0.00371 0.00136
O23 0.00052 0.00616 0.01664
O24 -0.00008 -0.03202 -0.00337
O25 -0.01010 -0.00929 -0.01290
O26 -0.00062 0.00121 0.00658
O27 0.00390 -0.00276 -0.00114
O28 -0.00032 -0.00023 0.00107
S1 0.00564 0.00857 -0.00665
S2 0.00158 0.01465 -0.00547
S3 -0.11470 -0.25174 -0.03157
S4 -0.00251 0.02635 0.00933
S5 -0.00512 -0.00167 -0.00828
S6 0.00007 -0.00794 -0.00249
S7 -0.00361 0.00372 -0.00154
Ti1 0.00347 -0.02491 -0.00256
Ti2 0.00079 -0.00472 -0.02659
Sn1 0.00186 -0.00145 -0.00435
Sn2 0.00255 0.00580 0.01139
Sn3 -0.01160 0.01848 0.00980

O16 moved by -0.00152 -0.00378 0.01443
O1 -0.00179 -0.00060 0.00078
O2 -0.05777 -0.04170 0.01918
O3 -0.00281 -0.01782 -0.00095
O4 -0.00094 -0.00535 -0.00016
O5 0.00807 0.00416 -0.02431
O6 -0.00025 0.00034 0.00218
O7 -0.00201 -0.00046 0.00606
O8 0.00137 0.01050 0.00156
O9 0.00064 -0.00034 -0.00150
O10 0.00032 0.00124 -0.00330
O11 0.00137 0.00279 0.00585
O12 0.00337 -0.00353 0.00279
O13 0.00939 0.01625 -0.01075
O14 -0.00370 0.00305 -0.00284
O15 -0.00252 -0.00494 0.00456
O16 0.08163 0.08559 -0.14097
O17 -0.00019 0.00056 0.00304
O18 -0.00120 0.00195 0.01719
O19 0.00003 -0.00028 0.00727
O20 -0.00035 -0.00051 -0.00309
O21 0.00324 -0.00105 0.00509
O22 -0.00021 0.00265 0.00428
O23 -0.00126 0.00047 0.03954
O24 0.00105 -0.01461 -0.00468
O25 -0.00853 -0.00308 -0.01897
O26 -0.00101 0.00025 0.00981
O27 0.00330 -0.00200 0.00010
O28 -0.00088 -0.00035 0.00328
S1 0.00574 0.00839 -0.00984
S2 0.00245 0.00502 -0.00419
S3 -0.00160 -0.03305 0.10718
S4 -0.00240 0.00671 0.00965
S5 -0.00705 -0.00159 -0.01695
S6 -0.00332 -0.00912 -0.01208
S7 -0.00265 0.00296 -0.00467
Ti1 -0.02124 -0.02080 0.03715
Ti2 0.00062 0.00162 -0.02878
Sn1 0.00257 0.00094 -0.01085
Sn2 0.00298 0.00024 0.00899
Sn3 -0.00448 0.00549 0.00334

O16 moved by 0.00152 0.00378 -0.01443
O1 -0.00317 0.00277 -0.00120
O2 0.05586 0.04301 -0.01732
O3 -0.00137 -0.01226 -0.00212
O4 0.00462 0.00215 -0.00627
O5 -0.00067 -0.01515 0.01612
O6 0.00123 0.00370 0.00126
O7 0.00431 0.00708 -0.00845
O8 -0.00146 0.00293 0.00091
O9 0.00286 0.00259 0.00534
O10 0.00112 0.00906 -0.00219
O11 -0.00164 -0.00251 -0.00524
O12 0.00361 -0.00922 -0.00502
O13 -0.01289 -0.01418 0.01048
O14 -0.00890 0.00952 -0.00823
O15 0.00138 0.00704 -0.00508
O16 -0.08127 -0.08269 0.14134
O17 0.00150 0.00103 -0.00408
O18 -0.00066 0.00187 0.00822
O19 -0.00061 0.00016 -0.00184
O20 -0.00336 0.00313 0.00204
O21 -0.00422 0.00086 -0.00417
O22 0.00188 -0.00435 -0.00436
O23 0.00075 0.00135 -0.03053
O24 -0.00200 0.01561 0.00424
O25 0.00923 0.00482 0.01894
O26 0.00289 0.00038 -0.01015
O27 0.00399 -0.00280 -0.00081
O28 -0.00047 -0.00025 0.00146
S1 0.00409 -0.00425 0.00320
S2 0.00072 -0.00793 0.00664
S3 0.00951 0.02575 -0.11223
S4 0.00016 -0.01543 -0.00824
S5 0.00047 0.00359 0.01630
S6 0.00128 0.00672 0.00486
S7 -0.00304 0.00439 -0.00113
Ti1 0.02065 0.01606 -0.03788
Ti2 -0.00057 -0.00228 0.02607
Sn1 -0.00226 -0.00217 0.01328
Sn2 -0.00082 -0.00203 -0.00616
Sn3 -0.00279 0.00196 0.00197

O17 moved by 0.01500 0.00002 0.00001
O1 0.04664 -0.03258 -0.04662
O2 -0.00038 0.00066 -0.00417
O3 -0.00238 -0.01609 -0.00206
O4 0.00142 -0.00252 -0.00386
O5 0.00557 -0.00712 -0.00637
O6 -0.01059 0.01569 0.01804
O7 0.01051 0.01101 -0.00149
O8 0.00054 0.00812 0.00040
O9 0.00086 0.00156 -0.00025
O10 0.00176 0.00565 -0.00625
O11 0.00012 0.00100 -0.00053
O12 0.00565 -0.00801 -0.00016
O13 -0.00201 0.00168 -0.00083
O14 -0.00571 0.00556 -0.00629
O15 -0.00635 0.00584 -0.01698
O16 -0.00032 0.00067 -0.00057
O17 -0.21638 0.01292 0.15920
O18 -0.00100 0.00116 0.01155
O19 -0.00193 0.00196 0.00356
O20 -0.00070 0.00167 -0.00218
O21 0.00871 -0.01158 0.00394
O22 0.00011 -0.00004 -0.00077
O23 0.00215 0.00154 0.00782
O24 -0.00031 0.00123 -0.00170
O25 0.00019 0.00089 -0.00247
O26 0.00409 -0.00285 -0.01222
O27 0.00351 0.00051 -0.00072
O28 -0.00125 -0.00041 0.00437
S1 0.00500 0.00419 -0.00159
S2 0.16712 -0.03636 -0.14058
S3 0.00343 -0.00225 0.00211
S4 -0.00290 -0.00583 0.00624
S5 -0.01583 0.00229 -0.00387
S6 -0.00110 -0.00305 -0.00088
S7 -0.00122 0.00182 -0.00448
Ti1 -0.00452 -0.00832 0.00225
Ti2 -0.00035 -0.00012 0.00891
Sn1 0.01892 0.03642 0.03037
Sn2 0.00145 -0.00131 0.00497
Sn3 -0.01252 0.01441 0.00418

O17 moved by -0.01500 -0.00002 -0.00001
O1 -0.04962 0.03340 0.04461
O2 -0.00286 -0.00027 0.00642
O3 -0.00178 -0.01398 -0.00100
O4 0.00227 -0.00067 -0.00258
O5 0.00221 -0.00350 -0.00156
O6 0.01151 -0.01144 -0.01440
O7 -0.00811 -0.00415 -0.00094
O8 -0.00064 0.00530 0.00206
O9 0.00263 0.00073 0.00409
O10 -0.00030 0.00481 0.00066
O11 -0.00043 -0.00075 0.00123
O12 0.00134 -0.00481 -0.00210
O13 -0.00096 0.00012 0.00084
O14 -0.00691 0.00704 -0.00480
O15 0.00488 -0.00351 0.01629
O16 -0.00236 -0.00087 0.00056
O17 0.21570 -0.00793 -0.15060
O18 -0.00086 0.00264 0.01383
O19 0.00138 -0.00208 0.00189
O20 -0.00300 0.00102 0.00114
O21 -0.00968 0.01147 -0.00310
O22 0.00161 -0.00170 0.00072
O23 -0.00254 0.00035 -0.00001
O24 -0.00070 0.00006 0.00137
O25 0.00068 0.00088 0.00280
O26 -0.00228 0.00356 0.01210
O27 0.00378 -0.00532 0.00004
O28 -0.00010 -0.00018 0.00039
S1 0.00485 -0.00009 -0.00501
S2 -0.16228 0.03098 0.13470
S3 0.00613 -0.00296 -0.00656
S4 0.00065 -0.00321 -0.00485
S5 0.00930 -0.00018 0.00327
S6 -0.00096 0.00069 -0.00629
S7 -0.00446 0.00552 -0.00134
Ti1 0.00536 0.00516 -0.00312
Ti2 0.00037 -0.00051 -0.01157
Sn1 -0.01971 -0.03799 -0.02802
Sn2 0.00067 -0.00056 -0.00223
Sn3 0.00522 -0.00706 0.00106

O17 moved by -0.00124 0.01495 -0.00001
O1 -0.03697 0.00062 0.02743
O2 -0.00301 0.00065 0.00654
O3 -0.00162 -0.01285 -0.00055
O4 0.00192 -0.00049 -0.00185
O5 0.00129 0.00011 0.00001
O6 0.00005 0.02606 0.05949
O7 0.00969 0.01608 -0.00579
O8 -0.00104 0.00387 0.00203
O9 0.00365 -0.00055 0.00532
O10 -0.00019 0.00204 0.00303
O11 -0.00053 -0.00143 0.00137
O12 -0.00180 0.00229 -0.00230
O13 -0.00230 0.00250 -0.00003
O14 -0.00659 0.00711 -0.00406
O15 0.01471 -0.00895 -0.03534
O16 -0.00062 0.00152 0.00033
O17 0.02798 -0.23996 -0.18534
O18 -0.00011 0.00481 0.01714
O19 -0.00028 -0.00439 0.00717
O20 -0.00284 -0.00097 0.00343
O21 -0.01640 0.02209 -0.00410
O22 0.00174 -0.00211 0.00068
O23 -0.00343 0.00122 -0.00505
O24 0.00168 -0.00440 0.00022
O25 0.00019 0.00016 -0.00103
O26 -0.00087 0.00085 0.01062
O27 0.00434 -0.00043 -0.00267
O28 0.00014 0.00400 -0.00052
S1 0.00468 -0.00225 -0.00853
S2 -0.03064 0.12909 0.06488
S3 0.00781 -0.00914 -0.00737
S4 -0.00122 0.00423 -0.00808
S5 0.01821 -0.01338 0.01762
S6 -0.00009 0.00332 -0.00730
S7 -0.00450 -0.00112 0.00033
Ti1 -0.00164 0.00025 0.00504
Ti2 0.00013 0.00003 -0.01227
Sn1 0.02527 0.08582 0.06063
Sn2 0.00125 0.00153 -0.00159
Sn3 -0.00807 -0.01778 0.00043

O17 moved by 0.00124 -0.01495 0.00001
O1 0.03244 0.00208 -0.02798
O2 -0.00026 -0.00027 -0.00415
O3 -0.00253 -0.01718 -0.00249
O4 0.00177 -0.00268 -0.00456
O5 0.00644 -0.01067 -0.00787
O6 0.00075 -0.02223 -0.05749
O7 -0.00703 -0.00917 0.00318
O8 0.00092 0.00948 0.00048
O9 -0.00013 0.00284 -0.00141
O10 0.00161 0.00840 -0.00852
O11 0.00025 0.00166 -0.00061
O12 0.00869 -0.01497 -0.00001
O13 -0.00066 -0.00073 0.00006
O14 -0.00604 0.00550 -0.00700
O15 -0.01607 0.01079 0.03486
O16 -0.00209 -0.00174 -0.00033
O17 -0.02898 0.23676 0.18101
O18 -0.00175 -0.00098 0.00829
O19 -0.00019 0.00412 -0.00152
O20 -0.00089 0.00365 -0.00442
O21 0.01494 -0.02148 0.00488
O22 -0.00003 0.00037 -0.00069
O23 0.00297 0.00065 0.01264
O24 -0.00269 0.00569 -0.00052
O25 0.00069 0.00162 0.00143
O26 0.00261 -0.00011 -0.01058
O27 0.00293 -0.00438 0.00198
O28 -0.00149 -0.00464 0.00526
S1 0.00515 0.00627 0.00183
S2 0.03429 -0.13150 -0.06311
S3 0.00179 0.00392 0.00279
S4 -0.00099 -0.01325 0.00931
S5 -0.02439 0.01532 -0.01786
S6 -0.00195 -0.00559 -0.00007
S7 -0.00117 0.00843 -0.00614
Ti1 0.00263 -0.00321 -0.00600
Ti2 -0.00010 -0.00069 0.00938
Sn1 -0.02326 -0.08345 -0.05304
Sn2 0.00086 -0.00338 0.00422
Sn3 0.00093 0.02478 0.00473

O17 moved by -0.00152 -0.00378 0.01443
O1 -0.02198 0.01473 0.00078
O2 -0.00520 -0.00183 0.01700
O3 -0.00114 -0.01182 0.00022
O4 0.00271 0.00123 -0.00130
O5 0.00174 -0.00200 0.00063
O6 -0.00184 0.03916 0.03624
O7 0.00787 0.01466 -0.01241
O8 -0.00271 -0.00008 0.00634
O9 0.00507 0.00072 0.00895
O10 -0.00018 0.00504 0.00146
O11 0.00335 -0.00208 0.00777
O12 0.00120 -0.00188 -0.00514
O13 0.00118 -0.00318 0.00321
O14 -0.00792 0.00870 -0.00333
O15 -0.04269 -0.03107 0.07393
O16 -0.00606 -0.00387 0.00220
O17 0.16045 -0.10129 -0.45986
O18 -0.00020 0.00536 0.01627
O19 0.00757 -0.00735 0.03570
O20 -0.00428 0.00049 0.00644
O21 -0.01012 0.00921 -0.01091
O22 -0.00114 -0.00097 0.00588
O23 -0.00416 -0.00151 -0.01030
O24 -0.00237 0.00252 0.00559
O25 0.00306 0.00237 0.01084
O26 -0.00495 0.00700 0.02347
O27 0.00399 -0.00778 -0.00072
O28 -0.00001 -0.00087 -0.00282
S1 0.00482 -0.00458 -0.00879
S2 -0.11429 0.04538 0.30402
S3 0.00882 0.00011 -0.01662
S4 -0.00104 -0.00692 -0.01559
S5 0.00718 -0.00938 0.02349
S6 0.00249 0.01128 -0.02861
S7 -0.00495 0.00839 0.00074
Ti1 0.01596 0.02241 -0.01631
Ti2 0.00127 -0.00510 -0.02763
Sn1 0.00636 0.01921 0.03410
Sn2 0.00022 0.00085 -0.01242
Sn3 -0.00810 -0.01523 0.00748

O17 moved by 0.00152 0.00378 -0.01443
O1 0.01697 -0.01255 -0.00064
O2 0.00198 0.00226 -0.01484
O3 -0.00303 -0.01827 -0.00332
O4 0.00098 -0.00441 -0.00517
O5 0.00600 -0.00857 -0.00852
O6 0.00286 -0.03648 -0.03383
O7 -0.00569 -0.00829 0.00997
O8 0.00261 0.01349 -0.00388
O9 -0.00158 0.00155 -0.00513
O10 0.00160 0.00536 -0.00695
O11 -0.00362 0.00235 -0.00705
O12 0.00584 -0.01103 0.00291
O13 -0.00421 0.00507 -0.00322
O14 -0.00472 0.00391 -0.00779
O15 0.04332 0.03485 -0.07808
O16 0.00350 0.00377 -0.00222
O17 -0.17776 0.11075 0.48943
O18 -0.00168 -0.00161 0.00900
O19 -0.00785 0.00721 -0.02997
O20 0.00059 0.00218 -0.00751
O21 0.00923 -0.00961 0.01181
O22 0.00284 -0.00075 -0.00594
O23 0.00385 0.00343 0.01833
O24 0.00141 -0.00133 -0.00597
O25 -0.00224 -0.00064 -0.01067
O26 0.00672 -0.00627 -0.02368
O27 0.00329 0.00295 0.00002
O28 -0.00133 0.00028 0.00757
S1 0.00502 0.00870 0.00231
S2 0.13405 -0.05803 -0.33006
S3 0.00073 -0.00546 0.01222
S4 -0.00116 -0.00195 0.01702
S5 -0.01392 0.01175 -0.02450
S6 -0.00453 -0.01364 0.02144
S7 -0.00075 -0.00105 -0.00650
Ti1 -0.01548 -0.02594 0.01565
Ti2 -0.00125 0.00441 0.02514
Sn1 -0.00561 -0.01814 -0.03022
Sn2 0.00193 -0.00268 0.01527
Sn3 0.00106 0.02246 -0.00246

O18 moved by 0.01500 0.00002 0.00001
O1 -0.00271 0.00120 -0.00009
O2 0.00021 -0.00043 0.00043
O3 -0.01586 0.00357 0.01984
O4 0.01187 -0.00163 -0.05018
O5 0.00403 -0.00539 -0.00396
O6 0.00061 0.00228 0.00198
O7 0.00355 0.00072 -0.00912
O8 0.00039 0.00780 0.00125
O9 0.00134 0.00080 0.00305
O10 0.00060 0.00484 -0.00239
O11 0.00222 0.00147 -0.00038
O12 0.00612 -0.00633 -0.00669
O13 -0.00150 0.00089 0.00026
O14 0.01058 -0.00737 0.04199
O15 -0.00070 0.00106 -0.00006
O16 -0.00087 0.00020 -0.00017
O17 0.00059 0.00163 0.00045
O18 -0.13065 -0.06630 -0.02793
O19 -0.00064 -0.00148 0.00232
O20 -0.00201 0.00156 -0.00011
O21 0.00693 0.00043 0.00522
O22 0.00026 -0.00039 -0.00011
O23 0.00159 0.00074 0.00428
O24 -0.00059 0.00094 0.00013
O25 0.00075 0.00146 0.00105
O26 0.02118 0.01061 -0.01475
O27 0.00425 -0.00269 -0.00024
O28 -0.00053 -0.00028 0.00226
S1 0.09395 0.01806 0.00156
S2 0.00202 -0.00178 0.00043
S3 0.00450 -0.00233 -0.00242
S4 -0.00070 -0.00438 -0.00063
S5 -0.01275 0.00259 0.00032
S6 -0.00198 -0.00198 -0.00431
S7 -0.00394 0.00366 -0.00277
Ti1 0.00023 -0.00212 -0.00124
Ti2 -0.02156 0.00042 0.01176
Sn1 0.02320 0.03680 0.02648
Sn2 -0.00040 -0.00236 0.00007
Sn3 -0.00361 0.00352 0.00242

O18 moved by -0.01500 -0.00002 -0.00001
O1 -0.00230 0.00105 -0.00034
O2 -0.00344 0.00086 0.00179
O3 0.01138 -0.03340 -0.02306
O4 -0.00832 -0.00151 0.04452
O5 0.00375 -0.00522 -0.00397
O6 0.00042 0.00187 0.00147
O7 -0.00106 0.00589 0.00643
O8 -0.00050 0.00559 0.00124
O9 0.00214 0.00148 0.00073
O10 0.00086 0.00563 -0.00320
O11 -0.00253 -0.00122 0.00111
O12 0.00087 -0.00645 0.00433
O13 -0.00148 0.00093 -0.00028
O14 -0.02333 0.01972 -0.05239
O15 -0.00036 0.00124 -0.00068
O16 -0.00179 -0.00038 0.00014
O17 0.00074 -0.00002 -0.00152
O18 0.12880 0.07250 0.05675
O19 0.00008 0.00131 0.00317
O20 -0.00169 0.00112 -0.00097
O21 -0.00807 -0.00065 -0.00448
O22 0.00144 -0.00134 0.00007
O23 -0.00199 0.00115 0.00344
O24 -0.00040 0.00030 -0.00052
O25 0.00008 0.00027 -0.00082
O26 -0.01968 -0.01039 0.01480
O27 0.00302 -0.00210 -0.00046
O28 -0.00083 -0.00033 0.00252
S1 -0.08397 -0.01502 -0.01214
S2 0.00116 -0.00134 0.00212
S3 0.00504 -0.00291 -0.00197
S4 -0.00153 -0.00461 0.00213
S5 0.00627 -0.00052 -0.00085
S6 -0.00006 -0.00035 -0.00295
S7 -0.00172 0.00368 -0.00308
Ti1 0.00057 -0.00110 0.00052
Ti2 0.02158 -0.00144 -0.01448
Sn1 -0.02220 -0.03855 -0.02469
Sn2 0.00256 0.00057 0.00274
Sn3 -0.00356 0.00371 0.00279

O18 moved by -0.00124 0.01495 -0.00001
O1 -0.00321 0.00237 0.00092
O2 -0.00142 0.00010 -0.00113
O3 0.01593 0.02682 0.07523
O4 -0.00772 -0.02855 0.00704
O5 0.00411 -0.00564 -0.00411
O6 0.00130 0.00364 0.00322
O7 -0.00863 -0.00108 0.01521
O8 0.00244 0.01412 -0.00344
O9 0.00204 0.00141 0.00645
O10 0.00049 0.00380 -0.00015
O11 -0.00091 0.00246 -0.00315
O12 0.00631 -0.01214 -0.00569
O13 -0.00184 0.00143 0.00026
O14 -0.01076 -0.01753 -0.02470
O15 -0.00112 0.00060 0.00199
O16 -0.00084 0.00047 0.00024
O17 -0.00007 0.00357 0.00364
O18 -0.05786 -0.24349 -0.21038
O19 -0.00086 0.01568 -0.00888
O20 -0.00221 0.00159 0.00126
O21 0.00286 -0.00336 0.00236
O22 0.00150 -0.00032 -0.00313
O23 0.00080 -0.00138 0.00935
O24 -0.00093 0.00276 0.00210
O25 0.00282 0.00482 0.00641
O26 0.01663 0.00518 -0.02205
O27 0.00360 -0.00075 -0.00164
O28 -0.00050 0.00028 0.00028
S1 0.01349 0.15549 0.10253
S2 0.00268 -0.00401 -0.00475
S3 0.00404 -0.00286 -0.00157
S4 -0.00126 -0.00501 -0.00741
S5 -0.00246 0.02053 -0.00789
S6 -0.00174 -0.01394 0.01615
S7 -0.00300 0.00150 0.00146
Ti1 -0.00068 -0.00470 -0.00672
Ti2 0.00349 0.01395 0.02148
Sn1 0.03191 0.06771 0.04233
Sn2 -0.00463 -0.00874 -0.00472
Sn3 -0.00385 0.00327 0.00157

O18 moved by 0.00124 -0.01495 0.00001
O1 -0.00179 -0.00014 -0.00136
O2 -0.00181 0.00037 0.00325
O3 -0.01925 -0.05500 -0.07623
O4 0.01163 0.02534 -0.01391
O5 0.00367 -0.00497 -0.00385
O6 -0.00028 0.00049 0.00021
O7 0.01137 0.00777 -0.01817
O8 -0.00257 -0.00079 0.00602
O9 0.00143 0.00086 -0.00267
O10 0.00096 0.00666 -0.00544
O11 0.00067 -0.00214 0.00395
O12 0.00063 -0.00061 0.00345
O13 -0.00116 0.00041 -0.00031
O14 -0.00229 0.03058 0.01300
O15 0.00007 0.00171 -0.00276
O16 -0.00179 -0.00062 -0.00028
O17 0.00141 -0.00196 -0.00473
O18 0.05807 0.25088 0.23633
O19 0.00035 -0.01642 0.01465
O20 -0.00149 0.00108 -0.00233
O21 -0.00412 0.00329 -0.00164
O22 0.00013 -0.00133 0.00318
O23 -0.00124 0.00330 -0.00169
O24 -0.00005 -0.00152 -0.00250
O25 -0.00199 -0.00308 -0.00617
O26 -0.01525 -0.00461 0.02233
O27 0.00368 -0.00406 0.00096
O28 -0.00086 -0.00089 0.00451
S1 -0.00360 -0.15261 -0.10641
S2 0.00048 0.00093 0.00738
S3 0.00547 -0.00243 -0.00270
S4 -0.00096 -0.00394 0.00892
S5 -0.00399 -0.01872 0.00745
S6 -0.00032 0.01166 -0.02392
S7 -0.00268 0.00588 -0.00733
Ti1 0.00148 0.00145 0.00604
Ti2 -0.00318 -0.01533 -0.02452
Sn1 -0.03427 -0.07234 -0.04385
Sn2 0.00674 0.00692 0.00748
Sn3 -0.00332 0.00398 0.00366

O18 moved by -0.00152 -0.00378 0.01443
O1 -0.00315 0.00270 0.00163
O2 -0.00309 -0.00504 0.01327
O3 0.00143 0.00295 0.00972
O4 -0.02693 -0.00136 0.04147
O5 0.00229 -0.00416 0.00064
O6 0.00150 0.00363 0.00423
O7 -0.01711 0.00663 0.02409
O8 0.00058 0.00728 -0.00356
O9 0.00320 0.00239 0.00776
O10 0.00035 0.00272 0.00318
O11 -0.00281 -0.00461 -0.00436
O12 -0.00356 -0.01334 0.01320
O13 0.00033 -0.00117 0.00494
O14 0.03582 -0.00567 0.04492
O15 -0.00149 0.00000 0.00425
O16 -0.00362 -0.00232 0.00368
O17 -0.00025 0.00422 0.00295
O18 -0.01163 -0.15510 -0.59269
O19 -0.00175 0.00736 -0.01280
O20 -0.00322 0.00227 0.00233
O21 0.01280 0.00052 0.01000
O22 0.00608 -0.00703 -0.00522
O23 0.00434 0.00198 0.02220
O24 -0.00153 0.00399 0.00391
O25 0.00379 0.00428 0.00859
O26 0.01146 0.00086 -0.03820
O27 0.00564 -0.00370 -0.00123
O28 0.00067 -0.00079 0.00080
S1 0.01515 0.10417 0.44336
S2 0.00230 -0.00484 -0.00809
S3 0.00862 0.00218 -0.01923
S4 -0.00013 -0.00649 -0.01161
S5 -0.00518 0.01190 -0.02057
S6 -0.00172 0.00172 0.01753
S7 -0.00542 0.00758 0.00164
Ti1 -0.00253 -0.00347 -0.01699
Ti2 -0.01495 0.04632 0.02723
Sn1 -0.00115 -0.00627 0.02569
Sn2 -0.00199 -0.00739 -0.00373
Sn3 -0.00317 0.00512 -0.00494

O18 moved by 0.00152 0.00378 -0.01443
O1 -0.00187 -0.00044 -0.00204
O2 -0.00014 0.00538 -0.01095
O3 -0.00548 -0.03264 -0.01305
O4 0.02906 -0.00148 -0.04585
O5 0.00546 -0.00643 -0.00852
O6 -0.00047 0.00054 -0.00075
O7 0.01978 -0.00020 -0.02696
O8 -0.00066 0.00617 0.00594
O9 0.00029 -0.00010 -0.00392
O10 0.00110 0.00771 -0.00869
O11 0.00247 0.00480 0.00497
O12 0.01069 0.00070 -0.01576
O13 -0.00330 0.00297 -0.00490
O14 -0.04660 0.01777 -0.05384
O15 0.00042 0.00228 -0.00493
O16 0.00094 0.00212 -0.00368
O17 0.00157 -0.00256 -0.00393
O18 0.00727 0.14239 0.57574
O19 0.00118 -0.00726 0.01805
O20 -0.00048 0.00042 -0.00339
O21 -0.01408 -0.00066 -0.00934
O22 -0.00427 0.00522 0.00506
O23 -0.00476 -0.00008 -0.01440
O24 0.00053 -0.00271 -0.00425
O25 -0.00293 -0.00252 -0.00828
O26 -0.00925 -0.00006 0.03716
O27 0.00165 -0.00110 0.00054
O28 -0.00201 0.00019 0.00398
S1 -0.00315 -0.08371 -0.41007
S2 0.00090 0.00172 0.01051
S3 0.00096 -0.00738 0.01468
S4 -0.00209 -0.00251 0.01296
S5 -0.00112 -0.00988 0.01972
S6 -0.00034 -0.00414 -0.02431
S7 -0.00026 -0.00021 -0.00748
Ti1 0.00332 0.00024 0.01614
Ti2 0.01468 -0.04611 -0.02894
Sn1 0.00086 0.00400 -0.02378
Sn2 0.00409 0.00545 0.00650
Sn3 -0.00400 0.00212 0.01005

O19 moved by 0.01500 0.00002 0.00001
O1 -0.00348 0.00157 -0.00006
O2 0.00028 0.00168 0.00107
O3 -0.00247 -0.01574 -0.00241
O4 0.00269 -0.00144 -0.00357
O5 0.00382 -0.00509 -0.00399
O6 0.00049 0.00314 0.00289
O7 0.00154 0.00531 -0.00343
O8 -0.01918 0.00919 -0.00249
O9 0.00234 0.00097 0.00256
O10 0.00043 0.00481 -0.00220
O11 0.02225 -0.00128 0.05778
O12 0.00370 -0.00644 -0.00107
O13 -0.00153 0.00104 0.00012
O14 -0.00569 0.00621 -0.00641
O15 -0.00137 0.00019 0.00122
O16 -0.00143 0.00038 0.00044
O17 -0.00103 0.00060 0.00712
O18 -0.00127 0.00131 0.01101
O19 -0.13829 0.05593 -0.02144
O20 -0.00261 0.00090 0.00069
O21 0.00050 -0.00100 0.00124
O22 0.00204 -0.00459 -0.03315
O23 0.00020 0.00107 0.00414
O24 -0.00068 0.00082 0.00028
O25 0.00129 0.00138 0.00101
O26 0.02560 -0.00531 -0.01319
O27 0.00443 -0.00301 -0.00058
O28 -0.00031 -0.00029 0.00185
S1 0.00519 0.00333 -0.00097
S2 0.00625 -0.00252 -0.00334
S3 0.00471 -0.00364 -0.00305
S4 -0.00017 -0.00430 -0.00054
S5 -0.00479 0.00127 -0.00101
S6 0.09269 -0.00154 -0.02270
S7 -0.00320 0.00332 -0.00256
Ti1 0.00064 -0.00167 -0.00194
Ti2 -0.01794 -0.01190 0.00772
Sn1 0.02858 -0.03887 0.02709
Sn2 -0.00033 0.00114 -0.00057
Sn3 -0.00391 0.00310 0.00243

O19 moved by -0.01500 -0.00002 -0.00001
O1 -0.00151 0.00066 -0.00039
O2 -0.00350 -0.00130 0.00117
O3 -0.00168 -0.01427 -0.00063
O4 0.00101 -0.00176 -0.00285
O5 0.00396 -0.00554 -0.00395
O6 0.00052 0.00098 0.00053
O7 0.00091 0.00146 0.00083
O8 0.01914 0.00428 0.00461
O9 0.00113 0.00135 0.00121
O10 0.00103 0.00567 -0.00340
O11 -0.02211 0.00149 -0.05596
O12 0.00328 -0.00637 -0.00121
O13 -0.00146 0.00077 -0.00013
O14 -0.00694 0.00639 -0.00465
O15 0.00033 0.00215 -0.00200
O16 -0.00124 -0.00058 -0.00047
O17 0.00229 0.00095 -0.00849
O18 -0.00055 0.00257 0.01447
O19 0.13685 -0.05937 0.03079
O20 -0.00107 0.00181 -0.00180
O21 -0.00151 0.00080 -0.00035
O22 -0.00002 0.00295 0.03348
O23 -0.00060 0.00084 0.00362
O24 -0.00031 0.00044 -0.00067
O25 -0.00046 0.00037 -0.00079
O26 -0.02400 0.00642 0.01335
O27 0.00286 -0.00183 -0.00011
O28 -0.00105 -0.00032 0.00293
S1 0.00465 0.00071 -0.00572
S2 -0.00313 -0.00059 0.00602
S3 0.00485 -0.00157 -0.00134
S4 -0.00207 -0.00471 0.00204
S5 -0.00171 0.00077 0.00047
S6 -0.09435 0.00038 0.01156
S7 -0.00247 0.00404 -0.00331
Ti1 0.00016 -0.00157 0.00126
Ti2 0.01778 0.01157 -0.01054
Sn1 -0.02817 0.03889 -0.02582
Sn2 0.00239 -0.00308 0.00344
Sn3 -0.00326 0.00416 0.00279

O19 moved by -0.00124 0.01495 -0.00001
O1 -0.00102 -0.00031 -0.00128
O2 -0.00296 -0.00156 0.00362
O3 -0.00013 -0.00788 0.00312
O4 0.00028 -0.00091 0.00026
O5 0.00373 -0.00545 -0.00391
O6 0.00000 -0.00037 -0.00099
O7 0.00710 0.01449 -0.01016
O8 0.01450 0.04658 -0.07085
O9 -0.00009 0.00319 -0.00254
O10 0.00161 0.00731 -0.00591
O11 -0.01487 -0.02542 -0.01971
O12 0.00351 -0.00220 -0.00144
O13 -0.00116 0.00010 -0.00030
O14 -0.00598 0.00761 -0.00174
O15 0.00053 0.00235 -0.00349
O16 -0.00230 -0.00140 -0.00073
O17 0.00280 -0.00335 -0.00972
O18 -0.00232 0.01820 0.02460
O19 0.07058 -0.23823 0.22153
O20 0.00066 0.00330 -0.00517
O21 -0.00169 0.00272 -0.00190
O22 -0.00217 -0.02380 0.01889
O23 -0.00091 0.00199 -0.00201
O24 0.00019 -0.00104 -0.00234
O25 -0.00181 -0.00202 -0.00525
O26 -0.01246 0.00680 0.02433
O27 0.00181 -0.00021 0.00082
O28 -0.00170 -0.00018 0.00437
S1 0.00500 -0.01071 -0.02432
S2 -0.00393 0.00075 0.01064
S3 0.00616 -0.00089 -0.00247
S4 -0.00273 -0.00494 0.00808
S5 -0.00479 -0.01107 0.00688
S6 -0.01390 0.15627 -0.11007
S7 -0.00202 -0.00069 -0.00711
Ti1 0.00165 0.00141 0.00782
Ti2 0.00388 0.01636 -0.02580
Sn1 -0.03699 0.05712 -0.03224
Sn2 -0.00513 -0.00800 0.01303
Sn3 -0.00298 0.00408 0.00343

O19 moved by 0.00124 -0.01495 0.00001
O1 -0.00396 0.00254 0.00083
O2 -0.00024 0.00193 -0.00148
O3 -0.00400 -0.02210 -0.00609
O4 0.00334 -0.00235 -0.00662
O5 0.00406 -0.00519 -0.00406
O6 0.00101 0.00449 0.00440
O7 -0.00452 -0.00756 0.00735
O8 -0.01528 -0.03497 0.07537
O9 0.00356 -0.00089 0.00635
O10 -0.00015 0.00315 0.00033
O11 0.01434 0.02601 0.01998
O12 0.00348 -0.01055 -0.00085
O13 -0.00184 0.00172 0.00026
O14 -0.00656 0.00493 -0.00926
O15 -0.00158 -0.00002 0.00271
O16 -0.00035 0.00122 0.00067
O17 -0.00152 0.00482 0.00842
O18 0.00045 -0.01381 0.00108
O19 -0.06732 0.23514 -0.21673
O20 -0.00434 -0.00061 0.00408
O21 0.00071 -0.00292 0.00281
O22 0.00420 0.02175 -0.01940
O23 0.00052 -0.00008 0.00969
O24 -0.00118 0.00231 0.00196
O25 0.00264 0.00379 0.00548
O26 0.01400 -0.00616 -0.02415
O27 0.00547 -0.00459 -0.00150
O28 0.00033 -0.00042 0.00041
S1 0.00485 0.01474 0.01722
S2 0.00705 -0.00385 -0.00796
S3 0.00338 -0.00434 -0.00181
S4 0.00048 -0.00406 -0.00663
S5 -0.00177 0.01300 -0.00733
S6 0.01175 -0.15795 0.10616
S7 -0.00364 0.00800 0.00126
Ti1 -0.00084 -0.00469 -0.00845
Ti2 -0.00414 -0.01636 0.02289
Sn1 0.03446 -0.05529 0.03104
Sn2 0.00733 0.00607 -0.01024
Sn3 -0.00420 0.00318 0.00178

O19 moved by -0.00152 -0.00378 0.01443
O1 -0.00567 0.00425 0.00512
O2 -0.00437 0.00266 0.00979
O3 -0.00396 -0.01993 -0.00851
O4 0.00515 0.00295 -0.00972
O5 0.00173 -0.00188 0.00122
O6 0.00260 0.00843 0.00943
O7 -0.01275 -0.02092 0.01620
O8 -0.01112 -0.03289 0.04823
O9 0.00537 -0.00151 0.00971
O10 -0.00083 0.00091 0.00456
O11 0.03272 0.00774 0.04519
O12 0.00354 -0.01259 -0.00033
O13 -0.00025 0.00040 0.00388
O14 -0.01116 0.01123 -0.01255
O15 -0.00453 -0.00652 0.01145
O16 -0.00165 0.00001 0.00457
O17 0.00096 0.00606 0.03461
O18 -0.00088 -0.01350 -0.00852
O19 -0.02483 0.27118 -0.68862
O20 -0.00568 -0.00105 0.00661
O21 -0.00099 -0.00384 0.00198
O22 -0.03522 0.01937 0.04675
O23 0.00058 -0.00112 0.01668
O24 -0.00126 0.00193 0.00422
O25 0.00447 0.00296 0.01182
O26 0.01618 -0.00577 -0.04787
O27 0.00435 -0.00140 -0.00236
O28 0.00074 0.00121 0.00028
S1 0.00511 0.00604 0.02876
S2 0.01503 -0.00380 -0.03109
S3 0.00570 -0.00406 -0.01710
S4 0.00190 -0.00254 -0.01323
S5 0.00229 0.02194 -0.01400
S6 -0.00538 -0.18385 0.50047
S7 -0.00431 0.00302 0.00363
Ti1 -0.00128 -0.00026 -0.02217
Ti2 0.01452 -0.04909 0.03881
Sn1 0.01063 -0.01492 0.03045
Sn2 0.00615 0.01035 -0.01345
Sn3 -0.00363 -0.00117 -0.00491

O19 moved by 0.00152 0.00378 -0.01443
O1 0.00067 -0.00200 -0.00553
O2 0.00112 -0.00222 -0.00752
O3 -0.00020 -0.01015 0.00539
O4 -0.00143 -0.00609 0.00321
O5 0.00602 -0.00870 -0.00911
O6 -0.00158 -0.00432 -0.00600
O7 0.01540 0.02796 -0.01914
O8 0.01058 0.04455 -0.04455
O9 -0.00187 0.00378 -0.00586
O10 0.00227 0.00950 -0.01007
O11 -0.03181 -0.00739 -0.04317
O12 0.00344 -0.00018 -0.00192
O13 -0.00274 0.00143 -0.00387
O14 -0.00151 0.00138 0.00136
O15 0.00348 0.00881 -0.01216
O16 -0.00101 -0.00018 -0.00457
O17 0.00012 -0.00462 -0.03614
O18 -0.00091 0.01725 0.03391
O19 0.02623 -0.25321 0.63407
O20 0.00197 0.00372 -0.00764
O21 0.00008 0.00359 -0.00100
O22 0.03574 -0.02047 -0.04487
O23 -0.00095 0.00304 -0.00889
O24 0.00027 -0.00067 -0.00457
O25 -0.00361 -0.00120 -0.01152
O26 -0.01418 0.00610 0.04706
O27 0.00290 -0.00332 0.00167
O28 -0.00210 -0.00180 0.00452
S1 0.00469 -0.00182 -0.03508
S2 -0.01189 0.00070 0.03355
S3 0.00386 -0.00120 0.01261
S4 -0.00411 -0.00642 0.01459
S5 -0.00883 -0.01992 0.01336
S6 0.00412 0.16090 -0.44897
S7 -0.00133 0.00425 -0.00946
Ti1 0.00206 -0.00299 0.02133
Ti2 -0.01418 0.04783 -0.04052
Sn1 -0.01335 0.01777 -0.03068
Sn2 -0.00392 -0.01209 0.01613
Sn3 -0.00353 0.00841 0.01002

O20 moved by 0.01500 0.00002 0.00001
O1 0.00005 -0.00043 -0.00230
O2 -0.00252 -0.00027 0.00589
O3 -0.00319 -0.01504 -0.00167
O4 0.00175 -0.00110 -0.00270
O5 0.00272 -0.00449 -0.00166
O6 -0.00064 -0.00039 0.00454
O7 0.00178 0.00409 -0.00256
O8 0.00781 0.01361 -0.00275
O9 0.09364 -0.01964 0.02787
O10 0.04379 0.01875 -0.03530
O11 0.00046 0.00439 0.00098
O12 0.00322 -0.00558 -0.00240
O13 0.00038 -0.00010 0.00157
O14 -0.00676 0.00593 -0.00632
O15 0.00167 0.00006 -0.00052
O16 -0.00212 -0.00154 0.00108
O17 0.00180 -0.00008 -0.00317
O18 -0.00108 0.00154 0.01118
O19 -0.00105 0.00238 -0.00069
O20 -0.66826 0.08095 0.13632
O21 -0.00135 0.00020 -0.00058
O22 -0.00050 0.00127 0.00043
O23 -0.00011 0.00051 0.00246
O24 0.03165 -0.03523 -0.01662
O25 0.01165 0.01132 0.01257
O26 0.00111 0.00073 -0.00164
O27 0.00433 -0.00322 -0.00242
O28 -0.00004 0.00016 -0.00035
S1 0.00699 0.00284 -0.00160
S2 -0.00432 0.00059 0.00344
S3 0.00630 -0.00245 -0.00841
S4 0.52273 -0.05249 -0.12524
S5 -0.00240 -0.00001 0.00256
S6 -0.00025 -0.01012 -0.00209
S7 -0.00442 0.00445 0.00123
Ti1 -0.01690 0.01214 -0.01052
Ti2 -0.00072 -0.00283 -0.00283
Sn1 0.00047 -0.00091 0.00674
Sn2 -0.03076 -0.00717 -0.00085
Sn3 0.00306 -0.00280 0.01634

O20 moved by -0.01500 -0.00002 -0.00001
O1 -0.00510 0.00270 0.00190
O2 -0.00072 0.00068 -0.00369
O3 -0.00095 -0.01501 -0.00136
O4 0.00195 -0.00209 -0.00375
O5 0.00505 -0.00609 -0.00627
O6 0.00160 0.00456 -0.00123
O7 0.00056 0.00257 0.00008
O8 -0.00801 -0.00028 0.00525
O9 -0.09266 0.02271 -0.02534
O10 -0.04362 -0.00901 0.03100
O11 -0.00078 -0.00411 -0.00029
O12 0.00377 -0.00726 0.00014
O13 -0.00338 0.00193 -0.00157
O14 -0.00587 0.00669 -0.00475
O15 -0.00275 0.00222 -0.00017
O16 -0.00052 0.00139 -0.00110
O17 -0.00050 0.00169 0.00211
O18 -0.00077 0.00229 0.01424
O19 0.00048 -0.00251 0.00613
O20 0.73187 -0.08921 -0.15564
O21 0.00034 -0.00041 0.00149
O22 0.00221 -0.00299 -0.00049
O23 -0.00027 0.00139 0.00539
O24 -0.03273 0.03689 0.01655
O25 -0.01076 -0.00941 -0.01225
O26 0.00077 -0.00009 0.00131
O27 0.00296 -0.00158 0.00173
O28 -0.00131 -0.00077 0.00514
S1 0.00279 0.00118 -0.00508
S2 0.00764 -0.00364 -0.00093
S3 0.00326 -0.00284 0.00399
S4 -0.58905 0.05355 0.14520
S5 -0.00413 0.00214 -0.00320
S6 -0.00178 0.00782 -0.00510
S7 -0.00126 0.00290 -0.00708
Ti1 0.01772 -0.01539 0.00973
Ti2 0.00076 0.00215 0.00026
Sn1 -0.00020 -0.00033 -0.00431
Sn2 0.03373 0.00554 0.00325
Sn3 -0.01038 0.01006 -0.01129

O20 moved by -0.00124 0.01495 -0.00001
O1 -0.00165 -0.00221 -0.00086
O2 -0.00147 0.00294 0.00112
O3 -0.00216 -0.01596 -0.00017
O4 0.00204 -0.00169 -0.00252
O5 0.00226 0.00217 -0.00308
O6 -0.00197 -0.00342 -0.00291
O7 0.00097 0.00336 -0.00072
O8 0.00377 0.01157 -0.00096
O9 -0.01138 -0.01867 0.00439
O10 0.04328 0.00415 -0.03148
O11 0.00072 0.00281 0.00077
O12 0.00319 -0.00502 -0.00075
O13 -0.00589 0.00617 -0.00037
O14 -0.00675 0.00759 -0.00362
O15 -0.00352 -0.00356 0.00488
O16 0.00256 0.00588 -0.00005
O17 0.00090 -0.00141 -0.00176
O18 -0.00070 0.00221 0.01386
O19 -0.00068 0.00166 0.00097
O20 0.14016 -0.14525 -0.00575
O21 -0.00020 -0.00012 0.00110
O22 -0.00040 0.00127 0.00023
O23 0.00031 0.00229 0.00656
O24 -0.05505 0.02328 0.03087
O25 0.00320 0.00474 -0.00063
O26 0.00072 0.00082 0.00022
O27 0.00400 -0.00287 -0.00144
O28 -0.00037 0.00002 0.00078
S1 0.00305 0.00262 -0.00741
S2 0.00265 0.01180 0.00058
S3 0.00614 -0.01656 -0.00305
S4 -0.13803 0.12827 0.02378
S5 -0.00309 -0.00038 -0.00354
S6 -0.00102 -0.00765 -0.00299
S7 -0.00373 0.00400 -0.00077
Ti1 0.00784 -0.01843 -0.00532
Ti2 0.00168 -0.00550 -0.00306
Sn1 0.00056 -0.00109 0.00144
Sn2 0.00941 0.02070 -0.02255
Sn3 -0.00136 -0.00054 0.01419

O20 moved by 0.00124 -0.01495 0.00001
O1 -0.00335 0.00444 0.00044
O2 -0.00176 -0.00253 0.00111
O3 -0.00201 -0.01410 -0.00291
O4 0.00164 -0.00151 -0.00392
O5 0.00551 -0.01280 -0.00479
O6 0.00297 0.00756 0.00631
O7 0.00137 0.00330 -0.00177
O8 -0.00383 0.00186 0.00342
O9 0.01529 0.02056 -0.00053
O10 -0.04205 0.00630 0.02620
O11 -0.00101 -0.00255 -0.00007
O12 0.00379 -0.00779 -0.00152
O13 0.00290 -0.00434 0.00038
O14 -0.00586 0.00499 -0.00750
O15 0.00242 0.00581 -0.00555
O16 -0.00520 -0.00604 0.00003
O17 0.00043 0.00302 0.00069
O18 -0.00116 0.00160 0.01151
O19 0.00011 -0.00177 0.00445
O20 -0.14437 0.15001 0.00446
O21 -0.00082 -0.00008 -0.00020
O22 0.00211 -0.00300 -0.00029
O23 -0.00068 -0.00039 0.00128
O24 0.05284 -0.02151 -0.03004
O25 -0.00219 -0.00284 0.00092
O26 0.00117 -0.00019 -0.00058
O27 0.00329 -0.00193 0.00074
O28 -0.00098 -0.00062 0.00397
S1 0.00681 0.00149 0.00084
S2 0.00055 -0.01482 0.00193
S3 0.00340 0.01129 -0.00140
S4 0.13688 -0.13953 -0.02296
S5 -0.00342 0.00248 0.00291
S6 -0.00104 0.00527 -0.00422
S7 -0.00195 0.00335 -0.00504
Ti1 -0.00702 0.01518 0.00447
Ti2 -0.00168 0.00488 0.00049
Sn1 -0.00028 -0.00014 0.00105
Sn2 -0.00704 -0.02255 0.02457
Sn3 -0.00576 0.00770 -0.00891

O20 moved by -0.00152 -0.00378 0.01443
O1 -0.00277 0.00331 0.00286
O2 0.00015 0.00003 -0.00784
O3 -0.00111 -0.01252 -0.00027
O4 0.00252 -0.00033 -0.00364
O5 0.00570 -0.01042 -0.00709
O6 0.00482 0.00599 0.01684
O7 0.00049 0.00272 0.00101
O8 -0.01160 -0.00659 0.00849
O9 0.03516 0.00187 -0.01204
O10 -0.06216 -0.01004 0.01700
O11 -0.00106 -0.00815 -0.00026
O12 0.00374 -0.00702 0.00080
O13 -0.00290 0.00101 -0.00215
O14 -0.00658 0.00753 -0.00568
O15 -0.00045 0.00521 0.00026
O16 -0.00091 -0.00014 -0.00222
O17 -0.00114 0.00514 0.00785
O18 -0.00056 0.00364 0.01595
O19 0.00110 -0.00513 0.00965
O20 0.18897 0.03361 -0.19384
O21 0.00044 -0.00005 0.00211
O22 0.00368 -0.00530 -0.00113
O23 -0.00017 0.00137 0.00589
O24 -0.04086 0.04481 0.00200
O25 -0.00773 -0.00714 -0.02134
O26 0.00069 -0.00022 0.00264
O27 0.00224 -0.00114 0.00313
O28 -0.00197 -0.00147 0.00738
S1 0.00348 -0.00496 -0.00655
S2 0.00068 -0.01415 -0.01146
S3 0.00128 0.00256 0.00934
S4 -0.11824 -0.03592 0.14864
S5 -0.00397 0.00158 -0.00477
S6 -0.00219 0.01721 -0.00705
S7 0.00015 0.00255 -0.01030
Ti1 0.01357 -0.01455 0.01166
Ti2 0.00012 0.00451 0.00335
Sn1 -0.00106 -0.00137 -0.01000
Sn2 0.00522 -0.01215 0.04599
Sn3 -0.00680 0.01412 -0.01523

O20 moved by 0.00152 0.00378 -0.01443
O1 -0.00222 -0.00104 -0.00330
O2 -0.00339 0.00037 0.01012
O3 -0.00309 -0.01756 -0.00285
O4 0.00116 -0.00286 -0.00279
O5 0.00205 -0.00018 -0.00081
O6 -0.00372 -0.00185 -0.01304
O7 0.00187 0.00396 -0.00352
O8 0.01166 0.02011 -0.00610
O9 -0.03114 0.00013 0.01622
O10 0.06199 0.01970 -0.02236
O11 0.00081 0.00845 0.00100
O12 0.00325 -0.00581 -0.00309
O13 -0.00009 0.00080 0.00216
O14 -0.00604 0.00507 -0.00541
O15 -0.00058 -0.00292 -0.00103
O16 -0.00176 -0.00006 0.00221
O17 0.00247 -0.00352 -0.00894
O18 -0.00130 0.00016 0.00943
O19 -0.00168 0.00506 -0.00427
O20 -0.19054 -0.03341 0.19608
O21 -0.00146 -0.00016 -0.00123
O22 -0.00199 0.00361 0.00109
O23 -0.00022 0.00051 0.00190
O24 0.03991 -0.04323 -0.00263
O25 0.00861 0.00895 0.02173
O26 0.00119 0.00085 -0.00299
O27 0.00506 -0.00366 -0.00384
O28 0.00063 0.00087 -0.00264
S1 0.00639 0.00913 -0.00008
S2 0.00247 0.01096 0.01408
S3 0.00830 -0.00779 -0.01383
S4 0.11374 0.02798 -0.14877
S5 -0.00255 0.00054 0.00421
S6 0.00011 -0.01971 -0.00018
S7 -0.00585 0.00480 0.00452
Ti1 -0.01288 0.01154 -0.01251
Ti2 -0.00010 -0.00520 -0.00596
Sn1 0.00134 0.00013 0.01253
Sn2 -0.00206 0.01225 -0.04558
Sn3 -0.00037 -0.00693 0.02047

O21 moved by 0.01500 0.00002 0.00001
O1 0.00182 -0.00069 -0.00163
O2 -0.00353 -0.00148 0.00878
O3 -0.00143 -0.01130 0.00027
O4 0.00188 -0.00041 -0.00145
O5 0.00289 -0.00569 -0.00208
O6 -0.00122 -0.00162 -0.00216
O7 0.09843 0.04029 -0.02287
O8 -0.00068 0.00474 0.00123
O9 0.00212 0.00145 0.00392
O10 0.00063 0.00402 -0.00066
O11 -0.00133 -0.00218 0.00107
O12 0.06272 -0.03090 0.00703
O13 -0.00004 -0.00053 0.00164
O14 -0.00523 0.00595 -0.00225
O15 0.00337 0.00229 -0.00568
O16 -0.00307 -0.00179 0.00322
O17 0.00973 -0.01415 -0.01352
O18 0.00662 0.00611 0.02875
O19 0.00070 -0.00115 0.00198
O20 -0.00269 0.00158 0.00043
O21 -0.53527 0.08540 -0.16007
O22 0.00233 -0.00292 0.00041
O23 0.03689 0.00814 0.04538
O24 -0.00103 0.00306 0.00105
O25 0.00411 0.00351 0.00698
O26 -0.00677 -0.00270 0.01812
O27 0.00347 -0.00346 -0.00128
O28 -0.00103 -0.00038 0.00192
S1 0.00672 -0.00405 -0.01384
S2 -0.01001 -0.00005 0.01695
S3 0.00940 0.00166 -0.01026
S4 0.00015 -0.00575 -0.00221
S5 0.33682 -0.06265 0.08993
S6 -0.00053 0.00346 -0.00362
S7 0.00073 0.00649 0.00054
Ti1 -0.01146 -0.01029 -0.01638
Ti2 -0.00037 0.00252 -0.01562
Sn1 -0.00355 -0.02551 0.03873
Sn2 0.00020 -0.00235 -0.00216
Sn3 -0.00249 0.01133 -0.00059

O21 moved by -0.01500 -0.00002 -0.00001
O1 -0.00687 0.00295 0.00123
O2 0.00033 0.00190 -0.00665
O3 -0.00273 -0.01875 -0.00329
O4 0.00174 -0.00283 -0.00497
O5 0.00490 -0.00492 -0.00586
O6 0.00226 0.00579 0.00563
O7 -0.09802 -0.03499 0.02068
O8 0.00060 0.00871 0.00125
O9 0.00136 0.00084 -0.00011
O10 0.00082 0.00644 -0.00491
O11 0.00107 0.00248 -0.00037
O12 -0.05768 0.01974 -0.00940
O13 -0.00296 0.00237 -0.00164
O14 -0.00732 0.00658 -0.00881
O15 -0.00447 -0.00003 0.00498
O16 0.00045 0.00164 -0.00326
O17 -0.00870 0.01573 0.01246
O18 -0.00835 -0.00215 -0.00294
O19 -0.00131 0.00108 0.00346
O20 -0.00100 0.00110 -0.00150
O21 0.58353 -0.08814 0.17439
O22 -0.00066 0.00123 -0.00046
O23 -0.03787 -0.00641 -0.03881
O24 0.00004 -0.00182 -0.00142
O25 -0.00330 -0.00178 -0.00676
O26 0.00865 0.00348 -0.01894
O27 0.00384 -0.00133 0.00060
O28 -0.00030 -0.00023 0.00282
S1 0.00315 0.00822 0.00710
S2 0.01331 -0.00305 -0.01460
S3 0.00007 -0.00695 0.00589
S4 -0.00238 -0.00323 0.00363
S5 -0.38982 0.06956 -0.10544
S6 -0.00154 -0.00589 -0.00364
S7 -0.00650 0.00083 -0.00638
Ti1 0.01240 0.00710 0.01577
Ti2 0.00036 -0.00314 0.01334
Sn1 0.00566 0.02156 -0.03386
Sn2 0.00193 0.00049 0.00496
Sn3 -0.00470 -0.00417 0.00581

O21 moved by -0.00124 0.01495 -0.00001
O1 -0.00768 0.00496 0.00265
O2 -0.00044 0.00100 -0.00424
O3 -0.00248 -0.01716 -0.00135
O4 0.00047 -0.00353 -0.00308
O5 0.00439 -0.00569 -0.00573
O6 0.00312 0.00758 0.00680
O7 0.03422 -0.00734 -0.00227
O8 0.00063 0.00929 0.00107
O9 0.00174 0.00131 0.00125
O10 0.00075 0.00699 -0.00456
O11 0.00047 0.00174 -0.00062
O12 -0.06454 0.00776 -0.00879
O13 -0.00170 0.00081 -0.00214
O14 -0.00459 0.00448 -0.00542
O15 -0.00387 -0.00086 0.00571
O16 -0.00131 0.00007 -0.00125
O17 -0.01146 0.02250 0.01438
O18 -0.00097 -0.00167 0.01124
O19 -0.00127 0.00279 -0.00045
O20 -0.00148 0.00133 -0.00051
O21 0.13036 -0.19699 0.09845
O22 0.00015 0.00035 -0.00076
O23 -0.00891 -0.02227 -0.00923
O24 -0.00032 0.00001 -0.00004
O25 -0.00082 -0.00024 -0.00206
O26 0.00427 0.00174 -0.01832
O27 0.00143 0.00052 0.00014
O28 -0.00195 0.00328 0.00433
S1 0.00470 0.00547 -0.00470
S2 0.01403 -0.00543 -0.02261
S3 0.00367 -0.00365 0.00404
S4 -0.00212 -0.00534 0.00092
S5 -0.04626 0.12635 -0.01550
S6 -0.00166 -0.00607 -0.00095
S7 -0.00103 -0.00290 -0.00852
Ti1 0.00472 0.00389 0.00423
Ti2 -0.00056 0.00105 0.01016
Sn1 -0.04021 0.07171 -0.05139
Sn2 0.00114 -0.00088 0.00178
Sn3 -0.00464 -0.00693 0.00731

O21 moved by 0.00124 -0.01495 0.00001
O1 0.00276 -0.00273 -0.00312
O2 -0.00281 -0.00063 0.00656
O3 -0.00168 -0.01288 -0.00170
O4 0.00321 0.00035 -0.00335
O5 0.00337 -0.00494 -0.00217
O6 -0.00212 -0.00349 -0.00343
O7 -0.03149 0.01430 -0.00035
O8 -0.00073 0.00411 0.00140
O9 0.00175 0.00099 0.00260
O10 0.00070 0.00346 -0.00098
O11 -0.00077 -0.00149 0.00133
O12 0.06987 -0.01991 0.00668
O13 -0.00126 0.00098 0.00219
O14 -0.00803 0.00811 -0.00566
O15 0.00287 0.00321 -0.00654
O16 -0.00136 -0.00026 0.00128
O17 0.01312 -0.02166 -0.01578
O18 -0.00082 0.00558 0.01425
O19 0.00069 -0.00289 0.00587
O20 -0.00223 0.00136 -0.00054
O21 -0.13518 0.20006 -0.10252
O22 0.00156 -0.00209 0.00072
O23 0.00911 0.02403 0.01743
O24 -0.00069 0.00130 -0.00031
O25 0.00173 0.00203 0.00245
O26 -0.00255 -0.00112 0.01834
O27 0.00585 -0.00531 -0.00083
O28 0.00060 -0.00383 0.00044
S1 0.00515 -0.00140 -0.00193
S2 -0.01103 0.00226 0.02546
S3 0.00592 -0.00150 -0.00857
S4 -0.00009 -0.00369 0.00046
S5 0.04103 -0.12510 0.01529
S6 -0.00039 0.00374 -0.00629
S7 -0.00464 0.01030 0.00271
Ti1 -0.00408 -0.00730 -0.00526
Ti2 0.00058 -0.00168 -0.01290
Sn1 0.04359 -0.07551 0.05792
Sn2 0.00098 -0.00100 0.00094
Sn3 -0.00252 0.01425 -0.00213

O21 moved by -0.00152 -0.00378 0.01443
O1 -0.00070 0.00066 -0.00299
O2 -0.00395 -0.00267 0.01330
O3 -0.00126 -0.01161 -0.00002
O4 0.00259 0.00030 -0.00138
O5 0.00362 -0.00681 -0.00178
O6 0.00031 0.00109 -0.00193
O7 -0.02169 0.00481 -0.01977
O8 -0.00104 0.00380 0.00191
O9 0.00235 0.00192 0.00440
O10 0.00069 0.00539 -0.00188
O11 -0.00162 -0.00274 0.00173
O12 0.01946 -0.00559 -0.02225
O13 0.00118 -0.00205 0.00565
O14 -0.00668 0.00712 -0.00316
O15 0.00043 0.00953 -0.00428
O16 -0.00298 -0.00223 0.00376
O17 0.00605 -0.00703 -0.01489
O18 0.00293 0.00469 0.02201
O19 0.00060 -0.00284 0.00456
O20 -0.00285 0.00186 0.00107
O21 -0.12831 0.12552 -0.19369
O22 0.00250 -0.00316 0.00117
O23 0.06600 0.00825 0.05147
O24 -0.00161 0.00462 0.00204
O25 0.00515 0.00452 0.00954
O26 -0.00322 -0.00784 0.02906
O27 0.00432 -0.00335 -0.00136
O28 -0.00043 -0.00106 0.00017
S1 0.00554 -0.00415 -0.01163
S2 -0.00530 -0.00855 0.02062
S3 0.00701 0.00533 -0.01597
S4 -0.00028 -0.00827 -0.00366
S5 0.02295 -0.04676 0.11357
S6 -0.00034 0.00452 -0.00558
S7 -0.00297 0.00511 0.00125
Ti1 -0.00883 -0.01137 -0.02160
Ti2 0.00023 0.00145 -0.02368
Sn1 0.04362 -0.06824 0.06602
Sn2 0.00003 -0.00264 -0.00425
Sn3 -0.00354 0.00850 0.00242

O21 moved by 0.00152 0.00378 -0.01443
O1 -0.00429 0.00158 0.00258
O2 0.00068 0.00304 -0.01095
O3 -0.00289 -0.01840 -0.00303
O4 0.00111 -0.00346 -0.00505
O5 0.00413 -0.00378 -0.00609
O6 0.00070 0.00305 0.00539
O7 0.02465 0.00197 0.01672
O8 0.00093 0.00958 0.00055
O9 0.00115 0.00037 -0.00053
O10 0.00075 0.00502 -0.00361
O11 0.00128 0.00296 -0.00103
O12 -0.01201 -0.00739 0.02035
O13 -0.00415 0.00386 -0.00563
O14 -0.00595 0.00549 -0.00790
O15 -0.00148 -0.00728 0.00358
O16 0.00030 0.00204 -0.00374
O17 -0.00472 0.00862 0.01369
O18 -0.00460 -0.00079 0.00359
O19 -0.00119 0.00275 0.00080
O20 -0.00087 0.00082 -0.00210
O21 0.12339 -0.12088 0.19195
O22 -0.00075 0.00139 -0.00123
O23 -0.06788 -0.00663 -0.04492
O24 0.00062 -0.00334 -0.00238
O25 -0.00430 -0.00275 -0.00922
O26 0.00492 0.00815 -0.02862
O27 0.00297 -0.00146 0.00064
O28 -0.00092 0.00045 0.00456
S1 0.00430 0.00815 0.00497
S2 0.00846 0.00542 -0.01816
S3 0.00258 -0.01054 0.01140
S4 -0.00192 -0.00070 0.00499
S5 -0.02861 0.04847 -0.11323
S6 -0.00171 -0.00681 -0.00157
S7 -0.00269 0.00227 -0.00699
Ti1 0.00963 0.00810 0.02070
Ti2 -0.00021 -0.00204 0.02081
Sn1 -0.03992 0.06315 -0.06093
Sn2 0.00209 0.00078 0.00697
Sn3 -0.00361 -0.00120 0.00267

O22 moved by 0.01500 0.00002 0.00001
O1 -0.00243 0.00088 -0.00109
O2 0.00990 0.00041 -0.01778
O3 -0.00357 -0.02136 0.00013
O4 0.00233 -0.01185 0.00182
O5 0.00603 -0.00636 -0.00819
O6 0.00021 0.00173 0.00131
O7 0.00290 0.00528 -0.00157
O8 -0.00300 -0.01209 -0.01074
O9 0.00313 -0.00023 0.00395
O10 0.00019 0.00420 -0.00218
O11 0.14610 -0.00476 -0.01167
O12 0.00358 -0.00705 -0.00116
O13 -0.00266 0.00329 -0.00231
O14 0.02119 -0.00633 -0.00043
O15 -0.00021 0.00237 -0.00143
O16 0.00238 0.00354 0.00027
O17 -0.00008 0.00162 -0.00247
O18 -0.00151 0.00255 0.01811
O19 0.00047 -0.00331 -0.03460
O20 -0.00319 -0.00001 0.00189
O21 0.00095 -0.00067 0.00210
O22 -0.42253 0.25171 0.16046
O23 0.00030 0.00129 0.00381
O24 -0.00094 0.00151 0.00036
O25 0.00100 0.00373 0.00029
O26 0.00590 -0.00604 0.03006
O27 0.00461 -0.00382 -0.00086
O28 -0.00006 -0.00048 0.00130
S1 0.00823 0.01616 -0.02003
S2 0.00138 -0.00224 0.00429
S3 -0.00157 -0.01050 0.00953
S4 -0.00001 -0.00369 -0.00156
S5 -0.00593 0.00083 -0.00093
S6 0.20593 -0.13569 -0.12465
S7 -0.00343 0.00634 -0.00098
Ti1 0.00080 -0.00560 -0.00104
Ti2 0.01032 -0.05852 0.00879
Sn1 0.01489 -0.01645 -0.00099
Sn2 0.00265 0.00416 -0.00634
Sn3 -0.00427 0.00546 0.00452

O22 moved by -0.01500 -0.00002 -0.00001
O1 -0.00258 0.00138 0.00067
O2 -0.01339 -0.00001 0.02066
O3 -0.00056 -0.00849 -0.00324
O4 0.00157 0.00877 -0.00834
O5 0.00168 -0.00424 0.00037
O6 0.00083 0.00244 0.00214
O7 -0.00059 0.00135 -0.00094
O8 0.00219 0.02597 0.01329
O9 0.00033 0.00256 -0.00016
O10 0.00127 0.00628 -0.00339
O11 -0.14282 0.00384 0.01201
O12 0.00340 -0.00576 -0.00112
O13 -0.00029 -0.00155 0.00236
O14 -0.03459 0.01947 -0.01076
O15 -0.00085 -0.00006 0.00069
O16 -0.00517 -0.00383 -0.00029
O17 0.00142 -0.00003 0.00139
O18 -0.00032 0.00127 0.00717
O19 -0.00160 0.00301 0.04042
O20 -0.00048 0.00273 -0.00300
O21 -0.00203 0.00049 -0.00129
O22 0.41388 -0.24210 -0.14523
O23 -0.00071 0.00059 0.00395
O24 -0.00006 -0.00023 -0.00073
O25 -0.00014 -0.00196 -0.00015
O26 -0.00373 0.00687 -0.03162
O27 0.00265 -0.00094 0.00017
O28 -0.00131 -0.00012 0.00349
S1 0.00168 -0.01232 0.01377
S2 0.00179 -0.00089 -0.00179
S3 0.01133 0.00553 -0.01425
S4 -0.00224 -0.00536 0.00300
S5 -0.00050 0.00127 0.00042
S6 -0.19450 0.11814 0.10303
S7 -0.00223 0.00095 -0.00488
Ti1 0.00003 0.00243 0.00041
Ti2 -0.01484 0.06145 -0.01163
Sn1 -0.01502 0.01557 0.00351
Sn2 -0.00065 -0.00620 0.00920
Sn3 -0.00289 0.00175 0.00064

O22 moved by -0.00124 0.01495 -0.00001
O1 -0.00249 0.00125 0.00018
O2 -0.01248 -0.00235 0.02145
O3 -0.00023 -0.00330 -0.00370
O4 0.00071 0.01971 -0.01017
O5 0.00176 -0.00408 0.00081
O6 0.00070 0.00215 0.00160
O7 -0.00010 0.00217 -0.00198
O8 -0.03969 0.06632 0.03911
O9 -0.00019 0.00366 -0.00140
O10 0.00164 0.00729 -0.00434
O11 -0.05237 -0.02773 0.00499
O12 0.00346 -0.00490 -0.00129
O13 0.00081 -0.00273 0.00289
O14 -0.02206 0.03204 -0.01290
O15 -0.00046 0.00078 -0.00065
O16 -0.00562 -0.00531 0.00189
O17 0.00156 -0.00044 -0.00069
O18 -0.00039 0.00238 0.00604
O19 -0.00425 -0.02270 0.02040
O20 0.00039 0.00377 -0.00452
O21 -0.00271 0.00100 -0.00201
O22 0.27586 -0.33365 -0.14030
O23 -0.00112 0.00049 0.00263
O24 -0.00011 -0.00029 -0.00121
O25 -0.00074 -0.00043 -0.00896
O26 -0.00785 -0.00033 -0.03077
O27 0.00211 -0.00076 0.00071
O28 -0.00175 -0.00036 0.00422
S1 0.00122 -0.02480 0.01948
S2 0.00122 -0.00103 0.00098
S3 0.01027 0.00604 -0.01765
S4 -0.00279 -0.00656 0.00508
S5 -0.00021 -0.00047 0.00223
S6 -0.11480 0.23085 0.09558
S7 -0.00202 0.00001 -0.00698
Ti1 0.00267 0.00565 0.00479
Ti2 -0.00918 0.05476 -0.01104
Sn1 -0.01213 0.01347 0.01004
Sn2 -0.00594 -0.01316 0.01490
Sn3 -0.00273 0.00162 0.00055

O22 moved by 0.00124 -0.01495 0.00001
O1 -0.00252 0.00102 -0.00059
O2 0.00907 0.00268 -0.01885
O3 -0.00388 -0.02665 0.00061
O4 0.00294 -0.02224 0.00361
O5 0.00599 -0.00653 -0.00868
O6 0.00034 0.00203 0.00187
O7 0.00242 0.00446 -0.00052
O8 0.04093 -0.05604 -0.03823
O9 0.00366 -0.00135 0.00524
O10 -0.00018 0.00317 -0.00121
O11 0.05223 0.02860 -0.00421
O12 0.00353 -0.00794 -0.00100
O13 -0.00378 0.00450 -0.00287
O14 0.00917 -0.01902 0.00175
O15 -0.00061 0.00151 -0.00007
O16 0.00287 0.00505 -0.00193
O17 -0.00022 0.00205 -0.00033
O18 -0.00145 0.00140 0.01925
O19 0.00336 0.02295 -0.01407
O20 -0.00408 -0.00107 0.00345
O21 0.00166 -0.00120 0.00287
O22 -0.28601 0.34064 0.15352
O23 0.00072 0.00139 0.00515
O24 -0.00089 0.00158 0.00086
O25 0.00158 0.00222 0.00923
O26 0.00965 0.00065 0.02964
O27 0.00516 -0.00400 -0.00141
O28 0.00040 -0.00023 0.00054
S1 0.00844 0.02889 -0.02583
S2 0.00197 -0.00212 0.00147
S3 -0.00061 -0.01110 0.01308
S4 0.00053 -0.00247 -0.00372
S5 -0.00626 0.00262 -0.00279
S6 0.12746 -0.24275 -0.11492
S7 -0.00362 0.00730 0.00121
Ti1 -0.00185 -0.00888 -0.00547
Ti2 0.00609 -0.05346 0.00850
Sn1 0.01213 -0.01433 -0.00763
Sn2 0.00807 0.01111 -0.01217
Sn3 -0.00444 0.00559 0.00462

O22 moved by -0.00152 -0.00378 0.01443
O1 -0.00291 0.00164 0.00172
O2 -0.00930 0.00411 0.00780
O3 -0.00238 -0.01522 -0.00316
O4 0.00284 -0.00121 -0.00749
O5 0.00265 -0.00281 -0.00063
O6 0.00112 0.00304 0.00351
O7 -0.00061 -0.00016 0.00200
O8 0.00052 0.00133 -0.01871
O9 0.00176 0.00075 0.00152
O10 0.00060 0.00448 -0.00166
O11 -0.00457 0.00377 -0.01673
O12 0.00355 -0.00725 -0.00009
O13 -0.00045 0.00074 0.00186
O14 -0.01045 0.00725 -0.00854
O15 -0.00170 -0.00208 0.00381
O16 -0.00033 -0.00052 0.00352
O17 -0.00020 0.00163 0.00573
O18 -0.00107 -0.00133 0.00779
O19 -0.03085 0.02156 0.04819
O20 -0.00180 0.00119 -0.00082
O21 0.00029 -0.00099 0.00193
O22 0.12488 -0.07216 -0.23980
O23 0.00040 0.00094 0.00890
O24 0.00006 -0.00120 -0.00008
O25 -0.00031 -0.00432 0.00838
O26 0.02174 -0.01440 0.00224
O27 0.00326 -0.00132 -0.00035
O28 -0.00069 0.00007 0.00292
S1 0.00454 0.00239 0.00630
S2 0.00321 -0.00024 -0.00777
S3 0.00395 -0.00418 -0.01044
S4 -0.00090 -0.00253 0.00095
S5 -0.00264 0.00461 -0.00687
S6 -0.12165 0.07044 0.19087
S7 -0.00268 0.00232 -0.00292
Ti1 -0.00125 0.00138 -0.01047
Ti2 0.02920 -0.02177 0.03332
Sn1 -0.00734 0.01464 -0.01043
Sn2 0.00254 0.00358 0.00439
Sn3 -0.00302 0.00188 -0.00069

O22 moved by 0.00152 0.00378 -0.01443
O1 -0.00209 0.00061 -0.00215
O2 0.00599 -0.00360 -0.00555
O3 -0.00178 -0.01485 0.00012
O4 0.00086 -0.00204 0.00108
O5 0.00513 -0.00779 -0.00730
O6 -0.00010 0.00111 -0.00006
O7 0.00297 0.00687 -0.00451
O8 -0.00084 0.01219 0.02146
O9 0.00172 0.00155 0.00228
O10 0.00085 0.00597 -0.00391
O11 0.00419 -0.00340 0.01775
O12 0.00343 -0.00556 -0.00217
O13 -0.00254 0.00110 -0.00188
O14 -0.00210 0.00524 -0.00242
O15 0.00064 0.00438 -0.00453
O16 -0.00228 0.00035 -0.00348
O17 0.00151 -0.00001 -0.00682
O18 -0.00079 0.00518 0.01768
O19 0.03174 -0.02251 -0.04545
O20 -0.00189 0.00150 -0.00027
O21 -0.00130 0.00078 -0.00103
O22 -0.13001 0.07720 0.24346
O23 -0.00078 0.00097 -0.00109
O24 -0.00104 0.00244 -0.00031
O25 0.00111 0.00592 -0.00790
O26 -0.02037 0.01529 -0.00287
O27 0.00402 -0.00348 -0.00033
O28 -0.00067 -0.00068 0.00186
S1 0.00530 0.00176 -0.01305
S2 -0.00003 -0.00286 0.01031
S3 0.00555 -0.00112 0.00608
S4 -0.00134 -0.00644 0.00051
S5 -0.00389 -0.00255 0.00627
S6 0.12541 -0.07866 -0.20039
S7 -0.00298 0.00504 -0.00295
Ti1 0.00203 -0.00464 0.00967
Ti2 -0.02886 0.02090 -0.03538
Sn1 0.00773 -0.01607 0.01289
Sn2 -0.00041 -0.00543 -0.00153
Sn3 -0.00415 0.00538 0.00587

O23 moved by 0.01500 0.00002 0.00001
O1 -0.00251 0.00152 -0.00111
O2 -0.00203 -0.00141 0.00410
O3 -0.00159 -0.01347 -0.00048
O4 0.00167 -0.00118 -0.00226
O5 0.00466 -0.00608 -0.00547
O6 0.00124 0.00387 0.00017
O7 -0.00830 0.01231 -0.02868
O8 -0.00043 0.00580 0.00168
O9 0.00139 0.00189 0.00197
O10 0.00089 0.00607 -0.00346
O11 -0.00052 -0.00086 0.00079
O12 -0.01715 -0.01620 -0.01695
O13 0.01208 -0.00346 0.00103
O14 -0.00579 0.00611 -0.00426
O15 0.00951 0.01297 -0.00426
O16 -0.00333 -0.00097 -0.00147
O17 0.00301 -0.00219 -0.00519
O18 0.00087 0.00308 0.01788
O19 0.00012 -0.00072 0.00334
O20 -0.00177 0.00184 -0.00037
O21 0.03730 -0.00602 0.07324
O22 0.00136 -0.00174 0.00039
O23 -0.12715 -0.01837 -0.05131
O24 -0.00150 0.00205 -0.00035
O25 0.00818 0.00548 0.01149
O26 -0.00117 -0.00159 0.00636
O27 0.00319 -0.00236 -0.00030
O28 -0.00120 -0.00011 0.00290
S1 0.00518 -0.00041 -0.00820
S2 -0.00088 -0.00660 0.01109
S3 0.00418 0.00206 -0.00066
S4 -0.00143 -0.00677 0.00064
S5 0.09517 0.00174 0.01033
S6 -0.00074 0.00069 -0.00470
S7 -0.00132 0.00357 -0.00353
Ti1 0.00573 0.00319 0.00783
Ti2 -0.00016 0.00122 -0.00713
Sn1 -0.01395 0.01531 -0.00683
Sn2 0.00037 -0.00332 -0.00187
Sn3 -0.00322 0.00305 0.00357

O23 moved by -0.01500 -0.00002 -0.00001
O1 -0.00247 0.00071 0.00074
O2 -0.00119 0.00186 -0.00201
O3 -0.00259 -0.01662 -0.00262
O4 0.00204 -0.00201 -0.00423
O5 0.00308 -0.00446 -0.00243
O6 -0.00024 0.00021 0.00334
O7 0.01117 -0.00568 0.02597
O8 0.00035 0.00765 0.00075
O9 0.00210 0.00038 0.00185
O10 0.00055 0.00433 -0.00204
O11 0.00021 0.00113 -0.00012
O12 0.02421 0.00348 0.01443
O13 -0.01518 0.00546 -0.00132
O14 -0.00685 0.00649 -0.00688
O15 -0.01080 -0.01116 0.00366
O16 0.00072 0.00082 0.00145
O17 -0.00171 0.00385 0.00425
O18 -0.00270 0.00072 0.00739
O19 -0.00069 0.00065 0.00200
O20 -0.00193 0.00083 -0.00071
O21 -0.03746 0.00585 -0.07077
O22 0.00035 0.00002 -0.00048
O23 0.12623 0.02130 0.06423
O24 0.00053 -0.00083 -0.00001
O25 -0.00749 -0.00386 -0.01151
O26 0.00304 0.00222 -0.00676
O27 0.00410 -0.00246 -0.00040
O28 -0.00015 -0.00051 0.00188
S1 0.00466 0.00455 0.00176
S2 0.00405 0.00366 -0.00893
S3 0.00539 -0.00745 -0.00372
S4 -0.00077 -0.00212 0.00079
S5 -0.10219 -0.00039 -0.01620
S6 -0.00131 -0.00309 -0.00240
S7 -0.00434 0.00383 -0.00227
Ti1 -0.00479 -0.00647 -0.00910
Ti2 0.00018 -0.00189 0.00471
Sn1 0.01401 -0.01670 0.00944
Sn2 0.00177 0.00151 0.00475
Sn3 -0.00393 0.00424 0.00148

O23 moved by -0.00124 0.01495 -0.00001
O1 -0.00473 0.00586 -0.00079
O2 -0.00144 -0.00049 -0.00050
O3 -0.00202 -0.01519 -0.00071
O4 0.00141 -0.00168 -0.00266
O5 0.00578 -0.00547 -0.00807
O6 0.00365 0.00808 0.00162
O7 0.02221 0.00168 -0.04798
O8 -0.00013 0.00719 0.00162
O9 0.00210 0.00306 0.00318
O10 0.00103 0.00941 -0.00583
O11 -0.00033 -0.00018 0.00017
O12 -0.00019 0.00683 0.06498
O13 -0.00287 -0.00133 -0.00391
O14 -0.00575 0.00583 -0.00511
O15 0.00642 0.01271 -0.00230
O16 -0.00388 -0.00536 -0.00209
O17 0.00105 0.00143 -0.00247
O18 -0.00128 -0.00057 0.01262
O19 -0.00020 0.00106 0.00075
O20 -0.00229 0.00260 0.00019
O21 0.00358 -0.02212 -0.00318
O22 0.00116 -0.00120 -0.00017
O23 -0.00884 -0.12667 -0.08929
O24 -0.00157 0.00842 0.00544
O25 0.00545 0.00478 0.00901
O26 0.00057 -0.00039 -0.00013
O27 0.00296 -0.00055 0.00017
O28 -0.00092 0.00079 0.00225
S1 0.00525 0.00189 -0.00604
S2 0.00164 -0.01564 0.00732
S3 0.00465 0.00347 0.00293
S4 -0.00111 -0.01333 -0.00067
S5 -0.01695 0.12470 0.07034
S6 -0.00108 -0.00170 -0.00257
S7 -0.00436 -0.00112 -0.00579
Ti1 0.00136 0.00907 -0.00187
Ti2 -0.00035 0.00103 -0.00082
Sn1 -0.00695 0.00356 0.00500
Sn2 0.00036 -0.00234 -0.00221
Sn3 -0.00342 -0.00811 0.00756

O23 moved by 0.00124 -0.01495 0.00001
O1 -0.00029 -0.00361 0.00041
O2 -0.00176 0.00090 0.00265
O3 -0.00215 -0.01491 -0.00238
O4 0.00228 -0.00152 -0.00380
O5 0.00203 -0.00509 0.00008
O6 -0.00263 -0.00395 0.00187
O7 -0.02005 0.00506 0.04576
O8 0.00004 0.00626 0.00083
O9 0.00137 -0.00078 0.00062
O10 0.00041 0.00101 0.00029
O11 0.00004 0.00046 0.00052
O12 0.00672 -0.01902 -0.06559
O13 -0.00011 0.00314 0.00391
O14 -0.00687 0.00676 -0.00601
O15 -0.00770 -0.01063 0.00165
O16 0.00125 0.00526 0.00204
O17 0.00025 0.00026 0.00154
O18 -0.00058 0.00435 0.01267
O19 -0.00037 -0.00115 0.00462
O20 -0.00140 0.00007 -0.00126
O21 -0.00475 0.02199 0.00366
O22 0.00054 -0.00051 0.00009
O23 0.00921 0.12945 0.09988
O24 0.00058 -0.00729 -0.00593
O25 -0.00465 -0.00308 -0.00888
O26 0.00133 0.00104 -0.00032
O27 0.00432 -0.00423 -0.00086
O28 -0.00043 -0.00140 0.00251
S1 0.00459 0.00227 -0.00045
S2 0.00158 0.01261 -0.00508
S3 0.00482 -0.00874 -0.00731
S4 -0.00111 0.00440 0.00211
S5 0.01061 -0.12418 -0.07518
S6 -0.00098 -0.00072 -0.00457
S7 -0.00135 0.00844 -0.00003
Ti1 -0.00039 -0.01203 0.00128
Ti2 0.00036 -0.00169 -0.00162
Sn1 0.00715 -0.00503 -0.00234
Sn2 0.00178 0.00049 0.00503
Sn3 -0.00374 0.01534 -0.00242

O23 moved by -0.00152 -0.00378 0.01443
O1 -0.00196 0.00065 -0.00586
O2 -0.00622 -0.00606 0.01868
O3 -0.00013 -0.01063 0.00379
O4 -0.00058 -0.00163 0.00202
O5 0.00406 -0.01484 -0.00377
O6 -0.00006 0.00225 -0.00366
O7 -0.03319 -0.02425 0.07317
O8 -0.00142 0.00323 0.00570
O9 0.00187 0.00494 0.00528
O10 0.00142 0.01141 -0.00772
O11 0.00070 -0.00196 0.00440
O12 0.00503 0.01782 0.02529
O13 0.00449 -0.00836 0.00818
O14 -0.00363 0.00466 -0.00015
O15 0.00391 0.01434 -0.01567
O16 -0.01120 -0.01183 0.03065
O17 0.00406 -0.00724 -0.01560
O18 -0.00067 0.00780 0.03184
O19 -0.00011 -0.00590 0.01450
O20 -0.00317 0.00339 0.00177
O21 0.03472 -0.00311 0.04272
O22 0.00064 -0.00188 0.00463
O23 -0.03903 -0.06632 -0.81754
O24 -0.00405 0.01641 0.00543
O25 0.01858 0.01505 0.03585
O26 -0.00109 -0.00167 0.01736
O27 0.00261 -0.00092 -0.00013
O28 -0.00130 0.00128 0.00133
S1 0.00503 -0.00295 -0.02539
S2 -0.00204 -0.00873 0.03151
S3 0.01811 0.02372 -0.01805
S4 -0.00057 -0.01998 -0.00412
S5 0.01582 0.06144 0.64094
S6 -0.00144 0.00341 -0.01885
S7 -0.00345 -0.00216 -0.00626
Ti1 -0.01270 -0.01793 -0.01314
Ti2 -0.00022 0.00422 -0.02785
Sn1 0.01477 0.02559 -0.02452
Sn2 -0.00182 -0.00798 -0.01339
Sn3 -0.00580 0.00475 0.01659

O23 moved by 0.00152 0.00378 -0.01443
O1 -0.00305 0.00164 0.00539
O2 0.00298 0.00646 -0.01637
O3 -0.00403 -0.01941 -0.00684
O4 0.00426 -0.00157 -0.00844
O5 0.00371 0.00431 -0.00411
O6 0.00113 0.00198 0.00710
O7 0.03431 0.02958 -0.07253
O8 0.00131 0.01016 -0.00322
O9 0.00166 -0.00269 -0.00140
O10 0.00001 -0.00102 0.00224
O11 -0.00099 0.00223 -0.00369
O12 0.00201 -0.03004 -0.02762
O13 -0.00753 0.01027 -0.00813
O14 -0.00898 0.00793 -0.01093
O15 -0.00484 -0.01174 0.01497
O16 0.00875 0.01186 -0.03154
O17 -0.00274 0.00880 0.01438
O18 -0.00117 -0.00391 -0.00639
O19 -0.00047 0.00572 -0.00900
O20 -0.00055 -0.00072 -0.00279
O21 -0.03498 0.00323 -0.04132
O22 0.00106 0.00017 -0.00467
O23 0.03518 0.05769 0.75899
O24 0.00310 -0.01524 -0.00575
O25 -0.01803 -0.01344 -0.03622
O26 0.00297 0.00232 -0.01772
O27 0.00469 -0.00388 -0.00058
O28 -0.00003 -0.00187 0.00340
S1 0.00481 0.00706 0.01875
S2 0.00517 0.00532 -0.02871
S3 -0.00852 -0.02895 0.01333
S4 -0.00166 0.01103 0.00539
S5 -0.01787 -0.04788 -0.57613
S6 -0.00062 -0.00577 0.01160
S7 -0.00227 0.00949 0.00047
Ti1 0.01252 0.01380 0.01110
Ti2 0.00024 -0.00487 0.02523
Sn1 -0.01417 -0.02676 0.02704
Sn2 0.00397 0.00621 0.01617
Sn3 -0.00138 0.00253 -0.01146

O24 moved by 0.01500 0.00002 0.00001
O1 -0.00244 0.00337 -0.00112
O2 -0.00191 -0.00217 0.00497
O3 -0.00243 -0.01493 -0.00180
O4 0.00176 -0.00200 -0.00349
O5 0.00582 -0.00948 -0.00378
O6 0.00492 0.00342 0.00606
O7 0.00168 0.00384 -0.00232
O8 0.00151 0.00863 0.00034
O9 -0.01171 0.01473 0.01934
O10 -0.01648 0.01143 0.00121
O11 -0.00002 0.00131 0.00060
O12 0.00366 -0.00738 -0.00208
O13 0.00926 -0.00820 0.00179
O14 -0.00593 0.00538 -0.00617
O15 0.02082 0.00485 -0.01525
O16 -0.00479 -0.00079 0.00101
O17 0.00085 0.00299 -0.00186
O18 -0.00102 0.00147 0.01153
O19 -0.00047 0.00060 0.00209
O20 0.03079 -0.05074 -0.05302
O21 -0.00103 0.00004 -0.00070
O22 0.00042 -0.00051 0.00058
O23 -0.00118 -0.00017 -0.00012
O24 -0.17368 0.09094 0.01410
O25 0.02260 -0.00581 0.02288
O26 0.00099 0.00031 -0.00046
O27 0.00380 -0.00248 -0.00060
O28 -0.00052 -0.00037 0.00224
S1 0.00562 0.00305 -0.00098
S2 -0.00240 -0.01743 0.00393
S3 -0.00021 0.00595 -0.00938
S4 0.10177 -0.00259 0.00199
S5 -0.00345 0.00144 0.00398
S6 -0.00051 -0.00403 -0.00375
S7 -0.00304 0.00395 -0.00234
Ti1 0.03241 -0.02988 0.00308
Ti2 -0.00075 0.00106 -0.00304
Sn1 0.00028 -0.00091 0.00347
Sn2 -0.01158 -0.01637 0.00708
Sn3 -0.00344 0.00752 -0.00003

O24 moved by -0.01500 -0.00002 -0.00001
O1 -0.00250 -0.00120 0.00070
O2 -0.00132 0.00264 -0.00281
O3 -0.00176 -0.01513 -0.00124
O4 0.00192 -0.00116 -0.00293
O5 0.00189 -0.00101 -0.00412
O6 -0.00391 0.00059 -0.00259
O7 0.00065 0.00282 -0.00013
O8 -0.00162 0.00476 0.00215
O9 0.01556 -0.01229 -0.01539
O10 0.01797 -0.00056 -0.00675
O11 -0.00028 -0.00106 0.00009
O12 0.00331 -0.00540 -0.00015
O13 -0.01248 0.01025 -0.00180
O14 -0.00670 0.00723 -0.00492
O15 -0.02226 -0.00263 0.01519
O16 0.00216 0.00057 -0.00102
O17 0.00046 -0.00142 0.00086
O18 -0.00083 0.00236 0.01391
O19 -0.00010 -0.00073 0.00335
O20 -0.03370 0.05217 0.05097
O21 0.00003 -0.00024 0.00164
O22 0.00129 -0.00121 -0.00065
O23 0.00084 0.00213 0.00808
O24 0.17369 -0.09461 -0.01584
O25 -0.02235 0.00788 -0.02347
O26 0.00090 0.00033 0.00014
O27 0.00349 -0.00232 -0.00010
O28 -0.00084 -0.00024 0.00252
S1 0.00424 0.00100 -0.00570
S2 0.00554 0.01472 -0.00155
S3 0.00989 -0.01146 0.00504
S4 -0.10425 -0.00394 0.00129
S5 -0.00307 0.00063 -0.00476
S6 -0.00155 0.00172 -0.00345
S7 -0.00263 0.00339 -0.00350
Ti1 -0.03244 0.02899 -0.00360
Ti2 0.00077 -0.00176 0.00049
Sn1 0.00000 -0.00033 -0.00109
Sn2 0.01362 0.01488 -0.00428
Sn3 -0.00365 -0.00037 0.00544

O24 moved by -0.00124 0.01495 -0.00001
O1 0.00267 -0.00638 -0.00247
O2 0.00245 0.00891 -0.01162
O3 -0.00322 -0.01265 0.00080
O4 0.00241 0.00190 -0.00155
O5 -0.00218 0.01514 0.00088
O6 -0.00699 -0.00684 -0.00482
O7 -0.00113 0.00140 0.00330
O8 -0.00252 0.00185 0.00276
O9 0.01631 0.00060 0.03397
O10 0.00616 0.09221 -0.00044
O11 -0.00049 -0.00259 -0.00081
O12 0.00259 -0.00040 0.00352
O13 -0.02543 0.02716 -0.00448
O14 -0.00842 0.00964 -0.00499
O15 -0.01220 -0.01800 0.01776
O16 0.01571 0.03405 -0.00525
O17 0.00125 -0.00439 0.00028
O18 -0.00061 0.00412 0.01687
O19 -0.00008 -0.00177 0.00369
O20 -0.04007 0.02499 0.05013
O21 0.00199 -0.00057 0.00482
O22 0.00176 -0.00176 -0.00212
O23 0.00132 0.00910 0.02304
O24 0.10776 -0.52807 -0.22304
O25 -0.03122 -0.01168 -0.04057
O26 0.00109 0.00058 0.00013
O27 0.00314 -0.00242 -0.00049
O28 -0.00113 0.00002 0.00180
S1 0.00542 -0.00509 -0.01029
S2 0.00100 0.03514 -0.00393
S3 -0.00032 -0.04402 0.01064
S4 -0.03126 0.32067 0.14444
S5 -0.00317 -0.00243 -0.02196
S6 -0.00129 0.00649 -0.00137
S7 -0.00253 0.00272 -0.00336
Ti1 -0.00996 0.03385 -0.00134
Ti2 0.00089 -0.00626 0.00569
Sn1 -0.00011 0.00106 -0.00472
Sn2 0.00539 0.03563 -0.00328
Sn3 0.00499 -0.01188 0.02833

O24 moved by 0.00124 -0.01495 0.00001
O1 -0.00761 0.00873 0.00198
O2 -0.00562 -0.00843 0.01363
O3 -0.00097 -0.01738 -0.00383
O4 0.00128 -0.00504 -0.00488
O5 0.00989 -0.02551 -0.00870
O6 0.00804 0.01108 0.00823
O7 0.00343 0.00521 -0.00575
O8 0.00242 0.01153 -0.00029
O9 -0.01249 0.00243 -0.02968
O10 -0.00549 -0.08514 -0.00543
O11 0.00018 0.00282 0.00149
O12 0.00439 -0.01240 -0.00573
O13 0.02204 -0.02488 0.00443
O14 -0.00423 0.00299 -0.00612
O15 0.01112 0.01998 -0.01857
O16 -0.01799 -0.03348 0.00506
O17 0.00010 0.00597 -0.00142
O18 -0.00124 -0.00029 0.00854
O19 -0.00050 0.00165 0.00172
O20 0.03724 -0.02235 -0.05223
O21 -0.00296 0.00033 -0.00389
O22 -0.00004 0.00002 0.00203
O23 -0.00167 -0.00706 -0.01489
O24 -0.10767 0.56039 0.24915
O25 0.03134 0.01276 0.03993
O26 0.00081 0.00005 -0.00052
O27 0.00414 -0.00236 -0.00020
O28 -0.00022 -0.00061 0.00297
S1 0.00444 0.00910 0.00365
S2 0.00209 -0.03826 0.00669
S3 0.00976 0.03842 -0.01496
S4 0.03210 -0.36400 -0.16865
S5 -0.00336 0.00462 0.02112
S6 -0.00078 -0.00878 -0.00579
S7 -0.00315 0.00461 -0.00249
Ti1 0.00714 -0.03167 0.00162
Ti2 -0.00087 0.00557 -0.00809
Sn1 0.00038 -0.00223 0.00723
Sn2 -0.00330 -0.03720 0.00599
Sn3 -0.01220 0.01883 -0.02336

O24 moved by -0.00152 -0.00378 0.01443
O1 -0.00663 -0.00328 0.00594
O2 -0.00115 0.00057 -0.00249
O3 -0.00228 -0.01283 0.00061
O4 0.00188 0.00075 -0.00180
O5 0.00453 -0.00721 -0.00655
O6 0.00129 -0.00228 0.00330
O7 0.00083 0.00356 0.00051
O8 -0.00092 0.00411 0.00330
O9 0.01997 0.03877 0.03248
O10 0.00017 -0.02590 -0.02518
O11 0.00012 -0.00161 0.00118
O12 0.00334 -0.00554 0.00049
O13 -0.00389 0.00185 -0.00165
O14 -0.00699 0.00765 -0.00500
O15 -0.01305 0.00392 0.00961
O16 -0.00245 -0.00522 -0.00212
O17 -0.00100 0.00210 0.00512
O18 -0.00070 0.00366 0.01649
O19 0.00014 -0.00174 0.00646
O20 -0.01181 0.02945 0.00096
O21 0.00012 0.00022 0.00189
O22 0.00120 -0.00163 0.00034
O23 -0.00063 0.00455 0.00664
O24 0.00858 -0.09680 -0.21572
O25 0.00937 -0.01176 -0.00862
O26 0.00052 0.00060 0.00313
O27 0.00311 -0.00220 0.00083
O28 -0.00127 -0.00096 0.00428
S1 0.00556 -0.00277 -0.00869
S2 0.00742 0.00405 -0.00866
S3 0.00712 -0.00172 0.00405
S4 -0.02515 0.07843 0.18442
S5 -0.00379 -0.00054 -0.00527
S6 -0.00128 0.00347 -0.00780
S7 -0.00184 0.00360 -0.00589
Ti1 0.01790 -0.02310 0.02793
Ti2 0.00010 -0.00152 -0.00216
Sn1 -0.00021 -0.00270 -0.00775
Sn2 -0.00326 0.00910 -0.00590
Sn3 -0.00500 0.01094 0.00130

O24 moved by 0.00152 0.00378 -0.01443
O1 0.00147 0.00540 -0.00612
O2 -0.00208 -0.00016 0.00474
O3 -0.00189 -0.01725 -0.00367
O4 0.00180 -0.00396 -0.00464
O5 0.00323 -0.00338 -0.00137
O6 -0.00021 0.00635 0.00020
O7 0.00152 0.00312 -0.00300
O8 0.00082 0.00931 -0.00083
O9 -0.01736 -0.03768 -0.02990
O10 0.00114 0.03638 0.01957
O11 -0.00041 0.00187 -0.00048
O12 0.00364 -0.00727 -0.00275
O13 0.00091 -0.00001 0.00169
O14 -0.00562 0.00494 -0.00609
O15 0.01182 -0.00157 -0.01026
O16 -0.00024 0.00506 0.00212
O17 0.00230 -0.00046 -0.00616
O18 -0.00116 0.00016 0.00890
O19 -0.00071 0.00162 -0.00102
O20 0.00853 -0.02732 -0.00184
O21 -0.00114 -0.00043 -0.00099
O22 0.00050 -0.00008 -0.00039
O23 0.00024 -0.00261 0.00121
O24 -0.00929 0.10385 0.21563
O25 -0.00878 0.01359 0.00885
O26 0.00137 0.00003 -0.00346
O27 0.00418 -0.00260 -0.00153
O28 -0.00009 0.00035 0.00049
S1 0.00427 0.00689 0.00207
S2 -0.00420 -0.00721 0.01119
S3 0.00247 -0.00355 -0.00850
S4 0.02327 -0.09093 -0.18296
S5 -0.00272 0.00264 0.00464
S6 -0.00077 -0.00585 0.00059
S7 -0.00384 0.00375 0.00006
Ti1 -0.01669 0.01933 -0.02845
Ti2 -0.00008 0.00088 -0.00044
Sn1 0.00049 0.00145 0.01019
Sn2 0.00543 -0.01096 0.00866
Sn3 -0.00214 -0.00368 0.00401

O25 moved by 0.01500 0.00002 0.00001
O1 -0.00254 0.00044 0.00069
O2 0.00235 0.00037 -0.00758
O3 0.00104 -0.01021 0.00051
O4 0.00245 0.00098 -0.00331
O5 0.00432 -0.00109 -0.00458
O6 -0.00004 -0.00017 0.00196
O7 -0.00088 0.00131 0.00286
O8 -0.00243 0.00241 0.00236
O9 -0.00138 -0.00501 -0.00812
O10 0.00231 0.00486 -0.00776
O11 0.00028 -0.00190 0.00095
O12 0.00291 -0.00373 0.00259
O13 -0.00854 -0.00262 -0.00873
O14 -0.00715 0.00802 -0.00559
O15 -0.00552 -0.00613 0.00120
O16 0.02234 0.01247 -0.00345
O17 0.00040 0.00054 0.00215
O18 -0.00059 0.00438 0.01690
O19 0.00058 -0.00222 0.00645
O20 0.00939 0.00490 -0.00696
O21 0.00321 -0.00107 0.00551
O22 0.00142 -0.00199 -0.00100
O23 0.00767 0.00670 0.02530
O24 0.02215 -0.02920 0.00400
O25 -0.15216 -0.04574 -0.18966
O26 0.00066 0.00009 0.00234
O27 0.00286 -0.00200 0.00135
O28 -0.00145 -0.00078 0.00479
S1 0.00498 -0.00521 -0.00653
S2 0.00096 0.00354 -0.00379
S3 -0.00609 -0.00929 0.00941
S4 -0.01388 0.01504 0.02365
S5 -0.00212 -0.00001 -0.01800
S6 -0.00296 0.00386 -0.00543
S7 -0.00141 0.00302 -0.00713
Ti1 0.11001 0.04953 0.16861
Ti2 0.00027 0.00085 0.00016
Sn1 -0.00023 0.00088 -0.00713
Sn2 0.00949 0.00126 0.00865
Sn3 -0.00270 0.00294 0.00234

O25 moved by -0.01500 -0.00002 -0.00001
O1 -0.00247 0.00181 -0.00109
O2 -0.00555 0.00009 0.00974
O3 -0.00512 -0.01973 -0.00353
O4 0.00125 -0.00413 -0.00314
O5 0.00347 -0.00947 -0.00332
O6 0.00106 0.00432 0.00151
O7 0.00322 0.00536 -0.00533
O8 0.00234 0.01097 0.00008
O9 0.00482 0.00723 0.01187
O10 -0.00088 0.00554 0.00220
O11 -0.00063 0.00217 -0.00031
O12 0.00407 -0.00909 -0.00484
O13 0.00561 0.00431 0.00857
O14 -0.00549 0.00462 -0.00552
O15 0.00441 0.00834 -0.00189
O16 -0.02486 -0.01232 0.00358
O17 0.00091 0.00109 -0.00317
O18 -0.00126 -0.00052 0.00853
O19 -0.00117 0.00210 -0.00102
O20 -0.01307 -0.00237 0.00580
O21 -0.00422 0.00087 -0.00461
O22 0.00027 0.00027 0.00095
O23 -0.00798 -0.00479 -0.01750
O24 -0.02289 0.02994 -0.00406
O25 0.15206 0.04589 0.18305
O26 0.00123 0.00055 -0.00269
O27 0.00442 -0.00279 -0.00202
O28 0.00009 0.00017 0.00001
S1 0.00486 0.00917 -0.00007
S2 0.00223 -0.00666 0.00621
S3 0.01548 0.00397 -0.01388
S4 0.01179 -0.02387 -0.02201
S5 -0.00441 0.00210 0.01733
S6 0.00096 -0.00618 -0.00177
S7 -0.00424 0.00433 0.00126
Ti1 -0.10896 -0.05099 -0.16312
Ti2 -0.00027 -0.00155 -0.00269
Sn1 0.00050 -0.00215 0.00954
Sn2 -0.00716 -0.00288 -0.00546
Sn3 -0.00447 0.00431 0.00280

O25 moved by -0.00124 0.01495 -0.00001
O1 -0.00226 0.00034 0.00017
O2 -0.00212 0.00840 -0.00934
O3 0.00231 -0.00640 0.00143
O4 0.00385 0.00333 -0.00397
O5 0.00070 0.00232 -0.00255
O6 -0.00008 0.00069 0.00074
O7 -0.00079 0.00143 0.00224
O8 -0.00246 -0.00087 0.00289
O9 -0.01321 0.01696 -0.00487
O10 0.00248 0.01004 -0.01126
O11 -0.00176 -0.00426 -0.00157
O12 0.00311 -0.00385 0.00249
O13 -0.01001 0.02387 0.01882
O14 -0.00894 0.01056 -0.00663
O15 -0.00460 -0.00765 -0.00085
O16 0.00868 0.00993 0.00042
O17 0.00069 0.00011 0.00061
O18 -0.00037 0.00571 0.01697
O19 0.00014 -0.00273 0.00383
O20 0.00745 0.00558 -0.00602
O21 0.00179 -0.00093 0.00379
O22 0.00366 -0.00183 -0.00528
O23 0.00373 0.00476 0.01831
O24 -0.00903 -0.00966 -0.01761
O25 -0.03148 -0.13302 -0.11924
O26 0.00124 0.00051 -0.00087
O27 0.00261 -0.00186 0.00172
O28 -0.00161 -0.00069 0.00501
S1 0.00481 -0.01115 -0.00549
S2 0.00145 0.00408 -0.00018
S3 0.01160 -0.02413 0.00747
S4 -0.00209 -0.00503 0.02758
S5 -0.00317 0.00170 -0.01445
S6 -0.00232 0.01297 -0.00120
S7 -0.00091 0.00273 -0.00757
Ti1 0.02495 0.05435 0.05530
Ti2 0.00158 -0.00492 0.00908
Sn1 -0.00071 0.00008 -0.00406
Sn2 0.01299 0.04022 0.04056
Sn3 -0.00194 -0.00169 0.00357

O25 moved by 0.00124 -0.01495 0.00001
O1 -0.00276 0.00194 -0.00059
O2 -0.00121 -0.00783 0.01158
O3 -0.00643 -0.02360 -0.00448
O4 -0.00015 -0.00649 -0.00248
O5 0.00705 -0.01292 -0.00535
O6 0.00113 0.00350 0.00273
O7 0.00315 0.00526 -0.00477
O8 0.00239 0.01428 -0.00045
O9 0.01719 -0.01525 0.00862
O10 -0.00106 0.00038 0.00579
O11 0.00142 0.00456 0.00223
O12 0.00388 -0.00900 -0.00479
O13 0.00685 -0.02166 -0.01821
O14 -0.00370 0.00207 -0.00448
O15 0.00352 0.01005 0.00011
O16 -0.01135 -0.01012 -0.00033
O17 0.00063 0.00152 -0.00167
O18 -0.00148 -0.00188 0.00841
O19 -0.00072 0.00263 0.00155
O20 -0.01134 -0.00310 0.00495
O21 -0.00286 0.00074 -0.00296
O22 -0.00194 0.00016 0.00515
O23 -0.00423 -0.00293 -0.01085
O24 0.00830 0.01099 0.01743
O25 0.03387 0.13814 0.12356
O26 0.00065 0.00013 0.00047
O27 0.00468 -0.00294 -0.00241
O28 0.00026 0.00008 -0.00024
S1 0.00503 0.01517 -0.00107
S2 0.00174 -0.00731 0.00269
S3 -0.00194 0.01896 -0.01189
S4 -0.00011 -0.00413 -0.02648
S5 -0.00338 0.00041 0.01402
S6 0.00028 -0.01533 -0.00595
S7 -0.00478 0.00463 0.00175
Ti1 -0.02500 -0.05943 -0.05804
Ti2 -0.00155 0.00419 -0.01160
Sn1 0.00098 -0.00136 0.00660
Sn2 -0.01179 -0.04343 -0.04012
Sn3 -0.00523 0.00893 0.00157

O25 moved by -0.00152 -0.00378 0.01443
O1 0.00017 -0.00388 0.00234
O2 0.00541 0.00196 -0.01793
O3 0.00429 -0.00497 0.00313
O4 0.00319 0.00232 -0.00327
O5 0.00196 -0.00076 -0.00732
O6 -0.00242 -0.00430 0.00215
O7 -0.00209 0.00023 0.00644
O8 -0.00064 0.00190 0.00603
O9 -0.01281 0.00931 -0.01837
O10 0.00282 0.00646 -0.01222
O11 -0.00141 -0.00339 0.00141
O12 0.00268 -0.00191 0.00558
O13 -0.01536 0.02752 -0.00179
O14 -0.00752 0.00884 -0.00555
O15 -0.00483 -0.02034 0.02545
O16 0.00977 0.00969 -0.01337
O17 -0.00187 -0.00039 0.00900
O18 -0.00022 0.00683 0.02127
O19 0.00036 -0.00422 0.01239
O20 0.00637 0.00000 -0.01857
O21 0.00508 -0.00140 0.00865
O22 0.00033 -0.00914 0.00718
O23 0.00893 0.00891 0.03747
O24 0.02136 -0.03022 -0.01246
O25 -0.15663 -0.09409 -0.34731
O26 0.00066 -0.00043 0.00610
O27 0.00207 -0.00157 0.00287
O28 -0.00216 -0.00126 0.00715
S1 0.00473 -0.01117 -0.00999
S2 0.00355 0.02334 -0.01617
S3 0.00382 -0.02083 0.02648
S4 -0.00538 0.01573 0.04674
S5 -0.00254 -0.00040 -0.02759
S6 0.00375 0.00827 -0.01650
S7 -0.00023 0.00232 -0.01113
Ti1 0.12950 0.06652 0.27606
Ti2 -0.00352 0.00542 0.00229
Sn1 -0.00074 0.00079 -0.01885
Sn2 0.00198 0.00481 0.03905
Sn3 -0.00245 0.00352 0.00313

O25 moved by 0.00152 0.00378 -0.01443
O1 -0.00514 0.00609 -0.00276
O2 -0.00860 -0.00153 0.02013
O3 -0.00839 -0.02495 -0.00616
O4 0.00051 -0.00546 -0.00317
O5 0.00579 -0.00984 -0.00061
O6 0.00342 0.00841 0.00129
O7 0.00442 0.00643 -0.00889
O8 0.00055 0.01144 -0.00365
O9 0.01620 -0.00691 0.02218
O10 -0.00138 0.00402 0.00662
O11 0.00108 0.00363 -0.00076
O12 0.00429 -0.01085 -0.00779
O13 0.01224 -0.02554 0.00148
O14 -0.00512 0.00380 -0.00554
O15 0.00370 0.02236 -0.02572
O16 -0.01232 -0.00983 0.01315
O17 0.00317 0.00197 -0.01001
O18 -0.00163 -0.00296 0.00417
O19 -0.00093 0.00409 -0.00697
O20 -0.01004 0.00264 0.01751
O21 -0.00605 0.00119 -0.00770
O22 0.00145 0.00760 -0.00742
O23 -0.00917 -0.00690 -0.02932
O24 -0.02223 0.03136 0.01183
O25 0.14742 0.09093 0.33567
O26 0.00121 0.00107 -0.00643
O27 0.00520 -0.00322 -0.00355
O28 0.00080 0.00065 -0.00236
S1 0.00511 0.01511 0.00335
S2 -0.00035 -0.02623 0.01865
S3 0.00563 0.01565 -0.03086
S4 0.00324 -0.02488 -0.04513
S5 -0.00398 0.00247 0.02683
S6 -0.00587 -0.01057 0.00932
S7 -0.00543 0.00501 0.00528
Ti1 -0.11828 -0.06364 -0.26376
Ti2 0.00359 -0.00615 -0.00490
Sn1 0.00102 -0.00204 0.02126
Sn2 -0.00043 -0.00809 -0.03737
Sn3 -0.00472 0.00371 0.00209

O26 moved by 0.01500 0.00002 0.00001
O1 -0.00140 0.00048 -0.00093
O2 0.00289 0.00299 -0.01305
O3 -0.00183 -0.01523 0.00426
O4 -0.00254 -0.00031 0.00850
O5 0.00541 -0.00639 -0.00677
O6 0.00023 0.00071 0.00002
O7 0.00414 0.00047 0.00494
O8 0.00106 0.00664 0.00442
O9 0.00154 0.00122 0.00176
O10 0.00078 0.00535 -0.00351
O11 0.01509 0.01479 -0.00556
O12 0.00231 -0.00625 -0.00151
O13 -0.00283 0.00268 -0.00225
O14 0.00922 -0.00836 -0.01194
O15 0.00030 0.00250 -0.00233
O16 0.00075 0.00167 -0.00137
O17 0.00385 -0.00070 -0.00668
O18 0.01968 0.01996 0.03038
O19 0.02465 -0.01162 0.01832
O20 -0.00168 0.00113 -0.00082
O21 -0.00823 0.00268 -0.00386
O22 0.00567 -0.00934 0.02033
O23 -0.00228 0.00040 0.00140
O24 -0.00045 0.00078 -0.00058
O25 0.00015 0.00116 -0.00008
O26 -0.19776 -0.01056 0.11570
O27 0.00353 -0.00245 -0.00022
O28 -0.00085 -0.00038 0.00257
S1 -0.00407 0.00857 -0.03553
S2 -0.00267 -0.00159 0.00762
S3 0.00185 -0.00586 0.00530
S4 -0.00153 -0.00428 0.00149
S5 0.00663 0.00447 0.00022
S6 -0.01762 0.00298 -0.02530
S7 -0.00251 0.00366 -0.00350
Ti1 0.00038 -0.00392 0.00250
Ti2 0.03219 -0.00409 -0.00255
Sn1 0.10803 0.00205 -0.10708
Sn2 0.00157 -0.00112 0.00135
Sn3 -0.00368 0.00511 0.00430

O26 moved by -0.01500 -0.00002 -0.00001
O1 -0.00359 0.00176 0.00049
O2 -0.00605 -0.00252 0.01480
O3 -0.00234 -0.01480 -0.00722
O4 0.00597 -0.00292 -0.01487
O5 0.00240 -0.00425 -0.00121
O6 0.00079 0.00342 0.00342
O7 -0.00188 0.00628 -0.00761
O8 -0.00117 0.00673 -0.00185
O9 0.00195 0.00107 0.00208
O10 0.00066 0.00509 -0.00204
O11 -0.01517 -0.01455 0.00650
O12 0.00468 -0.00655 -0.00078
O13 -0.00018 -0.00079 0.00217
O14 -0.02182 0.02100 0.00113
O15 -0.00135 -0.00018 0.00157
O16 -0.00336 -0.00180 0.00132
O17 -0.00251 0.00225 0.00549
O18 -0.02111 -0.01541 -0.00464
O19 -0.02492 0.01074 -0.01249
O20 -0.00202 0.00155 -0.00023
O21 0.00717 -0.00285 0.00473
O22 -0.00399 0.00745 -0.02000
O23 0.00191 0.00151 0.00633
O24 -0.00054 0.00050 0.00021
O25 0.00072 0.00062 0.00040
O26 0.19300 0.01124 -0.10655
O27 0.00377 -0.00236 -0.00047
O28 -0.00050 -0.00023 0.00219
S1 0.01408 -0.00445 0.02840
S2 0.00583 -0.00152 -0.00503
S3 0.00749 0.00052 -0.00945
S4 -0.00070 -0.00471 -0.00010
S5 -0.01329 -0.00247 -0.00072
S6 0.01551 -0.00534 0.01749
S7 -0.00317 0.00370 -0.00233
Ti1 0.00042 0.00059 -0.00326
Ti2 -0.03154 0.00330 -0.00235
Sn1 -0.10222 -0.00303 0.10218
Sn2 0.00056 -0.00075 0.00138
Sn3 -0.00350 0.00216 0.00091

O26 moved by -0.00124 0.01495 -0.00001
O1 -0.00355 0.00181 0.00088
O2 -0.00241 -0.00076 0.00649
O3 -0.00034 -0.01122 -0.00078
O4 0.01735 0.00906 0.01389
O5 0.00313 -0.00516 -0.00304
O6 0.00102 0.00348 0.00325
O7 -0.00121 0.00036 -0.00214
O8 0.00146 0.01126 -0.00060
O9 0.00149 0.00200 0.00214
O10 0.00087 0.00543 -0.00234
O11 0.00934 0.00544 -0.01392
O12 0.00303 -0.00602 -0.00195
O13 -0.00124 0.00012 0.00014
O14 -0.00701 0.00277 0.00306
O15 -0.00131 -0.00069 0.00152
O16 -0.00246 -0.00118 -0.00034
O17 -0.00278 0.00113 0.00651
O18 0.00796 0.00629 0.01443
O19 -0.00806 0.00678 -0.00365
O20 -0.00146 0.00190 -0.00087
O21 -0.00295 0.00085 -0.00759
O22 -0.00592 -0.00112 -0.01788
O23 -0.00192 0.00012 0.00157
O24 -0.00052 0.00090 0.00021
O25 0.00023 0.00104 -0.00058
O26 0.00640 -0.07852 -0.01098
O27 0.00264 -0.00011 -0.00043
O28 -0.00125 0.00042 0.00259
S1 -0.00510 -0.00477 -0.00536
S2 0.00475 -0.00101 -0.00492
S3 0.00685 0.00042 -0.00422
S4 -0.00178 -0.00521 -0.00070
S5 0.00437 0.00277 0.00391
S6 -0.00249 -0.01100 0.00595
S7 -0.00142 -0.00004 -0.00298
Ti1 0.00155 0.00006 0.00118
Ti2 -0.01166 0.04572 0.01085
Sn1 -0.00211 0.02035 0.00192
Sn2 0.00013 -0.00515 0.00301
Sn3 -0.00365 0.00151 0.00175

O26 moved by 0.00124 -0.01495 0.00001
O1 -0.00145 0.00044 -0.00132
O2 -0.00073 0.00121 -0.00462
O3 -0.00382 -0.01884 -0.00226
O4 -0.01341 -0.01208 -0.01995
O5 0.00467 -0.00547 -0.00494
O6 0.00000 0.00067 0.00020
O7 0.00357 0.00630 -0.00035
O8 -0.00154 0.00216 0.00310
O9 0.00200 0.00029 0.00169
O10 0.00057 0.00502 -0.00321
O11 -0.00970 -0.00517 0.01486
O12 0.00395 -0.00680 -0.00033
O13 -0.00177 0.00175 -0.00020
O14 -0.00555 0.00970 -0.01402
O15 0.00025 0.00301 -0.00227
O16 -0.00015 0.00104 0.00030
O17 0.00412 0.00046 -0.00764
O18 -0.00962 -0.00236 0.01106
O19 0.00770 -0.00702 0.00921
O20 -0.00225 0.00078 -0.00018
O21 0.00196 -0.00105 0.00833
O22 0.00776 -0.00048 0.01808
O23 0.00153 0.00177 0.00619
O24 -0.00048 0.00039 -0.00057
O25 0.00064 0.00074 0.00089
O26 -0.00414 0.07929 0.01122
O27 0.00464 -0.00471 -0.00027
O28 -0.00010 -0.00103 0.00216
S1 0.01487 0.00894 -0.00135
S2 -0.00156 -0.00211 0.00746
S3 0.00257 -0.00572 0.00000
S4 -0.00045 -0.00379 0.00209
S5 -0.01087 -0.00068 -0.00442
S6 0.00037 0.00858 -0.01339
S7 -0.00426 0.00740 -0.00284
Ti1 -0.00076 -0.00337 -0.00195
Ti2 0.01193 -0.04674 -0.01588
Sn1 0.00102 -0.02153 0.00190
Sn2 0.00199 0.00328 -0.00027
Sn3 -0.00354 0.00575 0.00347

O26 moved by -0.00152 -0.00378 0.01443
O1 -0.00680 0.00487 0.00414
O2 -0.01564 -0.00888 0.05868
O3 -0.00123 -0.01274 -0.01487
O4 0.02322 0.02127 -0.01394
O5 -0.00228 -0.00014 0.00805
O6 0.00280 0.00760 0.00882
O7 0.00981 -0.00083 0.00837
O8 -0.00255 0.00083 -0.00962
O9 0.00354 0.00107 0.00565
O10 0.00016 0.00317 0.00276
O11 -0.03108 -0.02930 -0.00076
O12 0.00793 -0.01342 0.00078
O13 0.00389 -0.00682 0.01159
O14 -0.03736 0.03470 -0.01253
O15 -0.00386 -0.00466 0.01032
O16 -0.00922 -0.00724 0.00754
O17 -0.01058 0.01008 0.02308
O18 -0.01981 -0.02402 -0.03502
O19 -0.01409 0.02199 -0.04061
O20 -0.00339 0.00150 0.00231
O21 0.01879 -0.01668 0.02917
O22 0.03198 -0.02664 0.00063
O23 0.00678 0.00185 0.02314
O24 -0.00078 0.00082 0.00310
O25 0.00291 0.00034 0.00672
O26 0.12752 0.01829 -0.48613
O27 0.00486 -0.00213 -0.00128
O28 0.00028 -0.00015 0.00129
S1 0.00240 -0.01195 0.07675
S2 0.01250 -0.00356 -0.02604
S3 0.02085 0.00931 -0.04174
S4 0.00058 -0.00471 -0.00757
S5 -0.03305 0.01363 -0.02803
S6 0.00512 0.01168 0.07271
S7 -0.00413 0.00528 0.00119
Ti1 -0.00201 0.00698 -0.02214
Ti2 -0.01889 0.00698 0.28705
Sn1 -0.06726 -0.00801 0.09527
Sn2 0.00071 0.00111 -0.00156
Sn3 -0.00265 -0.00147 -0.00730

O26 moved by 0.00152 0.00378 -0.01443
O1 0.00182 -0.00262 -0.00455
O2 0.01223 0.00911 -0.05539
O3 -0.00293 -0.01726 0.01169
O4 -0.01948 -0.02431 0.00698
O5 0.00996 -0.01038 -0.01583
O6 -0.00178 -0.00347 -0.00539
O7 -0.00774 0.00747 -0.01090
O8 0.00240 0.01255 0.01196
O9 -0.00007 0.00121 -0.00187
O10 0.00129 0.00729 -0.00832
O11 0.03033 0.02898 0.00140
O12 -0.00100 0.00065 -0.00299
O13 -0.00681 0.00854 -0.01146
O14 0.02433 -0.02170 0.00106
O15 0.00280 0.00694 -0.01103
O16 0.00645 0.00696 -0.00750
O17 0.01192 -0.00868 -0.02437
O18 0.01792 0.02775 0.06033
O19 0.01350 -0.02188 0.04581
O20 -0.00030 0.00119 -0.00340
O21 -0.02000 0.01688 -0.02886
O22 -0.02971 0.02456 -0.00090
O23 -0.00720 0.00004 -0.01536
O24 -0.00020 0.00040 -0.00348
O25 -0.00209 0.00136 -0.00651
O26 -0.13233 -0.01971 0.46651
O27 0.00241 -0.00264 0.00060
O28 -0.00164 -0.00046 0.00352
S1 0.00758 0.01614 -0.08257
S2 -0.00934 0.00046 0.02852
S3 -0.01109 -0.01445 0.03696
S4 -0.00281 -0.00426 0.00906
S5 0.02676 -0.01152 0.02736
S6 -0.00703 -0.01429 -0.07887
S7 -0.00152 0.00205 -0.00707
Ti1 0.00280 -0.01010 0.02135
Ti2 0.01711 -0.00504 -0.26312
Sn1 0.07651 0.00655 -0.10024
Sn2 0.00143 -0.00296 0.00443
Sn3 -0.00450 0.00868 0.01241

O27 moved by 0.01500 0.00002 0.00001
O1 -0.00164 0.00211 0.00021
O2 -0.00136 0.00022 -0.00012
O3 -0.00115 -0.01278 -0.00200
O4 0.00238 -0.00147 -0.00270
O5 0.00378 -0.00565 -0.00470
O6 0.00136 0.00436 0.00121
O7 0.00028 0.00186 -0.00052
O8 0.00117 0.00595 0.00005
O9 0.00102 0.00142 0.00075
O10 0.00094 0.00553 -0.00355
O11 -0.00054 -0.00087 -0.00022
O12 0.00237 -0.00784 -0.00200
O13 -0.00149 0.00073 -0.00072
O14 -0.00614 0.00662 -0.00510
O15 -0.00014 0.00165 -0.00079
O16 -0.00149 -0.00036 -0.00045
O17 0.00052 0.00151 0.00001
O18 -0.00031 0.00193 0.01484
O19 0.00050 -0.00183 0.00310
O20 -0.00116 0.00176 -0.00182
O21 -0.00069 -0.00234 0.00054
O22 0.00184 -0.00232 -0.00070
O23 -0.00065 0.00022 0.00258
O24 -0.00034 0.00014 -0.00085
O25 -0.00036 -0.00023 -0.00187
O26 0.00083 -0.00069 0.00084
O27 -0.57619 0.44809 0.09551
O28 0.02806 -0.02193 -0.00682
S1 0.00340 -0.00057 -0.00693
S2 0.00036 -0.00451 0.00087
S3 0.00454 -0.00217 -0.00002
S4 -0.00171 -0.00452 0.00284
S5 -0.00173 0.00701 0.00218
S6 -0.00170 0.00227 -0.00109
S7 0.54591 -0.42809 -0.08815
Ti1 0.00077 -0.00062 0.00221
Ti2 -0.00011 0.00189 -0.00112
Sn1 -0.00049 0.00370 -0.00241
Sn2 0.00193 -0.00144 0.00514
Sn3 -0.00259 0.00131 0.00177

O27 moved by -0.01500 -0.00002 -0.00001
O1 -0.00340 0.00017 -0.00066
O2 -0.00187 0.00018 0.00232
O3 -0.00302 -0.01728 -0.00104
O4 0.00130 -0.00172 -0.00373
O5 0.00400 -0.00498 -0.00324
O6 -0.00032 -0.00019 0.00226
O7 0.00205 0.00479 -0.00196
O8 -0.00129 0.00744 0.00244
O9 0.00245 0.00088 0.00305
O10 0.00051 0.00494 -0.00203
O11 0.00022 0.00111 0.00092
O12 0.00459 -0.00502 -0.00030
O13 -0.00149 0.00107 0.00071
O14 -0.00648 0.00597 -0.00599
O15 -0.00093 0.00066 0.00007
O16 -0.00118 0.00017 0.00043
O17 0.00079 0.00012 -0.00105
O18 -0.00155 0.00190 0.01057
O19 -0.00108 0.00171 0.00236
O20 -0.00253 0.00094 0.00073
O21 -0.00032 0.00211 0.00036
O22 -0.00012 0.00058 0.00065
O23 0.00026 0.00165 0.00521
O24 -0.00065 0.00112 0.00048
O25 0.00120 0.00197 0.00212
O26 0.00106 0.00132 -0.00116
O27 0.54932 -0.41427 -0.08924
O28 -0.02851 0.02011 0.01117
S1 0.00644 0.00464 0.00029
S2 0.00290 0.00136 0.00160
S3 0.00501 -0.00305 -0.00437
S4 -0.00054 -0.00448 -0.00139
S5 -0.00477 -0.00484 -0.00277
S6 -0.00033 -0.00457 -0.00614
S7 -0.51823 0.39808 0.07575
Ti1 0.00002 -0.00261 -0.00298
Ti2 0.00012 -0.00252 -0.00147
Sn1 0.00077 -0.00490 0.00482
Sn2 0.00020 -0.00043 -0.00231
Sn3 -0.00463 0.00589 0.00348

O27 moved by -0.00124 0.01495 -0.00001
O1 -0.00224 -0.00064 -0.00177
O2 -0.00201 0.00037 0.00293
O3 -0.00254 -0.01289 -0.00346
O4 0.00279 0.00026 -0.00394
O5 0.00352 -0.00446 -0.00282
O6 -0.00088 -0.00120 0.00111
O7 0.00248 0.00687 -0.00250
O8 0.00003 0.00613 0.00378
O9 0.00254 0.00050 0.00317
O10 0.00032 0.00352 -0.00095
O11 0.00040 0.00175 0.00195
O12 0.00225 -0.00036 0.00105
O13 -0.00156 0.00133 0.00068
O14 -0.00790 0.00836 -0.00630
O15 -0.00013 0.00200 -0.00220
O16 -0.00109 0.00031 0.00057
O17 0.00360 0.00299 -0.00528
O18 -0.00127 0.00355 0.01157
O19 -0.00095 0.00225 0.00419
O20 -0.00272 0.00077 0.00065
O21 -0.00156 0.00292 0.00009
O22 -0.00068 0.00078 0.00140
O23 -0.00010 0.00286 0.00604
O24 -0.00059 0.00064 0.00006
O25 0.00088 0.00154 0.00135
O26 0.00090 0.00271 0.00061
O27 0.46236 -0.40028 -0.04463
O28 0.00310 -0.01343 0.01287
S1 0.00551 -0.00232 0.00043
S2 0.00030 0.00177 0.00805
S3 0.00525 -0.00359 -0.00488
S4 0.00015 -0.00332 -0.00073
S5 -0.00156 -0.00828 -0.00172
S6 -0.00001 -0.00429 -0.01054
S7 -0.46560 0.41018 0.03089
Ti1 -0.00065 -0.00328 -0.00231
Ti2 0.00064 -0.00597 -0.00384
Sn1 -0.00068 -0.01079 0.00377
Sn2 0.00080 0.00105 -0.00190
Sn3 -0.00314 0.00972 0.00254

O27 moved by 0.00124 -0.01495 0.00001
O1 -0.00277 0.00289 0.00134
O2 -0.00123 0.00003 -0.00069
O3 -0.00160 -0.01717 0.00040
O4 0.00091 -0.00343 -0.00251
O5 0.00425 -0.00614 -0.00509
O6 0.00190 0.00535 0.00235
O7 -0.00013 -0.00017 0.00000
O8 -0.00012 0.00734 -0.00123
O9 0.00094 0.00179 0.00066
O10 0.00113 0.00693 -0.00460
O11 -0.00068 -0.00145 -0.00122
O12 0.00473 -0.01251 -0.00334
O13 -0.00142 0.00048 -0.00067
O14 -0.00474 0.00425 -0.00480
O15 -0.00093 0.00031 0.00146
O16 -0.00157 -0.00049 -0.00057
O17 -0.00223 -0.00131 0.00415
O18 -0.00058 0.00028 0.01382
O19 0.00037 -0.00232 0.00126
O20 -0.00097 0.00191 -0.00172
O21 0.00053 -0.00310 0.00080
O22 0.00236 -0.00247 -0.00143
O23 -0.00028 -0.00095 0.00178
O24 -0.00040 0.00063 -0.00042
O25 -0.00003 0.00021 -0.00106
O26 0.00099 -0.00205 -0.00094
O27 -0.49053 0.41267 0.04759
O28 -0.00483 0.01303 -0.00827
S1 0.00431 0.00638 -0.00702
S2 0.00287 -0.00488 -0.00550
S3 0.00431 -0.00164 0.00043
S4 -0.00238 -0.00567 0.00213
S5 -0.00496 0.01032 0.00108
S6 -0.00205 0.00183 0.00327
S7 0.49570 -0.42027 -0.04017
Ti1 0.00143 0.00003 0.00150
Ti2 -0.00062 0.00526 0.00124
Sn1 0.00095 0.00945 -0.00130
Sn2 0.00136 -0.00289 0.00466
Sn3 -0.00402 -0.00245 0.00262

O27 moved by -0.00152 -0.00378 0.01443
O1 -0.00165 0.00033 0.00052
O2 -0.00227 0.00026 0.00393
O3 -0.00262 -0.01816 0.00006
O4 0.00096 -0.00318 -0.00279
O5 0.00237 -0.00303 -0.00150
O6 0.00027 0.00094 0.00200
O7 0.00121 0.00327 -0.00186
O8 0.00065 0.00941 0.00220
O9 0.00316 0.00010 0.00496
O10 -0.00013 0.00147 0.00172
O11 0.00024 0.00102 0.00013
O12 0.00204 -0.00587 -0.00274
O13 -0.00175 0.00173 0.00079
O14 -0.00531 0.00468 -0.00508
O15 -0.00097 -0.00133 0.00174
O16 -0.00102 0.00064 0.00061
O17 -0.00041 -0.00207 -0.00041
O18 -0.00081 0.00025 0.01151
O19 -0.00045 0.00069 0.00055
O20 -0.00372 0.00022 0.00229
O21 -0.00113 -0.00019 -0.00046
O22 0.00061 -0.00011 -0.00010
O23 -0.00011 0.00106 0.00391
O24 -0.00073 0.00054 0.00096
O25 0.00203 0.00299 0.00405
O26 0.00109 -0.00022 -0.00143
O27 0.04344 0.00839 -0.07446
O28 -0.05364 0.05196 -0.00718
S1 0.00511 0.00740 -0.00380
S2 0.00095 0.00232 -0.00133
S3 0.00552 -0.00501 -0.00583
S4 0.00151 -0.00224 -0.00459
S5 -0.00257 0.00095 0.00071
S6 -0.00157 -0.00585 -0.00085
S7 0.01279 -0.05864 0.08107
Ti1 0.00029 -0.00211 -0.00386
Ti2 -0.00017 0.00082 -0.00232
Sn1 0.00053 0.00278 0.00625
Sn2 -0.00043 -0.00125 -0.00295
Sn3 -0.00335 0.00507 -0.00640

O27 moved by 0.00152 0.00378 -0.01443
O1 -0.00337 0.00191 -0.00094
O2 -0.00096 0.00014 -0.00171
O3 -0.00158 -0.01195 -0.00310
O4 0.00272 -0.00001 -0.00366
O5 0.00542 -0.00758 -0.00643
O6 0.00075 0.00319 0.00148
O7 0.00114 0.00342 -0.00063
O8 -0.00073 0.00402 0.00030
O9 0.00034 0.00218 -0.00112
O10 0.00158 0.00899 -0.00727
O11 -0.00054 -0.00075 0.00058
O12 0.00493 -0.00694 0.00048
O13 -0.00123 0.00009 -0.00078
O14 -0.00732 0.00793 -0.00603
O15 -0.00010 0.00361 -0.00245
O16 -0.00163 -0.00081 -0.00062
O17 0.00176 0.00374 -0.00066
O18 -0.00105 0.00357 0.01386
O19 -0.00013 -0.00079 0.00489
O20 0.00000 0.00246 -0.00333
O21 0.00011 0.00000 0.00136
O22 0.00108 -0.00161 0.00005
O23 -0.00027 0.00085 0.00394
O24 -0.00026 0.00074 -0.00131
O25 -0.00115 -0.00120 -0.00371
O26 0.00080 0.00087 0.00109
O27 -0.03112 -0.01752 0.07346
O28 0.05360 -0.05301 0.01150
S1 0.00475 -0.00330 -0.00276
S2 0.00223 -0.00542 0.00381
S3 0.00402 -0.00023 0.00140
S4 -0.00372 -0.00676 0.00598
S5 -0.00395 0.00110 -0.00135
S6 -0.00047 0.00347 -0.00640
S7 -0.02480 0.07077 -0.08630
Ti1 0.00049 -0.00115 0.00301
Ti2 0.00018 -0.00149 -0.00025
Sn1 -0.00025 -0.00407 -0.00378
Sn2 0.00254 -0.00061 0.00574
Sn3 -0.00382 0.00219 0.01164

O28 moved by 0.01500 0.00002 0.00001
O1 -0.00197 0.00263 -0.00202
O2 -0.00124 0.00008 -0.00023
O3 -0.00204 -0.01393 -0.00148
O4 0.00183 -0.00146 -0.00293
O5 0.00452 -0.00653 -0.00545
O6 0.00129 0.00402 0.00170
O7 0.00056 0.00330 -0.00094
O8 -0.00015 0.00516 0.00069
O9 0.00116 0.00132 0.00092
O10 0.00050 0.00512 -0.00324
O11 -0.00033 -0.00102 0.00010
O12 0.00538 -0.00363 -0.00111
O13 -0.00132 0.00071 -0.00039
O14 -0.00615 0.00645 -0.00526
O15 -0.00045 0.00258 -0.00124
O16 -0.00149 -0.00047 -0.00033
O17 0.00007 0.00158 0.00032
O18 -0.00078 0.00211 0.01415
O19 0.00008 -0.00104 0.00398
O20 -0.00121 0.00171 -0.00173
O21 -0.00086 -0.00141 0.00033
O22 0.00147 -0.00188 -0.00024
O23 -0.00071 0.00066 0.00313
O24 -0.00034 0.00020 -0.00090
O25 -0.00034 -0.00013 -0.00174
O26 0.00077 -0.00027 0.00065
O27 0.03151 0.00410 -0.05025
O28 -0.30481 0.00327 0.38830
S1 0.00464 0.00039 -0.00569
S2 0.00381 -0.00563 0.00237
S3 0.00436 -0.00160 -0.00060
S4 -0.00172 -0.00436 0.00297
S5 0.00072 0.00079 0.00015
S6 -0.00154 0.00239 -0.00387
S7 0.26654 -0.00891 -0.33793
Ti1 0.00047 -0.00125 0.00180
Ti2 -0.00008 0.00110 -0.00093
Sn1 -0.00015 0.00111 -0.00164
Sn2 0.00168 -0.00130 0.00458
Sn3 -0.00365 0.00403 0.00398

O28 moved by -0.01500 -0.00002 -0.00001
O1 -0.00305 -0.00029 0.00158
O2 -0.00198 0.00031 0.00241
O3 -0.00212 -0.01613 -0.00160
O4 0.00186 -0.00172 -0.00353
O5 0.00327 -0.00412 -0.00251
O6 -0.00024 0.00015 0.00181
O7 0.00179 0.00336 -0.00155
O8 0.00006 0.00826 0.00179
O9 0.00232 0.00099 0.00288
O10 0.00096 0.00540 -0.00239
O11 0.00003 0.00129 0.00060
O12 0.00159 -0.00929 -0.00114
O13 -0.00166 0.00109 0.00038
O14 -0.00647 0.00616 -0.00584
O15 -0.00062 -0.00027 0.00053
O16 -0.00117 0.00027 0.00032
O17 0.00122 0.00003 -0.00133
O18 -0.00108 0.00172 0.01124
O19 -0.00066 0.00093 0.00146
O20 -0.00248 0.00099 0.00065
O21 -0.00014 0.00120 0.00059
O22 0.00022 0.00017 0.00019
O23 0.00033 0.00124 0.00471
O24 -0.00066 0.00109 0.00053
O25 0.00119 0.00187 0.00202
O26 0.00112 0.00091 -0.00099
O27 -0.02507 -0.00842 0.05183
O28 0.30931 -0.00367 -0.40479
S1 0.00521 0.00367 -0.00089
S2 -0.00050 0.00245 0.00007
S3 0.00518 -0.00359 -0.00378
S4 -0.00053 -0.00468 -0.00152
S5 -0.00724 0.00129 -0.00082
S6 -0.00050 -0.00477 -0.00337
S7 -0.27716 0.01572 0.35115
Ti1 0.00032 -0.00200 -0.00261
Ti2 0.00009 -0.00178 -0.00162
Sn1 0.00044 -0.00237 0.00408
Sn2 0.00046 -0.00056 -0.00176
Sn3 -0.00368 0.00313 0.00119

O28 moved by -0.00124 0.01495 -0.00001
O1 -0.00164 0.00285 -0.00238
O2 -0.00142 0.00020 0.00033
O3 -0.00225 -0.01436 -0.00218
O4 0.00218 -0.00083 -0.00371
O5 0.00451 -0.00617 -0.00462
O6 -0.00003 0.00558 -0.00152
O7 0.00214 0.00609 -0.00172
O8 -0.00079 0.00510 0.00115
O9 0.00139 0.00134 0.00105
O10 0.00093 0.00589 -0.00390
O11 -0.00018 -0.00006 0.00079
O12 0.00501 -0.00044 0.00140
O13 -0.00148 0.00088 0.00000
O14 -0.00696 0.00713 -0.00602
O15 0.00010 0.00420 -0.00220
O16 -0.00122 -0.00013 -0.00004
O17 0.00058 0.00512 -0.00008
O18 -0.00092 0.00249 0.01224
O19 -0.00030 0.00014 0.00422
O20 -0.00143 0.00168 -0.00151
O21 -0.00058 0.00351 0.00060
O22 0.00062 -0.00085 0.00034
O23 0.00005 0.00209 0.00592
O24 -0.00057 0.00098 -0.00074
O25 0.00002 0.00053 -0.00086
O26 0.00088 0.00109 0.00011
O27 -0.02018 -0.01803 0.05222
O28 0.02591 -0.05495 0.02621
S1 0.00512 0.00000 -0.00146
S2 0.00088 -0.00905 0.00434
S3 0.00446 -0.00191 -0.00172
S4 -0.00139 -0.00513 0.00297
S5 -0.00258 -0.00600 -0.00352
S6 -0.00051 0.00007 -0.00674
S7 -0.00856 0.06573 -0.07786
Ti1 -0.00034 -0.00330 0.00012
Ti2 0.00019 -0.00186 -0.00100
Sn1 -0.00017 -0.00674 0.00010
Sn2 0.00122 -0.00068 0.00324
Sn3 -0.00273 0.00783 0.00640

O28 moved by 0.00124 -0.01495 0.00001
O1 -0.00335 -0.00055 0.00191
O2 -0.00181 0.00020 0.00187
O3 -0.00191 -0.01568 -0.00090
O4 0.00150 -0.00235 -0.00274
O5 0.00326 -0.00445 -0.00332
O6 0.00106 -0.00138 0.00490
O7 0.00021 0.00058 -0.00076
O8 0.00070 0.00834 0.00134
O9 0.00209 0.00095 0.00277
O10 0.00052 0.00456 -0.00166
O11 -0.00011 0.00032 -0.00009
O12 0.00190 -0.01245 -0.00368
O13 -0.00150 0.00094 -0.00001
O14 -0.00566 0.00548 -0.00508
O15 -0.00116 -0.00188 0.00146
O16 -0.00144 -0.00005 0.00002
O17 0.00073 -0.00338 -0.00099
O18 -0.00094 0.00134 0.01318
O19 -0.00027 -0.00026 0.00124
O20 -0.00226 0.00101 0.00044
O21 -0.00047 -0.00380 0.00029
O22 0.00108 -0.00086 -0.00039
O23 -0.00044 -0.00019 0.00189
O24 -0.00042 0.00029 0.00036
O25 0.00083 0.00122 0.00114
O26 0.00100 -0.00045 -0.00044
O27 0.02640 0.01287 -0.05268
O28 -0.03111 0.05312 -0.01505
S1 0.00473 0.00404 -0.00515
S2 0.00230 0.00590 -0.00179
S3 0.00508 -0.00332 -0.00267
S4 -0.00084 -0.00385 -0.00153
S5 -0.00389 0.00811 0.00291
S6 -0.00156 -0.00244 -0.00050
S7 0.00786 -0.05682 0.06545
Ti1 0.00112 0.00005 -0.00089
Ti2 -0.00017 0.00119 -0.00157
Sn1 0.00044 0.00547 0.00227
Sn2 0.00093 -0.00118 -0.00043
Sn3 -0.00445 -0.00059 -0.00116

O28 moved by -0.00152 -0.00378 0.01443
O1 -0.00231 -0.00421 -0.00020
O2 -0.00312 0.00017 0.00766
O3 -0.00284 -0.01858 0.00030
O4 0.00089 -0.00391 -0.00229
O5 0.00169 -0.00111 0.00075
O6 -0.00124 -0.00978 0.00489
O7 0.00198 0.00409 -0.00306
O8 0.00031 0.01010 0.00301
O9 0.00396 -0.00058 0.00712
O10 -0.00058 -0.00100 0.00514
O11 0.00065 0.00194 0.00091
O12 0.00398 -0.00670 -0.00526
O13 -0.00190 0.00232 0.00182
O14 -0.00501 0.00405 -0.00469
O15 -0.00163 -0.00420 0.00165
O16 -0.00087 0.00128 0.00135
O17 0.00267 -0.00297 -0.00640
O18 -0.00107 -0.00032 0.01047
O19 -0.00085 0.00188 0.00049
O20 -0.00467 -0.00054 0.00414
O21 -0.00089 0.00101 -0.00133
O22 -0.00023 0.00095 0.00076
O23 0.00031 0.00063 0.00253
O24 -0.00063 0.00003 0.00178
O25 0.00292 0.00383 0.00636
O26 0.00117 0.00042 -0.00139
O27 -0.00248 0.01037 -0.01550
O28 0.43290 0.06493 -0.68919
S1 0.00532 0.01045 -0.00429
S2 0.00227 0.01520 0.00623
S3 0.00680 -0.00745 -0.01104
S4 0.00223 0.00009 -0.00898
S5 -0.00603 -0.00028 0.00235
S6 -0.00129 -0.00828 -0.00372
S7 -0.42536 -0.07206 0.70584
Ti1 0.00045 -0.00197 -0.00595
Ti2 0.00003 0.00027 -0.00564
Sn1 0.00091 0.00059 0.01127
Sn2 -0.00065 -0.00075 -0.00917
Sn3 -0.00782 0.01012 -0.00875

O28 moved by 0.00152 0.00378 -0.01443
O1 -0.00266 0.00652 -0.00021
O2 -0.00010 0.00023 -0.00546
O3 -0.00135 -0.01151 -0.00338
O4 0.00279 0.00069 -0.00416
O5 0.00609 -0.00952 -0.00869
O6 0.00228 0.01420 -0.00157
O7 0.00038 0.00263 0.00056
O8 -0.00040 0.00333 -0.00054
O9 -0.00048 0.00288 -0.00329
O10 0.00202 0.01146 -0.01071
O11 -0.00095 -0.00167 -0.00022
O12 0.00300 -0.00602 0.00302
O13 -0.00108 -0.00051 -0.00182
O14 -0.00761 0.00854 -0.00643
O15 0.00058 0.00654 -0.00235
O16 -0.00179 -0.00146 -0.00136
O17 -0.00135 0.00463 0.00540
O18 -0.00079 0.00413 0.01486
O19 0.00028 -0.00199 0.00492
O20 0.00097 0.00322 -0.00520
O21 -0.00013 -0.00115 0.00223
O22 0.00193 -0.00267 -0.00082
O23 -0.00068 0.00130 0.00536
O24 -0.00036 0.00125 -0.00213
O25 -0.00205 -0.00205 -0.00603
O26 0.00073 0.00022 0.00102
O27 0.00995 -0.01488 0.01409
O28 -0.39287 -0.06354 0.64051
S1 0.00452 -0.00630 -0.00224
S2 0.00084 -0.01843 -0.00389
S3 0.00274 0.00225 0.00663
S4 -0.00445 -0.00909 0.01039
S5 -0.00048 0.00222 -0.00306
S6 -0.00076 0.00591 -0.00346
S7 0.37802 0.07686 -0.65736
Ti1 0.00032 -0.00130 0.00509
Ti2 -0.00001 -0.00091 0.00309
Sn1 -0.00064 -0.00191 -0.00876
Sn2 0.00278 -0.00114 0.01189
Sn3 0.00076 -0.00293 0.01405

S1 moved by 0.01500 0.00002 0.00001
O1 -0.00250 0.00104 -0.00016
O2 -0.00986 0.00043 0.00247
O3 0.14171 0.17952 0.00646
O4 0.33680 0.01193 -0.14481
O5 0.00353 -0.00503 -0.00398
O6 0.00051 0.00202 0.00168
O7 0.00132 0.00252 -0.00338
O8 -0.00034 0.00276 0.00022
O9 0.00510 0.00404 0.00178
O10 0.00166 0.00586 -0.00207
O11 -0.00976 -0.00090 0.00074
O12 0.00412 -0.00554 -0.00171
O13 -0.00163 0.00136 -0.00056
O14 0.18649 -0.10323 0.12309
O15 -0.00054 0.00115 -0.00039
O16 -0.00291 -0.00098 0.00049
O17 0.00076 0.00055 -0.00076
O18 0.08816 0.01886 0.03874
O19 -0.00001 -0.00006 0.00300
O20 0.00026 -0.00039 -0.00230
O21 0.00122 -0.00013 0.00120
O22 0.00436 -0.00435 -0.00099
O23 0.00005 0.00130 0.00408
O24 0.00021 0.00112 0.00065
O25 0.00044 0.00068 -0.00019
O26 -0.00803 -0.01040 -0.00713
O27 0.00213 -0.00195 -0.00018
O28 -0.00096 -0.00014 0.00286
S1 -0.92488 -0.14600 -0.02226
S2 0.00161 -0.00143 0.00137
S3 0.00557 -0.00423 -0.00111
S4 -0.00831 -0.00490 -0.00106
S5 -0.00427 -0.00023 0.00048
S6 -0.00686 -0.00377 -0.00233
S7 -0.00023 0.00283 -0.00373
Ti1 0.00071 -0.00195 -0.00031
Ti2 0.18952 0.04625 -0.00871
Sn1 -0.00037 0.00564 0.01149
Sn2 0.00902 0.00173 0.00546
Sn3 -0.00383 0.00404 0.00178

S1 moved by -0.01500 -0.00002 -0.00001
O1 -0.00250 0.00120 -0.00029
O2 0.00658 -0.00009 0.00028
O3 -0.14956 -0.20987 -0.00916
O4 -0.37500 -0.02693 0.16204
O5 0.00419 -0.00552 -0.00387
O6 0.00050 0.00211 0.00174
O7 0.00113 0.00423 0.00077
O8 0.00011 0.01039 0.00227
O9 -0.00167 -0.00184 0.00195
O10 -0.00021 0.00462 -0.00358
O11 0.00927 0.00070 -0.00012
O12 0.00285 -0.00722 -0.00053
O13 -0.00131 0.00039 0.00062
O14 -0.18525 0.10033 -0.12128
O15 -0.00051 0.00115 -0.00037
O16 0.00017 0.00073 -0.00045
O17 0.00060 0.00103 -0.00041
O18 -0.08973 -0.01362 -0.00842
O19 -0.00055 -0.00019 0.00241
O20 -0.00395 0.00305 0.00121
O21 -0.00231 0.00002 -0.00039
O22 -0.00221 0.00239 0.00085
O23 -0.00045 0.00060 0.00367
O24 -0.00117 0.00005 -0.00110
O25 0.00034 0.00093 0.00031
O26 0.01011 0.01117 0.00572
O27 0.00518 -0.00289 -0.00049
O28 -0.00039 -0.00049 0.00198
S1 0.96621 0.17701 -0.02691
S2 0.00154 -0.00166 0.00127
S3 0.00415 -0.00096 -0.00364
S4 0.00611 -0.00403 0.00275
S5 -0.00220 0.00216 -0.00106
S6 0.00493 0.00179 -0.00471
S7 -0.00547 0.00459 -0.00223
Ti1 0.00008 -0.00113 -0.00041
Ti2 -0.19003 -0.04694 0.00756
Sn1 0.00056 -0.00718 -0.00882
Sn2 -0.00683 -0.00323 -0.00263
Sn3 -0.00332 0.00317 0.00343

S1 moved by -0.00124 0.01495 -0.00001
O1 -0.00144 -0.00022 -0.00148
O2 -0.00403 -0.00776 0.02489
O3 0.18053 0.86007 0.02219
O4 0.07928 0.14417 -0.03294
O5 0.00123 -0.00296 0.00231
O6 -0.00034 -0.00032 -0.00075
O7 -0.00028 0.00587 -0.00431
O8 -0.00513 -0.01844 0.00320
O9 0.00221 0.00106 -0.01357
O10 0.00166 0.01138 -0.00987
O11 -0.00022 -0.01992 -0.00099
O12 0.00484 0.00083 -0.00308
O13 0.00293 -0.00515 0.00506
O14 -0.14278 0.24179 -0.12623
O15 0.00040 0.00122 -0.00333
O16 -0.00746 -0.00703 0.00401
O17 0.00281 -0.00328 -0.00826
O18 0.00807 0.15734 0.14902
O19 0.00104 -0.01271 0.00362
O20 -0.00120 0.00212 -0.00744
O21 -0.00684 0.00286 -0.00593
O22 0.01501 -0.02636 -0.00488
O23 -0.00269 0.00052 -0.00167
O24 0.00049 -0.00646 -0.00702
O25 -0.00672 -0.01289 -0.01781
O26 0.00822 -0.00518 -0.01545
O27 0.00116 -0.00699 0.00372
O28 -0.00229 -0.00247 0.01030
S1 -0.10028 -1.48697 -0.03548
S2 -0.00148 0.00240 0.01028
S3 0.01261 0.00675 -0.02784
S4 0.00129 -0.00677 0.02932
S5 0.00214 -0.00815 0.00960
S6 -0.00423 0.05839 0.00427
S7 0.00086 0.00898 -0.01759
Ti1 0.00228 0.01398 0.00836
Ti2 -0.06282 0.06631 -0.01876
Sn1 0.00220 0.02280 0.04701
Sn2 0.02077 0.02986 0.02674
Sn3 -0.00183 0.00134 0.00078

S1 moved by 0.00124 -0.01495 0.00001
O1 -0.00355 0.00246 0.00105
O2 0.00075 0.00810 -0.02242
O3 -0.15708 -0.80305 -0.02178
O4 -0.07224 -0.14415 0.02521
O5 0.00651 -0.00762 -0.01019
O6 0.00136 0.00445 0.00419
O7 0.00269 0.00079 0.00177
O8 0.00498 0.03156 -0.00074
O9 0.00127 0.00119 0.01713
O10 -0.00020 -0.00089 0.00424
O11 -0.00024 0.02001 0.00169
O12 0.00211 -0.01358 0.00081
O13 -0.00590 0.00695 -0.00504
O14 0.14659 -0.23978 0.12725
O15 -0.00146 0.00107 0.00260
O16 0.00476 0.00682 -0.00402
O17 -0.00147 0.00486 0.00714
O18 -0.00959 -0.15086 -0.12524
O19 -0.00154 0.01251 0.00191
O20 -0.00251 0.00057 0.00635
O21 0.00566 -0.00299 0.00668
O22 -0.01292 0.02446 0.00480
O23 0.00227 0.00137 0.00942
O24 -0.00147 0.00764 0.00658
O25 0.00755 0.01463 0.01808
O26 -0.00635 0.00570 0.01464
O27 0.00609 0.00221 -0.00440
O28 0.00093 0.00186 -0.00552
S1 0.06279 1.40964 0.01664
S2 0.00464 -0.00547 -0.00771
S3 -0.00296 -0.01196 0.02330
S4 -0.00342 -0.00222 -0.02757
S5 -0.00850 0.01019 -0.01013
S6 0.00231 -0.06071 -0.01144
S7 -0.00650 -0.00169 0.01175
Ti1 -0.00148 -0.01714 -0.00907
Ti2 0.06266 -0.06690 0.01664
Sn1 -0.00240 -0.02411 -0.04494
Sn2 -0.01881 -0.03175 -0.02409
Sn3 -0.00532 0.00588 0.00442

S1 moved by -0.00152 -0.00378 0.01443
O1 -0.00176 -0.00032 -0.00306
O2 0.00342 0.00701 -0.01755
O3 -0.05363 -0.22684 0.09499
O4 -0.22327 -0.05570 0.20495
O5 0.00650 -0.00714 -0.01267
O6 -0.00068 0.00071 -0.00192
O7 0.01227 0.00270 -0.01684
O8 0.00138 0.01678 0.01086
O9 0.00004 -0.00322 0.00022
O10 0.00086 0.00692 -0.01148
O11 0.00821 0.02005 0.01195
O12 0.00639 -0.00550 -0.01201
O13 -0.00543 0.00547 -0.00769
O14 0.11066 -0.12851 0.19646
O15 0.00087 0.00350 -0.00674
O16 0.00331 0.00525 -0.00638
O17 0.00178 -0.00301 -0.00525
O18 -0.00898 0.05496 0.40813
O19 0.00170 -0.01684 0.02945
O20 -0.00060 -0.00253 -0.00262
O21 -0.00933 -0.00289 -0.00810
O22 -0.01923 0.02639 0.01464
O23 -0.00438 -0.00206 -0.01812
O24 0.00147 -0.00423 -0.00544
O25 -0.00086 0.00199 -0.00287
O26 -0.03063 -0.00127 0.07943
O27 0.00097 0.00199 -0.00140
O28 -0.00253 0.00180 -0.00051
S1 0.14782 0.37740 -0.95078
S2 0.00050 0.00075 0.01449
S3 0.00007 -0.01278 0.02681
S4 -0.00322 0.00361 0.01594
S5 -0.00394 0.00174 0.03113
S6 0.00159 -0.02473 -0.05781
S7 0.00081 -0.00650 -0.00028
Ti1 0.00185 -0.00359 0.01894
Ti2 0.02093 -0.11736 -0.04791
Sn1 0.04487 0.08383 0.02849
Sn2 -0.00520 0.00095 -0.00714
Sn3 -0.00464 0.00121 0.01765

S1 moved by 0.00152 0.00378 -0.01443
O1 -0.00322 0.00254 0.00262
O2 -0.00671 -0.00654 0.01999
O3 0.04898 0.19508 -0.09511
O4 0.21032 0.04950 -0.20685
O5 0.00122 -0.00340 0.00478
O6 0.00168 0.00339 0.00535
O7 -0.00959 0.00415 0.01406
O8 -0.00155 -0.00358 -0.00842
O9 0.00346 0.00543 0.00366
O10 0.00057 0.00345 0.00591
O11 -0.00863 -0.02003 -0.01130
O12 0.00042 -0.00714 0.00996
O13 0.00244 -0.00363 0.00772
O14 -0.11181 0.13154 -0.20265
O15 -0.00192 -0.00122 0.00601
O16 -0.00598 -0.00541 0.00638
O17 -0.00043 0.00462 0.00411
O18 0.00498 -0.06726 -0.42474
O19 -0.00215 0.01648 -0.02397
O20 -0.00312 0.00514 0.00159
O21 0.00806 0.00293 0.00876
O22 0.02125 -0.02836 -0.01471
O23 0.00396 0.00404 0.02589
O24 -0.00244 0.00543 0.00505
O25 0.00174 -0.00021 0.00324
O26 0.03246 0.00217 -0.08023
O27 0.00631 -0.00684 0.00072
O28 0.00120 -0.00243 0.00530
S1 -0.12998 -0.34196 0.97464
S2 0.00263 -0.00380 -0.01188
S3 0.00956 0.00746 -0.03133
S4 0.00103 -0.01241 -0.01447
S5 -0.00233 -0.00020 -0.03182
S6 -0.00356 0.02261 0.05073
S7 -0.00648 0.01393 -0.00556
Ti1 -0.00108 0.00034 -0.01976
Ti2 -0.02116 0.11682 0.04562
Sn1 -0.04488 -0.08588 -0.02655
Sn2 0.00725 -0.00279 0.00970
Sn3 -0.00251 0.00606 -0.01248

S2 moved by 0.01500 0.00002 0.00001
O1 0.60368 -0.15238 0.11462
O2 -0.00337 0.00047 0.00921
O3 -0.00185 -0.01363 -0.00119
O4 0.00238 -0.00034 -0.00260
O5 -0.00247 -0.00139 0.00302
O6 0.24809 0.18765 0.12749
O7 0.00821 0.00489 -0.00857
O8 -0.00091 0.00388 0.00250
O9 0.00222 0.00014 0.00594
O10 -0.00519 0.00393 0.01005
O11 0.00110 -0.00072 0.00330
O12 -0.00010 -0.00272 -0.00286
O13 -0.00080 -0.00088 0.00201
O14 -0.00708 0.00736 -0.00476
O15 0.09941 -0.00128 -0.00925
O16 -0.00067 -0.00006 0.00098
O17 0.16434 -0.01722 -0.11268
O18 -0.00051 0.00303 0.01372
O19 0.00443 -0.00517 0.01584
O20 -0.00785 0.00193 -0.00195
O21 -0.01222 0.01149 -0.00493
O22 0.00065 -0.00126 0.00152
O23 -0.00264 0.00071 -0.00011
O24 -0.00445 -0.00021 0.00532
O25 -0.00021 0.00068 0.00205
O26 -0.00335 0.00316 0.01148
O27 0.00236 -0.00376 -0.00150
O28 0.00148 -0.00084 0.00326
S1 0.00496 -0.00101 -0.00516
S2 -1.19539 0.02064 -0.08700
S3 0.00455 -0.00498 -0.00877
S4 0.01740 -0.00061 -0.01102
S5 0.01922 -0.00176 0.00635
S6 0.00092 0.00341 -0.01085
S7 -0.00361 0.00557 -0.00200
Ti1 0.00444 0.00968 -0.00838
Ti2 0.00054 -0.00214 -0.01271
Sn1 -0.01772 -0.03026 -0.01950
Sn2 -0.00023 -0.00056 -0.00123
Sn3 0.08020 -0.02539 -0.02168

S2 moved by -0.01500 -0.00002 -0.00001
O1 -0.54413 0.12903 -0.10008
O2 0.00017 -0.00008 -0.00708
O3 -0.00231 -0.01645 -0.00188
O4 0.00131 -0.00284 -0.00385
O5 0.01030 -0.00933 -0.01107
O6 -0.25425 -0.19903 -0.13360
O7 -0.00585 0.00145 0.00598
O8 0.00081 0.00954 -0.00003
O9 0.00130 0.00219 -0.00205
O10 0.00661 0.00668 -0.01570
O11 -0.00139 0.00098 -0.00259
O12 0.00705 -0.01023 0.00059
O13 -0.00217 0.00267 -0.00200
O14 -0.00556 0.00524 -0.00635
O15 -0.10011 -0.00095 0.01148
O16 -0.00198 -0.00016 -0.00099
O17 -0.16499 0.02047 0.11939
O18 -0.00135 0.00076 0.01160
O19 -0.00493 0.00502 -0.01038
O20 0.00410 0.00078 0.00094
O21 0.01109 -0.01166 0.00575
O22 0.00106 -0.00048 -0.00158
O23 0.00228 0.00108 0.00797
O24 0.00353 0.00145 -0.00548
O25 0.00106 0.00105 -0.00181
O26 0.00516 -0.00248 -0.01174
O27 0.00490 -0.00099 0.00081
O28 -0.00282 0.00024 0.00155
S1 0.00488 0.00511 -0.00139
S2 1.14294 0.02092 0.07324
S3 0.00498 -0.00015 0.00438
S4 -0.01958 -0.00865 0.01207
S5 -0.02556 0.00434 -0.00703
S6 -0.00296 -0.00579 0.00369
S7 -0.00202 0.00174 -0.00381
Ti1 -0.00398 -0.01270 0.00741
Ti2 -0.00052 0.00148 0.01017
Sn1 0.01790 0.02922 0.02242
Sn2 0.00236 -0.00126 0.00397
Sn3 -0.08736 0.03176 0.02708

S2 moved by -0.00124 0.01495 -0.00001
O1 -0.22841 0.18973 -0.04418
O2 -0.00049 -0.00700 0.00080
O3 -0.00183 -0.01675 -0.00135
O4 0.00166 -0.00280 -0.00408
O5 0.01387 -0.02887 -0.01831
O6 0.15959 0.32316 0.14324
O7 -0.00219 -0.00143 -0.00727
O8 0.00066 0.00980 0.00256
O9 -0.00254 0.01189 -0.00409
O10 0.00527 0.02720 -0.03122
O11 0.00027 0.00144 0.00055
O12 0.00712 -0.02541 -0.00512
O13 0.00923 -0.01909 0.00454
O14 -0.00562 0.00496 -0.00625
O15 -0.02482 0.42547 -0.21134
O16 -0.01446 -0.01728 0.00070
O17 -0.04692 0.12931 0.09212
O18 -0.00118 -0.00068 0.00850
O19 -0.00160 0.00256 -0.00014
O20 0.00075 0.01475 -0.00964
O21 0.00197 -0.00476 -0.00724
O22 0.00019 -0.00033 0.00127
O23 -0.00506 -0.01361 -0.00734
O24 -0.01624 0.03605 0.01284
O25 0.00544 0.00694 0.02757
O26 0.00123 0.00067 -0.00303
O27 0.00085 0.00077 0.00425
O28 -0.00482 -0.00800 0.01712
S1 0.00502 0.00624 0.00030
S2 0.10398 -1.18443 0.03521
S3 -0.00505 0.03995 0.00242
S4 -0.00374 -0.06995 0.02004
S5 -0.00885 0.03568 0.02223
S6 -0.00134 -0.00692 -0.00558
S7 0.00641 0.00675 -0.01654
Ti1 0.05031 0.05622 -0.07146
Ti2 -0.00071 0.00201 0.00061
Sn1 -0.00361 0.01112 0.04486
Sn2 -0.00231 -0.01397 -0.00641
Sn3 0.00797 0.07862 0.01884

S2 moved by 0.00124 -0.01495 0.00001
O1 0.23201 -0.18638 0.04555
O2 -0.00273 0.00747 0.00145
O3 -0.00235 -0.01333 -0.00175
O4 0.00204 -0.00038 -0.00239
O5 -0.00622 0.01857 0.01061
O6 -0.17796 -0.33819 -0.15515
O7 0.00456 0.00816 0.00461
O8 -0.00076 0.00360 -0.00011
O9 0.00607 -0.00964 0.00796
O10 -0.00401 -0.01694 0.02570
O11 -0.00054 -0.00117 0.00017
O12 -0.00013 0.01265 0.00286
O13 -0.01231 0.02104 -0.00443
O14 -0.00702 0.00765 -0.00486
O15 0.02482 -0.38503 0.18086
O16 0.01210 0.01736 -0.00070
O17 0.04756 -0.12889 -0.09296
O18 -0.00068 0.00448 0.01680
O19 0.00108 -0.00271 0.00568
O20 -0.00443 -0.01211 0.00861
O21 -0.00294 0.00457 0.00801
O22 0.00150 -0.00138 -0.00132
O23 0.00471 0.01548 0.01530
O24 0.01526 -0.03488 -0.01311
O25 -0.00478 -0.00537 -0.02776
O26 0.00060 0.00004 0.00272
O27 0.00651 -0.00562 -0.00496
O28 0.00360 0.00751 -0.01263
S1 0.00482 -0.00214 -0.00680
S2 -0.09028 1.16256 0.01032
S3 0.01460 -0.04557 -0.00708
S4 0.00155 0.06107 -0.01867
S5 0.00234 -0.03344 -0.02286
S6 -0.00070 0.00459 -0.00166
S7 -0.01228 0.00062 0.01096
Ti1 -0.04980 -0.05949 0.07058
Ti2 0.00074 -0.00273 -0.00318
Sn1 0.00389 -0.01266 -0.04166
Sn2 0.00448 0.01226 0.00928
Sn3 -0.01495 -0.07159 -0.01403

S2 moved by -0.00152 -0.00378 0.01443
O1 0.07111 -0.04600 0.12983
O2 0.00220 0.00592 -0.02100
O3 -0.00381 -0.01965 -0.00615
O4 0.00193 -0.00460 -0.00738
O5 0.00068 0.00085 -0.00232
O6 0.03313 0.03354 0.13861
O7 -0.01490 -0.02235 0.01837
O8 0.00354 0.01498 -0.00795
O9 -0.00357 -0.00206 -0.00898
O10 0.00215 -0.00545 0.00587
O11 -0.00438 0.00296 -0.00878
O12 0.00731 -0.01142 0.00845
O13 -0.01143 0.01728 -0.00707
O14 -0.00571 0.00452 -0.00987
O15 -0.00352 -0.28292 0.27380
O16 0.00867 0.01128 -0.00320
O17 -0.14933 0.02636 0.32156
O18 -0.00172 -0.00351 0.00267
O19 -0.00499 0.00843 -0.02878
O20 0.00039 -0.00262 -0.01069
O21 0.01546 -0.02218 0.01821
O22 0.00400 -0.00097 -0.00929
O23 0.01095 0.01143 0.04016
O24 0.00670 -0.01325 -0.01506
O25 -0.00572 -0.00258 -0.02567
O26 0.00745 -0.00560 -0.02887
O27 0.00415 0.00353 -0.00229
O28 0.00125 0.00483 0.00450
S1 0.00491 0.01004 0.01151
S2 0.05400 0.27626 -0.95173
S3 0.00499 -0.02331 0.01724
S4 0.00180 0.02729 0.02586
S5 -0.01833 0.02027 -0.06363
S6 -0.00236 -0.01447 0.03208
S7 -0.00514 -0.00660 0.00184
Ti1 -0.03994 -0.07167 0.05621
Ti2 -0.00156 0.00356 0.03544
Sn1 0.01327 0.08050 0.07253
Sn2 0.00366 -0.00056 0.02984
Sn3 0.01271 -0.00206 -0.02586

S2 moved by 0.00152 0.00378 -0.01443
O1 -0.07837 0.04983 -0.13214
O2 -0.00540 -0.00549 0.02305
O3 -0.00035 -0.01039 0.00308
O4 0.00177 0.00143 0.00094
O5 0.00709 -0.01146 -0.00565
O6 -0.03115 -0.02794 -0.13285
O7 0.01729 0.02888 -0.02087
O8 -0.00366 -0.00160 0.01039
O9 0.00711 0.00433 0.01284
O10 -0.00074 0.01594 -0.01155
O11 0.00406 -0.00273 0.00946
O12 -0.00034 -0.00137 -0.01067
O13 0.00833 -0.01530 0.00698
O14 -0.00693 0.00810 -0.00123
O15 0.00213 0.31908 -0.29274
O16 -0.01125 -0.01144 0.00315
O17 0.13307 -0.01549 -0.29283
O18 -0.00015 0.00732 0.02271
O19 0.00446 -0.00866 0.03404
O20 -0.00400 0.00530 0.00970
O21 -0.01654 0.02216 -0.01744
O22 -0.00224 -0.00080 0.00919
O23 -0.01132 -0.00958 -0.03236
O24 -0.00756 0.01433 0.01469
O25 0.00630 0.00409 0.02557
O26 -0.00566 0.00624 0.02866
O27 0.00313 -0.00822 0.00156
O28 -0.00256 -0.00533 0.00029
S1 0.00493 -0.00600 -0.01809
S2 -0.03116 -0.32708 0.94141
S3 0.00460 0.01800 -0.02150
S4 -0.00412 -0.03636 -0.02454
S5 0.01185 -0.01808 0.06292
S6 0.00032 0.01210 -0.03903
S7 -0.00057 0.01377 -0.00758
Ti1 0.04068 0.06905 -0.05643
Ti2 0.00157 -0.00417 -0.03791
Sn1 -0.01318 -0.08066 -0.06922
Sn2 -0.00150 -0.00116 -0.02706
Sn3 -0.01995 0.00938 0.03104

S3 moved by 0.01500 0.00002 0.00001
O1 -0.00574 0.00602 0.00024
O2 0.16699 0.03986 -0.15056
O3 -0.00296 -0.01876 -0.00142
O4 -0.00184 -0.00564 -0.00111
O5 0.17672 -0.17621 -0.10591
O6 0.00306 0.00844 0.00476
O7 -0.00070 0.00063 0.00434
O8 0.00157 0.01065 0.00044
O9 -0.00097 0.00154 -0.00259
O10 0.00014 0.00553 -0.00465
O11 0.00537 0.00750 0.00152
O12 0.00316 -0.00631 0.00191
O13 0.23795 -0.08251 0.15194
O14 0.00111 0.00005 -0.00187
O15 -0.00111 0.00905 -0.00231
O16 0.22627 0.13677 0.05535
O17 -0.00070 0.00370 0.00434
O18 -0.00120 0.00116 0.01644
O19 -0.00036 0.00134 0.00404
O20 -0.00032 0.00276 -0.00364
O21 0.00413 -0.00082 0.00302
O22 -0.00560 0.00409 -0.00020
O23 -0.00071 0.00091 0.01757
O24 -0.00542 -0.00521 0.00018
O25 -0.01071 0.00674 -0.00079
O26 -0.00187 0.00223 0.01648
O27 0.00341 -0.00196 0.00051
O28 -0.00108 -0.00065 0.00434
S1 0.00562 0.00997 -0.00610
S2 0.00137 -0.01120 -0.00130
S3 -0.96325 0.09083 0.10887
S4 -0.00231 -0.00110 0.01045
S5 -0.00835 0.00224 -0.01327
S6 -0.00229 -0.00820 -0.00107
S7 -0.00247 0.00371 -0.00503
Ti1 0.16382 -0.02113 -0.03747
Ti2 0.00343 -0.00417 -0.05539
Sn1 0.00465 -0.00252 -0.00818
Sn2 0.00002 -0.00124 0.00768
Sn3 0.01116 -0.00809 -0.01157

S3 moved by -0.01500 -0.00002 -0.00001
O1 0.00085 -0.00393 -0.00061
O2 -0.16930 -0.03756 0.14481
O3 -0.00123 -0.01136 -0.00166
O4 0.00554 0.00243 -0.00529
O5 -0.16774 0.17055 0.10102
O6 -0.00212 -0.00442 -0.00126
O7 0.00310 0.00612 -0.00692
O8 -0.00165 0.00284 0.00201
O9 0.00446 0.00066 0.00639
O10 0.00126 0.00460 -0.00080
O11 -0.00570 -0.00724 -0.00077
O12 0.00381 -0.00651 -0.00422
O13 -0.22224 0.07115 -0.13476
O14 -0.01375 0.01252 -0.00917
O15 -0.00009 -0.00712 0.00196
O16 -0.25100 -0.15971 -0.06120
O17 0.00201 -0.00209 -0.00529
O18 -0.00065 0.00264 0.00893
O19 -0.00022 -0.00145 0.00144
O20 -0.00335 -0.00019 0.00253
O21 -0.00519 0.00066 -0.00219
O22 0.00731 -0.00575 0.00026
O23 0.00050 0.00114 -0.00997
O24 0.00465 0.00582 -0.00070
O25 0.01087 -0.00502 0.00028
O26 0.00381 -0.00162 -0.01708
O27 0.00388 -0.00285 -0.00122
O28 -0.00027 0.00004 0.00041
S1 0.00421 -0.00575 -0.00053
S2 0.00178 0.00843 0.00352
S3 0.97379 -0.06632 -0.11974
S4 0.00017 -0.00721 -0.00892
S5 0.00189 -0.00017 0.01294
S6 0.00029 0.00565 -0.00627
S7 -0.00322 0.00365 -0.00076
Ti1 -0.16243 0.01738 0.03721
Ti2 -0.00349 0.00361 0.05272
Sn1 -0.00444 0.00120 0.01067
Sn2 0.00215 -0.00053 -0.00471
Sn3 -0.01828 0.01574 0.01690

S3 moved by -0.00124 0.01495 -0.00001
O1 0.00872 -0.01762 0.00108
O2 0.02222 0.12441 -0.06078
O3 -0.00364 -0.01941 -0.00168
O4 0.00066 -0.00354 -0.00077
O5 -0.18957 0.53594 0.24371
O6 -0.00822 -0.01755 -0.00118
O7 -0.00246 -0.00025 0.00690
O8 0.00073 0.00974 -0.00114
O9 0.00586 -0.01016 0.00492
O10 -0.00300 -0.02318 0.00835
O11 0.00232 0.00632 -0.00100
O12 0.00268 0.00299 0.00531
O13 -0.13546 0.18309 -0.09826
O14 -0.00362 0.00347 -0.00077
O15 -0.00565 -0.02911 0.02203
O16 0.14239 0.25115 0.05117
O17 0.00113 -0.00594 0.00028
O18 -0.00061 0.00179 0.01735
O19 -0.00130 0.00145 0.00146
O20 -0.00174 -0.01276 0.00149
O21 0.00339 -0.00076 0.00871
O22 -0.00658 0.00662 -0.00035
O23 0.00459 0.00744 0.03216
O24 0.00873 -0.03943 -0.00900
O25 -0.00551 -0.02182 -0.02552
O26 -0.00198 0.00296 0.01104
O27 0.00410 -0.00337 -0.00308
O28 0.00035 0.00051 -0.00248
S1 0.00323 0.01062 -0.01137
S2 -0.00081 0.04178 -0.00896
S3 0.18107 -1.18490 -0.13190
S4 -0.00011 0.05607 -0.00051
S5 -0.00345 -0.00936 -0.03261
S6 0.00065 -0.00745 0.00379
S7 -0.00478 0.00284 0.00156
Ti1 -0.00003 0.10166 -0.03476
Ti2 0.00535 -0.01298 -0.03632
Sn1 0.00328 0.00278 -0.00882
Sn2 0.00519 0.01893 0.01681
Sn3 -0.02813 0.04708 0.03311

S3 moved by 0.00124 -0.01495 0.00001
O1 -0.01380 0.02001 -0.00153
O2 -0.02620 -0.12521 0.06471
O3 -0.00052 -0.01063 -0.00136
O4 0.00303 0.00040 -0.00564
O5 0.17431 -0.50127 -0.22040
O6 0.00925 0.02169 0.00453
O7 0.00481 0.00692 -0.00943
O8 -0.00084 0.00362 0.00363
O9 -0.00230 0.01241 -0.00102
O10 0.00442 0.03354 -0.01399
O11 -0.00262 -0.00613 0.00173
O12 0.00429 -0.01583 -0.00761
O13 0.14024 -0.18269 0.10535
O14 -0.00907 0.00921 -0.01028
O15 0.00453 0.03149 -0.02281
O16 -0.16153 -0.26239 -0.05536
O17 0.00019 0.00753 -0.00139
O18 -0.00124 0.00205 0.00808
O19 0.00075 -0.00159 0.00398
O20 -0.00192 0.01530 -0.00247
O21 -0.00442 0.00056 -0.00785
O22 0.00836 -0.00842 0.00030
O23 -0.00491 -0.00561 -0.02456
O24 -0.00958 0.04069 0.00860
O25 0.00584 0.02338 0.02520
O26 0.00395 -0.00236 -0.01166
O27 0.00318 -0.00141 0.00241
O28 -0.00170 -0.00111 0.00725
S1 0.00661 -0.00655 0.00469
S2 0.00405 -0.04494 0.01167
S3 -0.13900 1.14845 0.09166
S4 -0.00220 -0.06493 0.00176
S5 -0.00303 0.01155 0.03217
S6 -0.00275 0.00517 -0.01104
S7 -0.00089 0.00450 -0.00740
Ti1 0.00119 -0.10467 0.03460
Ti2 -0.00536 0.01232 0.03385
Sn1 -0.00307 -0.00403 0.01138
Sn2 -0.00301 -0.02067 -0.01417
Sn3 0.02094 -0.04031 -0.02756

S3 moved by -0.00152 -0.00378 0.01443
O1 -0.00136 0.00053 -0.00470
O2 -0.18426 -0.12180 0.42437
O3 0.00021 -0.00293 -0.00418
O4 0.01155 0.01181 -0.01360
O5 -0.07251 0.11593 0.18141
O6 -0.00149 -0.00148 -0.00197
O7 0.00792 0.01281 -0.01727
O8 -0.00515 -0.00755 0.00027
O9 0.00564 0.00389 0.01407
O10 0.00237 0.00349 0.00638
O11 -0.01194 -0.01710 -0.01158
O12 0.00334 -0.00750 -0.01097
O13 0.11325 -0.08673 0.22455
O14 -0.02277 0.02369 -0.02049
O15 0.00132 0.01143 -0.00890
O16 -0.04827 -0.04972 0.09925
O17 0.00490 -0.00242 -0.01652
O18 -0.00115 0.00255 -0.00583
O19 -0.00081 -0.00102 -0.01220
O20 -0.00802 0.00339 0.00996
O21 -0.00987 0.00565 -0.01514
O22 0.01509 -0.01733 -0.01061
O23 0.00026 0.00443 -0.01925
O24 -0.00909 0.02307 0.01060
O25 0.01419 0.01624 0.03897
O26 0.00921 -0.00209 -0.04444
O27 0.00566 -0.00461 -0.00380
O28 0.00066 0.00011 -0.00519
S1 0.00642 -0.02565 0.02186
S2 -0.00416 -0.00721 0.02390
S3 0.17098 0.17711 -1.02158
S4 0.00193 -0.01910 -0.02781
S5 -0.00056 -0.00756 0.04968
S6 0.00471 0.02691 0.01616
S7 -0.00558 0.00576 0.00774
Ti1 0.03877 -0.08045 -0.03264
Ti2 -0.01106 -0.00106 0.14115
Sn1 -0.00740 -0.00361 0.04874
Sn2 -0.00304 -0.00398 -0.02220
Sn3 -0.00990 0.02210 0.01180

S3 moved by 0.00152 0.00378 -0.01443
O1 -0.00357 0.00164 0.00428
O2 0.20994 0.13718 -0.47799
O3 -0.00434 -0.02709 0.00110
O4 -0.00775 -0.01485 0.00714
O5 0.08022 -0.12383 -0.19185
O6 0.00249 0.00559 0.00545
O7 -0.00548 -0.00601 0.01459
O8 0.00504 0.02090 0.00219
O9 -0.00213 -0.00166 -0.01023
O10 -0.00099 0.00683 -0.01185
O11 0.01166 0.01731 0.01240
O12 0.00364 -0.00534 0.00861
O13 -0.10198 0.08135 -0.21684
O14 0.01005 -0.01103 0.00953
O15 -0.00244 -0.00922 0.00835
O16 0.04896 0.05251 -0.09971
O17 -0.00357 0.00402 0.01544
O18 -0.00066 0.00128 0.03112
O19 0.00028 0.00088 0.01757
O20 0.00435 -0.00078 -0.01103
O21 0.00878 -0.00574 0.01583
O22 -0.01321 0.01547 0.01055
O23 -0.00044 -0.00241 0.02689
O24 0.00823 -0.02213 -0.01101
O25 -0.01364 -0.01435 -0.03908
O26 -0.00724 0.00269 0.04338
O27 0.00164 -0.00021 0.00307
O28 -0.00199 -0.00072 0.00987
S1 0.00328 0.02976 -0.02839
S2 0.00725 0.00418 -0.02143
S3 -0.20839 -0.19611 1.06870
S4 -0.00414 0.01039 0.02925
S5 -0.00596 0.00956 -0.04963
S6 -0.00687 -0.02925 -0.02337
S7 -0.00013 0.00162 -0.01346
Ti1 -0.03785 0.07727 0.03169
Ti2 0.01151 0.00050 -0.14346
Sn1 0.00753 0.00225 -0.04588
Sn2 0.00519 0.00220 0.02498
Sn3 0.00269 -0.01461 -0.00678

S4 moved by 0.01500 0.00002 0.00001
O1 -0.00999 0.00529 0.00251
O2 -0.00158 0.00018 -0.00194
O3 0.00292 -0.01730 -0.00284
O4 0.00234 -0.00473 -0.00557
O5 0.00729 -0.00738 -0.00732
O6 0.00034 0.00502 -0.00451
O7 0.00040 0.00179 -0.00027
O8 -0.00970 0.00157 0.00416
O9 0.23859 -0.01977 0.21359
O10 0.15923 0.12734 -0.07287
O11 -0.00028 -0.00439 -0.00012
O12 0.00424 -0.00950 0.00012
O13 0.00088 -0.00126 -0.00089
O14 -0.00506 0.00661 -0.00274
O15 -0.00156 0.00278 -0.00345
O16 -0.00133 0.00132 -0.00097
O17 -0.00111 0.00051 -0.00080
O18 -0.00052 0.00178 0.01371
O19 0.00066 -0.00156 0.00550
O20 0.58749 -0.09611 -0.09634
O21 0.00076 -0.00103 0.00119
O22 0.00196 -0.00242 -0.00009
O23 -0.00052 0.00091 0.00443
O24 0.10318 -0.02380 -0.02132
O25 -0.01246 -0.00117 -0.00619
O26 0.00053 -0.00038 0.00134
O27 0.00306 -0.00117 0.00262
O28 -0.00127 -0.00061 0.00569
S1 -0.00229 0.00386 -0.00579
S2 0.02020 -0.00258 0.00623
S3 0.00355 -0.00173 0.00101
S4 -1.17784 -0.00091 0.03687
S5 -0.00521 0.00496 -0.00094
S6 -0.00341 0.00486 -0.00531
S7 -0.00118 0.00269 -0.00801
Ti1 0.01110 -0.01640 0.00152
Ti2 0.00309 0.00348 -0.00125
Sn1 0.00028 0.00062 -0.00306
Sn2 0.10024 0.02885 -0.02862
Sn3 -0.01706 0.00979 -0.01932

S4 moved by -0.01500 -0.00002 -0.00001
O1 0.00487 -0.00303 -0.00295
O2 -0.00165 0.00027 0.00417
O3 -0.00709 -0.01279 -0.00026
O4 0.00133 0.00152 -0.00086
O5 0.00049 -0.00309 -0.00056
O6 0.00063 -0.00093 0.00764
O7 0.00193 0.00485 -0.00222
O8 0.00963 0.01191 -0.00175
O9 -0.24126 0.02374 -0.22705
O10 -0.15672 -0.12111 0.06974
O11 0.00002 0.00467 0.00084
O12 0.00274 -0.00334 -0.00238
O13 -0.00395 0.00317 0.00089
O14 -0.00755 0.00599 -0.00833
O15 0.00040 -0.00064 0.00274
O16 -0.00125 -0.00136 0.00096
O17 0.00243 0.00103 -0.00038
O18 -0.00134 0.00203 0.01168
O19 -0.00124 0.00148 -0.00013
O20 -0.52441 0.08819 0.07658
O21 -0.00176 0.00080 -0.00029
O22 -0.00027 0.00072 0.00004
O23 0.00015 0.00100 0.00345
O24 -0.10294 0.02155 0.01861
O25 0.01311 0.00290 0.00640
O26 0.00136 0.00102 -0.00171
O27 0.00423 -0.00361 -0.00332
O28 -0.00007 0.00003 -0.00095
S1 0.01213 0.00029 -0.00084
S2 -0.01677 -0.00021 -0.00332
S3 0.00602 -0.00378 -0.00549
S4 1.11218 0.00786 0.00164
S5 -0.00132 -0.00281 0.00027
S6 0.00134 -0.00731 -0.00189
S7 -0.00451 0.00464 0.00221
Ti1 -0.00986 0.01328 -0.00229
Ti2 -0.00306 -0.00417 -0.00135
Sn1 0.00001 -0.00181 0.00559
Sn2 -0.09784 -0.03017 0.03022
Sn3 0.00982 -0.00276 0.02464

S4 moved by -0.00124 0.01495 -0.00001
O1 -0.00988 0.02206 0.00247
O2 -0.00460 -0.01134 0.00620
O3 -0.00218 -0.01247 -0.00088
O4 0.00150 -0.00099 -0.00501
O5 0.01278 -0.03503 -0.01295
O6 0.01139 0.02869 0.01064
O7 0.00266 0.00303 -0.00552
O8 0.00268 0.00814 0.00225
O9 -0.04993 0.10911 -0.05929
O10 0.12074 0.36624 -0.15924
O11 -0.00022 -0.00030 0.00203
O12 0.00544 -0.01746 -0.00505
O13 0.01757 -0.02516 0.00195
O14 -0.00480 0.00454 -0.00821
O15 0.01219 0.02567 -0.02933
O16 -0.02053 -0.03249 0.00100
O17 -0.00052 0.00946 -0.00095
O18 -0.00085 0.00139 0.01045
O19 -0.00017 -0.00035 0.00440
O20 -0.10097 0.13936 0.00214
O21 -0.00185 -0.00097 -0.00390
O22 0.00158 -0.00268 0.00158
O23 -0.00244 -0.00809 -0.01477
O24 -0.01061 0.36240 0.19232
O25 0.02070 0.00211 0.02377
O26 0.00119 -0.00031 -0.00067
O27 0.00367 -0.00132 0.00205
O28 -0.00046 -0.00089 0.00671
S1 0.00510 -0.00034 0.00447
S2 0.00414 -0.06660 0.01717
S3 0.00792 0.05784 -0.00152
S4 0.09896 -1.07515 0.05925
S5 -0.00546 0.01261 0.02364
S6 -0.00103 -0.00093 -0.00926
S7 -0.00217 0.00420 -0.00741
Ti1 -0.07076 0.11910 0.02724
Ti2 -0.00203 0.00831 -0.00189
Sn1 -0.00025 -0.00143 0.00509
Sn2 -0.01724 -0.02387 -0.01288
Sn3 -0.02127 0.03392 -0.06810

S4 moved by 0.00124 -0.01495 0.00001
O1 0.00494 -0.01976 -0.00286
O2 0.00139 0.01183 -0.00397
O3 -0.00199 -0.01767 -0.00219
O4 0.00216 -0.00223 -0.00138
O5 -0.00514 0.02471 0.00503
O6 -0.01042 -0.02454 -0.00727
O7 -0.00032 0.00362 0.00303
O8 -0.00272 0.00535 0.00019
O9 0.05539 -0.10833 0.06619
O10 -0.13495 -0.38358 0.17624
O11 -0.00006 0.00063 -0.00131
O12 0.00153 0.00464 0.00280
O13 -0.02077 0.02720 -0.00197
O14 -0.00782 0.00805 -0.00282
O15 -0.01334 -0.02347 0.02864
O16 0.01801 0.03241 -0.00106
O17 0.00184 -0.00786 -0.00011
O18 -0.00102 0.00241 0.01497
O19 -0.00041 0.00026 0.00101
O20 0.09586 -0.13487 -0.00243
O21 0.00085 0.00075 0.00481
O22 0.00009 0.00101 -0.00162
O23 0.00208 0.01004 0.02265
O24 0.00631 -0.32621 -0.16632
O25 -0.02011 -0.00052 -0.02394
O26 0.00069 0.00095 0.00036
O27 0.00362 -0.00347 -0.00276
O28 -0.00088 0.00030 -0.00196
S1 0.00478 0.00460 -0.01121
S2 -0.00098 0.06356 -0.01461
S3 0.00181 -0.06350 -0.00296
S4 -0.08254 1.05852 -0.11154
S5 -0.00106 -0.01046 -0.02429
S6 -0.00102 -0.00156 0.00202
S7 -0.00352 0.00314 0.00160
Ti1 0.07191 -0.12204 -0.02713
Ti2 0.00207 -0.00907 -0.00080
Sn1 0.00055 0.00019 -0.00263
Sn2 0.01923 0.02185 0.01556
Sn3 0.01394 -0.02688 0.07400

S4 moved by -0.00152 -0.00378 0.01443
O1 0.00475 -0.00828 -0.01017
O2 -0.00575 0.00032 0.02217
O3 -0.00169 -0.02631 -0.01122
O4 -0.00013 -0.01264 -0.00724
O5 -0.00374 0.00857 0.00648
O6 -0.00680 -0.01056 -0.00692
O7 0.00267 0.00440 -0.00626
O8 0.00370 0.02082 -0.00844
O9 0.17313 -0.04832 0.39685
O10 -0.14955 -0.32271 0.28817
O11 0.00006 0.00851 -0.00105
O12 0.00258 -0.00220 -0.00477
O13 -0.00057 0.00365 0.00643
O14 -0.00206 -0.00134 -0.00579
O15 -0.00102 -0.01312 0.00344
O16 -0.00190 -0.00068 0.00591
O17 0.00654 -0.00937 -0.01825
O18 -0.00229 -0.00592 -0.00137
O19 -0.00167 0.00718 -0.01029
O20 -0.17357 -0.01085 0.14855
O21 -0.00313 0.00021 -0.00316
O22 -0.00166 0.00385 0.00061
O23 0.00036 0.00191 0.00355
O24 -0.01121 0.06933 0.18039
O25 0.01867 0.02861 0.05020
O26 0.00171 -0.00073 -0.00885
O27 0.00574 -0.00404 -0.00672
O28 0.00151 0.00224 -0.00800
S1 0.00386 0.02960 0.01718
S2 -0.01254 0.03313 0.02536
S3 0.01349 -0.01855 -0.03039
S4 0.15268 0.36207 -1.12277
S5 -0.00033 -0.00260 0.00532
S6 -0.00093 -0.02540 0.00839
S7 -0.00720 0.00394 0.01178
Ti1 -0.03351 0.02533 -0.03764
Ti2 -0.00029 0.00522 -0.00880
Sn1 0.00224 0.00617 0.02905
Sn2 0.01915 -0.05931 0.03848
Sn3 0.00865 -0.04208 0.06976

S4 moved by 0.00152 0.00378 -0.01443
O1 -0.00966 0.01049 0.00970
O2 0.00254 0.00012 -0.02008
O3 -0.00252 -0.00356 0.00827
O4 0.00386 0.00954 0.00079
O5 0.01145 -0.01905 -0.01430
O6 0.00775 0.01461 0.01033
O7 -0.00034 0.00225 0.00379
O8 -0.00383 -0.00756 0.01094
O9 -0.19649 0.05376 -0.42756
O10 0.13643 0.30226 -0.27833
O11 -0.00039 -0.00824 0.00173
O12 0.00438 -0.01054 0.00253
O13 -0.00259 -0.00165 -0.00646
O14 -0.01061 0.01403 -0.00535
O15 -0.00009 0.01515 -0.00395
O16 -0.00064 0.00065 -0.00597
O17 -0.00521 0.01088 0.01714
O18 0.00046 0.00980 0.02677
O19 0.00110 -0.00732 0.01568
O20 0.17208 0.01214 -0.14759
O21 0.00212 -0.00042 0.00407
O22 0.00339 -0.00561 -0.00070
O23 -0.00072 0.00001 0.00444
O24 0.00984 -0.06408 -0.18043
O25 -0.01790 -0.02712 -0.05040
O26 0.00018 0.00136 0.00842
O27 0.00153 -0.00075 0.00600
O28 -0.00285 -0.00282 0.01269
S1 0.00595 -0.02587 -0.02380
S2 0.01559 -0.03568 -0.02280
S3 -0.00394 0.01308 0.02604
S4 -0.11568 -0.34547 1.14069
S5 -0.00615 0.00468 -0.00612
S6 -0.00108 0.02320 -0.01551
S7 0.00150 0.00339 -0.01753
Ti1 0.03466 -0.02866 0.03694
Ti2 0.00030 -0.00593 0.00642
Sn1 -0.00199 -0.00736 -0.02652
Sn2 -0.01675 0.05793 -0.03590
Sn3 -0.01570 0.04838 -0.06408

S5 moved by 0.01500 0.00002 0.00001
O1 -0.01008 0.00194 -0.00084
O2 0.00013 0.00084 -0.00378
O3 -0.00202 -0.01739 -0.00108
O4 -0.00098 -0.00404 -0.00241
O5 0.00569 -0.00675 -0.00538
O6 0.00190 0.00698 0.00578
O7 0.14369 0.10176 -0.05671
O8 0.00044 0.00793 0.00278
O9 0.00123 0.00172 0.00015
O10 0.00108 0.00832 -0.00703
O11 0.00231 0.00289 0.00068
O12 0.20442 -0.21558 -0.07695
O13 -0.00157 0.00089 0.00100
O14 -0.00494 0.00497 -0.00666
O15 -0.00592 0.00267 0.00151
O16 -0.00018 0.00189 -0.00331
O17 -0.01200 0.02110 0.01434
O18 -0.01039 0.00199 0.00967
O19 -0.00184 -0.00172 0.00796
O20 -0.00099 0.00157 -0.00111
O21 0.38733 -0.01587 0.06959
O22 -0.00188 0.00196 0.00108
O23 0.09899 -0.00418 0.03375
O24 -0.00069 0.00069 -0.00074
O25 0.00155 0.00107 0.00104
O26 0.01083 0.00878 -0.02795
O27 0.00518 -0.00052 0.00101
O28 0.00340 0.00070 0.00007
S1 0.00390 0.00734 -0.00282
S2 0.02405 -0.00540 -0.01305
S3 -0.00043 -0.00325 -0.00019
S4 -0.00305 -0.00683 0.00288
S5 -0.94842 0.15739 0.00524
S6 -0.00242 -0.00550 -0.00945
S7 -0.01389 -0.00192 -0.00643
Ti1 0.00626 0.00085 0.00816
Ti2 -0.00047 -0.00187 0.01403
Sn1 0.12505 -0.04796 0.03245
Sn2 0.00138 -0.00137 0.00175
Sn3 -0.00669 -0.00609 0.01095

S5 moved by -0.01500 -0.00002 -0.00001
O1 0.00503 0.00035 0.00039
O2 -0.00337 -0.00048 0.00613
O3 -0.00214 -0.01265 -0.00196
O4 0.00465 0.00084 -0.00403
O5 0.00211 -0.00387 -0.00252
O6 -0.00086 -0.00280 -0.00235
O7 -0.14342 -0.10305 0.05840
O8 -0.00054 0.00548 -0.00028
O9 0.00226 0.00057 0.00370
O10 0.00036 0.00212 0.00148
O11 -0.00259 -0.00262 0.00003
O12 -0.19556 0.21068 0.07792
O13 -0.00138 0.00090 -0.00086
O14 -0.00767 0.00761 -0.00443
O15 0.00477 -0.00026 -0.00220
O16 -0.00244 -0.00205 0.00328
O17 0.01320 -0.01957 -0.01561
O18 0.00861 0.00200 0.01591
O19 0.00124 0.00157 -0.00244
O20 -0.00272 0.00111 0.00007
O21 -0.33932 0.01154 -0.05400
O22 0.00357 -0.00367 -0.00111
O23 -0.09836 0.00665 -0.02022
O24 -0.00031 0.00058 0.00039
O25 -0.00070 0.00070 -0.00074
O26 -0.00912 -0.00813 0.02766
O27 0.00212 -0.00417 -0.00170
O28 -0.00456 -0.00124 0.00449
S1 0.00598 -0.00316 -0.00373
S2 -0.02077 0.00202 0.01558
S3 0.00983 -0.00190 -0.00443
S4 0.00082 -0.00217 -0.00154
S5 0.89126 -0.15019 -0.03541
S6 0.00036 0.00311 0.00216
S7 0.00791 0.00900 0.00069
Ti1 -0.00525 -0.00415 -0.00903
Ti2 0.00049 0.00124 -0.01664
Sn1 -0.12381 0.04531 -0.02830
Sn2 0.00075 -0.00050 0.00096
Sn3 -0.00046 0.01329 -0.00574

S5 moved by -0.00124 0.01495 -0.00001
O1 0.00618 -0.01851 -0.00694
O2 -0.00343 0.00094 0.00934
O3 0.00001 -0.00719 -0.00103
O4 0.00360 0.00167 -0.00266
O5 0.00130 0.00067 0.00258
O6 -0.01087 -0.01647 -0.00491
O7 0.06956 0.29223 -0.09115
O8 -0.00204 -0.00222 0.00289
O9 0.00206 -0.00150 0.00423
O10 0.00009 -0.00546 0.00807
O11 0.00014 -0.00283 0.00335
O12 -0.26473 0.69122 0.21752
O13 -0.00340 0.00571 0.00166
O14 -0.00933 0.01022 -0.00475
O15 0.00115 -0.00450 -0.00922
O16 0.00145 0.00275 -0.00132
O17 0.00289 -0.01529 -0.01648
O18 0.00145 0.02176 0.02959
O19 0.00011 -0.01199 0.02090
O20 -0.00301 -0.00020 -0.00042
O21 -0.09750 0.12237 -0.02979
O22 0.00086 -0.00265 0.00316
O23 -0.00757 0.12711 0.09265
O24 -0.00007 -0.00284 -0.00261
O25 -0.00072 0.00143 -0.00137
O26 0.00351 0.00160 0.01605
O27 0.00935 -0.01122 -0.00223
O28 -0.00111 -0.00738 -0.00081
S1 0.00385 -0.00763 -0.00492
S2 -0.00354 0.03302 0.03098
S3 0.00646 -0.01295 -0.01394
S4 0.00293 0.00754 0.00017
S5 0.25213 -1.27146 -0.16938
S6 -0.00005 0.01288 -0.01887
S7 0.00101 0.03033 0.01690
Ti1 0.00076 -0.00832 0.01207
Ti2 0.00120 -0.00435 -0.01900
Sn1 0.03565 0.00462 -0.05281
Sn2 0.00165 0.00144 0.00365
Sn3 -0.00201 0.04548 -0.02117

S5 moved by 0.00124 -0.01495 0.00001
O1 -0.01102 0.02086 0.00663
O2 0.00018 -0.00054 -0.00702
O3 -0.00417 -0.02285 -0.00200
O4 0.00006 -0.00488 -0.00376
O5 0.00642 -0.01119 -0.01042
O6 0.01194 0.02060 0.00835
O7 -0.08164 -0.30659 0.10175
O8 0.00193 0.01562 -0.00038
O9 0.00146 0.00378 -0.00033
O10 0.00132 0.01585 -0.01356
O11 -0.00042 0.00310 -0.00263
O12 0.24042 -0.63972 -0.19204
O13 0.00040 -0.00386 -0.00165
O14 -0.00325 0.00234 -0.00632
O15 -0.00222 0.00673 0.00860
O16 -0.00410 -0.00290 0.00130
O17 -0.00172 0.01661 0.01512
O18 -0.00313 -0.01778 -0.00419
O19 -0.00064 0.01176 -0.01537
O20 -0.00073 0.00287 -0.00058
O21 0.09425 -0.12042 0.03002
O22 0.00084 0.00094 -0.00321
O23 0.00706 -0.12286 -0.07999
O24 -0.00091 0.00412 0.00232
O25 0.00155 0.00032 0.00163
O26 -0.00174 -0.00104 -0.01642
O27 -0.00225 0.00672 0.00153
O28 0.00002 0.00693 0.00518
S1 0.00604 0.01179 -0.00167
S2 0.00638 -0.03622 -0.02854
S3 0.00314 0.00761 0.00938
S4 -0.00511 -0.01652 0.00107
S5 -0.20985 1.22614 0.12300
S6 -0.00200 -0.01531 0.01165
S7 -0.00694 -0.02359 -0.02250
Ti1 0.00003 0.00525 -0.01297
Ti2 -0.00120 0.00374 0.01638
Sn1 -0.03576 -0.00587 0.05628
Sn2 0.00047 -0.00328 -0.00099
Sn3 -0.00512 -0.03827 0.02634

S5 moved by -0.00152 -0.00378 0.01443
O1 -0.00402 0.00568 0.01240
O2 0.00443 0.00840 -0.03006
O3 -0.00512 -0.02319 -0.00902
O4 0.00564 -0.00198 -0.01223
O5 0.00381 0.00504 -0.00867
O6 0.00222 0.00233 0.01150
O7 -0.10187 -0.20172 0.18607
O8 0.00241 0.01361 -0.00460
O9 0.00015 -0.00336 -0.00524
O10 0.00015 -0.00113 0.00120
O11 -0.00100 0.00422 -0.00557
O12 -0.03833 0.03520 0.14450
O13 -0.00816 0.01043 -0.01480
O14 -0.00950 0.00767 -0.01379
O15 -0.00978 -0.02604 0.02396
O16 0.00396 0.00732 -0.01306
O17 -0.00193 0.01906 0.02958
O18 0.00030 -0.01045 -0.01324
O19 -0.00088 0.00993 -0.01446
O20 0.00111 -0.00121 -0.00543
O21 0.07234 -0.03589 0.12084
O22 0.00052 0.00163 -0.00698
O23 -0.00067 0.03596 0.57352
O24 0.00369 -0.01900 -0.00937
O25 -0.01654 -0.01456 -0.03283
O26 -0.00054 0.00301 -0.02755
O27 0.00436 -0.00148 0.00095
O28 -0.00053 -0.00165 0.00536
S1 0.00603 0.01355 0.03127
S2 0.00650 0.01243 -0.06115
S3 -0.00759 -0.03227 0.04021
S4 -0.00251 0.01591 0.01225
S5 0.07938 0.17497 -1.11753
S6 -0.00092 -0.01247 0.01879
S7 -0.00366 0.00725 -0.00365
Ti1 0.04912 0.04551 0.08828
Ti2 0.00003 -0.00702 0.04407
Sn1 -0.03824 -0.04239 0.05444
Sn2 0.00467 0.00579 0.02185
Sn3 0.00091 -0.00907 -0.01181

S5 moved by 0.00152 0.00378 -0.01443
O1 -0.00089 -0.00350 -0.01283
O2 -0.00766 -0.00796 0.03223
O3 0.00095 -0.00689 0.00593
O4 -0.00194 -0.00122 0.00574
O5 0.00392 -0.01564 0.00083
O6 -0.00122 0.00175 -0.00810
O7 0.09388 0.19025 -0.18176
O8 -0.00251 -0.00017 0.00707
O9 0.00335 0.00561 0.00905
O10 0.00128 0.01150 -0.00671
O11 0.00073 -0.00392 0.00629
O12 0.04726 -0.05203 -0.15049
O13 0.00504 -0.00848 0.01491
O14 -0.00314 0.00493 0.00267
O15 0.00869 0.02837 -0.02469
O16 -0.00649 -0.00733 0.01310
O17 0.00312 -0.01776 -0.03085
O18 -0.00204 0.01431 0.03858
O19 0.00035 -0.01007 0.01994
O20 -0.00481 0.00385 0.00437
O21 -0.07470 0.03624 -0.12209
O22 0.00115 -0.00332 0.00693
O23 -0.00476 -0.04631 -0.63343
O24 -0.00463 0.02016 0.00899
O25 0.01705 0.01612 0.03257
O26 0.00229 -0.00232 0.02702
O27 0.00290 -0.00327 -0.00163
O28 -0.00078 0.00109 -0.00060
S1 0.00383 -0.00930 -0.03757
S2 -0.00344 -0.01546 0.06391
S3 0.01720 0.02693 -0.04488
S4 0.00029 -0.02477 -0.01086
S5 -0.07076 -0.13828 1.18366
S6 -0.00113 0.01001 -0.02599
S7 -0.00202 0.00002 -0.00224
Ti1 -0.04788 -0.04885 -0.08858
Ti2 0.00000 0.00630 -0.04640
Sn1 0.03811 0.04054 -0.05213
Sn2 -0.00251 -0.00755 -0.01898
Sn3 -0.00812 0.01645 0.01702

S6 moved by 0.01500 0.00002 0.00001
O1 -0.00288 0.00132 -0.00030
O2 -0.01000 -0.00482 -0.00411
O3 -0.00127 -0.01764 -0.00024
O4 -0.00701 -0.00173 -0.00551
O5 0.00436 -0.00578 -0.00399
O6 0.00043 0.00263 0.00213
O7 0.00132 0.00382 -0.00201
O8 0.12989 0.15719 -0.00289
O9 -0.00056 0.00081 0.00119
O10 0.00119 0.00556 -0.00290
O11 0.43339 0.03803 0.16853
O12 0.00364 -0.00680 -0.00147
O13 -0.00195 0.00169 -0.00064
O14 -0.00412 0.00419 -0.00600
O15 -0.00085 0.00069 0.00024
O16 0.00077 -0.00108 -0.00245
O17 0.00058 0.00171 0.00329
O18 -0.00187 0.00118 0.01169
O19 0.09339 -0.00586 0.00887
O20 -0.00103 0.00145 -0.00170
O21 -0.00002 -0.00068 0.00102
O22 0.19456 -0.09826 -0.12746
O23 0.00008 0.00092 0.00344
O24 0.00003 0.00042 -0.00046
O25 -0.00156 -0.00059 0.00447
O26 -0.01559 -0.00260 0.00324
O27 0.00293 -0.00138 -0.00072
O28 -0.00122 0.00019 0.00219
S1 -0.00107 -0.00181 -0.00220
S2 0.00352 -0.00173 0.00008
S3 0.00358 -0.00089 0.00402
S4 -0.00357 -0.00472 0.00051
S5 -0.00463 0.00188 -0.00003
S6 -1.01498 -0.10809 -0.06519
S7 -0.00069 0.00513 0.00019
Ti1 -0.00197 -0.00200 -0.00306
Ti2 0.17896 0.03752 0.00479
Sn1 0.00484 -0.00417 0.00975
Sn2 0.02311 0.00113 0.00037
Sn3 -0.00378 0.00320 0.00331

S6 moved by -0.01500 -0.00002 -0.00001
O1 -0.00213 0.00093 -0.00013
O2 0.00664 0.00516 0.00684
O3 -0.00278 -0.01218 -0.00281
O4 0.01092 -0.00101 -0.00104
O5 0.00337 -0.00484 -0.00386
O6 0.00059 0.00152 0.00130
O7 0.00109 0.00292 -0.00059
O8 -0.12675 -0.14205 0.00564
O9 0.00397 0.00151 0.00258
O10 0.00030 0.00494 -0.00271
O11 -0.38581 -0.02637 -0.14332
O12 0.00334 -0.00598 -0.00082
O13 -0.00100 0.00005 0.00068
O14 -0.00887 0.00857 -0.00517
O15 -0.00020 0.00162 -0.00101
O16 -0.00355 0.00076 0.00239
O17 0.00074 -0.00016 -0.00446
O18 0.00005 0.00276 0.01368
O19 -0.09362 0.00419 0.00133
O20 -0.00254 0.00132 0.00046
O21 -0.00105 0.00051 -0.00020
O22 -0.20587 0.11121 0.14165
O23 -0.00049 0.00097 0.00426
O24 -0.00100 0.00083 0.00006
O25 0.00235 0.00229 -0.00436
O26 0.01757 0.00302 -0.00459
O27 0.00429 -0.00330 0.00006
O28 -0.00018 -0.00078 0.00262
S1 0.01073 0.00556 -0.00423
S2 -0.00036 -0.00139 0.00252
S3 0.00619 -0.00408 -0.00868
S4 0.00117 -0.00431 0.00100
S5 -0.00183 0.00014 -0.00043
S6 0.97401 0.07910 0.01336
S7 -0.00484 0.00211 -0.00607
Ti1 0.00280 -0.00113 0.00251
Ti2 -0.17837 -0.03827 -0.00601
Sn1 -0.00460 0.00325 -0.00713
Sn2 -0.02094 -0.00340 0.00279
Sn3 -0.00338 0.00400 0.00188

S6 moved by -0.00124 0.01495 -0.00001
O1 -0.00402 0.00326 0.00224
O2 0.00676 0.00235 -0.02297
O3 -0.00580 -0.03879 -0.00217
O4 0.00034 -0.01973 -0.00059
O5 0.00722 -0.00881 -0.01115
O6 0.00210 0.00593 0.00554
O7 0.00001 -0.00179 0.00390
O8 0.10605 0.71318 -0.01675
O9 0.00716 -0.00574 0.01610
O10 -0.00249 -0.00148 0.00603
O11 0.06278 0.14018 0.02044
O12 0.00372 -0.01387 -0.00164
O13 -0.00584 0.00653 -0.00448
O14 0.00766 -0.01953 -0.00128
O15 -0.00205 0.00023 0.00415
O16 0.00408 0.00715 -0.00554
O17 -0.00123 0.00503 0.01294
O18 -0.00161 -0.01089 0.01237
O19 -0.00890 0.15645 -0.13652
O20 -0.01087 -0.00587 0.01586
O21 0.00410 -0.00456 0.00556
O22 -0.14986 0.23850 0.14041
O23 0.00166 0.00062 0.00881
O24 -0.00342 0.00804 0.00629
O25 0.00555 0.01555 0.01382
O26 0.00651 -0.00886 0.01067
O27 0.00700 -0.00522 -0.00553
O28 0.00295 0.00121 -0.00419
S1 0.00248 0.06167 -0.01261
S2 0.00602 -0.00693 -0.01332
S3 -0.00201 -0.00960 0.02378
S4 0.00520 -0.00368 -0.02352
S5 -0.00741 0.01471 -0.00882
S6 0.00966 -1.31978 0.02849
S7 -0.00520 0.01301 0.01392
Ti1 -0.00184 -0.01920 -0.01034
Ti2 -0.06136 0.06038 0.02331
Sn1 -0.00574 0.02436 -0.04873
Sn2 0.02616 0.02089 -0.04818
Sn3 -0.00554 0.00512 0.00366

S6 moved by 0.00124 -0.01495 0.00001
O1 -0.00097 -0.00102 -0.00268
O2 -0.01006 -0.00191 0.02535
O3 0.00169 0.00898 -0.00089
O4 0.00352 0.01668 -0.00585
O5 0.00053 -0.00178 0.00326
O6 -0.00108 -0.00180 -0.00211
O7 0.00235 0.00848 -0.00641
O8 -0.12824 -0.78141 0.02372
O9 -0.00371 0.00804 -0.01239
O10 0.00392 0.01194 -0.01162
O11 -0.06730 -0.14304 -0.02129
O12 0.00325 0.00107 -0.00062
O13 0.00286 -0.00473 0.00448
O14 -0.02060 0.03223 -0.00985
O15 0.00100 0.00208 -0.00490
O16 -0.00677 -0.00734 0.00552
O17 0.00253 -0.00345 -0.01414
O18 -0.00018 0.01475 0.01310
O19 0.00859 -0.15840 0.13903
O20 0.00715 0.00851 -0.01690
O21 -0.00514 0.00438 -0.00469
O22 0.13675 -0.23147 -0.12803
O23 -0.00205 0.00128 -0.00102
O24 0.00242 -0.00679 -0.00669
O25 -0.00473 -0.01383 -0.01367
O26 -0.00455 0.00957 -0.01139
O27 0.00006 0.00049 0.00480
O28 -0.00428 -0.00181 0.00891
S1 0.00719 -0.05756 0.00601
S2 -0.00287 0.00382 0.01591
S3 0.01161 0.00440 -0.02825
S4 -0.00737 -0.00532 0.02509
S5 0.00095 -0.01263 0.00824
S6 0.02945 1.39459 -0.04793
S7 -0.00029 -0.00563 -0.01956
Ti1 0.00266 0.01599 0.00966
Ti2 0.06164 -0.06122 -0.02545
Sn1 0.00565 -0.02563 0.05072
Sn2 -0.02399 -0.02263 0.05099
Sn3 -0.00162 0.00213 0.00154

S6 moved by -0.00152 -0.00378 0.01443
O1 -0.00017 -0.00162 -0.00808
O2 -0.00148 -0.00131 -0.00143
O3 -0.00019 -0.01067 0.00814
O4 -0.00438 -0.01266 0.00815
O5 0.00596 -0.01113 -0.00998
O6 -0.00254 -0.00354 -0.00657
O7 0.01235 0.02054 -0.01493
O8 -0.04979 -0.22999 0.11494
O9 -0.00284 0.00478 -0.00671
O10 0.00256 0.01147 -0.01241
O11 0.08939 -0.02641 0.13575
O12 0.00335 -0.00117 -0.00342
O13 -0.00307 0.00013 -0.00451
O14 0.00501 -0.00503 0.00722
O15 0.00406 0.01200 -0.01583
O16 -0.00387 -0.00305 -0.00722
O17 0.00377 -0.00376 -0.03017
O18 -0.00129 0.02463 0.03881
O19 -0.02635 -0.13452 0.45161
O20 0.00179 0.00388 -0.00764
O21 -0.00173 0.00368 -0.00227
O22 -0.10018 0.04824 0.19212
O23 -0.00181 0.00189 -0.01248
O24 0.00003 0.00093 -0.00545
O25 -0.00238 -0.00050 -0.01650
O26 -0.01914 0.01052 0.07199
O27 0.00523 -0.00821 0.00232
O28 -0.00175 -0.00376 0.00309
S1 0.00742 -0.00504 -0.05304
S2 -0.00685 -0.00265 0.03931
S3 0.00923 0.00646 0.01233
S4 -0.00405 -0.01031 0.01722
S5 -0.00758 -0.01770 0.01972
S6 0.08988 0.37383 -0.95355
S7 -0.00290 0.01117 -0.01077
Ti1 0.00234 -0.00366 0.03215
Ti2 -0.04053 0.06586 -0.06161
Sn1 0.05396 -0.08968 0.05775
Sn2 -0.00721 -0.02237 0.01725
Sn3 -0.00429 0.00873 0.01467

S6 moved by 0.00152 0.00378 -0.01443
O1 -0.00481 0.00387 0.00767
O2 -0.00181 0.00160 0.00393
O3 -0.00392 -0.01921 -0.01122
O4 0.00818 0.00971 -0.01469
O5 0.00179 0.00047 0.00208
O6 0.00358 0.00767 0.00997
O7 -0.00984 -0.01381 0.01229
O8 0.04909 0.24043 -0.11649
O9 0.00632 -0.00243 0.01050
O10 -0.00112 -0.00098 0.00683
O11 -0.08918 0.02724 -0.13698
O12 0.00363 -0.01165 0.00111
O13 0.00009 0.00163 0.00452
O14 -0.01794 0.01791 -0.01841
O15 -0.00509 -0.00964 0.01503
O16 0.00109 0.00274 0.00713
O17 -0.00246 0.00520 0.02885
O18 -0.00048 -0.02067 -0.01344
O19 0.02549 0.15552 -0.50781
O20 -0.00549 -0.00117 0.00657
O21 0.00071 -0.00389 0.00314
O22 0.09578 -0.04374 -0.18955
O23 0.00139 -0.00001 0.02013
O24 -0.00103 0.00039 0.00508
O25 0.00325 0.00231 0.01660
O26 0.02092 -0.01021 -0.07271
O27 0.00195 0.00351 -0.00306
O28 0.00042 0.00319 0.00163
S1 0.00241 0.00894 0.04677
S2 0.00992 -0.00052 -0.03672
S3 0.00052 -0.01146 -0.01688
S4 0.00185 0.00121 -0.01577
S5 0.00113 0.01979 -0.02018
S6 -0.08467 -0.40187 1.01221
S7 -0.00269 -0.00387 0.00511
Ti1 -0.00150 0.00045 -0.03260
Ti2 0.04048 -0.06676 0.05960
Sn1 -0.05423 0.08940 -0.05619
Sn2 0.00912 0.02026 -0.01462
Sn3 -0.00288 -0.00152 -0.00946

S7 moved by 0.01500 0.00002 0.00001
O1 -0.00274 -0.00178 0.00056
O2 -0.00199 0.00032 0.00291
O3 -0.00269 -0.01772 -0.00130
O4 0.00108 -0.00194 -0.00384
O5 0.00378 -0.00416 -0.00246
O6 0.00009 -0.00234 0.00319
O7 0.00208 0.00230 -0.00153
O8 0.00120 0.00786 0.00328
O9 0.00318 0.00046 0.00413
O10 0.00006 0.00397 -0.00076
O11 -0.00061 0.00160 0.00085
O12 0.01068 -0.00813 -0.00034
O13 -0.00171 0.00155 0.00094
O14 -0.00663 0.00586 -0.00618
O15 -0.00096 -0.00108 0.00066
O16 -0.00089 0.00071 0.00044
O17 0.00227 -0.00070 -0.00291
O18 -0.00204 0.00169 0.00985
O19 -0.00064 0.00071 0.00136
O20 -0.00341 0.00034 0.00212
O21 0.00311 0.00200 0.00126
O22 0.00026 -0.00012 0.00026
O23 0.00133 -0.00045 0.00308
O24 -0.00070 0.00093 0.00090
O25 0.00182 0.00292 0.00349
O26 0.00128 0.00177 -0.00109
O27 0.51894 -0.42100 -0.03635
O28 0.27360 0.01409 -0.39190
S1 0.00755 0.00589 0.00181
S2 0.00079 0.00765 0.00122
S3 0.00514 -0.00451 -0.00544
S4 0.00052 -0.00372 -0.00335
S5 -0.01419 0.00426 -0.00149
S6 0.00107 -0.00341 -0.00412
S7 -0.79640 0.40992 0.42335
Ti1 0.00060 -0.00242 -0.00337
Ti2 -0.00021 -0.00304 -0.00213
Sn1 0.00091 -0.00548 0.00514
Sn2 -0.00136 -0.00029 -0.00554
Sn3 -0.00418 0.00552 0.00329

S7 moved by -0.01500 -0.00002 -0.00001
O1 -0.00227 0.00410 -0.00097
O2 -0.00122 0.00008 -0.00078
O3 -0.00152 -0.01231 -0.00175
O4 0.00262 -0.00121 -0.00263
O5 0.00401 -0.00650 -0.00552
O6 0.00096 0.00658 0.00025
O7 0.00026 0.00435 -0.00092
O8 -0.00128 0.00552 -0.00077
O9 0.00028 0.00185 -0.00037
O10 0.00141 0.00656 -0.00489
O11 0.00030 -0.00134 -0.00013
O12 -0.00396 -0.00488 -0.00213
O13 -0.00127 0.00025 -0.00097
O14 -0.00603 0.00679 -0.00494
O15 -0.00009 0.00344 -0.00141
O16 -0.00178 -0.00090 -0.00047
O17 -0.00097 0.00238 0.00190
O18 0.00017 0.00219 0.01556
O19 0.00009 -0.00084 0.00412
O20 -0.00025 0.00237 -0.00324
O21 -0.00412 -0.00219 -0.00032
O22 0.00145 -0.00162 -0.00032
O23 -0.00169 0.00233 0.00474
O24 -0.00029 0.00034 -0.00129
O25 -0.00100 -0.00120 -0.00328
O26 0.00061 -0.00112 0.00078
O27 -0.54519 0.45477 0.04196
O28 -0.27009 -0.01387 0.37620
S1 0.00233 -0.00193 -0.00834
S2 0.00239 -0.01095 0.00128
S3 0.00438 -0.00066 0.00114
S4 -0.00279 -0.00533 0.00489
S5 0.00764 -0.00201 0.00086
S6 -0.00311 0.00113 -0.00316
S7 0.81965 -0.44184 -0.41494
Ti1 0.00019 -0.00081 0.00264
Ti2 0.00023 0.00234 -0.00042
Sn1 -0.00065 0.00414 -0.00282
Sn2 0.00351 -0.00156 0.00840
Sn3 -0.00294 0.00161 0.00205

S7 moved by -0.00124 0.01495 -0.00001
O1 -0.00306 0.00219 0.00190
O2 -0.00146 0.00007 0.00015
O3 -0.00092 -0.01588 0.00063
O4 0.00055 -0.00416 -0.00135
O5 0.00347 -0.00480 -0.00410
O6 0.00137 0.00414 0.00266
O7 -0.00157 -0.00458 0.00083
O8 0.00058 0.00689 -0.00108
O9 0.00086 0.00164 0.00092
O10 0.00106 0.00570 -0.00328
O11 -0.00212 -0.00286 -0.00183
O12 0.00603 -0.01597 -0.00618
O13 -0.00164 0.00086 -0.00094
O14 -0.00378 0.00337 -0.00371
O15 -0.00133 -0.00187 0.00241
O16 -0.00157 -0.00022 -0.00081
O17 -0.00135 -0.00397 0.00314
O18 -0.00085 -0.00026 0.01634
O19 -0.00061 -0.00444 0.00092
O20 -0.00096 0.00181 -0.00171
O21 0.00201 -0.00661 0.00049
O22 0.00354 -0.00426 -0.00207
O23 -0.00043 -0.00370 -0.00325
O24 -0.00020 -0.00029 -0.00055
O25 -0.00032 -0.00027 -0.00181
O26 0.00090 -0.00351 0.00053
O27 -0.47069 0.42352 -0.00621
O28 -0.03748 0.05799 -0.02641
S1 0.00385 0.00698 -0.01291
S2 0.00360 0.00082 -0.00837
S3 0.00476 -0.00326 0.00000
S4 -0.00221 -0.00414 0.00132
S5 -0.00780 0.02710 0.00976
S6 0.00023 0.00812 0.00697
S7 0.50900 -0.48796 0.03538
Ti1 0.00276 0.00190 0.00393
Ti2 -0.00125 0.00860 -0.00059
Sn1 0.00075 0.01870 -0.00303
Sn2 0.00112 -0.00378 0.00546
Sn3 -0.00485 -0.00357 -0.00357

S7 moved by 0.00124 -0.01495 0.00001
O1 -0.00198 0.00014 -0.00227
O2 -0.00176 0.00034 0.00203
O3 -0.00325 -0.01421 -0.00375
O4 0.00314 0.00101 -0.00515
O5 0.00432 -0.00585 -0.00386
O6 -0.00028 0.00014 0.00085
O7 0.00394 0.01130 -0.00332
O8 -0.00054 0.00706 0.00387
O9 0.00264 0.00065 0.00292
O10 0.00039 0.00479 -0.00231
O11 0.00197 0.00329 0.00252
O12 0.00087 0.00323 0.00400
O13 -0.00133 0.00094 0.00094
O14 -0.00887 0.00925 -0.00743
O15 0.00025 0.00418 -0.00307
O16 -0.00109 0.00003 0.00081
O17 0.00260 0.00563 -0.00406
O18 -0.00101 0.00408 0.00896
O19 0.00003 0.00443 0.00434
O20 -0.00276 0.00087 0.00068
O21 -0.00304 0.00646 0.00043
O22 -0.00193 0.00272 0.00202
O23 0.00005 0.00566 0.01122
O24 -0.00080 0.00160 0.00021
O25 0.00121 0.00207 0.00218
O26 0.00099 0.00417 -0.00100
O27 0.44108 -0.41092 0.00838
O28 0.03145 -0.06025 0.03655
S1 0.00603 -0.00290 0.00651
S2 -0.00035 -0.00410 0.01064
S3 0.00476 -0.00191 -0.00439
S4 -0.00001 -0.00492 0.00006
S5 0.00136 -0.02538 -0.01066
S6 -0.00239 -0.01114 -0.01397
S7 -0.47336 0.47963 -0.04989
Ti1 -0.00201 -0.00518 -0.00488
Ti2 0.00129 -0.00942 -0.00183
Sn1 -0.00043 -0.02006 0.00559
Sn2 0.00106 0.00196 -0.00285
Sn3 -0.00228 0.01062 0.00897

S7 moved by -0.00152 -0.00378 0.01443
O1 -0.00337 0.00532 -0.00109
O2 0.00018 0.00050 -0.00700
O3 -0.00115 -0.00862 -0.00359
O4 0.00355 0.00275 -0.00430
O5 0.00637 -0.00974 -0.00956
O6 0.00199 0.00787 -0.00005
O7 -0.00039 -0.00076 0.00182
O8 -0.00094 0.00002 0.00124
O9 -0.00115 0.00324 -0.00521
O10 0.00257 0.01301 -0.01297
O11 -0.00182 -0.00321 0.00050
O12 0.00521 -0.01230 0.00200
O13 -0.00125 -0.00061 -0.00283
O14 -0.00859 0.01051 -0.00660
O15 0.00058 0.00675 -0.00444
O16 -0.00184 -0.00152 -0.00204
O17 -0.00053 0.00516 0.00302
O18 -0.00067 0.00677 0.01785
O19 0.00020 -0.00302 0.00889
O20 0.00212 0.00373 -0.00691
O21 0.00178 -0.00390 0.00344
O22 0.00210 -0.00386 -0.00031
O23 -0.00090 -0.00059 0.00155
O24 0.00002 0.00044 -0.00324
O25 -0.00359 -0.00394 -0.00968
O26 0.00034 0.00101 0.00383
O27 -0.02228 -0.02836 0.08808
O28 -0.33698 -0.11118 0.65102
S1 0.00418 -0.01398 -0.00270
S2 0.00209 -0.01632 0.00506
S3 0.00268 0.00191 0.00905
S4 -0.00596 -0.00939 0.01391
S5 -0.00433 0.01299 0.00124
S6 0.00137 0.01304 -0.00964
S7 0.35276 0.14800 -0.76130
Ti1 0.00121 0.00013 0.00987
Ti2 0.00017 -0.00270 0.00208
Sn1 -0.00054 -0.00367 -0.01589
Sn2 0.00315 -0.00007 0.01815
Sn3 0.00165 -0.00540 0.02674

S7 moved by 0.00152 0.00378 -0.01443
O1 -0.00162 -0.00319 0.00065
O2 -0.00343 -0.00009 0.00931
O3 -0.00302 -0.02138 0.00058
O4 0.00013 -0.00589 -0.00212
O5 0.00138 -0.00079 0.00171
O6 -0.00098 -0.00390 0.00352
O7 0.00272 0.00730 -0.00430
O8 0.00086 0.01339 0.00142
O9 0.00464 -0.00097 0.00906
O10 -0.00114 -0.00262 0.00748
O11 0.00155 0.00348 0.00024
O12 0.00165 -0.00094 -0.00463
O13 -0.00174 0.00244 0.00284
O14 -0.00403 0.00211 -0.00447
O15 -0.00165 -0.00455 0.00373
O16 -0.00082 0.00136 0.00203
O17 0.00190 -0.00365 -0.00424
O18 -0.00118 -0.00291 0.00764
O19 -0.00078 0.00294 -0.00338
O20 -0.00582 -0.00106 0.00586
O21 -0.00273 0.00359 -0.00259
O22 -0.00042 0.00216 0.00030
O23 0.00054 0.00238 0.00603
O24 -0.00100 0.00079 0.00287
O25 0.00441 0.00566 0.00993
O26 0.00154 -0.00035 -0.00409
O27 0.03511 0.02013 -0.09046
O28 0.37703 0.11437 -0.70150
S1 0.00568 0.01792 -0.00404
S2 0.00111 0.01360 -0.00244
S3 0.00691 -0.00724 -0.01359
S4 0.00373 0.00049 -0.01256
S5 -0.00241 -0.01045 -0.00158
S6 -0.00344 -0.01545 0.00218
S7 -0.40506 -0.14072 0.81268
Ti1 -0.00037 -0.00331 -0.01059
Ti2 -0.00014 0.00198 -0.00481
Sn1 0.00084 0.00250 0.01838
Sn2 -0.00099 -0.00174 -0.01541
Sn3 -0.00899 0.01266 -0.02167

Ti1 moved by 0.01500 0.00002 0.00001
O1 0.00915 -0.01195 0.00409
O2 -0.02160 -0.00052 -0.00714
O3 -0.00392 -0.01711 -0.00240
O4 0.00188 -0.00169 -0.00304
O5 -0.01773 -0.01076 -0.01414
O6 -0.00869 -0.01168 0.00101
O7 0.00915 0.01277 -0.01272
O8 0.00073 0.00789 -0.00018
O9 0.01510 0.00257 0.02270
O10 0.00172 0.02571 -0.00405
O11 0.00015 0.00095 0.00106
O12 0.00460 -0.01426 -0.01266
O13 -0.01306 -0.00436 -0.02427
O14 -0.00734 0.00694 -0.00593
O15 0.02184 -0.00477 0.00141
O16 -0.00942 -0.00346 -0.02469
O17 -0.00432 -0.00173 0.01475
O18 -0.00110 0.00078 0.00930
O19 -0.00005 0.00124 0.00130
O20 -0.01919 0.00731 0.01297
O21 -0.01250 0.00335 -0.00959
O22 0.00122 0.00149 -0.00110
O23 0.00517 0.00228 -0.00843
O24 0.03269 -0.00625 0.01963
O25 0.10947 0.03425 0.14616
O26 0.00092 0.00149 -0.00239
O27 0.00403 -0.00342 -0.00069
O28 -0.00060 -0.00103 0.00226
S1 0.00523 0.00403 -0.00120
S2 0.00565 0.04908 -0.02706
S3 0.16823 0.01126 0.05785
S4 0.00955 -0.07528 -0.05233
S5 0.00244 0.00196 0.05137
S6 -0.00344 -0.00374 -0.00246
S7 -0.00265 0.00611 -0.00141
Ti1 -0.29014 -0.03043 -0.16257
Ti2 0.00183 -0.00432 0.00056
Sn1 -0.00249 -0.01150 0.00155
Sn2 0.01079 0.03022 0.02205
Sn3 -0.00331 0.00657 0.01043

Ti1 moved by -0.01500 -0.00002 -0.00001
O1 -0.01411 0.01420 -0.00451
O2 0.01834 0.00092 0.00949
O3 -0.00026 -0.01300 -0.00069
O4 0.00179 -0.00153 -0.00341
O5 0.02530 0.00007 0.00618
O6 0.00964 0.01566 0.00246
O7 -0.00671 -0.00600 0.01009
O8 -0.00079 0.00558 0.00259
O9 -0.01148 -0.00037 -0.01872
O10 -0.00032 -0.01530 -0.00141
O11 -0.00044 -0.00064 -0.00034
O12 0.00238 0.00138 0.01032
O13 0.00750 0.00901 0.02459
O14 -0.00527 0.00564 -0.00516
O15 -0.02380 0.00552 -0.00068
O16 0.00936 0.00537 0.02316
O17 0.00559 0.00334 -0.01557
O18 -0.00076 0.00301 0.01603
O19 -0.00052 -0.00132 0.00409
O20 0.01546 -0.00471 -0.01400
O21 0.01140 -0.00351 0.01037
O22 0.00047 -0.00314 0.00103
O23 -0.00540 -0.00036 0.01606
O24 -0.03208 0.00539 -0.02010
O25 -0.10959 -0.03452 -0.15294
O26 0.00096 -0.00083 0.00202
O27 0.00327 -0.00139 -0.00002
O28 -0.00075 0.00042 0.00250
S1 0.00461 0.00015 -0.00536
S2 -0.00269 -0.05204 0.02942
S3 -0.15780 -0.01480 -0.06270
S4 -0.01166 0.06585 0.05326
S5 -0.00900 0.00019 -0.05137
S6 0.00133 0.00124 -0.00470
S7 -0.00304 0.00127 -0.00438
Ti1 0.29036 0.02649 0.16878
Ti2 -0.00177 0.00362 -0.00321
Sn1 0.00276 0.01011 0.00098
Sn2 -0.00842 -0.03175 -0.01893
Sn3 -0.00387 0.00080 -0.00524

Ti1 moved by -0.00124 0.01495 -0.00001
O1 0.00554 -0.01474 0.00830
O2 -0.00717 -0.01900 0.04887
O3 -0.00355 -0.02244 -0.00413
O4 -0.00071 -0.00791 -0.00215
O5 0.02085 -0.04341 -0.01180
O6 -0.00802 -0.01542 0.00696
O7 0.00998 0.01452 -0.01074
O8 0.00348 0.01595 -0.00126
O9 -0.00889 -0.00989 -0.02046
O10 -0.00143 -0.03211 0.00757
O11 0.00244 0.00737 0.00423
O12 0.00307 -0.01126 -0.00838
O13 -0.01972 0.03846 0.02792
O14 -0.00206 0.00022 -0.00279
O15 0.00988 0.00867 0.00582
O16 0.02642 0.02578 -0.00832
O17 -0.00568 0.00217 0.02292
O18 -0.00141 -0.00111 0.01019
O19 -0.00036 0.00288 0.00503
O20 0.01334 -0.01489 -0.01783
O21 -0.00818 0.00451 -0.00845
O22 -0.00319 0.00591 0.00456
O23 0.00407 0.01165 -0.00850
O24 -0.03020 0.02834 -0.01914
O25 0.04150 0.05990 0.07689
O26 -0.00131 0.00177 0.00901
O27 0.00461 -0.00389 -0.00113
O28 -0.00030 -0.00188 0.00164
S1 0.00447 0.01741 -0.00150
S2 0.01228 0.05315 -0.05259
S3 -0.02839 0.09801 -0.06449
S4 -0.01660 0.12012 0.06231
S5 -0.00130 -0.00568 0.04283
S6 -0.00124 -0.01862 -0.01047
S7 -0.00367 0.00695 -0.00042
Ti1 -0.00429 -0.32357 -0.07753
Ti2 0.00103 0.00085 -0.03440
Sn1 0.00045 -0.01556 -0.00680
Sn2 0.00517 -0.00808 0.02803
Sn3 -0.01089 0.04490 0.00017

Ti1 moved by 0.00124 -0.01495 0.00001
O1 -0.01044 0.01689 -0.00873
O2 0.00407 0.01945 -0.04653
O3 -0.00062 -0.00761 0.00108
O4 0.00440 0.00473 -0.00428
O5 -0.01311 0.03308 0.00399
O6 0.00899 0.01946 -0.00357
O7 -0.00763 -0.00784 0.00825
O8 -0.00358 -0.00254 0.00370
O9 0.01256 0.01206 0.02443
O10 0.00278 0.04259 -0.01303
O11 -0.00273 -0.00709 -0.00353
O12 0.00392 -0.00151 0.00611
O13 0.01274 -0.03235 -0.02683
O14 -0.01058 0.01240 -0.00829
O15 -0.01204 -0.00745 -0.00539
O16 -0.02705 -0.02498 0.00738
O17 0.00698 -0.00062 -0.02388
O18 -0.00044 0.00493 0.01519
O19 -0.00021 -0.00299 0.00036
O20 -0.01704 0.01746 0.01676
O21 0.00715 -0.00466 0.00931
O22 0.00489 -0.00758 -0.00465
O23 -0.00467 -0.01001 0.01560
O24 0.03397 -0.03329 0.01844
O25 -0.04004 -0.05652 -0.07518
O26 0.00320 -0.00112 -0.00942
O27 0.00268 -0.00092 0.00042
O28 -0.00104 0.00128 0.00309
S1 0.00538 -0.01332 -0.00510
S2 -0.00930 -0.05611 0.05541
S3 0.03700 -0.10299 0.05957
S4 0.01514 -0.13028 -0.06181
S5 -0.00527 0.00757 -0.04337
S6 -0.00083 0.01623 0.00336
S7 -0.00203 0.00041 -0.00537
Ti1 0.00310 0.32155 0.07525
Ti2 -0.00097 -0.00160 0.03180
Sn1 -0.00018 0.01428 0.00933
Sn2 -0.00293 0.00669 -0.02498
Sn3 0.00374 -0.03769 0.00508

Ti1 moved by -0.00152 -0.00378 0.01443
O1 -0.01595 0.02363 -0.00752
O2 0.00466 0.01094 -0.00220
O3 -0.00533 -0.01978 -0.00731
O4 0.00398 -0.00092 -0.00813
O5 0.00479 0.01991 0.01544
O6 0.01706 0.03224 0.00373
O7 0.00738 0.00891 -0.01958
O8 0.00133 0.00972 -0.00708
O9 0.01567 -0.00707 0.01946
O10 -0.00326 -0.00138 0.01339
O11 -0.00148 0.00328 -0.00730
O12 0.00596 -0.02007 -0.01703
O13 0.01583 0.00489 0.03384
O14 -0.00913 0.00872 -0.01087
O15 -0.02050 0.00416 0.02276
O16 -0.00239 -0.00219 0.04281
O17 0.00547 0.00633 -0.02258
O18 -0.00160 -0.00345 -0.00461
O19 -0.00183 0.00676 -0.01764
O20 -0.01329 -0.00090 0.01176
O21 -0.01256 0.00159 -0.01803
O22 0.00114 0.00203 -0.00992
O23 0.00667 -0.00253 -0.00246
O24 0.00658 -0.00726 0.03040
O25 0.13046 0.04692 0.26004
O26 0.00431 0.00153 -0.02332
O27 0.00585 -0.00353 -0.00371
O28 0.00136 0.00085 -0.00255
S1 0.00501 0.00637 0.01763
S2 -0.00943 -0.09148 0.05616
S3 -0.04267 -0.06644 -0.03936
S4 0.00340 -0.00087 -0.03863
S5 0.00383 0.01564 0.07548
S6 -0.00335 -0.00635 0.02754
S7 -0.00557 0.00656 0.00728
Ti1 -0.11710 -0.00034 -0.46734
Ti2 0.00296 -0.01202 0.02969
Sn1 -0.00233 -0.00415 0.04858
Sn2 0.01559 0.04160 0.03781
Sn3 -0.00157 -0.01184 -0.01661

Ti1 moved by 0.00152 0.00378 -0.01443
O1 0.01081 -0.02110 0.00705
O2 -0.00756 -0.01030 0.00392
O3 0.00118 -0.01026 0.00422
O4 -0.00028 -0.00228 0.00165
O5 0.00286 -0.03024 -0.02321
O6 -0.01585 -0.02784 -0.00027
O7 -0.00503 -0.00228 0.01698
O8 -0.00141 0.00372 0.00952
O9 -0.01219 0.00926 -0.01577
O10 0.00467 0.01159 -0.01879
O11 0.00115 -0.00301 0.00798
O12 0.00101 0.00719 0.01473
O13 -0.01831 -0.00375 -0.03390
O14 -0.00350 0.00388 -0.00026
O15 0.01690 -0.00439 -0.02054
O16 0.00255 0.00430 -0.04409
O17 -0.00413 -0.00464 0.02147
O18 -0.00025 0.00724 0.02987
O19 0.00125 -0.00686 0.02298
O20 0.00965 0.00343 -0.01290
O21 0.01155 -0.00182 0.01886
O22 0.00058 -0.00377 0.00988
O23 -0.00616 0.00496 0.01141
O24 -0.00808 0.00917 -0.03070
O25 -0.14079 -0.05170 -0.27400
O26 -0.00241 -0.00091 0.02279
O27 0.00143 -0.00125 0.00301
O28 -0.00269 -0.00144 0.00730
S1 0.00482 -0.00225 -0.02408
S2 0.01214 0.08687 -0.05286
S3 0.05237 0.06057 0.03502
S4 -0.00569 -0.00754 0.04021
S5 -0.01013 -0.01319 -0.07545
S6 0.00135 0.00393 -0.03470
S7 -0.00012 0.00077 -0.01306
Ti1 0.12786 0.00429 0.47675
Ti2 -0.00299 0.01144 -0.03193
Sn1 0.00255 0.00292 -0.04577
Sn2 -0.01355 -0.04359 -0.03486
Sn3 -0.00560 0.01889 0.02152

Ti2 moved by 0.01500 0.00002 0.00001
O1 -0.00281 0.00156 0.00019
O2 0.00139 -0.00196 0.00549
O3 -0.02543 0.00246 -0.00722
O4 -0.02689 0.01818 0.00973
O5 0.00315 -0.00594 -0.00294
O6 0.00082 0.00269 0.00218
O7 0.00131 0.00246 -0.00104
O8 -0.02138 0.02301 0.00679
O9 0.00107 0.00087 0.00147
O10 0.00044 0.00543 -0.00270
O11 -0.03059 0.01803 -0.01147
O12 0.00384 -0.00677 -0.00155
O13 -0.00019 -0.00155 0.00209
O14 0.01558 -0.00896 -0.03424
O15 -0.00060 0.00117 -0.00025
O16 -0.00355 -0.00108 0.00013
O17 0.00033 0.00086 0.00068
O18 -0.02231 0.00359 -0.00424
O19 -0.01809 0.00238 0.01663
O20 -0.00258 0.00296 -0.00009
O21 -0.00092 -0.00066 0.00040
O22 0.01626 -0.00964 0.03013
O23 -0.00038 0.00058 0.00349
O24 -0.00125 0.00144 0.00003
O25 0.00069 0.00246 -0.00315
O26 0.03262 -0.00874 -0.01673
O27 0.00352 -0.00178 -0.00037
O28 -0.00076 -0.00013 0.00245
S1 0.19429 -0.04414 0.02552
S2 0.00209 -0.00224 -0.00040
S3 0.00818 0.00305 -0.01216
S4 0.00195 -0.00628 0.00031
S5 -0.00368 0.00215 0.00007
S6 0.17812 -0.04889 -0.03963
S7 -0.00306 0.00239 -0.00313
Ti1 0.00221 -0.00047 0.00326
Ti2 -0.30038 0.04623 0.03721
Sn1 0.00583 0.00957 -0.01050
Sn2 -0.00554 -0.00690 0.00169
Sn3 -0.00333 0.00266 0.00185

Ti2 moved by -0.01500 -0.00002 -0.00001
O1 -0.00218 0.00069 -0.00063
O2 -0.00428 0.00251 -0.00445
O3 0.02141 -0.03246 0.00416
O4 0.03159 -0.01931 -0.01594
O5 0.00459 -0.00466 -0.00489
O6 0.00020 0.00145 0.00125
O7 0.00099 0.00424 -0.00150
O8 0.02118 -0.00963 -0.00433
O9 0.00240 0.00142 0.00230
O10 0.00102 0.00505 -0.00291
O11 0.02973 -0.01924 0.01236
O12 0.00312 -0.00602 -0.00073
O13 -0.00278 0.00337 -0.00211
O14 -0.03499 0.02676 0.02386
O15 -0.00044 0.00116 -0.00052
O16 0.00072 0.00077 -0.00013
O17 0.00104 0.00071 -0.00185
O18 0.02079 0.00042 0.03008
O19 0.01767 -0.00274 -0.01070
O20 -0.00109 -0.00027 -0.00102
O21 -0.00017 0.00052 0.00037
O22 -0.00875 0.00353 -0.02945
O23 -0.00004 0.00131 0.00424
O24 0.00027 -0.00020 -0.00043
O25 0.00015 -0.00072 0.00333
O26 -0.03115 0.00954 0.01821
O27 0.00375 -0.00302 -0.00031
O28 -0.00060 -0.00048 0.00234
S1 -0.18545 0.05016 -0.03314
S2 0.00105 -0.00088 0.00302
S3 0.00136 -0.00814 0.00740
S4 -0.00421 -0.00270 0.00122
S5 -0.00273 -0.00013 -0.00052
S6 -0.17951 0.04479 0.03135
S7 -0.00261 0.00495 -0.00273
Ti1 -0.00138 -0.00273 -0.00391
Ti2 0.30178 -0.04877 -0.04107
Sn1 -0.00627 -0.01081 0.01327
Sn2 0.00767 0.00501 0.00115
Sn3 -0.00383 0.00457 0.00336

Ti2 moved by -0.00124 0.01495 -0.00001
O1 -0.00172 0.00012 -0.00137
O2 0.00004 0.01441 -0.00858
O3 -0.01339 -0.04793 0.01025
O4 0.02479 0.05966 0.01597
O5 0.00263 -0.00077 -0.00228
O6 -0.00041 0.00008 0.00044
O7 0.00083 0.00769 0.00097
O8 -0.01391 -0.02895 -0.00765
O9 0.00486 -0.00581 0.00167
O10 -0.00083 0.00281 -0.00451
O11 0.02126 0.04980 -0.01635
O12 0.00227 -0.00562 0.00226
O13 -0.00217 0.00377 -0.00054
O14 -0.08639 0.06755 0.01290
O15 -0.00036 0.00075 -0.00019
O16 0.00290 0.00464 0.00373
O17 0.00090 0.00116 -0.00545
O18 0.00175 0.01663 0.06608
O19 -0.01034 0.01497 -0.04560
O20 -0.00424 -0.00418 0.00274
O21 0.00231 0.00157 0.00292
O22 -0.05769 0.04768 -0.01776
O23 0.00135 0.00247 0.00918
O24 0.00099 -0.00526 -0.00284
O25 0.00156 -0.00375 0.00526
O26 -0.00558 0.04726 0.02010
O27 0.00584 -0.00787 -0.00033
O28 0.00076 -0.00172 0.00280
S1 0.03603 0.07650 -0.10400
S2 -0.00026 0.00072 0.00580
S3 0.00072 -0.01588 -0.00641
S4 0.00241 0.00466 0.00939
S5 -0.00471 -0.00326 -0.00846
S6 0.02153 0.06648 0.08834
S7 -0.00549 0.01255 -0.00332
Ti1 -0.00366 -0.00072 -0.01296
Ti2 0.07270 -0.36378 -0.01071
Sn1 -0.00090 -0.04886 0.00297
Sn2 0.00677 0.03538 -0.00911
Sn3 -0.00314 0.00509 0.00467

Ti2 moved by 0.00124 -0.01495 0.00001
O1 -0.00328 0.00213 0.00094
O2 -0.00307 -0.01374 0.00987
O3 0.00927 0.01817 -0.01328
O4 -0.01750 -0.05741 -0.02211
O5 0.00506 -0.00981 -0.00549
O6 0.00143 0.00406 0.00300
O7 0.00151 -0.00099 -0.00351
O8 0.01377 0.04217 0.01016
O9 -0.00143 0.00809 0.00204
O10 0.00229 0.00769 -0.00112
O11 -0.02469 -0.05441 0.01714
O12 0.00469 -0.00715 -0.00452
O13 -0.00075 -0.00201 0.00056
O14 0.06850 -0.05255 -0.02353
O15 -0.00069 0.00156 -0.00057
O16 -0.00575 -0.00500 -0.00369
O17 0.00045 0.00041 0.00432
O18 -0.00350 -0.01258 -0.04035
O19 0.01008 -0.01536 0.05150
O20 0.00059 0.00687 -0.00388
O21 -0.00340 -0.00171 -0.00215
O22 0.06403 -0.05173 0.01825
O23 -0.00177 -0.00058 -0.00144
O24 -0.00197 0.00648 0.00242
O25 -0.00078 0.00544 -0.00516
O26 0.00718 -0.04611 -0.01795
O27 0.00142 0.00310 -0.00034
O28 -0.00213 0.00111 0.00201
S1 -0.02556 -0.07207 0.09662
S2 0.00343 -0.00383 -0.00322
S3 0.00891 0.01092 0.00142
S4 -0.00467 -0.01366 -0.00777
S5 -0.00169 0.00526 0.00796
S6 -0.02421 -0.06921 -0.09646
S7 -0.00014 -0.00523 -0.00254
Ti1 0.00453 -0.00236 0.01233
Ti2 -0.07223 0.36155 0.00615
Sn1 0.00072 0.04773 -0.00010
Sn2 -0.00463 -0.03732 0.01195
Sn3 -0.00401 0.00210 0.00052

Ti2 moved by -0.00152 -0.00378 0.01443
O1 0.00229 -0.00375 -0.00675
O2 0.01679 0.00709 0.00657
O3 0.00526 -0.00579 0.00501
O4 0.00318 -0.01062 0.01891
O5 0.02164 -0.01995 -0.03697
O6 -0.00256 -0.00409 -0.00644
O7 0.00126 0.01111 -0.01621
O8 0.00343 0.00919 0.01130
O9 0.00269 0.00292 0.00697
O10 0.00028 0.00459 -0.00476
O11 -0.00280 -0.01845 0.03189
O12 0.00127 -0.00101 -0.00855
O13 -0.01529 0.02157 -0.02789
O14 0.01087 -0.00751 0.01811
O15 0.00392 0.01142 -0.01564
O16 0.02770 0.02579 -0.01832
O17 0.01054 -0.00900 -0.02742
O18 0.01362 0.02129 0.03662
O19 0.01336 -0.02696 0.04787
O20 -0.00266 0.00071 0.00264
O21 -0.01515 0.00957 -0.02135
O22 0.02411 -0.02094 0.03382
O23 -0.00624 0.00050 -0.02466
O24 -0.00250 0.00859 0.00116
O25 0.00145 0.01203 0.00566
O26 -0.00095 0.00156 0.26117
O27 0.00328 -0.00353 -0.00202
O28 -0.00069 0.00034 -0.00200
S1 -0.03380 -0.02896 -0.03333
S2 -0.00906 -0.00113 0.03614
S3 -0.04702 -0.03818 0.12795
S4 -0.00232 -0.00714 -0.00928
S5 0.01191 -0.01383 0.04447
S6 -0.02367 0.01150 -0.07628
S7 -0.00297 0.00212 0.00074
Ti1 0.00306 -0.03395 0.02511
Ti2 0.05537 0.08154 -0.47605
Sn1 -0.06043 0.00790 0.08458
Sn2 -0.00121 -0.01163 -0.01320
Sn3 -0.00797 0.01512 0.02043

Ti2 moved by 0.00152 0.00378 -0.01443
O1 -0.00727 0.00598 0.00630
O2 -0.02030 -0.00693 0.00250
O3 -0.00936 -0.02393 -0.00819
O4 0.00042 0.00753 -0.02536
O5 -0.01383 0.00933 0.02885
O6 0.00357 0.00820 0.00985
O7 0.00117 -0.00440 0.01364
O8 -0.00354 0.00399 -0.00886
O9 0.00084 -0.00062 -0.00303
O10 0.00115 0.00580 -0.00073
O11 0.00315 0.01913 -0.03139
O12 0.00570 -0.01182 0.00623
O13 0.01225 -0.01965 0.02773
O14 -0.02223 0.01916 -0.02916
O15 -0.00496 -0.00904 0.01485
O16 -0.03002 -0.02567 0.01810
O17 -0.00922 0.01051 0.02616
O18 -0.01545 -0.01750 -0.01168
O19 -0.01375 0.02683 -0.04261
O20 -0.00109 0.00197 -0.00361
O21 0.01406 -0.00968 0.02213
O22 -0.02321 0.01979 -0.03426
O23 0.00584 0.00140 0.03228
O24 0.00148 -0.00721 -0.00146
O25 -0.00060 -0.01011 -0.00527
O26 0.00435 -0.00341 -0.29043
O27 0.00403 -0.00127 0.00130
O28 -0.00065 -0.00094 0.00671
S1 0.04372 0.03265 0.02759
S2 0.01221 -0.00203 -0.03351
S3 0.05590 0.03257 -0.13010
S4 0.00012 -0.00189 0.01043
S5 -0.01846 0.01594 -0.04489
S6 0.02123 -0.01348 0.06936
S7 -0.00272 0.00524 -0.00649
Ti1 -0.00225 0.03032 -0.02575
Ti2 -0.05779 -0.07938 0.49497
Sn1 0.06139 -0.00923 -0.08276
Sn2 0.00331 0.00967 0.01571
Sn3 0.00077 -0.00780 -0.01517

Sn1 moved by 0.01500 0.00002 0.00001
O1 0.00529 0.00069 -0.00098
O2 -0.00407 -0.00153 0.01208
O3 -0.00460 -0.01887 -0.01010
O4 0.01600 0.00774 -0.01097
O5 0.00263 -0.00496 -0.00216
O6 -0.00012 -0.00076 -0.00249
O7 0.08349 -0.00830 -0.05103
O8 0.00114 0.01393 -0.01025
O9 0.00137 0.00158 0.00080
O10 0.00085 0.00552 -0.00306
O11 -0.01405 -0.00738 -0.00694
O12 -0.01165 -0.01951 0.00244
O13 -0.00054 -0.00076 0.00160
O14 -0.01996 0.01520 -0.01220
O15 0.00334 0.00501 -0.00463
O16 -0.00332 -0.00198 0.00179
O17 0.02035 0.02702 0.01469
O18 0.02162 0.03749 0.02363
O19 0.02825 -0.03425 0.01005
O20 -0.00152 0.00179 -0.00163
O21 -0.00553 -0.04137 0.03127
O22 0.01579 -0.01177 -0.00916
O23 -0.01427 -0.00728 0.01535
O24 -0.00036 0.00040 -0.00060
O25 0.00007 0.00000 -0.00104
O26 0.10313 0.00727 -0.05819
O27 0.00301 -0.00328 -0.00023
O28 -0.00098 -0.00064 0.00309
S1 0.00443 0.00445 0.04392
S2 -0.01648 -0.00666 0.01212
S3 0.00931 0.00093 -0.00853
S4 -0.00098 -0.00488 0.00284
S5 0.12179 0.04755 -0.01534
S6 0.00367 -0.00651 0.05157
S7 -0.00205 0.00436 -0.00339
Ti1 -0.00227 -0.00157 -0.00318
Ti2 0.00612 -0.00073 -0.06372
Sn1 -0.34756 -0.00240 0.04721
Sn2 0.00067 -0.00130 0.00430
Sn3 -0.00202 0.00576 0.00105

Sn1 moved by -0.01500 -0.00002 -0.00001
O1 -0.01016 0.00156 0.00059
O2 0.00082 0.00193 -0.00985
O3 0.00046 -0.01111 0.00713
O4 -0.01237 -0.01096 0.00449
O5 0.00514 -0.00565 -0.00575
O6 0.00115 0.00482 0.00585
O7 -0.07198 0.01652 0.04291
O8 -0.00127 -0.00055 0.01276
O9 0.00212 0.00071 0.00304
O10 0.00060 0.00491 -0.00247
O11 0.01384 0.00768 0.00769
O12 0.01838 0.00648 -0.00462
O13 -0.00245 0.00258 -0.00160
O14 0.00742 -0.00267 0.00113
O15 -0.00432 -0.00266 0.00383
O16 0.00067 0.00181 -0.00179
O17 -0.01833 -0.02516 -0.01560
O18 -0.02380 -0.03288 0.00246
O19 -0.02851 0.03260 -0.00330
O20 -0.00219 0.00089 0.00058
O21 0.00362 0.04329 -0.03227
O22 -0.01412 0.01007 0.00905
O23 0.01365 0.00913 -0.00750
O24 -0.00064 0.00088 0.00025
O25 0.00080 0.00177 0.00135
O26 -0.10704 -0.00693 0.06516
O27 0.00426 -0.00151 -0.00047
O28 -0.00038 0.00003 0.00169
S1 0.00541 -0.00030 -0.05077
S2 0.01925 0.00371 -0.00922
S3 0.00024 -0.00617 0.00409
S4 -0.00124 -0.00411 -0.00145
S5 -0.12692 -0.04457 0.01365
S6 -0.00568 0.00407 -0.05894
S7 -0.00360 0.00301 -0.00244
Ti1 0.00301 -0.00172 0.00234
Ti2 -0.00610 0.00011 0.06163
Sn1 0.34390 -0.00251 -0.04619
Sn2 0.00145 -0.00057 -0.00154
Sn3 -0.00512 0.00152 0.00409

Sn1 moved by -0.00124 0.01495 -0.00001
O1 0.01076 -0.00758 -0.01259
O2 -0.00178 0.00237 0.00041
O3 -0.00634 -0.02990 -0.01599
O4 0.01530 0.00667 -0.02124
O5 0.00514 -0.00782 -0.00485
O6 -0.00488 -0.01246 -0.01254
O7 0.01933 0.02821 -0.00579
O8 -0.00337 -0.00759 0.01573
O9 0.00146 0.00031 0.00016
O10 0.00099 0.00492 -0.00479
O11 0.01768 0.00749 0.01956
O12 0.00962 -0.01563 0.00586
O13 -0.00123 0.00141 0.00208
O14 -0.02626 0.02167 -0.02482
O15 0.00880 0.02186 -0.02327
O16 0.00060 0.00101 0.00191
O17 0.03516 0.08422 0.04179
O18 0.03602 0.07416 0.03167
O19 -0.03999 0.05391 -0.00318
O20 -0.00217 0.00081 -0.00137
O21 -0.02543 0.07669 -0.05608
O22 -0.01630 0.01257 0.01821
O23 0.01688 0.00730 0.03317
O24 -0.00080 0.00226 -0.00190
O25 0.00196 0.00179 0.00210
O26 -0.00456 0.02086 0.00264
O27 0.00799 -0.01205 0.00108
O28 0.00111 -0.00623 0.00225
S1 0.01134 0.02597 0.08783
S2 -0.02678 0.00832 0.08293
S3 0.00257 0.00034 -0.00416
S4 0.00009 -0.00515 0.00745
S5 -0.06005 -0.00175 -0.04669
S6 -0.00495 0.02383 -0.09463
S7 -0.00774 0.02255 -0.00159
Ti1 -0.01011 -0.01741 -0.00912
Ti2 0.00975 -0.04776 0.00110
Sn1 0.02869 -0.37018 -0.01726
Sn2 0.00457 0.00625 0.00034
Sn3 -0.00310 0.02375 0.00360

Sn1 moved by 0.00124 -0.01495 0.00001
O1 -0.01573 0.00982 0.01228
O2 -0.00148 -0.00198 0.00195
O3 0.00219 0.00000 0.01298
O4 -0.01154 -0.00978 0.01472
O5 0.00261 -0.00275 -0.00302
O6 0.00592 0.01649 0.01589
O7 -0.01773 -0.02164 0.00375
O8 0.00321 0.02091 -0.01329
O9 0.00203 0.00197 0.00368
O10 0.00045 0.00550 -0.00072
O11 -0.01803 -0.00727 -0.01887
O12 -0.00282 0.00316 -0.00798
O13 -0.00175 0.00041 -0.00205
O14 0.01352 -0.00902 0.01365
O15 -0.00989 -0.01966 0.02265
O16 -0.00327 -0.00120 -0.00192
O17 -0.03551 -0.08685 -0.04817
O18 -0.03514 -0.06625 -0.00220
O19 0.04241 -0.05763 0.01224
O20 -0.00153 0.00188 0.00030
O21 0.02092 -0.07363 0.05274
O22 0.01814 -0.01440 -0.01836
O23 -0.01727 -0.00532 -0.02554
O24 -0.00019 -0.00102 0.00153
O25 -0.00113 -0.00006 -0.00184
O26 0.00759 -0.02028 -0.00390
O27 -0.00071 0.00734 -0.00177
O28 -0.00243 0.00564 0.00254
S1 -0.00128 -0.02167 -0.09402
S2 0.02969 -0.01148 -0.08082
S3 0.00702 -0.00559 -0.00036
S4 -0.00231 -0.00380 -0.00605
S5 0.05338 0.00305 0.04596
S6 0.00316 -0.02636 0.08791
S7 0.00204 -0.01531 -0.00425
Ti1 0.01094 0.01422 0.00838
Ti2 -0.00970 0.04709 -0.00412
Sn1 -0.02935 0.37013 0.02216
Sn2 -0.00244 -0.00812 0.00247
Sn3 -0.00403 -0.01652 0.00147

Sn1 moved by -0.00152 -0.00378 0.01443
O1 0.00714 -0.00955 -0.00684
O2 0.00664 0.00571 -0.03948
O3 -0.00520 -0.02742 -0.00267
O4 -0.00472 -0.01346 -0.00564
O5 0.00883 -0.00955 -0.01649
O6 -0.00532 -0.00831 -0.00831
O7 -0.07476 -0.00315 0.04361
O8 0.00622 0.02919 -0.00822
O9 -0.00342 0.00166 -0.01124
O10 0.00252 0.01004 -0.01477
O11 -0.00312 0.00924 -0.01253
O12 -0.00765 0.02284 -0.00030
O13 -0.00725 0.00778 -0.01341
O14 0.00191 -0.00540 -0.00842
O15 0.00567 0.00323 -0.02007
O16 0.00473 0.00577 -0.01057
O17 0.01712 0.03229 0.03593
O18 0.01193 0.02370 0.04581
O19 0.03335 -0.04014 0.03065
O20 0.00351 0.00204 -0.01072
O21 0.03892 -0.06161 0.06292
O22 0.00122 0.00543 -0.01325
O23 -0.01064 0.00321 -0.03087
O24 0.00177 -0.00533 -0.00988
O25 -0.00792 -0.00506 -0.02263
O26 -0.11533 -0.01389 0.09457
O27 -0.00088 0.00235 0.00450
O28 -0.00383 -0.00003 0.01170
S1 0.01314 0.04107 0.00807
S2 -0.00950 0.03634 0.05872
S3 -0.00434 -0.01427 0.04267
S4 -0.00562 -0.00089 0.02694
S5 0.02531 -0.05413 0.05649
S6 0.00783 -0.05448 0.05819
S7 0.00216 -0.00508 -0.02091
Ti1 0.00366 -0.00538 0.04731
Ti2 -0.01491 0.01245 0.08859
Sn1 0.08321 0.07740 -0.46713
Sn2 0.00224 -0.00370 0.02313
Sn3 -0.00463 0.00913 0.01454

Sn1 moved by 0.00152 0.00378 -0.01443
O1 -0.01207 0.01183 0.00633
O2 -0.00985 -0.00531 0.04162
O3 0.00107 -0.00251 -0.00026
O4 0.00830 0.01021 -0.00070
O5 -0.00105 -0.00106 0.00855
O6 0.00635 0.01242 0.01158
O7 0.08128 0.01031 -0.04730
O8 -0.00640 -0.01584 0.01077
O9 0.00691 0.00064 0.01508
O10 -0.00108 0.00041 0.00923
O11 0.00285 -0.00899 0.01331
O12 0.01451 -0.03559 -0.00193
O13 0.00427 -0.00596 0.01345
O14 -0.01445 0.01791 -0.00255
O15 -0.00673 -0.00060 0.01932
O16 -0.00736 -0.00592 0.01055
O17 -0.01625 -0.03243 -0.03781
O18 -0.01358 -0.01943 -0.02056
O19 -0.03150 0.03671 -0.02320
O20 -0.00721 0.00064 0.00967
O21 -0.04385 0.06572 -0.06501
O22 0.00051 -0.00711 0.01318
O23 0.01020 -0.00135 0.03847
O24 -0.00277 0.00663 0.00955
O25 0.00876 0.00685 0.02292
O26 0.10879 0.01473 -0.08879
O27 0.00814 -0.00711 -0.00518
O28 0.00250 -0.00058 -0.00699
S1 -0.00316 -0.03675 -0.01514
S2 0.01242 -0.04023 -0.05576
S3 0.01383 0.00902 -0.04704
S4 0.00339 -0.00814 -0.02559
S5 -0.03148 0.05634 -0.05690
S6 -0.00937 0.05153 -0.06533
S7 -0.00783 0.01238 0.01513
Ti1 -0.00280 0.00210 -0.04814
Ti2 0.01452 -0.01285 -0.09063
Sn1 -0.07719 -0.07858 0.46584
Sn2 -0.00013 0.00182 -0.02043
Sn3 -0.00253 -0.00183 -0.00933

Sn2 moved by 0.01500 0.00002 0.00001
O1 -0.00231 0.00159 -0.00062
O2 -0.00170 -0.00100 0.00403
O3 -0.00643 -0.02063 0.00018
O4 -0.00218 -0.00602 -0.00086
O5 0.00426 -0.00665 -0.00372
O6 0.00104 0.00297 0.00267
O7 0.00165 0.00330 -0.00232
O8 0.00520 0.00097 -0.00198
O9 0.02691 -0.02072 0.00699
O10 -0.01047 0.01020 -0.01177
O11 -0.00789 -0.00250 -0.00297
O12 0.00355 -0.00695 -0.00236
O13 0.00030 -0.00238 -0.00042
O14 -0.00360 0.00062 -0.00487
O15 0.00021 0.00364 -0.00256
O16 -0.00361 -0.00175 0.00127
O17 0.00105 0.00104 -0.00129
O18 -0.00238 -0.00388 0.00788
O19 -0.00166 -0.00649 0.00619
O20 -0.03436 0.00682 0.00154
O21 -0.00137 -0.00010 -0.00070
O22 0.00256 -0.00783 -0.00015
O23 -0.00087 0.00019 0.00068
O24 -0.01313 0.00390 -0.00523
O25 0.00879 0.01422 0.00602
O26 0.00145 -0.00058 -0.00072
O27 0.00451 -0.00261 -0.00186
O28 -0.00006 -0.00010 0.00071
S1 0.01279 0.02242 -0.00356
S2 0.00030 -0.00505 0.00283
S3 0.00372 0.00137 -0.00551
S4 0.09855 -0.01490 0.02777
S5 -0.00295 0.00169 0.00356
S6 0.02108 0.02619 -0.00276
S7 -0.00529 0.00349 -0.00105
Ti1 0.00986 0.00324 0.01693
Ti2 -0.00662 0.00487 -0.00295
Sn1 -0.00027 0.00288 0.00327
Sn2 -0.09776 -0.00887 -0.03610
Sn3 -0.00287 0.00342 0.00376

Sn2 moved by -0.01500 -0.00002 -0.00001
O1 -0.00268 0.00065 0.00022
O2 -0.00151 0.00145 -0.00193
O3 0.00229 -0.00926 -0.00324
O4 0.00594 0.00288 -0.00560
O5 0.00349 -0.00392 -0.00421
O6 -0.00002 0.00117 0.00081
O7 0.00067 0.00334 -0.00012
O8 -0.00482 0.01242 0.00421
O9 -0.01971 0.02106 -0.00137
O10 0.01167 0.00034 0.00604
O11 0.00744 0.00273 0.00364
O12 0.00343 -0.00587 0.00012
O13 -0.00336 0.00428 0.00041
O14 -0.00906 0.01207 -0.00626
O15 -0.00130 -0.00145 0.00195
O16 0.00103 0.00163 -0.00132
O17 0.00026 0.00058 0.00031
O18 0.00056 0.00780 0.01761
O19 0.00105 0.00623 -0.00066
O20 0.03017 -0.00437 -0.00224
O21 0.00038 -0.00012 0.00164
O22 -0.00077 0.00595 0.00003
O23 0.00053 0.00174 0.00730
O24 0.01211 -0.00281 0.00469
O25 -0.00782 -0.01219 -0.00524
O26 0.00044 0.00121 0.00039
O27 0.00277 -0.00219 0.00116
O28 -0.00129 -0.00049 0.00406
S1 -0.00303 -0.01874 -0.00307
S2 0.00289 0.00202 -0.00046
S3 0.00585 -0.00676 0.00119
S4 -0.09955 0.00535 -0.02502
S5 -0.00357 0.00044 -0.00433
S6 -0.02290 -0.02775 -0.00454
S7 -0.00041 0.00383 -0.00478
Ti1 -0.00942 -0.00653 -0.01812
Ti2 0.00662 -0.00554 0.00047
Sn1 0.00051 -0.00411 -0.00097
Sn2 0.09536 0.00912 0.03578
Sn3 -0.00428 0.00380 0.00141

Sn2 moved by -0.00124 0.01495 -0.00001
O1 -0.00382 0.00369 0.00094
O2 -0.00201 -0.00594 0.00260
O3 0.00098 -0.02233 -0.00231
O4 -0.00050 -0.01402 -0.00503
O5 0.00614 -0.01348 -0.00642
O6 0.00283 0.00626 0.00554
O7 0.00193 0.00306 -0.00265
O8 -0.00042 0.00162 0.00416
O9 -0.03039 0.02437 -0.00187
O10 -0.00479 -0.00436 0.01637
O11 -0.00158 -0.00337 0.00218
O12 0.00402 -0.00872 -0.00268
O13 0.00128 -0.00591 -0.00167
O14 0.00092 -0.00616 -0.00544
O15 0.00095 0.00992 -0.00546
O16 -0.00655 -0.00708 -0.00142
O17 0.00024 0.00323 0.00200
O18 -0.00225 -0.00557 0.00424
O19 0.00194 -0.00636 0.01252
O20 -0.00575 0.02183 -0.00800
O21 -0.00184 -0.00017 -0.00137
O22 0.00586 -0.01200 0.00218
O23 -0.00252 -0.00060 -0.00382
O24 -0.01512 0.03557 0.01821
O25 0.00224 0.04264 0.01886
O26 0.00072 -0.00385 0.00089
O27 0.00307 -0.00045 -0.00010
O28 -0.00109 -0.00010 0.00275
S1 0.00669 0.03140 0.00696
S2 0.00208 -0.01436 -0.00202
S3 0.00446 0.01680 0.00011
S4 0.02029 -0.02412 -0.06467
S5 -0.00373 0.00335 0.00680
S6 -0.00063 0.01837 -0.01995
S7 -0.00201 0.00087 -0.00287
Ti1 0.03052 -0.00691 0.04434
Ti2 -0.00544 0.03517 -0.00342
Sn1 -0.00020 0.00625 -0.00004
Sn2 -0.00072 -0.10809 -0.00394
Sn3 -0.00580 0.00958 -0.00651

Sn2 moved by 0.00124 -0.01495 0.00001
O1 -0.00119 -0.00143 -0.00135
O2 -0.00119 0.00635 -0.00049
O3 -0.00529 -0.00784 -0.00081
O4 0.00412 0.01080 -0.00135
O5 0.00164 0.00286 -0.00154
O6 -0.00179 -0.00209 -0.00205
O7 0.00041 0.00360 0.00017
O8 0.00035 0.01202 -0.00166
O9 0.03531 -0.02229 0.00668
O10 0.00616 0.01468 -0.02177
O11 0.00132 0.00397 -0.00144
O12 0.00297 -0.00413 0.00042
O13 -0.00432 0.00777 0.00162
O14 -0.01353 0.01876 -0.00561
O15 -0.00202 -0.00762 0.00476
O16 0.00395 0.00694 0.00135
O17 0.00107 -0.00159 -0.00301
O18 0.00039 0.00937 0.02121
O19 -0.00249 0.00630 -0.00703
O20 0.00163 -0.01947 0.00789
O21 0.00084 -0.00005 0.00229
O22 -0.00423 0.01030 -0.00212
O23 0.00215 0.00251 0.01167
O24 0.01408 -0.03417 -0.01853
O25 -0.00039 -0.03915 -0.01595
O26 0.00116 0.00447 -0.00117
O27 0.00423 -0.00435 -0.00060
O28 -0.00025 -0.00050 0.00201
S1 0.00315 -0.02721 -0.01374
S2 0.00113 0.01121 0.00445
S3 0.00506 -0.02205 -0.00435
S4 -0.02241 0.01513 0.06567
S5 -0.00280 -0.00120 -0.00746
S6 -0.00149 -0.02113 0.01238
S7 -0.00369 0.00648 -0.00292
Ti1 -0.02957 0.00352 -0.04493
Ti2 0.00543 -0.03571 0.00079
Sn1 0.00048 -0.00749 0.00238
Sn2 0.00101 0.10475 0.00245
Sn3 -0.00139 -0.00231 0.01166

Sn2 moved by -0.00152 -0.00378 0.01443
O1 -0.00280 0.00198 -0.00570
O2 -0.00564 -0.00228 0.02152
O3 -0.00378 -0.02194 0.00058
O4 -0.00020 -0.00263 0.00033
O5 0.00295 -0.00497 -0.00198
O6 -0.00044 0.00199 -0.00561
O7 0.00363 0.00564 -0.00760
O8 -0.00117 0.02694 0.00098
O9 0.03835 -0.01489 0.02663
O10 0.01023 0.01903 -0.02129
O11 0.00531 0.01655 0.00263
O12 0.00341 -0.00871 -0.00693
O13 0.00369 -0.00712 0.00133
O14 -0.00609 0.00523 -0.00231
O15 0.00220 0.00730 -0.01252
O16 -0.00862 -0.00841 0.00411
O17 0.00418 -0.00236 -0.01518
O18 -0.00169 -0.00151 0.00858
O19 -0.00261 0.01334 -0.01226
O20 0.00033 -0.02861 0.04237
O21 -0.00348 0.00003 -0.00488
O22 -0.00808 0.01518 0.00485
O23 -0.00267 -0.00231 -0.00977
O24 0.01031 -0.01268 -0.01196
O25 0.00616 0.02941 0.04501
O26 0.00093 0.00304 -0.00298
O27 0.00725 -0.00570 -0.00495
O28 0.00240 0.00163 -0.00716
S1 0.00737 0.01704 -0.00733
S2 -0.00087 -0.00562 0.02799
S3 0.01093 0.00732 -0.02127
S4 -0.04721 -0.01439 0.04392
S5 -0.00281 0.00267 0.01840
S6 -0.00488 -0.05719 0.00365
S7 -0.00942 0.00783 0.01375
Ti1 0.01127 0.02637 0.03163
Ti2 0.00246 -0.01999 -0.01756
Sn1 0.00305 -0.00352 0.02313
Sn2 -0.02142 0.02138 -0.16335
Sn3 -0.00255 -0.00505 0.02118

Sn2 moved by 0.00152 0.00378 -0.01443
O1 -0.00221 0.00026 0.00530
O2 0.00243 0.00271 -0.01939
O3 -0.00038 -0.00811 -0.00367
O4 0.00389 -0.00061 -0.00679
O5 0.00480 -0.00558 -0.00592
O6 0.00147 0.00216 0.00907
O7 -0.00129 0.00102 0.00512
O8 0.00132 -0.01356 0.00125
O9 -0.03396 0.01684 -0.02259
O10 -0.00884 -0.00873 0.01589
O11 -0.00567 -0.01645 -0.00198
O12 0.00357 -0.00406 0.00471
O13 -0.00673 0.00901 -0.00133
O14 -0.00650 0.00732 -0.00879
O15 -0.00330 -0.00510 0.01186
O16 0.00602 0.00831 -0.00412
O17 -0.00288 0.00397 0.01417
O18 -0.00018 0.00528 0.01675
O19 0.00204 -0.01355 0.01772
O20 -0.00545 0.02901 -0.04035
O21 0.00247 -0.00023 0.00579
O22 0.00987 -0.01705 -0.00496
O23 0.00231 0.00425 0.01771
O24 -0.01113 0.01384 0.01164
O25 -0.00455 -0.02575 -0.04335
O26 0.00097 -0.00244 0.00257
O27 -0.00002 0.00097 0.00425
O28 -0.00378 -0.00224 0.01198
S1 0.00248 -0.01281 0.00083
S2 0.00408 0.00256 -0.02554
S3 -0.00140 -0.01272 0.01688
S4 0.04446 0.00530 -0.04260
S5 -0.00368 -0.00060 -0.01913
S6 0.00293 0.05535 -0.01079
S7 0.00385 -0.00057 -0.01974
Ti1 -0.01046 -0.02958 -0.03259
Ti2 -0.00247 0.01953 0.01513
Sn1 -0.00280 0.00236 -0.02069
Sn2 0.02332 -0.02259 0.16177
Sn3 -0.00462 0.01229 -0.01608

Sn3 moved by 0.01500 0.00002 0.00001
O1 -0.03347 0.00552 -0.00811
O2 -0.00580 0.00234 0.00917
O3 -0.00206 -0.01574 -0.00149
O4 0.00145 -0.00238 -0.00302
O5 0.00366 0.00362 -0.00479
O6 0.01427 0.01886 -0.01919
O7 0.00098 0.00350 -0.00125
O8 0.00027 0.00781 0.00130
O9 0.00026 0.00531 -0.00269
O10 0.01399 0.00553 0.00983
O11 0.00019 0.00089 0.00077
O12 0.00456 -0.00936 -0.00125
O13 -0.00907 0.00712 -0.00170
O14 -0.00560 0.00546 -0.00502
O15 -0.01173 -0.00379 -0.00376
O16 0.00194 0.00828 0.00165
O17 -0.00822 -0.00454 -0.00770
O18 -0.00096 0.00164 0.01305
O19 -0.00062 0.00053 0.00276
O20 0.00492 0.00412 -0.00245
O21 0.00063 -0.00110 0.00036
O22 0.00016 -0.00006 0.00069
O23 0.00017 0.00111 0.00171
O24 -0.00040 0.00936 0.00064
O25 0.00131 0.00261 0.00189
O26 0.00086 0.00025 0.00074
O27 0.00472 -0.00188 0.00014
O28 -0.00058 0.00060 -0.00191
S1 0.00466 0.00378 -0.00396
S2 0.08557 0.01748 0.03197
S3 0.01959 -0.02606 -0.01335
S4 -0.01472 -0.02354 0.00714
S5 -0.00644 0.00248 0.00437
S6 -0.00123 -0.00318 -0.00484
S7 -0.00358 0.00232 0.00230
Ti1 0.00072 -0.00891 -0.00024
Ti2 0.00026 0.00014 -0.00564
Sn1 0.00170 0.00004 0.00050
Sn2 0.00178 -0.00310 0.00200
Sn3 -0.06419 -0.01702 -0.00062

Sn3 moved by -0.01500 -0.00002 -0.00001
O1 0.02817 -0.00304 0.00779
O2 0.00255 -0.00194 -0.00694
O3 -0.00211 -0.01434 -0.00158
O4 0.00223 -0.00083 -0.00343
O5 0.00435 -0.01431 -0.00336
O6 -0.01089 -0.01252 0.02220
O7 0.00134 0.00310 -0.00123
O8 -0.00036 0.00562 0.00115
O9 0.00321 -0.00289 0.00636
O10 -0.01217 0.00523 -0.01561
O11 -0.00049 -0.00062 -0.00008
O12 0.00246 -0.00354 -0.00100
O13 0.00603 -0.00527 0.00170
O14 -0.00701 0.00713 -0.00608
O15 0.01056 0.00598 0.00310
O16 -0.00456 -0.00836 -0.00165
O17 0.00946 0.00602 0.00649
O18 -0.00090 0.00217 0.01234
O19 0.00004 -0.00064 0.00265
O20 -0.00851 -0.00141 0.00137
O21 -0.00160 0.00086 0.00055
O22 0.00154 -0.00166 -0.00074
O23 -0.00054 0.00075 0.00611
O24 -0.00059 -0.00791 -0.00096
O25 -0.00045 -0.00083 -0.00156
O26 0.00103 0.00038 -0.00111
O27 0.00269 -0.00296 -0.00083
O28 -0.00062 -0.00113 0.00655
S1 0.00518 0.00034 -0.00262
S2 -0.08179 -0.01964 -0.02928
S3 -0.00987 0.02059 0.00878
S4 0.01213 0.01405 -0.00548
S5 -0.00018 -0.00019 -0.00500
S6 -0.00083 0.00078 -0.00234
S7 -0.00234 0.00502 -0.00794
Ti1 0.00012 0.00561 -0.00061
Ti2 -0.00025 -0.00077 0.00308
Sn1 -0.00140 -0.00120 0.00200
Sn2 0.00037 0.00120 0.00081
Sn3 0.05399 0.02117 0.00639

Sn3 moved by -0.00124 0.01495 -0.00001
O1 0.00022 0.02028 0.00552
O2 0.00468 -0.00413 -0.01810
O3 -0.00199 -0.01398 -0.00013
O4 0.00179 -0.00069 -0.00288
O5 0.01268 -0.02628 -0.01896
O6 0.03702 0.02744 -0.00704
O7 -0.00503 -0.01299 0.00203
O8 -0.00085 0.00567 0.00184
O9 0.00662 -0.00417 0.01156
O10 -0.01069 0.01807 -0.02258
O11 -0.00137 -0.00164 -0.00154
O12 0.00817 -0.02047 -0.00286
O13 0.00784 -0.01730 -0.00221
O14 -0.00669 0.00702 -0.00591
O15 -0.00060 -0.02615 0.01357
O16 -0.01049 -0.01635 -0.00332
O17 0.01212 -0.01918 -0.02366
O18 -0.00102 0.00155 0.01408
O19 -0.00078 0.00031 -0.00221
O20 -0.00878 -0.00349 0.00863
O21 0.00709 -0.00994 0.00365
O22 0.00275 -0.00275 -0.00218
O23 -0.00079 -0.01079 0.00209
O24 0.00344 -0.01502 0.00389
O25 -0.00030 -0.00461 -0.00153
O26 0.00243 -0.00168 -0.00589
O27 0.00129 0.00346 0.00246
O28 -0.00024 0.00384 0.01067
S1 0.00538 -0.00028 -0.00626
S2 -0.03408 0.06974 0.00874
S3 -0.00834 0.04197 0.02750
S4 0.00614 0.02767 -0.03805
S5 -0.01263 0.04184 -0.00410
S6 -0.00142 0.00040 0.00214
S7 -0.00084 -0.00310 -0.01435
Ti1 0.00316 0.04042 -0.00520
Ti2 -0.00098 0.00106 0.01121
Sn1 0.00208 0.01962 0.01260
Sn2 0.00082 0.00514 -0.00612
Sn3 -0.01785 -0.12051 0.05289

Sn3 moved by 0.00124 -0.01495 0.00001
O1 -0.00631 -0.01578 -0.00517
O2 -0.00792 0.00453 0.02039
O3 -0.00218 -0.01613 -0.00295
O4 0.00189 -0.00253 -0.00358
O5 -0.00485 0.01555 0.01099
O6 -0.03394 -0.02185 0.01039
O7 0.00743 0.01975 -0.00459
O8 0.00077 0.00780 0.00062
O9 -0.00317 0.00664 -0.00790
O10 0.01200 -0.00710 0.01586
O11 0.00108 0.00194 0.00225
O12 -0.00126 0.00776 0.00059
O13 -0.01079 0.01913 0.00230
O14 -0.00592 0.00555 -0.00521
O15 -0.00041 0.02863 -0.01433
O16 0.00784 0.01618 0.00335
O17 -0.01082 0.02078 0.02265
O18 -0.00083 0.00223 0.01122
O19 0.00021 -0.00040 0.00760
O20 0.00517 0.00627 -0.00973
O21 -0.00820 0.00980 -0.00282
O22 -0.00106 0.00105 0.00213
O23 0.00042 0.01280 0.00574
O24 -0.00444 0.01649 -0.00408
O25 0.00118 0.00641 0.00190
O26 -0.00054 0.00232 0.00550
O27 0.00603 -0.00825 -0.00306
O28 -0.00110 -0.00452 -0.00588
S1 0.00446 0.00447 -0.00025
S2 0.03686 -0.07270 -0.00653
S3 0.01798 -0.04732 -0.03221
S4 -0.00861 -0.03732 0.03925
S5 0.00628 -0.04013 0.00359
S6 -0.00064 -0.00286 -0.00934
S7 -0.00487 0.01056 0.00846
Ti1 -0.00242 -0.04384 0.00425
Ti2 0.00099 -0.00170 -0.01377
Sn1 -0.00182 -0.02091 -0.00994
Sn2 0.00132 -0.00708 0.00890
Sn3 0.01018 0.12381 -0.04659

Sn3 moved by -0.00152 -0.00378 0.01443
O1 0.01546 -0.00713 0.01216
O2 0.00008 -0.00158 -0.00702
O3 -0.00222 -0.01490 -0.00629
O4 0.00367 -0.00147 -0.00754
O5 -0.00209 -0.01000 0.00701
O6 -0.01203 -0.01014 0.02101
O7 0.00307 0.01175 -0.00175
O8 0.00149 0.00740 -0.00441
O9 -0.00512 0.01295 -0.01675
O10 0.02474 -0.00498 0.05346
O11 -0.00184 0.00042 -0.00249
O12 -0.00091 0.00879 0.00552
O13 0.00474 -0.00409 0.00412
O14 -0.00757 0.00737 -0.00956
O15 0.00227 -0.00528 0.01174
O16 -0.00181 -0.00421 -0.00083
O17 0.00026 0.00465 0.01095
O18 -0.00107 0.00101 0.00450
O19 -0.00028 0.00054 -0.00331
O20 0.01236 0.01442 -0.01581
O21 -0.00570 0.00688 0.00033
O22 0.00233 -0.00230 -0.00313
O23 0.00091 0.00885 0.02012
O24 -0.00415 0.02818 0.00354
O25 0.00027 0.00298 0.00106
O26 0.00222 0.00013 -0.00870
O27 0.00325 -0.00403 -0.01029
O28 0.00056 0.00229 -0.00945
S1 0.00403 0.00060 0.01206
S2 -0.02300 -0.00827 -0.03182
S3 -0.00741 0.01711 0.00687
S4 -0.02252 -0.08033 0.05561
S5 0.00767 -0.03200 -0.01944
S6 -0.00022 -0.00021 0.00751
S7 -0.00258 -0.00049 0.02217
Ti1 0.00714 -0.01313 -0.01787
Ti2 -0.00052 0.00121 0.01435
Sn1 -0.00204 -0.00500 0.01042
Sn2 0.00219 -0.01084 0.01969
Sn3 0.00434 0.08286 -0.12775

Sn3 moved by 0.00152 0.00378 -0.01443
O1 -0.02052 0.00943 -0.01251
O2 -0.00325 0.00198 0.00904
O3 -0.00194 -0.01514 0.00322
O4 0.00003 -0.00170 0.00109
O5 0.01022 -0.00091 -0.01529
O6 0.01343 0.01474 -0.01730
O7 -0.00069 -0.00493 -0.00073
O8 -0.00160 0.00596 0.00687
O9 0.00861 -0.01062 0.02048
O10 -0.02508 0.01844 -0.06496
O11 0.00154 -0.00018 0.00319
O12 0.00781 -0.02141 -0.00766
O13 -0.00775 0.00586 -0.00415
O14 -0.00507 0.00525 -0.00154
O15 -0.00328 0.00793 -0.01263
O16 -0.00086 0.00400 0.00080
O17 0.00091 -0.00285 -0.01172
O18 -0.00078 0.00283 0.02088
O19 -0.00028 -0.00069 0.00878
O20 -0.01611 -0.01186 0.01484
O21 0.00461 -0.00697 0.00057
O22 -0.00061 0.00055 0.00307
O23 -0.00129 -0.00689 -0.01218
O24 0.00320 -0.02716 -0.00395
O25 0.00055 -0.00128 -0.00088
O26 -0.00033 0.00051 0.00837
O27 0.00392 -0.00071 0.00950
O28 -0.00192 -0.00289 0.01425
S1 0.00581 0.00345 -0.01864
S2 0.02644 0.00448 0.03409
S3 0.01703 -0.02234 -0.01118
S4 0.02013 0.07214 -0.05493
S5 -0.01403 0.03364 0.01858
S6 -0.00182 -0.00206 -0.01473
S7 -0.00289 0.00771 -0.02773
Ti1 -0.00648 0.00994 0.01725
Ti2 0.00054 -0.00189 -0.01685
Sn1 0.00228 0.00358 -0.00810
Sn2 -0.00001 0.00906 -0.01692
Sn3 -0.01046 -0.07897 0.13969
```

### The stretched cell

Its vectors, as rows in Å, are:

```
 4.9495  -0.0001  -0.0016
-0.7927   9.5071   0.0058
-1.2603  -3.1166  11.8188
```

It returned this stress in GPa, positive in tension:

```
 0.3523   0.0003   0.0001
 0.0003   0.3513  -0.0020
 0.0001  -0.0020   0.3568
```

So its pressure is -0.3544 GPa from the relaxed cell's 0.0009, at a volume +1.20% from it. The largest force left on an atom is 14.3 meV/Å. Its displaced cells returned these forces in eV/Å, with the shifts in Å:

```
at rest
O1 -0.00275 0.00127 -0.00011
O2 -0.00145 0.00037 0.00127
O3 -0.00172 -0.01406 -0.00210
O4 0.00202 -0.00124 -0.00327
O5 0.00313 -0.00468 -0.00324
O6 0.00051 0.00176 0.00149
O7 0.00132 0.00313 -0.00150
O8 -0.00025 0.00612 0.00156
O9 0.00184 0.00110 0.00183
O10 0.00044 0.00512 -0.00276
O11 -0.00023 0.00003 0.00040
O12 0.00312 -0.00681 -0.00112
O13 -0.00167 0.00113 0.00008
O14 -0.00658 0.00670 -0.00480
O15 -0.00050 0.00092 -0.00006
O16 -0.00110 0.00008 -0.00006
O17 0.00044 0.00071 -0.00071
O18 -0.00064 0.00125 0.01239
O19 -0.00019 -0.00034 0.00306
O20 -0.00182 0.00107 -0.00074
O21 -0.00046 -0.00006 0.00050
O22 0.00096 -0.00073 0.00003
O23 -0.00019 0.00108 0.00401
O24 -0.00038 0.00038 -0.00025
O25 0.00036 0.00097 0.00017
O26 0.00082 0.00031 -0.00031
O27 0.00418 -0.00185 -0.00006
O28 -0.00101 -0.00033 0.00254
S1 0.00444 0.00190 -0.00284
S2 0.00189 -0.00139 0.00102
S3 0.00461 -0.00274 -0.00220
S4 -0.00093 -0.00423 0.00092
S5 -0.00305 0.00165 -0.00028
S6 -0.00072 -0.00111 -0.00445
S7 -0.00313 0.00314 -0.00319
Ti1 0.00045 -0.00167 -0.00031
Ti2 -0.00001 -0.00031 -0.00127
Sn1 0.00010 -0.00063 0.00118
Sn2 0.00099 -0.00096 0.00118
Sn3 -0.00289 0.00290 0.00196

O1 moved by 0.01500 0.00000 0.00000
O1 -0.65496 0.19642 -0.10250
O2 0.00012 -0.00129 -0.00297
O3 -0.00175 -0.01460 -0.00222
O4 0.00187 -0.00168 -0.00366
O5 0.00971 -0.01322 -0.01116
O6 0.08168 0.02038 0.02647
O7 -0.00143 0.00176 0.00048
O8 -0.00005 0.00711 0.00138
O9 0.00121 0.00274 -0.00038
O10 0.00423 0.00981 -0.01335
O11 -0.00048 0.00034 -0.00039
O12 0.00501 -0.01224 -0.00023
O13 0.00101 -0.00443 0.00109
O14 -0.00631 0.00631 -0.00522
O15 0.00793 -0.02100 0.01928
O16 -0.00326 -0.00321 -0.00040
O17 0.04725 -0.03010 -0.02397
O18 -0.00084 0.00049 0.01142
O19 -0.00115 0.00112 -0.00002
O20 0.00086 0.00226 -0.00061
O21 0.00383 -0.00493 0.00154
O22 0.00101 -0.00065 -0.00038
O23 -0.00024 -0.00100 0.00395
O24 -0.00043 0.00576 -0.00295
O25 0.00032 0.00131 0.00303
O26 0.00190 -0.00058 -0.00492
O27 0.00507 -0.00162 0.00104
O28 -0.00041 0.00047 0.00320
S1 0.00445 0.00305 -0.00171
S2 0.52846 -0.17402 0.07824
S3 0.00126 0.00797 0.00127
S4 -0.00835 -0.01301 0.00584
S5 -0.01036 0.00965 -0.00071
S6 -0.00108 -0.00288 -0.00245
S7 -0.00336 0.00269 -0.00439
Ti1 0.01195 0.00710 -0.01082
Ti2 -0.00035 0.00043 0.00377
Sn1 0.00745 0.01334 0.01587
Sn2 0.00119 -0.00236 0.00059
Sn3 -0.03295 0.00229 0.01688

O1 moved by -0.01500 0.00000 0.00000
O1 0.71239 -0.21890 0.11642
O2 -0.00301 0.00203 0.00549
O3 -0.00168 -0.01351 -0.00198
O4 0.00218 -0.00080 -0.00289
O5 -0.00341 0.00384 0.00465
O6 -0.08273 -0.01749 -0.02473
O7 0.00403 0.00435 -0.00355
O8 -0.00046 0.00513 0.00174
O9 0.00246 -0.00051 0.00403
O10 -0.00347 0.00048 0.00776
O11 0.00002 -0.00028 0.00119
O12 0.00123 -0.00141 -0.00198
O13 -0.00434 0.00664 -0.00093
O14 -0.00685 0.00709 -0.00437
O15 -0.00856 0.02285 -0.01946
O16 0.00104 0.00335 0.00028
O17 -0.04771 0.03260 0.02353
O18 -0.00043 0.00201 0.01335
O19 0.00079 -0.00181 0.00615
O20 -0.00450 -0.00011 -0.00087
O21 -0.00480 0.00485 -0.00056
O22 0.00092 -0.00081 0.00044
O23 -0.00014 0.00315 0.00408
O24 -0.00035 -0.00496 0.00245
O25 0.00039 0.00062 -0.00269
O26 -0.00026 0.00122 0.00433
O27 0.00334 -0.00212 -0.00114
O28 -0.00155 -0.00108 0.00182
S1 0.00443 0.00074 -0.00396
S2 -0.58491 0.19618 -0.08966
S3 0.00794 -0.01339 -0.00566
S4 0.00653 0.00447 -0.00403
S5 0.00440 -0.00625 0.00011
S6 -0.00036 0.00068 -0.00643
S7 -0.00298 0.00359 -0.00194
Ti1 -0.01103 -0.01033 0.01012
Ti2 0.00033 -0.00104 -0.00632
Sn1 -0.00743 -0.01470 -0.01355
Sn2 0.00080 0.00044 0.00177
Sn3 0.02773 0.00320 -0.01302

O1 moved by -0.00125 0.01495 0.00001
O1 0.26511 -0.22577 0.03033
O2 -0.00345 0.00320 0.00621
O3 -0.00165 -0.01327 -0.00192
O4 0.00206 -0.00078 -0.00265
O5 -0.00562 0.00892 0.00798
O6 0.02005 -0.02279 0.00897
O7 0.00462 0.01680 0.00166
O8 -0.00056 0.00471 0.00164
O9 0.00253 -0.00256 0.00385
O10 -0.00234 -0.00460 0.01102
O11 -0.00001 -0.00035 0.00114
O12 0.00150 0.00454 -0.00202
O13 -0.00628 0.01030 -0.00167
O14 -0.00680 0.00714 -0.00419
O15 -0.04819 0.03756 -0.04130
O16 0.00287 0.00636 0.00019
O17 -0.03740 0.00031 0.01156
O18 -0.00055 0.00258 0.01448
O19 0.00034 -0.00191 0.00626
O20 -0.00374 -0.00261 0.00052
O21 -0.00260 0.00401 0.00075
O22 0.00076 -0.00072 0.00057
O23 0.00023 0.00583 0.00501
O24 0.00198 -0.00775 -0.00613
O25 -0.00032 -0.00006 -0.00555
O26 0.00011 0.00099 0.00403
O27 0.00504 -0.00344 -0.00141
O28 0.00022 0.00145 -0.00244
S1 0.00436 0.00035 -0.00484
S2 -0.18852 0.19363 -0.02380
S3 0.00971 -0.02115 -0.00688
S4 0.00391 0.01845 -0.00365
S5 -0.00164 -0.01804 -0.00091
S6 -0.00049 0.00146 -0.00686
S7 -0.00601 0.00368 0.00137
Ti1 -0.01343 -0.01864 0.01795
Ti2 0.00047 -0.00134 -0.00671
Sn1 -0.00103 -0.01063 -0.01347
Sn2 0.00143 0.00187 0.00279
Sn3 0.00329 0.02225 -0.00189

O1 moved by 0.00125 -0.01495 -0.00001
O1 -0.26126 0.22866 -0.02704
O2 0.00058 -0.00245 -0.00373
O3 -0.00179 -0.01486 -0.00227
O4 0.00199 -0.00170 -0.00390
O5 0.01194 -0.01831 -0.01453
O6 -0.01797 0.02681 -0.00582
O7 -0.00197 -0.01042 -0.00454
O8 0.00005 0.00755 0.00148
O9 0.00115 0.00478 -0.00019
O10 0.00325 0.01489 -0.01662
O11 -0.00045 0.00042 -0.00035
O12 0.00475 -0.01818 -0.00022
O13 0.00294 -0.00803 0.00183
O14 -0.00636 0.00625 -0.00541
O15 0.04571 -0.03443 0.03966
O16 -0.00506 -0.00620 -0.00032
O17 0.03796 0.00053 -0.01282
O18 -0.00072 -0.00010 0.01028
O19 -0.00072 0.00126 -0.00019
O20 0.00011 0.00474 -0.00197
O21 0.00171 -0.00419 0.00027
O22 0.00116 -0.00073 -0.00052
O23 -0.00060 -0.00369 0.00305
O24 -0.00273 0.00848 0.00565
O25 0.00104 0.00197 0.00583
O26 0.00155 -0.00037 -0.00471
O27 0.00334 -0.00027 0.00131
O28 -0.00227 -0.00217 0.00755
S1 0.00453 0.00347 -0.00083
S2 0.18295 -0.19636 0.02388
S3 -0.00051 0.01568 0.00250
S4 -0.00580 -0.02696 0.00541
S5 -0.00450 0.02145 0.00032
S6 -0.00096 -0.00371 -0.00199
S7 -0.00024 0.00259 -0.00774
Ti1 0.01420 0.01532 -0.01852
Ti2 -0.00049 0.00073 0.00424
Sn1 0.00127 0.00952 0.01602
Sn2 0.00057 -0.00377 -0.00042
Sn3 -0.00835 -0.01820 0.00535

O1 moved by -0.00154 -0.00380 0.01443
O1 -0.09106 0.05247 -0.12356
O2 -0.00192 -0.00074 0.00484
O3 -0.00147 -0.01342 -0.00118
O4 0.00195 -0.00079 -0.00248
O5 0.00441 -0.00684 -0.00447
O6 0.02206 0.01253 -0.01404
O7 0.00342 0.00903 -0.00406
O8 -0.00084 0.00493 0.00338
O9 0.00326 0.00132 0.00452
O10 -0.00345 0.00993 0.00312
O11 0.00059 -0.00031 0.00192
O12 0.00284 -0.00622 -0.00306
O13 0.00050 -0.00290 0.00167
O14 -0.00665 0.00694 -0.00404
O15 0.03465 -0.03101 0.00356
O16 -0.00294 -0.00235 0.00046
O17 -0.03962 0.02830 0.00153
O18 -0.00050 0.00206 0.01408
O19 -0.00009 -0.00112 0.00759
O20 -0.00367 0.00106 0.00157
O21 -0.00188 0.00216 -0.00189
O22 0.00016 -0.00047 0.00184
O23 -0.00121 -0.00061 -0.00203
O24 -0.00180 -0.00038 0.00674
O25 0.00133 0.00153 0.00388
O26 0.00019 0.00122 0.00364
O27 0.00421 -0.00291 0.00030
O28 -0.00296 -0.00294 0.00290
S1 0.00449 0.00090 -0.00555
S2 0.07865 -0.06263 0.12844
S3 0.00406 0.00203 -0.00548
S4 0.00124 -0.00612 -0.00742
S5 -0.00300 -0.00047 0.01062
S6 -0.00080 0.00088 -0.01122
S7 -0.00161 0.00502 -0.00431
Ti1 0.00656 0.01010 -0.00812
Ti2 0.00034 -0.00117 -0.00719
Sn1 -0.00133 -0.01163 -0.00650
Sn2 0.00050 -0.00041 -0.00427
Sn3 -0.00862 0.00305 0.01422

O1 moved by 0.00154 0.00380 -0.01443
O1 0.08408 -0.04994 0.12105
O2 -0.00096 0.00149 -0.00232
O3 -0.00196 -0.01470 -0.00302
O4 0.00210 -0.00170 -0.00407
O5 0.00188 -0.00255 -0.00204
O6 -0.02076 -0.00915 0.01724
O7 -0.00079 -0.00281 0.00104
O8 0.00033 0.00733 -0.00025
O9 0.00041 0.00089 -0.00087
O10 0.00443 0.00024 -0.00886
O11 -0.00104 0.00038 -0.00112
O12 0.00341 -0.00742 0.00082
O13 -0.00385 0.00516 -0.00151
O14 -0.00651 0.00645 -0.00555
O15 -0.03637 0.03386 -0.00372
O16 0.00074 0.00251 -0.00059
O17 0.04006 -0.02660 -0.00293
O18 -0.00077 0.00043 0.01068
O19 -0.00030 0.00047 -0.00148
O20 0.00005 0.00108 -0.00303
O21 0.00097 -0.00230 0.00290
O22 0.00175 -0.00097 -0.00177
O23 0.00083 0.00276 0.01006
O24 0.00110 0.00125 -0.00742
O25 -0.00062 0.00040 -0.00354
O26 0.00146 -0.00059 -0.00430
O27 0.00415 -0.00079 -0.00042
O28 0.00090 0.00222 0.00219
S1 0.00439 0.00292 -0.00012
S2 -0.07233 0.05842 -0.12430
S3 0.00515 -0.00748 0.00108
S4 -0.00315 -0.00237 0.00923
S5 -0.00311 0.00384 -0.01120
S6 -0.00066 -0.00310 0.00232
S7 -0.00463 0.00126 -0.00207
Ti1 -0.00563 -0.01340 0.00745
Ti2 -0.00036 0.00056 0.00468
Sn1 0.00157 0.01047 0.00899
Sn2 0.00149 -0.00151 0.00663
Sn3 0.00249 0.00300 -0.00990

O2 moved by 0.01500 0.00000 0.00000
O1 -0.00118 -0.00063 -0.00094
O2 -0.20649 -0.05378 0.20584
O3 -0.00014 -0.01246 -0.00230
O4 0.00756 0.00442 -0.00858
O5 0.00575 -0.01026 -0.04057
O6 -0.00016 0.00036 0.00054
O7 0.00216 0.00451 -0.00405
O8 0.00002 0.00282 0.00139
O9 0.00279 0.00153 0.00411
O10 0.00070 0.00524 -0.00104
O11 0.00167 0.00131 0.00557
O12 0.00298 -0.00640 -0.00249
O13 -0.00900 -0.01395 0.02877
O14 -0.00333 0.00290 0.00178
O15 0.00025 0.00178 -0.00183
O16 0.04659 0.04731 -0.04084
O17 0.00168 -0.00056 -0.00465
O18 0.00123 0.00161 0.01099
O19 0.00173 -0.00153 0.00022
O20 -0.00274 0.00119 0.00101
O21 -0.00247 0.00101 -0.00196
O22 0.01245 -0.01032 -0.00889
O23 -0.00063 0.00118 -0.00095
O24 -0.00070 0.00441 0.00125
O25 0.00435 0.00104 0.00800
O26 0.00537 -0.00004 -0.01484
O27 0.00441 -0.00218 -0.00083
O28 -0.00066 -0.00011 0.00111
S1 -0.00383 -0.00125 0.00075
S2 0.00017 -0.00057 0.00517
S3 0.16867 0.03068 -0.17040
S4 -0.00078 -0.00722 -0.00414
S5 -0.00130 -0.00006 0.00610
S6 -0.00905 0.00655 -0.00312
S7 -0.00350 0.00324 -0.00138
Ti1 -0.01979 -0.00922 0.00192
Ti2 0.00317 0.00140 0.01847
Sn1 -0.00247 -0.00104 0.00957
Sn2 0.00087 -0.00137 -0.00322
Sn3 -0.00635 0.00847 0.00445

O2 moved by -0.01500 0.00000 0.00000
O1 -0.00431 0.00316 0.00072
O2 0.20518 0.05765 -0.21299
O3 -0.00328 -0.01567 -0.00190
O4 -0.00345 -0.00685 0.00199
O5 0.00065 0.00133 0.03494
O6 0.00117 0.00315 0.00244
O7 0.00048 0.00175 0.00104
O8 -0.00051 0.00943 0.00173
O9 0.00088 0.00068 -0.00045
O10 0.00019 0.00499 -0.00446
O11 -0.00208 -0.00123 -0.00476
O12 0.00327 -0.00722 0.00025
O13 0.00547 0.01642 -0.02893
O14 -0.00974 0.01046 -0.01143
O15 -0.00126 0.00006 0.00173
O16 -0.04999 -0.04883 0.04193
O17 -0.00079 0.00197 0.00324
O18 -0.00247 0.00088 0.01381
O19 -0.00209 0.00086 0.00590
O20 -0.00089 0.00094 -0.00249
O21 0.00154 -0.00112 0.00294
O22 -0.01044 0.00880 0.00882
O23 0.00025 0.00100 0.00897
O24 -0.00006 -0.00366 -0.00175
O25 -0.00368 0.00085 -0.00771
O26 -0.00356 0.00068 0.01412
O27 0.00396 -0.00152 0.00070
O28 -0.00135 -0.00055 0.00396
S1 0.01261 0.00512 -0.00642
S2 0.00360 -0.00220 -0.00312
S3 -0.16010 -0.03814 0.17405
S4 -0.00109 -0.00123 0.00599
S5 -0.00478 0.00336 -0.00662
S6 0.00755 -0.00879 -0.00579
S7 -0.00276 0.00305 -0.00499
Ti1 0.02098 0.00582 -0.00269
Ti2 -0.00348 -0.00200 -0.02062
Sn1 0.00267 -0.00023 -0.00722
Sn2 0.00113 -0.00054 0.00562
Sn3 0.00058 -0.00265 -0.00055

O2 moved by -0.00125 0.01495 0.00001
O1 -0.00453 0.00411 -0.00067
O2 -0.03941 -0.14081 0.10705
O3 -0.00099 -0.01095 -0.00237
O4 0.00534 0.00156 -0.00773
O5 -0.01784 -0.01227 0.03947
O6 0.00172 0.00425 0.00144
O7 0.00222 0.00397 -0.00385
O8 0.00036 0.00582 0.00186
O9 0.00126 0.00354 0.00228
O10 0.00140 0.00924 -0.00352
O11 0.00456 0.00219 0.00805
O12 0.00321 -0.00804 -0.00279
O13 -0.00318 0.00159 -0.03748
O14 -0.01520 0.01255 -0.01495
O15 0.00053 0.00686 -0.00482
O16 0.04222 0.01404 -0.03031
O17 0.00083 0.00126 -0.00240
O18 -0.00147 0.00117 0.00694
O19 0.00114 -0.00197 0.00558
O20 -0.00216 0.00367 -0.00039
O21 -0.00203 0.00051 -0.00225
O22 0.00045 -0.00253 0.00386
O23 -0.00179 0.00021 -0.00244
O24 -0.00266 0.00823 0.00188
O25 0.00030 0.00870 0.00375
O26 0.00328 -0.00046 -0.00847
O27 0.00418 -0.00167 0.00010
O28 -0.00113 -0.00035 0.00260
S1 0.00564 -0.00595 0.00179
S2 0.00219 -0.00848 0.00480
S3 0.02656 0.12265 -0.08051
S4 -0.00099 -0.01522 -0.00151
S5 -0.00247 0.00269 0.00790
S6 -0.00503 0.00022 -0.00608
S7 -0.00297 0.00300 -0.00305
Ti1 0.00161 -0.02011 0.00493
Ti2 -0.00271 0.01399 0.00799
Sn1 -0.00146 0.00149 0.00669
Sn2 -0.00015 -0.00700 -0.00284
Sn3 -0.00085 -0.00169 -0.00056

O2 moved by 0.00125 -0.01495 -0.00001
O1 -0.00095 -0.00159 0.00044
O2 0.03706 0.13989 -0.10488
O3 -0.00244 -0.01715 -0.00183
O4 -0.00129 -0.00402 0.00114
O5 0.02389 0.00296 -0.04559
O6 -0.00071 -0.00075 0.00153
O7 0.00043 0.00229 0.00083
O8 -0.00087 0.00642 0.00126
O9 0.00242 -0.00134 0.00139
O10 -0.00051 0.00098 -0.00197
O11 -0.00508 -0.00217 -0.00736
O12 0.00303 -0.00556 0.00055
O13 0.00003 0.00088 0.03829
O14 0.00195 0.00087 0.00522
O15 -0.00153 -0.00501 0.00471
O16 -0.04539 -0.01400 0.03061
O17 0.00006 0.00015 0.00096
O18 0.00018 0.00133 0.01781
O19 -0.00152 0.00130 0.00054
O20 -0.00149 -0.00152 -0.00107
O21 0.00109 -0.00062 0.00324
O22 0.00151 0.00106 -0.00382
O23 0.00142 0.00197 0.01043
O24 0.00189 -0.00744 -0.00237
O25 0.00049 -0.00690 -0.00334
O26 -0.00156 0.00108 0.00772
O27 0.00419 -0.00204 -0.00024
O28 -0.00088 -0.00031 0.00246
S1 0.00326 0.00972 -0.00744
S2 0.00157 0.00571 -0.00273
S3 -0.01681 -0.12637 0.07483
S4 -0.00087 0.00674 0.00330
S5 -0.00361 0.00060 -0.00841
S6 0.00357 -0.00243 -0.00282
S7 -0.00330 0.00328 -0.00331
Ti1 -0.00067 0.01664 -0.00559
Ti2 0.00256 -0.01455 -0.00995
Sn1 0.00166 -0.00275 -0.00429
Sn2 0.00214 0.00507 0.00522
Sn3 -0.00496 0.00756 0.00450

O2 moved by -0.00154 -0.00380 0.01443
O1 -0.00652 0.00521 0.00443
O2 0.24940 0.17010 -0.69425
O3 -0.00437 -0.02551 -0.00127
O4 -0.01076 -0.01736 0.00633
O5 -0.03543 0.01220 0.04790
O6 0.00223 0.00506 0.00552
O7 -0.00261 -0.00317 0.01008
O8 0.00428 0.01910 0.00132
O9 -0.00161 -0.00060 -0.00837
O10 0.00100 0.00693 -0.00853
O11 0.01217 0.01871 0.01063
O12 0.00378 -0.00791 0.00554
O13 0.01885 -0.05161 0.07163
O14 0.01526 -0.01355 0.01000
O15 -0.00338 -0.00882 0.01016
O16 -0.05425 -0.03822 0.02014
O17 -0.00479 0.00534 0.01660
O18 -0.00115 -0.00115 0.02553
O19 -0.00080 0.00245 0.01198
O20 0.00288 0.00051 -0.00913
O21 0.00770 -0.00489 0.01319
O22 -0.01799 0.01808 0.00897
O23 0.00324 0.00021 0.02379
O24 0.00397 -0.01422 -0.00724
O25 -0.00866 -0.01185 -0.02492
O26 -0.01364 0.00409 0.05887
O27 0.00313 -0.00043 0.00310
O28 -0.00222 -0.00119 0.00850
S1 0.00549 0.02764 -0.01669
S2 0.00953 0.00129 -0.02147
S3 -0.17546 -0.11308 0.48195
S4 -0.00368 0.00435 0.02328
S5 -0.00813 0.00895 -0.03298
S6 -0.00441 -0.02558 -0.01389
S7 -0.00151 0.00256 -0.01115
Ti1 -0.00561 0.04991 0.00648
Ti2 0.00516 -0.01191 -0.01131
Sn1 0.01123 -0.00069 -0.04024
Sn2 0.00408 0.00239 0.02366
Sn3 0.00356 -0.01332 -0.00818

O2 moved by 0.00154 0.00380 -0.01443
O1 0.00109 -0.00273 -0.00470
O2 -0.22448 -0.15453 0.64629
O3 0.00101 -0.00241 -0.00290
O4 0.01513 0.01529 -0.01303
O5 0.04079 -0.02095 -0.05383
O6 -0.00127 -0.00163 -0.00263
O7 0.00529 0.00950 -0.01324
O8 -0.00484 -0.00703 0.00185
O9 0.00533 0.00279 0.01213
O10 -0.00015 0.00324 0.00301
O11 -0.01271 -0.01891 -0.00973
O12 0.00245 -0.00566 -0.00786
O13 -0.02151 0.05238 -0.06896
O14 -0.02898 0.02737 -0.01972
O15 0.00241 0.01072 -0.01040
O16 0.05205 0.03867 -0.02059
O17 0.00574 -0.00402 -0.01826
O18 -0.00008 0.00374 -0.00083
O19 0.00050 -0.00325 -0.00579
O20 -0.00654 0.00158 0.00774
O21 -0.00875 0.00486 -0.01238
O22 0.02032 -0.01991 -0.00895
O23 -0.00363 0.00196 -0.01609
O24 -0.00474 0.01502 0.00674
O25 0.00927 0.01398 0.02515
O26 0.01554 -0.00355 -0.06109
O27 0.00523 -0.00328 -0.00326
O28 0.00022 0.00054 -0.00351
S1 0.00326 -0.02414 0.01095
S2 -0.00583 -0.00402 0.02382
S3 0.15678 0.09293 -0.43162
S4 0.00182 -0.01275 -0.02163
S5 0.00214 -0.00576 0.03285
S6 0.00289 0.02362 0.00484
S7 -0.00477 0.00372 0.00486
Ti1 0.00624 -0.05342 -0.00652
Ti2 -0.00451 0.01171 0.00339
Sn1 -0.01130 -0.00054 0.04317
Sn2 -0.00211 -0.00433 -0.02159
Sn3 -0.00930 0.01917 0.01228

O3 moved by 0.01500 0.00000 0.00000
O1 -0.00278 0.00134 0.00016
O2 0.00012 0.00125 -0.00114
O3 -0.15487 -0.22725 -0.01808
O4 0.03877 0.06936 -0.01461
O5 0.00325 -0.00450 -0.00351
O6 0.00056 0.00186 0.00185
O7 0.00013 0.00263 0.00066
O8 0.00193 0.00846 0.00025
O9 0.00356 -0.00219 -0.00418
O10 -0.00017 0.00472 -0.00251
O11 0.00218 0.00317 0.00014
O12 0.00304 -0.00749 -0.00070
O13 -0.00227 0.00199 -0.00010
O14 -0.00422 -0.04169 0.00453
O15 -0.00073 0.00034 0.00086
O16 0.00005 0.00123 -0.00035
O17 0.00016 0.00117 0.00033
O18 -0.01353 0.01843 0.02009
O19 -0.00057 0.00156 0.00155
O20 -0.00310 0.00114 0.00045
O21 0.00019 -0.00042 0.00130
O22 -0.00049 0.00108 0.00008
O23 0.00027 0.00114 0.00602
O24 -0.00086 -0.00046 -0.00066
O25 0.00315 0.00502 0.00746
O26 0.00130 0.00201 0.00082
O27 0.00500 -0.00223 -0.00052
O28 -0.00091 -0.00046 0.00176
S1 0.15162 0.18268 0.01200
S2 0.00213 -0.00127 -0.00062
S3 0.00381 -0.00419 -0.00046
S4 0.00419 -0.00408 0.00158
S5 -0.00296 0.00385 -0.00277
S6 0.00004 -0.00465 -0.00345
S7 -0.00399 0.00406 -0.00193
Ti1 -0.00121 -0.00324 -0.00400
Ti2 -0.02412 -0.01291 0.00005
Sn1 -0.00251 -0.00526 -0.00340
Sn2 -0.00330 0.00081 -0.00083
Sn3 -0.00288 0.00300 0.00185

O3 moved by -0.01500 0.00000 0.00000
O1 -0.00271 0.00120 -0.00038
O2 -0.00302 -0.00048 0.00366
O3 0.14878 0.20026 0.01314
O4 -0.03566 -0.07358 0.00874
O5 0.00302 -0.00486 -0.00298
O6 0.00046 0.00166 0.00113
O7 0.00249 0.00361 -0.00363
O8 -0.00245 0.00385 0.00286
O9 0.00010 0.00442 0.00795
O10 0.00106 0.00551 -0.00300
O11 -0.00266 -0.00309 0.00066
O12 0.00320 -0.00615 -0.00154
O13 -0.00108 0.00029 0.00025
O14 -0.00926 0.05538 -0.01397
O15 -0.00027 0.00151 -0.00097
O16 -0.00224 -0.00105 0.00022
O17 0.00072 0.00026 -0.00173
O18 0.01266 -0.01555 0.00486
O19 0.00019 -0.00219 0.00454
O20 -0.00055 0.00100 -0.00191
O21 -0.00109 0.00029 -0.00027
O22 0.00241 -0.00250 -0.00002
O23 -0.00064 0.00103 0.00203
O24 0.00009 0.00124 0.00017
O25 -0.00241 -0.00306 -0.00706
O26 0.00039 -0.00135 -0.00152
O27 0.00338 -0.00146 0.00037
O28 -0.00110 -0.00020 0.00327
S1 -0.13930 -0.17880 -0.01790
S2 0.00167 -0.00152 0.00265
S3 0.00539 -0.00130 -0.00391
S4 -0.00605 -0.00437 0.00025
S5 -0.00314 -0.00050 0.00218
S6 -0.00150 0.00232 -0.00541
S7 -0.00230 0.00223 -0.00441
Ti1 0.00210 -0.00012 0.00334
Ti2 0.02439 0.01223 -0.00251
Sn1 0.00263 0.00382 0.00564
Sn2 0.00517 -0.00280 0.00312
Sn3 -0.00290 0.00281 0.00209

O3 moved by -0.00125 0.01495 0.00001
O1 -0.00328 0.00201 0.00067
O2 0.00002 0.00354 -0.00943
O3 -0.18927 -0.89856 -0.06721
O4 0.01706 0.01611 -0.00035
O5 0.00413 -0.00533 -0.00564
O6 0.00098 0.00290 0.00280
O7 -0.00103 0.00115 0.00301
O8 0.00328 0.02025 -0.00019
O9 0.00053 0.00113 0.01482
O10 0.00017 0.00189 0.00090
O11 0.00285 0.01183 0.00181
O12 0.00313 -0.01032 -0.00058
O13 -0.00381 0.00414 -0.00183
O14 -0.02502 0.07018 -0.01114
O15 -0.00104 0.00057 0.00188
O16 0.00211 0.00354 -0.00167
O17 -0.00061 0.00278 0.00309
O18 0.01746 0.03776 0.04173
O19 -0.00084 0.00617 0.00033
O20 -0.00196 0.00053 0.00200
O21 0.00313 -0.00179 0.00382
O22 -0.00516 0.00972 0.00204
O23 0.00129 0.00109 0.00848
O24 -0.00045 0.00329 0.00294
O25 0.00478 0.00921 0.01233
O26 0.00026 0.00382 0.00335
O27 0.00602 0.00010 -0.00212
O28 0.00006 0.00040 -0.00052
S1 0.17130 0.78877 0.03960
S2 0.00329 -0.00318 -0.00403
S3 0.00101 -0.00738 0.00856
S4 -0.00318 -0.00233 -0.01123
S5 -0.00535 0.00881 -0.00667
S6 -0.00332 -0.02419 -0.00719
S7 -0.00557 0.00205 0.00249
Ti1 -0.00135 -0.00929 -0.00699
Ti2 0.01919 -0.03059 0.00166
Sn1 -0.00300 -0.01481 -0.01538
Sn2 -0.00430 -0.00976 -0.00823
Sn3 -0.00354 0.00378 0.00209

O3 moved by 0.00125 -0.01495 -0.00001
O1 -0.00221 0.00053 -0.00090
O2 -0.00291 -0.00280 0.01206
O3 0.21273 0.95707 0.06962
O4 -0.01309 -0.01835 -0.00628
O5 0.00212 -0.00401 -0.00082
O6 0.00002 0.00061 0.00017
O7 0.00369 0.00512 -0.00604
O8 -0.00385 -0.00799 0.00330
O9 0.00311 0.00098 -0.01115
O10 0.00073 0.00836 -0.00644
O11 -0.00330 -0.01184 -0.00101
O12 0.00311 -0.00326 -0.00164
O13 0.00048 -0.00189 0.00200
O14 0.01255 -0.05942 0.00211
O15 0.00004 0.00127 -0.00200
O16 -0.00432 -0.00338 0.00156
O17 0.00150 -0.00136 -0.00452
O18 -0.01919 -0.03579 -0.01762
O19 0.00046 -0.00686 0.00578
O20 -0.00166 0.00158 -0.00351
O21 -0.00408 0.00169 -0.00284
O22 0.00713 -0.01123 -0.00199
O23 -0.00167 0.00108 -0.00045
O24 -0.00029 -0.00258 -0.00348
O25 -0.00406 -0.00726 -0.01194
O26 0.00141 -0.00318 -0.00407
O27 0.00237 -0.00378 0.00197
O28 -0.00206 -0.00107 0.00560
S1 -0.18896 -0.86879 -0.05167
S2 0.00048 0.00042 0.00610
S3 0.00823 0.00190 -0.01304
S4 0.00128 -0.00609 0.01324
S5 -0.00071 -0.00558 0.00612
S6 0.00188 0.02215 -0.00167
S7 -0.00072 0.00425 -0.00889
Ti1 0.00224 0.00599 0.00636
Ti2 -0.01964 0.03007 -0.00414
Sn1 0.00319 0.01358 0.01781
Sn2 0.00617 0.00785 0.01046
Sn3 -0.00224 0.00201 0.00185

O3 moved by -0.00154 -0.00380 0.01443
O1 -0.00272 0.00124 0.00060
O2 -0.00221 -0.00081 0.00501
O3 0.05283 0.18007 -0.09741
O4 -0.02698 -0.03978 -0.01554
O5 0.00254 -0.00412 -0.00151
O6 0.00067 0.00163 0.00234
O7 -0.00108 0.00326 0.00118
O8 -0.00020 0.00324 -0.00090
O9 -0.00231 0.00536 0.01088
O10 0.00048 0.00356 0.00009
O11 -0.00316 -0.00484 -0.00201
O12 0.00279 -0.00580 0.00065
O13 -0.00112 0.00055 0.00153
O14 0.00942 -0.03731 -0.01807
O15 -0.00083 0.00007 0.00150
O16 -0.00180 -0.00058 0.00105
O17 0.00024 0.00112 0.00018
O18 0.01744 0.06362 0.03909
O19 -0.00077 0.00211 -0.00179
O20 -0.00196 0.00278 0.00053
O21 0.00040 0.00067 0.00140
O22 0.00426 -0.00535 -0.00240
O23 0.00042 0.00190 0.00822
O24 -0.00072 0.00214 0.00171
O25 0.00069 0.00114 0.00132
O26 0.00653 0.00061 -0.01375
O27 0.00341 -0.00383 0.00139
O28 -0.00122 -0.00106 0.00489
S1 -0.04523 -0.18381 0.08651
S2 0.00188 -0.00095 -0.00194
S3 0.00566 -0.00139 -0.00754
S4 -0.00163 -0.00459 -0.00571
S5 -0.00215 0.00041 -0.00561
S6 0.00096 0.00438 0.00541
S7 -0.00233 0.00535 -0.00623
Ti1 0.00034 -0.00215 -0.00446
Ti2 -0.00663 0.01938 0.00645
Sn1 -0.00697 -0.01178 -0.00017
Sn2 0.00377 -0.00043 0.00537
Sn3 -0.00276 0.00399 -0.00226

O3 moved by 0.00154 0.00380 -0.01443
O1 -0.00278 0.00131 -0.00082
O2 -0.00068 0.00158 -0.00250
O3 -0.05665 -0.21013 0.09631
O4 0.03033 0.03690 0.00874
O5 0.00373 -0.00524 -0.00498
O6 0.00035 0.00189 0.00064
O7 0.00371 0.00300 -0.00416
O8 -0.00031 0.00904 0.00402
O9 0.00585 -0.00304 -0.00699
O10 0.00040 0.00666 -0.00561
O11 0.00271 0.00494 0.00281
O12 0.00345 -0.00784 -0.00288
O13 -0.00224 0.00174 -0.00138
O14 -0.02222 0.05010 0.00824
O15 -0.00018 0.00177 -0.00161
O16 -0.00038 0.00076 -0.00118
O17 0.00064 0.00032 -0.00158
O18 -0.01878 -0.06142 -0.01439
O19 0.00040 -0.00278 0.00791
O20 -0.00168 -0.00062 -0.00196
O21 -0.00132 -0.00079 -0.00039
O22 -0.00235 0.00393 0.00247
O23 -0.00079 0.00026 -0.00018
O24 -0.00004 -0.00135 -0.00220
O25 0.00005 0.00083 -0.00093
O26 -0.00489 0.00004 0.01311
O27 0.00497 0.00016 -0.00154
O28 -0.00079 0.00041 0.00016
S1 0.05512 0.19096 -0.09473
S2 0.00191 -0.00183 0.00397
S3 0.00354 -0.00411 0.00319
S4 -0.00025 -0.00386 0.00754
S5 -0.00394 0.00293 0.00502
S6 -0.00240 -0.00668 -0.01432
S7 -0.00393 0.00092 -0.00012
Ti1 0.00055 -0.00122 0.00381
Ti2 0.00665 -0.02014 -0.00897
Sn1 0.00709 0.01033 0.00239
Sn2 -0.00186 -0.00155 -0.00315
Sn3 -0.00303 0.00182 0.00619

O4 moved by 0.01500 0.00000 0.00000
O1 -0.00290 0.00129 -0.00021
O2 0.00403 0.00412 -0.01044
O3 0.03582 0.00477 -0.02340
O4 -0.56194 -0.14181 0.20121
O5 0.00436 -0.00566 -0.00543
O6 0.00053 0.00200 0.00152
O7 0.00346 0.00203 -0.00405
O8 0.00338 0.01098 0.00313
O9 0.00106 0.00066 0.00289
O10 0.00018 0.00480 -0.00272
O11 0.01874 0.01207 0.00397
O12 0.00432 -0.00743 -0.00324
O13 -0.00295 0.00261 -0.00185
O14 0.15013 -0.03796 -0.00828
O15 -0.00050 0.00116 -0.00042
O16 0.00202 0.00254 -0.00206
O17 0.00002 0.00074 0.00017
O18 0.00827 -0.00688 -0.01793
O19 0.00058 -0.00191 0.00631
O20 -0.00197 0.00129 0.00005
O21 -0.00043 -0.00141 0.00089
O22 0.00113 -0.00159 0.00092
O23 -0.00038 0.00064 0.00138
O24 -0.00052 0.00104 -0.00001
O25 0.00108 0.00308 0.00235
O26 -0.00309 0.01449 0.02492
O27 0.00459 -0.00092 -0.00067
O28 -0.00101 0.00003 0.00164
S1 0.37014 0.11806 -0.17100
S2 0.00240 -0.00157 0.00106
S3 0.00099 -0.00441 0.00719
S4 -0.00028 -0.00459 -0.00131
S5 -0.00575 0.00313 0.00372
S6 -0.00921 -0.00332 -0.01285
S7 -0.00377 0.00179 -0.00187
Ti1 0.00046 -0.00438 0.00117
Ti2 -0.03079 0.01754 0.00189
Sn1 0.01387 0.01419 -0.00028
Sn2 -0.00289 -0.00403 -0.00204
Sn3 -0.00322 0.00283 0.00366

O4 moved by -0.01500 0.00000 0.00000
O1 -0.00259 0.00124 -0.00003
O2 -0.00696 -0.00346 0.01330
O3 -0.03858 -0.03172 0.01862
O4 0.52448 0.13038 -0.18417
O5 0.00188 -0.00368 -0.00101
O6 0.00048 0.00150 0.00144
O7 -0.00083 0.00425 0.00104
O8 -0.00395 0.00121 0.00002
O9 0.00259 0.00146 0.00068
O10 0.00070 0.00544 -0.00285
O11 -0.01944 -0.01215 -0.00323
O12 0.00192 -0.00617 0.00102
O13 -0.00038 -0.00037 0.00204
O14 -0.15975 0.05020 -0.00150
O15 -0.00049 0.00069 0.00028
O16 -0.00427 -0.00240 0.00196
O17 0.00088 0.00066 -0.00164
O18 -0.00990 0.00953 0.04264
O19 -0.00095 0.00121 -0.00017
O20 -0.00169 0.00084 -0.00153
O21 -0.00053 0.00132 0.00008
O22 0.00093 0.00029 -0.00083
O23 -0.00001 0.00153 0.00662
O24 -0.00024 -0.00034 -0.00054
O25 -0.00037 -0.00118 -0.00205
O26 0.00518 -0.01392 -0.02621
O27 0.00378 -0.00280 0.00054
O28 -0.00100 -0.00069 0.00344
S1 -0.32231 -0.10304 0.14264
S2 0.00136 -0.00119 0.00105
S3 0.00834 -0.00105 -0.01176
S4 -0.00151 -0.00381 0.00331
S5 -0.00029 0.00011 -0.00425
S6 0.00795 0.00118 0.00393
S7 -0.00251 0.00452 -0.00451
Ti1 0.00042 0.00111 -0.00177
Ti2 0.02923 -0.02027 -0.00398
Sn1 -0.01385 -0.01559 0.00270
Sn2 0.00483 0.00218 0.00436
Sn3 -0.00255 0.00297 0.00031

O4 moved by -0.00125 0.01495 0.00001
O1 -0.00317 0.00169 0.00043
O2 0.00365 0.00331 -0.01305
O3 0.06709 0.00818 -0.02655
O4 -0.08610 -0.20546 0.00499
O5 0.00450 -0.00620 -0.00600
O6 0.00088 0.00265 0.00241
O7 0.00243 0.00163 -0.00195
O8 0.00296 0.01758 0.00333
O9 0.00373 0.00523 0.00809
O10 0.00040 0.00364 -0.00014
O11 0.00969 0.01551 0.00367
O12 0.00342 -0.00842 -0.00178
O13 -0.00347 0.00335 -0.00213
O14 -0.01530 -0.02221 0.00207
O15 -0.00079 0.00098 0.00070
O16 0.00216 0.00315 -0.00254
O17 -0.00043 0.00168 0.00225
O18 -0.00020 -0.02518 0.00566
O19 -0.00015 0.00014 0.00795
O20 -0.00143 0.00128 0.00054
O21 0.00063 -0.00173 0.00193
O22 -0.00927 0.01984 0.00488
O23 0.00018 0.00105 0.00401
O24 -0.00089 0.00378 0.00281
O25 0.00269 0.00569 0.00533
O26 0.00242 0.00885 0.02375
O27 0.00421 -0.00024 -0.00109
O28 -0.00087 0.00038 0.00062
S1 -0.00091 0.14018 -0.00498
S2 0.00305 -0.00258 -0.00215
S3 0.00105 -0.00491 0.00967
S4 -0.00361 -0.00465 -0.00999
S5 -0.00519 0.00439 -0.00013
S6 0.00032 -0.01825 -0.02066
S7 -0.00338 0.00072 0.00019
Ti1 0.00040 -0.00766 -0.00114
Ti2 0.01748 0.05425 0.00719
Sn1 0.00831 0.00808 -0.00720
Sn2 -0.00295 -0.01334 -0.00292
Sn3 -0.00355 0.00361 0.00193

O4 moved by 0.00125 -0.01495 -0.00001
O1 -0.00232 0.00085 -0.00066
O2 -0.00665 -0.00259 0.01588
O3 -0.06913 -0.03517 0.02200
O4 0.09437 0.20663 -0.01200
O5 0.00173 -0.00312 -0.00043
O6 0.00013 0.00085 0.00055
O7 0.00017 0.00467 -0.00099
O8 -0.00349 -0.00559 -0.00027
O9 -0.00002 -0.00297 -0.00437
O10 0.00048 0.00659 -0.00540
O11 -0.01032 -0.01580 -0.00294
O12 0.00279 -0.00518 -0.00040
O13 0.00015 -0.00111 0.00233
O14 0.00051 0.03672 -0.01166
O15 -0.00021 0.00087 -0.00081
O16 -0.00440 -0.00301 0.00246
O17 0.00133 -0.00026 -0.00371
O18 -0.00157 0.02789 0.01982
O19 -0.00022 -0.00077 -0.00199
O20 -0.00221 0.00084 -0.00202
O21 -0.00157 0.00165 -0.00094
O22 0.01159 -0.02214 -0.00496
O23 -0.00055 0.00113 0.00407
O24 0.00014 -0.00305 -0.00332
O25 -0.00198 -0.00380 -0.00501
O26 -0.00084 -0.00830 -0.02521
O27 0.00417 -0.00349 0.00097
O28 -0.00114 -0.00105 0.00446
S1 0.00937 -0.13723 -0.00001
S2 0.00071 -0.00019 0.00423
S3 0.00822 -0.00057 -0.01427
S4 0.00176 -0.00375 0.01190
S5 -0.00083 -0.00114 -0.00052
S6 -0.00199 0.01634 0.01221
S7 -0.00289 0.00561 -0.00657
Ti1 0.00048 0.00438 0.00046
Ti2 -0.02009 -0.05865 -0.00972
Sn1 -0.00844 -0.00983 0.00958
Sn2 0.00498 0.01156 0.00524
Sn3 -0.00222 0.00220 0.00199

O4 moved by -0.00154 -0.00380 0.01443
O1 -0.00299 0.00173 0.00067
O2 -0.00858 -0.00561 0.01439
O3 -0.03455 -0.01959 -0.00596
O4 0.26808 0.08983 -0.23799
O5 0.00191 -0.00368 0.00005
O6 0.00086 0.00215 0.00238
O7 -0.00123 0.00416 0.00316
O8 -0.00145 0.00069 -0.00126
O9 0.00247 0.00381 0.00212
O10 0.00084 0.00544 -0.00116
O11 -0.00765 -0.00876 -0.00275
O12 0.00190 -0.00691 0.00230
O13 0.00016 -0.00102 0.00293
O14 -0.02074 0.01881 -0.02664
O15 -0.00085 0.00015 0.00166
O16 -0.00491 -0.00344 0.00295
O17 0.00010 0.00174 0.00063
O18 -0.04602 0.01332 0.05849
O19 -0.00059 0.00309 -0.00421
O20 -0.00145 0.00169 -0.00136
O21 0.00098 0.00081 0.00219
O22 0.00842 -0.01214 -0.00692
O23 0.00069 0.00180 0.00982
O24 -0.00049 0.00085 0.00052
O25 -0.00040 -0.00116 -0.00163
O26 0.01236 0.01369 -0.01387
O27 0.00461 -0.00299 0.00063
O28 -0.00077 -0.00098 0.00393
S1 -0.17531 -0.08822 0.19536
S2 0.00215 -0.00188 -0.00240
S3 0.00783 0.00077 -0.01570
S4 -0.00228 -0.00624 -0.00007
S5 -0.00142 0.00133 -0.00950
S6 -0.00244 0.00562 0.01241
S7 -0.00356 0.00566 -0.00486
Ti1 0.00056 0.00138 -0.00486
Ti2 0.01267 0.00266 0.02555
Sn1 -0.01083 -0.02281 -0.00448
Sn2 0.00447 0.00125 0.00573
Sn3 -0.00257 0.00300 -0.00227

O4 moved by 0.00154 0.00380 -0.01443
O1 -0.00250 0.00081 -0.00089
O2 0.00557 0.00625 -0.01171
O3 0.03179 -0.00790 0.00215
O4 -0.28224 -0.09620 0.23831
O5 0.00435 -0.00567 -0.00652
O6 0.00015 0.00137 0.00059
O7 0.00391 0.00208 -0.00622
O8 0.00096 0.01153 0.00439
O9 0.00119 -0.00159 0.00151
O10 0.00005 0.00481 -0.00438
O11 0.00720 0.00883 0.00362
O12 0.00435 -0.00668 -0.00455
O13 -0.00350 0.00328 -0.00278
O14 0.00638 -0.00509 0.01711
O15 -0.00015 0.00170 -0.00179
O16 0.00269 0.00358 -0.00307
O17 0.00078 -0.00033 -0.00204
O18 0.04675 -0.01133 -0.03617
O19 0.00022 -0.00380 0.01036
O20 -0.00218 0.00045 -0.00013
O21 -0.00192 -0.00093 -0.00119
O22 -0.00642 0.01065 0.00690
O23 -0.00108 0.00037 -0.00183
O24 -0.00027 -0.00010 -0.00104
O25 0.00110 0.00307 0.00193
O26 -0.01076 -0.01298 0.01333
O27 0.00375 -0.00071 -0.00075
O28 -0.00125 0.00032 0.00115
S1 0.20055 0.09526 -0.20616
S2 0.00163 -0.00089 0.00446
S3 0.00138 -0.00625 0.01128
S4 0.00042 -0.00224 0.00197
S5 -0.00469 0.00194 0.00901
S6 0.00091 -0.00781 -0.02135
S7 -0.00269 0.00062 -0.00153
Ti1 0.00035 -0.00468 0.00428
Ti2 -0.01234 -0.00311 -0.02796
Sn1 0.01122 0.02175 0.00685
Sn2 -0.00249 -0.00317 -0.00334
Sn3 -0.00321 0.00280 0.00620

O5 moved by 0.01500 0.00000 0.00000
O1 0.00381 -0.00696 -0.00027
O2 0.00098 -0.02045 -0.04390
O3 -0.00160 -0.01304 -0.00243
O4 0.00326 0.00025 -0.00401
O5 -0.19448 0.21905 0.12896
O6 -0.00181 -0.00206 0.00169
O7 0.00147 0.00357 -0.00236
O8 -0.00078 0.00456 0.00109
O9 0.00293 -0.00041 0.00394
O10 0.00132 -0.00169 0.00105
O11 -0.00193 -0.00185 -0.00104
O12 0.00289 -0.00522 -0.00100
O13 0.03988 -0.07075 -0.00266
O14 -0.00845 0.00851 -0.00565
O15 -0.00059 -0.00549 0.00414
O16 -0.00375 0.03997 0.01426
O17 0.00189 -0.00148 -0.00311
O18 -0.00051 0.00152 0.01099
O19 -0.00025 -0.00045 0.00105
O20 -0.00284 -0.00050 0.00046
O21 -0.00144 0.00036 0.00015
O22 0.00293 -0.00244 -0.00129
O23 0.00055 0.00298 0.00434
O24 0.00152 -0.00477 -0.00092
O25 0.00092 -0.00196 -0.00260
O26 0.00224 -0.00023 -0.00620
O27 0.00399 -0.00210 -0.00162
O28 -0.00050 0.00026 0.00088
S1 0.00418 -0.00057 -0.00122
S2 -0.00336 0.00719 -0.00009
S3 0.17791 -0.17760 -0.11228
S4 0.00171 0.00388 -0.00353
S5 -0.00144 -0.00066 0.00003
S6 -0.00015 0.00191 -0.00178
S7 -0.00314 0.00273 -0.00115
Ti1 -0.02206 0.01206 0.00329
Ti2 -0.00094 -0.00165 0.01545
Sn1 -0.00110 0.00026 0.00598
Sn2 0.00137 0.00118 0.00082
Sn3 -0.00467 0.01211 0.00055

O5 moved by -0.01500 0.00000 0.00000
O1 -0.00932 0.00957 0.00006
O2 -0.00411 0.02098 0.04577
O3 -0.00183 -0.01508 -0.00176
O4 0.00078 -0.00274 -0.00252
O5 0.20126 -0.22145 -0.13183
O6 0.00288 0.00568 0.00133
O7 0.00117 0.00269 -0.00066
O8 0.00027 0.00771 0.00204
O9 0.00073 0.00264 -0.00031
O10 -0.00048 0.01209 -0.00664
O11 0.00148 0.00192 0.00187
O12 0.00336 -0.00841 -0.00124
O13 -0.04256 0.07121 0.00303
O14 -0.00469 0.00487 -0.00393
O15 -0.00040 0.00742 -0.00431
O16 0.00185 -0.03928 -0.01426
O17 -0.00102 0.00294 0.00174
O18 -0.00076 0.00098 0.01382
O19 -0.00012 -0.00022 0.00511
O20 -0.00079 0.00267 -0.00196
O21 0.00052 -0.00048 0.00086
O22 -0.00102 0.00101 0.00139
O23 -0.00092 -0.00084 0.00364
O24 -0.00228 0.00562 0.00041
O25 -0.00020 0.00393 0.00290
O26 -0.00060 0.00085 0.00561
O27 0.00437 -0.00161 0.00151
O28 -0.00152 -0.00093 0.00422
S1 0.00470 0.00440 -0.00449
S2 0.00714 -0.01008 0.00211
S3 -0.16983 0.16662 0.10456
S4 -0.00360 -0.01251 0.00544
S5 -0.00466 0.00399 -0.00055
S6 -0.00130 -0.00416 -0.00720
S7 -0.00312 0.00356 -0.00525
Ti1 0.02269 -0.01555 -0.00363
Ti2 0.00091 0.00108 -0.01814
Sn1 0.00130 -0.00154 -0.00367
Sn2 0.00062 -0.00314 0.00155
Sn3 -0.00091 -0.00640 0.00334

O5 moved by -0.00125 0.01495 0.00001
O1 -0.01183 0.01493 0.00018
O2 -0.00766 -0.00563 0.01991
O3 -0.00155 -0.01481 -0.00164
O4 0.00092 -0.00301 -0.00270
O5 0.22785 -0.58892 -0.28644
O6 0.00528 0.01358 0.00437
O7 0.00256 0.00373 -0.00320
O8 0.00032 0.00791 0.00286
O9 -0.00082 0.00617 -0.00211
O10 0.00003 0.02299 -0.01104
O11 0.00077 0.00086 0.00282
O12 0.00374 -0.01173 -0.00301
O13 -0.05196 0.04947 0.00830
O14 -0.00453 0.00438 -0.00410
O15 0.00133 0.01565 -0.01008
O16 0.01054 0.05177 0.02424
O17 -0.00142 0.00586 0.00366
O18 -0.00071 0.00083 0.01341
O19 0.00001 -0.00050 0.00654
O20 -0.00087 0.00804 -0.00366
O21 -0.00081 -0.00052 -0.00111
O22 -0.00012 0.00035 0.00274
O23 -0.00106 0.00054 -0.00567
O24 -0.00462 0.02010 0.00253
O25 0.00458 0.00912 0.00791
O26 -0.00028 0.00032 0.00495
O27 0.00399 -0.00117 0.00263
O28 -0.00212 -0.00129 0.00638
S1 0.00464 0.00432 -0.00388
S2 0.00634 -0.02450 0.00195
S3 -0.17435 0.50492 0.23733
S4 -0.00296 -0.03391 0.00697
S5 -0.00446 0.00762 0.01115
S6 -0.00123 -0.00451 -0.01130
S7 -0.00208 0.00386 -0.00739
Ti1 -0.00314 -0.04022 0.01407
Ti2 -0.00045 0.00446 -0.01569
Sn1 0.00052 -0.00296 -0.00375
Sn2 -0.00035 -0.00924 -0.00100
Sn3 0.00596 -0.01887 -0.00715

O5 moved by 0.00125 -0.01495 -0.00001
O1 0.00627 -0.01226 -0.00039
O2 0.00433 0.00709 -0.01644
O3 -0.00190 -0.01335 -0.00255
O4 0.00311 0.00049 -0.00382
O5 -0.24465 0.62572 0.31182
O6 -0.00428 -0.00997 -0.00134
O7 0.00010 0.00254 0.00019
O8 -0.00082 0.00439 0.00026
O9 0.00449 -0.00397 0.00572
O10 0.00076 -0.01263 0.00547
O11 -0.00119 -0.00073 -0.00199
O12 0.00251 -0.00188 0.00076
O13 0.05026 -0.04833 -0.00837
O14 -0.00859 0.00898 -0.00546
O15 -0.00234 -0.01376 0.00994
O16 -0.01327 -0.05341 -0.02566
O17 0.00226 -0.00440 -0.00499
O18 -0.00057 0.00166 0.01140
O19 -0.00039 -0.00016 -0.00038
O20 -0.00275 -0.00588 0.00215
O21 -0.00011 0.00041 0.00212
O22 0.00198 -0.00174 -0.00264
O23 0.00072 0.00169 0.01369
O24 0.00388 -0.01939 -0.00304
O25 -0.00397 -0.00722 -0.00769
O26 0.00189 0.00033 -0.00546
O27 0.00438 -0.00253 -0.00274
O28 0.00010 0.00061 -0.00129
S1 0.00424 -0.00043 -0.00186
S2 -0.00248 0.02167 0.00005
S3 0.20592 -0.55467 -0.27276
S4 0.00105 0.02548 -0.00506
S5 -0.00165 -0.00437 -0.01163
S6 -0.00022 0.00220 0.00235
S7 -0.00419 0.00244 0.00101
Ti1 0.00419 0.03696 -0.01477
Ti2 0.00047 -0.00509 0.01276
Sn1 -0.00030 0.00166 0.00603
Sn2 0.00235 0.00734 0.00345
Sn3 -0.01164 0.02448 0.01113

O5 moved by -0.00154 -0.00380 0.01443
O1 -0.00888 0.00911 0.00050
O2 -0.03584 0.04194 0.05830
O3 -0.00203 -0.01633 -0.00108
O4 0.00003 -0.00384 -0.00102
O5 0.09207 -0.15342 -0.20340
O6 0.00262 0.00612 0.00175
O7 0.00013 0.00123 0.00136
O8 0.00051 0.00910 0.00255
O9 0.00095 0.00170 -0.00097
O10 0.00133 0.00809 -0.00920
O11 0.00198 0.00304 0.00284
O12 0.00338 -0.00862 -0.00015
O13 0.02300 -0.01851 -0.01823
O14 -0.00367 0.00358 -0.00194
O15 -0.00057 0.00512 -0.00312
O16 0.00540 0.01592 -0.01821
O17 -0.00136 0.00298 0.00340
O18 -0.00061 0.00110 0.01675
O19 -0.00028 -0.00028 0.00733
O20 0.00008 0.00073 -0.00271
O21 0.00159 -0.00162 0.00300
O22 -0.00295 0.00323 0.00329
O23 -0.00149 -0.00299 0.00566
O24 0.00061 0.00040 -0.00213
O25 -0.00137 0.00040 -0.00447
O26 -0.00170 0.00092 0.01053
O27 0.00363 -0.00110 0.00198
O28 -0.00202 -0.00079 0.00579
S1 0.00430 0.00757 -0.00958
S2 0.00731 -0.00872 -0.00047
S3 -0.07155 0.10811 0.18790
S4 -0.00345 -0.00639 0.00718
S5 -0.00413 0.00686 -0.00711
S6 -0.00081 -0.00725 -0.01053
S7 -0.00201 0.00300 -0.00742
Ti1 -0.00549 -0.00090 0.01097
Ti2 0.00147 0.00041 -0.03101
Sn1 0.00186 -0.00052 -0.01024
Sn2 0.00150 -0.00145 0.00328
Sn3 -0.00354 -0.00795 0.00859

O5 moved by 0.00154 0.00380 -0.01443
O1 0.00334 -0.00647 -0.00073
O2 0.03435 -0.04242 -0.05760
O3 -0.00140 -0.01176 -0.00311
O4 0.00403 0.00137 -0.00552
O5 -0.08750 0.14745 0.19682
O6 -0.00156 -0.00250 0.00123
O7 0.00252 0.00503 -0.00438
O8 -0.00103 0.00313 0.00060
O9 0.00272 0.00054 0.00462
O10 -0.00046 0.00227 0.00359
O11 -0.00244 -0.00300 -0.00202
O12 0.00286 -0.00503 -0.00211
O13 -0.02673 0.02143 0.01835
O14 -0.00950 0.00983 -0.00764
O15 -0.00040 -0.00312 0.00288
O16 -0.00759 -0.01536 0.01840
O17 0.00224 -0.00154 -0.00483
O18 -0.00066 0.00141 0.00805
O19 -0.00009 -0.00041 -0.00119
O20 -0.00372 0.00144 0.00124
O21 -0.00253 0.00149 -0.00202
O22 0.00491 -0.00472 -0.00322
O23 0.00105 0.00504 0.00229
O24 -0.00141 0.00054 0.00165
O25 0.00212 0.00162 0.00490
O26 0.00337 -0.00031 -0.01121
O27 0.00473 -0.00259 -0.00210
O28 0.00001 0.00013 -0.00069
S1 0.00458 -0.00380 0.00388
S2 -0.00352 0.00577 0.00260
S3 0.08139 -0.11650 -0.19066
S4 0.00155 -0.00229 -0.00535
S5 -0.00195 -0.00349 0.00663
S6 -0.00065 0.00507 0.00157
S7 -0.00423 0.00327 0.00102
Ti1 0.00641 -0.00288 -0.01139
Ti2 -0.00150 -0.00100 0.02860
Sn1 -0.00168 -0.00074 0.01263
Sn2 0.00048 -0.00052 -0.00101
Sn3 -0.00212 0.01360 -0.00481

O6 moved by 0.01500 0.00000 0.00000
O1 0.08077 0.02781 0.03871
O2 -0.00210 0.00153 0.00328
O3 -0.00167 -0.01358 -0.00180
O4 0.00205 -0.00087 -0.00280
O5 0.00082 -0.00014 -0.00014
O6 -0.34159 -0.28375 -0.15244
O7 0.00220 0.00790 -0.00080
O8 -0.00062 0.00514 0.00210
O9 0.00276 -0.00128 0.00414
O10 0.00752 -0.00036 0.00516
O11 0.00002 -0.00025 0.00097
O12 0.00144 -0.00038 -0.00188
O13 -0.00373 0.00617 -0.00056
O14 -0.00677 0.00704 -0.00437
O15 0.00288 0.03693 -0.00106
O16 0.00101 0.00323 0.00017
O17 -0.01071 -0.00032 -0.00411
O18 -0.00054 0.00206 0.01367
O19 -0.00020 -0.00089 0.00513
O20 -0.00302 -0.00157 0.00275
O21 -0.00217 0.00241 0.00078
O22 0.00067 -0.00062 0.00065
O23 0.00061 0.00421 0.00451
O24 0.00392 -0.00677 -0.00106
O25 -0.00021 0.00017 -0.00318
O26 0.00054 0.00079 0.00219
O27 0.00496 -0.00313 -0.00072
O28 -0.00011 -0.00072 0.00059
S1 0.00444 0.00094 -0.00431
S2 0.25549 0.19376 0.11144
S3 0.00724 -0.01136 -0.00585
S4 -0.00101 0.00739 -0.00404
S5 -0.00170 -0.00946 -0.00156
S6 -0.00077 0.00063 -0.00721
S7 -0.00352 0.00378 -0.00144
Ti1 -0.00858 -0.01053 0.01341
Ti2 0.00032 -0.00122 -0.00458
Sn1 -0.00055 -0.00605 -0.00636
Sn2 0.00151 0.00147 0.00091
Sn3 0.00838 0.03990 -0.00031

O6 moved by -0.01500 0.00000 0.00000
O1 -0.08368 -0.02403 -0.03705
O2 -0.00077 -0.00080 -0.00082
O3 -0.00177 -0.01455 -0.00241
O4 0.00200 -0.00162 -0.00375
O5 0.00550 -0.00935 -0.00642
O6 0.33475 0.27313 0.14476
O7 0.00038 -0.00171 -0.00218
O8 0.00012 0.00714 0.00101
O9 0.00090 0.00354 -0.00055
O10 -0.00683 0.01066 -0.01107
O11 -0.00049 0.00032 -0.00020
O12 0.00483 -0.01328 -0.00034
O13 0.00042 -0.00397 0.00072
O14 -0.00638 0.00635 -0.00523
O15 -0.00458 -0.03516 0.00109
O16 -0.00324 -0.00311 -0.00031
O17 0.01128 0.00099 0.00172
O18 -0.00074 0.00041 0.01108
O19 -0.00019 0.00026 0.00089
O20 -0.00052 0.00375 -0.00424
O21 0.00131 -0.00261 0.00026
O22 0.00125 -0.00083 -0.00061
O23 -0.00100 -0.00208 0.00355
O24 -0.00476 0.00769 0.00050
O25 0.00093 0.00177 0.00354
O26 0.00114 -0.00018 -0.00292
O27 0.00342 -0.00058 0.00061
O28 -0.00191 0.00009 0.00445
S1 0.00444 0.00289 -0.00133
S2 -0.24335 -0.18086 -0.09976
S3 0.00192 0.00603 0.00153
S4 -0.00098 -0.01612 0.00607
S5 -0.00448 0.01288 0.00096
S6 -0.00068 -0.00289 -0.00162
S7 -0.00277 0.00251 -0.00492
Ti1 0.00958 0.00728 -0.01422
Ti2 -0.00034 0.00062 0.00216
Sn1 0.00082 0.00500 0.00893
Sn2 0.00048 -0.00342 0.00149
Sn3 -0.01603 -0.03614 0.00460

O6 moved by -0.00125 0.01495 0.00001
O1 0.00894 -0.02444 0.00369
O2 -0.00277 0.00266 0.00502
O3 -0.00162 -0.01295 -0.00194
O4 0.00227 -0.00035 -0.00264
O5 -0.00055 0.00636 0.00356
O6 -0.25834 -0.41714 -0.18343
O7 0.00460 0.00970 -0.00176
O8 -0.00089 0.00388 0.00201
O9 0.00312 -0.00337 0.00473
O10 0.00094 -0.00786 0.01043
O11 0.00028 -0.00062 0.00169
O12 0.00063 0.00294 -0.00085
O13 -0.00596 0.00957 -0.00097
O14 -0.00716 0.00760 -0.00417
O15 0.04956 0.07201 -0.00756
O16 0.00328 0.00699 0.00053
O17 0.01529 0.02626 0.04742
O18 -0.00045 0.00279 0.01436
O19 0.00085 -0.00272 0.00900
O20 -0.00421 -0.00442 0.00138
O21 -0.00390 0.00484 0.00047
O22 0.00067 -0.00080 0.00090
O23 0.00168 0.00684 0.00620
O24 0.00090 -0.00827 -0.00672
O25 -0.00180 -0.00079 -0.00684
O26 -0.00048 0.00149 0.00531
O27 0.00633 -0.00458 -0.00189
O28 0.00107 0.00356 -0.00801
S1 0.00440 -0.00054 -0.00478
S2 0.17854 0.33325 0.13649
S3 0.01035 -0.02035 -0.00903
S4 0.00192 0.02213 -0.00464
S5 0.00158 -0.01523 -0.00435
S6 -0.00013 0.00296 -0.00887
S7 -0.00751 0.00422 0.00270
Ti1 -0.01221 -0.01849 0.02325
Ti2 0.00060 -0.00217 -0.00750
Sn1 -0.00241 -0.01486 -0.01309
Sn2 0.00183 0.00321 0.00229
Sn3 0.01079 0.02670 -0.00243

O6 moved by 0.00125 -0.01495 -0.00001
O1 -0.01515 0.02630 -0.00423
O2 -0.00011 -0.00190 -0.00253
O3 -0.00182 -0.01517 -0.00226
O4 0.00178 -0.00213 -0.00391
O5 0.00677 -0.01578 -0.01007
O6 0.24091 0.40126 0.17186
O7 -0.00198 -0.00352 -0.00124
O8 0.00038 0.00837 0.00111
O9 0.00059 0.00559 -0.00106
O10 -0.00017 0.01821 -0.01603
O11 -0.00074 0.00068 -0.00090
O12 0.00562 -0.01656 -0.00138
O13 0.00261 -0.00729 0.00111
O14 -0.00600 0.00579 -0.00543
O15 -0.04874 -0.06715 0.00710
O16 -0.00546 -0.00683 -0.00066
O17 -0.01414 -0.02489 -0.04798
O18 -0.00083 -0.00030 0.01040
O19 -0.00121 0.00205 -0.00290
O20 0.00061 0.00654 -0.00276
O21 0.00299 -0.00500 0.00056
O22 0.00125 -0.00065 -0.00085
O23 -0.00202 -0.00467 0.00188
O24 -0.00160 0.00896 0.00622
O25 0.00247 0.00266 0.00706
O26 0.00213 -0.00087 -0.00597
O27 0.00202 0.00091 0.00176
O28 -0.00303 -0.00427 0.01324
S1 0.00448 0.00434 -0.00089
S2 -0.15615 -0.31767 -0.12038
S3 -0.00112 0.01485 0.00466
S4 -0.00392 -0.03067 0.00636
S5 -0.00767 0.01861 0.00368
S6 -0.00132 -0.00517 0.00001
S7 0.00127 0.00203 -0.00908
Ti1 0.01296 0.01515 -0.02362
Ti2 -0.00062 0.00155 0.00502
Sn1 0.00261 0.01367 0.01559
Sn2 0.00018 -0.00507 0.00008
Sn3 -0.01786 -0.02197 0.00638

O6 moved by -0.00154 -0.00380 0.01443
O1 0.00861 0.01370 -0.01653
O2 -0.00193 -0.00048 0.00401
O3 -0.00140 -0.01310 -0.00095
O4 0.00200 -0.00062 -0.00236
O5 0.00453 -0.00533 -0.00437
O6 -0.03662 -0.04303 -0.16028
O7 0.00402 0.00614 -0.00432
O8 -0.00118 0.00441 0.00341
O9 0.00458 0.00093 0.00439
O10 0.00285 0.01008 -0.00316
O11 0.00040 -0.00073 0.00186
O12 0.00277 -0.00767 -0.00229
O13 -0.00017 -0.00188 0.00061
O14 -0.00673 0.00712 -0.00391
O15 -0.02054 -0.03990 -0.01361
O16 -0.00277 -0.00184 0.00028
O17 0.01392 0.05286 0.03958
O18 -0.00044 0.00218 0.01461
O19 0.00062 -0.00223 0.00839
O20 0.00151 -0.00128 0.01113
O21 -0.00315 0.00291 -0.00237
O22 0.00067 -0.00093 0.00140
O23 -0.00231 -0.00110 -0.00217
O24 0.00274 -0.00227 0.00185
O25 0.00113 0.00047 0.00251
O26 -0.00042 0.00120 0.00509
O27 0.00300 -0.00167 0.00034
O28 -0.00163 -0.00421 0.00743
S1 0.00438 0.00020 -0.00633
S2 0.04965 0.04126 0.13889
S3 0.00537 0.00078 -0.00392
S4 -0.00747 -0.00434 -0.00425
S5 -0.00053 0.00150 0.00964
S6 -0.00044 0.00149 -0.01009
S7 -0.00062 0.00380 -0.00610
Ti1 0.00429 0.00896 -0.00492
Ti2 0.00027 -0.00085 -0.00749
Sn1 -0.00292 -0.01042 -0.00832
Sn2 0.00161 0.00137 -0.00518
Sn3 -0.02767 -0.01750 0.01747

O6 moved by 0.00154 0.00380 -0.01443
O1 -0.01415 -0.01121 0.01604
O2 -0.00096 0.00121 -0.00145
O3 -0.00204 -0.01502 -0.00325
O4 0.00205 -0.00187 -0.00419
O5 0.00175 -0.00409 -0.00214
O6 0.03861 0.04605 0.16612
O7 -0.00135 0.00009 0.00128
O8 0.00067 0.00785 -0.00028
O9 -0.00092 0.00129 -0.00073
O10 -0.00199 0.00018 -0.00246
O11 -0.00086 0.00079 -0.00106
O12 0.00348 -0.00597 0.00004
O13 -0.00315 0.00410 -0.00045
O14 -0.00643 0.00628 -0.00568
O15 0.01943 0.04203 0.01370
O16 0.00055 0.00197 -0.00040
O17 -0.01298 -0.05019 -0.04005
O18 -0.00084 0.00031 0.01017
O19 -0.00099 0.00155 -0.00227
O20 -0.00524 0.00346 -0.01300
O21 0.00219 -0.00300 0.00334
O22 0.00125 -0.00053 -0.00134
O23 0.00191 0.00323 0.01016
O24 -0.00359 0.00314 -0.00235
O25 -0.00040 0.00147 -0.00213
O26 0.00206 -0.00057 -0.00569
O27 0.00535 -0.00202 -0.00046
O28 -0.00035 0.00343 -0.00221
S1 0.00450 0.00361 0.00065
S2 -0.04670 -0.04495 -0.13949
S3 0.00382 -0.00617 -0.00048
S4 0.00559 -0.00420 0.00601
S5 -0.00553 0.00186 -0.01014
S6 -0.00101 -0.00372 0.00119
S7 -0.00561 0.00248 -0.00031
Ti1 -0.00329 -0.01219 0.00413
Ti2 -0.00029 0.00025 0.00494
Sn1 0.00311 0.00925 0.01078
Sn2 0.00036 -0.00332 0.00753
Sn3 0.02198 0.02314 -0.01408

O7 moved by 0.01500 0.00000 0.00000
O1 -0.00542 0.00434 0.00259
O2 -0.00062 0.00134 -0.00243
O3 -0.00289 -0.01648 -0.00535
O4 0.00417 0.00008 -0.00536
O5 0.00327 -0.00344 -0.00412
O6 0.00140 0.00508 0.00522
O7 -0.32139 -0.17556 0.17418
O8 0.00035 0.00838 -0.00080
O9 0.00162 0.00080 0.00049
O10 0.00044 0.00549 -0.00342
O11 -0.00182 -0.00035 -0.00150
O12 -0.00873 -0.00587 -0.00296
O13 -0.00224 0.00159 -0.00201
O14 -0.00859 0.00824 -0.00640
O15 -0.00111 -0.00194 0.00714
O16 -0.00036 0.00073 -0.00320
O17 0.00938 0.01024 0.00994
O18 0.00168 -0.00794 -0.00890
O19 0.00025 0.00560 -0.00992
O20 -0.00121 0.00086 -0.00143
O21 0.09985 0.04131 -0.00314
O22 0.00272 -0.00180 -0.00195
O23 -0.00987 0.02106 -0.02786
O24 0.00014 -0.00194 -0.00118
O25 -0.00173 -0.00124 -0.00412
O26 0.00364 -0.00185 0.00838
O27 0.00334 -0.00067 0.00018
O28 -0.00159 0.00053 0.00345
S1 0.00495 -0.00016 0.00856
S2 0.00912 -0.00409 -0.01618
S3 0.00262 -0.00654 0.00365
S4 -0.00167 -0.00261 0.00275
S5 0.14205 0.09121 -0.06773
S6 -0.00069 -0.00245 0.00678
S7 -0.00227 0.00052 -0.00529
Ti1 0.00850 0.00778 0.00973
Ti2 0.00020 -0.00072 -0.00125
Sn1 0.07415 0.02356 -0.06275
Sn2 0.00148 -0.00009 0.00401
Sn3 -0.00312 -0.00300 0.00216

O7 moved by -0.01500 0.00000 0.00000
O1 0.00005 -0.00181 -0.00283
O2 -0.00230 -0.00061 0.00510
O3 -0.00053 -0.01155 0.00119
O4 -0.00012 -0.00255 -0.00117
O5 0.00297 -0.00593 -0.00232
O6 -0.00042 -0.00167 -0.00234
O7 0.32815 0.17488 -0.17858
O8 -0.00088 0.00378 0.00397
O9 0.00207 0.00140 0.00321
O10 0.00045 0.00471 -0.00206
O11 0.00139 0.00040 0.00236
O12 0.01449 -0.00845 0.00089
O13 -0.00112 0.00067 0.00220
O14 -0.00456 0.00516 -0.00316
O15 0.00013 0.00379 -0.00743
O16 -0.00186 -0.00058 0.00316
O17 -0.00874 -0.00941 -0.01181
O18 -0.00281 0.01070 0.03398
O19 -0.00057 -0.00651 0.01638
O20 -0.00244 0.00128 -0.00003
O21 -0.09858 -0.03923 0.00347
O22 -0.00082 0.00035 0.00207
O23 0.00875 -0.01902 0.03611
O24 -0.00091 0.00274 0.00069
O25 0.00248 0.00320 0.00452
O26 -0.00195 0.00248 -0.00892
O27 0.00504 -0.00306 -0.00032
O28 -0.00043 -0.00122 0.00159
S1 0.00397 0.00390 -0.01433
S2 -0.00557 0.00147 0.01868
S3 0.00668 0.00114 -0.00822
S4 -0.00017 -0.00586 -0.00096
S5 -0.14458 -0.08029 0.06284
S6 -0.00074 0.00033 -0.01588
S7 -0.00397 0.00584 -0.00100
Ti1 -0.00777 -0.01127 -0.01054
Ti2 -0.00021 0.00008 -0.00146
Sn1 -0.08244 -0.02641 0.07089
Sn2 0.00050 -0.00183 -0.00169
Sn3 -0.00264 0.00896 0.00172

O7 moved by -0.00125 0.01495 0.00001
O1 -0.00382 0.01441 0.00915
O2 -0.00014 0.00125 -0.00460
O3 -0.00212 -0.01590 -0.00230
O4 0.00075 -0.00296 -0.00258
O5 0.00356 -0.00416 -0.00493
O6 0.00524 0.00850 0.00666
O7 -0.15415 -0.38231 0.14774
O8 0.00090 0.01111 -0.00161
O9 0.00164 0.00133 0.00056
O10 0.00041 0.00735 -0.00492
O11 -0.00200 0.00038 -0.00263
O12 0.03321 0.05549 -0.02349
O13 -0.00186 0.00126 -0.00248
O14 -0.00492 0.00477 -0.00466
O15 -0.00134 -0.00394 0.00867
O16 -0.00074 0.00074 -0.00339
O17 0.00758 0.01318 0.01445
O18 -0.00328 -0.00269 0.01616
O19 0.00177 0.01044 -0.01773
O20 -0.00114 0.00113 -0.00120
O21 0.02935 -0.01182 0.00427
O22 0.00282 -0.00156 -0.00351
O23 0.00922 -0.00329 -0.01981
O24 0.00006 -0.00135 -0.00043
O25 -0.00147 -0.00097 -0.00346
O26 -0.00226 -0.00260 -0.00621
O27 0.00285 0.00136 0.00053
O28 -0.00101 0.00224 0.00379
S1 0.00354 0.00454 -0.00387
S2 0.00325 -0.00599 -0.02498
S3 0.00204 -0.00598 0.00581
S4 -0.00228 -0.00458 0.00156
S5 0.09090 0.30097 -0.11182
S6 -0.00037 -0.00631 0.01104
S7 -0.00426 -0.00447 -0.00916
Ti1 0.00899 0.00920 0.00879
Ti2 -0.00096 0.00393 0.00777
Sn1 -0.01838 0.02083 0.00372
Sn2 0.00094 -0.00126 0.00325
Sn3 -0.00258 -0.01231 0.00581

O7 moved by 0.00125 -0.01495 -0.00001
O1 -0.00170 -0.01208 -0.00951
O2 -0.00274 -0.00050 0.00709
O3 -0.00134 -0.01227 -0.00194
O4 0.00332 0.00049 -0.00401
O5 0.00271 -0.00522 -0.00157
O6 -0.00420 -0.00494 -0.00369
O7 0.14110 0.36825 -0.13674
O8 -0.00141 0.00113 0.00476
O9 0.00203 0.00088 0.00307
O10 0.00047 0.00293 -0.00066
O11 0.00156 -0.00029 0.00344
O12 -0.02611 -0.06537 0.02055
O13 -0.00149 0.00100 0.00262
O14 -0.00826 0.00863 -0.00497
O15 0.00033 0.00585 -0.00878
O16 -0.00146 -0.00057 0.00325
O17 -0.00693 -0.01195 -0.01598
O18 0.00203 0.00508 0.00842
O19 -0.00219 -0.01124 0.02407
O20 -0.00249 0.00101 -0.00028
O21 -0.02953 0.01145 -0.00314
O22 -0.00093 0.00015 0.00359
O23 -0.00952 0.00507 0.02745
O24 -0.00083 0.00212 -0.00008
O25 0.00218 0.00289 0.00378
O26 0.00385 0.00327 0.00550
O27 0.00550 -0.00501 -0.00063
O28 -0.00097 -0.00287 0.00129
S1 0.00535 -0.00070 -0.00157
S2 0.00052 0.00308 0.02699
S3 0.00715 0.00052 -0.01015
S4 0.00039 -0.00393 0.00031
S5 -0.08310 -0.27926 0.09856
S6 -0.00108 0.00401 -0.01993
S7 -0.00208 0.01065 0.00268
Ti1 -0.00805 -0.01251 -0.00939
Ti2 0.00094 -0.00460 -0.01020
Sn1 0.01908 -0.02245 -0.00156
Sn2 0.00106 -0.00065 -0.00088
Sn3 -0.00322 0.01797 -0.00175

O7 moved by -0.00154 -0.00380 0.01443
O1 -0.00018 0.00071 -0.00431
O2 -0.00433 -0.00244 0.01399
O3 0.00061 -0.00871 0.00245
O4 -0.00037 -0.00163 0.00108
O5 0.00218 -0.00665 -0.00035
O6 -0.00013 -0.00058 -0.00308
O7 0.24479 0.26266 -0.29268
O8 -0.00176 0.00023 0.00558
O9 0.00286 0.00179 0.00556
O10 0.00029 0.00465 -0.00089
O11 0.00121 -0.00151 0.00386
O12 -0.00747 -0.02285 -0.01285
O13 -0.00037 -0.00123 0.00495
O14 -0.00535 0.00639 -0.00156
O15 0.00307 0.01022 -0.00396
O16 -0.00390 -0.00295 0.00749
O17 -0.00277 -0.00829 -0.01867
O18 -0.00776 0.01842 0.04265
O19 -0.00292 -0.01297 0.02559
O20 -0.00336 0.00153 0.00171
O21 -0.04195 -0.00468 -0.02099
O22 -0.00010 -0.00114 0.00428
O23 -0.02778 -0.04522 0.07110
O24 -0.00162 0.00541 0.00269
O25 0.00498 0.00546 0.01068
O26 0.00714 0.00086 0.00972
O27 0.00528 -0.00392 -0.00110
O28 -0.00063 -0.00152 0.00028
S1 0.00231 -0.00101 -0.02106
S2 -0.00656 -0.00640 0.02714
S3 0.01089 0.00691 -0.01821
S4 0.00048 -0.00847 -0.00540
S5 -0.09447 -0.17163 0.18557
S6 -0.00142 0.00560 -0.02239
S7 -0.00319 0.00737 0.00213
Ti1 -0.01382 -0.01548 -0.02609
Ti2 0.00056 0.00096 -0.01789
Sn1 -0.05157 -0.01788 0.04827
Sn2 -0.00007 -0.00243 -0.00649
Sn3 -0.00284 0.01040 0.00120

O7 moved by 0.00154 0.00380 -0.01443
O1 -0.00528 0.00190 0.00413
O2 0.00143 0.00320 -0.01140
O3 -0.00401 -0.01933 -0.00661
O4 0.00440 -0.00085 -0.00759
O5 0.00407 -0.00265 -0.00609
O6 0.00116 0.00407 0.00605
O7 -0.24992 -0.27483 0.29731
O8 0.00122 0.01193 -0.00242
O9 0.00083 0.00039 -0.00186
O10 0.00058 0.00553 -0.00456
O11 -0.00165 0.00156 -0.00303
O12 0.01364 0.00905 0.01117
O13 -0.00297 0.00351 -0.00477
O14 -0.00782 0.00702 -0.00802
O15 -0.00410 -0.00842 0.00390
O16 0.00173 0.00314 -0.00768
O17 0.00358 0.00963 0.01702
O18 0.00630 -0.01543 -0.01745
O19 0.00246 0.01186 -0.01902
O20 -0.00030 0.00059 -0.00316
O21 0.04104 0.00463 0.02244
O22 0.00201 -0.00032 -0.00418
O23 0.02874 0.04937 -0.06671
O24 0.00086 -0.00467 -0.00318
O25 -0.00430 -0.00355 -0.01040
O26 -0.00533 -0.00025 -0.01028
O27 0.00310 0.00020 0.00096
O28 -0.00137 0.00085 0.00476
S1 0.00655 0.00478 0.01532
S2 0.01019 0.00354 -0.02515
S3 -0.00172 -0.01247 0.01377
S4 -0.00232 0.00006 0.00717
S5 0.09927 0.19208 -0.19361
S6 -0.00001 -0.00774 0.01339
S7 -0.00310 -0.00105 -0.00842
Ti1 0.01494 0.01234 0.02560
Ti2 -0.00056 -0.00159 0.01531
Sn1 0.04748 0.01597 -0.04421
Sn2 0.00206 0.00055 0.00884
Sn3 -0.00291 -0.00458 0.00263

O8 moved by 0.01500 0.00000 0.00000
O1 -0.00255 0.00099 -0.00077
O2 -0.00116 0.00101 0.00619
O3 0.00047 -0.01034 -0.00083
O4 0.00569 0.00229 -0.00319
O5 0.00261 -0.00416 -0.00236
O6 0.00015 0.00110 0.00032
O7 0.00192 0.00431 -0.00265
O8 -0.14505 -0.16493 0.01021
O9 0.00327 0.00021 0.00301
O10 0.00262 0.00677 -0.00482
O11 0.04548 0.08009 0.01765
O12 0.00308 -0.00605 -0.00135
O13 -0.00086 0.00001 0.00078
O14 -0.00861 0.00927 -0.00495
O15 -0.00016 0.00134 -0.00130
O16 -0.00244 -0.00102 0.00094
O17 0.00101 -0.00021 -0.00352
O18 -0.00020 0.00361 0.01363
O19 -0.01929 0.01240 -0.00619
O20 0.00582 0.00517 -0.01039
O21 -0.00109 0.00053 -0.00040
O22 -0.00076 -0.04249 -0.01099
O23 -0.00057 0.00096 0.00257
O24 0.00114 -0.00191 -0.00159
O25 -0.00191 -0.00158 -0.00148
O26 0.00194 0.00175 -0.00228
O27 0.00509 -0.00166 0.00069
O28 -0.00109 -0.00097 0.00271
S1 0.00438 -0.00290 -0.00273
S2 0.00109 -0.00072 0.00463
S3 0.00620 -0.00170 -0.00700
S4 -0.01019 -0.00249 0.00420
S5 -0.00258 -0.00018 0.00176
S6 0.12588 0.12382 -0.00675
S7 -0.00206 0.00349 -0.00393
Ti1 0.00122 0.00187 0.00211
Ti2 -0.02213 -0.01525 -0.00392
Sn1 0.00120 -0.00356 0.00677
Sn2 0.00499 -0.00110 0.00188
Sn3 -0.00259 0.00220 0.00335

O8 moved by -0.01500 0.00000 0.00000
O1 -0.00295 0.00156 0.00056
O2 -0.00170 -0.00026 -0.00370
O3 -0.00391 -0.01785 -0.00339
O4 -0.00163 -0.00479 -0.00334
O5 0.00366 -0.00521 -0.00413
O6 0.00088 0.00244 0.00267
O7 0.00069 0.00189 -0.00032
O8 0.14630 0.17733 -0.00817
O9 0.00043 0.00200 0.00070
O10 -0.00176 0.00343 -0.00066
O11 -0.04481 -0.07813 -0.01606
O12 0.00317 -0.00761 -0.00089
O13 -0.00249 0.00227 -0.00063
O14 -0.00452 0.00405 -0.00464
O15 -0.00085 0.00050 0.00121
O16 0.00025 0.00120 -0.00108
O17 -0.00014 0.00165 0.00217
O18 -0.00107 -0.00118 0.01111
O19 0.01874 -0.01359 0.01250
O20 -0.00955 -0.00310 0.00907
O21 0.00017 -0.00067 0.00142
O22 0.00309 0.04071 0.01119
O23 0.00019 0.00120 0.00547
O24 -0.00193 0.00273 0.00112
O25 0.00263 0.00355 0.00182
O26 -0.00025 -0.00118 0.00159
O27 0.00326 -0.00206 -0.00088
O28 -0.00090 0.00033 0.00233
S1 0.00450 0.00687 -0.00292
S2 0.00272 -0.00209 -0.00267
S3 0.00301 -0.00378 0.00265
S4 0.00841 -0.00601 -0.00245
S5 -0.00351 0.00356 -0.00234
S6 -0.12995 -0.12725 -0.00220
S7 -0.00422 0.00278 -0.00237
Ti1 -0.00032 -0.00526 -0.00275
Ti2 0.02179 0.01476 0.00147
Sn1 -0.00117 0.00250 -0.00459
Sn2 -0.00311 -0.00090 0.00053
Sn3 -0.00319 0.00360 0.00057

O8 moved by -0.00125 0.01495 0.00001
O1 -0.00178 -0.00004 -0.00155
O2 -0.00477 -0.00027 0.01392
O3 0.00044 -0.00002 -0.00118
O4 0.00659 0.01050 -0.00522
O5 0.00161 -0.00309 0.00005
O6 -0.00046 -0.00051 -0.00092
O7 0.00357 0.00823 -0.00587
O8 -0.16991 -0.88989 0.02297
O9 -0.00034 0.00555 -0.00764
O10 0.00238 0.00919 -0.00836
O11 0.02494 0.02442 0.00440
O12 0.00304 -0.00274 -0.00095
O13 0.00062 -0.00187 0.00221
O14 -0.01339 0.01806 -0.00679
O15 0.00035 0.00146 -0.00275
O16 -0.00423 -0.00350 0.00250
O17 0.00184 -0.00201 -0.00817
O18 0.00035 0.00826 0.01465
O19 0.00395 0.04050 -0.02488
O20 0.00459 0.00589 -0.01161
O21 -0.00244 0.00230 -0.00206
O22 -0.01839 0.06272 0.01046
O23 -0.00108 0.00145 0.00043
O24 0.00146 -0.00423 -0.00394
O25 -0.00373 -0.00684 -0.00760
O26 0.00061 0.00464 -0.00499
O27 0.00321 -0.00217 0.00230
O28 -0.00249 -0.00182 0.00533
S1 0.00096 -0.02244 0.00027
S2 -0.00090 0.00166 0.00982
S3 0.00837 0.00093 -0.01533
S4 -0.00536 -0.00339 0.01507
S5 -0.00192 -0.00697 0.00475
S6 0.14473 0.78631 -0.02449
S7 -0.00205 0.00244 -0.00972
Ti1 0.00167 0.00763 0.00542
Ti2 0.01781 -0.03236 -0.00553
Sn1 0.00736 -0.01394 0.02138
Sn2 -0.00531 -0.00627 0.02114
Sn3 -0.00190 0.00224 0.00246

O8 moved by 0.00125 -0.01495 -0.00001
O1 -0.00371 0.00258 0.00132
O2 0.00185 0.00100 -0.01131
O3 -0.00379 -0.02802 -0.00299
O4 -0.00253 -0.01290 -0.00133
O5 0.00465 -0.00627 -0.00651
O6 0.00147 0.00402 0.00388
O7 -0.00090 -0.00194 0.00282
O8 0.14788 0.82045 -0.01713
O9 0.00399 -0.00340 0.01138
O10 -0.00149 0.00106 0.00283
O11 -0.02521 -0.02457 -0.00360
O12 0.00321 -0.01086 -0.00129
O13 -0.00395 0.00411 -0.00205
O14 0.00018 -0.00459 -0.00281
O15 -0.00134 0.00040 0.00261
O16 0.00201 0.00363 -0.00262
O17 -0.00095 0.00341 0.00671
O18 -0.00162 -0.00570 0.01016
O19 -0.00400 -0.04022 0.03016
O20 -0.00820 -0.00377 0.01012
O21 0.00151 -0.00241 0.00305
O22 0.01970 -0.06179 -0.00964
O23 0.00070 0.00072 0.00755
O24 -0.00223 0.00500 0.00342
O25 0.00446 0.00875 0.00782
O26 0.00102 -0.00401 0.00432
O27 0.00507 -0.00144 -0.00245
O28 0.00048 0.00119 -0.00027
S1 0.00789 0.02600 -0.00596
S2 0.00468 -0.00444 -0.00773
S3 0.00087 -0.00636 0.01088
S4 0.00347 -0.00511 -0.01316
S5 -0.00417 0.01023 -0.00525
S6 -0.12504 -0.70958 0.01271
S7 -0.00413 0.00373 0.00343
Ti1 -0.00073 -0.01091 -0.00593
Ti2 -0.01743 0.03161 0.00304
Sn1 -0.00708 0.01262 -0.01893
Sn2 0.00728 0.00420 -0.01874
Sn3 -0.00388 0.00356 0.00148

O8 moved by -0.00154 -0.00380 0.01443
O1 -0.00318 0.00170 0.00216
O2 -0.00078 0.00074 -0.00283
O3 -0.00379 -0.01991 -0.00555
O4 0.00187 -0.00286 -0.00494
O5 0.00313 -0.00393 -0.00295
O6 0.00133 0.00289 0.00428
O7 -0.00160 -0.00156 0.00263
O8 0.06695 0.26311 -0.11441
O9 0.00310 -0.00295 0.00974
O10 -0.00148 0.00042 0.00375
O11 0.00636 0.00768 -0.01804
O12 0.00314 -0.00761 0.00013
O13 -0.00261 0.00295 0.00028
O14 -0.00598 0.00470 -0.00628
O15 -0.00173 -0.00189 0.00453
O16 0.00080 0.00236 -0.00008
O17 -0.00076 0.00217 0.00658
O18 -0.00093 -0.00505 0.00589
O19 -0.00195 -0.08087 0.03605
O20 -0.00822 -0.00298 0.00931
O21 0.00009 -0.00089 0.00187
O22 -0.00612 0.02565 -0.01240
O23 0.00051 0.00143 0.00959
O24 -0.00189 0.00316 0.00313
O25 0.00276 0.00495 0.00760
O26 0.00380 -0.00237 -0.00972
O27 0.00327 0.00038 0.00052
O28 -0.00108 0.00006 0.00334
S1 0.00435 0.01020 0.00624
S2 0.00386 -0.00091 -0.01009
S3 0.00275 -0.00610 0.00007
S4 0.00419 -0.00333 -0.01181
S5 -0.00187 0.00566 -0.00693
S6 -0.05232 -0.21491 0.11227
S7 -0.00198 0.00089 -0.00203
Ti1 -0.00127 -0.00686 -0.01095
Ti2 0.00369 0.00127 0.00866
Sn1 -0.01281 0.01594 -0.01170
Sn2 -0.00046 0.00294 -0.00429
Sn3 -0.00317 0.00374 -0.00365

O8 moved by 0.00154 0.00380 -0.01443
O1 -0.00231 0.00084 -0.00237
O2 -0.00208 0.00001 0.00523
O3 0.00034 -0.00828 0.00136
O4 0.00211 0.00024 -0.00156
O5 0.00314 -0.00543 -0.00356
O6 -0.00031 0.00062 -0.00129
O7 0.00428 0.00785 -0.00567
O8 -0.06739 -0.25409 0.11541
O9 0.00056 0.00500 -0.00591
O10 0.00235 0.00976 -0.00922
O11 -0.00719 -0.00835 0.01882
O12 0.00310 -0.00600 -0.00236
O13 -0.00076 -0.00064 -0.00015
O14 -0.00711 0.00858 -0.00327
O15 0.00072 0.00373 -0.00463
O16 -0.00296 -0.00215 -0.00008
O17 0.00164 -0.00076 -0.00799
O18 -0.00035 0.00758 0.01896
O19 0.00182 0.08277 -0.03127
O20 0.00453 0.00506 -0.01068
O21 -0.00100 0.00076 -0.00085
O22 0.00818 -0.02769 0.01235
O23 -0.00089 0.00075 -0.00157
O24 0.00111 -0.00237 -0.00361
O25 -0.00208 -0.00298 -0.00715
O26 -0.00223 0.00297 0.00930
O27 0.00509 -0.00407 -0.00065
O28 -0.00094 -0.00072 0.00174
S1 0.00456 -0.00622 -0.01208
S2 -0.00008 -0.00186 0.01211
S3 0.00643 0.00057 -0.00432
S4 -0.00604 -0.00512 0.01354
S5 -0.00424 -0.00239 0.00637
S6 0.05108 0.21464 -0.11778
S7 -0.00431 0.00534 -0.00437
Ti1 0.00214 0.00344 0.01027
Ti2 -0.00385 -0.00141 -0.01127
Sn1 0.01313 -0.01722 0.01400
Sn2 0.00234 -0.00485 0.00664
Sn3 -0.00262 0.00209 0.00756

O9 moved by 0.01500 0.00000 0.00000
O1 -0.00335 0.00190 0.00146
O2 -0.00050 -0.00012 -0.00233
O3 0.00002 -0.01523 -0.00649
O4 0.00128 0.00057 -0.00220
O5 0.00422 -0.00723 -0.00470
O6 0.00141 0.00308 0.00479
O7 0.00110 0.00292 -0.00054
O8 0.00118 0.00411 0.00248
O9 -0.34791 0.07291 -0.30499
O10 -0.01021 0.00493 0.00722
O11 0.00141 -0.00469 0.00182
O12 0.00326 -0.00725 -0.00038
O13 -0.00149 -0.00002 -0.00153
O14 -0.00656 0.00638 -0.00516
O15 -0.00079 0.00331 0.00049
O16 -0.00096 0.00024 -0.00114
O17 -0.00046 0.00257 0.00315
O18 -0.00098 0.00138 0.01380
O19 0.00040 -0.00217 0.00641
O20 0.09294 -0.00333 0.04194
O21 -0.00010 -0.00004 0.00116
O22 0.00233 -0.00255 -0.00025
O23 -0.00054 0.00148 0.00413
O24 -0.01412 0.01328 0.02045
O25 -0.00271 -0.01456 -0.01944
O26 0.00060 0.00000 0.00148
O27 0.00352 -0.00118 0.00153
O28 -0.00158 -0.00077 0.00463
S1 0.00741 0.00282 -0.00421
S2 0.00241 -0.00576 -0.00554
S3 0.00199 0.00081 0.00243
S4 0.24495 -0.03455 0.21790
S5 -0.00354 0.00189 -0.00187
S6 -0.00289 0.00426 -0.00801
S7 -0.00175 0.00248 -0.00619
Ti1 0.01358 -0.01115 0.01315
Ti2 -0.00055 0.00283 0.00022
Sn1 -0.00025 -0.00094 -0.00426
Sn2 0.02166 -0.03029 0.03295
Sn3 -0.00443 0.00765 -0.00436

O9 moved by -0.01500 0.00000 0.00000
O1 -0.00210 0.00061 -0.00170
O2 -0.00240 0.00088 0.00494
O3 -0.00345 -0.01291 0.00223
O4 0.00280 -0.00305 -0.00433
O5 0.00202 -0.00209 -0.00173
O6 -0.00045 0.00038 -0.00184
O7 0.00155 0.00335 -0.00249
O8 -0.00167 0.00821 0.00062
O9 0.34477 -0.07071 0.29148
O10 0.01052 0.00582 -0.01373
O11 -0.00186 0.00481 -0.00103
O12 0.00298 -0.00633 -0.00187
O13 -0.00186 0.00231 0.00172
O14 -0.00661 0.00702 -0.00444
O15 -0.00022 -0.00153 -0.00058
O16 -0.00123 -0.00007 0.00104
O17 0.00136 -0.00118 -0.00462
O18 -0.00029 0.00111 0.01095
O19 -0.00079 0.00153 -0.00035
O20 -0.09362 0.00481 -0.04134
O21 -0.00085 -0.00008 -0.00016
O22 -0.00042 0.00113 0.00032
O23 0.00017 0.00069 0.00390
O24 0.01288 -0.01275 -0.02125
O25 0.00353 0.01692 0.02012
O26 0.00105 0.00063 -0.00213
O27 0.00485 -0.00254 -0.00169
O28 -0.00043 0.00012 0.00039
S1 0.00146 0.00097 -0.00146
S2 0.00131 0.00309 0.00762
S3 0.00727 -0.00634 -0.00692
S4 -0.23891 0.02423 -0.19825
S5 -0.00253 0.00137 0.00134
S6 0.00146 -0.00657 -0.00086
S7 -0.00453 0.00381 -0.00012
Ti1 -0.01292 0.00798 -0.01400
Ti2 0.00053 -0.00348 -0.00277
Sn1 0.00046 -0.00032 0.00673
Sn2 -0.02259 0.03010 -0.03225
Sn3 -0.00128 -0.00193 0.00848

O9 moved by -0.00125 0.01495 0.00001
O1 -0.00107 -0.00232 -0.00078
O2 -0.00111 0.00290 0.00053
O3 -0.00514 -0.01415 0.00219
O4 0.00169 0.00263 0.00043
O5 0.00152 0.00049 -0.00137
O6 -0.00198 -0.00304 -0.00048
O7 0.00104 0.00335 -0.00084
O8 -0.00127 0.01074 -0.00161
O9 0.10348 -0.13712 0.07754
O10 -0.01661 0.02289 -0.07082
O11 0.00005 0.00298 -0.00013
O12 0.00263 -0.00421 -0.00036
O13 -0.00478 0.00632 0.00063
O14 -0.00778 0.00789 -0.00447
O15 -0.00172 -0.00439 0.00388
O16 0.00188 0.00450 -0.00002
O17 0.00095 -0.00116 -0.00189
O18 -0.00081 0.00167 0.01363
O19 -0.00043 0.00175 0.00063
O20 -0.02955 -0.02005 -0.01007
O21 -0.00013 0.00011 0.00135
O22 -0.00047 0.00169 0.00008
O23 0.00060 0.00296 0.00861
O24 0.01448 -0.00066 0.03900
O25 -0.00557 0.01824 0.01381
O26 0.00093 0.00114 -0.00041
O27 0.00442 -0.00247 -0.00149
O28 -0.00080 -0.00005 0.00073
S1 0.00666 0.00091 -0.00663
S2 0.00081 0.00968 0.00088
S3 0.00525 -0.01399 -0.00247
S4 -0.03973 0.10505 -0.03852
S5 -0.00251 -0.00085 -0.00541
S6 -0.00080 -0.00805 -0.00228
S7 -0.00385 0.00352 -0.00083
Ti1 0.00069 -0.01166 -0.01276
Ti2 -0.00016 -0.00727 -0.00122
Sn1 0.00052 -0.00134 0.00199
Sn2 -0.02242 0.02331 -0.01502
Sn3 0.00108 -0.00197 0.01395

O9 moved by 0.00125 -0.01495 -0.00001
O1 -0.00442 0.00486 0.00055
O2 -0.00180 -0.00214 0.00206
O3 0.00174 -0.01396 -0.00644
O4 0.00235 -0.00520 -0.00705
O5 0.00473 -0.00981 -0.00509
O6 0.00298 0.00654 0.00342
O7 0.00160 0.00291 -0.00218
O8 0.00075 0.00160 0.00464
O9 -0.09675 0.13770 -0.07204
O10 0.01746 -0.01297 0.06660
O11 -0.00050 -0.00289 0.00093
O12 0.00362 -0.00940 -0.00189
O13 0.00143 -0.00402 -0.00045
O14 -0.00537 0.00550 -0.00512
O15 0.00072 0.00620 -0.00401
O16 -0.00408 -0.00434 -0.00009
O17 -0.00006 0.00257 0.00043
O18 -0.00047 0.00082 0.01112
O19 0.00005 -0.00239 0.00545
O20 0.02595 0.02251 0.00850
O21 -0.00080 -0.00023 -0.00035
O22 0.00238 -0.00312 -0.00001
O23 -0.00097 -0.00080 -0.00059
O24 -0.01512 0.00127 -0.03910
O25 0.00604 -0.01573 -0.01299
O26 0.00072 -0.00052 -0.00023
O27 0.00395 -0.00124 0.00135
O28 -0.00121 -0.00060 0.00432
S1 0.00223 0.00291 0.00096
S2 0.00298 -0.01241 0.00126
S3 0.00401 0.00846 -0.00199
S4 0.03602 -0.11249 0.03741
S5 -0.00358 0.00414 0.00488
S6 -0.00065 0.00576 -0.00660
S7 -0.00242 0.00277 -0.00551
Ti1 -0.00005 0.00863 0.01204
Ti2 0.00015 0.00665 -0.00133
Sn1 -0.00032 0.00009 0.00044
Sn2 0.02354 -0.02534 0.01663
Sn3 -0.00685 0.00773 -0.00993

O9 moved by -0.00154 -0.00380 0.01443
O1 -0.00523 0.00390 0.00280
O2 0.00055 0.00042 -0.00795
O3 -0.00680 -0.00189 0.00875
O4 0.00327 0.00365 -0.00231
O5 0.00546 -0.00930 -0.00707
O6 0.00329 0.00582 0.00515
O7 0.00011 0.00177 0.00143
O8 0.00094 -0.00379 0.00770
O9 -0.28139 0.07744 -0.51942
O10 0.03293 -0.03363 0.07265
O11 0.00041 -0.00607 0.00162
O12 0.00358 -0.00882 0.00105
O13 -0.00224 0.00045 -0.00264
O14 -0.00816 0.00976 -0.00591
O15 -0.00076 0.00460 0.00051
O16 -0.00037 0.00084 -0.00266
O17 -0.00166 0.00412 0.00670
O18 0.00066 0.00533 0.01883
O19 0.00044 -0.00486 0.00987
O20 0.01921 0.01216 -0.01497
O21 0.00129 -0.00058 0.00268
O22 0.00310 -0.00416 -0.00087
O23 -0.00030 0.00190 0.00639
O24 0.01504 0.03133 0.02796
O25 -0.00736 -0.00895 -0.02430
O26 0.00064 0.00025 0.00320
O27 0.00326 -0.00078 0.00339
O28 -0.00192 -0.00132 0.00738
S1 0.00286 -0.01237 -0.00741
S2 0.00599 -0.00945 -0.00975
S3 0.00059 0.00173 0.00920
S4 0.20264 -0.06628 0.41784
S5 -0.00474 0.00413 -0.00542
S6 -0.00116 0.01357 -0.00955
S7 -0.00115 0.00254 -0.01022
Ti1 0.01855 -0.01788 0.01581
Ti2 -0.00010 0.00121 0.00303
Sn1 -0.00100 -0.00222 -0.01181
Sn2 0.00732 -0.00665 0.02553
Sn3 -0.00783 0.01206 -0.01724

O9 moved by 0.00154 0.00380 -0.01443
O1 -0.00029 -0.00131 -0.00302
O2 -0.00343 0.00034 0.01047
O3 0.00355 -0.02631 -0.01311
O4 0.00079 -0.00611 -0.00420
O5 0.00083 -0.00009 0.00057
O6 -0.00226 -0.00225 -0.00220
O7 0.00253 0.00448 -0.00444
O8 -0.00145 0.01621 -0.00475
O9 0.25846 -0.07199 0.48967
O10 -0.03096 0.04176 -0.07513
O11 -0.00085 0.00616 -0.00081
O12 0.00267 -0.00482 -0.00329
O13 -0.00110 0.00179 0.00277
O14 -0.00502 0.00367 -0.00366
O15 -0.00024 -0.00272 -0.00068
O16 -0.00184 -0.00067 0.00253
O17 0.00253 -0.00269 -0.00811
O18 -0.00194 -0.00281 0.00599
O19 -0.00082 0.00423 -0.00376
O20 -0.02305 -0.00983 0.01280
O21 -0.00221 0.00045 -0.00168
O22 -0.00120 0.00273 0.00095
O23 -0.00008 0.00026 0.00162
O24 -0.01511 -0.02967 -0.02782
O25 0.00804 0.01061 0.02442
O26 0.00100 0.00039 -0.00380
O27 0.00510 -0.00292 -0.00350
O28 -0.00009 0.00065 -0.00229
S1 0.00607 0.01606 0.00159
S2 -0.00215 0.00660 0.01185
S3 0.00860 -0.00717 -0.01356
S4 -0.17923 0.05540 -0.38441
S5 -0.00136 -0.00081 0.00488
S6 -0.00029 -0.01583 0.00060
S7 -0.00511 0.00375 0.00383
Ti1 -0.01743 0.01451 -0.01619
Ti2 0.00008 -0.00191 -0.00560
Sn1 0.00120 0.00093 0.01414
Sn2 -0.00594 0.00514 -0.02364
Sn3 0.00198 -0.00619 0.02094

O10 moved by 0.01500 0.00000 0.00000
O1 0.00112 -0.00118 -0.00443
O2 -0.00119 0.00135 0.00216
O3 -0.00233 -0.01438 -0.00220
O4 0.00177 -0.00130 -0.00290
O5 0.00405 -0.00503 -0.00230
O6 0.00774 0.00298 0.00518
O7 0.00132 0.00310 -0.00167
O8 0.00195 0.00825 0.00037
O9 -0.00847 -0.01701 0.02926
O10 -0.17635 -0.14634 0.07663
O11 -0.00008 0.00161 0.00046
O12 0.00312 -0.00626 -0.00118
O13 -0.00224 0.00213 0.00006
O14 -0.00669 0.00662 -0.00490
O15 -0.00080 -0.00128 0.00156
O16 -0.00028 0.00131 0.00002
O17 0.00147 0.00000 -0.00161
O18 -0.00076 0.00103 0.01200
O19 -0.00046 0.00051 0.00174
O20 0.04212 0.04882 -0.04995
O21 -0.00054 -0.00005 0.00046
O22 0.00045 0.00013 0.00008
O23 -0.00003 0.00134 0.00474
O24 -0.01798 0.00326 -0.00110
O25 0.00205 0.00290 0.00302
O26 0.00087 0.00048 -0.00078
O27 0.00435 -0.00218 -0.00100
O28 -0.00126 -0.00015 0.00136
S1 0.00535 0.00289 -0.00244
S2 -0.00415 0.00227 0.00292
S3 0.00425 -0.00623 -0.00178
S4 0.14885 0.12949 -0.08848
S5 -0.00272 0.00116 -0.00085
S6 -0.00033 -0.00419 -0.00347
S7 -0.00372 0.00336 -0.00143
Ti1 0.00103 -0.00329 -0.00468
Ti2 -0.00025 -0.00190 -0.00209
Sn1 0.00022 -0.00039 0.00300
Sn2 -0.01064 -0.00706 0.00810
Sn3 0.00921 -0.00676 0.02614

O10 moved by -0.01500 0.00000 0.00000
O1 -0.00658 0.00379 0.00426
O2 -0.00170 -0.00062 0.00039
O3 -0.00110 -0.01371 -0.00198
O4 0.00228 -0.00117 -0.00364
O5 0.00225 -0.00445 -0.00420
O6 -0.00661 0.00069 -0.00199
O7 0.00133 0.00316 -0.00134
O8 -0.00244 0.00399 0.00277
O9 0.01225 0.01889 -0.02542
O10 0.17790 0.15253 -0.07882
O11 -0.00037 -0.00155 0.00035
O12 0.00312 -0.00738 -0.00106
O13 -0.00108 0.00010 0.00010
O14 -0.00647 0.00678 -0.00469
O15 -0.00017 0.00321 -0.00173
O16 -0.00196 -0.00122 -0.00014
O17 -0.00059 0.00146 0.00024
O18 -0.00051 0.00148 0.01280
O19 0.00009 -0.00119 0.00441
O20 -0.04410 -0.04531 0.04676
O21 -0.00039 -0.00007 0.00054
O22 0.00147 -0.00158 -0.00001
O23 -0.00035 0.00081 0.00324
O24 0.01707 -0.00287 0.00071
O25 -0.00131 -0.00098 -0.00269
O26 0.00078 0.00015 0.00019
O27 0.00402 -0.00152 0.00089
O28 -0.00074 -0.00052 0.00373
S1 0.00353 0.00088 -0.00327
S2 0.00793 -0.00522 -0.00090
S3 0.00499 0.00086 -0.00260
S4 -0.15227 -0.13463 0.08819
S5 -0.00337 0.00215 0.00034
S6 -0.00111 0.00200 -0.00546
S7 -0.00254 0.00292 -0.00497
Ti1 -0.00028 0.00013 0.00413
Ti2 0.00024 0.00128 -0.00047
Sn1 -0.00002 -0.00088 -0.00067
Sn2 0.01244 0.00510 -0.00569
Sn3 -0.01564 0.01251 -0.02230

O10 moved by -0.00125 0.01495 0.00001
O1 0.00161 -0.00793 0.00327
O2 -0.00133 0.00444 0.00417
O3 -0.00206 -0.01729 -0.00459
O4 0.00173 -0.00273 -0.00340
O5 -0.00375 0.01254 0.00354
O6 -0.00563 -0.01188 0.00210
O7 0.00170 0.00537 -0.00131
O8 0.00121 0.01013 -0.00189
O9 0.00229 0.02049 -0.03528
O10 -0.14141 -0.47569 0.27107
O11 -0.00029 0.00287 -0.00045
O12 0.00164 0.00182 -0.00041
O13 -0.00961 0.01264 0.00043
O14 -0.00648 0.00582 -0.00468
O15 -0.00362 -0.01007 0.01057
O16 0.00662 0.01403 0.00035
O17 0.00093 -0.00270 -0.00187
O18 -0.00109 -0.00008 0.00949
O19 -0.00058 0.00168 -0.00086
O20 0.00972 -0.00204 -0.01169
O21 -0.00149 0.00152 0.00107
O22 0.00002 0.00113 -0.00042
O23 0.00068 0.00516 0.01182
O24 0.00602 0.09124 -0.00866
O25 -0.00014 0.00568 0.00252
O26 0.00099 0.00054 -0.00246
O27 0.00408 -0.00328 -0.00481
O28 -0.00110 0.00047 -0.00345
S1 0.00521 0.00775 0.00044
S2 0.00052 0.02111 -0.00465
S3 0.00489 -0.02971 -0.01044
S4 0.10877 0.38181 -0.20988
S5 -0.00024 -0.00828 -0.00924
S6 -0.00043 -0.00743 0.00027
S7 -0.00399 0.00307 0.00452
Ti1 0.02082 -0.03662 -0.01431
Ti2 0.00017 -0.00288 -0.00186
Sn1 0.00041 -0.00068 0.00608
Sn2 0.00669 -0.00963 0.01317
Sn3 -0.00349 0.01759 -0.00828

O10 moved by 0.00125 -0.01495 -0.00001
O1 -0.00703 0.01036 -0.00356
O2 -0.00154 -0.00367 -0.00170
O3 -0.00137 -0.01082 0.00040
O4 0.00232 0.00026 -0.00315
O5 0.01012 -0.02197 -0.00995
O6 0.00654 0.01528 0.00072
O7 0.00093 0.00088 -0.00168
O8 -0.00175 0.00208 0.00502
O9 0.00145 -0.01824 0.03791
O10 0.12720 0.45635 -0.25418
O11 -0.00018 -0.00282 0.00123
O12 0.00459 -0.01537 -0.00182
O13 0.00623 -0.01032 -0.00027
O14 -0.00668 0.00759 -0.00492
O15 0.00258 0.01176 -0.01058
O16 -0.00876 -0.01376 -0.00049
O17 -0.00002 0.00405 0.00041
O18 -0.00019 0.00257 0.01529
O19 0.00021 -0.00236 0.00696
O20 -0.01367 0.00350 0.01048
O21 0.00057 -0.00165 -0.00004
O22 0.00191 -0.00260 0.00047
O23 -0.00105 -0.00297 -0.00371
O24 -0.00604 -0.08661 0.00798
O25 0.00075 -0.00384 -0.00238
O26 0.00067 0.00008 0.00180
O27 0.00428 -0.00042 0.00468
O28 -0.00090 -0.00113 0.00850
S1 0.00367 -0.00396 -0.00612
S2 0.00314 -0.02348 0.00674
S3 0.00429 0.02411 0.00607
S4 -0.09650 -0.36314 0.18952
S5 -0.00583 0.01153 0.00857
S6 -0.00102 0.00527 -0.00913
S7 -0.00228 0.00320 -0.01087
Ti1 -0.01951 0.03296 0.01367
Ti2 -0.00019 0.00226 -0.00061
Sn1 -0.00021 -0.00055 -0.00368
Sn2 -0.00456 0.00784 -0.01083
Sn3 -0.00220 -0.01224 0.01322

O10 moved by -0.00154 -0.00380 0.01443
O1 -0.01459 0.01656 0.00791
O2 0.00014 -0.00138 -0.00534
O3 -0.00131 -0.00964 0.00237
O4 0.00219 0.00169 -0.00098
O5 0.00848 -0.01671 -0.01312
O6 0.00898 0.01854 0.00489
O7 0.00058 0.00046 -0.00032
O8 -0.00292 -0.00074 0.00739
O9 0.01272 -0.06584 0.06400
O10 0.12387 0.38730 -0.40784
O11 0.00021 -0.00407 0.00197
O12 0.00517 -0.01788 -0.00062
O13 0.00260 -0.00613 -0.00272
O14 -0.00747 0.00878 -0.00352
O15 0.00200 0.01576 -0.01250
O16 -0.00574 -0.00815 -0.00201
O17 -0.00327 0.00732 0.00518
O18 -0.00004 0.00406 0.01976
O19 0.00051 -0.00397 0.01080
O20 -0.04235 -0.03524 0.01743
O21 0.00167 -0.00194 0.00099
O22 0.00182 -0.00277 0.00099
O23 -0.00114 -0.00281 -0.00405
O24 0.00392 -0.02065 -0.01922
O25 -0.00465 -0.00934 -0.01319
O26 0.00006 0.00056 0.00585
O27 0.00381 0.00003 0.00658
O28 -0.00135 -0.00183 0.01155
S1 0.00464 -0.00645 -0.01394
S2 0.01577 -0.03496 0.00557
S3 0.00299 0.01501 0.01071
S4 -0.10272 -0.26506 0.28443
S5 -0.00755 0.01378 0.00819
S6 -0.00098 0.00937 -0.01313
S7 -0.00123 0.00324 -0.01520
Ti1 -0.00613 0.01732 0.02262
Ti2 0.00007 -0.00084 -0.00360
Sn1 -0.00030 -0.00287 -0.01280
Sn2 -0.00726 0.01977 -0.01755
Sn3 0.00879 -0.02027 0.06244

O10 moved by 0.00154 0.00380 -0.01443
O1 0.00887 -0.01369 -0.00783
O2 -0.00303 0.00213 0.00789
O3 -0.00212 -0.01849 -0.00656
O4 0.00185 -0.00417 -0.00553
O5 -0.00221 0.00731 0.00659
O6 -0.00794 -0.01493 -0.00191
O7 0.00207 0.00581 -0.00269
O8 0.00238 0.01299 -0.00426
O9 -0.00984 0.07064 -0.06326
O10 -0.13781 -0.40685 0.41450
O11 -0.00065 0.00414 -0.00116
O12 0.00107 0.00426 -0.00163
O13 -0.00592 0.00834 0.00287
O14 -0.00568 0.00461 -0.00605
O15 -0.00298 -0.01380 0.01225
O16 0.00350 0.00823 0.00188
O17 0.00408 -0.00586 -0.00658
O18 -0.00123 -0.00156 0.00504
O19 -0.00088 0.00330 -0.00466
O20 0.03968 0.03792 -0.01878
O21 -0.00260 0.00182 0.00000
O22 0.00009 0.00133 -0.00091
O23 0.00075 0.00495 0.01200
O24 -0.00472 0.02023 0.01901
O25 0.00540 0.01129 0.01356
O26 0.00158 0.00008 -0.00644
O27 0.00454 -0.00372 -0.00669
O28 -0.00065 0.00117 -0.00648
S1 0.00426 0.01029 0.00819
S2 -0.01175 0.03201 -0.00328
S3 0.00629 -0.02041 -0.01508
S4 0.11364 0.28652 -0.29824
S5 0.00146 -0.01047 -0.00867
S6 -0.00047 -0.01159 0.00419
S7 -0.00504 0.00304 0.00882
Ti1 0.00676 -0.02033 -0.02310
Ti2 -0.00009 0.00019 0.00099
Sn1 0.00051 0.00159 0.01513
Sn2 0.00951 -0.02171 0.01991
Sn3 -0.01271 0.02340 -0.05305

O11 moved by 0.01500 0.00000 0.00000
O1 -0.00299 0.00147 0.00076
O2 0.00036 0.00538 0.01588
O3 0.00073 -0.01075 -0.00401
O4 0.02125 0.01046 -0.00591
O5 0.00141 -0.00385 -0.00089
O6 0.00076 0.00229 0.00230
O7 -0.00029 0.00121 -0.00070
O8 0.04449 0.03438 0.02076
O9 0.00346 0.00152 0.00274
O10 0.00060 0.00509 -0.00232
O11 -0.57713 -0.12922 -0.18387
O12 0.00300 -0.00628 -0.00085
O13 -0.00071 -0.00058 0.00198
O14 -0.00539 0.00399 -0.00529
O15 -0.00102 -0.00049 0.00148
O16 -0.00393 -0.00202 0.00068
O17 0.00071 0.00035 0.00288
O18 0.00175 0.00072 0.00961
O19 0.02238 -0.01406 0.03640
O20 -0.00112 0.00200 -0.00153
O21 -0.00173 0.00047 -0.00102
O22 0.14164 -0.04047 -0.00025
O23 -0.00057 0.00086 0.00477
O24 -0.00022 -0.00003 -0.00009
O25 0.00078 -0.00055 -0.00155
O26 0.01630 0.01070 -0.02800
O27 0.00378 -0.00127 0.00048
O28 -0.00122 -0.00036 0.00333
S1 -0.00494 0.00104 0.00500
S2 0.00315 -0.00084 -0.00310
S3 0.01038 0.00063 -0.01343
S4 -0.00118 -0.00428 0.00118
S5 -0.00052 0.00214 -0.00081
S6 0.38175 0.09198 0.14507
S7 -0.00346 0.00104 -0.00540
Ti1 0.00072 0.00111 -0.00087
Ti2 -0.02991 0.02104 -0.00208
Sn1 -0.01408 0.01631 0.00113
Sn2 -0.00642 -0.00289 0.00558
Sn3 -0.00260 0.00173 -0.00004

O11 moved by -0.01500 0.00000 0.00000
O1 -0.00250 0.00107 -0.00099
O2 -0.00339 -0.00459 -0.01301
O3 -0.00410 -0.01733 -0.00016
O4 -0.01692 -0.01280 -0.00068
O5 0.00482 -0.00553 -0.00556
O6 0.00025 0.00123 0.00066
O7 0.00293 0.00505 -0.00232
O8 -0.04579 -0.02345 -0.01823
O9 0.00018 0.00070 0.00088
O10 0.00030 0.00517 -0.00323
O11 0.62511 0.13748 0.20904
O12 0.00324 -0.00732 -0.00140
O13 -0.00263 0.00282 -0.00181
O14 -0.00784 0.00919 -0.00429
O15 0.00002 0.00235 -0.00162
O16 0.00167 0.00210 -0.00088
O17 0.00018 0.00105 -0.00433
O18 -0.00296 0.00181 0.01521
O19 -0.02253 0.01323 -0.03043
O20 -0.00250 0.00015 0.00003
O21 0.00076 -0.00057 0.00198
O22 -0.14304 0.04006 0.00045
O23 0.00018 0.00130 0.00320
O24 -0.00054 0.00080 -0.00043
O25 -0.00005 0.00244 0.00187
O26 -0.01460 -0.00993 0.02666
O27 0.00457 -0.00242 -0.00061
O28 -0.00080 -0.00029 0.00175
S1 0.01361 0.00273 -0.01072
S2 0.00063 -0.00193 0.00519
S3 -0.00097 -0.00592 0.00892
S4 -0.00071 -0.00422 0.00071
S5 -0.00552 0.00114 0.00032
S6 -0.42902 -0.10410 -0.17775
S7 -0.00277 0.00523 -0.00096
Ti1 0.00015 -0.00443 0.00034
Ti2 0.03113 -0.01983 0.00003
Sn1 0.01409 -0.01747 0.00133
Sn2 0.00854 0.00097 -0.00321
Sn3 -0.00317 0.00406 0.00399

O11 moved by -0.00125 0.01495 0.00001
O1 -0.00242 0.00090 -0.00059
O2 -0.00030 0.00225 0.02051
O3 0.00120 -0.00211 -0.00352
O4 0.01260 0.01463 -0.00652
O5 0.00138 -0.00411 -0.00031
O6 0.00021 0.00105 0.00043
O7 0.00106 0.00356 -0.00312
O8 0.07413 0.03428 0.02462
O9 -0.00302 0.00362 -0.00441
O10 0.00201 0.00810 -0.00609
O11 -0.08568 -0.21054 -0.01032
O12 0.00303 -0.00505 -0.00150
O13 0.00028 -0.00227 0.00235
O14 -0.01737 0.02844 -0.00867
O15 -0.00012 0.00100 -0.00133
O16 -0.00481 -0.00425 0.00096
O17 0.00127 -0.00075 -0.00360
O18 0.00033 0.00357 0.00817
O19 -0.00414 -0.02532 0.00040
O20 0.00225 0.00379 -0.00770
O21 -0.00271 0.00128 -0.00219
O22 -0.01311 -0.02673 -0.00429
O23 -0.00115 0.00068 0.00154
O24 0.00076 -0.00215 -0.00261
O25 -0.00181 -0.00351 -0.00509
O26 0.01393 0.00537 -0.02428
O27 0.00321 -0.00045 0.00102
O28 -0.00208 -0.00058 0.00404
S1 0.00554 -0.01781 0.01185
S2 0.00091 -0.00010 0.00449
S3 0.01153 0.00426 -0.01650
S4 -0.00512 -0.00510 0.00872
S5 -0.00054 -0.00102 0.00357
S6 -0.00290 0.13566 -0.00436
S7 -0.00165 0.00035 -0.00683
Ti1 0.00127 0.00547 0.00517
Ti2 0.02097 0.05237 -0.00434
Sn1 -0.00612 0.00473 0.01149
Sn2 -0.00062 -0.00496 0.01674
Sn3 -0.00224 0.00145 0.00207

O11 moved by 0.00125 -0.01495 -0.00001
O1 -0.00308 0.00165 0.00039
O2 -0.00254 -0.00148 -0.01756
O3 -0.00464 -0.02576 -0.00075
O4 -0.00838 -0.01678 -0.00008
O5 0.00485 -0.00525 -0.00612
O6 0.00082 0.00249 0.00256
O7 0.00154 0.00264 0.00012
O8 -0.07607 -0.02305 -0.02193
O9 0.00673 -0.00140 0.00809
O10 -0.00112 0.00214 0.00058
O11 0.08023 0.20739 0.01005
O12 0.00322 -0.00856 -0.00075
O13 -0.00360 0.00448 -0.00216
O14 0.00381 -0.01420 -0.00104
O15 -0.00089 0.00083 0.00124
O16 0.00254 0.00434 -0.00110
O17 -0.00038 0.00217 0.00228
O18 -0.00159 -0.00110 0.01645
O19 0.00451 0.02412 0.00640
O20 -0.00587 -0.00162 0.00622
O21 0.00174 -0.00139 0.00315
O22 0.01650 0.02425 0.00436
O23 0.00075 0.00147 0.00646
O24 -0.00153 0.00294 0.00212
O25 0.00249 0.00543 0.00534
O26 -0.01187 -0.00482 0.02283
O27 0.00512 -0.00321 -0.00115
O28 0.00006 -0.00007 0.00103
S1 0.00357 0.02130 -0.01712
S2 0.00291 -0.00268 -0.00253
S3 -0.00214 -0.00957 0.01188
S4 0.00323 -0.00341 -0.00691
S5 -0.00549 0.00435 -0.00409
S6 0.00297 -0.13685 -0.00356
S7 -0.00459 0.00588 0.00046
Ti1 -0.00035 -0.00875 -0.00573
Ti2 -0.01858 -0.04954 0.00213
Sn1 0.00601 -0.00549 -0.00911
Sn2 0.00263 0.00274 -0.01431
Sn3 -0.00354 0.00433 0.00183

O11 moved by -0.00154 -0.00380 0.01443
O1 -0.00356 0.00200 0.00152
O2 0.00305 0.00718 0.00746
O3 -0.00302 -0.01613 -0.00358
O4 0.00042 -0.00323 -0.00401
O5 0.00239 -0.00271 -0.00140
O6 0.00112 0.00316 0.00351
O7 -0.00027 0.00017 0.00124
O8 -0.00860 0.00044 -0.02208
O9 0.00425 0.00001 0.00457
O10 0.00008 0.00355 -0.00061
O11 -0.09277 0.04437 -0.17105
O12 0.00329 -0.00784 -0.00024
O13 -0.00090 0.00090 0.00159
O14 -0.00794 0.00585 -0.00874
O15 -0.00166 -0.00162 0.00365
O16 -0.00123 0.00158 0.00491
O17 -0.00066 0.00204 0.00711
O18 -0.00187 -0.00255 0.00822
O19 0.05228 -0.00797 0.04565
O20 -0.00228 0.00070 0.00058
O21 0.00093 -0.00132 0.00256
O22 -0.02441 0.01396 -0.01606
O23 0.00053 0.00109 0.00858
O24 -0.00042 -0.00011 0.00086
O25 0.00141 0.00055 0.00228
O26 -0.00935 -0.01560 0.00268
O27 0.00399 -0.00099 -0.00029
O28 -0.00093 0.00009 0.00266
S1 0.00592 0.00552 0.00347
S2 0.00479 -0.00138 -0.00800
S3 0.00348 -0.00576 -0.00956
S4 -0.00037 -0.00232 -0.00205
S5 -0.00358 0.00514 -0.00638
S6 0.09860 -0.01585 0.13748
S7 -0.00305 0.00223 -0.00238
Ti1 0.00089 0.00010 -0.00812
Ti2 -0.01308 -0.03278 0.02589
Sn1 -0.00383 0.01397 -0.01026
Sn2 -0.00090 0.00189 -0.00079
Sn3 -0.00278 0.00165 -0.00094

O11 moved by 0.00154 0.00380 -0.01443
O1 -0.00193 0.00054 -0.00174
O2 -0.00585 -0.00632 -0.00485
O3 -0.00043 -0.01198 -0.00059
O4 0.00357 0.00069 -0.00248
O5 0.00388 -0.00662 -0.00507
O6 -0.00011 0.00034 -0.00055
O7 0.00292 0.00610 -0.00425
O8 0.00839 0.01173 0.02524
O9 -0.00056 0.00219 -0.00090
O10 0.00081 0.00668 -0.00491
O11 0.09369 -0.04405 0.17134
O12 0.00296 -0.00576 -0.00200
O13 -0.00244 0.00136 -0.00143
O14 -0.00520 0.00750 -0.00081
O15 0.00066 0.00347 -0.00378
O16 -0.00098 -0.00137 -0.00491
O17 0.00154 -0.00064 -0.00859
O18 0.00063 0.00510 0.01663
O19 -0.05434 0.00755 -0.04136
O20 -0.00133 0.00146 -0.00209
O21 -0.00186 0.00121 -0.00156
O22 0.02697 -0.01545 0.01606
O23 -0.00091 0.00108 -0.00056
O24 -0.00034 0.00086 -0.00137
O25 -0.00069 0.00135 -0.00197
O26 0.01142 0.01666 -0.00365
O27 0.00437 -0.00271 0.00017
O28 -0.00109 -0.00076 0.00242
S1 0.00300 -0.00173 -0.00930
S2 -0.00103 -0.00138 0.01007
S3 0.00568 0.00024 0.00518
S4 -0.00152 -0.00612 0.00391
S5 -0.00249 -0.00187 0.00583
S6 -0.10081 0.01289 -0.14444
S7 -0.00321 0.00405 -0.00402
Ti1 0.00004 -0.00342 0.00749
Ti2 0.01278 0.03202 -0.02789
Sn1 0.00400 -0.01528 0.01265
Sn2 0.00279 -0.00376 0.00320
Sn3 -0.00300 0.00416 0.00486

O12 moved by 0.01500 0.00000 0.00000
O1 -0.00085 -0.00018 -0.00059
O2 -0.00160 0.00045 0.00198
O3 -0.00180 -0.01406 -0.00245
O4 0.00322 -0.00082 -0.00430
O5 0.00290 -0.00410 -0.00284
O6 -0.00117 -0.00087 0.00024
O7 -0.01019 0.03214 -0.00609
O8 -0.00030 0.00604 0.00156
O9 0.00198 0.00063 0.00219
O10 0.00044 0.00365 -0.00104
O11 -0.00035 -0.00007 0.00053
O12 -0.21588 0.26301 0.08875
O13 -0.00169 0.00161 0.00032
O14 -0.00777 0.00733 -0.00540
O15 -0.00023 -0.00028 -0.00068
O16 -0.00069 0.00038 -0.00003
O17 0.00270 -0.00438 -0.00428
O18 0.00174 0.00381 0.00703
O19 0.00003 -0.00028 0.00306
O20 -0.00207 0.00078 -0.00061
O21 0.05988 -0.06359 0.00847
O22 0.00108 -0.00079 0.00008
O23 -0.02108 -0.00385 0.00222
O24 -0.00022 -0.00040 -0.00059
O25 -0.00016 0.00056 -0.00073
O26 -0.00039 -0.00029 0.00411
O27 0.00315 -0.00316 -0.00197
O28 0.00052 0.00124 0.00357
S1 0.00512 0.00305 0.00049
S2 -0.00167 0.00165 0.00543
S3 0.00424 -0.00336 -0.00271
S4 -0.00030 -0.00240 0.00063
S5 0.19288 -0.23641 -0.08057
S6 -0.00057 -0.00084 -0.00444
S7 0.00369 0.00612 0.00013
Ti1 0.00149 -0.00213 0.00207
Ti2 0.00034 -0.00140 -0.00386
Sn1 -0.01553 0.00423 -0.01028
Sn2 0.00104 -0.00049 0.00123
Sn3 -0.00194 0.00750 -0.00065

O12 moved by -0.01500 0.00000 0.00000
O1 -0.00463 0.00276 0.00038
O2 -0.00131 0.00029 0.00059
O3 -0.00163 -0.01406 -0.00174
O4 0.00082 -0.00166 -0.00223
O5 0.00337 -0.00528 -0.00364
O6 0.00222 0.00442 0.00273
O7 0.01303 -0.02545 0.00314
O8 -0.00021 0.00622 0.00157
O9 0.00170 0.00159 0.00147
O10 0.00044 0.00662 -0.00452
O11 -0.00011 0.00013 0.00027
O12 0.22246 -0.26848 -0.08922
O13 -0.00165 0.00064 -0.00017
O14 -0.00537 0.00606 -0.00417
O15 -0.00075 0.00217 0.00053
O16 -0.00153 -0.00024 -0.00006
O17 -0.00178 0.00573 0.00280
O18 -0.00299 -0.00135 0.01785
O19 -0.00040 -0.00038 0.00304
O20 -0.00157 0.00137 -0.00085
O21 -0.05876 0.06130 -0.00726
O22 0.00085 -0.00067 -0.00001
O23 0.02042 0.00635 0.00594
O24 -0.00055 0.00121 0.00011
O25 0.00090 0.00140 0.00112
O26 0.00200 0.00091 -0.00467
O27 0.00522 -0.00052 0.00185
O28 -0.00251 -0.00180 0.00152
S1 0.00376 0.00074 -0.00619
S2 0.00539 -0.00451 -0.00333
S3 0.00502 -0.00205 -0.00172
S4 -0.00157 -0.00613 0.00120
S5 -0.20102 0.23279 0.07772
S6 -0.00087 -0.00138 -0.00445
S7 -0.00989 0.00028 -0.00641
Ti1 -0.00071 -0.00125 -0.00286
Ti2 -0.00036 0.00080 0.00128
Sn1 0.01549 -0.00533 0.01260
Sn2 0.00094 -0.00144 0.00111
Sn3 -0.00386 -0.00180 0.00468

O12 moved by -0.00125 0.01495 0.00001
O1 -0.00831 0.01232 0.00285
O2 -0.00103 -0.00084 -0.00021
O3 -0.00238 -0.01766 -0.00204
O4 0.00131 -0.00294 -0.00383
O5 0.00474 -0.00953 -0.00622
O6 0.00709 0.01228 0.00411
O7 0.00353 0.05990 -0.00155
O8 0.00053 0.01026 0.00191
O9 0.00136 0.00372 0.00034
O10 0.00100 0.01393 -0.01210
O11 0.00031 0.00185 -0.00015
O12 0.27116 -0.73749 -0.20981
O13 -0.00039 -0.00191 0.00097
O14 -0.00543 0.00488 -0.00521
O15 -0.00046 0.00777 0.00026
O16 -0.00261 -0.00284 0.00192
O17 -0.00123 0.00959 0.00632
O18 -0.00097 -0.00462 0.00491
O19 -0.00021 0.00382 -0.00223
O20 -0.00108 0.00252 -0.00082
O21 -0.03065 0.01729 0.00029
O22 0.00032 0.00075 -0.00052
O23 -0.00819 0.01502 0.03082
O24 -0.00139 0.00622 0.00213
O25 0.00307 0.00384 0.00590
O26 0.00106 0.00079 -0.00764
O27 0.00286 0.00447 0.00199
O28 0.00150 0.00550 0.00361
S1 0.00519 0.00854 -0.00047
S2 0.00587 -0.02019 -0.00879
S3 0.00465 0.00656 -0.00066
S4 -0.00355 -0.01529 0.00178
S5 -0.21675 0.65045 0.17809
S6 -0.00117 -0.00867 -0.00106
S7 -0.00583 -0.00720 -0.01193
Ti1 -0.00762 -0.00686 -0.01692
Ti2 -0.00047 0.00055 0.00451
Sn1 -0.01129 -0.01099 0.02790
Sn2 0.00044 -0.00330 -0.00199
Sn3 -0.00502 -0.01248 0.01353

O12 moved by 0.00125 -0.01495 -0.00001
O1 0.00279 -0.00974 -0.00308
O2 -0.00187 0.00158 0.00278
O3 -0.00105 -0.01049 -0.00217
O4 0.00276 0.00046 -0.00275
O5 0.00153 0.00015 -0.00025
O6 -0.00605 -0.00873 -0.00114
O7 -0.00097 -0.05635 -0.00143
O8 -0.00103 0.00200 0.00124
O9 0.00230 -0.00148 0.00329
O10 -0.00011 -0.00361 0.00645
O11 -0.00074 -0.00176 0.00096
O12 -0.29587 0.79060 0.23379
O13 -0.00294 0.00417 -0.00078
O14 -0.00776 0.00853 -0.00441
O15 -0.00054 -0.00583 -0.00043
O16 0.00042 0.00301 -0.00204
O17 0.00206 -0.00813 -0.00773
O18 -0.00026 0.00716 0.01973
O19 -0.00017 -0.00449 0.00841
O20 -0.00255 -0.00037 -0.00066
O21 0.03004 -0.01718 0.00048
O22 0.00157 -0.00217 0.00060
O23 0.00801 -0.01244 -0.02287
O24 0.00061 -0.00539 -0.00261
O25 -0.00233 -0.00188 -0.00552
O26 0.00060 -0.00013 0.00700
O27 0.00547 -0.00793 -0.00200
O28 -0.00329 -0.00601 0.00139
S1 0.00370 -0.00463 -0.00503
S2 -0.00201 0.01732 0.01094
S3 0.00455 -0.01199 -0.00381
S4 0.00166 0.00672 0.00009
S5 0.24098 -0.71181 -0.20428
S6 -0.00028 0.00641 -0.00793
S7 -0.00068 0.01323 0.00544
Ti1 0.00848 0.00341 0.01616
Ti2 0.00046 -0.00123 -0.00706
Sn1 0.01173 0.00938 -0.02559
Sn2 0.00155 0.00137 0.00433
Sn3 -0.00079 0.01827 -0.00953

O12 moved by -0.00154 -0.00380 0.01443
O1 -0.00075 -0.00211 -0.00285
O2 -0.00285 -0.00105 0.00767
O3 -0.00114 -0.01261 -0.00012
O4 0.00000 -0.00170 0.00000
O5 0.00287 -0.00534 -0.00202
O6 -0.00167 -0.00036 -0.00021
O7 0.00025 -0.03678 -0.01890
O8 -0.00066 0.00524 0.00274
O9 0.00266 0.00130 0.00462
O10 0.00024 0.00376 0.00004
O11 -0.00008 -0.00075 0.00134
O12 0.04504 -0.05354 -0.13637
O13 -0.00086 -0.00003 0.00217
O14 -0.00455 0.00545 -0.00235
O15 0.00091 0.00329 -0.00313
O16 -0.00225 -0.00146 0.00249
O17 0.00138 -0.00200 -0.00613
O18 -0.00536 -0.00170 0.02624
O19 -0.00015 -0.00175 0.00521
O20 -0.00310 0.00111 0.00102
O21 0.00832 -0.00422 -0.02241
O22 0.00108 -0.00124 0.00116
O23 -0.01004 0.05963 0.03604
O24 -0.00108 0.00349 0.00185
O25 0.00319 0.00404 0.00663
O26 0.00057 -0.00053 0.00269
O27 0.00391 -0.00123 -0.00157
O28 -0.00181 0.00024 -0.00131
S1 0.00351 -0.00138 -0.01482
S2 -0.00011 -0.00127 0.01128
S3 0.00751 0.00123 -0.01030
S4 0.00067 -0.00575 -0.00338
S5 -0.03909 0.04102 0.14471
S6 -0.00091 0.00035 -0.00774
S7 -0.00266 0.00076 0.00095
Ti1 -0.00858 -0.00810 -0.01528
Ti2 -0.00026 0.00280 -0.00889
Sn1 0.00849 0.00825 -0.00193
Sn2 0.00003 -0.00203 -0.00403
Sn3 -0.00267 0.00496 0.00489

O12 moved by 0.00154 0.00380 -0.01443
O1 -0.00479 0.00474 0.00266
O2 -0.00004 0.00180 -0.00513
O3 -0.00230 -0.01552 -0.00408
O4 0.00402 -0.00079 -0.00651
O5 0.00339 -0.00403 -0.00446
O6 0.00273 0.00395 0.00321
O7 0.00224 0.04271 0.01562
O8 0.00016 0.00704 0.00039
O9 0.00102 0.00091 -0.00096
O10 0.00064 0.00651 -0.00561
O11 -0.00037 0.00083 -0.00055
O12 -0.03621 0.03655 0.13209
O13 -0.00248 0.00229 -0.00200
O14 -0.00858 0.00793 -0.00724
O15 -0.00193 -0.00142 0.00304
O16 0.00006 0.00162 -0.00260
O17 -0.00054 0.00353 0.00480
O18 0.00388 0.00401 -0.00117
O19 -0.00023 0.00111 0.00085
O20 -0.00053 0.00103 -0.00249
O21 -0.00950 0.00452 0.02324
O22 0.00084 -0.00021 -0.00110
O23 0.00986 -0.05888 -0.02904
O24 0.00032 -0.00271 -0.00235
O25 -0.00248 -0.00211 -0.00629
O26 0.00109 0.00116 -0.00341
O27 0.00444 -0.00240 0.00147
O28 -0.00015 -0.00086 0.00631
S1 0.00534 0.00517 0.00912
S2 0.00395 -0.00163 -0.00937
S3 0.00169 -0.00667 0.00590
S4 -0.00254 -0.00276 0.00521
S5 0.03101 -0.03284 -0.14222
S6 -0.00054 -0.00263 -0.00112
S7 -0.00373 0.00536 -0.00740
Ti1 0.00949 0.00477 0.01463
Ti2 0.00024 -0.00339 0.00641
Sn1 -0.00832 -0.00965 0.00466
Sn2 0.00196 0.00010 0.00639
Sn3 -0.00312 0.00086 -0.00094

O13 moved by 0.01500 0.00000 0.00000
O1 -0.00006 -0.00315 0.00128
O2 -0.00840 -0.00200 0.02142
O3 -0.00232 -0.01629 -0.00217
O4 0.00073 -0.00318 -0.00200
O5 0.04409 -0.05167 0.01426
O6 -0.00159 -0.00274 0.00165
O7 0.00077 0.00290 -0.00026
O8 0.00057 0.00852 0.00130
O9 0.00201 -0.00202 0.00042
O10 -0.00015 -0.00295 -0.00047
O11 0.00075 0.00209 0.00185
O12 0.00310 -0.00552 0.00006
O13 -0.35250 0.18775 -0.15508
O14 -0.00473 0.00458 -0.00292
O15 -0.00321 -0.00988 0.00802
O16 0.09573 0.02195 0.02549
O17 -0.00012 -0.00009 0.00203
O18 -0.00065 0.00085 0.01427
O19 -0.00024 0.00004 0.00444
O20 0.00009 -0.00304 -0.00321
O21 0.00107 -0.00013 0.00337
O22 -0.00034 0.00162 0.00157
O23 0.01281 0.00090 0.01170
O24 0.01052 -0.02268 -0.00769
O25 -0.00715 -0.00860 -0.01822
O26 -0.00058 0.00047 0.00543
O27 0.00419 -0.00194 -0.00040
O28 -0.00085 -0.00032 0.00211
S1 0.00424 0.00665 -0.00585
S2 0.00254 0.00955 -0.00667
S3 0.21888 -0.11592 0.08703
S4 0.00136 0.01508 0.00739
S5 -0.00345 -0.00037 -0.00779
S6 -0.00125 -0.00570 -0.00732
S7 -0.00338 0.00299 -0.00294
Ti1 -0.00890 -0.02031 0.01261
Ti2 0.00155 -0.00109 -0.01640
Sn1 0.00116 -0.00040 -0.00481
Sn2 0.00286 0.00215 0.00799
Sn3 -0.00916 0.01192 0.00846

O13 moved by -0.01500 0.00000 0.00000
O1 -0.00541 0.00566 -0.00148
O2 0.00608 0.00242 -0.01775
O3 -0.00113 -0.01189 -0.00204
O4 0.00330 0.00066 -0.00452
O5 -0.03835 0.04405 -0.02101
O6 0.00257 0.00620 0.00135
O7 0.00189 0.00337 -0.00272
O8 -0.00106 0.00379 0.00180
O9 0.00165 0.00418 0.00320
O10 0.00101 0.01305 -0.00499
O11 -0.00117 -0.00196 -0.00103
O12 0.00314 -0.00807 -0.00228
O13 0.36719 -0.19685 0.17317
O14 -0.00836 0.00875 -0.00662
O15 0.00210 0.01163 -0.00798
O16 -0.09956 -0.02200 -0.02716
O17 0.00098 0.00152 -0.00336
O18 -0.00062 0.00163 0.01053
O19 -0.00014 -0.00069 0.00169
O20 -0.00368 0.00511 0.00168
O21 -0.00194 0.00003 -0.00235
O22 0.00222 -0.00301 -0.00149
O23 -0.01295 0.00123 -0.00335
O24 -0.01103 0.02298 0.00705
O25 0.00725 0.01054 0.01823
O26 0.00221 0.00017 -0.00594
O27 0.00419 -0.00178 0.00026
O28 -0.00116 -0.00035 0.00295
S1 0.00462 -0.00272 0.00014
S2 0.00122 -0.01216 0.00855
S3 -0.22824 0.12321 -0.10839
S4 -0.00319 -0.02317 -0.00541
S5 -0.00273 0.00359 0.00712
S6 -0.00022 0.00338 -0.00159
S7 -0.00291 0.00331 -0.00341
Ti1 0.01210 0.01467 -0.01339
Ti2 -0.00151 0.00043 0.01347
Sn1 -0.00092 -0.00091 0.00712
Sn2 -0.00084 -0.00400 -0.00545
Sn3 0.00341 -0.00599 -0.00460

O13 moved by -0.00125 0.01495 0.00001
O1 -0.00845 0.01030 -0.00267
O2 -0.01595 -0.00059 -0.05605
O3 -0.00083 -0.01082 -0.00181
O4 0.00360 0.00124 -0.00481
O5 -0.07220 0.04317 -0.02166
O6 0.00570 0.01093 0.00126
O7 0.00184 0.00333 -0.00397
O8 -0.00143 0.00288 0.00250
O9 0.00068 0.00639 0.00246
O10 0.00149 0.01727 -0.00726
O11 -0.00199 -0.00362 -0.00105
O12 0.00360 -0.00990 -0.00315
O13 0.22297 -0.28045 0.10242
O14 -0.00942 0.00991 -0.00749
O15 0.00221 0.02476 -0.01680
O16 -0.01418 -0.03244 0.00505
O17 0.00132 0.00228 -0.00489
O18 -0.00066 0.00181 0.01009
O19 -0.00005 -0.00118 0.00213
O20 -0.00298 0.00631 0.00087
O21 -0.00207 -0.00029 -0.00296
O22 0.00352 -0.00440 -0.00097
O23 -0.00554 -0.00150 -0.00715
O24 -0.01013 0.02639 0.00677
O25 -0.00277 0.02403 0.03452
O26 0.00272 -0.00032 -0.00890
O27 0.00404 -0.00148 0.00090
O28 -0.00121 -0.00035 0.00387
S1 0.00497 -0.00470 0.00070
S2 0.00006 -0.02168 0.01319
S3 -0.09337 0.18599 -0.05959
S4 -0.00295 -0.03105 -0.00400
S5 -0.00290 0.00674 0.01119
S6 0.00021 0.00508 -0.00318
S7 -0.00250 0.00317 -0.00457
Ti1 -0.00326 0.03378 0.01010
Ti2 -0.00285 0.00247 0.02218
Sn1 -0.00170 -0.00017 0.00895
Sn2 -0.00239 -0.00821 -0.00996
Sn3 0.00284 -0.01511 -0.00628

O13 moved by 0.00125 -0.01495 -0.00001
O1 0.00303 -0.00785 0.00250
O2 0.01312 0.00084 0.05855
O3 -0.00263 -0.01736 -0.00240
O4 0.00042 -0.00378 -0.00170
O5 0.07614 -0.05082 0.01508
O6 -0.00475 -0.00752 0.00173
O7 0.00082 0.00295 0.00096
O8 0.00095 0.00944 0.00060
O9 0.00303 -0.00428 0.00119
O10 -0.00063 -0.00719 0.00180
O11 0.00156 0.00374 0.00188
O12 0.00263 -0.00369 0.00093
O13 -0.21972 0.28253 -0.09384
O14 -0.00368 0.00342 -0.00204
O15 -0.00324 -0.02340 0.01702
O16 0.01327 0.03307 -0.00483
O17 -0.00046 -0.00085 0.00356
O18 -0.00062 0.00067 0.01471
O19 -0.00033 0.00053 0.00401
O20 -0.00062 -0.00425 -0.00238
O21 0.00117 0.00018 0.00399
O22 -0.00164 0.00301 0.00107
O23 0.00539 0.00373 0.01534
O24 0.00959 -0.02609 -0.00738
O25 0.00345 -0.02264 -0.03548
O26 -0.00111 0.00095 0.00837
O27 0.00433 -0.00223 -0.00103
O28 -0.00079 -0.00032 0.00118
S1 0.00390 0.00865 -0.00642
S2 0.00376 0.01907 -0.01130
S3 0.09331 -0.18842 0.04781
S4 0.00109 0.02291 0.00589
S5 -0.00321 -0.00352 -0.01181
S6 -0.00167 -0.00743 -0.00578
S7 -0.00378 0.00313 -0.00178
Ti1 0.00721 -0.04043 -0.01099
Ti2 0.00288 -0.00312 -0.02509
Sn1 0.00192 -0.00114 -0.00666
Sn2 0.00447 0.00644 0.01257
Sn3 -0.00861 0.02107 0.01016

O13 moved by -0.00154 -0.00380 0.01443
O1 -0.00063 -0.00212 0.00164
O2 0.03036 -0.03260 0.07588
O3 -0.00204 -0.01646 -0.00122
O4 -0.00008 -0.00393 -0.00099
O5 0.01419 -0.00294 -0.01707
O6 -0.00119 -0.00111 0.00171
O7 -0.00076 0.00048 0.00291
O8 0.00062 0.00876 0.00220
O9 0.00056 0.00053 -0.00091
O10 0.00023 0.00333 -0.00459
O11 0.00191 0.00302 0.00291
O12 0.00324 -0.00531 0.00159
O13 -0.16409 0.12665 -0.27230
O14 -0.00224 0.00240 -0.00081
O15 -0.00087 -0.01260 0.00676
O16 0.01883 0.01041 -0.01118
O17 -0.00050 0.00027 0.00311
O18 -0.00034 0.00135 0.01774
O19 -0.00013 -0.00048 0.00688
O20 -0.00027 0.00002 -0.00287
O21 0.00137 -0.00190 0.00618
O22 -0.00174 0.00245 0.00236
O23 0.00050 -0.00162 0.01283
O24 0.00242 -0.00752 -0.00367
O25 -0.00648 0.01333 -0.00431
O26 -0.00159 0.00034 0.01222
O27 0.00356 -0.00140 0.00053
O28 -0.00135 -0.00035 0.00388
S1 0.00360 0.00798 -0.00972
S2 0.00417 0.00718 -0.00677
S3 0.12597 -0.11729 0.20068
S4 -0.00150 0.00202 0.00806
S5 -0.00227 0.00227 -0.01623
S6 -0.00155 -0.00635 -0.01008
S7 -0.00239 0.00237 -0.00562
Ti1 -0.02069 0.01524 0.03336
Ti2 0.00282 -0.00114 -0.03262
Sn1 0.00197 0.00136 -0.01264
Sn2 0.00122 -0.00117 0.00408
Sn3 -0.00484 0.00456 0.00609

O13 moved by 0.00154 0.00380 -0.01443
O1 -0.00483 0.00463 -0.00187
O2 -0.03440 0.03510 -0.07691
O3 -0.00139 -0.01161 -0.00297
O4 0.00415 0.00149 -0.00556
O5 -0.00786 -0.00653 0.01099
O6 0.00218 0.00459 0.00125
O7 0.00341 0.00578 -0.00594
O8 -0.00114 0.00345 0.00094
O9 0.00313 0.00169 0.00461
O10 0.00066 0.00690 -0.00093
O11 -0.00240 -0.00301 -0.00212
O12 0.00301 -0.00829 -0.00383
O13 0.17530 -0.13266 0.28081
O14 -0.01098 0.01106 -0.00881
O15 -0.00012 0.01431 -0.00686
O16 -0.02118 -0.01040 0.01133
O17 0.00140 0.00113 -0.00457
O18 -0.00094 0.00116 0.00701
O19 -0.00025 -0.00021 -0.00076
O20 -0.00339 0.00213 0.00144
O21 -0.00233 0.00178 -0.00518
O22 0.00371 -0.00395 -0.00230
O23 -0.00092 0.00372 -0.00479
O24 -0.00324 0.00844 0.00325
O25 0.00713 -0.01143 0.00474
O26 0.00326 0.00029 -0.01302
O27 0.00480 -0.00231 -0.00067
O28 -0.00066 -0.00031 0.00117
S1 0.00529 -0.00427 0.00406
S2 -0.00040 -0.00994 0.00888
S3 -0.12973 0.11859 -0.21166
S4 -0.00039 -0.01054 -0.00632
S5 -0.00379 0.00100 0.01573
S6 0.00013 0.00422 0.00118
S7 -0.00388 0.00391 -0.00073
Ti1 0.02151 -0.01839 -0.03330
Ti2 -0.00286 0.00056 0.03051
Sn1 -0.00180 -0.00259 0.01510
Sn2 0.00076 -0.00078 -0.00182
Sn3 -0.00096 0.00129 -0.00209

O14 moved by 0.01500 0.00000 0.00000
O1 -0.00247 0.00107 -0.00022
O2 0.00173 -0.00805 0.02272
O3 0.00119 -0.03296 0.00973
O4 0.15518 0.00430 0.00049
O5 0.00123 -0.00277 0.00012
O6 0.00030 0.00114 0.00114
O7 -0.00071 0.00465 -0.00004
O8 -0.00232 -0.00097 0.00007
O9 0.00187 -0.00012 -0.00014
O10 0.00033 0.00521 -0.00370
O11 0.00089 -0.01050 -0.00370
O12 0.00191 -0.00572 0.00114
O13 0.00016 -0.00162 0.00413
O14 -0.43085 0.26588 -0.14194
O15 -0.00046 0.00051 0.00020
O16 -0.00369 -0.00210 0.00185
O17 0.00109 0.00045 -0.00251
O18 0.01812 -0.00278 0.05703
O19 0.00062 0.00016 -0.00187
O20 -0.00218 0.00047 -0.00126
O21 0.00060 0.00183 0.00069
O22 0.02875 -0.01428 -0.00503
O23 0.00036 0.00170 0.00706
O24 0.00006 -0.00184 -0.00152
O25 -0.00048 -0.00173 -0.00190
O26 0.01795 0.00056 -0.03223
O27 0.00442 -0.00337 0.00062
O28 -0.00086 -0.00098 0.00372
S1 0.18633 -0.12542 0.08856
S2 0.00110 -0.00065 0.00189
S3 0.01215 0.00067 -0.01783
S4 0.00018 -0.00242 0.00596
S5 -0.00168 -0.00125 -0.00424
S6 0.00160 0.01264 0.01174
S7 -0.00350 0.00567 -0.00493
Ti1 -0.00066 0.00267 -0.00226
Ti2 0.02439 -0.07654 -0.00054
Sn1 -0.01406 -0.02285 0.00273
Sn2 0.00365 0.00665 0.00339
Sn3 -0.00226 0.00267 0.00083

O14 moved by -0.01500 0.00000 0.00000
O1 -0.00301 0.00146 -0.00002
O2 -0.00469 0.00865 -0.01953
O3 -0.00386 0.00430 -0.01387
O4 -0.15470 -0.00562 -0.00698
O5 0.00498 -0.00653 -0.00653
O6 0.00070 0.00235 0.00181
O7 0.00332 0.00165 -0.00296
O8 0.00177 0.01298 0.00301
O9 0.00182 0.00229 0.00375
O10 0.00056 0.00503 -0.00187
O11 -0.00155 0.01052 0.00443
O12 0.00431 -0.00786 -0.00335
O13 -0.00347 0.00384 -0.00390
O14 0.42897 -0.26543 0.14531
O15 -0.00053 0.00134 -0.00034
O16 0.00142 0.00222 -0.00194
O17 -0.00017 0.00094 0.00100
O18 -0.01859 0.00560 -0.03195
O19 -0.00093 -0.00085 0.00792
O20 -0.00145 0.00162 -0.00024
O21 -0.00154 -0.00189 0.00027
O22 -0.02601 0.01225 0.00502
O23 -0.00074 0.00048 0.00098
O24 -0.00080 0.00253 0.00097
O25 0.00117 0.00359 0.00218
O26 -0.01600 0.00001 0.03032
O27 0.00396 -0.00037 -0.00073
O28 -0.00116 0.00030 0.00138
S1 -0.19276 0.14664 -0.10724
S2 0.00264 -0.00210 0.00025
S3 -0.00271 -0.00612 0.01313
S4 -0.00208 -0.00597 -0.00397
S5 -0.00435 0.00446 0.00368
S6 -0.00320 -0.01463 -0.02033
S7 -0.00277 0.00067 -0.00149
Ti1 0.00153 -0.00591 0.00164
Ti2 -0.01883 0.07160 -0.00175
Sn1 0.01382 0.02114 -0.00021
Sn2 -0.00158 -0.00835 -0.00100
Sn3 -0.00350 0.00313 0.00312

O14 moved by -0.00125 0.01495 0.00001
O1 -0.00316 0.00170 0.00022
O2 -0.00545 0.00659 -0.02041
O3 -0.05104 0.05000 -0.03819
O4 -0.05487 -0.03505 -0.00459
O5 0.00509 -0.00696 -0.00711
O6 0.00087 0.00274 0.00223
O7 0.00301 0.00122 -0.00225
O8 0.00249 0.01819 0.00298
O9 0.00153 0.00235 0.00543
O10 0.00037 0.00421 -0.00078
O11 -0.00289 0.02167 0.00514
O12 0.00384 -0.00867 -0.00297
O13 -0.00390 0.00442 -0.00413
O14 0.30096 -0.35913 0.14620
O15 -0.00065 0.00138 0.00007
O16 0.00174 0.00289 -0.00262
O17 -0.00037 0.00147 0.00210
O18 -0.01716 -0.02280 -0.01331
O19 -0.00029 0.00093 0.00902
O20 -0.00207 0.00229 0.00076
O21 -0.00097 -0.00206 0.00074
O22 -0.01395 0.02311 0.00628
O23 -0.00047 0.00054 0.00184
O24 -0.00131 0.00389 0.00203
O25 0.00212 0.00549 0.00427
O26 -0.01601 -0.00434 0.02891
O27 0.00436 0.00021 -0.00122
O28 -0.00087 0.00055 0.00045
S1 -0.12752 0.25862 -0.09847
S2 0.00301 -0.00279 -0.00119
S3 -0.00220 -0.00650 0.01554
S4 -0.00101 -0.00629 -0.00791
S5 -0.00437 0.00558 0.00243
S6 -0.00374 -0.02723 -0.02431
S7 -0.00343 0.00003 0.00031
Ti1 0.00123 -0.00812 0.00086
Ti2 -0.01494 0.06239 -0.00200
Sn1 0.01015 0.01833 -0.00576
Sn2 -0.00448 -0.01427 -0.00363
Sn3 -0.00367 0.00344 0.00302

O14 moved by 0.00125 -0.01495 -0.00001
O1 -0.00233 0.00084 -0.00045
O2 0.00263 -0.00586 0.02336
O3 0.04615 -0.07469 0.03264
O4 0.05870 0.03201 -0.00187
O5 0.00115 -0.00236 0.00066
O6 0.00014 0.00077 0.00073
O7 -0.00039 0.00507 -0.00074
O8 -0.00306 -0.00605 0.00012
O9 0.00217 -0.00018 -0.00175
O10 0.00051 0.00601 -0.00476
O11 0.00249 -0.02227 -0.00440
O12 0.00238 -0.00494 0.00077
O13 0.00056 -0.00217 0.00433
O14 -0.29979 0.36114 -0.14324
O15 -0.00035 0.00047 -0.00019
O16 -0.00396 -0.00273 0.00251
O17 0.00126 -0.00005 -0.00356
O18 0.01639 0.02492 0.03889
O19 -0.00007 -0.00160 -0.00298
O20 -0.00156 -0.00019 -0.00222
O21 0.00005 0.00198 0.00026
O22 0.01615 -0.02498 -0.00623
O23 0.00010 0.00163 0.00621
O24 0.00056 -0.00316 -0.00255
O25 -0.00140 -0.00357 -0.00393
O26 0.01789 0.00524 -0.03028
O27 0.00403 -0.00393 0.00109
O28 -0.00113 -0.00122 0.00462
S1 0.11900 -0.24248 0.08090
S2 0.00075 0.00002 0.00328
S3 0.01153 0.00102 -0.02009
S4 -0.00088 -0.00210 0.00978
S5 -0.00170 -0.00233 -0.00304
S6 0.00243 0.02500 0.01561
S7 -0.00286 0.00628 -0.00666
Ti1 -0.00035 0.00481 -0.00151
Ti2 0.01860 -0.06516 -0.00026
Sn1 -0.01018 -0.02001 0.00813
Sn2 0.00645 0.01247 0.00589
Sn3 -0.00210 0.00237 0.00092

O14 moved by -0.00154 -0.00380 0.01443
O1 -0.00308 0.00174 0.00067
O2 0.00563 -0.00944 0.01738
O3 0.01909 -0.03289 -0.00805
O4 -0.00583 0.01294 -0.02383
O5 0.00204 -0.00374 0.00024
O6 0.00085 0.00222 0.00244
O7 -0.00041 0.00345 0.00157
O8 -0.00085 0.00197 -0.00065
O9 0.00156 0.00122 0.00006
O10 0.00038 0.00545 -0.00187
O11 -0.00018 -0.00796 -0.00532
O12 0.00250 -0.00690 0.00134
O13 0.00045 -0.00184 0.00418
O14 -0.16174 0.18914 -0.22442
O15 -0.00093 -0.00007 0.00179
O16 -0.00355 -0.00265 0.00220
O17 -0.00013 0.00189 0.00125
O18 0.04612 -0.00848 0.06031
O19 -0.00108 0.00315 -0.00396
O20 -0.00232 0.00219 -0.00099
O21 0.00259 0.00061 0.00316
O22 0.00643 -0.01172 -0.00522
O23 0.00104 0.00169 0.00972
O24 -0.00065 0.00002 -0.00018
O25 -0.00002 -0.00086 -0.00089
O26 -0.00398 0.00950 -0.00893
O27 0.00457 -0.00285 0.00052
O28 -0.00079 -0.00089 0.00366
S1 0.11873 -0.14836 0.17715
S2 0.00247 -0.00168 -0.00274
S3 0.00898 0.00272 -0.01800
S4 0.00114 -0.00587 0.00226
S5 -0.00395 0.00165 -0.00849
S6 -0.00063 0.00736 0.01270
S7 -0.00365 0.00530 -0.00450
Ti1 -0.00007 0.00221 -0.00491
Ti2 -0.02426 0.00686 0.02308
Sn1 -0.00678 -0.02140 -0.00588
Sn2 0.00264 0.00189 0.00497
Sn3 -0.00237 0.00245 -0.00185

O14 moved by 0.00154 0.00380 -0.01443
O1 -0.00241 0.00080 -0.00090
O2 -0.00834 0.01008 -0.01477
O3 -0.02280 0.00550 0.00424
O4 0.01014 -0.01563 0.01749
O5 0.00424 -0.00563 -0.00674
O6 0.00016 0.00129 0.00054
O7 0.00307 0.00280 -0.00459
O8 0.00035 0.01028 0.00378
O9 0.00210 0.00099 0.00359
O10 0.00051 0.00480 -0.00365
O11 -0.00028 0.00806 0.00610
O12 0.00376 -0.00671 -0.00359
O13 -0.00380 0.00412 -0.00405
O14 0.16106 -0.18491 0.21979
O15 -0.00007 0.00192 -0.00192
O16 0.00136 0.00283 -0.00233
O17 0.00101 -0.00048 -0.00267
O18 -0.04934 0.01137 -0.03804
O19 0.00072 -0.00384 0.01012
O20 -0.00131 -0.00004 -0.00048
O21 -0.00357 -0.00073 -0.00220
O22 -0.00454 0.01028 0.00536
O23 -0.00144 0.00047 -0.00174
O24 -0.00012 0.00076 -0.00033
O25 0.00073 0.00279 0.00120
O26 0.00568 -0.00896 0.00839
O27 0.00379 -0.00085 -0.00065
O28 -0.00123 0.00023 0.00142
S1 -0.11985 0.16014 -0.18623
S2 0.00131 -0.00109 0.00480
S3 0.00016 -0.00820 0.01370
S4 -0.00300 -0.00262 -0.00041
S5 -0.00212 0.00164 0.00799
S6 -0.00085 -0.00963 -0.02167
S7 -0.00260 0.00098 -0.00189
Ti1 0.00099 -0.00555 0.00432
Ti2 0.02352 -0.00719 -0.02547
Sn1 0.00706 0.02040 0.00825
Sn2 -0.00066 -0.00382 -0.00257
Sn3 -0.00341 0.00336 0.00578

O15 moved by 0.01500 0.00000 0.00000
O1 0.00563 -0.04547 0.02569
O2 -0.00069 0.00150 -0.00141
O3 -0.00195 -0.01463 -0.00262
O4 0.00202 -0.00154 -0.00372
O5 0.00301 -0.00279 -0.00282
O6 0.00438 0.05118 -0.00587
O7 0.00068 0.00220 0.00196
O8 0.00009 0.00701 0.00054
O9 0.00154 -0.00018 0.00119
O10 0.00011 0.00190 -0.00097
O11 -0.00075 0.00038 -0.00079
O12 0.00338 -0.00673 0.00043
O13 -0.00438 0.00372 0.00005
O14 -0.00654 0.00655 -0.00528
O15 -0.14749 -0.02799 0.03903
O16 0.00312 0.00407 -0.00059
O17 -0.00526 0.01520 -0.04132
O18 -0.00081 0.00069 0.01128
O19 -0.00100 0.00065 -0.00089
O20 0.00052 -0.00177 -0.00123
O21 0.00342 -0.00301 0.00134
O22 0.00129 -0.00063 -0.00111
O23 0.01040 0.00962 0.01207
O24 0.02064 -0.00981 -0.01399
O25 -0.00436 -0.00330 -0.00565
O26 0.00163 -0.00037 -0.00379
O27 0.00456 -0.00146 -0.00033
O28 -0.00089 0.00031 0.00160
S1 0.00445 0.00278 -0.00122
S2 0.10135 -0.01291 0.00068
S3 0.00404 -0.00772 -0.00145
S4 -0.00206 0.00865 0.00368
S5 -0.00809 0.00274 -0.01061
S6 -0.00104 -0.00269 -0.00021
S7 -0.00356 0.00233 -0.00235
Ti1 0.02162 0.01003 -0.01285
Ti2 -0.00013 -0.00016 0.00332
Sn1 0.00373 0.00913 0.01037
Sn2 0.00172 0.00048 0.00440
Sn3 -0.01435 0.00202 0.00342

O15 moved by -0.01500 0.00000 0.00000
O1 -0.01087 0.04737 -0.02542
O2 -0.00219 -0.00070 0.00388
O3 -0.00149 -0.01350 -0.00160
O4 0.00203 -0.00095 -0.00283
O5 0.00320 -0.00646 -0.00359
O6 -0.00308 -0.04807 0.00871
O7 0.00192 0.00399 -0.00490
O8 -0.00059 0.00526 0.00255
O9 0.00212 0.00232 0.00245
O10 0.00074 0.00819 -0.00443
O11 0.00028 -0.00031 0.00156
O12 0.00286 -0.00685 -0.00262
O13 0.00093 -0.00131 0.00007
O14 -0.00662 0.00685 -0.00432
O15 0.14574 0.02652 -0.03608
O16 -0.00520 -0.00377 0.00044
O17 0.00639 -0.01380 0.04015
O18 -0.00046 0.00179 0.01347
O19 0.00062 -0.00130 0.00692
O20 -0.00411 0.00381 -0.00027
O21 -0.00432 0.00286 -0.00026
O22 0.00064 -0.00083 0.00114
O23 -0.01060 -0.00715 -0.00382
O24 -0.02099 0.01011 0.01288
O25 0.00498 0.00513 0.00585
O26 0.00003 0.00098 0.00308
O27 0.00381 -0.00223 0.00018
O28 -0.00111 -0.00094 0.00344
S1 0.00443 0.00104 -0.00441
S2 -0.09817 0.01369 -0.00109
S3 0.00522 0.00201 -0.00291
S4 0.00025 -0.01664 -0.00182
S5 0.00202 0.00059 0.00976
S6 -0.00040 0.00045 -0.00857
S7 -0.00272 0.00393 -0.00398
Ti1 -0.02080 -0.01264 0.01148
Ti2 0.00011 -0.00045 -0.00574
Sn1 -0.00349 -0.01017 -0.00781
Sn2 0.00028 -0.00236 -0.00192
Sn3 0.00857 0.00357 0.00034

O15 moved by -0.00125 0.01495 0.00001
O1 -0.02480 0.03887 -0.02856
O2 -0.00064 0.00630 -0.00699
O3 -0.00229 -0.01441 -0.00310
O4 0.00226 -0.00114 -0.00400
O5 -0.00329 0.00935 0.00405
O6 0.03534 0.06881 -0.01711
O7 -0.00149 -0.00197 0.00619
O8 0.00013 0.00662 -0.00107
O9 0.00431 -0.00387 0.00463
O10 -0.00177 -0.00566 0.00921
O11 -0.00160 -0.00003 -0.00230
O12 0.00188 -0.00013 0.00283
O13 -0.01219 0.02425 -0.00894
O14 -0.00700 0.00714 -0.00572
O15 -0.01513 -0.50415 0.28556
O16 0.01197 0.01406 -0.00099
O17 0.00555 -0.01030 -0.03298
O18 -0.00073 0.00086 0.01124
O19 -0.00102 0.00067 -0.00425
O20 -0.00321 -0.00353 0.00220
O21 0.00067 -0.00181 0.00863
O22 0.00221 -0.00105 -0.00317
O23 0.01147 0.01316 0.02171
O24 0.00145 -0.01717 -0.00069
O25 -0.00625 -0.00825 -0.02420
O26 0.00209 -0.00131 -0.00632
O27 0.00461 -0.00094 -0.00222
O28 0.00038 0.00279 -0.00181
S1 0.00448 0.00170 -0.00062
S2 -0.00521 0.39127 -0.19571
S3 0.01251 -0.03094 0.00217
S4 0.00082 0.01943 -0.00757
S5 -0.00132 -0.00412 -0.02915
S6 -0.00116 -0.00184 0.00598
S7 -0.00530 -0.00007 0.00134
Ti1 -0.00731 0.00452 0.00735
Ti2 -0.00010 -0.00078 0.00903
Sn1 0.00342 0.01952 0.00825
Sn2 0.00336 0.00788 0.00964
Sn3 -0.00716 -0.02371 -0.01258

O15 moved by 0.00125 -0.01495 -0.00001
O1 0.02028 -0.03716 0.02954
O2 -0.00222 -0.00553 0.00946
O3 -0.00116 -0.01371 -0.00109
O4 0.00179 -0.00134 -0.00255
O5 0.00954 -0.01866 -0.01051
O6 -0.03590 -0.06810 0.02065
O7 0.00410 0.00815 -0.00923
O8 -0.00064 0.00563 0.00419
O9 -0.00056 0.00610 -0.00088
O10 0.00265 0.01602 -0.01479
O11 0.00114 0.00009 0.00308
O12 0.00437 -0.01352 -0.00507
O13 0.00880 -0.02170 0.00899
O14 -0.00617 0.00627 -0.00388
O15 0.01470 0.54386 -0.31472
O16 -0.01400 -0.01374 0.00085
O17 -0.00458 0.01236 0.03131
O18 -0.00054 0.00163 0.01352
O19 0.00064 -0.00133 0.01034
O20 -0.00047 0.00575 -0.00359
O21 -0.00161 0.00169 -0.00759
O22 -0.00028 -0.00040 0.00321
O23 -0.01165 -0.01096 -0.01359
O24 -0.00250 0.01812 0.00061
O25 0.00678 0.00988 0.02416
O26 -0.00044 0.00193 0.00566
O27 0.00376 -0.00275 0.00210
O28 -0.00239 -0.00345 0.00690
S1 0.00440 0.00210 -0.00505
S2 0.00803 -0.43056 0.22633
S3 -0.00334 0.02544 -0.00658
S4 -0.00270 -0.02841 0.00918
S5 -0.00475 0.00759 0.02857
S6 -0.00029 -0.00037 -0.01484
S7 -0.00096 0.00635 -0.00772
Ti1 0.00910 -0.00673 -0.00914
Ti2 0.00008 0.00015 -0.01150
Sn1 -0.00324 -0.02071 -0.00568
Sn2 -0.00135 -0.00966 -0.00728
Sn3 0.00157 0.02967 0.01659

O15 moved by -0.00154 -0.00380 0.01443
O1 0.02076 -0.04032 -0.00041
O2 -0.00344 -0.00596 0.01248
O3 -0.00067 -0.01196 0.00037
O4 0.00164 -0.00052 -0.00117
O5 0.00878 -0.01766 -0.01008
O6 -0.00975 -0.02847 -0.00872
O7 0.00913 0.01354 -0.00473
O8 -0.00160 0.00320 0.00608
O9 0.00180 0.00633 0.00292
O10 0.00260 0.01852 -0.01540
O11 0.00167 -0.00111 0.00480
O12 0.00282 -0.00823 -0.00539
O13 0.00889 -0.02045 0.00582
O14 -0.00623 0.00677 -0.00260
O15 0.05643 0.44661 -0.40901
O16 -0.01755 -0.01664 0.00028
O17 -0.01687 -0.03396 0.07933
O18 -0.00026 0.00356 0.01789
O19 0.00160 -0.00361 0.01651
O20 -0.00190 0.00767 0.00059
O21 -0.00631 0.00605 -0.00492
O22 -0.00046 -0.00101 0.00493
O23 -0.00829 -0.00539 -0.01774
O24 -0.01805 0.02216 0.01419
O25 0.00391 0.00363 0.03131
O26 -0.00148 0.00242 0.01242
O27 0.00366 -0.00384 0.00188
O28 -0.00216 -0.00295 0.00510
S1 0.00432 -0.00084 -0.01053
S2 -0.02033 -0.31678 0.30251
S3 0.00069 0.02578 -0.00718
S4 -0.00416 -0.04006 -0.00111
S5 -0.00119 -0.00485 0.03084
S6 0.00004 0.00377 -0.02163
S7 -0.00158 0.00670 -0.00744
Ti1 0.00330 0.00336 0.01903
Ti2 0.00029 0.00004 -0.01960
Sn1 -0.00505 -0.02974 -0.02723
Sn2 -0.00168 -0.00820 -0.01468
Sn3 -0.00332 0.02250 0.02029

O15 moved by 0.00154 0.00380 -0.01443
O1 -0.02594 0.04256 -0.00036
O2 0.00057 0.00682 -0.01006
O3 -0.00278 -0.01617 -0.00460
O4 0.00243 -0.00194 -0.00540
O5 -0.00264 0.00857 0.00377
O6 0.01137 0.03292 0.01117
O7 -0.00646 -0.00728 0.00165
O8 0.00109 0.00905 -0.00300
O9 0.00195 -0.00421 0.00084
O10 -0.00177 -0.00847 0.01009
O11 -0.00213 0.00118 -0.00402
O12 0.00342 -0.00538 0.00313
O13 -0.01251 0.02324 -0.00573
O14 -0.00695 0.00665 -0.00702
O15 -0.05951 -0.41251 0.39116
O16 0.01573 0.01712 -0.00045
O17 0.01660 0.03369 -0.07771
O18 -0.00102 -0.00108 0.00679
O19 -0.00196 0.00296 -0.01046
O20 -0.00176 -0.00563 -0.00200
O21 0.00539 -0.00616 0.00584
O22 0.00239 -0.00043 -0.00491
O23 0.00787 0.00739 0.02587
O24 0.01773 -0.02183 -0.01471
O25 -0.00335 -0.00176 -0.03208
O26 0.00314 -0.00177 -0.01315
O27 0.00473 0.00012 -0.00204
O28 0.00018 0.00232 -0.00012
S1 0.00456 0.00464 0.00496
S2 0.02411 0.28030 -0.28156
S3 0.00867 -0.03172 0.00277
S4 0.00236 0.03197 0.00275
S5 -0.00486 0.00828 -0.03131
S6 -0.00150 -0.00597 0.01286
S7 -0.00475 -0.00039 0.00118
Ti1 -0.00047 -0.00419 -0.02201
Ti2 -0.00029 -0.00073 0.01723
Sn1 0.00515 0.02826 0.02993
Sn2 0.00374 0.00656 0.01724
Sn3 -0.00255 -0.01696 -0.01657

O16 moved by 0.01500 0.00000 0.00000
O1 -0.00486 0.00502 -0.00124
O2 0.04722 0.04917 -0.03670
O3 -0.00058 -0.01076 -0.00185
O4 0.00517 0.00231 -0.00595
O5 -0.00005 0.00659 0.00604
O6 0.00260 0.00625 0.00119
O7 0.00209 0.00358 -0.00427
O8 -0.00158 0.00291 0.00251
O9 0.00199 0.00407 0.00340
O10 0.00127 0.01283 -0.00538
O11 -0.00303 -0.00388 -0.00102
O12 0.00354 -0.00829 -0.00268
O13 0.09665 -0.00409 0.03046
O14 -0.00913 0.00933 -0.00691
O15 0.00358 0.01413 -0.01320
O16 -0.39835 -0.27944 -0.02983
O17 0.00148 0.00141 -0.00544
O18 -0.00018 0.00180 0.01007
O19 -0.00028 -0.00134 0.00242
O20 -0.00256 0.00483 0.00064
O21 -0.00230 -0.00017 -0.00151
O22 0.00471 -0.00471 0.00038
O23 -0.00230 -0.00163 -0.00750
O24 -0.00375 0.01677 0.00246
O25 0.02338 0.01315 0.01745
O26 0.00297 -0.00061 -0.00868
O27 0.00403 -0.00164 0.00028
O28 -0.00117 -0.00022 0.00299
S1 0.00296 -0.00454 0.00021
S2 0.00253 -0.01411 0.00805
S3 0.24406 0.17459 0.01768
S4 -0.00086 -0.02326 -0.00471
S5 -0.00191 0.00469 0.00636
S6 0.00155 0.00462 -0.00514
S7 -0.00268 0.00294 -0.00368
Ti1 -0.01027 0.02494 0.00347
Ti2 -0.00259 0.00384 0.02985
Sn1 -0.00196 0.00116 0.00791
Sn2 -0.00133 -0.00639 -0.00820
Sn3 -0.00006 -0.00583 0.00004

O16 moved by -0.01500 0.00000 0.00000
O1 -0.00056 -0.00258 0.00105
O2 -0.04935 -0.04687 0.03822
O3 -0.00286 -0.01740 -0.00236
O4 -0.00111 -0.00480 -0.00059
O5 0.00556 -0.01678 -0.01303
O6 -0.00165 -0.00287 0.00178
O7 0.00059 0.00272 0.00121
O8 0.00110 0.00940 0.00060
O9 0.00171 -0.00193 0.00026
O10 -0.00041 -0.00274 -0.00006
O11 0.00257 0.00395 0.00190
O12 0.00270 -0.00532 0.00042
O13 -0.09864 0.00721 -0.02901
O14 -0.00402 0.00404 -0.00266
O15 -0.00474 -0.01264 0.01346
O16 0.37642 0.25886 0.02239
O17 -0.00062 -0.00001 0.00411
O18 -0.00109 0.00068 0.01469
O19 -0.00009 0.00067 0.00374
O20 -0.00109 -0.00279 -0.00213
O21 0.00136 0.00007 0.00251
O22 -0.00277 0.00328 -0.00029
O23 0.00205 0.00384 0.01532
O24 0.00322 -0.01620 -0.00308
O25 -0.02343 -0.01174 -0.01790
O26 -0.00132 0.00123 0.00805
O27 0.00434 -0.00208 -0.00043
O28 -0.00084 -0.00044 0.00206
S1 0.00589 0.00842 -0.00591
S2 0.00125 0.01164 -0.00617
S3 -0.21350 -0.15819 -0.01580
S4 -0.00095 0.01514 0.00655
S5 -0.00412 -0.00142 -0.00684
S6 -0.00307 -0.00694 -0.00388
S7 -0.00359 0.00336 -0.00267
Ti1 0.00870 -0.03043 -0.00240
Ti2 0.00260 -0.00438 -0.03236
Sn1 0.00214 -0.00244 -0.00557
Sn2 0.00341 0.00461 0.01081
Sn3 -0.00581 0.01186 0.00398

O16 moved by -0.00125 0.01495 0.00001
O1 -0.00583 0.00697 -0.00129
O2 0.04282 0.01434 -0.02580
O3 -0.00068 -0.01079 -0.00176
O4 0.00422 0.00174 -0.00555
O5 0.04347 0.05144 0.03194
O6 0.00349 0.00855 0.00178
O7 0.00193 0.00383 -0.00420
O8 -0.00124 0.00276 0.00273
O9 0.00198 0.00528 0.00365
O10 0.00163 0.01842 -0.00719
O11 -0.00205 -0.00409 0.00067
O12 0.00340 -0.00960 -0.00332
O13 0.01179 -0.02941 0.00242
O14 -0.00851 0.00910 -0.00698
O15 0.00303 0.01399 -0.01221
O16 -0.24480 -0.33961 -0.03455
O17 0.00114 0.00218 -0.00391
O18 -0.00038 0.00179 0.01034
O19 0.00029 -0.00153 0.00285
O20 -0.00318 0.00640 0.00058
O21 -0.00209 -0.00005 -0.00178
O22 0.00432 -0.00527 -0.00133
O23 -0.00096 -0.00404 -0.00905
O24 -0.00067 0.03196 0.00285
O25 0.01098 0.01084 0.01315
O26 0.00246 -0.00053 -0.00723
O27 0.00394 -0.00152 0.00073
O28 -0.00135 -0.00039 0.00381
S1 0.00368 -0.00468 0.00054
S2 0.00197 -0.01685 0.00783
S3 0.13298 0.25234 0.02933
S4 0.00055 -0.03433 -0.00756
S5 -0.00116 0.00472 0.00787
S6 -0.00170 0.00564 -0.00536
S7 -0.00237 0.00310 -0.00450
Ti1 -0.00380 0.02207 0.00204
Ti2 -0.00104 0.00408 0.02405
Sn1 -0.00168 0.00023 0.00695
Sn2 -0.00044 -0.00745 -0.00877
Sn3 0.00386 -0.01162 -0.00380

O16 moved by 0.00125 -0.01495 -0.00001
O1 0.00035 -0.00443 0.00109
O2 -0.04487 -0.01370 0.02791
O3 -0.00276 -0.01735 -0.00244
O4 -0.00018 -0.00424 -0.00098
O5 -0.03603 -0.05838 -0.03678
O6 -0.00248 -0.00504 0.00122
O7 0.00076 0.00247 0.00113
O8 0.00075 0.00953 0.00039
O9 0.00169 -0.00309 -0.00003
O10 -0.00076 -0.00830 0.00169
O11 0.00159 0.00419 0.00016
O12 0.00285 -0.00405 0.00106
O13 -0.01580 0.03150 -0.00255
O14 -0.00463 0.00427 -0.00259
O15 -0.00408 -0.01225 0.01222
O16 0.22707 0.32823 0.02935
O17 -0.00028 -0.00074 0.00257
O18 -0.00090 0.00069 0.01443
O19 -0.00067 0.00087 0.00328
O20 -0.00044 -0.00429 -0.00207
O21 0.00114 -0.00006 0.00275
O22 -0.00240 0.00384 0.00143
O23 0.00059 0.00629 0.01680
O24 -0.00013 -0.03181 -0.00333
O25 -0.01054 -0.00912 -0.01311
O26 -0.00082 0.00115 0.00661
O27 0.00443 -0.00219 -0.00086
O28 -0.00066 -0.00027 0.00127
S1 0.00520 0.00855 -0.00623
S2 0.00180 0.01409 -0.00587
S3 -0.10810 -0.24690 -0.02993
S4 -0.00245 0.02603 0.00954
S5 -0.00492 -0.00137 -0.00823
S6 0.00024 -0.00794 -0.00359
S7 -0.00389 0.00319 -0.00187
Ti1 0.00354 -0.02622 -0.00211
Ti2 0.00104 -0.00468 -0.02667
Sn1 0.00187 -0.00153 -0.00458
Sn2 0.00245 0.00559 0.01125
Sn3 -0.00958 0.01745 0.00765

O16 moved by -0.00154 -0.00380 0.01443
O1 -0.00200 -0.00047 0.00088
O2 -0.05772 -0.04140 0.02005
O3 -0.00240 -0.01689 -0.00155
O4 -0.00086 -0.00501 -0.00023
O5 0.00688 0.00493 -0.02348
O6 -0.00031 0.00000 0.00197
O7 -0.00200 -0.00058 0.00591
O8 0.00114 0.00995 0.00192
O9 0.00074 -0.00041 -0.00155
O10 0.00011 0.00110 -0.00310
O11 0.00135 0.00263 0.00574
O12 0.00302 -0.00397 0.00271
O13 0.00777 0.01660 -0.01112
O14 -0.00394 0.00342 -0.00211
O15 -0.00246 -0.00510 0.00486
O16 0.08317 0.08701 -0.13931
O17 -0.00040 0.00047 0.00288
O18 -0.00090 0.00121 0.01695
O19 0.00009 -0.00061 0.00758
O20 -0.00034 -0.00081 -0.00325
O21 0.00335 -0.00098 0.00517
O22 -0.00014 0.00278 0.00425
O23 -0.00112 0.00068 0.03930
O24 0.00113 -0.01482 -0.00469
O25 -0.00852 -0.00318 -0.01927
O26 -0.00118 0.00017 0.00973
O27 0.00388 -0.00150 0.00036
O28 -0.00120 -0.00039 0.00335
S1 0.00525 0.00846 -0.00932
S2 0.00272 0.00514 -0.00447
S3 -0.00154 -0.03394 0.10588
S4 -0.00228 0.00696 0.00971
S5 -0.00677 -0.00134 -0.01709
S6 -0.00300 -0.00888 -0.01297
S7 -0.00298 0.00248 -0.00482
Ti1 -0.02127 -0.02162 0.03744
Ti2 0.00089 0.00162 -0.02880
Sn1 0.00257 0.00096 -0.01092
Sn2 0.00292 0.00026 0.00889
Sn3 -0.00367 0.00508 0.00250

O16 moved by 0.00154 0.00380 -0.01443
O1 -0.00345 0.00293 -0.00110
O2 0.05616 0.04307 -0.01788
O3 -0.00104 -0.01124 -0.00265
O4 0.00490 0.00253 -0.00630
O5 -0.00101 -0.01467 0.01675
O6 0.00127 0.00340 0.00099
O7 0.00460 0.00679 -0.00882
O8 -0.00164 0.00231 0.00120
O9 0.00295 0.00257 0.00522
O10 0.00076 0.00900 -0.00236
O11 -0.00178 -0.00255 -0.00503
O12 0.00323 -0.00957 -0.00490
O13 -0.01168 -0.01406 0.01099
O14 -0.00921 0.00996 -0.00745
O15 0.00138 0.00676 -0.00479
O16 -0.08246 -0.08388 0.13954
O17 0.00128 0.00091 -0.00428
O18 -0.00037 0.00129 0.00785
O19 -0.00048 -0.00006 -0.00145
O20 -0.00330 0.00289 0.00179
O21 -0.00424 0.00087 -0.00414
O22 0.00203 -0.00421 -0.00421
O23 0.00062 0.00141 -0.03010
O24 -0.00184 0.01533 0.00411
O25 0.00909 0.00509 0.01926
O26 0.00282 0.00046 -0.01034
O27 0.00449 -0.00221 -0.00050
O28 -0.00081 -0.00027 0.00169
S1 0.00362 -0.00463 0.00360
S2 0.00104 -0.00770 0.00649
S3 0.00930 0.02652 -0.11085
S4 0.00040 -0.01516 -0.00786
S5 0.00062 0.00452 0.01650
S6 0.00157 0.00666 0.00405
S7 -0.00330 0.00380 -0.00152
Ti1 0.02076 0.01678 -0.03797
Ti2 -0.00088 -0.00226 0.02612
Sn1 -0.00235 -0.00221 0.01326
Sn2 -0.00090 -0.00210 -0.00645
Sn3 -0.00220 0.00094 0.00154

O17 moved by 0.01500 0.00000 0.00000
O1 0.04572 -0.03329 -0.04619
O2 -0.00021 0.00086 -0.00392
O3 -0.00200 -0.01514 -0.00262
O4 0.00160 -0.00215 -0.00391
O5 0.00459 -0.00641 -0.00541
O6 -0.01053 0.01564 0.01802
O7 0.01041 0.01125 -0.00168
O8 0.00032 0.00757 0.00075
O9 0.00093 0.00154 -0.00033
O10 0.00148 0.00569 -0.00635
O11 0.00003 0.00088 -0.00049
O12 0.00537 -0.00827 -0.00026
O13 -0.00221 0.00197 -0.00074
O14 -0.00596 0.00594 -0.00552
O15 -0.00652 0.00556 -0.01686
O16 -0.00006 0.00088 -0.00061
O17 -0.21124 0.01592 0.15940
O18 -0.00074 0.00054 0.01127
O19 -0.00180 0.00170 0.00385
O20 -0.00065 0.00141 -0.00239
O21 0.00902 -0.01163 0.00398
O22 0.00021 0.00010 -0.00070
O23 0.00223 0.00172 0.00792
O24 -0.00019 0.00104 -0.00173
O25 0.00016 0.00104 -0.00236
O26 0.00388 -0.00267 -0.01219
O27 0.00403 0.00071 -0.00018
O28 -0.00152 -0.00048 0.00446
S1 0.00453 0.00405 -0.00114
S2 0.16449 -0.03644 -0.13979
S3 0.00333 -0.00256 0.00204
S4 -0.00269 -0.00572 0.00643
S5 -0.01603 0.00273 -0.00372
S6 -0.00082 -0.00299 -0.00172
S7 -0.00163 0.00152 -0.00474
Ti1 -0.00446 -0.00847 0.00225
Ti2 -0.00043 -0.00017 0.00883
Sn1 0.01802 0.03396 0.02818
Sn2 0.00136 -0.00138 0.00470
Sn3 -0.01202 0.01355 0.00344

O17 moved by -0.01500 0.00000 0.00000
O1 -0.04924 0.03439 0.04440
O2 -0.00269 -0.00013 0.00650
O3 -0.00143 -0.01297 -0.00157
O4 0.00246 -0.00032 -0.00263
O5 0.00168 -0.00296 -0.00107
O6 0.01144 -0.01202 -0.01487
O7 -0.00770 -0.00480 -0.00126
O8 -0.00083 0.00467 0.00237
O9 0.00275 0.00068 0.00400
O10 -0.00058 0.00456 0.00078
O11 -0.00050 -0.00083 0.00129
O12 0.00088 -0.00534 -0.00197
O13 -0.00112 0.00028 0.00090
O14 -0.00721 0.00747 -0.00407
O15 0.00511 -0.00368 0.01676
O16 -0.00216 -0.00073 0.00049
O17 0.21030 -0.01111 -0.15139
O18 -0.00054 0.00195 0.01351
O19 0.00145 -0.00238 0.00229
O20 -0.00298 0.00074 0.00093
O21 -0.00992 0.01162 -0.00304
O22 0.00172 -0.00157 0.00076
O23 -0.00262 0.00044 0.00008
O24 -0.00060 -0.00026 0.00125
O25 0.00057 0.00089 0.00272
O26 -0.00232 0.00336 0.01179
O27 0.00434 -0.00442 0.00006
O28 -0.00049 -0.00017 0.00060
S1 0.00435 -0.00027 -0.00454
S2 -0.15924 0.03143 0.13370
S3 0.00590 -0.00288 -0.00647
S4 0.00079 -0.00279 -0.00460
S5 0.00994 0.00057 0.00319
S6 -0.00063 0.00081 -0.00715
S7 -0.00465 0.00476 -0.00162
Ti1 0.00542 0.00523 -0.00293
Ti2 0.00042 -0.00044 -0.01146
Sn1 -0.01885 -0.03559 -0.02594
Sn2 0.00063 -0.00054 -0.00236
Sn3 0.00610 -0.00764 0.00055

O17 moved by -0.00125 0.01495 0.00001
O1 -0.03768 0.00158 0.02796
O2 -0.00283 0.00077 0.00664
O3 -0.00123 -0.01183 -0.00102
O4 0.00211 -0.00017 -0.00187
O5 0.00080 0.00044 0.00038
O6 0.00067 0.02596 0.05946
O7 0.01053 0.01598 -0.00626
O8 -0.00124 0.00318 0.00234
O9 0.00380 -0.00065 0.00533
O10 -0.00039 0.00162 0.00341
O11 -0.00059 -0.00155 0.00146
O12 -0.00215 0.00184 -0.00239
O13 -0.00241 0.00254 0.00002
O14 -0.00688 0.00751 -0.00332
O15 0.01424 -0.00981 -0.03464
O16 -0.00051 0.00151 0.00024
O17 0.03026 -0.23827 -0.18591
O18 0.00018 0.00412 0.01692
O19 -0.00019 -0.00487 0.00766
O20 -0.00289 -0.00130 0.00321
O21 -0.01635 0.02166 -0.00408
O22 0.00186 -0.00203 0.00074
O23 -0.00343 0.00115 -0.00507
O24 0.00180 -0.00478 0.00014
O25 0.00008 0.00011 -0.00107
O26 -0.00097 0.00073 0.01042
O27 0.00467 0.00009 -0.00223
O28 -0.00023 0.00351 -0.00022
S1 0.00415 -0.00231 -0.00819
S2 -0.03071 0.13148 0.06749
S3 0.00749 -0.00881 -0.00718
S4 -0.00097 0.00484 -0.00805
S5 0.01804 -0.01243 0.01841
S6 0.00030 0.00366 -0.00816
S7 -0.00458 -0.00174 -0.00013
Ti1 -0.00138 0.00065 0.00513
Ti2 0.00017 0.00014 -0.01221
Sn1 0.02288 0.08233 0.05675
Sn2 0.00119 0.00158 -0.00183
Sn3 -0.00761 -0.01842 -0.00030

O17 moved by 0.00125 -0.01495 -0.00001
O1 0.03269 0.00139 -0.02834
O2 -0.00010 -0.00004 -0.00392
O3 -0.00219 -0.01623 -0.00315
O4 0.00195 -0.00228 -0.00465
O5 0.00544 -0.00975 -0.00681
O6 0.00010 -0.02277 -0.05795
O7 -0.00755 -0.00948 0.00314
O8 0.00071 0.00900 0.00083
O9 -0.00009 0.00285 -0.00159
O10 0.00125 0.00860 -0.00887
O11 0.00015 0.00158 -0.00061
O12 0.00831 -0.01530 0.00011
O13 -0.00091 -0.00032 0.00016
O14 -0.00629 0.00591 -0.00624
O15 -0.01555 0.01120 0.03479
O16 -0.00174 -0.00139 -0.00035
O17 -0.03167 0.23495 0.18156
O18 -0.00147 -0.00161 0.00790
O19 -0.00008 0.00404 -0.00132
O20 -0.00077 0.00343 -0.00462
O21 0.01498 -0.02098 0.00497
O22 0.00007 0.00055 -0.00063
O23 0.00298 0.00098 0.01287
O24 -0.00258 0.00557 -0.00058
O25 0.00065 0.00183 0.00149
O26 0.00247 0.00000 -0.01066
O27 0.00368 -0.00381 0.00209
O28 -0.00178 -0.00419 0.00525
S1 0.00472 0.00602 0.00241
S2 0.03506 -0.13357 -0.06630
S3 0.00177 0.00335 0.00264
S4 -0.00088 -0.01333 0.00972
S5 -0.02380 0.01554 -0.01858
S6 -0.00172 -0.00576 -0.00090
S7 -0.00168 0.00799 -0.00622
Ti1 0.00249 -0.00368 -0.00590
Ti2 -0.00017 -0.00077 0.00935
Sn1 -0.02107 -0.08006 -0.04940
Sn2 0.00079 -0.00349 0.00408
Sn3 0.00186 0.02400 0.00422

O17 moved by -0.00154 -0.00380 0.01443
O1 -0.02250 0.01525 0.00099
O2 -0.00503 -0.00172 0.01705
O3 -0.00081 -0.01073 -0.00034
O4 0.00294 0.00156 -0.00135
O5 0.00120 -0.00177 0.00104
O6 -0.00101 0.03890 0.03560
O7 0.00827 0.01431 -0.01288
O8 -0.00282 -0.00074 0.00650
O9 0.00519 0.00067 0.00880
O10 -0.00038 0.00473 0.00162
O11 0.00332 -0.00223 0.00781
O12 0.00080 -0.00235 -0.00500
O13 0.00116 -0.00317 0.00329
O14 -0.00828 0.00919 -0.00263
O15 -0.04192 -0.03060 0.07442
O16 -0.00593 -0.00386 0.00210
O17 0.15897 -0.10139 -0.46038
O18 0.00012 0.00465 0.01598
O19 0.00749 -0.00785 0.03608
O20 -0.00429 0.00025 0.00615
O21 -0.01024 0.00927 -0.01094
O22 -0.00106 -0.00096 0.00592
O23 -0.00423 -0.00162 -0.01027
O24 -0.00228 0.00210 0.00549
O25 0.00282 0.00224 0.01054
O26 -0.00497 0.00666 0.02310
O27 0.00461 -0.00654 -0.00085
O28 -0.00029 -0.00051 -0.00251
S1 0.00429 -0.00486 -0.00828
S2 -0.11281 0.04682 0.30688
S3 0.00838 0.00054 -0.01645
S4 -0.00084 -0.00644 -0.01522
S5 0.00749 -0.00841 0.02392
S6 0.00282 0.01190 -0.02924
S7 -0.00518 0.00732 0.00046
Ti1 0.01596 0.02275 -0.01602
Ti2 0.00137 -0.00490 -0.02741
Sn1 0.00496 0.01629 0.03163
Sn2 0.00023 0.00094 -0.01238
Sn3 -0.00751 -0.01570 0.00678

O17 moved by 0.00154 0.00380 -0.01443
O1 0.01700 -0.01278 -0.00067
O2 0.00216 0.00250 -0.01457
O3 -0.00263 -0.01739 -0.00388
O4 0.00113 -0.00403 -0.00522
O5 0.00504 -0.00755 -0.00749
O6 0.00199 -0.03685 -0.03364
O7 -0.00580 -0.00836 0.00992
O8 0.00230 0.01297 -0.00339
O9 -0.00152 0.00151 -0.00516
O10 0.00124 0.00545 -0.00709
O11 -0.00375 0.00230 -0.00698
O12 0.00550 -0.01134 0.00281
O13 -0.00454 0.00551 -0.00314
O14 -0.00490 0.00423 -0.00699
O15 0.04259 0.03392 -0.07800
O16 0.00383 0.00410 -0.00222
O17 -0.17648 0.11100 0.48999
O18 -0.00142 -0.00221 0.00868
O19 -0.00757 0.00717 -0.02965
O20 0.00065 0.00187 -0.00764
O21 0.00943 -0.00958 0.01194
O22 0.00297 -0.00049 -0.00586
O23 0.00393 0.00381 0.01851
O24 0.00156 -0.00141 -0.00601
O25 -0.00214 -0.00034 -0.01034
O26 0.00651 -0.00594 -0.02359
O27 0.00375 0.00282 0.00071
O28 -0.00171 -0.00014 0.00757
S1 0.00459 0.00866 0.00272
S2 0.13303 -0.05941 -0.33377
S3 0.00083 -0.00613 0.01208
S4 -0.00100 -0.00191 0.01709
S5 -0.01380 0.01195 -0.02488
S6 -0.00425 -0.01410 0.02039
S7 -0.00110 -0.00103 -0.00677
Ti1 -0.01536 -0.02638 0.01555
Ti2 -0.00138 0.00423 0.02496
Sn1 -0.00435 -0.01531 -0.02783
Sn2 0.00178 -0.00282 0.01483
Sn3 0.00187 0.02150 -0.00299

O18 moved by 0.01500 0.00000 0.00000
O1 -0.00295 0.00134 0.00002
O2 0.00041 -0.00029 0.00073
O3 -0.01496 0.00335 0.01982
O4 0.01107 0.00025 -0.04978
O5 0.00326 -0.00474 -0.00322
O6 0.00060 0.00195 0.00175
O7 0.00365 0.00062 -0.00933
O8 0.00017 0.00713 0.00159
O9 0.00149 0.00090 0.00307
O10 0.00032 0.00467 -0.00230
O11 0.00212 0.00119 -0.00033
O12 0.00549 -0.00694 -0.00575
O13 -0.00169 0.00111 0.00037
O14 0.01173 -0.00877 0.04308
O15 -0.00067 0.00082 0.00027
O16 -0.00065 0.00038 -0.00022
O17 0.00034 0.00152 0.00029
O18 -0.12803 -0.06488 -0.03402
O19 -0.00055 -0.00172 0.00271
O20 -0.00197 0.00127 -0.00028
O21 0.00688 0.00050 0.00524
O22 0.00037 -0.00021 -0.00006
O23 0.00159 0.00098 0.00447
O24 -0.00048 0.00073 0.00012
O25 0.00072 0.00158 0.00114
O26 0.01984 0.01120 -0.01529
O27 0.00481 -0.00216 0.00007
O28 -0.00086 -0.00032 0.00245
S1 0.09397 0.01963 0.00812
S2 0.00231 -0.00158 0.00015
S3 0.00441 -0.00248 -0.00249
S4 -0.00059 -0.00407 -0.00067
S5 -0.01252 0.00276 0.00033
S6 -0.00150 -0.00180 -0.00517
S7 -0.00423 0.00318 -0.00310
Ti1 0.00026 -0.00220 -0.00123
Ti2 -0.02245 0.00106 0.01172
Sn1 0.02157 0.03366 0.02402
Sn2 -0.00036 -0.00250 -0.00002
Sn3 -0.00292 0.00285 0.00172

O18 moved by -0.01500 0.00000 0.00000
O1 -0.00254 0.00120 -0.00025
O2 -0.00330 0.00106 0.00181
O3 0.01122 -0.03120 -0.02413
O4 -0.00710 -0.00270 0.04396
O5 0.00301 -0.00462 -0.00327
O6 0.00041 0.00156 0.00121
O7 -0.00086 0.00558 0.00613
O8 -0.00069 0.00508 0.00156
O9 0.00218 0.00130 0.00054
O10 0.00057 0.00559 -0.00326
O11 -0.00259 -0.00113 0.00115
O12 0.00076 -0.00663 0.00344
O13 -0.00166 0.00116 -0.00024
O14 -0.02498 0.02189 -0.05194
O15 -0.00032 0.00104 -0.00042
O16 -0.00155 -0.00022 0.00008
O17 0.00055 -0.00011 -0.00172
O18 0.12692 0.06944 0.06193
O19 0.00018 0.00100 0.00347
O20 -0.00166 0.00087 -0.00121
O21 -0.00792 -0.00063 -0.00439
O22 0.00155 -0.00124 0.00014
O23 -0.00200 0.00118 0.00345
O24 -0.00028 0.00001 -0.00066
O25 -0.00003 0.00032 -0.00087
O26 -0.01857 -0.01097 0.01505
O27 0.00354 -0.00153 -0.00020
O28 -0.00116 -0.00034 0.00263
S1 -0.08513 -0.01670 -0.01758
S2 0.00146 -0.00118 0.00196
S3 0.00481 -0.00300 -0.00187
S4 -0.00128 -0.00438 0.00261
S5 0.00647 0.00048 -0.00079
S6 0.00007 -0.00037 -0.00379
S7 -0.00202 0.00308 -0.00329
Ti1 0.00065 -0.00110 0.00070
Ti2 0.02242 -0.00206 -0.01440
Sn1 -0.02065 -0.03530 -0.02224
Sn2 0.00238 0.00064 0.00243
Sn3 -0.00286 0.00294 0.00225

O18 moved by -0.00125 0.01495 0.00001
O1 -0.00348 0.00253 0.00097
O2 -0.00124 0.00042 -0.00124
O3 0.01674 0.02352 0.07373
O4 -0.00681 -0.02857 0.00514
O5 0.00339 -0.00507 -0.00349
O6 0.00131 0.00334 0.00293
O7 -0.00797 -0.00132 0.01425
O8 0.00208 0.01317 -0.00279
O9 0.00200 0.00154 0.00605
O10 0.00023 0.00381 -0.00029
O11 -0.00094 0.00225 -0.00291
O12 0.00547 -0.01243 -0.00490
O13 -0.00206 0.00169 0.00023
O14 -0.01246 -0.01599 -0.02608
O15 -0.00103 0.00051 0.00212
O16 -0.00057 0.00066 0.00011
O17 -0.00024 0.00344 0.00341
O18 -0.05608 -0.23207 -0.18849
O19 -0.00062 0.01438 -0.00790
O20 -0.00223 0.00149 0.00112
O21 0.00240 -0.00309 0.00210
O22 0.00160 -0.00026 -0.00292
O23 0.00066 -0.00116 0.00920
O24 -0.00088 0.00258 0.00199
O25 0.00261 0.00464 0.00602
O26 0.01634 0.00533 -0.02106
O27 0.00406 -0.00027 -0.00135
O28 -0.00083 0.00025 0.00050
S1 0.01338 0.14889 0.08695
S2 0.00295 -0.00390 -0.00471
S3 0.00378 -0.00302 -0.00116
S4 -0.00087 -0.00497 -0.00701
S5 -0.00191 0.02043 -0.00755
S6 -0.00155 -0.01328 0.01417
S7 -0.00319 0.00103 0.00099
Ti1 -0.00058 -0.00474 -0.00623
Ti2 0.00415 0.01246 0.02043
Sn1 0.02975 0.06798 0.04080
Sn2 -0.00421 -0.00865 -0.00424
Sn3 -0.00316 0.00242 0.00110

O18 moved by 0.00125 -0.01495 -0.00001
O1 -0.00199 -0.00001 -0.00121
O2 -0.00165 0.00040 0.00367
O3 -0.01936 -0.04994 -0.07597
O4 0.01109 0.02614 -0.01213
O5 0.00288 -0.00430 -0.00302
O6 -0.00032 0.00015 0.00001
O7 0.01100 0.00760 -0.01771
O8 -0.00262 -0.00102 0.00602
O9 0.00166 0.00064 -0.00244
O10 0.00066 0.00643 -0.00528
O11 0.00054 -0.00213 0.00381
O12 0.00073 -0.00110 0.00268
O13 -0.00130 0.00061 -0.00012
O14 -0.00111 0.02989 0.01596
O15 0.00004 0.00136 -0.00229
O16 -0.00160 -0.00047 -0.00027
O17 0.00115 -0.00204 -0.00487
O18 0.05686 0.23840 0.21512
O19 0.00031 -0.01565 0.01436
O20 -0.00140 0.00064 -0.00260
O21 -0.00358 0.00311 -0.00128
O22 0.00024 -0.00111 0.00308
O23 -0.00109 0.00334 -0.00135
O24 0.00012 -0.00185 -0.00254
O25 -0.00192 -0.00274 -0.00575
O26 -0.01522 -0.00478 0.02108
O27 0.00430 -0.00345 0.00123
O28 -0.00118 -0.00092 0.00459
S1 -0.00450 -0.14649 -0.09120
S2 0.00080 0.00118 0.00691
S3 0.00540 -0.00252 -0.00308
S4 -0.00099 -0.00347 0.00897
S5 -0.00411 -0.01744 0.00719
S6 0.00011 0.01116 -0.02362
S7 -0.00308 0.00527 -0.00741
Ti1 0.00150 0.00140 0.00574
Ti2 -0.00389 -0.01382 -0.02344
Sn1 -0.03208 -0.07265 -0.04237
Sn2 0.00619 0.00678 0.00661
Sn3 -0.00262 0.00340 0.00288

O18 moved by -0.00154 -0.00380 0.01443
O1 -0.00346 0.00289 0.00172
O2 -0.00309 -0.00494 0.01364
O3 0.00272 0.00393 0.01129
O4 -0.02674 -0.00363 0.04320
O5 0.00168 -0.00371 0.00127
O6 0.00154 0.00334 0.00397
O7 -0.01701 0.00645 0.02360
O8 0.00031 0.00647 -0.00317
O9 0.00321 0.00234 0.00751
O10 0.00013 0.00266 0.00313
O11 -0.00305 -0.00492 -0.00430
O12 -0.00292 -0.01286 0.01145
O13 0.00024 -0.00109 0.00502
O14 0.03634 -0.00751 0.04372
O15 -0.00140 -0.00016 0.00448
O16 -0.00352 -0.00227 0.00366
O17 -0.00044 0.00420 0.00281
O18 -0.01858 -0.13666 -0.59254
O19 -0.00147 0.00708 -0.01226
O20 -0.00317 0.00200 0.00210
O21 0.01278 0.00065 0.01008
O22 0.00627 -0.00696 -0.00521
O23 0.00429 0.00212 0.02233
O24 -0.00138 0.00366 0.00377
O25 0.00364 0.00426 0.00843
O26 0.01167 0.00125 -0.03860
O27 0.00614 -0.00319 -0.00075
O28 0.00031 -0.00082 0.00119
S1 0.01977 0.09099 0.44409
S2 0.00264 -0.00476 -0.00826
S3 0.00848 0.00232 -0.01935
S4 -0.00001 -0.00627 -0.01117
S5 -0.00466 0.01281 -0.02119
S6 -0.00130 0.00190 0.01662
S7 -0.00568 0.00705 0.00088
Ti1 -0.00257 -0.00331 -0.01687
Ti2 -0.01443 0.04663 0.02733
Sn1 -0.00269 -0.00897 0.02537
Sn2 -0.00199 -0.00716 -0.00374
Sn3 -0.00263 0.00417 -0.00530

O18 moved by 0.00154 0.00380 -0.01443
O1 -0.00203 -0.00034 -0.00192
O2 0.00019 0.00563 -0.01099
O3 -0.00600 -0.03156 -0.01564
O4 0.02922 0.00138 -0.04756
O5 0.00457 -0.00564 -0.00771
O6 -0.00052 0.00018 -0.00098
O7 0.01996 -0.00043 -0.02695
O8 -0.00081 0.00580 0.00621
O9 0.00047 -0.00013 -0.00384
O10 0.00076 0.00756 -0.00862
O11 0.00255 0.00492 0.00501
O12 0.00928 -0.00060 -0.01391
O13 -0.00357 0.00334 -0.00483
O14 -0.04767 0.02034 -0.05128
O15 0.00039 0.00199 -0.00456
O16 0.00130 0.00242 -0.00377
O17 0.00132 -0.00273 -0.00415
O18 0.01401 0.12406 0.57364
O19 0.00110 -0.00753 0.01818
O20 -0.00047 0.00014 -0.00357
O21 -0.01397 -0.00072 -0.00931
O22 -0.00424 0.00542 0.00517
O23 -0.00471 0.00006 -0.01432
O24 0.00062 -0.00288 -0.00426
O25 -0.00292 -0.00233 -0.00809
O26 -0.00968 -0.00044 0.03725
O27 0.00223 -0.00052 0.00062
O28 -0.00232 0.00016 0.00389
S1 -0.00792 -0.07215 -0.40870
S2 0.00115 0.00198 0.01024
S3 0.00076 -0.00776 0.01482
S4 -0.00186 -0.00220 0.01295
S5 -0.00123 -0.00961 0.02042
S6 -0.00016 -0.00415 -0.02508
S7 -0.00059 -0.00075 -0.00726
Ti1 0.00348 -0.00001 0.01620
Ti2 0.01415 -0.04638 -0.02900
Sn1 0.00233 0.00668 -0.02359
Sn2 0.00395 0.00517 0.00611
Sn3 -0.00315 0.00164 0.00917

O19 moved by 0.01500 0.00000 0.00000
O1 -0.00370 0.00171 -0.00001
O2 0.00047 0.00186 0.00120
O3 -0.00209 -0.01471 -0.00292
O4 0.00280 -0.00114 -0.00357
O5 0.00307 -0.00449 -0.00330
O6 0.00050 0.00277 0.00257
O7 0.00179 0.00521 -0.00379
O8 -0.01924 0.00856 -0.00197
O9 0.00242 0.00093 0.00247
O10 0.00017 0.00471 -0.00221
O11 0.02245 -0.00250 0.05809
O12 0.00334 -0.00679 -0.00106
O13 -0.00173 0.00127 0.00016
O14 -0.00581 0.00666 -0.00565
O15 -0.00130 0.00005 0.00143
O16 -0.00120 0.00055 0.00034
O17 -0.00121 0.00048 0.00673
O18 -0.00099 0.00079 0.01094
O19 -0.13889 0.05512 -0.01977
O20 -0.00254 0.00066 0.00042
O21 0.00055 -0.00091 0.00130
O22 0.00262 -0.00375 -0.03349
O23 0.00021 0.00120 0.00418
O24 -0.00056 0.00058 0.00019
O25 0.00119 0.00149 0.00096
O26 0.02577 -0.00571 -0.01353
O27 0.00475 -0.00231 -0.00024
O28 -0.00069 -0.00032 0.00208
S1 0.00492 0.00305 -0.00071
S2 0.00637 -0.00240 -0.00330
S3 0.00456 -0.00371 -0.00293
S4 -0.00005 -0.00404 -0.00026
S5 -0.00463 0.00176 -0.00089
S6 0.09311 -0.00122 -0.02415
S7 -0.00351 0.00291 -0.00288
Ti1 0.00070 -0.00176 -0.00170
Ti2 -0.01836 -0.01154 0.00786
Sn1 0.02834 -0.03835 0.02629
Sn2 -0.00038 0.00096 -0.00076
Sn3 -0.00323 0.00244 0.00186

O19 moved by -0.01500 0.00000 0.00000
O1 -0.00177 0.00081 -0.00025
O2 -0.00335 -0.00112 0.00136
O3 -0.00133 -0.01335 -0.00125
O4 0.00127 -0.00134 -0.00294
O5 0.00320 -0.00488 -0.00319
O6 0.00051 0.00071 0.00035
O7 0.00096 0.00116 0.00067
O8 0.01878 0.00374 0.00475
O9 0.00123 0.00130 0.00114
O10 0.00072 0.00555 -0.00336
O11 -0.02248 0.00250 -0.05618
O12 0.00291 -0.00679 -0.00119
O13 -0.00162 0.00099 -0.00002
O14 -0.00736 0.00675 -0.00391
O15 0.00032 0.00185 -0.00162
O16 -0.00101 -0.00040 -0.00048
O17 0.00204 0.00087 -0.00846
O18 -0.00025 0.00178 0.01394
O19 0.13766 -0.05914 0.02968
O20 -0.00107 0.00150 -0.00194
O21 -0.00147 0.00080 -0.00030
O22 -0.00039 0.00238 0.03396
O23 -0.00059 0.00098 0.00377
O24 -0.00020 0.00018 -0.00072
O25 -0.00050 0.00042 -0.00071
O26 -0.02443 0.00681 0.01341
O27 0.00361 -0.00141 0.00012
O28 -0.00133 -0.00035 0.00300
S1 0.00395 0.00068 -0.00507
S2 -0.00266 -0.00035 0.00555
S3 0.00468 -0.00173 -0.00143
S4 -0.00183 -0.00444 0.00220
S5 -0.00145 0.00146 0.00041
S6 -0.09414 0.00028 0.01139
S7 -0.00276 0.00338 -0.00353
Ti1 0.00021 -0.00157 0.00121
Ti2 0.01818 0.01125 -0.01064
Sn1 -0.02800 0.03832 -0.02509
Sn2 0.00231 -0.00295 0.00324
Sn3 -0.00255 0.00339 0.00211

O19 moved by -0.00125 0.01495 0.00001
O1 -0.00119 -0.00024 -0.00118
O2 -0.00278 -0.00150 0.00361
O3 0.00020 -0.00729 0.00250
O4 0.00038 -0.00096 0.00028
O5 0.00303 -0.00489 -0.00324
O6 -0.00007 -0.00078 -0.00129
O7 0.00743 0.01443 -0.01069
O8 0.01391 0.04647 -0.06957
O9 -0.00007 0.00304 -0.00263
O10 0.00132 0.00725 -0.00594
O11 -0.01580 -0.02543 -0.02084
O12 0.00316 -0.00262 -0.00151
O13 -0.00131 0.00030 -0.00026
O14 -0.00610 0.00799 -0.00065
O15 0.00055 0.00210 -0.00323
O16 -0.00209 -0.00123 -0.00085
O17 0.00259 -0.00363 -0.01014
O18 -0.00196 0.01645 0.02400
O19 0.07020 -0.24086 0.22578
O20 0.00079 0.00299 -0.00544
O21 -0.00162 0.00270 -0.00190
O22 -0.00122 -0.02438 0.01757
O23 -0.00090 0.00206 -0.00215
O24 0.00032 -0.00131 -0.00246
O25 -0.00195 -0.00202 -0.00545
O26 -0.01362 0.00641 0.02490
O27 0.00258 0.00004 0.00100
O28 -0.00199 -0.00023 0.00437
S1 0.00453 -0.01006 -0.02381
S2 -0.00367 0.00106 0.01057
S3 0.00594 -0.00096 -0.00227
S4 -0.00260 -0.00471 0.00834
S5 -0.00481 -0.01043 0.00735
S6 -0.01361 0.16071 -0.11443
S7 -0.00227 -0.00107 -0.00711
Ti1 0.00181 0.00143 0.00820
Ti2 0.00366 0.01782 -0.02647
Sn1 -0.03561 0.05569 -0.03094
Sn2 -0.00487 -0.00784 0.01311
Sn3 -0.00227 0.00349 0.00283

O19 moved by 0.00125 -0.01495 -0.00001
O1 -0.00427 0.00276 0.00094
O2 -0.00008 0.00222 -0.00114
O3 -0.00360 -0.02073 -0.00661
O4 0.00362 -0.00160 -0.00674
O5 0.00325 -0.00450 -0.00328
O6 0.00107 0.00425 0.00421
O7 -0.00454 -0.00791 0.00736
O8 -0.01511 -0.03608 0.07474
O9 0.00372 -0.00083 0.00627
O10 -0.00042 0.00300 0.00039
O11 0.01511 0.02585 0.02121
O12 0.00309 -0.01092 -0.00074
O13 -0.00205 0.00197 0.00038
O14 -0.00698 0.00537 -0.00883
O15 -0.00153 -0.00021 0.00304
O16 -0.00010 0.00140 0.00067
O17 -0.00174 0.00489 0.00847
O18 0.00067 -0.01341 0.00108
O19 -0.06677 0.23752 -0.22102
O20 -0.00441 -0.00085 0.00394
O21 0.00074 -0.00282 0.00292
O22 0.00349 0.02262 -0.01800
O23 0.00052 0.00012 0.01003
O24 -0.00108 0.00208 0.00193
O25 0.00264 0.00395 0.00571
O26 0.01490 -0.00580 -0.02500
O27 0.00578 -0.00373 -0.00112
O28 -0.00003 -0.00043 0.00071
S1 0.00436 0.01379 0.01764
S2 0.00738 -0.00381 -0.00833
S3 0.00327 -0.00451 -0.00199
S4 0.00071 -0.00377 -0.00646
S5 -0.00132 0.01355 -0.00773
S6 0.01205 -0.16248 0.10956
S7 -0.00398 0.00732 0.00071
Ti1 -0.00088 -0.00479 -0.00865
Ti2 -0.00396 -0.01779 0.02359
Sn1 0.03304 -0.05387 0.02970
Sn2 0.00694 0.00586 -0.01072
Sn3 -0.00351 0.00234 0.00113

O19 moved by -0.00154 -0.00380 0.01443
O1 -0.00598 0.00445 0.00512
O2 -0.00408 0.00288 0.00988
O3 -0.00359 -0.01843 -0.00891
O4 0.00548 0.00376 -0.00978
O5 0.00121 -0.00146 0.00167
O6 0.00269 0.00816 0.00914
O7 -0.01275 -0.02102 0.01620
O8 -0.01078 -0.03286 0.04638
O9 0.00550 -0.00144 0.00951
O10 -0.00103 0.00073 0.00456
O11 0.03372 0.00665 0.04622
O12 0.00310 -0.01297 -0.00019
O13 -0.00043 0.00053 0.00391
O14 -0.01152 0.01178 -0.01190
O15 -0.00441 -0.00662 0.01169
O16 -0.00147 0.00010 0.00446
O17 0.00073 0.00611 0.03458
O18 -0.00060 -0.01328 -0.00844
O19 -0.02348 0.27747 -0.67874
O20 -0.00570 -0.00128 0.00632
O21 -0.00100 -0.00368 0.00204
O22 -0.03589 0.01838 0.04737
O23 0.00056 -0.00087 0.01687
O24 -0.00112 0.00159 0.00412
O25 0.00437 0.00305 0.01185
O26 0.01647 -0.00509 -0.04837
O27 0.00496 -0.00106 -0.00191
O28 0.00032 0.00108 0.00051
S1 0.00485 0.00474 0.02911
S2 0.01522 -0.00385 -0.03112
S3 0.00551 -0.00392 -0.01693
S4 0.00203 -0.00212 -0.01282
S5 0.00284 0.02217 -0.01445
S6 -0.00573 -0.19015 0.49141
S7 -0.00456 0.00274 0.00293
Ti1 -0.00135 -0.00020 -0.02206
Ti2 0.01396 -0.04989 0.03911
Sn1 0.00940 -0.01423 0.02955
Sn2 0.00568 0.01001 -0.01370
Sn3 -0.00314 -0.00195 -0.00523

O19 moved by 0.00154 0.00380 -0.01443
O1 0.00050 -0.00192 -0.00533
O2 0.00117 -0.00209 -0.00729
O3 0.00016 -0.00968 0.00466
O4 -0.00139 -0.00617 0.00317
O5 0.00504 -0.00787 -0.00811
O6 -0.00168 -0.00469 -0.00619
O7 0.01570 0.02765 -0.01966
O8 0.00986 0.04341 -0.04216
O9 -0.00182 0.00362 -0.00583
O10 0.00191 0.00948 -0.01005
O11 -0.03293 -0.00653 -0.04408
O12 0.00315 -0.00059 -0.00203
O13 -0.00291 0.00174 -0.00374
O14 -0.00169 0.00163 0.00220
O15 0.00342 0.00847 -0.01181
O16 -0.00073 0.00007 -0.00458
O17 -0.00009 -0.00487 -0.03649
O18 -0.00062 0.01572 0.03323
O19 0.02518 -0.25894 0.62581
O20 0.00205 0.00340 -0.00777
O21 0.00019 0.00352 -0.00096
O22 0.03660 -0.01926 -0.04534
O23 -0.00093 0.00306 -0.00888
O24 0.00036 -0.00083 -0.00461
O25 -0.00365 -0.00113 -0.01152
O26 -0.01469 0.00542 0.04728
O27 0.00337 -0.00258 0.00178
O28 -0.00234 -0.00172 0.00458
S1 0.00398 -0.00084 -0.03453
S2 -0.01148 0.00111 0.03315
S3 0.00372 -0.00158 0.01246
S4 -0.00388 -0.00632 0.01463
S5 -0.00895 -0.01897 0.01388
S6 0.00487 0.16633 -0.44251
S7 -0.00168 0.00348 -0.00930
Ti1 0.00225 -0.00312 0.02140
Ti2 -0.01366 0.04864 -0.04077
Sn1 -0.01215 0.01701 -0.02983
Sn2 -0.00360 -0.01182 0.01599
Sn3 -0.00263 0.00776 0.00910

O20 moved by 0.01500 0.00000 0.00000
O1 -0.00009 -0.00043 -0.00221
O2 -0.00237 -0.00003 0.00595
O3 -0.00298 -0.01429 -0.00243
O4 0.00190 -0.00085 -0.00281
O5 0.00211 -0.00381 -0.00115
O6 -0.00078 -0.00076 0.00412
O7 0.00193 0.00386 -0.00283
O8 0.00739 0.01314 -0.00237
O9 0.09383 -0.01863 0.02783
O10 0.04294 0.02011 -0.03615
O11 0.00045 0.00417 0.00106
O12 0.00288 -0.00610 -0.00229
O13 0.00021 0.00011 0.00163
O14 -0.00695 0.00643 -0.00543
O15 0.00181 -0.00027 -0.00019
O16 -0.00183 -0.00134 0.00102
O17 0.00160 -0.00026 -0.00342
O18 -0.00079 0.00083 0.01087
O19 -0.00093 0.00221 -0.00037
O20 -0.66537 0.07139 0.14099
O21 -0.00128 0.00023 -0.00052
O22 -0.00039 0.00149 0.00049
O23 -0.00009 0.00059 0.00258
O24 0.03291 -0.03583 -0.01744
O25 0.01217 0.01188 0.01292
O26 0.00097 0.00074 -0.00176
O27 0.00478 -0.00260 -0.00216
O28 -0.00038 0.00018 -0.00012
S1 0.00638 0.00306 -0.00115
S2 -0.00407 0.00093 0.00317
S3 0.00614 -0.00263 -0.00827
S4 0.51920 -0.04701 -0.12701
S5 -0.00223 0.00066 0.00260
S6 -0.00011 -0.01026 -0.00304
S7 -0.00461 0.00379 0.00085
Ti1 -0.01717 0.01245 -0.01068
Ti2 -0.00057 -0.00293 -0.00285
Sn1 0.00046 -0.00090 0.00671
Sn2 -0.03080 -0.00615 -0.00225
Sn3 0.00372 -0.00318 0.01608

O20 moved by -0.01500 0.00000 0.00000
O1 -0.00545 0.00299 0.00200
O2 -0.00052 0.00079 -0.00343
O3 -0.00043 -0.01378 -0.00172
O4 0.00218 -0.00162 -0.00374
O5 0.00415 -0.00553 -0.00534
O6 0.00173 0.00429 -0.00129
O7 0.00070 0.00239 -0.00016
O8 -0.00799 -0.00099 0.00553
O9 -0.09270 0.02156 -0.02544
O10 -0.04327 -0.01061 0.03186
O11 -0.00093 -0.00409 -0.00028
O12 0.00337 -0.00753 0.00006
O13 -0.00357 0.00217 -0.00148
O14 -0.00622 0.00700 -0.00415
O15 -0.00282 0.00210 0.00009
O16 -0.00035 0.00153 -0.00115
O17 -0.00073 0.00167 0.00199
O18 -0.00047 0.00169 0.01394
O19 0.00055 -0.00290 0.00650
O20 0.72892 -0.07924 -0.16100
O21 0.00037 -0.00036 0.00154
O22 0.00231 -0.00294 -0.00043
O23 -0.00028 0.00158 0.00547
O24 -0.03380 0.03700 0.01726
O25 -0.01143 -0.00980 -0.01258
O26 0.00068 -0.00011 0.00114
O27 0.00358 -0.00110 0.00204
O28 -0.00163 -0.00084 0.00521
S1 0.00245 0.00064 -0.00460
S2 0.00798 -0.00363 -0.00110
S3 0.00309 -0.00290 0.00387
S4 -0.58506 0.04766 0.14769
S5 -0.00387 0.00265 -0.00318
S6 -0.00132 0.00813 -0.00584
S7 -0.00165 0.00249 -0.00725
Ti1 0.01811 -0.01578 0.01008
Ti2 0.00057 0.00227 0.00032
Sn1 -0.00026 -0.00036 -0.00437
Sn2 0.03365 0.00449 0.00421
Sn3 -0.00964 0.00900 -0.01227

O20 moved by -0.00125 0.01495 0.00001
O1 -0.00178 -0.00217 -0.00076
O2 -0.00124 0.00302 0.00103
O3 -0.00155 -0.01455 -0.00044
O4 0.00226 -0.00103 -0.00258
O5 0.00163 0.00207 -0.00214
O6 -0.00206 -0.00374 -0.00300
O7 0.00106 0.00311 -0.00091
O8 0.00324 0.01071 -0.00047
O9 -0.00971 -0.01904 0.00489
O10 0.04359 0.00499 -0.03238
O11 0.00064 0.00246 0.00078
O12 0.00285 -0.00544 -0.00064
O13 -0.00590 0.00617 -0.00027
O14 -0.00712 0.00791 -0.00334
O15 -0.00349 -0.00387 0.00528
O16 0.00277 0.00587 -0.00017
O17 0.00068 -0.00155 -0.00191
O18 -0.00042 0.00172 0.01361
O19 -0.00055 0.00134 0.00137
O20 0.13050 -0.14165 -0.00546
O21 -0.00011 -0.00008 0.00119
O22 -0.00020 0.00128 0.00023
O23 0.00032 0.00239 0.00680
O24 -0.05466 0.02176 0.03095
O25 0.00351 0.00515 -0.00062
O26 0.00065 0.00081 -0.00002
O27 0.00447 -0.00227 -0.00115
O28 -0.00073 0.00001 0.00103
S1 0.00285 0.00154 -0.00664
S2 0.00293 0.01207 0.00022
S3 0.00561 -0.01592 -0.00276
S4 -0.13102 0.12583 0.02278
S5 -0.00290 0.00022 -0.00368
S6 -0.00079 -0.00717 -0.00385
S7 -0.00393 0.00337 -0.00117
Ti1 0.00760 -0.01827 -0.00541
Ti2 0.00142 -0.00531 -0.00260
Sn1 0.00048 -0.00106 0.00136
Sn2 0.00960 0.02035 -0.02285
Sn3 -0.00055 -0.00103 0.01371

O20 moved by 0.00125 -0.01495 -0.00001
O1 -0.00370 0.00470 0.00054
O2 -0.00165 -0.00226 0.00152
O3 -0.00190 -0.01356 -0.00377
O4 0.00178 -0.00145 -0.00396
O5 0.00462 -0.01143 -0.00431
O6 0.00304 0.00723 0.00592
O7 0.00158 0.00314 -0.00209
O8 -0.00372 0.00155 0.00359
O9 0.01383 0.02087 -0.00119
O10 -0.04296 0.00524 0.02714
O11 -0.00109 -0.00240 0.00002
O12 0.00340 -0.00816 -0.00160
O13 0.00255 -0.00389 0.00044
O14 -0.00603 0.00548 -0.00627
O15 0.00246 0.00568 -0.00536
O16 -0.00495 -0.00569 0.00004
O17 0.00021 0.00296 0.00048
O18 -0.00085 0.00077 0.01115
O19 0.00017 -0.00200 0.00474
O20 -0.13503 0.14582 0.00381
O21 -0.00082 -0.00004 -0.00018
O22 0.00212 -0.00273 -0.00017
O23 -0.00070 -0.00022 0.00124
O24 0.05272 -0.02053 -0.03029
O25 -0.00263 -0.00308 0.00094
O26 0.00100 -0.00019 -0.00061
O27 0.00389 -0.00144 0.00101
O28 -0.00129 -0.00067 0.00403
S1 0.00606 0.00226 0.00100
S2 0.00086 -0.01474 0.00186
S3 0.00360 0.01041 -0.00166
S4 0.13056 -0.13650 -0.02161
S5 -0.00318 0.00306 0.00312
S6 -0.00066 0.00497 -0.00505
S7 -0.00234 0.00291 -0.00518
Ti1 -0.00668 0.01493 0.00475
Ti2 -0.00145 0.00470 0.00007
Sn1 -0.00028 -0.00019 0.00104
Sn2 -0.00738 -0.02230 0.02451
Sn3 -0.00519 0.00677 -0.00967

O20 moved by -0.00154 -0.00380 0.01443
O1 -0.00319 0.00358 0.00294
O2 0.00029 0.00023 -0.00735
O3 -0.00048 -0.01116 -0.00042
O4 0.00274 -0.00004 -0.00369
O5 0.00479 -0.00920 -0.00633
O6 0.00471 0.00573 0.01546
O7 0.00064 0.00255 0.00073
O8 -0.01137 -0.00714 0.00855
O9 0.03363 0.00290 -0.01315
O10 -0.06324 -0.01176 0.01843
O11 -0.00127 -0.00786 -0.00029
O12 0.00334 -0.00731 0.00065
O13 -0.00318 0.00135 -0.00206
O14 -0.00689 0.00782 -0.00502
O15 -0.00048 0.00504 0.00055
O16 -0.00067 0.00017 -0.00218
O17 -0.00136 0.00504 0.00760
O18 -0.00022 0.00301 0.01563
O19 0.00112 -0.00549 0.00989
O20 0.19657 0.03483 -0.19676
O21 0.00046 -0.00001 0.00213
O22 0.00372 -0.00517 -0.00105
O23 -0.00017 0.00159 0.00589
O24 -0.04145 0.04466 0.00216
O25 -0.00810 -0.00727 -0.02151
O26 0.00061 -0.00025 0.00242
O27 0.00291 -0.00073 0.00336
O28 -0.00227 -0.00155 0.00731
S1 0.00292 -0.00541 -0.00590
S2 0.00115 -0.01377 -0.01146
S3 0.00139 0.00184 0.00885
S4 -0.12182 -0.03659 0.15087
S5 -0.00372 0.00213 -0.00461
S6 -0.00164 0.01727 -0.00760
S7 -0.00033 0.00224 -0.01026
Ti1 0.01376 -0.01492 0.01196
Ti2 -0.00002 0.00457 0.00313
Sn1 -0.00109 -0.00142 -0.00991
Sn2 0.00437 -0.01254 0.04723
Sn3 -0.00622 0.01306 -0.01620

O20 moved by 0.00154 0.00380 -0.01443
O1 -0.00229 -0.00102 -0.00318
O2 -0.00320 0.00052 0.00995
O3 -0.00299 -0.01698 -0.00384
O4 0.00131 -0.00243 -0.00284
O5 0.00146 -0.00015 -0.00013
O6 -0.00363 -0.00223 -0.01219
O7 0.00201 0.00372 -0.00376
O8 0.01102 0.01948 -0.00551
O9 -0.02936 -0.00100 0.01718
O10 0.06248 0.02116 -0.02373
O11 0.00085 0.00796 0.00113
O12 0.00291 -0.00631 -0.00290
O13 -0.00016 0.00091 0.00223
O14 -0.00627 0.00557 -0.00456
O15 -0.00049 -0.00319 -0.00072
O16 -0.00155 -0.00003 0.00206
O17 0.00225 -0.00362 -0.00905
O18 -0.00105 -0.00052 0.00914
O19 -0.00151 0.00486 -0.00381
O20 -0.19775 -0.03521 0.19858
O21 -0.00140 -0.00011 -0.00114
O22 -0.00181 0.00375 0.00113
O23 -0.00021 0.00056 0.00210
O24 0.04070 -0.04356 -0.00293
O25 0.00884 0.00926 0.02193
O26 0.00104 0.00088 -0.00305
O27 0.00545 -0.00297 -0.00351
O28 0.00026 0.00089 -0.00227
S1 0.00598 0.00927 0.00019
S2 0.00259 0.01094 0.01364
S3 0.00786 -0.00732 -0.01331
S4 0.11725 0.02921 -0.15049
S5 -0.00236 0.00117 0.00411
S6 0.00017 -0.01959 -0.00132
S7 -0.00595 0.00404 0.00394
Ti1 -0.01296 0.01182 -0.01263
Ti2 0.00001 -0.00523 -0.00571
Sn1 0.00130 0.00016 0.01234
Sn2 -0.00124 0.01262 -0.04729
Sn3 0.00044 -0.00730 0.02020

O21 moved by 0.01500 0.00000 0.00000
O1 0.00155 -0.00053 -0.00160
O2 -0.00344 -0.00135 0.00910
O3 -0.00107 -0.01038 -0.00015
O4 0.00205 -0.00016 -0.00146
O5 0.00216 -0.00511 -0.00133
O6 -0.00123 -0.00184 -0.00242
O7 0.09953 0.04029 -0.02394
O8 -0.00088 0.00410 0.00153
O9 0.00221 0.00147 0.00378
O10 0.00036 0.00408 -0.00083
O11 -0.00146 -0.00229 0.00109
O12 0.06148 -0.03150 0.00768
O13 -0.00018 -0.00036 0.00176
O14 -0.00547 0.00624 -0.00157
O15 0.00335 0.00238 -0.00534
O16 -0.00291 -0.00168 0.00320
O17 0.00976 -0.01424 -0.01387
O18 0.00682 0.00493 0.02824
O19 0.00081 -0.00141 0.00227
O20 -0.00264 0.00136 0.00021
O21 -0.52806 0.08708 -0.16204
O22 0.00249 -0.00283 0.00045
O23 0.03651 0.00852 0.04554
O24 -0.00092 0.00287 0.00101
O25 0.00403 0.00371 0.00706
O26 -0.00687 -0.00297 0.01830
O27 0.00400 -0.00291 -0.00100
O28 -0.00136 -0.00047 0.00209
S1 0.00609 -0.00351 -0.01337
S2 -0.00950 -0.00015 0.01703
S3 0.00921 0.00164 -0.01041
S4 0.00024 -0.00566 -0.00194
S5 0.32958 -0.06364 0.09105
S6 -0.00023 0.00359 -0.00436
S7 0.00041 0.00589 0.00023
Ti1 -0.01144 -0.01022 -0.01657
Ti2 -0.00026 0.00271 -0.01580
Sn1 -0.00302 -0.02552 0.03947
Sn2 0.00016 -0.00238 -0.00232
Sn3 -0.00188 0.01024 -0.00081

O21 moved by -0.01500 0.00000 0.00000
O1 -0.00708 0.00308 0.00139
O2 0.00057 0.00212 -0.00665
O3 -0.00236 -0.01771 -0.00401
O4 0.00195 -0.00237 -0.00506
O5 0.00412 -0.00424 -0.00517
O6 0.00225 0.00536 0.00540
O7 -0.09887 -0.03539 0.02125
O8 0.00038 0.00817 0.00161
O9 0.00146 0.00074 -0.00013
O10 0.00052 0.00616 -0.00471
O11 0.00103 0.00239 -0.00030
O12 -0.05714 0.01954 -0.01006
O13 -0.00318 0.00264 -0.00161
O14 -0.00762 0.00710 -0.00798
O15 -0.00438 -0.00056 0.00523
O16 0.00075 0.00187 -0.00336
O17 -0.00916 0.01560 0.01243
O18 -0.00798 -0.00228 -0.00304
O19 -0.00122 0.00079 0.00387
O20 -0.00099 0.00078 -0.00170
O21 0.57546 -0.08984 0.17653
O22 -0.00060 0.00141 -0.00038
O23 -0.03745 -0.00652 -0.03874
O24 0.00016 -0.00213 -0.00152
O25 -0.00336 -0.00180 -0.00681
O26 0.00850 0.00375 -0.01938
O27 0.00437 -0.00078 0.00089
O28 -0.00063 -0.00019 0.00295
S1 0.00282 0.00737 0.00756
S2 0.01337 -0.00260 -0.01510
S3 -0.00007 -0.00715 0.00607
S4 -0.00212 -0.00279 0.00380
S5 -0.38133 0.07190 -0.10667
S6 -0.00123 -0.00585 -0.00459
S7 -0.00677 0.00036 -0.00662
Ti1 0.01249 0.00694 0.01615
Ti2 0.00023 -0.00331 0.01354
Sn1 0.00517 0.02148 -0.03459
Sn2 0.00183 0.00046 0.00472
Sn3 -0.00391 -0.00450 0.00478

O21 moved by -0.00125 0.01495 0.00001
O1 -0.00793 0.00510 0.00275
O2 -0.00023 0.00116 -0.00408
O3 -0.00212 -0.01611 -0.00200
O4 0.00066 -0.00313 -0.00313
O5 0.00363 -0.00508 -0.00507
O6 0.00314 0.00716 0.00645
O7 0.03342 -0.00814 -0.00245
O8 0.00039 0.00868 0.00141
O9 0.00183 0.00125 0.00119
O10 0.00046 0.00679 -0.00444
O11 0.00039 0.00159 -0.00055
O12 -0.06485 0.00773 -0.00979
O13 -0.00186 0.00100 -0.00202
O14 -0.00482 0.00487 -0.00465
O15 -0.00371 -0.00116 0.00581
O16 -0.00108 0.00021 -0.00128
O17 -0.01176 0.02190 0.01410
O18 -0.00065 -0.00205 0.01112
O19 -0.00113 0.00245 0.00001
O20 -0.00146 0.00105 -0.00073
O21 0.13150 -0.19345 0.09819
O22 0.00026 0.00049 -0.00069
O23 -0.00768 -0.02204 -0.00799
O24 -0.00021 -0.00024 -0.00013
O25 -0.00082 -0.00017 -0.00197
O26 0.00398 0.00187 -0.01833
O27 0.00206 0.00093 0.00030
O28 -0.00223 0.00284 0.00422
S1 0.00426 0.00512 -0.00424
S2 0.01391 -0.00516 -0.02259
S3 0.00345 -0.00363 0.00410
S4 -0.00187 -0.00502 0.00113
S5 -0.04749 0.12687 -0.01612
S6 -0.00134 -0.00596 -0.00187
S7 -0.00142 -0.00330 -0.00840
Ti1 0.00459 0.00369 0.00425
Ti2 -0.00068 0.00099 0.01015
Sn1 -0.03981 0.06916 -0.05048
Sn2 0.00107 -0.00093 0.00159
Sn3 -0.00387 -0.00732 0.00622

O21 moved by 0.00125 -0.01495 -0.00001
O1 0.00253 -0.00258 -0.00302
O2 -0.00268 -0.00044 0.00673
O3 -0.00130 -0.01197 -0.00218
O4 0.00340 0.00066 -0.00340
O5 0.00263 -0.00430 -0.00139
O6 -0.00216 -0.00370 -0.00356
O7 -0.03032 0.01472 -0.00071
O8 -0.00091 0.00354 0.00172
O9 0.00185 0.00097 0.00249
O10 0.00042 0.00344 -0.00107
O11 -0.00085 -0.00155 0.00136
O12 0.06943 -0.02062 0.00767
O13 -0.00145 0.00124 0.00222
O14 -0.00835 0.00853 -0.00492
O15 0.00278 0.00307 -0.00604
O16 -0.00114 -0.00007 0.00121
O17 0.01298 -0.02126 -0.01586
O18 -0.00056 0.00465 0.01377
O19 0.00074 -0.00311 0.00611
O20 -0.00218 0.00109 -0.00074
O21 -0.13606 0.19636 -0.10194
O22 0.00167 -0.00197 0.00076
O23 0.00789 0.02409 0.01641
O24 -0.00056 0.00105 -0.00036
O25 0.00159 0.00214 0.00240
O26 -0.00250 -0.00126 0.01809
O27 0.00630 -0.00464 -0.00043
O28 0.00022 -0.00346 0.00085
S1 0.00463 -0.00136 -0.00147
S2 -0.01031 0.00234 0.02501
S3 0.00580 -0.00176 -0.00862
S4 0.00002 -0.00348 0.00070
S5 0.04252 -0.12447 0.01595
S6 -0.00010 0.00380 -0.00707
S7 -0.00483 0.00963 0.00205
Ti1 -0.00384 -0.00718 -0.00511
Ti2 0.00067 -0.00158 -0.01286
Sn1 0.04304 -0.07279 0.05678
Sn2 0.00091 -0.00101 0.00074
Sn3 -0.00190 0.01321 -0.00228

O21 moved by -0.00154 -0.00380 0.01443
O1 -0.00093 0.00083 -0.00286
O2 -0.00388 -0.00248 0.01353
O3 -0.00093 -0.01067 -0.00051
O4 0.00277 0.00054 -0.00141
O5 0.00277 -0.00610 -0.00093
O6 0.00029 0.00079 -0.00214
O7 -0.02193 0.00474 -0.01995
O8 -0.00122 0.00316 0.00220
O9 0.00243 0.00189 0.00425
O10 0.00040 0.00534 -0.00191
O11 -0.00169 -0.00280 0.00175
O12 0.02065 -0.00678 -0.02168
O13 0.00096 -0.00179 0.00557
O14 -0.00696 0.00747 -0.00244
O15 0.00062 0.00916 -0.00413
O16 -0.00282 -0.00209 0.00370
O17 0.00579 -0.00703 -0.01513
O18 0.00319 0.00370 0.02161
O19 0.00069 -0.00316 0.00488
O20 -0.00281 0.00162 0.00084
O21 -0.13082 0.12411 -0.19329
O22 0.00264 -0.00307 0.00122
O23 0.06519 0.00878 0.05124
O24 -0.00146 0.00432 0.00195
O25 0.00501 0.00468 0.00951
O26 -0.00315 -0.00793 0.02880
O27 0.00482 -0.00278 -0.00107
O28 -0.00074 -0.00104 0.00045
S1 0.00498 -0.00387 -0.01119
S2 -0.00486 -0.00830 0.02032
S3 0.00690 0.00509 -0.01597
S4 -0.00012 -0.00803 -0.00334
S5 0.02502 -0.04679 0.11401
S6 -0.00006 0.00468 -0.00638
S7 -0.00320 0.00460 0.00093
Ti1 -0.00880 -0.01120 -0.02148
Ti2 0.00039 0.00168 -0.02365
Sn1 0.04360 -0.06606 0.06519
Sn2 0.00001 -0.00263 -0.00433
Sn3 -0.00276 0.00742 0.00182

O21 moved by 0.00154 0.00380 -0.01443
O1 -0.00455 0.00171 0.00265
O2 0.00096 0.00321 -0.01084
O3 -0.00249 -0.01737 -0.00367
O4 0.00131 -0.00298 -0.00511
O5 0.00347 -0.00324 -0.00550
O6 0.00071 0.00270 0.00510
O7 0.02519 0.00164 0.01638
O8 0.00070 0.00905 0.00092
O9 0.00125 0.00031 -0.00055
O10 0.00048 0.00487 -0.00355
O11 0.00120 0.00281 -0.00095
O12 -0.01397 -0.00698 0.01983
O13 -0.00429 0.00404 -0.00539
O14 -0.00621 0.00595 -0.00711
O15 -0.00161 -0.00735 0.00401
O16 0.00060 0.00224 -0.00378
O17 -0.00490 0.00842 0.01357
O18 -0.00428 -0.00113 0.00337
O19 -0.00108 0.00251 0.00116
O20 -0.00085 0.00052 -0.00229
O21 0.12620 -0.11954 0.19171
O22 -0.00068 0.00157 -0.00116
O23 -0.06704 -0.00692 -0.04448
O24 0.00070 -0.00354 -0.00243
O25 -0.00431 -0.00275 -0.00916
O26 0.00461 0.00824 -0.02864
O27 0.00355 -0.00094 0.00092
O28 -0.00126 0.00037 0.00459
S1 0.00390 0.00756 0.00545
S2 0.00862 0.00552 -0.01830
S3 0.00236 -0.01054 0.01142
S4 -0.00173 -0.00042 0.00510
S5 -0.03048 0.04969 -0.11366
S6 -0.00138 -0.00680 -0.00246
S7 -0.00305 0.00172 -0.00721
Ti1 0.00971 0.00785 0.02077
Ti2 -0.00039 -0.00225 0.02081
Sn1 -0.03998 0.06109 -0.06023
Sn2 0.00197 0.00071 0.00665
Sn3 -0.00301 -0.00156 0.00204

O22 moved by 0.01500 0.00000 0.00000
O1 -0.00270 0.00108 -0.00098
O2 0.00987 0.00080 -0.01699
O3 -0.00316 -0.02024 -0.00050
O4 0.00224 -0.01164 0.00166
O5 0.00508 -0.00557 -0.00730
O6 0.00022 0.00144 0.00107
O7 0.00307 0.00514 -0.00189
O8 -0.00254 -0.01291 -0.01111
O9 0.00320 -0.00020 0.00385
O10 -0.00006 0.00414 -0.00219
O11 0.14390 -0.00352 -0.01211
O12 0.00323 -0.00741 -0.00115
O13 -0.00293 0.00358 -0.00222
O14 0.02042 -0.00586 0.00040
O15 -0.00017 0.00221 -0.00118
O16 0.00258 0.00371 0.00017
O17 -0.00030 0.00153 -0.00268
O18 -0.00122 0.00188 0.01790
O19 0.00104 -0.00265 -0.03487
O20 -0.00315 -0.00019 0.00163
O21 0.00105 -0.00063 0.00220
O22 -0.41835 0.24657 0.16355
O23 0.00032 0.00143 0.00391
O24 -0.00084 0.00134 0.00032
O25 0.00095 0.00392 0.00042
O26 0.00545 -0.00656 0.03025
O27 0.00510 -0.00317 -0.00057
O28 -0.00042 -0.00050 0.00152
S1 0.00794 0.01571 -0.01905
S2 0.00168 -0.00215 0.00410
S3 -0.00152 -0.01063 0.00941
S4 0.00012 -0.00353 -0.00136
S5 -0.00581 0.00138 -0.00086
S6 0.20735 -0.13351 -0.12668
S7 -0.00371 0.00572 -0.00137
Ti1 0.00089 -0.00577 -0.00092
Ti2 0.00709 -0.05672 0.00743
Sn1 0.01505 -0.01653 -0.00114
Sn2 0.00252 0.00367 -0.00654
Sn3 -0.00348 0.00463 0.00383

O22 moved by -0.01500 0.00000 0.00000
O1 -0.00279 0.00147 0.00076
O2 -0.01302 -0.00006 0.02018
O3 -0.00025 -0.00766 -0.00374
O4 0.00203 0.00927 -0.00827
O5 0.00113 -0.00379 0.00092
O6 0.00080 0.00208 0.00190
O7 -0.00046 0.00109 -0.00114
O8 0.00131 0.02560 0.01431
O9 0.00045 0.00244 -0.00023
O10 0.00096 0.00613 -0.00335
O11 -0.14079 0.00247 0.01253
O12 0.00301 -0.00618 -0.00110
O13 -0.00037 -0.00139 0.00242
O14 -0.03434 0.01978 -0.01009
O15 -0.00083 -0.00035 0.00104
O16 -0.00491 -0.00366 -0.00031
O17 0.00121 -0.00014 0.00123
O18 -0.00004 0.00063 0.00677
O19 -0.00197 0.00179 0.04136
O20 -0.00046 0.00237 -0.00315
O21 -0.00204 0.00054 -0.00128
O22 0.40937 -0.23677 -0.14780
O23 -0.00072 0.00072 0.00405
O24 0.00008 -0.00056 -0.00083
O25 -0.00023 -0.00198 -0.00025
O26 -0.00350 0.00739 -0.03207
O27 0.00324 -0.00050 0.00045
O28 -0.00161 -0.00016 0.00357
S1 0.00102 -0.01217 0.01368
S2 0.00208 -0.00063 -0.00203
S3 0.01094 0.00543 -0.01411
S4 -0.00201 -0.00498 0.00324
S5 -0.00019 0.00190 0.00041
S6 -0.19489 0.11630 0.10299
S7 -0.00253 0.00050 -0.00504
Ti1 0.00006 0.00252 0.00049
Ti2 -0.01158 0.05960 -0.01019
Sn1 -0.01525 0.01562 0.00358
Sn2 -0.00066 -0.00576 0.00901
Sn3 -0.00229 0.00114 0.00008

O22 moved by -0.00125 0.01495 0.00001
O1 -0.00267 0.00130 0.00024
O2 -0.01201 -0.00230 0.02098
O3 0.00022 -0.00284 -0.00406
O4 0.00107 0.02089 -0.01014
O5 0.00124 -0.00370 0.00130
O6 0.00064 0.00173 0.00131
O7 0.00009 0.00199 -0.00226
O8 -0.04089 0.06497 0.04052
O9 -0.00012 0.00348 -0.00150
O10 0.00134 0.00714 -0.00433
O11 -0.05210 -0.02827 0.00481
O12 0.00305 -0.00530 -0.00128
O13 0.00075 -0.00261 0.00292
O14 -0.02221 0.03092 -0.01201
O15 -0.00043 0.00050 -0.00034
O16 -0.00543 -0.00515 0.00181
O17 0.00135 -0.00058 -0.00101
O18 -0.00007 0.00165 0.00564
O19 -0.00355 -0.02374 0.01962
O20 0.00050 0.00338 -0.00475
O21 -0.00272 0.00105 -0.00201
O22 0.27053 -0.32585 -0.13781
O23 -0.00113 0.00063 0.00265
O24 0.00004 -0.00066 -0.00135
O25 -0.00090 -0.00050 -0.00917
O26 -0.00792 0.00027 -0.03111
O27 0.00271 -0.00030 0.00097
O28 -0.00203 -0.00038 0.00426
S1 -0.00002 -0.02417 0.01912
S2 0.00147 -0.00071 0.00092
S3 0.00992 0.00606 -0.01742
S4 -0.00266 -0.00614 0.00538
S5 0.00004 0.00010 0.00235
S6 -0.11149 0.22581 0.09292
S7 -0.00230 -0.00042 -0.00697
Ti1 0.00275 0.00582 0.00499
Ti2 -0.00719 0.05438 -0.01012
Sn1 -0.01210 0.01305 0.01016
Sn2 -0.00563 -0.01255 0.01471
Sn3 -0.00215 0.00109 0.00006

O22 moved by 0.00125 -0.01495 -0.00001
O1 -0.00282 0.00125 -0.00045
O2 0.00894 0.00298 -0.01807
O3 -0.00359 -0.02515 -0.00016
O4 0.00296 -0.02268 0.00348
O5 0.00500 -0.00566 -0.00773
O6 0.00038 0.00180 0.00167
O7 0.00253 0.00422 -0.00075
O8 0.04172 -0.05581 -0.03903
O9 0.00378 -0.00125 0.00517
O10 -0.00045 0.00311 -0.00119
O11 0.05176 0.02891 -0.00393
O12 0.00319 -0.00832 -0.00097
O13 -0.00407 0.00483 -0.00274
O14 0.00878 -0.01712 0.00237
O15 -0.00057 0.00135 0.00022
O16 0.00314 0.00524 -0.00196
O17 -0.00045 0.00199 -0.00038
O18 -0.00118 0.00081 0.01904
O19 0.00283 0.02340 -0.01257
O20 -0.00413 -0.00122 0.00327
O21 0.00176 -0.00116 0.00298
O22 -0.27988 0.33233 0.15072
O23 0.00074 0.00153 0.00533
O24 -0.00081 0.00146 0.00086
O25 0.00160 0.00246 0.00946
O26 0.00948 0.00005 0.02969
O27 0.00563 -0.00337 -0.00111
O28 0.00002 -0.00027 0.00080
S1 0.00871 0.02794 -0.02454
S2 0.00232 -0.00209 0.00109
S3 -0.00060 -0.01135 0.01287
S4 0.00077 -0.00237 -0.00358
S5 -0.00609 0.00323 -0.00284
S6 0.12420 -0.23678 -0.11351
S7 -0.00393 0.00667 0.00065
Ti1 -0.00181 -0.00913 -0.00549
Ti2 0.00412 -0.05304 0.00764
Sn1 0.01202 -0.01392 -0.00783
Sn2 0.00762 0.01045 -0.01237
Sn3 -0.00362 0.00469 0.00387

O22 moved by -0.00154 -0.00380 0.01443
O1 -0.00316 0.00177 0.00180
O2 -0.00874 0.00403 0.00745
O3 -0.00197 -0.01417 -0.00370
O4 0.00310 -0.00070 -0.00769
O5 0.00208 -0.00232 -0.00011
O6 0.00111 0.00269 0.00325
O7 -0.00051 -0.00041 0.00180
O8 -0.00029 0.00200 -0.01803
O9 0.00188 0.00069 0.00148
O10 0.00032 0.00430 -0.00161
O11 -0.00499 0.00354 -0.01623
O12 0.00317 -0.00764 -0.00008
O13 -0.00065 0.00092 0.00190
O14 -0.01082 0.00775 -0.00787
O15 -0.00164 -0.00230 0.00411
O16 -0.00012 -0.00035 0.00337
O17 -0.00040 0.00153 0.00557
O18 -0.00080 -0.00182 0.00748
O19 -0.03125 0.02001 0.04904
O20 -0.00179 0.00088 -0.00101
O21 0.00032 -0.00093 0.00198
O22 0.12805 -0.06995 -0.24300
O23 0.00040 0.00109 0.00902
O24 0.00018 -0.00149 -0.00014
O25 -0.00038 -0.00422 0.00836
O26 0.02151 -0.01461 0.00202
O27 0.00385 -0.00089 -0.00002
O28 -0.00104 0.00000 0.00304
S1 0.00394 0.00199 0.00675
S2 0.00350 -0.00009 -0.00799
S3 0.00373 -0.00423 -0.01023
S4 -0.00071 -0.00215 0.00112
S5 -0.00235 0.00515 -0.00693
S6 -0.12275 0.06883 0.19201
S7 -0.00298 0.00190 -0.00323
Ti1 -0.00124 0.00135 -0.01039
Ti2 0.02895 -0.02175 0.03399
Sn1 -0.00748 0.01483 -0.01034
Sn2 0.00239 0.00356 0.00422
Sn3 -0.00245 0.00122 -0.00117

O22 moved by 0.00154 0.00380 -0.01443
O1 -0.00232 0.00076 -0.00203
O2 0.00578 -0.00319 -0.00489
O3 -0.00146 -0.01395 -0.00047
O4 0.00097 -0.00184 0.00117
O5 0.00419 -0.00703 -0.00638
O6 -0.00011 0.00080 -0.00029
O7 0.00317 0.00670 -0.00483
O8 -0.00045 0.01034 0.02145
O9 0.00178 0.00152 0.00215
O10 0.00057 0.00594 -0.00394
O11 0.00446 -0.00338 0.01734
O12 0.00308 -0.00595 -0.00215
O13 -0.00269 0.00136 -0.00176
O14 -0.00227 0.00554 -0.00158
O15 0.00064 0.00415 -0.00424
O16 -0.00203 0.00053 -0.00345
O17 0.00127 -0.00011 -0.00703
O18 -0.00047 0.00435 0.01738
O19 0.03238 -0.02143 -0.04564
O20 -0.00183 0.00127 -0.00049
O21 -0.00124 0.00082 -0.00097
O22 -0.13340 0.07540 0.24714
O23 -0.00077 0.00108 -0.00100
O24 -0.00094 0.00223 -0.00038
O25 0.00104 0.00599 -0.00786
O26 -0.02037 0.01549 -0.00291
O27 0.00451 -0.00282 -0.00010
O28 -0.00098 -0.00067 0.00205
S1 0.00495 0.00186 -0.01257
S2 0.00027 -0.00266 0.01009
S3 0.00544 -0.00131 0.00589
S4 -0.00117 -0.00629 0.00078
S5 -0.00376 -0.00191 0.00640
S6 0.12751 -0.07707 -0.20353
S7 -0.00328 0.00439 -0.00318
Ti1 0.00213 -0.00469 0.00978
Ti2 -0.02868 0.02092 -0.03602
Sn1 0.00781 -0.01628 0.01270
Sn2 -0.00039 -0.00546 -0.00176
Sn3 -0.00333 0.00461 0.00511

O23 moved by 0.01500 0.00000 0.00000
O1 -0.00278 0.00167 -0.00104
O2 -0.00188 -0.00125 0.00429
O3 -0.00127 -0.01255 -0.00104
O4 0.00185 -0.00089 -0.00230
O5 0.00386 -0.00547 -0.00469
O6 0.00129 0.00364 -0.00009
O7 -0.00773 0.01175 -0.02970
O8 -0.00063 0.00521 0.00199
O9 0.00148 0.00184 0.00188
O10 0.00060 0.00598 -0.00347
O11 -0.00061 -0.00095 0.00083
O12 -0.01760 -0.01661 -0.01642
O13 0.01115 -0.00318 0.00089
O14 -0.00604 0.00647 -0.00353
O15 0.00988 0.01315 -0.00399
O16 -0.00324 -0.00085 -0.00147
O17 0.00285 -0.00227 -0.00542
O18 0.00118 0.00226 0.01746
O19 0.00021 -0.00099 0.00365
O20 -0.00173 0.00158 -0.00058
O21 0.03695 -0.00480 0.07268
O22 0.00148 -0.00162 0.00044
O23 -0.12566 -0.01787 -0.04695
O24 -0.00140 0.00181 -0.00041
O25 0.00784 0.00563 0.01126
O26 -0.00124 -0.00163 0.00621
O27 0.00373 -0.00182 -0.00006
O28 -0.00151 -0.00014 0.00301
S1 0.00464 -0.00029 -0.00769
S2 -0.00057 -0.00654 0.01109
S3 0.00389 0.00196 -0.00070
S4 -0.00125 -0.00648 0.00091
S5 0.09556 0.00173 0.00802
S6 -0.00043 0.00078 -0.00549
S7 -0.00164 0.00301 -0.00373
Ti1 0.00560 0.00220 0.00716
Ti2 -0.00013 0.00131 -0.00710
Sn1 -0.01445 0.01516 -0.00688
Sn2 0.00034 -0.00331 -0.00201
Sn3 -0.00264 0.00237 0.00295

O23 moved by -0.01500 0.00000 0.00000
O1 -0.00268 0.00085 0.00086
O2 -0.00100 0.00205 -0.00187
O3 -0.00218 -0.01559 -0.00320
O4 0.00222 -0.00158 -0.00428
O5 0.00238 -0.00381 -0.00177
O6 -0.00032 -0.00020 0.00311
O7 0.01090 -0.00554 0.02649
O8 0.00013 0.00706 0.00110
O9 0.00219 0.00034 0.00178
O10 0.00028 0.00421 -0.00201
O11 0.00014 0.00102 -0.00006
O12 0.02391 0.00311 0.01392
O13 -0.01461 0.00562 -0.00101
O14 -0.00714 0.00694 -0.00610
O15 -0.01111 -0.01180 0.00398
O16 0.00110 0.00105 0.00133
O17 -0.00199 0.00373 0.00412
O18 -0.00242 0.00022 0.00720
O19 -0.00059 0.00037 0.00238
O20 -0.00191 0.00054 -0.00092
O21 -0.03704 0.00473 -0.07013
O22 0.00044 0.00017 -0.00041
O23 0.12473 0.02117 0.06001
O24 0.00066 -0.00110 -0.00009
O25 -0.00728 -0.00385 -0.01126
O26 0.00287 0.00226 -0.00688
O27 0.00464 -0.00190 -0.00007
O28 -0.00050 -0.00054 0.00208
S1 0.00424 0.00411 0.00218
S2 0.00433 0.00396 -0.00936
S3 0.00535 -0.00759 -0.00365
S4 -0.00060 -0.00188 0.00096
S5 -0.10210 0.00068 -0.01383
S6 -0.00101 -0.00301 -0.00330
S7 -0.00461 0.00333 -0.00261
Ti1 -0.00456 -0.00553 -0.00821
Ti2 0.00012 -0.00196 0.00472
Sn1 0.01444 -0.01658 0.00941
Sn2 0.00167 0.00145 0.00450
Sn3 -0.00312 0.00349 0.00087

O23 moved by -0.00125 0.01495 0.00001
O1 -0.00481 0.00583 -0.00077
O2 -0.00131 -0.00036 -0.00014
O3 -0.00170 -0.01418 -0.00134
O4 0.00160 -0.00135 -0.00269
O5 0.00500 -0.00500 -0.00722
O6 0.00357 0.00760 0.00131
O7 0.02196 -0.00005 -0.04656
O8 -0.00034 0.00657 0.00195
O9 0.00226 0.00295 0.00321
O10 0.00069 0.00913 -0.00561
O11 -0.00042 -0.00029 0.00023
O12 -0.00045 0.00767 0.06539
O13 -0.00290 -0.00113 -0.00347
O14 -0.00602 0.00622 -0.00434
O15 0.00687 0.01255 -0.00208
O16 -0.00364 -0.00520 -0.00204
O17 0.00087 0.00113 -0.00297
O18 -0.00089 -0.00110 0.01239
O19 -0.00011 0.00071 0.00123
O20 -0.00232 0.00229 0.00006
O21 0.00391 -0.02209 -0.00259
O22 0.00127 -0.00107 -0.00008
O23 -0.00896 -0.13002 -0.10413
O24 -0.00142 0.00805 0.00545
O25 0.00506 0.00477 0.00872
O26 0.00047 -0.00041 -0.00009
O27 0.00353 0.00000 0.00035
O28 -0.00122 0.00080 0.00228
S1 0.00472 0.00172 -0.00560
S2 0.00173 -0.01523 0.00760
S3 0.00458 0.00341 0.00260
S4 -0.00079 -0.01281 -0.00061
S5 -0.01670 0.12900 0.08409
S6 -0.00079 -0.00159 -0.00349
S7 -0.00469 -0.00163 -0.00589
Ti1 0.00084 0.00846 -0.00288
Ti2 -0.00036 0.00107 -0.00104
Sn1 -0.00666 0.00387 0.00457
Sn2 0.00032 -0.00224 -0.00240
Sn3 -0.00277 -0.00802 0.00657

O23 moved by 0.00125 -0.01495 -0.00001
O1 -0.00069 -0.00329 0.00059
O2 -0.00156 0.00112 0.00261
O3 -0.00174 -0.01396 -0.00288
O4 0.00246 -0.00114 -0.00388
O5 0.00131 -0.00430 0.00068
O6 -0.00257 -0.00412 0.00169
O7 -0.01947 0.00640 0.04372
O8 -0.00016 0.00571 0.00116
O9 0.00140 -0.00075 0.00042
O10 0.00019 0.00109 0.00010
O11 -0.00004 0.00037 0.00055
O12 0.00623 -0.02055 -0.06588
O13 -0.00044 0.00339 0.00363
O14 -0.00715 0.00717 -0.00527
O15 -0.00809 -0.01091 0.00201
O16 0.00146 0.00544 0.00188
O17 -0.00001 0.00036 0.00167
O18 -0.00039 0.00357 0.01230
O19 -0.00026 -0.00135 0.00484
O20 -0.00131 -0.00016 -0.00155
O21 -0.00498 0.02203 0.00319
O22 0.00064 -0.00037 0.00012
O23 0.00927 0.13325 0.11431
O24 0.00067 -0.00741 -0.00609
O25 -0.00440 -0.00291 -0.00855
O26 0.00119 0.00106 -0.00063
O27 0.00483 -0.00369 -0.00047
O28 -0.00078 -0.00146 0.00278
S1 0.00416 0.00213 0.00003
S2 0.00207 0.01256 -0.00578
S3 0.00457 -0.00893 -0.00696
S4 -0.00107 0.00441 0.00249
S5 0.01082 -0.12755 -0.08831
S6 -0.00066 -0.00067 -0.00535
S7 -0.00160 0.00789 -0.00047
Ti1 0.00025 -0.01151 0.00251
Ti2 0.00034 -0.00171 -0.00137
Sn1 0.00678 -0.00535 -0.00200
Sn2 0.00167 0.00033 0.00483
Sn3 -0.00300 0.01381 -0.00267

O23 moved by -0.00154 -0.00380 0.01443
O1 -0.00228 0.00102 -0.00565
O2 -0.00619 -0.00585 0.01896
O3 0.00014 -0.00974 0.00316
O4 -0.00037 -0.00150 0.00195
O5 0.00291 -0.01377 -0.00277
O6 0.00011 0.00219 -0.00383
O7 -0.03421 -0.02318 0.07398
O8 -0.00159 0.00256 0.00591
O9 0.00191 0.00497 0.00506
O10 0.00107 0.01152 -0.00786
O11 0.00062 -0.00207 0.00443
O12 0.00481 0.01683 0.02309
O13 0.00426 -0.00795 0.00776
O14 -0.00386 0.00498 0.00049
O15 0.00400 0.01423 -0.01537
O16 -0.01104 -0.01175 0.03017
O17 0.00379 -0.00738 -0.01580
O18 -0.00029 0.00688 0.03151
O19 -0.00006 -0.00642 0.01482
O20 -0.00310 0.00325 0.00148
O21 0.03476 -0.00210 0.04261
O22 0.00075 -0.00183 0.00467
O23 -0.03579 -0.07851 -0.80722
O24 -0.00391 0.01620 0.00546
O25 0.01823 0.01560 0.03550
O26 -0.00124 -0.00185 0.01713
O27 0.00315 -0.00035 -0.00003
O28 -0.00161 0.00119 0.00147
S1 0.00422 -0.00245 -0.02489
S2 -0.00175 -0.00875 0.03121
S3 0.01783 0.02337 -0.01805
S4 -0.00027 -0.01995 -0.00356
S5 0.01441 0.07308 0.63427
S6 -0.00107 0.00379 -0.01956
S7 -0.00368 -0.00252 -0.00624
Ti1 -0.01310 -0.01920 -0.01374
Ti2 -0.00006 0.00448 -0.02775
Sn1 0.01478 0.02568 -0.02458
Sn2 -0.00176 -0.00796 -0.01323
Sn3 -0.00455 0.00328 0.01500

O23 moved by 0.00154 0.00380 -0.01443
O1 -0.00321 0.00156 0.00538
O2 0.00329 0.00660 -0.01634
O3 -0.00357 -0.01835 -0.00734
O4 0.00441 -0.00098 -0.00848
O5 0.00335 0.00448 -0.00367
O6 0.00095 0.00140 0.00679
O7 0.03556 0.02817 -0.07380
O8 0.00107 0.00966 -0.00277
O9 0.00181 -0.00280 -0.00136
O10 -0.00020 -0.00134 0.00241
O11 -0.00108 0.00214 -0.00362
O12 0.00152 -0.02991 -0.02552
O13 -0.00767 0.01032 -0.00756
O14 -0.00930 0.00842 -0.01006
O15 -0.00486 -0.01208 0.01526
O16 0.00906 0.01212 -0.03116
O17 -0.00292 0.00874 0.01421
O18 -0.00097 -0.00430 -0.00667
O19 -0.00032 0.00568 -0.00863
O20 -0.00055 -0.00113 -0.00291
O21 -0.03494 0.00234 -0.04111
O22 0.00117 0.00038 -0.00460
O23 0.03222 0.06876 0.75034
O24 0.00318 -0.01553 -0.00593
O25 -0.01782 -0.01385 -0.03584
O26 0.00288 0.00249 -0.01778
O27 0.00523 -0.00335 -0.00011
O28 -0.00038 -0.00184 0.00356
S1 0.00465 0.00625 0.01918
S2 0.00548 0.00570 -0.02885
S3 -0.00857 -0.02887 0.01336
S4 -0.00159 0.01154 0.00527
S5 -0.01627 -0.05698 -0.57083
S6 -0.00038 -0.00598 0.01062
S7 -0.00263 0.00879 -0.00009
Ti1 0.01305 0.01507 0.01191
Ti2 0.00005 -0.00511 0.02517
Sn1 -0.01426 -0.02687 0.02702
Sn2 0.00378 0.00614 0.01562
Sn3 -0.00124 0.00255 -0.01111

O24 moved by 0.01500 0.00000 0.00000
O1 -0.00275 0.00359 -0.00101
O2 -0.00176 -0.00191 0.00513
O3 -0.00220 -0.01417 -0.00253
O4 0.00189 -0.00175 -0.00353
O5 0.00501 -0.00873 -0.00306
O6 0.00484 0.00330 0.00566
O7 0.00184 0.00362 -0.00258
O8 0.00127 0.00809 0.00069
O9 -0.01149 0.01488 0.01972
O10 -0.01707 0.00992 0.00108
O11 -0.00007 0.00119 0.00068
O12 0.00329 -0.00777 -0.00207
O13 0.00899 -0.00775 0.00179
O14 -0.00615 0.00581 -0.00526
O15 0.02012 0.00462 -0.01515
O16 -0.00457 -0.00050 0.00096
O17 0.00064 0.00290 -0.00207
O18 -0.00074 0.00075 0.01123
O19 -0.00037 0.00034 0.00246
O20 0.03195 -0.05064 -0.05388
O21 -0.00100 0.00007 -0.00063
O22 0.00050 -0.00034 0.00066
O23 -0.00120 -0.00002 -0.00002
O24 -0.17207 0.09477 0.01771
O25 0.02271 -0.00624 0.02309
O26 0.00085 0.00030 -0.00054
O27 0.00434 -0.00194 -0.00028
O28 -0.00085 -0.00040 0.00241
S1 0.00508 0.00331 -0.00065
S2 -0.00207 -0.01724 0.00385
S3 -0.00024 0.00555 -0.00920
S4 0.10289 -0.00818 -0.00133
S5 -0.00322 0.00206 0.00397
S6 -0.00023 -0.00403 -0.00467
S7 -0.00333 0.00342 -0.00265
Ti1 0.03028 -0.02717 0.00394
Ti2 -0.00065 0.00101 -0.00316
Sn1 0.00025 -0.00090 0.00338
Sn2 -0.01191 -0.01645 0.00680
Sn3 -0.00278 0.00662 -0.00098

O24 moved by -0.01500 0.00000 0.00000
O1 -0.00267 -0.00114 0.00078
O2 -0.00113 0.00272 -0.00264
O3 -0.00125 -0.01392 -0.00165
O4 0.00216 -0.00069 -0.00299
O5 0.00120 -0.00051 -0.00340
O6 -0.00385 0.00007 -0.00269
O7 0.00078 0.00263 -0.00038
O8 -0.00179 0.00412 0.00244
O9 0.01552 -0.01252 -0.01595
O10 0.01797 0.00077 -0.00659
O11 -0.00039 -0.00114 0.00012
O12 0.00295 -0.00579 -0.00013
O13 -0.01257 0.01024 -0.00165
O14 -0.00702 0.00762 -0.00432
O15 -0.02150 -0.00284 0.01566
O16 0.00240 0.00063 -0.00109
O17 0.00024 -0.00153 0.00071
O18 -0.00053 0.00177 0.01360
O19 -0.00001 -0.00103 0.00368
O20 -0.03475 0.05151 0.05136
O21 0.00009 -0.00019 0.00167
O22 0.00142 -0.00112 -0.00061
O23 0.00086 0.00225 0.00818
O24 0.17239 -0.09881 -0.01950
O25 -0.02260 0.00848 -0.02366
O26 0.00080 0.00033 -0.00006
O27 0.00403 -0.00177 0.00014
O28 -0.00117 -0.00026 0.00266
S1 0.00382 0.00042 -0.00511
S2 0.00580 0.01489 -0.00190
S3 0.00958 -0.01129 0.00487
S4 -0.10513 0.00216 0.00505
S5 -0.00287 0.00119 -0.00469
S6 -0.00122 0.00189 -0.00423
S7 -0.00293 0.00286 -0.00373
Ti1 -0.03012 0.02606 -0.00429
Ti2 0.00064 -0.00169 0.00064
Sn1 -0.00005 -0.00036 -0.00109
Sn2 0.01381 0.01490 -0.00440
Sn3 -0.00292 -0.00089 0.00515

O24 moved by -0.00125 0.01495 0.00001
O1 0.00263 -0.00655 -0.00237
O2 0.00263 0.00879 -0.01172
O3 -0.00253 -0.01116 0.00043
O4 0.00273 0.00230 -0.00176
O5 -0.00223 0.01510 0.00126
O6 -0.00705 -0.00755 -0.00489
O7 -0.00108 0.00113 0.00307
O8 -0.00270 0.00112 0.00299
O9 0.01612 0.00045 0.03360
O10 0.00461 0.09220 -0.00060
O11 -0.00066 -0.00266 -0.00086
O12 0.00231 -0.00097 0.00363
O13 -0.02553 0.02646 -0.00437
O14 -0.00880 0.01014 -0.00450
O15 -0.01216 -0.01802 0.01803
O16 0.01582 0.03377 -0.00534
O17 0.00109 -0.00462 -0.00010
O18 -0.00026 0.00354 0.01652
O19 0.00002 -0.00208 0.00393
O20 -0.04048 0.02343 0.04975
O21 0.00210 -0.00053 0.00484
O22 0.00195 -0.00175 -0.00212
O23 0.00137 0.00909 0.02319
O24 0.11059 -0.53007 -0.22683
O25 -0.03160 -0.01121 -0.04057
O26 0.00104 0.00055 -0.00026
O27 0.00361 -0.00183 -0.00042
O28 -0.00145 0.00003 0.00194
S1 0.00476 -0.00597 -0.00946
S2 0.00115 0.03517 -0.00418
S3 -0.00077 -0.04276 0.01085
S4 -0.03463 0.32768 0.14911
S5 -0.00306 -0.00177 -0.02169
S6 -0.00095 0.00677 -0.00199
S7 -0.00275 0.00210 -0.00355
Ti1 -0.00703 0.03049 -0.00228
Ti2 0.00069 -0.00604 0.00621
Sn1 -0.00017 0.00114 -0.00450
Sn2 0.00540 0.03555 -0.00345
Sn3 0.00527 -0.01147 0.02846

O24 moved by 0.00125 -0.01495 -0.00001
O1 -0.00806 0.00918 0.00207
O2 -0.00545 -0.00795 0.01406
O3 -0.00092 -0.01691 -0.00459
O4 0.00133 -0.00473 -0.00477
O5 0.00844 -0.02421 -0.00764
O6 0.00808 0.01115 0.00781
O7 0.00368 0.00507 -0.00604
O8 0.00218 0.01107 0.00014
O9 -0.01210 0.00248 -0.02949
O10 -0.00443 -0.08538 -0.00524
O11 0.00019 0.00269 0.00164
O12 0.00394 -0.01261 -0.00581
O13 0.02177 -0.02373 0.00447
O14 -0.00438 0.00330 -0.00511
O15 0.01114 0.01957 -0.01825
O16 -0.01763 -0.03285 0.00503
O17 -0.00017 0.00599 -0.00141
O18 -0.00101 -0.00103 0.00829
O19 -0.00040 0.00140 0.00217
O20 0.03764 -0.02126 -0.05221
O21 -0.00298 0.00038 -0.00379
O22 -0.00001 0.00028 0.00215
O23 -0.00171 -0.00678 -0.01483
O24 -0.11090 0.56236 0.25326
O25 0.03158 0.01245 0.03996
O26 0.00063 0.00008 -0.00041
O27 0.00476 -0.00186 0.00029
O28 -0.00056 -0.00068 0.00314
S1 0.00413 0.00966 0.00375
S2 0.00253 -0.03793 0.00651
S3 0.00986 0.03692 -0.01515
S4 0.03625 -0.37083 -0.17335
S5 -0.00305 0.00514 0.02093
S6 -0.00051 -0.00889 -0.00685
S7 -0.00352 0.00416 -0.00283
Ti1 0.00453 -0.02859 0.00270
Ti2 -0.00071 0.00538 -0.00857
Sn1 0.00037 -0.00233 0.00693
Sn2 -0.00346 -0.03715 0.00576
Sn3 -0.01109 0.01698 -0.02472

O24 moved by -0.00154 -0.00380 0.01443
O1 -0.00677 -0.00299 0.00593
O2 -0.00100 0.00071 -0.00218
O3 -0.00185 -0.01171 0.00004
O4 0.00212 0.00091 -0.00202
O5 0.00361 -0.00653 -0.00565
O6 0.00117 -0.00241 0.00296
O7 0.00096 0.00333 0.00025
O8 -0.00112 0.00348 0.00358
O9 0.01956 0.03842 0.03141
O10 0.00052 -0.02611 -0.02520
O11 0.00002 -0.00170 0.00121
O12 0.00297 -0.00590 0.00046
O13 -0.00408 0.00211 -0.00156
O14 -0.00727 0.00805 -0.00431
O15 -0.01311 0.00356 0.00989
O16 -0.00227 -0.00511 -0.00213
O17 -0.00118 0.00202 0.00496
O18 -0.00034 0.00294 0.01613
O19 0.00022 -0.00206 0.00678
O20 -0.01247 0.02958 0.00107
O21 0.00018 0.00025 0.00193
O22 0.00132 -0.00154 0.00041
O23 -0.00061 0.00478 0.00684
O24 0.01067 -0.09940 -0.21720
O25 0.00965 -0.01186 -0.00837
O26 0.00041 0.00054 0.00293
O27 0.00369 -0.00169 0.00108
O28 -0.00159 -0.00100 0.00435
S1 0.00481 -0.00303 -0.00804
S2 0.00767 0.00405 -0.00887
S3 0.00702 -0.00187 0.00386
S4 -0.02640 0.08042 0.18703
S5 -0.00360 0.00010 -0.00521
S6 -0.00097 0.00362 -0.00857
S7 -0.00217 0.00312 -0.00604
Ti1 0.01779 -0.02254 0.02775
Ti2 0.00010 -0.00129 -0.00220
Sn1 -0.00024 -0.00269 -0.00768
Sn2 -0.00321 0.00917 -0.00612
Sn3 -0.00421 0.01027 0.00049

O24 moved by 0.00154 0.00380 -0.01443
O1 0.00113 0.00540 -0.00592
O2 -0.00190 0.00005 0.00475
O3 -0.00158 -0.01640 -0.00423
O4 0.00193 -0.00339 -0.00452
O5 0.00264 -0.00281 -0.00082
O6 -0.00011 0.00585 0.00004
O7 0.00168 0.00293 -0.00325
O8 0.00061 0.00876 -0.00045
O9 -0.01675 -0.03741 -0.02895
O10 0.00023 0.03638 0.01962
O11 -0.00048 0.00177 -0.00041
O12 0.00327 -0.00770 -0.00269
O13 0.00073 0.00018 0.00176
O14 -0.00589 0.00534 -0.00528
O15 0.01194 -0.00166 -0.00994
O16 0.00005 0.00529 0.00202
O17 0.00205 -0.00058 -0.00636
O18 -0.00093 -0.00045 0.00865
O19 -0.00060 0.00139 -0.00065
O20 0.00928 -0.02800 -0.00238
O21 -0.00110 -0.00037 -0.00092
O22 0.00060 0.00009 -0.00034
O23 0.00022 -0.00257 0.00122
O24 -0.01120 0.10603 0.21699
O25 -0.00919 0.01385 0.00863
O26 0.00124 0.00008 -0.00354
O27 0.00468 -0.00201 -0.00121
O28 -0.00043 0.00033 0.00072
S1 0.00406 0.00683 0.00234
S2 -0.00387 -0.00687 0.01097
S3 0.00224 -0.00364 -0.00829
S4 0.02491 -0.09254 -0.18518
S5 -0.00249 0.00318 0.00464
S6 -0.00048 -0.00583 -0.00034
S7 -0.00409 0.00317 -0.00033
Ti1 -0.01649 0.01874 -0.02808
Ti2 -0.00011 0.00067 -0.00037
Sn1 0.00044 0.00143 0.01003
Sn2 0.00525 -0.01108 0.00849
Sn3 -0.00154 -0.00444 0.00358

O25 moved by 0.01500 0.00000 0.00000
O1 -0.00278 0.00059 0.00073
O2 0.00258 0.00065 -0.00757
O3 0.00109 -0.00933 -0.00022
O4 0.00276 0.00118 -0.00335
O5 0.00371 -0.00032 -0.00383
O6 -0.00007 -0.00044 0.00165
O7 -0.00078 0.00112 0.00257
O8 -0.00252 0.00181 0.00269
O9 -0.00130 -0.00502 -0.00814
O10 0.00211 0.00479 -0.00788
O11 0.00016 -0.00209 0.00094
O12 0.00260 -0.00414 0.00248
O13 -0.00883 -0.00266 -0.00883
O14 -0.00742 0.00841 -0.00484
O15 -0.00519 -0.00603 0.00139
O16 0.02238 0.01299 -0.00329
O17 0.00023 0.00041 0.00178
O18 -0.00026 0.00357 0.01646
O19 0.00065 -0.00257 0.00673
O20 0.00999 0.00505 -0.00726
O21 0.00324 -0.00096 0.00550
O22 0.00154 -0.00193 -0.00096
O23 0.00740 0.00645 0.02494
O24 0.02240 -0.02967 0.00425
O25 -0.14977 -0.04621 -0.18556
O26 0.00057 0.00004 0.00205
O27 0.00342 -0.00146 0.00155
O28 -0.00177 -0.00080 0.00479
S1 0.00434 -0.00513 -0.00611
S2 0.00128 0.00347 -0.00362
S3 -0.00666 -0.00981 0.00928
S4 -0.01426 0.01533 0.02426
S5 -0.00191 0.00026 -0.01765
S6 -0.00257 0.00412 -0.00615
S7 -0.00174 0.00249 -0.00718
Ti1 0.10741 0.05024 0.16429
Ti2 0.00023 0.00105 0.00036
Sn1 -0.00027 0.00096 -0.00691
Sn2 0.01008 0.00129 0.00884
Sn3 -0.00206 0.00229 0.00180

O25 moved by -0.01500 0.00000 0.00000
O1 -0.00271 0.00195 -0.00094
O2 -0.00544 0.00016 0.01006
O3 -0.00446 -0.01866 -0.00394
O4 0.00131 -0.00362 -0.00321
O5 0.00258 -0.00899 -0.00262
O6 0.00108 0.00394 0.00134
O7 0.00342 0.00513 -0.00556
O8 0.00202 0.01040 0.00041
O9 0.00493 0.00715 0.01173
O10 -0.00124 0.00540 0.00236
O11 -0.00067 0.00216 -0.00020
O12 0.00365 -0.00946 -0.00470
O13 0.00555 0.00480 0.00882
O14 -0.00577 0.00502 -0.00477
O15 0.00415 0.00781 -0.00150
O16 -0.02442 -0.01251 0.00330
O17 0.00064 0.00102 -0.00317
O18 -0.00101 -0.00103 0.00836
O19 -0.00104 0.00189 -0.00061
O20 -0.01361 -0.00308 0.00569
O21 -0.00416 0.00084 -0.00449
O22 0.00036 0.00048 0.00103
O23 -0.00772 -0.00428 -0.01695
O24 -0.02290 0.02992 -0.00446
O25 0.14965 0.04659 0.17928
O26 0.00108 0.00059 -0.00267
O27 0.00493 -0.00224 -0.00165
O28 -0.00025 0.00013 0.00031
S1 0.00454 0.00879 0.00043
S2 0.00250 -0.00624 0.00562
S3 0.01572 0.00426 -0.01373
S4 0.01253 -0.02365 -0.02220
S5 -0.00420 0.00301 0.01705
S6 0.00118 -0.00628 -0.00274
S7 -0.00450 0.00379 0.00077
Ti1 -0.10637 -0.05181 -0.15890
Ti2 -0.00026 -0.00172 -0.00285
Sn1 0.00047 -0.00224 0.00924
Sn2 -0.00788 -0.00296 -0.00605
Sn3 -0.00371 0.00353 0.00209

O25 moved by -0.00125 0.01495 0.00001
O1 -0.00241 0.00035 0.00018
O2 -0.00173 0.00824 -0.00931
O3 0.00211 -0.00583 0.00061
O4 0.00409 0.00350 -0.00394
O5 0.00014 0.00289 -0.00204
O6 -0.00023 0.00016 0.00040
O7 -0.00071 0.00119 0.00202
O8 -0.00262 -0.00154 0.00319
O9 -0.01336 0.01700 -0.00507
O10 0.00222 0.01007 -0.01148
O11 -0.00177 -0.00437 -0.00145
O12 0.00275 -0.00421 0.00246
O13 -0.01071 0.02419 0.01887
O14 -0.00917 0.01089 -0.00583
O15 -0.00432 -0.00787 -0.00032
O16 0.00936 0.01004 0.00019
O17 0.00053 -0.00011 0.00020
O18 -0.00004 0.00481 0.01652
O19 0.00027 -0.00309 0.00419
O20 0.00792 0.00565 -0.00630
O21 0.00195 -0.00091 0.00396
O22 0.00386 -0.00184 -0.00522
O23 0.00386 0.00484 0.01900
O24 -0.00946 -0.00956 -0.01791
O25 -0.03288 -0.13530 -0.12232
O26 0.00115 0.00045 -0.00107
O27 0.00317 -0.00132 0.00186
O28 -0.00194 -0.00070 0.00499
S1 0.00420 -0.01082 -0.00525
S2 0.00163 0.00450 -0.00013
S3 0.01142 -0.02424 0.00785
S4 -0.00191 -0.00476 0.02806
S5 -0.00280 0.00216 -0.01445
S6 -0.00204 0.01313 -0.00198
S7 -0.00124 0.00219 -0.00759
Ti1 0.02599 0.05636 0.05834
Ti2 0.00142 -0.00453 0.00908
Sn1 -0.00074 0.00029 -0.00397
Sn2 0.01335 0.04026 0.04027
Sn3 -0.00135 -0.00215 0.00337

O25 moved by 0.00125 -0.01495 -0.00001
O1 -0.00310 0.00221 -0.00041
O2 -0.00126 -0.00734 0.01187
O3 -0.00550 -0.02221 -0.00479
O4 -0.00003 -0.00595 -0.00261
O5 0.00611 -0.01224 -0.00443
O6 0.00126 0.00339 0.00258
O7 0.00337 0.00509 -0.00506
O8 0.00212 0.01378 -0.00008
O9 0.01753 -0.01538 0.00865
O10 -0.00136 0.00015 0.00605
O11 0.00128 0.00447 0.00221
O12 0.00350 -0.00942 -0.00472
O13 0.00718 -0.02153 -0.01811
O14 -0.00401 0.00254 -0.00377
O15 0.00330 0.00982 0.00017
O16 -0.01157 -0.00989 -0.00022
O17 0.00035 0.00155 -0.00163
O18 -0.00123 -0.00229 0.00825
O19 -0.00066 0.00243 0.00188
O20 -0.01175 -0.00372 0.00482
O21 -0.00293 0.00080 -0.00302
O22 -0.00192 0.00044 0.00521
O23 -0.00435 -0.00272 -0.01132
O24 0.00895 0.01039 0.01758
O25 0.03501 0.14069 0.12646
O26 0.00051 0.00019 0.00040
O27 0.00520 -0.00239 -0.00199
O28 -0.00008 0.00003 0.00008
S1 0.00468 0.01453 -0.00039
S2 0.00215 -0.00737 0.00221
S3 -0.00210 0.01883 -0.01224
S4 0.00007 -0.00388 -0.02652
S5 -0.00332 0.00114 0.01407
S6 0.00061 -0.01532 -0.00687
S7 -0.00503 0.00411 0.00123
Ti1 -0.02580 -0.06158 -0.06069
Ti2 -0.00142 0.00383 -0.01157
Sn1 0.00094 -0.00159 0.00641
Sn2 -0.01229 -0.04354 -0.04023
Sn3 -0.00443 0.00796 0.00052

O25 moved by -0.00154 -0.00380 0.01443
O1 -0.00006 -0.00369 0.00232
O2 0.00568 0.00244 -0.01811
O3 0.00399 -0.00436 0.00211
O4 0.00353 0.00245 -0.00329
O5 0.00117 0.00018 -0.00651
O6 -0.00248 -0.00456 0.00187
O7 -0.00206 0.00002 0.00619
O8 -0.00096 0.00099 0.00617
O9 -0.01293 0.00915 -0.01859
O10 0.00251 0.00651 -0.01232
O11 -0.00155 -0.00376 0.00136
O12 0.00239 -0.00233 0.00535
O13 -0.01610 0.02818 -0.00157
O14 -0.00779 0.00924 -0.00478
O15 -0.00450 -0.01991 0.02485
O16 0.01040 0.01009 -0.01354
O17 -0.00201 -0.00050 0.00857
O18 0.00014 0.00584 0.02074
O19 0.00039 -0.00469 0.01267
O20 0.00649 -0.00036 -0.01886
O21 0.00516 -0.00129 0.00866
O22 0.00051 -0.00917 0.00717
O23 0.00874 0.00872 0.03697
O24 0.02169 -0.03042 -0.01226
O25 -0.15306 -0.09522 -0.34390
O26 0.00060 -0.00054 0.00570
O27 0.00266 -0.00105 0.00304
O28 -0.00249 -0.00128 0.00706
S1 0.00408 -0.01071 -0.00968
S2 0.00378 0.02291 -0.01594
S3 0.00386 -0.02186 0.02623
S4 -0.00511 0.01586 0.04702
S5 -0.00229 -0.00030 -0.02723
S6 0.00409 0.00879 -0.01701
S7 -0.00055 0.00183 -0.01102
Ti1 0.12544 0.06814 0.27351
Ti2 -0.00358 0.00577 0.00272
Sn1 -0.00076 0.00098 -0.01847
Sn2 0.00272 0.00501 0.04017
Sn3 -0.00174 0.00295 0.00257

O25 moved by 0.00154 0.00380 -0.01443
O1 -0.00540 0.00619 -0.00255
O2 -0.00854 -0.00167 0.02064
O3 -0.00737 -0.02362 -0.00628
O4 0.00053 -0.00488 -0.00325
O5 0.00507 -0.00952 0.00002
O6 0.00347 0.00803 0.00108
O7 0.00469 0.00622 -0.00916
O8 0.00045 0.01118 -0.00313
O9 0.01651 -0.00684 0.02225
O10 -0.00164 0.00375 0.00675
O11 0.00107 0.00380 -0.00060
O12 0.00384 -0.01122 -0.00753
O13 0.01262 -0.02574 0.00142
O14 -0.00539 0.00420 -0.00481
O15 0.00345 0.02151 -0.02457
O16 -0.01249 -0.00988 0.01321
O17 0.00287 0.00189 -0.00995
O18 -0.00140 -0.00330 0.00409
O19 -0.00077 0.00401 -0.00657
O20 -0.01010 0.00247 0.01739
O21 -0.00604 0.00117 -0.00761
O22 0.00148 0.00790 -0.00729
O23 -0.00898 -0.00645 -0.02863
O24 -0.02234 0.03109 0.01149
O25 0.14400 0.09215 0.33252
O26 0.00104 0.00118 -0.00632
O27 0.00570 -0.00264 -0.00315
O28 0.00047 0.00062 -0.00198
S1 0.00479 0.01436 0.00396
S2 0.00001 -0.02547 0.01800
S3 0.00527 0.01644 -0.03060
S4 0.00334 -0.02450 -0.04498
S5 -0.00380 0.00355 0.02655
S6 -0.00560 -0.01092 0.00815
S7 -0.00570 0.00444 0.00463
Ti1 -0.11439 -0.06526 -0.26119
Ti2 0.00362 -0.00647 -0.00530
Sn1 0.00096 -0.00225 0.02079
Sn2 -0.00131 -0.00835 -0.03891
Sn3 -0.00403 0.00284 0.00140

O26 moved by 0.01500 0.00000 0.00000
O1 -0.00166 0.00063 -0.00083
O2 0.00305 0.00322 -0.01293
O3 -0.00126 -0.01457 0.00380
O4 -0.00224 0.00002 0.00868
O5 0.00457 -0.00566 -0.00602
O6 0.00020 0.00041 -0.00020
O7 0.00407 0.00034 0.00444
O8 0.00084 0.00599 0.00484
O9 0.00161 0.00119 0.00164
O10 0.00049 0.00528 -0.00351
O11 0.01534 0.01426 -0.00487
O12 0.00193 -0.00666 -0.00149
O13 -0.00309 0.00298 -0.00217
O14 0.01041 -0.00887 -0.01196
O15 0.00031 0.00228 -0.00205
O16 0.00108 0.00194 -0.00145
O17 0.00355 -0.00080 -0.00681
O18 0.01879 0.01904 0.03033
O19 0.02509 -0.01296 0.01893
O20 -0.00167 0.00090 -0.00098
O21 -0.00818 0.00258 -0.00368
O22 0.00541 -0.00917 0.02025
O23 -0.00224 0.00056 0.00146
O24 -0.00036 0.00060 -0.00063
O25 0.00011 0.00127 0.00000
O26 -0.19687 -0.01136 0.11726
O27 0.00405 -0.00189 0.00003
O28 -0.00118 -0.00040 0.00269
S1 -0.00581 0.00976 -0.03554
S2 -0.00225 -0.00140 0.00738
S3 0.00177 -0.00618 0.00541
S4 -0.00128 -0.00413 0.00167
S5 0.00666 0.00495 0.00034
S6 -0.01701 0.00338 -0.02692
S7 -0.00281 0.00310 -0.00372
Ti1 0.00045 -0.00409 0.00260
Ti2 0.03263 -0.00411 -0.00497
Sn1 0.10693 0.00438 -0.10575
Sn2 0.00147 -0.00118 0.00112
Sn3 -0.00292 0.00437 0.00361

O26 moved by -0.01500 0.00000 0.00000
O1 -0.00382 0.00190 0.00059
O2 -0.00587 -0.00240 0.01501
O3 -0.00218 -0.01349 -0.00790
O4 0.00604 -0.00253 -0.01515
O5 0.00173 -0.00372 -0.00052
O6 0.00080 0.00308 0.00315
O7 -0.00151 0.00601 -0.00761
O8 -0.00136 0.00621 -0.00162
O9 0.00206 0.00102 0.00202
O10 0.00039 0.00495 -0.00202
O11 -0.01559 -0.01422 0.00591
O12 0.00433 -0.00693 -0.00076
O13 -0.00029 -0.00064 0.00224
O14 -0.02356 0.02232 0.00268
O15 -0.00129 -0.00040 0.00188
O16 -0.00322 -0.00172 0.00130
O17 -0.00265 0.00214 0.00525
O18 -0.01964 -0.01583 -0.00519
O19 -0.02512 0.01151 -0.01240
O20 -0.00197 0.00123 -0.00048
O21 0.00721 -0.00266 0.00466
O22 -0.00353 0.00755 -0.01982
O23 0.00187 0.00162 0.00647
O24 -0.00041 0.00018 0.00012
O25 0.00061 0.00068 0.00035
O26 0.19193 0.01188 -0.10857
O27 0.00431 -0.00182 -0.00016
O28 -0.00084 -0.00026 0.00237
S1 0.01484 -0.00593 0.02934
S2 0.00600 -0.00136 -0.00522
S3 0.00724 0.00059 -0.00954
S4 -0.00059 -0.00434 0.00016
S5 -0.01290 -0.00177 -0.00077
S6 0.01552 -0.00557 0.01742
S7 -0.00345 0.00319 -0.00265
Ti1 0.00047 0.00067 -0.00317
Ti2 -0.03197 0.00337 0.00019
Sn1 -0.10127 -0.00522 0.10082
Sn2 0.00052 -0.00074 0.00122
Sn3 -0.00287 0.00147 0.00037

O26 moved by -0.00125 0.01495 0.00001
O1 -0.00373 0.00193 0.00094
O2 -0.00214 -0.00064 0.00600
O3 -0.00007 -0.01036 -0.00115
O4 0.01667 0.00850 0.01382
O5 0.00249 -0.00466 -0.00246
O6 0.00101 0.00309 0.00291
O7 -0.00106 0.00024 -0.00248
O8 0.00112 0.01058 -0.00013
O9 0.00154 0.00190 0.00196
O10 0.00060 0.00535 -0.00237
O11 0.00872 0.00480 -0.01309
O12 0.00263 -0.00641 -0.00193
O13 -0.00142 0.00038 0.00011
O14 -0.00771 0.00317 0.00421
O15 -0.00124 -0.00085 0.00175
O16 -0.00218 -0.00097 -0.00044
O17 -0.00282 0.00093 0.00600
O18 0.00891 0.00583 0.01457
O19 -0.00841 0.00622 -0.00284
O20 -0.00141 0.00162 -0.00111
O21 -0.00315 0.00101 -0.00760
O22 -0.00628 -0.00045 -0.01796
O23 -0.00196 0.00023 0.00151
O24 -0.00040 0.00061 0.00008
O25 0.00011 0.00106 -0.00070
O26 0.00563 -0.07819 -0.00845
O27 0.00323 0.00023 -0.00017
O28 -0.00154 0.00035 0.00267
S1 -0.00499 -0.00466 -0.00558
S2 0.00479 -0.00086 -0.00486
S3 0.00643 0.00029 -0.00382
S4 -0.00156 -0.00495 -0.00031
S5 0.00470 0.00322 0.00409
S6 -0.00172 -0.01097 0.00436
S7 -0.00180 -0.00036 -0.00320
Ti1 0.00165 0.00002 0.00149
Ti2 -0.01124 0.04632 0.00984
Sn1 -0.00053 0.02057 0.00026
Sn2 0.00010 -0.00501 0.00290
Sn3 -0.00298 0.00089 0.00117

O26 moved by 0.00125 -0.01495 -0.00001
O1 -0.00175 0.00060 -0.00118
O2 -0.00066 0.00144 -0.00380
O3 -0.00335 -0.01773 -0.00302
O4 -0.01237 -0.01082 -0.01999
O5 0.00381 -0.00472 -0.00407
O6 -0.00001 0.00042 0.00005
O7 0.00371 0.00601 -0.00054
O8 -0.00162 0.00167 0.00329
O9 0.00213 0.00031 0.00170
O10 0.00029 0.00489 -0.00316
O11 -0.00922 -0.00473 0.01411
O12 0.00362 -0.00720 -0.00033
O13 -0.00195 0.00193 -0.00002
O14 -0.00539 0.01009 -0.01367
O15 0.00024 0.00273 -0.00190
O16 0.00002 0.00118 0.00029
O17 0.00371 0.00045 -0.00750
O18 -0.00997 -0.00320 0.01032
O19 0.00826 -0.00701 0.00909
O20 -0.00223 0.00052 -0.00036
O21 0.00225 -0.00112 0.00846
O22 0.00834 -0.00089 0.01828
O23 0.00157 0.00193 0.00646
O24 -0.00037 0.00017 -0.00058
O25 0.00061 0.00089 0.00104
O26 -0.00365 0.07898 0.00843
O27 0.00514 -0.00395 0.00003
O28 -0.00047 -0.00102 0.00239
S1 0.01381 0.00853 -0.00022
S2 -0.00100 -0.00191 0.00697
S3 0.00266 -0.00584 -0.00038
S4 -0.00031 -0.00353 0.00215
S5 -0.01078 0.00005 -0.00454
S6 0.00021 0.00872 -0.01348
S7 -0.00447 0.00665 -0.00316
Ti1 -0.00074 -0.00342 -0.00207
Ti2 0.01148 -0.04727 -0.01481
Sn1 -0.00064 -0.02184 0.00346
Sn2 0.00189 0.00308 -0.00055
Sn3 -0.00281 0.00494 0.00279

O26 moved by -0.00154 -0.00380 0.01443
O1 -0.00706 0.00502 0.00422
O2 -0.01582 -0.00880 0.05841
O3 -0.00106 -0.01121 -0.01546
O4 0.02348 0.02191 -0.01351
O5 -0.00260 0.00002 0.00843
O6 0.00287 0.00721 0.00846
O7 0.00978 -0.00076 0.00756
O8 -0.00263 0.00034 -0.00940
O9 0.00367 0.00094 0.00550
O10 -0.00007 0.00294 0.00277
O11 -0.03095 -0.02814 -0.00173
O12 0.00760 -0.01361 0.00089
O13 0.00394 -0.00683 0.01153
O14 -0.03867 0.03578 -0.01135
O15 -0.00371 -0.00486 0.01056
O16 -0.00919 -0.00727 0.00747
O17 -0.01062 0.00992 0.02274
O18 -0.02005 -0.02361 -0.03555
O19 -0.01416 0.02264 -0.04062
O20 -0.00333 0.00112 0.00200
O21 0.01921 -0.01653 0.02919
O22 0.03253 -0.02677 0.00064
O23 0.00680 0.00213 0.02327
O24 -0.00060 0.00033 0.00292
O25 0.00271 0.00035 0.00648
O26 0.12893 0.02185 -0.48258
O27 0.00537 -0.00166 -0.00084
O28 -0.00009 -0.00019 0.00154
S1 0.00321 -0.01491 0.07698
S2 0.01252 -0.00343 -0.02610
S3 0.02026 0.00978 -0.04155
S4 0.00063 -0.00413 -0.00712
S5 -0.03290 0.01354 -0.02822
S6 0.00459 0.01063 0.07252
S7 -0.00439 0.00476 0.00064
Ti1 -0.00208 0.00731 -0.02189
Ti2 -0.01992 0.00469 0.28505
Sn1 -0.06661 -0.00954 0.09524
Sn2 0.00069 0.00130 -0.00172
Sn3 -0.00229 -0.00224 -0.00738

O26 moved by 0.00154 0.00380 -0.01443
O1 0.00160 -0.00249 -0.00444
O2 0.01274 0.00938 -0.05481
O3 -0.00236 -0.01683 0.01115
O4 -0.01935 -0.02422 0.00646
O5 0.00877 -0.00929 -0.01477
O6 -0.00187 -0.00373 -0.00552
O7 -0.00740 0.00700 -0.01060
O8 0.00207 0.01186 0.01239
O9 -0.00001 0.00126 -0.00189
O10 0.00096 0.00730 -0.00830
O11 0.03004 0.02766 0.00245
O12 -0.00140 0.00005 -0.00306
O13 -0.00722 0.00900 -0.01124
O14 0.02511 -0.02198 0.00138
O15 0.00271 0.00670 -0.01067
O16 0.00687 0.00734 -0.00754
O17 0.01153 -0.00872 -0.02440
O18 0.01872 0.02606 0.06026
O19 0.01375 -0.02307 0.04651
O20 -0.00029 0.00102 -0.00351
O21 -0.02033 0.01682 -0.02876
O22 -0.03004 0.02496 -0.00079
O23 -0.00721 0.00002 -0.01528
O24 -0.00015 0.00039 -0.00345
O25 -0.00203 0.00152 -0.00624
O26 -0.13382 -0.02326 0.46277
O27 0.00299 -0.00202 0.00073
O28 -0.00193 -0.00047 0.00358
S1 0.00581 0.01878 -0.08190
S2 -0.00877 0.00069 0.02815
S3 -0.01084 -0.01515 0.03679
S4 -0.00250 -0.00431 0.00905
S5 0.02704 -0.01025 0.02761
S6 -0.00590 -0.01309 -0.08037
S7 -0.00186 0.00150 -0.00706
Ti1 0.00298 -0.01052 0.02131
Ti2 0.01789 -0.00297 -0.26109
Sn1 0.07582 0.00825 -0.10038
Sn2 0.00132 -0.00319 0.00420
Sn3 -0.00347 0.00802 0.01125

O27 moved by 0.01500 0.00000 0.00000
O1 -0.00190 0.00221 0.00024
O2 -0.00122 0.00039 0.00020
O3 -0.00091 -0.01215 -0.00231
O4 0.00243 -0.00118 -0.00276
O5 0.00295 -0.00490 -0.00390
O6 0.00128 0.00399 0.00094
O7 0.00047 0.00171 -0.00082
O8 0.00065 0.00525 0.00049
O9 0.00117 0.00129 0.00084
O10 0.00061 0.00505 -0.00316
O11 -0.00064 -0.00097 -0.00010
O12 0.00208 -0.00822 -0.00189
O13 -0.00167 0.00098 -0.00061
O14 -0.00635 0.00689 -0.00431
O15 -0.00013 0.00139 -0.00046
O16 -0.00126 -0.00018 -0.00047
O17 0.00028 0.00120 -0.00014
O18 0.00000 0.00118 0.01449
O19 0.00038 -0.00190 0.00355
O20 -0.00121 0.00142 -0.00192
O21 -0.00065 -0.00221 0.00058
O22 0.00189 -0.00212 -0.00058
O23 -0.00064 0.00039 0.00268
O24 -0.00023 -0.00018 -0.00091
O25 -0.00041 -0.00013 -0.00181
O26 0.00070 -0.00066 0.00067
O27 -0.59369 0.44533 0.08804
O28 0.02924 -0.02193 -0.00648
S1 0.00302 -0.00041 -0.00638
S2 0.00064 -0.00419 0.00061
S3 0.00440 -0.00234 -0.00018
S4 -0.00134 -0.00401 0.00284
S5 -0.00159 0.00750 0.00217
S6 -0.00127 0.00236 -0.00228
S7 0.56279 -0.42515 -0.08080
Ti1 0.00082 -0.00064 0.00225
Ti2 -0.00014 0.00185 -0.00118
Sn1 -0.00048 0.00356 -0.00218
Sn2 0.00179 -0.00137 0.00467
Sn3 -0.00191 0.00092 0.00034

O27 moved by -0.01500 0.00000 0.00000
O1 -0.00363 0.00036 -0.00049
O2 -0.00167 0.00036 0.00233
O3 -0.00253 -0.01595 -0.00187
O4 0.00162 -0.00129 -0.00378
O5 0.00333 -0.00448 -0.00260
O6 -0.00026 -0.00046 0.00204
O7 0.00217 0.00452 -0.00217
O8 -0.00118 0.00696 0.00264
O9 0.00249 0.00093 0.00280
O10 0.00028 0.00521 -0.00239
O11 0.00016 0.00101 0.00090
O12 0.00415 -0.00542 -0.00038
O13 -0.00167 0.00127 0.00076
O14 -0.00681 0.00651 -0.00528
O15 -0.00088 0.00048 0.00033
O16 -0.00095 0.00034 0.00034
O17 0.00059 0.00022 -0.00126
O18 -0.00127 0.00132 0.01032
O19 -0.00076 0.00121 0.00260
O20 -0.00241 0.00073 0.00041
O21 -0.00028 0.00207 0.00043
O22 0.00004 0.00065 0.00064
O23 0.00026 0.00177 0.00531
O24 -0.00054 0.00095 0.00039
O25 0.00111 0.00203 0.00209
O26 0.00095 0.00128 -0.00127
O27 0.56545 -0.40988 -0.08179
O28 -0.03027 0.02004 0.01114
S1 0.00586 0.00417 0.00066
S2 0.00320 0.00139 0.00143
S3 0.00481 -0.00311 -0.00419
S4 -0.00055 -0.00447 -0.00095
S5 -0.00448 -0.00416 -0.00270
S6 -0.00015 -0.00448 -0.00664
S7 -0.53336 0.39353 0.06842
Ti1 0.00009 -0.00267 -0.00283
Ti2 0.00012 -0.00245 -0.00136
Sn1 0.00068 -0.00479 0.00451
Sn2 0.00020 -0.00055 -0.00224
Sn3 -0.00392 0.00485 0.00368

O27 moved by -0.00125 0.01495 0.00001
O1 -0.00257 -0.00037 -0.00164
O2 -0.00180 0.00053 0.00285
O3 -0.00216 -0.01230 -0.00368
O4 0.00293 0.00047 -0.00395
O5 0.00290 -0.00400 -0.00226
O6 -0.00083 -0.00128 0.00082
O7 0.00259 0.00654 -0.00271
O8 -0.00013 0.00587 0.00393
O9 0.00257 0.00053 0.00294
O10 0.00010 0.00366 -0.00120
O11 0.00039 0.00156 0.00178
O12 0.00189 -0.00062 0.00100
O13 -0.00175 0.00151 0.00069
O14 -0.00810 0.00864 -0.00552
O15 -0.00015 0.00183 -0.00181
O16 -0.00087 0.00046 0.00046
O17 0.00303 0.00286 -0.00479
O18 -0.00100 0.00283 0.01121
O19 -0.00068 0.00166 0.00425
O20 -0.00262 0.00057 0.00032
O21 -0.00152 0.00283 0.00014
O22 -0.00046 0.00083 0.00133
O23 -0.00011 0.00299 0.00617
O24 -0.00048 0.00044 -0.00004
O25 0.00080 0.00162 0.00134
O26 0.00080 0.00249 0.00034
O27 0.46109 -0.38401 -0.03689
O28 0.00294 -0.01385 0.01298
S1 0.00500 -0.00207 0.00081
S2 0.00075 0.00124 0.00747
S3 0.00504 -0.00360 -0.00460
S4 0.00017 -0.00321 -0.00029
S5 -0.00124 -0.00753 -0.00158
S6 0.00008 -0.00436 -0.01064
S7 -0.46449 0.39434 0.02167
Ti1 -0.00058 -0.00331 -0.00216
Ti2 0.00060 -0.00551 -0.00350
Sn1 -0.00062 -0.01015 0.00333
Sn2 0.00073 0.00080 -0.00179
Sn3 -0.00227 0.00907 0.00318

O27 moved by 0.00125 -0.01495 -0.00001
O1 -0.00293 0.00291 0.00139
O2 -0.00110 0.00022 -0.00029
O3 -0.00126 -0.01580 -0.00052
O4 0.00113 -0.00293 -0.00260
O5 0.00336 -0.00535 -0.00421
O6 0.00184 0.00479 0.00215
O7 0.00007 -0.00026 -0.00031
O8 -0.00037 0.00642 -0.00072
O9 0.00110 0.00168 0.00072
O10 0.00079 0.00657 -0.00432
O11 -0.00083 -0.00146 -0.00096
O12 0.00435 -0.01303 -0.00326
O13 -0.00159 0.00075 -0.00054
O14 -0.00507 0.00478 -0.00408
O15 -0.00085 0.00004 0.00166
O16 -0.00133 -0.00029 -0.00058
O17 -0.00210 -0.00138 0.00331
O18 -0.00027 -0.00031 0.01357
O19 0.00031 -0.00230 0.00188
O20 -0.00102 0.00157 -0.00179
O21 0.00058 -0.00292 0.00086
O22 0.00236 -0.00225 -0.00125
O23 -0.00027 -0.00082 0.00186
O24 -0.00029 0.00033 -0.00047
O25 -0.00009 0.00030 -0.00102
O26 0.00085 -0.00184 -0.00096
O27 -0.48715 0.39581 0.03963
O28 -0.00534 0.01338 -0.00807
S1 0.00386 0.00582 -0.00647
S2 0.00302 -0.00400 -0.00536
S3 0.00418 -0.00188 0.00018
S4 -0.00204 -0.00524 0.00214
S5 -0.00485 0.01075 0.00100
S6 -0.00153 0.00207 0.00169
S7 0.49298 -0.40380 -0.03071
Ti1 0.00148 -0.00003 0.00154
Ti2 -0.00061 0.00483 0.00094
Sn1 0.00082 0.00879 -0.00095
Sn2 0.00129 -0.00269 0.00415
Sn3 -0.00350 -0.00321 0.00075

O27 moved by -0.00154 -0.00380 0.01443
O1 -0.00185 0.00034 0.00038
O2 -0.00212 0.00044 0.00413
O3 -0.00214 -0.01676 -0.00077
O4 0.00116 -0.00272 -0.00282
O5 0.00171 -0.00237 -0.00088
O6 0.00011 0.00043 0.00158
O7 0.00135 0.00303 -0.00214
O8 0.00036 0.00866 0.00240
O9 0.00329 -0.00001 0.00495
O10 -0.00040 0.00085 0.00219
O11 0.00019 0.00087 0.00023
O12 0.00172 -0.00643 -0.00281
O13 -0.00197 0.00196 0.00081
O14 -0.00558 0.00513 -0.00430
O15 -0.00088 -0.00147 0.00181
O16 -0.00080 0.00082 0.00053
O17 -0.00030 -0.00197 -0.00110
O18 -0.00049 -0.00037 0.01143
O19 -0.00031 0.00037 0.00110
O20 -0.00372 -0.00006 0.00204
O21 -0.00109 -0.00024 -0.00043
O22 0.00071 0.00002 0.00002
O23 -0.00014 0.00109 0.00378
O24 -0.00058 0.00009 0.00081
O25 0.00189 0.00293 0.00391
O26 0.00094 -0.00020 -0.00140
O27 0.03940 0.01237 -0.07207
O28 -0.05455 0.05100 -0.00850
S1 0.00466 0.00695 -0.00364
S2 0.00120 0.00276 -0.00087
S3 0.00539 -0.00515 -0.00580
S4 0.00173 -0.00153 -0.00439
S5 -0.00234 0.00180 0.00102
S6 -0.00123 -0.00551 -0.00212
S7 0.01726 -0.06256 0.08131
Ti1 0.00031 -0.00202 -0.00347
Ti2 -0.00017 0.00079 -0.00249
Sn1 0.00046 0.00271 0.00597
Sn2 -0.00042 -0.00117 -0.00331
Sn3 -0.00278 0.00515 -0.00712

O27 moved by 0.00154 0.00380 -0.01443
O1 -0.00364 0.00218 -0.00060
O2 -0.00077 0.00031 -0.00159
O3 -0.00132 -0.01138 -0.00341
O4 0.00289 0.00024 -0.00373
O5 0.00456 -0.00700 -0.00560
O6 0.00090 0.00306 0.00140
O7 0.00130 0.00325 -0.00087
O8 -0.00086 0.00359 0.00075
O9 0.00039 0.00222 -0.00129
O10 0.00128 0.00942 -0.00773
O11 -0.00065 -0.00080 0.00057
O12 0.00451 -0.00716 0.00058
O13 -0.00137 0.00031 -0.00065
O14 -0.00759 0.00828 -0.00530
O15 -0.00012 0.00331 -0.00192
O16 -0.00140 -0.00065 -0.00065
O17 0.00120 0.00342 -0.00033
O18 -0.00079 0.00288 0.01334
O19 -0.00007 -0.00103 0.00502
O20 0.00007 0.00219 -0.00350
O21 0.00016 0.00014 0.00144
O22 0.00120 -0.00147 0.00005
O23 -0.00023 0.00109 0.00426
O24 -0.00019 0.00069 -0.00130
O25 -0.00115 -0.00098 -0.00354
O26 0.00071 0.00084 0.00077
O27 -0.02594 -0.02031 0.07182
O28 0.05384 -0.05206 0.01316
S1 0.00423 -0.00317 -0.00200
S2 0.00257 -0.00551 0.00292
S3 0.00383 -0.00032 0.00140
S4 -0.00358 -0.00696 0.00623
S5 -0.00374 0.00143 -0.00160
S6 -0.00020 0.00330 -0.00681
S7 -0.02992 0.07349 -0.08728
Ti1 0.00058 -0.00133 0.00282
Ti2 0.00015 -0.00144 -0.00005
Sn1 -0.00026 -0.00402 -0.00359
Sn2 0.00239 -0.00074 0.00570
Sn3 -0.00300 0.00066 0.01112

O28 moved by 0.01500 0.00000 0.00000
O1 -0.00218 0.00262 -0.00172
O2 -0.00110 0.00028 -0.00001
O3 -0.00162 -0.01298 -0.00203
O4 0.00202 -0.00109 -0.00299
O5 0.00366 -0.00577 -0.00454
O6 0.00141 0.00390 0.00150
O7 0.00074 0.00306 -0.00120
O8 -0.00035 0.00462 0.00109
O9 0.00125 0.00127 0.00084
O10 0.00019 0.00503 -0.00323
O11 -0.00044 -0.00105 0.00017
O12 0.00464 -0.00431 -0.00114
O13 -0.00152 0.00093 -0.00033
O14 -0.00644 0.00685 -0.00451
O15 -0.00039 0.00234 -0.00090
O16 -0.00127 -0.00029 -0.00038
O17 -0.00009 0.00144 0.00019
O18 -0.00049 0.00144 0.01383
O19 0.00013 -0.00129 0.00423
O20 -0.00119 0.00141 -0.00191
O21 -0.00082 -0.00131 0.00041
O22 0.00155 -0.00170 -0.00019
O23 -0.00069 0.00083 0.00326
O24 -0.00023 -0.00004 -0.00096
O25 -0.00041 -0.00004 -0.00173
O26 0.00065 -0.00023 0.00048
O27 0.03346 0.00503 -0.05033
O28 -0.31555 -0.00064 0.39187
S1 0.00413 0.00024 -0.00512
S2 0.00382 -0.00541 0.00180
S3 0.00425 -0.00183 -0.00061
S4 -0.00153 -0.00413 0.00318
S5 0.00067 0.00148 0.00024
S6 -0.00113 0.00231 -0.00467
S7 0.27611 -0.00568 -0.34127
Ti1 0.00053 -0.00128 0.00186
Ti2 -0.00009 0.00101 -0.00092
Sn1 -0.00020 0.00105 -0.00159
Sn2 0.00160 -0.00124 0.00430
Sn3 -0.00311 0.00317 0.00300

O28 moved by -0.01500 0.00000 0.00000
O1 -0.00333 0.00002 0.00148
O2 -0.00179 0.00047 0.00251
O3 -0.00181 -0.01512 -0.00218
O4 0.00203 -0.00137 -0.00356
O5 0.00263 -0.00363 -0.00197
O6 -0.00038 -0.00037 0.00152
O7 0.00191 0.00320 -0.00180
O8 -0.00016 0.00762 0.00205
O9 0.00241 0.00095 0.00279
O10 0.00071 0.00527 -0.00237
O11 -0.00002 0.00112 0.00063
O12 0.00161 -0.00937 -0.00107
O13 -0.00182 0.00132 0.00047
O14 -0.00673 0.00656 -0.00509
O15 -0.00062 -0.00047 0.00078
O16 -0.00094 0.00044 0.00025
O17 0.00095 -0.00002 -0.00157
O18 -0.00079 0.00107 0.01096
O19 -0.00051 0.00063 0.00190
O20 -0.00243 0.00074 0.00041
O21 -0.00009 0.00120 0.00061
O22 0.00036 0.00026 0.00025
O23 0.00032 0.00135 0.00478
O24 -0.00054 0.00082 0.00045
O25 0.00112 0.00196 0.00204
O26 0.00099 0.00087 -0.00110
O27 -0.02604 -0.00827 0.05253
O28 0.32033 0.00046 -0.40901
S1 0.00476 0.00351 -0.00053
S2 0.00007 0.00258 0.00021
S3 0.00495 -0.00360 -0.00375
S4 -0.00036 -0.00439 -0.00129
S5 -0.00677 0.00177 -0.00085
S6 -0.00031 -0.00452 -0.00425
S7 -0.28814 0.01115 0.35484
Ti1 0.00037 -0.00206 -0.00247
Ti2 0.00008 -0.00166 -0.00159
Sn1 0.00041 -0.00234 0.00394
Sn2 0.00040 -0.00067 -0.00189
Sn3 -0.00283 0.00255 0.00092

O28 moved by -0.00125 0.01495 0.00001
O1 -0.00201 0.00306 -0.00210
O2 -0.00125 0.00039 0.00050
O3 -0.00185 -0.01341 -0.00269
O4 0.00239 -0.00050 -0.00373
O5 0.00368 -0.00549 -0.00379
O6 0.00002 0.00548 -0.00153
O7 0.00224 0.00576 -0.00196
O8 -0.00089 0.00470 0.00154
O9 0.00144 0.00133 0.00090
O10 0.00065 0.00594 -0.00405
O11 -0.00024 -0.00013 0.00079
O12 0.00448 -0.00116 0.00116
O13 -0.00167 0.00113 0.00008
O14 -0.00723 0.00752 -0.00525
O15 0.00012 0.00399 -0.00183
O16 -0.00098 0.00006 -0.00010
O17 0.00033 0.00453 0.00001
O18 -0.00064 0.00183 0.01193
O19 -0.00020 -0.00015 0.00445
O20 -0.00136 0.00143 -0.00176
O21 -0.00059 0.00315 0.00059
O22 0.00074 -0.00071 0.00037
O23 0.00005 0.00226 0.00596
O24 -0.00046 0.00077 -0.00080
O25 -0.00004 0.00064 -0.00083
O26 0.00077 0.00104 -0.00005
O27 -0.01970 -0.01798 0.05141
O28 0.02317 -0.05300 0.02991
S1 0.00462 -0.00006 -0.00107
S2 0.00129 -0.00921 0.00358
S3 0.00432 -0.00213 -0.00173
S4 -0.00126 -0.00500 0.00326
S5 -0.00235 -0.00528 -0.00325
S6 -0.00030 0.00002 -0.00730
S7 -0.00638 0.06480 -0.08113
Ti1 -0.00026 -0.00338 0.00021
Ti2 0.00017 -0.00177 -0.00096
Sn1 -0.00017 -0.00644 0.00005
Sn2 0.00116 -0.00075 0.00307
Sn3 -0.00181 0.00675 0.00611

O28 moved by 0.00125 -0.01495 -0.00001
O1 -0.00346 -0.00047 0.00183
O2 -0.00163 0.00037 0.00203
O3 -0.00158 -0.01468 -0.00152
O4 0.00167 -0.00196 -0.00281
O5 0.00258 -0.00387 -0.00270
O6 0.00099 -0.00191 0.00442
O7 0.00039 0.00049 -0.00103
O8 0.00039 0.00756 0.00161
O9 0.00222 0.00088 0.00274
O10 0.00024 0.00429 -0.00148
O11 -0.00021 0.00020 0.00001
O12 0.00170 -0.01250 -0.00341
O13 -0.00167 0.00113 0.00006
O14 -0.00594 0.00589 -0.00435
O15 -0.00111 -0.00211 0.00168
O16 -0.00122 0.00010 -0.00003
O17 0.00055 -0.00302 -0.00144
O18 -0.00064 0.00069 0.01288
O19 -0.00017 -0.00052 0.00169
O20 -0.00227 0.00072 0.00026
O21 -0.00036 -0.00334 0.00041
O22 0.00117 -0.00073 -0.00030
O23 -0.00043 -0.00008 0.00205
O24 -0.00030 -0.00001 0.00029
O25 0.00075 0.00127 0.00113
O26 0.00088 -0.00041 -0.00055
O27 0.02703 0.01388 -0.05133
O28 -0.02911 0.05101 -0.01850
S1 0.00426 0.00380 -0.00462
S2 0.00248 0.00639 -0.00147
S3 0.00489 -0.00334 -0.00264
S4 -0.00061 -0.00346 -0.00138
S5 -0.00370 0.00857 0.00271
S6 -0.00116 -0.00223 -0.00163
S7 0.00515 -0.05681 0.06827
Ti1 0.00116 0.00004 -0.00080
Ti2 -0.00019 0.00113 -0.00158
Sn1 0.00037 0.00515 0.00223
Sn2 0.00085 -0.00116 -0.00065
Sn3 -0.00398 -0.00094 -0.00211

O28 moved by -0.00154 -0.00380 0.01443
O1 -0.00232 -0.00408 -0.00024
O2 -0.00290 0.00033 0.00746
O3 -0.00243 -0.01737 -0.00047
O4 0.00107 -0.00338 -0.00241
O5 0.00133 -0.00079 0.00106
O6 -0.00133 -0.00974 0.00407
O7 0.00206 0.00377 -0.00323
O8 0.00010 0.00939 0.00317
O9 0.00405 -0.00054 0.00682
O10 -0.00072 -0.00093 0.00495
O11 0.00056 0.00173 0.00093
O12 0.00357 -0.00736 -0.00508
O13 -0.00210 0.00242 0.00177
O14 -0.00531 0.00456 -0.00399
O15 -0.00155 -0.00428 0.00188
O16 -0.00067 0.00139 0.00120
O17 0.00238 -0.00280 -0.00647
O18 -0.00075 -0.00090 0.01043
O19 -0.00067 0.00147 0.00093
O20 -0.00457 -0.00073 0.00374
O21 -0.00081 0.00089 -0.00120
O22 -0.00004 0.00098 0.00078
O23 0.00026 0.00063 0.00259
O24 -0.00050 -0.00025 0.00162
O25 0.00272 0.00372 0.00608
O26 0.00102 0.00035 -0.00145
O27 -0.00192 0.01098 -0.01639
O28 0.43809 0.07009 -0.68071
S1 0.00487 0.00970 -0.00392
S2 0.00236 0.01484 0.00613
S3 0.00657 -0.00729 -0.01054
S4 0.00217 0.00032 -0.00841
S5 -0.00568 0.00074 0.00241
S6 -0.00105 -0.00783 -0.00448
S7 -0.43165 -0.07857 0.69827
Ti1 0.00052 -0.00186 -0.00552
Ti2 0.00000 0.00035 -0.00537
Sn1 0.00084 0.00082 0.01061
Sn2 -0.00061 -0.00082 -0.00883
Sn3 -0.00701 0.01003 -0.00819

O28 moved by 0.00154 0.00380 -0.01443
O1 -0.00314 0.00667 0.00002
O2 0.00001 0.00041 -0.00493
O3 -0.00103 -0.01075 -0.00373
O4 0.00299 0.00088 -0.00415
O5 0.00495 -0.00859 -0.00755
O6 0.00235 0.01350 -0.00121
O7 0.00060 0.00253 0.00022
O8 -0.00060 0.00286 -0.00005
O9 -0.00038 0.00275 -0.00317
O10 0.00159 0.01118 -0.01050
O11 -0.00102 -0.00166 -0.00013
O12 0.00268 -0.00615 0.00287
O13 -0.00124 -0.00016 -0.00161
O14 -0.00786 0.00884 -0.00561
O15 0.00056 0.00618 -0.00200
O16 -0.00154 -0.00123 -0.00132
O17 -0.00151 0.00426 0.00511
O18 -0.00053 0.00340 0.01430
O19 0.00029 -0.00213 0.00517
O20 0.00094 0.00287 -0.00522
O21 -0.00012 -0.00095 0.00221
O22 0.00196 -0.00243 -0.00072
O23 -0.00063 0.00157 0.00550
O24 -0.00027 0.00103 -0.00212
O25 -0.00199 -0.00178 -0.00573
O26 0.00064 0.00028 0.00080
O27 0.01048 -0.01440 0.01553
O28 -0.39832 -0.06817 0.63339
S1 0.00401 -0.00587 -0.00168
S2 0.00136 -0.01772 -0.00421
S3 0.00263 0.00184 0.00615
S4 -0.00403 -0.00881 0.01026
S5 -0.00040 0.00238 -0.00305
S6 -0.00039 0.00563 -0.00440
S7 0.38332 0.08176 -0.65138
Ti1 0.00036 -0.00150 0.00486
Ti2 -0.00002 -0.00096 0.00286
Sn1 -0.00065 -0.00216 -0.00820
Sn2 0.00259 -0.00112 0.01116
Sn3 0.00132 -0.00428 0.01225

S1 moved by 0.01500 0.00000 0.00000
O1 -0.00273 0.00118 -0.00010
O2 -0.00970 0.00086 0.00196
O3 0.14192 0.17801 0.01210
O4 0.32803 0.01657 -0.14417
O5 0.00285 -0.00447 -0.00333
O6 0.00050 0.00169 0.00140
O7 0.00186 0.00230 -0.00393
O8 -0.00038 0.00250 0.00053
O9 0.00479 0.00354 0.00109
O10 0.00135 0.00597 -0.00229
O11 -0.00961 0.00001 0.00094
O12 0.00380 -0.00597 -0.00177
O13 -0.00184 0.00162 -0.00065
O14 0.19040 -0.10951 0.11734
O15 -0.00049 0.00097 -0.00019
O16 -0.00261 -0.00084 0.00042
O17 0.00055 0.00041 -0.00099
O18 0.08915 0.01824 0.04282
O19 0.00031 -0.00026 0.00358
O20 0.00015 -0.00039 -0.00251
O21 0.00114 -0.00007 0.00119
O22 0.00466 -0.00494 -0.00125
O23 0.00000 0.00138 0.00386
O24 0.00026 0.00071 0.00026
O25 0.00022 0.00065 -0.00036
O26 -0.00939 -0.00990 -0.00605
O27 0.00278 -0.00142 0.00014
O28 -0.00132 -0.00018 0.00302
S1 -0.92191 -0.14098 -0.02881
S2 0.00188 -0.00125 0.00135
S3 0.00503 -0.00425 -0.00074
S4 -0.00737 -0.00505 0.00017
S5 -0.00418 0.00031 0.00087
S6 -0.00782 -0.00408 -0.00305
S7 -0.00073 0.00228 -0.00401
Ti1 0.00084 -0.00181 0.00006
Ti2 0.19258 0.04438 -0.00677
Sn1 0.00029 0.00670 0.01172
Sn2 0.00783 0.00185 0.00486
Sn3 -0.00313 0.00324 0.00126

S1 moved by -0.01500 0.00000 0.00000
O1 -0.00274 0.00134 -0.00015
O2 0.00674 -0.00016 0.00111
O3 -0.14901 -0.20656 -0.01594
O4 -0.36449 -0.03144 0.16100
O5 0.00336 -0.00483 -0.00308
O6 0.00049 0.00178 0.00153
O7 0.00089 0.00403 0.00081
O8 -0.00026 0.00947 0.00260
O9 -0.00116 -0.00141 0.00249
O10 -0.00047 0.00428 -0.00333
O11 0.00895 -0.00041 -0.00022
O12 0.00244 -0.00758 -0.00045
O13 -0.00146 0.00059 0.00087
O14 -0.18873 0.10640 -0.11433
O15 -0.00050 0.00089 0.00003
O16 0.00032 0.00094 -0.00050
O17 0.00037 0.00096 -0.00055
O18 -0.08996 -0.01454 -0.01327
O19 -0.00066 -0.00053 0.00252
O20 -0.00378 0.00250 0.00101
O21 -0.00214 0.00004 -0.00026
O22 -0.00228 0.00324 0.00122
O23 -0.00040 0.00079 0.00410
O24 -0.00100 -0.00004 -0.00085
O25 0.00042 0.00114 0.00052
O26 0.01124 0.01068 0.00434
O27 0.00561 -0.00233 -0.00024
O28 -0.00069 -0.00050 0.00211
S1 0.95975 0.17369 -0.01863
S2 0.00185 -0.00148 0.00086
S3 0.00435 -0.00119 -0.00397
S4 0.00553 -0.00334 0.00195
S5 -0.00186 0.00280 -0.00139
S6 0.00649 0.00225 -0.00565
S7 -0.00555 0.00408 -0.00248
Ti1 0.00006 -0.00137 -0.00059
Ti2 -0.19315 -0.04506 0.00565
Sn1 -0.00019 -0.00829 -0.00915
Sn2 -0.00577 -0.00341 -0.00243
Sn3 -0.00263 0.00255 0.00271

S1 moved by -0.00125 0.01495 0.00001
O1 -0.00159 -0.00019 -0.00143
O2 -0.00395 -0.00781 0.02569
O3 0.18063 0.85703 0.04741
O4 0.08467 0.14633 -0.03537
O5 0.00067 -0.00251 0.00298
O6 -0.00048 -0.00077 -0.00106
O7 -0.00070 0.00565 -0.00391
O8 -0.00514 -0.01835 0.00314
O9 0.00250 -0.00004 -0.01311
O10 0.00137 0.01102 -0.00985
O11 -0.00038 -0.01968 -0.00115
O12 0.00420 -0.00015 -0.00258
O13 0.00302 -0.00521 0.00533
O14 -0.14905 0.24907 -0.11955
O15 0.00037 0.00079 -0.00285
O16 -0.00745 -0.00701 0.00410
O17 0.00260 -0.00328 -0.00855
O18 0.01028 0.15049 0.13566
O19 0.00099 -0.01222 0.00298
O20 -0.00078 0.00093 -0.00814
O21 -0.00611 0.00277 -0.00540
O22 0.01475 -0.02536 -0.00489
O23 -0.00242 0.00067 -0.00087
O24 0.00101 -0.00738 -0.00732
O25 -0.00659 -0.01228 -0.01704
O26 0.00946 -0.00482 -0.01825
O27 0.00200 -0.00602 0.00384
O28 -0.00261 -0.00241 0.00985
S1 -0.09866 -1.48373 -0.04848
S2 -0.00115 0.00276 0.01007
S3 0.01259 0.00703 -0.02851
S4 0.00037 -0.00519 0.02995
S5 0.00208 -0.00693 0.00863
S6 -0.00356 0.05671 0.00445
S7 0.00026 0.00808 -0.01669
Ti1 0.00207 0.01429 0.00775
Ti2 -0.06386 0.06809 -0.01738
Sn1 0.00075 0.01839 0.04618
Sn2 0.01912 0.03029 0.02385
Sn3 -0.00130 0.00095 0.00051

S1 moved by 0.00125 -0.01495 -0.00001
O1 -0.00388 0.00272 0.00120
O2 0.00101 0.00850 -0.02291
O3 -0.15668 -0.79870 -0.04500
O4 -0.07756 -0.14551 0.02771
O5 0.00557 -0.00681 -0.00943
O6 0.00148 0.00426 0.00401
O7 0.00341 0.00061 0.00085
O8 0.00458 0.03032 -0.00002
O9 0.00117 0.00220 0.01652
O10 -0.00048 -0.00074 0.00425
O11 -0.00025 0.01958 0.00194
O12 0.00202 -0.01338 0.00034
O13 -0.00635 0.00745 -0.00515
O14 0.15353 -0.24737 0.12197
O15 -0.00136 0.00105 0.00270
O16 0.00521 0.00715 -0.00422
O17 -0.00169 0.00465 0.00706
O18 -0.01115 -0.14514 -0.11113
O19 -0.00129 0.01147 0.00324
O20 -0.00287 0.00121 0.00665
O21 0.00502 -0.00281 0.00626
O22 -0.01243 0.02372 0.00492
O23 0.00201 0.00149 0.00882
O24 -0.00176 0.00807 0.00674
O25 0.00728 0.01417 0.01733
O26 -0.00784 0.00534 0.01716
O27 0.00633 0.00232 -0.00394
O28 0.00060 0.00175 -0.00476
S1 0.05947 1.40762 0.02599
S2 0.00489 -0.00549 -0.00793
S3 -0.00328 -0.01248 0.02400
S4 -0.00214 -0.00327 -0.02776
S5 -0.00802 0.01014 -0.00909
S6 0.00223 -0.05888 -0.01330
S7 -0.00650 -0.00184 0.01030
Ti1 -0.00116 -0.01754 -0.00828
Ti2 0.06365 -0.06868 0.01529
Sn1 -0.00102 -0.01974 -0.04419
Sn2 -0.01727 -0.03223 -0.02159
Sn3 -0.00447 0.00484 0.00343

S1 moved by -0.00154 -0.00380 0.01443
O1 -0.00194 -0.00021 -0.00287
O2 0.00362 0.00718 -0.01706
O3 -0.04851 -0.20461 0.08971
O4 -0.22053 -0.05816 0.20685
O5 0.00533 -0.00605 -0.01157
O6 -0.00069 0.00038 -0.00205
O7 0.01295 0.00250 -0.01781
O8 0.00104 0.01564 0.01124
O9 -0.00002 -0.00272 0.00007
O10 0.00048 0.00668 -0.01121
O11 0.00844 0.01948 0.01174
O12 0.00589 -0.00602 -0.01154
O13 -0.00573 0.00589 -0.00751
O14 0.10774 -0.12620 0.18437
O15 0.00081 0.00322 -0.00633
O16 0.00363 0.00552 -0.00639
O17 0.00153 -0.00323 -0.00538
O18 -0.00336 0.04130 0.40658
O19 0.00162 -0.01730 0.02987
O20 -0.00068 -0.00230 -0.00242
O21 -0.00945 -0.00282 -0.00819
O22 -0.01851 0.02565 0.01461
O23 -0.00443 -0.00190 -0.01813
O24 0.00134 -0.00392 -0.00514
O25 -0.00100 0.00176 -0.00322
O26 -0.03130 -0.00221 0.07935
O27 0.00152 0.00236 -0.00140
O28 -0.00276 0.00170 -0.00032
S1 0.14081 0.36826 -0.93490
S2 0.00076 0.00103 0.01399
S3 0.00008 -0.01336 0.02640
S4 -0.00263 0.00337 0.01457
S5 -0.00377 0.00163 0.03135
S6 0.00205 -0.02304 -0.05810
S7 0.00050 -0.00653 -0.00059
Ti1 0.00223 -0.00397 0.01917
Ti2 0.01607 -0.11581 -0.04701
Sn1 0.04471 0.08605 0.02870
Sn2 -0.00427 0.00003 -0.00577
Sn3 -0.00362 0.00073 0.01632

S1 moved by 0.00154 0.00380 -0.01443
O1 -0.00352 0.00271 0.00263
O2 -0.00656 -0.00635 0.01982
O3 0.04421 0.17346 -0.09148
O4 0.20744 0.05218 -0.20840
O5 0.00088 -0.00323 0.00513
O6 0.00169 0.00308 0.00499
O7 -0.00998 0.00394 0.01452
O8 -0.00163 -0.00362 -0.00815
O9 0.00370 0.00486 0.00363
O10 0.00039 0.00348 0.00568
O11 -0.00902 -0.01966 -0.01099
O12 0.00019 -0.00741 0.00951
O13 0.00238 -0.00361 0.00768
O14 -0.11063 0.13098 -0.19039
O15 -0.00181 -0.00138 0.00620
O16 -0.00584 -0.00533 0.00628
O17 -0.00062 0.00463 0.00387
O18 -0.00092 -0.05354 -0.42505
O19 -0.00189 0.01639 -0.02370
O20 -0.00298 0.00437 0.00098
O21 0.00826 0.00294 0.00896
O22 0.02075 -0.02736 -0.01457
O23 0.00401 0.00416 0.02610
O24 -0.00208 0.00463 0.00461
O25 0.00173 0.00017 0.00361
O26 0.03291 0.00313 -0.08043
O27 0.00684 -0.00612 0.00129
O28 0.00077 -0.00238 0.00541
S1 -0.12095 -0.33364 0.96238
S2 0.00296 -0.00373 -0.01181
S3 0.00922 0.00780 -0.03089
S4 0.00079 -0.01166 -0.01267
S5 -0.00208 0.00111 -0.03196
S6 -0.00341 0.02108 0.04935
S7 -0.00676 0.01289 -0.00580
Ti1 -0.00135 0.00064 -0.01980
Ti2 -0.01634 0.11530 0.04479
Sn1 -0.04482 -0.08814 -0.02691
Sn2 0.00620 -0.00192 0.00796
Sn3 -0.00215 0.00512 -0.01240

S2 moved by 0.01500 0.00000 0.00000
O1 0.58541 -0.15217 0.10803
O2 -0.00314 0.00053 0.00909
O3 -0.00149 -0.01263 -0.00172
O4 0.00255 -0.00001 -0.00263
O5 -0.00209 -0.00075 0.00283
O6 0.24616 0.18245 0.12313
O7 0.00868 0.00496 -0.00896
O8 -0.00107 0.00325 0.00277
O9 0.00240 0.00008 0.00588
O10 -0.00560 0.00338 0.01035
O11 0.00104 -0.00087 0.00333
O12 -0.00042 -0.00321 -0.00265
O13 -0.00100 -0.00069 0.00205
O14 -0.00736 0.00778 -0.00400
O15 0.09940 0.00035 -0.01068
O16 -0.00046 0.00020 0.00092
O17 0.16141 -0.01796 -0.11248
O18 -0.00021 0.00235 0.01348
O19 0.00437 -0.00554 0.01608
O20 -0.00786 0.00162 -0.00196
O21 -0.01196 0.01117 -0.00481
O22 0.00076 -0.00117 0.00157
O23 -0.00263 0.00065 -0.00010
O24 -0.00428 -0.00065 0.00516
O25 -0.00025 0.00064 0.00196
O26 -0.00334 0.00289 0.01105
O27 0.00289 -0.00308 -0.00124
O28 0.00087 -0.00077 0.00316
S1 0.00446 -0.00114 -0.00477
S2 -1.17591 0.02477 -0.07490
S3 0.00444 -0.00475 -0.00861
S4 0.01722 -0.00007 -0.01088
S5 0.01882 -0.00095 0.00693
S6 0.00117 0.00374 -0.01158
S7 -0.00393 0.00484 -0.00214
Ti1 0.00431 0.00949 -0.00775
Ti2 0.00057 -0.00199 -0.01245
Sn1 -0.01660 -0.03041 -0.02016
Sn2 -0.00029 -0.00052 -0.00139
Sn3 0.08298 -0.02579 -0.02193

S2 moved by -0.01500 0.00000 0.00000
O1 -0.52806 0.12897 -0.09413
O2 0.00028 0.00021 -0.00662
O3 -0.00195 -0.01549 -0.00248
O4 0.00151 -0.00245 -0.00392
O5 0.00841 -0.00872 -0.00941
O6 -0.25270 -0.19457 -0.12969
O7 -0.00601 0.00098 0.00585
O8 0.00056 0.00899 0.00036
O9 0.00130 0.00217 -0.00216
O10 0.00647 0.00703 -0.01599
O11 -0.00149 0.00093 -0.00252
O12 0.00665 -0.01053 0.00041
O13 -0.00233 0.00293 -0.00189
O14 -0.00582 0.00564 -0.00560
O15 -0.10012 -0.00307 0.01357
O16 -0.00173 -0.00007 -0.00104
O17 -0.16233 0.02099 0.11862
O18 -0.00107 0.00013 0.01124
O19 -0.00467 0.00482 -0.00993
O20 0.00419 0.00055 0.00053
O21 0.01092 -0.01125 0.00574
O22 0.00117 -0.00029 -0.00151
O23 0.00228 0.00141 0.00816
O24 0.00359 0.00140 -0.00546
O25 0.00097 0.00126 -0.00168
O26 0.00490 -0.00222 -0.01158
O27 0.00544 -0.00058 0.00112
O28 -0.00287 0.00012 0.00196
S1 0.00443 0.00492 -0.00087
S2 1.12599 0.01752 0.06165
S3 0.00476 -0.00061 0.00423
S4 -0.01905 -0.00869 0.01238
S5 -0.02473 0.00470 -0.00754
S6 -0.00260 -0.00595 0.00272
S7 -0.00228 0.00141 -0.00422
Ti1 -0.00372 -0.01260 0.00696
Ti2 -0.00058 0.00136 0.00994
Sn1 0.01671 0.02935 0.02299
Sn2 0.00229 -0.00135 0.00373
Sn3 -0.08872 0.03067 0.02606

S2 moved by -0.00125 0.01495 0.00001
O1 -0.22831 0.19296 -0.04242
O2 -0.00048 -0.00663 0.00160
O3 -0.00162 -0.01597 -0.00215
O4 0.00180 -0.00254 -0.00419
O5 0.01212 -0.02722 -0.01613
O6 0.15707 0.31774 0.13833
O7 -0.00206 -0.00179 -0.00766
O8 0.00050 0.00946 0.00283
O9 -0.00260 0.01185 -0.00446
O10 0.00458 0.02780 -0.03217
O11 0.00022 0.00145 0.00057
O12 0.00649 -0.02558 -0.00534
O13 0.00904 -0.01812 0.00485
O14 -0.00581 0.00528 -0.00546
O15 -0.02144 0.42963 -0.21678
O16 -0.01383 -0.01634 0.00078
O17 -0.04723 0.13142 0.09467
O18 -0.00087 -0.00141 0.00806
O19 -0.00157 0.00243 -0.00004
O20 0.00096 0.01459 -0.00960
O21 0.00174 -0.00464 -0.00710
O22 0.00022 -0.00005 0.00132
O23 -0.00520 -0.01322 -0.00738
O24 -0.01605 0.03562 0.01258
O25 0.00516 0.00722 0.02701
O26 0.00113 0.00066 -0.00325
O27 0.00154 0.00062 0.00464
O28 -0.00508 -0.00837 0.01665
S1 0.00455 0.00628 0.00095
S2 0.10519 -1.18707 0.04125
S3 -0.00488 0.03810 0.00136
S4 -0.00364 -0.06987 0.02073
S5 -0.00807 0.03594 0.02208
S6 -0.00106 -0.00732 -0.00623
S7 0.00578 0.00700 -0.01634
Ti1 0.04890 0.05404 -0.06999
Ti2 -0.00069 0.00202 0.00040
Sn1 -0.00379 0.01122 0.04423
Sn2 -0.00225 -0.01394 -0.00623
Sn3 0.00951 0.07676 0.01800

S2 moved by 0.00125 -0.01495 -0.00001
O1 0.23203 -0.18967 0.04408
O2 -0.00239 0.00745 0.00097
O3 -0.00182 -0.01215 -0.00207
O4 0.00227 0.00008 -0.00237
O5 -0.00596 0.01816 0.00986
O6 -0.17526 -0.33298 -0.15018
O7 0.00473 0.00810 0.00449
O8 -0.00101 0.00276 0.00028
O9 0.00631 -0.00968 0.00816
O10 -0.00388 -0.01775 0.02668
O11 -0.00066 -0.00137 0.00024
O12 -0.00024 0.01203 0.00312
O13 -0.01248 0.02052 -0.00459
O14 -0.00738 0.00814 -0.00415
O15 0.02169 -0.38974 0.18650
O16 0.01193 0.01676 -0.00090
O17 0.04736 -0.13119 -0.09573
O18 -0.00040 0.00389 0.01663
O19 0.00124 -0.00314 0.00627
O20 -0.00458 -0.01251 0.00815
O21 -0.00262 0.00453 0.00798
O22 0.00169 -0.00138 -0.00125
O23 0.00486 0.01536 0.01554
O24 0.01530 -0.03495 -0.01299
O25 -0.00463 -0.00548 -0.02716
O26 0.00047 0.00003 0.00266
O27 0.00689 -0.00437 -0.00479
O28 0.00319 0.00783 -0.01185
S1 0.00433 -0.00250 -0.00653
S2 -0.09181 1.16561 0.00343
S3 0.01408 -0.04396 -0.00598
S4 0.00181 0.06152 -0.01893
S5 0.00199 -0.03252 -0.02266
S6 -0.00037 0.00515 -0.00269
S7 -0.01223 -0.00070 0.01020
Ti1 -0.04829 -0.05744 0.06930
Ti2 0.00069 -0.00272 -0.00293
Sn1 0.00398 -0.01277 -0.04110
Sn2 0.00428 0.01218 0.00870
Sn3 -0.01511 -0.07115 -0.01442

S2 moved by -0.00154 -0.00380 0.01443
O1 0.06644 -0.04567 0.12818
O2 0.00252 0.00614 -0.02104
O3 -0.00334 -0.01875 -0.00658
O4 0.00203 -0.00412 -0.00736
O5 0.00042 0.00143 -0.00214
O6 0.02952 0.02864 0.13521
O7 -0.01546 -0.02242 0.01833
O8 0.00315 0.01437 -0.00734
O9 -0.00340 -0.00222 -0.00871
O10 0.00193 -0.00578 0.00624
O11 -0.00450 0.00283 -0.00867
O12 0.00691 -0.01163 0.00853
O13 -0.01187 0.01757 -0.00706
O14 -0.00591 0.00485 -0.00898
O15 -0.00649 -0.28985 0.28170
O16 0.00898 0.01148 -0.00327
O17 -0.14795 0.02810 0.32491
O18 -0.00151 -0.00389 0.00250
O19 -0.00463 0.00833 -0.02811
O20 0.00032 -0.00306 -0.01078
O21 0.01582 -0.02188 0.01825
O22 0.00415 -0.00070 -0.00919
O23 0.01124 0.01200 0.04043
O24 0.00692 -0.01349 -0.01510
O25 -0.00540 -0.00223 -0.02499
O26 0.00725 -0.00526 -0.02874
O27 0.00462 0.00388 -0.00145
O28 0.00060 0.00433 0.00475
S1 0.00464 0.00983 0.01168
S2 0.06329 0.28629 -0.95704
S3 0.00500 -0.02362 0.01738
S4 0.00209 0.02800 0.02509
S5 -0.01801 0.01973 -0.06444
S6 -0.00208 -0.01478 0.03081
S7 -0.00514 -0.00655 0.00080
Ti1 -0.03925 -0.07102 0.05544
Ti2 -0.00175 0.00326 0.03527
Sn1 0.01262 0.07980 0.07188
Sn2 0.00339 -0.00069 0.02895
Sn3 0.01285 -0.00325 -0.02536

S2 moved by 0.00154 0.00380 -0.01443
O1 -0.07422 0.04981 -0.13020
O2 -0.00538 -0.00536 0.02342
O3 -0.00008 -0.00933 0.00238
O4 0.00204 0.00167 0.00081
O5 0.00584 -0.01079 -0.00438
O6 -0.02740 -0.02348 -0.12998
O7 0.01815 0.02854 -0.02135
O8 -0.00369 -0.00218 0.01043
O9 0.00713 0.00441 0.01240
O10 -0.00108 0.01606 -0.01190
O11 0.00401 -0.00280 0.00944
O12 -0.00068 -0.00195 -0.01072
O13 0.00841 -0.01514 0.00713
O14 -0.00727 0.00857 -0.00062
O15 0.00531 0.32645 -0.30082
O16 -0.01110 -0.01129 0.00310
O17 0.13139 -0.01715 -0.29614
O18 0.00022 0.00638 0.02227
O19 0.00430 -0.00911 0.03406
O20 -0.00386 0.00520 0.00937
O21 -0.01682 0.02194 -0.01737
O22 -0.00217 -0.00080 0.00921
O23 -0.01161 -0.00988 -0.03243
O24 -0.00756 0.01407 0.01459
O25 0.00584 0.00390 0.02493
O26 -0.00570 0.00590 0.02826
O27 0.00373 -0.00748 0.00129
O28 -0.00258 -0.00490 0.00034
S1 0.00423 -0.00609 -0.01734
S2 -0.04024 -0.33808 0.94659
S3 0.00426 0.01807 -0.02162
S4 -0.00405 -0.03656 -0.02333
S5 0.01197 -0.01636 0.06380
S6 0.00065 0.01258 -0.03945
S7 -0.00115 0.01266 -0.00711
Ti1 0.04010 0.06829 -0.05547
Ti2 0.00174 -0.00385 -0.03771
Sn1 -0.01262 -0.07998 -0.06867
Sn2 -0.00136 -0.00109 -0.02657
Sn3 -0.01869 0.00910 0.02929

S3 moved by 0.01500 0.00000 0.00000
O1 -0.00602 0.00604 0.00028
O2 0.16334 0.03686 -0.14798
O3 -0.00252 -0.01777 -0.00206
O4 -0.00164 -0.00516 -0.00132
O5 0.17769 -0.17822 -0.10915
O6 0.00312 0.00766 0.00417
O7 -0.00068 0.00043 0.00408
O8 0.00134 0.01006 0.00084
O9 -0.00081 0.00146 -0.00253
O10 0.00005 0.00524 -0.00440
O11 0.00543 0.00737 0.00182
O12 0.00273 -0.00679 0.00185
O13 0.23126 -0.08076 0.14540
O14 0.00084 0.00041 -0.00104
O15 -0.00116 0.00864 -0.00200
O16 0.21684 0.12913 0.05284
O17 -0.00085 0.00347 0.00387
O18 -0.00083 0.00041 0.01616
O19 -0.00025 0.00100 0.00437
O20 -0.00028 0.00215 -0.00367
O21 0.00415 -0.00083 0.00312
O22 -0.00527 0.00407 -0.00020
O23 -0.00083 0.00109 0.01755
O24 -0.00517 -0.00568 0.00011
O25 -0.01119 0.00678 -0.00065
O26 -0.00188 0.00196 0.01588
O27 0.00398 -0.00144 0.00082
O28 -0.00136 -0.00065 0.00446
S1 0.00478 0.00996 -0.00547
S2 0.00171 -0.01074 -0.00126
S3 -0.94654 0.10239 0.11807
S4 -0.00240 -0.00034 0.01050
S5 -0.00791 0.00289 -0.01327
S6 -0.00230 -0.00797 -0.00206
S7 -0.00278 0.00319 -0.00527
Ti1 0.16790 -0.02119 -0.03844
Ti2 0.00403 -0.00365 -0.05451
Sn1 0.00453 -0.00231 -0.00803
Sn2 0.00003 -0.00137 0.00729
Sn3 0.00891 -0.00779 -0.01018

S3 moved by -0.01500 0.00000 0.00000
O1 0.00066 -0.00366 -0.00044
O2 -0.16545 -0.03436 0.14289
O3 -0.00093 -0.01039 -0.00215
O4 0.00571 0.00266 -0.00518
O5 -0.17007 0.17371 0.10573
O6 -0.00221 -0.00429 -0.00116
O7 0.00338 0.00591 -0.00717
O8 -0.00184 0.00226 0.00227
O9 0.00448 0.00065 0.00616
O10 0.00079 0.00469 -0.00102
O11 -0.00592 -0.00730 -0.00097
O12 0.00350 -0.00682 -0.00413
O13 -0.21591 0.06974 -0.12858
O14 -0.01403 0.01296 -0.00850
O15 0.00002 -0.00716 0.00225
O16 -0.24078 -0.15113 -0.05846
O17 0.00172 -0.00206 -0.00517
O18 -0.00044 0.00207 0.00860
O19 -0.00013 -0.00167 0.00180
O20 -0.00333 -0.00012 0.00215
O21 -0.00513 0.00076 -0.00218
O22 0.00720 -0.00546 0.00038
O23 0.00062 0.00123 -0.00973
O24 0.00464 0.00581 -0.00077
O25 0.01120 -0.00492 0.00014
O26 0.00358 -0.00135 -0.01676
O27 0.00439 -0.00228 -0.00097
O28 -0.00066 -0.00001 0.00059
S1 0.00410 -0.00605 -0.00024
S2 0.00204 0.00831 0.00304
S3 0.95645 -0.07824 -0.12909
S4 0.00060 -0.00746 -0.00852
S5 0.00187 0.00035 0.01300
S6 0.00091 0.00559 -0.00697
S7 -0.00350 0.00311 -0.00106
Ti1 -0.16641 0.01729 0.03840
Ti2 -0.00411 0.00310 0.05186
Sn1 -0.00440 0.00096 0.01044
Sn2 0.00202 -0.00045 -0.00470
Sn3 -0.01465 0.01399 0.01421

S3 moved by -0.00125 0.01495 0.00001
O1 0.00815 -0.01660 0.00128
O2 0.01865 0.12422 -0.05468
O3 -0.00309 -0.01849 -0.00209
O4 0.00067 -0.00319 -0.00057
O5 -0.19473 0.54837 0.25628
O6 -0.00838 -0.01708 -0.00095
O7 -0.00233 -0.00021 0.00669
O8 0.00064 0.00950 -0.00073
O9 0.00566 -0.00988 0.00434
O10 -0.00307 -0.02216 0.00815
O11 0.00255 0.00657 -0.00057
O12 0.00251 0.00240 0.00507
O13 -0.13522 0.18383 -0.09570
O14 -0.00386 0.00379 0.00001
O15 -0.00532 -0.02830 0.02181
O16 0.13762 0.24650 0.04923
O17 0.00071 -0.00561 0.00075
O18 -0.00036 0.00110 0.01728
O19 -0.00116 0.00123 0.00208
O20 -0.00180 -0.01224 0.00084
O21 0.00352 -0.00056 0.00867
O22 -0.00648 0.00687 -0.00019
O23 0.00467 0.00761 0.03207
O24 0.00848 -0.03827 -0.00881
O25 -0.00598 -0.02172 -0.02651
O26 -0.00227 0.00294 0.01145
O27 0.00458 -0.00271 -0.00281
O28 -0.00009 0.00038 -0.00209
S1 0.00288 0.01083 -0.01124
S2 -0.00015 0.04026 -0.00972
S3 0.18999 -1.19100 -0.14601
S4 0.00007 0.05419 0.00014
S5 -0.00344 -0.00957 -0.03203
S6 0.00067 -0.00791 0.00225
S7 -0.00503 0.00234 0.00107
Ti1 -0.00040 0.10008 -0.03278
Ti2 0.00567 -0.01294 -0.03728
Sn1 0.00332 0.00236 -0.00953
Sn2 0.00500 0.01834 0.01706
Sn3 -0.02286 0.04475 0.02777

S3 moved by 0.00125 -0.01495 -0.00001
O1 -0.01370 0.01926 -0.00154
O2 -0.02233 -0.12458 0.05907
O3 -0.00034 -0.00959 -0.00208
O4 0.00339 0.00077 -0.00593
O5 0.17791 -0.51192 -0.23064
O6 0.00940 0.02057 0.00381
O7 0.00498 0.00647 -0.00974
O8 -0.00117 0.00269 0.00388
O9 -0.00192 0.01205 -0.00061
O10 0.00393 0.03231 -0.01375
O11 -0.00301 -0.00657 0.00141
O12 0.00374 -0.01603 -0.00734
O13 0.13990 -0.18327 0.10299
O14 -0.00938 0.00969 -0.00955
O15 0.00426 0.03023 -0.02199
O16 -0.15583 -0.25707 -0.05331
O17 0.00017 0.00700 -0.00223
O18 -0.00090 0.00142 0.00754
O19 0.00080 -0.00193 0.00405
O20 -0.00181 0.01425 -0.00224
O21 -0.00447 0.00044 -0.00770
O22 0.00848 -0.00840 0.00026
O23 -0.00499 -0.00551 -0.02426
O24 -0.00911 0.03902 0.00827
O25 0.00618 0.02344 0.02621
O26 0.00400 -0.00234 -0.01236
O27 0.00378 -0.00098 0.00270
O28 -0.00192 -0.00104 0.00716
S1 0.00599 -0.00707 0.00548
S2 0.00397 -0.04305 0.01199
S3 -0.14891 1.15370 0.10453
S4 -0.00200 -0.06255 0.00155
S5 -0.00261 0.01293 0.03166
S6 -0.00217 0.00579 -0.01118
S7 -0.00124 0.00394 -0.00745
Ti1 0.00167 -0.10322 0.03281
Ti2 -0.00572 0.01231 0.03482
Sn1 -0.00319 -0.00364 0.01201
Sn2 -0.00296 -0.02013 -0.01479
Sn3 0.01709 -0.03939 -0.02352

S3 moved by -0.00154 -0.00380 0.01443
O1 -0.00174 0.00095 -0.00456
O2 -0.17888 -0.11769 0.42153
O3 0.00041 -0.00187 -0.00451
O4 0.01200 0.01215 -0.01347
O5 -0.07534 0.12066 0.18763
O6 -0.00112 -0.00112 -0.00215
O7 0.00826 0.01257 -0.01761
O8 -0.00533 -0.00830 0.00049
O9 0.00571 0.00395 0.01364
O10 0.00175 0.00401 0.00555
O11 -0.01239 -0.01716 -0.01182
O12 0.00285 -0.00767 -0.01088
O13 0.10643 -0.08392 0.21656
O14 -0.02315 0.02423 -0.01963
O15 0.00146 0.01165 -0.00907
O16 -0.04901 -0.05003 0.09773
O17 0.00463 -0.00243 -0.01665
O18 -0.00096 0.00231 -0.00624
O19 -0.00063 -0.00110 -0.01170
O20 -0.00783 0.00324 0.00942
O21 -0.01003 0.00571 -0.01511
O22 0.01503 -0.01700 -0.01033
O23 0.00018 0.00422 -0.01924
O24 -0.00871 0.02275 0.01035
O25 0.01421 0.01665 0.03911
O26 0.00918 -0.00161 -0.04441
O27 0.00604 -0.00383 -0.00345
O28 0.00032 0.00010 -0.00460
S1 0.00629 -0.02660 0.02181
S2 -0.00378 -0.00775 0.02369
S3 0.17570 0.16789 -1.01231
S4 0.00188 -0.01905 -0.02663
S5 -0.00027 -0.00702 0.04946
S6 0.00542 0.02660 0.01539
S7 -0.00570 0.00503 0.00694
Ti1 0.03815 -0.08050 -0.03137
Ti2 -0.01232 -0.00146 0.14018
Sn1 -0.00748 -0.00388 0.04866
Sn2 -0.00306 -0.00388 -0.02247
Sn3 -0.00820 0.01921 0.01003

S3 moved by 0.00154 0.00380 -0.01443
O1 -0.00367 0.00151 0.00434
O2 0.20436 0.13304 -0.47492
O3 -0.00381 -0.02618 0.00030
O4 -0.00783 -0.01447 0.00692
O5 0.08144 -0.12700 -0.19660
O6 0.00211 0.00459 0.00514
O7 -0.00552 -0.00619 0.01441
O8 0.00481 0.02047 0.00262
O9 -0.00202 -0.00180 -0.00997
O10 -0.00093 0.00610 -0.01099
O11 0.01194 0.01717 0.01274
O12 0.00339 -0.00594 0.00855
O13 -0.09626 0.07926 -0.20930
O14 0.00988 -0.01076 0.01019
O15 -0.00252 -0.00987 0.00910
O16 0.05004 0.05306 -0.09836
O17 -0.00373 0.00383 0.01520
O18 -0.00027 0.00021 0.03093
O19 0.00030 0.00041 0.01777
O20 0.00422 -0.00117 -0.01090
O21 0.00902 -0.00572 0.01591
O22 -0.01293 0.01541 0.01039
O23 -0.00037 -0.00194 0.02709
O24 0.00808 -0.02230 -0.01091
O25 -0.01381 -0.01460 -0.03920
O26 -0.00745 0.00222 0.04306
O27 0.00234 0.00011 0.00329
O28 -0.00231 -0.00077 0.00959
S1 0.00246 0.03040 -0.02742
S2 0.00747 0.00506 -0.02165
S3 -0.21196 -0.18716 1.06015
S4 -0.00373 0.01086 0.02851
S5 -0.00582 0.01020 -0.04936
S6 -0.00698 -0.02878 -0.02430
S7 -0.00060 0.00127 -0.01320
Ti1 -0.03710 0.07719 0.03062
Ti2 0.01273 0.00092 -0.14247
Sn1 0.00753 0.00249 -0.04588
Sn2 0.00507 0.00204 0.02486
Sn3 0.00239 -0.01317 -0.00625

S4 moved by 0.01500 0.00000 0.00000
O1 -0.01024 0.00552 0.00249
O2 -0.00129 0.00035 -0.00159
O3 0.00341 -0.01586 -0.00275
O4 0.00264 -0.00388 -0.00530
O5 0.00579 -0.00640 -0.00601
O6 0.00046 0.00466 -0.00469
O7 0.00056 0.00171 -0.00050
O8 -0.00954 0.00094 0.00448
O9 0.24043 -0.01614 0.21215
O10 0.15170 0.11888 -0.06776
O11 -0.00044 -0.00417 -0.00013
O12 0.00376 -0.00937 -0.00005
O13 0.00056 -0.00066 -0.00074
O14 -0.00545 0.00673 -0.00251
O15 -0.00171 0.00253 -0.00313
O16 -0.00101 0.00166 -0.00105
O17 -0.00130 0.00048 -0.00092
O18 -0.00029 0.00134 0.01342
O19 0.00070 -0.00191 0.00578
O20 0.58372 -0.08922 -0.09869
O21 0.00073 -0.00092 0.00125
O22 0.00202 -0.00235 -0.00005
O23 -0.00051 0.00121 0.00473
O24 0.10430 -0.02825 -0.02417
O25 -0.01314 -0.00116 -0.00627
O26 0.00048 -0.00034 0.00110
O27 0.00379 -0.00078 0.00293
O28 -0.00158 -0.00070 0.00559
S1 -0.00201 0.00263 -0.00514
S2 0.02014 -0.00246 0.00603
S3 0.00311 -0.00195 0.00078
S4 -1.17198 0.00321 0.03574
S5 -0.00480 0.00514 -0.00119
S6 -0.00285 0.00501 -0.00593
S7 -0.00173 0.00238 -0.00794
Ti1 0.01190 -0.01702 0.00141
Ti2 0.00257 0.00342 -0.00113
Sn1 0.00018 0.00052 -0.00297
Sn2 0.10217 0.02755 -0.02819
Sn3 -0.01523 0.00770 -0.01909

S4 moved by -0.01500 0.00000 0.00000
O1 0.00464 -0.00297 -0.00273
O2 -0.00160 0.00045 0.00414
O3 -0.00684 -0.01226 -0.00146
O4 0.00140 0.00140 -0.00123
O5 0.00048 -0.00282 -0.00043
O6 0.00050 -0.00121 0.00734
O7 0.00207 0.00452 -0.00251
O8 0.00906 0.01136 -0.00142
O9 -0.24345 0.01982 -0.22623
O10 -0.14945 -0.11196 0.06402
O11 0.00002 0.00425 0.00094
O12 0.00249 -0.00425 -0.00218
O13 -0.00398 0.00302 0.00090
O14 -0.00771 0.00667 -0.00707
O15 0.00061 -0.00082 0.00301
O16 -0.00111 -0.00136 0.00093
O17 0.00219 0.00086 -0.00063
O18 -0.00098 0.00116 0.01137
O19 -0.00109 0.00128 0.00028
O20 -0.52066 0.08174 0.07824
O21 -0.00164 0.00078 -0.00024
O22 -0.00011 0.00092 0.00011
O23 0.00014 0.00098 0.00336
O24 -0.10371 0.02554 0.02132
O25 0.01365 0.00307 0.00652
O26 0.00117 0.00097 -0.00174
O27 0.00458 -0.00292 -0.00307
O28 -0.00042 0.00006 -0.00054
S1 0.01089 0.00119 -0.00058
S2 -0.01613 0.00000 -0.00356
S3 0.00612 -0.00377 -0.00522
S4 1.10690 0.00255 0.00457
S5 -0.00131 -0.00181 0.00059
S6 0.00139 -0.00729 -0.00295
S7 -0.00455 0.00389 0.00160
Ti1 -0.01056 0.01383 -0.00199
Ti2 -0.00257 -0.00410 -0.00143
Sn1 0.00004 -0.00174 0.00541
Sn2 -0.09988 -0.02892 0.02938
Sn3 0.00938 -0.00209 0.02317

S4 moved by -0.00125 0.01495 0.00001
O1 -0.01080 0.02291 0.00260
O2 -0.00444 -0.01080 0.00710
O3 -0.00200 -0.01205 -0.00192
O4 0.00157 -0.00151 -0.00531
O5 0.01101 -0.03339 -0.01190
O6 0.01219 0.02887 0.01033
O7 0.00300 0.00305 -0.00588
O8 0.00230 0.00761 0.00268
O9 -0.04635 0.10825 -0.05257
O10 0.11223 0.36479 -0.15636
O11 -0.00023 -0.00043 0.00220
O12 0.00492 -0.01744 -0.00541
O13 0.01709 -0.02400 0.00198
O14 -0.00491 0.00474 -0.00696
O15 0.01214 0.02573 -0.02918
O16 -0.02017 -0.03177 0.00103
O17 -0.00087 0.00968 -0.00085
O18 -0.00052 0.00049 0.01003
O19 -0.00007 -0.00064 0.00489
O20 -0.09555 0.13628 0.00156
O21 -0.00199 -0.00088 -0.00389
O22 0.00158 -0.00239 0.00179
O23 -0.00245 -0.00770 -0.01489
O24 -0.01604 0.36910 0.19658
O25 0.02079 0.00224 0.02378
O26 0.00095 -0.00033 -0.00050
O27 0.00444 -0.00090 0.00279
O28 -0.00081 -0.00105 0.00681
S1 0.00415 0.00089 0.00471
S2 0.00466 -0.06657 0.01735
S3 0.00837 0.05565 -0.00214
S4 0.10283 -1.07562 0.04725
S5 -0.00502 0.01299 0.02379
S6 -0.00079 -0.00115 -0.01032
S7 -0.00269 0.00394 -0.00767
Ti1 -0.06922 0.11684 0.02757
Ti2 -0.00166 0.00852 -0.00296
Sn1 -0.00027 -0.00160 0.00481
Sn2 -0.01707 -0.02329 -0.01308
Sn3 -0.02035 0.03096 -0.06987

S4 moved by 0.00125 -0.01495 -0.00001
O1 0.00537 -0.02032 -0.00280
O2 0.00157 0.01165 -0.00456
O3 -0.00144 -0.01612 -0.00228
O4 0.00246 -0.00098 -0.00117
O5 -0.00487 0.02432 0.00544
O6 -0.01124 -0.02538 -0.00745
O7 -0.00037 0.00319 0.00288
O8 -0.00276 0.00471 0.00042
O9 0.05217 -0.10742 0.05951
O10 -0.12625 -0.38292 0.17359
O11 -0.00021 0.00056 -0.00138
O12 0.00132 0.00383 0.00320
O13 -0.02066 0.02649 -0.00185
O14 -0.00826 0.00865 -0.00257
O15 -0.01323 -0.02397 0.02908
O16 0.01812 0.03204 -0.00121
O17 0.00175 -0.00827 -0.00058
O18 -0.00076 0.00199 0.01479
O19 -0.00032 0.00000 0.00121
O20 0.09009 -0.13241 -0.00213
O21 0.00108 0.00075 0.00490
O22 0.00031 0.00099 -0.00171
O23 0.00209 0.00991 0.02298
O24 0.01152 -0.33305 -0.17022
O25 -0.02034 -0.00049 -0.02393
O26 0.00068 0.00097 -0.00008
O27 0.00392 -0.00279 -0.00293
O28 -0.00118 0.00041 -0.00176
S1 0.00478 0.00304 -0.01053
S2 -0.00091 0.06389 -0.01522
S3 0.00102 -0.06153 -0.00232
S4 -0.08612 1.05976 -0.10017
S5 -0.00108 -0.00966 -0.02438
S6 -0.00066 -0.00118 0.00139
S7 -0.00359 0.00233 0.00132
Ti1 0.07048 -0.11992 -0.02727
Ti2 0.00166 -0.00925 0.00032
Sn1 0.00048 0.00034 -0.00244
Sn2 0.01894 0.02124 0.01535
Sn3 0.01443 -0.02538 0.07455

S4 moved by -0.00154 -0.00380 0.01443
O1 0.00503 -0.00875 -0.01002
O2 -0.00556 0.00052 0.02129
O3 -0.00166 -0.02600 -0.01167
O4 -0.00014 -0.01155 -0.00659
O5 -0.00356 0.00839 0.00659
O6 -0.00737 -0.01127 -0.00721
O7 0.00276 0.00406 -0.00640
O8 0.00343 0.02022 -0.00775
O9 0.17179 -0.04315 0.38955
O10 -0.14039 -0.31983 0.28470
O11 0.00001 0.00824 -0.00097
O12 0.00230 -0.00295 -0.00425
O13 -0.00068 0.00361 0.00640
O14 -0.00240 -0.00090 -0.00484
O15 -0.00097 -0.01359 0.00411
O16 -0.00159 -0.00062 0.00566
O17 0.00630 -0.00973 -0.01842
O18 -0.00228 -0.00638 -0.00142
O19 -0.00152 0.00698 -0.00976
O20 -0.17676 -0.01293 0.15005
O21 -0.00297 0.00023 -0.00298
O22 -0.00153 0.00403 0.00060
O23 0.00041 0.00182 0.00401
O24 -0.01295 0.07137 0.18283
O25 0.01910 0.02891 0.05045
O26 0.00156 -0.00056 -0.00877
O27 0.00598 -0.00324 -0.00656
O28 0.00117 0.00234 -0.00744
S1 0.00445 0.02967 0.01635
S2 -0.01231 0.03384 0.02414
S3 0.01299 -0.01778 -0.02913
S4 0.14873 0.35405 -1.11663
S5 -0.00028 -0.00184 0.00498
S6 -0.00062 -0.02521 0.00721
S7 -0.00716 0.00302 0.01095
Ti1 -0.03353 0.02506 -0.03765
Ti2 -0.00028 0.00430 -0.00814
Sn1 0.00219 0.00623 0.02855
Sn2 0.01919 -0.05926 0.03804
Sn3 0.00909 -0.04134 0.07012

S4 moved by 0.00154 0.00380 -0.01443
O1 -0.01042 0.01125 0.00974
O2 0.00269 0.00027 -0.01888
O3 -0.00181 -0.00191 0.00758
O4 0.00423 0.00916 0.00004
O5 0.00977 -0.01762 -0.01299
O6 0.00832 0.01469 0.01013
O7 -0.00013 0.00217 0.00342
O8 -0.00397 -0.00814 0.01090
O9 -0.19455 0.04776 -0.41918
O10 0.12762 0.29906 -0.27474
O11 -0.00050 -0.00818 0.00174
O12 0.00393 -0.01059 0.00204
O13 -0.00284 -0.00117 -0.00628
O14 -0.01081 0.01439 -0.00479
O15 -0.00007 0.01519 -0.00404
O16 -0.00049 0.00093 -0.00584
O17 -0.00540 0.01104 0.01694
O18 0.00103 0.00894 0.02622
O19 0.00114 -0.00768 0.01584
O20 0.17574 0.01362 -0.14956
O21 0.00206 -0.00035 0.00401
O22 0.00348 -0.00551 -0.00057
O23 -0.00077 0.00036 0.00417
O24 0.01178 -0.06647 -0.18294
O25 -0.01848 -0.02726 -0.05062
O26 0.00010 0.00119 0.00807
O27 0.00238 -0.00046 0.00641
O28 -0.00317 -0.00297 0.01244
S1 0.00439 -0.02624 -0.02204
S2 0.01596 -0.03606 -0.02201
S3 -0.00378 0.01208 0.02481
S4 -0.11306 -0.33617 1.13361
S5 -0.00578 0.00510 -0.00571
S6 -0.00078 0.02318 -0.01601
S7 0.00088 0.00325 -0.01724
Ti1 0.03479 -0.02846 0.03715
Ti2 0.00026 -0.00497 0.00578
Sn1 -0.00201 -0.00744 -0.02612
Sn2 -0.01694 0.05781 -0.03585
Sn3 -0.01476 0.04621 -0.06566

S5 moved by 0.01500 0.00000 0.00000
O1 -0.01015 0.00211 -0.00064
O2 0.00029 0.00107 -0.00361
O3 -0.00162 -0.01636 -0.00175
O4 -0.00071 -0.00366 -0.00249
O5 0.00476 -0.00596 -0.00452
O6 0.00190 0.00652 0.00547
O7 0.14346 0.09825 -0.05853
O8 0.00021 0.00728 0.00317
O9 0.00133 0.00160 0.00016
O10 0.00076 0.00796 -0.00666
O11 0.00228 0.00273 0.00082
O12 0.20110 -0.21575 -0.07125
O13 -0.00201 0.00124 0.00094
O14 -0.00524 0.00546 -0.00593
O15 -0.00559 0.00229 0.00165
O16 0.00002 0.00207 -0.00326
O17 -0.01259 0.02056 0.01410
O18 -0.01009 0.00166 0.00978
O19 -0.00179 -0.00225 0.00857
O20 -0.00100 0.00128 -0.00129
O21 0.37910 -0.01794 0.07077
O22 -0.00186 0.00212 0.00123
O23 0.09913 -0.00419 0.03158
O24 -0.00056 0.00037 -0.00084
O25 0.00150 0.00133 0.00118
O26 0.01050 0.00892 -0.02811
O27 0.00563 0.00013 0.00133
O28 0.00281 0.00069 0.00034
S1 0.00330 0.00691 -0.00252
S2 0.02370 -0.00475 -0.01304
S3 -0.00035 -0.00351 -0.00017
S4 -0.00268 -0.00637 0.00300
S5 -0.93781 0.16196 0.00352
S6 -0.00208 -0.00526 -0.01059
S7 -0.01391 -0.00235 -0.00682
Ti1 0.00615 0.00046 0.00807
Ti2 -0.00055 -0.00208 0.01388
Sn1 0.12681 -0.04695 0.03155
Sn2 0.00130 -0.00139 0.00150
Sn3 -0.00548 -0.00620 0.00938

S5 moved by -0.01500 0.00000 0.00000
O1 0.00461 0.00047 0.00039
O2 -0.00318 -0.00036 0.00629
O3 -0.00180 -0.01172 -0.00241
O4 0.00475 0.00118 -0.00404
O5 0.00153 -0.00340 -0.00193
O6 -0.00088 -0.00299 -0.00253
O7 -0.14318 -0.10008 0.05998
O8 -0.00072 0.00495 -0.00001
O9 0.00235 0.00060 0.00352
O10 0.00012 0.00228 0.00114
O11 -0.00272 -0.00266 0.00000
O12 -0.19281 0.20973 0.07195
O13 -0.00130 0.00100 -0.00064
O14 -0.00791 0.00792 -0.00366
O15 0.00451 -0.00033 -0.00176
O16 -0.00218 -0.00189 0.00313
O17 0.01336 -0.01924 -0.01574
O18 0.00890 0.00102 0.01519
O19 0.00139 0.00153 -0.00235
O20 -0.00264 0.00086 -0.00016
O21 -0.33186 0.01351 -0.05491
O22 0.00376 -0.00356 -0.00114
O23 -0.09854 0.00704 -0.01782
O24 -0.00021 0.00040 0.00035
O25 -0.00079 0.00061 -0.00085
O26 -0.00904 -0.00828 0.02756
O27 0.00274 -0.00373 -0.00145
O28 -0.00463 -0.00129 0.00452
S1 0.00562 -0.00304 -0.00312
S2 -0.01984 0.00172 0.01515
S3 0.00942 -0.00188 -0.00443
S4 0.00081 -0.00210 -0.00122
S5 0.88210 -0.15308 -0.03379
S6 0.00062 0.00304 0.00160
S7 0.00735 0.00837 0.00053
Ti1 -0.00503 -0.00385 -0.00876
Ti2 0.00055 0.00148 -0.01646
Sn1 -0.12564 0.04432 -0.02749
Sn2 0.00069 -0.00053 0.00080
Sn3 -0.00029 0.01197 -0.00542

S5 moved by -0.00125 0.01495 0.00001
O1 0.00587 -0.01783 -0.00643
O2 -0.00330 0.00122 0.00939
O3 0.00045 -0.00648 -0.00124
O4 0.00375 0.00184 -0.00272
O5 0.00066 0.00127 0.00355
O6 -0.01072 -0.01650 -0.00493
O7 0.06806 0.28242 -0.09106
O8 -0.00216 -0.00274 0.00311
O9 0.00215 -0.00142 0.00394
O10 -0.00009 -0.00510 0.00748
O11 0.00007 -0.00284 0.00336
O12 -0.26325 0.70595 0.20639
O13 -0.00363 0.00611 0.00177
O14 -0.00952 0.01050 -0.00401
O15 0.00098 -0.00499 -0.00835
O16 0.00186 0.00324 -0.00165
O17 0.00252 -0.01496 -0.01618
O18 0.00138 0.02032 0.02937
O19 0.00012 -0.01222 0.02081
O20 -0.00290 -0.00046 -0.00067
O21 -0.09839 0.12239 -0.03046
O22 0.00093 -0.00255 0.00314
O23 -0.00792 0.13117 0.10537
O24 0.00007 -0.00304 -0.00263
O25 -0.00114 0.00132 -0.00200
O26 0.00331 0.00143 0.01515
O27 0.00978 -0.01052 -0.00166
O28 -0.00133 -0.00727 -0.00018
S1 0.00332 -0.00712 -0.00499
S2 -0.00289 0.03282 0.02950
S3 0.00629 -0.01388 -0.01415
S4 0.00270 0.00757 0.00051
S5 0.25381 -1.27875 -0.17441
S6 0.00034 0.01299 -0.01938
S7 0.00079 0.02936 0.01581
Ti1 0.00187 -0.00790 0.01308
Ti2 0.00130 -0.00415 -0.01850
Sn1 0.03508 0.00444 -0.05051
Sn2 0.00159 0.00147 0.00358
Sn3 -0.00183 0.04288 -0.01923

S5 moved by 0.00125 -0.01495 -0.00001
O1 -0.01120 0.02047 0.00630
O2 0.00038 -0.00047 -0.00674
O3 -0.00387 -0.02160 -0.00292
O4 0.00028 -0.00434 -0.00379
O5 0.00556 -0.01055 -0.00995
O6 0.01178 0.01999 0.00788
O7 -0.07925 -0.29558 0.10081
O8 0.00164 0.01496 0.00005
O9 0.00155 0.00362 -0.00021
O10 0.00095 0.01529 -0.01295
O11 -0.00051 0.00291 -0.00254
O12 0.23811 -0.65274 -0.18184
O13 0.00027 -0.00381 -0.00160
O14 -0.00361 0.00286 -0.00555
O15 -0.00198 0.00679 0.00832
O16 -0.00405 -0.00304 0.00152
O17 -0.00177 0.01609 0.01445
O18 -0.00248 -0.01765 -0.00456
O19 -0.00045 0.01144 -0.01460
O20 -0.00078 0.00259 -0.00075
O21 0.09530 -0.12031 0.03081
O22 0.00099 0.00110 -0.00307
O23 0.00737 -0.12638 -0.09312
O24 -0.00083 0.00382 0.00219
O25 0.00182 0.00060 0.00228
O26 -0.00178 -0.00086 -0.01579
O27 -0.00161 0.00712 0.00152
O28 -0.00042 0.00677 0.00484
S1 0.00560 0.01097 -0.00069
S2 0.00633 -0.03569 -0.02748
S3 0.00298 0.00830 0.00960
S4 -0.00452 -0.01604 0.00118
S5 -0.21163 1.23025 0.13000
S6 -0.00178 -0.01525 0.01047
S7 -0.00731 -0.02370 -0.02196
Ti1 -0.00098 0.00474 -0.01380
Ti2 -0.00132 0.00356 0.01591
Sn1 -0.03526 -0.00571 0.05390
Sn2 0.00039 -0.00336 -0.00131
Sn3 -0.00392 -0.03713 0.02317

S5 moved by -0.00154 -0.00380 0.01443
O1 -0.00435 0.00537 0.01227
O2 0.00492 0.00849 -0.03025
O3 -0.00466 -0.02206 -0.00961
O4 0.00576 -0.00122 -0.01224
O5 0.00381 0.00500 -0.00869
O6 0.00197 0.00179 0.01130
O7 -0.10339 -0.19873 0.18872
O8 0.00214 0.01323 -0.00415
O9 0.00028 -0.00343 -0.00516
O10 -0.00004 -0.00133 0.00124
O11 -0.00114 0.00410 -0.00559
O12 -0.03261 0.02214 0.13890
O13 -0.00838 0.01044 -0.01437
O14 -0.00981 0.00821 -0.01290
O15 -0.01006 -0.02641 0.02431
O16 0.00443 0.00743 -0.01317
O17 -0.00188 0.01959 0.02991
O18 0.00064 -0.01066 -0.01423
O19 -0.00067 0.01013 -0.01443
O20 0.00113 -0.00163 -0.00555
O21 0.07457 -0.03639 0.12146
O22 0.00069 0.00186 -0.00699
O23 -0.00203 0.04624 0.56846
O24 0.00371 -0.01901 -0.00939
O25 -0.01628 -0.01442 -0.03236
O26 -0.00057 0.00321 -0.02765
O27 0.00488 -0.00087 0.00145
O28 -0.00080 -0.00148 0.00547
S1 0.00598 0.01227 0.03186
S2 0.00725 0.01254 -0.06188
S3 -0.00780 -0.03169 0.04011
S4 -0.00248 0.01626 0.01210
S5 0.07568 0.17509 -1.10953
S6 -0.00071 -0.01291 0.01811
S7 -0.00416 0.00620 -0.00446
Ti1 0.04885 0.04427 0.08766
Ti2 -0.00030 -0.00736 0.04413
Sn1 -0.03962 -0.04216 0.05531
Sn2 0.00444 0.00565 0.02122
Sn3 0.00059 -0.00777 -0.01146

S5 moved by 0.00154 0.00380 -0.01443
O1 -0.00105 -0.00290 -0.01250
O2 -0.00781 -0.00770 0.03274
O3 0.00123 -0.00606 0.00540
O4 -0.00169 -0.00126 0.00565
O5 0.00241 -0.01435 0.00230
O6 -0.00099 0.00164 -0.00839
O7 0.09519 0.18660 -0.18424
O8 -0.00265 -0.00097 0.00727
O9 0.00340 0.00559 0.00880
O10 0.00091 0.01149 -0.00672
O11 0.00071 -0.00400 0.00641
O12 0.04094 -0.04039 -0.14468
O13 0.00489 -0.00803 0.01463
O14 -0.00336 0.00519 0.00328
O15 0.00903 0.02830 -0.02445
O16 -0.00648 -0.00709 0.01310
O17 0.00264 -0.01850 -0.03155
O18 -0.00180 0.01320 0.03896
O19 0.00034 -0.01082 0.02060
O20 -0.00477 0.00374 0.00407
O21 -0.07665 0.03682 -0.12256
O22 0.00120 -0.00328 0.00705
O23 -0.00314 -0.05771 -0.62668
O24 -0.00442 0.01967 0.00886
O25 0.01666 0.01614 0.03214
O26 0.00209 -0.00252 0.02684
O27 0.00345 -0.00279 -0.00157
O28 -0.00116 0.00086 -0.00041
S1 0.00292 -0.00835 -0.03726
S2 -0.00360 -0.01523 0.06420
S3 0.01709 0.02609 -0.04476
S4 0.00063 -0.02460 -0.01028
S5 -0.06671 -0.13489 1.17327
S6 -0.00072 0.01063 -0.02701
S7 -0.00211 0.00001 -0.00196
Ti1 -0.04751 -0.04771 -0.08777
Ti2 0.00030 0.00666 -0.04644
Sn1 0.03939 0.04029 -0.05303
Sn2 -0.00242 -0.00747 -0.01875
Sn3 -0.00639 0.01371 0.01541

S6 moved by 0.01500 0.00000 0.00000
O1 -0.00311 0.00148 -0.00018
O2 -0.00982 -0.00466 -0.00447
O3 -0.00089 -0.01648 -0.00094
O4 -0.00643 -0.00057 -0.00587
O5 0.00368 -0.00514 -0.00335
O6 0.00046 0.00234 0.00192
O7 0.00137 0.00351 -0.00219
O8 0.12927 0.15262 -0.00005
O9 -0.00037 0.00086 0.00105
O10 0.00086 0.00548 -0.00292
O11 0.42899 0.03653 0.16798
O12 0.00327 -0.00722 -0.00142
O13 -0.00217 0.00199 -0.00059
O14 -0.00437 0.00389 -0.00523
O15 -0.00082 0.00047 0.00056
O16 0.00115 -0.00076 -0.00241
O17 0.00035 0.00167 0.00317
O18 -0.00140 0.00040 0.01146
O19 0.09361 -0.00619 0.00841
O20 -0.00115 0.00109 -0.00170
O21 0.00001 -0.00062 0.00105
O22 0.19535 -0.09494 -0.12824
O23 0.00009 0.00104 0.00361
O24 0.00012 0.00019 -0.00052
O25 -0.00155 -0.00055 0.00451
O26 -0.01538 -0.00212 0.00226
O27 0.00359 -0.00103 -0.00044
O28 -0.00144 0.00007 0.00228
S1 -0.00281 -0.00178 -0.00159
S2 0.00376 -0.00158 -0.00019
S3 0.00311 -0.00131 0.00429
S4 -0.00314 -0.00449 0.00076
S5 -0.00436 0.00256 -0.00009
S6 -1.01085 -0.10474 -0.06472
S7 -0.00129 0.00456 -0.00043
Ti1 -0.00194 -0.00209 -0.00309
Ti2 0.18096 0.03561 0.00532
Sn1 0.00432 -0.00394 0.00924
Sn2 0.02199 0.00140 0.00009
Sn3 -0.00307 0.00246 0.00268

S6 moved by -0.01500 0.00000 0.00000
O1 -0.00238 0.00106 -0.00006
O2 0.00678 0.00535 0.00753
O3 -0.00243 -0.01139 -0.00325
O4 0.01073 -0.00146 -0.00078
O5 0.00254 -0.00423 -0.00307
O6 0.00055 0.00116 0.00102
O7 0.00133 0.00281 -0.00093
O8 -0.12658 -0.13847 0.00348
O9 0.00397 0.00137 0.00255
O10 0.00008 0.00483 -0.00266
O11 -0.38185 -0.02532 -0.14275
O12 0.00297 -0.00635 -0.00084
O13 -0.00114 0.00019 0.00079
O14 -0.00916 0.00967 -0.00443
O15 -0.00017 0.00141 -0.00073
O16 -0.00347 0.00079 0.00224
O17 0.00053 -0.00033 -0.00471
O18 0.00017 0.00222 0.01330
O19 -0.09366 0.00389 0.00245
O20 -0.00236 0.00113 0.00006
O21 -0.00099 0.00054 -0.00012
O22 -0.20690 0.10805 0.14295
O23 -0.00049 0.00112 0.00428
O24 -0.00087 0.00056 -0.00002
O25 0.00220 0.00243 -0.00438
O26 0.01714 0.00254 -0.00389
O27 0.00471 -0.00257 0.00034
O28 -0.00062 -0.00073 0.00283
S1 0.01151 0.00523 -0.00393
S2 -0.00001 -0.00119 0.00237
S3 0.00632 -0.00388 -0.00893
S4 0.00111 -0.00402 0.00118
S5 -0.00167 0.00064 -0.00031
S6 0.97130 0.07618 0.01090
S7 -0.00484 0.00162 -0.00599
Ti1 0.00289 -0.00113 0.00274
Ti2 -0.18044 -0.03633 -0.00649
Sn1 -0.00417 0.00300 -0.00671
Sn2 -0.01996 -0.00370 0.00267
Sn3 -0.00270 0.00332 0.00127

S6 moved by -0.00125 0.01495 0.00001
O1 -0.00448 0.00368 0.00239
O2 0.00685 0.00278 -0.02231
O3 -0.00523 -0.03719 -0.00301
O4 0.00058 -0.01870 -0.00095
O5 0.00610 -0.00774 -0.01010
O6 0.00226 0.00590 0.00543
O7 -0.00004 -0.00216 0.00390
O8 0.10384 0.71161 -0.00632
O9 0.00740 -0.00533 0.01594
O10 -0.00267 -0.00151 0.00601
O11 0.06164 0.14033 0.02041
O12 0.00337 -0.01427 -0.00150
O13 -0.00615 0.00693 -0.00427
O14 0.00665 -0.01800 -0.00110
O15 -0.00203 0.00011 0.00451
O16 0.00445 0.00742 -0.00539
O17 -0.00145 0.00514 0.01334
O18 -0.00125 -0.01092 0.01234
O19 -0.00862 0.16085 -0.14048
O20 -0.01103 -0.00580 0.01566
O21 0.00420 -0.00449 0.00571
O22 -0.14730 0.23256 0.13803
O23 0.00167 0.00078 0.00920
O24 -0.00337 0.00797 0.00633
O25 0.00568 0.01572 0.01434
O26 0.00666 -0.00893 0.00956
O27 0.00753 -0.00482 -0.00502
O28 0.00244 0.00104 -0.00371
S1 0.00179 0.05976 -0.01100
S2 0.00653 -0.00719 -0.01399
S3 -0.00198 -0.01025 0.02325
S4 0.00539 -0.00368 -0.02325
S5 -0.00705 0.01532 -0.00926
S6 0.01115 -1.31557 0.02405
S7 -0.00560 0.01243 0.01245
Ti1 -0.00191 -0.01941 -0.01066
Ti2 -0.06010 0.05685 0.02365
Sn1 -0.00636 0.02541 -0.04855
Sn2 0.02506 0.01951 -0.04846
Sn3 -0.00465 0.00383 0.00284

S6 moved by 0.00125 -0.01495 -0.00001
O1 -0.00099 -0.00115 -0.00263
O2 -0.00981 -0.00200 0.02500
O3 0.00185 0.00932 -0.00118
O4 0.00365 0.01636 -0.00560
O5 0.00015 -0.00161 0.00364
O6 -0.00126 -0.00241 -0.00248
O7 0.00271 0.00844 -0.00693
O8 -0.12612 -0.78105 0.01248
O9 -0.00376 0.00754 -0.01239
O10 0.00354 0.01176 -0.01157
O11 -0.06633 -0.14334 -0.02120
O12 0.00286 0.00069 -0.00072
O13 0.00282 -0.00468 0.00443
O14 -0.02014 0.03150 -0.00851
O15 0.00104 0.00176 -0.00467
O16 -0.00668 -0.00726 0.00526
O17 0.00231 -0.00377 -0.01491
O18 0.00004 0.01346 0.01252
O19 0.00854 -0.16309 0.14293
O20 0.00738 0.00789 -0.01710
O21 -0.00514 0.00439 -0.00473
O22 0.13507 -0.22609 -0.12603
O23 -0.00206 0.00139 -0.00120
O24 0.00260 -0.00723 -0.00687
O25 -0.00500 -0.01383 -0.01415
O26 -0.00494 0.00963 -0.01055
O27 0.00063 0.00117 0.00486
O28 -0.00444 -0.00170 0.00873
S1 0.00691 -0.05592 0.00530
S2 -0.00279 0.00443 0.01614
S3 0.01125 0.00481 -0.02770
S4 -0.00720 -0.00479 0.02525
S5 0.00101 -0.01206 0.00874
S6 0.02757 1.39117 -0.04238
S7 -0.00050 -0.00611 -0.01865
Ti1 0.00284 0.01611 0.01017
Ti2 0.06033 -0.05769 -0.02575
Sn1 0.00619 -0.02668 0.05044
Sn2 -0.02303 -0.02130 0.05086
Sn3 -0.00112 0.00198 0.00112

S6 moved by -0.00154 -0.00380 0.01443
O1 -0.00033 -0.00156 -0.00788
O2 -0.00128 -0.00113 -0.00144
O3 0.00006 -0.01032 0.00727
O4 -0.00453 -0.01326 0.00807
O5 0.00490 -0.01023 -0.00891
O6 -0.00262 -0.00389 -0.00672
O7 0.01265 0.02033 -0.01544
O8 -0.04759 -0.22070 0.11222
O9 -0.00276 0.00460 -0.00666
O10 0.00214 0.01141 -0.01234
O11 0.08856 -0.02713 0.13577
O12 0.00305 -0.00153 -0.00344
O13 -0.00322 0.00054 -0.00437
O14 0.00499 -0.00449 0.00836
O15 0.00396 0.01162 -0.01543
O16 -0.00347 -0.00265 -0.00727
O17 0.00354 -0.00391 -0.03032
O18 -0.00099 0.02271 0.03809
O19 -0.02658 -0.14004 0.44472
O20 0.00179 0.00352 -0.00761
O21 -0.00160 0.00366 -0.00219
O22 -0.10156 0.04690 0.19452
O23 -0.00177 0.00198 -0.01234
O24 0.00010 0.00082 -0.00543
O25 -0.00241 -0.00036 -0.01628
O26 -0.01999 0.00959 0.07254
O27 0.00543 -0.00692 0.00227
O28 -0.00202 -0.00346 0.00334
S1 0.00720 -0.00379 -0.05207
S2 -0.00646 -0.00221 0.03886
S3 0.00896 0.00581 0.01229
S4 -0.00369 -0.01017 0.01708
S5 -0.00768 -0.01688 0.02008
S6 0.09105 0.37031 -0.94567
S7 -0.00313 0.00959 -0.01048
Ti1 0.00246 -0.00399 0.03195
Ti2 -0.04125 0.06776 -0.06199
Sn1 0.05408 -0.08913 0.05674
Sn2 -0.00670 -0.02152 0.01653
Sn3 -0.00332 0.00813 0.01357

S6 moved by 0.00154 0.00380 -0.01443
O1 -0.00513 0.00410 0.00767
O2 -0.00167 0.00177 0.00426
O3 -0.00344 -0.01760 -0.01148
O4 0.00870 0.01102 -0.01469
O5 0.00134 0.00083 0.00245
O6 0.00365 0.00738 0.00964
O7 -0.00984 -0.01401 0.01227
O8 0.04667 0.23082 -0.11302
O9 0.00643 -0.00234 0.01029
O10 -0.00125 -0.00113 0.00679
O11 -0.08848 0.02778 -0.13688
O12 0.00320 -0.01208 0.00116
O13 -0.00012 0.00166 0.00454
O14 -0.01846 0.01817 -0.01804
O15 -0.00493 -0.00970 0.01523
O16 0.00115 0.00269 0.00707
O17 -0.00266 0.00515 0.02864
O18 -0.00021 -0.02005 -0.01333
O19 0.02609 0.16159 -0.49929
O20 -0.00543 -0.00135 0.00613
O21 0.00068 -0.00378 0.00317
O22 0.09694 -0.04194 -0.19149
O23 0.00136 0.00017 0.02020
O24 -0.00087 -0.00001 0.00491
O25 0.00313 0.00233 0.01641
O26 0.02154 -0.00929 -0.07353
O27 0.00285 0.00330 -0.00244
O28 0.00003 0.00284 0.00168
S1 0.00166 0.00738 0.04669
S2 0.01012 -0.00061 -0.03672
S3 0.00045 -0.01104 -0.01682
S4 0.00185 0.00160 -0.01519
S5 0.00165 0.02014 -0.02048
S6 -0.08526 -0.40036 1.00121
S7 -0.00307 -0.00334 0.00426
Ti1 -0.00151 0.00070 -0.03221
Ti2 0.04116 -0.06862 0.06004
Sn1 -0.05442 0.08884 -0.05524
Sn2 0.00849 0.01937 -0.01428
Sn3 -0.00245 -0.00235 -0.00962

S7 moved by 0.01500 0.00000 0.00000
O1 -0.00294 -0.00161 0.00067
O2 -0.00181 0.00051 0.00292
O3 -0.00258 -0.01654 -0.00202
O4 0.00141 -0.00152 -0.00388
O5 0.00313 -0.00365 -0.00183
O6 0.00014 -0.00264 0.00286
O7 0.00217 0.00210 -0.00171
O8 0.00083 0.00723 0.00320
O9 0.00322 0.00052 0.00385
O10 -0.00013 0.00425 -0.00113
O11 -0.00058 0.00147 0.00083
O12 0.00979 -0.00890 -0.00046
O13 -0.00190 0.00174 0.00098
O14 -0.00696 0.00641 -0.00547
O15 -0.00091 -0.00126 0.00094
O16 -0.00065 0.00088 0.00035
O17 0.00194 -0.00059 -0.00300
O18 -0.00175 0.00113 0.00959
O19 -0.00056 0.00049 0.00176
O20 -0.00328 0.00016 0.00176
O21 0.00313 0.00196 0.00136
O22 0.00037 0.00004 0.00033
O23 0.00130 -0.00035 0.00325
O24 -0.00058 0.00075 0.00081
O25 0.00172 0.00296 0.00348
O26 0.00114 0.00169 -0.00121
O27 0.53433 -0.41718 -0.02894
O28 0.28393 0.01827 -0.39666
S1 0.00687 0.00542 0.00218
S2 0.00106 0.00750 0.00123
S3 0.00496 -0.00458 -0.00525
S4 0.00046 -0.00369 -0.00290
S5 -0.01369 0.00488 -0.00165
S6 0.00106 -0.00347 -0.00495
S7 -0.82168 0.40231 0.42060
Ti1 0.00065 -0.00249 -0.00323
Ti2 -0.00016 -0.00295 -0.00200
Sn1 0.00093 -0.00540 0.00483
Sn2 -0.00123 -0.00044 -0.00536
Sn3 -0.00317 0.00459 0.00387

S7 moved by -0.01500 0.00000 0.00000
O1 -0.00256 0.00422 -0.00089
O2 -0.00107 0.00025 -0.00046
O3 -0.00089 -0.01152 -0.00218
O4 0.00266 -0.00092 -0.00268
O5 0.00315 -0.00576 -0.00470
O6 0.00089 0.00624 0.00010
O7 0.00047 0.00414 -0.00126
O8 -0.00133 0.00497 -0.00004
O9 0.00043 0.00171 -0.00026
O10 0.00104 0.00607 -0.00449
O11 0.00011 -0.00142 -0.00003
O12 -0.00380 -0.00488 -0.00195
O13 -0.00143 0.00050 -0.00085
O14 -0.00624 0.00705 -0.00414
O15 -0.00008 0.00317 -0.00110
O16 -0.00156 -0.00073 -0.00049
O17 -0.00107 0.00207 0.00163
O18 0.00047 0.00142 0.01520
O19 0.00019 -0.00117 0.00441
O20 -0.00032 0.00200 -0.00329
O21 -0.00404 -0.00206 -0.00031
O22 0.00155 -0.00151 -0.00026
O23 -0.00166 0.00250 0.00478
O24 -0.00018 0.00002 -0.00134
O25 -0.00104 -0.00107 -0.00324
O26 0.00050 -0.00105 0.00063
O27 -0.56184 0.45259 0.03445
O28 -0.28029 -0.01779 0.38035
S1 0.00205 -0.00177 -0.00779
S2 0.00272 -0.01044 0.00083
S3 0.00423 -0.00083 0.00097
S4 -0.00236 -0.00483 0.00487
S5 0.00756 -0.00146 0.00108
S6 -0.00249 0.00136 -0.00401
S7 0.84587 -0.43619 -0.41115
Ti1 0.00026 -0.00083 0.00269
Ti2 0.00015 0.00227 -0.00051
Sn1 -0.00075 0.00404 -0.00260
Sn2 0.00324 -0.00146 0.00783
Sn3 -0.00256 0.00110 0.00021

S7 moved by -0.00125 0.01495 0.00001
O1 -0.00319 0.00206 0.00188
O2 -0.00132 0.00024 0.00048
O3 -0.00073 -0.01487 -0.00001
O4 0.00072 -0.00375 -0.00146
O5 0.00272 -0.00412 -0.00339
O6 0.00120 0.00333 0.00245
O7 -0.00139 -0.00454 0.00055
O8 0.00007 0.00566 -0.00086
O9 0.00106 0.00147 0.00105
O10 0.00071 0.00517 -0.00281
O11 -0.00222 -0.00294 -0.00158
O12 0.00543 -0.01656 -0.00583
O13 -0.00180 0.00108 -0.00081
O14 -0.00408 0.00383 -0.00303
O15 -0.00127 -0.00216 0.00260
O16 -0.00135 -0.00005 -0.00082
O17 -0.00133 -0.00416 0.00238
O18 -0.00049 -0.00085 0.01607
O19 -0.00039 -0.00457 0.00158
O20 -0.00105 0.00143 -0.00172
O21 0.00199 -0.00644 0.00059
O22 0.00356 -0.00403 -0.00188
O23 -0.00047 -0.00353 -0.00299
O24 -0.00009 -0.00063 -0.00059
O25 -0.00039 -0.00020 -0.00177
O26 0.00076 -0.00329 0.00047
O27 -0.46708 0.40717 -0.01393
O28 -0.03543 0.05732 -0.03025
S1 0.00336 0.00647 -0.01202
S2 0.00370 0.00178 -0.00781
S3 0.00460 -0.00335 -0.00018
S4 -0.00180 -0.00357 0.00124
S5 -0.00746 0.02727 0.00922
S6 0.00055 0.00819 0.00501
S7 0.50424 -0.46960 0.04852
Ti1 0.00279 0.00187 0.00394
Ti2 -0.00119 0.00818 -0.00077
Sn1 0.00060 0.01770 -0.00274
Sn2 0.00106 -0.00345 0.00493
Sn3 -0.00460 -0.00355 -0.00571

S7 moved by 0.00125 -0.01495 -0.00001
O1 -0.00233 0.00055 -0.00206
O2 -0.00157 0.00052 0.00203
O3 -0.00270 -0.01326 -0.00424
O4 0.00334 0.00131 -0.00514
O5 0.00355 -0.00528 -0.00313
O6 -0.00014 0.00029 0.00057
O7 0.00405 0.01085 -0.00356
O8 -0.00046 0.00707 0.00426
O9 0.00262 0.00073 0.00262
O10 0.00017 0.00510 -0.00275
O11 0.00190 0.00317 0.00237
O12 0.00074 0.00306 0.00368
O13 -0.00153 0.00117 0.00097
O14 -0.00912 0.00960 -0.00661
O15 0.00025 0.00402 -0.00267
O16 -0.00085 0.00021 0.00071
O17 0.00215 0.00562 -0.00368
O18 -0.00078 0.00335 0.00862
O19 0.00001 0.00401 0.00439
O20 -0.00260 0.00070 0.00028
O21 -0.00293 0.00638 0.00044
O22 -0.00174 0.00275 0.00195
O23 0.00010 0.00577 0.01116
O24 -0.00068 0.00144 0.00011
O25 0.00114 0.00217 0.00218
O26 0.00090 0.00395 -0.00121
O27 0.43958 -0.39522 0.01593
O28 0.02871 -0.05983 0.04066
S1 0.00555 -0.00270 0.00655
S2 0.00014 -0.00470 0.00965
S3 0.00459 -0.00207 -0.00419
S4 -0.00005 -0.00495 0.00058
S5 0.00145 -0.02438 -0.01004
S6 -0.00209 -0.01100 -0.01373
S7 -0.47014 0.46214 -0.06275
Ti1 -0.00192 -0.00524 -0.00470
Ti2 0.00120 -0.00897 -0.00163
Sn1 -0.00036 -0.01909 0.00521
Sn2 0.00097 0.00157 -0.00271
Sn3 -0.00114 0.00916 0.00985

S7 moved by -0.00154 -0.00380 0.01443
O1 -0.00378 0.00567 -0.00084
O2 0.00029 0.00067 -0.00644
O3 -0.00067 -0.00792 -0.00408
O4 0.00370 0.00283 -0.00430
O5 0.00520 -0.00881 -0.00839
O6 0.00205 0.00766 -0.00010
O7 -0.00017 -0.00074 0.00152
O8 -0.00120 -0.00025 0.00150
O9 -0.00106 0.00309 -0.00502
O10 0.00214 0.01277 -0.01276
O11 -0.00178 -0.00306 0.00049
O12 0.00477 -0.01238 0.00220
O13 -0.00138 -0.00025 -0.00258
O14 -0.00883 0.01072 -0.00579
O15 0.00052 0.00638 -0.00391
O16 -0.00158 -0.00129 -0.00197
O17 -0.00078 0.00488 0.00292
O18 -0.00044 0.00588 0.01700
O19 0.00022 -0.00308 0.00877
O20 0.00206 0.00335 -0.00688
O21 0.00179 -0.00350 0.00352
O22 0.00211 -0.00348 -0.00026
O23 -0.00083 -0.00027 0.00195
O24 0.00009 0.00028 -0.00317
O25 -0.00346 -0.00357 -0.00922
O26 0.00028 0.00101 0.00341
O27 -0.01717 -0.03268 0.08864
O28 -0.34200 -0.11567 0.64526
S1 0.00369 -0.01288 -0.00209
S2 0.00254 -0.01585 0.00400
S3 0.00256 0.00155 0.00852
S4 -0.00547 -0.00916 0.01365
S5 -0.00424 0.01283 0.00067
S6 0.00138 0.01196 -0.00995
S7 0.35280 0.15705 -0.75445
Ti1 0.00124 -0.00015 0.00939
Ti2 0.00017 -0.00270 0.00197
Sn1 -0.00051 -0.00383 -0.01501
Sn2 0.00300 -0.00009 0.01689
Sn3 0.00269 -0.00698 0.02490

S7 moved by 0.00154 0.00380 -0.01443
O1 -0.00169 -0.00325 0.00059
O2 -0.00321 0.00008 0.00908
O3 -0.00276 -0.02013 -0.00008
O4 0.00034 -0.00527 -0.00222
O5 0.00104 -0.00048 0.00197
O6 -0.00106 -0.00433 0.00307
O7 0.00279 0.00687 -0.00450
O8 0.00070 0.01249 0.00180
O9 0.00474 -0.00090 0.00870
O10 -0.00127 -0.00259 0.00730
O11 0.00135 0.00313 0.00035
O12 0.00136 -0.00164 -0.00477
O13 -0.00197 0.00253 0.00274
O14 -0.00433 0.00271 -0.00378
O15 -0.00153 -0.00462 0.00379
O16 -0.00062 0.00147 0.00185
O17 0.00171 -0.00357 -0.00451
O18 -0.00083 -0.00335 0.00789
O19 -0.00061 0.00244 -0.00259
O20 -0.00570 -0.00122 0.00542
O21 -0.00266 0.00328 -0.00255
O22 -0.00022 0.00205 0.00037
O23 0.00047 0.00233 0.00584
O24 -0.00084 0.00044 0.00267
O25 0.00415 0.00547 0.00950
O26 0.00135 -0.00037 -0.00395
O27 0.03113 0.02564 -0.09024
O28 0.38179 0.11936 -0.69439
S1 0.00520 0.01652 -0.00373
S2 0.00124 0.01347 -0.00180
S3 0.00670 -0.00712 -0.01302
S4 0.00360 0.00079 -0.01186
S5 -0.00206 -0.00911 -0.00097
S6 -0.00285 -0.01421 0.00083
S7 -0.40616 -0.15151 0.80402
Ti1 -0.00029 -0.00311 -0.00992
Ti2 -0.00018 0.00201 -0.00466
Sn1 0.00073 0.00265 0.01740
Sn2 -0.00097 -0.00178 -0.01455
Sn3 -0.00864 0.01282 -0.02107

Ti1 moved by 0.01500 0.00000 0.00000
O1 0.00877 -0.01164 0.00405
O2 -0.02185 -0.00018 -0.00714
O3 -0.00338 -0.01601 -0.00290
O4 0.00204 -0.00129 -0.00317
O5 -0.01936 -0.01025 -0.01329
O6 -0.00862 -0.01172 0.00093
O7 0.00950 0.01241 -0.01321
O8 0.00053 0.00742 0.00018
O9 0.01515 0.00253 0.02241
O10 0.00107 0.02540 -0.00400
O11 0.00007 0.00089 0.00110
O12 0.00422 -0.01481 -0.01253
O13 -0.01357 -0.00350 -0.02444
O14 -0.00767 0.00739 -0.00528
O15 0.02030 -0.00626 0.00313
O16 -0.00921 -0.00327 -0.02492
O17 -0.00452 -0.00166 0.01454
O18 -0.00083 0.00018 0.00893
O19 0.00006 0.00105 0.00156
O20 -0.01947 0.00672 0.01279
O21 -0.01247 0.00320 -0.00960
O22 0.00137 0.00163 -0.00107
O23 0.00497 0.00181 -0.00896
O24 0.03059 -0.00389 0.01987
O25 0.10681 0.03479 0.14185
O26 0.00081 0.00152 -0.00263
O27 0.00456 -0.00286 -0.00043
O28 -0.00093 -0.00104 0.00243
S1 0.00483 0.00358 -0.00048
S2 0.00578 0.04783 -0.02692
S3 0.17225 0.01100 0.05794
S4 0.01035 -0.07358 -0.05185
S5 0.00254 0.00353 0.05119
S6 -0.00317 -0.00375 -0.00331
S7 -0.00294 0.00553 -0.00173
Ti1 -0.28592 -0.03253 -0.15898
Ti2 0.00177 -0.00434 0.00080
Sn1 -0.00249 -0.01154 0.00179
Sn2 0.01040 0.03003 0.02157
Sn3 -0.00236 0.00567 0.00980

Ti1 moved by -0.01500 0.00000 0.00000
O1 -0.01422 0.01419 -0.00427
O2 0.01892 0.00093 0.00982
O3 -0.00007 -0.01214 -0.00132
O4 0.00200 -0.00121 -0.00337
O5 0.02541 0.00082 0.00678
O6 0.00956 0.01506 0.00205
O7 -0.00676 -0.00605 0.01006
O8 -0.00101 0.00488 0.00289
O9 -0.01135 -0.00041 -0.01860
O10 -0.00024 -0.01520 -0.00142
O11 -0.00051 -0.00078 -0.00028
O12 0.00203 0.00114 0.01022
O13 0.00745 0.00873 0.02493
O14 -0.00548 0.00599 -0.00431
O15 -0.02213 0.00667 -0.00191
O16 0.00978 0.00562 0.02322
O17 0.00536 0.00307 -0.01573
O18 -0.00044 0.00229 0.01580
O19 -0.00043 -0.00169 0.00452
O20 0.01580 -0.00467 -0.01424
O21 0.01145 -0.00328 0.01048
O22 0.00054 -0.00301 0.00111
O23 -0.00519 0.00036 0.01677
O24 -0.02983 0.00265 -0.02047
O25 -0.10697 -0.03483 -0.14832
O26 0.00083 -0.00087 0.00199
O27 0.00382 -0.00086 0.00029
O28 -0.00108 0.00037 0.00262
S1 0.00405 0.00029 -0.00515
S2 -0.00223 -0.05045 0.02884
S3 -0.16216 -0.01475 -0.06278
S4 -0.01208 0.06469 0.05323
S5 -0.00868 -0.00019 -0.05111
S6 0.00166 0.00142 -0.00554
S7 -0.00334 0.00078 -0.00460
Ti1 0.28615 0.02798 0.16529
Ti2 -0.00174 0.00366 -0.00343
Sn1 0.00268 0.01013 0.00066
Sn2 -0.00817 -0.03161 -0.01884
Sn3 -0.00342 0.00027 -0.00586

Ti1 moved by -0.00125 0.01495 0.00001
O1 0.00504 -0.01395 0.00835
O2 -0.00716 -0.01858 0.04974
O3 -0.00313 -0.02165 -0.00472
O4 -0.00071 -0.00747 -0.00208
O5 0.01873 -0.04150 -0.00972
O6 -0.00763 -0.01474 0.00688
O7 0.01013 0.01402 -0.01087
O8 0.00323 0.01557 -0.00078
O9 -0.00871 -0.01001 -0.02047
O10 -0.00137 -0.03149 0.00751
O11 0.00251 0.00731 0.00439
O12 0.00260 -0.01129 -0.00825
O13 -0.02028 0.03943 0.02766
O14 -0.00223 0.00054 -0.00188
O15 0.00852 0.00751 0.00714
O16 0.02830 0.02739 -0.00849
O17 -0.00597 0.00246 0.02320
O18 -0.00117 -0.00178 0.01008
O19 -0.00031 0.00266 0.00547
O20 0.01370 -0.01487 -0.01827
O21 -0.00804 0.00443 -0.00823
O22 -0.00321 0.00623 0.00467
O23 0.00314 0.01122 -0.00992
O24 -0.02722 0.02501 -0.01908
O25 0.04268 0.06211 0.08002
O26 -0.00154 0.00174 0.00922
O27 0.00517 -0.00332 -0.00070
O28 -0.00062 -0.00195 0.00194
S1 0.00419 0.01765 -0.00124
S2 0.01243 0.05125 -0.05251
S3 -0.02897 0.09637 -0.06481
S4 -0.01684 0.11800 0.06178
S5 -0.00138 -0.00477 0.04179
S6 -0.00101 -0.01868 -0.01165
S7 -0.00398 0.00643 -0.00092
Ti1 -0.00677 -0.32035 -0.07955
Ti2 0.00138 0.00054 -0.03505
Sn1 0.00056 -0.01575 -0.00707
Sn2 0.00522 -0.00795 0.02832
Sn3 -0.00931 0.04222 -0.00191

Ti1 moved by 0.00125 -0.01495 -0.00001
O1 -0.01042 0.01640 -0.00858
O2 0.00440 0.01938 -0.04710
O3 -0.00030 -0.00643 0.00054
O4 0.00476 0.00502 -0.00446
O5 -0.01251 0.03244 0.00336
O6 0.00859 0.01814 -0.00398
O7 -0.00750 -0.00776 0.00788
O8 -0.00375 -0.00336 0.00388
O9 0.01256 0.01211 0.02428
O10 0.00215 0.04177 -0.01295
O11 -0.00297 -0.00723 -0.00360
O12 0.00366 -0.00226 0.00603
O13 0.01284 -0.03288 -0.02644
O14 -0.01095 0.01288 -0.00769
O15 -0.01054 -0.00669 -0.00619
O16 -0.02843 -0.02625 0.00742
O17 0.00684 -0.00110 -0.02454
O18 -0.00010 0.00429 0.01470
O19 -0.00007 -0.00333 0.00061
O20 -0.01734 0.01692 0.01680
O21 0.00710 -0.00450 0.00921
O22 0.00513 -0.00764 -0.00464
O23 -0.00372 -0.00929 0.01723
O24 0.03095 -0.03022 0.01827
O25 -0.04148 -0.05850 -0.07844
O26 0.00319 -0.00110 -0.00991
O27 0.00320 -0.00039 0.00056
O28 -0.00139 0.00129 0.00309
S1 0.00469 -0.01388 -0.00444
S2 -0.00887 -0.05389 0.05491
S3 0.03726 -0.10163 0.05997
S4 0.01573 -0.12768 -0.06085
S5 -0.00478 0.00787 -0.04232
S6 -0.00045 0.01649 0.00284
S7 -0.00230 -0.00014 -0.00542
Ti1 0.00608 0.31799 0.07774
Ti2 -0.00135 -0.00126 0.03249
Sn1 -0.00036 0.01445 0.00950
Sn2 -0.00312 0.00649 -0.02568
Sn3 0.00356 -0.03646 0.00591

Ti1 moved by -0.00154 -0.00380 0.01443
O1 -0.01628 0.02363 -0.00724
O2 0.00493 0.01065 -0.00213
O3 -0.00468 -0.01860 -0.00764
O4 0.00414 -0.00030 -0.00820
O5 0.00520 0.01975 0.01502
O6 0.01708 0.03145 0.00332
O7 0.00782 0.00880 -0.02001
O8 0.00110 0.00925 -0.00656
O9 0.01597 -0.00721 0.01945
O10 -0.00344 -0.00206 0.01363
O11 -0.00157 0.00329 -0.00721
O12 0.00548 -0.02046 -0.01677
O13 0.01661 0.00355 0.03385
O14 -0.00944 0.00918 -0.01005
O15 -0.01845 0.00567 0.02045
O16 -0.00285 -0.00283 0.04290
O17 0.00519 0.00612 -0.02275
O18 -0.00141 -0.00370 -0.00484
O19 -0.00159 0.00677 -0.01719
O20 -0.01355 -0.00140 0.01174
O21 -0.01280 0.00161 -0.01803
O22 0.00130 0.00222 -0.00985
O23 0.00616 -0.00335 -0.00294
O24 0.00699 -0.00801 0.02983
O25 0.12660 0.04831 0.25750
O26 0.00420 0.00176 -0.02334
O27 0.00633 -0.00293 -0.00316
O28 0.00098 0.00084 -0.00211
S1 0.00477 0.00544 0.01811
S2 -0.00861 -0.08943 0.05539
S3 -0.04455 -0.06456 -0.03785
S4 0.00342 -0.00004 -0.03833
S5 0.00407 0.01679 0.07522
S6 -0.00312 -0.00664 0.02635
S7 -0.00580 0.00593 0.00648
Ti1 -0.11401 -0.00175 -0.46123
Ti2 0.00274 -0.01228 0.02954
Sn1 -0.00244 -0.00430 0.04813
Sn2 0.01515 0.04134 0.03666
Sn3 -0.00166 -0.01247 -0.01612

Ti1 moved by 0.00154 0.00380 -0.01443
O1 0.01065 -0.02081 0.00697
O2 -0.00749 -0.00966 0.00417
O3 0.00126 -0.00949 0.00341
O4 -0.00007 -0.00218 0.00161
O5 0.00094 -0.02882 -0.02135
O6 -0.01588 -0.02769 -0.00035
O7 -0.00517 -0.00258 0.01689
O8 -0.00160 0.00302 0.00965
O9 -0.01229 0.00931 -0.01592
O10 0.00429 0.01206 -0.01899
O11 0.00107 -0.00323 0.00798
O12 0.00076 0.00679 0.01450
O13 -0.01945 -0.00196 -0.03375
O14 -0.00374 0.00423 0.00042
O15 0.01509 -0.00622 -0.01776
O16 0.00357 0.00531 -0.04430
O17 -0.00428 -0.00464 0.02127
O18 0.00014 0.00618 0.02949
O19 0.00121 -0.00742 0.02322
O20 0.00996 0.00340 -0.01328
O21 0.01188 -0.00175 0.01897
O22 0.00064 -0.00368 0.00993
O23 -0.00564 0.00599 0.01208
O24 -0.00825 0.00942 -0.03027
O25 -0.13680 -0.05303 -0.27129
O26 -0.00254 -0.00114 0.02254
O27 0.00204 -0.00076 0.00303
O28 -0.00297 -0.00149 0.00716
S1 0.00410 -0.00163 -0.02364
S2 0.01193 0.08519 -0.05250
S3 0.05392 0.05845 0.03353
S4 -0.00534 -0.00787 0.04031
S5 -0.00994 -0.01316 -0.07509
S6 0.00173 0.00438 -0.03520
S7 -0.00049 0.00034 -0.01279
Ti1 0.12429 0.00566 0.47082
Ti2 -0.00281 0.01172 -0.03173
Sn1 0.00258 0.00306 -0.04541
Sn2 -0.01324 -0.04336 -0.03411
Sn3 -0.00411 0.01809 0.01979

Ti2 moved by 0.01500 0.00000 0.00000
O1 -0.00308 0.00172 0.00032
O2 0.00205 -0.00192 0.00549
O3 -0.02589 0.00344 -0.00698
O4 -0.02738 0.01614 0.01094
O5 0.00219 -0.00521 -0.00188
O6 0.00083 0.00239 0.00197
O7 0.00150 0.00220 -0.00116
O8 -0.02226 0.02194 0.00731
O9 0.00128 0.00090 0.00159
O10 0.00020 0.00529 -0.00269
O11 -0.03105 0.01659 -0.01166
O12 0.00347 -0.00722 -0.00146
O13 -0.00013 -0.00162 0.00248
O14 0.01167 -0.00585 -0.03101
O15 -0.00061 0.00083 0.00018
O16 -0.00379 -0.00125 0.00026
O17 0.00004 0.00082 0.00067
O18 -0.02291 0.00351 -0.00407
O19 -0.01837 0.00184 0.01631
O20 -0.00238 0.00246 -0.00047
O21 -0.00074 -0.00072 0.00064
O22 0.01318 -0.00783 0.03004
O23 -0.00033 0.00072 0.00381
O24 -0.00102 0.00101 -0.00006
O25 0.00059 0.00240 -0.00324
O26 0.03291 -0.00831 -0.01801
O27 0.00405 -0.00126 -0.00008
O28 -0.00109 -0.00016 0.00259
S1 0.19678 -0.04502 0.02146
S2 0.00245 -0.00203 -0.00084
S3 0.00870 0.00341 -0.01341
S4 0.00162 -0.00568 0.00060
S5 -0.00354 0.00287 -0.00025
S6 0.18026 -0.04729 -0.04049
S7 -0.00328 0.00192 -0.00336
Ti1 0.00223 -0.00012 0.00323
Ti2 -0.29697 0.04422 0.03934
Sn1 0.00666 0.00962 -0.01093
Sn2 -0.00520 -0.00662 0.00161
Sn3 -0.00263 0.00185 0.00118

Ti2 moved by -0.01500 0.00000 0.00000
O1 -0.00239 0.00081 -0.00057
O2 -0.00461 0.00282 -0.00405
O3 0.02261 -0.03148 0.00279
O4 0.03261 -0.01652 -0.01724
O5 0.00405 -0.00414 -0.00451
O6 0.00017 0.00110 0.00097
O7 0.00109 0.00408 -0.00189
O8 0.02165 -0.00975 -0.00420
O9 0.00237 0.00131 0.00201
O10 0.00069 0.00498 -0.00289
O11 0.02996 -0.01800 0.01264
O12 0.00276 -0.00635 -0.00079
O13 -0.00320 0.00389 -0.00233
O14 -0.03155 0.02427 0.02200
O15 -0.00038 0.00104 -0.00036
O16 0.00142 0.00129 -0.00037
O17 0.00090 0.00054 -0.00220
O18 0.02198 -0.00082 0.02931
O19 0.01817 -0.00275 -0.00969
O20 -0.00123 -0.00032 -0.00105
O21 -0.00026 0.00067 0.00024
O22 -0.00554 0.00208 -0.02929
O23 -0.00008 0.00145 0.00412
O24 0.00027 -0.00028 -0.00048
O25 0.00011 -0.00049 0.00344
O26 -0.03168 0.00910 0.01914
O27 0.00431 -0.00245 -0.00004
O28 -0.00093 -0.00051 0.00250
S1 -0.18899 0.05079 -0.02816
S2 0.00129 -0.00074 0.00303
S3 0.00052 -0.00874 0.00866
S4 -0.00351 -0.00278 0.00137
S5 -0.00244 0.00033 -0.00014
S6 -0.18112 0.04339 0.03054
S7 -0.00297 0.00435 -0.00305
Ti1 -0.00128 -0.00317 -0.00369
Ti2 0.29836 -0.04672 -0.04302
Sn1 -0.00719 -0.01089 0.01360
Sn2 0.00719 0.00468 0.00084
Sn3 -0.00314 0.00395 0.00279

Ti2 moved by -0.00125 0.01495 0.00001
O1 -0.00197 0.00025 -0.00124
O2 0.00008 0.01512 -0.00782
O3 -0.01220 -0.04673 0.00919
O4 0.02518 0.05804 0.01606
O5 0.00182 0.00004 -0.00148
O6 -0.00045 -0.00024 0.00025
O7 0.00090 0.00746 0.00083
O8 -0.01341 -0.02852 -0.00786
O9 0.00500 -0.00558 0.00198
O10 -0.00112 0.00243 -0.00423
O11 0.02115 0.04895 -0.01606
O12 0.00198 -0.00594 0.00221
O13 -0.00254 0.00408 -0.00037
O14 -0.08477 0.06674 0.01221
O15 -0.00034 0.00049 0.00018
O16 0.00313 0.00484 0.00362
O17 0.00063 0.00113 -0.00548
O18 0.00286 0.01444 0.06581
O19 -0.00989 0.01620 -0.04557
O20 -0.00434 -0.00426 0.00262
O21 0.00251 0.00157 0.00317
O22 -0.05548 0.04739 -0.01754
O23 0.00143 0.00263 0.00951
O24 0.00103 -0.00529 -0.00265
O25 0.00169 -0.00325 0.00576
O26 -0.00574 0.04775 0.01841
O27 0.00632 -0.00689 0.00002
O28 0.00032 -0.00169 0.00301
S1 0.03326 0.07820 -0.10126
S2 0.00016 0.00090 0.00535
S3 0.00091 -0.01604 -0.00648
S4 0.00258 0.00508 0.00868
S5 -0.00471 -0.00252 -0.00870
S6 0.01986 0.06273 0.08838
S7 -0.00571 0.01159 -0.00370
Ti1 -0.00365 -0.00116 -0.01320
Ti2 0.07013 -0.35890 -0.00978
Sn1 -0.00051 -0.04927 0.00181
Sn2 0.00634 0.03375 -0.00974
Sn3 -0.00249 0.00449 0.00410

Ti2 moved by 0.00125 -0.01495 -0.00001
O1 -0.00351 0.00229 0.00100
O2 -0.00277 -0.01412 0.00947
O3 0.00881 0.01893 -0.01335
O4 -0.01757 -0.05529 -0.02221
O5 0.00437 -0.00937 -0.00485
O6 0.00145 0.00374 0.00270
O7 0.00173 -0.00117 -0.00389
O8 0.01286 0.04058 0.01103
O9 -0.00138 0.00778 0.00157
O10 0.00202 0.00786 -0.00137
O11 -0.02470 -0.05352 0.01694
O12 0.00424 -0.00762 -0.00443
O13 -0.00075 -0.00187 0.00055
O14 0.06640 -0.05098 -0.02143
O15 -0.00065 0.00137 -0.00034
O16 -0.00552 -0.00485 -0.00369
O17 0.00028 0.00023 0.00398
O18 -0.00403 -0.01171 -0.04070
O19 0.00981 -0.01715 0.05216
O20 0.00075 0.00641 -0.00418
O21 -0.00351 -0.00163 -0.00228
O22 0.06196 -0.05120 0.01815
O23 -0.00184 -0.00047 -0.00157
O24 -0.00177 0.00600 0.00208
O25 -0.00105 0.00512 -0.00563
O26 0.00707 -0.04666 -0.01654
O27 0.00202 0.00321 -0.00012
O28 -0.00235 0.00102 0.00209
S1 -0.02377 -0.07408 0.09483
S2 0.00360 -0.00366 -0.00320
S3 0.00838 0.01083 0.00153
S4 -0.00449 -0.01355 -0.00663
S5 -0.00127 0.00571 0.00826
S6 -0.02189 -0.06527 -0.09817
S7 -0.00052 -0.00533 -0.00270
Ti1 0.00463 -0.00201 0.01276
Ti2 -0.06972 0.35680 0.00521
Sn1 0.00025 0.04810 0.00096
Sn2 -0.00434 -0.03575 0.01219
Sn3 -0.00327 0.00127 -0.00015

Ti2 moved by -0.00154 -0.00380 0.01443
O1 0.00197 -0.00341 -0.00660
O2 0.01639 0.00703 0.00357
O3 0.00522 -0.00478 0.00419
O4 0.00309 -0.00926 0.01938
O5 0.01974 -0.01818 -0.03527
O6 -0.00254 -0.00414 -0.00651
O7 0.00154 0.01086 -0.01649
O8 0.00321 0.00848 0.01178
O9 0.00255 0.00300 0.00637
O10 0.00008 0.00510 -0.00494
O11 -0.00296 -0.01815 0.03195
O12 0.00089 -0.00158 -0.00844
O13 -0.01605 0.02240 -0.02759
O14 0.01119 -0.00770 0.01839
O15 0.00383 0.01137 -0.01544
O16 0.02821 0.02614 -0.01829
O17 0.01020 -0.00905 -0.02746
O18 0.01384 0.01985 0.03604
O19 0.01358 -0.02831 0.04852
O20 -0.00265 0.00084 0.00229
O21 -0.01536 0.00961 -0.02139
O22 0.02283 -0.02027 0.03456
O23 -0.00629 0.00044 -0.02463
O24 -0.00250 0.00878 0.00109
O25 0.00152 0.01202 0.00601
O26 -0.00310 -0.00015 0.25901
O27 0.00374 -0.00278 -0.00186
O28 -0.00101 0.00032 -0.00161
S1 -0.03262 -0.02801 -0.03138
S2 -0.00852 -0.00122 0.03578
S3 -0.04641 -0.03940 0.12690
S4 -0.00199 -0.00801 -0.00846
S5 0.01206 -0.01288 0.04478
S6 -0.02291 0.01276 -0.07764
S7 -0.00318 0.00149 0.00034
Ti1 0.00334 -0.03459 0.02496
Ti2 0.05720 0.08274 -0.47168
Sn1 -0.06064 0.00636 0.08419
Sn2 -0.00119 -0.01168 -0.01289
Sn3 -0.00639 0.01399 0.01848

Ti2 moved by 0.00154 0.00380 -0.01443
O1 -0.00743 0.00593 0.00635
O2 -0.01966 -0.00658 0.00561
O3 -0.00860 -0.02297 -0.00850
O4 0.00086 0.00684 -0.02594
O5 -0.01344 0.00882 0.02861
O6 0.00354 0.00762 0.00944
O7 0.00118 -0.00456 0.01341
O8 -0.00373 0.00353 -0.00868
O9 0.00116 -0.00078 -0.00260
O10 0.00079 0.00509 -0.00053
O11 0.00315 0.01863 -0.03133
O12 0.00535 -0.01203 0.00616
O13 0.01264 -0.02003 0.02757
O14 -0.02312 0.02017 -0.02788
O15 -0.00481 -0.00944 0.01524
O16 -0.03006 -0.02568 0.01796
O17 -0.00932 0.01037 0.02585
O18 -0.01511 -0.01736 -0.01171
O19 -0.01377 0.02763 -0.04257
O20 -0.00103 0.00130 -0.00368
O21 0.01436 -0.00963 0.02228
O22 -0.02169 0.01937 -0.03486
O23 0.00590 0.00173 0.03245
O24 0.00171 -0.00790 -0.00153
O25 -0.00082 -0.00994 -0.00560
O26 0.00647 -0.00146 -0.28851
O27 0.00463 -0.00093 0.00171
O28 -0.00099 -0.00098 0.00663
S1 0.04158 0.03136 0.02652
S2 0.01226 -0.00160 -0.03359
S3 0.05495 0.03354 -0.12905
S4 0.00015 -0.00050 0.01006
S5 -0.01818 0.01617 -0.04513
S6 0.02110 -0.01459 0.06906
S7 -0.00311 0.00480 -0.00662
Ti1 -0.00242 0.03088 -0.02541
Ti2 -0.05979 -0.08072 0.49075
Sn1 0.06154 -0.00768 -0.08248
Sn2 0.00315 0.00967 0.01502
Sn3 0.00058 -0.00811 -0.01447

Sn1 moved by 0.01500 0.00000 0.00000
O1 0.00475 0.00074 -0.00095
O2 -0.00402 -0.00142 0.01225
O3 -0.00427 -0.01733 -0.01051
O4 0.01586 0.00832 -0.01075
O5 0.00193 -0.00437 -0.00144
O6 -0.00018 -0.00086 -0.00245
O7 0.08423 -0.00830 -0.05078
O8 0.00091 0.01345 -0.00984
O9 0.00148 0.00149 0.00076
O10 0.00056 0.00543 -0.00307
O11 -0.01427 -0.00721 -0.00706
O12 -0.01251 -0.01975 0.00263
O13 -0.00064 -0.00060 0.00169
O14 -0.02048 0.01571 -0.01108
O15 0.00314 0.00460 -0.00405
O16 -0.00315 -0.00187 0.00177
O17 0.01919 0.02439 0.01238
O18 0.02030 0.03432 0.02096
O19 0.02812 -0.03316 0.00942
O20 -0.00146 0.00149 -0.00182
O21 -0.00506 -0.04086 0.03143
O22 0.01609 -0.01155 -0.00918
O23 -0.01474 -0.00689 0.01549
O24 -0.00023 0.00013 -0.00066
O25 -0.00001 0.00010 -0.00099
O26 0.10207 0.00886 -0.05733
O27 0.00360 -0.00262 0.00004
O28 -0.00131 -0.00063 0.00320
S1 0.00468 0.00279 0.04382
S2 -0.01496 -0.00661 0.01115
S3 0.00908 0.00091 -0.00858
S4 -0.00086 -0.00461 0.00300
S5 0.12385 0.04790 -0.01635
S6 0.00356 -0.00709 0.05074
S7 -0.00228 0.00371 -0.00359
Ti1 -0.00216 -0.00144 -0.00316
Ti2 0.00690 -0.00007 -0.06376
Sn1 -0.34690 -0.00071 0.05207
Sn2 0.00059 -0.00128 0.00400
Sn3 -0.00144 0.00489 0.00057

Sn1 moved by -0.01500 0.00000 0.00000
O1 -0.01011 0.00180 0.00075
O2 0.00112 0.00216 -0.00970
O3 0.00086 -0.01070 0.00640
O4 -0.01186 -0.01082 0.00418
O5 0.00433 -0.00499 -0.00503
O6 0.00119 0.00428 0.00532
O7 -0.07236 0.01614 0.04210
O8 -0.00145 -0.00124 0.01300
O9 0.00219 0.00071 0.00291
O10 0.00033 0.00479 -0.00243
O11 0.01390 0.00731 0.00791
O12 0.01850 0.00594 -0.00477
O13 -0.00271 0.00287 -0.00154
O14 0.00741 -0.00238 0.00151
O15 -0.00407 -0.00269 0.00384
O16 0.00095 0.00204 -0.00189
O17 -0.01767 -0.02269 -0.01362
O18 -0.02191 -0.03116 0.00442
O19 -0.02819 0.03098 -0.00201
O20 -0.00218 0.00065 0.00035
O21 0.00314 0.04293 -0.03241
O22 -0.01420 0.01012 0.00919
O23 0.01414 0.00902 -0.00744
O24 -0.00053 0.00064 0.00016
O25 0.00073 0.00184 0.00133
O26 -0.10616 -0.00869 0.06396
O27 0.00475 -0.00108 -0.00017
O28 -0.00071 -0.00004 0.00188
S1 0.00418 0.00106 -0.04975
S2 0.01833 0.00400 -0.00869
S3 0.00014 -0.00639 0.00417
S4 -0.00100 -0.00386 -0.00117
S5 -0.12858 -0.04379 0.01473
S6 -0.00496 0.00483 -0.05980
S7 -0.00396 0.00260 -0.00278
Ti1 0.00302 -0.00194 0.00251
Ti2 -0.00692 -0.00054 0.06171
Sn1 0.34322 -0.00406 -0.05084
Sn2 0.00139 -0.00064 -0.00164
Sn3 -0.00431 0.00096 0.00333

Sn1 moved by -0.00125 0.01495 0.00001
O1 0.01063 -0.00760 -0.01230
O2 -0.00164 0.00261 0.00083
O3 -0.00603 -0.02827 -0.01715
O4 0.01575 0.00821 -0.02150
O5 0.00412 -0.00692 -0.00375
O6 -0.00495 -0.01282 -0.01291
O7 0.01928 0.02781 -0.00603
O8 -0.00340 -0.00807 0.01578
O9 0.00155 0.00033 0.00005
O10 0.00068 0.00504 -0.00502
O11 0.01775 0.00712 0.01967
O12 0.00909 -0.01534 0.00584
O13 -0.00151 0.00179 0.00215
O14 -0.02741 0.02334 -0.02374
O15 0.00880 0.02152 -0.02320
O16 0.00086 0.00127 0.00188
O17 0.03285 0.08075 0.03792
O18 0.03334 0.07380 0.02864
O19 -0.03926 0.05212 -0.00228
O20 -0.00211 0.00058 -0.00163
O21 -0.02526 0.07398 -0.05433
O22 -0.01624 0.01226 0.01835
O23 0.01683 0.00770 0.03342
O24 -0.00066 0.00210 -0.00194
O25 0.00196 0.00209 0.00234
O26 -0.00253 0.02119 0.00130
O27 0.00839 -0.01087 0.00146
O28 0.00072 -0.00595 0.00273
S1 0.01203 0.02159 0.08972
S2 -0.02661 0.00852 0.08216
S3 0.00262 -0.00019 -0.00441
S4 0.00019 -0.00506 0.00773
S5 -0.05909 -0.00128 -0.04622
S6 -0.00443 0.02509 -0.09453
S7 -0.00792 0.02106 -0.00228
Ti1 -0.01011 -0.01765 -0.00919
Ti2 0.00965 -0.04817 -0.00048
Sn1 0.02998 -0.36213 -0.01241
Sn2 0.00431 0.00597 -0.00003
Sn3 -0.00225 0.02253 0.00332

Sn1 moved by 0.00125 -0.01495 -0.00001
O1 -0.01609 0.01013 0.01218
O2 -0.00128 -0.00186 0.00185
O3 0.00261 0.00032 0.01301
O4 -0.01162 -0.01060 0.01488
O5 0.00212 -0.00240 -0.00268
O6 0.00597 0.01621 0.01577
O7 -0.01740 -0.02166 0.00348
O8 0.00282 0.02022 -0.01268
O9 0.00212 0.00187 0.00361
O10 0.00021 0.00517 -0.00047
O11 -0.01827 -0.00710 -0.01889
O12 -0.00301 0.00209 -0.00794
O13 -0.00183 0.00048 -0.00198
O14 0.01412 -0.00987 0.01406
O15 -0.00983 -0.01975 0.02317
O16 -0.00307 -0.00111 -0.00201
O17 -0.03350 -0.08352 -0.04452
O18 -0.03198 -0.06715 0.00019
O19 0.04184 -0.05637 0.01196
O20 -0.00153 0.00156 0.00015
O21 0.02092 -0.07103 0.05124
O22 0.01830 -0.01383 -0.01838
O23 -0.01721 -0.00545 -0.02559
O24 -0.00009 -0.00136 0.00143
O25 -0.00128 -0.00019 -0.00206
O26 0.00532 -0.02055 -0.00284
O27 -0.00003 0.00724 -0.00158
O28 -0.00271 0.00530 0.00236
S1 -0.00294 -0.01759 -0.09499
S2 0.03014 -0.01134 -0.08048
S3 0.00663 -0.00530 -0.00009
S4 -0.00205 -0.00337 -0.00589
S5 0.05284 0.00378 0.04558
S6 0.00325 -0.02746 0.08613
S7 0.00162 -0.01486 -0.00410
Ti1 0.01107 0.01439 0.00865
Ti2 -0.00963 0.04753 -0.00250
Sn1 -0.03075 0.36206 0.01700
Sn2 -0.00232 -0.00789 0.00244
Sn3 -0.00349 -0.01673 0.00051

Sn1 moved by -0.00154 -0.00380 0.01443
O1 0.00713 -0.00944 -0.00661
O2 0.00699 0.00602 -0.03927
O3 -0.00463 -0.02632 -0.00321
O4 -0.00466 -0.01306 -0.00565
O5 0.00767 -0.00847 -0.01541
O6 -0.00538 -0.00870 -0.00862
O7 -0.07513 -0.00424 0.04349
O8 0.00581 0.02870 -0.00762
O9 -0.00334 0.00157 -0.01104
O10 0.00213 0.00996 -0.01464
O11 -0.00316 0.00906 -0.01239
O12 -0.00757 0.02194 -0.00122
O13 -0.00759 0.00825 -0.01325
O14 0.00187 -0.00527 -0.00780
O15 0.00542 0.00286 -0.01938
O16 0.00515 0.00615 -0.01058
O17 0.01558 0.02939 0.03336
O18 0.01081 0.02142 0.04561
O19 0.03256 -0.03901 0.03031
O20 0.00354 0.00175 -0.01077
O21 0.03962 -0.06006 0.06216
O22 0.00123 0.00582 -0.01304
O23 -0.01061 0.00290 -0.03100
O24 0.00182 -0.00534 -0.00979
O25 -0.00779 -0.00485 -0.02221
O26 -0.11464 -0.01593 0.09440
O27 -0.00005 0.00236 0.00445
O28 -0.00405 -0.00014 0.01117
S1 0.01263 0.04136 0.00823
S2 -0.00969 0.03578 0.05781
S3 -0.00434 -0.01501 0.04256
S4 -0.00525 -0.00085 0.02665
S5 0.02416 -0.05139 0.05796
S6 0.00766 -0.05451 0.05612
S7 0.00155 -0.00504 -0.02010
Ti1 0.00406 -0.00562 0.04703
Ti2 -0.01529 0.01133 0.08843
Sn1 0.08721 0.08169 -0.46192
Sn2 0.00207 -0.00386 0.02255
Sn3 -0.00351 0.00883 0.01321

Sn1 moved by 0.00154 0.00380 -0.01443
O1 -0.01254 0.01201 0.00630
O2 -0.00987 -0.00527 0.04173
O3 0.00124 -0.00165 -0.00084
O4 0.00861 0.01052 -0.00079
O5 -0.00139 -0.00089 0.00892
O6 0.00640 0.01217 0.01141
O7 0.08199 0.01098 -0.04770
O8 -0.00640 -0.01653 0.01083
O9 0.00702 0.00064 0.01471
O10 -0.00125 0.00027 0.00912
O11 0.00273 -0.00900 0.01326
O12 0.01369 -0.03548 -0.00099
O13 0.00424 -0.00598 0.01344
O14 -0.01496 0.01858 -0.00168
O15 -0.00641 -0.00068 0.01921
O16 -0.00732 -0.00595 0.01044
O17 -0.01510 -0.02966 -0.03561
O18 -0.01189 -0.01848 -0.02095
O19 -0.03057 0.03507 -0.02220
O20 -0.00718 0.00039 0.00931
O21 -0.04446 0.06413 -0.06410
O22 0.00072 -0.00723 0.01308
O23 0.01017 -0.00078 0.03880
O24 -0.00259 0.00615 0.00932
O25 0.00849 0.00681 0.02252
O26 0.10781 0.01659 -0.08880
O27 0.00839 -0.00603 -0.00457
O28 0.00206 -0.00052 -0.00615
S1 -0.00361 -0.03732 -0.01439
S2 0.01321 -0.03930 -0.05528
S3 0.01349 0.00951 -0.04690
S4 0.00339 -0.00766 -0.02485
S5 -0.02991 0.05478 -0.05832
S6 -0.00861 0.05174 -0.06496
S7 -0.00781 0.01129 0.01378
Ti1 -0.00309 0.00224 -0.04767
Ti2 0.01487 -0.01173 -0.09042
Sn1 -0.08123 -0.08268 0.46044
Sn2 -0.00009 0.00193 -0.02024
Sn3 -0.00226 -0.00296 -0.00924

Sn2 moved by 0.01500 0.00000 0.00000
O1 -0.00254 0.00171 -0.00048
O2 -0.00156 -0.00076 0.00410
O3 -0.00594 -0.01957 -0.00109
O4 -0.00180 -0.00551 -0.00120
O5 0.00350 -0.00599 -0.00302
O6 0.00102 0.00262 0.00243
O7 0.00180 0.00310 -0.00253
O8 0.00400 0.00011 -0.00114
O9 0.02576 -0.02112 0.00640
O10 -0.01122 0.00984 -0.01155
O11 -0.00778 -0.00224 -0.00292
O12 0.00317 -0.00736 -0.00224
O13 0.00014 -0.00210 -0.00036
O14 -0.00399 0.00148 -0.00420
O15 0.00020 0.00330 -0.00211
O16 -0.00343 -0.00153 0.00122
O17 0.00080 0.00095 -0.00138
O18 -0.00199 -0.00404 0.00780
O19 -0.00155 -0.00645 0.00620
O20 -0.03429 0.00679 0.00048
O21 -0.00128 -0.00006 -0.00058
O22 0.00259 -0.00732 -0.00010
O23 -0.00083 0.00037 0.00094
O24 -0.01325 0.00367 -0.00522
O25 0.00938 0.01468 0.00701
O26 0.00130 -0.00055 -0.00080
O27 0.00497 -0.00207 -0.00150
O28 -0.00041 -0.00012 0.00100
S1 0.01120 0.02053 -0.00261
S2 0.00060 -0.00472 0.00240
S3 0.00362 0.00110 -0.00544
S4 0.10070 -0.01416 0.02857
S5 -0.00274 0.00228 0.00341
S6 0.02036 0.02518 -0.00332
S7 -0.00537 0.00298 -0.00140
Ti1 0.00956 0.00325 0.01654
Ti2 -0.00621 0.00452 -0.00285
Sn1 -0.00032 0.00267 0.00306
Sn2 -0.09596 -0.00824 -0.03655
Sn3 -0.00224 0.00278 0.00302

Sn2 moved by -0.01500 0.00000 0.00000
O1 -0.00293 0.00082 0.00027
O2 -0.00131 0.00156 -0.00168
O3 0.00253 -0.00837 -0.00309
O4 0.00592 0.00308 -0.00535
O5 0.00274 -0.00333 -0.00346
O6 -0.00002 0.00087 0.00056
O7 0.00082 0.00313 -0.00042
O8 -0.00411 0.01208 0.00406
O9 -0.01846 0.02136 -0.00094
O10 0.01187 0.00048 0.00587
O11 0.00718 0.00227 0.00370
O12 0.00307 -0.00624 0.00004
O13 -0.00356 0.00446 0.00050
O14 -0.00921 0.01201 -0.00542
O15 -0.00123 -0.00155 0.00208
O16 0.00130 0.00176 -0.00138
O17 0.00007 0.00048 0.00003
O18 0.00075 0.00662 0.01707
O19 0.00114 0.00564 0.00002
O20 0.03017 -0.00490 -0.00156
O21 0.00039 -0.00008 0.00163
O22 -0.00059 0.00572 0.00010
O23 0.00050 0.00183 0.00723
O24 0.01247 -0.00308 0.00453
O25 -0.00857 -0.01250 -0.00622
O26 0.00035 0.00117 0.00020
O27 0.00338 -0.00163 0.00137
O28 -0.00160 -0.00053 0.00408
S1 -0.00240 -0.01710 -0.00311
S2 0.00318 0.00204 -0.00046
S3 0.00562 -0.00672 0.00114
S4 -0.10140 0.00515 -0.02543
S5 -0.00335 0.00103 -0.00411
S6 -0.02160 -0.02661 -0.00565
S7 -0.00092 0.00328 -0.00497
Ti1 -0.00900 -0.00662 -0.01754
Ti2 0.00618 -0.00517 0.00041
Sn1 0.00048 -0.00392 -0.00083
Sn2 0.09363 0.00849 0.03577
Sn3 -0.00353 0.00302 0.00091

Sn2 moved by -0.00125 0.01495 0.00001
O1 -0.00416 0.00394 0.00106
O2 -0.00183 -0.00560 0.00282
O3 0.00037 -0.02229 -0.00371
O4 -0.00078 -0.01360 -0.00480
O5 0.00526 -0.01268 -0.00567
O6 0.00290 0.00603 0.00525
O7 0.00215 0.00290 -0.00292
O8 -0.00068 0.00149 0.00444
O9 -0.02934 0.02457 -0.00153
O10 -0.00469 -0.00458 0.01643
O11 -0.00151 -0.00363 0.00236
O12 0.00359 -0.00906 -0.00268
O13 0.00122 -0.00565 -0.00165
O14 0.00069 -0.00561 -0.00443
O15 0.00085 0.00962 -0.00504
O16 -0.00636 -0.00674 -0.00139
O17 -0.00001 0.00320 0.00193
O18 -0.00209 -0.00615 0.00418
O19 0.00188 -0.00649 0.01259
O20 -0.00466 0.02132 -0.00842
O21 -0.00180 -0.00015 -0.00130
O22 0.00549 -0.01128 0.00234
O23 -0.00250 -0.00033 -0.00366
O24 -0.01495 0.03521 0.01823
O25 0.00225 0.04280 0.01922
O26 0.00056 -0.00368 0.00099
O27 0.00372 -0.00013 0.00023
O28 -0.00133 -0.00016 0.00283
S1 0.00649 0.03184 0.00665
S2 0.00241 -0.01415 -0.00230
S3 0.00422 0.01613 0.00010
S4 0.01884 -0.02333 -0.06439
S5 -0.00350 0.00399 0.00678
S6 0.00005 0.01715 -0.02019
S7 -0.00245 0.00069 -0.00303
Ti1 0.03050 -0.00682 0.04433
Ti2 -0.00514 0.03361 -0.00379
Sn1 -0.00018 0.00600 -0.00024
Sn2 -0.00047 -0.10691 -0.00434
Sn3 -0.00501 0.00853 -0.00730

Sn2 moved by 0.00125 -0.01495 -0.00001
O1 -0.00134 -0.00139 -0.00127
O2 -0.00102 0.00635 -0.00039
O3 -0.00394 -0.00590 -0.00053
O4 0.00478 0.01111 -0.00168
O5 0.00102 0.00331 -0.00085
O6 -0.00189 -0.00250 -0.00226
O7 0.00049 0.00335 -0.00007
O8 0.00019 0.01097 -0.00128
O9 0.03444 -0.02259 0.00616
O10 0.00550 0.01469 -0.02180
O11 0.00108 0.00400 -0.00152
O12 0.00266 -0.00457 0.00045
O13 -0.00462 0.00796 0.00176
O14 -0.01384 0.01902 -0.00512
O15 -0.00186 -0.00777 0.00493
O16 0.00422 0.00695 0.00121
O17 0.00088 -0.00176 -0.00330
O18 0.00082 0.00865 0.02066
O19 -0.00224 0.00587 -0.00640
O20 0.00060 -0.01946 0.00785
O21 0.00090 0.00001 0.00233
O22 -0.00363 0.00984 -0.00217
O23 0.00214 0.00251 0.01172
O24 0.01414 -0.03430 -0.01869
O25 -0.00053 -0.03913 -0.01624
O26 0.00108 0.00430 -0.00155
O27 0.00466 -0.00358 -0.00036
O28 -0.00067 -0.00049 0.00223
S1 0.00237 -0.02802 -0.01249
S2 0.00138 0.01135 0.00429
S3 0.00496 -0.02163 -0.00432
S4 -0.02058 0.01485 0.06585
S5 -0.00260 -0.00066 -0.00738
S6 -0.00154 -0.01973 0.01095
S7 -0.00384 0.00560 -0.00331
Ti1 -0.02945 0.00334 -0.04473
Ti2 0.00509 -0.03413 0.00120
Sn1 0.00039 -0.00726 0.00249
Sn2 0.00057 0.10352 0.00241
Sn3 -0.00078 -0.00269 0.01121

Sn2 moved by -0.00154 -0.00380 0.01443
O1 -0.00298 0.00203 -0.00547
O2 -0.00556 -0.00220 0.02151
O3 -0.00363 -0.02045 -0.00020
O4 0.00014 -0.00179 -0.00003
O5 0.00219 -0.00463 -0.00111
O6 -0.00045 0.00160 -0.00570
O7 0.00379 0.00541 -0.00779
O8 0.00009 0.02733 0.00075
O9 0.03904 -0.01512 0.02705
O10 0.00976 0.01906 -0.02130
O11 0.00522 0.01653 0.00279
O12 0.00305 -0.00918 -0.00656
O13 0.00380 -0.00703 0.00148
O14 -0.00663 0.00604 -0.00213
O15 0.00209 0.00680 -0.01192
O16 -0.00857 -0.00836 0.00405
O17 0.00389 -0.00252 -0.01518
O18 -0.00128 -0.00156 0.00857
O19 -0.00247 0.01328 -0.01178
O20 -0.00104 -0.02915 0.04363
O21 -0.00340 0.00009 -0.00471
O22 -0.00783 0.01513 0.00491
O23 -0.00264 -0.00218 -0.00933
O24 0.01038 -0.01292 -0.01211
O25 0.00646 0.02922 0.04622
O26 0.00079 0.00308 -0.00313
O27 0.00750 -0.00482 -0.00479
O28 0.00196 0.00165 -0.00646
S1 0.00659 0.01425 -0.00589
S2 -0.00053 -0.00512 0.02721
S3 0.01058 0.00776 -0.02121
S4 -0.04639 -0.01428 0.04388
S5 -0.00261 0.00333 0.01805
S6 -0.00471 -0.05677 0.00201
S7 -0.00932 0.00689 0.01237
Ti1 0.01113 0.02669 0.03093
Ti2 0.00241 -0.01998 -0.01706
Sn1 0.00293 -0.00366 0.02271
Sn2 -0.02200 0.02119 -0.16463
Sn3 -0.00177 -0.00565 0.02034

Sn2 moved by 0.00154 0.00380 -0.01443
O1 -0.00251 0.00050 0.00526
O2 0.00269 0.00298 -0.01907
O3 0.00021 -0.00765 -0.00403
O4 0.00391 -0.00075 -0.00652
O5 0.00406 -0.00467 -0.00535
O6 0.00146 0.00190 0.00867
O7 -0.00115 0.00084 0.00480
O8 -0.00043 -0.01518 0.00216
O9 -0.03442 0.01698 -0.02317
O10 -0.00894 -0.00898 0.01593
O11 -0.00575 -0.01664 -0.00205
O12 0.00319 -0.00438 0.00437
O13 -0.00719 0.00937 -0.00132
O14 -0.00651 0.00731 -0.00746
O15 -0.00312 -0.00504 0.01185
O16 0.00644 0.00860 -0.00418
O17 -0.00303 0.00392 0.01380
O18 0.00000 0.00402 0.01614
O19 0.00210 -0.01406 0.01794
O20 -0.00413 0.02900 -0.04193
O21 0.00248 -0.00021 0.00573
O22 0.00984 -0.01674 -0.00491
O23 0.00229 0.00439 0.01747
O24 -0.01098 0.01359 0.01165
O25 -0.00498 -0.02539 -0.04453
O26 0.00087 -0.00249 0.00245
O27 0.00081 0.00118 0.00467
O28 -0.00400 -0.00231 0.01158
S1 0.00231 -0.01031 0.00030
S2 0.00433 0.00241 -0.02520
S3 -0.00139 -0.01339 0.01685
S4 0.04402 0.00571 -0.04212
S5 -0.00345 -0.00008 -0.01871
S6 0.00337 0.05513 -0.01083
S7 0.00315 -0.00069 -0.01887
Ti1 -0.01022 -0.02998 -0.03170
Ti2 -0.00246 0.01955 0.01466
Sn1 -0.00275 0.00249 -0.02036
Sn2 0.02390 -0.02239 0.16249
Sn3 -0.00402 0.01145 -0.01649

Sn3 moved by 0.01500 0.00000 0.00000
O1 -0.03328 0.00476 -0.00819
O2 -0.00492 0.00214 0.00806
O3 -0.00171 -0.01471 -0.00213
O4 0.00169 -0.00194 -0.00316
O5 0.00133 0.00400 -0.00194
O6 0.01390 0.01828 -0.01920
O7 0.00107 0.00340 -0.00141
O8 0.00005 0.00715 0.00157
O9 0.00024 0.00501 -0.00250
O10 0.01305 0.00565 0.00969
O11 0.00005 0.00071 0.00072
O12 0.00410 -0.00888 -0.00131
O13 -0.00799 0.00636 -0.00123
O14 -0.00595 0.00596 -0.00438
O15 -0.01202 -0.00445 -0.00306
O16 0.00180 0.00711 0.00133
O17 -0.00867 -0.00486 -0.00808
O18 -0.00066 0.00097 0.01258
O19 -0.00053 0.00026 0.00290
O20 0.00491 0.00397 -0.00273
O21 0.00057 -0.00098 0.00051
O22 0.00037 -0.00004 0.00061
O23 0.00005 0.00120 0.00235
O24 -0.00031 0.00868 0.00055
O25 0.00119 0.00259 0.00188
O26 0.00080 0.00023 0.00027
O27 0.00525 -0.00117 0.00036
O28 -0.00107 0.00078 -0.00160
S1 0.00419 0.00348 -0.00321
S2 0.08808 0.01859 0.03183
S3 0.01646 -0.02190 -0.01154
S4 -0.01341 -0.02295 0.00725
S5 -0.00568 0.00256 0.00330
S6 -0.00091 -0.00290 -0.00538
S7 -0.00356 0.00138 0.00230
Ti1 0.00101 -0.00810 -0.00069
Ti2 0.00025 0.00012 -0.00476
Sn1 0.00155 0.00015 0.00090
Sn2 0.00166 -0.00305 0.00190
Sn3 -0.06298 -0.01955 -0.00437

Sn3 moved by -0.01500 0.00000 0.00000
O1 0.02744 -0.00189 0.00809
O2 0.00201 -0.00139 -0.00551
O3 -0.00173 -0.01341 -0.00208
O4 0.00236 -0.00055 -0.00339
O5 0.00509 -0.01336 -0.00464
O6 -0.01049 -0.01256 0.02173
O7 0.00155 0.00280 -0.00159
O8 -0.00055 0.00511 0.00154
O9 0.00340 -0.00268 0.00600
O10 -0.01178 0.00489 -0.01541
O11 -0.00052 -0.00064 0.00007
O12 0.00218 -0.00479 -0.00090
O13 0.00459 -0.00408 0.00139
O14 -0.00720 0.00743 -0.00521
O15 0.01090 0.00620 0.00300
O16 -0.00396 -0.00685 -0.00144
O17 0.00946 0.00614 0.00651
O18 -0.00061 0.00152 0.01219
O19 0.00015 -0.00093 0.00319
O20 -0.00843 -0.00179 0.00123
O21 -0.00146 0.00083 0.00051
O22 0.00156 -0.00142 -0.00055
O23 -0.00042 0.00093 0.00568
O24 -0.00045 -0.00773 -0.00102
O25 -0.00047 -0.00064 -0.00153
O26 0.00085 0.00039 -0.00091
O27 0.00324 -0.00258 -0.00047
O28 -0.00080 -0.00137 0.00653
S1 0.00468 0.00033 -0.00245
S2 -0.08367 -0.02039 -0.02957
S3 -0.00709 0.01623 0.00702
S4 0.01119 0.01396 -0.00514
S5 -0.00049 0.00088 -0.00386
S6 -0.00054 0.00068 -0.00349
S7 -0.00296 0.00490 -0.00848
Ti1 -0.00005 0.00472 0.00003
Ti2 -0.00027 -0.00072 0.00223
Sn1 -0.00133 -0.00134 0.00151
Sn2 0.00036 0.00109 0.00052
Sn3 0.05424 0.02204 0.00866

Sn3 moved by -0.00125 0.01495 0.00001
O1 -0.00128 0.02238 0.00629
O2 0.00437 -0.00392 -0.01658
O3 -0.00163 -0.01313 -0.00074
O4 0.00199 -0.00049 -0.00301
O5 0.01248 -0.02629 -0.01900
O6 0.03840 0.02867 -0.00663
O7 -0.00459 -0.01249 0.00146
O8 -0.00097 0.00535 0.00215
O9 0.00672 -0.00358 0.01087
O10 -0.01025 0.01945 -0.02423
O11 -0.00141 -0.00155 -0.00146
O12 0.00764 -0.02155 -0.00244
O13 0.00779 -0.01662 -0.00170
O14 -0.00686 0.00727 -0.00520
O15 -0.00029 -0.02530 0.01347
O16 -0.01014 -0.01574 -0.00298
O17 0.01173 -0.01916 -0.02357
O18 -0.00068 0.00076 0.01351
O19 -0.00064 0.00017 -0.00188
O20 -0.00838 -0.00352 0.00813
O21 0.00675 -0.00961 0.00336
O22 0.00274 -0.00243 -0.00202
O23 -0.00076 -0.00983 0.00159
O24 0.00335 -0.01409 0.00412
O25 -0.00031 -0.00425 -0.00130
O26 0.00227 -0.00158 -0.00605
O27 0.00216 0.00406 0.00364
O28 -0.00067 0.00341 0.01133
S1 0.00480 -0.00011 -0.00550
S2 -0.03358 0.06868 0.00782
S3 -0.00717 0.03990 0.02490
S4 0.00483 0.02552 -0.03694
S5 -0.01180 0.04062 -0.00230
S6 -0.00113 -0.00011 0.00126
S7 -0.00139 -0.00286 -0.01535
Ti1 0.00308 0.03833 -0.00546
Ti2 -0.00107 0.00118 0.01075
Sn1 0.00194 0.01906 0.01283
Sn2 0.00082 0.00477 -0.00625
Sn3 -0.01885 -0.12136 0.05307

Sn3 moved by 0.00125 -0.01495 -0.00001
O1 -0.00543 -0.01745 -0.00571
O2 -0.00729 0.00468 0.01924
O3 -0.00181 -0.01502 -0.00348
O4 0.00206 -0.00201 -0.00355
O5 -0.00627 0.01695 0.01260
O6 -0.03532 -0.02375 0.00949
O7 0.00729 0.01884 -0.00453
O8 0.00047 0.00695 0.00098
O9 -0.00309 0.00596 -0.00739
O10 0.01100 -0.00873 0.01756
O11 0.00096 0.00164 0.00226
O12 -0.00147 0.00807 0.00019
O13 -0.01112 0.01895 0.00193
O14 -0.00629 0.00611 -0.00440
O15 -0.00066 0.02736 -0.01366
O16 0.00797 0.01596 0.00290
O17 -0.01088 0.02057 0.02222
O18 -0.00059 0.00170 0.01120
O19 0.00026 -0.00081 0.00797
O20 0.00484 0.00577 -0.00966
O21 -0.00777 0.00955 -0.00241
O22 -0.00084 0.00100 0.00209
O23 0.00040 0.01211 0.00645
O24 -0.00412 0.01507 -0.00446
O25 0.00105 0.00623 0.00169
O26 -0.00063 0.00222 0.00539
O27 0.00624 -0.00778 -0.00367
O28 -0.00132 -0.00414 -0.00626
S1 0.00408 0.00399 -0.00010
S2 0.03700 -0.07132 -0.00602
S3 0.01649 -0.04561 -0.02960
S4 -0.00693 -0.03467 0.03861
S5 0.00587 -0.03772 0.00181
S6 -0.00031 -0.00219 -0.01015
S7 -0.00492 0.00926 0.00894
Ti1 -0.00222 -0.04187 0.00472
Ti2 0.00106 -0.00179 -0.01332
Sn1 -0.00175 -0.02039 -0.01030
Sn2 0.00118 -0.00677 0.00863
Sn3 0.01278 0.12306 -0.04824

Sn3 moved by -0.00154 -0.00380 0.01443
O1 0.01485 -0.00651 0.01238
O2 -0.00007 -0.00098 -0.00567
O3 -0.00186 -0.01409 -0.00666
O4 0.00369 -0.00122 -0.00738
O5 -0.00025 -0.00930 0.00469
O6 -0.01255 -0.01106 0.02054
O7 0.00309 0.01081 -0.00200
O8 0.00122 0.00676 -0.00390
O9 -0.00540 0.01288 -0.01686
O10 0.02406 -0.00549 0.05591
O11 -0.00191 0.00030 -0.00228
O12 -0.00075 0.00823 0.00482
O13 0.00298 -0.00243 0.00350
O14 -0.00770 0.00758 -0.00844
O15 0.00238 -0.00551 0.01168
O16 -0.00105 -0.00245 -0.00072
O17 0.00000 0.00447 0.01065
O18 -0.00088 0.00054 0.00458
O19 -0.00015 0.00026 -0.00261
O20 0.01265 0.01426 -0.01618
O21 -0.00516 0.00642 0.00040
O22 0.00239 -0.00207 -0.00292
O23 0.00093 0.00843 0.01925
O24 -0.00427 0.02837 0.00338
O25 0.00027 0.00342 0.00120
O26 0.00201 0.00017 -0.00824
O27 0.00290 -0.00236 -0.01011
O28 -0.00008 0.00263 -0.00822
S1 0.00368 0.00072 0.01180
S2 -0.02273 -0.00820 -0.03080
S3 -0.00554 0.01253 0.00523
S4 -0.02130 -0.08064 0.05630
S5 0.00670 -0.02849 -0.01821
S6 0.00009 -0.00021 0.00611
S7 -0.00165 -0.00255 0.02059
Ti1 0.00717 -0.01418 -0.01686
Ti2 -0.00054 0.00122 0.01305
Sn1 -0.00189 -0.00459 0.00962
Sn2 0.00200 -0.01099 0.01919
Sn3 0.00264 0.08332 -0.12681

Sn3 moved by 0.00154 0.00380 -0.01443
O1 -0.02037 0.00906 -0.01256
O2 -0.00277 0.00173 0.00803
O3 -0.00157 -0.01399 0.00246
O4 0.00037 -0.00123 0.00084
O5 0.00675 -0.00028 -0.01142
O6 0.01393 0.01500 -0.01732
O7 -0.00041 -0.00442 -0.00100
O8 -0.00175 0.00543 0.00701
O9 0.00907 -0.01064 0.02043
O10 -0.02497 0.01878 -0.06764
O11 0.00144 -0.00026 0.00308
O12 0.00693 -0.02165 -0.00694
O13 -0.00633 0.00464 -0.00336
O14 -0.00548 0.00585 -0.00115
O15 -0.00333 0.00770 -0.01197
O16 -0.00116 0.00258 0.00057
O17 0.00073 -0.00287 -0.01179
O18 -0.00039 0.00199 0.02020
O19 -0.00022 -0.00097 0.00877
O20 -0.01633 -0.01225 0.01480
O21 0.00416 -0.00644 0.00061
O22 -0.00045 0.00060 0.00297
O23 -0.00131 -0.00620 -0.01113
O24 0.00355 -0.02786 -0.00393
O25 0.00041 -0.00156 -0.00100
O26 -0.00037 0.00047 0.00763
O27 0.00533 -0.00127 0.00989
O28 -0.00194 -0.00329 0.01334
S1 0.00519 0.00302 -0.01747
S2 0.02675 0.00478 0.03266
S3 0.01481 -0.01797 -0.00952
S4 0.01927 0.07298 -0.05520
S5 -0.01266 0.03138 0.01746
S6 -0.00153 -0.00189 -0.01502
S7 -0.00437 0.00868 -0.02672
Ti1 -0.00640 0.01092 0.01643
Ti2 0.00052 -0.00187 -0.01552
Sn1 0.00206 0.00316 -0.00739
Sn2 0.00004 0.00916 -0.01681
Sn3 -0.00723 -0.08100 0.13766
```

### The modes' shifts

Each relaxed mode's eigenvector was applied to the two cells' dynamical matrices, which gives its frequency in each to first order and keeps the modes paired. The bulk modulus from the two cells is 0.7091/0.02400 = 29.5 GPa. For the highest mode the slope is (1338.00 − 1335.54)/0.7091 = 3.47 cm⁻¹ per GPa, and its Grüneisen parameter, the modulus times the slope over the frequency, is 29.5 × 3.47/1337.5 = 0.08. An error bar is half the difference between the slopes from squeezing and from stretching, so it holds both the noise and the curvature.

| cm⁻¹ | Symmetry | Squeezed | Stretched | Slope (cm⁻¹ per GPa) | Grüneisen parameter | Kinetic energy and motion |
| --- | --- | --- | --- | --- | --- | --- |
| 39.38 | A | 40.68 | 39.17 | 2.12 ± 1.54 | 1.59 | O 40%, Sn 35%, S 23% |
| 45.62 | A | 46.70 | 44.99 | 2.42 ± 0.65 | 1.57 | Sn 45%, O 35%, S 16% |
| 48.13 | A | 49.28 | 48.04 | 1.74 ± 1.52 | 1.07 | O 57%, S 23% |
| 50.23 | A | 52.59 | 48.96 | 5.12 ± 1.52 | 3.01 | O 46%, Sn 33%, S 19% |
| 52.96 | A | 53.54 | 52.74 | 1.13 ± 0.52 | 0.63 | O 42%, Sn 35%, S 21% |
| 57.79 | A | 58.92 | 57.32 | 2.27 ± 0.95 | 1.16 | O 49%, Sn 25%, S 20% |
| 64.24 | A | 66.85 | 62.38 | 6.29 ± 1.07 | 2.90 | O 64%, S 23% |
| 68.97 | A | 71.81 | 66.54 | 7.44 ± 0.57 | 3.19 | O 47%, S 43%; shifts SO₂ groups |
| 74.17 | A | 75.74 | 73.00 | 3.86 ± 0.59 | 1.54 | O 53%, Sn 29% |
| 77.41 | A | 78.59 | 76.79 | 2.53 ± 0.78 | 0.96 | Sn 44%, O 39% |
| 82.64 | A | 84.05 | 81.71 | 3.30 ± 0.70 | 1.18 | Sn 39%, O 38% |
| 85.04 | A | 85.67 | 85.67 | -0.01 ± 1.79 | 0.00 | O 74% |
| 95.43 | A | 97.02 | 94.44 | 3.65 ± 0.87 | 1.13 | O 59%, Sn 30% |
| 102.93 | A | 104.15 | 102.45 | 2.40 ± 1.02 | 0.69 | O 59%, Sn 28% |
| 106.95 | A | 108.05 | 106.39 | 2.34 ± 0.75 | 0.65 | O 70%, Sn 19% |
| 111.56 | A | 113.40 | 110.55 | 4.01 ± 1.18 | 1.06 | O 67%, Sn 22% |
| 113.95 | A | 115.64 | 112.80 | 4.01 ± 0.78 | 1.04 | O 62%, Sn 19% |
| 116.96 | A | 118.24 | 116.07 | 3.06 ± 0.55 | 0.77 | O 66%, S 18% |
| 130.67 | A | 131.78 | 129.98 | 2.54 ± 0.60 | 0.58 | O 76% |
| 137.34 | A | 138.71 | 136.76 | 2.75 ± 1.13 | 0.59 | O 87%; turns SO₄ groups |
| 140.92 | A | 141.59 | 140.48 | 1.57 ± 0.34 | 0.33 | O 53%, Sn 33% |
| 142.95 | A | 143.75 | 142.60 | 1.62 ± 0.62 | 0.34 | O 70%, Sn 15% |
| 147.43 | A | 149.26 | 146.29 | 4.19 ± 0.99 | 0.84 | O 87%; turns SO₄ groups |
| 149.77 | A | 151.39 | 148.64 | 3.88 ± 0.71 | 0.77 | O 85%; turns SO₄ groups |
| 154.03 | A | 155.06 | 153.24 | 2.57 ± 0.36 | 0.49 | O 71% |
| 158.46 | A | 159.76 | 157.56 | 3.11 ± 0.56 | 0.58 | O 74% |
| 160.24 | A | 162.08 | 159.32 | 3.89 ± 1.29 | 0.72 | O 65%, S 21% |
| 166.03 | A | 167.23 | 165.12 | 2.98 ± 0.42 | 0.53 | O 66%, Sn 17% |
| 170.81 | A | 172.06 | 169.83 | 3.15 ± 0.37 | 0.55 | O 70%, S 15% |
| 175.55 | A | 177.25 | 174.56 | 3.79 ± 1.00 | 0.64 | O 67%, S 25% |
| 177.53 | A | 178.55 | 176.74 | 2.54 ± 0.33 | 0.42 | O 71%, Sn 16% |
| 183.38 | A | 184.45 | 182.67 | 2.51 ± 0.51 | 0.40 | O 84% |
| 185.55 | A | 186.79 | 184.55 | 3.16 ± 0.36 | 0.50 | O 70%, Sn 19% |
| 199.82 | A | 201.49 | 198.43 | 4.32 ± 0.41 | 0.64 | O 77% |
| 202.11 | A | 203.17 | 201.19 | 2.80 ± 0.22 | 0.41 | O 74% |
| 208.39 | A | 209.60 | 207.32 | 3.22 ± 0.20 | 0.46 | O 74% |
| 211.08 | A | 212.27 | 210.13 | 3.01 ± 0.35 | 0.42 | O 75% |
| 217.65 | A | 219.89 | 215.68 | 5.94 ± 0.38 | 0.81 | O 78% |
| 228.01 | A | 229.35 | 226.91 | 3.45 ± 0.35 | 0.45 | O 77% |
| 233.66 | A | 234.77 | 232.78 | 2.80 ± 0.33 | 0.35 | O 71% |
| 241.15 | A | 241.84 | 240.57 | 1.79 ± 0.17 | 0.22 | O 79% |
| 243.77 | A | 244.60 | 243.12 | 2.08 ± 0.26 | 0.25 | O 87%; turns SO₄ groups |
| 250.15 | A | 251.69 | 248.87 | 3.97 ± 0.38 | 0.47 | O 76% |
| 253.09 | A | 253.86 | 252.51 | 1.90 ± 0.27 | 0.22 | O 73% |
| 269.19 | A | 270.92 | 267.87 | 4.29 ± 0.58 | 0.47 | O 85%; turns SO₄ groups |
| 274.43 | A | 274.96 | 274.13 | 1.17 ± 0.32 | 0.13 | O 71% |
| 275.52 | A | 276.56 | 274.64 | 2.70 ± 0.23 | 0.29 | O 63%, Ti 28% |
| 288.46 | A | 289.46 | 287.65 | 2.55 ± 0.25 | 0.26 | O 73% |
| 288.99 | A | 290.06 | 288.03 | 2.86 ± 0.15 | 0.29 | O 71%, Ti 18% |
| 295.57 | A | 297.27 | 293.91 | 4.74 ± 0.06 | 0.47 | O 57%, Ti 31% |
| 303.03 | A | 304.57 | 301.66 | 4.10 ± 0.23 | 0.40 | O 76% |
| 315.96 | A | 317.76 | 314.24 | 4.95 ± 0.11 | 0.46 | O 57%, Ti 21%, S 17% |
| 319.43 | A | 321.76 | 317.26 | 6.35 ± 0.24 | 0.59 | O 62%, Ti 19% |
| 337.23 | A | 338.89 | 335.64 | 4.59 ± 0.12 | 0.40 | O 51%, Ti 30% |
| 343.29 | A | 344.84 | 341.83 | 4.26 ± 0.14 | 0.37 | O 65%, Ti 19% |
| 383.48 | A | 384.05 | 382.96 | 1.54 ± 0.08 | 0.12 | O 62%, Ti 30% |
| 406.84 | A | 407.87 | 405.81 | 2.90 ± 0.01 | 0.21 | Ti 47%, O 45% |
| 416.79 | A | 417.21 | 416.41 | 1.13 ± 0.08 | 0.08 | O 94%; bends SO₄ groups |
| 419.08 | A | 419.30 | 418.94 | 0.51 ± 0.12 | 0.04 | O 89%; bends SO₄ groups |
| 422.52 | A | 423.08 | 421.99 | 1.54 ± 0.05 | 0.11 | O 95%; bends SO₄ groups |
| 431.65 | A | 432.95 | 430.71 | 3.16 ± 0.51 | 0.22 | O 94%; bends SO₄ groups |
| 439.67 | A | 441.02 | 438.36 | 3.75 ± 0.06 | 0.25 | O 97%; bends SO₄ groups |
| 451.15 | A | 451.90 | 450.40 | 2.11 ± 0.01 | 0.14 | O 98%; bends SO₄ groups |
| 461.57 | A | 463.03 | 460.23 | 3.94 ± 0.17 | 0.25 | O 94%; bends SO₄ groups |
| 477.44 | A | 479.11 | 475.79 | 4.69 ± 0.03 | 0.29 | O 93%; bends SO₄ groups |
| 477.75 | A | 479.08 | 476.47 | 3.69 ± 0.07 | 0.23 | O 91%; bends SO₄ groups |
| 483.58 | A | 485.37 | 481.78 | 5.05 ± 0.01 | 0.31 | O 91%; bends SO₄ groups |
| 485.17 | A | 486.50 | 483.93 | 3.62 ± 0.11 | 0.22 | O 92%; bends SO₄ groups |
| 490.18 | A | 491.27 | 489.18 | 2.95 ± 0.12 | 0.18 | O 92%; bends SO₄ groups |
| 512.18 | A | 512.87 | 511.50 | 1.93 ± 0.02 | 0.11 | O 92%; bends SO₄ groups |
| 524.91 | A | 524.91 | 524.95 | -0.06 ± 0.05 | 0.00 | O 72%, S 28%; bends SO₂ groups |
| 566.64 | A | 567.16 | 566.14 | 1.45 ± 0.03 | 0.08 | O 74%, S 25%; bends SO₄ groups |
| 571.13 | A | 572.18 | 570.19 | 2.81 ± 0.18 | 0.15 | O 74%, S 25%; bends SO₄ groups |
| 580.57 | A | 581.31 | 579.81 | 2.11 ± 0.03 | 0.11 | O 75%, S 24%; bends SO₄ groups |
| 584.18 | A | 585.21 | 583.19 | 2.85 ± 0.05 | 0.14 | O 75%, S 24%; bends SO₄ groups |
| 588.31 | A | 589.14 | 587.55 | 2.24 ± 0.10 | 0.11 | O 76%, S 23%; bends SO₄ groups |
| 589.99 | A | 590.51 | 589.47 | 1.48 ± 0.02 | 0.07 | O 76%, S 24%; bends SO₄ groups |
| 602.43 | A | 602.50 | 602.38 | 0.17 ± 0.02 | 0.01 | O 73%, S 26%; bends SO₄ groups |
| 604.63 | A | 605.32 | 603.97 | 1.90 ± 0.04 | 0.09 | O 70%, S 28%; bends SO₄ groups |
| 607.75 | A | 608.47 | 607.03 | 2.03 ± 0.02 | 0.10 | O 72%, S 26%; bends SO₄ groups |
| 614.51 | A | 615.22 | 613.82 | 1.97 ± 0.04 | 0.09 | O 76%, S 23%; bends SO₄ groups |
| 625.96 | A | 626.61 | 625.34 | 1.79 ± 0.07 | 0.08 | O 73%, S 24%; bends SO₄ groups |
| 633.48 | A | 634.23 | 632.68 | 2.19 ± 0.08 | 0.10 | O 75%, S 21%; bends SO₄ groups |
| 637.19 | A | 639.07 | 635.34 | 5.26 ± 0.05 | 0.24 | O 75%, S 23%; bends SO₄ groups |
| 644.67 | A | 645.79 | 643.58 | 3.11 ± 0.05 | 0.14 | O 75%, S 23%; bends SO₄ groups |
| 653.84 | A | 654.73 | 652.94 | 2.52 ± 0.01 | 0.11 | O 74%, S 23%; bends SO₄ groups |
| 660.18 | A | 661.45 | 658.93 | 3.56 ± 0.05 | 0.16 | O 73%, S 25%; bends SO₄ groups |
| 665.08 | A | 666.41 | 663.82 | 3.65 ± 0.11 | 0.16 | O 71%, S 26%; bends SO₄ groups |
| 670.71 | A | 672.70 | 668.87 | 5.40 ± 0.21 | 0.24 | O 67%, S 27%; bends SO₄ groups |
| 779.39 | A | 781.31 | 777.19 | 5.81 ± 0.40 | 0.22 | O 84%; stretches Ti–O |
| 856.12 | A | 857.59 | 854.50 | 4.36 ± 0.22 | 0.15 | O 77%, Ti 20%; stretches Ti–O |
| 945.34 | A | 947.87 | 942.54 | 7.52 ± 0.39 | 0.23 | O 65%, S 35%; stretches S–O out of phase |
| 956.83 | A | 963.42 | 950.01 | 18.92 ± 0.33 | 0.58 | O 60%, S 39%; stretches S–O out of phase |
| 967.01 | A | 967.71 | 965.92 | 2.52 ± 0.54 | 0.08 | O 72%, S 27%; stretches S–O |
| 973.77 | A | 974.85 | 971.69 | 4.46 ± 1.40 | 0.14 | O 61%, S 38%; stretches S–O out of phase |
| 980.48 | A | 982.35 | 978.45 | 5.50 ± 0.24 | 0.17 | O 74%, S 26%; stretches S–O |
| 995.30 | A | 996.26 | 993.99 | 3.21 ± 0.50 | 0.10 | O 85%; stretches S–O |
| 1004.27 | A | 1006.51 | 1001.63 | 6.88 ± 0.57 | 0.20 | O 69%, S 31%; stretches S–O out of phase |
| 1012.94 | A | 1013.02 | 1012.66 | 0.50 ± 0.29 | 0.01 | O 94%; stretches S–O |
| 1029.51 | A | 1030.84 | 1027.79 | 4.31 ± 0.57 | 0.12 | O 91%; stretches S–O |
| 1031.64 | A | 1031.97 | 1030.40 | 2.21 ± 1.31 | 0.06 | O 83%, S 16%; stretches S–O |
| 1039.98 | A | 1040.43 | 1039.42 | 1.42 ± 0.16 | 0.04 | O 78%, S 22%; stretches S–O |
| 1050.46 | A | 1052.81 | 1047.33 | 7.73 ± 1.09 | 0.22 | O 69%, S 31%; stretches S–O out of phase |
| 1058.70 | A | 1061.42 | 1055.08 | 8.94 ± 1.30 | 0.25 | O 80%, S 20%; stretches S–O |
| 1078.90 | A | 1080.80 | 1076.64 | 5.86 ± 0.52 | 0.16 | O 72%, S 28%; stretches S–O |
| 1108.77 | A | 1110.17 | 1106.99 | 4.49 ± 0.55 | 0.12 | O 64%, S 36%; stretches S–O out of phase |
| 1120.59 | A | 1122.76 | 1118.10 | 6.57 ± 0.46 | 0.17 | O 56%, S 44%; stretches S–O out of phase |
| 1140.63 | A | 1142.72 | 1138.29 | 6.25 ± 0.36 | 0.16 | O 58%, S 42%; stretches S–O out of phase |
| 1152.47 | A | 1157.15 | 1147.55 | 13.53 ± 0.34 | 0.35 | O 59%, S 41%; stretches S–O out of phase |
| 1158.47 | A | 1158.34 | 1158.10 | 0.34 ± 0.69 | 0.01 | O 73%, S 27%; stretches S–O |
| 1163.16 | A | 1165.17 | 1160.61 | 6.43 ± 0.77 | 0.16 | O 62%, S 37%; stretches S–O out of phase |
| 1189.78 | A | 1190.21 | 1188.79 | 2.01 ± 0.78 | 0.05 | O 63%, S 36%; stretches S–O out of phase |
| 1230.25 | A | 1228.08 | 1232.37 | -6.05 ± 0.06 | -0.15 | O 57%, S 42%; stretches S–O out of phase |
| 1256.07 | A | 1256.94 | 1254.65 | 3.22 ± 0.78 | 0.08 | O 58%, S 42%; stretches S–O out of phase |
| 1290.19 | A | 1289.34 | 1290.26 | -1.30 ± 1.10 | -0.03 | O 57%, S 43%; stretches S–O out of phase |
| 1319.69 | A | 1319.99 | 1318.67 | 1.87 ± 1.04 | 0.04 | O 58%, S 42%; stretches S–O out of phase |
| 1337.48 | A | 1338.00 | 1335.54 | 3.47 ± 2.02 | 0.08 | O 57%, S 43%; stretches S–O out of phase |

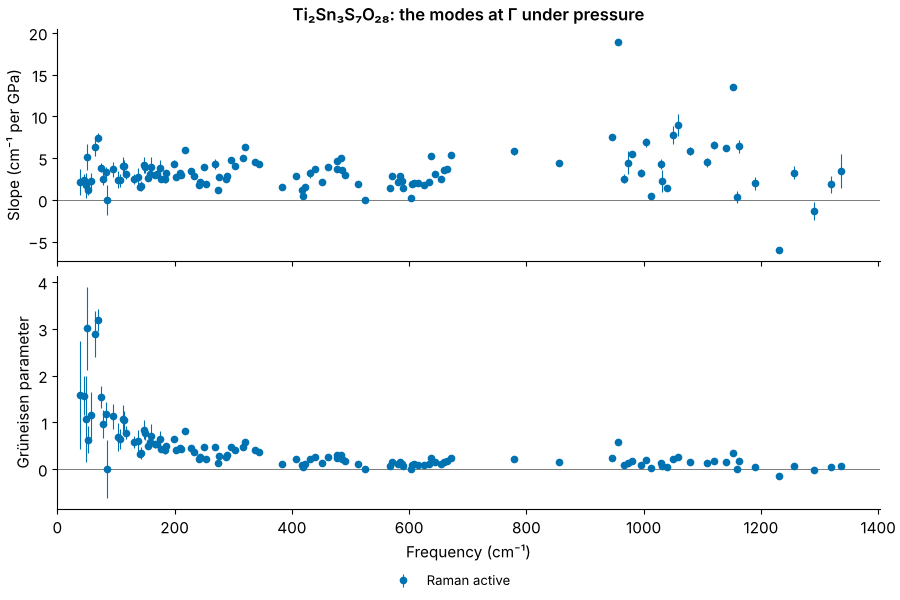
The slope with pressure (top) and the Grüneisen parameter (bottom) of each mode at Γ of ordering F1-1 (P1). An error bar is half the difference between the slopes from squeezing and from stretching.

The error bars are numerical, and rounded up. They leave out the functional's own error, which is usually the larger, and all effects of temperature.

```
Our DFT code, r²SCAN+rVV10, the forces in the squeezed cell: 40 atoms (P1 at rest), 5×3×2 k-points, 500 eV, 4 s (median of 241 runs) on one NVIDIA H100 GPU
Our DFT code, r²SCAN+rVV10, the forces in the stretched cell: 40 atoms (P1 at rest), 5×3×2 k-points, 500 eV, 4 s (median of 241 runs) on one NVIDIA H100 GPU
```
